# Simulated properties of KRbV3AgO9, polymorph F1 (part 2 of 4)

The nominal charges in KRbV3AgO9 are K +1, Rb +1, V +5, Ag +1 and O -2. A structure search gave the polymorphs and their orderings their names. “The learned potential” is the interatomic potential of that search. PET-MAD and PET-OMat are open learned potentials, and are named wherever they're used. Our DFT code, like VASP, is a plane-wave DFT code. These logs supplement a report on the compound, whose other calculations supply the inputs that aren't derived here.

F1-1, one ordering of polymorph F1, as relaxed in r²SCAN+rVV10 with no U, in fractional coordinates:
C2/c; a 17.125, b 10.344, c 11.157, α 90.0, β 108.3, γ 90.0
K 4e 0.500 0.556 0.750
K 4e 0.500 0.162 0.750
Rb 8f 0.660 0.055 0.415
V 8f 0.391 0.652 0.433
V 8f 0.769 0.163 0.732
V 8f 0.437 0.819 0.903
Ag 8f 0.824 0.853 0.584
O 8f 0.885 0.009 0.496
O 8f 0.763 0.015 0.679
O 8f 0.441 0.967 0.853
O 8f 0.294 0.735 0.392
O 8f 0.373 0.725 0.773
O 8f 0.462 0.748 0.552
O 8f 0.420 0.640 0.306
O 8f 0.734 0.171 0.855
O 8f 0.602 0.818 0.480
K has 6 or 8 O at 2.62–2.94 Å; Rb has 8 O at 2.83–3.03 Å; V has 4 O at 1.64–1.80 Å; Ag has 6 O at 2.31–2.54 Å.
By those neighbours, the K polyhedra share edges with one another and form isolated groups; the Rb polyhedra share edges with one another and form isolated groups; the V polyhedra share corners with one another and form chains; the Ag polyhedra share edges with one another and form isolated groups. All the bonds between cations and anions together form a three-dimensional network.

F1-3, an ordering of polymorph F1, as relaxed in r²SCAN+rVV10 with no U, in fractional coordinates:
P1; a 10.022, b 10.035, c 11.124, α 74.3, β 74.2, γ 62.1
K 0.056 0.943 0.747
K 0.611 0.726 0.583
K 0.326 0.007 0.087
K 0.008 0.326 0.583
Rb 0.952 0.064 0.250
Rb 0.717 0.610 0.082
Rb 0.268 0.378 0.915
Rb 0.387 0.278 0.420
V 0.060 0.735 0.060
V 0.928 0.622 0.760
V 0.273 0.600 0.602
V 0.051 0.412 0.238
V 0.408 0.051 0.736
V 0.281 0.924 0.436
V 0.619 0.933 0.269
V 0.399 0.715 0.895
V 0.710 0.405 0.407
V 0.600 0.273 0.100
V 0.929 0.276 0.926
V 0.736 0.058 0.569
Ag 0.640 0.342 0.753
Ag 0.341 0.642 0.249
Ag 0.694 0.988 0.917
Ag 0.991 0.698 0.412
O 0.917 0.887 0.004
O 0.787 0.769 0.822
O 0.415 0.443 0.654
O 0.194 0.259 0.188
O 0.021 0.568 0.106
O 0.107 0.638 0.725
O 0.952 0.451 0.876
O 0.223 0.694 0.934
O 0.100 0.766 0.182
O 0.892 0.607 0.630
O 0.894 0.228 0.812
O 0.429 0.738 0.025
O 0.259 0.202 0.688
O 0.134 0.072 0.488
O 0.768 0.792 0.329
O 0.544 0.568 0.837
O 0.372 0.883 0.776
O 0.451 0.958 0.389
O 0.314 0.764 0.565
O 0.569 0.021 0.608
O 0.452 0.080 0.856
O 0.246 0.882 0.318
O 0.231 0.578 0.476
O 0.765 0.096 0.693
O 0.561 0.540 0.345
O 0.451 0.420 0.154
O 0.082 0.140 0.980
O 0.889 0.916 0.512
O 0.699 0.224 0.446
O 0.770 0.305 0.056
O 0.636 0.111 0.228
O 0.879 0.381 0.288
O 0.725 0.446 0.535
O 0.568 0.234 0.978
O 0.600 0.897 0.140
O 0.092 0.452 0.353
K has 6 or 8 O at 2.61–3.02 Å; Rb has 8 O at 2.74–3.07 Å; V has 4 O at 1.63–1.80 Å; Ag has 6 O at 2.33–2.54 Å.
By those neighbours, the K polyhedra share edges with one another and form isolated groups and chains; the Rb polyhedra share edges with one another and form isolated groups; the V polyhedra share corners with one another and form chains; the Ag polyhedra share edges with one another and form isolated groups. All the bonds between cations and anions together form a three-dimensional network.

A calculation below may use another cell or other axes, or relax the structure again.

## Vibrations at the zone centre, in DFT: polymorph F1 of KRbV3AgO9

Polymorph F1 of KRbV3AgO9 has several orderings, and each that is calculated stands for those nearest to it. At 300 K, ordering F1-1 (C2/c) stands for 81% and ordering F1-3 (P1) stands for 14% of the polymorph. Orderings that stand for the other 5% weren't taken further.

### Ordering F1-1 (C2/c)

#### The relaxed cell

Frequencies are curvatures of the energy at its minimum, and a low one moves a lot with a small error in the structure. So the cell and the atoms were relaxed again with the settings that give the forces: r²SCAN+rVV10 in our DFT code, with projector-augmented waves up to 500 eV and a mesh of 3×3×2 k-points through Γ. All the runs here are without spin polarisation or spin–orbit coupling. Our DFT code's steps follow, between which the energy can also shift slightly as the basis follows the cell. The aim was forces under 0.004 eV/Å and stresses under 0.01 GPa.

| Step | Energy above the lowest (meV/atom) | Largest force component (eV/Å) | Pressure (GPa) |
| --- | --- | --- | --- |
| 1 | 0.022 | 0.0245 | -0.044 |
| 2 | 0.001 | 0.0158 | 0.009 |
| 3 | 0.000 | 0.0040 | 0.001 |
| 4 | 0.005 | 0.0040 | 0.001 |

The volume went from 15.633 to 15.624 Å³ per atom. The total energy at rest is -1753.0103 eV per atom, which compares only with runs of the same build and settings. The space group is C2/c and the point group 2/m. The gap on this mesh is 2.16 eV. The primitive cell that it returned, averaged over that symmetry, has these vectors, as rows in Å. They fix the Cartesian axes x, y and z of every tensor below:

```
 8.5605  -5.1700  -0.0003
 8.5605   5.1700  -0.0003
-3.5099   0.0000  10.5906
```

The conventional cell, to whose axes a, b and c the modes' labels refer, is:

```
17.1209   0.0000  -0.0006
 0.0000  10.3400   0.0000
-3.5099   0.0000  10.5906
```

| Atom | Fractional coordinates in the primitive cell |
| --- | --- |
| O1 | 0.87689 0.89454 0.49555 |
| O2 | 0.74813 0.77727 0.67858 |
| O3 | 0.47331 0.40850 0.85264 |
| O4 | 0.25187 0.22273 0.32142 |
| O5 | 0.55891 0.02843 0.39224 |
| O6 | 0.64758 0.09712 0.77326 |
| O7 | 0.44109 0.97157 0.60776 |
| O8 | 0.71390 0.21072 0.55224 |
| O9 | 0.78016 0.05983 0.30670 |
| O10 | 0.56343 0.90497 0.85485 |
| O11 | 0.21984 0.94017 0.69330 |
| O12 | 0.78367 0.42049 0.48006 |
| O13 | 0.22273 0.25187 0.82142 |
| O14 | 0.10546 0.12311 0.00445 |
| O15 | 0.77727 0.74813 0.17858 |
| O16 | 0.59150 0.52669 0.64736 |
| O17 | 0.90288 0.35242 0.72674 |
| O18 | 0.97157 0.44109 0.10776 |
| O19 | 0.78928 0.28610 0.94776 |
| O20 | 0.02843 0.55891 0.89224 |
| O21 | 0.09503 0.43657 0.64515 |
| O22 | 0.94017 0.21984 0.19330 |
| O23 | 0.57951 0.21633 0.01994 |
| O24 | 0.05983 0.78016 0.80670 |
| O25 | 0.52669 0.59150 0.14736 |
| O26 | 0.40850 0.47331 0.35264 |
| O27 | 0.12311 0.10546 0.50445 |
| O28 | 0.89454 0.87689 0.99555 |
| O29 | 0.21072 0.71390 0.05224 |
| O30 | 0.28610 0.78928 0.44776 |
| O31 | 0.09712 0.64758 0.27326 |
| O32 | 0.35242 0.90288 0.22674 |
| O33 | 0.42049 0.78367 0.98006 |
| O34 | 0.21633 0.57951 0.51994 |
| O35 | 0.90497 0.56343 0.35485 |
| O36 | 0.43657 0.09503 0.14515 |
| K1 | 0.94310 0.05690 0.75000 |
| K2 | 0.33779 0.66221 0.75000 |
| K3 | 0.66221 0.33779 0.25000 |
| K4 | 0.05690 0.94310 0.25000 |
| V1 | 0.73905 0.04258 0.43331 |
| V2 | 0.60544 0.93209 0.73233 |
| V3 | 0.61686 0.25628 0.90233 |
| V4 | 0.39456 0.06791 0.26767 |
| V5 | 0.06791 0.39456 0.76767 |
| V6 | 0.95742 0.26095 0.06669 |
| V7 | 0.93209 0.60544 0.23233 |
| V8 | 0.74372 0.38314 0.59767 |
| V9 | 0.38314 0.74372 0.09767 |
| V10 | 0.25628 0.61686 0.40233 |
| V11 | 0.26095 0.95742 0.56669 |
| V12 | 0.04258 0.73905 0.93331 |
| Rb1 | 0.60485 0.71595 0.41555 |
| Rb2 | 0.39515 0.28405 0.58445 |
| Rb3 | 0.71595 0.60485 0.91555 |
| Rb4 | 0.28405 0.39515 0.08445 |
| Ag1 | 0.97122 0.67654 0.58377 |
| Ag2 | 0.02878 0.32346 0.41623 |
| Ag3 | 0.32346 0.02878 0.91623 |
| Ag4 | 0.67654 0.97122 0.08377 |

#### Displaced cells and force constants

Each atom that symmetry doesn't relate to an earlier one was moved by 0.015 Å, in as many directions as its site's symmetry needs, and in both senses unless symmetry turns one into the other. That takes 90 cells, where there would be 360 without symmetry. Our DFT code returned these energies in eV (at zero smearing) and forces along x, y and z in eV/Å, with the shifts in Å:

```
at rest; energy -105180.617815
O1 0.00196 0.00212 -0.00375
O2 0.00053 0.00397 0.00348
O3 -0.00362 -0.00388 0.00325
O4 -0.00053 -0.00397 -0.00348
O5 -0.00349 0.00141 0.00078
O6 0.00049 0.00058 -0.00167
O7 0.00349 -0.00141 -0.00078
O8 -0.00319 0.00091 0.00214
O9 -0.00264 -0.00335 0.00271
O10 0.00187 -0.00220 0.00108
O11 0.00264 0.00335 -0.00271
O12 -0.00030 0.00246 -0.00004
O13 -0.00053 0.00397 -0.00348
O14 -0.00196 0.00212 0.00375
O15 0.00053 -0.00397 0.00348
O16 0.00362 -0.00388 -0.00325
O17 -0.00049 0.00058 0.00167
O18 0.00349 0.00141 -0.00078
O19 0.00319 0.00091 -0.00214
O20 -0.00349 -0.00141 0.00078
O21 -0.00187 -0.00220 -0.00108
O22 0.00264 -0.00335 -0.00271
O23 0.00030 0.00246 0.00004
O24 -0.00264 0.00335 0.00271
O25 0.00362 0.00388 -0.00325
O26 -0.00362 0.00388 0.00325
O27 -0.00196 -0.00212 0.00375
O28 0.00196 -0.00212 -0.00375
O29 -0.00319 -0.00091 0.00214
O30 0.00319 -0.00091 -0.00214
O31 0.00049 -0.00058 -0.00167
O32 -0.00049 -0.00058 0.00167
O33 -0.00030 -0.00246 -0.00004
O34 0.00030 -0.00246 0.00004
O35 0.00187 0.00220 0.00108
O36 -0.00187 0.00220 -0.00108
K1 0.00000 -0.00111 0.00000
K2 0.00000 0.00085 0.00000
K3 0.00000 -0.00085 0.00000
K4 0.00000 0.00111 0.00000
V1 0.00254 -0.00248 -0.00067
V2 -0.00158 -0.00115 -0.00319
V3 -0.00124 -0.00160 0.00020
V4 0.00158 0.00115 0.00319
V5 0.00158 -0.00115 0.00319
V6 -0.00254 -0.00248 0.00067
V7 -0.00158 0.00115 -0.00319
V8 0.00124 -0.00160 -0.00020
V9 0.00124 0.00160 -0.00020
V10 -0.00124 0.00160 0.00020
V11 -0.00254 0.00248 0.00067
V12 0.00254 0.00248 -0.00067
Rb1 0.00105 0.00151 0.00070
Rb2 -0.00105 -0.00151 -0.00070
Rb3 0.00105 -0.00151 0.00070
Rb4 -0.00105 0.00151 -0.00070
Ag1 0.00080 0.00013 -0.00023
Ag2 -0.00080 -0.00013 0.00023
Ag3 -0.00080 0.00013 0.00023
Ag4 0.00080 -0.00013 -0.00023

O1 moved by 0.01284 -0.00775 0.00000; energy -105180.617116
O1 -0.00978 0.16590 -0.05926
O2 0.00259 0.00214 0.00075
O3 -0.00368 -0.00439 0.00343
O4 -0.00005 -0.00624 -0.00416
O5 -0.00256 -0.01674 0.01151
O6 0.00039 0.00050 -0.00246
O7 0.00691 -0.00406 0.00079
O8 -0.01267 0.00074 -0.00851
O9 -0.01783 0.02420 0.01769
O10 0.00225 -0.00243 0.00111
O11 0.00594 0.00197 -0.00183
O12 -0.00106 0.00281 0.00020
O13 -0.00031 0.00409 -0.00324
O14 -0.00183 0.00228 0.00440
O15 0.00063 -0.00141 0.00315
O16 0.00386 -0.00477 -0.00323
O17 -0.00122 0.00189 0.00085
O18 0.00307 0.00120 -0.00097
O19 0.00268 0.00144 -0.00209
O20 -0.00352 -0.00132 0.00095
O21 -0.00275 -0.00247 -0.00053
O22 0.00220 -0.00327 -0.00232
O23 -0.00006 0.00226 0.00056
O24 -0.00401 0.00305 0.00477
O25 0.00375 0.00382 -0.00308
O26 -0.00315 0.00132 0.00225
O27 0.00095 -0.00252 0.00397
O28 0.00155 -0.00089 -0.00311
O29 -0.00236 -0.00141 0.00252
O30 0.00492 -0.00309 -0.00247
O31 -0.00218 -0.00190 -0.00521
O32 0.00174 0.00045 0.00277
O33 -0.00034 -0.00248 0.00051
O34 0.00059 -0.00556 -0.00101
O35 0.00111 0.00292 0.00214
O36 -0.00187 0.00162 0.00015
K1 0.00118 -0.00308 -0.00249
K2 -0.00001 0.00185 -0.00087
K3 0.00049 0.00003 -0.00018
K4 -0.00180 0.00057 0.00277
V1 0.03149 -0.18519 0.04590
V2 -0.00339 0.00196 -0.00253
V3 -0.00035 -0.00149 0.00008
V4 -0.00330 0.00542 -0.00156
V5 0.00213 -0.00176 0.00254
V6 -0.00205 -0.00263 0.00004
V7 0.00321 -0.00069 -0.00016
V8 0.00467 -0.00118 0.00121
V9 0.00018 0.00130 -0.00156
V10 -0.00270 0.00847 0.00423
V11 -0.01070 0.00660 -0.00027
V12 0.00337 0.00196 -0.00246
Rb1 -0.00187 0.00106 0.00037
Rb2 -0.00124 -0.00030 -0.00031
Rb3 0.00100 -0.00166 0.00067
Rb4 -0.00098 0.00198 -0.00059
Ag1 0.00835 0.00737 -0.00453
Ag2 -0.00105 -0.00037 0.00074
Ag3 -0.00113 0.00038 -0.00065
Ag4 0.00058 -0.00025 -0.00135

O1 moved by -0.01284 0.00775 0.00000; energy -105180.617109
O1 0.01120 -0.16168 0.05234
O2 -0.00158 0.00584 0.00627
O3 -0.00356 -0.00338 0.00307
O4 -0.00101 -0.00173 -0.00281
O5 -0.00419 0.01987 -0.01010
O6 0.00063 0.00067 -0.00086
O7 0.00010 0.00123 -0.00235
O8 0.00601 0.00083 0.01257
O9 0.01237 -0.03100 -0.01233
O10 0.00149 -0.00197 0.00107
O11 -0.00062 0.00472 -0.00356
O12 0.00043 0.00212 -0.00024
O13 -0.00075 0.00386 -0.00372
O14 -0.00209 0.00196 0.00310
O15 0.00044 -0.00648 0.00381
O16 0.00337 -0.00304 -0.00329
O17 0.00018 -0.00070 0.00244
O18 0.00390 0.00160 -0.00061
O19 0.00369 0.00037 -0.00218
O20 -0.00347 -0.00150 0.00061
O21 -0.00103 -0.00195 -0.00161
O22 0.00306 -0.00344 -0.00308
O23 0.00064 0.00266 -0.00047
O24 -0.00128 0.00366 0.00066
O25 0.00349 0.00395 -0.00341
O26 -0.00408 0.00640 0.00423
O27 -0.00482 -0.00170 0.00353
O28 0.00238 -0.00334 -0.00438
O29 -0.00400 -0.00041 0.00176
O30 0.00148 0.00123 -0.00182
O31 0.00313 0.00073 0.00181
O32 -0.00271 -0.00160 0.00057
O33 -0.00026 -0.00244 -0.00057
O34 -0.00002 0.00058 0.00108
O35 0.00264 0.00147 0.00000
O36 -0.00187 0.00277 -0.00230
K1 -0.00117 0.00082 0.00251
K2 0.00001 -0.00013 0.00086
K3 -0.00047 -0.00171 0.00017
K4 0.00178 0.00163 -0.00273
V1 -0.02402 0.18013 -0.04736
V2 0.00022 -0.00428 -0.00390
V3 -0.00213 -0.00171 0.00032
V4 0.00643 -0.00306 0.00790
V5 0.00106 -0.00056 0.00385
V6 -0.00302 -0.00233 0.00129
V7 -0.00634 0.00294 -0.00618
V8 -0.00200 -0.00195 -0.00156
V9 0.00228 0.00189 0.00114
V10 0.00023 -0.00512 -0.00374
V11 0.00549 -0.00160 0.00158
V12 0.00172 0.00299 0.00111
Rb1 0.00396 0.00198 0.00103
Rb2 -0.00087 -0.00272 -0.00108
Rb3 0.00110 -0.00137 0.00073
Rb4 -0.00111 0.00105 -0.00081
Ag1 -0.00645 -0.00703 0.00397
Ag2 -0.00055 0.00011 -0.00028
Ag3 -0.00049 -0.00012 0.00108
Ag4 0.00102 -0.00001 0.00089

O1 moved by 0.01284 0.00775 0.00000; energy -105180.615863
O1 -0.10708 -0.33287 0.13342
O2 0.00751 -0.00472 -0.00400
O3 -0.00385 -0.00402 0.00359
O4 -0.00087 -0.00103 -0.00282
O5 -0.03942 0.00510 -0.00587
O6 -0.00305 -0.00169 -0.00384
O7 0.00509 -0.00376 0.00152
O8 0.01754 0.02897 0.01924
O9 0.01618 -0.00307 -0.02762
O10 0.00376 -0.00267 -0.00191
O11 0.00204 0.00316 -0.00244
O12 0.00350 0.00291 -0.00225
O13 -0.00058 0.00363 -0.00326
O14 -0.00226 0.00266 0.00381
O15 0.00034 -0.00695 0.00700
O16 0.00386 0.00004 -0.00125
O17 0.00423 -0.00246 0.00591
O18 0.00642 0.00479 0.00228
O19 0.00328 0.00075 -0.00184
O20 -0.00259 0.00006 0.00215
O21 -0.00500 -0.00655 0.00052
O22 0.00450 -0.00305 -0.00421
O23 0.00132 0.00285 -0.00190
O24 -0.00151 0.00438 -0.00322
O25 0.00383 0.00352 -0.00287
O26 -0.00447 0.00903 0.00482
O27 -0.00141 -0.00556 0.00552
O28 0.00203 -0.00416 -0.00517
O29 -0.00463 0.00003 0.00100
O30 0.00033 -0.00281 -0.00370
O31 -0.00134 0.00161 -0.00005
O32 -0.00340 -0.00243 -0.00073
O33 -0.00020 -0.00254 -0.00046
O34 -0.00500 0.00407 0.00331
O35 0.00571 0.00800 0.01268
O36 -0.00207 0.00289 -0.00321
K1 0.00311 0.00190 0.00055
K2 0.00054 -0.00027 0.00050
K3 -0.00193 -0.00330 0.00122
K4 -0.00098 0.00383 0.00114
V1 0.10275 0.29400 -0.11727
V2 -0.00210 0.00761 0.00092
V3 -0.00087 -0.00002 0.00251
V4 0.00687 -0.00603 0.01208
V5 -0.00123 -0.00068 0.00066
V6 -0.00558 -0.00431 0.00099
V7 -0.00018 -0.00233 -0.01618
V8 -0.01543 -0.00837 -0.00692
V9 0.00284 0.00309 0.00162
V10 0.00545 -0.00298 -0.00368
V11 -0.00205 0.00727 -0.00037
V12 0.00081 0.00237 0.00262
Rb1 -0.00316 0.00282 -0.00061
Rb2 -0.00034 -0.00287 -0.00152
Rb3 0.00066 -0.00164 0.00011
Rb4 -0.00114 0.00059 -0.00080
Ag1 0.01046 0.01198 -0.00581
Ag2 -0.00246 -0.00152 0.00052
Ag3 -0.00077 0.00025 0.00084
Ag4 0.00199 0.00050 0.00271

O1 moved by -0.01284 -0.00775 0.00000; energy -105180.615802
O1 0.11315 0.32498 -0.13468
O2 -0.00648 0.01264 0.01101
O3 -0.00338 -0.00374 0.00290
O4 -0.00020 -0.00686 -0.00413
O5 0.03167 -0.00214 0.00732
O6 0.00405 0.00281 0.00049
O7 0.00187 0.00096 -0.00309
O8 -0.02364 -0.02660 -0.01472
O9 -0.02124 -0.00357 0.03259
O10 0.00001 -0.00173 0.00406
O11 0.00319 0.00357 -0.00297
O12 -0.00405 0.00200 0.00215
O13 -0.00048 0.00435 -0.00373
O14 -0.00167 0.00157 0.00367
O15 0.00073 -0.00098 -0.00005
O16 0.00338 -0.00775 -0.00520
O17 -0.00514 0.00353 -0.00250
O18 0.00056 -0.00198 -0.00386
O19 0.00308 0.00105 -0.00245
O20 -0.00441 -0.00289 -0.00060
O21 0.00141 0.00228 -0.00277
O22 0.00078 -0.00366 -0.00122
O23 -0.00072 0.00208 0.00195
O24 -0.00373 0.00234 0.00858
O25 0.00340 0.00425 -0.00362
O26 -0.00277 -0.00121 0.00169
O27 -0.00253 0.00132 0.00199
O28 0.00190 -0.00010 -0.00234
O29 -0.00178 -0.00180 0.00324
O30 0.00602 0.00103 -0.00057
O31 0.00239 -0.00276 -0.00327
O32 0.00234 0.00125 0.00401
O33 -0.00038 -0.00239 0.00038
O34 0.00556 -0.00900 -0.00319
O35 -0.00206 -0.00371 -0.01066
O36 -0.00166 0.00151 0.00099
K1 -0.00307 -0.00411 -0.00041
K2 -0.00053 0.00194 -0.00050
K3 0.00191 0.00159 -0.00120
K4 0.00101 -0.00160 -0.00116
V1 -0.09823 -0.28601 0.10891
V2 -0.00109 -0.00985 -0.00728
V3 -0.00160 -0.00316 -0.00206
V4 -0.00364 0.00819 -0.00550
V5 0.00427 -0.00160 0.00582
V6 0.00051 -0.00064 0.00038
V7 -0.00303 0.00463 0.00985
V8 0.01770 0.00516 0.00640
V9 -0.00033 0.00011 -0.00198
V10 -0.00788 0.00608 0.00401
V11 -0.00295 -0.00235 0.00170
V12 0.00425 0.00258 -0.00386
Rb1 0.00526 0.00022 0.00199
Rb2 -0.00175 -0.00018 0.00011
Rb3 0.00143 -0.00139 0.00128
Rb4 -0.00096 0.00244 -0.00058
Ag1 -0.01006 -0.01325 0.00629
Ag2 0.00085 0.00127 -0.00010
Ag3 -0.00084 0.00000 -0.00037
Ag4 -0.00037 -0.00074 -0.00312

O1 moved by -0.00472 0.00000 0.01424; energy -105180.616609
O1 0.06740 0.20400 -0.14273
O2 -0.00624 0.01071 0.00911
O3 -0.00333 -0.00348 0.00303
O4 0.00020 -0.00642 -0.00405
O5 0.02035 -0.00919 0.00777
O6 0.00239 0.00387 0.00175
O7 0.00222 0.00028 -0.00295
O8 -0.01467 -0.00134 -0.02422
O9 -0.01320 -0.02579 0.02114
O10 -0.00006 -0.00184 0.00409
O11 0.00539 0.00223 -0.00376
O12 -0.00174 0.00235 0.00048
O13 -0.00038 0.00428 -0.00339
O14 -0.00153 0.00252 0.00507
O15 0.00190 0.00023 0.00502
O16 0.00340 -0.00601 -0.00430
O17 -0.00265 0.00253 -0.00062
O18 0.00389 0.00161 -0.00029
O19 0.00410 0.00077 -0.00077
O20 -0.00442 -0.00266 0.00006
O21 0.00082 0.00098 -0.00326
O22 0.00141 -0.00349 -0.00117
O23 -0.00085 0.00232 0.00229
O24 -0.00491 0.00153 0.01008
O25 0.00368 0.00365 -0.00300
O26 -0.00336 0.00104 0.00205
O27 -0.00150 0.00002 0.00222
O28 0.00159 -0.00008 -0.00203
O29 -0.00130 -0.00240 0.00407
O30 0.00305 -0.00112 -0.00303
O31 -0.00053 0.00236 -0.00236
O32 0.00260 0.00105 0.00407
O33 -0.00051 -0.00249 0.00088
O34 0.00368 -0.00613 -0.00346
O35 0.00282 0.00188 -0.00336
O36 -0.00233 0.00187 0.00099
K1 -0.00207 -0.00161 -0.00151
K2 -0.00035 0.00205 -0.00037
K3 0.00122 0.00061 -0.00086
K4 0.00221 -0.00077 -0.00134
V1 -0.06061 -0.16798 0.13693
V2 0.00126 -0.00870 -0.00728
V3 -0.00208 -0.00402 -0.00358
V4 -0.00356 0.00771 -0.00553
V5 0.00234 -0.00120 0.00487
V6 -0.00268 -0.00262 -0.00222
V7 -0.00441 -0.00431 -0.00215
V8 0.00938 0.00177 0.00302
V9 -0.00070 0.00098 -0.00302
V10 -0.00277 0.00196 0.00586
V11 -0.00412 0.00117 0.00453
V12 0.00499 0.00290 -0.00593
Rb1 0.00187 0.00102 0.00254
Rb2 -0.00148 -0.00120 0.00047
Rb3 0.00134 -0.00140 0.00035
Rb4 -0.00084 0.00194 -0.00119
Ag1 -0.00552 -0.00801 0.00476
Ag2 -0.00048 0.00016 0.00068
Ag3 -0.00090 0.00017 -0.00080
Ag4 0.00058 -0.00024 -0.00365

O1 moved by 0.00472 0.00000 -0.01424; energy -105180.616736
O1 -0.06362 -0.20518 0.13481
O2 0.00721 -0.00277 -0.00211
O3 -0.00391 -0.00427 0.00345
O4 -0.00126 -0.00151 -0.00291
O5 -0.02741 0.01197 -0.00624
O6 -0.00141 -0.00268 -0.00504
O7 0.00474 -0.00307 0.00136
O8 0.00844 0.00305 0.02868
O9 0.00810 0.02000 -0.01597
O10 0.00380 -0.00256 -0.00191
O11 -0.00010 0.00447 -0.00168
O12 0.00116 0.00257 -0.00057
O13 -0.00068 0.00368 -0.00358
O14 -0.00239 0.00172 0.00245
O15 -0.00085 -0.00817 0.00194
O16 0.00382 -0.00175 -0.00219
O17 0.00168 -0.00138 0.00396
O18 0.00311 0.00123 -0.00126
O19 0.00228 0.00104 -0.00348
O20 -0.00259 -0.00018 0.00150
O21 -0.00451 -0.00533 0.00103
O22 0.00386 -0.00322 -0.00423
O23 0.00143 0.00261 -0.00220
O24 -0.00039 0.00516 -0.00459
O25 0.00356 0.00412 -0.00349
O26 -0.00388 0.00674 0.00445
O27 -0.00243 -0.00423 0.00527
O28 0.00232 -0.00414 -0.00546
O29 -0.00506 0.00058 0.00022
O30 0.00330 -0.00069 -0.00126
O31 0.00152 -0.00351 -0.00098
O32 -0.00360 -0.00220 -0.00074
O33 -0.00008 -0.00244 -0.00095
O34 -0.00312 0.00123 0.00355
O35 0.00093 0.00254 0.00557
O36 -0.00141 0.00251 -0.00315
K1 0.00213 -0.00057 0.00172
K2 0.00035 -0.00035 0.00038
K3 -0.00122 -0.00230 0.00086
K4 -0.00220 0.00299 0.00132
V1 0.06598 0.16813 -0.13819
V2 -0.00434 0.00637 0.00087
V3 -0.00041 0.00080 0.00395
V4 0.00670 -0.00542 0.01193
V5 0.00078 -0.00109 0.00157
V6 -0.00242 -0.00235 0.00352
V7 0.00125 0.00657 -0.00430
V8 -0.00691 -0.00496 -0.00339
V9 0.00318 0.00222 0.00260
V10 0.00032 0.00119 -0.00548
V11 -0.00094 0.00376 -0.00314
V12 0.00012 0.00206 0.00456
Rb1 0.00021 0.00202 -0.00114
Rb2 -0.00062 -0.00185 -0.00187
Rb3 0.00076 -0.00164 0.00104
Rb4 -0.00126 0.00109 -0.00021
Ag1 0.00670 0.00773 -0.00506
Ag2 -0.00114 -0.00042 -0.00024
Ag3 -0.00071 0.00008 0.00125
Ag4 0.00104 -0.00001 0.00320

O2 moved by 0.01284 -0.00775 0.00000; energy -105180.616249
O1 0.00971 0.00961 -0.01096
O2 -0.06582 0.29152 0.09846
O3 -0.00390 -0.00577 0.00355
O4 -0.00081 -0.00376 -0.00315
O5 -0.00722 0.00425 -0.00138
O6 -0.03004 0.00538 -0.00634
O7 0.01667 -0.02624 0.01389
O8 -0.00110 0.00306 0.00456
O9 -0.00106 -0.00325 0.00019
O10 0.01742 -0.01228 -0.02407
O11 0.00486 0.00258 -0.00396
O12 -0.00146 0.00212 0.00016
O13 -0.00131 -0.00168 -0.00157
O14 -0.00195 0.00257 0.00405
O15 0.00019 -0.00314 0.00282
O16 0.00491 0.00017 -0.00164
O17 -0.00249 0.00136 0.00061
O18 0.00218 0.00041 -0.00177
O19 0.00087 0.00230 -0.00398
O20 -0.00569 -0.00509 0.00125
O21 -0.00602 -0.00825 0.00169
O22 0.00296 -0.00327 -0.00308
O23 0.00034 0.00225 -0.00173
O24 0.00225 -0.00270 0.01578
O25 0.00358 0.00371 -0.00342
O26 -0.00359 0.00408 0.00340
O27 -0.00208 -0.00536 0.00569
O28 0.00177 0.00091 -0.00028
O29 0.00063 -0.00438 0.00566
O30 0.00762 0.00172 0.00146
O31 0.00108 -0.00157 -0.00067
O32 -0.00042 -0.00045 0.00180
O33 0.00220 -0.00225 -0.00203
O34 -0.00201 -0.00030 0.00089
O35 0.00270 0.00149 -0.00226
O36 -0.00112 0.00184 -0.00301
K1 -0.00319 -0.00218 -0.00097
K2 -0.00171 0.00156 0.00007
K3 -0.00004 -0.00098 0.00050
K4 -0.00052 0.00124 -0.00062
V1 0.00174 -0.01037 0.00286
V2 0.06035 -0.25568 -0.08773
V3 0.00254 0.00329 0.00750
V4 0.00205 -0.00055 0.00547
V5 0.00694 0.00484 0.00006
V6 -0.00124 -0.00324 0.00218
V7 -0.00240 0.00155 -0.00107
V8 0.00213 -0.00572 -0.00156
V9 -0.00261 0.00304 0.00032
V10 -0.00389 0.00105 -0.00167
V11 -0.01562 0.00958 -0.00516
V12 0.00408 0.00704 -0.01452
Rb1 0.00361 -0.00134 0.00275
Rb2 -0.00046 -0.00060 -0.00134
Rb3 0.00073 -0.00414 0.00192
Rb4 -0.00101 0.00240 -0.00078
Ag1 0.00548 -0.00458 -0.00293
Ag2 -0.00027 0.00080 0.00077
Ag3 -0.00223 0.00246 0.00138
Ag4 0.00172 -0.00111 0.00201

O2 moved by -0.01284 0.00775 0.00000; energy -105180.616293
O1 -0.00573 -0.00536 0.00340
O2 0.06304 -0.29158 -0.09517
O3 -0.00331 -0.00196 0.00292
O4 -0.00024 -0.00419 -0.00381
O5 0.00022 -0.00144 0.00295
O6 0.03163 -0.00418 0.00312
O7 -0.00974 0.02385 -0.01555
O8 -0.00524 -0.00123 -0.00028
O9 -0.00422 -0.00346 0.00522
O10 -0.01368 0.00824 0.02652
O11 0.00042 0.00412 -0.00144
O12 0.00088 0.00282 -0.00023
O13 0.00025 0.00963 -0.00539
O14 -0.00197 0.00166 0.00345
O15 0.00086 -0.00482 0.00415
O16 0.00233 -0.00792 -0.00485
O17 0.00150 -0.00020 0.00272
O18 0.00483 0.00243 0.00022
O19 0.00557 -0.00052 -0.00025
O20 -0.00135 0.00225 0.00032
O21 0.00226 0.00382 -0.00386
O22 0.00232 -0.00344 -0.00233
O23 0.00022 0.00267 0.00185
O24 -0.00737 0.00928 -0.01012
O25 0.00366 0.00404 -0.00306
O26 -0.00364 0.00370 0.00310
O27 -0.00184 0.00116 0.00178
O28 0.00214 -0.00511 -0.00721
O29 -0.00698 0.00256 -0.00136
O30 -0.00130 -0.00358 -0.00578
O31 -0.00008 0.00042 -0.00265
O32 -0.00057 -0.00070 0.00155
O33 -0.00278 -0.00268 0.00196
O34 0.00246 -0.00454 -0.00074
O35 0.00105 0.00291 0.00444
O36 -0.00264 0.00256 0.00086
K1 0.00316 -0.00003 0.00097
K2 0.00171 0.00012 -0.00005
K3 0.00004 -0.00071 -0.00051
K4 0.00052 0.00098 0.00062
V1 0.00338 0.00543 -0.00420
V2 -0.06108 0.26166 0.08537
V3 -0.00509 -0.00657 -0.00723
V4 0.00110 0.00285 0.00091
V5 -0.00378 -0.00716 0.00637
V6 -0.00388 -0.00170 -0.00088
V7 -0.00074 0.00073 -0.00536
V8 0.00029 0.00248 0.00114
V9 0.00507 0.00016 -0.00076
V10 0.00150 0.00215 0.00202
V11 0.01065 -0.00464 0.00656
V12 0.00107 -0.00207 0.01306
Rb1 -0.00151 0.00438 -0.00146
Rb2 -0.00165 -0.00247 -0.00004
Rb3 0.00132 0.00109 -0.00049
Rb4 -0.00109 0.00064 -0.00062
Ag1 -0.00312 0.00392 0.00187
Ag2 -0.00135 -0.00107 -0.00032
Ag3 0.00065 -0.00223 -0.00094
Ag4 -0.00010 0.00087 -0.00247

O2 moved by 0.01284 0.00775 0.00000; energy -105180.616727
O1 0.00334 0.00278 -0.00571
O2 -0.02969 -0.23627 -0.07215
O3 -0.00260 -0.00110 0.00249
O4 -0.00040 -0.00351 -0.00333
O5 -0.00277 0.00065 0.00077
O6 0.00912 0.01924 0.00999
O7 -0.00884 0.00389 -0.01574
O8 0.00106 0.00364 0.00396
O9 -0.00270 -0.00323 0.00335
O10 -0.02205 -0.02839 0.02200
O11 0.00137 0.00329 -0.00311
O12 0.00196 0.00417 0.00188
O13 -0.00018 0.00773 -0.00488
O14 -0.00180 0.00210 0.00377
O15 0.00028 -0.00497 0.00389
O16 0.00901 -0.00035 -0.00151
O17 -0.00051 0.00360 0.00015
O18 0.00474 0.00245 -0.00011
O19 0.00639 -0.00072 -0.00056
O20 -0.00588 0.00041 -0.00201
O21 -0.00121 0.00037 -0.00220
O22 0.00237 -0.00332 -0.00192
O23 0.00009 0.00299 0.00181
O24 -0.00330 0.00230 0.00304
O25 0.00376 0.00319 -0.00214
O26 -0.00324 0.00347 0.00354
O27 -0.00169 -0.00022 0.00317
O28 0.00204 -0.00462 -0.00478
O29 -0.00417 -0.00025 0.00152
O30 0.00147 -0.00295 -0.00369
O31 0.00043 -0.00055 -0.00161
O32 -0.00092 -0.00108 0.00194
O33 -0.00178 -0.00297 0.00103
O34 0.00018 -0.00268 0.00029
O35 0.00065 0.00253 0.00315
O36 -0.00249 0.00246 0.00018
K1 -0.00185 -0.00072 0.00012
K2 -0.00005 0.00123 0.00062
K3 -0.00037 -0.00115 -0.00112
K4 0.00009 0.00120 0.00001
V1 0.00038 -0.00448 -0.00123
V2 0.04618 0.25335 0.05911
V3 -0.00731 -0.00617 -0.00651
V4 0.00230 0.00141 0.00212
V5 0.00173 -0.00869 0.00667
V6 -0.00410 -0.00225 -0.00120
V7 -0.00086 0.00124 -0.00504
V8 -0.00638 -0.00952 -0.00245
V9 0.00252 0.00202 -0.00147
V10 -0.00051 0.00276 -0.00006
V11 0.00360 0.00055 0.00412
V12 0.00719 0.00338 0.00365
Rb1 0.00221 0.00343 -0.00091
Rb2 -0.00164 -0.00271 -0.00009
Rb3 -0.00171 -0.00125 0.00468
Rb4 -0.00101 0.00086 -0.00075
Ag1 0.00765 -0.00706 -0.00457
Ag2 -0.00062 -0.00120 -0.00053
Ag3 -0.00006 -0.00078 0.00001
Ag4 0.00053 0.00045 -0.00167

O2 moved by -0.01284 -0.00775 0.00000; energy -105180.616649
O1 0.00061 0.00147 -0.00182
O2 0.03430 0.23930 0.07667
O3 -0.00464 -0.00667 0.00400
O4 -0.00066 -0.00444 -0.00364
O5 -0.00425 0.00217 0.00079
O6 -0.00824 -0.01771 -0.01315
O7 0.01599 -0.00692 0.01426
O8 -0.00748 -0.00187 0.00030
O9 -0.00257 -0.00348 0.00206
O10 0.02574 0.02366 -0.01957
O11 0.00392 0.00343 -0.00232
O12 -0.00258 0.00072 -0.00201
O13 -0.00089 0.00016 -0.00207
O14 -0.00212 0.00212 0.00372
O15 0.00077 -0.00298 0.00308
O16 -0.00190 -0.00745 -0.00502
O17 -0.00048 -0.00253 0.00322
O18 0.00224 0.00036 -0.00147
O19 -0.00002 0.00251 -0.00372
O20 -0.00107 -0.00324 0.00363
O21 -0.00254 -0.00480 0.00004
O22 0.00291 -0.00339 -0.00351
O23 0.00049 0.00193 -0.00173
O24 -0.00198 0.00441 0.00239
O25 0.00347 0.00458 -0.00435
O26 -0.00400 0.00431 0.00294
O27 -0.00223 -0.00405 0.00435
O28 0.00187 0.00042 -0.00273
O29 -0.00219 -0.00156 0.00276
O30 0.00494 0.00117 -0.00055
O31 0.00056 -0.00060 -0.00172
O32 -0.00007 -0.00007 0.00140
O33 0.00120 -0.00194 -0.00111
O34 0.00043 -0.00225 -0.00023
O35 0.00312 0.00187 -0.00100
O36 -0.00127 0.00194 -0.00235
K1 0.00186 -0.00148 -0.00013
K2 0.00005 0.00044 -0.00063
K3 0.00037 -0.00054 0.00112
K4 -0.00009 0.00101 -0.00001
V1 0.00474 -0.00047 -0.00008
V2 -0.05253 -0.25059 -0.06357
V3 0.00484 0.00304 0.00695
V4 0.00085 0.00088 0.00428
V5 0.00139 0.00654 -0.00033
V6 -0.00098 -0.00269 0.00254
V7 -0.00229 0.00105 -0.00134
V8 0.00899 0.00645 0.00209
V9 -0.00006 0.00117 0.00106
V10 -0.00200 0.00041 0.00047
V11 -0.00882 0.00447 -0.00283
V12 -0.00214 0.00152 -0.00499
Rb1 -0.00011 -0.00042 0.00229
Rb2 -0.00044 -0.00033 -0.00131
Rb3 0.00381 -0.00182 -0.00332
Rb4 -0.00109 0.00220 -0.00065
Ag1 -0.00626 0.00733 0.00420
Ag2 -0.00099 0.00096 0.00099
Ag3 -0.00154 0.00103 0.00044
Ag4 0.00107 -0.00071 0.00122

O2 moved by -0.00472 0.00000 0.01424; energy -105180.616984
O1 -0.00534 -0.00373 0.00162
O2 0.03041 -0.16417 -0.10959
O3 -0.00286 -0.00201 0.00292
O4 -0.00023 -0.00426 -0.00360
O5 -0.00114 -0.00203 0.00364
O6 0.01973 0.00547 0.00337
O7 -0.00488 -0.00203 -0.02370
O8 -0.00447 -0.00040 0.00020
O9 -0.00427 -0.00334 0.00546
O10 -0.00372 0.02538 0.01534
O11 0.00200 0.00368 -0.00331
O12 0.00201 0.00396 -0.00075
O13 -0.00017 0.00736 -0.00506
O14 -0.00173 0.00204 0.00387
O15 0.00049 -0.00492 0.00469
O16 0.00410 -0.00525 -0.00469
O17 -0.00133 0.00135 0.00017
O18 0.00501 0.00283 0.00094
O19 0.00569 -0.00042 -0.00030
O20 -0.00397 -0.00406 0.00049
O21 0.00085 0.00119 -0.00424
O22 0.00228 -0.00333 -0.00172
O23 -0.00016 0.00267 0.00170
O24 -0.00132 0.00334 -0.00166
O25 0.00380 0.00263 -0.00109
O26 -0.00320 0.00357 0.00341
O27 -0.00200 -0.00064 0.00292
O28 0.00376 -0.00575 -0.00206
O29 -0.00282 -0.00109 0.00256
O30 0.00141 -0.00273 -0.00392
O31 0.00024 -0.00006 -0.00170
O32 0.00006 -0.00064 0.00314
O33 -0.00205 -0.00271 0.00172
O34 0.00238 -0.00397 -0.00127
O35 0.00028 0.00353 0.00531
O36 -0.00277 0.00229 0.00128
K1 0.00070 -0.00075 0.00147
K2 0.00050 0.00070 0.00063
K3 -0.00021 -0.00110 -0.00108
K4 0.00034 0.00102 -0.00041
V1 0.00490 0.00421 -0.00447
V2 -0.03785 0.13698 0.10962
V3 -0.00514 -0.00623 -0.00674
V4 0.00105 0.00349 -0.00044
V5 0.00075 -0.00211 0.00866
V6 -0.00411 -0.00222 -0.00175
V7 -0.00029 0.00070 -0.00707
V8 -0.00010 -0.00148 0.00343
V9 0.00164 0.00244 -0.00347
V10 -0.00099 0.00209 0.00106
V11 0.00272 -0.00023 0.00350
V12 -0.00117 0.00727 0.00030
Rb1 0.00139 0.00070 0.00332
Rb2 -0.00142 -0.00170 0.00028
Rb3 0.00369 0.00050 -0.00106
Rb4 -0.00098 0.00114 -0.00125
Ag1 -0.00160 0.00300 0.00304
Ag2 -0.00103 -0.00109 -0.00015
Ag3 0.00028 -0.00122 -0.00050
Ag4 0.00087 0.00014 -0.00304

O2 moved by 0.00472 0.00000 -0.01424; energy -105180.616881
O1 0.00938 0.00798 -0.00918
O2 -0.02986 0.16987 0.11830
O3 -0.00438 -0.00576 0.00357
O4 -0.00083 -0.00368 -0.00336
O5 -0.00585 0.00489 -0.00211
O6 -0.01886 -0.00440 -0.00673
O7 0.01177 -0.00084 0.02208
O8 -0.00188 0.00222 0.00410
O9 -0.00099 -0.00337 -0.00006
O10 0.00743 -0.02885 -0.01308
O11 0.00327 0.00303 -0.00209
O12 -0.00263 0.00094 0.00070
O13 -0.00088 0.00058 -0.00190
O14 -0.00219 0.00219 0.00363
O15 0.00057 -0.00302 0.00226
O16 0.00314 -0.00248 -0.00177
O17 0.00035 -0.00021 0.00318
O18 0.00197 -0.00002 -0.00252
O19 0.00066 0.00223 -0.00399
O20 -0.00302 0.00122 0.00109
O21 -0.00459 -0.00559 0.00208
O22 0.00301 -0.00339 -0.00371
O23 0.00074 0.00224 -0.00164
O24 -0.00395 0.00338 0.00705
O25 0.00343 0.00515 -0.00543
O26 -0.00404 0.00420 0.00309
O27 -0.00192 -0.00359 0.00458
O28 0.00017 0.00152 -0.00541
O29 -0.00356 -0.00071 0.00170
O30 0.00494 0.00093 -0.00035
O31 0.00076 -0.00109 -0.00163
O32 -0.00105 -0.00050 0.00018
O33 0.00149 -0.00221 -0.00181
O34 -0.00186 -0.00092 0.00139
O35 0.00350 0.00085 -0.00322
O36 -0.00097 0.00211 -0.00346
K1 -0.00069 -0.00146 -0.00148
K2 -0.00050 0.00098 -0.00063
K3 0.00021 -0.00058 0.00109
K4 -0.00034 0.00119 0.00042
V1 0.00013 -0.00921 0.00316
V2 0.03530 -0.13758 -0.11727
V3 0.00271 0.00307 0.00721
V4 0.00210 -0.00123 0.00686
V5 0.00239 -0.00017 -0.00226
V6 -0.00096 -0.00273 0.00311
V7 -0.00288 0.00159 0.00071
V8 0.00259 -0.00173 -0.00390
V9 0.00084 0.00072 0.00310
V10 -0.00146 0.00109 -0.00068
V11 -0.00783 0.00519 -0.00222
V12 0.00623 -0.00232 -0.00161
Rb1 0.00057 0.00241 -0.00232
Rb2 -0.00068 -0.00136 -0.00169
Rb3 -0.00160 -0.00356 0.00248
Rb4 -0.00112 0.00191 -0.00015
Ag1 0.00347 -0.00307 -0.00359
Ag2 -0.00059 0.00084 0.00060
Ag3 -0.00188 0.00146 0.00094
Ag4 0.00074 -0.00040 0.00260

O3 moved by 0.01284 -0.00775 0.00000; energy -105180.616914
O1 0.00201 0.00179 -0.00369
O2 0.00063 0.00273 0.00319
O3 -0.01398 0.20643 -0.05588
O4 -0.00022 -0.00355 -0.00252
O5 -0.00377 0.00190 0.00111
O6 -0.00984 -0.00126 -0.01444
O7 0.00268 0.00029 -0.00184
O8 -0.00306 0.00116 0.00175
O9 -0.00301 -0.00351 0.00348
O10 0.00089 -0.00166 0.00091
O11 0.00243 0.00312 -0.00240
O12 0.00000 0.00230 0.00019
O13 0.00508 0.00079 -0.00194
O14 -0.00080 -0.00026 0.00279
O15 0.00066 -0.00396 0.00373
O16 0.00468 -0.00439 -0.00501
O17 0.00312 -0.00155 0.00310
O18 0.00637 0.00310 0.00080
O19 0.00821 -0.02062 0.00992
O20 -0.00335 -0.00407 -0.00045
O21 0.00000 -0.00330 0.00045
O22 0.00218 -0.00369 -0.00102
O23 -0.01969 0.03135 0.01760
O24 -0.00247 0.00187 0.00226
O25 0.00303 0.00534 -0.00396
O26 -0.00384 0.00441 0.00335
O27 -0.00167 -0.00191 0.00404
O28 0.00254 -0.00484 -0.00487
O29 -0.00447 -0.00284 0.00029
O30 0.00292 -0.00105 -0.00221
O31 0.00166 -0.00137 -0.00100
O32 -0.00129 -0.00121 0.00113
O33 -0.00153 -0.00251 -0.00019
O34 -0.00061 -0.00293 0.00157
O35 0.00171 0.00220 0.00179
O36 -0.00301 0.00269 -0.00012
K1 -0.00039 0.00006 0.00064
K2 0.00314 0.00330 -0.00157
K3 -0.00008 -0.00139 -0.00122
K4 0.00010 0.00165 -0.00004
V1 0.00322 -0.00266 -0.00109
V2 0.00336 -0.00085 -0.00081
V3 0.03179 -0.22387 0.04539
V4 0.00252 0.00086 0.00193
V5 -0.00520 0.00558 0.00101
V6 -0.00898 0.00196 -0.00549
V7 -0.00298 0.00080 -0.00509
V8 -0.00054 0.00070 -0.00007
V9 0.00484 0.00197 0.00284
V10 -0.00054 0.00186 -0.00126
V11 -0.00216 0.00172 0.00030
V12 0.00218 0.00856 0.00152
Rb1 0.00109 0.00138 0.00074
Rb2 0.00007 -0.00310 -0.00224
Rb3 -0.00167 -0.00249 0.00049
Rb4 -0.00398 0.00173 0.00321
Ag1 0.00084 0.00103 -0.00080
Ag2 -0.00111 0.00003 -0.00071
Ag3 -0.00118 -0.00040 0.00090
Ag4 0.00150 0.00056 -0.00047

O3 moved by -0.01284 0.00775 0.00000; energy -105180.616938
O1 0.00191 0.00245 -0.00381
O2 0.00043 0.00524 0.00380
O3 0.00992 -0.21250 0.06128
O4 -0.00084 -0.00440 -0.00444
O5 -0.00321 0.00092 0.00045
O6 0.01104 0.00259 0.01127
O7 0.00435 -0.00313 0.00030
O8 -0.00332 0.00064 0.00252
O9 -0.00226 -0.00320 0.00193
O10 0.00288 -0.00275 0.00123
O11 0.00284 0.00359 -0.00302
O12 -0.00059 0.00262 -0.00027
O13 -0.00625 0.00719 -0.00505
O14 -0.00312 0.00449 0.00471
O15 0.00039 -0.00398 0.00323
O16 0.00256 -0.00336 -0.00149
O17 -0.00415 0.00272 0.00021
O18 0.00062 -0.00026 -0.00236
O19 -0.00196 0.02199 -0.01399
O20 -0.00363 0.00131 0.00204
O21 -0.00378 -0.00108 -0.00265
O22 0.00308 -0.00301 -0.00439
O23 0.02034 -0.02624 -0.01733
O24 -0.00280 0.00486 0.00316
O25 0.00420 0.00239 -0.00254
O26 -0.00339 0.00336 0.00314
O27 -0.00226 -0.00234 0.00347
O28 0.00137 0.00065 -0.00262
O29 -0.00187 0.00105 0.00401
O30 0.00345 -0.00076 -0.00206
O31 -0.00068 0.00022 -0.00233
O32 0.00031 0.00006 0.00221
O33 0.00095 -0.00241 0.00012
O34 0.00121 -0.00199 -0.00150
O35 0.00205 0.00220 0.00037
O36 -0.00073 0.00170 -0.00205
K1 0.00040 -0.00228 -0.00064
K2 -0.00322 -0.00166 0.00161
K3 0.00008 -0.00029 0.00124
K4 -0.00010 0.00057 0.00004
V1 0.00186 -0.00229 -0.00024
V2 -0.00666 -0.00148 -0.00561
V3 -0.03736 0.21912 -0.04443
V4 0.00062 0.00144 0.00446
V5 0.00845 -0.00797 0.00542
V6 0.00390 -0.00696 0.00683
V7 -0.00016 0.00147 -0.00130
V8 0.00304 -0.00390 -0.00032
V9 -0.00240 0.00124 -0.00327
V10 -0.00194 0.00132 0.00167
V11 -0.00293 0.00325 0.00103
V12 0.00289 -0.00371 -0.00289
Rb1 0.00101 0.00165 0.00066
Rb2 -0.00217 0.00009 0.00084
Rb3 0.00378 -0.00055 0.00090
Rb4 0.00189 0.00132 -0.00465
Ag1 0.00077 -0.00079 0.00035
Ag2 -0.00050 -0.00028 0.00116
Ag3 -0.00043 0.00067 -0.00045
Ag4 0.00011 -0.00081 0.00003

O3 moved by 0.01284 0.00775 0.00000; energy -105180.615751
O1 0.00162 0.00217 -0.00339
O2 0.00116 0.00739 0.00538
O3 -0.10318 -0.35009 0.11398
O4 -0.00073 -0.00407 -0.00406
O5 -0.00342 0.00127 0.00064
O6 0.01826 0.02511 0.01801
O7 0.00764 -0.00475 0.00297
O8 -0.00592 -0.00144 0.00024
O9 -0.00197 -0.00313 0.00089
O10 0.00530 -0.00165 -0.00063
O11 0.00526 0.00517 -0.00435
O12 0.00132 0.00218 -0.00243
O13 0.00056 0.00026 -0.00193
O14 -0.00263 0.00450 0.00449
O15 0.00080 -0.00457 0.00412
O16 0.00850 -0.00972 -0.00863
O17 0.00108 -0.00123 0.00338
O18 0.00086 -0.00062 -0.00267
O19 -0.03184 -0.00070 -0.00913
O20 -0.00416 -0.00158 0.00036
O21 -0.00344 -0.00163 -0.00074
O22 0.00302 -0.00313 -0.00481
O23 0.02055 0.00989 -0.02832
O24 -0.00472 0.00582 0.00392
O25 0.00465 0.00508 0.00114
O26 -0.00371 0.00313 0.00257
O27 -0.00192 -0.00220 0.00369
O28 0.00099 0.00280 -0.00228
O29 -0.00628 0.00377 0.00206
O30 0.00408 -0.00006 -0.00164
O31 -0.00079 0.00025 -0.00273
O32 0.00296 0.00252 0.00480
O33 0.00237 0.00147 0.00522
O34 0.00072 -0.00184 -0.00345
O35 0.00209 0.00215 0.00069
O36 0.00080 0.00177 -0.00318
K1 0.00097 -0.00216 -0.00093
K2 0.00557 0.00693 -0.00311
K3 0.00098 0.00040 0.00237
K4 -0.00001 0.00018 0.00010
V1 0.00299 -0.00106 0.00123
V2 -0.01809 -0.00692 -0.00919
V3 0.09409 0.30900 -0.09643
V4 -0.00218 0.00017 0.00450
V5 0.00289 0.00213 0.00156
V6 0.00288 -0.00809 0.00851
V7 -0.00034 0.00249 -0.00176
V8 -0.00095 0.00649 0.00381
V9 0.00059 -0.00662 -0.01070
V10 -0.00246 0.00099 0.00321
V11 -0.00681 0.00339 0.00097
V12 0.00676 -0.00458 -0.00177
Rb1 0.00058 0.00143 0.00010
Rb2 0.00201 0.00143 0.00235
Rb3 -0.00507 -0.00019 -0.00103
Rb4 -0.00077 0.00444 0.00001
Ag1 0.00140 -0.00090 0.00005
Ag2 -0.00078 -0.00002 0.00092
Ag3 -0.00257 -0.00068 0.00003
Ag4 -0.00155 -0.00258 0.00099

O3 moved by -0.01284 -0.00775 0.00000; energy -105180.615879
O1 0.00230 0.00208 -0.00412
O2 -0.00010 0.00053 0.00156
O3 0.09374 0.35568 -0.11294
O4 -0.00032 -0.00386 -0.00289
O5 -0.00356 0.00155 0.00094
O6 -0.01732 -0.02429 -0.02144
O7 -0.00064 0.00195 -0.00455
O8 -0.00047 0.00326 0.00404
O9 -0.00331 -0.00358 0.00454
O10 -0.00154 -0.00274 0.00280
O11 0.00004 0.00156 -0.00109
O12 -0.00191 0.00274 0.00236
O13 -0.00159 0.00765 -0.00501
O14 -0.00128 -0.00028 0.00300
O15 0.00026 -0.00337 0.00285
O16 -0.00125 0.00190 0.00209
O17 -0.00203 0.00235 -0.00004
O18 0.00615 0.00344 0.00112
O19 0.03871 0.00260 0.00489
O20 -0.00284 -0.00128 0.00119
O21 -0.00029 -0.00278 -0.00141
O22 0.00224 -0.00358 -0.00058
O23 -0.02008 -0.00528 0.02871
O24 -0.00057 0.00089 0.00152
O25 0.00256 0.00264 -0.00761
O26 -0.00353 0.00463 0.00391
O27 -0.00200 -0.00203 0.00381
O28 0.00293 -0.00703 -0.00522
O29 -0.00012 -0.00557 0.00222
O30 0.00228 -0.00175 -0.00264
O31 0.00178 -0.00141 -0.00060
O32 -0.00393 -0.00366 -0.00145
O33 -0.00294 -0.00633 -0.00520
O34 -0.00014 -0.00309 0.00350
O35 0.00167 0.00225 0.00147
O36 -0.00454 0.00263 0.00102
K1 -0.00097 -0.00006 0.00093
K2 -0.00514 -0.00452 0.00270
K3 -0.00098 -0.00211 -0.00236
K4 0.00001 0.00204 -0.00010
V1 0.00209 -0.00392 -0.00258
V2 0.01497 0.00461 0.00282
V3 -0.09520 -0.32584 0.10259
V4 0.00532 0.00211 0.00187
V5 0.00020 -0.00434 0.00481
V6 -0.00797 0.00318 -0.00724
V7 -0.00282 -0.00019 -0.00465
V8 0.00343 -0.00964 -0.00421
V9 0.00193 0.00980 0.01015
V10 0.00000 0.00221 -0.00278
V11 0.00170 0.00155 0.00039
V12 -0.00165 0.00956 0.00043
Rb1 0.00151 0.00160 0.00130
Rb2 -0.00410 -0.00444 -0.00387
Rb3 0.00716 -0.00283 0.00242
Rb4 -0.00138 -0.00139 -0.00137
Ag1 0.00021 0.00116 -0.00050
Ag2 -0.00083 -0.00023 -0.00048
Ag3 0.00094 0.00092 0.00043
Ag4 0.00319 0.00234 -0.00144

O3 moved by -0.00472 0.00000 0.01424; energy -105180.616930
O1 0.00230 0.00232 -0.00394
O2 0.00016 0.00260 0.00278
O3 0.04701 0.18163 -0.11284
O4 -0.00004 -0.00286 -0.00123
O5 -0.00286 0.00145 0.00244
O6 -0.00745 0.00261 -0.02679
O7 0.00215 0.00057 -0.00242
O8 -0.00154 0.00376 0.00476
O9 -0.00352 -0.00344 0.00492
O10 0.00080 -0.00231 0.00083
O11 0.00132 0.00222 -0.00212
O12 -0.00197 0.00264 0.00254
O13 0.00010 0.00508 -0.00488
O14 -0.00094 0.00034 0.00311
O15 0.00070 -0.00400 0.00356
O16 -0.00138 0.00056 0.00089
O17 -0.00176 0.00184 0.00001
O18 0.00594 0.00308 0.00099
O19 0.02299 -0.00640 0.00286
O20 -0.00483 -0.00275 -0.00087
O21 0.00041 -0.00350 -0.00183
O22 0.00218 -0.00363 -0.00103
O23 -0.00856 -0.02511 0.01323
O24 -0.00100 0.00213 0.00070
O25 0.00557 0.00805 -0.00133
O26 -0.00387 0.00463 0.00444
O27 -0.00173 -0.00194 0.00405
O28 0.00235 -0.00485 -0.00491
O29 -0.00372 0.00017 0.00172
O30 0.00273 -0.00130 -0.00192
O31 0.00189 -0.00163 -0.00001
O32 0.00014 -0.00013 0.00249
O33 0.00059 -0.00307 -0.00294
O34 -0.00100 -0.00376 0.00342
O35 0.00153 0.00215 0.00206
O36 -0.00358 0.00252 0.00074
K1 -0.00049 -0.00111 0.00109
K2 -0.00335 -0.00254 0.00386
K3 -0.00013 -0.00092 -0.00284
K4 0.00015 0.00145 -0.00060
V1 0.00190 -0.00463 -0.00384
V2 0.00471 0.00075 -0.00069
V3 -0.05560 -0.15255 0.11741
V4 0.00155 0.00022 -0.00051
V5 0.00033 -0.00098 0.00667
V6 -0.00734 0.00207 -0.00585
V7 -0.00299 0.00060 -0.00560
V8 0.00463 -0.00850 -0.00404
V9 -0.00128 -0.00242 0.00182
V10 0.00015 0.00218 -0.00384
V11 -0.00134 0.00196 0.00006
V12 0.00243 0.00451 0.00314
Rb1 0.00134 0.00163 0.00023
Rb2 -0.00151 -0.00100 0.00056
Rb3 0.00276 -0.00188 0.00295
Rb4 0.00152 -0.00088 -0.00228
Ag1 0.00054 0.00106 -0.00042
Ag2 -0.00091 -0.00001 -0.00081
Ag3 -0.00044 0.00011 0.00100
Ag4 0.00225 0.00124 -0.00095

O3 moved by 0.00472 0.00000 -0.01424; energy -105180.616794
O1 0.00161 0.00191 -0.00355
O2 0.00091 0.00535 0.00419
O3 -0.05438 -0.18684 0.12127
O4 -0.00102 -0.00509 -0.00577
O5 -0.00413 0.00136 -0.00089
O6 0.00837 -0.00141 0.02342
O7 0.00484 -0.00341 0.00086
O8 -0.00484 -0.00199 -0.00052
O9 -0.00174 -0.00327 0.00048
O10 0.00296 -0.00208 0.00134
O11 0.00396 0.00450 -0.00329
O12 0.00140 0.00228 -0.00265
O13 -0.00114 0.00282 -0.00206
O14 -0.00299 0.00391 0.00439
O15 0.00035 -0.00394 0.00340
O16 0.00870 -0.00836 -0.00744
O17 0.00080 -0.00071 0.00336
O18 0.00101 -0.00029 -0.00259
O19 -0.01682 0.00835 -0.00722
O20 -0.00215 -0.00006 0.00245
O21 -0.00419 -0.00088 -0.00031
O22 0.00310 -0.00308 -0.00441
O23 0.00903 0.02910 -0.01314
O24 -0.00428 0.00459 0.00473
O25 0.00167 -0.00030 -0.00513
O26 -0.00336 0.00312 0.00203
O27 -0.00220 -0.00229 0.00345
O28 0.00157 0.00063 -0.00258
O29 -0.00265 -0.00197 0.00256
O30 0.00365 -0.00050 -0.00235
O31 -0.00092 0.00050 -0.00335
O32 -0.00114 -0.00103 0.00083
O33 -0.00118 -0.00186 0.00287
O34 0.00160 -0.00115 -0.00338
O35 0.00222 0.00225 0.00008
O36 -0.00015 0.00188 -0.00293
K1 0.00050 -0.00111 -0.00111
K2 0.00350 0.00449 -0.00392
K3 0.00013 -0.00077 0.00287
K4 -0.00015 0.00077 0.00061
V1 0.00318 -0.00029 0.00254
V2 -0.00792 -0.00305 -0.00577
V3 0.05351 0.14732 -0.11842
V4 0.00159 0.00208 0.00695
V5 0.00282 -0.00128 -0.00034
V6 0.00234 -0.00708 0.00728
V7 -0.00014 0.00170 -0.00074
V8 -0.00220 0.00540 0.00367
V9 0.00376 0.00563 -0.00222
V10 -0.00265 0.00100 0.00431
V11 -0.00375 0.00300 0.00129
V12 0.00265 0.00044 -0.00449
Rb1 0.00076 0.00141 0.00118
Rb2 -0.00072 -0.00208 -0.00234
Rb3 -0.00064 -0.00114 -0.00157
Rb4 -0.00363 0.00392 0.00091
Ag1 0.00108 -0.00081 -0.00003
Ag2 -0.00069 -0.00024 0.00128
Ag3 -0.00118 0.00014 -0.00056
Ag4 -0.00064 -0.00149 0.00050

O5 moved by 0.01284 -0.00775 0.00000; energy -105180.614900
O1 -0.01129 -0.03972 0.01966
O2 -0.00160 0.00949 0.00679
O3 -0.00383 -0.00327 0.00371
O4 0.00578 -0.04013 -0.00861
O5 -0.31643 0.22638 -0.14802
O6 -0.00053 0.00209 0.00077
O7 0.00692 -0.00003 -0.00692
O8 0.02938 0.03054 0.03487
O9 0.03012 -0.00548 -0.03842
O10 -0.00006 -0.00121 0.00466
O11 0.00508 0.00240 -0.00277
O12 0.00519 0.00358 -0.00471
O13 -0.00055 0.00080 -0.00134
O14 0.00027 -0.00246 0.00494
O15 -0.00234 -0.00646 0.00067
O16 0.00362 0.00260 -0.00007
O17 0.00680 -0.00418 0.00840
O18 0.00113 -0.00268 -0.00250
O19 0.00407 0.00015 0.00010
O20 -0.00179 -0.00074 0.00247
O21 -0.00082 -0.00247 -0.00180
O22 0.00624 -0.00471 -0.00304
O23 -0.00170 0.00299 0.00039
O24 -0.00402 0.00242 0.00690
O25 0.00577 0.01051 -0.00482
O26 -0.00475 0.00324 0.00092
O27 0.00208 -0.00377 0.00305
O28 0.00286 -0.00357 -0.00495
O29 0.00508 -0.00628 0.00774
O30 0.00680 -0.00062 -0.00201
O31 0.00019 -0.00292 -0.00334
O32 0.03207 0.01331 0.02590
O33 -0.00163 -0.00126 0.00457
O34 0.00115 -0.00551 -0.00190
O35 0.00002 -0.00022 -0.00198
O36 -0.03442 0.01163 0.02428
K1 -0.00096 0.00017 -0.00519
K2 -0.00001 0.00057 -0.00185
K3 -0.00246 -0.00501 0.00341
K4 -0.00586 0.00582 0.00248
V1 0.20705 -0.11312 0.04849
V2 0.00240 -0.00795 -0.00501
V3 -0.00136 -0.00322 -0.00302
V4 0.06888 -0.07031 0.05805
V5 -0.00446 0.00289 -0.00080
V6 -0.00442 0.00391 -0.00108
V7 0.00168 0.00857 0.00199
V8 -0.02396 -0.01262 -0.00940
V9 -0.01108 -0.01078 -0.01750
V10 -0.00323 0.00500 0.00344
V11 -0.00965 0.00479 0.00177
V12 -0.00002 0.00618 -0.00690
Rb1 0.00323 -0.00370 0.00461
Rb2 0.00388 -0.00399 0.00355
Rb3 0.00152 -0.00268 -0.00087
Rb4 0.00084 0.00377 -0.00193
Ag1 0.00404 0.00363 -0.00252
Ag2 -0.00447 0.00458 0.00303
Ag3 -0.00074 0.00064 -0.00377
Ag4 0.00431 -0.00161 0.00545

O5 moved by -0.01284 0.00775 0.00000; energy -105180.615096
O1 0.01458 0.04242 -0.02637
O2 0.00264 -0.00150 0.00018
O3 -0.00341 -0.00448 0.00276
O4 -0.00687 0.03274 0.00156
O5 0.29323 -0.21771 0.14954
O6 0.00149 -0.00094 -0.00414
O7 0.00019 -0.00283 0.00531
O8 -0.03536 -0.02793 -0.02993
O9 -0.03438 -0.00133 0.04240
O10 0.00381 -0.00319 -0.00248
O11 0.00025 0.00430 -0.00265
O12 -0.00567 0.00136 0.00455
O13 -0.00050 0.00712 -0.00562
O14 -0.00417 0.00666 0.00256
O15 0.00334 -0.00135 0.00630
O16 0.00361 -0.01024 -0.00636
O17 -0.00769 0.00526 -0.00498
O18 0.00588 0.00551 0.00094
O19 0.00229 0.00166 -0.00438
O20 -0.00519 -0.00208 -0.00090
O21 -0.00287 -0.00192 -0.00040
O22 -0.00091 -0.00200 -0.00241
O23 0.00229 0.00194 -0.00035
O24 -0.00128 0.00428 -0.00145
O25 0.00147 -0.00279 -0.00164
O26 -0.00251 0.00445 0.00555
O27 -0.00596 -0.00051 0.00448
O28 0.00104 -0.00064 -0.00255
O29 -0.01143 0.00446 -0.00346
O30 -0.00039 -0.00121 -0.00226
O31 0.00078 0.00175 -0.00001
O32 -0.03326 -0.01451 -0.02283
O33 0.00108 -0.00367 -0.00466
O34 -0.00057 0.00053 0.00197
O35 0.00372 0.00461 0.00409
O36 0.03150 -0.00781 -0.02670
K1 0.00095 -0.00238 0.00512
K2 0.00001 0.00112 0.00185
K3 0.00244 0.00325 -0.00339
K4 0.00580 -0.00354 -0.00244
V1 -0.18403 0.09848 -0.04381
V2 -0.00555 0.00560 -0.00128
V3 -0.00109 0.00002 0.00347
V4 -0.06860 0.07716 -0.05720
V5 0.00751 -0.00513 0.00719
V6 -0.00069 -0.00886 0.00246
V7 -0.00480 -0.00636 -0.00829
V8 0.02606 0.00925 0.00888
V9 0.01351 0.01406 0.01707
V10 0.00072 -0.00172 -0.00299
V11 0.00442 0.00028 -0.00047
V12 0.00512 -0.00123 0.00555
Rb1 -0.00126 0.00660 -0.00319
Rb2 -0.00597 0.00109 -0.00483
Rb3 0.00057 -0.00038 0.00226
Rb4 -0.00293 -0.00072 0.00052
Ag1 -0.00231 -0.00323 0.00199
Ag2 0.00286 -0.00486 -0.00260
Ag3 -0.00087 -0.00038 0.00425
Ag4 -0.00262 0.00145 -0.00573

O5 moved by 0.01284 0.00775 0.00000; energy -105180.616839
O1 -0.02003 -0.01718 0.00488
O2 -0.00033 0.00588 0.00345
O3 -0.00362 -0.00391 0.00385
O4 -0.00607 -0.01005 -0.01318
O5 -0.16342 0.02323 -0.02096
O6 -0.00085 0.00018 -0.00163
O7 0.00706 -0.00244 -0.00532
O8 0.01604 0.00576 0.01721
O9 0.01049 -0.00877 -0.01043
O10 0.00170 -0.00204 0.00165
O11 0.00390 0.00294 -0.00314
O12 0.00292 0.00381 -0.00279
O13 -0.00057 0.00286 -0.00290
O14 -0.00166 0.00114 0.00410
O15 -0.00120 -0.00103 0.00391
O16 0.00383 -0.00115 -0.00186
O17 0.00229 -0.00109 0.00421
O18 0.00365 0.00129 -0.00053
O19 0.00355 0.00069 -0.00137
O20 -0.00258 -0.00076 0.00163
O21 -0.00182 -0.00178 -0.00118
O22 0.00371 -0.00361 -0.00309
O23 0.00026 0.00279 -0.00042
O24 -0.00324 0.00307 0.00432
O25 0.00478 0.00549 -0.00301
O26 -0.00303 0.00582 0.00296
O27 -0.00096 -0.00346 0.00385
O28 0.00193 -0.00220 -0.00391
O29 -0.00011 -0.00276 0.00416
O30 0.00588 -0.00065 -0.00170
O31 -0.00062 -0.00043 -0.00297
O32 0.00787 -0.00654 0.01549
O33 -0.00084 -0.00224 0.00174
O34 0.00097 -0.00320 -0.00074
O35 0.00127 0.00235 -0.00040
O36 -0.01307 0.00457 -0.00124
K1 -0.00019 -0.00054 -0.00173
K2 -0.00021 0.00056 -0.00075
K3 -0.00206 -0.00259 0.00122
K4 -0.00176 0.00277 0.00077
V1 0.13602 -0.02799 0.02017
V2 0.00007 -0.00286 -0.00049
V3 -0.00123 -0.00142 -0.00038
V4 0.03058 0.03496 -0.00801
V5 -0.00053 0.00002 0.00148
V6 -0.00365 -0.00140 0.00020
V7 -0.00037 -0.00063 -0.00104
V8 -0.01021 -0.00672 -0.00368
V9 -0.00356 -0.00166 -0.00628
V10 -0.00294 0.00047 0.00121
V11 -0.00693 0.00510 0.00079
V12 0.00159 0.00331 -0.00307
Rb1 0.00269 -0.00014 0.00268
Rb2 0.00221 -0.00018 0.00047
Rb3 0.00109 -0.00202 -0.00005
Rb4 -0.00079 0.00164 -0.00071
Ag1 0.00236 0.00046 -0.00064
Ag2 -0.00173 0.00080 0.00101
Ag3 -0.00066 0.00050 -0.00050
Ag4 0.00209 0.00103 0.00269

O5 moved by -0.01284 -0.00775 0.00000; energy -105180.616905
O1 0.02357 0.02110 -0.01221
O2 0.00138 0.00209 0.00355
O3 -0.00362 -0.00386 0.00265
O4 0.00500 0.00191 0.00614
O5 0.15416 -0.01591 0.02009
O6 0.00185 0.00099 -0.00168
O7 -0.00010 -0.00035 0.00379
O8 -0.02210 -0.00400 -0.01270
O9 -0.01554 0.00186 0.01569
O10 0.00204 -0.00235 0.00055
O11 0.00137 0.00377 -0.00227
O12 -0.00351 0.00109 0.00272
O13 -0.00048 0.00507 -0.00406
O14 -0.00225 0.00308 0.00341
O15 0.00226 -0.00691 0.00304
O16 0.00339 -0.00658 -0.00461
O17 -0.00324 0.00221 -0.00083
O18 0.00333 0.00151 -0.00105
O19 0.00282 0.00111 -0.00289
O20 -0.00440 -0.00205 -0.00005
O21 -0.00192 -0.00262 -0.00099
O22 0.00157 -0.00311 -0.00232
O23 0.00031 0.00214 0.00050
O24 -0.00204 0.00363 0.00111
O25 0.00246 0.00231 -0.00351
O26 -0.00422 0.00196 0.00352
O27 -0.00294 -0.00077 0.00364
O28 0.00199 -0.00203 -0.00359
O29 -0.00625 0.00095 0.00012
O30 0.00048 -0.00114 -0.00258
O31 0.00160 -0.00072 -0.00037
O32 -0.00883 0.00562 -0.01229
O33 0.00026 -0.00268 -0.00180
O34 -0.00039 -0.00174 0.00081
O35 0.00250 0.00202 0.00253
O36 0.00922 -0.00019 -0.00086
K1 0.00019 -0.00167 0.00171
K2 0.00021 0.00113 0.00074
K3 0.00206 0.00090 -0.00119
K4 0.00174 -0.00055 -0.00076
V1 -0.12843 0.02053 -0.02063
V2 -0.00323 0.00053 -0.00596
V3 -0.00124 -0.00178 0.00076
V4 -0.02725 -0.03387 0.01573
V5 0.00364 -0.00230 0.00489
V6 -0.00143 -0.00352 0.00112
V7 -0.00279 0.00294 -0.00530
V8 0.01260 0.00348 0.00320
V9 0.00600 0.00480 0.00584
V10 0.00049 0.00272 -0.00078
V11 0.00186 -0.00018 0.00054
V12 0.00348 0.00165 0.00171
Rb1 -0.00099 0.00288 -0.00125
Rb2 -0.00431 -0.00279 -0.00176
Rb3 0.00101 -0.00102 0.00143
Rb4 -0.00130 0.00140 -0.00069
Ag1 -0.00074 -0.00016 0.00016
Ag2 0.00010 -0.00103 -0.00054
Ag3 -0.00095 -0.00025 0.00093
Ag4 -0.00047 -0.00126 -0.00308

O5 moved by -0.00472 0.00000 0.01424; energy -105180.616704
O1 0.01078 -0.00269 -0.00187
O2 -0.00012 0.00457 0.00535
O3 -0.00348 -0.00443 0.00475
O4 -0.00078 -0.02329 -0.02349
O5 -0.00987 0.07208 -0.16097
O6 0.00172 0.00210 0.00241
O7 -0.00376 -0.00003 0.00366
O8 0.01121 0.00274 0.00785
O9 -0.00771 0.00483 -0.01318
O10 0.00000 -0.00176 0.00433
O11 0.00210 0.00334 -0.00179
O12 0.00099 0.00210 -0.00137
O13 -0.00069 0.00323 -0.00232
O14 -0.00083 0.00017 0.00448
O15 0.00007 -0.00102 0.00319
O16 0.00340 -0.00238 -0.00235
O17 0.00164 -0.00088 0.00390
O18 0.00310 0.00038 -0.00072
O19 0.00457 -0.00011 -0.00041
O20 -0.00258 -0.00087 0.00198
O21 -0.00256 -0.00163 -0.00076
O22 0.00372 -0.00399 -0.00233
O23 -0.00218 0.00210 0.00243
O24 -0.00315 0.00303 0.00438
O25 0.00450 0.00679 -0.00414
O26 -0.00444 0.00287 0.00177
O27 -0.00075 -0.00089 0.00242
O28 0.00265 -0.00293 -0.00393
O29 0.00020 -0.00306 0.00465
O30 0.00215 -0.00154 -0.00349
O31 -0.00098 -0.00031 -0.00324
O32 0.01733 0.00945 0.00821
O33 -0.00087 -0.00204 0.00224
O34 0.00091 -0.00231 -0.00160
O35 0.00246 0.00073 -0.00070
O36 -0.00828 -0.00138 0.02398
K1 -0.00048 -0.00047 -0.00175
K2 -0.00012 0.00042 -0.00106
K3 0.00017 -0.00139 0.00124
K4 -0.00158 0.00211 0.00095
V1 -0.04422 0.00620 0.03081
V2 0.00054 -0.00072 -0.01153
V3 -0.00200 -0.00229 -0.00491
V4 0.03534 -0.06517 0.13320
V5 0.00017 -0.00031 0.00074
V6 -0.00384 0.00036 -0.00132
V7 -0.00088 0.00082 -0.00035
V8 -0.00510 -0.00465 -0.00298
V9 -0.00417 -0.00397 -0.00841
V10 -0.00023 0.00290 0.00354
V11 0.00162 -0.00027 0.00262
V12 0.00119 0.00394 -0.00387
Rb1 0.00140 0.00159 0.00357
Rb2 -0.00016 -0.00303 0.00241
Rb3 0.00131 -0.00180 -0.00038
Rb4 0.00001 0.00274 -0.00161
Ag1 0.00113 0.00147 -0.00045
Ag2 -0.00245 0.00139 0.00198
Ag3 -0.00071 0.00025 -0.00266
Ag4 0.00260 -0.00307 -0.00307

O5 moved by 0.00472 0.00000 -0.01424; energy -105180.616639
O1 -0.00666 0.00713 -0.00584
O2 0.00119 0.00333 0.00160
O3 -0.00375 -0.00333 0.00174
O4 -0.00017 0.01569 0.01698
O5 0.00747 -0.07449 0.16611
O6 -0.00073 -0.00096 -0.00573
O7 0.01062 -0.00276 -0.00514
O8 -0.01765 -0.00109 -0.00378
O9 0.00257 -0.01162 0.01862
O10 0.00376 -0.00265 -0.00217
O11 0.00315 0.00338 -0.00362
O12 -0.00159 0.00282 0.00131
O13 -0.00036 0.00474 -0.00466
O14 -0.00311 0.00410 0.00302
O15 0.00100 -0.00691 0.00379
O16 0.00383 -0.00541 -0.00416
O17 -0.00267 0.00205 -0.00059
O18 0.00391 0.00247 -0.00083
O19 0.00181 0.00192 -0.00387
O20 -0.00441 -0.00194 -0.00042
O21 -0.00121 -0.00276 -0.00138
O22 0.00153 -0.00272 -0.00309
O23 0.00277 0.00282 -0.00235
O24 -0.00213 0.00368 0.00103
O25 0.00273 0.00094 -0.00233
O26 -0.00279 0.00488 0.00473
O27 -0.00319 -0.00333 0.00508
O28 0.00126 -0.00129 -0.00356
O29 -0.00661 0.00129 -0.00040
O30 0.00419 -0.00028 -0.00080
O31 0.00196 -0.00081 -0.00009
O32 -0.01853 -0.01077 -0.00490
O33 0.00029 -0.00289 -0.00233
O34 -0.00032 -0.00258 0.00168
O35 0.00131 0.00369 0.00287
O36 0.00461 0.00607 -0.02699
K1 0.00048 -0.00175 0.00178
K2 0.00012 0.00126 0.00106
K3 -0.00015 -0.00028 -0.00126
K4 0.00161 0.00008 -0.00096
V1 0.04761 -0.01052 -0.03165
V2 -0.00366 -0.00151 0.00509
V3 -0.00049 -0.00089 0.00532
V4 -0.03532 0.07135 -0.13047
V5 0.00301 -0.00201 0.00567
V6 -0.00124 -0.00536 0.00266
V7 -0.00229 0.00139 -0.00607
V8 0.00771 0.00151 0.00263
V9 0.00670 0.00721 0.00807
V10 -0.00224 0.00027 -0.00312
V11 -0.00664 0.00520 -0.00126
V12 0.00390 0.00098 0.00255
Rb1 0.00065 0.00143 -0.00217
Rb2 -0.00193 0.00017 -0.00365
Rb3 0.00079 -0.00125 0.00178
Rb4 -0.00213 0.00029 0.00021
Ag1 0.00047 -0.00122 0.00001
Ag2 0.00088 -0.00170 -0.00155
Ag3 -0.00089 0.00001 0.00316
Ag4 -0.00102 0.00291 0.00267

O6 moved by 0.01284 -0.00775 0.00000; energy -105180.616645
O1 0.00084 0.00038 -0.00422
O2 -0.01734 0.02954 0.01210
O3 -0.00685 0.00603 -0.00600
O4 -0.00059 -0.00407 -0.00297
O5 -0.00502 0.00210 0.00055
O6 -0.18959 -0.01234 -0.03029
O7 0.02147 -0.01150 0.01574
O8 0.00052 0.00179 -0.00234
O9 -0.00276 -0.00359 0.00335
O10 0.01785 -0.00031 -0.01504
O11 0.00644 0.00153 -0.00529
O12 0.00121 0.00269 -0.00041
O13 -0.00037 0.00120 -0.00375
O14 -0.00048 -0.00018 0.00336
O15 0.00049 -0.00395 0.00352
O16 0.00501 -0.00233 -0.00323
O17 0.00272 0.00032 0.00191
O18 0.00656 0.00357 0.00137
O19 0.01595 0.00396 0.01496
O20 -0.00486 -0.00198 -0.00085
O21 -0.00155 -0.00130 -0.00180
O22 0.00217 -0.00376 -0.00047
O23 -0.01452 -0.00051 0.00222
O24 -0.00446 0.00247 0.00176
O25 0.00419 0.00552 -0.00273
O26 -0.00366 0.00510 0.00391
O27 -0.00203 -0.00488 0.00562
O28 -0.00004 -0.00450 -0.00373
O29 -0.00259 -0.00103 0.00274
O30 0.00644 0.00082 0.00042
O31 0.00162 -0.00130 -0.00054
O32 -0.00032 -0.00059 0.00232
O33 0.00160 -0.00207 -0.00105
O34 0.00057 -0.00267 -0.00023
O35 0.00142 0.00257 0.00243
O36 -0.00214 0.00177 -0.00167
K1 0.00120 0.00070 0.00206
K2 -0.00136 -0.00027 0.00072
K3 -0.00010 -0.00138 -0.00144
K4 0.00001 0.00169 -0.00079
V1 0.00432 -0.00138 0.00260
V2 0.15462 0.01489 0.02585
V3 0.02842 -0.03448 -0.01399
V4 0.00181 0.00111 0.00264
V5 -0.00005 0.00095 0.00422
V6 -0.00928 0.00305 -0.00663
V7 -0.00260 0.00027 -0.00579
V8 -0.00403 -0.00415 0.00013
V9 -0.00056 0.00034 -0.00034
V10 -0.00367 0.00051 -0.00156
V11 -0.01436 0.00920 -0.00307
V12 0.00443 0.00432 0.00083
Rb1 0.00097 0.00090 -0.00126
Rb2 0.00232 -0.00273 0.00062
Rb3 -0.00099 -0.00352 0.00166
Rb4 -0.00045 0.00106 -0.00090
Ag1 0.00280 -0.00060 -0.00079
Ag2 -0.00089 0.00001 -0.00060
Ag3 -0.00262 0.00180 0.00182
Ag4 0.00217 -0.00077 0.00237

O6 moved by -0.01284 0.00775 0.00000; energy -105180.616632
O1 0.00310 0.00389 -0.00333
O2 0.01886 -0.02220 -0.00534
O3 -0.00045 -0.01407 0.01257
O4 -0.00046 -0.00388 -0.00400
O5 -0.00199 0.00074 0.00101
O6 0.19587 0.01875 0.03022
O7 -0.01481 0.00877 -0.01761
O8 -0.00688 0.00004 0.00658
O9 -0.00250 -0.00312 0.00203
O10 -0.01447 -0.00420 0.01749
O11 -0.00116 0.00516 -0.00013
O12 -0.00180 0.00223 0.00032
O13 -0.00067 0.00675 -0.00319
O14 -0.00344 0.00444 0.00416
O15 0.00056 -0.00399 0.00344
O16 0.00220 -0.00543 -0.00325
O17 -0.00370 0.00083 0.00144
O18 0.00040 -0.00077 -0.00296
O19 -0.00969 -0.00188 -0.01912
O20 -0.00212 -0.00085 0.00243
O21 -0.00220 -0.00312 -0.00035
O22 0.00311 -0.00295 -0.00497
O23 0.01518 0.00537 -0.00227
O24 -0.00084 0.00420 0.00372
O25 0.00303 0.00221 -0.00378
O26 -0.00357 0.00265 0.00257
O27 -0.00188 0.00070 0.00185
O28 0.00396 0.00031 -0.00375
O29 -0.00376 -0.00080 0.00155
O30 -0.00012 -0.00266 -0.00475
O31 -0.00065 0.00016 -0.00281
O32 -0.00067 -0.00056 0.00101
O33 -0.00220 -0.00286 0.00099
O34 0.00000 -0.00225 0.00031
O35 0.00234 0.00183 -0.00029
O36 -0.00159 0.00263 -0.00049
K1 -0.00075 -0.00325 -0.00211
K2 0.00139 0.00199 -0.00074
K3 0.00010 -0.00030 0.00147
K4 -0.00001 0.00051 0.00080
V1 0.00077 -0.00362 -0.00387
V2 -0.16333 -0.02040 -0.03400
V3 -0.03090 0.03024 0.01313
V4 0.00133 0.00117 0.00378
V5 0.00317 -0.00322 0.00214
V6 0.00427 -0.00807 0.00805
V7 -0.00054 0.00203 -0.00056
V8 0.00651 0.00094 -0.00054
V9 0.00305 0.00289 -0.00007
V10 0.00124 0.00271 0.00200
V11 0.00940 -0.00433 0.00450
V12 0.00067 0.00063 -0.00226
Rb1 0.00114 0.00216 0.00269
Rb2 -0.00442 -0.00027 -0.00212
Rb3 0.00312 0.00049 -0.00028
Rb4 -0.00166 0.00202 -0.00049
Ag1 -0.00122 0.00092 0.00038
Ag2 -0.00073 -0.00027 0.00106
Ag3 0.00102 -0.00156 -0.00139
Ag4 -0.00058 0.00052 -0.00286

O6 moved by 0.01284 0.00775 0.00000; energy -105180.615145
O1 -0.00057 -0.00179 -0.00108
O2 -0.00341 0.04281 0.02190
O3 0.00696 0.03303 0.00082
O4 -0.00081 -0.00470 -0.00311
O5 -0.00432 0.00016 0.00246
O6 -0.30420 -0.18145 -0.15499
O7 0.02626 -0.03113 0.02815
O8 0.00009 -0.00031 -0.00345
O9 -0.00407 -0.00415 0.00580
O10 0.03158 -0.00604 -0.03754
O11 0.00749 0.00171 -0.00564
O12 0.00196 0.00290 0.00028
O13 -0.00267 0.00346 -0.00538
O14 0.00055 -0.00452 0.00154
O15 0.00109 -0.00292 0.00315
O16 0.00737 -0.00202 -0.00386
O17 0.00298 0.00036 0.00105
O18 0.01041 0.00664 0.00425
O19 0.04044 -0.01840 0.02525
O20 -0.00352 0.00050 -0.00067
O21 -0.00180 0.00029 -0.00280
O22 0.00110 -0.00459 0.00254
O23 -0.03601 -0.00644 0.02583
O24 -0.00438 0.00470 -0.00057
O25 0.00568 0.00925 -0.00174
O26 -0.00369 0.00672 0.00506
O27 -0.00252 -0.00771 0.00721
O28 -0.00054 -0.00096 -0.00711
O29 -0.00479 0.00196 0.00114
O30 0.00983 0.00299 0.00315
O31 0.00259 -0.00145 0.00043
O32 -0.00038 -0.00066 0.00304
O33 0.00404 -0.00114 -0.00193
O34 0.00138 -0.00174 -0.00087
O35 0.00106 0.00315 0.00400
O36 -0.00429 0.00190 -0.00088
K1 0.00115 0.00429 0.00372
K2 -0.00372 -0.00346 0.00203
K3 -0.00040 -0.00163 -0.00467
K4 0.00043 0.00227 -0.00135
V1 0.00640 0.00293 -0.00167
V2 0.19109 0.07653 0.04636
V3 0.06928 0.07226 0.06046
V4 0.00214 0.00304 0.00021
V5 0.00029 -0.00301 0.00613
V6 -0.01727 0.01241 -0.01722
V7 -0.00407 -0.00205 -0.00902
V8 -0.00571 -0.00371 0.00109
V9 -0.00137 -0.00407 -0.00043
V10 -0.00660 -0.00148 -0.00317
V11 -0.02268 0.01448 -0.00762
V12 0.00514 -0.00336 0.00442
Rb1 0.00045 0.00028 -0.00385
Rb2 0.00370 -0.00045 0.00461
Rb3 -0.00454 -0.00591 0.00302
Rb4 0.00121 -0.00123 -0.00213
Ag1 0.00378 -0.00365 -0.00251
Ag2 -0.00067 -0.00014 -0.00148
Ag3 -0.00305 0.00340 0.00363
Ag4 0.00416 0.00187 0.00399

O6 moved by -0.01284 -0.00775 0.00000; energy -105180.615044
O1 0.00451 0.00605 -0.00640
O2 0.00470 -0.03633 -0.01560
O3 -0.01414 -0.04033 0.00589
O4 -0.00023 -0.00324 -0.00384
O5 -0.00264 0.00264 -0.00085
O6 0.32193 0.18555 0.15154
O7 -0.01948 0.02913 -0.03035
O8 -0.00659 0.00208 0.00776
O9 -0.00121 -0.00256 -0.00039
O10 -0.02887 0.00187 0.04105
O11 -0.00229 0.00505 0.00029
O12 -0.00258 0.00201 -0.00035
O13 0.00166 0.00444 -0.00157
O14 -0.00446 0.00869 0.00591
O15 -0.00002 -0.00500 0.00381
O16 -0.00018 -0.00580 -0.00266
O17 -0.00399 0.00075 0.00230
O18 -0.00344 -0.00384 -0.00582
O19 -0.03402 0.02018 -0.02935
O20 -0.00344 -0.00333 0.00227
O21 -0.00196 -0.00473 0.00066
O22 0.00416 -0.00213 -0.00796
O23 0.03575 0.01086 -0.02558
O24 -0.00087 0.00204 0.00604
O25 0.00154 -0.00151 -0.00476
O26 -0.00355 0.00102 0.00142
O27 -0.00139 0.00360 0.00023
O28 0.00451 -0.00314 -0.00039
O29 -0.00162 -0.00373 0.00311
O30 -0.00355 -0.00485 -0.00750
O31 -0.00162 0.00032 -0.00379
O32 -0.00059 -0.00047 0.00030
O33 -0.00467 -0.00378 0.00190
O34 -0.00085 -0.00319 0.00098
O35 0.00271 0.00124 -0.00187
O36 0.00053 0.00250 -0.00124
K1 -0.00097 -0.00665 -0.00374
K2 0.00376 0.00515 -0.00202
K3 0.00041 -0.00004 0.00468
K4 -0.00042 -0.00007 0.00137
V1 -0.00129 -0.00791 0.00022
V2 -0.21253 -0.08537 -0.05861
V3 -0.06894 -0.07144 -0.05457
V4 0.00097 -0.00076 0.00615
V5 0.00287 0.00079 0.00021
V6 0.01224 -0.01731 0.01862
V7 0.00092 0.00433 0.00265
V8 0.00833 0.00064 -0.00148
V9 0.00389 0.00725 -0.00002
V10 0.00421 0.00469 0.00360
V11 0.01794 -0.00974 0.00906
V12 -0.00008 0.00822 -0.00583
Rb1 0.00164 0.00278 0.00531
Rb2 -0.00579 -0.00243 -0.00614
Rb3 0.00669 0.00293 -0.00167
Rb4 -0.00331 0.00429 0.00074
Ag1 -0.00227 0.00402 0.00213
Ag2 -0.00095 -0.00012 0.00194
Ag3 0.00149 -0.00327 -0.00322
Ag4 -0.00257 -0.00203 -0.00458

O6 moved by -0.00472 0.00000 0.01424; energy -105180.616575
O1 0.00099 0.00189 -0.00130
O2 0.00832 0.00703 0.00483
O3 -0.00120 0.01763 -0.01868
O4 -0.00025 -0.00369 -0.00209
O5 -0.00169 -0.00072 0.00503
O6 -0.01091 -0.07834 -0.17636
O7 0.01718 -0.00370 0.00446
O8 -0.00946 -0.00015 0.00592
O9 -0.00443 -0.00354 0.00609
O10 -0.00254 -0.00864 -0.01471
O11 0.00353 0.00375 -0.00368
O12 -0.00106 0.00248 0.00128
O13 -0.00160 0.00500 -0.00506
O14 -0.00080 -0.00085 0.00255
O15 0.00102 -0.00330 0.00368
O16 0.00442 -0.00476 -0.00423
O17 -0.00193 0.00145 -0.00028
O18 0.00678 0.00389 0.00184
O19 0.02421 -0.01193 0.00633
O20 -0.00487 -0.00198 -0.00077
O21 -0.00131 -0.00236 -0.00268
O22 0.00186 -0.00387 -0.00001
O23 -0.00730 0.00737 0.02537
O24 -0.00138 0.00476 -0.00001
O25 0.00457 0.00597 -0.00231
O26 -0.00382 0.00474 0.00439
O27 -0.00255 -0.00377 0.00494
O28 0.00173 -0.00658 -0.00418
O29 -0.00323 -0.00021 0.00241
O30 0.00514 0.00032 -0.00032
O31 0.00170 -0.00117 -0.00009
O32 0.00057 0.00010 0.00326
O33 0.00090 -0.00191 -0.00026
O34 -0.00035 -0.00304 0.00043
O35 0.00149 0.00255 0.00257
O36 -0.00448 0.00277 0.00148
K1 0.00054 -0.00134 0.00335
K2 -0.00131 -0.00068 0.00173
K3 -0.00001 -0.00095 -0.00307
K4 0.00034 0.00140 -0.00111
V1 0.00455 -0.00231 -0.00952
V2 -0.05146 -0.00621 0.02598
V3 0.03677 0.06795 0.14680
V4 0.00078 0.00242 -0.00229
V5 0.00302 -0.00238 0.00685
V6 -0.00948 0.00426 -0.00826
V7 -0.00305 -0.00041 -0.00675
V8 0.00556 0.00027 0.00168
V9 -0.00030 -0.00106 -0.00183
V10 -0.00243 0.00089 -0.00230
V11 -0.00759 0.00614 -0.00220
V12 0.00211 0.00393 0.00335
Rb1 0.00057 0.00087 -0.00103
Rb2 -0.00048 0.00097 0.00147
Rb3 -0.00062 -0.00247 0.00169
Rb4 0.00019 0.00001 -0.00174
Ag1 0.00093 -0.00135 -0.00041
Ag2 -0.00074 0.00004 -0.00080
Ag3 -0.00073 0.00051 0.00144
Ag4 0.00357 0.00232 -0.00284

O6 moved by 0.00472 0.00000 -0.01424; energy -105180.616639
O1 0.00293 0.00231 -0.00620
O2 -0.00740 0.00116 0.00233
O3 -0.00611 -0.02502 0.02467
O4 -0.00081 -0.00426 -0.00488
O5 -0.00531 0.00354 -0.00349
O6 0.00673 0.07427 0.16879
O7 -0.01017 0.00073 -0.00584
O8 0.00321 0.00197 -0.00171
O9 -0.00085 -0.00318 -0.00067
O10 0.00621 0.00422 0.01681
O11 0.00176 0.00296 -0.00174
O12 0.00049 0.00245 -0.00134
O13 0.00053 0.00292 -0.00190
O14 -0.00312 0.00505 0.00493
O15 0.00005 -0.00463 0.00327
O16 0.00283 -0.00300 -0.00226
O17 0.00097 -0.00031 0.00363
O18 0.00024 -0.00105 -0.00339
O19 -0.01761 0.01352 -0.01055
O20 -0.00210 -0.00082 0.00233
O21 -0.00245 -0.00201 0.00052
O22 0.00340 -0.00284 -0.00539
O23 0.00776 -0.00218 -0.02450
O24 -0.00391 0.00198 0.00541
O25 0.00268 0.00184 -0.00418
O26 -0.00342 0.00306 0.00211
O27 -0.00137 -0.00050 0.00258
O28 0.00218 0.00234 -0.00334
O29 -0.00315 -0.00157 0.00185
O30 0.00127 -0.00211 -0.00393
O31 -0.00071 0.00002 -0.00324
O32 -0.00157 -0.00125 0.00008
O33 -0.00146 -0.00301 0.00018
O34 0.00096 -0.00188 -0.00037
O35 0.00226 0.00185 -0.00040
O36 0.00071 0.00163 -0.00365
K1 -0.00047 -0.00091 -0.00335
K2 0.00128 0.00234 -0.00172
K3 0.00000 -0.00075 0.00303
K4 -0.00034 0.00083 0.00111
V1 0.00050 -0.00259 0.00825
V2 0.05002 0.00428 -0.03294
V3 -0.03567 -0.06703 -0.14191
V4 0.00239 -0.00012 0.00869
V5 0.00013 0.00008 -0.00046
V6 0.00433 -0.00914 0.00951
V7 -0.00011 0.00268 0.00034
V8 -0.00316 -0.00348 -0.00211
V9 0.00276 0.00422 0.00143
V10 -0.00008 0.00228 0.00270
V11 0.00239 -0.00112 0.00349
V12 0.00298 0.00096 -0.00464
Rb1 0.00153 0.00216 0.00240
Rb2 -0.00159 -0.00385 -0.00299
Rb3 0.00269 -0.00058 -0.00028
Rb4 -0.00227 0.00300 0.00034
Ag1 0.00070 0.00159 -0.00006
Ag2 -0.00087 -0.00030 0.00124
Ag3 -0.00089 -0.00024 -0.00096
Ag4 -0.00191 -0.00251 0.00237

O8 moved by 0.01284 -0.00775 0.00000; energy -105180.616710
O1 -0.00075 0.01309 -0.01392
O2 0.00223 0.00548 0.00358
O3 -0.00429 -0.00496 0.00296
O4 0.00065 -0.00675 -0.00369
O5 0.01193 0.00242 0.01778
O6 0.00410 0.00130 -0.00559
O7 0.00647 -0.00212 -0.00037
O8 -0.18854 -0.03293 -0.04514
O9 -0.01949 -0.00682 0.00754
O10 0.00308 -0.00208 0.00090
O11 0.00250 0.00337 -0.00288
O12 0.01723 0.00603 -0.01354
O13 -0.00016 0.00087 -0.00180
O14 -0.00205 0.00196 0.00447
O15 0.00109 -0.00205 0.00390
O16 -0.01864 0.01990 0.00343
O17 0.01974 -0.00855 0.02038
O18 0.00383 0.00157 0.00003
O19 0.00139 0.00159 -0.00236
O20 0.00001 0.00115 0.00385
O21 0.00170 -0.00355 -0.00348
O22 0.00243 -0.00371 -0.00318
O23 -0.00004 0.00213 0.00010
O24 -0.00282 0.00356 0.00249
O25 0.00372 0.00435 -0.00341
O26 -0.00499 0.00205 0.00288
O27 -0.00129 -0.00603 0.00397
O28 0.00179 -0.00096 -0.00292
O29 -0.00234 -0.00136 0.00294
O30 0.00160 -0.00133 -0.00378
O31 0.00081 -0.00025 -0.00123
O32 0.00279 0.00116 0.00384
O33 -0.00063 -0.00211 0.00111
O34 -0.00062 -0.00240 -0.00034
O35 0.00413 0.00289 0.00014
O36 -0.00236 0.00174 0.00114
K1 0.00404 -0.00162 0.00109
K2 0.00136 -0.00022 -0.00052
K3 0.00199 -0.00044 0.00160
K4 0.00075 0.00070 0.00005
V1 0.03815 -0.02273 0.00106
V2 -0.00651 -0.00334 -0.00320
V3 0.00075 -0.00052 0.00267
V4 -0.00459 0.00783 -0.00505
V5 -0.01253 0.00447 -0.00124
V6 -0.00242 -0.00255 0.00003
V7 -0.00341 -0.00082 -0.00340
V8 0.14594 0.02166 0.02944
V9 0.00024 0.00037 -0.00263
V10 0.00075 0.00185 0.00179
V11 -0.00351 0.00574 0.00070
V12 0.00007 0.00066 -0.00251
Rb1 -0.00119 -0.00076 0.00183
Rb2 0.00053 0.00049 0.00137
Rb3 0.00090 -0.00233 -0.00154
Rb4 -0.00101 0.00204 -0.00148
Ag1 -0.00096 -0.00108 0.00059
Ag2 -0.00341 0.00177 0.00184
Ag3 -0.00085 0.00057 -0.00067
Ag4 0.00067 -0.00040 -0.00165

O8 moved by -0.01284 0.00775 0.00000; energy -105180.616810
O1 0.00476 -0.00864 0.00635
O2 -0.00115 0.00246 0.00337
O3 -0.00295 -0.00285 0.00356
O4 -0.00171 -0.00121 -0.00329
O5 -0.01891 0.00010 -0.01638
O6 -0.00313 -0.00017 0.00228
O7 0.00051 -0.00070 -0.00120
O8 0.17819 0.03003 0.04662
O9 0.01421 0.00017 -0.00198
O10 0.00068 -0.00232 0.00126
O11 0.00276 0.00335 -0.00253
O12 -0.01749 -0.00097 0.01328
O13 -0.00090 0.00703 -0.00513
O14 -0.00188 0.00228 0.00304
O15 -0.00002 -0.00586 0.00307
O16 0.02541 -0.02726 -0.00983
O17 -0.02043 0.00966 -0.01678
O18 0.00316 0.00126 -0.00158
O19 0.00499 0.00020 -0.00191
O20 -0.00695 -0.00392 -0.00224
O21 -0.00544 -0.00083 0.00131
O22 0.00284 -0.00301 -0.00224
O23 0.00062 0.00279 -0.00001
O24 -0.00245 0.00316 0.00292
O25 0.00352 0.00342 -0.00308
O26 -0.00225 0.00572 0.00360
O27 -0.00264 0.00177 0.00352
O28 0.00213 -0.00326 -0.00456
O29 -0.00402 -0.00045 0.00134
O30 0.00476 -0.00047 -0.00051
O31 0.00016 -0.00088 -0.00211
O32 -0.00376 -0.00230 -0.00050
O33 0.00004 -0.00281 -0.00116
O34 0.00122 -0.00250 0.00038
O35 -0.00036 0.00152 0.00202
O36 -0.00139 0.00264 -0.00329
K1 -0.00403 -0.00064 -0.00100
K2 -0.00136 0.00189 0.00051
K3 -0.00195 -0.00123 -0.00163
K4 -0.00073 0.00150 -0.00005
V1 -0.03280 0.01871 -0.00128
V2 0.00335 0.00107 -0.00319
V3 -0.00321 -0.00263 -0.00230
V4 0.00770 -0.00548 0.01138
V5 0.01555 -0.00671 0.00755
V6 -0.00266 -0.00240 0.00129
V7 0.00024 0.00307 -0.00300
V8 -0.13954 -0.02193 -0.02830
V9 0.00222 0.00281 0.00220
V10 -0.00322 0.00131 -0.00134
V11 -0.00155 -0.00078 0.00064
V12 0.00497 0.00427 0.00116
Rb1 0.00326 0.00378 -0.00042
Rb2 -0.00297 -0.00321 -0.00271
Rb3 0.00120 -0.00071 0.00291
Rb4 -0.00109 0.00099 0.00007
Ag1 0.00254 0.00131 -0.00103
Ag2 0.00178 -0.00201 -0.00137
Ag3 -0.00076 -0.00030 0.00111
Ag4 0.00094 0.00014 0.00118

O8 moved by 0.01284 0.00775 0.00000; energy -105180.614747
O1 0.01585 0.04044 -0.01075
O2 0.00520 0.00613 0.00316
O3 -0.00555 -0.00757 0.00565
O4 0.00101 -0.01142 -0.00553
O5 0.03244 -0.02171 0.02668
O6 0.00399 -0.00075 -0.00686
O7 0.00682 -0.00216 -0.00095
O8 -0.34539 -0.21984 -0.17021
O9 -0.03699 -0.01074 0.03234
O10 0.00385 -0.00188 0.00144
O11 0.00118 0.00455 -0.00322
O12 0.03587 0.00066 -0.03837
O13 -0.00004 -0.00220 -0.00030
O14 -0.00228 0.00126 0.00453
O15 0.00279 0.00208 0.00467
O16 -0.00476 0.04006 0.01632
O17 0.02960 -0.03113 0.03771
O18 0.00441 0.00210 0.00132
O19 0.00114 0.00058 -0.00128
O20 0.00439 0.00467 0.00768
O21 0.00336 -0.00343 -0.00424
O22 0.00151 -0.00440 -0.00331
O23 -0.00173 0.00137 0.00193
O24 -0.00205 0.00473 0.00144
O25 0.00414 0.00534 -0.00371
O26 -0.00665 0.00861 0.00118
O27 -0.00378 -0.00575 0.00292
O28 0.00153 0.00046 -0.00138
O29 -0.00196 -0.00109 0.00342
O30 0.00245 0.00094 -0.00391
O31 -0.00081 0.00269 -0.00251
O32 0.00621 0.00335 0.00630
O33 -0.00096 -0.00154 0.00263
O34 -0.00206 0.00008 -0.00057
O35 0.00761 0.00442 -0.00065
O36 -0.00282 0.00064 0.00349
K1 0.00601 0.00152 0.00443
K2 0.00248 -0.00338 -0.00197
K3 0.00336 0.00190 0.00525
K4 0.00279 -0.00140 -0.00103
V1 0.08787 0.08227 0.06559
V2 -0.00852 -0.00339 -0.00267
V3 0.00330 0.00347 -0.00042
V4 -0.01064 0.01773 -0.01467
V5 -0.02551 0.00938 -0.00675
V6 -0.00280 -0.00133 -0.00146
V7 -0.00486 -0.00602 -0.00404
V8 0.20548 0.09855 0.05664
V9 -0.00070 -0.00191 -0.00533
V10 0.00319 -0.00681 0.00296
V11 -0.00227 0.00280 0.00161
V12 -0.00347 -0.00233 -0.00405
Rb1 -0.00498 -0.00370 0.00346
Rb2 0.00170 0.00343 0.00304
Rb3 0.00022 -0.00330 -0.00484
Rb4 -0.00072 0.00245 -0.00205
Ag1 -0.00398 -0.00413 0.00215
Ag2 -0.00504 0.00389 0.00369
Ag3 -0.00059 0.00092 -0.00153
Ag4 0.00016 -0.00016 -0.00504

O8 moved by -0.01284 -0.00775 0.00000; energy -105180.614884
O1 -0.01215 -0.03696 0.00319
O2 -0.00410 0.00188 0.00384
O3 -0.00169 -0.00023 0.00082
O4 -0.00208 0.00356 -0.00138
O5 -0.03961 0.02468 -0.02530
O6 -0.00286 0.00192 0.00346
O7 0.00019 -0.00063 -0.00062
O8 0.32450 0.21874 0.17547
O9 0.03265 0.00444 -0.02723
O10 -0.00006 -0.00251 0.00073
O11 0.00407 0.00220 -0.00221
O12 -0.03528 0.00408 0.03703
O13 -0.00101 0.01002 -0.00661
O14 -0.00164 0.00296 0.00295
O15 -0.00172 -0.00999 0.00230
O16 0.01157 -0.04642 -0.02221
O17 -0.03034 0.03150 -0.03372
O18 0.00257 0.00070 -0.00289
O19 0.00518 0.00124 -0.00305
O20 -0.01130 -0.00743 -0.00604
O21 -0.00700 -0.00099 0.00201
O22 0.00378 -0.00232 -0.00215
O23 0.00232 0.00355 -0.00188
O24 -0.00320 0.00202 0.00395
O25 0.00309 0.00243 -0.00279
O26 -0.00062 -0.00095 0.00531
O27 -0.00019 0.00156 0.00457
O28 0.00239 -0.00467 -0.00611
O29 -0.00441 -0.00071 0.00085
O30 0.00392 -0.00272 -0.00037
O31 0.00183 -0.00386 -0.00081
O32 -0.00718 -0.00448 -0.00295
O33 0.00038 -0.00337 -0.00269
O34 0.00262 -0.00501 0.00062
O35 -0.00380 -0.00003 0.00277
O36 -0.00091 0.00376 -0.00566
K1 -0.00601 -0.00391 -0.00425
K2 -0.00243 0.00501 0.00195
K3 -0.00326 -0.00357 -0.00524
K4 -0.00279 0.00361 0.00102
V1 -0.08745 -0.09276 -0.07408
V2 0.00523 0.00099 -0.00376
V3 -0.00578 -0.00660 0.00097
V4 0.01372 -0.01554 0.02103
V5 0.02828 -0.01149 0.01306
V6 -0.00226 -0.00361 0.00285
V7 0.00169 0.00831 -0.00231
V8 -0.18503 -0.09367 -0.05045
V9 0.00318 0.00508 0.00491
V10 -0.00565 0.01004 -0.00249
V11 -0.00281 0.00205 -0.00025
V12 0.00848 0.00723 0.00271
Rb1 0.00703 0.00667 -0.00202
Rb2 -0.00390 -0.00633 -0.00441
Rb3 0.00187 0.00025 0.00616
Rb4 -0.00137 0.00060 0.00064
Ag1 0.00560 0.00443 -0.00263
Ag2 0.00333 -0.00400 -0.00321
Ag3 -0.00101 -0.00065 0.00197
Ag4 0.00147 -0.00010 0.00463

O8 moved by -0.00472 0.00000 0.01424; energy -105180.616862
O1 0.00350 0.01815 -0.02568
O2 0.00171 0.00275 0.00235
O3 -0.00441 -0.00439 0.00507
O4 0.00011 -0.00683 -0.00446
O5 0.01324 -0.01047 0.00737
O6 -0.00644 -0.00037 0.00200
O7 0.00264 -0.00084 -0.00208
O8 -0.02681 -0.06743 -0.14591
O9 -0.00231 0.00565 0.02367
O10 0.00128 -0.00212 0.00200
O11 0.00325 0.00281 -0.00416
O12 -0.00507 -0.00422 -0.01988
O13 -0.00084 0.00252 -0.00258
O14 -0.00169 0.00207 0.00490
O15 0.00160 -0.00166 0.00415
O16 0.01199 0.00112 -0.00215
O17 0.01488 -0.00134 0.00817
O18 0.00493 0.00261 0.00096
O19 0.00426 -0.00019 0.00109
O20 -0.00137 0.00029 0.00287
O21 -0.00078 -0.00187 -0.00215
O22 0.00131 -0.00361 -0.00127
O23 -0.00160 0.00217 0.00307
O24 -0.00360 0.00282 0.00295
O25 0.00374 0.00406 -0.00284
O26 -0.00388 0.00170 0.00292
O27 -0.00280 -0.00185 0.00263
O28 0.00166 -0.00143 -0.00256
O29 -0.00241 -0.00124 0.00312
O30 0.00172 -0.00129 -0.00358
O31 0.00047 0.00021 -0.00138
O32 0.00205 0.00090 0.00367
O33 -0.00066 -0.00221 0.00117
O34 0.00062 -0.00100 -0.00118
O35 0.00330 0.00297 0.00113
O36 -0.00223 0.00176 0.00103
K1 0.00079 0.00170 0.00200
K2 0.00027 -0.00049 -0.00018
K3 0.00293 0.00085 -0.00243
K4 0.00139 -0.00019 -0.00081
V1 0.03997 0.05522 0.12449
V2 0.00271 0.00100 -0.00145
V3 0.00102 -0.00177 -0.00706
V4 -0.00340 0.00752 -0.00440
V5 -0.00501 0.00185 0.00041
V6 -0.00385 -0.00185 -0.00343
V7 -0.00307 -0.00188 -0.00486
V8 -0.04126 -0.00567 0.03382
V9 0.00030 0.00054 -0.00291
V10 -0.00055 0.00152 0.00219
V11 -0.00149 0.00197 0.00367
V12 0.00132 0.00142 -0.00296
Rb1 -0.00038 0.00063 0.00159
Rb2 -0.00057 -0.00179 0.00227
Rb3 0.00049 -0.00232 -0.00108
Rb4 -0.00087 0.00171 -0.00168
Ag1 -0.00078 -0.00093 0.00111
Ag2 -0.00118 0.00025 0.00109
Ag3 -0.00075 0.00052 -0.00063
Ag4 0.00061 0.00003 -0.00321

O8 moved by 0.00472 0.00000 -0.01424; energy -105180.616767
O1 0.00049 -0.01417 0.01857
O2 -0.00067 0.00517 0.00461
O3 -0.00282 -0.00334 0.00141
O4 -0.00117 -0.00108 -0.00249
O5 -0.02037 0.01346 -0.00583
O6 0.00731 0.00151 -0.00527
O7 0.00432 -0.00196 0.00049
O8 0.02519 0.07333 0.15245
O9 -0.00305 -0.01272 -0.01888
O10 0.00246 -0.00228 0.00016
O11 0.00205 0.00389 -0.00127
O12 0.00454 0.00916 0.01990
O13 -0.00022 0.00545 -0.00440
O14 -0.00223 0.00217 0.00261
O15 -0.00057 -0.00633 0.00281
O16 -0.00459 -0.00911 -0.00452
O17 -0.01589 0.00265 -0.00504
O18 0.00207 0.00021 -0.00254
O19 0.00213 0.00199 -0.00534
O20 -0.00566 -0.00314 -0.00133
O21 -0.00299 -0.00253 0.00000
O22 0.00397 -0.00310 -0.00413
O23 0.00219 0.00276 -0.00300
O24 -0.00169 0.00388 0.00248
O25 0.00349 0.00371 -0.00365
O26 -0.00334 0.00604 0.00358
O27 -0.00112 -0.00235 0.00487
O28 0.00226 -0.00282 -0.00496
O29 -0.00396 -0.00057 0.00115
O30 0.00465 -0.00053 -0.00068
O31 0.00054 -0.00138 -0.00194
O32 -0.00306 -0.00206 -0.00035
O33 0.00007 -0.00272 -0.00125
O34 -0.00002 -0.00394 0.00125
O35 0.00042 0.00142 0.00105
O36 -0.00152 0.00264 -0.00320
K1 -0.00081 -0.00411 -0.00180
K2 -0.00028 0.00220 0.00020
K3 -0.00297 -0.00257 0.00241
K4 -0.00141 0.00243 0.00081
V1 -0.03788 -0.06299 -0.12824
V2 -0.00579 -0.00326 -0.00491
V3 -0.00348 -0.00146 0.00742
V4 0.00659 -0.00528 0.01084
V5 0.00829 -0.00418 0.00604
V6 -0.00124 -0.00310 0.00475
V7 -0.00007 0.00421 -0.00154
V8 0.04196 0.00188 -0.03393
V9 0.00218 0.00267 0.00252
V10 -0.00194 0.00173 -0.00180
V11 -0.00359 0.00297 -0.00231
V12 0.00379 0.00356 0.00163
Rb1 0.00250 0.00243 -0.00021
Rb2 -0.00158 -0.00121 -0.00367
Rb3 0.00161 -0.00071 0.00250
Rb4 -0.00123 0.00132 0.00028
Ag1 0.00243 0.00122 -0.00158
Ag2 -0.00042 -0.00052 -0.00066
Ag3 -0.00086 -0.00027 0.00109
Ag4 0.00102 -0.00028 0.00281

O9 moved by 0.01284 -0.00775 0.00000; energy -105180.616160
O1 -0.00463 0.04354 -0.00320
O2 0.00122 0.00259 0.00222
O3 -0.00349 -0.00321 0.00253
O4 0.00020 -0.00722 -0.00399
O5 0.02114 -0.01285 0.00014
O6 0.00003 -0.00022 -0.00334
O7 0.00575 -0.00264 -0.00050
O8 -0.02565 -0.01194 -0.01008
O9 -0.21889 0.06306 0.23076
O10 0.00216 -0.00207 0.00009
O11 0.00145 0.00368 -0.00156
O12 -0.00229 0.00382 0.00483
O13 -0.00047 0.00449 -0.00378
O14 -0.00112 0.00010 0.00284
O15 0.00048 -0.00189 0.00464
O16 0.00355 -0.00486 -0.00383
O17 -0.00200 0.00188 0.00019
O18 0.00534 0.00294 0.00047
O19 0.00208 0.00202 -0.00385
O20 -0.00485 -0.00238 -0.00030
O21 -0.00170 -0.00245 -0.00133
O22 0.01003 -0.00241 -0.00767
O23 0.00004 0.00262 -0.00160
O24 -0.00159 0.00368 0.00033
O25 0.00434 0.00518 -0.00356
O26 -0.00427 0.00374 0.00383
O27 -0.00012 -0.00591 0.00746
O28 0.00205 -0.00484 -0.00676
O29 -0.00252 -0.00212 0.00120
O30 0.00203 -0.00259 -0.00168
O31 -0.00116 -0.00172 -0.00031
O32 0.00493 0.00025 0.00404
O33 0.00014 -0.00246 -0.00032
O34 -0.00123 -0.00165 0.00153
O35 0.00193 0.00280 0.00325
O36 -0.00246 0.00254 0.00215
K1 0.00065 -0.00143 0.00169
K2 0.00006 0.00100 0.00043
K3 0.00022 -0.00329 -0.00034
K4 0.00934 -0.00974 -0.00325
V1 0.20265 -0.07645 -0.21593
V2 -0.00235 0.00050 -0.00150
V3 -0.00101 -0.00205 0.00340
V4 -0.00590 0.00948 -0.00877
V5 0.00267 -0.00162 0.00473
V6 -0.00714 -0.00260 0.00596
V7 -0.00009 -0.00040 -0.00620
V8 0.01119 -0.00036 -0.00076
V9 -0.00119 0.00128 -0.00115
V10 0.00142 0.00320 -0.00248
V11 -0.00274 0.00697 -0.00296
V12 0.00243 0.00514 0.00306
Rb1 -0.00047 0.00098 0.00030
Rb2 -0.00163 -0.00033 0.00032
Rb3 0.00109 -0.00153 0.00116
Rb4 -0.00062 0.00180 -0.00076
Ag1 -0.00065 -0.00148 0.00093
Ag2 -0.00334 -0.00045 -0.00072
Ag3 -0.00110 0.00017 0.00004
Ag4 0.00605 -0.00235 0.00798

O9 moved by -0.01284 0.00775 0.00000; energy -105180.616170
O1 0.00857 -0.03980 -0.00455
O2 -0.00015 0.00533 0.00473
O3 -0.00374 -0.00456 0.00396
O4 -0.00125 -0.00073 -0.00297
O5 -0.02860 0.01577 0.00190
O6 0.00096 0.00137 0.00000
O7 0.00125 -0.00020 -0.00106
O8 0.01932 0.01372 0.01417
O9 0.21622 -0.06761 -0.23475
O10 0.00160 -0.00233 0.00205
O11 0.00381 0.00303 -0.00384
O12 0.00167 0.00111 -0.00489
O13 -0.00059 0.00347 -0.00319
O14 -0.00279 0.00412 0.00465
O15 0.00059 -0.00601 0.00233
O16 0.00368 -0.00293 -0.00267
O17 0.00099 -0.00071 0.00312
O18 0.00167 -0.00010 -0.00203
O19 0.00427 -0.00020 -0.00045
O20 -0.00215 -0.00045 0.00186
O21 -0.00206 -0.00195 -0.00083
O22 -0.00468 -0.00428 0.00219
O23 0.00055 0.00231 0.00168
O24 -0.00368 0.00303 0.00507
O25 0.00289 0.00256 -0.00292
O26 -0.00296 0.00398 0.00265
O27 -0.00378 0.00163 0.00009
O28 0.00187 0.00058 -0.00077
O29 -0.00385 0.00029 0.00305
O30 0.00432 0.00076 -0.00259
O31 0.00212 0.00055 -0.00302
O32 -0.00587 -0.00141 -0.00071
O33 -0.00072 -0.00247 0.00024
O34 0.00182 -0.00328 -0.00145
O35 0.00183 0.00160 -0.00109
O36 -0.00130 0.00189 -0.00434
K1 -0.00065 -0.00081 -0.00167
K2 -0.00006 0.00070 -0.00042
K3 -0.00023 0.00155 0.00033
K4 -0.00861 0.01093 0.00290
V1 -0.20064 0.07086 0.22438
V2 -0.00081 -0.00277 -0.00489
V3 -0.00145 -0.00114 -0.00298
V4 0.00900 -0.00722 0.01521
V5 0.00050 -0.00069 0.00168
V6 0.00202 -0.00237 -0.00457
V7 -0.00306 0.00263 -0.00017
V8 -0.00861 -0.00279 0.00039
V9 0.00364 0.00194 0.00074
V10 -0.00387 0.00004 0.00289
V11 -0.00234 -0.00197 0.00425
V12 0.00266 -0.00016 -0.00436
Rb1 0.00256 0.00206 0.00109
Rb2 -0.00049 -0.00270 -0.00172
Rb3 0.00101 -0.00151 0.00025
Rb4 -0.00148 0.00124 -0.00064
Ag1 0.00228 0.00174 -0.00139
Ag2 0.00170 0.00018 0.00116
Ag3 -0.00052 0.00008 0.00041
Ag4 -0.00438 0.00204 -0.00852

O9 moved by 0.01284 0.00775 0.00000; energy -105180.616450
O1 0.01211 0.01656 -0.02223
O2 0.00136 0.00261 0.00228
O3 -0.00345 -0.00284 0.00245
O4 -0.00031 -0.00651 -0.00380
O5 0.01688 -0.01611 0.00749
O6 -0.00061 -0.00078 -0.00375
O7 0.00492 -0.00209 -0.00080
O8 -0.03224 -0.01594 -0.00217
O9 -0.19290 -0.02550 0.19565
O10 0.00213 -0.00224 0.00011
O11 0.00182 0.00363 -0.00212
O12 -0.00181 0.00345 0.00646
O13 -0.00054 0.00443 -0.00383
O14 -0.00136 0.00032 0.00291
O15 0.00469 0.00298 0.00604
O16 0.00362 -0.00428 -0.00350
O17 -0.00099 0.00103 0.00109
O18 0.00631 0.00404 0.00149
O19 0.00293 0.00133 -0.00329
O20 -0.00411 -0.00172 0.00030
O21 -0.00167 -0.00241 -0.00135
O22 0.00981 -0.00393 -0.00752
O23 0.00097 0.00277 -0.00393
O24 -0.00198 0.00368 0.00102
O25 0.00531 0.00727 -0.00452
O26 -0.00488 0.00775 0.00500
O27 -0.00109 -0.00474 0.00591
O28 0.00162 -0.00351 -0.00491
O29 -0.00346 -0.00095 0.00147
O30 0.00275 -0.00141 -0.00204
O31 -0.00142 0.00050 -0.00191
O32 0.00281 0.00041 0.00378
O33 0.00022 -0.00251 -0.00044
O34 -0.00111 -0.00180 0.00138
O35 0.00319 0.00279 0.00172
O36 -0.00546 0.00291 0.00182
K1 0.00069 -0.00117 0.00165
K2 0.00003 0.00079 0.00036
K3 0.00919 0.00970 -0.00313
K4 -0.00005 0.00360 0.00022
V1 0.17046 0.01535 -0.17835
V2 -0.00185 0.00062 -0.00120
V3 -0.00216 -0.00164 0.00478
V4 -0.00112 0.00901 -0.00844
V5 0.00190 -0.00159 0.00413
V6 -0.00798 -0.00253 0.00522
V7 -0.00244 -0.00547 -0.00468
V8 0.00889 -0.00047 -0.00376
V9 -0.00042 -0.00059 -0.00069
V10 0.00144 -0.00149 -0.00154
V11 -0.00238 0.00504 -0.00121
V12 0.00248 0.00338 0.00148
Rb1 -0.00088 0.00068 0.00023
Rb2 -0.00119 -0.00061 0.00002
Rb3 0.00088 -0.00151 0.00082
Rb4 -0.00038 0.00085 -0.00036
Ag1 -0.00061 -0.00163 0.00100
Ag2 -0.00323 0.00002 -0.00063
Ag3 -0.00096 0.00018 0.00032
Ag4 0.00562 0.00027 0.00750

O9 moved by -0.01284 -0.00775 0.00000; energy -105180.616577
O1 -0.00832 -0.01209 0.01514
O2 -0.00029 0.00532 0.00467
O3 -0.00379 -0.00493 0.00404
O4 -0.00075 -0.00144 -0.00316
O5 -0.02392 0.01897 -0.00571
O6 0.00158 0.00192 0.00040
O7 0.00207 -0.00072 -0.00077
O8 0.02612 0.01789 0.00651
O9 0.18797 0.01539 -0.19593
O10 0.00162 -0.00216 0.00204
O11 0.00345 0.00308 -0.00330
O12 0.00121 0.00148 -0.00647
O13 -0.00052 0.00351 -0.00313
O14 -0.00256 0.00390 0.00458
O15 -0.00372 -0.01101 0.00086
O16 0.00361 -0.00346 -0.00298
O17 0.00002 0.00010 0.00226
O18 0.00070 -0.00121 -0.00304
O19 0.00343 0.00049 -0.00100
O20 -0.00287 -0.00109 0.00127
O21 -0.00207 -0.00199 -0.00081
O22 -0.00444 -0.00281 0.00204
O23 -0.00039 0.00214 0.00396
O24 -0.00329 0.00303 0.00439
O25 0.00196 0.00057 -0.00201
O26 -0.00238 0.00007 0.00152
O27 -0.00284 0.00048 0.00160
O28 0.00230 -0.00073 -0.00259
O29 -0.00292 -0.00085 0.00279
O30 0.00361 -0.00039 -0.00224
O31 0.00242 -0.00162 -0.00141
O32 -0.00377 -0.00154 -0.00043
O33 -0.00081 -0.00241 0.00037
O34 0.00169 -0.00311 -0.00131
O35 0.00057 0.00162 0.00046
O36 0.00171 0.00149 -0.00399
K1 -0.00069 -0.00105 -0.00164
K2 -0.00003 0.00091 -0.00036
K3 -0.00851 -0.01044 0.00281
K4 0.00003 -0.00130 -0.00022
V1 -0.16650 -0.01840 0.18247
V2 -0.00129 -0.00291 -0.00518
V3 -0.00031 -0.00155 -0.00433
V4 0.00425 -0.00671 0.01483
V5 0.00124 -0.00070 0.00226
V6 0.00286 -0.00242 -0.00383
V7 -0.00077 0.00774 -0.00174
V8 -0.00635 -0.00271 0.00332
V9 0.00288 0.00373 0.00028
V10 -0.00389 0.00462 0.00194
V11 -0.00268 -0.00009 0.00256
V12 0.00260 0.00156 -0.00282
Rb1 0.00296 0.00234 0.00116
Rb2 -0.00091 -0.00242 -0.00142
Rb3 0.00121 -0.00152 0.00057
Rb4 -0.00170 0.00218 -0.00103
Ag1 0.00221 0.00189 -0.00145
Ag2 0.00158 -0.00026 0.00107
Ag3 -0.00066 0.00008 0.00013
Ag4 -0.00392 -0.00044 -0.00799

O9 moved by -0.00472 0.00000 0.01424; energy -105180.613823
O1 -0.00712 -0.05049 0.01553
O2 -0.00080 0.00740 0.00638
O3 -0.00425 -0.00659 0.00556
O4 -0.00162 -0.00209 -0.00423
O5 -0.04177 0.03272 -0.02649
O6 0.00285 0.00321 0.00310
O7 0.00253 -0.00139 -0.00001
O8 0.02585 0.02968 0.03305
O9 0.32272 -0.04746 -0.46411
O10 0.00081 -0.00201 0.00135
O11 0.00398 0.00273 -0.00284
O12 0.00358 0.00154 -0.00792
O13 -0.00031 0.00271 -0.00229
O14 -0.00284 0.00455 0.00540
O15 0.00716 0.00604 0.00089
O16 0.00339 -0.00011 -0.00146
O17 0.00406 -0.00253 0.00614
O18 0.00226 0.00072 -0.00116
O19 0.00286 0.00072 -0.00036
O20 0.00008 0.00119 0.00382
O21 -0.00186 -0.00161 -0.00036
O22 -0.00542 -0.00357 0.00159
O23 -0.00426 -0.00073 0.00895
O24 -0.00521 0.00260 0.00795
O25 0.00244 0.00122 -0.00260
O26 -0.00285 0.00165 0.00092
O27 -0.00185 -0.00146 0.00181
O28 -0.00013 0.00595 0.00364
O29 -0.00407 0.00028 0.00240
O30 0.00310 -0.00079 -0.00381
O31 -0.00123 0.00159 -0.00539
O32 -0.00520 -0.00127 -0.00116
O33 -0.00079 -0.00247 0.00092
O34 0.00266 -0.00388 -0.00286
O35 0.00347 0.00127 -0.00484
O36 0.00780 -0.00106 -0.00873
K1 -0.00064 -0.00033 -0.00449
K2 0.00027 0.00070 -0.00129
K3 -0.00174 -0.00104 0.00246
K4 -0.00161 0.00157 0.00237
V1 -0.29289 0.04750 0.43791
V2 -0.00205 -0.00427 -0.00786
V3 0.00166 -0.00174 -0.01000
V4 0.00697 -0.01043 0.02471
V5 -0.00236 -0.00023 -0.00150
V6 0.00229 -0.00343 -0.00528
V7 -0.00203 -0.00394 0.00551
V8 -0.01910 -0.00895 -0.00274
V9 0.00380 0.00294 0.00077
V10 -0.00294 0.00224 0.00718
V11 -0.00335 0.00194 0.00287
V12 0.00308 -0.00355 -0.00764
Rb1 0.00299 0.00221 0.00222
Rb2 0.00000 -0.00351 -0.00189
Rb3 0.00086 -0.00177 -0.00100
Rb4 -0.00171 0.00219 -0.00108
Ag1 0.00372 0.00318 -0.00225
Ag2 0.00038 0.00015 0.00209
Ag3 -0.00073 0.00038 -0.00091
Ag4 -0.00487 -0.00012 -0.00895

O9 moved by 0.00472 0.00000 -0.01424; energy -105180.613909
O1 0.01094 0.05294 -0.02265
O2 0.00183 0.00060 0.00064
O3 -0.00298 -0.00118 0.00095
O4 0.00056 -0.00579 -0.00271
O5 0.03416 -0.02918 0.02707
O6 -0.00188 -0.00205 -0.00641
O7 0.00443 -0.00141 -0.00156
O8 -0.03145 -0.02719 -0.02823
O9 -0.30297 0.03694 0.43826
O10 0.00292 -0.00240 0.00101
O11 0.00133 0.00397 -0.00261
O12 -0.00410 0.00333 0.00764
O13 -0.00075 0.00521 -0.00467
O14 -0.00108 -0.00030 0.00211
O15 -0.00604 -0.01381 0.00610
O16 0.00384 -0.00759 -0.00500
O17 -0.00499 0.00364 -0.00276
O18 0.00474 0.00212 -0.00038
O19 0.00353 0.00108 -0.00389
O20 -0.00705 -0.00399 -0.00223
O21 -0.00189 -0.00277 -0.00180
O22 0.01067 -0.00315 -0.00696
O23 0.00485 0.00570 -0.00887
O24 -0.00009 0.00410 -0.00248
O25 0.00478 0.00651 -0.00388
O26 -0.00438 0.00605 0.00553
O27 -0.00211 -0.00269 0.00562
O28 0.00405 -0.01016 -0.01114
O29 -0.00230 -0.00209 0.00189
O30 0.00328 -0.00100 -0.00047
O31 0.00221 -0.00271 0.00201
O32 0.00414 0.00010 0.00445
O33 0.00022 -0.00246 -0.00100
O34 -0.00203 -0.00107 0.00288
O35 0.00032 0.00311 0.00691
O36 -0.01136 0.00539 0.00644
K1 0.00062 -0.00188 0.00443
K2 -0.00028 0.00099 0.00128
K3 0.00196 -0.00036 -0.00253
K4 0.00183 0.00034 -0.00244
V1 0.27271 -0.04816 -0.40740
V2 -0.00100 0.00193 0.00135
V3 -0.00412 -0.00144 0.01035
V4 -0.00395 0.01258 -0.01796
V5 0.00546 -0.00203 0.00786
V6 -0.00737 -0.00154 0.00656
V7 -0.00119 0.00605 -0.01178
V8 0.02123 0.00568 0.00243
V9 -0.00131 0.00028 -0.00116
V10 0.00041 0.00097 -0.00665
V11 -0.00176 0.00292 -0.00145
V12 0.00202 0.00845 0.00623
Rb1 -0.00086 0.00084 -0.00081
Rb2 -0.00209 0.00043 0.00048
Rb3 0.00122 -0.00129 0.00237
Rb4 -0.00039 0.00086 -0.00033
Ag1 -0.00201 -0.00282 0.00175
Ag2 -0.00195 -0.00040 -0.00164
Ag3 -0.00089 -0.00011 0.00135
Ag4 0.00636 -0.00007 0.00791

O10 moved by 0.01284 -0.00775 0.00000; energy -105180.616274
O1 0.00330 0.00348 -0.00525
O2 0.00738 -0.02090 -0.01429
O3 -0.00274 -0.00021 0.00262
O4 -0.00042 -0.00542 -0.00431
O5 -0.00489 0.00329 -0.00163
O6 0.02448 0.01527 0.00576
O7 -0.02245 0.02053 -0.01318
O8 -0.00173 0.00143 0.00204
O9 -0.00239 -0.00329 0.00173
O10 -0.21448 0.04803 0.22134
O11 0.00020 0.00071 0.00689
O12 -0.00118 0.00210 0.00048
O13 -0.00330 -0.00432 -0.00010
O14 -0.00534 0.00605 0.00667
O15 0.00021 -0.00279 0.00265
O16 0.00362 -0.00185 -0.00188
O17 0.00074 -0.00002 0.00251
O18 0.00405 0.00185 -0.00091
O19 0.00681 -0.00052 0.00026
O20 -0.00541 -0.00371 -0.00013
O21 -0.00377 -0.00292 0.00103
O22 0.00271 -0.00339 -0.00239
O23 -0.00301 0.00252 0.00335
O24 -0.00161 0.00232 0.00398
O25 0.00436 0.00749 -0.00472
O26 -0.00361 0.00358 0.00290
O27 -0.00209 -0.00288 0.00344
O28 0.00553 -0.00856 -0.00188
O29 0.00166 -0.00453 0.00546
O30 0.00305 -0.00076 -0.00228
O31 0.00024 -0.00055 -0.00192
O32 -0.00162 -0.00239 -0.00135
O33 0.01467 0.00113 -0.01028
O34 0.00053 -0.00231 0.00001
O35 0.00236 0.00191 -0.00012
O36 -0.00207 0.00190 -0.00643
K1 -0.00183 -0.00021 0.00001
K2 -0.00374 0.00054 -0.00143
K3 -0.00008 -0.00113 -0.00002
K4 -0.00025 0.00142 -0.00002
V1 0.00233 -0.00444 0.00164
V2 0.19150 -0.03790 -0.20187
V3 -0.00516 -0.01032 -0.01184
V4 0.00175 0.00167 0.00790
V5 0.00318 0.00360 0.00092
V6 -0.00438 -0.00223 -0.00129
V7 -0.00175 0.00030 -0.00195
V8 0.00124 -0.00249 -0.00195
V9 -0.00622 0.00167 0.00648
V10 -0.00138 0.00188 0.00073
V11 0.00817 -0.00040 -0.00081
V12 0.00074 0.00983 -0.00327
Rb1 0.00173 0.00149 0.00286
Rb2 -0.00122 -0.00270 0.00016
Rb3 0.00114 -0.00471 0.00078
Rb4 -0.00062 0.00192 -0.00046
Ag1 -0.00082 0.00255 0.00120
Ag2 -0.00082 0.00023 0.00031
Ag3 0.00862 -0.01208 -0.00417
Ag4 0.00408 -0.00076 0.00599

O10 moved by -0.01284 0.00775 0.00000; energy -105180.616197
O1 0.00062 0.00076 -0.00226
O2 -0.00619 0.02864 0.02079
O3 -0.00449 -0.00753 0.00387
O4 -0.00064 -0.00254 -0.00267
O5 -0.00210 -0.00046 0.00318
O6 -0.02312 -0.01391 -0.00913
O7 0.02896 -0.02294 0.01143
O8 -0.00463 0.00038 0.00223
O9 -0.00288 -0.00343 0.00369
O10 0.21517 -0.05550 -0.20990
O11 0.00499 0.00608 -0.01231
O12 0.00059 0.00283 -0.00054
O13 0.00226 0.01225 -0.00685
O14 0.00156 -0.00199 0.00072
O15 0.00085 -0.00515 0.00430
O16 0.00363 -0.00590 -0.00460
O17 -0.00172 0.00117 0.00085
O18 0.00289 0.00093 -0.00070
O19 -0.00038 0.00229 -0.00449
O20 -0.00159 0.00091 0.00170
O21 0.00000 -0.00148 -0.00316
O22 0.00260 -0.00332 -0.00308
O23 0.00352 0.00239 -0.00323
O24 -0.00368 0.00440 0.00146
O25 0.00287 0.00025 -0.00177
O26 -0.00362 0.00417 0.00358
O27 -0.00181 -0.00128 0.00403
O28 -0.00156 0.00428 -0.00558
O29 -0.00805 0.00274 -0.00120
O30 0.00327 -0.00109 -0.00204
O31 0.00072 -0.00058 -0.00145
O32 0.00063 0.00127 0.00470
O33 -0.01542 -0.00610 0.01032
O34 0.00005 -0.00261 0.00006
O35 0.00140 0.00248 0.00226
O36 -0.00166 0.00251 0.00426
K1 0.00182 -0.00200 -0.00003
K2 0.00376 0.00115 0.00144
K3 0.00008 -0.00055 0.00003
K4 0.00025 0.00079 0.00003
V1 0.00275 -0.00052 -0.00296
V2 -0.19052 0.03682 0.18626
V3 0.00267 0.00704 0.01205
V4 0.00137 0.00060 -0.00146
V5 -0.00002 -0.00585 0.00542
V6 -0.00072 -0.00262 0.00268
V7 -0.00137 0.00199 -0.00439
V8 0.00123 -0.00072 0.00151
V9 0.00869 0.00151 -0.00688
V10 -0.00105 0.00132 -0.00028
V11 -0.01315 0.00528 0.00213
V12 0.00437 -0.00490 0.00191
Rb1 0.00037 0.00157 -0.00145
Rb2 -0.00089 -0.00037 -0.00155
Rb3 0.00094 0.00169 0.00062
Rb4 -0.00146 0.00114 -0.00093
Ag1 0.00241 -0.00227 -0.00164
Ag2 -0.00079 -0.00049 0.00015
Ag3 -0.01124 0.01390 0.00519
Ag4 -0.00253 0.00056 -0.00632

O10 moved by 0.01284 0.00775 0.00000; energy -105180.616402
O1 0.00287 0.00322 -0.00498
O2 -0.01468 -0.03682 0.00837
O3 -0.00208 -0.00023 0.00272
O4 -0.00048 -0.00479 -0.00423
O5 -0.00420 0.00245 -0.00090
O6 0.02324 0.00923 -0.00184
O7 -0.01487 0.01293 -0.01463
O8 -0.00149 0.00161 0.00221
O9 -0.00234 -0.00346 0.00197
O10 -0.20172 -0.03167 0.20431
O11 0.00088 0.00107 0.00357
O12 -0.00150 0.00215 0.00082
O13 -0.00123 0.00428 -0.00310
O14 -0.00259 0.00200 0.00424
O15 0.00044 -0.00175 0.00129
O16 0.00393 -0.00019 -0.00037
O17 -0.00131 0.00156 0.00200
O18 0.00399 0.00255 -0.00152
O19 0.00831 -0.00036 0.00038
O20 -0.00404 -0.00115 0.00192
O21 -0.00292 -0.00288 0.00003
O22 0.00296 -0.00335 -0.00290
O23 0.00071 0.00277 0.00342
O24 -0.00232 0.00230 0.00473
O25 0.00439 0.00656 -0.00435
O26 -0.00358 0.00355 0.00297
O27 -0.00203 -0.00167 0.00314
O28 0.00153 -0.00338 -0.00286
O29 -0.00010 -0.00299 0.00404
O30 0.00187 -0.00183 -0.00312
O31 -0.00054 0.00002 -0.00254
O32 -0.00205 -0.00227 -0.00087
O33 0.01079 -0.00247 -0.00832
O34 0.00051 -0.00234 0.00009
O35 0.00265 0.00200 -0.00057
O36 -0.00232 0.00211 -0.00269
K1 -0.00132 -0.00041 -0.00020
K2 -0.00397 0.00126 -0.00156
K3 -0.00018 -0.00098 -0.00007
K4 -0.00008 0.00127 0.00035
V1 0.00199 -0.00383 0.00107
V2 0.20038 0.03767 -0.19921
V3 -0.00923 -0.00883 -0.01019
V4 0.00255 0.00165 0.00629
V5 0.00337 -0.00188 0.00136
V6 -0.00480 -0.00219 -0.00054
V7 -0.00129 -0.00087 -0.00048
V8 0.00179 -0.00465 -0.00254
V9 -0.00439 0.00154 0.00560
V10 -0.00043 0.00190 0.00129
V11 0.00817 -0.00002 -0.00061
V12 0.00210 0.00451 -0.00441
Rb1 0.00158 0.00169 0.00253
Rb2 -0.00165 -0.00265 0.00027
Rb3 0.00648 0.00451 -0.00105
Rb4 -0.00074 0.00123 -0.00087
Ag1 -0.00069 0.00195 0.00098
Ag2 -0.00083 -0.00008 0.00060
Ag3 -0.00423 0.00814 0.00289
Ag4 0.00475 0.00030 0.00607

O10 moved by -0.01284 -0.00775 0.00000; energy -105180.616391
O1 0.00104 0.00099 -0.00250
O2 0.01557 0.04427 -0.00109
O3 -0.00516 -0.00755 0.00378
O4 -0.00058 -0.00315 -0.00273
O5 -0.00279 0.00036 0.00248
O6 -0.02193 -0.00816 -0.00191
O7 0.02193 -0.01584 0.01323
O8 -0.00490 0.00018 0.00205
O9 -0.00294 -0.00325 0.00347
O10 0.20288 0.03037 -0.19448
O11 0.00442 0.00567 -0.00903
O12 0.00093 0.00277 -0.00090
O13 0.00016 0.00362 -0.00385
O14 -0.00135 0.00227 0.00328
O15 0.00062 -0.00621 0.00571
O16 0.00329 -0.00762 -0.00616
O17 0.00035 -0.00044 0.00133
O18 0.00300 0.00025 -0.00002
O19 -0.00199 0.00216 -0.00467
O20 -0.00293 -0.00168 -0.00036
O21 -0.00084 -0.00152 -0.00219
O22 0.00231 -0.00336 -0.00251
O23 -0.00011 0.00218 -0.00332
O24 -0.00296 0.00441 0.00068
O25 0.00283 0.00118 -0.00213
O26 -0.00365 0.00422 0.00352
O27 -0.00190 -0.00260 0.00437
O28 0.00238 -0.00081 -0.00464
O29 -0.00630 0.00121 0.00022
O30 0.00452 0.00005 -0.00113
O31 0.00154 -0.00117 -0.00078
O32 0.00108 0.00114 0.00423
O33 -0.01153 -0.00242 0.00836
O34 0.00008 -0.00259 -0.00003
O35 0.00110 0.00240 0.00274
O36 -0.00144 0.00230 0.00054
K1 0.00133 -0.00180 0.00020
K2 0.00402 0.00040 0.00159
K3 0.00019 -0.00070 0.00007
K4 0.00008 0.00094 -0.00035
V1 0.00310 -0.00110 -0.00241
V2 -0.20053 -0.04154 0.18483
V3 0.00685 0.00565 0.01057
V4 0.00059 0.00064 0.00007
V5 -0.00025 -0.00036 0.00504
V6 -0.00026 -0.00275 0.00188
V7 -0.00187 0.00318 -0.00595
V8 0.00068 0.00151 0.00216
V9 0.00691 0.00164 -0.00607
V10 -0.00207 0.00128 -0.00089
V11 -0.01337 0.00504 0.00194
V12 0.00299 0.00040 0.00306
Rb1 0.00051 0.00136 -0.00115
Rb2 -0.00044 -0.00039 -0.00167
Rb3 -0.00478 -0.00824 0.00265
Rb4 -0.00136 0.00183 -0.00053
Ag1 0.00230 -0.00169 -0.00143
Ag2 -0.00078 -0.00017 -0.00016
Ag3 0.00266 -0.00815 -0.00251
Ag4 -0.00324 -0.00060 -0.00652

O10 moved by -0.00472 0.00000 0.01424; energy -105180.614285
O1 -0.00008 -0.00107 -0.00081
O2 -0.00056 0.05738 0.01909
O3 -0.00509 -0.00662 0.00285
O4 -0.00093 -0.00063 -0.00096
O5 -0.00081 -0.00190 0.00552
O6 -0.03848 -0.02453 -0.02855
O7 0.02531 -0.03122 0.03378
O8 -0.00366 0.00117 0.00309
O9 -0.00381 -0.00334 0.00274
O10 0.29648 -0.02004 -0.39228
O11 0.00678 0.00393 -0.01193
O12 0.00094 0.00295 0.00002
O13 0.00101 0.00893 -0.00700
O14 0.00000 0.00038 0.00135
O15 -0.00011 -0.00958 0.00807
O16 0.00461 -0.00378 -0.00441
O17 -0.00192 0.00142 -0.00059
O18 0.00285 0.00056 -0.00048
O19 -0.00144 0.00203 -0.00509
O20 -0.00553 -0.00248 -0.00186
O21 0.00041 -0.00105 -0.00430
O22 0.00229 -0.00334 -0.00213
O23 0.01066 0.00510 -0.00710
O24 -0.00134 0.00515 -0.00321
O25 0.00271 -0.00008 -0.00115
O26 -0.00345 0.00501 0.00440
O27 -0.00240 -0.00508 0.00581
O28 0.00842 -0.01035 -0.00638
O29 -0.00612 0.00086 0.00072
O30 0.00718 0.00138 0.00142
O31 0.00310 -0.00212 0.00080
O32 -0.00024 0.00078 0.00516
O33 -0.01458 -0.00422 0.00794
O34 0.00040 -0.00282 0.00031
O35 0.00008 0.00271 0.00455
O36 -0.00561 0.00572 0.00939
K1 0.00170 -0.00197 0.00092
K2 0.00186 0.00082 0.00244
K3 -0.00011 -0.00084 -0.00085
K4 -0.00002 0.00101 -0.00141
V1 0.00189 0.00073 -0.00521
V2 -0.26884 0.00577 0.36179
V3 0.00341 0.00934 0.02157
V4 0.00351 0.00079 -0.00738
V5 0.00103 -0.00320 0.00954
V6 -0.00015 -0.00311 0.00219
V7 -0.00192 0.00546 -0.00815
V8 0.00021 -0.00275 0.00154
V9 0.00787 0.00256 -0.00769
V10 -0.00438 0.00064 -0.00354
V11 -0.02359 0.01301 -0.00380
V12 0.00274 0.00455 0.00856
Rb1 0.00055 0.00091 -0.00400
Rb2 -0.00011 0.00038 -0.00191
Rb3 -0.00084 -0.00155 0.00321
Rb4 -0.00156 0.00091 -0.00106
Ag1 0.00369 -0.00333 -0.00217
Ag2 -0.00027 -0.00037 -0.00076
Ag3 -0.00154 0.00008 0.00268
Ag4 -0.00220 -0.00105 -0.00533

O10 moved by 0.00472 0.00000 -0.01424; energy -105180.614104
O1 0.00404 0.00535 -0.00673
O2 0.00137 -0.05125 -0.01238
O3 -0.00212 -0.00107 0.00362
O4 -0.00013 -0.00733 -0.00602
O5 -0.00616 0.00472 -0.00399
O6 0.04017 0.02631 0.02615
O7 -0.01896 0.02920 -0.03611
O8 -0.00269 0.00064 0.00118
O9 -0.00145 -0.00338 0.00248
O10 -0.31751 0.01737 0.42173
O11 -0.00158 0.00270 0.00682
O12 -0.00157 0.00196 -0.00007
O13 -0.00210 -0.00115 0.00010
O14 -0.00391 0.00383 0.00611
O15 0.00115 0.00164 -0.00110
O16 0.00263 -0.00390 -0.00202
O17 0.00094 -0.00028 0.00394
O18 0.00412 0.00225 -0.00112
O19 0.00790 -0.00028 0.00089
O20 -0.00145 -0.00034 0.00345
O21 -0.00421 -0.00337 0.00221
O22 0.00300 -0.00338 -0.00332
O23 -0.01025 -0.00021 0.00727
O24 -0.00395 0.00154 0.00871
O25 0.00453 0.00786 -0.00536
O26 -0.00379 0.00274 0.00208
O27 -0.00151 0.00091 0.00166
O28 -0.00456 0.00626 -0.00113
O29 -0.00025 -0.00265 0.00355
O30 -0.00087 -0.00322 -0.00573
O31 -0.00213 0.00099 -0.00416
O32 -0.00077 -0.00193 -0.00186
O33 0.01395 -0.00070 -0.00807
O34 0.00018 -0.00209 -0.00023
O35 0.00370 0.00167 -0.00243
O36 0.00186 -0.00128 -0.01156
K1 -0.00173 -0.00022 -0.00093
K2 -0.00194 0.00086 -0.00246
K3 0.00012 -0.00084 0.00086
K4 0.00003 0.00119 0.00144
V1 0.00310 -0.00572 0.00399
V2 0.29097 -0.00938 -0.39606
V3 -0.00581 -0.01267 -0.02151
V4 -0.00039 0.00151 0.01386
V5 0.00215 0.00103 -0.00327
V6 -0.00496 -0.00177 -0.00086
V7 -0.00123 -0.00320 0.00182
V8 0.00231 -0.00048 -0.00201
V9 -0.00544 0.00061 0.00737
V10 0.00195 0.00256 0.00398
V11 0.01896 -0.00821 0.00496
V12 0.00240 0.00027 -0.01003
Rb1 0.00157 0.00215 0.00546
Rb2 -0.00200 -0.00347 0.00052
Rb3 0.00281 -0.00172 -0.00177
Rb4 -0.00053 0.00215 -0.00032
Ag1 -0.00217 0.00371 0.00177
Ag2 -0.00134 0.00012 0.00122
Ag3 -0.00041 0.00060 -0.00200
Ag4 0.00394 0.00076 0.00544

O12 moved by 0.01284 -0.00775 0.00000; energy -105180.616123
O1 0.00323 0.00580 -0.00457
O2 0.00065 0.00578 0.00479
O3 -0.00253 -0.00274 0.00200
O4 -0.00234 -0.00095 -0.00126
O5 0.00005 -0.00053 0.00330
O6 0.00218 0.00110 -0.00181
O7 0.00540 -0.00271 0.00032
O8 0.02258 0.01846 0.01002
O9 -0.00505 -0.00277 0.00582
O10 0.00103 -0.00250 0.00166
O11 0.00074 0.00354 -0.00047
O12 -0.23597 0.04203 0.21314
O13 -0.00050 0.00378 -0.00374
O14 -0.00157 0.00070 0.00278
O15 0.00094 -0.00030 0.00188
O16 0.01465 -0.02658 -0.02198
O17 -0.02909 0.02066 -0.01199
O18 0.00274 -0.00013 -0.00347
O19 0.00158 0.00268 -0.00453
O20 -0.00399 -0.00156 0.00034
O21 -0.00314 -0.00539 0.00939
O22 0.00297 -0.00421 -0.00845
O23 0.00049 0.00245 -0.00013
O24 -0.00218 0.00331 0.00241
O25 0.00333 0.00444 -0.00379
O26 -0.00174 -0.00133 0.00432
O27 -0.00551 -0.01156 0.00764
O28 0.00196 -0.00220 -0.00396
O29 -0.00329 -0.00092 0.00192
O30 0.00077 -0.00333 -0.00346
O31 0.00415 -0.00308 0.00092
O32 0.00007 -0.00035 0.00158
O33 -0.00003 -0.00281 -0.00091
O34 0.00141 -0.00310 0.00073
O35 0.01614 0.00727 -0.00809
O36 -0.00174 0.00219 -0.00072
K1 -0.00015 -0.00248 0.00102
K2 -0.00118 0.00316 0.00101
K3 0.00505 -0.00206 0.00824
K4 0.00060 0.00136 0.00028
V1 -0.00397 -0.01189 -0.01160
V2 -0.00207 -0.00171 -0.00509
V3 -0.00120 -0.00351 0.00181
V4 -0.00027 0.00184 0.00110
V5 0.01410 -0.00281 0.00062
V6 -0.00280 -0.00230 0.00579
V7 -0.00774 0.00028 0.00344
V8 0.21158 -0.03462 -0.19346
V9 0.00102 0.00124 0.00068
V10 -0.00228 0.00793 -0.00163
V11 -0.00047 0.00720 -0.00174
V12 0.00264 0.00276 -0.00011
Rb1 0.00091 -0.00235 0.00087
Rb2 -0.00327 -0.00048 -0.00076
Rb3 0.00175 -0.00136 0.00308
Rb4 -0.00129 0.00184 -0.00070
Ag1 -0.00216 -0.00080 -0.00142
Ag2 0.00327 -0.00623 -0.00282
Ag3 -0.00093 0.00035 0.00015
Ag4 0.00049 -0.00045 -0.00037

O12 moved by -0.01284 0.00775 0.00000; energy -105180.616159
O1 0.00068 -0.00159 -0.00293
O2 0.00038 0.00215 0.00216
O3 -0.00471 -0.00505 0.00451
O4 0.00118 -0.00678 -0.00559
O5 -0.00710 0.00338 -0.00178
O6 -0.00120 0.00005 -0.00151
O7 0.00159 -0.00012 -0.00190
O8 -0.02927 -0.01691 -0.00579
O9 -0.00015 -0.00393 -0.00045
O10 0.00273 -0.00190 0.00050
O11 0.00455 0.00317 -0.00497
O12 0.23959 -0.03396 -0.22343
O13 -0.00056 0.00409 -0.00319
O14 -0.00235 0.00355 0.00474
O15 0.00011 -0.00763 0.00508
O16 -0.00762 0.01899 0.01602
O17 0.02864 -0.01987 0.01554
O18 0.00425 0.00293 0.00189
O19 0.00479 -0.00088 0.00027
O20 -0.00295 -0.00121 0.00127
O21 -0.00051 0.00092 -0.01148
O22 0.00227 -0.00251 0.00303
O23 0.00010 0.00247 0.00023
O24 -0.00310 0.00340 0.00302
O25 0.00390 0.00331 -0.00268
O26 -0.00548 0.00907 0.00215
O27 0.00156 0.00730 -0.00015
O28 0.00196 -0.00203 -0.00354
O29 -0.00304 -0.00091 0.00238
O30 0.00560 0.00151 -0.00083
O31 -0.00315 0.00191 -0.00424
O32 -0.00102 -0.00079 0.00178
O33 -0.00058 -0.00211 0.00086
O34 -0.00080 -0.00183 -0.00070
O35 -0.01224 -0.00280 0.01015
O36 -0.00204 0.00221 -0.00141
K1 0.00015 0.00028 -0.00102
K2 0.00119 -0.00148 -0.00101
K3 -0.00503 0.00031 -0.00846
K4 -0.00061 0.00086 -0.00028
V1 0.00908 0.00702 0.01044
V2 -0.00107 -0.00056 -0.00127
V3 -0.00125 0.00033 -0.00143
V4 0.00344 0.00034 0.00525
V5 -0.01105 0.00057 0.00578
V6 -0.00225 -0.00265 -0.00451
V7 0.00459 0.00204 -0.00984
V8 -0.21425 0.02968 0.20301
V9 0.00143 0.00197 -0.00114
V10 -0.00021 -0.00469 0.00207
V11 -0.00462 -0.00227 0.00314
V12 0.00239 0.00218 -0.00126
Rb1 0.00123 0.00537 0.00052
Rb2 0.00120 -0.00256 -0.00061
Rb3 0.00035 -0.00168 -0.00170
Rb4 -0.00081 0.00120 -0.00072
Ag1 0.00374 0.00105 0.00097
Ag2 -0.00409 0.00496 0.00286
Ag3 -0.00068 -0.00009 0.00029
Ag4 0.00112 0.00019 -0.00009

O12 moved by 0.01284 0.00775 0.00000; energy -105180.616153
O1 0.00373 0.00592 -0.00454
O2 0.00151 0.00789 0.00674
O3 -0.00280 -0.00285 0.00210
O4 -0.00114 -0.00339 -0.00260
O5 0.00159 -0.00029 0.00342
O6 0.00260 0.00133 -0.00165
O7 0.00312 -0.00040 -0.00028
O8 0.02365 0.01337 0.00326
O9 -0.00363 -0.00313 0.00533
O10 0.00062 -0.00244 0.00208
O11 0.00162 0.00338 -0.00170
O12 -0.23648 -0.03826 0.21728
O13 -0.00069 0.00456 -0.00406
O14 -0.00168 0.00128 0.00289
O15 0.00112 -0.00103 0.00221
O16 -0.00713 -0.04756 -0.00018
O17 -0.02234 0.01512 -0.01504
O18 0.00221 -0.00033 -0.00325
O19 0.00244 0.00192 -0.00393
O20 -0.00488 -0.00257 -0.00044
O21 -0.00341 -0.00514 0.00640
O22 0.00270 -0.00404 -0.00503
O23 0.00053 0.00241 -0.00061
O24 -0.00215 0.00325 0.00242
O25 0.00342 0.00554 -0.00520
O26 -0.00406 0.00260 0.00422
O27 -0.00340 -0.00192 0.00432
O28 0.00202 -0.00226 -0.00391
O29 -0.00407 -0.00035 0.00138
O30 0.00233 -0.00082 -0.00133
O31 0.00312 -0.00215 -0.00003
O32 0.00036 0.00059 0.00103
O33 0.00036 -0.00275 -0.00147
O34 0.00067 -0.00304 0.00150
O35 0.01398 0.00359 -0.00690
O36 -0.00156 0.00217 -0.00108
K1 -0.00064 -0.00247 0.00120
K2 -0.00121 0.00290 0.00105
K3 0.00448 -0.00101 0.00762
K4 0.00043 0.00067 -0.00021
V1 -0.00666 -0.01098 -0.01184
V2 -0.00170 -0.00445 -0.00594
V3 -0.00181 -0.00306 0.00166
V4 -0.00081 0.00140 0.00160
V5 0.01489 -0.00245 0.00172
V6 -0.00204 -0.00196 0.00421
V7 -0.00689 0.00044 0.00294
V8 0.22948 0.04845 -0.20649
V9 0.00117 -0.00022 0.00216
V10 -0.00166 0.00378 -0.00272
V11 -0.00095 0.00131 -0.00062
V12 0.00341 0.00289 0.00041
Rb1 0.00592 0.00919 -0.00177
Rb2 -0.00278 -0.00067 -0.00091
Rb3 0.00165 -0.00116 0.00286
Rb4 -0.00107 0.00170 -0.00036
Ag1 -0.00264 -0.00009 -0.00163
Ag2 -0.00437 0.00590 0.00168
Ag3 -0.00088 0.00005 0.00048
Ag4 0.00041 -0.00035 -0.00046

O12 moved by -0.01284 -0.00775 0.00000; energy -105180.616111
O1 0.00021 -0.00168 -0.00297
O2 -0.00043 0.00012 0.00027
O3 -0.00444 -0.00492 0.00439
O4 0.00008 -0.00456 -0.00436
O5 -0.00855 0.00312 -0.00186
O6 -0.00159 -0.00016 -0.00166
O7 0.00384 -0.00239 -0.00129
O8 -0.03038 -0.01158 0.00131
O9 -0.00156 -0.00355 0.00008
O10 0.00312 -0.00195 0.00010
O11 0.00366 0.00334 -0.00373
O12 0.24052 0.04013 -0.22740
O13 -0.00036 0.00340 -0.00291
O14 -0.00224 0.00297 0.00461
O15 -0.00006 -0.00690 0.00474
O16 0.01454 0.04044 -0.00666
O17 0.02139 -0.01398 0.01824
O18 0.00475 0.00313 0.00166
O19 0.00393 -0.00012 -0.00035
O20 -0.00212 -0.00026 0.00199
O21 -0.00034 0.00071 -0.00853
O22 0.00256 -0.00266 -0.00037
O23 0.00007 0.00252 0.00069
O24 -0.00312 0.00346 0.00300
O25 0.00380 0.00222 -0.00131
O26 -0.00315 0.00511 0.00227
O27 -0.00051 -0.00226 0.00316
O28 0.00191 -0.00199 -0.00359
O29 -0.00230 -0.00146 0.00289
O30 0.00402 -0.00097 -0.00294
O31 -0.00210 0.00098 -0.00329
O32 -0.00134 -0.00172 0.00228
O33 -0.00096 -0.00218 0.00140
O34 -0.00008 -0.00189 -0.00145
O35 -0.01006 0.00080 0.00894
O36 -0.00219 0.00223 -0.00108
K1 0.00063 0.00025 -0.00120
K2 0.00121 -0.00120 -0.00105
K3 -0.00443 -0.00062 -0.00777
K4 -0.00043 0.00153 0.00020
V1 0.01163 0.00604 0.01060
V2 -0.00146 0.00210 -0.00048
V3 -0.00067 -0.00014 -0.00127
V4 0.00395 0.00087 0.00480
V5 -0.01165 0.00012 0.00468
V6 -0.00302 -0.00299 -0.00287
V7 0.00370 0.00186 -0.00929
V8 -0.23205 -0.05012 0.21661
V9 0.00131 0.00342 -0.00255
V10 -0.00081 -0.00054 0.00315
V11 -0.00412 0.00358 0.00197
V12 0.00168 0.00207 -0.00174
Rb1 -0.00353 -0.00547 0.00296
Rb2 0.00069 -0.00237 -0.00049
Rb3 0.00045 -0.00186 -0.00145
Rb4 -0.00103 0.00134 -0.00104
Ag1 0.00418 0.00036 0.00115
Ag2 0.00277 -0.00602 -0.00121
Ag3 -0.00072 0.00020 -0.00002
Ag4 0.00119 0.00009 0.00001

O12 moved by -0.00472 0.00000 0.01424; energy -105180.613892
O1 0.00029 -0.00152 -0.00328
O2 0.00150 0.00450 0.00229
O3 -0.00518 -0.00670 0.00590
O4 0.00049 -0.00509 -0.00515
O5 -0.00922 0.00383 -0.00289
O6 -0.00026 0.00095 -0.00035
O7 0.00169 -0.00028 -0.00323
O8 -0.04153 -0.02721 -0.02921
O9 0.00432 -0.00203 -0.00409
O10 0.00304 -0.00177 0.00107
O11 0.00477 0.00319 -0.00569
O12 0.34528 0.00627 -0.44252
O13 -0.00051 0.00060 -0.00166
O14 -0.00286 0.00477 0.00608
O15 -0.00017 -0.00802 0.00562
O16 -0.00252 0.05144 0.01089
O17 0.02463 -0.02769 0.03768
O18 0.00383 0.00278 0.00255
O19 0.00470 -0.00132 0.00205
O20 0.00041 0.00146 0.00456
O21 0.00235 -0.00111 -0.01046
O22 -0.00054 -0.00097 0.00666
O23 -0.00025 0.00290 0.00529
O24 -0.00319 0.00351 0.00365
O25 0.00263 -0.00113 0.00027
O26 -0.00105 0.00010 0.00089
O27 0.00019 0.00363 -0.00020
O28 0.00202 -0.00119 -0.00275
O29 -0.00089 -0.00240 0.00423
O30 0.00326 -0.00067 -0.00343
O31 -0.00228 0.00099 -0.00320
O32 -0.00140 -0.00143 0.00200
O33 -0.00175 -0.00184 0.00281
O34 0.00124 -0.00154 -0.00384
O35 -0.01325 -0.00078 0.00881
O36 -0.00196 0.00229 -0.00085
K1 0.00103 0.00109 -0.00147
K2 0.00193 -0.00275 -0.00168
K3 0.00331 -0.00246 0.01048
K4 -0.00077 0.00041 -0.00041
V1 0.00916 0.00774 0.01873
V2 -0.00218 -0.00252 -0.00141
V3 0.00031 0.00116 -0.00598
V4 0.00409 -0.00013 0.00550
V5 -0.02207 0.00662 -0.00009
V6 0.00012 -0.00313 -0.00960
V7 0.00520 0.00275 -0.01126
V8 -0.32152 -0.01063 0.40242
V9 0.00155 0.00570 -0.00454
V10 -0.00173 0.00219 0.00674
V11 -0.00384 0.00014 0.00581
V12 -0.00041 0.00120 -0.00434
Rb1 0.00000 0.00183 0.00360
Rb2 0.00140 -0.00250 0.00033
Rb3 0.00047 -0.00239 -0.00424
Rb4 -0.00146 0.00188 -0.00216
Ag1 0.00266 0.00056 0.00205
Ag2 0.00435 -0.00528 0.00234
Ag3 -0.00027 0.00025 -0.00053
Ag4 0.00082 -0.00024 -0.00084

O12 moved by 0.00472 0.00000 -0.01424; energy -105180.614054
O1 0.00361 0.00568 -0.00418
O2 -0.00046 0.00337 0.00462
O3 -0.00207 -0.00108 0.00061
O4 -0.00157 -0.00279 -0.00176
O5 0.00215 -0.00096 0.00441
O6 0.00120 0.00017 -0.00300
O7 0.00526 -0.00252 0.00163
O8 0.03459 0.02845 0.03263
O9 -0.00952 -0.00468 0.00943
O10 0.00075 -0.00262 0.00106
O11 0.00055 0.00352 0.00021
O12 -0.31884 -0.00163 0.41694
O13 -0.00054 0.00729 -0.00530
O14 -0.00106 -0.00054 0.00142
O15 0.00123 0.00005 0.00137
O16 0.00984 -0.05756 -0.01720
O17 -0.02502 0.02818 -0.03363
O18 0.00319 0.00006 -0.00409
O19 0.00167 0.00310 -0.00629
O20 -0.00737 -0.00426 -0.00297
O21 -0.00608 -0.00320 0.00804
O22 0.00581 -0.00576 -0.01207
O23 0.00082 0.00202 -0.00522
O24 -0.00209 0.00321 0.00176
O25 0.00461 0.00889 -0.00674
O26 -0.00613 0.00757 0.00560
O27 -0.00408 -0.00766 0.00764
O28 0.00190 -0.00304 -0.00475
O29 -0.00547 0.00059 0.00006
O30 0.00312 -0.00111 -0.00085
O31 0.00327 -0.00215 -0.00013
O32 0.00043 0.00029 0.00137
O33 0.00116 -0.00307 -0.00286
O34 -0.00065 -0.00337 0.00387
O35 0.01705 0.00518 -0.00660
O36 -0.00182 0.00212 -0.00128
K1 -0.00102 -0.00327 0.00146
K2 -0.00190 0.00437 0.00166
K3 -0.00381 0.00085 -0.01150
K4 0.00076 0.00181 0.00039
V1 -0.00404 -0.01258 -0.01989
V2 -0.00097 0.00028 -0.00491
V3 -0.00276 -0.00430 0.00638
V4 -0.00092 0.00234 0.00088
V5 0.02481 -0.00885 0.00669
V6 -0.00522 -0.00181 0.01088
V7 -0.00832 -0.00045 0.00477
V8 0.29713 0.00706 -0.37609
V9 0.00092 -0.00252 0.00408
V10 -0.00077 0.00104 -0.00626
V11 -0.00129 0.00468 -0.00436
V12 0.00547 0.00375 0.00299
Rb1 0.00221 0.00144 -0.00225
Rb2 -0.00345 -0.00056 -0.00171
Rb3 0.00160 -0.00066 0.00557
Rb4 -0.00063 0.00116 0.00075
Ag1 -0.00099 -0.00029 -0.00249
Ag2 -0.00569 0.00479 -0.00213
Ag3 -0.00134 0.00001 0.00097
Ag4 0.00080 -0.00001 0.00039

K1 moved by 0.01284 -0.00775 0.00000; energy -105180.617510
O1 0.00376 0.00124 -0.00478
O2 -0.00175 0.00434 0.00315
O3 -0.00337 -0.00165 0.00288
O4 -0.00081 -0.00345 -0.00323
O5 -0.00463 0.00241 -0.00037
O6 -0.00098 -0.00092 -0.00148
O7 -0.00221 0.00349 -0.00467
O8 0.00117 0.00097 0.00269
O9 -0.00185 -0.00345 0.00197
O10 -0.00018 -0.00169 0.00242
O11 0.00987 -0.01105 -0.00252
O12 0.00015 0.00205 -0.00016
O13 -0.00327 0.00212 -0.00356
O14 0.00051 -0.00195 0.00243
O15 0.00038 -0.00446 0.00369
O16 0.00394 -0.00389 -0.00358
O17 0.00282 -0.00122 0.00309
O18 0.00348 0.00113 -0.00087
O19 0.00884 -0.00230 0.00206
O20 -0.00538 -0.00329 -0.00073
O21 -0.00297 -0.00252 -0.00037
O22 0.00319 -0.00351 -0.00266
O23 -0.00092 0.00285 0.00174
O24 -0.00053 0.00444 0.00219
O25 0.00377 0.00452 -0.00324
O26 -0.00369 0.00471 0.00354
O27 -0.00403 -0.00308 0.00610
O28 0.00122 -0.00437 -0.00303
O29 -0.00228 -0.00156 0.00299
O30 0.00585 0.00186 0.00073
O31 0.00125 -0.00121 -0.00095
O32 -0.00081 -0.00052 0.00172
O33 0.00017 -0.00198 -0.00096
O34 0.00087 -0.00227 -0.00008
O35 0.00186 0.00213 0.00100
O36 -0.00218 0.00242 -0.00116
K1 -0.03076 0.02917 0.00442
K2 -0.00079 -0.00155 0.00038
K3 -0.00014 -0.00104 -0.00036
K4 -0.00030 0.00137 -0.00067
V1 0.00150 -0.00391 0.00523
V2 0.01016 -0.00442 -0.00040
V3 0.00067 -0.01224 -0.00866
V4 0.00236 0.00015 0.00372
V5 0.00639 0.00396 0.00341
V6 -0.00726 0.00403 -0.00025
V7 -0.00198 0.00196 -0.00340
V8 -0.00448 0.00037 -0.00216
V9 0.00003 0.00115 0.00029
V10 -0.00347 0.00042 -0.00115
V11 0.00773 -0.00473 -0.00903
V12 0.00377 0.00698 -0.00156
Rb1 0.00145 0.00131 0.00089
Rb2 -0.00040 -0.00272 -0.00002
Rb3 0.00094 -0.00149 0.00072
Rb4 -0.00067 0.00132 -0.00064
Ag1 0.00106 0.00201 0.00073
Ag2 -0.00033 0.00039 -0.00023
Ag3 0.00190 -0.00259 0.00334
Ag4 0.00140 -0.00025 -0.00055

K1 moved by -0.01284 0.00775 0.00000; energy -105180.617495
O1 0.00014 0.00302 -0.00276
O2 0.00285 0.00362 0.00382
O3 -0.00387 -0.00612 0.00360
O4 -0.00024 -0.00449 -0.00374
O5 -0.00238 0.00043 0.00194
O6 0.00148 0.00243 -0.00181
O7 0.00920 -0.00630 0.00310
O8 -0.00754 0.00090 0.00153
O9 -0.00342 -0.00326 0.00343
O10 0.00394 -0.00271 -0.00027
O11 -0.00383 0.01666 -0.00327
O12 -0.00072 0.00287 0.00008
O13 0.00217 0.00577 -0.00340
O14 -0.00439 0.00618 0.00516
O15 0.00068 -0.00349 0.00327
O16 0.00329 -0.00386 -0.00290
O17 -0.00370 0.00242 0.00025
O18 0.00351 0.00169 -0.00069
O19 -0.00255 0.00419 -0.00632
O20 -0.00163 0.00045 0.00228
O21 -0.00078 -0.00189 -0.00178
O22 0.00207 -0.00320 -0.00274
O23 0.00151 0.00207 -0.00168
O24 -0.00472 0.00231 0.00325
O25 0.00346 0.00324 -0.00325
O26 -0.00354 0.00306 0.00295
O27 0.00008 -0.00114 0.00144
O28 0.00269 0.00018 -0.00447
O29 -0.00407 -0.00027 0.00130
O30 0.00055 -0.00364 -0.00498
O31 -0.00025 0.00006 -0.00238
O32 -0.00018 -0.00062 0.00162
O33 -0.00075 -0.00294 0.00087
O34 -0.00027 -0.00266 0.00015
O35 0.00190 0.00227 0.00115
O36 -0.00156 0.00198 -0.00101
K1 0.03038 -0.03090 -0.00422
K2 0.00078 0.00323 -0.00037
K3 0.00014 -0.00065 0.00036
K4 0.00030 0.00085 0.00067
V1 0.00363 -0.00111 -0.00654
V2 -0.01343 0.00219 -0.00597
V3 -0.00315 0.00923 0.00925
V4 0.00079 0.00214 0.00268
V5 -0.00323 -0.00613 0.00296
V6 0.00218 -0.00904 0.00151
V7 -0.00117 0.00033 -0.00299
V8 0.00691 -0.00364 0.00179
V9 0.00243 0.00205 -0.00070
V10 0.00096 0.00277 0.00155
V11 -0.01274 0.00953 0.01026
V12 0.00139 -0.00203 0.00015
Rb1 0.00066 0.00172 0.00050
Rb2 -0.00170 -0.00031 -0.00138
Rb3 0.00116 -0.00155 0.00067
Rb4 -0.00143 0.00172 -0.00075
Ag1 0.00057 -0.00175 -0.00118
Ag2 -0.00128 -0.00063 0.00068
Ag3 -0.00347 0.00279 -0.00282
Ag4 0.00021 -0.00001 0.00011

K1 moved by -0.00472 0.00000 0.01424; energy -105180.617542
O1 0.00004 0.00428 -0.00541
O2 0.00098 0.00458 0.00489
O3 -0.00388 -0.00573 0.00442
O4 -0.00079 -0.00357 -0.00410
O5 -0.00709 0.00432 -0.00201
O6 0.00333 0.00208 0.00247
O7 0.00667 -0.00420 0.00175
O8 -0.00205 0.00338 0.00404
O9 -0.00104 -0.00340 -0.00101
O10 0.00235 -0.00256 0.00160
O11 -0.00052 0.00903 -0.00082
O12 0.00108 0.00277 -0.00139
O13 -0.00007 0.00337 -0.00208
O14 -0.00384 -0.00004 0.00230
O15 0.00027 -0.00437 0.00287
O16 0.00335 -0.00203 -0.00207
O17 0.00237 -0.00089 0.00577
O18 -0.00012 -0.00152 -0.00359
O19 0.00433 -0.00146 -0.00001
O20 -0.00031 0.00139 0.00333
O21 -0.00140 -0.00184 -0.00057
O22 0.00423 -0.00331 -0.00643
O23 0.00166 0.00215 -0.00131
O24 -0.00593 -0.00249 0.00463
O25 0.00364 0.00404 -0.00389
O26 -0.00359 0.00372 0.00259
O27 0.00069 -0.00379 0.00258
O28 0.00466 -0.00038 -0.00492
O29 -0.00437 0.00071 0.00047
O30 0.00199 -0.00251 -0.00381
O31 -0.00078 0.00007 -0.00331
O32 -0.00177 -0.00121 0.00002
O33 -0.00044 -0.00206 -0.00023
O34 0.00015 -0.00286 -0.00016
O35 0.00212 0.00191 -0.00026
O36 -0.00164 0.00249 -0.00242
K1 0.01601 -0.00127 -0.03302
K2 0.00060 0.00085 -0.00145
K3 -0.00055 -0.00084 0.00138
K4 -0.00064 0.00111 0.00169
V1 0.00691 -0.01047 0.01376
V2 -0.00655 -0.00068 -0.00776
V3 -0.00831 0.00755 0.00023
V4 0.00333 -0.00048 0.00694
V5 -0.00344 -0.00161 -0.00136
V6 0.00196 0.00564 0.01532
V7 0.00018 0.00277 0.00056
V8 -0.00578 -0.01064 -0.00014
V9 0.00255 0.00099 0.00197
V10 0.00007 0.00219 0.00238
V11 -0.00912 0.00937 0.00371
V12 -0.00407 -0.00454 0.00229
Rb1 0.00111 0.00157 0.00108
Rb2 -0.00077 -0.00184 -0.00133
Rb3 0.00134 -0.00120 0.00006
Rb4 -0.00100 0.00147 -0.00032
Ag1 0.00228 0.00110 -0.00126
Ag2 -0.00135 -0.00028 0.00128
Ag3 0.00066 -0.00084 -0.00083
Ag4 0.00026 0.00003 0.00083

K2 moved by 0.01284 -0.00775 0.00000; energy -105180.617469
O1 0.00225 0.00361 -0.00462
O2 -0.00069 0.00550 0.00360
O3 -0.00180 -0.00369 0.00265
O4 -0.00060 -0.00416 -0.00356
O5 -0.00343 0.00124 0.00093
O6 -0.00044 0.00019 -0.00233
O7 0.00302 -0.00230 -0.00048
O8 0.00032 0.00338 0.00428
O9 -0.00262 -0.00327 0.00304
O10 -0.00205 -0.00278 0.00151
O11 0.00484 0.00422 -0.00346
O12 -0.00282 0.00258 0.00280
O13 -0.00107 0.00278 -0.00329
O14 -0.00173 0.00272 0.00416
O15 0.00019 -0.00362 0.00303
O16 0.01059 -0.00769 -0.00624
O17 -0.00469 0.00412 -0.00171
O18 0.00322 0.00158 -0.00121
O19 0.00352 0.00156 -0.00251
O20 -0.00751 -0.00293 -0.00071
O21 -0.00569 -0.00236 -0.00065
O22 0.00271 -0.00322 -0.00251
O23 0.00040 0.00262 -0.00012
O24 0.00384 -0.00952 0.00330
O25 0.00385 0.00385 -0.00323
O26 -0.00295 0.00209 0.00330
O27 -0.00220 -0.00243 0.00397
O28 0.00076 0.00151 -0.00225
O29 0.00038 -0.00316 0.00689
O30 0.00489 -0.00097 0.00015
O31 -0.00017 -0.00019 -0.00195
O32 -0.00034 -0.00069 0.00178
O33 0.00400 -0.00245 0.00374
O34 0.00547 -0.00346 0.00579
O35 0.00161 0.00221 0.00089
O36 -0.00188 0.00204 -0.00118
K1 -0.00078 -0.00350 0.00028
K2 -0.03454 0.03113 -0.00356
K3 -0.00017 -0.00080 -0.00041
K4 -0.00014 0.00091 -0.00054
V1 0.00124 -0.00461 -0.00191
V2 0.00285 -0.00183 -0.00475
V3 -0.00185 -0.00162 0.00082
V4 0.00147 0.00136 0.00308
V5 0.00864 -0.00063 0.00340
V6 -0.00245 -0.00349 0.00073
V7 -0.00086 0.00066 -0.00261
V8 0.00386 -0.01407 -0.00431
V9 -0.00480 0.00352 -0.00010
V10 -0.00611 0.00308 0.00142
V11 -0.00133 0.00612 -0.00201
V12 0.01288 -0.00217 -0.01245
Rb1 0.00165 0.00157 0.00019
Rb2 -0.00145 0.00072 0.00019
Rb3 0.00476 -0.00594 0.00505
Rb4 -0.00074 0.00196 -0.00101
Ag1 0.00397 -0.00273 0.00308
Ag2 -0.00025 -0.00025 0.00043
Ag3 -0.00035 0.00208 0.00127
Ag4 0.00129 -0.00040 -0.00007

K2 moved by -0.01284 0.00775 0.00000; energy -105180.617479
O1 0.00166 0.00061 -0.00287
O2 0.00174 0.00243 0.00336
O3 -0.00538 -0.00406 0.00381
O4 -0.00046 -0.00379 -0.00341
O5 -0.00355 0.00156 0.00065
O6 0.00140 0.00093 -0.00103
O7 0.00398 -0.00056 -0.00106
O8 -0.00667 -0.00157 0.00000
O9 -0.00266 -0.00344 0.00238
O10 0.00577 -0.00164 0.00065
O11 0.00039 0.00244 -0.00197
O12 0.00222 0.00235 -0.00286
O13 0.00001 0.00519 -0.00368
O14 -0.00219 0.00152 0.00334
O15 0.00087 -0.00433 0.00392
O16 -0.00290 -0.00083 -0.00070
O17 0.00371 -0.00297 0.00505
O18 0.00378 0.00124 -0.00036
O19 0.00287 0.00024 -0.00175
O20 0.00054 0.00011 0.00228
O21 0.00198 -0.00203 -0.00151
O22 0.00256 -0.00348 -0.00290
O23 0.00016 0.00231 0.00022
O24 -0.00985 0.01726 0.00248
O25 0.00338 0.00389 -0.00324
O26 -0.00428 0.00565 0.00318
O27 -0.00171 -0.00178 0.00352
O28 0.00315 -0.00576 -0.00524
O29 -0.00679 0.00139 -0.00267
O30 0.00149 -0.00084 -0.00443
O31 0.00114 -0.00095 -0.00140
O32 -0.00064 -0.00044 0.00157
O33 -0.00465 -0.00243 -0.00374
O34 -0.00485 -0.00150 -0.00585
O35 0.00214 0.00219 0.00128
O36 -0.00187 0.00237 -0.00097
K1 0.00079 0.00128 -0.00028
K2 0.03494 -0.02980 0.00370
K3 0.00017 -0.00089 0.00041
K4 0.00014 0.00130 0.00054
V1 0.00383 -0.00034 0.00056
V2 -0.00594 -0.00042 -0.00165
V3 -0.00062 -0.00148 -0.00043
V4 0.00165 0.00092 0.00330
V5 -0.00554 -0.00169 0.00300
V6 -0.00264 -0.00148 0.00061
V7 -0.00227 0.00162 -0.00377
V8 -0.00136 0.01079 0.00384
V9 0.00735 -0.00035 -0.00041
V10 0.00362 0.00011 -0.00093
V11 -0.00383 -0.00115 0.00340
V12 -0.00790 0.00725 0.01124
Rb1 0.00045 0.00147 0.00119
Rb2 -0.00062 -0.00374 -0.00157
Rb3 -0.00261 0.00283 -0.00356
Rb4 -0.00136 0.00107 -0.00038
Ag1 -0.00242 0.00305 -0.00362
Ag2 -0.00136 -0.00001 0.00001
Ag3 -0.00129 -0.00182 -0.00082
Ag4 0.00032 0.00015 -0.00038

K2 moved by -0.00472 0.00000 0.01424; energy -105180.617347
O1 0.00166 0.00320 -0.00411
O2 0.00123 0.00398 0.00418
O3 -0.00778 -0.00592 0.00697
O4 -0.00079 -0.00536 -0.00459
O5 -0.00489 0.00248 -0.00070
O6 0.00296 0.00248 0.00131
O7 0.00687 -0.00354 0.00153
O8 -0.00527 -0.00075 0.00116
O9 -0.00222 -0.00341 0.00147
O10 0.00164 -0.00225 0.00282
O11 -0.00079 -0.00161 -0.00078
O12 0.00130 0.00251 -0.00182
O13 0.00017 0.00396 -0.00278
O14 -0.00226 0.00102 0.00339
O15 0.00026 -0.00258 0.00238
O16 -0.00035 -0.00218 0.00038
O17 0.00197 -0.00133 0.00464
O18 0.00210 0.00033 -0.00227
O19 0.00111 0.00256 -0.00310
O20 -0.00011 0.00072 0.00311
O21 -0.00213 -0.00215 0.00066
O22 0.00305 -0.00330 -0.00394
O23 0.00188 0.00242 -0.00173
O24 -0.00620 0.00847 0.00468
O25 0.00408 0.00686 -0.00592
O26 -0.00315 0.00090 0.00059
O27 -0.00112 -0.00012 0.00276
O28 0.00280 -0.00411 -0.00473
O29 -0.00032 -0.00385 -0.00035
O30 0.00598 0.00199 -0.00457
O31 -0.00280 0.00229 -0.00581
O32 -0.00381 -0.00344 -0.00248
O33 0.00706 -0.00200 0.01261
O34 0.00725 -0.00284 0.01175
O35 0.00188 0.00221 0.00026
O36 -0.00188 0.00219 -0.00190
K1 0.00070 -0.00112 -0.00141
K2 0.00872 0.00088 -0.06290
K3 -0.00039 -0.00085 0.00140
K4 -0.00035 0.00111 0.00145
V1 0.00372 -0.00265 0.00158
V2 -0.00502 -0.00048 -0.00716
V3 -0.00336 -0.00970 0.00142
V4 0.00437 0.00258 0.00634
V5 -0.00187 -0.00181 -0.00080
V6 -0.00136 -0.00230 0.00291
V7 0.00121 -0.00029 -0.00005
V8 -0.00087 0.00650 0.00103
V9 -0.00033 0.00238 0.01775
V10 -0.00290 0.00084 0.01787
V11 -0.01147 -0.00370 0.00368
V12 -0.00647 0.00878 0.00226
Rb1 0.00031 0.00154 0.00180
Rb2 0.00121 0.00037 -0.00143
Rb3 0.00331 -0.00340 -0.00007
Rb4 -0.00180 0.00149 0.00040
Ag1 0.00265 -0.00129 -0.00129
Ag2 -0.00102 -0.00004 0.00075
Ag3 0.00104 0.00153 -0.00087
Ag4 0.00059 -0.00021 0.00030

V1 moved by 0.01284 -0.00775 0.00000; energy -105180.612974
O1 0.03168 -0.17520 0.04149
O2 0.00198 -0.00003 0.00251
O3 -0.00343 -0.00487 0.00391
O4 -0.00553 0.01655 0.00115
O5 0.19039 -0.08669 0.01937
O6 0.00130 0.00014 0.00035
O7 -0.00368 0.00063 0.00195
O8 0.03793 -0.00979 0.01847
O9 0.20125 -0.07566 -0.21741
O10 0.00249 -0.00278 -0.00099
O11 0.00052 0.00459 -0.00392
O12 -0.00261 -0.00020 -0.00054
O13 -0.00082 0.00582 -0.00485
O14 -0.00383 0.00586 0.00294
O15 0.00523 -0.00478 0.00432
O16 0.00278 -0.00857 -0.00537
O17 -0.00501 0.00245 -0.00235
O18 0.00423 0.00341 -0.00017
O19 0.00344 0.00061 -0.00287
O20 -0.00387 -0.00131 0.00025
O21 -0.00375 -0.00187 0.00007
O22 -0.00243 -0.00271 -0.00052
O23 0.00062 0.00167 0.00218
O24 -0.00166 0.00417 0.00029
O25 0.00164 -0.00079 -0.00253
O26 -0.00198 0.00670 0.00479
O27 -0.00853 0.00469 0.00080
O28 0.00133 -0.00022 -0.00154
O29 -0.00935 0.00348 -0.00158
O30 0.00179 0.00162 -0.00137
O31 0.00159 0.00263 -0.00090
O32 -0.02221 -0.01021 -0.01195
O33 0.00042 -0.00313 -0.00313
O34 0.00106 0.00003 0.00035
O35 0.00358 0.00370 0.00290
O36 0.01046 0.00208 -0.02190
K1 -0.00053 -0.00154 0.00820
K2 -0.00026 0.00041 0.00107
K3 0.00329 0.00620 -0.00359
K4 0.00926 -0.00773 -0.00674
V1 -0.51822 0.38983 0.09981
V2 -0.00021 0.00274 -0.00588
V3 -0.00162 -0.00055 -0.00138
V4 0.04641 -0.05587 0.07273
V5 0.00610 -0.00354 0.00499
V6 0.00046 -0.00643 -0.00023
V7 -0.00554 -0.00233 -0.00734
V8 0.01668 0.01067 0.01077
V9 0.01079 0.00888 0.01223
V10 -0.00166 -0.00529 -0.00133
V11 0.00608 -0.00785 0.00382
V12 0.00397 -0.00121 0.00249
Rb1 0.00707 0.00841 -0.00162
Rb2 -0.00045 -0.01175 -0.01018
Rb3 0.00069 -0.00069 0.00158
Rb4 -0.00250 -0.00006 0.00023
Ag1 -0.00387 -0.00407 0.00264
Ag2 0.00358 -0.00291 -0.00155
Ag3 -0.00055 -0.00031 0.00322
Ag4 -0.00601 0.00297 -0.00814

V1 moved by -0.01284 0.00775 0.00000; energy -105180.612753
O1 -0.03179 0.17686 -0.04841
O2 -0.00100 0.00812 0.00453
O3 -0.00381 -0.00287 0.00257
O4 0.00450 -0.02454 -0.00799
O5 -0.21606 0.09943 -0.02344
O6 -0.00037 0.00102 -0.00370
O7 0.01071 -0.00336 -0.00371
O8 -0.04485 0.01204 -0.01474
O9 -0.20315 0.06975 0.21021
O10 0.00125 -0.00161 0.00320
O11 0.00482 0.00211 -0.00158
O12 0.00221 0.00508 0.00021
O13 -0.00024 0.00205 -0.00209
O14 -0.00007 -0.00167 0.00457
O15 -0.00425 -0.00317 0.00262
O16 0.00451 0.00099 -0.00104
O17 0.00419 -0.00147 0.00585
O18 0.00271 -0.00066 -0.00144
O19 0.00295 0.00117 -0.00136
O20 -0.00310 -0.00150 0.00134
O21 0.00006 -0.00252 -0.00228
O22 0.00768 -0.00403 -0.00486
O23 -0.00002 0.00328 -0.00214
O24 -0.00364 0.00252 0.00521
O25 0.00560 0.00858 -0.00395
O26 -0.00527 0.00105 0.00167
O27 0.00450 -0.00875 0.00658
O28 0.00260 -0.00402 -0.00597
O29 0.00306 -0.00533 0.00593
O30 0.00470 -0.00334 -0.00285
O31 -0.00052 -0.00380 -0.00243
O32 0.02137 0.00910 0.01545
O33 -0.00100 -0.00178 0.00309
O34 -0.00042 -0.00503 -0.00032
O35 0.00014 0.00065 -0.00088
O36 -0.01421 0.00221 0.01985
K1 0.00047 -0.00062 -0.00823
K2 0.00026 0.00126 -0.00108
K3 -0.00331 -0.00786 0.00360
K4 -0.00920 0.00987 0.00660
V1 0.54473 -0.40455 -0.08163
V2 -0.00287 -0.00522 -0.00040
V3 -0.00085 -0.00264 0.00179
V4 -0.04414 0.05922 -0.06781
V5 -0.00310 0.00137 0.00137
V6 -0.00552 0.00156 0.00151
V7 0.00234 0.00472 0.00110
V8 -0.01518 -0.01393 -0.01129
V9 -0.00844 -0.00577 -0.01280
V10 -0.00094 0.00846 0.00178
V11 -0.01127 0.01261 -0.00236
V12 0.00109 0.00619 -0.00392
Rb1 -0.00510 -0.00554 0.00305
Rb2 -0.00162 0.00893 0.00899
Rb3 0.00141 -0.00238 -0.00021
Rb4 0.00042 0.00313 -0.00164
Ag1 0.00562 0.00452 -0.00321
Ag2 -0.00517 0.00272 0.00200
Ag3 -0.00106 0.00058 -0.00278
Ag4 0.00769 -0.00317 0.00785

V1 moved by 0.01284 0.00775 0.00000; energy -105180.612726
O1 0.09859 0.29184 -0.11650
O2 -0.00394 0.00577 0.00776
O3 -0.00268 -0.00326 0.00180
O4 -0.00246 0.00763 -0.00080
O5 0.11875 -0.00832 0.00456
O6 0.00526 0.00442 0.00180
O7 -0.00074 0.00096 0.00005
O8 0.08087 0.10137 0.10096
O9 0.16654 0.01359 -0.17365
O10 0.00051 -0.00220 0.00182
O11 0.00474 0.00269 -0.00300
O12 -0.01349 0.00072 0.00689
O13 -0.00048 0.00685 -0.00503
O14 -0.00265 0.00422 0.00348
O15 0.00194 -0.00837 -0.00193
O16 0.00345 -0.01869 -0.01014
O17 -0.01741 0.01180 -0.01380
O18 -0.00021 -0.00185 -0.00473
O19 0.00279 0.00184 -0.00378
O20 -0.00662 -0.00419 -0.00228
O21 -0.00406 -0.00178 0.00071
O22 -0.00231 -0.00262 0.00052
O23 0.00021 0.00201 0.00276
O24 -0.00379 0.00245 0.00605
O25 0.00172 0.00085 -0.00305
O26 -0.00140 -0.00653 0.00278
O27 -0.00310 0.00533 0.00124
O28 0.00169 0.00020 -0.00188
O29 -0.00543 0.00054 0.00085
O30 0.00391 -0.00133 -0.00122
O31 0.00392 -0.00500 -0.00172
O32 -0.01099 -0.00496 -0.00436
O33 0.00000 -0.00302 -0.00192
O34 0.00320 -0.00578 -0.00137
O35 -0.00210 -0.00155 -0.00121
O36 0.00729 0.00245 -0.01158
K1 -0.00529 -0.00670 -0.00213
K2 -0.00094 0.00355 0.00066
K3 0.00839 0.00730 -0.00881
K4 0.00220 -0.00506 -0.00143
V1 -0.54205 -0.41643 0.16501
V2 0.00099 -0.00646 -0.01041
V3 -0.00270 -0.00438 -0.00088
V4 0.01835 -0.02855 0.03754
V5 0.01515 -0.00610 0.00790
V6 0.00358 -0.00373 0.00042
V7 0.00083 0.01385 0.00641
V8 0.06501 0.03032 0.03214
V9 0.00581 0.00529 0.00613
V10 -0.00769 0.01355 0.00206
V11 -0.00367 -0.00350 0.00309
V12 0.00654 0.00194 -0.00150
Rb1 0.01304 0.00617 -0.00015
Rb2 -0.00690 -0.00144 -0.00315
Rb3 0.00161 -0.00044 0.00352
Rb4 -0.00207 0.00176 -0.00012
Ag1 0.01016 0.01371 -0.00834
Ag2 0.00419 -0.00179 -0.00172
Ag3 -0.00096 -0.00035 0.00133
Ag4 -0.00512 -0.00057 -0.00767

V1 moved by -0.01284 -0.00775 0.00000; energy -105180.612698
O1 -0.09439 -0.30145 0.11688
O2 0.00504 0.00211 -0.00088
O3 -0.00456 -0.00449 0.00469
O4 0.00135 -0.01532 -0.00609
O5 -0.13036 0.01476 -0.00430
O6 -0.00431 -0.00331 -0.00518
O7 0.00774 -0.00380 -0.00160
O8 -0.08262 -0.09331 -0.08791
O9 -0.16933 -0.02203 0.17257
O10 0.00328 -0.00222 0.00031
O11 0.00054 0.00402 -0.00242
O12 0.01303 0.00411 -0.00729
O13 -0.00057 0.00110 -0.00195
O14 -0.00129 0.00005 0.00402
O15 -0.00091 0.00049 0.00901
O16 0.00376 0.01105 0.00368
O17 0.01645 -0.01071 0.01717
O18 0.00726 0.00473 0.00321
O19 0.00358 -0.00003 -0.00049
O20 -0.00037 0.00138 0.00385
O21 0.00033 -0.00260 -0.00290
O22 0.00759 -0.00407 -0.00594
O23 0.00041 0.00293 -0.00271
O24 -0.00147 0.00427 -0.00068
O25 0.00550 0.00684 -0.00340
O26 -0.00581 0.01423 0.00373
O27 -0.00084 -0.00953 0.00627
O28 0.00221 -0.00443 -0.00563
O29 -0.00098 -0.00232 0.00339
O30 0.00243 -0.00051 -0.00306
O31 -0.00296 0.00385 -0.00160
O32 0.00980 0.00366 0.00758
O33 -0.00057 -0.00191 0.00181
O34 -0.00264 0.00090 0.00146
O35 0.00585 0.00601 0.00345
O36 -0.01090 0.00196 0.00920
K1 0.00529 0.00448 0.00215
K2 0.00094 -0.00188 -0.00065
K3 -0.00829 -0.00891 0.00864
K4 -0.00220 0.00729 0.00143
V1 0.54422 0.41711 -0.17588
V2 -0.00417 0.00430 0.00411
V3 0.00023 0.00121 0.00133
V4 -0.01499 0.03058 -0.03070
V5 -0.01205 0.00382 -0.00147
V6 -0.00870 -0.00128 0.00091
V7 -0.00396 -0.01174 -0.01292
V8 -0.06256 -0.03333 -0.03202
V9 -0.00326 -0.00199 -0.00646
V10 0.00524 -0.01033 -0.00167
V11 -0.00143 0.00847 -0.00175
V12 -0.00145 0.00300 0.00022
Rb1 -0.01115 -0.00313 0.00151
Rb2 0.00479 -0.00165 0.00171
Rb3 0.00048 -0.00260 -0.00213
Rb4 -0.00005 0.00126 -0.00127
Ag1 -0.00855 -0.01355 0.00795
Ag2 -0.00579 0.00150 0.00214
Ag3 -0.00065 0.00061 -0.00085
Ag4 0.00678 0.00034 0.00740

V1 moved by -0.00472 0.00000 0.01424; energy -105180.611591
O1 -0.05820 -0.17048 0.13487
O2 0.00274 0.00062 -0.00040
O3 -0.00302 -0.00171 0.00050
O4 -0.00061 -0.00116 -0.00235
O5 -0.02668 -0.00270 0.03889
O6 0.00077 -0.00391 -0.01118
O7 0.00631 -0.00315 0.00076
O8 0.01575 0.04991 0.12292
O9 -0.28007 0.04122 0.40676
O10 0.00427 -0.00261 -0.00251
O11 -0.00039 0.00483 -0.00128
O12 -0.00970 0.00304 0.01380
O13 -0.00067 0.00621 -0.00543
O14 -0.00169 0.00022 0.00102
O15 -0.00578 -0.01949 0.00354
O16 0.00473 -0.01307 -0.00778
O17 -0.01048 0.00779 -0.00817
O18 0.00279 0.00045 -0.00258
O19 0.00165 0.00219 -0.00630
O20 -0.00758 -0.00440 -0.00331
O21 -0.00289 -0.00304 -0.00068
O22 0.00982 -0.00293 -0.00779
O23 0.00505 0.00415 -0.00945
O24 0.00063 0.00481 -0.00330
O25 0.00427 0.00586 -0.00403
O26 -0.00370 0.00829 0.00705
O27 -0.00164 -0.00482 0.00821
O28 0.00291 -0.00743 -0.00942
O29 -0.00457 -0.00052 -0.00022
O30 0.00385 -0.00046 0.00072
O31 0.00334 -0.00362 0.00338
O32 -0.00144 -0.00225 0.00011
O33 0.00045 -0.00270 -0.00249
O34 -0.00245 -0.00127 0.00462
O35 -0.00120 0.00366 0.00924
O36 -0.00711 0.00227 -0.00042
K1 0.00390 -0.00627 0.01443
K2 -0.00042 0.00161 0.00170
K3 -0.01010 -0.01189 0.00254
K4 -0.00783 0.01180 0.00255
V1 0.32919 0.07813 -0.75716
V2 -0.00842 0.00387 0.00447
V3 -0.00270 0.00010 0.01447
V4 0.01184 -0.00601 0.00613
V5 0.01015 -0.00418 0.00922
V6 -0.00478 -0.00212 0.00959
V7 0.00152 0.01430 -0.01412
V8 0.04163 0.01518 0.01113
V9 0.00171 0.00202 0.00325
V10 0.00028 -0.00033 -0.01036
V11 -0.00091 0.00486 -0.00556
V12 0.00285 0.00689 0.00866
Rb1 -0.00115 0.00207 -0.00335
Rb2 -0.00525 0.00624 -0.00065
Rb3 0.00130 -0.00089 0.00393
Rb4 -0.00086 0.00029 0.00084
Ag1 -0.00509 -0.00896 0.00390
Ag2 -0.00171 -0.00123 -0.00261
Ag3 -0.00093 -0.00040 0.00262
Ag4 0.00631 0.00117 0.02710

V1 moved by 0.00472 0.00000 -0.01424; energy -105180.611446
O1 0.06252 0.16703 -0.14216
O2 -0.00164 0.00734 0.00737
O3 -0.00424 -0.00613 0.00604
O4 -0.00051 -0.00654 -0.00455
O5 0.01996 0.00604 -0.03853
O6 0.00030 0.00503 0.00778
O7 0.00072 0.00028 -0.00223
O8 -0.01775 -0.04434 -0.11509
O9 0.30071 -0.05196 -0.43350
O10 -0.00049 -0.00180 0.00472
O11 0.00568 0.00188 -0.00411
O12 0.00921 0.00181 -0.01418
O13 -0.00038 0.00171 -0.00152
O14 -0.00227 0.00407 0.00649
O15 0.00699 0.01185 0.00340
O16 0.00245 0.00548 0.00140
O17 0.00963 -0.00678 0.01168
O18 0.00418 0.00238 0.00100
O19 0.00468 -0.00037 0.00201
O20 0.00068 0.00165 0.00495
O21 -0.00085 -0.00134 -0.00147
O22 -0.00471 -0.00378 0.00243
O23 -0.00451 0.00073 0.00964
O24 -0.00593 0.00192 0.00875
O25 0.00293 0.00183 -0.00245
O26 -0.00351 -0.00056 -0.00060
O27 -0.00228 0.00058 -0.00073
O28 0.00097 0.00336 0.00204
O29 -0.00188 -0.00121 0.00445
O30 0.00252 -0.00135 -0.00501
O31 -0.00240 0.00250 -0.00681
O32 0.00018 0.00098 0.00303
O33 -0.00102 -0.00223 0.00239
O34 0.00305 -0.00367 -0.00457
O35 0.00499 0.00072 -0.00719
O36 0.00381 0.00199 -0.00214
K1 -0.00378 0.00393 -0.01426
K2 0.00044 0.00007 -0.00172
K3 0.01031 0.01047 -0.00258
K4 0.00801 -0.00984 -0.00257
V1 -0.35573 -0.07533 0.78493
V2 0.00514 -0.00614 -0.01096
V3 0.00034 -0.00320 -0.01414
V4 -0.00862 0.00777 0.00142
V5 -0.00713 0.00192 -0.00292
V6 -0.00019 -0.00289 -0.00831
V7 -0.00468 -0.01222 0.00799
V8 -0.03936 -0.01843 -0.01147
V9 0.00089 0.00127 -0.00350
V10 -0.00278 0.00355 0.01089
V11 -0.00424 0.00012 0.00686
V12 0.00224 -0.00212 -0.01006
Rb1 0.00330 0.00101 0.00473
Rb2 0.00314 -0.00922 -0.00084
Rb3 0.00078 -0.00216 -0.00258
Rb4 -0.00126 0.00276 -0.00223
Ag1 0.00682 0.00931 -0.00446
Ag2 0.00013 0.00097 0.00307
Ag3 -0.00070 0.00067 -0.00218
Ag4 -0.00484 -0.00137 -0.02787

V2 moved by 0.01284 -0.00775 0.00000; energy -105180.612800
O1 -0.00278 0.00038 0.00135
O2 0.05652 -0.26562 -0.08772
O3 -0.00771 -0.01858 0.00651
O4 0.00050 -0.00475 -0.00490
O5 0.00190 -0.00307 0.00425
O6 0.15491 0.00626 0.00641
O7 0.06292 -0.08582 0.08477
O8 -0.00777 -0.00073 0.00329
O9 -0.00420 -0.00302 0.00341
O10 0.19443 -0.03333 -0.18535
O11 -0.00741 0.00752 0.00532
O12 0.00056 0.00413 0.00048
O13 0.00174 0.01503 -0.00400
O14 -0.00310 0.00427 0.00402
O15 0.00063 -0.00509 0.00444
O16 0.00390 -0.00887 -0.00420
O17 -0.00188 0.00229 0.00184
O18 0.00102 -0.00039 -0.00242
O19 -0.01237 0.00906 -0.01162
O20 0.00046 0.00490 0.00258
O21 0.00102 0.00037 -0.00177
O22 0.00307 -0.00274 -0.00560
O23 0.01223 0.00168 -0.01281
O24 -0.00475 0.00786 -0.00113
O25 0.00260 0.00036 -0.00310
O26 -0.00340 0.00085 0.00174
O27 -0.00089 0.01200 -0.00413
O28 0.00348 0.00150 -0.00881
O29 -0.00850 0.00293 -0.00265
O30 -0.01303 -0.01092 -0.01551
O31 -0.00250 0.00180 -0.00483
O32 -0.00065 -0.00126 0.00019
O33 -0.00648 -0.00326 0.00485
O34 -0.00215 -0.00264 0.00218
O35 0.00106 0.00239 0.00286
O36 -0.00162 0.00288 0.00098
K1 0.01091 -0.00603 -0.00116
K2 0.00609 0.00298 -0.00144
K3 0.00010 -0.00032 0.00175
K4 0.00074 0.00004 0.00272
V1 0.00493 0.00329 -0.00875
V2 -0.53934 0.39859 0.15693
V3 0.02142 0.03123 0.04377
V4 -0.00032 0.00394 0.00269
V5 -0.00259 -0.01455 0.00359
V6 0.00429 -0.00862 0.00905
V7 0.00161 0.00153 -0.00242
V8 0.00179 0.00013 0.00038
V9 0.00900 0.00367 -0.00128
V10 0.01100 0.00656 0.00474
V11 0.05484 -0.03512 0.03241
V12 0.00454 -0.01099 0.01006
Rb1 -0.00330 0.00643 -0.00152
Rb2 -0.00606 0.00052 -0.00442
Rb3 0.00242 0.00496 -0.00017
Rb4 -0.00243 0.00179 0.00009
Ag1 0.00741 -0.01253 -0.00775
Ag2 -0.00190 -0.00236 0.00117
Ag3 0.00841 -0.01469 -0.01281
Ag4 -0.00531 0.00121 -0.00856

V2 moved by -0.01284 0.00775 0.00000; energy -105180.612817
O1 0.00668 0.00383 -0.00878
O2 -0.05757 0.26393 0.09004
O3 0.00052 0.01101 -0.00009
O4 -0.00156 -0.00320 -0.00207
O5 -0.00885 0.00586 -0.00267
O6 -0.14623 -0.00115 -0.00760
O7 -0.05848 0.08834 -0.09358
O8 0.00137 0.00251 0.00098
O9 -0.00110 -0.00370 0.00201
O10 -0.19571 0.02797 0.19800
O11 0.01251 -0.00087 -0.01045
O12 -0.00116 0.00079 -0.00053
O13 -0.00282 -0.00718 -0.00297
O14 -0.00080 -0.00012 0.00344
O15 0.00044 -0.00284 0.00253
O16 0.00333 0.00113 -0.00229
O17 0.00091 -0.00116 0.00150
O18 0.00598 0.00322 0.00086
O19 0.01889 -0.00738 0.00744
O20 -0.00742 -0.00771 -0.00100
O21 -0.00478 -0.00477 -0.00038
O22 0.00220 -0.00398 0.00019
O23 -0.01182 0.00323 0.01307
O24 -0.00049 -0.00107 0.00647
O25 0.00464 0.00745 -0.00340
O26 -0.00384 0.00691 0.00475
O27 -0.00301 -0.01610 0.01157
O28 0.00048 -0.00570 0.00123
O29 0.00210 -0.00470 0.00689
O30 0.01936 0.00905 0.01120
O31 0.00349 -0.00294 0.00149
O32 -0.00035 0.00010 0.00312
O33 0.00594 -0.00164 -0.00497
O34 0.00270 -0.00226 -0.00207
O35 0.00269 0.00200 -0.00069
O36 -0.00216 0.00153 -0.00311
K1 -0.01074 0.00380 0.00118
K2 -0.00614 -0.00131 0.00145
K3 -0.00009 -0.00137 -0.00177
K4 -0.00073 0.00218 -0.00270
V1 0.00017 -0.00814 0.00734
V2 0.53809 -0.39980 -0.16360
V3 -0.02396 -0.03449 -0.04361
V4 0.00346 -0.00163 0.00371
V5 0.00575 0.01233 0.00276
V6 -0.00943 0.00377 -0.00775
V7 -0.00477 0.00074 -0.00399
V8 0.00072 -0.00330 -0.00080
V9 -0.00653 -0.00053 0.00093
V10 -0.01343 -0.00336 -0.00435
V11 -0.05970 0.04021 -0.03153
V12 0.00049 0.01582 -0.01132
Rb1 0.00540 -0.00338 0.00295
Rb2 0.00395 -0.00358 0.00305
Rb3 -0.00032 -0.00801 0.00156
Rb4 0.00035 0.00123 -0.00149
Ag1 -0.00585 0.01276 0.00728
Ag2 0.00028 0.00209 -0.00072
Ag3 -0.01000 0.01500 0.01331
Ag4 0.00692 -0.00142 0.00798

V2 moved by 0.01284 0.00775 0.00000; energy -105180.612576
O1 0.00442 0.00605 -0.00454
O2 0.05567 0.24587 0.06176
O3 -0.01105 -0.02480 0.00747
O4 -0.00036 -0.00277 -0.00261
O5 -0.00321 0.00201 0.00300
O6 0.22025 0.07079 0.02204
O7 0.04074 0.01972 0.00649
O8 -0.01042 -0.00066 0.00483
O9 -0.00214 -0.00288 0.00071
O10 0.19633 0.04495 -0.17636
O11 0.00237 0.00706 -0.00401
O12 -0.00180 0.00143 -0.00178
O13 0.00275 0.00146 -0.00260
O14 -0.00303 0.00537 0.00412
O15 0.00032 -0.00541 0.00482
O16 -0.00211 -0.01230 -0.00630
O17 -0.00206 -0.00165 0.00312
O18 -0.00214 -0.00327 -0.00442
O19 -0.02224 0.01402 -0.01827
O20 -0.00301 -0.00437 0.00175
O21 -0.00138 -0.00515 -0.00025
O22 0.00363 -0.00271 -0.00643
O23 0.01412 0.00205 -0.02081
O24 0.00017 0.00271 0.00602
O25 0.00182 -0.00037 -0.00437
O26 -0.00400 0.00249 0.00212
O27 -0.00265 0.00068 0.00242
O28 0.00670 -0.00017 -0.00176
O29 -0.00297 -0.00234 0.00253
O30 0.00096 -0.00100 -0.00394
O31 -0.00006 -0.00051 -0.00235
O32 0.00047 0.00067 0.00194
O33 -0.00554 -0.00311 0.00343
O34 -0.00155 -0.00314 0.00105
O35 0.00280 0.00120 -0.00131
O36 -0.00099 0.00286 0.00081
K1 0.00585 -0.00784 -0.00235
K2 0.00536 0.00320 -0.00097
K3 0.00052 -0.00005 0.00348
K4 -0.00036 0.00020 0.00059
V1 0.00405 -0.00619 -0.00362
V2 -0.56332 -0.42087 0.04587
V3 0.04723 0.04910 0.07335
V4 0.00042 -0.00041 0.00176
V5 0.00150 0.00559 0.00080
V6 0.00887 -0.01123 0.01397
V7 -0.00067 0.00458 0.00042
V8 0.00931 0.00849 0.00245
V9 0.00451 0.00481 -0.00211
V10 0.00191 0.00275 0.00150
V11 0.00258 -0.00733 0.00777
V12 -0.00102 0.00543 -0.00634
Rb1 0.00063 0.00181 0.01022
Rb2 0.00119 0.00942 -0.01066
Rb3 0.01008 0.00742 -0.00631
Rb4 -0.00266 0.00357 0.00037
Ag1 -0.00559 0.00677 0.00411
Ag2 -0.00101 0.00063 0.00130
Ag3 0.00476 -0.01230 -0.00649
Ag4 -0.00497 -0.00235 -0.00740

V2 moved by -0.01284 -0.00775 0.00000; energy -105180.612730
O1 -0.00043 -0.00172 -0.00300
O2 -0.05034 -0.24593 -0.05697
O3 0.00376 0.01696 -0.00109
O4 -0.00069 -0.00515 -0.00435
O5 -0.00372 0.00079 -0.00139
O6 -0.20023 -0.06318 -0.02009
O7 -0.03316 -0.02247 -0.00732
O8 0.00404 0.00255 -0.00038
O9 -0.00314 -0.00382 0.00469
O10 -0.19646 -0.04767 0.18961
O11 0.00271 -0.00035 -0.00122
O12 0.00114 0.00350 0.00180
O13 -0.00376 0.00649 -0.00434
O14 -0.00090 -0.00112 0.00337
O15 0.00073 -0.00254 0.00214
O16 0.00942 0.00477 -0.00006
O17 0.00096 0.00287 0.00017
O18 0.00906 0.00604 0.00279
O19 0.02837 -0.01211 0.01378
O20 -0.00404 0.00152 -0.00018
O21 -0.00240 0.00069 -0.00187
O22 0.00166 -0.00399 0.00096
O23 -0.01351 0.00279 0.02073
O24 -0.00538 0.00397 -0.00050
O25 0.00539 0.00808 -0.00214
O26 -0.00323 0.00521 0.00435
O27 -0.00130 -0.00473 0.00498
O28 -0.00270 -0.00405 -0.00571
O29 -0.00337 0.00049 0.00178
O30 0.00522 -0.00097 -0.00049
O31 0.00101 -0.00062 -0.00102
O32 -0.00148 -0.00183 0.00136
O33 0.00497 -0.00184 -0.00355
O34 0.00207 -0.00179 -0.00092
O35 0.00097 0.00318 0.00343
O36 -0.00278 0.00157 -0.00290
K1 -0.00572 0.00546 0.00232
K2 -0.00538 -0.00144 0.00096
K3 -0.00052 -0.00163 -0.00345
K4 0.00036 0.00199 -0.00057
V1 0.00098 0.00111 0.00213
V2 0.53852 0.41757 -0.06845
V3 -0.04878 -0.05142 -0.07141
V4 0.00272 0.00270 0.00462
V5 0.00176 -0.00789 0.00556
V6 -0.01381 0.00617 -0.01245
V7 -0.00245 -0.00227 -0.00674
V8 -0.00671 -0.01190 -0.00299
V9 -0.00205 -0.00155 0.00174
V10 -0.00424 0.00054 -0.00106
V11 -0.00676 0.01206 -0.00628
V12 0.00612 -0.00040 0.00487
Rb1 0.00152 0.00129 -0.00882
Rb2 -0.00328 -0.01223 0.00904
Rb3 -0.00805 -0.01056 0.00786
Rb4 0.00054 -0.00050 -0.00175
Ag1 0.00709 -0.00634 -0.00446
Ag2 -0.00060 -0.00091 -0.00083
Ag3 -0.00624 0.01245 0.00689
Ag4 0.00653 0.00212 0.00681

V2 moved by -0.00472 0.00000 0.01424; energy -105180.611880
O1 0.00502 0.00487 -0.00774
O2 -0.03451 0.14107 0.11822
O3 -0.00346 -0.00493 0.00371
O4 -0.00008 -0.00717 -0.00683
O5 -0.00409 0.00634 -0.00838
O6 -0.02029 0.00858 0.03831
O7 0.00887 -0.05061 0.11943
O8 -0.00075 0.00196 0.00323
O9 -0.00041 -0.00324 -0.00101
O10 -0.29749 -0.00239 0.39207
O11 -0.00863 0.00221 0.01332
O12 -0.00277 0.00159 0.00108
O13 -0.00137 -0.00377 0.00200
O14 -0.00333 0.00284 0.00468
O15 0.00072 0.00023 -0.00081
O16 0.00248 -0.00194 0.00031
O17 0.00227 -0.00110 0.00577
O18 0.00184 0.00052 -0.00332
O19 0.00292 0.00198 -0.00278
O20 -0.00025 0.00074 0.00451
O21 -0.00478 -0.00252 0.00457
O22 0.00374 -0.00305 -0.00573
O23 -0.00696 0.00160 0.00226
O24 -0.00527 0.00121 0.01070
O25 0.00417 0.00771 -0.00679
O26 -0.00384 0.00161 0.00120
O27 0.00025 0.00730 -0.00262
O28 -0.00481 0.01173 -0.00394
O29 -0.00283 -0.00073 0.00110
O30 -0.00796 -0.00798 -0.01185
O31 -0.00357 0.00196 -0.00609
O32 -0.00260 -0.00288 -0.00426
O33 0.00898 -0.00172 -0.00730
O34 -0.00098 -0.00186 0.00110
O35 0.00407 0.00096 -0.00309
O36 0.00225 0.00050 -0.01105
K1 -0.00142 -0.00131 -0.00335
K2 -0.00289 0.00161 -0.00380
K3 0.00015 -0.00045 0.00226
K4 0.00011 0.00080 0.00322
V1 -0.00365 -0.00700 0.00727
V2 0.33599 -0.09349 -0.72573
V3 0.01022 0.00175 -0.00213
V4 0.00101 0.00012 0.01845
V5 0.00127 0.00269 -0.00759
V6 -0.00235 -0.00231 0.00389
V7 0.00010 -0.00219 0.00479
V8 0.00248 -0.00175 -0.00576
V9 -0.00271 0.00089 0.01046
V10 0.00754 0.00476 0.00605
V11 0.04401 -0.02202 0.01497
V12 0.00586 -0.00843 -0.01181
Rb1 0.00485 0.00781 0.01647
Rb2 -0.00563 -0.00883 -0.00042
Rb3 -0.00455 -0.01160 0.00255
Rb4 -0.00084 0.00275 0.00102
Ag1 -0.00342 0.00790 0.00262
Ag2 -0.00177 -0.00065 0.00176
Ag3 -0.01434 0.02023 0.00681
Ag4 0.00340 -0.00289 0.02400

V2 moved by 0.00472 0.00000 -0.01424; energy -105180.612128
O1 -0.00113 -0.00061 0.00023
O2 0.03385 -0.13734 -0.11022
O3 -0.00369 -0.00261 0.00274
O4 -0.00097 -0.00085 -0.00017
O5 -0.00299 -0.00353 0.01001
O6 0.02090 -0.00678 -0.04058
O7 -0.00603 0.05276 -0.12576
O8 -0.00569 -0.00022 0.00095
O9 -0.00488 -0.00348 0.00637
O10 0.27503 -0.00041 -0.36155
O11 0.01385 0.00446 -0.01830
O12 0.00216 0.00333 -0.00119
O13 0.00029 0.01161 -0.00891
O14 -0.00056 0.00131 0.00281
O15 0.00035 -0.00805 0.00770
O16 0.00471 -0.00584 -0.00679
O17 -0.00324 0.00223 -0.00241
O18 0.00520 0.00234 0.00178
O19 0.00373 -0.00032 -0.00129
O20 -0.00668 -0.00354 -0.00287
O21 0.00101 -0.00190 -0.00670
O22 0.00154 -0.00367 0.00032
O23 0.00705 0.00320 -0.00185
O24 -0.00005 0.00545 -0.00515
O25 0.00309 0.00012 0.00030
O26 -0.00340 0.00612 0.00526
O27 -0.00411 -0.01136 0.01000
O28 0.00857 -0.01566 -0.00354
O29 -0.00352 -0.00107 0.00319
O30 0.01420 0.00604 0.00743
O31 0.00450 -0.00306 0.00270
O32 0.00163 0.00173 0.00759
O33 -0.00938 -0.00321 0.00713
O34 0.00154 -0.00304 -0.00103
O35 -0.00029 0.00345 0.00521
O36 -0.00596 0.00386 0.00876
K1 0.00135 -0.00085 0.00337
K2 0.00283 0.00005 0.00377
K3 -0.00014 -0.00123 -0.00227
K4 -0.00010 0.00141 -0.00319
V1 0.00887 0.00206 -0.00850
V2 -0.30593 0.08840 0.69424
V3 -0.01272 -0.00539 0.00138
V4 0.00204 0.00226 -0.01198
V5 0.00187 -0.00489 0.01386
V6 -0.00286 -0.00251 -0.00269
V7 -0.00324 0.00435 -0.01113
V8 0.00009 -0.00137 0.00539
V9 0.00506 0.00224 -0.01079
V10 -0.00991 -0.00154 -0.00556
V11 -0.04898 0.02694 -0.01379
V12 -0.00075 0.01321 0.01017
Rb1 -0.00287 -0.00491 -0.01526
Rb2 0.00357 0.00584 -0.00089
Rb3 0.00651 0.00833 -0.00115
Rb4 -0.00123 0.00031 -0.00242
Ag1 0.00490 -0.00752 -0.00295
Ag2 0.00013 0.00038 -0.00128
Ag3 0.01252 -0.01965 -0.00639
Ag4 -0.00167 0.00264 -0.02414

V3 moved by 0.01284 -0.00775 0.00000; energy -105180.612555
O1 0.00209 0.00094 -0.00316
O2 -0.00073 0.00046 0.00202
O3 0.03429 -0.22139 0.04727
O4 -0.00238 0.00081 -0.00421
O5 -0.00313 0.00063 0.00058
O6 0.03817 -0.01904 0.00696
O7 -0.00041 0.00031 -0.00399
O8 -0.00173 0.00103 0.00473
O9 -0.00284 -0.00451 0.00535
O10 0.00061 -0.00630 -0.00103
O11 0.00134 0.00493 -0.00154
O12 0.00046 0.00173 0.00012
O13 -0.00750 0.01291 -0.00689
O14 -0.01052 0.02218 0.01005
O15 -0.00026 -0.00769 0.00370
O16 0.00478 -0.00648 -0.00360
O17 -0.00808 0.00181 0.00419
O18 -0.01966 -0.01283 -0.01597
O19 0.21723 -0.08361 0.02921
O20 -0.00471 0.00058 0.00199
O21 -0.00283 -0.00155 -0.00290
O22 0.01210 -0.00140 -0.02181
O23 0.22439 -0.05393 -0.20166
O24 -0.00041 0.00567 0.00229
O25 0.00748 0.00462 -0.00203
O26 -0.00399 0.00593 0.00470
O27 -0.00205 -0.00080 0.00230
O28 0.00526 -0.00321 -0.00384
O29 -0.00246 0.00145 0.00295
O30 0.00313 -0.00056 -0.00242
O31 -0.00473 0.00288 -0.00486
O32 -0.00061 0.00095 0.00169
O33 0.00155 -0.00087 0.00047
O34 0.00082 -0.00162 -0.00177
O35 0.00238 0.00136 -0.00215
O36 -0.00842 0.00377 0.00219
K1 0.00195 -0.01188 -0.01078
K2 -0.00275 -0.00277 0.00162
K3 -0.00562 0.00188 -0.00373
K4 -0.00194 -0.00055 0.00088
V1 0.00214 -0.00145 -0.00307
V2 0.00922 0.01116 0.00865
V3 -0.57523 0.41040 0.08016
V4 0.00550 -0.00314 0.00139
V5 0.00951 -0.01147 0.00671
V6 0.05114 -0.05227 0.06463
V7 0.00796 0.01070 0.00962
V8 0.00182 0.00148 -0.00328
V9 -0.00194 -0.00342 -0.00266
V10 -0.00036 -0.00209 0.00306
V11 0.00129 0.00006 0.00210
V12 0.00069 -0.00187 -0.00097
Rb1 0.00071 0.00220 0.00130
Rb2 -0.00167 -0.00249 0.00808
Rb3 0.00562 0.00584 -0.00171
Rb4 0.00773 -0.00870 -0.00764
Ag1 0.00056 0.00002 0.00076
Ag2 -0.00010 -0.00031 0.00363
Ag3 0.00512 -0.00234 -0.00106
Ag4 0.01003 0.01183 -0.00665

V3 moved by -0.01284 0.00775 0.00000; energy -105180.612664
O1 0.00185 0.00328 -0.00435
O2 0.00173 0.00730 0.00485
O3 -0.03705 0.21792 -0.04129
O4 0.00130 -0.00870 -0.00277
O5 -0.00388 0.00221 0.00094
O6 -0.03674 0.01984 -0.00962
O7 0.00722 -0.00294 0.00225
O8 -0.00456 0.00078 -0.00043
O9 -0.00243 -0.00221 0.00011
O10 0.00295 0.00197 0.00342
O11 0.00391 0.00183 -0.00384
O12 -0.00104 0.00317 -0.00017
O13 0.00657 -0.00523 0.00007
O14 0.00656 -0.01791 -0.00264
O15 0.00131 -0.00028 0.00325
O16 0.00250 -0.00138 -0.00294
O17 0.00706 -0.00072 -0.00070
O18 0.02643 0.01553 0.01421
O19 -0.19212 0.07740 -0.02734
O20 -0.00237 -0.00347 -0.00047
O21 -0.00100 -0.00285 0.00083
O22 -0.00682 -0.00526 0.01626
O23 -0.22960 0.05705 0.21498
O24 -0.00484 0.00107 0.00315
O25 -0.00021 0.00317 -0.00442
O26 -0.00326 0.00185 0.00178
O27 -0.00186 -0.00338 0.00518
O28 -0.00130 -0.00107 -0.00365
O29 -0.00394 -0.00321 0.00133
O30 0.00321 -0.00126 -0.00187
O31 0.00566 -0.00400 0.00147
O32 -0.00035 -0.00206 0.00166
O33 -0.00210 -0.00401 -0.00049
O34 -0.00022 -0.00329 0.00179
O35 0.00137 0.00302 0.00427
O36 0.00470 0.00065 -0.00440
K1 -0.00196 0.00943 0.01054
K2 0.00272 0.00439 -0.00158
K3 0.00559 -0.00355 0.00374
K4 0.00191 0.00275 -0.00086
V1 0.00293 -0.00350 0.00174
V2 -0.01128 -0.01336 -0.01493
V3 0.55299 -0.40701 -0.10052
V4 -0.00236 0.00536 0.00506
V5 -0.00623 0.00940 -0.00046
V6 -0.05523 0.04650 -0.06198
V7 -0.01099 -0.00829 -0.01584
V8 0.00057 -0.00453 0.00275
V9 0.00439 0.00649 0.00214
V10 -0.00209 0.00526 -0.00257
V11 -0.00624 0.00478 -0.00073
V12 0.00445 0.00684 -0.00036
Rb1 0.00138 0.00085 0.00012
Rb2 -0.00037 -0.00061 -0.00943
Rb3 -0.00344 -0.00870 0.00307
Rb4 -0.00988 0.01183 0.00638
Ag1 0.00105 0.00027 -0.00120
Ag2 -0.00151 0.00005 -0.00316
Ag3 -0.00676 0.00255 0.00152
Ag4 -0.00830 -0.01203 0.00617

V3 moved by 0.01284 0.00775 0.00000; energy -105180.612385
O1 0.00310 0.00241 -0.00545
O2 -0.00050 -0.00905 -0.00295
O3 0.08953 0.32270 -0.09972
O4 -0.00123 -0.00026 -0.00290
O5 -0.00400 0.00243 -0.00045
O6 0.06046 0.08304 0.08448
O7 -0.00979 0.00944 -0.01315
O8 0.00193 0.00502 0.00578
O9 -0.00315 -0.00410 0.00507
O10 -0.00897 -0.00483 0.00781
O11 -0.00016 0.00307 -0.00059
O12 -0.00160 0.00221 0.00243
O13 -0.00026 0.00915 -0.00468
O14 -0.00660 0.01488 0.00765
O15 -0.00063 -0.00592 0.00302
O16 -0.00153 -0.00062 0.00197
O17 -0.00522 0.00222 0.00301
O18 -0.00977 -0.00685 -0.00926
O19 0.13958 -0.00715 0.00762
O20 -0.00600 -0.00385 0.00015
O21 -0.00040 -0.00375 -0.00091
O22 0.01062 -0.00152 -0.01414
O23 0.21394 0.02926 -0.19672
O24 0.00045 0.00101 0.00190
O25 0.00272 -0.00403 -0.00805
O26 -0.00378 0.00504 0.00413
O27 -0.00133 0.00096 0.00187
O28 0.00387 -0.01443 -0.00472
O29 0.00249 -0.00727 0.00469
O30 0.00029 -0.00283 -0.00453
O31 -0.00216 0.00087 -0.00323
O32 -0.00483 -0.00348 -0.00260
O33 -0.00358 -0.00507 -0.00189
O34 -0.00051 -0.00308 0.00231
O35 0.00203 0.00140 -0.00120
O36 -0.00840 0.00361 0.00326
K1 -0.00575 -0.00301 -0.00328
K2 0.00474 0.00981 -0.00477
K3 -0.00532 -0.00156 -0.00282
K4 -0.00148 0.00109 0.00036
V1 0.00108 -0.00530 -0.00162
V2 0.05899 0.02844 0.02884
V3 -0.57861 -0.43919 0.17519
V4 0.00869 -0.00200 0.00170
V5 0.00225 -0.00311 0.00460
V6 0.02391 -0.03225 0.03667
V7 0.00421 0.00672 0.00485
V8 0.00387 -0.00796 -0.00823
V9 0.00273 0.01433 0.00590
V10 0.00211 0.00117 0.00032
V11 0.00787 -0.00358 0.00469
V12 -0.00239 0.01689 0.00010
Rb1 0.00155 0.00239 0.00308
Rb2 -0.00576 -0.00555 -0.00524
Rb3 0.01393 0.00397 0.00005
Rb4 -0.00083 -0.00464 -0.00075
Ag1 -0.00012 0.00269 0.00100
Ag2 -0.00070 -0.00028 0.00173
Ag3 0.00494 -0.00208 -0.00120
Ag4 0.01346 0.01236 -0.01119

V3 moved by -0.01284 -0.00775 0.00000; energy -105180.612449
O1 0.00083 0.00183 -0.00206
O2 0.00157 0.01687 0.00987
O3 -0.09753 -0.31588 0.10009
O4 0.00019 -0.00774 -0.00408
O5 -0.00300 0.00040 0.00201
O6 -0.06218 -0.08655 -0.09503
O7 0.01673 -0.01219 0.01153
O8 -0.00827 -0.00319 -0.00149
O9 -0.00214 -0.00262 0.00036
O10 0.01260 0.00056 -0.00533
O11 0.00542 0.00363 -0.00480
O12 0.00099 0.00272 -0.00246
O13 -0.00079 -0.00121 -0.00229
O14 0.00277 -0.01091 -0.00026
O15 0.00170 -0.00194 0.00390
O16 0.00871 -0.00707 -0.00836
O17 0.00422 -0.00105 0.00032
O18 0.01695 0.00984 0.00780
O19 -0.12711 0.00528 -0.00985
O20 -0.00096 0.00107 0.00145
O21 -0.00336 -0.00065 -0.00123
O22 -0.00549 -0.00520 0.00893
O23 -0.21943 -0.02260 0.20751
O24 -0.00575 0.00568 0.00355
O25 0.00451 0.01166 0.00148
O26 -0.00345 0.00272 0.00236
O27 -0.00259 -0.00518 0.00562
O28 0.00004 0.01035 -0.00278
O29 -0.00885 0.00546 -0.00043
O30 0.00607 0.00101 0.00024
O31 0.00317 -0.00203 -0.00010
O32 0.00380 0.00228 0.00590
O33 0.00300 0.00010 0.00178
O34 0.00109 -0.00184 -0.00221
O35 0.00173 0.00300 0.00336
O36 0.00469 0.00076 -0.00546
K1 0.00573 0.00084 0.00332
K2 -0.00472 -0.00804 0.00472
K3 0.00535 -0.00015 0.00279
K4 0.00150 0.00115 -0.00036
V1 0.00399 0.00033 0.00029
V2 -0.06189 -0.03087 -0.03580
V3 0.57934 0.42798 -0.17365
V4 -0.00554 0.00435 0.00473
V5 0.00089 0.00079 0.00178
V6 -0.02915 0.02746 -0.03564
V7 -0.00741 -0.00457 -0.01131
V8 -0.00137 0.00466 0.00773
V9 -0.00024 -0.01099 -0.00628
V10 -0.00458 0.00203 0.00007
V11 -0.01290 0.00852 -0.00335
V12 0.00749 -0.01203 -0.00150
Rb1 0.00056 0.00065 -0.00167
Rb2 0.00365 0.00247 0.00385
Rb3 -0.01162 -0.00698 0.00137
Rb4 -0.00129 0.00769 -0.00064
Ag1 0.00172 -0.00242 -0.00146
Ag2 -0.00093 0.00002 -0.00132
Ag3 -0.00659 0.00238 0.00167
Ag4 -0.01187 -0.01266 0.01083

V3 moved by -0.00472 0.00000 0.01424; energy -105180.611660
O1 0.00294 0.00452 -0.00693
O2 0.00131 -0.00603 -0.00198
O3 -0.05825 -0.15247 0.12186
O4 -0.00045 -0.00723 -0.00688
O5 -0.00557 0.00381 -0.00476
O6 0.00452 0.05136 0.12995
O7 -0.00634 0.00666 -0.01053
O8 -0.00344 -0.00279 -0.00590
O9 0.00182 -0.00173 -0.00702
O10 -0.00833 0.00052 0.01790
O11 0.00260 0.00355 -0.00262
O12 0.00150 0.00250 -0.00616
O13 -0.00131 0.00221 0.00038
O14 -0.00241 0.00334 0.00406
O15 -0.00027 -0.00433 0.00400
O16 0.00663 -0.00759 -0.00724
O17 0.00264 -0.00081 0.00312
O18 0.00335 0.00040 -0.00146
O19 -0.01346 -0.00602 0.04054
O20 -0.00047 0.00072 0.00480
O21 -0.00425 -0.00147 0.00025
O22 -0.00306 -0.00128 -0.00029
O23 -0.32256 0.02017 0.40299
O24 -0.00609 0.00250 0.00906
O25 -0.00108 -0.00730 -0.00189
O26 -0.00266 -0.00086 -0.00102
O27 -0.00181 -0.00001 0.00162
O28 0.00107 0.00761 0.00217
O29 -0.00197 -0.00123 0.00433
O30 -0.00048 -0.00312 -0.00577
O31 -0.00091 -0.00001 -0.00423
O32 0.00015 -0.00038 0.00076
O33 -0.00269 -0.00128 0.00588
O34 0.00216 -0.00118 -0.00377
O35 0.00265 0.00197 -0.00137
O36 0.00757 0.00087 -0.00776
K1 -0.00533 0.00756 0.00063
K2 -0.00230 -0.00447 0.00119
K3 0.00280 -0.00027 0.01947
K4 0.00017 -0.00028 0.00179
V1 0.00135 -0.00174 0.01379
V2 0.04982 0.01749 0.00819
V3 0.37308 0.08035 -0.74749
V4 -0.00221 0.00179 0.01392
V5 0.00187 -0.00085 -0.00267
V6 0.00664 -0.00703 0.00114
V7 -0.00121 0.00129 -0.00021
V8 -0.00539 0.00358 0.00744
V9 0.00360 0.00802 -0.00834
V10 -0.00038 0.00487 0.00755
V11 0.00532 -0.00170 0.00654
V12 0.00399 -0.00258 -0.01139
Rb1 0.00137 0.00210 0.00383
Rb2 0.00209 -0.00828 0.01465
Rb3 -0.00170 -0.00156 -0.00319
Rb4 -0.00654 0.01250 0.00100
Ag1 -0.00013 0.00110 0.00109
Ag2 -0.00089 -0.00026 0.00241
Ag3 -0.00319 0.00006 -0.00325
Ag4 -0.01584 -0.01729 0.00578

V3 moved by 0.00472 0.00000 -0.01424; energy -105180.611807
O1 0.00100 -0.00022 -0.00060
O2 -0.00022 0.01382 0.00885
O3 0.04970 0.14921 -0.11431
O4 -0.00058 -0.00079 -0.00009
O5 -0.00139 -0.00101 0.00635
O6 -0.00798 -0.05514 -0.13889
O7 0.01327 -0.00938 0.00885
O8 -0.00303 0.00460 0.01022
O9 -0.00703 -0.00494 0.01231
O10 0.01203 -0.00486 -0.01538
O11 0.00268 0.00317 -0.00282
O12 -0.00212 0.00243 0.00602
O13 0.00022 0.00576 -0.00734
O14 -0.00142 0.00067 0.00337
O15 0.00136 -0.00352 0.00295
O16 0.00057 -0.00020 0.00074
O17 -0.00368 0.00200 0.00013
O18 0.00391 0.00259 0.00008
O19 0.01935 0.00732 -0.04389
O20 -0.00650 -0.00352 -0.00320
O21 0.00048 -0.00293 -0.00243
O22 0.00795 -0.00534 -0.00484
O23 0.29542 -0.01513 -0.37573
O24 0.00078 0.00422 -0.00361
O25 0.00818 0.01483 -0.00453
O26 -0.00455 0.00851 0.00744
O27 -0.00211 -0.00419 0.00586
O28 0.00283 -0.01171 -0.00961
O29 -0.00437 -0.00058 0.00000
O30 0.00680 0.00128 0.00145
O31 0.00194 -0.00116 0.00092
O32 -0.00111 -0.00076 0.00259
O33 0.00208 -0.00363 -0.00587
O34 -0.00156 -0.00375 0.00382
O35 0.00111 0.00244 0.00354
O36 -0.01112 0.00352 0.00552
K1 0.00540 -0.00988 -0.00056
K2 0.00226 0.00612 -0.00114
K3 -0.00270 -0.00140 -0.01904
K4 -0.00014 0.00249 -0.00179
V1 0.00365 -0.00327 -0.01506
V2 -0.05292 -0.01978 -0.01476
V3 -0.34094 -0.08303 0.72467
V4 0.00521 0.00057 -0.00745
V5 0.00134 -0.00149 0.00909
V6 -0.01186 0.00249 -0.00073
V7 -0.00204 0.00085 -0.00632
V8 0.00799 -0.00677 -0.00776
V9 -0.00111 -0.00473 0.00773
V10 -0.00209 -0.00158 -0.00709
V11 -0.01034 0.00662 -0.00513
V12 0.00113 0.00742 0.00993
Rb1 0.00074 0.00095 -0.00241
Rb2 -0.00429 0.00540 -0.01624
Rb3 0.00374 -0.00154 0.00460
Rb4 0.00431 -0.00920 -0.00239
Ag1 0.00172 -0.00084 -0.00151
Ag2 -0.00072 0.00000 -0.00197
Ag3 0.00155 0.00021 0.00368
Ag4 0.01724 0.01679 -0.00622

Rb1 moved by 0.01284 -0.00775 0.00000; energy -105180.617558
O1 -0.00187 0.00014 -0.00399
O2 0.00267 0.00043 0.00507
O3 -0.00376 -0.00432 0.00340
O4 -0.00045 -0.00389 -0.00370
O5 0.00061 -0.00073 0.00243
O6 0.00073 0.00047 -0.00167
O7 0.00792 -0.00467 0.00237
O8 -0.00506 -0.00078 0.00071
O9 -0.00394 -0.00355 0.00364
O10 0.00244 -0.00242 0.00115
O11 0.00165 0.00385 -0.00102
O12 0.00094 0.00094 -0.00073
O13 -0.00042 0.00475 -0.00359
O14 -0.00211 0.00295 0.00412
O15 -0.00171 -0.00338 0.00626
O16 0.00322 -0.00791 -0.00235
O17 -0.00003 0.00034 0.00212
O18 0.00529 0.00383 0.00145
O19 0.00381 0.00046 -0.00166
O20 -0.00374 -0.00137 0.00079
O21 -0.00148 -0.00176 -0.00176
O22 0.00307 -0.00308 -0.00280
O23 0.00031 0.00235 -0.00013
O24 -0.00270 0.00351 0.00239
O25 0.00530 0.00324 -0.00336
O26 -0.00791 0.00556 0.00315
O27 -0.00166 -0.00011 0.00329
O28 0.00166 -0.00185 -0.00352
O29 -0.00447 0.00015 0.00077
O30 0.00324 -0.00140 -0.00143
O31 -0.00528 0.00359 -0.00558
O32 0.00364 -0.00051 0.00221
O33 0.00052 -0.00248 -0.00076
O34 -0.00225 -0.00195 0.00190
O35 0.00591 -0.00753 0.00062
O36 -0.00157 0.00182 -0.00117
K1 0.00039 -0.00132 0.00015
K2 0.00057 0.00085 -0.00049
K3 -0.00035 0.00148 0.00090
K4 0.00064 -0.00010 0.00064
V1 0.00814 0.00373 -0.00112
V2 -0.00554 0.00437 -0.00453
V3 -0.00163 -0.00100 0.00005
V4 -0.00372 0.00272 0.00130
V5 0.00077 -0.00185 0.00377
V6 -0.00419 -0.00378 -0.00037
V7 0.00835 -0.00656 -0.01039
V8 0.00084 0.00346 0.00064
V9 0.00008 -0.00026 0.00602
V10 0.01117 -0.00429 0.00189
V11 -0.00206 -0.00799 -0.00709
V12 0.00323 0.00159 0.00015
Rb1 -0.02151 0.03108 -0.00311
Rb2 -0.00105 -0.00137 -0.00073
Rb3 0.00083 -0.00124 0.00011
Rb4 -0.00061 0.00142 -0.00028
Ag1 0.00445 -0.00398 0.00416
Ag2 -0.00152 -0.00211 0.00065
Ag3 -0.00098 0.00002 -0.00011
Ag4 0.00117 0.00046 -0.00080

Rb1 moved by -0.01284 0.00775 0.00000; energy -105180.617555
O1 0.00576 0.00405 -0.00351
O2 -0.00162 0.00754 0.00198
O3 -0.00347 -0.00344 0.00309
O4 -0.00060 -0.00403 -0.00326
O5 -0.00749 0.00358 -0.00085
O6 0.00027 0.00069 -0.00165
O7 -0.00101 0.00195 -0.00394
O8 -0.00134 0.00256 0.00355
O9 -0.00134 -0.00317 0.00177
O10 0.00130 -0.00197 0.00102
O11 0.00362 0.00286 -0.00440
O12 -0.00154 0.00404 0.00066
O13 -0.00063 0.00320 -0.00337
O14 -0.00181 0.00129 0.00338
O15 0.00275 -0.00457 0.00076
O16 0.00398 0.00017 -0.00413
O17 -0.00094 0.00079 0.00123
O18 0.00172 -0.00099 -0.00300
O19 0.00257 0.00134 -0.00260
O20 -0.00325 -0.00145 0.00078
O21 -0.00226 -0.00264 -0.00042
O22 0.00221 -0.00364 -0.00262
O23 0.00027 0.00257 0.00021
O24 -0.00257 0.00320 0.00302
O25 0.00193 0.00455 -0.00316
O26 0.00072 0.00223 0.00335
O27 -0.00227 -0.00414 0.00421
O28 0.00226 -0.00239 -0.00398
O29 -0.00193 -0.00194 0.00349
O30 0.00275 -0.00011 -0.00281
O31 0.00628 -0.00474 0.00226
O32 -0.00463 -0.00057 0.00109
O33 -0.00109 -0.00245 0.00066
O34 0.00286 -0.00297 -0.00184
O35 -0.00173 0.01121 0.00128
O36 -0.00218 0.00258 -0.00099
K1 -0.00039 -0.00089 -0.00015
K2 -0.00057 0.00084 0.00050
K3 0.00038 -0.00315 -0.00088
K4 -0.00064 0.00233 -0.00065
V1 -0.00302 -0.00856 -0.00023
V2 0.00238 -0.00674 -0.00194
V3 -0.00086 -0.00219 0.00036
V4 0.00682 -0.00050 0.00511
V5 0.00236 -0.00044 0.00262
V6 -0.00091 -0.00119 0.00170
V7 -0.01143 0.00869 0.00389
V8 0.00173 -0.00664 -0.00111
V9 0.00245 0.00338 -0.00640
V10 -0.01384 0.00757 -0.00148
V11 -0.00298 0.01311 0.00859
V12 0.00185 0.00336 -0.00148
Rb1 0.02346 -0.02787 0.00453
Rb2 -0.00106 -0.00168 -0.00066
Rb3 0.00127 -0.00179 0.00128
Rb4 -0.00150 0.00161 -0.00112
Ag1 -0.00276 0.00414 -0.00449
Ag2 -0.00010 0.00185 -0.00020
Ag3 -0.00063 0.00023 0.00057
Ag4 0.00044 -0.00071 0.00034

Rb1 moved by 0.01284 0.00775 0.00000; energy -105180.617576
O1 -0.00136 0.00194 -0.00438
O2 0.00211 0.00522 0.00392
O3 -0.00389 -0.00428 0.00347
O4 -0.00061 -0.00603 -0.00393
O5 -0.00325 0.00305 0.00116
O6 -0.00040 -0.00016 -0.00275
O7 0.00721 -0.00083 0.00041
O8 -0.00955 -0.00369 -0.00176
O9 -0.00477 -0.00383 0.00412
O10 0.00252 -0.00222 0.00050
O11 0.00291 0.00357 -0.00275
O12 0.00288 0.01175 0.00029
O13 -0.00055 0.00320 -0.00321
O14 -0.00183 0.00156 0.00375
O15 -0.00028 -0.00047 0.00449
O16 0.00137 -0.00521 -0.00039
O17 0.00191 -0.00193 0.00438
O18 0.00384 0.00169 -0.00038
O19 0.00293 0.00087 -0.00217
O20 -0.00274 -0.00073 0.00142
O21 -0.00154 -0.00246 -0.00109
O22 0.00329 -0.00402 -0.00344
O23 0.00001 0.00221 -0.00062
O24 -0.00270 0.00352 0.00265
O25 0.00611 0.00777 -0.00252
O26 -0.00813 0.00781 0.00348
O27 -0.00174 -0.00265 0.00361
O28 0.00183 -0.00183 -0.00359
O29 -0.00290 -0.00082 0.00217
O30 0.00746 0.00149 -0.00042
O31 -0.00139 0.00116 -0.00327
O32 0.00354 0.00173 0.00480
O33 0.00021 -0.00229 0.00009
O34 -0.00112 -0.00214 0.00123
O35 0.00378 0.00243 0.00002
O36 -0.00296 0.00185 0.00048
K1 0.00039 -0.00092 0.00021
K2 0.00033 0.00036 -0.00055
K3 0.00361 0.00360 0.00422
K4 -0.00010 0.00107 0.00005
V1 0.01523 0.00137 0.00179
V2 -0.00244 -0.00027 0.00347
V3 -0.00069 -0.00082 0.00098
V4 0.00408 0.01162 -0.00420
V5 -0.00061 -0.00010 0.00198
V6 -0.00336 -0.00192 0.00124
V7 -0.00107 -0.00397 -0.00255
V8 0.01069 0.00746 -0.00780
V9 -0.00294 -0.00334 -0.00240
V10 0.00355 -0.00608 -0.00064
V11 -0.00824 0.00234 -0.00081
V12 0.00207 0.00183 -0.00093
Rb1 -0.02194 -0.02866 -0.00397
Rb2 -0.00029 -0.00042 -0.00018
Rb3 0.00083 -0.00179 0.00002
Rb4 -0.00064 0.00167 -0.00041
Ag1 0.00084 -0.00219 0.00081
Ag2 -0.00183 0.00165 0.00065
Ag3 -0.00089 0.00029 -0.00007
Ag4 0.00126 -0.00002 -0.00065

Rb1 moved by -0.01284 -0.00775 0.00000; energy -105180.617525
O1 0.00524 0.00233 -0.00314
O2 -0.00105 0.00275 0.00306
O3 -0.00334 -0.00348 0.00301
O4 -0.00045 -0.00193 -0.00303
O5 -0.00331 0.00007 0.00038
O6 0.00142 0.00131 -0.00058
O7 -0.00023 -0.00190 -0.00191
O8 0.00318 0.00550 0.00603
O9 -0.00051 -0.00287 0.00131
O10 0.00123 -0.00218 0.00167
O11 0.00236 0.00314 -0.00266
O12 -0.00379 -0.00753 -0.00012
O13 -0.00051 0.00475 -0.00375
O14 -0.00209 0.00268 0.00375
O15 0.00136 -0.00745 0.00248
O16 0.00589 -0.00255 -0.00616
O17 -0.00292 0.00310 -0.00107
O18 0.00313 0.00111 -0.00121
O19 0.00344 0.00094 -0.00211
O20 -0.00425 -0.00209 0.00015
O21 -0.00222 -0.00195 -0.00106
O22 0.00197 -0.00269 -0.00196
O23 0.00058 0.00271 0.00071
O24 -0.00257 0.00319 0.00276
O25 0.00113 0.00002 -0.00403
O26 0.00092 -0.00010 0.00301
O27 -0.00218 -0.00157 0.00389
O28 0.00210 -0.00240 -0.00391
O29 -0.00348 -0.00097 0.00210
O30 -0.00116 -0.00329 -0.00386
O31 0.00240 -0.00232 -0.00005
O32 -0.00444 -0.00277 -0.00147
O33 -0.00079 -0.00264 -0.00018
O34 0.00171 -0.00278 -0.00115
O35 -0.00003 0.00202 0.00214
O36 -0.00080 0.00255 -0.00262
K1 -0.00038 -0.00130 -0.00020
K2 -0.00033 0.00134 0.00055
K3 -0.00365 -0.00535 -0.00431
K4 0.00010 0.00114 -0.00005
V1 -0.00997 -0.00627 -0.00313
V2 -0.00077 -0.00209 -0.00987
V3 -0.00178 -0.00238 -0.00058
V4 -0.00093 -0.00915 0.01042
V5 0.00378 -0.00220 0.00441
V6 -0.00170 -0.00303 0.00009
V7 -0.00215 0.00626 -0.00379
V8 -0.00827 -0.01083 0.00752
V9 0.00541 0.00645 0.00207
V10 -0.00605 0.00938 0.00106
V11 0.00320 0.00255 0.00214
V12 0.00302 0.00313 -0.00040
Rb1 0.02398 0.03187 0.00527
Rb2 -0.00181 -0.00260 -0.00121
Rb3 0.00127 -0.00124 0.00138
Rb4 -0.00146 0.00138 -0.00099
Ag1 0.00074 0.00245 -0.00127
Ag2 0.00023 -0.00190 -0.00020
Ag3 -0.00073 -0.00004 0.00052
Ag4 0.00035 -0.00024 0.00019

Rb1 moved by -0.00472 0.00000 0.01424; energy -105180.617514
O1 0.00238 0.00163 -0.00205
O2 0.00019 0.00099 0.00625
O3 -0.00385 -0.00431 0.00259
O4 -0.00055 -0.00245 -0.00238
O5 -0.00098 -0.00022 0.00434
O6 -0.00302 -0.00167 -0.00439
O7 0.00494 -0.00367 0.00253
O8 0.00048 0.00354 0.00473
O9 -0.00248 -0.00330 0.00363
O10 0.00387 -0.00245 -0.00283
O11 0.00373 0.00295 -0.00387
O12 -0.00239 -0.00140 0.00260
O13 -0.00062 0.00395 -0.00408
O14 -0.00196 0.00227 0.00320
O15 0.00395 -0.00726 0.00198
O16 0.00668 0.00012 -0.00468
O17 -0.00192 0.00221 -0.00026
O18 0.00242 -0.00020 -0.00241
O19 0.00194 0.00152 -0.00359
O20 -0.00486 -0.00230 -0.00083
O21 -0.00198 -0.00187 -0.00131
O22 0.00259 -0.00365 -0.00289
O23 0.00054 0.00223 -0.00120
O24 -0.00229 0.00360 0.00120
O25 0.00367 0.00756 -0.00184
O26 -0.00307 0.00425 0.00513
O27 -0.00229 -0.00349 0.00495
O28 0.00170 -0.00171 -0.00428
O29 -0.00728 0.00189 -0.00082
O30 0.00554 0.00034 0.00147
O31 0.00374 -0.00291 0.00093
O32 0.00175 0.00272 0.00437
O33 0.00199 -0.00228 -0.00400
O34 0.00086 -0.00274 0.00045
O35 -0.00011 0.00561 0.00348
O36 -0.00072 0.00243 -0.00224
K1 -0.00001 -0.00123 0.00036
K2 -0.00062 0.00111 0.00114
K3 0.00228 0.00106 -0.00072
K4 0.00029 0.00074 -0.00063
V1 -0.00257 -0.00294 -0.00565
V2 0.00342 0.00854 0.01316
V3 0.00038 -0.00021 0.00376
V4 -0.00543 -0.00664 0.00265
V5 0.00315 -0.00146 0.00536
V6 -0.00125 -0.00201 0.00257
V7 -0.00788 0.00912 -0.00157
V8 -0.00435 -0.01066 0.00140
V9 0.00450 -0.00929 0.01515
V10 -0.00609 0.00250 -0.00441
V11 -0.00825 0.01104 0.00024
V12 0.00456 0.00099 0.00316
Rb1 0.00467 0.00074 -0.04108
Rb2 -0.00093 -0.00125 -0.00125
Rb3 0.00043 -0.00143 0.00260
Rb4 -0.00082 0.00162 -0.00035
Ag1 0.00309 -0.00170 -0.00098
Ag2 0.00017 -0.00010 -0.00103
Ag3 -0.00147 0.00005 0.00142
Ag4 0.00018 -0.00049 0.00079

Rb1 moved by 0.00472 0.00000 -0.01424; energy -105180.617505
O1 0.00156 0.00261 -0.00545
O2 0.00099 0.00695 0.00115
O3 -0.00338 -0.00345 0.00389
O4 -0.00051 -0.00549 -0.00459
O5 -0.00599 0.00308 -0.00281
O6 0.00400 0.00281 0.00105
O7 0.00206 0.00096 -0.00389
O8 -0.00683 -0.00172 -0.00044
O9 -0.00279 -0.00341 0.00177
O10 -0.00012 -0.00195 0.00497
O11 0.00154 0.00376 -0.00153
O12 0.00172 0.00624 -0.00262
O13 -0.00044 0.00400 -0.00288
O14 -0.00196 0.00197 0.00430
O15 -0.00295 -0.00062 0.00498
O16 0.00059 -0.00781 -0.00180
O17 0.00094 -0.00106 0.00359
O18 0.00457 0.00302 0.00083
O19 0.00443 0.00029 -0.00069
O20 -0.00212 -0.00052 0.00241
O21 -0.00178 -0.00253 -0.00085
O22 0.00269 -0.00306 -0.00253
O23 0.00005 0.00270 0.00127
O24 -0.00298 0.00311 0.00422
O25 0.00346 0.00021 -0.00507
O26 -0.00419 0.00353 0.00137
O27 -0.00163 -0.00074 0.00255
O28 0.00222 -0.00252 -0.00322
O29 0.00093 -0.00371 0.00511
O30 0.00082 -0.00210 -0.00571
O31 -0.00276 0.00178 -0.00428
O32 -0.00275 -0.00380 -0.00121
O33 -0.00257 -0.00265 0.00393
O34 -0.00028 -0.00219 -0.00036
O35 0.00395 -0.00130 -0.00137
O36 -0.00303 0.00196 0.00006
K1 0.00000 -0.00099 -0.00036
K2 0.00061 0.00058 -0.00114
K3 -0.00227 -0.00274 0.00076
K4 -0.00029 0.00148 0.00063
V1 0.00762 -0.00204 0.00433
V2 -0.00642 -0.01068 -0.01927
V3 -0.00286 -0.00298 -0.00335
V4 0.00862 0.00900 0.00379
V5 0.00000 -0.00083 0.00101
V6 -0.00383 -0.00295 -0.00123
V7 0.00478 -0.00698 -0.00475
V8 0.00680 0.00732 -0.00188
V9 -0.00213 0.01266 -0.01583
V10 0.00364 0.00066 0.00481
V11 0.00315 -0.00601 0.00105
V12 0.00052 0.00397 -0.00451
Rb1 -0.00264 0.00191 0.04239
Rb2 -0.00118 -0.00179 -0.00015
Rb3 0.00167 -0.00161 -0.00121
Rb4 -0.00129 0.00141 -0.00104
Ag1 -0.00148 0.00196 0.00049
Ag2 -0.00178 -0.00014 0.00148
Ag3 -0.00013 0.00021 -0.00097
Ag4 0.00144 0.00024 -0.00124

Ag1 moved by 0.01284 -0.00775 0.00000; energy -105180.617494
O1 0.00481 0.00192 -0.00409
O2 0.00925 0.00807 0.00285
O3 -0.00326 -0.00244 0.00261
O4 -0.00012 -0.00326 -0.00302
O5 -0.00228 0.00163 0.00076
O6 0.00439 0.00295 0.00053
O7 -0.00050 0.00276 -0.00445
O8 -0.00478 -0.00005 0.00076
O9 -0.00304 -0.00323 0.00349
O10 -0.00096 -0.00181 0.00469
O11 0.00021 0.00321 -0.00260
O12 -0.00312 0.00174 0.00044
O13 -0.00045 0.00377 -0.00320
O14 -0.00199 0.00189 0.00368
O15 0.00072 -0.00378 0.00375
O16 0.00215 -0.00259 -0.00340
O17 -0.00104 0.00013 0.00176
O18 0.00387 0.00141 -0.00052
O19 0.00363 0.00052 -0.00172
O20 -0.00125 -0.00092 0.00156
O21 -0.00015 -0.00173 -0.00111
O22 0.00245 -0.00347 -0.00257
O23 0.00024 0.00257 0.00056
O24 0.00178 0.00246 -0.00082
O25 0.00340 0.00418 -0.00347
O26 -0.00499 0.00799 0.00483
O27 -0.00242 -0.00271 0.00374
O28 0.00259 -0.00364 -0.00381
O29 -0.00367 -0.00060 0.00189
O30 -0.00197 -0.00325 -0.00439
O31 0.00325 -0.00351 0.00303
O32 -0.00051 -0.00032 0.00163
O33 -0.00081 -0.00245 -0.00027
O34 0.00062 -0.01486 0.00710
O35 0.00549 0.00106 -0.00101
O36 -0.00202 0.00235 -0.00051
K1 0.00008 0.00051 0.00082
K2 0.00333 -0.00191 0.00357
K3 0.00047 -0.00110 -0.00008
K4 0.00034 0.00140 -0.00029
V1 0.00201 0.00013 -0.00119
V2 0.00040 -0.02137 -0.01044
V3 -0.00256 -0.00350 -0.00159
V4 0.00137 0.00037 0.00255
V5 0.00081 0.00070 0.00157
V6 -0.00277 -0.00212 0.00020
V7 -0.00781 0.00262 -0.00444
V8 0.00566 -0.00159 -0.00091
V9 0.00174 0.00110 -0.00004
V10 0.01717 -0.00162 -0.01805
V11 0.00351 0.00242 0.00243
V12 -0.00304 0.00348 0.00311
Rb1 0.00477 -0.00225 0.00494
Rb2 -0.00186 -0.00367 -0.00009
Rb3 0.00167 -0.00136 0.00014
Rb4 -0.00116 0.00131 -0.00138
Ag1 -0.03303 0.02945 0.01039
Ag2 -0.00100 0.00125 0.00077
Ag3 -0.00027 -0.00013 0.00017
Ag4 0.00064 -0.00009 -0.00086

Ag1 moved by -0.01284 0.00775 0.00000; energy -105180.617477
O1 -0.00087 0.00259 -0.00353
O2 -0.00892 0.00072 0.00473
O3 -0.00396 -0.00531 0.00388
O4 -0.00094 -0.00468 -0.00394
O5 -0.00475 0.00120 0.00080
O6 -0.00341 -0.00181 -0.00387
O7 0.00749 -0.00559 0.00288
O8 -0.00155 0.00189 0.00355
O9 -0.00220 -0.00348 0.00188
O10 0.00471 -0.00260 -0.00254
O11 0.00503 0.00349 -0.00281
O12 0.00254 0.00321 -0.00052
O13 -0.00062 0.00414 -0.00375
O14 -0.00193 0.00235 0.00382
O15 0.00033 -0.00417 0.00321
O16 0.00509 -0.00514 -0.00308
O17 0.00003 0.00104 0.00156
O18 0.00312 0.00141 -0.00105
O19 0.00273 0.00129 -0.00255
O20 -0.00576 -0.00187 0.00006
O21 -0.00371 -0.00275 -0.00098
O22 0.00283 -0.00324 -0.00285
O23 0.00035 0.00235 -0.00049
O24 -0.00709 0.00429 0.00640
O25 0.00383 0.00358 -0.00301
O26 -0.00224 -0.00023 0.00165
O27 -0.00150 -0.00154 0.00376
O28 0.00132 -0.00059 -0.00369
O29 -0.00270 -0.00122 0.00240
O30 0.00833 0.00144 0.00013
O31 -0.00228 0.00237 -0.00638
O32 -0.00049 -0.00083 0.00171
O33 0.00022 -0.00247 0.00018
O34 0.00073 0.00871 -0.00738
O35 -0.00168 0.00331 0.00315
O36 -0.00174 0.00205 -0.00165
K1 -0.00009 -0.00273 -0.00083
K2 -0.00326 0.00355 -0.00348
K3 -0.00047 -0.00060 0.00008
K4 -0.00035 0.00082 0.00029
V1 0.00304 -0.00529 -0.00006
V2 -0.00356 0.01931 0.00415
V3 0.00008 0.00030 0.00201
V4 0.00179 0.00190 0.00384
V5 0.00254 -0.00297 0.00464
V6 -0.00231 -0.00284 0.00114
V7 0.00461 -0.00032 -0.00188
V8 -0.00323 -0.00165 0.00051
V9 0.00073 0.00210 -0.00037
V10 -0.01942 0.00476 0.01822
V11 -0.00856 0.00257 -0.00111
V12 0.00818 0.00145 -0.00460
Rb1 -0.00274 0.00538 -0.00366
Rb2 -0.00025 0.00062 -0.00130
Rb3 0.00043 -0.00168 0.00126
Rb4 -0.00095 0.00173 -0.00002
Ag1 0.03439 -0.02907 -0.01093
Ag2 -0.00059 -0.00149 -0.00030
Ag3 -0.00133 0.00039 0.00028
Ag4 0.00097 -0.00016 0.00042

Ag1 moved by 0.01284 0.00775 0.00000; energy -105180.617369
O1 0.01736 0.00795 -0.00917
O2 0.00271 0.00480 0.00359
O3 -0.00334 -0.00439 0.00360
O4 -0.00021 -0.00526 -0.00409
O5 -0.00002 -0.00149 0.00296
O6 0.00163 -0.00012 -0.00199
O7 0.00289 -0.00103 -0.00165
O8 -0.00810 -0.00315 -0.00151
O9 -0.00508 -0.00339 0.00610
O10 0.00159 -0.00240 0.00172
O11 0.00011 0.00368 -0.00234
O12 -0.00381 0.00243 0.00067
O13 -0.00131 0.00053 -0.00203
O14 -0.00222 0.00176 0.00356
O15 0.00097 -0.00222 0.00354
O16 0.00296 -0.00288 -0.00313
O17 -0.00406 0.00178 0.00034
O18 0.00333 0.00127 -0.00082
O19 0.00290 0.00086 -0.00240
O20 -0.00099 0.00176 0.00490
O21 0.00238 0.01850 0.00044
O22 0.00239 -0.00347 -0.00285
O23 0.00015 0.00228 0.00040
O24 0.00289 0.00498 -0.00043
O25 0.00356 0.00413 -0.00330
O26 -0.00391 0.00485 0.00370
O27 -0.00340 -0.00385 0.00372
O28 0.00229 -0.00291 -0.00379
O29 -0.00349 -0.00035 0.00177
O30 0.00157 -0.00118 -0.00280
O31 0.00249 -0.00091 0.00013
O32 -0.00042 -0.00046 0.00184
O33 -0.00048 -0.00235 -0.00002
O34 0.00053 -0.00275 0.00182
O35 0.00561 0.00222 -0.00008
O36 -0.00177 0.00204 -0.00070
K1 0.00287 0.00134 0.00283
K2 0.00037 -0.00094 0.00102
K3 0.00056 -0.00071 0.00004
K4 0.00072 0.00101 -0.00034
V1 0.00769 0.01826 -0.00937
V2 -0.00327 -0.00236 -0.00333
V3 -0.00108 -0.00081 -0.00005
V4 0.00050 0.00337 0.00170
V5 0.01709 0.00313 -0.01454
V6 -0.00221 -0.00215 0.00096
V7 -0.00727 -0.00094 -0.00122
V8 0.00847 -0.00135 0.00013
V9 0.00154 0.00112 -0.00025
V10 0.00221 -0.00102 -0.00420
V11 0.00081 0.00356 0.00035
V12 -0.00465 -0.00004 0.00124
Rb1 0.00095 -0.00056 0.00173
Rb2 -0.00197 0.00010 -0.00012
Rb3 0.00125 -0.00183 0.00039
Rb4 -0.00119 0.00158 -0.00131
Ag1 -0.04293 -0.04541 0.01883
Ag2 0.00164 0.00291 0.00453
Ag3 -0.00034 0.00050 0.00008
Ag4 0.00055 -0.00001 -0.00080

Ag1 moved by -0.01284 -0.00775 0.00000; energy -105180.617347
O1 -0.01226 -0.00221 0.00063
O2 -0.00163 0.00335 0.00342
O3 -0.00390 -0.00338 0.00288
O4 -0.00085 -0.00267 -0.00286
O5 -0.00700 0.00432 -0.00141
O6 -0.00063 0.00127 -0.00135
O7 0.00407 -0.00177 0.00006
O8 0.00175 0.00497 0.00582
O9 -0.00017 -0.00333 -0.00070
O10 0.00214 -0.00200 0.00046
O11 0.00514 0.00304 -0.00308
O12 0.00325 0.00249 -0.00076
O13 0.00026 0.00738 -0.00492
O14 -0.00170 0.00247 0.00395
O15 0.00009 -0.00573 0.00343
O16 0.00428 -0.00489 -0.00337
O17 0.00305 -0.00062 0.00296
O18 0.00365 0.00154 -0.00075
O19 0.00347 0.00094 -0.00188
O20 -0.00596 -0.00453 -0.00326
O21 -0.00702 -0.02478 -0.00192
O22 0.00288 -0.00324 -0.00256
O23 0.00044 0.00264 -0.00033
O24 -0.00820 0.00170 0.00598
O25 0.00368 0.00363 -0.00319
O26 -0.00331 0.00290 0.00278
O27 -0.00051 -0.00037 0.00377
O28 0.00164 -0.00133 -0.00371
O29 -0.00288 -0.00145 0.00251
O30 0.00482 -0.00060 -0.00146
O31 -0.00146 -0.00022 -0.00350
O32 -0.00056 -0.00069 0.00150
O33 -0.00011 -0.00258 -0.00005
O34 0.00020 -0.00229 -0.00185
O35 -0.00182 0.00224 0.00201
O36 -0.00198 0.00236 -0.00146
K1 -0.00282 -0.00351 -0.00276
K2 -0.00038 0.00264 -0.00102
K3 -0.00057 -0.00098 -0.00004
K4 -0.00072 0.00121 0.00033
V1 -0.00256 -0.02301 0.00792
V2 0.00012 -0.00008 -0.00310
V3 -0.00139 -0.00238 0.00046
V4 0.00266 -0.00109 0.00469
V5 -0.01406 -0.00547 0.02108
V6 -0.00286 -0.00280 0.00037
V7 0.00404 0.00321 -0.00505
V8 -0.00606 -0.00185 -0.00049
V9 0.00093 0.00207 -0.00017
V10 -0.00486 0.00420 0.00473
V11 -0.00586 0.00136 0.00099
V12 0.00973 0.00498 -0.00267
Rb1 0.00116 0.00359 -0.00033
Rb2 -0.00011 -0.00313 -0.00128
Rb3 0.00085 -0.00120 0.00100
Rb4 -0.00091 0.00146 -0.00009
Ag1 0.04430 0.04593 -0.01891
Ag2 -0.00329 -0.00322 -0.00419
Ag3 -0.00127 -0.00024 0.00038
Ag4 0.00106 -0.00025 0.00035

Ag1 moved by -0.00472 0.00000 0.01424; energy -105180.617378
O1 -0.00666 0.00007 0.00010
O2 -0.00551 0.00165 0.00580
O3 -0.00390 -0.00327 0.00305
O4 -0.00078 -0.00505 -0.00387
O5 -0.00586 0.00362 -0.00035
O6 -0.00202 -0.00133 -0.00271
O7 0.00632 -0.00412 0.00246
O8 -0.00019 0.00329 0.00502
O9 -0.00077 -0.00332 0.00035
O10 0.00389 -0.00244 -0.00117
O11 0.00255 0.00341 -0.00125
O12 -0.00056 0.00242 0.00153
O13 0.00012 0.00589 -0.00434
O14 -0.00205 0.00087 0.00272
O15 0.00085 -0.00095 0.00075
O16 0.00427 -0.00349 -0.00237
O17 0.00305 -0.00124 0.00402
O18 0.00084 -0.00159 -0.00460
O19 0.00169 0.00177 -0.00351
O20 0.00034 0.00041 -0.00141
O21 -0.00430 -0.01333 0.00070
O22 0.00267 -0.00357 -0.00385
O23 0.00043 0.00218 -0.00084
O24 0.00461 0.00369 -0.00123
O25 0.00354 0.00528 -0.00428
O26 -0.00277 0.00160 0.00232
O27 -0.00115 -0.00188 0.00437
O28 0.00278 -0.00540 -0.00684
O29 -0.00651 0.00208 -0.00191
O30 0.00722 0.00127 0.00020
O31 0.00343 -0.00150 -0.00419
O32 -0.00192 -0.00145 0.00015
O33 -0.00038 -0.00240 -0.00068
O34 -0.00035 0.00346 0.00031
O35 0.00728 0.00223 -0.00173
O36 -0.00162 0.00248 -0.00216
K1 0.00170 0.00010 -0.00098
K2 0.00177 -0.00044 -0.00112
K3 0.00001 -0.00088 0.00060
K4 -0.00063 0.00120 0.00103
V1 -0.00120 -0.01694 0.00426
V2 -0.00342 0.01364 0.00035
V3 0.00019 -0.00116 0.00228
V4 0.00294 0.00098 0.00549
V5 -0.01210 -0.00816 0.00965
V6 -0.00030 -0.00086 0.00385
V7 -0.00789 0.00021 0.01777
V8 -0.00244 -0.00152 -0.00410
V9 0.00383 0.00006 0.00287
V10 -0.01487 0.00684 0.00720
V11 -0.00630 0.00215 -0.00311
V12 -0.00374 0.00234 0.02306
Rb1 0.00335 -0.00041 -0.00001
Rb2 -0.00026 -0.00141 -0.00202
Rb3 0.00035 -0.00162 0.00169
Rb4 -0.00136 0.00150 0.00061
Ag1 0.03119 0.01051 -0.05060
Ag2 0.00148 0.00255 -0.00141
Ag3 -0.00110 0.00019 0.00070
Ag4 0.00021 -0.00022 0.00134

Ag1 moved by 0.00472 0.00000 -0.01424; energy -105180.617391
O1 0.01124 0.00509 -0.00783
O2 0.00615 0.00692 0.00134
O3 -0.00333 -0.00449 0.00344
O4 -0.00028 -0.00287 -0.00310
O5 -0.00118 -0.00077 0.00189
O6 0.00304 0.00248 -0.00060
O7 0.00065 0.00131 -0.00405
O8 -0.00614 -0.00146 -0.00070
O9 -0.00447 -0.00340 0.00502
O10 -0.00016 -0.00197 0.00336
O11 0.00272 0.00330 -0.00416
O12 -0.00003 0.00250 -0.00162
O13 -0.00119 0.00204 -0.00262
O14 -0.00187 0.00336 0.00478
O15 0.00020 -0.00701 0.00623
O16 0.00296 -0.00426 -0.00411
O17 -0.00403 0.00238 -0.00067
O18 0.00616 0.00442 0.00304
O19 0.00468 0.00003 -0.00076
O20 -0.00731 -0.00322 0.00299
O21 0.00026 0.00834 -0.00283
O22 0.00261 -0.00314 -0.00156
O23 0.00015 0.00274 0.00092
O24 -0.00947 0.00303 0.00724
O25 0.00370 0.00248 -0.00221
O26 -0.00446 0.00616 0.00416
O27 -0.00277 -0.00236 0.00313
O28 0.00114 0.00116 -0.00068
O29 0.00013 -0.00388 0.00618
O30 -0.00087 -0.00308 -0.00449
O31 -0.00248 0.00036 0.00087
O32 0.00092 0.00030 0.00317
O33 -0.00021 -0.00253 0.00060
O34 0.00123 -0.00880 -0.00031
O35 -0.00385 0.00206 0.00331
O36 -0.00214 0.00192 0.00000
K1 -0.00170 -0.00232 0.00096
K2 -0.00176 0.00213 0.00110
K3 -0.00001 -0.00081 -0.00060
K4 0.00063 0.00103 -0.00103
V1 0.00628 0.01196 -0.00556
V2 0.00027 -0.01591 -0.00675
V3 -0.00269 -0.00203 -0.00189
V4 0.00023 0.00129 0.00092
V5 0.01521 0.00579 -0.00340
V6 -0.00479 -0.00410 -0.00252
V7 0.00480 0.00211 -0.02449
V8 0.00489 -0.00168 0.00367
V9 -0.00133 0.00313 -0.00327
V10 0.01248 -0.00374 -0.00670
V11 0.00124 0.00281 0.00446
V12 0.00879 0.00264 -0.02407
Rb1 -0.00126 0.00345 0.00144
Rb2 -0.00184 -0.00162 0.00062
Rb3 0.00175 -0.00141 -0.00029
Rb4 -0.00075 0.00153 -0.00201
Ag1 -0.02990 -0.01058 0.05022
Ag2 -0.00312 -0.00284 0.00188
Ag3 -0.00051 0.00006 -0.00025
Ag4 0.00140 -0.00003 -0.00179
```

The force constants are Φ(iα, jβ) = −ΔF(jβ)/Δu(iα), with the forces at rest taken off. In the first cell the force on O1 changes by -0.09472 eV/Å along its shift, so its spring that way is 0.09472/0.015 = 6.315 eV/Å² from this one sense. The two senses are averaged, and symmetry supplies the other atoms.

An exact Φ is symmetric, and each row sums to zero over the atoms, since moving the whole crystal costs nothing. The raw one is asymmetric by 0.0011 eV/Å² in root mean square and 0.02 at most, and its sums miss zero by up to 0.0005. Both faults were taken out. That repair, weighted by the masses and applied to a mode's eigenvector, measures the mode's noise, which is taken as no less than the root-mean-square asymmetry divided by the mode's mean mass, weighted by the squared displacements. For the lowest mode its size is 5.41e-05 eV/Å²/amu, which is worth 521.47 × √5.41e-05 = 3.8 cm⁻¹. A mode whose frequency is under its own noise can't be told from zero.

Each site's own block of Φ gives the springs that hold it when all other atoms stand still, and the frequencies at which it would rattle alone:

| Site | Atoms | Principal springs (eV/Å²) | Lone frequencies (cm⁻¹) |
| --- | --- | --- | --- |
| O1 | 4 | 3.06 3.60 38.55 | 228 247 809 |
| O2 | 4 | 3.54 3.77 38.28 | 245 253 807 |
| O3 | 4 | 3.23 3.83 41.01 | 234 255 835 |
| O5 | 4 | 4.33 9.11 31.34 | 271 393 730 |
| O6 | 4 | 4.23 10.06 30.73 | 268 413 723 |
| O8 | 4 | 4.20 7.92 33.47 | 267 367 754 |
| O9 | 4 | 3.55 5.27 38.75 | 246 299 812 |
| O10 | 4 | 3.19 5.28 36.33 | 233 300 786 |
| O12 | 4 | 4.08 5.00 38.94 | 263 291 814 |
| K1 | 2 | 1.95 2.64 3.87 | 116 136 164 |
| K2 | 2 | 2.66 3.93 4.56 | 136 165 178 |
| V1 | 4 | 34.91 49.86 60.33 | 432 516 568 |
| V2 | 4 | 34.68 49.14 58.44 | 430 512 559 |
| V3 | 4 | 35.49 50.95 60.66 | 435 522 569 |
| Rb1 | 4 | 1.69 3.12 3.86 | 73 100 111 |
| Ag1 | 4 | 1.93 3.66 5.41 | 70 96 117 |

#### The modes

Dividing Φ by the square roots of the two masses gives the dynamical matrix, whose eigenvalues are the squared frequencies. Three are the crystal's rigid translations, which leaves 177 optical modes. The matrix was first split by the point group's representations, so that each mode has a label however close two frequencies lie. By symmetry the optical modes are 44Ag + 46Bg, allowed in Raman spectra alone; 43Au + 44Bu, allowed in infrared spectra alone.

For the highest mode the eigenvalue is 3.5541 eV/Å²/amu, and 521.47 × √3.5541 = 983.1 cm⁻¹. These are transverse frequencies, without the field of a long polar wave. The number of atoms that take part is the inverse of the sum of the squares of their shares of the kinetic energy.

| Mode | cm⁻¹ | THz | Symmetry | Allowed in | Atoms taking part | Kinetic energy and motion |
| --- | --- | --- | --- | --- | --- | --- |
| 1 | 29.2 | 0.88 | Bg | Raman | 23.6 | Rb 35%, V 26%, O 20% |
| 2 | 31.2 | 0.94 | Bu | infrared | 16.6 | Rb 45%, O 28%, Ag 15% |
| 3 | 36.0 | 1.08 | Ag | Raman | 18.0 | Rb 39%, O 25%, Ag 24% |
| 4 | 43.1 | 1.29 | Au | infrared | 9.1 | Rb 64%, O 16% |
| 5 | 48.6 | 1.46 | Bu | infrared | 34.2 | O 39%, K 24%, V 18% |
| 6 | 50.5 | 1.51 | Bg | Raman | 16.2 | Ag 45%, O 27% |
| 7 | 52.6 | 1.58 | Au | infrared | 6.7 | Ag 77% |
| 8 | 58.3 | 1.75 | Bg | Raman | 34.8 | O 43%, V 18% |
| 9 | 60.9 | 1.83 | Bg | Raman | 12.6 | Ag 51% |
| 10 | 62.9 | 1.88 | Ag | Raman | 36.2 | O 39%, V 30%, Ag 19% |
| 11 | 63.7 | 1.91 | Bu | infrared | 29.2 | O 32%, V 22%, Rb 22% |
| 12 | 65.6 | 1.97 | Ag | Raman | 25.2 | Rb 28%, O 26%, V 23% |
| 13 | 67.5 | 2.02 | Ag | Raman | 13.4 | Ag 52%, O 22%, V 20% |
| 14 | 68.9 | 2.07 | Bu | infrared | 8.9 | Ag 66% |
| 15 | 69.3 | 2.08 | Au | infrared | 16.6 | Ag 45%, O 32%, V 16% |
| 16 | 70.2 | 2.10 | Ag | Raman | 23.4 | Ag 27%, Rb 27%, O 22% |
| 17 | 74.9 | 2.24 | Bg | Raman | 25.6 | Ag 30%, O 28%, Rb 21% |
| 18 | 75.4 | 2.26 | Ag | Raman | 26.6 | Ag 31%, V 29%, O 28% |
| 19 | 75.7 | 2.27 | Au | infrared | 15.5 | Rb 46%, O 23%, V 16% |
| 20 | 77.7 | 2.33 | Bg | Raman | 30.7 | O 37%, Rb 26%, V 23% |
| 21 | 80.2 | 2.40 | Bu | infrared | 22.5 | O 40%, Ag 36%, V 17% |
| 22 | 80.6 | 2.42 | Au | infrared | 34.1 | O 36%, V 26%, Ag 23% |
| 23 | 81.3 | 2.44 | Ag | Raman | 24.3 | O 40%, Rb 34%, V 20% |
| 24 | 83.7 | 2.51 | Ag | Raman | 27.7 | O 29%, Ag 29%, K 15% |
| 25 | 84.4 | 2.53 | Bg | Raman | 24.8 | Ag 34%, O 31%, V 19% |
| 26 | 88.9 | 2.67 | Ag | Raman | 26.8 | O 30%, Ag 29%, Rb 20% |
| 27 | 90.1 | 2.70 | Au | infrared | 35.9 | O 47%, V 28% |
| 28 | 92.8 | 2.78 | Bg | Raman | 16.9 | Rb 41%, O 24%, Ag 23% |
| 29 | 93.9 | 2.82 | Bg | Raman | 14.6 | Rb 50%, O 25% |
| 30 | 94.5 | 2.83 | Bu | infrared | 20.1 | O 30%, K 28%, V 21% |
| 31 | 95.5 | 2.86 | Bu | infrared | 18.0 | Ag 37%, O 26%, K 17% |
| 32 | 97.3 | 2.92 | Ag | Raman | 12.5 | Rb 52%, Ag 19%, O 16% |
| 33 | 97.8 | 2.93 | Bg | Raman | 15.9 | K 42%, O 24%, V 23% |
| 34 | 99.6 | 2.99 | Au | infrared | 30.6 | O 42%, V 29%, Ag 26% |
| 35 | 102.4 | 3.07 | Bu | infrared | 23.8 | O 31%, K 30%, Rb 22% |
| 36 | 103.8 | 3.11 | Bg | Raman | 17.9 | K 34%, O 22%, Rb 19% |
| 37 | 106.4 | 3.19 | Au | infrared | 21.7 | Rb 33%, O 30%, K 22% |
| 38 | 108.2 | 3.24 | Bu | infrared | 9.3 | Rb 63% |
| 39 | 109.7 | 3.29 | Bu | infrared | 26.1 | O 34%, K 24% |
| 40 | 112.4 | 3.37 | Bu | infrared | 17.5 | O 31%, K 31%, Rb 30% |
| 41 | 112.4 | 3.37 | Bg | Raman | 7.6 | K 54%, Ag 19%, O 15% |
| 42 | 112.6 | 3.37 | Au | infrared | 28.2 | O 40%, Rb 30%, V 21% |
| 43 | 116.0 | 3.48 | Au | infrared | 25.9 | O 32%, Rb 31%, V 19% |
| 44 | 118.3 | 3.55 | Ag | Raman | 23.3 | O 35%, Rb 31%, K 19% |
| 45 | 123.1 | 3.69 | Bu | infrared | 39.9 | O 55%, K 19% |
| 46 | 125.1 | 3.75 | Ag | Raman | 39.4 | O 81% |
| 47 | 125.9 | 3.77 | Au | infrared | 33.6 | O 39%, Rb 19%, V 16% |
| 48 | 130.3 | 3.91 | Bu | infrared | 13.2 | O 52%, K 39% |
| 49 | 132.6 | 3.97 | Bg | Raman | 26.7 | O 26%, Ag 23%, Rb 19% |
| 50 | 133.7 | 4.01 | Bg | Raman | 14.0 | K 42%, O 40% |
| 51 | 135.4 | 4.06 | Ag | Raman | 37.6 | O 51%, V 26% |
| 52 | 145.3 | 4.36 | Ag | Raman | 49.4 | O 58%, V 20% |
| 53 | 145.4 | 4.36 | Bu | infrared | 16.1 | K 41%, O 28%, V 15% |
| 54 | 146.2 | 4.38 | Bg | Raman | 32.8 | O 41%, K 26%, V 22% |
| 55 | 148.4 | 4.45 | Au | infrared | 38.6 | O 71%, V 15% |
| 56 | 157.5 | 4.72 | Bu | infrared | 38.3 | O 47%, K 21%, V 20% |
| 57 | 157.7 | 4.73 | Bg | Raman | 42.6 | O 66% |
| 58 | 157.8 | 4.73 | Au | infrared | 28.3 | O 36%, K 26%, V 17% |
| 59 | 160.1 | 4.80 | Ag | Raman | 17.9 | O 40%, K 30%, V 17% |
| 60 | 163.6 | 4.90 | Au | infrared | 34.0 | O 71%, V 16% |
| 61 | 166.2 | 4.98 | Bg | Raman | 39.5 | O 69%, V 16% |
| 62 | 169.6 | 5.08 | Au | infrared | 30.9 | O 75% |
| 63 | 170.6 | 5.12 | Bu | infrared | 22.4 | O 57%, K 25% |
| 64 | 174.1 | 5.22 | Bg | Raman | 30.2 | O 59%, V 22%, K 15% |
| 65 | 175.2 | 5.25 | Ag | Raman | 10.5 | K 49%, O 38% |
| 66 | 178.2 | 5.34 | Au | infrared | 27.4 | O 74%, V 19% |
| 67 | 178.7 | 5.36 | Bg | Raman | 48.0 | O 56%, V 23% |
| 68 | 179.0 | 5.37 | Ag | Raman | 34.5 | O 64%, V 17% |
| 69 | 184.9 | 5.54 | Bu | infrared | 34.6 | O 66%, K 15% |
| 70 | 185.2 | 5.55 | Au | infrared | 14.5 | O 52%, K 35% |
| 71 | 189.1 | 5.67 | Au | infrared | 11.5 | K 40%, O 40% |
| 72 | 190.5 | 5.71 | Bg | Raman | 24.7 | O 77% |
| 73 | 195.0 | 5.85 | Bu | infrared | 21.5 | O 64%, K 24% |
| 74 | 200.0 | 6.00 | Bg | Raman | 16.7 | O 56%, K 30% |
| 75 | 200.5 | 6.01 | Ag | Raman | 38.2 | O 68%, K 15% |
| 76 | 209.4 | 6.28 | Au | infrared | 18.5 | O 90% |
| 77 | 209.4 | 6.28 | Bu | infrared | 19.6 | O 81%, V 17% |
| 78 | 212.7 | 6.38 | Ag | Raman | 25.6 | O 84% |
| 79 | 217.1 | 6.51 | Au | infrared | 27.3 | O 68%, V 28% |
| 80 | 217.8 | 6.53 | Ag | Raman | 23.1 | O 86% |
| 81 | 218.0 | 6.53 | Bg | Raman | 30.9 | O 68%, V 30% |
| 82 | 222.2 | 6.66 | Bg | Raman | 20.5 | O 82%, V 16% |
| 83 | 226.5 | 6.79 | Bu | infrared | 26.0 | O 74%, V 19% |
| 84 | 227.6 | 6.82 | Bu | infrared | 36.5 | O 53%, V 42% |
| 85 | 227.9 | 6.83 | Bu | infrared | 32.8 | O 74%, V 21% |
| 86 | 231.0 | 6.92 | Ag | Raman | 26.8 | O 74%, V 19% |
| 87 | 232.6 | 6.97 | Ag | Raman | 37.2 | O 74%, V 22% |
| 88 | 233.5 | 7.00 | Bg | Raman | 22.4 | O 70%, V 25% |
| 89 | 236.7 | 7.10 | Bg | Raman | 34.0 | O 66%, V 27% |
| 90 | 238.2 | 7.14 | Au | infrared | 24.2 | O 66%, V 33% |
| 91 | 240.0 | 7.19 | Ag | Raman | 29.2 | O 71%, V 24% |
| 92 | 241.4 | 7.24 | Bu | infrared | 28.9 | O 76%, V 19% |
| 93 | 248.6 | 7.45 | Ag | Raman | 36.5 | O 71%, V 29% |
| 94 | 248.6 | 7.45 | Au | infrared | 35.3 | O 59%, V 36% |
| 95 | 254.6 | 7.63 | Bg | Raman | 30.3 | O 85% |
| 96 | 255.3 | 7.65 | Au | infrared | 18.5 | O 89% |
| 97 | 255.9 | 7.67 | Bu | infrared | 22.2 | O 80% |
| 98 | 261.9 | 7.85 | Au | infrared | 23.7 | O 89% |
| 99 | 273.2 | 8.19 | Bg | Raman | 19.1 | O 83% |
| 100 | 304.0 | 9.11 | Bu | infrared | 21.0 | O 86% |
| 101 | 306.6 | 9.19 | Ag | Raman | 21.6 | O 84%, V 15% |
| 102 | 313.8 | 9.41 | Bu | infrared | 19.3 | O 89% |
| 103 | 313.9 | 9.41 | Ag | Raman | 23.6 | O 88% |
| 104 | 323.4 | 9.69 | Bu | infrared | 32.5 | O 78%, V 22% |
| 105 | 325.4 | 9.75 | Bg | Raman | 20.5 | O 95% |
| 106 | 329.7 | 9.89 | Au | infrared | 30.6 | O 84%, V 16% |
| 107 | 332.1 | 9.96 | Ag | Raman | 36.1 | O 81%, V 19% |
| 108 | 336.3 | 10.08 | Bu | infrared | 32.6 | O 83%, V 17% |
| 109 | 336.7 | 10.09 | Bg | Raman | 40.3 | O 75%, V 24% |
| 110 | 342.0 | 10.25 | Au | infrared | 34.7 | O 86% |
| 111 | 343.1 | 10.29 | Bg | Raman | 32.5 | O 89% |
| 112 | 346.8 | 10.40 | Au | infrared | 23.2 | O 89% |
| 113 | 349.8 | 10.49 | Ag | Raman | 38.1 | O 81%, V 19% |
| 114 | 352.7 | 10.57 | Bg | Raman | 37.3 | O 79%, V 21% |
| 115 | 354.1 | 10.62 | Au | infrared | 37.1 | O 78%, V 21% |
| 116 | 354.1 | 10.62 | Ag | Raman | 29.4 | O 86% |
| 117 | 355.2 | 10.65 | Bu | infrared | 39.3 | O 82%, V 17% |
| 118 | 356.2 | 10.68 | Bu | infrared | 32.4 | O 92% |
| 119 | 367.1 | 11.00 | Au | infrared | 21.6 | O 92% |
| 120 | 368.7 | 11.05 | Bg | Raman | 16.9 | O 92% |
| 121 | 369.2 | 11.07 | Ag | Raman | 18.8 | O 89% |
| 122 | 370.8 | 11.12 | Bu | infrared | 24.0 | O 87% |
| 123 | 372.0 | 11.15 | Bg | Raman | 20.4 | O 87% |
| 124 | 372.5 | 11.17 | Au | infrared | 24.8 | O 92% |
| 125 | 375.1 | 11.25 | Bu | infrared | 22.6 | O 87% |
| 126 | 375.3 | 11.25 | Ag | Raman | 20.5 | O 88% |
| 127 | 376.4 | 11.28 | Bg | Raman | 18.5 | O 88% |
| 128 | 376.5 | 11.29 | Ag | Raman | 13.7 | O 90% |
| 129 | 382.4 | 11.46 | Au | infrared | 36.0 | O 83%, V 17% |
| 130 | 493.8 | 14.81 | Bu | infrared | 31.1 | O 63%, V 37% |
| 131 | 499.3 | 14.97 | Bg | Raman | 23.2 | O 56%, V 44% |
| 132 | 503.3 | 15.09 | Au | infrared | 27.9 | O 57%, V 43% |
| 133 | 512.6 | 15.37 | Ag | Raman | 22.0 | O 56%, V 44% |
| 134 | 523.3 | 15.69 | Au | infrared | 26.0 | O 53%, V 47% |
| 135 | 529.5 | 15.87 | Bu | infrared | 19.5 | V 60%, O 40% |
| 136 | 533.8 | 16.00 | Bg | Raman | 23.3 | O 63%, V 37% |
| 137 | 535.7 | 16.06 | Ag | Raman | 23.6 | O 50%, V 50% |
| 138 | 553.1 | 16.58 | Au | infrared | 16.9 | V 59%, O 41% |
| 139 | 553.9 | 16.61 | Ag | Raman | 19.6 | V 53%, O 47% |
| 140 | 554.2 | 16.62 | Bu | infrared | 17.0 | V 53%, O 47% |
| 141 | 564.2 | 16.91 | Bg | Raman | 20.6 | V 66%, O 34% |
| 142 | 677.0 | 20.30 | Ag | Raman | 17.6 | O 80%, V 20%; stretches V–O |
| 143 | 677.7 | 20.32 | Bu | infrared | 17.4 | O 80%, V 20%; stretches V–O |
| 144 | 739.6 | 22.17 | Au | infrared | 13.6 | O 78%, V 21%; stretches V–O |
| 145 | 745.5 | 22.35 | Bg | Raman | 15.6 | O 78%, V 22%; stretches V–O |
| 146 | 762.3 | 22.85 | Bg | Raman | 13.3 | O 77%, V 23%; stretches V–O |
| 147 | 762.4 | 22.86 | Au | infrared | 19.9 | O 77%, V 23%; stretches V–O |
| 148 | 804.5 | 24.12 | Ag | Raman | 15.5 | O 77%, V 23%; stretches V–O |
| 149 | 811.7 | 24.33 | Bu | infrared | 15.3 | O 78%, V 22%; stretches V–O |
| 150 | 828.7 | 24.84 | Au | infrared | 19.0 | O 78%, V 22%; stretches V–O |
| 151 | 833.5 | 24.99 | Ag | Raman | 15.0 | O 77%, V 23%; stretches V–O |
| 152 | 834.6 | 25.02 | Bg | Raman | 23.1 | O 75%, V 25%; stretches V–O |
| 153 | 836.2 | 25.07 | Bu | infrared | 15.9 | O 76%, V 24%; stretches V–O |
| 154 | 895.0 | 26.83 | Au | infrared | 15.2 | O 68%, V 32%; stretches V–O |
| 155 | 901.2 | 27.02 | Ag | Raman | 15.3 | O 68%, V 31%; stretches V–O |
| 156 | 907.0 | 27.19 | Bu | infrared | 13.2 | O 74%, V 26%; stretches V–O |
| 157 | 911.6 | 27.33 | Bg | Raman | 19.6 | O 86%; stretches V–O |
| 158 | 915.1 | 27.43 | Bg | Raman | 18.7 | O 68%, V 32%; stretches V–O |
| 159 | 921.9 | 27.64 | Au | infrared | 22.0 | O 90%; stretches V–O |
| 160 | 922.2 | 27.65 | Bu | infrared | 16.7 | O 67%, V 33%; stretches V–O |
| 161 | 922.5 | 27.66 | Ag | Raman | 13.4 | O 71%, V 29%; stretches V–O |
| 162 | 927.9 | 27.82 | Ag | Raman | 15.6 | O 83%, V 17%; stretches V–O |
| 163 | 932.9 | 27.97 | Bu | infrared | 13.1 | O 71%, V 29%; stretches V–O |
| 164 | 937.3 | 28.10 | Bg | Raman | 28.5 | O 74%, V 26%; stretches V–O |
| 165 | 939.6 | 28.17 | Ag | Raman | 21.5 | O 82%, V 18%; stretches V–O |
| 166 | 939.7 | 28.17 | Bu | infrared | 20.6 | O 88%; stretches V–O |
| 167 | 941.2 | 28.22 | Au | infrared | 14.2 | O 81%, V 19%; stretches V–O |
| 168 | 942.4 | 28.25 | Bu | infrared | 8.2 | O 76%, V 24%; stretches V–O |
| 169 | 946.2 | 28.37 | Au | infrared | 25.9 | O 71%, V 29%; stretches V–O |
| 170 | 950.9 | 28.51 | Bg | Raman | 27.9 | O 81%, V 19%; stretches V–O |
| 171 | 956.4 | 28.67 | Ag | Raman | 27.1 | O 73%, V 27%; stretches V–O |
| 172 | 959.6 | 28.77 | Bg | Raman | 16.7 | O 81%, V 19%; stretches V–O |
| 173 | 965.9 | 28.96 | Bu | infrared | 11.7 | O 79%, V 21%; stretches V–O |
| 174 | 968.6 | 29.04 | Au | infrared | 19.9 | O 80%, V 20%; stretches V–O |
| 175 | 971.9 | 29.14 | Ag | Raman | 11.9 | O 79%, V 21%; stretches V–O |
| 176 | 974.3 | 29.21 | Bg | Raman | 28.4 | O 69%, V 31%; stretches V–O |
| 177 | 983.1 | 29.47 | Au | infrared | 17.4 | O 69%, V 31%; stretches V–O |

The eigenvectors of the lowest and highest modes follow, weighted by mass and of unit length, with one partner of any degenerate set:

| Atom | 29 cm⁻¹ (Bg) | 31 cm⁻¹ (Bu) | 36 cm⁻¹ (Ag) | 974 cm⁻¹ (Bg) | 983 cm⁻¹ (Au) |
| --- | --- | --- | --- | --- | --- |
| O1 | 0.015 -0.077 -0.006 | -0.101 -0.006 -0.060 | -0.056 0.085 0.063 | -0.034 -0.135 0.064 | 0.034 0.139 -0.068 |
| O2 | 0.028 0.077 -0.001 | -0.020 0.054 0.011 | -0.010 -0.039 0.119 | 0.020 -0.227 -0.090 | -0.002 0.039 0.012 |
| O3 | -0.020 0.087 0.010 | -0.108 0.062 0.085 | -0.064 0.044 -0.030 | 0.034 0.192 -0.068 | -0.053 -0.288 0.107 |
| O4 | -0.028 -0.077 0.001 | -0.020 0.054 0.011 | 0.010 0.039 -0.119 | -0.020 0.227 0.090 | -0.002 0.039 0.012 |
| O5 | 0.000 -0.070 0.005 | 0.026 0.062 -0.017 | 0.011 0.070 -0.016 | 0.024 -0.023 0.037 | 0.008 0.003 -0.005 |
| O6 | 0.010 0.079 0.005 | 0.010 0.038 0.009 | 0.005 0.000 0.015 | -0.005 -0.012 -0.026 | 0.025 0.014 0.032 |
| O7 | 0.000 0.070 -0.005 | 0.026 0.062 -0.017 | -0.011 -0.070 0.016 | -0.024 0.023 -0.037 | 0.008 0.003 -0.005 |
| O8 | 0.007 -0.076 -0.014 | 0.032 -0.076 -0.016 | -0.023 0.078 0.027 | 0.032 0.012 0.023 | 0.021 0.005 -0.009 |
| O9 | 0.003 -0.067 -0.011 | -0.022 -0.029 -0.037 | 0.023 0.013 0.058 | -0.071 0.006 0.119 | 0.101 -0.004 -0.134 |
| O10 | 0.016 0.064 -0.004 | -0.008 0.082 -0.014 | 0.018 0.047 0.062 | 0.075 -0.015 -0.103 | 0.019 0.001 -0.003 |
| O11 | -0.003 0.067 0.011 | -0.022 -0.029 -0.037 | -0.023 -0.013 -0.058 | 0.071 -0.006 -0.119 | 0.101 -0.004 -0.134 |
| O12 | 0.005 -0.054 0.011 | 0.021 0.069 0.052 | -0.019 0.021 -0.006 | 0.055 -0.010 -0.052 | 0.078 -0.011 -0.108 |
| O13 | 0.028 -0.077 -0.001 | -0.020 -0.054 0.011 | 0.010 -0.039 -0.119 | 0.020 0.227 -0.090 | 0.002 0.039 -0.012 |
| O14 | 0.015 0.077 -0.006 | -0.101 0.006 -0.060 | 0.056 0.085 -0.063 | -0.034 0.135 0.064 | -0.034 0.139 0.068 |
| O15 | -0.028 0.077 0.001 | -0.020 -0.054 0.011 | -0.010 0.039 0.119 | -0.020 -0.227 0.090 | 0.002 0.039 -0.012 |
| O16 | -0.020 -0.087 0.010 | -0.108 -0.062 0.085 | 0.064 0.044 0.030 | 0.034 -0.192 -0.068 | 0.053 -0.288 -0.107 |
| O17 | 0.010 -0.079 0.005 | 0.010 -0.038 0.009 | -0.005 0.000 -0.015 | -0.005 0.012 -0.026 | -0.025 0.014 -0.032 |
| O18 | 0.000 0.070 0.005 | 0.026 -0.062 -0.017 | -0.011 0.070 0.016 | 0.024 0.023 0.037 | -0.008 0.003 0.005 |
| O19 | 0.007 0.076 -0.014 | 0.032 0.076 -0.016 | 0.023 0.078 -0.027 | 0.032 -0.012 0.023 | -0.021 0.005 0.009 |
| O20 | 0.000 -0.070 -0.005 | 0.026 -0.062 -0.017 | 0.011 -0.070 -0.016 | -0.024 -0.023 -0.037 | -0.008 0.003 0.005 |
| O21 | 0.016 -0.064 -0.004 | -0.008 -0.082 -0.014 | -0.018 0.047 -0.062 | 0.075 0.015 -0.103 | -0.019 0.001 0.003 |
| O22 | 0.003 0.067 -0.011 | -0.022 0.029 -0.037 | -0.023 0.013 -0.058 | -0.071 -0.006 0.119 | -0.101 -0.004 0.134 |
| O23 | 0.005 0.054 0.011 | 0.021 -0.069 0.052 | 0.019 0.021 0.006 | 0.055 0.010 -0.052 | -0.078 -0.011 0.108 |
| O24 | -0.003 -0.067 0.011 | -0.022 0.029 -0.037 | 0.023 -0.013 0.058 | 0.071 0.006 -0.119 | -0.101 -0.004 0.134 |
| O25 | 0.020 -0.087 -0.010 | -0.108 0.062 0.085 | 0.064 -0.044 0.030 | -0.034 -0.192 0.068 | -0.053 -0.288 0.107 |
| O26 | 0.020 0.087 -0.010 | -0.108 -0.062 0.085 | -0.064 -0.044 -0.030 | -0.034 0.192 0.068 | 0.053 -0.288 -0.107 |
| O27 | -0.015 0.077 0.006 | -0.101 -0.006 -0.060 | 0.056 -0.085 -0.063 | 0.034 0.135 -0.064 | 0.034 0.139 -0.068 |
| O28 | -0.015 -0.077 0.006 | -0.101 0.006 -0.060 | -0.056 -0.085 0.063 | 0.034 -0.135 -0.064 | -0.034 0.139 0.068 |
| O29 | -0.007 -0.076 0.014 | 0.032 0.076 -0.016 | -0.023 -0.078 0.027 | -0.032 0.012 -0.023 | -0.021 0.005 0.009 |
| O30 | -0.007 0.076 0.014 | 0.032 -0.076 -0.016 | 0.023 -0.078 -0.027 | -0.032 -0.012 -0.023 | 0.021 0.005 -0.009 |
| O31 | -0.010 0.079 -0.005 | 0.010 -0.038 0.009 | 0.005 0.000 0.015 | 0.005 -0.012 0.026 | -0.025 0.014 -0.032 |
| O32 | -0.010 -0.079 -0.005 | 0.010 0.038 0.009 | -0.005 0.000 -0.015 | 0.005 0.012 0.026 | 0.025 0.014 0.032 |
| O33 | -0.005 -0.054 -0.011 | 0.021 -0.069 0.052 | -0.019 -0.021 -0.006 | -0.055 -0.010 0.052 | -0.078 -0.011 0.108 |
| O34 | -0.005 0.054 -0.011 | 0.021 0.069 0.052 | 0.019 -0.021 0.006 | -0.055 0.010 0.052 | 0.078 -0.011 -0.108 |
| O35 | -0.016 0.064 0.004 | -0.008 -0.082 -0.014 | 0.018 -0.047 0.062 | -0.075 -0.015 0.103 | -0.019 0.001 0.003 |
| O36 | -0.016 -0.064 0.004 | -0.008 0.082 -0.014 | -0.018 -0.047 -0.062 | -0.075 0.015 0.103 | 0.019 0.001 -0.003 |
| K1 | -0.128 0.000 0.064 | -0.026 0.000 -0.046 | 0.000 0.021 0.000 | 0.001 0.000 0.008 | 0.000 -0.005 0.000 |
| K2 | 0.094 0.000 -0.054 | -0.021 0.000 0.098 | 0.000 -0.034 0.000 | 0.004 0.000 0.006 | 0.000 0.003 0.000 |
| K3 | -0.094 0.000 0.054 | -0.021 0.000 0.098 | 0.000 0.034 0.000 | -0.004 0.000 -0.006 | 0.000 0.003 0.000 |
| K4 | 0.128 0.000 -0.064 | -0.026 0.000 -0.046 | 0.000 -0.021 0.000 | -0.001 0.000 -0.008 | 0.000 -0.005 0.000 |
| V1 | 0.004 -0.140 -0.018 | -0.027 -0.025 -0.058 | -0.015 0.114 0.058 | 0.042 0.074 -0.119 | -0.081 -0.078 0.115 |
| V2 | 0.026 0.143 -0.009 | 0.005 0.113 -0.006 | 0.004 -0.026 0.094 | -0.044 0.134 0.125 | -0.020 -0.028 -0.009 |
| V3 | 0.005 0.152 0.015 | -0.015 0.047 0.053 | -0.003 0.075 -0.018 | -0.060 -0.108 0.072 | 0.076 0.163 -0.133 |
| V4 | -0.026 -0.143 0.009 | 0.005 0.113 -0.006 | -0.004 0.026 -0.094 | 0.044 -0.134 -0.125 | -0.020 -0.028 -0.009 |
| V5 | 0.026 -0.143 -0.009 | 0.005 -0.113 -0.006 | -0.004 -0.026 -0.094 | -0.044 -0.134 0.125 | 0.020 -0.028 0.009 |
| V6 | 0.004 0.140 -0.018 | -0.027 0.025 -0.058 | 0.015 0.114 -0.058 | 0.042 -0.074 -0.119 | 0.081 -0.078 -0.115 |
| V7 | -0.026 0.143 0.009 | 0.005 -0.113 -0.006 | 0.004 0.026 0.094 | 0.044 0.134 -0.125 | 0.020 -0.028 0.009 |
| V8 | 0.005 -0.152 0.015 | -0.015 -0.047 0.053 | 0.003 0.075 0.018 | -0.060 0.108 0.072 | -0.076 0.163 0.133 |
| V9 | -0.005 -0.152 -0.015 | -0.015 0.047 0.053 | 0.003 -0.075 0.018 | 0.060 0.108 -0.072 | 0.076 0.163 -0.133 |
| V10 | -0.005 0.152 -0.015 | -0.015 -0.047 0.053 | -0.003 -0.075 -0.018 | 0.060 -0.108 -0.072 | -0.076 0.163 0.133 |
| V11 | -0.004 0.140 0.018 | -0.027 -0.025 -0.058 | 0.015 -0.114 -0.058 | -0.042 -0.074 0.119 | -0.081 -0.078 0.115 |
| V12 | -0.004 -0.140 0.018 | -0.027 0.025 -0.058 | -0.015 -0.114 0.058 | -0.042 0.074 0.119 | 0.081 -0.078 -0.115 |
| Rb1 | -0.272 0.009 0.115 | 0.328 0.026 -0.056 | 0.302 -0.058 0.045 | -0.001 0.003 -0.002 | 0.002 0.002 0.004 |
| Rb2 | 0.272 -0.009 -0.115 | 0.328 0.026 -0.056 | -0.302 0.058 -0.045 | 0.001 -0.003 0.002 | 0.002 0.002 0.004 |
| Rb3 | 0.272 0.009 -0.115 | 0.328 -0.026 -0.056 | 0.302 0.058 0.045 | 0.001 0.003 0.002 | -0.002 0.002 -0.004 |
| Rb4 | -0.272 -0.009 0.115 | 0.328 -0.026 -0.056 | -0.302 -0.058 -0.045 | -0.001 -0.003 -0.002 | -0.002 0.002 -0.004 |
| Ag1 | -0.165 -0.009 0.066 | -0.188 -0.037 0.037 | 0.180 0.029 0.161 | 0.001 0.002 0.001 | 0.004 -0.001 0.003 |
| Ag2 | 0.165 0.009 -0.066 | -0.188 -0.037 0.037 | -0.180 -0.029 -0.161 | -0.001 -0.002 -0.001 | 0.004 -0.001 0.003 |
| Ag3 | -0.165 0.009 0.066 | -0.188 0.037 0.037 | -0.180 0.029 -0.161 | 0.001 -0.002 0.001 | -0.004 -0.001 -0.003 |
| Ag4 | 0.165 -0.009 -0.066 | -0.188 0.037 0.037 | 0.180 -0.029 0.161 | -0.001 0.002 -0.001 | -0.004 -0.001 -0.003 |

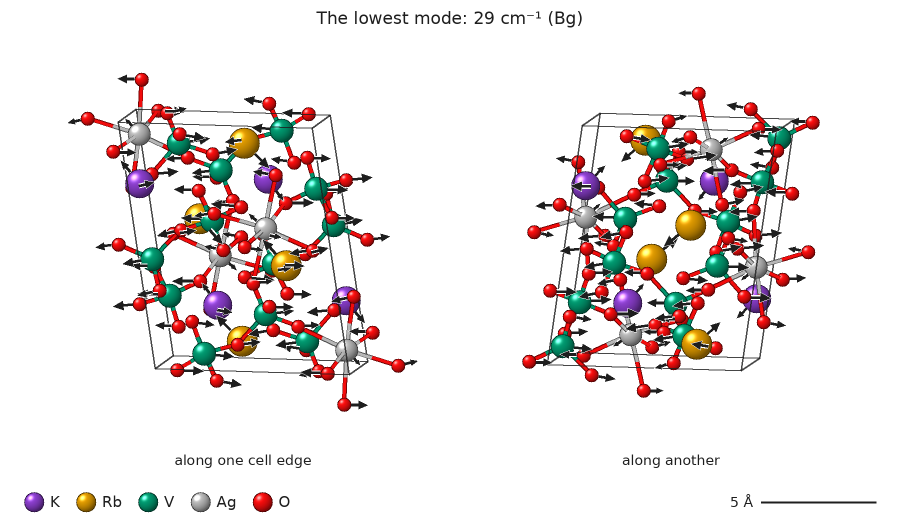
The lowest mode of ordering F1-1 (C2/c), at 29 cm⁻¹ (Bg). Its kinetic energy and motion: Rb 35%, V 26%, O 20%. The arrows give the atoms' displacements, much enlarged and seen along two edges of the cell. Those under 15% of the largest are left out.

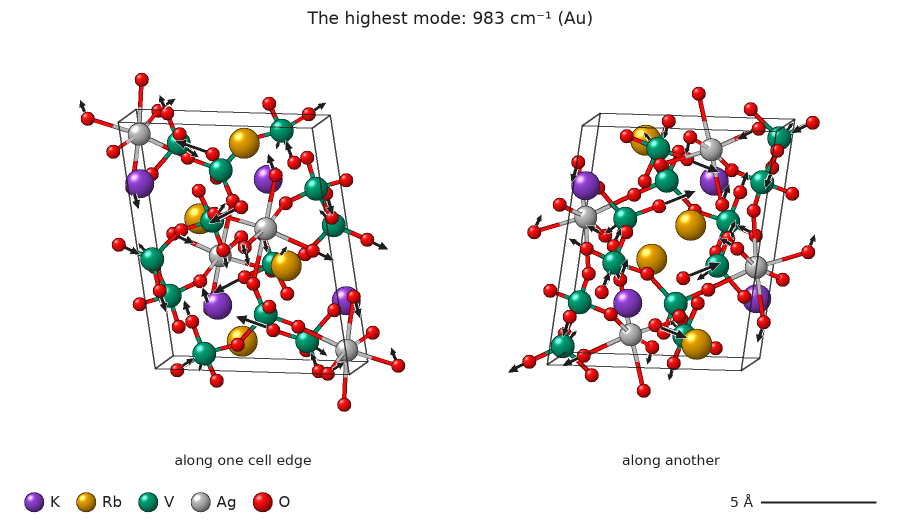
The highest mode of ordering F1-1 (C2/c), at 983 cm⁻¹ (Au). Its kinetic energy and motion: O 69%, V 31%; stretches V–O. The arrows give the atoms' displacements, much enlarged and seen along two edges of the cell. Those under 15% of the largest are left out.

#### Convergence and error bars

To test the settings, a mode was frozen in, by 0.03 Å for the atom that moves most, in both senses. The table has its normal coordinate Q in Å √amu, and the returned forces projected on it, in eV/(Å √amu). The frequency is 521.47 times the root of (F₋ − F₊)/2Q.

| Mode | k-mesh | Cutoff (eV) | Q | F₊ | F₋ | cm⁻¹ |
| --- | --- | --- | --- | --- | --- | --- |
| 678 cm⁻¹ (Bu) | 3×3×2 | 500 | 0.43699 | -0.743932 | 0.743932 | 680.39 |
| 678 cm⁻¹ (Bu) | 4×4×4 | 500 | 0.43699 | -0.743933 | 0.743933 | 680.39 |
| 678 cm⁻¹ (Bu) | 3×3×2 | 650 | 0.43699 | -0.742440 | 0.742440 | 679.71 |
| 983 cm⁻¹ (Au) | 3×3×2 | 500 | 0.38516 | -1.373617 | 1.373618 | 984.79 |
| 983 cm⁻¹ (Au) | 4×4×4 | 500 | 0.38516 | -1.373616 | 1.373616 | 984.79 |
| 983 cm⁻¹ (Au) | 3×3×2 | 650 | 0.38516 | -1.373956 | 1.373956 | 984.91 |

So the mode at 678 cm⁻¹ (Bu) moves by 0.00 for the finer mesh, 0.68 for the higher cutoff, 2.65 for freezing the mode in place of single atoms and 0.08 for the noise in the force constants, which add in quadrature to ±2.8 cm⁻¹.

So the mode at 983 cm⁻¹ (Au) moves by 0.00 for the finer mesh, 0.12 for the higher cutoff, 1.70 for freezing the mode in place of single atoms and 0.07 for the noise in the force constants, which add in quadrature to ±1.8 cm⁻¹.

The error bars are numerical, and rounded up. They leave out the functional's own error, which is usually the larger, and all effects of temperature.

#### Against the learned potential

The search for structures calculated the same modes in its learned interatomic potential, which is neither PET-MAD nor PET-OMat, and returned the frequencies in the last column.

| Place | DFT (cm⁻¹) | Potential (cm⁻¹) |
| --- | --- | --- |
| 1 | 29 | 30 |
| 2 | 31 | 33 |
| 3 | 36 | 35 |
| 4 | 43 | 43 |
| 5 | 49 | 47 |
| 6 | 50 | 48 |
| 7 | 53 | 50 |
| 8 | 58 | 56 |
| 9 | 61 | 58 |
| 10 | 63 | 60 |
| 11 | 64 | 60 |
| 12 | 66 | 62 |
| 13 | 67 | 64 |
| 14 | 69 | 64 |
| 15 | 69 | 65 |
| 16 | 70 | 66 |
| 17 | 75 | 71 |
| 18 | 75 | 72 |
| 19 | 76 | 73 |
| 20 | 78 | 76 |
| 21 | 80 | 76 |
| 22 | 81 | 76 |
| 23 | 81 | 77 |
| 24 | 84 | 79 |
| 25 | 84 | 80 |
| 26 | 89 | 82 |
| 27 | 90 | 84 |
| 28 | 93 | 85 |
| 29 | 94 | 88 |
| 30 | 95 | 91 |
| 31 | 96 | 91 |
| 32 | 97 | 91 |
| 33 | 98 | 93 |
| 34 | 100 | 95 |
| 35 | 102 | 100 |
| 36 | 104 | 100 |
| 37 | 106 | 102 |
| 38 | 108 | 103 |
| 39 | 110 | 105 |
| 40 | 112 | 106 |
| 41 | 112 | 108 |
| 42 | 113 | 109 |
| 43 | 116 | 110 |
| 44 | 118 | 115 |
| 45 | 123 | 118 |
| 46 | 125 | 119 |
| 47 | 126 | 120 |
| 48 | 130 | 123 |
| 49 | 133 | 125 |
| 50 | 134 | 127 |
| 51 | 135 | 128 |
| 52 | 145 | 137 |
| 53 | 145 | 138 |
| 54 | 146 | 138 |
| 55 | 148 | 141 |
| 56 | 158 | 146 |
| 57 | 158 | 148 |
| 58 | 158 | 150 |
| 59 | 160 | 152 |
| 60 | 164 | 155 |
| 61 | 166 | 158 |
| 62 | 170 | 165 |
| 63 | 171 | 166 |
| 64 | 174 | 167 |
| 65 | 175 | 167 |
| 66 | 178 | 169 |
| 67 | 179 | 172 |
| 68 | 179 | 174 |
| 69 | 185 | 176 |
| 70 | 185 | 177 |
| 71 | 189 | 182 |
| 72 | 190 | 183 |
| 73 | 195 | 189 |
| 74 | 200 | 192 |
| 75 | 201 | 194 |
| 76 | 209 | 205 |
| 77 | 209 | 206 |
| 78 | 213 | 207 |
| 79 | 217 | 214 |
| 80 | 218 | 215 |
| 81 | 218 | 216 |
| 82 | 222 | 217 |
| 83 | 226 | 220 |
| 84 | 228 | 223 |
| 85 | 228 | 224 |
| 86 | 231 | 225 |
| 87 | 233 | 226 |
| 88 | 233 | 229 |
| 89 | 237 | 231 |
| 90 | 238 | 233 |
| 91 | 240 | 235 |
| 92 | 241 | 236 |
| 93 | 249 | 245 |
| 94 | 249 | 246 |
| 95 | 255 | 249 |
| 96 | 255 | 249 |
| 97 | 256 | 251 |
| 98 | 262 | 257 |
| 99 | 273 | 267 |
| 100 | 304 | 300 |
| 101 | 307 | 303 |
| 102 | 314 | 309 |
| 103 | 314 | 310 |
| 104 | 323 | 322 |
| 105 | 325 | 322 |
| 106 | 330 | 328 |
| 107 | 332 | 331 |
| 108 | 336 | 335 |
| 109 | 337 | 336 |
| 110 | 342 | 339 |
| 111 | 343 | 340 |
| 112 | 347 | 344 |
| 113 | 350 | 345 |
| 114 | 353 | 350 |
| 115 | 354 | 350 |
| 116 | 354 | 352 |
| 117 | 355 | 352 |
| 118 | 356 | 354 |
| 119 | 367 | 362 |
| 120 | 369 | 364 |
| 121 | 369 | 365 |
| 122 | 371 | 367 |
| 123 | 372 | 367 |
| 124 | 372 | 368 |
| 125 | 375 | 369 |
| 126 | 375 | 369 |
| 127 | 376 | 370 |
| 128 | 377 | 374 |
| 129 | 382 | 380 |
| 130 | 494 | 491 |
| 131 | 499 | 496 |
| 132 | 503 | 499 |
| 133 | 513 | 508 |
| 134 | 523 | 519 |
| 135 | 529 | 525 |
| 136 | 534 | 527 |
| 137 | 536 | 531 |
| 138 | 553 | 548 |
| 139 | 554 | 548 |
| 140 | 554 | 549 |
| 141 | 564 | 559 |
| 142 | 677 | 642 |
| 143 | 678 | 644 |
| 144 | 740 | 731 |
| 145 | 745 | 735 |
| 146 | 762 | 755 |
| 147 | 762 | 756 |
| 148 | 804 | 810 |
| 149 | 812 | 819 |
| 150 | 829 | 831 |
| 151 | 833 | 837 |
| 152 | 835 | 838 |
| 153 | 836 | 839 |
| 154 | 895 | 902 |
| 155 | 901 | 908 |
| 156 | 907 | 914 |
| 157 | 912 | 914 |
| 158 | 915 | 921 |
| 159 | 922 | 924 |
| 160 | 922 | 925 |
| 161 | 923 | 928 |
| 162 | 928 | 931 |
| 163 | 933 | 933 |
| 164 | 937 | 937 |
| 165 | 940 | 938 |
| 166 | 940 | 939 |
| 167 | 941 | 946 |
| 168 | 942 | 949 |
| 169 | 946 | 951 |
| 170 | 951 | 954 |
| 171 | 956 | 957 |
| 172 | 960 | 958 |
| 173 | 966 | 965 |
| 174 | 969 | 965 |
| 175 | 972 | 967 |
| 176 | 974 | 984 |
| 177 | 983 | 985 |

Paired in order of frequency, the learned potential's 177 optical modes differ from DFT's by 6 cm⁻¹ in root mean square, and by 35 at most. Above 100 cm⁻¹ the potential is 1.3% lower at the median. Its lowest is 30 cm⁻¹ and its highest 985. Each method is on its own relaxed cell.

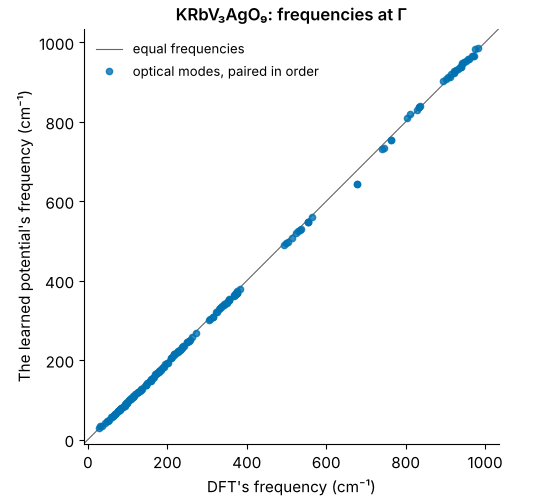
The optical frequencies at Γ of ordering F1-1 (C2/c), in the learned potential against DFT, paired in order of frequency and not by symmetry. An imaginary frequency is drawn as negative.

### Ordering F1-3 (P1)

#### The relaxed cell

Frequencies are curvatures of the energy at its minimum, and a low one moves a lot with a small error in the structure. So the cell and the atoms were relaxed again with the settings that give the forces: r²SCAN+rVV10 in our DFT code, with projector-augmented waves up to 500 eV and a mesh of 3×3×2 k-points through Γ. All the runs here are without spin polarisation or spin–orbit coupling. Our DFT code's steps follow, between which the energy can also shift slightly as the basis follows the cell. The aim was forces under 0.004 eV/Å and stresses under 0.01 GPa.

| Step | Energy above the lowest (meV/atom) | Largest force component (eV/Å) | Pressure (GPa) |
| --- | --- | --- | --- |
| 1 | 0.054 | 0.0568 | 0.000 |
| 2 | 0.016 | 0.0247 | 0.001 |
| 3 | 0.009 | 0.0201 | -0.012 |
| 4 | 0.004 | 0.0069 | 0.001 |
| 5 | 0.003 | 0.0043 | 0.002 |
| 6 | 0.002 | 0.0022 | 0.000 |
| 7 | 0.000 | 0.0022 | 0.000 |

The volume went from 15.623 to 15.628 Å³ per atom. The total energy at rest is -1753.0088 eV per atom, which compares only with runs of the same build and settings. The space group is P1 and the point group 1. The gap on this mesh is 2.19 eV. The primitive cell that it returned, averaged over that symmetry, has these vectors, as rows in Å. They fix the Cartesian axes x, y and z of every tensor below:

```
10.0220  -0.0001   0.0009
 4.7020   8.8650   0.0009
 3.0315   1.8038  10.5543
```

| Atom | Fractional coordinates in the primitive cell |
| --- | --- |
| O1 | 0.91629 0.88632 0.00353 |
| O2 | 0.78697 0.76856 0.82243 |
| O3 | 0.41443 0.44373 0.65594 |
| O4 | 0.19357 0.25799 0.18869 |
| O5 | 0.02155 0.56762 0.10608 |
| O6 | 0.10589 0.63966 0.72437 |
| O7 | 0.95328 0.45107 0.87633 |
| O8 | 0.22239 0.69434 0.93357 |
| O9 | 0.09934 0.76692 0.18147 |
| O10 | 0.89120 0.60628 0.63104 |
| O11 | 0.89405 0.22894 0.81153 |
| O12 | 0.42944 0.73762 0.02451 |
| O13 | 0.26083 0.20224 0.68671 |
| O14 | 0.13417 0.07135 0.48884 |
| O15 | 0.76781 0.79326 0.32900 |
| O16 | 0.54344 0.56838 0.83633 |
| O17 | 0.37097 0.88418 0.77597 |
| O18 | 0.45099 0.95828 0.38909 |
| O19 | 0.31533 0.76337 0.56378 |
| O20 | 0.57002 0.01927 0.60775 |
| O21 | 0.45203 0.08063 0.85590 |
| O22 | 0.24564 0.88288 0.31746 |
| O23 | 0.23241 0.57565 0.47674 |
| O24 | 0.76535 0.09613 0.69241 |
| O25 | 0.56035 0.54078 0.34575 |
| O26 | 0.45115 0.42015 0.15455 |
| O27 | 0.08177 0.13885 0.97989 |
| O28 | 0.89026 0.91624 0.51204 |
| O29 | 0.69836 0.22380 0.44518 |
| O30 | 0.77023 0.30580 0.05630 |
| O31 | 0.63637 0.11156 0.22743 |
| O32 | 0.87850 0.38141 0.28742 |
| O33 | 0.72612 0.44436 0.53440 |
| O34 | 0.56740 0.23476 0.97840 |
| O35 | 0.60059 0.89640 0.14115 |
| O36 | 0.09069 0.45219 0.35326 |
| K1 | 0.05621 0.94285 0.74692 |
| K2 | 0.61085 0.72479 0.58334 |
| K3 | 0.32656 0.00651 0.08698 |
| K4 | 0.00823 0.32612 0.58338 |
| V1 | 0.05970 0.73467 0.06017 |
| V2 | 0.92794 0.62207 0.76048 |
| V3 | 0.27290 0.59947 0.60166 |
| V4 | 0.05084 0.41119 0.23757 |
| V5 | 0.40867 0.05147 0.73571 |
| V6 | 0.28146 0.92351 0.43576 |
| V7 | 0.61919 0.93348 0.26908 |
| V8 | 0.39836 0.71563 0.89521 |
| V9 | 0.70999 0.40435 0.40651 |
| V10 | 0.60010 0.27317 0.10015 |
| V11 | 0.92905 0.27605 0.92650 |
| V12 | 0.73659 0.05812 0.56843 |
| Rb1 | 0.95125 0.06390 0.25003 |
| Rb2 | 0.71767 0.60955 0.08183 |
| Rb3 | 0.26795 0.37833 0.91543 |
| Rb4 | 0.38700 0.27745 0.41943 |
| Ag1 | 0.63953 0.34203 0.75328 |
| Ag2 | 0.33990 0.64238 0.24969 |
| Ag3 | 0.69325 0.98901 0.91669 |
| Ag4 | 0.99174 0.69793 0.41213 |

#### Displaced cells and force constants

Each atom that symmetry doesn't relate to an earlier one was moved by 0.015 Å, in as many directions as its site's symmetry needs, and in both senses unless symmetry turns one into the other. That takes 360 cells, where there would be 360 without symmetry. Our DFT code returned these energies in eV (at zero smearing) and forces along x, y and z in eV/Å, with the shifts in Å:

```
at rest; energy -105180.529330
O1 -0.00109 0.00111 -0.00130
O2 -0.00090 -0.00048 -0.00043
O3 0.00034 -0.00132 0.00111
O4 -0.00032 0.00006 -0.00048
O5 0.00044 0.00063 -0.00028
O6 0.00127 -0.00047 -0.00035
O7 0.00056 -0.00126 -0.00045
O8 -0.00075 0.00034 0.00039
O9 -0.00090 0.00009 -0.00088
O10 -0.00018 -0.00019 -0.00046
O11 -0.00090 0.00044 -0.00102
O12 0.00003 -0.00061 -0.00053
O13 0.00019 0.00032 -0.00092
O14 -0.00036 0.00018 0.00014
O15 -0.00102 -0.00097 -0.00011
O16 0.00028 0.00138 0.00033
O17 0.00028 0.00044 -0.00073
O18 -0.00046 -0.00058 0.00082
O19 -0.00087 -0.00039 0.00055
O20 -0.00069 0.00093 0.00048
O21 -0.00011 -0.00038 -0.00089
O22 -0.00010 -0.00014 -0.00069
O23 0.00104 -0.00018 0.00118
O24 -0.00033 -0.00054 -0.00031
O25 -0.00037 0.00005 -0.00020
O26 -0.00018 0.00130 0.00100
O27 0.00024 -0.00015 0.00075
O28 -0.00033 -0.00049 -0.00113
O29 -0.00011 0.00050 -0.00013
O30 0.00060 0.00000 -0.00046
O31 0.00095 0.00063 -0.00011
O32 0.00022 -0.00122 0.00015
O33 0.00048 -0.00073 -0.00017
O34 0.00077 0.00100 0.00065
O35 0.00047 -0.00079 0.00012
O36 -0.00018 0.00003 0.00052
K1 0.00017 0.00043 -0.00101
K2 0.00006 0.00016 0.00018
K3 0.00025 0.00008 -0.00019
K4 -0.00010 -0.00029 0.00030
V1 0.00163 -0.00170 0.00217
V2 -0.00048 0.00061 0.00148
V3 -0.00089 0.00164 -0.00180
V4 0.00035 0.00032 0.00058
V5 0.00048 -0.00090 0.00134
V6 0.00086 0.00030 -0.00037
V7 -0.00019 0.00129 -0.00037
V8 0.00047 -0.00133 0.00030
V9 0.00002 0.00021 0.00066
V10 -0.00138 -0.00188 -0.00196
V11 -0.00084 0.00177 0.00064
V12 0.00166 0.00058 0.00116
Rb1 0.00003 -0.00019 0.00004
Rb2 0.00003 0.00027 -0.00013
Rb3 0.00011 -0.00047 -0.00004
Rb4 -0.00014 0.00015 0.00024
Ag1 -0.00016 -0.00008 0.00023
Ag2 -0.00001 -0.00013 0.00026
Ag3 0.00017 0.00052 0.00016
Ag4 -0.00012 0.00008 -0.00007

O1 moved by 0.01500 0.00000 0.00000; energy -105180.527670
O1 -0.22030 0.22506 -0.10915
O2 0.00174 0.00994 0.00676
O3 0.00002 -0.00133 0.00075
O4 0.00039 -0.00184 -0.00077
O5 -0.02862 -0.01271 0.00570
O6 -0.00340 0.00006 0.00171
O7 0.00124 0.00161 -0.00268
O8 0.02456 -0.01481 -0.01482
O9 0.01814 0.00083 0.02490
O10 0.00105 0.00075 0.00210
O11 -0.00188 -0.00044 -0.00125
O12 0.00243 -0.00010 0.00067
O13 0.00012 0.00050 -0.00108
O14 -0.00039 0.00004 0.00034
O15 -0.00291 0.00158 -0.00315
O16 0.00220 -0.00162 -0.00170
O17 0.00287 0.00527 -0.00441
O18 0.00452 -0.00152 -0.00266
O19 -0.00092 -0.00023 0.00032
O20 0.00067 0.00026 -0.00080
O21 -0.00415 0.00033 -0.00204
O22 0.00184 0.00127 0.00127
O23 0.00187 -0.00010 0.00310
O24 0.00106 -0.00095 0.00422
O25 -0.00052 0.00039 -0.00050
O26 0.00176 -0.00381 -0.00085
O27 -0.00097 0.00349 -0.00078
O28 -0.00121 0.00032 -0.00030
O29 -0.00074 -0.00129 0.00105
O30 -0.00127 -0.00021 0.00049
O31 0.00062 -0.00330 -0.00018
O32 -0.00276 -0.00114 0.00210
O33 0.00067 -0.00056 0.00013
O34 0.00024 -0.00595 -0.00193
O35 0.00699 -0.00363 -0.01346
O36 0.00004 -0.00015 0.00238
K1 0.00416 -0.00059 -0.00279
K2 -0.00050 0.00000 0.00083
K3 -0.00158 -0.00015 -0.00027
K4 -0.00004 -0.00043 -0.00021
V1 0.19629 -0.19637 0.09639
V2 0.00295 -0.00672 -0.00223
V3 0.00054 0.00048 -0.00395
V4 0.00130 0.00657 -0.00729
V5 -0.00173 -0.00270 0.00351
V6 -0.00299 -0.00052 -0.00080
V7 -0.00021 0.00564 0.01248
V8 -0.01507 -0.00267 0.00643
V9 0.00172 0.00035 -0.00090
V10 0.00031 0.00568 0.00115
V11 0.00204 -0.00121 0.00212
V12 0.00043 0.00034 -0.00141
Rb1 0.00097 -0.00237 -0.00112
Rb2 -0.00261 -0.00246 0.00095
Rb3 0.00019 0.00065 0.00067
Rb4 -0.00057 0.00091 0.00029
Ag1 -0.00017 0.00118 -0.00029
Ag2 -0.00262 0.00115 -0.00113
Ag3 0.01109 -0.00248 0.00456
Ag4 0.00110 -0.00028 -0.00245

O1 moved by -0.01500 0.00000 0.00000; energy -105180.527708
O1 0.21707 -0.21372 0.10252
O2 -0.00358 -0.01092 -0.00768
O3 0.00065 -0.00131 0.00146
O4 -0.00102 0.00189 -0.00020
O5 0.02897 0.01359 -0.00612
O6 0.00595 -0.00099 -0.00240
O7 -0.00012 -0.00415 0.00179
O8 -0.02574 0.01515 0.01546
O9 -0.01970 -0.00090 -0.02633
O10 -0.00139 -0.00112 -0.00301
O11 0.00005 0.00129 -0.00080
O12 -0.00235 -0.00110 -0.00170
O13 0.00026 0.00013 -0.00075
O14 -0.00034 0.00034 -0.00004
O15 0.00091 -0.00354 0.00293
O16 -0.00161 0.00435 0.00232
O17 -0.00228 -0.00430 0.00290
O18 -0.00545 0.00037 0.00432
O19 -0.00082 -0.00055 0.00079
O20 -0.00205 0.00159 0.00179
O21 0.00411 -0.00109 0.00034
O22 -0.00205 -0.00157 -0.00265
O23 0.00022 -0.00026 -0.00072
O24 -0.00171 -0.00012 -0.00481
O25 -0.00022 -0.00028 0.00010
O26 -0.00210 0.00638 0.00284
O27 0.00146 -0.00382 0.00230
O28 0.00056 -0.00130 -0.00195
O29 0.00051 0.00226 -0.00129
O30 0.00247 0.00019 -0.00141
O31 0.00132 0.00461 -0.00005
O32 0.00311 -0.00130 -0.00175
O33 0.00028 -0.00091 -0.00046
O34 0.00128 0.00798 0.00322
O35 -0.00621 0.00209 0.01391
O36 -0.00038 0.00023 -0.00128
K1 -0.00382 0.00144 0.00065
K2 0.00062 0.00032 -0.00046
K3 0.00207 0.00033 -0.00010
K4 -0.00015 -0.00016 0.00079
V1 -0.19026 0.18416 -0.08747
V2 -0.00393 0.00791 0.00518
V3 -0.00232 0.00279 0.00033
V4 -0.00057 -0.00582 0.00829
V5 0.00262 0.00086 -0.00091
V6 0.00472 0.00112 0.00004
V7 -0.00023 -0.00309 -0.01330
V8 0.01588 -0.00005 -0.00577
V9 -0.00164 0.00009 0.00219
V10 -0.00308 -0.00942 -0.00502
V11 -0.00368 0.00483 -0.00084
V12 0.00287 0.00081 0.00367
Rb1 -0.00088 0.00203 0.00121
Rb2 0.00269 0.00300 -0.00120
Rb3 0.00003 -0.00155 -0.00073
Rb4 0.00030 -0.00062 0.00019
Ag1 -0.00015 -0.00133 0.00074
Ag2 0.00258 -0.00140 0.00164
Ag3 -0.01231 0.00411 -0.00503
Ag4 -0.00135 0.00042 0.00229

O1 moved by 0.00703 0.01325 0.00000; energy -105180.528315
O1 0.08775 -0.20044 0.06909
O2 -0.00001 0.00101 0.00167
O3 0.00015 -0.00081 0.00093
O4 -0.00082 0.00274 0.00018
O5 -0.00277 0.01919 -0.01152
O6 0.00209 -0.00061 -0.00009
O7 0.00275 0.00344 -0.00241
O8 -0.01313 -0.00181 0.01420
O9 -0.00668 -0.03464 -0.01980
O10 -0.00024 -0.00009 -0.00098
O11 0.00078 0.00415 -0.00283
O12 -0.00088 -0.00135 -0.00014
O13 0.00064 0.00021 -0.00122
O14 0.00008 -0.00028 -0.00082
O15 0.00025 -0.00294 0.00080
O16 -0.00045 0.00301 0.00079
O17 -0.00012 -0.00208 0.00066
O18 -0.00155 -0.00052 0.00140
O19 -0.00098 -0.00097 0.00044
O20 -0.00081 0.00091 0.00048
O21 0.00000 -0.00072 -0.00108
O22 -0.00099 -0.00115 -0.00164
O23 0.00048 -0.00023 0.00015
O24 -0.00166 -0.00090 -0.00259
O25 -0.00028 0.00016 -0.00027
O26 -0.00152 0.00444 0.00232
O27 0.00275 0.00414 -0.00046
O28 0.00006 -0.00159 -0.00163
O29 0.00039 0.00194 -0.00079
O30 -0.00099 0.00273 0.00107
O31 -0.00159 0.00072 0.00245
O32 0.00358 -0.00103 -0.00143
O33 0.00023 -0.00081 -0.00092
O34 0.00013 0.00338 0.00169
O35 0.00033 -0.00193 -0.00015
O36 -0.00058 0.00047 -0.00110
K1 0.00021 0.00296 0.00128
K2 0.00007 0.00028 0.00016
K3 0.00005 0.00037 -0.00079
K4 -0.00025 -0.00073 0.00137
V1 -0.08013 0.22293 -0.05723
V2 -0.00125 -0.00256 0.00183
V3 -0.00039 0.00202 -0.00101
V4 -0.00238 -0.00620 0.00695
V5 0.00053 0.00033 0.00163
V6 0.00164 0.00126 0.00067
V7 0.00284 0.00415 -0.00432
V8 0.00617 0.00052 -0.00283
V9 -0.00135 -0.00033 0.00246
V10 0.00232 -0.00786 -0.00547
V11 -0.00434 -0.00860 0.00217
V12 0.00225 0.00120 0.00312
Rb1 -0.00222 -0.00106 -0.00342
Rb2 -0.00202 -0.00046 -0.00014
Rb3 0.00021 -0.00175 -0.00060
Rb4 0.00022 -0.00036 0.00028
Ag1 0.00059 -0.00099 0.00100
Ag2 0.00108 -0.00057 0.00053
Ag3 0.01038 -0.00260 0.00460
Ag4 -0.00059 0.00035 0.00127

O1 moved by -0.00703 -0.01325 0.00000; energy -105180.528306
O1 -0.09483 0.20407 -0.07377
O2 -0.00181 -0.00200 -0.00257
O3 0.00052 -0.00182 0.00128
O4 0.00019 -0.00263 -0.00113
O5 0.00396 -0.01814 0.01112
O6 0.00049 -0.00034 -0.00061
O7 -0.00160 -0.00590 0.00149
O8 0.01136 0.00260 -0.01330
O9 0.00475 0.03508 0.01826
O10 -0.00012 -0.00029 0.00005
O11 -0.00258 -0.00322 0.00072
O12 0.00094 0.00013 -0.00093
O13 -0.00027 0.00044 -0.00062
O14 -0.00081 0.00066 0.00110
O15 -0.00226 0.00098 -0.00103
O16 0.00100 -0.00021 -0.00012
O17 0.00065 0.00290 -0.00209
O18 0.00063 -0.00063 0.00025
O19 -0.00076 0.00018 0.00066
O20 -0.00058 0.00093 0.00049
O21 -0.00024 -0.00004 -0.00071
O22 0.00078 0.00084 0.00024
O23 0.00160 -0.00013 0.00220
O24 0.00099 -0.00019 0.00196
O25 -0.00046 -0.00004 -0.00014
O26 0.00115 -0.00179 -0.00031
O27 -0.00219 -0.00438 0.00195
O28 -0.00071 0.00060 -0.00062
O29 -0.00060 -0.00091 0.00053
O30 0.00215 -0.00267 -0.00195
O31 0.00346 0.00056 -0.00262
O32 -0.00315 -0.00140 0.00173
O33 0.00071 -0.00066 0.00058
O34 0.00139 -0.00136 -0.00039
O35 0.00063 0.00036 0.00041
O36 0.00022 -0.00039 0.00215
K1 0.00012 -0.00206 -0.00333
K2 0.00005 0.00004 0.00020
K3 0.00044 -0.00018 0.00040
K4 0.00006 0.00012 -0.00076
V1 0.08799 -0.22802 0.06315
V2 0.00024 0.00376 0.00116
V3 -0.00139 0.00127 -0.00258
V4 0.00311 0.00677 -0.00576
V5 0.00045 -0.00208 0.00104
V6 0.00009 -0.00064 -0.00141
V7 -0.00322 -0.00150 0.00355
V8 -0.00506 -0.00315 0.00338
V9 0.00140 0.00074 -0.00113
V10 -0.00498 0.00399 0.00150
V11 0.00261 0.01197 -0.00084
V12 0.00108 -0.00003 -0.00079
Rb1 0.00226 0.00071 0.00345
Rb2 0.00209 0.00098 -0.00012
Rb3 0.00000 0.00081 0.00052
Rb4 -0.00049 0.00064 0.00021
Ag1 -0.00090 0.00081 -0.00053
Ag2 -0.00109 0.00032 0.00000
Ag3 -0.00978 0.00374 -0.00417
Ag4 0.00034 -0.00019 -0.00142

O1 moved by 0.00409 0.00243 0.01423; energy -105180.528372
O1 -0.12600 0.13622 -0.11998
O2 0.00224 0.00824 0.00493
O3 -0.00004 -0.00127 0.00096
O4 -0.00002 -0.00209 -0.00078
O5 -0.01365 -0.01491 0.00596
O6 -0.00259 0.00142 0.00257
O7 0.00096 0.00043 -0.00225
O8 0.00490 0.00568 -0.02352
O9 0.01886 -0.01844 0.01452
O10 0.00119 0.00069 0.00236
O11 -0.00254 -0.00268 -0.00176
O12 0.00080 -0.00056 -0.00127
O13 -0.00010 0.00036 -0.00073
O14 -0.00120 0.00104 0.00205
O15 -0.00420 0.00132 0.00131
O16 0.00125 0.00008 -0.00049
O17 0.00107 0.00295 -0.00246
O18 -0.00062 -0.00065 0.00113
O19 -0.00143 -0.00079 0.00187
O20 0.00021 0.00052 0.00013
O21 -0.00331 -0.00012 -0.00249
O22 0.00123 0.00095 0.00105
O23 0.00186 0.00018 0.00357
O24 0.00202 -0.00111 0.00518
O25 -0.00050 -0.00005 -0.00006
O26 0.00113 -0.00178 -0.00052
O27 -0.00102 0.00099 -0.00066
O28 -0.00097 0.00058 0.00020
O29 -0.00072 -0.00177 0.00173
O30 0.00188 -0.00025 -0.00205
O31 0.00022 0.00260 -0.00041
O32 -0.00297 -0.00133 0.00220
O33 0.00078 -0.00060 0.00079
O34 0.00020 -0.00291 -0.00223
O35 -0.00059 -0.00136 -0.00424
O36 0.00038 0.00010 0.00228
K1 0.00077 0.00102 -0.00070
K2 -0.00033 0.00007 -0.00019
K3 -0.00026 -0.00003 0.00041
K4 -0.00002 -0.00008 -0.00075
V1 0.11340 -0.10817 0.12079
V2 0.00090 -0.00647 -0.00251
V3 0.00106 0.00000 -0.00544
V4 0.00158 0.00654 -0.00707
V5 0.00017 -0.00130 0.00242
V6 0.00088 -0.00048 -0.00346
V7 0.00478 -0.00083 0.00063
V8 -0.00572 -0.00179 0.00311
V9 0.00169 0.00091 -0.00187
V10 -0.00119 -0.00042 0.00311
V11 0.00082 0.00244 0.00471
V12 -0.00003 0.00014 -0.00315
Rb1 -0.00100 -0.00289 -0.00159
Rb2 -0.00050 -0.00045 0.00145
Rb3 0.00036 -0.00010 0.00100
Rb4 -0.00045 0.00045 -0.00030
Ag1 -0.00049 0.00100 -0.00011
Ag2 -0.00185 0.00053 -0.00061
Ag3 0.00678 -0.00156 0.00421
Ag4 -0.00004 -0.00022 -0.00299

O1 moved by -0.00409 -0.00243 -0.01423; energy -105180.528405
O1 0.12270 -0.13115 0.11887
O2 -0.00413 -0.00926 -0.00583
O3 0.00072 -0.00138 0.00125
O4 -0.00062 0.00218 -0.00018
O5 0.01455 0.01627 -0.00654
O6 0.00516 -0.00240 -0.00330
O7 0.00016 -0.00296 0.00137
O8 -0.00634 -0.00489 0.02421
O9 -0.02013 0.01788 -0.01615
O10 -0.00155 -0.00107 -0.00330
O11 0.00074 0.00359 -0.00027
O12 -0.00072 -0.00065 0.00024
O13 0.00048 0.00029 -0.00110
O14 0.00048 -0.00067 -0.00180
O15 0.00217 -0.00327 -0.00152
O16 -0.00068 0.00267 0.00114
O17 -0.00050 -0.00207 0.00101
O18 -0.00027 -0.00050 0.00049
O19 -0.00031 0.00000 -0.00079
O20 -0.00160 0.00133 0.00085
O21 0.00316 -0.00063 0.00077
O22 -0.00145 -0.00125 -0.00245
O23 0.00021 -0.00054 -0.00122
O24 -0.00271 0.00004 -0.00587
O25 -0.00024 0.00016 -0.00035
O26 -0.00148 0.00437 0.00251
O27 0.00153 -0.00133 0.00220
O28 0.00031 -0.00157 -0.00247
O29 0.00050 0.00279 -0.00200
O30 -0.00070 0.00025 0.00116
O31 0.00168 -0.00132 0.00020
O32 0.00342 -0.00110 -0.00191
O33 0.00016 -0.00087 -0.00113
O34 0.00133 0.00489 0.00354
O35 0.00154 -0.00022 0.00443
O36 -0.00074 -0.00002 -0.00124
K1 -0.00030 -0.00016 -0.00169
K2 0.00045 0.00025 0.00056
K3 0.00076 0.00021 -0.00080
K4 -0.00017 -0.00052 0.00136
V1 -0.10923 0.10229 -0.11744
V2 -0.00184 0.00777 0.00550
V3 -0.00286 0.00332 0.00188
V4 -0.00089 -0.00595 0.00826
V5 0.00077 -0.00050 0.00022
V6 0.00082 0.00110 0.00275
V7 -0.00516 0.00344 -0.00133
V8 0.00669 -0.00086 -0.00257
V9 -0.00166 -0.00049 0.00322
V10 -0.00154 -0.00334 -0.00700
V11 -0.00251 0.00112 -0.00348
V12 0.00338 0.00103 0.00550
Rb1 0.00105 0.00254 0.00167
Rb2 0.00055 0.00098 -0.00172
Rb3 -0.00015 -0.00082 -0.00108
Rb4 0.00018 -0.00016 0.00079
Ag1 0.00017 -0.00117 0.00057
Ag2 0.00182 -0.00078 0.00113
Ag3 -0.00694 0.00279 -0.00397
Ag4 -0.00021 0.00037 0.00285

O2 moved by 0.01500 0.00000 0.00000; energy -105180.528553
O1 0.00160 0.00071 0.00139
O2 -0.10237 0.14594 0.06203
O3 0.00204 -0.00316 0.00187
O4 -0.00013 -0.00039 -0.00065
O5 0.00030 0.00060 0.00036
O6 0.01358 -0.01613 -0.01185
O7 -0.00771 -0.00732 0.01096
O8 0.00351 -0.00005 -0.00114
O9 -0.00049 0.00008 -0.00099
O10 -0.02772 0.01530 -0.01673
O11 -0.00177 0.00027 -0.00136
O12 0.00283 -0.00019 -0.00153
O13 0.00185 -0.00184 0.00008
O14 -0.00023 0.00022 0.00000
O15 -0.00202 -0.00015 -0.00072
O16 0.00379 0.00234 -0.00019
O17 0.00269 -0.00051 -0.00038
O18 0.00052 -0.00057 0.00048
O19 0.00067 0.00187 -0.00058
O20 -0.00232 -0.00207 0.00421
O21 0.00174 -0.00308 0.00010
O22 -0.00012 -0.00018 -0.00126
O23 0.00129 -0.00068 -0.00020
O24 -0.00141 -0.00010 -0.00149
O25 -0.00028 0.00027 -0.00099
O26 -0.00006 0.00160 0.00077
O27 0.00100 -0.00089 0.00080
O28 -0.00165 0.00200 -0.00074
O29 -0.00036 0.00013 0.00003
O30 -0.00071 0.00086 0.00045
O31 0.00091 0.00072 -0.00027
O32 -0.00060 -0.00096 -0.00002
O33 0.00002 -0.00087 -0.00059
O34 0.00036 0.00052 0.00021
O35 -0.00047 -0.00167 -0.00173
O36 -0.00045 -0.00040 -0.00014
K1 -0.00205 -0.00138 -0.00073
K2 -0.00155 -0.00132 -0.00306
K3 -0.00022 0.00092 0.00064
K4 -0.00010 0.00076 0.00045
V1 -0.00139 -0.00003 0.00165
V2 0.12421 -0.15130 -0.04906
V3 -0.00785 0.00284 0.00325
V4 0.00126 0.00080 0.00087
V5 -0.00439 0.00455 -0.00249
V6 0.00007 -0.00061 0.00103
V7 0.00070 0.00124 0.00128
V8 -0.00855 -0.00136 0.00174
V9 0.00052 0.00032 0.00144
V10 -0.00062 -0.00227 -0.00140
V11 0.00198 0.00434 -0.00096
V12 0.00721 0.00159 -0.00205
Rb1 0.00006 -0.00034 0.00008
Rb2 0.00197 -0.00037 0.00129
Rb3 -0.00067 0.00049 -0.00046
Rb4 -0.00032 0.00062 0.00014
Ag1 -0.00029 -0.00051 -0.00029
Ag2 -0.00044 -0.00007 0.00115
Ag3 0.00288 0.00911 0.00416
Ag4 -0.00024 -0.00021 0.00114

O2 moved by -0.01500 0.00000 0.00000; energy -105180.528570
O1 -0.00373 0.00151 -0.00393
O2 0.10258 -0.14500 -0.06205
O3 -0.00138 0.00054 0.00034
O4 -0.00051 0.00049 -0.00031
O5 0.00056 0.00064 -0.00091
O6 -0.01103 0.01477 0.01098
O7 0.00896 0.00515 -0.01205
O8 -0.00505 0.00074 0.00193
O9 -0.00130 0.00011 -0.00076
O10 0.02745 -0.01548 0.01574
O11 -0.00002 0.00062 -0.00067
O12 -0.00280 -0.00103 0.00051
O13 -0.00152 0.00254 -0.00194
O14 -0.00050 0.00016 0.00028
O15 -0.00001 -0.00180 0.00050
O16 -0.00327 0.00039 0.00084
O17 -0.00218 0.00142 -0.00109
O18 -0.00145 -0.00059 0.00116
O19 -0.00243 -0.00266 0.00169
O20 0.00097 0.00396 -0.00332
O21 -0.00197 0.00238 -0.00187
O22 -0.00008 -0.00011 -0.00012
O23 0.00077 0.00032 0.00257
O24 0.00074 -0.00097 0.00084
O25 -0.00046 -0.00017 0.00059
O26 -0.00029 0.00098 0.00123
O27 -0.00053 0.00063 0.00069
O28 0.00101 -0.00303 -0.00151
O29 0.00015 0.00089 -0.00029
O30 0.00197 -0.00086 -0.00141
O31 0.00099 0.00055 0.00005
O32 0.00104 -0.00148 0.00032
O33 0.00094 -0.00059 0.00026
O34 0.00119 0.00150 0.00112
O35 0.00142 0.00010 0.00199
O36 0.00009 0.00048 0.00120
K1 0.00239 0.00224 -0.00129
K2 0.00168 0.00167 0.00347
K3 0.00074 -0.00076 -0.00104
K4 -0.00009 -0.00138 0.00013
V1 0.00466 -0.00335 0.00265
V2 -0.12722 0.15072 0.05161
V3 0.00613 0.00039 -0.00689
V4 -0.00056 -0.00016 0.00027
V5 0.00543 -0.00647 0.00524
V6 0.00166 0.00122 -0.00178
V7 -0.00110 0.00135 -0.00204
V8 0.00964 -0.00129 -0.00118
V9 -0.00049 0.00010 -0.00012
V10 -0.00218 -0.00150 -0.00251
V11 -0.00377 -0.00095 0.00232
V12 -0.00394 -0.00040 0.00442
Rb1 0.00000 -0.00003 -0.00001
Rb2 -0.00193 0.00094 -0.00153
Rb3 0.00091 -0.00143 0.00039
Rb4 0.00005 -0.00034 0.00034
Ag1 -0.00005 0.00035 0.00076
Ag2 0.00043 -0.00018 -0.00063
Ag3 -0.00273 -0.00821 -0.00391
Ag4 -0.00001 0.00036 -0.00130

O2 moved by 0.00703 0.01325 0.00000; energy -105180.527464
O1 0.00938 -0.00244 0.00606
O2 0.07565 -0.32005 -0.12458
O3 -0.00133 0.00096 0.00045
O4 -0.00045 -0.00013 -0.00074
O5 -0.00141 -0.00301 0.00194
O6 -0.02925 -0.01672 0.00441
O7 0.00364 0.03203 -0.01660
O8 0.00170 -0.00081 -0.00200
O9 0.00092 0.00075 0.00200
O10 0.01443 0.00952 0.02944
O11 0.00209 0.00280 0.00124
O12 -0.00042 -0.00100 -0.00079
O13 -0.00315 0.00459 -0.00244
O14 0.00008 0.00003 -0.00018
O15 -0.00002 -0.00258 0.00118
O16 0.00290 -0.00121 -0.00138
O17 -0.00139 -0.00265 0.00080
O18 -0.00199 -0.00061 0.00179
O19 -0.00233 -0.00317 0.00280
O20 -0.00390 0.00230 -0.00125
O21 -0.00794 0.00266 -0.00395
O22 0.00002 -0.00018 -0.00028
O23 0.00045 0.00022 0.00314
O24 0.00038 0.00743 -0.01203
O25 -0.00091 0.00046 -0.00030
O26 -0.00005 0.00103 0.00081
O27 -0.00167 0.00299 -0.00122
O28 0.00115 -0.00305 -0.00519
O29 0.00075 0.00522 -0.00333
O30 0.00599 -0.00025 -0.00466
O31 0.00095 0.00206 -0.00128
O32 0.00048 -0.00126 -0.00014
O33 0.00200 0.00052 0.00133
O34 0.00050 -0.00292 -0.00038
O35 0.00090 0.00042 0.00506
O36 0.00054 0.00097 0.00252
K1 -0.00420 -0.00054 0.00027
K2 -0.00230 0.00207 -0.00100
K3 0.00121 -0.00053 -0.00068
K4 -0.00047 -0.00335 -0.00086
V1 -0.00324 0.00523 -0.00183
V2 -0.06535 0.28910 0.10932
V3 0.00703 -0.00179 -0.00985
V4 -0.00027 0.00165 -0.00187
V5 0.00875 -0.00193 0.00491
V6 0.00135 0.00230 -0.00206
V7 -0.00141 0.00067 -0.00326
V8 -0.00158 0.00298 0.00131
V9 -0.00176 -0.00317 0.00032
V10 -0.00407 -0.00276 0.00021
V11 -0.01073 -0.01237 0.00732
V12 0.00469 -0.00281 0.01529
Rb1 -0.00022 -0.00044 0.00065
Rb2 0.00114 0.00456 -0.00173
Rb3 0.00138 -0.00128 0.00070
Rb4 0.00029 -0.00070 0.00038
Ag1 -0.00088 -0.00208 -0.00011
Ag2 -0.00004 -0.00001 -0.00035
Ag3 0.00143 0.00894 0.00350
Ag4 0.00056 0.00133 -0.00284

O2 moved by -0.00703 -0.01325 0.00000; energy -105180.527469
O1 -0.01153 0.00469 -0.00860
O2 -0.08552 0.32792 0.12973
O3 0.00203 -0.00363 0.00178
O4 -0.00018 0.00023 -0.00022
O5 0.00226 0.00429 -0.00252
O6 0.03244 0.01604 -0.00517
O7 -0.00242 -0.03510 0.01587
O8 -0.00317 0.00149 0.00279
O9 -0.00273 -0.00057 -0.00377
O10 -0.01487 -0.01006 -0.03075
O11 -0.00393 -0.00194 -0.00331
O12 0.00053 -0.00021 -0.00025
O13 0.00354 -0.00397 0.00061
O14 -0.00081 0.00035 0.00045
O15 -0.00202 0.00065 -0.00141
O16 -0.00231 0.00398 0.00203
O17 0.00198 0.00351 -0.00225
O18 0.00111 -0.00055 -0.00017
O19 0.00062 0.00244 -0.00174
O20 0.00246 -0.00048 0.00223
O21 0.00772 -0.00340 0.00222
O22 -0.00022 -0.00011 -0.00112
O23 0.00161 -0.00060 -0.00083
O24 -0.00100 -0.00833 0.01124
O25 0.00018 -0.00035 -0.00013
O26 -0.00030 0.00154 0.00117
O27 0.00219 -0.00333 0.00277
O28 -0.00180 0.00204 0.00293
O29 -0.00097 -0.00420 0.00306
O30 -0.00488 0.00028 0.00381
O31 0.00095 -0.00078 0.00105
O32 -0.00005 -0.00117 0.00042
O33 -0.00105 -0.00199 -0.00168
O34 0.00098 0.00475 0.00161
O35 0.00002 -0.00202 -0.00485
O36 -0.00091 -0.00091 -0.00149
K1 0.00452 0.00139 -0.00230
K2 0.00241 -0.00178 0.00134
K3 -0.00073 0.00071 0.00030
K4 0.00028 0.00278 0.00147
V1 0.00655 -0.00864 0.00619
V2 0.07156 -0.29773 -0.11290
V3 -0.00894 0.00513 0.00641
V4 0.00099 -0.00103 0.00305
V5 -0.00785 0.00019 -0.00230
V6 0.00035 -0.00171 0.00137
V7 0.00104 0.00194 0.00258
V8 0.00244 -0.00563 -0.00072
V9 0.00180 0.00358 0.00104
V10 0.00141 -0.00097 -0.00404
V11 0.00920 0.01601 -0.00614
V12 -0.00130 0.00398 -0.01286
Rb1 0.00029 0.00007 -0.00058
Rb2 -0.00110 -0.00404 0.00162
Rb3 -0.00118 0.00035 -0.00080
Rb4 -0.00057 0.00101 0.00011
Ag1 0.00056 0.00190 0.00055
Ag2 0.00002 -0.00024 0.00090
Ag3 -0.00090 -0.00657 -0.00251
Ag4 -0.00081 -0.00119 0.00273

O2 moved by 0.00409 0.00243 0.01423; energy -105180.528195
O1 0.00822 -0.00095 0.00421
O2 0.05231 -0.19819 -0.14005
O3 -0.00152 0.00042 0.00051
O4 -0.00036 -0.00042 -0.00063
O5 0.00046 -0.00292 0.00297
O6 -0.02414 -0.00476 0.00542
O7 0.00966 0.00885 -0.02633
O8 0.00109 -0.00043 -0.00182
O9 0.00091 0.00086 0.00204
O10 -0.00439 0.02521 0.01824
O11 0.00033 0.00133 -0.00037
O12 -0.00252 -0.00096 -0.00161
O13 -0.00146 0.00282 -0.00214
O14 -0.00053 0.00038 0.00043
O15 0.00024 -0.00235 0.00148
O16 0.00100 -0.00055 -0.00117
O17 0.00019 0.00064 -0.00157
O18 -0.00263 -0.00035 0.00260
O19 -0.00266 -0.00320 0.00283
O20 0.00186 -0.00133 -0.00010
O21 -0.00509 0.00118 -0.00442
O22 0.00007 -0.00001 0.00024
O23 0.00122 0.00028 0.00322
O24 -0.00136 -0.00063 -0.00504
O25 -0.00048 -0.00060 0.00148
O26 -0.00022 0.00086 0.00109
O27 -0.00079 0.00170 -0.00039
O28 0.00060 -0.00508 0.00047
O29 -0.00039 0.00005 0.00036
O30 0.00343 -0.00087 -0.00292
O31 0.00105 0.00182 -0.00061
O32 -0.00034 -0.00164 0.00165
O33 0.00154 0.00007 0.00142
O34 0.00020 -0.00211 -0.00096
O35 0.00150 0.00163 0.00628
O36 0.00080 0.00082 0.00283
K1 -0.00089 0.00045 0.00078
K2 -0.00312 0.00060 -0.00124
K3 0.00112 -0.00074 -0.00055
K4 -0.00041 -0.00215 -0.00051
V1 -0.00452 0.00312 -0.00179
V2 -0.03443 0.17005 0.13836
V3 0.00688 -0.00140 -0.01011
V4 -0.00051 0.00258 -0.00323
V5 0.00202 -0.00066 0.00717
V6 0.00209 0.00177 -0.00310
V7 -0.00182 0.00002 -0.00517
V8 0.00106 0.00040 0.00387
V9 -0.00012 0.00055 -0.00245
V10 -0.00210 -0.00188 -0.00055
V11 -0.00614 -0.00540 0.00427
V12 0.00151 0.00709 0.00255
Rb1 -0.00015 -0.00035 -0.00030
Rb2 0.00045 -0.00002 0.00165
Rb3 0.00064 -0.00053 0.00110
Rb4 -0.00007 -0.00031 -0.00025
Ag1 -0.00030 -0.00045 0.00068
Ag2 0.00016 -0.00016 -0.00080
Ag3 0.00082 0.00552 0.00346
Ag4 0.00003 0.00037 -0.00350

O2 moved by -0.00409 -0.00243 -0.01423; energy -105180.528219
O1 -0.01031 0.00322 -0.00676
O2 -0.05675 0.20176 0.13856
O3 0.00220 -0.00306 0.00170
O4 -0.00028 0.00051 -0.00032
O5 0.00044 0.00416 -0.00349
O6 0.02668 0.00389 -0.00613
O7 -0.00868 -0.01135 0.02558
O8 -0.00256 0.00111 0.00258
O9 -0.00270 -0.00067 -0.00378
O10 0.00441 -0.02648 -0.01941
O11 -0.00216 -0.00046 -0.00170
O12 0.00257 -0.00026 0.00053
O13 0.00184 -0.00217 0.00030
O14 -0.00021 0.00000 -0.00015
O15 -0.00225 0.00040 -0.00169
O16 -0.00040 0.00330 0.00181
O17 0.00039 0.00024 0.00010
O18 0.00170 -0.00080 -0.00094
O19 0.00091 0.00242 -0.00173
O20 -0.00324 0.00318 0.00105
O21 0.00490 -0.00194 0.00266
O22 -0.00027 -0.00028 -0.00162
O23 0.00084 -0.00064 -0.00085
O24 0.00070 -0.00047 0.00444
O25 -0.00025 0.00070 -0.00186
O26 -0.00013 0.00171 0.00089
O27 0.00129 -0.00200 0.00191
O28 -0.00125 0.00408 -0.00273
O29 0.00016 0.00093 -0.00060
O30 -0.00225 0.00086 0.00201
O31 0.00086 -0.00053 0.00038
O32 0.00076 -0.00080 -0.00133
O33 -0.00059 -0.00152 -0.00174
O34 0.00131 0.00404 0.00221
O35 -0.00055 -0.00318 -0.00596
O36 -0.00115 -0.00075 -0.00176
K1 0.00124 0.00043 -0.00280
K2 0.00324 -0.00028 0.00158
K3 -0.00061 0.00090 0.00017
K4 0.00022 0.00156 0.00110
V1 0.00770 -0.00652 0.00611
V2 0.03585 -0.17290 -0.13515
V3 -0.00864 0.00469 0.00650
V4 0.00121 -0.00192 0.00435
V5 -0.00111 -0.00111 -0.00452
V6 -0.00036 -0.00116 0.00235
V7 0.00141 0.00256 0.00439
V8 -0.00015 -0.00304 -0.00322
V9 0.00016 -0.00011 0.00373
V10 -0.00062 -0.00187 -0.00331
V11 0.00446 0.00895 -0.00294
V12 0.00179 -0.00589 -0.00029
Rb1 0.00021 -0.00002 0.00037
Rb2 -0.00047 0.00044 -0.00160
Rb3 -0.00043 -0.00039 -0.00117
Rb4 -0.00021 0.00061 0.00073
Ag1 -0.00002 0.00029 -0.00022
Ag2 -0.00017 -0.00010 0.00133
Ag3 -0.00042 -0.00399 -0.00300
Ag4 -0.00029 -0.00023 0.00335

O3 moved by 0.01500 0.00000 0.00000; energy -105180.527850
O1 -0.00141 0.00107 -0.00160
O2 0.00081 -0.00328 -0.00239
O3 -0.19755 0.20724 -0.09047
O4 -0.00023 -0.00017 -0.00037
O5 0.00047 0.00083 -0.00048
O6 0.02528 -0.01462 -0.01394
O7 0.00307 0.00340 -0.00404
O8 -0.00500 0.00076 0.00232
O9 -0.00009 0.00019 0.00091
O10 0.00211 0.00033 0.00088
O11 -0.00310 0.00122 -0.00134
O12 0.00110 0.00034 0.00194
O13 -0.00039 0.00505 -0.00263
O14 0.00043 -0.00164 -0.00019
O15 -0.00119 -0.00057 -0.00037
O16 0.00246 0.01140 0.00668
O17 0.00089 0.00317 -0.00309
O18 -0.00324 -0.00062 0.00273
O19 -0.02928 -0.01187 0.00466
O20 -0.00285 0.00057 0.00159
O21 -0.00101 -0.00128 -0.00124
O22 -0.00005 -0.00043 0.00104
O23 0.01879 -0.00076 0.02622
O24 -0.00079 -0.00711 -0.00280
O25 -0.00208 0.00263 -0.00411
O26 -0.00098 0.00206 0.00174
O27 0.00023 0.00001 0.00062
O28 0.00181 -0.00552 -0.00294
O29 -0.00019 -0.00447 -0.00031
O30 0.00179 -0.00061 -0.00148
O31 0.00030 -0.00097 0.00100
O32 0.00551 -0.00226 -0.00361
O33 0.00842 -0.00336 -0.01363
O34 0.00194 0.00071 0.00457
O35 0.00065 -0.00060 0.00052
O36 0.00188 0.00151 0.00249
K1 0.00017 0.00163 -0.00036
K2 -0.00198 -0.00236 0.00108
K3 0.00028 -0.00001 -0.00067
K4 -0.00191 -0.00051 0.00024
V1 0.00274 -0.00285 0.00012
V2 -0.01547 -0.00043 0.00677
V3 0.17851 -0.18267 0.08195
V4 -0.00384 -0.00046 0.00022
V5 0.00344 -0.00402 0.00272
V6 0.00160 0.00663 -0.00757
V7 0.00140 0.00136 -0.00196
V8 0.00407 -0.00852 -0.00300
V9 -0.00129 0.00541 0.01484
V10 -0.00251 -0.00211 -0.00441
V11 -0.00306 -0.00014 0.00236
V12 0.00317 0.00863 0.00378
Rb1 -0.00040 0.00061 0.00010
Rb2 -0.00043 0.00008 0.00048
Rb3 0.00406 -0.00160 -0.00249
Rb4 0.00107 -0.00242 -0.00108
Ag1 0.00298 -0.00104 0.00160
Ag2 0.00129 -0.00051 -0.00199
Ag3 0.00020 0.00169 -0.00036
Ag4 -0.00259 0.00127 -0.00129

O3 moved by -0.01500 0.00000 0.00000; energy -105180.527836
O1 -0.00077 0.00115 -0.00100
O2 -0.00262 0.00235 0.00156
O3 0.19887 -0.21836 0.09626
O4 -0.00040 0.00027 -0.00060
O5 0.00040 0.00043 -0.00010
O6 -0.02297 0.01401 0.01329
O7 -0.00195 -0.00597 0.00318
O8 0.00348 -0.00009 -0.00154
O9 -0.00172 -0.00002 -0.00269
O10 -0.00246 -0.00071 -0.00182
O11 0.00114 -0.00033 -0.00076
O12 -0.00103 -0.00155 -0.00299
O13 0.00074 -0.00439 0.00079
O14 -0.00117 0.00206 0.00048
O15 -0.00083 -0.00137 0.00015
O16 -0.00184 -0.00858 -0.00596
O17 -0.00031 -0.00226 0.00162
O18 0.00239 -0.00053 -0.00113
O19 0.02800 0.01142 -0.00366
O20 0.00146 0.00129 -0.00062
O21 0.00080 0.00054 -0.00054
O22 -0.00017 0.00012 -0.00246
O23 -0.01687 0.00071 -0.02410
O24 0.00014 0.00599 0.00219
O25 0.00131 -0.00249 0.00368
O26 0.00062 0.00053 0.00025
O27 0.00026 -0.00031 0.00089
O28 -0.00247 0.00453 0.00068
O29 -0.00006 0.00543 0.00005
O30 -0.00059 0.00060 0.00056
O31 0.00161 0.00227 -0.00123
O32 -0.00504 -0.00019 0.00387
O33 -0.00724 0.00186 0.01305
O34 -0.00041 0.00129 -0.00327
O35 0.00030 -0.00098 -0.00029
O36 -0.00223 -0.00144 -0.00143
K1 0.00017 -0.00079 -0.00169
K2 0.00207 0.00267 -0.00072
K3 0.00022 0.00018 0.00029
K4 0.00172 -0.00009 0.00035
V1 0.00052 -0.00056 0.00423
V2 0.01458 0.00170 -0.00385
V3 -0.18215 0.19387 -0.08940
V4 0.00452 0.00109 0.00095
V5 -0.00250 0.00215 -0.00004
V6 0.00011 -0.00612 0.00696
V7 -0.00183 0.00122 0.00125
V8 -0.00310 0.00587 0.00360
V9 0.00137 -0.00494 -0.01337
V10 -0.00023 -0.00166 0.00054
V11 0.00144 0.00373 -0.00102
V12 0.00018 -0.00747 -0.00148
Rb1 0.00046 -0.00098 -0.00003
Rb2 0.00049 0.00046 -0.00073
Rb3 -0.00384 0.00067 0.00252
Rb4 -0.00137 0.00268 0.00153
Ag1 -0.00240 0.00054 -0.00065
Ag2 -0.00130 0.00026 0.00253
Ag3 0.00013 -0.00066 0.00069
Ag4 0.00236 -0.00111 0.00115

O3 moved by 0.00703 0.01325 0.00000; energy -105180.528155
O1 -0.00125 0.00160 -0.00147
O2 -0.00172 0.00136 0.00019
O3 0.09829 -0.22819 0.07991
O4 0.00015 -0.00050 -0.00163
O5 0.00032 -0.00009 -0.00056
O6 -0.01271 -0.00248 0.01489
O7 0.00016 -0.00408 0.00118
O8 0.00025 0.00015 0.00056
O9 -0.00158 -0.00002 -0.00216
O10 -0.00126 -0.00094 -0.00007
O11 -0.00106 0.00023 -0.00137
O12 -0.00004 -0.00052 -0.00122
O13 0.00345 0.00729 -0.00298
O14 -0.00105 0.00321 0.00095
O15 -0.00090 -0.00088 -0.00016
O16 0.00106 0.00246 0.00205
O17 0.00273 0.00509 -0.00250
O18 0.00327 -0.00023 -0.00082
O19 -0.00264 0.02030 -0.01109
O20 -0.00239 0.00346 0.00211
O21 0.00072 0.00184 -0.00283
O22 -0.00050 0.00031 -0.00249
O23 -0.00636 -0.03423 -0.02102
O24 -0.00104 0.00188 0.00076
O25 0.00113 -0.00228 0.00087
O26 0.00014 0.00014 0.00052
O27 0.00085 -0.00032 0.00045
O28 -0.00196 0.00293 0.00033
O29 -0.00313 0.00098 0.00260
O30 0.00051 0.00000 -0.00055
O31 0.00150 0.00219 -0.00080
O32 -0.00097 -0.00116 0.00078
O33 0.00051 -0.00202 -0.00049
O34 -0.00058 0.00067 -0.00155
O35 0.00023 -0.00088 -0.00074
O36 -0.00122 -0.00120 -0.00051
K1 0.00034 -0.00088 -0.00165
K2 -0.00163 -0.00043 0.00005
K3 0.00009 -0.00040 0.00096
K4 -0.00038 -0.00002 -0.00032
V1 0.00222 -0.00108 0.00317
V2 0.00608 0.00244 -0.00186
V3 -0.09128 0.24820 -0.06545
V4 0.00124 0.00140 0.00185
V5 -0.00160 -0.01187 0.00381
V6 -0.00203 -0.00703 0.00636
V7 -0.00170 0.00065 0.00157
V8 -0.00044 -0.00423 0.00089
V9 0.00368 0.00340 -0.00384
V10 -0.00071 -0.00132 0.00007
V11 -0.00081 0.00325 0.00095
V12 0.00575 -0.00587 -0.00221
Rb1 0.00042 -0.00075 0.00011
Rb2 0.00003 0.00040 -0.00012
Rb3 0.00017 0.00174 0.00124
Rb4 -0.00267 -0.00112 -0.00404
Ag1 0.00888 -0.00213 0.00440
Ag2 -0.00054 0.00021 0.00184
Ag3 0.00087 -0.00034 0.00090
Ag4 0.00109 -0.00031 0.00016

O3 moved by -0.00703 -0.01325 0.00000; energy -105180.528184
O1 -0.00094 0.00062 -0.00112
O2 -0.00006 -0.00234 -0.00106
O3 -0.09188 0.22291 -0.07513
O4 -0.00079 0.00060 0.00068
O5 0.00055 0.00136 -0.00001
O6 0.01550 0.00143 -0.01565
O7 0.00099 0.00162 -0.00211
O8 -0.00178 0.00052 0.00023
O9 -0.00022 0.00020 0.00040
O10 0.00091 0.00057 -0.00083
O11 -0.00074 0.00065 -0.00067
O12 0.00012 -0.00069 0.00017
O13 -0.00318 -0.00674 0.00118
O14 0.00031 -0.00283 -0.00067
O15 -0.00112 -0.00107 -0.00006
O16 -0.00047 0.00032 -0.00138
O17 -0.00220 -0.00427 0.00106
O18 -0.00418 -0.00094 0.00247
O19 0.00060 -0.02081 0.01201
O20 0.00105 -0.00168 -0.00118
O21 -0.00095 -0.00263 0.00111
O22 0.00029 -0.00062 0.00110
O23 0.00855 0.03354 0.02309
O24 0.00040 -0.00299 -0.00138
O25 -0.00189 0.00242 -0.00126
O26 -0.00050 0.00246 0.00147
O27 -0.00035 0.00002 0.00107
O28 0.00133 -0.00397 -0.00259
O29 0.00295 0.00003 -0.00290
O30 0.00069 0.00000 -0.00036
O31 0.00040 -0.00093 0.00058
O32 0.00141 -0.00127 -0.00049
O33 0.00043 0.00055 0.00015
O34 0.00213 0.00134 0.00287
O35 0.00073 -0.00070 0.00099
O36 0.00085 0.00129 0.00156
K1 0.00000 0.00174 -0.00037
K2 0.00175 0.00076 0.00032
K3 0.00041 0.00058 -0.00136
K4 0.00020 -0.00059 0.00092
V1 0.00105 -0.00233 0.00117
V2 -0.00719 -0.00124 0.00485
V3 0.08400 -0.24197 0.05977
V4 -0.00053 -0.00077 -0.00070
V5 0.00260 0.01024 -0.00119
V6 0.00373 0.00769 -0.00712
V7 0.00131 0.00196 -0.00232
V8 0.00142 0.00160 -0.00032
V9 -0.00364 -0.00304 0.00517
V10 -0.00205 -0.00245 -0.00398
V11 -0.00088 0.00026 0.00034
V12 -0.00252 0.00712 0.00458
Rb1 -0.00037 0.00039 -0.00004
Rb2 0.00003 0.00013 -0.00013
Rb3 0.00006 -0.00270 -0.00130
Rb4 0.00240 0.00138 0.00455
Ag1 -0.00937 0.00187 -0.00398
Ag2 0.00053 -0.00047 -0.00131
Ag3 -0.00055 0.00140 -0.00058
Ag4 -0.00134 0.00047 -0.00030

O3 moved by 0.00409 0.00243 0.01423; energy -105180.528461
O1 -0.00152 0.00119 -0.00143
O2 0.00000 -0.00177 -0.00130
O3 -0.10730 0.12602 -0.11409
O4 -0.00107 0.00104 0.00169
O5 -0.00005 0.00044 0.00125
O6 0.00935 0.00399 -0.02307
O7 0.00117 0.00145 -0.00237
O8 -0.00425 0.00216 0.00323
O9 -0.00005 0.00051 0.00142
O10 0.00057 -0.00009 -0.00097
O11 -0.00305 0.00074 -0.00207
O12 0.00126 0.00027 0.00218
O13 -0.00080 0.00127 -0.00250
O14 0.00001 -0.00188 -0.00018
O15 -0.00121 -0.00104 0.00005
O16 0.00305 0.00976 0.00504
O17 0.00064 0.00212 -0.00266
O18 -0.00340 -0.00077 0.00276
O19 -0.01534 -0.01456 0.00530
O20 0.00044 0.00065 -0.00098
O21 -0.00126 -0.00269 -0.00169
O22 0.00035 -0.00016 0.00103
O23 0.01876 -0.02042 0.01535
O24 -0.00094 -0.00453 -0.00333
O25 -0.00436 0.00255 0.00173
O26 -0.00072 0.00239 0.00230
O27 -0.00037 -0.00010 0.00088
O28 0.00107 -0.00343 -0.00265
O29 -0.00106 0.00279 -0.00027
O30 0.00124 -0.00035 -0.00057
O31 0.00034 -0.00144 0.00176
O32 -0.00020 -0.00127 0.00057
O33 -0.00057 -0.00155 -0.00514
O34 0.00306 0.00061 0.00553
O35 0.00079 -0.00066 0.00115
O36 0.00125 0.00114 0.00226
K1 0.00036 0.00087 0.00001
K2 -0.00031 -0.00051 0.00160
K3 0.00029 0.00049 -0.00130
K4 -0.00059 -0.00040 0.00092
V1 0.00324 -0.00350 -0.00140
V2 -0.00679 -0.00010 0.00429
V3 0.09988 -0.09699 0.11318
V4 0.00041 -0.00066 -0.00275
V5 0.00160 -0.00028 0.00486
V6 0.00184 0.00649 -0.00743
V7 0.00135 0.00192 -0.00290
V8 0.00197 -0.00832 -0.00326
V9 0.00624 -0.00198 0.00207
V10 -0.00296 -0.00237 -0.00622
V11 -0.00083 0.00111 0.00158
V12 0.00180 0.00193 0.00642
Rb1 -0.00024 0.00012 -0.00055
Rb2 -0.00029 0.00014 -0.00056
Rb3 -0.00103 -0.00006 0.00378
Rb4 -0.00141 -0.00328 -0.00172
Ag1 0.00150 -0.00078 0.00279
Ag2 0.00006 -0.00040 -0.00262
Ag3 -0.00012 0.00155 -0.00017
Ag4 -0.00179 0.00064 -0.00085

O3 moved by -0.00409 -0.00243 -0.01423; energy -105180.528442
O1 -0.00067 0.00104 -0.00116
O2 -0.00179 0.00081 0.00044
O3 0.10875 -0.13088 0.11457
O4 0.00043 -0.00093 -0.00262
O5 0.00092 0.00083 -0.00180
O6 -0.00686 -0.00503 0.02242
O7 -0.00005 -0.00395 0.00146
O8 0.00272 -0.00144 -0.00242
O9 -0.00174 -0.00032 -0.00317
O10 -0.00092 -0.00029 0.00003
O11 0.00117 0.00014 -0.00003
O12 -0.00118 -0.00148 -0.00321
O13 0.00116 -0.00058 0.00064
O14 -0.00074 0.00225 0.00046
O15 -0.00082 -0.00090 -0.00027
O16 -0.00240 -0.00691 -0.00434
O17 -0.00007 -0.00122 0.00117
O18 0.00246 -0.00039 -0.00110
O19 0.01353 0.01363 -0.00418
O20 -0.00181 0.00119 0.00194
O21 0.00103 0.00190 -0.00010
O22 -0.00055 -0.00015 -0.00240
O23 -0.01717 0.02085 -0.01309
O24 0.00029 0.00345 0.00270
O25 0.00362 -0.00243 -0.00217
O26 0.00036 0.00022 -0.00029
O27 0.00085 -0.00020 0.00063
O28 -0.00171 0.00243 0.00040
O29 0.00085 -0.00180 0.00000
O30 -0.00003 0.00035 -0.00035
O31 0.00156 0.00270 -0.00196
O32 0.00062 -0.00116 -0.00026
O33 0.00151 0.00010 0.00483
O34 -0.00149 0.00139 -0.00416
O35 0.00017 -0.00092 -0.00089
O36 -0.00160 -0.00106 -0.00119
K1 -0.00001 -0.00002 -0.00203
K2 0.00044 0.00084 -0.00122
K3 0.00021 -0.00030 0.00091
K4 0.00040 -0.00021 -0.00032
V1 0.00004 0.00006 0.00571
V2 0.00578 0.00131 -0.00127
V3 -0.10201 0.10204 -0.11553
V4 0.00030 0.00127 0.00386
V5 -0.00062 -0.00154 -0.00213
V6 -0.00010 -0.00583 0.00663
V7 -0.00174 0.00068 0.00213
V8 -0.00104 0.00559 0.00382
V9 -0.00621 0.00239 -0.00077
V10 0.00019 -0.00140 0.00227
V11 -0.00081 0.00244 -0.00026
V12 0.00151 -0.00077 -0.00410
Rb1 0.00030 -0.00048 0.00062
Rb2 0.00035 0.00039 0.00030
Rb3 0.00106 -0.00089 -0.00345
Rb4 0.00114 0.00356 0.00218
Ag1 -0.00150 0.00050 -0.00224
Ag2 -0.00007 0.00015 0.00314
Ag3 0.00044 -0.00050 0.00050
Ag4 0.00155 -0.00048 0.00071

O4 moved by 0.01500 0.00000 0.00000; energy -105180.528461
O1 -0.00038 0.00015 -0.00101
O2 -0.00071 -0.00073 -0.00048
O3 0.00042 -0.00083 0.00020
O4 -0.11582 0.16881 0.05450
O5 -0.00719 -0.00588 0.01228
O6 0.00076 -0.00022 -0.00061
O7 0.00051 -0.00094 -0.00019
O8 -0.00226 0.00127 0.00139
O9 -0.00198 0.00004 -0.00066
O10 -0.00040 -0.00052 -0.00125
O11 -0.00060 0.00045 -0.00124
O12 -0.00002 -0.00092 -0.00086
O13 -0.00023 0.00061 -0.00102
O14 -0.00154 0.00115 0.00081
O15 0.00085 -0.00300 0.00097
O16 0.00042 0.00169 0.00005
O17 0.00013 0.00020 -0.00064
O18 -0.00065 -0.00309 0.00286
O19 -0.00124 -0.00137 0.00109
O20 0.00071 0.00085 -0.00013
O21 -0.00061 -0.00116 -0.00231
O22 -0.00114 -0.00078 -0.00063
O23 -0.00010 -0.00032 0.00029
O24 -0.00048 -0.00064 -0.00100
O25 0.00180 -0.00132 0.00072
O26 0.00515 0.00155 -0.00028
O27 0.00138 0.00000 0.00251
O28 -0.00022 -0.00041 -0.00138
O29 0.00147 0.00338 -0.00165
O30 0.00464 -0.00008 -0.00190
O31 0.00259 -0.00139 0.00096
O32 0.01506 -0.01678 -0.01162
O33 0.00025 -0.00123 -0.00184
O34 0.00324 0.00105 -0.00086
O35 0.00144 -0.00206 0.00057
O36 -0.03244 0.01524 -0.01559
K1 0.00027 0.00036 -0.00107
K2 -0.00013 0.00067 0.00019
K3 0.00166 0.00414 0.00158
K4 0.00014 -0.00085 0.00143
V1 0.00539 0.00103 -0.00031
V2 0.00018 0.00076 0.00198
V3 0.00003 0.00189 -0.00064
V4 0.14289 -0.16789 -0.04229
V5 0.00086 -0.00036 0.00268
V6 0.00398 0.00244 -0.00337
V7 -0.00385 0.00639 -0.00269
V8 0.00117 -0.00172 0.00064
V9 -0.00772 0.00060 0.00674
V10 -0.01059 -0.00007 0.00008
V11 -0.00342 0.00275 0.00057
V12 0.00062 -0.00043 0.00300
Rb1 -0.00184 -0.00242 0.00023
Rb2 -0.00095 0.00108 -0.00073
Rb3 0.00195 -0.00126 0.00172
Rb4 -0.00275 -0.00124 -0.00350
Ag1 -0.00050 -0.00010 0.00117
Ag2 -0.00004 -0.00072 -0.00038
Ag3 -0.00026 0.00131 0.00077
Ag4 0.00009 0.00090 0.00014

O4 moved by -0.01500 0.00000 0.00000; energy -105180.528480
O1 -0.00179 0.00204 -0.00156
O2 -0.00109 -0.00023 -0.00037
O3 0.00024 -0.00180 0.00200
O4 0.11326 -0.17148 -0.05644
O5 0.00798 0.00687 -0.01266
O6 0.00178 -0.00073 -0.00008
O7 0.00063 -0.00155 -0.00072
O8 0.00072 -0.00057 -0.00058
O9 0.00016 0.00014 -0.00113
O10 0.00004 0.00014 0.00032
O11 -0.00122 0.00042 -0.00081
O12 0.00009 -0.00028 -0.00020
O13 0.00059 0.00004 -0.00082
O14 0.00080 -0.00074 -0.00053
O15 -0.00285 0.00103 -0.00117
O16 0.00015 0.00109 0.00060
O17 0.00043 0.00067 -0.00081
O18 -0.00028 0.00190 -0.00119
O19 -0.00051 0.00058 0.00001
O20 -0.00208 0.00099 0.00110
O21 0.00039 0.00040 0.00053
O22 0.00093 0.00048 -0.00075
O23 0.00217 -0.00004 0.00207
O24 -0.00018 -0.00044 0.00037
O25 -0.00253 0.00143 -0.00113
O26 -0.00541 0.00106 0.00225
O27 -0.00090 -0.00031 -0.00101
O28 -0.00043 -0.00059 -0.00088
O29 -0.00168 -0.00240 0.00140
O30 -0.00340 0.00007 0.00096
O31 -0.00066 0.00261 -0.00116
O32 -0.01473 0.01478 0.01212
O33 0.00071 -0.00024 0.00151
O34 -0.00167 0.00095 0.00213
O35 -0.00049 0.00047 -0.00033
O36 0.03211 -0.01535 0.01684
K1 0.00006 0.00051 -0.00097
K2 0.00025 -0.00035 0.00017
K3 -0.00110 -0.00387 -0.00192
K4 -0.00033 0.00025 -0.00081
V1 -0.00202 -0.00433 0.00461
V2 -0.00115 0.00046 0.00099
V3 -0.00180 0.00139 -0.00296
V4 -0.14023 0.17112 0.04387
V5 0.00010 -0.00142 -0.00001
V6 -0.00222 -0.00183 0.00260
V7 0.00342 -0.00371 0.00191
V8 -0.00020 -0.00095 -0.00006
V9 0.00773 -0.00014 -0.00540
V10 0.00769 -0.00367 -0.00394
V11 0.00173 0.00079 0.00074
V12 0.00269 0.00160 -0.00068
Rb1 0.00188 0.00205 -0.00016
Rb2 0.00100 -0.00054 0.00048
Rb3 -0.00171 0.00030 -0.00180
Rb4 0.00247 0.00152 0.00394
Ag1 0.00017 -0.00007 -0.00069
Ag2 0.00003 0.00046 0.00091
Ag3 0.00058 -0.00025 -0.00044
Ag4 -0.00035 -0.00075 -0.00028

O4 moved by 0.00703 0.01325 0.00000; energy -105180.527259
O1 -0.00242 0.00424 -0.00330
O2 -0.00120 -0.00058 -0.00079
O3 0.00018 -0.00154 0.00175
O4 0.10086 -0.36690 -0.11785
O5 0.00271 0.03130 -0.02137
O6 0.00153 -0.00061 -0.00027
O7 -0.00054 -0.00478 0.00156
O8 0.00460 -0.00038 -0.00347
O9 0.00174 0.00236 0.00083
O10 0.00029 0.00041 0.00158
O11 0.00069 0.00119 0.00134
O12 0.00149 0.00248 0.00133
O13 0.00046 -0.00036 -0.00023
O14 -0.00001 0.00162 -0.00396
O15 -0.00442 0.00281 -0.00156
O16 0.00033 0.00139 0.00041
O17 0.00061 0.00160 -0.00126
O18 -0.00541 0.00193 0.00072
O19 0.00047 0.00409 -0.00252
O20 -0.00226 0.00099 0.00153
O21 -0.00002 0.00037 0.00264
O22 0.00014 0.00456 -0.00581
O23 0.00351 0.00081 0.00325
O24 -0.00010 -0.00045 0.00003
O25 -0.00221 0.00174 -0.00098
O26 0.00205 -0.00127 -0.00044
O27 0.00744 -0.00240 0.00628
O28 0.00022 -0.00086 -0.00180
O29 -0.00136 -0.00263 0.00170
O30 0.00287 -0.00074 -0.00203
O31 0.00045 0.00015 0.00027
O32 -0.02950 -0.02115 0.00801
O33 0.00077 -0.00034 0.00197
O34 -0.00084 0.00074 0.00045
O35 -0.00277 0.00026 -0.00114
O36 0.01366 0.01815 0.02921
K1 -0.00020 0.00009 -0.00032
K2 0.00054 -0.00067 0.00011
K3 0.00184 0.00900 0.00315
K4 0.00011 0.00146 -0.00197
V1 -0.00932 -0.01525 0.00879
V2 -0.00095 0.00211 -0.00057
V3 -0.00363 -0.00107 -0.00310
V4 -0.08524 0.33281 0.10234
V5 -0.00024 -0.00197 -0.00167
V6 0.00436 -0.00707 0.01020
V7 0.00724 -0.00265 0.00095
V8 -0.00367 -0.00288 -0.00008
V9 0.00762 -0.00178 -0.00722
V10 -0.00182 0.00149 -0.00047
V11 -0.00693 0.00713 -0.00361
V12 0.00208 0.00236 -0.00023
Rb1 -0.00591 -0.00223 0.00177
Rb2 0.00137 -0.00014 0.00075
Rb3 0.00116 0.00347 -0.00304
Rb4 -0.00140 0.00265 -0.00043
Ag1 -0.00020 0.00003 -0.00048
Ag2 -0.00113 -0.00172 0.00046
Ag3 0.00120 -0.00006 -0.00017
Ag4 -0.00086 -0.00329 -0.00125

O4 moved by -0.00703 -0.01325 0.00000; energy -105180.527289
O1 0.00022 -0.00200 0.00069
O2 -0.00060 -0.00038 -0.00007
O3 0.00048 -0.00111 0.00048
O4 -0.09262 0.35622 0.11139
O5 -0.00195 -0.02973 0.02068
O6 0.00102 -0.00035 -0.00042
O7 0.00169 0.00227 -0.00245
O8 -0.00610 0.00104 0.00424
O9 -0.00355 -0.00220 -0.00258
O10 -0.00064 -0.00078 -0.00249
O11 -0.00251 -0.00031 -0.00340
O12 -0.00143 -0.00373 -0.00240
O13 -0.00010 0.00103 -0.00162
O14 -0.00073 -0.00119 0.00427
O15 0.00240 -0.00475 0.00134
O16 0.00024 0.00136 0.00024
O17 -0.00004 -0.00071 -0.00020
O18 0.00453 -0.00307 0.00093
O19 -0.00222 -0.00490 0.00364
O20 0.00088 0.00086 -0.00056
O21 -0.00019 -0.00111 -0.00443
O22 -0.00033 -0.00493 0.00451
O23 -0.00144 -0.00118 -0.00089
O24 -0.00055 -0.00063 -0.00065
O25 0.00146 -0.00162 0.00056
O26 -0.00245 0.00387 0.00245
O27 -0.00697 0.00212 -0.00480
O28 -0.00087 -0.00013 -0.00045
O29 0.00112 0.00362 -0.00194
O30 -0.00171 0.00074 0.00113
O31 0.00144 0.00116 -0.00050
O32 0.02956 0.01836 -0.00766
O33 0.00019 -0.00112 -0.00228
O34 0.00235 0.00128 0.00087
O35 0.00374 -0.00183 0.00140
O36 -0.01407 -0.01772 -0.02780
K1 0.00054 0.00077 -0.00171
K2 -0.00042 0.00098 0.00025
K3 -0.00134 -0.00974 -0.00399
K4 -0.00032 -0.00204 0.00258
V1 0.01255 0.01183 -0.00443
V2 -0.00003 -0.00088 0.00353
V3 0.00186 0.00438 -0.00051
V4 0.07762 -0.32065 -0.09538
V5 0.00120 0.00016 0.00436
V6 -0.00269 0.00767 -0.01108
V7 -0.00765 0.00520 -0.00170
V8 0.00463 0.00024 0.00070
V9 -0.00754 0.00217 0.00849
V10 -0.00084 -0.00529 -0.00345
V11 0.00527 -0.00363 0.00491
V12 0.00125 -0.00119 0.00253
Rb1 0.00599 0.00185 -0.00170
Rb2 -0.00132 0.00068 -0.00100
Rb3 -0.00093 -0.00443 0.00284
Rb4 0.00118 -0.00235 0.00096
Ag1 -0.00012 -0.00020 0.00093
Ag2 0.00113 0.00149 0.00007
Ag3 -0.00087 0.00110 0.00051
Ag4 0.00059 0.00342 0.00109

O4 moved by 0.00409 0.00243 0.01423; energy -105180.528382
O1 -0.00147 0.00235 -0.00198
O2 -0.00108 -0.00074 -0.00058
O3 0.00044 -0.00256 0.00338
O4 0.04936 -0.18642 -0.11458
O5 0.00795 0.00169 -0.02537
O6 0.00085 -0.00087 0.00116
O7 0.00055 -0.00454 0.00212
O8 0.00133 -0.00056 -0.00115
O9 -0.00009 0.00075 -0.00122
O10 0.00051 0.00037 0.00186
O11 0.00066 0.00128 0.00154
O12 0.00070 0.00117 0.00024
O13 0.00071 -0.00010 0.00028
O14 0.00012 -0.00394 0.00170
O15 -0.00274 0.00116 -0.00123
O16 0.00017 0.00126 0.00068
O17 0.00047 0.00099 -0.00050
O18 0.00060 -0.00136 0.00044
O19 -0.00115 -0.00102 0.00127
O20 -0.00244 0.00113 0.00210
O21 0.00030 0.00128 0.00242
O22 -0.00110 -0.00010 -0.00351
O23 0.00261 0.00038 0.00298
O24 -0.00006 -0.00032 0.00064
O25 -0.00216 0.00104 -0.00087
O26 -0.00016 -0.00003 -0.00028
O27 0.00683 -0.00122 0.00507
O28 -0.00048 -0.00057 -0.00108
O29 -0.00136 -0.00218 0.00156
O30 0.00235 -0.00043 -0.00202
O31 0.00143 0.00240 -0.00176
O32 -0.02034 -0.00480 0.00555
O33 0.00077 -0.00026 0.00150
O34 -0.00196 0.00094 -0.00003
O35 -0.00168 -0.00058 -0.00195
O36 -0.00641 0.02889 0.01345
K1 -0.00001 0.00021 -0.00143
K2 0.00012 -0.00021 -0.00039
K3 0.00138 0.00593 0.00393
K4 -0.00003 -0.00015 -0.00257
V1 -0.00237 -0.00639 0.00471
V2 -0.00110 0.00272 -0.00169
V3 -0.00136 0.00247 -0.00536
V4 -0.02924 0.15759 0.11577
V5 -0.00029 -0.00206 -0.00261
V6 0.00092 0.00482 0.00154
V7 0.00091 -0.00033 0.00358
V8 -0.00079 -0.00166 -0.00048
V9 0.00648 -0.00113 -0.00575
V10 -0.00019 -0.00127 0.00154
V11 -0.00724 0.00566 -0.00339
V12 0.00263 0.00176 -0.00116
Rb1 -0.00164 -0.00079 0.00231
Rb2 0.00039 0.00055 0.00090
Rb3 0.00092 -0.00055 0.00049
Rb4 -0.00339 0.00075 -0.00121
Ag1 -0.00004 -0.00011 -0.00080
Ag2 -0.00033 -0.00034 0.00104
Ag3 0.00085 -0.00012 -0.00009
Ag4 -0.00063 -0.00181 -0.00074

O4 moved by -0.00409 -0.00243 -0.01423; energy -105180.528389
O1 -0.00072 -0.00014 -0.00061
O2 -0.00072 -0.00021 -0.00027
O3 0.00023 -0.00006 -0.00121
O4 -0.04863 0.18457 0.11563
O5 -0.00698 -0.00044 0.02478
O6 0.00169 -0.00007 -0.00188
O7 0.00057 0.00207 -0.00305
O8 -0.00284 0.00126 0.00195
O9 -0.00171 -0.00058 -0.00053
O10 -0.00088 -0.00075 -0.00280
O11 -0.00250 -0.00042 -0.00363
O12 -0.00064 -0.00239 -0.00129
O13 -0.00035 0.00076 -0.00214
O14 -0.00087 0.00432 -0.00139
O15 0.00072 -0.00311 0.00101
O16 0.00040 0.00150 -0.00003
O17 0.00009 -0.00011 -0.00096
O18 -0.00152 0.00019 0.00121
O19 -0.00059 0.00024 -0.00019
O20 0.00109 0.00072 -0.00115
O21 -0.00052 -0.00206 -0.00422
O22 0.00090 -0.00019 0.00214
O23 -0.00055 -0.00076 -0.00064
O24 -0.00060 -0.00077 -0.00128
O25 0.00144 -0.00094 0.00047
O26 -0.00022 0.00265 0.00230
O27 -0.00643 0.00092 -0.00361
O28 -0.00017 -0.00042 -0.00117
O29 0.00116 0.00323 -0.00184
O30 -0.00119 0.00043 0.00114
O31 0.00046 -0.00113 0.00156
O32 0.02102 0.00236 -0.00535
O33 0.00018 -0.00121 -0.00187
O34 0.00353 0.00107 0.00136
O35 0.00264 -0.00099 0.00220
O36 0.00568 -0.02796 -0.01240
K1 0.00035 0.00066 -0.00060
K2 0.00001 0.00053 0.00076
K3 -0.00087 -0.00610 -0.00438
K4 -0.00017 -0.00045 0.00319
V1 0.00568 0.00301 -0.00043
V2 0.00015 -0.00153 0.00469
V3 -0.00041 0.00080 0.00181
V4 0.02861 -0.15554 -0.11609
V5 0.00126 0.00029 0.00534
V6 0.00081 -0.00424 -0.00227
V7 -0.00131 0.00292 -0.00435
V8 0.00174 -0.00099 0.00107
V9 -0.00654 0.00157 0.00717
V10 -0.00254 -0.00253 -0.00551
V11 0.00567 -0.00216 0.00472
V12 0.00068 -0.00063 0.00353
Rb1 0.00170 0.00040 -0.00226
Rb2 -0.00033 -0.00002 -0.00117
Rb3 -0.00063 -0.00030 -0.00094
Rb4 0.00312 -0.00046 0.00171
Ag1 -0.00029 -0.00006 0.00127
Ag2 0.00032 0.00009 -0.00052
Ag3 -0.00053 0.00118 0.00042
Ag4 0.00037 0.00196 0.00059

O5 moved by 0.01500 0.00000 0.00000; energy -105180.528194
O1 -0.03023 0.01270 -0.00995
O2 -0.00103 -0.00250 -0.00006
O3 0.00037 -0.00146 0.00061
O4 -0.00794 0.00683 0.00847
O5 -0.15206 -0.11138 0.03354
O6 -0.00031 -0.00075 -0.00024
O7 0.00271 0.00096 0.00300
O8 0.01956 0.00169 -0.01644
O9 0.01200 0.01109 0.01456
O10 -0.00023 -0.00049 -0.00136
O11 0.00020 0.00154 -0.00072
O12 0.00452 -0.00024 0.00228
O13 -0.00049 0.00138 -0.00158
O14 -0.00071 0.00176 -0.00032
O15 -0.00142 -0.00398 -0.00015
O16 0.00184 -0.00107 -0.00146
O17 0.00220 0.00352 -0.00318
O18 -0.00004 -0.00032 0.00029
O19 -0.00074 -0.00030 -0.00014
O20 0.00061 0.00089 -0.00055
O21 0.00035 -0.00041 -0.00057
O22 0.00115 0.00104 0.00018
O23 0.00103 -0.00068 0.00168
O24 -0.00095 -0.00046 -0.00187
O25 0.00192 -0.00094 -0.00006
O26 0.00134 -0.00063 0.00128
O27 0.00067 0.00169 0.00080
O28 -0.00031 -0.00058 -0.00121
O29 0.00136 0.00391 -0.00220
O30 0.00319 0.00148 -0.00063
O31 0.00018 -0.00034 0.00135
O32 0.00846 0.00681 -0.01513
O33 0.00026 -0.00130 -0.00238
O34 0.00064 0.00191 0.00141
O35 -0.00068 -0.00214 0.00137
O36 -0.01132 -0.00994 -0.00082
K1 0.00038 -0.00012 0.00100
K2 -0.00022 0.00066 0.00095
K3 -0.00035 -0.00149 -0.00093
K4 0.00009 -0.00080 0.00171
V1 0.12373 0.09481 -0.02984
V2 0.00046 0.00234 -0.00119
V3 -0.00067 0.00184 -0.00104
V4 0.04144 -0.01049 0.01294
V5 -0.00109 -0.00309 0.00296
V6 0.00016 -0.00160 -0.00011
V7 0.00026 0.00354 -0.00196
V8 -0.01324 -0.00212 0.00369
V9 -0.00787 0.00098 0.00764
V10 -0.00367 -0.00117 -0.00299
V11 -0.00366 -0.00280 0.00016
V12 0.00126 -0.00060 0.00378
Rb1 -0.00068 -0.00281 -0.00088
Rb2 0.00277 0.00229 -0.00213
Rb3 0.00354 0.00004 -0.00154
Rb4 0.00058 0.00004 0.00044
Ag1 -0.00031 0.00002 0.00103
Ag2 -0.00246 0.00041 -0.00136
Ag3 0.00219 0.00083 0.00068
Ag4 0.00129 0.00001 -0.00283

O5 moved by -0.01500 0.00000 0.00000; energy -105180.528187
O1 0.02737 -0.01023 0.00716
O2 -0.00077 0.00152 -0.00084
O3 0.00030 -0.00117 0.00160
O4 0.00722 -0.00647 -0.00934
O5 0.15168 0.10586 -0.03079
O6 0.00287 -0.00020 -0.00047
O7 -0.00157 -0.00349 -0.00393
O8 -0.02076 -0.00091 0.01694
O9 -0.01355 -0.01059 -0.01608
O10 -0.00013 0.00010 0.00040
O11 -0.00202 -0.00066 -0.00134
O12 -0.00447 -0.00095 -0.00333
O13 0.00084 -0.00071 -0.00028
O14 -0.00002 -0.00134 0.00059
O15 -0.00058 0.00200 -0.00006
O16 -0.00126 0.00378 0.00208
O17 -0.00161 -0.00258 0.00167
O18 -0.00089 -0.00083 0.00136
O19 -0.00100 -0.00048 0.00123
O20 -0.00197 0.00096 0.00150
O21 -0.00055 -0.00034 -0.00119
O22 -0.00134 -0.00131 -0.00156
O23 0.00103 0.00031 0.00067
O24 0.00028 -0.00062 0.00122
O25 -0.00265 0.00102 -0.00033
O26 -0.00170 0.00321 0.00073
O27 -0.00015 -0.00199 0.00073
O28 -0.00034 -0.00041 -0.00105
O29 -0.00157 -0.00287 0.00192
O30 -0.00200 -0.00149 -0.00027
O31 0.00172 0.00162 -0.00155
O32 -0.00779 -0.00941 0.01553
O33 0.00069 -0.00017 0.00202
O34 0.00089 0.00011 -0.00009
O35 0.00163 0.00060 -0.00107
O36 0.01086 0.01002 0.00178
K1 -0.00004 0.00097 -0.00300
K2 0.00034 -0.00033 -0.00058
K3 0.00084 0.00162 0.00053
K4 -0.00028 0.00019 -0.00107
V1 -0.11786 -0.09308 0.03241
V2 -0.00145 -0.00109 0.00422
V3 -0.00111 0.00146 -0.00252
V4 -0.04126 0.01202 -0.01310
V5 0.00202 0.00126 -0.00026
V6 0.00157 0.00216 -0.00062
V7 -0.00066 -0.00096 0.00114
V8 0.01405 -0.00053 -0.00301
V9 0.00782 -0.00053 -0.00624
V10 0.00096 -0.00259 -0.00094
V11 0.00198 0.00636 0.00114
V12 0.00206 0.00175 -0.00142
Rb1 0.00072 0.00242 0.00093
Rb2 -0.00334 -0.00170 0.00182
Rb3 -0.00330 -0.00100 0.00137
Rb4 -0.00082 0.00023 0.00005
Ag1 -0.00001 -0.00018 -0.00056
Ag2 0.00243 -0.00065 0.00185
Ag3 -0.00180 0.00017 -0.00032
Ag4 -0.00152 0.00014 0.00263

O5 moved by 0.00703 0.01325 0.00000; energy -105180.526628
O1 -0.02671 0.03185 -0.02107
O2 -0.00098 -0.00508 -0.00291
O3 0.00052 -0.00221 0.00079
O4 -0.00941 0.03647 0.00070
O5 -0.17291 -0.32009 0.15761
O6 0.00107 -0.00210 -0.00212
O7 0.00350 -0.00060 0.00397
O8 0.03425 -0.01341 -0.02918
O9 0.02813 0.01437 0.03791
O10 -0.00102 -0.00168 -0.00397
O11 0.00083 0.00236 -0.00145
O12 0.00541 0.00060 0.00258
O13 -0.00140 0.00296 -0.00276
O14 -0.00138 0.00544 -0.00120
O15 -0.00361 -0.00141 0.00295
O16 0.00315 -0.00393 -0.00312
O17 0.00410 0.00725 -0.00599
O18 -0.00328 0.00111 0.00175
O19 -0.00079 -0.00038 -0.00091
O20 0.00158 0.00125 -0.00150
O21 0.00066 0.00079 0.00007
O22 0.00265 0.00302 0.00102
O23 -0.00075 -0.00167 0.00088
O24 -0.00163 -0.00013 -0.00367
O25 0.00507 -0.00401 0.00183
O26 -0.00144 -0.00004 0.00285
O27 0.00253 0.00315 0.00143
O28 -0.00028 0.00053 -0.00083
O29 0.00315 0.00874 -0.00511
O30 0.00333 0.00159 0.00009
O31 0.00002 0.00224 0.00128
O32 0.04094 0.00071 -0.02595
O33 -0.00027 -0.00256 -0.00552
O34 -0.00052 0.00310 0.00237
O35 -0.00176 -0.00055 0.00360
O36 -0.02656 -0.02521 -0.02362
K1 0.00027 -0.00086 0.00373
K2 -0.00019 0.00140 0.00155
K3 -0.00081 -0.00549 -0.00229
K4 -0.00002 -0.00122 0.00491
V1 0.13459 0.17941 -0.05638
V2 0.00006 0.00681 0.00286
V3 -0.00137 0.00376 0.00144
V4 0.02098 0.09289 -0.05275
V5 -0.00272 -0.00650 0.00460
V6 0.00170 -0.00564 0.00010
V7 0.00470 -0.00230 -0.00522
V8 -0.02365 -0.00226 0.00835
V9 -0.01966 0.00453 0.01832
V10 -0.00133 -0.00412 -0.00486
V11 -0.00562 -0.00357 -0.00065
V12 0.00117 -0.00336 0.00715
Rb1 -0.00249 -0.00667 -0.00228
Rb2 -0.00079 0.00513 -0.00393
Rb3 0.00343 0.00265 -0.00544
Rb4 0.00312 -0.00100 0.00162
Ag1 -0.00006 0.00008 0.00195
Ag2 -0.00386 0.00171 -0.00339
Ag3 0.00466 -0.00116 0.00236
Ag4 0.00169 0.00329 -0.00456

O5 moved by -0.00703 -0.01325 0.00000; energy -105180.526684
O1 0.02351 -0.02854 0.01780
O2 -0.00082 0.00409 0.00207
O3 0.00014 -0.00044 0.00144
O4 0.00896 -0.03677 -0.00141
O5 0.16156 0.30989 -0.15751
O6 0.00144 0.00114 0.00146
O7 -0.00229 -0.00183 -0.00484
O8 -0.03515 0.01350 0.02934
O9 -0.02891 -0.01375 -0.03835
O10 0.00068 0.00131 0.00303
O11 -0.00262 -0.00145 -0.00060
O12 -0.00524 -0.00182 -0.00357
O13 0.00176 -0.00228 0.00091
O14 0.00064 -0.00503 0.00147
O15 0.00160 -0.00067 -0.00317
O16 -0.00252 0.00658 0.00371
O17 -0.00349 -0.00628 0.00446
O18 0.00241 -0.00227 -0.00013
O19 -0.00096 -0.00043 0.00201
O20 -0.00293 0.00059 0.00245
O21 -0.00082 -0.00152 -0.00181
O22 -0.00281 -0.00329 -0.00236
O23 0.00283 0.00130 0.00151
O24 0.00095 -0.00094 0.00302
O25 -0.00584 0.00416 -0.00228
O26 0.00104 0.00265 -0.00084
O27 -0.00203 -0.00339 0.00006
O28 -0.00038 -0.00155 -0.00143
O29 -0.00337 -0.00770 0.00484
O30 -0.00213 -0.00155 -0.00098
O31 0.00186 -0.00097 -0.00147
O32 -0.04053 -0.00315 0.02640
O33 0.00123 0.00110 0.00518
O34 0.00203 -0.00106 -0.00104
O35 0.00270 -0.00105 -0.00331
O36 0.02666 0.02613 0.02480
K1 0.00007 0.00171 -0.00568
K2 0.00030 -0.00107 -0.00117
K3 0.00127 0.00565 0.00191
K4 -0.00017 0.00061 -0.00430
V1 -0.11964 -0.16781 0.05434
V2 -0.00105 -0.00557 0.00001
V3 -0.00038 -0.00045 -0.00506
V4 -0.02065 -0.09682 0.05919
V5 0.00361 0.00463 -0.00191
V6 -0.00002 0.00623 -0.00087
V7 -0.00513 0.00497 0.00440
V8 0.02418 -0.00041 -0.00766
V9 0.01968 -0.00418 -0.01692
V10 -0.00139 0.00029 0.00091
V11 0.00390 0.00695 0.00196
V12 0.00214 0.00453 -0.00480
Rb1 0.00254 0.00623 0.00230
Rb2 0.00066 -0.00456 0.00365
Rb3 -0.00314 -0.00372 0.00523
Rb4 -0.00338 0.00128 -0.00113
Ag1 -0.00026 -0.00023 -0.00148
Ag2 0.00374 -0.00189 0.00388
Ag3 -0.00417 0.00215 -0.00196
Ag4 -0.00188 -0.00321 0.00427

O5 moved by 0.00409 0.00243 0.01423; energy -105180.528097
O1 -0.00533 -0.00640 0.00086
O2 -0.00034 0.00040 0.00189
O3 0.00020 -0.00171 0.00256
O4 0.00854 -0.02100 -0.02244
O5 -0.02718 0.07917 -0.17944
O6 -0.00111 0.00041 0.00384
O7 0.00451 0.00211 0.00249
O8 -0.01466 -0.00476 0.00685
O9 -0.00111 0.00772 -0.01795
O10 0.00121 0.00096 0.00304
O11 -0.00037 0.00068 0.00031
O12 -0.00050 -0.00158 -0.00148
O13 0.00083 -0.00037 0.00031
O14 -0.00006 -0.00207 0.00105
O15 -0.00287 0.00276 -0.00060
O16 -0.00026 0.00340 0.00167
O17 -0.00091 -0.00185 0.00127
O18 0.00005 -0.00125 0.00109
O19 -0.00140 -0.00150 0.00216
O20 -0.00215 0.00082 0.00210
O21 0.00007 0.00044 -0.00051
O22 -0.00083 -0.00129 -0.00093
O23 0.00354 0.00069 0.00382
O24 0.00022 -0.00068 0.00134
O25 -0.00312 0.00213 -0.00157
O26 0.00114 0.00106 -0.00056
O27 -0.00079 0.00003 -0.00020
O28 -0.00043 -0.00133 -0.00097
O29 -0.00177 -0.00361 0.00259
O30 0.00213 0.00003 -0.00221
O31 0.00186 0.00176 -0.00172
O32 -0.02572 -0.00104 0.00979
O33 0.00094 0.00017 0.00274
O34 0.00023 0.00080 -0.00097
O35 0.00016 -0.00254 -0.00261
O36 0.00991 0.00079 0.02661
K1 0.00022 0.00122 -0.00284
K2 -0.00006 -0.00031 -0.00096
K3 0.00063 0.00226 0.00165
K4 -0.00016 -0.00013 -0.00286
V1 0.03734 0.02433 0.03241
V2 -0.00223 -0.00067 -0.00702
V3 0.00043 0.00095 -0.00737
V4 0.00438 -0.07806 0.14903
V5 0.00133 0.00050 -0.00126
V6 0.00071 0.00347 -0.00206
V7 0.00062 0.00043 0.00352
V8 0.00748 -0.00168 -0.00286
V9 0.01008 -0.00202 -0.00877
V10 -0.00318 -0.00158 0.00171
V11 -0.00313 -0.00156 0.00220
V12 0.00221 0.00280 -0.00256
Rb1 0.00105 0.00162 0.00109
Rb2 0.00077 -0.00004 0.00305
Rb3 0.00078 -0.00277 0.00229
Rb4 -0.00204 0.00080 -0.00081
Ag1 -0.00011 -0.00030 -0.00083
Ag2 0.00021 -0.00058 0.00164
Ag3 -0.00078 0.00166 -0.00007
Ag4 -0.00120 -0.00370 -0.00257

O5 moved by -0.00409 -0.00243 -0.01423; energy -105180.528113
O1 0.00342 0.00849 -0.00326
O2 -0.00147 -0.00131 -0.00274
O3 0.00047 -0.00092 -0.00036
O4 -0.00892 0.02076 0.02095
O5 0.02973 -0.07059 0.17407
O6 0.00366 -0.00135 -0.00455
O7 -0.00346 -0.00468 -0.00344
O8 0.01308 0.00558 -0.00589
O9 -0.00064 -0.00748 0.01615
O10 -0.00156 -0.00133 -0.00395
O11 -0.00147 0.00018 -0.00236
O12 0.00055 0.00036 0.00043
O13 -0.00046 0.00101 -0.00214
O14 -0.00067 0.00241 -0.00075
O15 0.00086 -0.00470 0.00036
O16 0.00082 -0.00062 -0.00100
O17 0.00145 0.00269 -0.00270
O18 -0.00094 0.00008 0.00054
O19 -0.00034 0.00073 -0.00106
O20 0.00078 0.00102 -0.00113
O21 -0.00029 -0.00121 -0.00126
O22 0.00060 0.00097 -0.00047
O23 -0.00145 -0.00104 -0.00145
O24 -0.00087 -0.00041 -0.00194
O25 0.00234 -0.00199 0.00114
O26 -0.00150 0.00156 0.00255
O27 0.00127 -0.00036 0.00172
O28 -0.00022 0.00033 -0.00129
O29 0.00153 0.00456 -0.00282
O30 -0.00096 -0.00002 0.00131
O31 0.00004 -0.00050 0.00150
O32 0.02580 -0.00133 -0.00941
O33 0.00002 -0.00163 -0.00305
O34 0.00133 0.00119 0.00228
O35 0.00081 0.00094 0.00282
O36 -0.00999 -0.00086 -0.02473
K1 0.00012 -0.00036 0.00078
K2 0.00018 0.00062 0.00132
K3 -0.00013 -0.00203 -0.00203
K4 -0.00003 -0.00046 0.00342
V1 -0.03537 -0.02900 -0.02852
V2 0.00130 0.00187 0.01003
V3 -0.00222 0.00233 0.00377
V4 -0.00461 0.07320 -0.14300
V5 -0.00036 -0.00224 0.00392
V6 0.00099 -0.00282 0.00133
V7 -0.00105 0.00221 -0.00423
V8 -0.00640 -0.00096 0.00340
V9 -0.00994 0.00242 0.00999
V10 0.00043 -0.00219 -0.00562
V11 0.00151 0.00514 -0.00093
V12 0.00111 -0.00161 0.00485
Rb1 -0.00097 -0.00195 -0.00101
Rb2 -0.00078 0.00057 -0.00329
Rb3 -0.00050 0.00169 -0.00250
Rb4 0.00174 -0.00049 0.00129
Ag1 -0.00022 0.00014 0.00128
Ag2 -0.00020 0.00032 -0.00109
Ag3 0.00108 -0.00062 0.00038
Ag4 0.00095 0.00375 0.00239

O6 moved by 0.01500 0.00000 0.00000; energy -105180.526529
O1 -0.00574 0.00448 -0.00462
O2 0.01124 -0.04111 -0.02328
O3 0.02461 -0.03031 0.00760
O4 -0.00082 0.00060 -0.00088
O5 -0.00114 0.00128 -0.00248
O6 -0.37204 0.03058 0.14343
O7 0.01342 0.04110 -0.03224
O8 0.00190 0.00379 0.00765
O9 -0.00297 -0.00003 -0.00418
O10 0.02623 0.01459 0.04067
O11 0.00322 0.00416 0.00366
O12 0.00231 -0.00011 -0.00049
O13 -0.00089 -0.00084 0.00139
O14 -0.00227 0.00739 0.00194
O15 0.00075 -0.00203 0.00123
O16 0.00474 0.00182 0.00083
O17 0.00338 0.00286 -0.00074
O18 0.00954 -0.00073 -0.00487
O19 0.02105 0.02887 -0.02441
O20 0.00052 -0.00135 0.00207
O21 0.00213 -0.00250 0.00092
O22 -0.00185 0.00038 -0.00539
O23 -0.03265 -0.00842 -0.02582
O24 -0.00073 -0.00359 0.00259
O25 0.00431 -0.00293 -0.00152
O26 0.00125 -0.00146 -0.00123
O27 -0.00329 0.00512 -0.00259
O28 -0.00147 -0.00464 0.00183
O29 -0.00013 -0.00459 0.00176
O30 0.00950 -0.00055 -0.00734
O31 0.00205 0.00193 -0.00178
O32 0.00145 -0.00134 -0.00212
O33 0.00452 0.00006 0.00019
O34 0.00178 0.00103 0.00141
O35 -0.00020 -0.00220 -0.00359
O36 -0.00207 -0.00028 0.00061
K1 0.00473 -0.00320 -0.00472
K2 -0.00750 0.00123 -0.00222
K3 0.00046 -0.00019 0.00168
K4 -0.00018 -0.00528 -0.00299
V1 0.00877 -0.00545 0.00357
V2 0.21154 0.01349 -0.03803
V3 0.10199 -0.02766 -0.06447
V4 0.00090 -0.00118 0.00330
V5 -0.00301 0.00084 -0.00169
V6 -0.00301 -0.01768 0.01715
V7 -0.00461 0.00328 0.00561
V8 -0.00691 -0.00299 -0.00061
V9 -0.00530 0.00497 0.00236
V10 -0.00863 -0.00133 0.00200
V11 -0.01605 -0.02066 0.01039
V12 0.00053 0.00928 -0.00419
Rb1 0.00105 -0.00092 0.00157
Rb2 -0.00152 0.00095 0.00501
Rb3 0.00593 0.00006 -0.00426
Rb4 0.00039 0.00321 0.00148
Ag1 -0.00588 0.00214 -0.00252
Ag2 -0.00014 0.00026 0.00438
Ag3 0.00110 0.00533 0.00245
Ag4 0.00368 0.00050 -0.00548

O6 moved by -0.01500 0.00000 0.00000; energy -105180.526406
O1 0.00360 -0.00229 0.00202
O2 -0.01336 0.04177 0.02322
O3 -0.02363 0.02721 -0.00545
O4 0.00020 -0.00051 -0.00010
O5 0.00204 0.00001 0.00186
O6 0.39147 -0.02751 -0.14329
O7 -0.01221 -0.04451 0.03199
O8 -0.00354 -0.00313 -0.00691
O9 0.00117 0.00020 0.00243
O10 -0.02742 -0.01539 -0.04309
O11 -0.00513 -0.00336 -0.00580
O12 -0.00229 -0.00111 -0.00056
O13 0.00125 0.00157 -0.00325
O14 0.00151 -0.00698 -0.00162
O15 -0.00274 0.00009 -0.00146
O16 -0.00423 0.00097 -0.00015
O17 -0.00287 -0.00199 -0.00071
O18 -0.01048 -0.00042 0.00652
O19 -0.02264 -0.02948 0.02523
O20 -0.00189 0.00323 -0.00112
O21 -0.00237 0.00179 -0.00270
O22 0.00162 -0.00069 0.00399
O23 0.03369 0.00814 0.02790
O24 0.00008 0.00252 -0.00327
O25 -0.00509 0.00307 0.00112
O26 -0.00162 0.00408 0.00323
O27 0.00386 -0.00552 0.00416
O28 0.00094 0.00356 -0.00408
O29 -0.00010 0.00556 -0.00200
O30 -0.00843 0.00056 0.00652
O31 -0.00015 -0.00066 0.00157
O32 -0.00100 -0.00110 0.00241
O33 -0.00361 -0.00155 -0.00056
O34 -0.00030 0.00094 -0.00014
O35 0.00116 0.00064 0.00386
O36 0.00170 0.00034 0.00040
K1 -0.00433 0.00428 0.00272
K2 0.00771 -0.00094 0.00262
K3 0.00003 0.00036 -0.00207
K4 -0.00003 0.00475 0.00361
V1 -0.00553 0.00209 0.00089
V2 -0.23322 -0.01376 0.04639
V3 -0.09859 0.02833 0.05509
V4 -0.00021 0.00181 -0.00209
V5 0.00404 -0.00270 0.00440
V6 0.00483 0.01823 -0.01791
V7 0.00421 -0.00069 -0.00637
V8 0.00806 0.00031 0.00115
V9 0.00537 -0.00453 -0.00098
V10 0.00600 -0.00243 -0.00591
V11 0.01460 0.02454 -0.00921
V12 0.00272 -0.00806 0.00662
Rb1 -0.00099 0.00058 -0.00152
Rb2 0.00158 -0.00042 -0.00534
Rb3 -0.00564 -0.00111 0.00429
Rb4 -0.00066 -0.00293 -0.00100
Ag1 0.00554 -0.00229 0.00296
Ag2 0.00014 -0.00052 -0.00382
Ag3 -0.00082 -0.00446 -0.00220
Ag4 -0.00396 -0.00047 0.00552

O6 moved by 0.00703 0.01325 0.00000; energy -105180.528354
O1 -0.00281 0.00230 -0.00112
O2 -0.00870 -0.02877 -0.00977
O3 -0.00106 -0.00995 0.01114
O4 -0.00033 0.00006 -0.00106
O5 -0.00055 -0.00057 -0.00015
O6 -0.14937 -0.06824 0.01755
O7 0.01443 0.01398 -0.01542
O8 0.00366 0.00157 0.00590
O9 -0.00106 0.00019 -0.00130
O10 0.01300 0.00249 0.01400
O11 0.00130 0.00327 0.00174
O12 0.00133 -0.00022 -0.00006
O13 -0.00072 0.00252 -0.00066
O14 -0.00027 0.00239 0.00003
O15 -0.00090 -0.00116 0.00014
O16 0.00202 0.00063 0.00015
O17 0.00260 0.00237 -0.00125
O18 0.00337 -0.00050 -0.00133
O19 0.01054 -0.00093 -0.01434
O20 -0.00182 0.00042 0.00190
O21 0.00080 -0.00073 -0.00020
O22 -0.00073 -0.00022 -0.00260
O23 -0.01008 -0.00400 0.00056
O24 -0.00100 -0.00075 0.00117
O25 0.00053 -0.00072 -0.00060
O26 0.00034 0.00025 0.00037
O27 -0.00107 0.00220 -0.00078
O28 -0.00359 0.00119 -0.00157
O29 0.00009 0.00045 -0.00036
O30 0.00408 -0.00010 -0.00320
O31 0.00142 0.00166 -0.00099
O32 0.00068 -0.00118 -0.00064
O33 0.00169 -0.00035 0.00027
O34 0.00060 0.00126 0.00076
O35 0.00008 -0.00132 -0.00138
O36 -0.00033 0.00040 0.00118
K1 0.00187 -0.00152 -0.00294
K2 -0.00245 0.00071 -0.00061
K3 0.00026 -0.00029 0.00062
K4 -0.00097 -0.00290 -0.00099
V1 0.00399 -0.00230 -0.00109
V2 0.12852 0.05112 -0.01693
V3 0.00614 0.04715 0.00980
V4 0.00021 0.00047 0.00092
V5 -0.00027 -0.00303 0.00039
V6 -0.00161 -0.00569 0.00613
V7 -0.00162 0.00156 0.00205
V8 -0.00516 -0.00157 0.00040
V9 -0.00167 0.00060 0.00109
V10 -0.00393 -0.00189 -0.00015
V11 -0.00801 -0.00887 0.00457
V12 0.00383 -0.00024 -0.00122
Rb1 0.00034 -0.00062 0.00082
Rb2 -0.00045 0.00070 0.00166
Rb3 0.00247 0.00227 -0.00096
Rb4 0.00007 0.00044 0.00023
Ag1 -0.00158 0.00029 -0.00057
Ag2 -0.00007 0.00029 0.00103
Ag3 0.00141 0.00172 0.00058
Ag4 0.00053 0.00169 -0.00293

O6 moved by -0.00703 -0.01325 0.00000; energy -105180.528348
O1 0.00064 -0.00010 -0.00143
O2 0.00707 0.02833 0.00910
O3 0.00163 0.00750 -0.00902
O4 -0.00031 0.00004 0.00010
O5 0.00143 0.00181 -0.00040
O6 0.15684 0.06478 -0.02069
O7 -0.01361 -0.01665 0.01477
O8 -0.00512 -0.00090 -0.00507
O9 -0.00072 -0.00001 -0.00042
O10 -0.01364 -0.00283 -0.01512
O11 -0.00313 -0.00239 -0.00379
O12 -0.00125 -0.00099 -0.00098
O13 0.00110 -0.00186 -0.00119
O14 -0.00045 -0.00204 0.00023
O15 -0.00112 -0.00078 -0.00037
O16 -0.00147 0.00211 0.00049
O17 -0.00203 -0.00150 -0.00021
O18 -0.00430 -0.00065 0.00298
O19 -0.01219 -0.00008 0.01529
O20 0.00045 0.00144 -0.00095
O21 -0.00101 -0.00001 -0.00157
O22 0.00052 -0.00009 0.00122
O23 0.01222 0.00371 0.00188
O24 0.00032 -0.00031 -0.00182
O25 -0.00129 0.00084 0.00020
O26 -0.00070 0.00235 0.00164
O27 0.00160 -0.00253 0.00232
O28 0.00294 -0.00219 -0.00069
O29 -0.00031 0.00059 0.00009
O30 -0.00294 0.00010 0.00234
O31 0.00048 -0.00039 0.00079
O32 -0.00025 -0.00125 0.00095
O33 -0.00075 -0.00112 -0.00059
O34 0.00093 0.00074 0.00054
O35 0.00087 -0.00025 0.00164
O36 -0.00002 -0.00032 -0.00012
K1 -0.00137 0.00280 0.00095
K2 0.00260 -0.00040 0.00098
K3 0.00024 0.00047 -0.00101
K4 0.00078 0.00232 0.00161
V1 -0.00074 -0.00107 0.00536
V2 -0.13358 -0.04913 0.02077
V3 -0.00869 -0.04294 -0.01211
V4 0.00050 0.00016 0.00021
V5 0.00121 0.00123 0.00229
V6 0.00333 0.00636 -0.00691
V7 0.00123 0.00103 -0.00282
V8 0.00609 -0.00107 0.00018
V9 0.00173 -0.00020 0.00022
V10 0.00122 -0.00188 -0.00379
V11 0.00639 0.01251 -0.00336
V12 -0.00049 0.00138 0.00359
Rb1 -0.00028 0.00025 -0.00076
Rb2 0.00051 -0.00016 -0.00194
Rb3 -0.00223 -0.00327 0.00100
Rb4 -0.00035 -0.00017 0.00025
Ag1 0.00129 -0.00047 0.00105
Ag2 0.00006 -0.00054 -0.00053
Ag3 -0.00107 -0.00072 -0.00028
Ag4 -0.00078 -0.00156 0.00285

O6 moved by 0.00409 0.00243 0.01423; energy -105180.528204
O1 -0.00035 0.00123 0.00061
O2 -0.01090 -0.00268 0.00043
O3 -0.00830 0.01481 -0.01863
O4 -0.00067 0.00037 0.00090
O5 0.00007 -0.00145 0.00385
O6 0.03478 -0.05785 -0.15807
O7 -0.00990 -0.00893 0.00371
O8 0.00732 0.00335 0.00570
O9 0.00093 0.00075 0.00227
O10 0.00909 -0.00383 -0.01435
O11 -0.00205 0.00010 -0.00229
O12 0.00068 -0.00024 0.00046
O13 0.00031 0.00170 -0.00238
O14 0.00041 -0.00255 -0.00069
O15 -0.00205 -0.00055 -0.00027
O16 0.00004 -0.00039 -0.00095
O17 0.00091 0.00171 -0.00226
O18 -0.00419 -0.00054 0.00317
O19 -0.01027 -0.01723 0.00601
O20 0.00064 0.00141 -0.00095
O21 -0.00046 -0.00089 -0.00242
O22 0.00051 -0.00028 0.00145
O23 0.00314 0.00586 0.02596
O24 -0.00161 0.00030 -0.00204
O25 -0.00239 0.00113 0.00052
O26 -0.00035 0.00197 0.00210
O27 0.00109 -0.00111 0.00152
O28 0.00164 -0.00296 -0.00134
O29 -0.00028 0.00154 -0.00007
O30 -0.00173 0.00020 0.00154
O31 0.00050 -0.00011 0.00099
O32 -0.00151 -0.00109 0.00185
O33 -0.00075 -0.00078 0.00018
O34 0.00163 0.00095 0.00093
O35 0.00072 -0.00033 0.00156
O36 0.00171 0.00157 0.00278
K1 -0.00029 -0.00068 0.00195
K2 0.00174 0.00012 0.00104
K3 0.00012 0.00048 -0.00119
K4 -0.00046 0.00007 0.00134
V1 0.00013 -0.00329 -0.00645
V2 0.05086 0.01888 0.03221
V3 -0.06432 0.04038 0.12588
V4 0.00067 0.00138 -0.00440
V5 0.00022 -0.00261 0.00451
V6 0.00245 0.00742 -0.00796
V7 0.00163 0.00069 -0.00329
V8 -0.00507 -0.00136 0.00249
V9 0.00262 -0.00148 -0.00123
V10 0.00004 -0.00198 -0.00419
V11 0.00236 0.00688 -0.00185
V12 0.00094 0.00070 0.00402
Rb1 -0.00031 -0.00012 -0.00098
Rb2 0.00081 -0.00002 -0.00177
Rb3 -0.00141 0.00055 0.00280
Rb4 -0.00041 -0.00142 -0.00065
Ag1 0.00190 -0.00048 0.00186
Ag2 -0.00009 -0.00020 -0.00261
Ag3 0.00066 -0.00075 0.00000
Ag4 -0.00316 0.00167 -0.00332

O6 moved by -0.00409 -0.00243 -0.01423; energy -105180.528199
O1 -0.00186 0.00102 -0.00321
O2 0.00906 0.00147 -0.00149
O3 0.00903 -0.01776 0.02126
O4 0.00003 -0.00028 -0.00185
O5 0.00080 0.00272 -0.00440
O6 -0.03859 0.05879 0.16033
O7 0.01103 0.00660 -0.00482
O8 -0.00866 -0.00260 -0.00482
O9 -0.00274 -0.00056 -0.00403
O10 -0.00963 0.00345 0.01347
O11 0.00025 0.00078 0.00025
O12 -0.00059 -0.00097 -0.00150
O13 0.00004 -0.00103 0.00055
O14 -0.00116 0.00296 0.00099
O15 0.00004 -0.00140 0.00006
O16 0.00056 0.00314 0.00160
O17 -0.00033 -0.00080 0.00079
O18 0.00332 -0.00062 -0.00155
O19 0.00858 0.01667 -0.00492
O20 -0.00200 0.00042 0.00191
O21 0.00026 0.00011 0.00064
O22 -0.00071 -0.00001 -0.00285
O23 -0.00095 -0.00650 -0.02443
O24 0.00095 -0.00140 0.00144
O25 0.00169 -0.00104 -0.00093
O26 0.00001 0.00061 -0.00012
O27 -0.00061 0.00082 -0.00002
O28 -0.00229 0.00196 -0.00089
O29 0.00005 -0.00058 -0.00017
O30 0.00297 -0.00020 -0.00249
O31 0.00140 0.00138 -0.00120
O32 0.00194 -0.00135 -0.00155
O33 0.00172 -0.00068 -0.00051
O34 -0.00008 0.00106 0.00039
O35 0.00023 -0.00126 -0.00133
O36 -0.00208 -0.00150 -0.00173
K1 0.00067 0.00159 -0.00397
K2 -0.00165 0.00020 -0.00068
K3 0.00038 -0.00030 0.00082
K4 0.00027 -0.00070 -0.00077
V1 0.00313 -0.00018 0.01073
V2 -0.05015 -0.01732 -0.02863
V3 0.06703 -0.03867 -0.13268
V4 0.00005 -0.00075 0.00555
V5 0.00073 0.00083 -0.00183
V6 -0.00075 -0.00687 0.00728
V7 -0.00204 0.00192 0.00256
V8 0.00594 -0.00131 -0.00187
V9 -0.00260 0.00194 0.00256
V10 -0.00283 -0.00178 0.00029
V11 -0.00411 -0.00345 0.00319
V12 0.00235 0.00054 -0.00173
Rb1 0.00037 -0.00024 0.00106
Rb2 -0.00075 0.00055 0.00154
Rb3 0.00171 -0.00162 -0.00273
Rb4 0.00014 0.00173 0.00114
Ag1 -0.00228 0.00034 -0.00141
Ag2 0.00007 -0.00006 0.00318
Ag3 -0.00033 0.00181 0.00034
Ag4 0.00297 -0.00157 0.00322

O7 moved by 0.01500 0.00000 0.00000; energy -105180.528351
O1 -0.00042 0.00321 -0.00144
O2 -0.00921 0.00727 0.01025
O3 0.00284 -0.00310 0.00133
O4 -0.00038 -0.00117 -0.00025
O5 0.00258 0.00279 0.00295
O6 0.01402 0.00872 -0.01670
O7 -0.13097 -0.11502 0.04823
O8 0.00203 0.00134 0.00011
O9 0.00002 0.00085 -0.00076
O10 -0.01263 -0.01183 -0.00525
O11 0.01134 0.01279 0.01110
O12 -0.00016 -0.00053 -0.00043
O13 0.00027 -0.00267 -0.00073
O14 -0.00055 0.00074 0.00036
O15 -0.00178 -0.00004 -0.00096
O16 0.00302 -0.00170 0.00015
O17 -0.00098 -0.00076 0.00093
O18 0.00056 -0.00054 -0.00004
O19 0.00110 0.00280 -0.00166
O20 -0.00050 0.00136 -0.00004
O21 -0.00082 -0.00067 -0.00032
O22 -0.00053 0.00002 -0.00182
O23 0.00087 -0.00080 -0.00111
O24 0.00135 0.00124 0.00071
O25 -0.00026 -0.00015 -0.00086
O26 0.00151 -0.00110 -0.00074
O27 -0.03059 0.00653 -0.00589
O28 -0.00082 0.00145 -0.00153
O29 0.00013 0.00089 -0.00096
O30 0.02143 0.00191 -0.01878
O31 0.00268 0.00445 -0.00320
O32 -0.00147 -0.00152 0.00038
O33 0.00054 -0.00114 0.00043
O34 0.00460 0.00168 0.00303
O35 0.00017 -0.00085 0.00016
O36 -0.00035 -0.00046 0.00034
K1 -0.00063 -0.00267 -0.00206
K2 0.00091 0.00022 0.00010
K3 0.00196 -0.00008 0.00034
K4 0.00158 0.00095 -0.00176
V1 -0.00110 -0.00585 0.00210
V2 0.04125 0.00362 -0.00228
V3 -0.00977 0.00412 0.00625
V4 0.00144 0.00207 -0.00147
V5 0.00187 0.00060 -0.00051
V6 0.00062 -0.00141 0.00206
V7 -0.00137 -0.00141 0.00162
V8 -0.00200 0.00086 0.00029
V9 -0.00003 0.00019 0.00115
V10 -0.01592 -0.00383 0.00257
V11 0.10128 0.08681 -0.02705
V12 0.00097 -0.00218 0.00137
Rb1 0.00033 -0.00091 0.00223
Rb2 0.00364 0.00157 -0.00155
Rb3 0.00124 0.00194 -0.00196
Rb4 -0.00036 0.00064 0.00107
Ag1 -0.00344 0.00030 -0.00136
Ag2 -0.00025 0.00020 0.00118
Ag3 -0.00077 -0.00146 -0.00070
Ag4 -0.00007 -0.00024 0.00133

O7 moved by -0.01500 0.00000 0.00000; energy -105180.528331
O1 -0.00178 -0.00100 -0.00116
O2 0.00746 -0.00842 -0.01118
O3 -0.00218 0.00049 0.00086
O4 -0.00026 0.00129 -0.00068
O5 -0.00170 -0.00150 -0.00349
O6 -0.01161 -0.00942 0.01583
O7 0.13263 0.11788 -0.05175
O8 -0.00353 -0.00064 0.00066
O9 -0.00182 -0.00067 -0.00101
O10 0.01231 0.01140 0.00447
O11 -0.01334 -0.01220 -0.01329
O12 0.00025 -0.00068 -0.00062
O13 0.00009 0.00333 -0.00114
O14 -0.00019 -0.00035 -0.00007
O15 -0.00024 -0.00191 0.00075
O16 -0.00246 0.00449 0.00050
O17 0.00155 0.00164 -0.00240
O18 -0.00148 -0.00062 0.00169
O19 -0.00285 -0.00360 0.00277
O20 -0.00085 0.00047 0.00100
O21 0.00063 -0.00012 -0.00146
O22 0.00033 -0.00032 0.00044
O23 0.00119 0.00044 0.00348
O24 -0.00203 -0.00234 -0.00134
O25 -0.00047 0.00026 0.00045
O26 -0.00188 0.00372 0.00275
O27 0.03165 -0.00691 0.00750
O28 0.00017 -0.00246 -0.00070
O29 -0.00035 0.00011 0.00071
O30 -0.02047 -0.00204 0.01813
O31 -0.00079 -0.00323 0.00303
O32 0.00190 -0.00091 -0.00007
O33 0.00042 -0.00032 -0.00076
O34 -0.00305 0.00031 -0.00173
O35 0.00077 -0.00075 0.00007
O36 0.00000 0.00055 0.00075
K1 0.00098 0.00355 0.00004
K2 -0.00081 0.00010 0.00026
K3 -0.00147 0.00028 -0.00074
K4 -0.00179 -0.00159 0.00233
V1 0.00437 0.00242 0.00223
V2 -0.04206 -0.00332 0.00629
V3 0.00804 -0.00085 -0.00989
V4 -0.00072 -0.00148 0.00258
V5 -0.00094 -0.00237 0.00323
V6 0.00110 0.00202 -0.00282
V7 0.00099 0.00405 -0.00238
V8 0.00292 -0.00353 0.00031
V9 0.00007 0.00023 0.00016
V10 0.01329 0.00006 -0.00656
V11 -0.10431 -0.08716 0.02976
V12 0.00234 0.00338 0.00094
Rb1 -0.00027 0.00054 -0.00219
Rb2 -0.00360 -0.00101 0.00139
Rb3 -0.00056 -0.00296 0.00195
Rb4 0.00009 -0.00035 -0.00060
Ag1 0.00315 -0.00047 0.00185
Ag2 0.00023 -0.00045 -0.00066
Ag3 0.00110 0.00254 0.00104
Ag4 -0.00018 0.00039 -0.00150

O7 moved by 0.00703 0.01325 0.00000; energy -105180.526367
O1 0.00177 0.00537 -0.00106
O2 -0.01042 0.04007 0.00934
O3 0.00567 -0.00724 0.00343
O4 -0.00008 -0.00418 -0.00292
O5 0.00336 0.00117 0.00387
O6 0.04523 -0.00097 -0.02535
O7 -0.15927 -0.35948 0.17761
O8 0.00242 0.00152 0.00080
O9 0.00061 0.00152 -0.00128
O10 -0.02564 -0.02458 -0.03149
O11 0.02995 0.01951 0.03504
O12 -0.00160 -0.00001 0.00009
O13 -0.00534 0.00319 0.00140
O14 -0.00074 0.00198 0.00081
O15 -0.00290 0.00130 -0.00263
O16 0.00034 -0.00224 0.00148
O17 -0.00129 0.00205 0.00094
O18 0.00090 -0.00011 -0.00061
O19 0.00304 0.00662 -0.00425
O20 -0.00392 0.00327 0.00149
O21 -0.00359 0.00076 -0.00021
O22 -0.00105 0.00043 -0.00334
O23 0.00109 -0.00200 -0.00362
O24 0.00379 0.00449 0.00172
O25 -0.00005 -0.00096 -0.00075
O26 0.00315 -0.00409 -0.00247
O27 -0.03090 0.03048 -0.01950
O28 -0.00151 0.00621 -0.00227
O29 0.00031 0.00161 -0.00224
O30 0.04298 -0.01213 -0.03694
O31 0.00481 0.00988 -0.00731
O32 -0.00104 -0.00251 -0.00059
O33 0.00012 -0.00230 0.00074
O34 0.00591 0.00268 0.00382
O35 0.00020 0.00052 0.00084
O36 -0.00145 -0.00211 -0.00158
K1 -0.00246 -0.00725 -0.00357
K2 0.00394 -0.00066 0.00120
K3 0.00461 -0.00221 0.00197
K4 0.00141 0.00404 -0.00586
V1 -0.00277 -0.00699 0.00146
V2 0.03237 0.12676 -0.07346
V3 -0.02072 0.00987 0.01593
V4 0.00150 0.00664 0.00176
V5 0.00905 -0.00660 -0.00180
V6 0.00093 -0.00416 0.00480
V7 -0.00287 -0.00599 0.00352
V8 0.00036 -0.00174 -0.00081
V9 -0.00111 0.00114 0.00241
V10 -0.03016 -0.00551 0.00873
V11 0.10348 0.17419 -0.05202
V12 0.00256 -0.00789 0.00190
Rb1 0.00029 -0.00206 0.00565
Rb2 0.00324 0.00615 -0.00395
Rb3 0.00053 0.00542 -0.00384
Rb4 -0.00033 0.00122 0.00164
Ag1 -0.00612 0.00155 -0.00334
Ag2 -0.00016 0.00060 0.00214
Ag3 -0.00181 -0.00585 -0.00232
Ag4 -0.00062 -0.00039 0.00483

O7 moved by -0.00703 -0.01325 0.00000; energy -105180.526328
O1 -0.00396 -0.00323 -0.00149
O2 0.00841 -0.04025 -0.01020
O3 -0.00495 0.00454 -0.00116
O4 -0.00056 0.00431 0.00194
O5 -0.00258 0.00002 -0.00449
O6 -0.04240 0.00000 0.02445
O7 0.17023 0.36627 -0.17779
O8 -0.00392 -0.00087 -0.00003
O9 -0.00244 -0.00137 -0.00048
O10 0.02469 0.02333 0.03021
O11 -0.03283 -0.01916 -0.03828
O12 0.00171 -0.00123 -0.00115
O13 0.00565 -0.00238 -0.00324
O14 0.00002 -0.00161 -0.00054
O15 0.00089 -0.00327 0.00242
O16 0.00031 0.00497 -0.00084
O17 0.00188 -0.00120 -0.00241
O18 -0.00181 -0.00105 0.00225
O19 -0.00478 -0.00743 0.00536
O20 0.00250 -0.00141 -0.00050
O21 0.00339 -0.00151 -0.00159
O22 0.00085 -0.00074 0.00197
O23 0.00097 0.00163 0.00597
O24 -0.00450 -0.00559 -0.00239
O25 -0.00070 0.00109 0.00032
O26 -0.00358 0.00679 0.00452
O27 0.03256 -0.03167 0.02163
O28 0.00086 -0.00724 0.00002
O29 -0.00053 -0.00058 0.00198
O30 -0.04240 0.01266 0.03666
O31 -0.00295 -0.00870 0.00716
O32 0.00151 0.00009 0.00084
O33 0.00081 0.00084 -0.00111
O34 -0.00448 -0.00071 -0.00260
O35 0.00074 -0.00215 -0.00062
O36 0.00108 0.00219 0.00261
K1 0.00280 0.00819 0.00157
K2 -0.00382 0.00098 -0.00085
K3 -0.00418 0.00241 -0.00238
K4 -0.00168 -0.00472 0.00645
V1 0.00609 0.00375 0.00285
V2 -0.03200 -0.11773 0.06905
V3 0.01893 -0.00646 -0.01954
V4 -0.00076 -0.00606 -0.00050
V5 -0.00805 0.00475 0.00455
V6 0.00078 0.00478 -0.00555
V7 0.00252 0.00867 -0.00427
V8 0.00054 -0.00082 0.00144
V9 0.00114 -0.00074 -0.00103
V10 0.02781 0.00177 -0.01272
V11 -0.11558 -0.18676 0.06035
V12 0.00079 0.00906 0.00048
Rb1 -0.00023 0.00170 -0.00565
Rb2 -0.00325 -0.00548 0.00383
Rb3 -0.00014 -0.00642 0.00379
Rb4 0.00006 -0.00094 -0.00117
Ag1 0.00594 -0.00180 0.00383
Ag2 0.00015 -0.00086 -0.00162
Ag3 0.00215 0.00685 0.00261
Ag4 0.00035 0.00055 -0.00493

O7 moved by 0.00409 0.00243 0.01423; energy -105180.528379
O1 -0.00256 0.00134 -0.00233
O2 0.00664 -0.01479 -0.02159
O3 -0.00164 0.00083 0.00003
O4 -0.00003 0.00105 0.00129
O5 0.00471 0.00415 0.00262
O6 -0.01868 0.00105 0.00507
O7 -0.00769 0.07323 -0.14344
O8 0.00007 0.00032 -0.00083
O9 -0.00048 0.00023 -0.00010
O10 0.00292 -0.00979 0.02108
O11 -0.00148 0.00816 -0.02174
O12 -0.00095 -0.00059 -0.00216
O13 -0.00104 0.00278 -0.00127
O14 -0.00040 0.00007 0.00052
O15 -0.00024 -0.00158 0.00114
O16 0.00131 0.00145 -0.00089
O17 0.00140 0.00146 -0.00214
O18 -0.00139 -0.00068 0.00188
O19 -0.00226 -0.00289 0.00246
O20 -0.00023 0.00024 0.00078
O21 0.00027 -0.00185 -0.00225
O22 0.00030 -0.00020 0.00052
O23 0.00101 0.00031 0.00323
O24 -0.00130 -0.00205 -0.00046
O25 -0.00053 -0.00020 0.00109
O26 -0.00076 0.00280 0.00201
O27 -0.00400 -0.00956 0.00246
O28 -0.00007 -0.00319 -0.00049
O29 -0.00069 -0.00121 0.00154
O30 -0.01312 -0.00530 0.00662
O31 -0.00007 -0.00192 0.00208
O32 -0.00097 -0.00090 0.00292
O33 0.00152 0.00017 0.00112
O34 0.00002 0.00014 -0.00034
O35 0.00121 0.00033 0.00065
O36 0.00125 0.00126 0.00342
K1 0.00096 0.00202 -0.00017
K2 -0.00188 0.00062 -0.00063
K3 -0.00065 0.00101 -0.00047
K4 -0.00181 -0.00401 -0.00284
V1 -0.00050 -0.00509 0.00381
V2 -0.00275 -0.06344 0.11888
V3 0.00664 -0.00118 -0.00888
V4 -0.00150 -0.00087 -0.00602
V5 -0.00014 -0.00127 0.00360
V6 0.00119 0.00165 -0.00304
V7 0.00018 0.00287 -0.00294
V8 -0.00058 -0.00117 0.00338
V9 0.00111 0.00052 -0.00314
V10 0.00595 -0.00132 -0.00504
V11 0.02905 0.02021 0.03681
V12 0.00146 0.00415 -0.00037
Rb1 0.00006 0.00076 -0.00181
Rb2 -0.00010 -0.00117 0.00310
Rb3 -0.00034 -0.00055 0.00294
Rb4 -0.00013 -0.00015 -0.00075
Ag1 0.00042 -0.00031 0.00121
Ag2 0.00021 -0.00050 -0.00066
Ag3 0.00095 0.00240 0.00156
Ag4 0.00014 0.00015 -0.00308

O7 moved by -0.00409 -0.00243 -0.01423; energy -105180.528390
O1 0.00038 0.00091 -0.00028
O2 -0.00863 0.01399 0.02108
O3 0.00232 -0.00350 0.00219
O4 -0.00060 -0.00097 -0.00225
O5 -0.00376 -0.00283 -0.00313
O6 0.02139 -0.00206 -0.00577
O7 0.00701 -0.08120 0.14450
O8 -0.00154 0.00036 0.00160
O9 -0.00131 -0.00004 -0.00166
O10 -0.00335 0.00981 -0.02264
O11 -0.00037 -0.00733 0.01978
O12 0.00100 -0.00062 0.00110
O13 0.00138 -0.00210 -0.00056
O14 -0.00034 0.00031 -0.00023
O15 -0.00179 -0.00034 -0.00138
O16 -0.00072 0.00128 0.00154
O17 -0.00084 -0.00057 0.00068
O18 0.00048 -0.00047 -0.00024
O19 0.00052 0.00213 -0.00137
O20 -0.00117 0.00161 0.00020
O21 -0.00051 0.00110 0.00048
O22 -0.00050 -0.00009 -0.00191
O23 0.00107 -0.00067 -0.00088
O24 0.00067 0.00100 -0.00014
O25 -0.00021 0.00029 -0.00149
O26 0.00042 -0.00022 -0.00003
O27 0.00423 0.00932 -0.00112
O28 -0.00059 0.00225 -0.00176
O29 0.00047 0.00221 -0.00180
O30 0.01441 0.00516 -0.00772
O31 0.00199 0.00323 -0.00232
O32 0.00139 -0.00154 -0.00260
O33 -0.00057 -0.00164 -0.00144
O34 0.00153 0.00187 0.00165
O35 -0.00026 -0.00189 -0.00040
O36 -0.00161 -0.00119 -0.00237
K1 -0.00064 -0.00119 -0.00187
K2 0.00203 -0.00031 0.00099
K3 0.00118 -0.00085 0.00009
K4 0.00163 0.00346 0.00342
V1 0.00372 0.00162 0.00055
V2 0.00282 0.06808 -0.11776
V3 -0.00847 0.00449 0.00532
V4 0.00218 0.00152 0.00713
V5 0.00114 -0.00056 -0.00095
V6 0.00054 -0.00105 0.00231
V7 -0.00058 -0.00032 0.00221
V8 0.00152 -0.00148 -0.00277
V9 -0.00106 -0.00009 0.00445
V10 -0.00882 -0.00247 0.00118
V11 -0.02956 -0.01519 -0.03543
V12 0.00188 -0.00303 0.00267
Rb1 0.00001 -0.00113 0.00190
Rb2 0.00006 0.00189 -0.00315
Rb3 0.00063 -0.00038 -0.00301
Rb4 -0.00015 0.00045 0.00124
Ag1 -0.00077 0.00015 -0.00077
Ag2 -0.00022 0.00025 0.00120
Ag3 -0.00063 -0.00140 -0.00125
Ag4 -0.00040 0.00000 0.00298

O8 moved by 0.01500 0.00000 0.00000; energy -105180.526430
O1 0.02390 -0.02586 0.00211
O2 0.00341 0.00000 0.00017
O3 -0.00393 0.00210 -0.00193
O4 -0.00180 0.00688 0.00096
O5 0.02054 0.02916 -0.02546
O6 0.00406 0.00307 0.00671
O7 0.00336 0.00086 -0.00076
O8 -0.38890 0.02060 0.14435
O9 -0.03487 -0.00916 -0.02619
O10 0.00225 0.00025 -0.00042
O11 0.00067 -0.00175 0.00064
O12 0.02833 0.01634 0.04186
O13 -0.00268 0.00602 -0.00384
O14 -0.00091 0.00054 -0.00047
O15 0.00312 -0.00368 -0.00131
O16 0.01353 -0.04063 -0.02198
O17 0.01258 0.04238 -0.03263
O18 0.00097 -0.00076 -0.00163
O19 -0.00291 -0.00023 -0.00174
O20 0.00813 0.00046 -0.00611
O21 0.00395 0.00319 0.00370
O22 -0.00179 -0.00037 -0.00083
O23 -0.00101 -0.00023 -0.00206
O24 0.00086 -0.00049 0.00075
O25 0.00080 -0.00050 0.00069
O26 -0.00123 -0.00260 0.00351
O27 -0.00059 -0.00058 0.00291
O28 0.00112 -0.00308 -0.00322
O29 0.00091 0.00154 -0.00148
O30 0.00180 -0.00198 0.00088
O31 0.00085 -0.00397 0.00173
O32 0.01004 -0.00162 -0.00543
O33 -0.00030 -0.00232 -0.00453
O34 0.00032 -0.00189 0.00366
O35 0.00386 -0.00030 0.00006
O36 -0.00203 0.00042 -0.00395
K1 0.00521 0.00189 -0.00625
K2 -0.00157 0.00075 0.00536
K3 0.00010 -0.00472 -0.00351
K4 0.00008 -0.00071 0.00212
V1 0.09615 -0.02938 -0.05054
V2 -0.00802 -0.00112 0.00074
V3 0.00644 -0.00186 -0.00067
V4 -0.00384 -0.01617 0.01811
V5 -0.01633 -0.02272 0.00962
V6 0.00141 -0.00095 0.00277
V7 -0.00461 0.00581 0.00150
V8 0.23670 0.01741 -0.04599
V9 -0.00374 0.00214 0.00690
V10 -0.00263 0.00600 -0.00672
V11 -0.00345 0.00333 -0.00199
V12 -0.00564 0.00101 0.00466
Rb1 0.00052 0.00255 0.00120
Rb2 -0.00735 0.00122 -0.00262
Rb3 0.00409 -0.00421 -0.00383
Rb4 0.00079 -0.00058 0.00173
Ag1 0.00079 0.00516 0.00238
Ag2 0.00400 0.00022 -0.00511
Ag3 -0.00524 0.00269 -0.00246
Ag4 -0.00025 0.00044 0.00387

O8 moved by -0.01500 0.00000 0.00000; energy -105180.526540
O1 -0.02640 0.02854 -0.00458
O2 -0.00515 -0.00097 -0.00105
O3 0.00456 -0.00470 0.00415
O4 0.00119 -0.00681 -0.00195
O5 -0.01977 -0.02801 0.02514
O6 -0.00138 -0.00398 -0.00737
O7 -0.00219 -0.00337 -0.00015
O8 0.36993 -0.02421 -0.14369
O9 0.03402 0.00930 0.02465
O10 -0.00255 -0.00061 -0.00050
O11 -0.00247 0.00257 -0.00268
O12 -0.02738 -0.01705 -0.04141
O13 0.00300 -0.00525 0.00195
O14 0.00017 -0.00016 0.00076
O15 -0.00511 0.00172 0.00109
O16 -0.01258 0.04180 0.02189
O17 -0.01213 -0.04063 0.03053
O18 -0.00189 -0.00040 0.00327
O19 0.00114 -0.00058 0.00290
O20 -0.00939 0.00137 0.00699
O21 -0.00408 -0.00388 -0.00538
O22 0.00160 0.00009 -0.00052
O23 0.00308 -0.00013 0.00440
O24 -0.00147 -0.00056 -0.00133
O25 -0.00156 0.00062 -0.00109
O26 0.00078 0.00525 -0.00152
O27 0.00109 0.00022 -0.00137
O28 -0.00175 0.00206 0.00095
O29 -0.00112 -0.00053 0.00122
O30 -0.00060 0.00196 -0.00177
O31 0.00106 0.00525 -0.00196
O32 -0.00957 -0.00082 0.00572
O33 0.00124 0.00083 0.00416
O34 0.00121 0.00388 -0.00230
O35 -0.00287 -0.00126 0.00021
O36 0.00168 -0.00033 0.00500
K1 -0.00496 -0.00088 0.00407
K2 0.00168 -0.00042 -0.00492
K3 0.00041 0.00481 0.00311
K4 -0.00027 0.00012 -0.00152
V1 -0.09735 0.02829 0.06025
V2 0.00686 0.00236 0.00226
V3 -0.00819 0.00508 -0.00305
V4 0.00446 0.01684 -0.01691
V5 0.01704 0.02059 -0.00687
V6 0.00033 0.00157 -0.00355
V7 0.00419 -0.00322 -0.00228
V8 -0.21517 -0.01822 0.04086
V9 0.00379 -0.00171 -0.00554
V10 -0.00007 -0.00980 0.00273
V11 0.00171 0.00027 0.00325
V12 0.00885 0.00014 -0.00234
Rb1 -0.00046 -0.00290 -0.00113
Rb2 0.00731 -0.00065 0.00233
Rb3 -0.00392 0.00310 0.00373
Rb4 -0.00106 0.00085 -0.00123
Ag1 -0.00108 -0.00514 -0.00184
Ag2 -0.00400 -0.00036 0.00547
Ag3 0.00559 -0.00166 0.00281
Ag4 -0.00001 -0.00028 -0.00404

O8 moved by 0.00703 0.01325 0.00000; energy -105180.528302
O1 -0.00248 -0.00691 0.00821
O2 0.00077 -0.00121 -0.00059
O3 -0.00129 -0.00010 0.00129
O4 -0.00021 0.00213 -0.00067
O5 0.01099 0.00008 -0.01481
O6 0.00558 0.00080 0.00489
O7 0.00274 0.00047 -0.00099
O8 -0.16126 -0.06961 0.01828
O9 -0.01234 -0.00373 -0.00131
O10 0.00114 0.00013 0.00000
O11 -0.00012 0.00016 -0.00029
O12 0.01508 0.00259 0.01410
O13 -0.00110 0.00311 -0.00229
O14 -0.00042 0.00017 -0.00043
O15 -0.00017 -0.00170 -0.00047
O16 -0.00645 -0.02801 -0.00859
O17 0.01470 0.01585 -0.01590
O18 -0.00002 -0.00057 0.00000
O19 -0.00203 -0.00168 0.00064
O20 0.00280 0.00087 -0.00213
O21 0.00198 0.00229 0.00186
O22 -0.00024 0.00023 -0.00015
O23 0.00084 -0.00009 0.00078
O24 -0.00033 -0.00026 -0.00010
O25 -0.00041 0.00003 -0.00008
O26 -0.00276 0.00221 0.00080
O27 -0.00018 0.00179 0.00106
O28 0.00022 -0.00151 -0.00173
O29 0.00031 0.00137 -0.00084
O30 -0.00020 -0.00042 0.00069
O31 0.00109 0.00043 -0.00023
O32 0.00397 -0.00127 -0.00196
O33 0.00008 -0.00133 -0.00192
O34 -0.00002 0.00074 0.00207
O35 0.00146 -0.00049 0.00044
O36 -0.00081 -0.00005 -0.00125
K1 0.00264 0.00280 -0.00163
K2 -0.00047 0.00054 0.00202
K3 -0.00051 -0.00245 -0.00138
K4 -0.00010 -0.00068 0.00105
V1 0.00700 0.04345 0.01685
V2 -0.00604 0.00048 0.00149
V3 0.00157 0.00106 -0.00509
V4 -0.00209 -0.00512 0.00699
V5 -0.00723 -0.01154 0.00469
V6 0.00081 0.00053 0.00015
V7 -0.00162 0.00178 0.00010
V8 0.13848 0.05121 -0.02143
V9 -0.00115 0.00052 0.00311
V10 0.00029 -0.00235 -0.00387
V11 -0.00164 -0.00008 -0.00021
V12 -0.00096 0.00057 0.00274
Rb1 0.00018 0.00010 0.00007
Rb2 -0.00240 0.00082 -0.00093
Rb3 0.00188 -0.00198 -0.00213
Rb4 0.00016 -0.00028 0.00094
Ag1 0.00106 0.00134 0.00066
Ag2 0.00056 0.00140 -0.00272
Ag3 -0.00112 0.00089 -0.00056
Ag4 -0.00020 0.00045 0.00069

O8 moved by -0.00703 -0.01325 0.00000; energy -105180.528304
O1 0.00042 0.00895 -0.01072
O2 -0.00255 0.00027 -0.00026
O3 0.00194 -0.00252 0.00087
O4 -0.00044 -0.00200 -0.00026
O5 -0.01019 0.00141 0.01438
O6 -0.00308 -0.00174 -0.00563
O7 -0.00162 -0.00298 0.00009
O8 0.15449 0.07288 -0.01493
O9 0.01047 0.00383 -0.00053
O10 -0.00150 -0.00051 -0.00092
O11 -0.00170 0.00069 -0.00176
O12 -0.01469 -0.00383 -0.01493
O13 0.00144 -0.00243 0.00042
O14 -0.00031 0.00021 0.00071
O15 -0.00184 -0.00025 0.00024
O16 0.00687 0.03022 0.00906
O17 -0.01385 -0.01481 0.01420
O18 -0.00089 -0.00059 0.00163
O19 0.00029 0.00092 0.00044
O20 -0.00412 0.00098 0.00305
O21 -0.00218 -0.00306 -0.00363
O22 0.00003 -0.00053 -0.00124
O23 0.00123 -0.00028 0.00154
O24 -0.00031 -0.00082 -0.00051
O25 -0.00033 0.00008 -0.00033
O26 0.00241 0.00039 0.00121
O27 0.00066 -0.00210 0.00047
O28 -0.00086 0.00051 -0.00054
O29 -0.00052 -0.00036 0.00057
O30 0.00139 0.00041 -0.00159
O31 0.00081 0.00081 0.00002
O32 -0.00351 -0.00117 0.00224
O33 0.00087 -0.00014 0.00156
O34 0.00159 0.00124 -0.00073
O35 -0.00050 -0.00109 -0.00020
O36 0.00045 0.00013 0.00229
K1 -0.00233 -0.00188 -0.00050
K2 0.00059 -0.00023 -0.00163
K3 0.00101 0.00262 0.00097
K4 -0.00009 0.00009 -0.00044
V1 -0.00307 -0.04786 -0.01380
V2 0.00509 0.00073 0.00147
V3 -0.00333 0.00218 0.00155
V4 0.00279 0.00568 -0.00579
V5 0.00813 0.00965 -0.00195
V6 0.00092 0.00007 -0.00086
V7 0.00121 0.00084 -0.00083
V8 -0.13308 -0.05460 0.02094
V9 0.00118 -0.00009 -0.00175
V10 -0.00305 -0.00140 -0.00009
V11 0.00000 0.00364 0.00148
V12 0.00424 0.00058 -0.00040
Rb1 -0.00011 -0.00045 0.00001
Rb2 0.00244 -0.00028 0.00066
Rb3 -0.00182 0.00064 0.00203
Rb4 -0.00043 0.00057 -0.00045
Ag1 -0.00139 -0.00145 -0.00017
Ag2 -0.00057 -0.00164 0.00320
Ag3 0.00141 0.00017 0.00087
Ag4 -0.00005 -0.00030 -0.00081

O8 moved by 0.00409 0.00243 0.01423; energy -105180.528158
O1 -0.01108 0.01713 -0.02275
O2 -0.00127 -0.00232 -0.00182
O3 0.00109 -0.00128 0.00302
O4 0.00037 -0.00295 -0.00128
O5 -0.00974 -0.01732 0.00720
O6 0.00940 0.00261 0.00477
O7 0.00121 0.00003 -0.00184
O8 0.03951 -0.06420 -0.16566
O9 0.00390 0.00705 0.02359
O10 0.00040 0.00016 0.00059
O11 -0.00112 0.00024 -0.00236
O12 0.01057 -0.00409 -0.01634
O13 0.00119 -0.00078 -0.00008
O14 -0.00067 0.00036 0.00149
O15 -0.00286 0.00007 0.00062
O16 -0.00913 0.00073 0.00198
O17 -0.01171 -0.00862 0.00460
O18 -0.00230 -0.00046 0.00264
O19 -0.00111 -0.00247 0.00513
O20 -0.00331 0.00111 0.00267
O21 -0.00135 -0.00072 -0.00227
O22 0.00175 0.00132 0.00170
O23 0.00288 0.00042 0.00459
O24 0.00026 -0.00068 -0.00028
O25 -0.00124 0.00039 -0.00024
O26 0.00152 -0.00066 0.00066
O27 0.00051 0.00086 -0.00061
O28 -0.00047 0.00005 -0.00001
O29 -0.00061 -0.00026 0.00093
O30 0.00184 0.00044 -0.00193
O31 0.00081 0.00169 -0.00009
O32 -0.00387 -0.00111 0.00272
O33 0.00074 -0.00016 0.00154
O34 -0.00043 0.00197 -0.00106
O35 -0.00063 -0.00074 0.00071
O36 0.00062 0.00001 0.00281
K1 -0.00214 0.00315 0.00049
K2 0.00085 -0.00012 -0.00155
K3 -0.00004 0.00051 0.00100
K4 -0.00026 0.00001 -0.00066
V1 -0.06783 0.04159 0.14049
V2 -0.00600 0.00080 0.00342
V3 -0.00256 -0.00018 -0.01076
V4 0.00215 0.00779 -0.00799
V5 0.00448 0.00493 -0.00119
V6 0.00120 0.00175 -0.00565
V7 0.00215 -0.00045 -0.00242
V8 0.05035 0.01636 0.03053
V9 0.00195 -0.00043 -0.00255
V10 -0.00190 -0.00196 0.00067
V11 -0.00138 0.00014 0.00366
V12 0.00339 0.00071 -0.00099
Rb1 -0.00026 -0.00166 -0.00084
Rb2 0.00184 0.00025 0.00084
Rb3 -0.00029 -0.00105 0.00279
Rb4 -0.00049 0.00020 -0.00081
Ag1 0.00034 -0.00155 0.00007
Ag2 -0.00331 0.00133 -0.00276
Ag3 0.00228 0.00012 0.00178
Ag4 -0.00023 -0.00003 -0.00292

O8 moved by -0.00409 -0.00243 -0.01423; energy -105180.528162
O1 0.00879 -0.01457 0.01966
O2 -0.00056 0.00137 0.00097
O3 -0.00039 -0.00140 -0.00079
O4 -0.00099 0.00301 0.00031
O5 0.01052 0.01830 -0.00771
O6 -0.00701 -0.00362 -0.00557
O7 -0.00010 -0.00257 0.00095
O8 -0.03424 0.06273 0.16273
O9 -0.00574 -0.00657 -0.02457
O10 -0.00077 -0.00054 -0.00152
O11 -0.00071 0.00066 0.00031
O12 -0.01034 0.00290 0.01525
O13 -0.00082 0.00141 -0.00175
O14 -0.00006 0.00003 -0.00121
O15 0.00080 -0.00199 -0.00083
O16 0.00973 0.00232 -0.00111
O17 0.01228 0.00930 -0.00584
O18 0.00139 -0.00069 -0.00099
O19 -0.00063 0.00169 -0.00406
O20 0.00188 0.00074 -0.00167
O21 0.00113 -0.00005 0.00049
O22 -0.00194 -0.00161 -0.00309
O23 -0.00080 -0.00079 -0.00223
O24 -0.00094 -0.00041 -0.00035
O25 0.00049 -0.00028 -0.00017
O26 -0.00187 0.00327 0.00131
O27 0.00000 -0.00118 0.00212
O28 -0.00019 -0.00101 -0.00223
O29 0.00039 0.00127 -0.00119
O30 -0.00067 -0.00043 0.00101
O31 0.00110 -0.00038 -0.00015
O32 0.00425 -0.00132 -0.00239
O33 0.00021 -0.00130 -0.00186
O34 0.00197 0.00006 0.00234
O35 0.00156 -0.00084 -0.00047
O36 -0.00098 0.00006 -0.00174
K1 0.00239 -0.00217 -0.00265
K2 -0.00073 0.00044 0.00188
K3 0.00054 -0.00031 -0.00136
K4 0.00007 -0.00061 0.00125
V1 0.06621 -0.04312 -0.13211
V2 0.00511 0.00044 -0.00048
V3 0.00078 0.00354 0.00723
V4 -0.00142 -0.00709 0.00906
V5 -0.00342 -0.00660 0.00380
V6 0.00051 -0.00115 0.00491
V7 -0.00252 0.00301 0.00167
V8 -0.05110 -0.01942 -0.03061
V9 -0.00188 0.00084 0.00386
V10 -0.00082 -0.00188 -0.00455
V11 -0.00028 0.00340 -0.00238
V12 -0.00002 0.00044 0.00330
Rb1 0.00031 0.00127 0.00090
Rb2 -0.00174 0.00028 -0.00108
Rb3 0.00047 0.00009 -0.00286
Rb4 0.00022 0.00009 0.00129
Ag1 -0.00068 0.00136 0.00038
Ag2 0.00322 -0.00153 0.00325
Ag3 -0.00189 0.00091 -0.00142
Ag4 -0.00001 0.00019 0.00273

O9 moved by 0.01500 0.00000 0.00000; energy -105180.527759
O1 0.01772 -0.01536 0.01641
O2 -0.00049 0.00137 0.00104
O3 0.00115 -0.00252 0.00196
O4 -0.00138 0.00360 0.00008
O5 0.01312 0.02596 -0.00858
O6 -0.00079 0.00043 0.00202
O7 0.00148 -0.00002 -0.00049
O8 -0.03490 0.00566 0.01435
O9 -0.20825 -0.07386 -0.20749
O10 -0.00004 -0.00001 0.00042
O11 -0.00161 -0.00053 -0.00158
O12 0.00052 -0.00491 -0.01251
O13 0.00036 0.00005 -0.00060
O14 -0.00158 0.00333 0.00155
O15 0.00464 -0.00441 -0.00192
O16 0.00057 0.00061 0.00057
O17 0.00017 0.00067 -0.00070
O18 0.00519 -0.00103 -0.00234
O19 -0.00087 -0.00239 0.00340
O20 -0.00089 0.00079 0.00068
O21 -0.00001 -0.00010 -0.00086
O22 0.00962 0.00951 0.00878
O23 0.00125 -0.00062 0.00651
O24 0.00029 -0.00057 0.00111
O25 -0.00401 0.00140 -0.00257
O26 0.00171 -0.00699 -0.00222
O27 -0.00083 0.00191 -0.00083
O28 -0.00125 0.00044 -0.00020
O29 0.00006 0.00106 0.00012
O30 0.00178 0.00006 -0.00123
O31 0.00038 -0.00214 0.00085
O32 0.00403 -0.00058 -0.00220
O33 0.00055 -0.00073 -0.00046
O34 -0.00064 -0.00053 -0.00143
O35 0.00182 -0.00115 -0.00126
O36 -0.00316 -0.00188 -0.00270
K1 0.00083 0.00081 -0.00331
K2 -0.00030 0.00029 0.00021
K3 -0.00291 -0.00212 0.00113
K4 -0.00004 -0.00063 0.00036
V1 0.18490 0.06935 0.18849
V2 0.00029 -0.00121 -0.00068
V3 -0.00096 0.00215 -0.00650
V4 0.00147 -0.00886 0.01293
V5 0.00010 -0.00080 0.00087
V6 -0.00504 -0.00330 -0.00659
V7 -0.00495 0.00645 0.00213
V8 0.01229 0.00260 0.00319
V9 -0.00167 -0.00035 0.00246
V10 -0.00189 0.00303 0.00038
V11 0.00004 0.00090 0.00260
V12 0.00190 -0.00025 -0.00028
Rb1 0.00158 -0.00276 -0.00024
Rb2 -0.00212 0.00007 -0.00010
Rb3 0.00051 -0.00158 -0.00091
Rb4 0.00003 0.00070 -0.00001
Ag1 -0.00033 0.00024 0.00013
Ag2 0.01021 -0.00442 0.00332
Ag3 -0.00243 0.00183 -0.00117
Ag4 0.00281 0.00134 -0.00608

O9 moved by -0.01500 0.00000 0.00000; energy -105180.527779
O1 -0.02012 0.01765 -0.01947
O2 -0.00130 -0.00233 -0.00190
O3 -0.00048 -0.00011 0.00023
O4 0.00076 -0.00353 -0.00103
O5 -0.01244 -0.02505 0.00798
O6 0.00334 -0.00139 -0.00273
O7 -0.00036 -0.00250 -0.00041
O8 0.03400 -0.00506 -0.01377
O9 0.20786 0.07847 0.21510
O10 -0.00031 -0.00037 -0.00134
O11 -0.00021 0.00141 -0.00047
O12 -0.00032 0.00367 0.01141
O13 0.00000 0.00061 -0.00125
O14 0.00084 -0.00293 -0.00126
O15 -0.00671 0.00248 0.00173
O16 0.00003 0.00208 0.00006
O17 0.00041 0.00028 -0.00081
O18 -0.00608 -0.00012 0.00397
O19 -0.00087 0.00158 -0.00228
O20 -0.00046 0.00105 0.00026
O21 -0.00020 -0.00066 -0.00092
O22 -0.00972 -0.00969 -0.01007
O23 0.00080 0.00024 -0.00414
O24 -0.00096 -0.00051 -0.00175
O25 0.00308 -0.00121 0.00206
O26 -0.00208 0.00957 0.00422
O27 0.00132 -0.00223 0.00236
O28 0.00060 -0.00143 -0.00206
O29 -0.00026 -0.00002 -0.00040
O30 -0.00058 -0.00007 0.00034
O31 0.00155 0.00340 -0.00106
O32 -0.00365 -0.00186 0.00254
O33 0.00038 -0.00075 0.00009
O34 0.00219 0.00254 0.00276
O35 -0.00086 -0.00042 0.00152
O36 0.00285 0.00200 0.00379
K1 -0.00048 0.00003 0.00129
K2 0.00042 0.00005 0.00017
K3 0.00338 0.00228 -0.00151
K4 -0.00014 0.00002 0.00025
V1 -0.18462 -0.07625 -0.19332
V2 -0.00126 0.00244 0.00366
V3 -0.00081 0.00115 0.00295
V4 -0.00079 0.00957 -0.01195
V5 0.00082 -0.00102 0.00183
V6 0.00675 0.00391 0.00585
V7 0.00452 -0.00385 -0.00288
V8 -0.01145 -0.00526 -0.00262
V9 0.00178 0.00071 -0.00109
V10 -0.00085 -0.00682 -0.00434
V11 -0.00171 0.00266 -0.00133
V12 0.00140 0.00140 0.00265
Rb1 -0.00149 0.00238 0.00032
Rb2 0.00219 0.00047 -0.00017
Rb3 -0.00030 0.00067 0.00084
Rb4 -0.00031 -0.00043 0.00051
Ag1 0.00000 -0.00039 0.00034
Ag2 -0.00891 0.00352 -0.00229
Ag3 0.00278 -0.00080 0.00151
Ag4 -0.00297 -0.00120 0.00603

O9 moved by 0.00703 0.01325 0.00000; energy -105180.527818
O1 0.00847 -0.04161 -0.00385
O2 -0.00072 0.00107 0.00087
O3 0.00081 -0.00204 0.00190
O4 -0.00086 0.00403 0.00002
O5 0.01583 0.02149 -0.00157
O6 0.00020 0.00011 0.00139
O7 0.00167 0.00043 -0.00073
O8 -0.02508 0.00342 0.01564
O9 -0.16343 -0.14083 -0.20120
O10 0.00013 -0.00014 0.00020
O11 -0.00196 -0.00072 -0.00199
O12 0.00014 -0.00420 -0.00810
O13 0.00042 0.00001 -0.00065
O14 -0.00108 0.00263 0.00126
O15 -0.00107 -0.00213 -0.00092
O16 -0.00010 0.00174 0.00092
O17 -0.00033 -0.00100 0.00024
O18 0.00301 -0.00068 -0.00097
O19 -0.00128 -0.00256 0.00301
O20 -0.00191 0.00088 0.00134
O21 -0.00005 -0.00014 -0.00096
O22 0.00833 0.00486 0.00700
O23 0.00086 -0.00051 0.00299
O24 0.00051 -0.00035 0.00160
O25 -0.00065 -0.00026 -0.00065
O26 -0.00079 0.00097 0.00055
O27 -0.00141 0.00365 -0.00250
O28 -0.00160 0.00149 0.00125
O29 -0.00029 0.00177 0.00073
O30 -0.00073 0.00051 -0.00079
O31 0.00016 0.00065 -0.00114
O32 0.00530 0.00036 -0.00238
O33 0.00073 -0.00057 0.00001
O34 0.00003 -0.00020 -0.00060
O35 0.00120 -0.00155 -0.00211
O36 -0.00045 -0.00004 -0.00289
K1 0.00059 0.00093 -0.00306
K2 -0.00008 0.00027 -0.00018
K3 -0.00356 -0.00161 0.00130
K4 -0.00020 -0.00057 0.00040
V1 0.15698 0.14500 0.19383
V2 -0.00030 -0.00101 -0.00019
V3 -0.00035 0.00250 -0.00506
V4 -0.00260 -0.01011 0.01194
V5 0.00099 -0.00020 0.00028
V6 -0.00360 -0.00245 -0.00596
V7 -0.00104 0.00273 0.00320
V8 0.01202 0.00286 0.00218
V9 -0.00207 -0.00077 0.00184
V10 0.00081 -0.00157 0.00010
V11 0.00167 -0.00079 0.00349
V12 0.00293 -0.00108 -0.00180
Rb1 0.00164 0.00779 0.00191
Rb2 -0.00155 0.00013 0.00011
Rb3 0.00013 -0.00181 -0.00102
Rb4 0.00030 0.00009 0.00035
Ag1 -0.00017 -0.00006 -0.00015
Ag2 -0.00745 0.00500 -0.00272
Ag3 -0.00209 0.00138 -0.00099
Ag4 0.00298 0.00282 -0.00675

O9 moved by -0.00703 -0.01325 0.00000; energy -105180.527820
O1 -0.01080 0.04440 0.00155
O2 -0.00108 -0.00200 -0.00171
O3 -0.00014 -0.00060 0.00032
O4 0.00023 -0.00391 -0.00098
O5 -0.01530 -0.02038 0.00060
O6 0.00234 -0.00105 -0.00207
O7 -0.00053 -0.00291 -0.00019
O8 0.02351 -0.00270 -0.01472
O9 0.16612 0.14031 0.20808
O10 -0.00048 -0.00024 -0.00110
O11 0.00013 0.00158 -0.00007
O12 -0.00007 0.00296 0.00703
O13 -0.00005 0.00064 -0.00119
O14 0.00034 -0.00223 -0.00097
O15 -0.00092 0.00016 0.00069
O16 0.00065 0.00105 -0.00026
O17 0.00088 0.00185 -0.00168
O18 -0.00388 -0.00048 0.00259
O19 -0.00047 0.00175 -0.00189
O20 0.00052 0.00096 -0.00036
O21 -0.00016 -0.00062 -0.00082
O22 -0.00841 -0.00511 -0.00829
O23 0.00122 0.00014 -0.00062
O24 -0.00116 -0.00074 -0.00221
O25 -0.00006 0.00035 0.00026
O26 0.00042 0.00167 0.00146
O27 0.00189 -0.00391 0.00397
O28 0.00093 -0.00247 -0.00348
O29 0.00006 -0.00075 -0.00097
O30 0.00188 -0.00050 -0.00012
O31 0.00173 0.00063 0.00092
O32 -0.00483 -0.00277 0.00267
O33 0.00022 -0.00089 -0.00034
O34 0.00151 0.00221 0.00191
O35 -0.00024 -0.00003 0.00236
O36 0.00009 0.00009 0.00396
K1 -0.00025 -0.00006 0.00101
K2 0.00020 0.00006 0.00054
K3 0.00401 0.00178 -0.00166
K4 0.00001 -0.00004 0.00019
V1 -0.15776 -0.14917 -0.19843
V2 -0.00067 0.00221 0.00314
V3 -0.00142 0.00079 0.00144
V4 0.00324 0.01068 -0.01082
V5 -0.00002 -0.00156 0.00239
V6 0.00528 0.00303 0.00518
V7 0.00061 -0.00010 -0.00396
V8 -0.01096 -0.00552 -0.00161
V9 0.00210 0.00117 -0.00052
V10 -0.00351 -0.00223 -0.00401
V11 -0.00331 0.00429 -0.00217
V12 0.00041 0.00223 0.00409
Rb1 -0.00158 -0.00740 -0.00162
Rb2 0.00161 0.00040 -0.00036
Rb3 0.00008 0.00087 0.00094
Rb4 -0.00056 0.00019 0.00013
Ag1 -0.00015 -0.00011 0.00061
Ag2 0.00732 -0.00507 0.00321
Ag3 0.00244 -0.00034 0.00132
Ag4 -0.00317 -0.00257 0.00661

O9 moved by 0.00409 0.00243 0.01423; energy -105180.525842
O1 0.02811 -0.04237 0.01544
O2 -0.00090 0.00327 0.00246
O3 0.00228 -0.00394 0.00360
O4 -0.00038 0.00312 -0.00100
O5 0.02009 0.04201 -0.02845
O6 -0.00245 0.00099 0.00424
O7 0.00105 -0.00122 0.00032
O8 -0.03527 0.01410 0.03431
O9 -0.25952 -0.14727 -0.38383
O10 0.00091 0.00050 -0.00092
O11 -0.00188 -0.00096 -0.00102
O12 -0.00314 -0.00352 -0.01055
O13 0.00065 -0.00080 0.00023
O14 -0.00162 0.00373 0.00218
O15 -0.01092 0.00296 -0.00236
O16 -0.00103 0.00418 0.00235
O17 -0.00199 -0.00352 0.00278
O18 0.00267 -0.00047 -0.00043
O19 -0.00040 -0.00171 0.00405
O20 -0.00376 0.00090 0.00288
O21 -0.00051 -0.00011 -0.00066
O22 0.01011 0.00787 0.00696
O23 0.00586 -0.00129 0.01147
O24 0.00156 -0.00009 0.00358
O25 -0.00222 0.00040 -0.00212
O26 0.00114 -0.00372 -0.00242
O27 -0.00052 -0.00034 -0.00064
O28 -0.00272 0.00476 0.00377
O29 -0.00006 0.00152 0.00034
O30 0.00215 -0.00005 -0.00272
O31 0.00192 0.00264 -0.00263
O32 0.00455 0.00019 -0.00260
O33 0.00083 -0.00054 0.00053
O34 -0.00082 -0.00112 -0.00262
O35 0.00015 -0.00287 -0.00595
O36 -0.00772 -0.00759 -0.00638
K1 0.00034 0.00124 -0.00582
K2 0.00004 0.00026 -0.00125
K3 -0.00153 -0.00086 0.00224
K4 -0.00005 -0.00033 -0.00051
V1 0.23369 0.13936 0.35862
V2 0.00166 -0.00179 -0.00275
V3 -0.00247 0.00108 -0.01221
V4 0.00195 -0.01111 0.02200
V5 0.00275 0.00155 -0.00230
V6 -0.00392 -0.00367 -0.00768
V7 0.00137 -0.00086 0.00839
V8 0.02407 0.00149 -0.00338
V9 -0.00226 -0.00050 0.00190
V10 -0.00151 0.00021 0.00456
V11 -0.00018 0.00319 0.00270
V12 0.00413 -0.00300 -0.00414
Rb1 0.00146 0.00063 0.00224
Rb2 -0.00195 0.00005 0.00091
Rb3 0.00025 -0.00256 -0.00123
Rb4 -0.00002 0.00091 -0.00017
Ag1 -0.00071 -0.00018 -0.00074
Ag2 -0.00098 0.00061 0.00160
Ag3 -0.00400 0.00211 -0.00161
Ag4 0.00167 0.00255 -0.00557

O9 moved by -0.00409 -0.00243 -0.01423; energy -105180.525709
O1 -0.03107 0.04621 -0.01835
O2 -0.00090 -0.00429 -0.00336
O3 -0.00162 0.00132 -0.00141
O4 -0.00023 -0.00309 0.00002
O5 -0.01945 -0.04162 0.02885
O6 0.00498 -0.00195 -0.00497
O7 0.00006 -0.00131 -0.00122
O8 0.03471 -0.01375 -0.03428
O9 0.27969 0.15974 0.40852
O10 -0.00127 -0.00087 -0.00020
O11 0.00009 0.00188 -0.00101
O12 0.00320 0.00243 0.00984
O13 -0.00029 0.00147 -0.00208
O14 0.00089 -0.00336 -0.00192
O15 0.00901 -0.00499 0.00212
O16 0.00163 -0.00148 -0.00172
O17 0.00257 0.00445 -0.00427
O18 -0.00358 -0.00069 0.00207
O19 -0.00134 0.00094 -0.00297
O20 0.00241 0.00094 -0.00193
O21 0.00031 -0.00065 -0.00110
O22 -0.01027 -0.00814 -0.00839
O23 -0.00377 0.00090 -0.00912
O24 -0.00224 -0.00099 -0.00424
O25 0.00143 -0.00027 0.00166
O26 -0.00154 0.00646 0.00446
O27 0.00106 -0.00005 0.00222
O28 0.00208 -0.00574 -0.00602
O29 -0.00015 -0.00050 -0.00062
O30 -0.00097 0.00005 0.00182
O31 -0.00001 -0.00137 0.00243
O32 -0.00422 -0.00263 0.00297
O33 0.00012 -0.00093 -0.00088
O34 0.00239 0.00316 0.00399
O35 0.00080 0.00132 0.00628
O36 0.00749 0.00778 0.00754
K1 -0.00001 -0.00041 0.00386
K2 0.00007 0.00007 0.00163
K3 0.00210 0.00108 -0.00264
K4 -0.00014 -0.00028 0.00111
V1 -0.25250 -0.15565 -0.38135
V2 -0.00256 0.00309 0.00583
V3 0.00072 0.00221 0.00870
V4 -0.00138 0.01180 -0.02119
V5 -0.00182 -0.00336 0.00500
V6 0.00566 0.00430 0.00701
V7 -0.00189 0.00354 -0.00926
V8 -0.02360 -0.00428 0.00376
V9 0.00237 0.00088 -0.00058
V10 -0.00123 -0.00409 -0.00859
V11 -0.00156 0.00037 -0.00148
V12 -0.00083 0.00418 0.00652
Rb1 -0.00140 -0.00073 -0.00210
Rb2 0.00205 0.00048 -0.00117
Rb3 -0.00004 0.00167 0.00116
Rb4 -0.00026 -0.00064 0.00067
Ag1 0.00038 0.00002 0.00121
Ag2 0.00146 -0.00104 -0.00083
Ag3 0.00447 -0.00112 0.00199
Ag4 -0.00205 -0.00244 0.00601

O10 moved by 0.01500 0.00000 0.00000; energy -105180.527766
O1 0.00012 0.00040 -0.00009
O2 -0.02860 0.03093 -0.00262
O3 0.00261 -0.00376 0.00165
O4 -0.00054 0.00069 0.00020
O5 0.00038 -0.00030 0.00135
O6 0.02830 0.00045 0.00192
O7 -0.01193 -0.02311 0.01007
O8 0.00164 0.00057 0.00029
O9 -0.00077 0.00036 0.00017
O10 -0.20836 -0.05421 -0.23098
O11 -0.00302 0.00018 -0.00513
O12 -0.00098 -0.00095 -0.00161
O13 -0.00028 -0.00024 -0.00148
O14 -0.00041 0.00178 0.00048
O15 0.00043 -0.00335 0.00288
O16 0.00353 -0.00089 -0.00315
O17 0.00009 -0.00150 -0.00114
O18 0.00081 -0.00127 0.00159
O19 0.00331 0.00313 -0.00182
O20 -0.00157 -0.00061 -0.00094
O21 -0.00164 -0.00032 -0.00217
O22 0.00028 0.00012 -0.00042
O23 0.00097 -0.00013 -0.00205
O24 -0.00055 0.00014 -0.00230
O25 0.00153 -0.00130 0.00075
O26 -0.00035 0.00170 0.00126
O27 0.00078 -0.00099 0.00138
O28 -0.00145 0.00186 -0.00239
O29 0.00076 0.00301 -0.00149
O30 -0.00143 0.00036 0.00108
O31 0.00028 -0.00091 0.00101
O32 -0.00127 -0.00082 0.00188
O33 0.00676 0.00410 0.00474
O34 0.00102 0.00096 0.00093
O35 0.00123 -0.00004 0.00229
O36 -0.00060 -0.00011 0.00205
K1 -0.00078 -0.00078 -0.00069
K2 0.01322 -0.00413 0.00285
K3 0.00018 0.00022 -0.00063
K4 0.00126 -0.00184 0.00091
V1 0.00029 -0.00081 0.00037
V2 0.19998 0.03880 0.22317
V3 -0.01178 0.00474 0.00937
V4 0.00078 -0.00004 -0.00257
V5 0.00191 0.00150 0.00379
V6 -0.00104 -0.00134 0.00058
V7 -0.00170 0.00372 -0.00391
V8 -0.00193 0.00211 0.00346
V9 -0.00415 -0.00242 -0.00473
V10 -0.00014 -0.00166 -0.00350
V11 0.00601 0.00756 0.00058
V12 0.00357 -0.00051 0.00436
Rb1 0.00006 -0.00017 -0.00040
Rb2 0.00064 0.00033 -0.00171
Rb3 -0.00091 0.00024 -0.00106
Rb4 0.00008 0.00063 0.00038
Ag1 -0.00197 -0.00155 0.00123
Ag2 -0.00027 -0.00024 0.00047
Ag3 -0.00027 -0.00163 -0.00104
Ag4 0.00586 0.00133 -0.00951

O10 moved by -0.01500 0.00000 0.00000; energy -105180.527772
O1 -0.00232 0.00183 -0.00252
O2 0.02656 -0.03152 0.00149
O3 -0.00195 0.00111 0.00056
O4 -0.00010 -0.00059 -0.00117
O5 0.00049 0.00156 -0.00192
O6 -0.02536 -0.00125 -0.00212
O7 0.01302 0.02063 -0.01119
O8 -0.00316 0.00012 0.00051
O9 -0.00103 -0.00018 -0.00195
O10 0.20773 0.05093 0.22156
O11 0.00124 0.00070 0.00310
O12 0.00106 -0.00025 0.00058
O13 0.00063 0.00093 -0.00036
O14 -0.00033 -0.00137 -0.00019
O15 -0.00247 0.00144 -0.00314
O16 -0.00299 0.00367 0.00385
O17 0.00048 0.00241 -0.00031
O18 -0.00175 0.00013 0.00003
O19 -0.00511 -0.00393 0.00292
O20 0.00021 0.00248 0.00191
O21 0.00142 -0.00043 0.00041
O22 -0.00049 -0.00042 -0.00097
O23 0.00114 -0.00026 0.00438
O24 -0.00011 -0.00122 0.00169
O25 -0.00228 0.00141 -0.00116
O26 0.00000 0.00089 0.00072
O27 -0.00031 0.00071 0.00013
O28 0.00080 -0.00289 0.00014
O29 -0.00098 -0.00203 0.00125
O30 0.00266 -0.00037 -0.00202
O31 0.00164 0.00220 -0.00124
O32 0.00173 -0.00162 -0.00161
O33 -0.00588 -0.00564 -0.00514
O34 0.00052 0.00104 0.00038
O35 -0.00029 -0.00154 -0.00207
O36 0.00023 0.00017 -0.00100
K1 0.00113 0.00164 -0.00134
K2 -0.01430 0.00500 -0.00279
K3 0.00032 -0.00006 0.00025
K4 -0.00146 0.00131 -0.00032
V1 0.00300 -0.00262 0.00397
V2 -0.19942 -0.03577 -0.21133
V3 0.01004 -0.00141 -0.01293
V4 -0.00009 0.00067 0.00374
V5 -0.00095 -0.00335 -0.00112
V6 0.00280 0.00193 -0.00132
V7 0.00131 -0.00115 0.00321
V8 0.00290 -0.00481 -0.00291
V9 0.00422 0.00288 0.00611
V10 -0.00263 -0.00211 -0.00040
V11 -0.00775 -0.00412 0.00076
V12 -0.00028 0.00171 -0.00203
Rb1 0.00000 -0.00020 0.00047
Rb2 -0.00060 0.00022 0.00147
Rb3 0.00114 -0.00118 0.00098
Rb4 -0.00035 -0.00034 0.00010
Ag1 0.00165 0.00141 -0.00078
Ag2 0.00026 -0.00002 0.00006
Ag3 0.00060 0.00267 0.00136
Ag4 -0.00620 -0.00115 0.00926

O10 moved by 0.00703 0.01325 0.00000; energy -105180.528058
O1 0.00030 0.00044 -0.00009
O2 -0.00012 0.01666 0.01854
O3 0.00186 -0.00345 0.00149
O4 -0.00071 0.00109 0.00031
O5 0.00015 -0.00115 0.00185
O6 0.02711 -0.00444 -0.00573
O7 -0.01560 -0.03012 0.00155
O8 0.00075 0.00056 0.00053
O9 -0.00068 0.00018 0.00021
O10 -0.14488 -0.11436 -0.19551
O11 -0.00241 0.00014 -0.00650
O12 -0.00067 -0.00079 -0.00108
O13 -0.00277 0.00295 -0.00270
O14 -0.00062 0.00416 0.00146
O15 -0.00074 -0.00231 0.00093
O16 0.00221 -0.00034 -0.00168
O17 0.00016 -0.00017 -0.00084
O18 -0.00067 -0.00076 0.00143
O19 0.00147 0.00222 -0.00160
O20 -0.00306 0.00089 0.00075
O21 -0.00157 -0.00044 -0.00213
O22 0.00039 0.00011 -0.00028
O23 -0.00211 -0.00138 -0.00176
O24 0.00053 0.00070 -0.00078
O25 0.00119 -0.00123 0.00068
O26 -0.00040 0.00165 0.00134
O27 0.00057 -0.00053 0.00108
O28 -0.00011 0.00904 -0.00377
O29 0.00104 0.00455 -0.00253
O30 -0.00018 0.00015 0.00019
O31 0.00058 0.00005 0.00040
O32 -0.00010 -0.00098 0.00131
O33 0.00735 0.00272 0.00462
O34 0.00102 0.00099 0.00095
O35 0.00086 -0.00024 0.00162
O36 0.00023 0.00066 0.00464
K1 -0.00103 -0.00115 -0.00065
K2 -0.00117 0.00229 0.00009
K3 0.00028 0.00004 -0.00056
K4 0.00234 0.01373 0.00315
V1 0.00056 -0.00035 0.00003
V2 0.12784 0.09813 0.18348
V3 -0.00755 0.00693 0.00950
V4 -0.00057 -0.00033 -0.00412
V5 0.00423 -0.00238 0.00294
V6 0.00065 -0.00256 0.00008
V7 -0.00065 0.00210 -0.00238
V8 -0.00077 0.00071 0.00196
V9 -0.00497 -0.00282 -0.00402
V10 -0.00079 -0.00205 -0.00291
V11 0.00406 0.00613 0.00344
V12 0.00448 -0.00605 0.00253
Rb1 -0.00012 -0.00026 -0.00007
Rb2 0.00057 0.00054 -0.00169
Rb3 -0.00042 0.00023 -0.00077
Rb4 0.00082 -0.00009 -0.00006
Ag1 -0.00211 -0.00115 0.00114
Ag2 -0.00016 -0.00015 0.00017
Ag3 -0.00014 -0.00169 -0.00108
Ag4 0.00426 0.00302 -0.00912

O10 moved by -0.00703 -0.01325 0.00000; energy -105180.528057
O1 -0.00250 0.00179 -0.00252
O2 -0.00145 -0.01776 -0.01899
O3 -0.00120 0.00082 0.00072
O4 0.00007 -0.00100 -0.00127
O5 0.00073 0.00243 -0.00243
O6 -0.02452 0.00348 0.00527
O7 0.01662 0.02739 -0.00239
O8 -0.00225 0.00012 0.00025
O9 -0.00112 0.00000 -0.00198
O10 0.14296 0.11691 0.18939
O11 0.00060 0.00073 0.00451
O12 0.00075 -0.00042 0.00003
O13 0.00318 -0.00233 0.00088
O14 -0.00010 -0.00386 -0.00121
O15 -0.00129 0.00037 -0.00115
O16 -0.00164 0.00312 0.00233
O17 0.00041 0.00104 -0.00062
O18 -0.00023 -0.00039 0.00021
O19 -0.00322 -0.00304 0.00272
O20 0.00169 0.00093 0.00022
O21 0.00137 -0.00033 0.00037
O22 -0.00060 -0.00041 -0.00111
O23 0.00418 0.00102 0.00412
O24 -0.00120 -0.00180 0.00017
O25 -0.00195 0.00136 -0.00110
O26 0.00005 0.00094 0.00065
O27 -0.00006 0.00021 0.00044
O28 -0.00049 -0.00988 0.00146
O29 -0.00127 -0.00357 0.00229
O30 0.00135 -0.00015 -0.00108
O31 0.00132 0.00121 -0.00061
O32 0.00056 -0.00145 -0.00103
O33 -0.00650 -0.00421 -0.00503
O34 0.00052 0.00102 0.00035
O35 0.00008 -0.00134 -0.00138
O36 -0.00058 -0.00058 -0.00363
K1 0.00137 0.00204 -0.00139
K2 0.00136 -0.00203 0.00027
K3 0.00022 0.00014 0.00018
K4 -0.00263 -0.01560 -0.00285
V1 0.00270 -0.00307 0.00432
V2 -0.12735 -0.09807 -0.17554
V3 0.00580 -0.00365 -0.01311
V4 0.00127 0.00096 0.00532
V5 -0.00331 0.00064 -0.00029
V6 0.00106 0.00322 -0.00081
V7 0.00025 0.00051 0.00164
V8 0.00170 -0.00337 -0.00136
V9 0.00506 0.00326 0.00541
V10 -0.00195 -0.00172 -0.00101
V11 -0.00579 -0.00263 -0.00219
V12 -0.00113 0.00727 -0.00024
Rb1 0.00019 -0.00010 0.00013
Rb2 -0.00052 -0.00001 0.00145
Rb3 0.00064 -0.00117 0.00069
Rb4 -0.00110 0.00038 0.00055
Ag1 0.00181 0.00099 -0.00069
Ag2 0.00015 -0.00010 0.00036
Ag3 0.00048 0.00274 0.00141
Ag4 -0.00454 -0.00300 0.00891

O10 moved by 0.00409 0.00243 0.01423; energy -105180.525181
O1 0.00185 -0.00101 0.00163
O2 -0.02178 0.04981 0.01914
O3 0.00234 -0.00247 0.00047
O4 -0.00118 0.00295 0.00191
O5 -0.00045 -0.00319 0.00473
O6 0.05123 -0.00662 -0.02587
O7 -0.00949 -0.04181 0.03057
O8 0.00003 0.00090 0.00136
O9 0.00001 0.00043 -0.00102
O10 -0.29162 -0.12893 -0.48394
O11 -0.00475 -0.00126 -0.00845
O12 -0.00120 -0.00078 -0.00062
O13 -0.00148 0.00171 -0.00328
O14 -0.00072 0.00323 0.00080
O15 0.00517 -0.00711 0.00724
O16 0.00028 0.00073 -0.00153
O17 0.00038 0.00037 -0.00232
O18 0.00104 -0.00111 0.00087
O19 0.00289 0.00284 -0.00246
O20 0.00199 0.00031 -0.00334
O21 -0.00266 -0.00017 -0.00358
O22 0.00031 0.00014 0.00022
O23 -0.00885 -0.00229 -0.00673
O24 -0.00218 -0.00033 -0.00617
O25 0.00179 -0.00167 0.00155
O26 -0.00096 0.00220 0.00218
O27 0.00256 -0.00321 0.00268
O28 -0.00102 -0.01268 -0.00431
O29 0.00066 0.00195 -0.00064
O30 -0.00511 0.00044 0.00419
O31 -0.00084 -0.00343 0.00303
O32 0.00087 -0.00092 0.00171
O33 0.00756 0.00373 0.00381
O34 0.00103 0.00063 0.00143
O35 0.00235 0.00108 0.00507
O36 0.00229 0.00591 0.01014
K1 -0.00109 -0.00119 0.00037
K2 0.00160 0.00078 0.00270
K3 -0.00014 0.00002 -0.00153
K4 0.00122 0.00087 0.00300
V1 0.00071 0.00140 -0.00265
V2 0.27050 0.10800 0.45332
V3 -0.01226 0.00884 0.01961
V4 -0.00275 -0.00132 -0.01002
V5 0.00213 -0.00090 0.00803
V6 -0.00061 -0.00244 0.00077
V7 -0.00377 0.00648 -0.00711
V8 0.00088 -0.00059 0.00220
V9 -0.00509 -0.00149 -0.00509
V10 0.00259 -0.00067 -0.00674
V11 0.01215 0.01894 -0.00297
V12 -0.00076 0.00443 0.01043
Rb1 0.00006 0.00010 -0.00164
Rb2 0.00092 -0.00010 -0.00468
Rb3 -0.00184 0.00070 -0.00130
Rb4 0.00086 -0.00010 -0.00006
Ag1 -0.00091 -0.00086 0.00210
Ag2 0.00012 -0.00036 -0.00092
Ag3 -0.00081 -0.00376 -0.00198
Ag4 0.00396 0.00286 -0.00634

O10 moved by -0.00409 -0.00243 -0.01423; energy -105180.525391
O1 -0.00397 0.00319 -0.00417
O2 0.01908 -0.04913 -0.01963
O3 -0.00164 -0.00023 0.00176
O4 0.00054 -0.00284 -0.00285
O5 0.00134 0.00445 -0.00526
O6 -0.04767 0.00539 0.02419
O7 0.01030 0.03826 -0.03096
O8 -0.00150 -0.00021 -0.00058
O9 -0.00179 -0.00022 -0.00053
O10 0.26839 0.11888 0.45029
O11 0.00285 0.00212 0.00621
O12 0.00124 -0.00044 -0.00046
O13 0.00180 -0.00099 0.00140
O14 -0.00003 -0.00280 -0.00051
O15 -0.00718 0.00515 -0.00746
O16 0.00037 0.00199 0.00211
O17 0.00018 0.00049 0.00085
O18 -0.00195 -0.00005 0.00079
O19 -0.00458 -0.00356 0.00351
O20 -0.00334 0.00152 0.00426
O21 0.00240 -0.00059 0.00175
O22 -0.00052 -0.00044 -0.00161
O23 0.01070 0.00188 0.00894
O24 0.00148 -0.00075 0.00545
O25 -0.00251 0.00176 -0.00193
O26 0.00060 0.00042 -0.00018
O27 -0.00202 0.00284 -0.00114
O28 0.00040 0.01146 0.00207
O29 -0.00088 -0.00097 0.00041
O30 0.00623 -0.00043 -0.00504
O31 0.00273 0.00467 -0.00322
O32 -0.00045 -0.00151 -0.00138
O33 -0.00658 -0.00517 -0.00409
O34 0.00051 0.00136 -0.00012
O35 -0.00138 -0.00263 -0.00477
O36 -0.00263 -0.00587 -0.00908
K1 0.00142 0.00202 -0.00238
K2 -0.00179 -0.00031 -0.00237
K3 0.00064 0.00016 0.00113
K4 -0.00144 -0.00180 -0.00244
V1 0.00244 -0.00483 0.00687
V2 -0.24820 -0.09744 -0.41695
V3 0.01049 -0.00536 -0.02281
V4 0.00345 0.00194 0.01110
V5 -0.00111 -0.00089 -0.00524
V6 0.00233 0.00301 -0.00149
V7 0.00334 -0.00385 0.00629
V8 0.00005 -0.00199 -0.00154
V9 0.00512 0.00192 0.00636
V10 -0.00529 -0.00310 0.00279
V11 -0.01358 -0.01515 0.00433
V12 0.00403 -0.00308 -0.00796
Rb1 0.00000 -0.00044 0.00167
Rb2 -0.00083 0.00064 0.00436
Rb3 0.00202 -0.00160 0.00121
Rb4 -0.00112 0.00038 0.00054
Ag1 0.00055 0.00067 -0.00162
Ag2 -0.00011 0.00010 0.00144
Ag3 0.00111 0.00466 0.00225
Ag4 -0.00401 -0.00265 0.00546

O11 moved by 0.01500 0.00000 0.00000; energy -105180.527682
O1 -0.00204 0.00353 -0.00317
O2 -0.00177 0.00341 0.00048
O3 -0.00170 -0.00043 -0.00063
O4 -0.00001 0.00169 0.00082
O5 0.00155 0.00200 -0.00026
O6 0.00548 -0.00018 -0.00283
O7 0.01296 0.02789 -0.00956
O8 0.00082 0.00041 -0.00029
O9 -0.00161 -0.00072 -0.00159
O10 -0.00233 -0.00078 -0.00378
O11 -0.21909 -0.10964 -0.21599
O12 -0.00139 -0.00159 -0.00256
O13 0.00473 -0.00331 -0.00210
O14 -0.00106 0.00064 0.00082
O15 -0.00093 -0.00108 0.00010
O16 0.00174 -0.00689 -0.00278
O17 -0.00045 -0.00257 0.00029
O18 -0.00063 -0.00066 0.00108
O19 -0.00060 -0.00004 0.00058
O20 0.00409 0.00061 -0.00228
O21 0.00135 -0.00032 -0.00155
O22 0.00032 -0.00030 0.00024
O23 0.00123 -0.00008 0.00090
O24 0.01079 0.01126 0.00962
O25 0.00089 -0.00114 0.00089
O26 0.00000 0.00124 0.00138
O27 0.02255 -0.01127 0.02089
O28 -0.00186 0.00301 0.00054
O29 0.00010 -0.00095 0.00238
O30 -0.03510 0.00238 0.01419
O31 0.00053 0.00012 0.00047
O32 -0.00225 -0.00054 0.00266
O33 0.00132 -0.00145 0.00608
O34 0.00043 -0.00230 -0.00928
O35 0.00100 -0.00055 0.00043
O36 -0.00005 0.00010 0.00062
K1 0.00207 -0.00281 -0.00141
K2 0.00048 0.00067 0.00000
K3 -0.00202 0.00142 -0.00134
K4 0.00495 0.00198 -0.00796
V1 0.00217 -0.00295 0.00421
V2 -0.00161 -0.01137 0.01210
V3 -0.00303 0.00160 0.00013
V4 0.00151 -0.00138 -0.00098
V5 -0.00405 0.00421 0.00345
V6 0.00098 -0.00020 -0.00135
V7 -0.00024 0.00169 -0.00102
V8 -0.00010 0.00350 0.00242
V9 -0.00053 0.00012 -0.00469
V10 0.01040 0.00238 -0.00003
V11 0.19670 0.09787 0.19530
V12 -0.00376 -0.00383 -0.00592
Rb1 0.00054 0.00031 -0.00240
Rb2 0.00055 -0.00103 -0.00115
Rb3 -0.00241 -0.00079 0.00009
Rb4 -0.00053 0.00028 0.00024
Ag1 0.00156 -0.00098 0.00165
Ag2 -0.00024 0.00000 0.00024
Ag3 -0.00217 -0.00184 0.00151
Ag4 -0.00024 -0.00038 0.00006

O11 moved by -0.01500 0.00000 0.00000; energy -105180.527720
O1 -0.00012 -0.00129 0.00055
O2 -0.00003 -0.00433 -0.00133
O3 0.00254 -0.00231 0.00293
O4 -0.00063 -0.00157 -0.00176
O5 -0.00067 -0.00073 -0.00031
O6 -0.00288 -0.00077 0.00210
O7 -0.01173 -0.03009 0.00862
O8 -0.00232 0.00028 0.00106
O9 -0.00020 0.00090 -0.00019
O10 0.00193 0.00036 0.00281
O11 0.21521 0.10517 0.20419
O12 0.00146 0.00038 0.00150
O13 -0.00439 0.00398 0.00023
O14 0.00032 -0.00024 -0.00051
O15 -0.00109 -0.00087 -0.00032
O16 -0.00116 0.00969 0.00343
O17 0.00100 0.00346 -0.00176
O18 -0.00032 -0.00050 0.00059
O19 -0.00116 -0.00077 0.00054
O20 -0.00549 0.00124 0.00326
O21 -0.00158 -0.00045 -0.00024
O22 -0.00051 0.00001 -0.00161
O23 0.00086 -0.00028 0.00149
O24 -0.01158 -0.01252 -0.01039
O25 -0.00162 0.00124 -0.00128
O26 -0.00038 0.00143 0.00064
O27 -0.02177 0.01098 -0.01883
O28 0.00122 -0.00402 -0.00279
O29 -0.00032 0.00198 -0.00265
O30 0.03570 -0.00238 -0.01491
O31 0.00136 0.00110 -0.00065
O32 0.00268 -0.00189 -0.00235
O33 -0.00034 0.00001 -0.00642
O34 0.00099 0.00432 0.01065
O35 -0.00005 -0.00103 -0.00018
O36 -0.00031 -0.00003 0.00046
K1 -0.00178 0.00365 -0.00063
K2 -0.00035 -0.00035 0.00036
K3 0.00251 -0.00124 0.00096
K4 -0.00518 -0.00252 0.00835
V1 0.00110 -0.00049 0.00016
V2 0.00065 0.01253 -0.00901
V3 0.00119 0.00175 -0.00376
V4 -0.00081 0.00199 0.00211
V5 0.00505 -0.00602 -0.00076
V6 0.00076 0.00079 0.00056
V7 -0.00013 0.00094 0.00024
V8 0.00105 -0.00615 -0.00178
V9 0.00055 0.00028 0.00598
V10 -0.01307 -0.00615 -0.00387
V11 -0.19506 -0.08960 -0.18457
V12 0.00709 0.00498 0.00824
Rb1 -0.00048 -0.00067 0.00245
Rb2 -0.00049 0.00155 0.00089
Rb3 0.00262 -0.00015 -0.00015
Rb4 0.00026 0.00001 0.00023
Ag1 -0.00280 0.00122 -0.00147
Ag2 0.00022 -0.00026 0.00028
Ag3 0.00251 0.00291 -0.00119
Ag4 -0.00001 0.00054 -0.00021

O11 moved by 0.00703 0.01325 0.00000; energy -105180.527440
O1 -0.00230 0.00629 -0.00553
O2 -0.00147 0.00379 0.00045
O3 0.00002 -0.00145 0.00045
O4 -0.00016 0.00156 0.00079
O5 0.00192 0.00265 -0.00055
O6 0.00655 0.00072 -0.00296
O7 0.01753 0.02594 -0.00285
O8 -0.00190 0.00111 0.00029
O9 -0.00208 -0.00098 -0.00216
O10 -0.00143 -0.00066 -0.00349
O11 -0.20092 -0.17931 -0.23797
O12 -0.00081 -0.00134 -0.00165
O13 0.00065 -0.00119 -0.00202
O14 -0.00167 0.00193 0.00253
O15 -0.00084 -0.00111 0.00006
O16 -0.00069 0.00078 -0.00017
O17 -0.00049 0.00003 -0.00162
O18 -0.00163 -0.00058 0.00166
O19 -0.00069 0.00096 0.00081
O20 0.00272 0.00088 -0.00132
O21 0.00064 -0.00068 -0.00250
O22 0.00067 -0.00002 0.00088
O23 0.00131 -0.00004 0.00115
O24 0.01112 0.00713 0.00859
O25 0.00043 -0.00064 0.00074
O26 -0.00063 0.00196 0.00168
O27 0.01723 -0.04465 0.00039
O28 -0.00144 0.00262 0.00025
O29 -0.00029 -0.00171 0.00238
O30 -0.02736 0.00160 0.01726
O31 0.00024 -0.00130 0.00133
O32 -0.00104 -0.00074 0.00203
O33 0.00093 -0.00140 0.00230
O34 0.00049 -0.00213 -0.00649
O35 0.00106 -0.00060 0.00041
O36 0.00002 0.00009 0.00109
K1 0.00106 0.00536 0.00039
K2 0.00064 0.00002 0.00039
K3 -0.00204 0.00130 -0.00143
K4 0.00444 0.00281 -0.00855
V1 0.00400 -0.00542 0.00546
V2 -0.00398 -0.01240 0.01306
V3 -0.00319 0.00088 -0.00018
V4 0.00072 -0.00148 -0.00078
V5 -0.00120 0.00101 0.00463
V6 0.00196 -0.00179 -0.00286
V7 0.00040 0.00226 -0.00159
V8 0.00258 -0.00118 0.00177
V9 0.00007 0.00101 -0.00301
V10 0.01105 0.00310 -0.00088
V11 0.18394 0.18695 0.22617
V12 -0.00306 -0.00322 -0.00562
Rb1 0.00039 0.00046 -0.00227
Rb2 0.00017 -0.00135 -0.00133
Rb3 -0.00197 -0.00072 0.00021
Rb4 -0.00026 0.00029 -0.00012
Ag1 -0.00802 0.00464 -0.00156
Ag2 -0.00004 -0.00025 -0.00002
Ag3 -0.00301 -0.00143 0.00172
Ag4 -0.00034 -0.00035 0.00016

O11 moved by -0.00703 -0.01325 0.00000; energy -105180.527463
O1 0.00013 -0.00414 0.00300
O2 -0.00034 -0.00475 -0.00131
O3 0.00064 -0.00119 0.00176
O4 -0.00048 -0.00145 -0.00174
O5 -0.00106 -0.00141 0.00000
O6 -0.00401 -0.00169 0.00226
O7 -0.01611 -0.02819 0.00220
O8 0.00045 -0.00044 0.00048
O9 0.00029 0.00117 0.00041
O10 0.00102 0.00022 0.00255
O11 0.19236 0.17897 0.22417
O12 0.00088 0.00012 0.00059
O13 -0.00035 0.00189 0.00017
O14 0.00094 -0.00153 -0.00225
O15 -0.00119 -0.00083 -0.00029
O16 0.00128 0.00192 0.00080
O17 0.00107 0.00084 0.00015
O18 0.00072 -0.00058 -0.00002
O19 -0.00105 -0.00175 0.00027
O20 -0.00412 0.00097 0.00231
O21 -0.00085 -0.00008 0.00071
O22 -0.00087 -0.00027 -0.00226
O23 0.00076 -0.00033 0.00121
O24 -0.01194 -0.00829 -0.00934
O25 -0.00116 0.00074 -0.00115
O26 0.00029 0.00063 0.00031
O27 -0.01650 0.04359 0.00081
O28 0.00079 -0.00362 -0.00251
O29 0.00008 0.00275 -0.00266
O30 0.02845 -0.00161 -0.01827
O31 0.00166 0.00259 -0.00156
O32 0.00147 -0.00169 -0.00172
O33 0.00005 -0.00006 -0.00260
O34 0.00104 0.00416 0.00781
O35 -0.00011 -0.00098 -0.00016
O36 -0.00039 -0.00003 -0.00002
K1 -0.00067 -0.00523 -0.00262
K2 -0.00052 0.00030 -0.00003
K3 0.00253 -0.00113 0.00104
K4 -0.00462 -0.00348 0.00892
V1 -0.00076 0.00206 -0.00115
V2 0.00310 0.01365 -0.00999
V3 0.00141 0.00243 -0.00341
V4 -0.00001 0.00211 0.00191
V5 0.00219 -0.00284 -0.00193
V6 -0.00024 0.00239 0.00213
V7 -0.00079 0.00032 0.00084
V8 -0.00168 -0.00143 -0.00115
V9 -0.00005 -0.00061 0.00432
V10 -0.01388 -0.00687 -0.00300
V11 -0.17919 -0.18061 -0.21260
V12 0.00641 0.00438 0.00797
Rb1 -0.00032 -0.00084 0.00234
Rb2 -0.00010 0.00189 0.00108
Rb3 0.00219 -0.00021 -0.00029
Rb4 -0.00001 0.00000 0.00061
Ag1 0.00772 -0.00491 0.00204
Ag2 0.00002 0.00001 0.00055
Ag3 0.00339 0.00249 -0.00141
Ag4 0.00009 0.00051 -0.00031

O11 moved by 0.00409 0.00243 0.01423; energy -105180.525481
O1 -0.00171 0.00077 -0.00284
O2 -0.00150 0.00367 0.00022
O3 -0.00037 -0.00141 -0.00023
O4 -0.00042 0.00329 0.00219
O5 0.00123 0.00067 0.00101
O6 0.00755 0.00039 -0.00396
O7 0.01761 0.04270 -0.03281
O8 0.00091 0.00046 -0.00154
O9 -0.00179 -0.00102 -0.00100
O10 -0.00473 -0.00423 -0.00722
O11 -0.28805 -0.20265 -0.42810
O12 -0.00156 -0.00184 -0.00340
O13 -0.00378 0.00204 -0.00341
O14 -0.00249 0.00567 0.00433
O15 -0.00060 -0.00179 0.00084
O16 0.00119 -0.00372 -0.00291
O17 0.00041 0.00051 -0.00231
O18 -0.00345 -0.00050 0.00305
O19 -0.00045 0.00097 0.00043
O20 0.00279 0.00102 -0.00121
O21 -0.00025 -0.00151 -0.00476
O22 0.00156 0.00017 0.00233
O23 0.00123 -0.00019 0.00139
O24 0.01270 0.01001 0.00798
O25 0.00196 -0.00193 0.00218
O26 -0.00174 0.00429 0.00293
O27 0.03577 -0.04101 0.01721
O28 -0.00181 0.00358 0.00107
O29 0.00040 -0.00058 0.00298
O30 -0.03549 0.01241 0.03579
O31 -0.00102 -0.00376 0.00378
O32 -0.00246 -0.00020 0.00438
O33 0.00449 -0.00145 0.00942
O34 -0.00240 -0.00200 -0.00872
O35 0.00116 -0.00053 0.00112
O36 0.00046 -0.00018 0.00553
K1 0.00102 -0.00156 0.00151
K2 0.00046 0.00103 -0.00006
K3 -0.00334 0.00210 -0.00208
K4 -0.00371 -0.00082 0.01116
V1 0.00199 -0.00064 0.00403
V2 -0.00167 -0.01245 0.01947
V3 -0.00402 0.00159 0.00060
V4 0.00061 -0.00277 -0.00557
V5 0.00084 -0.00144 0.00816
V6 0.00315 -0.00416 -0.00495
V7 0.00179 0.00385 -0.00420
V8 0.00036 0.00108 0.00529
V9 -0.00286 -0.00058 -0.00955
V10 0.02306 0.00232 -0.00575
V11 0.26386 0.19545 0.38678
V12 -0.00391 -0.00484 -0.00728
Rb1 0.00002 0.00079 -0.00495
Rb2 0.00027 -0.00218 -0.00162
Rb3 -0.00261 -0.00091 0.00101
Rb4 0.00039 0.00008 -0.00119
Ag1 -0.00896 0.00315 0.00208
Ag2 -0.00046 -0.00049 -0.00059
Ag3 -0.00141 -0.00087 0.00255
Ag4 -0.00021 0.00015 -0.00064

O11 moved by -0.00409 -0.00243 -0.01423; energy -105180.525671
O1 -0.00049 0.00156 0.00017
O2 -0.00032 -0.00455 -0.00105
O3 0.00108 -0.00126 0.00248
O4 -0.00020 -0.00316 -0.00313
O5 -0.00032 0.00064 -0.00161
O6 -0.00492 -0.00134 0.00323
O7 -0.01631 -0.04447 0.03105
O8 -0.00239 0.00023 0.00231
O9 -0.00004 0.00117 -0.00081
O10 0.00432 0.00381 0.00623
O11 0.26391 0.18810 0.40232
O12 0.00160 0.00060 0.00229
O13 0.00405 -0.00133 0.00157
O14 0.00176 -0.00529 -0.00402
O15 -0.00142 -0.00015 -0.00106
O16 -0.00056 0.00635 0.00351
O17 0.00014 0.00036 0.00084
O18 0.00252 -0.00066 -0.00139
O19 -0.00130 -0.00177 0.00069
O20 -0.00418 0.00083 0.00219
O21 0.00003 0.00074 0.00294
O22 -0.00175 -0.00047 -0.00369
O23 0.00086 -0.00017 0.00099
O24 -0.01341 -0.01114 -0.00856
O25 -0.00270 0.00203 -0.00258
O26 0.00137 -0.00165 -0.00093
O27 -0.03445 0.03940 -0.01543
O28 0.00115 -0.00455 -0.00330
O29 -0.00063 0.00157 -0.00322
O30 0.03590 -0.01215 -0.03601
O31 0.00291 0.00500 -0.00398
O32 0.00287 -0.00222 -0.00405
O33 -0.00354 0.00001 -0.00974
O34 0.00394 0.00392 0.00978
O35 -0.00021 -0.00105 -0.00088
O36 -0.00082 0.00026 -0.00448
K1 -0.00068 0.00214 -0.00361
K2 -0.00033 -0.00071 0.00042
K3 0.00378 -0.00188 0.00167
K4 0.00398 0.00047 -0.01155
V1 0.00132 -0.00284 0.00040
V2 0.00071 0.01355 -0.01637
V3 0.00219 0.00174 -0.00421
V4 0.00010 0.00334 0.00672
V5 0.00017 -0.00038 -0.00543
V6 -0.00143 0.00477 0.00416
V7 -0.00217 -0.00124 0.00345
V8 0.00057 -0.00364 -0.00461
V9 0.00291 0.00100 0.01083
V10 -0.02544 -0.00596 0.00202
V11 -0.24376 -0.17614 -0.36062
V12 0.00722 0.00598 0.00952
Rb1 0.00006 -0.00114 0.00496
Rb2 -0.00021 0.00269 0.00136
Rb3 0.00278 -0.00002 -0.00106
Rb4 -0.00067 0.00021 0.00166
Ag1 0.00836 -0.00324 -0.00181
Ag2 0.00045 0.00024 0.00111
Ag3 0.00169 0.00187 -0.00221
Ag4 -0.00004 -0.00001 0.00049

O12 moved by 0.01500 0.00000 0.00000; energy -105180.527815
O1 0.00130 -0.00118 -0.00079
O2 0.00193 -0.00251 -0.00359
O3 0.00141 -0.00198 0.00220
O4 -0.00037 0.00172 -0.00005
O5 0.00496 0.00428 -0.00275
O6 0.00358 -0.00023 -0.00038
O7 0.00036 -0.00304 -0.00112
O8 0.02689 0.00232 0.00280
O9 -0.00050 0.00000 -0.00432
O10 -0.00121 -0.00045 -0.00141
O11 -0.00233 0.00023 -0.00225
O12 -0.20201 -0.05842 -0.21862
O13 0.00044 -0.00043 -0.00044
O14 -0.00058 0.00074 0.00083
O15 0.00053 -0.00203 0.00067
O16 -0.02775 0.03063 -0.00299
O17 -0.01195 -0.02113 0.01076
O18 -0.00164 -0.00029 0.00229
O19 -0.00081 -0.00126 0.00215
O20 -0.00241 0.00124 0.00174
O21 -0.00246 0.00024 -0.00619
O22 -0.00035 -0.00013 0.00103
O23 0.00118 0.00004 0.00204
O24 -0.00009 -0.00060 -0.00003
O25 0.00093 -0.00189 0.00236
O26 -0.00135 0.00252 -0.00005
O27 -0.00037 -0.00062 0.00014
O28 -0.00049 -0.00014 -0.00088
O29 -0.00071 -0.00083 0.00080
O30 -0.00033 -0.00134 -0.00164
O31 0.00166 0.00252 -0.00117
O32 0.00129 -0.00197 0.00150
O33 0.00114 0.00006 0.00210
O34 0.00051 0.00150 -0.00134
O35 0.00517 0.00279 0.00409
O36 0.00024 0.00033 0.00087
K1 -0.00082 0.00112 -0.00205
K2 0.00074 0.00025 -0.00140
K3 0.00148 -0.00009 0.00036
K4 -0.00012 -0.00018 -0.00010
V1 -0.00905 0.00105 0.01372
V2 -0.00255 0.00367 0.00463
V3 -0.00217 0.00241 -0.00352
V4 -0.00162 -0.00125 0.00136
V5 0.00895 0.00492 0.00273
V6 0.00104 0.00010 -0.00351
V7 -0.00358 -0.00074 -0.00491
V8 0.19143 0.04320 0.20632
V9 -0.00104 0.00200 -0.00293
V10 0.00021 -0.00239 0.00092
V11 0.00062 0.00413 0.00289
V12 0.00267 0.00075 -0.00015
Rb1 0.00031 0.00030 0.00009
Rb2 0.01648 -0.00618 0.00383
Rb3 -0.00081 -0.00169 0.00035
Rb4 -0.00011 0.00017 -0.00017
Ag1 -0.00057 -0.00225 -0.00079
Ag2 0.00491 0.00089 -0.00720
Ag3 -0.00181 -0.00080 0.00097
Ag4 -0.00037 -0.00005 0.00017

O12 moved by -0.01500 0.00000 0.00000; energy -105180.527814
O1 -0.00348 0.00341 -0.00181
O2 -0.00369 0.00154 0.00269
O3 -0.00072 -0.00067 0.00002
O4 -0.00026 -0.00164 -0.00092
O5 -0.00403 -0.00300 0.00218
O6 -0.00102 -0.00072 -0.00033
O7 0.00077 0.00049 0.00021
O8 -0.02883 -0.00183 -0.00253
O9 -0.00134 0.00021 0.00257
O10 0.00084 0.00007 0.00048
O11 0.00052 0.00064 0.00019
O12 0.20206 0.06024 0.22539
O13 -0.00006 0.00106 -0.00140
O14 -0.00015 -0.00036 -0.00055
O15 -0.00254 0.00009 -0.00088
O16 0.02854 -0.02820 0.00391
O17 0.01252 0.02194 -0.01200
O18 0.00071 -0.00086 -0.00063
O19 -0.00093 0.00047 -0.00104
O20 0.00100 0.00061 -0.00074
O21 0.00221 -0.00100 0.00439
O22 0.00015 -0.00015 -0.00241
O23 0.00090 -0.00040 0.00034
O24 -0.00057 -0.00048 -0.00059
O25 -0.00166 0.00198 -0.00273
O26 0.00099 0.00011 0.00203
O27 0.00089 0.00028 0.00138
O28 -0.00016 -0.00083 -0.00137
O29 0.00048 0.00181 -0.00104
O30 0.00152 0.00132 0.00072
O31 0.00025 -0.00122 0.00094
O32 -0.00084 -0.00048 -0.00117
O33 -0.00018 -0.00152 -0.00241
O34 0.00103 0.00050 0.00263
O35 -0.00418 -0.00432 -0.00379
O36 -0.00060 -0.00026 0.00019
K1 0.00114 -0.00026 0.00002
K2 -0.00061 0.00007 0.00175
K3 -0.00098 0.00021 -0.00074
K4 -0.00007 -0.00041 0.00069
V1 0.01224 -0.00451 -0.00941
V2 0.00156 -0.00241 -0.00163
V3 0.00037 0.00088 -0.00009
V4 0.00228 0.00190 -0.00021
V5 -0.00791 -0.00660 -0.00010
V6 0.00070 0.00051 0.00274
V7 0.00317 0.00330 0.00412
V8 -0.19148 -0.04778 -0.21387
V9 0.00108 -0.00155 0.00421
V10 -0.00293 -0.00142 -0.00483
V11 -0.00230 -0.00053 -0.00159
V12 0.00068 0.00042 0.00245
Rb1 -0.00025 -0.00066 -0.00002
Rb2 -0.01531 0.00617 -0.00375
Rb3 0.00103 0.00076 -0.00043
Rb4 -0.00016 0.00013 0.00065
Ag1 0.00024 0.00209 0.00126
Ag2 -0.00481 -0.00116 0.00779
Ag3 0.00212 0.00182 -0.00062
Ag4 0.00011 0.00020 -0.00031

O12 moved by 0.00703 0.01325 0.00000; energy -105180.527957
O1 0.00047 -0.00094 -0.00097
O2 0.00079 -0.00202 -0.00223
O3 0.00167 -0.00199 0.00226
O4 -0.00063 0.00413 0.00092
O5 0.00286 0.00340 -0.00262
O6 0.00279 -0.00021 -0.00017
O7 0.00053 -0.00150 -0.00086
O8 0.02699 -0.00329 -0.00518
O9 -0.00449 -0.00153 -0.00391
O10 -0.00097 -0.00033 -0.00096
O11 -0.00245 0.00007 -0.00244
O12 -0.14610 -0.12935 -0.20288
O13 0.00027 0.00002 -0.00076
O14 -0.00076 0.00109 0.00094
O15 0.00026 -0.00206 0.00065
O16 -0.00099 0.02032 0.01834
O17 -0.01558 -0.02980 0.00354
O18 -0.00065 -0.00043 0.00181
O19 -0.00103 -0.00213 0.00266
O20 -0.00125 0.00104 0.00095
O21 -0.00189 0.00020 -0.00816
O22 0.00040 0.00043 0.00336
O23 0.00129 -0.00011 0.00222
O24 -0.00009 -0.00059 -0.00002
O25 0.00012 -0.00120 0.00089
O26 -0.00038 0.00951 -0.00157
O27 -0.00321 0.00290 -0.00128
O28 -0.00056 -0.00018 -0.00078
O29 -0.00045 0.00004 0.00029
O30 -0.00189 -0.00002 -0.00005
O31 0.00194 0.00397 -0.00222
O32 -0.00005 -0.00140 0.00107
O33 0.00088 -0.00006 0.00162
O34 0.00157 0.00213 -0.00004
O35 0.00595 0.00157 0.00412
O36 0.00033 0.00031 0.00097
K1 -0.00040 0.00120 -0.00180
K2 0.00072 0.00050 -0.00152
K3 0.00373 0.01699 0.00403
K4 -0.00003 -0.00038 -0.00002
V1 -0.00473 0.00393 0.01453
V2 -0.00151 0.00233 0.00325
V3 -0.00203 0.00287 -0.00394
V4 0.00003 -0.00264 0.00104
V5 0.00738 0.00413 0.00577
V6 -0.00010 -0.00012 -0.00502
V7 -0.00447 -0.00113 -0.00441
V8 0.13019 0.10739 0.18572
V9 -0.00041 0.00075 -0.00160
V10 0.00122 -0.00766 -0.00057
V11 0.00330 0.00024 0.00265
V12 0.00210 0.00039 0.00031
Rb1 0.00103 -0.00044 -0.00042
Rb2 -0.00124 0.00175 -0.00018
Rb3 -0.00107 -0.00224 0.00047
Rb4 -0.00028 0.00009 0.00013
Ag1 -0.00043 -0.00255 -0.00091
Ag2 0.00354 0.00299 -0.00775
Ag3 -0.00197 -0.00041 0.00090
Ag4 -0.00024 0.00003 -0.00017

O12 moved by -0.00703 -0.01325 0.00000; energy -105180.527980
O1 -0.00265 0.00316 -0.00162
O2 -0.00259 0.00105 0.00137
O3 -0.00099 -0.00065 -0.00004
O4 -0.00002 -0.00395 -0.00185
O5 -0.00198 -0.00210 0.00203
O6 -0.00025 -0.00074 -0.00052
O7 0.00059 -0.00100 -0.00004
O8 -0.02861 0.00399 0.00573
O9 0.00270 0.00171 0.00215
O10 0.00061 -0.00004 0.00005
O11 0.00062 0.00080 0.00038
O12 0.14805 0.12545 0.20795
O13 0.00007 0.00065 -0.00109
O14 0.00003 -0.00071 -0.00066
O15 -0.00227 0.00011 -0.00087
O16 0.00136 -0.01744 -0.01808
O17 0.01627 0.03094 -0.00505
O18 -0.00028 -0.00073 -0.00015
O19 -0.00073 0.00133 -0.00155
O20 -0.00010 0.00080 0.00000
O21 0.00167 -0.00095 0.00632
O22 -0.00061 -0.00074 -0.00471
O23 0.00079 -0.00025 0.00015
O24 -0.00057 -0.00049 -0.00060
O25 -0.00086 0.00131 -0.00130
O26 -0.00001 -0.00704 0.00361
O27 0.00365 -0.00317 0.00277
O28 -0.00009 -0.00081 -0.00147
O29 0.00024 0.00097 -0.00055
O30 0.00309 0.00004 -0.00087
O31 -0.00003 -0.00267 0.00199
O32 0.00047 -0.00103 -0.00076
O33 0.00007 -0.00141 -0.00195
O34 -0.00002 -0.00011 0.00134
O35 -0.00493 -0.00313 -0.00382
O36 -0.00068 -0.00024 0.00008
K1 0.00074 -0.00034 -0.00023
K2 -0.00060 -0.00017 0.00187
K3 -0.00304 -0.01546 -0.00400
K4 -0.00016 -0.00022 0.00062
V1 0.00797 -0.00735 -0.01020
V2 0.00055 -0.00111 -0.00030
V3 0.00025 0.00043 0.00033
V4 0.00070 0.00322 0.00012
V5 -0.00637 -0.00587 -0.00306
V6 0.00183 0.00072 0.00424
V7 0.00404 0.00370 0.00361
V8 -0.13106 -0.10923 -0.19108
V9 0.00046 -0.00034 0.00293
V10 -0.00400 0.00383 -0.00331
V11 -0.00492 0.00326 -0.00134
V12 0.00121 0.00077 0.00201
Rb1 -0.00095 0.00007 0.00048
Rb2 0.00122 -0.00114 -0.00008
Rb3 0.00128 0.00129 -0.00054
Rb4 0.00000 0.00020 0.00036
Ag1 0.00010 0.00237 0.00138
Ag2 -0.00351 -0.00312 0.00834
Ag3 0.00227 0.00145 -0.00056
Ag4 -0.00001 0.00012 0.00003

O12 moved by 0.00409 0.00243 0.01423; energy -105180.525364
O1 0.00075 0.00016 -0.00220
O2 -0.00106 -0.00089 -0.00215
O3 0.00309 -0.00353 0.00386
O4 -0.00070 0.00326 0.00034
O5 0.00436 0.00368 -0.00319
O6 0.00200 0.00009 0.00057
O7 0.00061 -0.00101 -0.00241
O8 0.04857 -0.00516 -0.02585
O9 -0.01272 -0.00231 -0.00860
O10 -0.00153 -0.00031 -0.00049
O11 -0.00336 0.00015 -0.00375
O12 -0.26427 -0.13834 -0.45059
O13 0.00211 -0.00285 0.00077
O14 -0.00132 0.00288 0.00261
O15 0.00075 -0.00244 0.00149
O16 -0.02243 0.05051 0.01745
O17 -0.01044 -0.03894 0.02972
O18 0.00019 -0.00033 0.00236
O19 -0.00139 -0.00399 0.00544
O20 -0.00618 0.00131 0.00483
O21 -0.00383 -0.00126 -0.00912
O22 0.00255 0.00546 0.00891
O23 0.00214 0.00011 0.00096
O24 -0.00021 -0.00094 0.00038
O25 0.00473 -0.00504 0.00601
O26 -0.00067 -0.01193 -0.00175
O27 -0.00181 0.00159 -0.00183
O28 -0.00119 0.00049 0.00011
O29 -0.00165 -0.00298 0.00251
O30 0.00304 -0.00052 -0.00396
O31 0.00154 0.00151 -0.00023
O32 0.00101 -0.00171 0.00104
O33 0.00213 0.00121 0.00495
O34 -0.00129 0.00097 -0.00535
O35 0.00623 0.00257 0.00363
O36 0.00022 0.00028 0.00152
K1 -0.00166 0.00155 -0.00226
K2 0.00109 -0.00010 -0.00434
K3 0.00186 0.00346 0.00244
K4 -0.00040 -0.00038 -0.00092
V1 -0.00789 0.00593 0.02537
V2 0.00017 0.00108 0.00345
V3 -0.00197 0.00452 -0.00639
V4 -0.00085 -0.00219 0.00127
V5 0.01524 0.01553 -0.00023
V6 -0.00211 -0.00097 -0.01101
V7 -0.00436 0.00011 -0.00569
V8 0.24410 0.11361 0.42209
V9 -0.00293 0.00415 -0.00608
V10 -0.00335 0.00276 0.00671
V11 0.00115 0.00173 0.00734
V12 0.00556 0.00159 -0.00317
Rb1 0.00108 -0.00056 -0.00049
Rb2 0.00396 -0.00032 0.00245
Rb3 -0.00113 -0.00201 0.00147
Rb4 -0.00013 0.00047 -0.00145
Ag1 -0.00101 -0.00451 -0.00156
Ag2 0.00418 0.00316 -0.00761
Ag3 -0.00066 -0.00017 0.00193
Ag4 0.00004 -0.00017 -0.00132

O12 moved by -0.00409 -0.00243 -0.01423; energy -105180.525185
O1 -0.00296 0.00211 -0.00042
O2 -0.00080 -0.00002 0.00135
O3 -0.00247 0.00093 -0.00170
O4 0.00007 -0.00319 -0.00131
O5 -0.00353 -0.00247 0.00267
O6 0.00052 -0.00104 -0.00127
O7 0.00052 -0.00149 0.00151
O8 -0.05098 0.00611 0.02760
O9 0.01113 0.00253 0.00695
O10 0.00122 -0.00006 -0.00040
O11 0.00159 0.00073 0.00175
O12 0.28658 0.14846 0.48264
O13 -0.00177 0.00355 -0.00263
O14 0.00059 -0.00251 -0.00234
O15 -0.00278 0.00051 -0.00172
O16 0.02400 -0.04935 -0.01707
O17 0.01130 0.04082 -0.03172
O18 -0.00108 -0.00083 -0.00074
O19 -0.00038 0.00320 -0.00437
O20 0.00487 0.00053 -0.00390
O21 0.00369 0.00047 0.00757
O22 -0.00278 -0.00572 -0.01030
O23 -0.00009 -0.00050 0.00119
O24 -0.00046 -0.00013 -0.00099
O25 -0.00548 0.00517 -0.00643
O26 0.00027 0.01472 0.00372
O27 0.00237 -0.00196 0.00339
O28 0.00054 -0.00149 -0.00237
O29 0.00143 0.00400 -0.00278
O30 -0.00186 0.00053 0.00308
O31 0.00038 -0.00020 -0.00001
O32 -0.00057 -0.00072 -0.00076
O33 -0.00120 -0.00270 -0.00533
O34 0.00286 0.00103 0.00674
O35 -0.00530 -0.00417 -0.00342
O36 -0.00057 -0.00021 -0.00047
K1 0.00203 -0.00071 0.00024
K2 -0.00100 0.00042 0.00477
K3 -0.00129 -0.00286 -0.00274
K4 0.00021 -0.00023 0.00153
V1 0.01108 -0.00952 -0.02139
V2 -0.00113 0.00007 -0.00055
V3 0.00030 -0.00122 0.00291
V4 0.00155 0.00285 -0.00014
V5 -0.01456 -0.01755 0.00276
V6 0.00385 0.00159 0.01034
V7 0.00396 0.00248 0.00499
V8 -0.26596 -0.12733 -0.45524
V9 0.00301 -0.00375 0.00748
V10 0.00063 -0.00672 -0.01074
V11 -0.00289 0.00183 -0.00615
V12 -0.00228 -0.00043 0.00551
Rb1 -0.00102 0.00021 0.00057
Rb2 -0.00361 0.00072 -0.00267
Rb3 0.00136 0.00111 -0.00157
Rb4 -0.00014 -0.00020 0.00196
Ag1 0.00071 0.00449 0.00207
Ag2 -0.00433 -0.00344 0.00878
Ag3 0.00102 0.00123 -0.00161
Ag4 -0.00031 0.00033 0.00119

O13 moved by 0.01500 0.00000 0.00000; energy -105180.527549
O1 -0.00117 0.00167 -0.00168
O2 0.00079 -0.00515 -0.00185
O3 -0.00023 0.00272 -0.00045
O4 -0.00072 0.00058 0.00010
O5 -0.00022 -0.00081 0.00084
O6 0.00022 -0.00095 0.00017
O7 0.00067 -0.00750 -0.00068
O8 -0.00360 0.00041 0.00227
O9 -0.00072 0.00026 -0.00047
O10 -0.00062 -0.00330 -0.00152
O11 0.00362 -0.00139 -0.00610
O12 0.00029 -0.00062 0.00147
O13 -0.23807 0.24935 -0.10647
O14 0.00061 0.00707 0.00483
O15 -0.00129 -0.00116 -0.00047
O16 0.00103 -0.00082 -0.00035
O17 -0.03077 -0.01303 0.00427
O18 -0.00364 0.00002 0.00258
O19 -0.00059 0.00161 -0.00122
O20 0.02574 -0.01196 -0.01697
O21 0.01994 -0.00048 0.02579
O22 0.00100 0.00083 0.00141
O23 0.00000 -0.00145 0.00074
O24 0.00251 0.00063 0.00130
O25 -0.00038 0.00014 -0.00019
O26 -0.00030 0.00119 0.00146
O27 0.00173 -0.00031 -0.00373
O28 0.00180 -0.00303 -0.00304
O29 0.00171 0.00541 -0.00371
O30 0.00514 -0.00096 -0.00366
O31 0.00100 0.00098 -0.00011
O32 0.00140 -0.00147 -0.00032
O33 0.00355 -0.00095 0.00137
O34 0.00266 0.00256 0.00255
O35 0.00108 -0.00068 0.00191
O36 0.00051 -0.00030 0.00383
K1 -0.00324 -0.00307 0.00025
K2 0.00026 0.00153 0.00101
K3 0.00165 -0.00053 -0.00234
K4 0.00761 -0.00198 0.00322
V1 0.00315 -0.00194 0.00059
V2 -0.00030 0.00933 0.00231
V3 0.00211 -0.00022 -0.00020
V4 -0.00102 0.00026 -0.00232
V5 0.21848 -0.22100 0.09520
V6 0.00299 -0.00706 -0.00387
V7 0.00082 0.00028 -0.00207
V8 0.00167 0.00589 -0.00680
V9 -0.00311 -0.00271 0.00034
V10 -0.00512 -0.00283 -0.00292
V11 -0.00633 0.00819 0.01152
V12 -0.01452 -0.00247 0.00677
Rb1 -0.00036 -0.00038 0.00066
Rb2 -0.00043 0.00111 -0.00024
Rb3 0.00212 -0.00280 -0.00073
Rb4 0.00388 -0.00080 -0.00297
Ag1 -0.00202 -0.00025 0.00036
Ag2 0.00005 -0.00015 -0.00036
Ag3 -0.00289 0.00125 -0.00095
Ag4 -0.00011 0.00123 -0.00037

O13 moved by -0.01500 0.00000 0.00000; energy -105180.527556
O1 -0.00102 0.00056 -0.00091
O2 -0.00259 0.00421 0.00100
O3 0.00090 -0.00539 0.00268
O4 0.00009 -0.00049 -0.00106
O5 0.00110 0.00207 -0.00140
O6 0.00235 -0.00003 -0.00088
O7 0.00049 0.00504 -0.00022
O8 0.00208 0.00027 -0.00146
O9 -0.00108 -0.00009 -0.00130
O10 0.00028 0.00295 0.00062
O11 -0.00551 0.00231 0.00415
O12 -0.00021 -0.00058 -0.00249
O13 0.23582 -0.23799 0.10033
O14 -0.00134 -0.00674 -0.00459
O15 -0.00075 -0.00077 0.00024
O16 -0.00046 0.00357 0.00099
O17 0.03091 0.01373 -0.00569
O18 0.00274 -0.00116 -0.00093
O19 -0.00117 -0.00243 0.00233
O20 -0.02696 0.01352 0.01790
O21 -0.01997 -0.00060 -0.02731
O22 -0.00121 -0.00113 -0.00281
O23 0.00208 0.00106 0.00163
O24 -0.00318 -0.00172 -0.00191
O25 -0.00036 -0.00003 -0.00022
O26 -0.00006 0.00141 0.00055
O27 -0.00118 -0.00003 0.00527
O28 -0.00244 0.00204 0.00078
O29 -0.00195 -0.00440 0.00345
O30 -0.00397 0.00097 0.00277
O31 0.00090 0.00029 -0.00010
O32 -0.00096 -0.00097 0.00061
O33 -0.00264 -0.00051 -0.00173
O34 -0.00113 -0.00056 -0.00125
O35 -0.00013 -0.00090 -0.00166
O36 -0.00086 0.00037 -0.00280
K1 0.00361 0.00397 -0.00229
K2 -0.00013 -0.00122 -0.00064
K3 -0.00115 0.00069 0.00197
K4 -0.00857 0.00174 -0.00304
V1 0.00012 -0.00147 0.00374
V2 -0.00071 -0.00813 0.00064
V3 -0.00387 0.00359 -0.00342
V4 0.00172 0.00038 0.00350
V5 -0.21400 0.20881 -0.08793
V6 -0.00130 0.00771 0.00315
V7 -0.00121 0.00230 0.00133
V8 -0.00073 -0.00850 0.00733
V9 0.00318 0.00315 0.00102
V10 0.00240 -0.00093 -0.00100
V11 0.00464 -0.00470 -0.01041
V12 0.01784 0.00361 -0.00445
Rb1 0.00042 0.00001 -0.00059
Rb2 0.00049 -0.00057 -0.00002
Rb3 -0.00187 0.00192 0.00070
Rb4 -0.00418 0.00111 0.00334
Ag1 0.00172 0.00008 0.00010
Ag2 -0.00006 -0.00009 0.00088
Ag3 0.00320 -0.00020 0.00128
Ag4 -0.00015 -0.00108 0.00023

O13 moved by 0.00703 0.01325 0.00000; energy -105180.528260
O1 -0.00097 0.00118 -0.00146
O2 -0.00205 0.00266 0.00089
O3 0.00429 0.00544 -0.00081
O4 -0.00026 -0.00053 -0.00054
O5 0.00105 0.00209 -0.00102
O6 -0.00031 0.00209 0.00102
O7 -0.00207 0.00000 0.00178
O8 0.00289 0.00052 -0.00121
O9 -0.00107 -0.00001 -0.00164
O10 -0.00091 0.00126 -0.00005
O11 -0.00200 -0.00027 -0.00097
O12 -0.00050 -0.00057 -0.00239
O13 0.10178 -0.21612 0.06548
O14 0.00012 0.00098 0.00158
O15 -0.00115 -0.00062 -0.00015
O16 -0.00014 0.00433 0.00132
O17 -0.00334 0.02285 -0.01281
O18 0.00010 -0.00075 0.00108
O19 0.00132 0.00355 -0.00099
O20 -0.01314 -0.00264 0.01541
O21 -0.00569 -0.03545 -0.02083
O22 0.00003 0.00013 -0.00107
O23 0.00199 0.00174 -0.00074
O24 -0.00116 -0.00165 -0.00012
O25 0.00015 -0.00007 -0.00048
O26 0.00030 0.00106 -0.00005
O27 0.00067 -0.00186 0.00155
O28 -0.00110 0.00090 -0.00065
O29 -0.00007 -0.00186 0.00122
O30 -0.00054 0.00016 0.00019
O31 0.00094 -0.00008 -0.00045
O32 -0.00016 -0.00122 0.00024
O33 0.00021 -0.00064 -0.00048
O34 0.00002 -0.00016 -0.00036
O35 0.00001 -0.00085 -0.00095
O36 -0.00130 -0.00003 -0.00109
K1 -0.00184 -0.00026 -0.00101
K2 0.00028 -0.00111 -0.00051
K3 -0.00019 0.00061 0.00124
K4 0.00489 -0.00090 0.00230
V1 0.00019 -0.00224 0.00417
V2 0.00307 -0.00556 -0.00079
V3 -0.00325 -0.00869 0.00092
V4 0.00122 0.00040 0.00212
V5 -0.08821 0.23570 -0.05085
V6 0.00033 -0.00247 -0.00013
V7 0.00029 0.00195 0.00023
V8 -0.00292 -0.00918 0.00702
V9 -0.00006 0.00136 0.00098
V10 -0.00056 -0.00107 -0.00063
V11 0.00283 0.00374 -0.00275
V12 0.00746 0.00320 -0.00168
Rb1 0.00003 -0.00004 -0.00002
Rb2 0.00042 -0.00025 -0.00005
Rb3 -0.00240 -0.00223 -0.00455
Rb4 -0.00020 0.00220 0.00181
Ag1 -0.00083 0.00022 -0.00050
Ag2 -0.00019 -0.00046 0.00132
Ag3 0.00130 0.00030 0.00035
Ag4 0.00042 -0.00076 0.00054

O13 moved by -0.00703 -0.01325 0.00000; energy -105180.528254
O1 -0.00122 0.00106 -0.00114
O2 0.00024 -0.00358 -0.00173
O3 -0.00352 -0.00797 0.00298
O4 -0.00038 0.00063 -0.00041
O5 -0.00017 -0.00082 0.00047
O6 0.00282 -0.00299 -0.00169
O7 0.00316 -0.00251 -0.00265
O8 -0.00440 0.00019 0.00200
O9 -0.00073 0.00020 -0.00013
O10 0.00054 -0.00163 -0.00087
O11 0.00018 0.00114 -0.00109
O12 0.00058 -0.00062 0.00135
O13 -0.10656 0.21824 -0.06917
O14 -0.00086 -0.00059 -0.00129
O15 -0.00088 -0.00132 -0.00007
O16 0.00071 -0.00156 -0.00067
O17 0.00419 -0.02231 0.01154
O18 -0.00100 -0.00041 0.00056
O19 -0.00304 -0.00429 0.00206
O20 0.01153 0.00455 -0.01435
O21 0.00535 0.03495 0.01932
O22 -0.00022 -0.00042 -0.00031
O23 0.00009 -0.00208 0.00306
O24 0.00050 0.00056 -0.00052
O25 -0.00088 0.00017 0.00007
O26 -0.00065 0.00153 0.00204
O27 -0.00015 0.00154 -0.00005
O28 0.00042 -0.00187 -0.00158
O29 -0.00016 0.00283 -0.00145
O30 0.00174 -0.00016 -0.00110
O31 0.00097 0.00134 0.00023
O32 0.00059 -0.00121 0.00007
O33 0.00075 -0.00082 0.00014
O34 0.00152 0.00216 0.00167
O35 0.00093 -0.00073 0.00119
O36 0.00093 0.00009 0.00214
K1 0.00218 0.00111 -0.00102
K2 -0.00016 0.00142 0.00087
K3 0.00069 -0.00043 -0.00161
K4 -0.00502 0.00035 -0.00168
V1 0.00309 -0.00119 0.00017
V2 -0.00396 0.00671 0.00372
V3 0.00143 0.01183 -0.00446
V4 -0.00051 0.00023 -0.00097
V5 0.09415 -0.23908 0.05485
V6 0.00139 0.00304 -0.00060
V7 -0.00068 0.00064 -0.00098
V8 0.00389 0.00648 -0.00643
V9 0.00010 -0.00091 0.00034
V10 -0.00219 -0.00269 -0.00328
V11 -0.00450 -0.00015 0.00403
V12 -0.00400 -0.00201 0.00397
Rb1 0.00004 -0.00033 0.00009
Rb2 -0.00037 0.00078 -0.00021
Rb3 0.00262 0.00131 0.00444
Rb4 -0.00009 -0.00188 -0.00134
Ag1 0.00049 -0.00037 0.00096
Ag2 0.00018 0.00021 -0.00079
Ag3 -0.00098 0.00075 -0.00002
Ag4 -0.00066 0.00090 -0.00069

O13 moved by 0.00409 0.00243 0.01423; energy -105180.528425
O1 -0.00124 0.00098 -0.00113
O2 0.00016 -0.00292 -0.00158
O3 -0.00067 -0.00073 -0.00039
O4 -0.00048 0.00084 0.00071
O5 -0.00018 -0.00100 0.00146
O6 0.00298 -0.00098 -0.00194
O7 0.00029 0.00020 -0.00090
O8 -0.00333 0.00039 0.00205
O9 -0.00059 0.00023 0.00009
O10 -0.00092 -0.00213 -0.00248
O11 -0.00136 -0.00063 -0.00403
O12 0.00044 -0.00067 0.00107
O13 -0.12320 0.13099 -0.11307
O14 0.00126 0.00588 0.00365
O15 -0.00140 -0.00096 -0.00029
O16 0.00046 -0.00062 -0.00026
O17 -0.01350 -0.01385 0.00313
O18 -0.00303 0.00106 0.00335
O19 -0.00061 0.00105 -0.00103
O20 0.00524 0.00714 -0.02314
O21 0.02027 -0.02211 0.01147
O22 0.00112 0.00076 0.00167
O23 -0.00025 -0.00249 0.00039
O24 0.00051 -0.00016 -0.00065
O25 -0.00073 0.00006 0.00008
O26 -0.00106 0.00201 0.00321
O27 -0.00390 0.00237 0.00277
O28 0.00060 -0.00144 -0.00180
O29 -0.00002 0.00287 -0.00169
O30 -0.00033 0.00010 0.00042
O31 0.00042 0.00053 0.00153
O32 0.00077 -0.00132 0.00040
O33 0.00213 -0.00106 0.00033
O34 0.00202 0.00200 0.00235
O35 0.00126 -0.00042 0.00237
O36 0.00166 -0.00042 0.00387
K1 -0.00085 -0.00061 0.00068
K2 0.00040 0.00046 0.00121
K3 0.00038 0.00007 -0.00288
K4 0.00475 -0.00122 0.00426
V1 0.00293 -0.00134 -0.00022
V2 -0.00136 0.00234 0.00541
V3 0.00020 0.00272 0.00166
V4 -0.00116 0.00004 -0.00350
V5 0.11110 -0.09984 0.11469
V6 0.00140 -0.00662 -0.00382
V7 0.00135 -0.00028 -0.00345
V8 0.00184 0.00477 -0.00564
V9 -0.00063 -0.00082 0.00006
V10 -0.00090 -0.00272 -0.00557
V11 0.00390 -0.00029 0.00288
V12 -0.00407 -0.00081 0.00350
Rb1 -0.00023 -0.00026 -0.00044
Rb2 -0.00024 0.00052 -0.00076
Rb3 -0.00090 -0.00423 -0.00173
Rb4 -0.00022 0.00084 0.00226
Ag1 -0.00044 -0.00025 0.00097
Ag2 0.00000 0.00010 -0.00078
Ag3 -0.00166 0.00084 -0.00047
Ag4 -0.00036 0.00101 -0.00031

O13 moved by -0.00409 -0.00243 -0.01423; energy -105180.528438
O1 -0.00095 0.00124 -0.00147
O2 -0.00197 0.00198 0.00073
O3 0.00135 -0.00195 0.00262
O4 -0.00016 -0.00075 -0.00168
O5 0.00107 0.00229 -0.00205
O6 -0.00045 0.00003 0.00126
O7 0.00083 -0.00270 0.00001
O8 0.00188 0.00030 -0.00130
O9 -0.00122 -0.00005 -0.00187
O10 0.00057 0.00177 0.00158
O11 -0.00046 0.00150 0.00199
O12 -0.00037 -0.00054 -0.00215
O13 0.12296 -0.12868 0.11326
O14 -0.00203 -0.00558 -0.00341
O15 -0.00062 -0.00098 0.00007
O16 0.00011 0.00341 0.00092
O17 0.01418 0.01497 -0.00467
O18 0.00214 -0.00224 -0.00174
O19 -0.00115 -0.00186 0.00216
O20 -0.00659 -0.00521 0.02413
O21 -0.01994 0.02057 -0.01323
O22 -0.00134 -0.00107 -0.00308
O23 0.00234 0.00216 0.00199
O24 -0.00118 -0.00093 0.00005
O25 0.00000 0.00005 -0.00048
O26 0.00072 0.00058 -0.00125
O27 0.00439 -0.00269 -0.00121
O28 -0.00127 0.00045 -0.00044
O29 -0.00019 -0.00189 0.00146
O30 0.00154 -0.00010 -0.00134
O31 0.00149 0.00074 -0.00177
O32 -0.00034 -0.00111 -0.00010
O33 -0.00120 -0.00040 -0.00067
O34 -0.00051 -0.00001 -0.00107
O35 -0.00032 -0.00116 -0.00215
O36 -0.00205 0.00049 -0.00286
K1 0.00117 0.00148 -0.00272
K2 -0.00028 -0.00015 -0.00087
K3 0.00012 0.00011 0.00253
K4 -0.00523 0.00076 -0.00373
V1 0.00031 -0.00207 0.00461
V2 0.00040 -0.00113 -0.00247
V3 -0.00201 0.00059 -0.00532
V4 0.00189 0.00059 0.00471
V5 -0.11002 0.09671 -0.11360
V6 0.00033 0.00732 0.00312
V7 -0.00176 0.00290 0.00274
V8 -0.00093 -0.00753 0.00633
V9 0.00068 0.00125 0.00127
V10 -0.00186 -0.00103 0.00171
V11 -0.00558 0.00384 -0.00159
V12 0.00747 0.00200 -0.00125
Rb1 0.00030 -0.00011 0.00051
Rb2 0.00030 0.00001 0.00051
Rb3 0.00113 0.00332 0.00169
Rb4 0.00009 -0.00051 -0.00219
Ag1 0.00012 0.00008 -0.00052
Ag2 -0.00001 -0.00036 0.00132
Ag3 0.00198 0.00021 0.00080
Ag4 0.00011 -0.00086 0.00016

O14 moved by 0.01500 0.00000 0.00000; energy -105180.528361
O1 -0.00111 0.00162 -0.00226
O2 -0.00076 -0.00005 -0.00071
O3 0.00112 -0.00249 0.00146
O4 -0.00148 0.00107 0.00020
O5 0.00009 -0.00032 0.00030
O6 -0.00059 0.00063 0.00082
O7 0.00038 -0.00159 -0.00038
O8 -0.00129 0.00057 0.00019
O9 -0.00211 -0.00008 -0.00183
O10 -0.00021 -0.00046 -0.00076
O11 -0.00159 -0.00068 -0.00288
O12 -0.00018 -0.00094 -0.00140
O13 0.00115 0.00038 0.00053
O14 -0.12850 0.18317 0.06757
O15 0.00122 -0.00247 0.00084
O16 0.00055 0.00105 0.00026
O17 0.00046 0.00086 -0.00027
O18 0.01556 -0.01505 -0.01141
O19 -0.00926 -0.00853 0.01406
O20 0.00378 0.00095 -0.00104
O21 0.00022 -0.00038 -0.00119
O22 -0.03351 0.01334 -0.01876
O23 -0.00019 -0.00030 0.00143
O24 0.00235 -0.00052 -0.00198
O25 0.00169 -0.00211 0.00098
O26 -0.00005 0.00133 0.00079
O27 -0.00033 0.00033 0.00058
O28 0.00646 -0.00014 -0.00256
O29 0.00145 -0.00200 0.00122
O30 0.00206 -0.00014 -0.00121
O31 0.00256 0.00359 -0.00168
O32 -0.00006 -0.00355 0.00212
O33 0.00137 -0.00197 0.00024
O34 0.00060 0.00089 -0.00008
O35 0.00026 -0.00128 -0.00162
O36 -0.00114 -0.00066 0.00071
K1 0.00206 -0.00068 0.00142
K2 -0.00093 0.00095 -0.00045
K3 0.00046 -0.00047 0.00113
K4 0.00136 0.00458 0.00217
V1 0.00267 -0.00145 0.00335
V2 0.00033 0.00010 0.00185
V3 0.00370 0.00478 -0.00437
V4 0.00327 0.00224 -0.00237
V5 -0.00236 -0.00005 0.00138
V6 0.15480 -0.18146 -0.05504
V7 -0.00809 0.00172 0.00589
V8 0.00108 -0.00108 0.00071
V9 -0.00345 0.00563 -0.00166
V10 -0.00240 -0.00282 -0.00001
V11 -0.00014 0.00243 0.00240
V12 -0.00835 0.00281 0.00330
Rb1 -0.00242 -0.00153 -0.00394
Rb2 -0.00021 0.00080 -0.00006
Rb3 0.00022 -0.00054 -0.00008
Rb4 -0.00186 -0.00171 0.00038
Ag1 -0.00064 0.00083 0.00086
Ag2 0.00026 0.00095 0.00050
Ag3 -0.00019 0.00049 0.00120
Ag4 -0.00015 -0.00059 -0.00081

O14 moved by -0.01500 0.00000 0.00000; energy -105180.528364
O1 -0.00107 0.00059 -0.00034
O2 -0.00103 -0.00092 -0.00015
O3 -0.00047 -0.00011 0.00073
O4 0.00086 -0.00099 -0.00115
O5 0.00079 0.00159 -0.00087
O6 0.00318 -0.00158 -0.00154
O7 0.00075 -0.00092 -0.00053
O8 -0.00020 0.00012 0.00059
O9 0.00032 0.00025 0.00007
O10 -0.00014 0.00008 -0.00015
O11 -0.00022 0.00155 0.00083
O12 0.00025 -0.00027 0.00036
O13 -0.00079 0.00029 -0.00236
O14 0.12937 -0.17877 -0.06577
O15 -0.00325 0.00053 -0.00106
O16 0.00002 0.00172 0.00039
O17 0.00009 0.00000 -0.00118
O18 -0.01637 0.01348 0.01286
O19 0.00758 0.00803 -0.01309
O20 -0.00520 0.00090 0.00203
O21 -0.00044 -0.00038 -0.00058
O22 0.03320 -0.01343 0.01714
O23 0.00227 -0.00006 0.00095
O24 -0.00304 -0.00056 0.00141
O25 -0.00246 0.00225 -0.00140
O26 -0.00031 0.00127 0.00121
O27 0.00082 -0.00063 0.00093
O28 -0.00724 -0.00088 0.00034
O29 -0.00170 0.00306 -0.00150
O30 -0.00087 0.00014 0.00030
O31 -0.00067 -0.00230 0.00146
O32 0.00052 0.00114 -0.00185
O33 -0.00043 0.00052 -0.00057
O34 0.00093 0.00112 0.00139
O35 0.00068 -0.00030 0.00185
O36 0.00078 0.00074 0.00035
K1 -0.00175 0.00156 -0.00342
K2 0.00107 -0.00064 0.00081
K3 0.00004 0.00065 -0.00153
K4 -0.00162 -0.00525 -0.00161
V1 0.00059 -0.00195 0.00100
V2 -0.00133 0.00114 0.00111
V3 -0.00559 -0.00161 0.00080
V4 -0.00260 -0.00161 0.00355
V5 0.00335 -0.00174 0.00127
V6 -0.15453 0.17818 0.05329
V7 0.00773 0.00084 -0.00665
V8 -0.00014 -0.00158 -0.00012
V9 0.00352 -0.00530 0.00302
V10 -0.00035 -0.00096 -0.00390
V11 -0.00153 0.00110 -0.00111
V12 0.01182 -0.00168 -0.00103
Rb1 0.00248 0.00117 0.00405
Rb2 0.00027 -0.00026 -0.00020
Rb3 0.00000 -0.00040 0.00001
Rb4 0.00160 0.00200 0.00011
Ag1 0.00032 -0.00101 -0.00040
Ag2 -0.00027 -0.00120 0.00003
Ag3 0.00052 0.00055 -0.00087
Ag4 -0.00011 0.00075 0.00067

O14 moved by 0.00703 0.01325 0.00000; energy -105180.527459
O1 -0.00124 0.00096 -0.00085
O2 -0.00081 -0.00044 -0.00035
O3 -0.00092 0.00200 -0.00083
O4 -0.00003 0.00148 -0.00442
O5 0.00165 0.00470 -0.00326
O6 0.00674 -0.00110 -0.00399
O7 0.00096 0.00012 -0.00092
O8 -0.00069 0.00026 0.00039
O9 0.00131 0.00098 0.00102
O10 0.00120 0.00297 0.00126
O11 -0.00084 0.00143 0.00286
O12 0.00042 -0.00012 0.00132
O13 0.00677 -0.00213 0.00379
O14 0.09501 -0.33215 -0.11323
O15 -0.00268 0.00064 -0.00080
O16 -0.00004 0.00126 -0.00003
O17 -0.00069 -0.00296 0.00119
O18 -0.02809 -0.02073 0.00717
O19 0.00047 0.03025 -0.01743
O20 0.00143 0.00022 -0.00119
O21 0.00133 0.00008 0.00137
O22 0.01164 0.01650 0.02636
O23 0.00348 0.00192 0.00278
O24 -0.00203 -0.00093 -0.00074
O25 -0.00369 0.00367 -0.00162
O26 0.00021 0.00104 0.00055
O27 0.00068 -0.00091 0.00150
O28 0.00281 -0.00309 -0.00272
O29 -0.00082 -0.00012 0.00036
O30 -0.00110 0.00015 0.00080
O31 -0.00024 -0.00220 0.00172
O32 -0.00444 0.00119 0.00001
O33 -0.00265 0.00031 -0.00137
O34 0.00098 0.00108 0.00103
O35 0.00068 -0.00047 0.00218
O36 0.00015 0.00409 -0.00415
K1 0.00155 0.00483 -0.00368
K2 0.00142 -0.00028 0.00106
K3 0.00038 0.00159 -0.00243
K4 0.00203 0.01103 0.00478
V1 -0.00080 -0.00430 0.00118
V2 -0.00479 -0.00113 0.00094
V3 -0.01189 -0.01165 0.00397
V4 0.00339 -0.00651 0.01014
V5 -0.00526 0.00473 -0.00245
V6 -0.07916 0.29685 0.09765
V7 0.00693 -0.00066 -0.00784
V8 0.00033 0.00023 -0.00152
V9 0.00742 -0.00349 0.00188
V10 -0.00079 -0.00038 -0.00352
V11 -0.00176 0.00037 -0.00283
V12 0.00124 0.00428 0.00290
Rb1 -0.00109 0.00237 -0.00068
Rb2 0.00050 -0.00052 -0.00028
Rb3 -0.00025 -0.00079 0.00052
Rb4 -0.00540 -0.00164 0.00183
Ag1 0.00098 -0.00069 -0.00007
Ag2 -0.00079 -0.00330 -0.00099
Ag3 0.00013 0.00061 -0.00048
Ag4 -0.00122 -0.00147 0.00013

O14 moved by -0.00703 -0.01325 0.00000; energy -105180.527442
O1 -0.00094 0.00127 -0.00175
O2 -0.00099 -0.00050 -0.00050
O3 0.00160 -0.00466 0.00305
O4 -0.00060 -0.00143 0.00344
O5 -0.00076 -0.00341 0.00268
O6 -0.00419 0.00017 0.00329
O7 0.00017 -0.00264 0.00003
O8 -0.00081 0.00043 0.00039
O9 -0.00309 -0.00080 -0.00279
O10 -0.00154 -0.00331 -0.00216
O11 -0.00098 -0.00057 -0.00489
O12 -0.00035 -0.00109 -0.00237
O13 -0.00636 0.00275 -0.00559
O14 -0.10406 0.34070 0.11853
O15 0.00066 -0.00258 0.00058
O16 0.00061 0.00151 0.00069
O17 0.00122 0.00382 -0.00266
O18 0.02753 0.01988 -0.00556
O19 -0.00205 -0.03132 0.01860
O20 -0.00276 0.00162 0.00214
O21 -0.00154 -0.00084 -0.00314
O22 -0.01171 -0.01711 -0.02803
O23 -0.00140 -0.00227 -0.00043
O24 0.00139 -0.00016 0.00011
O25 0.00295 -0.00356 0.00121
O26 -0.00057 0.00156 0.00144
O27 -0.00018 0.00060 0.00003
O28 -0.00343 0.00209 0.00045
O29 0.00061 0.00109 -0.00060
O30 0.00230 -0.00015 -0.00171
O31 0.00217 0.00349 -0.00195
O32 0.00484 -0.00363 0.00029
O33 0.00357 -0.00178 0.00102
O34 0.00056 0.00093 0.00027
O35 0.00025 -0.00111 -0.00196
O36 -0.00053 -0.00397 0.00512
K1 -0.00124 -0.00396 0.00179
K2 -0.00129 0.00059 -0.00070
K3 0.00013 -0.00142 0.00203
K4 -0.00218 -0.01061 -0.00371
V1 0.00405 0.00087 0.00317
V2 0.00380 0.00233 0.00199
V3 0.01013 0.01492 -0.00758
V4 -0.00263 0.00715 -0.00885
V5 0.00620 -0.00646 0.00511
V6 0.08857 -0.30522 -0.10378
V7 -0.00735 0.00328 0.00715
V8 0.00062 -0.00290 0.00212
V9 -0.00735 0.00395 -0.00055
V10 -0.00197 -0.00340 -0.00038
V11 0.00009 0.00318 0.00410
V12 0.00199 -0.00308 -0.00057
Rb1 0.00110 -0.00275 0.00070
Rb2 -0.00045 0.00106 0.00003
Rb3 0.00047 -0.00014 -0.00060
Rb4 0.00508 0.00193 -0.00134
Ag1 -0.00130 0.00053 0.00053
Ag2 0.00079 0.00306 0.00152
Ag3 0.00019 0.00043 0.00082
Ag4 0.00097 0.00160 -0.00028

O14 moved by 0.00409 0.00243 0.01423; energy -105180.528365
O1 -0.00095 0.00005 0.00068
O2 -0.00099 -0.00066 -0.00009
O3 -0.00006 0.00011 0.00041
O4 0.00016 -0.00424 0.00110
O5 0.00016 -0.00001 0.00052
O6 0.00361 -0.00139 -0.00196
O7 0.00081 -0.00044 -0.00031
O8 -0.00142 0.00006 0.00194
O9 0.00062 0.00071 0.00089
O10 0.00039 0.00161 0.00015
O11 -0.00039 0.00266 0.00298
O12 0.00072 -0.00006 0.00187
O13 0.00608 -0.00095 0.00262
O14 0.05624 -0.18453 -0.12059
O15 -0.00284 0.00011 -0.00077
O16 0.00010 0.00101 0.00012
O17 0.00069 -0.00300 0.00221
O18 -0.02156 -0.00534 0.00618
O19 0.00713 0.00131 -0.02470
O20 0.00083 0.00048 -0.00110
O21 0.00135 0.00022 0.00165
O22 -0.00656 0.02680 0.01339
O23 0.00183 0.00046 0.00074
O24 -0.00338 -0.00063 -0.00110
O25 -0.00214 0.00223 -0.00140
O26 -0.00035 0.00128 0.00114
O27 0.00102 -0.00088 0.00206
O28 -0.00016 -0.00184 -0.00267
O29 0.00028 0.00231 -0.00176
O30 -0.00136 0.00027 0.00141
O31 -0.00032 -0.00209 0.00174
O32 0.00122 -0.00186 -0.00035
O33 -0.00163 -0.00048 -0.00219
O34 0.00104 0.00121 0.00164
O35 0.00072 -0.00034 0.00188
O36 -0.00113 0.00016 -0.00228
K1 0.00158 0.00121 -0.00158
K2 0.00052 0.00034 0.00130
K3 0.00029 0.00025 -0.00308
K4 0.00125 0.00573 0.00447
V1 0.00119 -0.00109 -0.00139
V2 -0.00186 0.00018 0.00081
V3 -0.00514 -0.00320 0.00062
V4 0.00045 0.00474 0.00254
V5 -0.00583 0.00296 -0.00236
V6 -0.03569 0.15744 0.12321
V7 0.00645 -0.00013 -0.00706
V8 0.00013 0.00109 -0.00307
V9 0.00130 -0.00146 0.00453
V10 -0.00032 -0.00078 -0.00451
V11 -0.00205 0.00029 -0.00402
V12 0.00320 0.00128 0.00493
Rb1 -0.00343 0.00060 -0.00168
Rb2 0.00011 -0.00014 -0.00077
Rb3 -0.00011 -0.00074 -0.00051
Rb4 -0.00162 -0.00031 0.00226
Ag1 0.00063 -0.00080 0.00000
Ag2 -0.00061 -0.00209 -0.00049
Ag3 0.00031 0.00048 -0.00090
Ag4 -0.00047 -0.00013 0.00071

O14 moved by -0.00409 -0.00243 -0.01423; energy -105180.528372
O1 -0.00124 0.00216 -0.00325
O2 -0.00081 -0.00030 -0.00077
O3 0.00073 -0.00273 0.00179
O4 -0.00078 0.00434 -0.00208
O5 0.00071 0.00127 -0.00107
O6 -0.00106 0.00043 0.00125
O7 0.00032 -0.00206 -0.00059
O8 -0.00008 0.00062 -0.00113
O9 -0.00240 -0.00052 -0.00263
O10 -0.00074 -0.00197 -0.00106
O11 -0.00142 -0.00176 -0.00498
O12 -0.00064 -0.00114 -0.00289
O13 -0.00563 0.00160 -0.00442
O14 -0.05865 0.18721 0.11912
O15 0.00080 -0.00204 0.00054
O16 0.00047 0.00175 0.00053
O17 -0.00012 0.00384 -0.00363
O18 0.02042 0.00420 -0.00445
O19 -0.00896 -0.00207 0.02582
O20 -0.00217 0.00137 0.00204
O21 -0.00155 -0.00097 -0.00338
O22 0.00676 -0.02794 -0.01482
O23 0.00025 -0.00082 0.00160
O24 0.00268 -0.00045 0.00046
O25 0.00140 -0.00211 0.00099
O26 -0.00001 0.00132 0.00086
O27 -0.00051 0.00057 -0.00053
O28 -0.00046 0.00083 0.00039
O29 -0.00049 -0.00130 0.00150
O30 0.00253 -0.00027 -0.00230
O31 0.00221 0.00332 -0.00193
O32 -0.00078 -0.00057 0.00064
O33 0.00256 -0.00098 0.00184
O34 0.00050 0.00080 -0.00032
O35 0.00023 -0.00123 -0.00161
O36 0.00077 -0.00010 0.00332
K1 -0.00132 -0.00043 -0.00013
K2 -0.00039 -0.00003 -0.00092
K3 0.00022 -0.00008 0.00267
K4 -0.00144 -0.00601 -0.00382
V1 0.00207 -0.00231 0.00569
V2 0.00089 0.00104 0.00215
V3 0.00331 0.00644 -0.00416
V4 0.00026 -0.00408 -0.00140
V5 0.00669 -0.00471 0.00499
V6 0.03902 -0.15860 -0.12261
V7 -0.00675 0.00271 0.00622
V8 0.00081 -0.00371 0.00363
V9 -0.00125 0.00188 -0.00318
V10 -0.00242 -0.00298 0.00056
V11 0.00037 0.00323 0.00525
V12 0.00010 -0.00009 -0.00254
Rb1 0.00348 -0.00097 0.00173
Rb2 -0.00006 0.00068 0.00051
Rb3 0.00033 -0.00020 0.00043
Rb4 0.00135 0.00062 -0.00176
Ag1 -0.00095 0.00063 0.00047
Ag2 0.00060 0.00185 0.00102
Ag3 0.00002 0.00057 0.00122
Ag4 0.00022 0.00028 -0.00085

O15 moved by 0.01500 0.00000 0.00000; energy -105180.527398
O1 -0.00301 0.00355 -0.00453
O2 -0.00190 0.00118 0.00088
O3 0.00014 -0.00109 0.00091
O4 0.00152 -0.00476 -0.00200
O5 -0.00001 -0.00211 -0.00165
O6 0.00302 -0.00128 -0.00183
O7 -0.00020 -0.00297 0.00087
O8 0.00337 -0.00089 -0.00252
O9 0.00484 -0.00302 -0.01256
O10 0.00125 -0.00065 0.00569
O11 -0.00083 0.00060 -0.00064
O12 0.00157 0.00001 0.00078
O13 -0.00008 0.00031 -0.00125
O14 0.00185 -0.00287 -0.00188
O15 -0.25586 0.21958 -0.12341
O16 0.00035 0.00074 0.00024
O17 0.00027 0.00070 -0.00116
O18 0.03021 -0.01305 -0.01591
O19 0.00149 0.00459 -0.00354
O20 -0.00497 0.00109 0.00262
O21 0.00100 -0.00021 0.00110
O22 0.00327 0.00139 0.00142
O23 -0.00370 0.00172 -0.00066
O24 0.00106 0.00080 0.00255
O25 -0.00166 0.00313 -0.00187
O26 0.00085 -0.00123 0.00040
O27 0.00028 0.00018 0.00045
O28 0.00133 0.01026 0.00655
O29 0.00011 0.00339 -0.00235
O30 -0.00270 0.00024 0.00195
O31 -0.02771 -0.01935 0.00664
O32 -0.00304 -0.00110 0.00166
O33 -0.00003 -0.00084 -0.00038
O34 0.00100 0.00044 0.00274
O35 0.01689 0.00699 0.03014
O36 -0.00133 -0.00795 -0.00244
K1 -0.00029 0.00032 -0.00040
K2 0.00433 -0.00082 -0.00052
K3 -0.00269 0.00114 -0.00143
K4 -0.00020 0.00092 -0.00014
V1 0.00154 0.00203 0.01474
V2 -0.00204 0.00000 -0.00185
V3 -0.00304 -0.00013 0.00082
V4 0.00366 0.00753 0.00423
V5 0.00168 -0.00203 -0.00091
V6 -0.01626 -0.00273 0.00635
V7 0.22850 -0.19127 0.10240
V8 -0.00288 -0.00143 0.00019
V9 0.00274 -0.00356 0.00162
V10 -0.00051 0.00633 -0.01073
V11 0.00121 0.00144 -0.00122
V12 0.00555 -0.00713 -0.00300
Rb1 -0.00286 -0.00336 0.00128
Rb2 0.00049 -0.00246 -0.00140
Rb3 -0.00042 0.00028 0.00005
Rb4 -0.00020 0.00157 0.00107
Ag1 -0.00006 -0.00019 -0.00038
Ag2 -0.00209 0.00018 -0.00007
Ag3 0.00148 0.00043 -0.00273
Ag4 0.01370 -0.00456 0.00498

O15 moved by -0.01500 0.00000 0.00000; energy -105180.527408
O1 0.00081 -0.00132 0.00193
O2 0.00011 -0.00215 -0.00175
O3 0.00051 -0.00153 0.00128
O4 -0.00218 0.00491 0.00105
O5 0.00083 0.00334 0.00111
O6 -0.00047 0.00032 0.00111
O7 0.00134 0.00050 -0.00180
O8 -0.00486 0.00157 0.00329
O9 -0.00651 0.00316 0.01066
O10 -0.00164 0.00026 -0.00666
O11 -0.00099 0.00028 -0.00142
O12 -0.00150 -0.00122 -0.00185
O13 0.00045 0.00034 -0.00059
O14 -0.00261 0.00329 0.00220
O15 0.25794 -0.23295 0.12905
O16 0.00022 0.00202 0.00039
O17 0.00029 0.00018 -0.00032
O18 -0.03161 0.01222 0.01778
O19 -0.00326 -0.00548 0.00471
O20 0.00361 0.00073 -0.00168
O21 -0.00123 -0.00056 -0.00290
O22 -0.00350 -0.00171 -0.00282
O23 0.00557 -0.00204 0.00293
O24 -0.00173 -0.00188 -0.00318
O25 0.00094 -0.00302 0.00147
O26 -0.00122 0.00388 0.00161
O27 0.00022 -0.00048 0.00106
O28 -0.00195 -0.01125 -0.00875
O29 -0.00032 -0.00235 0.00210
O30 0.00397 -0.00023 -0.00291
O31 0.03019 0.02111 -0.00699
O32 0.00347 -0.00131 -0.00136
O33 0.00100 -0.00059 0.00005
O34 0.00051 0.00156 -0.00150
O35 -0.01616 -0.00856 -0.03033
O36 0.00098 0.00802 0.00353
K1 0.00063 0.00054 -0.00163
K2 -0.00425 0.00112 0.00103
K3 0.00322 -0.00097 0.00106
K4 0.00001 -0.00154 0.00075
V1 0.00177 -0.00540 -0.01034
V2 0.00109 0.00124 0.00490
V3 0.00135 0.00348 -0.00433
V4 -0.00294 -0.00698 -0.00314
V5 -0.00074 0.00026 0.00361
V6 0.01816 0.00342 -0.00720
V7 -0.23469 0.20513 -0.10965
V8 0.00382 -0.00123 0.00043
V9 -0.00275 0.00392 -0.00030
V10 -0.00225 -0.01025 0.00700
V11 -0.00292 0.00209 0.00257
V12 -0.00221 0.00834 0.00534
Rb1 0.00292 0.00299 -0.00122
Rb2 -0.00046 0.00299 0.00113
Rb3 0.00065 -0.00122 -0.00012
Rb4 -0.00007 -0.00130 -0.00060
Ag1 -0.00026 0.00002 0.00086
Ag2 0.00208 -0.00043 0.00057
Ag3 -0.00117 0.00063 0.00310
Ag4 -0.01224 0.00409 -0.00432

O15 moved by 0.00703 0.01325 0.00000; energy -105180.528575
O1 0.00026 -0.00089 -0.00078
O2 -0.00065 -0.00169 -0.00096
O3 0.00060 -0.00130 0.00086
O4 -0.00122 0.00248 0.00049
O5 -0.00238 0.00039 0.00310
O6 0.00116 -0.00054 -0.00043
O7 0.00103 -0.00023 -0.00095
O8 -0.00120 0.00030 0.00058
O9 -0.00128 -0.00089 -0.00184
O10 -0.00161 -0.00062 -0.00262
O11 -0.00097 0.00042 -0.00157
O12 -0.00018 -0.00090 -0.00091
O13 -0.00012 0.00077 -0.00110
O14 -0.00063 0.00105 0.00016
O15 0.07967 -0.15423 0.05722
O16 0.00054 0.00130 -0.00038
O17 0.00008 -0.00039 -0.00071
O18 -0.00892 -0.00555 0.01189
O19 -0.00077 -0.00194 0.00138
O20 -0.00078 0.00091 0.00131
O21 -0.00058 -0.00039 -0.00149
O22 -0.00059 -0.00089 -0.00096
O23 0.00038 -0.00038 0.00074
O24 -0.00016 -0.00020 -0.00033
O25 0.00182 0.00208 -0.00051
O26 -0.00078 0.00359 0.00169
O27 0.00032 -0.00003 0.00059
O28 0.00054 0.00194 0.00159
O29 0.00145 0.00450 -0.00162
O30 0.00315 0.00019 -0.00173
O31 -0.00751 0.01761 -0.01110
O32 0.00057 0.00158 0.00045
O33 0.00232 0.00187 -0.00109
O34 0.00041 0.00145 -0.00062
O35 0.00119 -0.03215 -0.01625
O36 -0.00137 0.00255 0.00148
K1 0.00006 0.00055 -0.00101
K2 0.00009 0.00242 0.00262
K3 0.00115 -0.00037 -0.00001
K4 0.00041 -0.00116 0.00112
V1 0.00468 0.00207 -0.00095
V2 0.00006 0.00136 0.00336
V3 -0.00077 0.00239 -0.00126
V4 0.00275 -0.00621 -0.00318
V5 0.00134 -0.00048 0.00151
V6 0.00410 0.00198 -0.00183
V7 -0.07496 0.17925 -0.04730
V8 0.00075 -0.00085 0.00088
V9 -0.00454 -0.00744 0.00189
V10 -0.00351 -0.00807 0.00319
V11 -0.00196 0.00143 0.00214
V12 0.00162 -0.00285 0.00048
Rb1 -0.00257 -0.00121 0.00030
Rb2 -0.00198 -0.00053 -0.00302
Rb3 0.00040 -0.00085 -0.00014
Rb4 0.00029 -0.00101 -0.00018
Ag1 -0.00031 -0.00048 0.00111
Ag2 -0.00032 -0.00006 -0.00024
Ag3 -0.00014 0.00057 0.00130
Ag4 0.00957 -0.00221 0.00367

O15 moved by -0.00703 -0.01325 0.00000; energy -105180.528605
O1 -0.00247 0.00314 -0.00182
O2 -0.00116 0.00075 0.00010
O3 0.00006 -0.00133 0.00135
O4 0.00061 -0.00243 -0.00146
O5 0.00330 0.00088 -0.00373
O6 0.00139 -0.00041 -0.00027
O7 0.00010 -0.00229 0.00006
O8 -0.00029 0.00038 0.00019
O9 -0.00051 0.00107 0.00005
O10 0.00126 0.00024 0.00172
O11 -0.00085 0.00045 -0.00047
O12 0.00025 -0.00030 -0.00013
O13 0.00048 -0.00011 -0.00075
O14 -0.00008 -0.00070 0.00009
O15 -0.07916 0.15328 -0.05669
O16 0.00002 0.00146 0.00104
O17 0.00048 0.00127 -0.00075
O18 0.00836 0.00435 -0.01045
O19 -0.00095 0.00122 -0.00033
O20 -0.00063 0.00093 -0.00033
O21 0.00037 -0.00036 -0.00026
O22 0.00042 0.00061 -0.00040
O23 0.00173 0.00001 0.00164
O24 -0.00050 -0.00088 -0.00027
O25 -0.00261 -0.00199 0.00011
O26 0.00043 -0.00101 0.00030
O27 0.00018 -0.00027 0.00093
O28 -0.00117 -0.00287 -0.00378
O29 -0.00169 -0.00353 0.00138
O30 -0.00196 -0.00019 0.00083
O31 0.00905 -0.01618 0.01072
O32 -0.00013 -0.00408 -0.00016
O33 -0.00140 -0.00337 0.00078
O34 0.00112 0.00054 0.00194
O35 -0.00003 0.03056 0.01641
O36 0.00105 -0.00252 -0.00043
K1 0.00027 0.00032 -0.00102
K2 0.00005 -0.00214 -0.00224
K3 -0.00067 0.00055 -0.00039
K4 -0.00061 0.00059 -0.00053
V1 -0.00142 -0.00554 0.00534
V2 -0.00104 -0.00014 -0.00042
V3 -0.00103 0.00086 -0.00235
V4 -0.00211 0.00697 0.00441
V5 -0.00037 -0.00132 0.00115
V6 -0.00257 -0.00143 0.00116
V7 0.07217 -0.17769 0.04625
V8 0.00019 -0.00182 -0.00029
V9 0.00466 0.00798 -0.00059
V10 0.00074 0.00438 -0.00715
V11 0.00029 0.00212 -0.00086
V12 0.00173 0.00399 0.00180
Rb1 0.00263 0.00085 -0.00023
Rb2 0.00206 0.00106 0.00281
Rb3 -0.00019 -0.00007 0.00006
Rb4 -0.00056 0.00132 0.00067
Ag1 -0.00001 0.00032 -0.00066
Ag2 0.00031 -0.00020 0.00077
Ag3 0.00047 0.00047 -0.00098
Ag4 -0.01010 0.00228 -0.00391

O15 moved by 0.00409 0.00243 0.01423; energy -105180.528235
O1 -0.00408 0.00371 0.00001
O2 -0.00163 0.00131 0.00119
O3 0.00010 -0.00119 0.00123
O4 0.00087 -0.00248 -0.00163
O5 -0.00020 0.00338 -0.00094
O6 0.00287 -0.00105 -0.00111
O7 -0.00031 -0.00368 0.00160
O8 -0.00121 0.00033 0.00091
O9 -0.00164 -0.00061 -0.00495
O10 0.00270 -0.00076 0.00693
O11 -0.00071 0.00055 -0.00017
O12 0.00102 -0.00012 0.00097
O13 -0.00026 0.00054 -0.00113
O14 0.00090 -0.00144 -0.00094
O15 -0.15273 0.13556 -0.13268
O16 -0.00036 0.00152 0.00172
O17 -0.00044 -0.00004 0.00050
O18 0.01024 0.00385 -0.02484
O19 -0.00013 0.00237 -0.00164
O20 -0.00393 0.00287 0.00386
O21 0.00094 0.00005 0.00139
O22 0.00116 0.00051 -0.00019
O23 -0.00234 0.00087 -0.00088
O24 0.00114 0.00072 0.00258
O25 -0.00183 0.00145 -0.00163
O26 0.00028 -0.00111 0.00047
O27 0.00034 -0.00039 0.00105
O28 0.00205 0.00821 0.00444
O29 0.00015 0.00257 -0.00217
O30 -0.00281 -0.00008 0.00201
O31 -0.01383 -0.01973 0.00684
O32 0.00055 -0.00136 -0.00079
O33 -0.00110 -0.00294 -0.00109
O34 0.00137 0.00103 0.00271
O35 0.02132 -0.01639 0.01767
O36 -0.00111 -0.00444 -0.00260
K1 -0.00018 0.00036 -0.00133
K2 0.00175 0.00087 -0.00070
K3 -0.00151 0.00063 -0.00105
K4 -0.00039 0.00086 0.00000
V1 0.00658 -0.00457 0.00286
V2 -0.00278 -0.00010 -0.00380
V3 -0.00159 0.00121 -0.00022
V4 0.00139 0.00148 0.00595
V5 0.00251 -0.00255 -0.00236
V6 -0.00746 -0.00117 0.00284
V7 0.13243 -0.10479 0.13149
V8 0.00081 -0.00149 -0.00247
V9 0.00185 0.00001 0.00422
V10 -0.00034 0.00592 -0.01070
V11 0.00113 0.00232 -0.00223
V12 0.00279 -0.00717 -0.00292
Rb1 -0.00041 -0.00101 0.00180
Rb2 -0.00103 -0.00251 -0.00159
Rb3 -0.00028 -0.00021 -0.00053
Rb4 0.00008 0.00059 0.00141
Ag1 -0.00010 0.00000 -0.00080
Ag2 -0.00041 -0.00006 0.00074
Ag3 0.00039 0.00040 -0.00320
Ag4 0.00742 -0.00260 0.00387

O15 moved by -0.00409 -0.00243 -0.01423; energy -105180.528255
O1 0.00190 -0.00148 -0.00261
O2 -0.00018 -0.00225 -0.00203
O3 0.00056 -0.00143 0.00097
O4 -0.00151 0.00259 0.00068
O5 0.00108 -0.00213 0.00037
O6 -0.00030 0.00009 0.00040
O7 0.00143 0.00116 -0.00248
O8 -0.00031 0.00036 -0.00011
O9 -0.00016 0.00080 0.00322
O10 -0.00302 0.00037 -0.00777
O11 -0.00111 0.00032 -0.00187
O12 -0.00094 -0.00109 -0.00201
O13 0.00062 0.00012 -0.00072
O14 -0.00163 0.00183 0.00121
O15 0.15321 -0.14161 0.13174
O16 0.00092 0.00125 -0.00105
O17 0.00099 0.00091 -0.00193
O18 -0.01121 -0.00515 0.02663
O19 -0.00163 -0.00316 0.00273
O20 0.00254 -0.00099 -0.00285
O21 -0.00115 -0.00080 -0.00315
O22 -0.00136 -0.00082 -0.00121
O23 0.00435 -0.00123 0.00319
O24 -0.00179 -0.00179 -0.00318
O25 0.00109 -0.00131 0.00121
O26 -0.00063 0.00371 0.00153
O27 0.00015 0.00008 0.00047
O28 -0.00263 -0.00915 -0.00664
O29 -0.00036 -0.00153 0.00189
O30 0.00400 0.00009 -0.00292
O31 0.01579 0.02097 -0.00708
O32 -0.00010 -0.00107 0.00107
O33 0.00203 0.00145 0.00074
O34 0.00017 0.00096 -0.00140
O35 -0.02100 0.01554 -0.01764
O36 0.00076 0.00453 0.00366
K1 0.00052 0.00050 -0.00070
K2 -0.00172 -0.00056 0.00130
K3 0.00201 -0.00045 0.00065
K4 0.00019 -0.00145 0.00061
V1 -0.00330 0.00114 0.00142
V2 0.00179 0.00131 0.00672
V3 -0.00017 0.00209 -0.00334
V4 -0.00069 -0.00089 -0.00481
V5 -0.00153 0.00075 0.00500
V6 0.00917 0.00177 -0.00353
V7 -0.13513 0.11109 -0.13185
V8 0.00016 -0.00117 0.00303
V9 -0.00181 0.00039 -0.00284
V10 -0.00240 -0.00968 0.00678
V11 -0.00279 0.00123 0.00350
V12 0.00050 0.00825 0.00520
Rb1 0.00049 0.00065 -0.00173
Rb2 0.00108 0.00305 0.00133
Rb3 0.00050 -0.00073 0.00045
Rb4 -0.00035 -0.00031 -0.00092
Ag1 -0.00022 -0.00017 0.00126
Ag2 0.00040 -0.00019 -0.00021
Ag3 -0.00007 0.00065 0.00353
Ag4 -0.00718 0.00257 -0.00391

O16 moved by 0.01500 0.00000 0.00000; energy -105180.528507
O1 0.00082 -0.00073 -0.00051
O2 0.00266 0.00062 -0.00089
O3 0.00246 -0.00159 0.00338
O4 -0.00018 0.00002 -0.00064
O5 0.00199 0.00302 -0.00171
O6 0.00578 -0.00088 -0.00185
O7 0.00334 -0.00271 0.00009
O8 0.01231 -0.01393 -0.01075
O9 -0.00063 -0.00048 -0.00227
O10 0.00310 0.00027 -0.00154
O11 0.00054 -0.00146 -0.00020
O12 -0.02812 0.01288 -0.01918
O13 0.00093 -0.00056 -0.00079
O14 -0.00010 -0.00031 -0.00004
O15 -0.00095 -0.00071 -0.00085
O16 -0.11026 0.15320 0.06168
O17 -0.00890 -0.00684 0.01175
O18 -0.00131 -0.00034 0.00085
O19 -0.00076 -0.00027 0.00137
O20 -0.00243 0.00183 0.00161
O21 -0.00120 -0.00054 -0.00129
O22 -0.00038 -0.00061 -0.00142
O23 0.00137 -0.00020 0.00101
O24 -0.00084 -0.00103 -0.00076
O25 -0.00144 0.00092 -0.00078
O26 -0.00144 0.00371 0.00159
O27 0.00216 -0.00222 0.00184
O28 -0.00019 -0.00021 -0.00139
O29 -0.00023 0.00036 -0.00019
O30 -0.00094 -0.00248 0.00290
O31 0.00069 0.00017 0.00014
O32 0.00144 -0.00128 -0.00040
O33 -0.00066 -0.00189 -0.00251
O34 -0.00023 0.00101 -0.00008
O35 0.00007 -0.00081 -0.00031
O36 -0.00021 -0.00001 -0.00007
K1 -0.00069 0.00129 -0.00152
K2 0.00215 -0.00106 0.00258
K3 0.00033 0.00128 0.00009
K4 -0.00068 0.00065 0.00117
V1 -0.00544 -0.00040 0.00787
V2 -0.01023 0.00041 0.00292
V3 -0.00400 0.00298 -0.00223
V4 -0.00056 -0.00061 0.00222
V5 0.00449 0.00201 -0.00038
V6 0.00168 0.00082 -0.00014
V7 0.00040 0.00138 0.00024
V8 0.13429 -0.15814 -0.04941
V9 0.00106 0.00044 0.00270
V10 0.00347 -0.00093 -0.00538
V11 -0.00521 0.00740 -0.00296
V12 0.00262 0.00033 0.00171
Rb1 -0.00019 0.00032 -0.00003
Rb2 -0.00192 -0.00128 -0.00363
Rb3 -0.00184 -0.00209 0.00013
Rb4 -0.00008 0.00001 0.00025
Ag1 0.00273 0.00952 0.00393
Ag2 -0.00013 -0.00050 0.00163
Ag3 0.00006 0.00017 -0.00038
Ag4 -0.00057 0.00011 0.00090

O16 moved by -0.01500 0.00000 0.00000; energy -105180.528508
O1 -0.00299 0.00294 -0.00208
O2 -0.00440 -0.00154 0.00003
O3 -0.00184 -0.00104 -0.00122
O4 -0.00045 0.00007 -0.00032
O5 -0.00110 -0.00176 0.00113
O6 -0.00320 -0.00007 0.00114
O7 -0.00215 0.00016 -0.00097
O8 -0.01380 0.01501 0.01169
O9 -0.00116 0.00066 0.00050
O10 -0.00341 -0.00064 0.00058
O11 -0.00235 0.00229 -0.00185
O12 0.02816 -0.01432 0.01824
O13 -0.00055 0.00118 -0.00103
O14 -0.00063 0.00069 0.00032
O15 -0.00108 -0.00123 0.00062
O16 0.10903 -0.15325 -0.06218
O17 0.00935 0.00739 -0.01304
O18 0.00039 -0.00082 0.00080
O19 -0.00096 -0.00049 -0.00028
O20 0.00100 0.00002 -0.00059
O21 0.00096 -0.00023 -0.00051
O22 0.00018 0.00031 0.00003
O23 0.00070 -0.00016 0.00133
O24 0.00017 -0.00008 0.00013
O25 0.00070 -0.00081 0.00037
O26 0.00107 -0.00107 0.00041
O27 -0.00163 0.00187 -0.00031
O28 -0.00046 -0.00077 -0.00086
O29 0.00001 0.00065 -0.00006
O30 0.00212 0.00244 -0.00376
O31 0.00121 0.00109 -0.00035
O32 -0.00099 -0.00115 0.00070
O33 0.00161 0.00042 0.00216
O34 0.00177 0.00099 0.00141
O35 0.00087 -0.00076 0.00055
O36 -0.00015 0.00007 0.00112
K1 0.00101 -0.00043 -0.00052
K2 -0.00200 0.00135 -0.00224
K3 0.00018 -0.00109 -0.00046
K4 0.00048 -0.00122 -0.00056
V1 0.00865 -0.00296 -0.00348
V2 0.00910 0.00079 0.00007
V3 0.00221 0.00027 -0.00134
V4 0.00125 0.00124 -0.00105
V5 -0.00340 -0.00366 0.00300
V6 0.00005 -0.00022 -0.00059
V7 -0.00078 0.00122 -0.00098
V8 -0.13166 0.15818 0.05073
V9 -0.00102 -0.00001 -0.00136
V10 -0.00617 -0.00286 0.00143
V11 0.00347 -0.00374 0.00419
V12 0.00075 0.00082 0.00061
Rb1 0.00025 -0.00068 0.00010
Rb2 0.00197 0.00180 0.00334
Rb3 0.00205 0.00116 -0.00021
Rb4 -0.00020 0.00029 0.00023
Ag1 -0.00287 -0.00951 -0.00339
Ag2 0.00012 0.00024 -0.00109
Ag3 0.00027 0.00087 0.00071
Ag4 0.00032 0.00005 -0.00103

O16 moved by 0.00703 0.01325 0.00000; energy -105180.527555
O1 -0.00286 0.00328 -0.00190
O2 0.00161 -0.00303 -0.00217
O3 0.01015 -0.00507 0.00800
O4 0.00000 -0.00008 -0.00072
O5 -0.00100 -0.00240 0.00227
O6 0.00374 -0.00160 -0.00264
O7 -0.00090 -0.00407 0.00103
O8 -0.03136 -0.01637 0.00658
O9 -0.00141 0.00052 0.00120
O10 -0.00068 -0.00064 -0.00085
O11 -0.00755 0.00286 -0.00380
O12 0.01284 0.01096 0.02906
O13 -0.00141 0.00391 -0.00288
O14 -0.00054 -0.00002 -0.00021
O15 -0.00155 -0.00063 -0.00020
O16 0.08834 -0.31680 -0.11912
O17 0.00294 0.03313 -0.01646
O18 -0.00024 -0.00068 0.00042
O19 -0.00256 -0.00403 0.00249
O20 0.00496 0.00071 -0.00365
O21 0.00275 0.00173 0.00115
O22 0.00056 0.00066 0.00117
O23 0.00277 0.00028 0.00389
O24 -0.00059 -0.00468 -0.00159
O25 0.00077 -0.00169 0.00112
O26 0.00107 -0.00137 -0.00248
O27 -0.00314 0.00347 -0.00074
O28 -0.00024 -0.00067 -0.00130
O29 0.00004 0.00263 -0.00165
O30 -0.00251 0.00121 -0.00138
O31 0.00180 0.00495 -0.00312
O32 -0.00187 -0.00109 0.00168
O33 0.00085 0.00080 0.00655
O34 0.00092 0.00739 -0.01086
O35 0.00174 0.00025 0.00150
O36 -0.00008 -0.00001 0.00092
K1 0.00140 -0.00030 -0.00014
K2 0.00120 0.00449 -0.00071
K3 -0.00026 -0.00289 -0.00146
K4 0.00101 -0.00094 -0.00014
V1 0.00941 -0.00492 -0.00655
V2 -0.00239 0.00488 0.00268
V3 -0.00591 0.00878 -0.00556
V4 0.00118 0.00232 -0.00147
V5 -0.01045 -0.01462 0.00751
V6 0.00041 0.00182 -0.00238
V7 -0.00186 -0.00169 -0.00049
V8 -0.07294 0.28484 0.10244
V9 -0.00144 -0.00113 -0.00300
V10 0.00206 -0.00415 0.01018
V11 0.00727 0.00119 0.00378
V12 -0.00113 -0.00075 0.00355
Rb1 0.00045 -0.00103 0.00007
Rb2 -0.00218 0.00221 -0.00157
Rb3 -0.00379 -0.00142 0.00107
Rb4 -0.00046 -0.00017 0.00084
Ag1 0.00129 0.00978 0.00345
Ag2 0.00045 0.00117 -0.00261
Ag3 -0.00054 -0.00146 -0.00011
Ag4 -0.00016 0.00019 -0.00067

O16 moved by -0.00703 -0.01325 0.00000; energy -105180.527530
O1 0.00064 -0.00102 -0.00071
O2 -0.00343 0.00207 0.00131
O3 -0.00952 0.00241 -0.00585
O4 -0.00064 0.00018 -0.00023
O5 0.00183 0.00361 -0.00279
O6 -0.00123 0.00066 0.00195
O7 0.00200 0.00158 -0.00193
O8 0.02922 0.01679 -0.00569
O9 -0.00037 -0.00033 -0.00291
O10 0.00029 0.00027 -0.00007
O11 0.00574 -0.00201 0.00172
O12 -0.01275 -0.01198 -0.02974
O13 0.00176 -0.00321 0.00100
O14 -0.00020 0.00040 0.00049
O15 -0.00048 -0.00132 -0.00001
O16 -0.07979 0.31188 0.11460
O17 -0.00248 -0.03172 0.01482
O18 -0.00068 -0.00048 0.00123
O19 0.00084 0.00323 -0.00137
O20 -0.00625 0.00111 0.00456
O21 -0.00294 -0.00249 -0.00290
O22 -0.00075 -0.00095 -0.00253
O23 -0.00069 -0.00064 -0.00152
O24 -0.00001 0.00378 0.00106
O25 -0.00149 0.00179 -0.00152
O26 -0.00143 0.00399 0.00448
O27 0.00361 -0.00375 0.00225
O28 -0.00043 -0.00030 -0.00094
O29 -0.00026 -0.00163 0.00141
O30 0.00376 -0.00118 0.00045
O31 0.00011 -0.00369 0.00292
O32 0.00226 -0.00134 -0.00135
O33 0.00013 -0.00224 -0.00684
O34 0.00059 -0.00551 0.01230
O35 -0.00080 -0.00183 -0.00124
O36 -0.00028 0.00007 0.00014
K1 -0.00104 0.00115 -0.00187
K2 -0.00106 -0.00415 0.00094
K3 0.00076 0.00305 0.00106
K4 -0.00119 0.00034 0.00073
V1 -0.00603 0.00145 0.01073
V2 0.00150 -0.00366 0.00029
V3 0.00409 -0.00550 0.00195
V4 -0.00044 -0.00167 0.00258
V5 0.01127 0.01274 -0.00475
V6 0.00131 -0.00120 0.00161
V7 0.00147 0.00430 -0.00028
V8 0.06687 -0.27854 -0.09610
V9 0.00146 0.00154 0.00425
V10 -0.00487 0.00036 -0.01415
V11 -0.00889 0.00230 -0.00244
V12 0.00436 0.00187 -0.00131
Rb1 -0.00039 0.00065 -0.00001
Rb2 0.00226 -0.00165 0.00134
Rb3 0.00402 0.00050 -0.00114
Rb4 0.00018 0.00046 -0.00035
Ag1 -0.00184 -0.01158 -0.00370
Ag2 -0.00047 -0.00142 0.00310
Ag3 0.00087 0.00251 0.00046
Ag4 -0.00009 -0.00004 0.00051

O16 moved by 0.00409 0.00243 0.01423; energy -105180.528326
O1 -0.00296 0.00267 -0.00179
O2 -0.00028 -0.00231 -0.00191
O3 0.00849 -0.00341 0.00598
O4 -0.00050 0.00026 -0.00016
O5 -0.00121 -0.00225 0.00221
O6 0.00301 -0.00118 -0.00237
O7 0.00064 -0.00071 -0.00147
O8 -0.02465 -0.00386 0.00668
O9 -0.00069 0.00056 0.00112
O10 -0.00296 -0.00058 -0.00151
O11 -0.00481 0.00157 -0.00392
O12 -0.00635 0.02576 0.01603
O13 -0.00060 0.00222 -0.00190
O14 -0.00041 -0.00030 -0.00009
O15 -0.00117 -0.00158 0.00125
O16 0.05514 -0.18598 -0.12560
O17 0.00945 0.00786 -0.02567
O18 -0.00123 -0.00097 0.00210
O19 -0.00046 -0.00394 0.00376
O20 0.00214 0.00028 -0.00171
O21 0.00104 0.00034 -0.00041
O22 0.00078 0.00052 0.00147
O23 0.00272 0.00040 0.00389
O24 -0.00084 -0.00351 -0.00203
O25 0.00100 -0.00147 0.00143
O26 0.00067 -0.00294 0.00258
O27 -0.00136 0.00188 -0.00036
O28 -0.00033 -0.00075 -0.00100
O29 0.00015 0.00230 -0.00094
O30 0.00245 -0.00181 -0.00082
O31 0.00069 0.00019 0.00045
O32 -0.00236 -0.00088 0.00231
O33 0.00144 0.00212 0.00750
O34 -0.00027 0.00083 -0.00374
O35 0.00134 -0.00012 0.00160
O36 -0.00003 0.00014 0.00136
K1 0.00070 0.00035 0.00016
K2 0.00147 0.00131 -0.00054
K3 -0.00014 -0.00163 -0.00108
K4 0.00083 -0.00108 0.00001
V1 0.00882 -0.00447 -0.00627
V2 0.00036 0.00217 0.00520
V3 -0.00704 0.00616 -0.00543
V4 0.00178 0.00176 -0.00232
V5 -0.00475 -0.00734 0.00420
V6 0.00032 0.00280 -0.00388
V7 -0.00018 0.00165 -0.00317
V8 -0.03439 0.15711 0.12733
V9 -0.00187 -0.00164 -0.00474
V10 -0.00121 0.00423 -0.00117
V11 0.00072 0.00212 0.00572
V12 0.00090 0.00007 0.00268
Rb1 0.00008 -0.00064 -0.00051
Rb2 -0.00339 0.00064 -0.00193
Rb3 -0.00080 -0.00048 0.00154
Rb4 -0.00036 -0.00010 -0.00009
Ag1 0.00052 0.00531 0.00348
Ag2 -0.00006 0.00016 -0.00307
Ag3 0.00004 0.00015 0.00062
Ag4 0.00001 0.00009 -0.00108

O16 moved by -0.00409 -0.00243 -0.01423; energy -105180.528303
O1 0.00078 -0.00044 -0.00081
O2 -0.00154 0.00137 0.00107
O3 -0.00791 0.00074 -0.00382
O4 -0.00014 -0.00015 -0.00079
O5 0.00209 0.00352 -0.00278
O6 -0.00050 0.00024 0.00170
O7 0.00048 -0.00180 0.00058
O8 0.02319 0.00449 -0.00589
O9 -0.00109 -0.00039 -0.00289
O10 0.00264 0.00021 0.00062
O11 0.00298 -0.00070 0.00187
O12 0.00601 -0.02610 -0.01691
O13 0.00096 -0.00157 0.00007
O14 -0.00032 0.00069 0.00037
O15 -0.00086 -0.00035 -0.00150
O16 -0.05230 0.18533 0.12719
O17 -0.00875 -0.00701 0.02410
O18 0.00033 -0.00018 -0.00048
O19 -0.00131 0.00319 -0.00271
O20 -0.00350 0.00158 0.00268
O21 -0.00124 -0.00110 -0.00134
O22 -0.00099 -0.00081 -0.00287
O23 -0.00065 -0.00077 -0.00156
O24 0.00021 0.00249 0.00146
O25 -0.00175 0.00159 -0.00186
O26 -0.00103 0.00554 -0.00058
O27 0.00185 -0.00218 0.00187
O28 -0.00033 -0.00023 -0.00124
O29 -0.00038 -0.00132 0.00070
O30 -0.00124 0.00180 -0.00008
O31 0.00122 0.00111 -0.00068
O32 0.00281 -0.00155 -0.00202
O33 -0.00050 -0.00362 -0.00792
O34 0.00181 0.00119 0.00502
O35 -0.00041 -0.00146 -0.00137
O36 -0.00033 -0.00007 -0.00032
K1 -0.00037 0.00051 -0.00220
K2 -0.00130 -0.00091 0.00065
K3 0.00064 0.00182 0.00070
K4 -0.00102 0.00050 0.00058
V1 -0.00558 0.00106 0.01064
V2 -0.00130 -0.00096 -0.00229
V3 0.00534 -0.00289 0.00186
V4 -0.00108 -0.00114 0.00350
V5 0.00573 0.00557 -0.00158
V6 0.00141 -0.00223 0.00318
V7 -0.00021 0.00093 0.00246
V8 0.03333 -0.15678 -0.12732
V9 0.00194 0.00209 0.00612
V10 -0.00153 -0.00802 -0.00269
V11 -0.00237 0.00142 -0.00443
V12 0.00241 0.00108 -0.00040
Rb1 -0.00002 0.00027 0.00058
Rb2 0.00345 -0.00010 0.00169
Rb3 0.00101 -0.00047 -0.00163
Rb4 0.00009 0.00040 0.00058
Ag1 -0.00090 -0.00593 -0.00310
Ag2 0.00005 -0.00040 0.00360
Ag3 0.00029 0.00089 -0.00029
Ag4 -0.00026 0.00007 0.00094

O17 moved by 0.01500 0.00000 0.00000; energy -105180.528213
O1 0.00149 -0.00070 -0.00090
O2 0.00154 -0.00369 -0.00068
O3 0.00095 0.00115 0.00089
O4 -0.00047 0.00050 -0.00031
O5 0.00235 0.00393 -0.00264
O6 0.00440 0.00048 -0.00076
O7 -0.00071 -0.00237 0.00129
O8 0.01171 0.00982 -0.01737
O9 -0.00101 -0.00054 -0.00315
O10 -0.00038 -0.00022 -0.00029
O11 -0.00163 -0.00005 -0.00057
O12 -0.01222 -0.01212 -0.00658
O13 -0.03099 0.01252 -0.00879
O14 -0.00017 -0.00101 0.00069
O15 -0.00103 -0.00119 -0.00083
O16 -0.00887 0.00941 0.01122
O17 -0.14949 -0.12760 0.04210
O18 -0.00278 -0.00095 0.00129
O19 0.00254 0.00295 0.00537
O20 0.02246 0.00265 -0.01834
O21 0.01368 0.01048 0.01426
O22 -0.00012 -0.00058 -0.00060
O23 0.00209 0.00061 0.00143
O24 0.00319 0.00025 0.00191
O25 -0.00115 0.00101 -0.00101
O26 -0.00064 0.00342 0.00061
O27 0.00001 -0.00273 0.00118
O28 0.00168 -0.00319 -0.00299
O29 0.00171 0.00481 -0.00332
O30 0.00073 0.00038 -0.00087
O31 0.00117 0.00102 -0.00100
O32 0.00125 -0.00117 -0.00073
O33 0.00024 -0.00057 0.00021
O34 0.00241 0.00280 0.00163
O35 0.00055 -0.00116 0.00083
O36 -0.00068 0.00018 -0.00066
K1 -0.00391 0.00324 -0.00325
K2 0.00388 0.00190 -0.00087
K3 0.00179 0.00152 -0.00176
K4 0.00165 -0.00037 0.00081
V1 -0.00751 0.00103 0.01077
V2 -0.00292 0.00281 0.00141
V3 -0.00444 -0.00350 -0.00161
V4 0.00011 -0.00125 0.00315
V5 0.12341 0.09777 -0.02682
V6 0.00210 0.00223 -0.00364
V7 0.00008 0.00122 0.00005
V8 0.04260 -0.00414 0.00136
V9 -0.00131 -0.00282 0.00247
V10 -0.00201 -0.00460 -0.00183
V11 0.00070 0.00327 -0.00122
V12 -0.01374 -0.00155 0.00587
Rb1 -0.00025 0.00030 0.00085
Rb2 0.00090 0.00038 -0.00018
Rb3 -0.00061 -0.00370 -0.00132
Rb4 0.00012 -0.00069 0.00260
Ag1 -0.00105 -0.00232 -0.00058
Ag2 0.00004 -0.00054 0.00180
Ag3 -0.00304 0.00083 -0.00147
Ag4 -0.00040 0.00044 0.00087

O17 moved by -0.01500 0.00000 0.00000; energy -105180.528215
O1 -0.00366 0.00290 -0.00169
O2 -0.00333 0.00271 -0.00017
O3 -0.00026 -0.00378 0.00132
O4 -0.00017 -0.00040 -0.00065
O5 -0.00146 -0.00264 0.00206
O6 -0.00185 -0.00144 0.00007
O7 0.00182 -0.00013 -0.00218
O8 -0.01301 -0.00938 0.01830
O9 -0.00077 0.00071 0.00137
O10 0.00001 -0.00015 -0.00063
O11 -0.00019 0.00095 -0.00145
O12 0.01225 0.01096 0.00536
O13 0.03069 -0.01167 0.00682
O14 -0.00055 0.00136 -0.00045
O15 -0.00100 -0.00075 0.00060
O16 0.00938 -0.00641 -0.01051
O17 0.14804 0.12160 -0.04064
O18 0.00187 -0.00022 0.00035
O19 -0.00428 -0.00377 -0.00430
O20 -0.02351 -0.00070 0.01901
O21 -0.01363 -0.01097 -0.01578
O22 -0.00009 0.00027 -0.00081
O23 -0.00001 -0.00097 0.00093
O24 -0.00384 -0.00131 -0.00251
O25 0.00040 -0.00089 0.00059
O26 0.00028 -0.00078 0.00137
O27 0.00049 0.00241 0.00035
O28 -0.00231 0.00216 0.00070
O29 -0.00191 -0.00374 0.00302
O30 0.00044 -0.00037 -0.00003
O31 0.00073 0.00026 0.00076
O32 -0.00082 -0.00126 0.00102
O33 0.00071 -0.00088 -0.00053
O34 -0.00086 -0.00077 -0.00032
O35 0.00039 -0.00043 -0.00059
O36 0.00031 -0.00012 0.00169
K1 0.00398 -0.00233 0.00118
K2 -0.00372 -0.00162 0.00113
K3 -0.00127 -0.00129 0.00140
K4 -0.00182 -0.00025 -0.00020
V1 0.01069 -0.00442 -0.00636
V2 0.00198 -0.00158 0.00154
V3 0.00265 0.00679 -0.00199
V4 0.00060 0.00187 -0.00197
V5 -0.11972 -0.09417 0.02781
V6 -0.00039 -0.00157 0.00294
V7 -0.00048 0.00137 -0.00077
V8 -0.04200 0.00236 -0.00184
V9 0.00133 0.00320 -0.00113
V10 -0.00072 0.00078 -0.00207
V11 -0.00234 0.00025 0.00246
V12 0.01690 0.00269 -0.00347
Rb1 0.00032 -0.00067 -0.00077
Rb2 -0.00082 0.00015 -0.00007
Rb3 0.00082 0.00274 0.00122
Rb4 -0.00039 0.00097 -0.00208
Ag1 0.00071 0.00212 0.00102
Ag2 -0.00006 0.00029 -0.00124
Ag3 0.00333 0.00022 0.00178
Ag4 0.00015 -0.00028 -0.00100

O17 moved by 0.00703 0.01325 0.00000; energy -105180.526346
O1 0.00431 -0.00443 0.00079
O2 -0.00064 -0.00460 0.00034
O3 0.00302 0.00329 0.00126
O4 -0.00060 0.00153 -0.00004
O5 0.00403 0.00753 -0.00519
O6 0.00488 0.00080 -0.00012
O7 -0.00110 0.00041 0.00125
O8 0.04159 0.00073 -0.02605
O9 -0.00077 -0.00172 -0.00544
O10 -0.00201 0.00012 0.00001
O11 -0.00392 0.00120 -0.00015
O12 -0.02445 -0.02586 -0.03137
O13 -0.02657 0.03538 -0.01983
O14 0.00011 -0.00397 -0.00226
O15 -0.00079 -0.00203 -0.00078
O16 -0.01017 0.04051 0.00805
O17 -0.18562 -0.35529 0.16051
O18 -0.00255 -0.00194 0.00021
O19 0.00372 0.00101 0.00695
O20 0.04110 -0.01151 -0.03468
O21 0.03100 0.01327 0.03881
O22 -0.00121 -0.00218 -0.00255
O23 0.00257 0.00114 0.00092
O24 0.00470 0.00110 0.00263
O25 -0.00192 0.00195 -0.00234
O26 -0.00123 0.00795 -0.00003
O27 -0.00485 0.00207 0.00310
O28 0.00327 -0.00567 -0.00446
O29 0.00357 0.00990 -0.00686
O30 -0.00251 0.00201 0.00076
O31 0.00142 0.00187 -0.00231
O32 0.00150 -0.00073 -0.00128
O33 0.00036 0.00088 0.00143
O34 0.00445 0.00566 0.00222
O35 0.00031 -0.00205 0.00126
O36 -0.00124 0.00052 -0.00212
K1 -0.00216 0.00590 -0.00455
K2 0.00409 0.00531 -0.00458
K3 0.00192 0.00412 -0.00493
K4 0.00420 -0.00253 0.00231
V1 -0.01757 0.00636 0.02053
V2 -0.00063 0.00070 0.00066
V3 -0.00610 -0.00477 -0.00217
V4 0.00044 -0.00366 0.00586
V5 0.13101 0.18464 -0.04994
V6 0.00225 0.00735 -0.00033
V7 -0.00099 0.00204 0.00130
V8 0.02927 0.11340 -0.06431
V9 -0.00289 -0.00698 0.00371
V10 -0.00040 -0.00968 -0.00135
V11 0.00739 -0.00304 -0.00264
V12 -0.02668 -0.00367 0.01098
Rb1 -0.00025 0.00080 0.00137
Rb2 0.00365 -0.00030 0.00092
Rb3 -0.00223 -0.00804 -0.00298
Rb4 -0.00003 -0.00188 0.00575
Ag1 -0.00191 -0.00664 -0.00201
Ag2 -0.00041 -0.00073 0.00511
Ag3 -0.00535 0.00163 -0.00308
Ag4 -0.00038 0.00083 0.00173

O17 moved by -0.00703 -0.01325 0.00000; energy -105180.526401
O1 -0.00655 0.00672 -0.00345
O2 -0.00122 0.00365 -0.00118
O3 -0.00234 -0.00584 0.00091
O4 -0.00004 -0.00142 -0.00091
O5 -0.00314 -0.00624 0.00462
O6 -0.00233 -0.00171 -0.00057
O7 0.00220 -0.00290 -0.00214
O8 -0.04331 -0.00004 0.02702
O9 -0.00101 0.00191 0.00368
O10 0.00162 -0.00047 -0.00092
O11 0.00209 -0.00035 -0.00188
O12 0.02506 0.02551 0.03065
O13 0.02598 -0.03366 0.01741
O14 -0.00083 0.00432 0.00257
O15 -0.00124 0.00007 0.00058
O16 0.01096 -0.03842 -0.00735
O17 0.17418 0.34658 -0.16353
O18 0.00158 0.00077 0.00150
O19 -0.00535 -0.00168 -0.00580
O20 -0.04187 0.01282 0.03499
O21 -0.03013 -0.01369 -0.03928
O22 0.00102 0.00188 0.00119
O23 -0.00046 -0.00148 0.00143
O24 -0.00526 -0.00215 -0.00318
O25 0.00116 -0.00182 0.00192
O26 0.00087 -0.00531 0.00202
O27 0.00537 -0.00250 -0.00158
O28 -0.00385 0.00458 0.00215
O29 -0.00376 -0.00880 0.00654
O30 0.00375 -0.00201 -0.00169
O31 0.00048 -0.00062 0.00209
O32 -0.00107 -0.00170 0.00158
O33 0.00060 -0.00230 -0.00173
O34 -0.00287 -0.00363 -0.00088
O35 0.00066 0.00048 -0.00097
O36 0.00087 -0.00044 0.00315
K1 0.00229 -0.00499 0.00250
K2 -0.00387 -0.00514 0.00479
K3 -0.00136 -0.00389 0.00453
K4 -0.00432 0.00192 -0.00169
V1 0.02083 -0.00989 -0.01614
V2 -0.00029 0.00044 0.00228
V3 0.00424 0.00787 -0.00138
V4 0.00029 0.00427 -0.00470
V5 -0.11795 -0.17074 0.04673
V6 -0.00056 -0.00672 -0.00057
V7 0.00061 0.00057 -0.00211
V8 -0.02930 -0.12311 0.07186
V9 0.00290 0.00732 -0.00238
V10 -0.00238 0.00590 -0.00260
V11 -0.00908 0.00663 0.00386
V12 0.02959 0.00478 -0.00858
Rb1 0.00030 -0.00116 -0.00129
Rb2 -0.00359 0.00084 -0.00116
Rb3 0.00245 0.00702 0.00286
Rb4 -0.00024 0.00216 -0.00519
Ag1 0.00157 0.00651 0.00250
Ag2 0.00041 0.00047 -0.00462
Ag3 0.00551 -0.00052 0.00338
Ag4 0.00013 -0.00067 -0.00187

O17 moved by 0.00409 0.00243 0.01423; energy -105180.528304
O1 -0.00309 0.00308 -0.00215
O2 -0.00006 -0.00036 -0.00151
O3 -0.00129 -0.00077 -0.00005
O4 -0.00032 -0.00020 -0.00006
O5 -0.00085 -0.00189 0.00178
O6 0.00248 -0.00061 -0.00180
O7 0.00161 -0.00021 -0.00184
O8 -0.02070 0.00197 0.00607
O9 -0.00085 0.00064 0.00120
O10 -0.00093 -0.00005 -0.00182
O11 -0.00061 -0.00099 -0.00239
O12 0.00405 -0.00875 0.02080
O13 -0.00555 -0.00673 -0.00049
O14 0.00018 0.00105 0.00228
O15 -0.00137 -0.00097 0.00092
O16 0.00851 -0.01300 -0.02074
O17 -0.02020 0.06881 -0.14969
O18 -0.00222 -0.00018 0.00434
O19 0.00528 0.00501 0.00485
O20 -0.01369 -0.00507 0.00554
O21 0.00152 0.00790 -0.01899
O22 0.00148 0.00117 0.00254
O23 0.00173 0.00013 0.00216
O24 -0.00116 -0.00133 -0.00142
O25 0.00006 -0.00018 0.00083
O26 0.00003 -0.00125 0.00164
O27 -0.00093 0.00220 0.00048
O28 -0.00064 0.00076 -0.00031
O29 -0.00096 -0.00180 0.00170
O30 0.00101 -0.00056 -0.00020
O31 0.00028 -0.00125 0.00171
O32 -0.00060 -0.00136 0.00116
O33 0.00091 0.00008 -0.00018
O34 0.00002 -0.00024 0.00082
O35 0.00136 0.00001 0.00149
O36 0.00024 0.00000 0.00166
K1 -0.00191 0.00069 0.00183
K2 0.00120 -0.00288 0.00184
K3 -0.00139 -0.00239 -0.00226
K4 -0.00099 0.00083 0.00015
V1 0.00875 -0.00439 -0.00536
V2 -0.00181 0.00051 0.00436
V3 -0.00382 -0.00281 0.00018
V4 0.00058 0.00172 -0.00212
V5 0.04006 0.02878 0.03313
V6 -0.00129 -0.00090 -0.00845
V7 0.00154 0.00145 -0.00448
V8 -0.00195 -0.07519 0.12786
V9 0.00063 0.00150 -0.00130
V10 -0.00164 0.00136 -0.00366
V11 -0.00102 0.00139 0.00287
V12 0.00799 0.00118 -0.00121
Rb1 -0.00005 -0.00041 -0.00094
Rb2 -0.00176 0.00064 -0.00099
Rb3 0.00078 0.00088 0.00083
Rb4 -0.00001 0.00110 -0.00141
Ag1 0.00062 0.00177 0.00153
Ag2 0.00013 -0.00013 -0.00272
Ag3 0.00062 0.00046 0.00088
Ag4 0.00001 -0.00025 -0.00091

O17 moved by -0.00409 -0.00243 -0.01423; energy -105180.528323
O1 0.00089 -0.00083 -0.00046
O2 -0.00175 -0.00056 0.00066
O3 0.00196 -0.00191 0.00226
O4 -0.00032 0.00030 -0.00091
O5 0.00172 0.00313 -0.00233
O6 0.00003 -0.00033 0.00112
O7 -0.00047 -0.00232 0.00094
O8 0.01901 -0.00121 -0.00527
O9 -0.00095 -0.00046 -0.00296
O10 0.00060 -0.00033 0.00092
O11 -0.00119 0.00185 0.00033
O12 -0.00388 0.00721 -0.02122
O13 0.00614 0.00725 -0.00117
O14 -0.00093 -0.00065 -0.00200
O15 -0.00065 -0.00096 -0.00114
O16 -0.00773 0.01561 0.02103
O17 0.02273 -0.06205 0.14616
O18 0.00133 -0.00098 -0.00273
O19 -0.00715 -0.00590 -0.00384
O20 0.01222 0.00703 -0.00438
O21 -0.00168 -0.00862 0.01711
O22 -0.00169 -0.00146 -0.00393
O23 0.00033 -0.00050 0.00019
O24 0.00048 0.00024 0.00079
O25 -0.00079 0.00027 -0.00123
O26 -0.00038 0.00380 0.00036
O27 0.00145 -0.00252 0.00102
O28 -0.00003 -0.00173 -0.00192
O29 0.00072 0.00276 -0.00193
O30 0.00021 0.00055 -0.00072
O31 0.00163 0.00253 -0.00193
O32 0.00103 -0.00108 -0.00086
O33 0.00003 -0.00156 -0.00017
O34 0.00149 0.00223 0.00047
O35 -0.00041 -0.00159 -0.00126
O36 -0.00060 0.00007 -0.00060
K1 0.00220 0.00017 -0.00388
K2 -0.00101 0.00304 -0.00165
K3 0.00188 0.00254 0.00191
K4 0.00078 -0.00142 0.00043
V1 -0.00543 0.00096 0.00965
V2 0.00085 0.00070 -0.00142
V3 0.00209 0.00615 -0.00380
V4 0.00012 -0.00108 0.00327
V5 -0.04032 -0.03185 -0.03095
V6 0.00305 0.00149 0.00778
V7 -0.00195 0.00114 0.00376
V8 0.00180 0.06850 -0.12488
V9 -0.00058 -0.00104 0.00262
V10 -0.00112 -0.00509 -0.00023
V11 -0.00070 0.00219 -0.00156
V12 -0.00453 0.00001 0.00347
Rb1 0.00012 0.00004 0.00101
Rb2 0.00179 -0.00010 0.00073
Rb3 -0.00055 -0.00179 -0.00090
Rb4 -0.00027 -0.00080 0.00187
Ag1 -0.00094 -0.00189 -0.00105
Ag2 -0.00013 -0.00012 0.00320
Ag3 -0.00027 0.00058 -0.00053
Ag4 -0.00026 0.00040 0.00076

O18 moved by 0.01500 0.00000 0.00000; energy -105180.526425
O1 0.00388 -0.00275 -0.00225
O2 0.00008 -0.00274 -0.00260
O3 -0.00245 0.00434 -0.00213
O4 -0.00046 -0.00552 0.00164
O5 0.00085 -0.00283 0.00071
O6 0.01123 -0.00144 -0.00699
O7 0.00158 -0.00026 -0.00190
O8 0.00069 0.00007 -0.00192
O9 0.00471 0.00099 0.00062
O10 0.00108 -0.00111 0.00090
O11 -0.00107 -0.00080 -0.00391
O12 -0.00114 -0.00020 0.00039
O13 -0.00300 0.00263 -0.00314
O14 0.01539 -0.03908 -0.01945
O15 0.03017 -0.02741 0.00676
O16 -0.00055 0.00208 -0.00038
O17 -0.00202 -0.00065 -0.00177
O18 -0.38474 0.01033 0.17136
O19 0.00771 0.04177 -0.03405
O20 0.00200 0.00388 0.00583
O21 -0.00255 -0.00045 -0.00291
O22 0.02865 0.01952 0.03607
O23 0.00482 0.00363 0.00415
O24 0.00159 0.00008 -0.00070
O25 -0.00369 0.00241 0.00053
O26 -0.00220 0.00856 0.00303
O27 0.00139 -0.00094 0.00117
O28 0.00488 -0.00022 -0.00086
O29 0.00241 0.00291 -0.00001
O30 0.00833 -0.00017 -0.00527
O31 0.01970 0.03813 -0.02572
O32 0.00044 -0.00318 0.00198
O33 -0.00006 -0.00239 0.00041
O34 -0.00090 0.00174 -0.00397
O35 -0.03407 -0.01162 -0.03008
O36 -0.00084 -0.00301 0.00110
K1 -0.00166 0.00132 0.00455
K2 0.00658 0.00106 -0.00433
K3 0.00442 -0.00044 -0.00541
K4 0.00000 0.00466 0.00216
V1 -0.00458 0.00277 0.00315
V2 -0.00814 0.00128 0.00465
V3 -0.01837 -0.02112 0.00770
V4 -0.00010 0.00950 -0.00205
V5 0.00707 -0.00265 0.00197
V6 0.20356 0.02192 -0.04933
V7 0.12145 -0.02888 -0.07196
V8 0.00078 -0.00248 0.00243
V9 0.00041 -0.00011 -0.00041
V10 -0.00358 -0.02170 0.01617
V11 -0.00421 0.00362 0.00607
V12 -0.00584 -0.00092 0.00079
Rb1 -0.00759 0.00119 -0.00280
Rb2 0.00125 0.00354 0.00084
Rb3 0.00081 -0.00112 0.00130
Rb4 0.00416 -0.00325 -0.00348
Ag1 0.00043 -0.00069 0.00205
Ag2 -0.00169 -0.00558 -0.00319
Ag3 -0.00043 0.00040 0.00491
Ag4 -0.00655 0.00137 -0.00245

O18 moved by -0.01500 0.00000 0.00000; energy -105180.526371
O1 -0.00610 0.00500 -0.00034
O2 -0.00189 0.00181 0.00176
O3 0.00318 -0.00709 0.00439
O4 -0.00009 0.00553 -0.00260
O5 0.00001 0.00405 -0.00126
O6 -0.00879 0.00050 0.00636
O7 -0.00046 -0.00224 0.00100
O8 -0.00217 0.00061 0.00270
O9 -0.00655 -0.00084 -0.00242
O10 -0.00148 0.00075 -0.00184
O11 -0.00076 0.00169 0.00187
O12 0.00121 -0.00103 -0.00148
O13 0.00339 -0.00200 0.00127
O14 -0.01653 0.04081 0.02033
O15 -0.03165 0.02495 -0.00704
O16 0.00114 0.00067 0.00102
O17 0.00262 0.00156 0.00025
O18 0.39740 -0.00601 -0.16886
O19 -0.00925 -0.04334 0.03578
O20 -0.00351 -0.00208 -0.00492
O21 0.00234 -0.00032 0.00112
O22 -0.02974 -0.02057 -0.03871
O23 -0.00283 -0.00407 -0.00187
O24 -0.00229 -0.00117 0.00008
O25 0.00297 -0.00225 -0.00095
O26 0.00181 -0.00589 -0.00099
O27 -0.00089 0.00064 0.00033
O28 -0.00561 -0.00073 -0.00136
O29 -0.00267 -0.00189 -0.00025
O30 -0.00716 0.00018 0.00437
O31 -0.01771 -0.03666 0.02532
O32 -0.00001 0.00078 -0.00169
O33 0.00100 0.00097 -0.00075
O34 0.00242 0.00025 0.00527
O35 0.03400 0.00992 0.03000
O36 0.00050 0.00309 -0.00007
K1 0.00201 -0.00046 -0.00665
K2 -0.00636 -0.00089 0.00486
K3 -0.00401 0.00058 0.00503
K4 -0.00021 -0.00533 -0.00158
V1 0.00787 -0.00616 0.00124
V2 0.00727 -0.00006 -0.00169
V3 0.01683 0.02474 -0.01138
V4 0.00077 -0.00882 0.00327
V5 -0.00613 0.00091 0.00083
V6 -0.22089 -0.02418 0.05515
V7 -0.11514 0.02923 0.06421
V8 0.00014 -0.00018 -0.00179
V9 -0.00032 0.00046 0.00176
V10 0.00093 0.01787 -0.02011
V11 0.00255 -0.00010 -0.00480
V12 0.00935 0.00206 0.00149
Rb1 0.00773 -0.00159 0.00291
Rb2 -0.00119 -0.00301 -0.00111
Rb3 -0.00059 0.00021 -0.00139
Rb4 -0.00439 0.00372 0.00399
Ag1 -0.00077 0.00053 -0.00159
Ag2 0.00170 0.00549 0.00375
Ag3 0.00075 0.00063 -0.00453
Ag4 0.00626 -0.00118 0.00228

O18 moved by 0.00703 0.01325 0.00000; energy -105180.528234
O1 0.00040 -0.00020 -0.00165
O2 -0.00043 -0.00156 -0.00123
O3 -0.00101 0.00172 -0.00064
O4 -0.00261 0.00112 -0.00021
O5 0.00086 0.00061 -0.00077
O6 0.00579 -0.00077 -0.00340
O7 0.00107 -0.00034 -0.00131
O8 -0.00024 0.00032 -0.00055
O9 0.00132 0.00063 0.00003
O10 -0.00020 -0.00048 -0.00017
O11 -0.00105 -0.00011 -0.00228
O12 -0.00026 -0.00039 0.00007
O13 -0.00078 0.00096 -0.00048
O14 -0.00541 -0.03182 -0.00761
O15 0.00222 -0.01219 0.01032
O16 0.00010 0.00150 -0.00039
O17 -0.00113 -0.00127 -0.00053
O18 -0.17320 -0.07242 0.04645
O19 0.01122 0.01869 -0.01806
O20 0.00315 0.00215 0.00457
O21 -0.00061 -0.00027 -0.00095
O22 0.01676 0.00633 0.01321
O23 0.00343 0.00293 0.00360
O24 0.00084 -0.00007 -0.00015
O25 -0.00182 0.00363 -0.00045
O26 -0.00040 0.00430 0.00122
O27 0.00055 -0.00044 0.00091
O28 0.00205 -0.00107 -0.00130
O29 0.00212 0.00260 -0.00049
O30 0.00434 0.00008 -0.00274
O31 0.01430 0.00722 -0.01686
O32 -0.00143 -0.00173 0.00186
O33 0.00042 -0.00080 0.00009
O34 0.00013 0.00113 -0.00159
O35 -0.01598 -0.00646 -0.00528
O36 -0.00088 -0.00036 0.00089
K1 -0.00053 0.00097 0.00137
K2 0.00338 0.00263 -0.00082
K3 0.00215 0.00085 -0.00191
K4 0.00067 0.00137 0.00072
V1 -0.00095 -0.00099 0.00248
V2 -0.00367 0.00077 0.00327
V3 -0.01025 -0.01079 0.00249
V4 0.00230 0.00085 -0.00099
V5 0.00279 -0.00063 -0.00136
V6 0.13386 0.05930 -0.02891
V7 0.01901 0.03825 -0.00063
V8 0.00053 -0.00114 0.00097
V9 0.00079 -0.00293 0.00042
V10 -0.00340 -0.01048 0.00641
V11 -0.00226 0.00227 0.00322
V12 -0.00406 0.00008 0.00124
Rb1 -0.00307 0.00066 -0.00119
Rb2 0.00050 0.00090 -0.00019
Rb3 0.00039 -0.00091 0.00075
Rb4 0.00192 -0.00146 -0.00195
Ag1 0.00004 -0.00051 0.00116
Ag2 -0.00127 -0.00316 -0.00139
Ag3 -0.00010 0.00074 0.00162
Ag4 -0.00238 0.00022 -0.00090

O18 moved by -0.00703 -0.01325 0.00000; energy -105180.528248
O1 -0.00261 0.00244 -0.00093
O2 -0.00137 0.00063 0.00039
O3 0.00171 -0.00439 0.00287
O4 0.00198 -0.00104 -0.00076
O5 0.00001 0.00068 0.00020
O6 -0.00331 -0.00017 0.00275
O7 0.00005 -0.00217 0.00042
O8 -0.00127 0.00037 0.00134
O9 -0.00315 -0.00045 -0.00180
O10 -0.00017 0.00011 -0.00076
O11 -0.00077 0.00099 0.00024
O12 0.00034 -0.00081 -0.00112
O13 0.00116 -0.00032 -0.00133
O14 0.00483 0.03285 0.00802
O15 -0.00443 0.01040 -0.01060
O16 0.00047 0.00126 0.00105
O17 0.00169 0.00213 -0.00092
O18 0.17862 0.06955 -0.04776
O19 -0.01320 -0.01969 0.01944
O20 -0.00450 -0.00032 -0.00358
O21 0.00042 -0.00048 -0.00079
O22 -0.01733 -0.00670 -0.01481
O23 -0.00137 -0.00328 -0.00125
O24 -0.00151 -0.00101 -0.00047
O25 0.00110 -0.00354 0.00003
O26 0.00005 -0.00173 0.00075
O27 -0.00005 0.00013 0.00061
O28 -0.00273 0.00007 -0.00095
O29 -0.00233 -0.00160 0.00023
O30 -0.00316 -0.00007 0.00185
O31 -0.01227 -0.00622 0.01649
O32 0.00187 -0.00069 -0.00158
O33 0.00054 -0.00065 -0.00042
O34 0.00142 0.00087 0.00292
O35 0.01689 0.00494 0.00567
O36 0.00050 0.00046 0.00014
K1 0.00087 -0.00011 -0.00343
K2 -0.00325 -0.00236 0.00128
K3 -0.00171 -0.00067 0.00150
K4 -0.00084 -0.00199 -0.00013
V1 0.00425 -0.00246 0.00185
V2 0.00276 0.00045 -0.00033
V3 0.00856 0.01420 -0.00617
V4 -0.00158 -0.00026 0.00219
V5 -0.00187 -0.00112 0.00399
V6 -0.13754 -0.05843 0.02990
V7 -0.02004 -0.03500 0.00094
V8 0.00042 -0.00151 -0.00039
V9 -0.00078 0.00335 0.00092
V10 0.00066 0.00678 -0.01038
V11 0.00060 0.00126 -0.00196
V12 0.00738 0.00110 0.00108
Rb1 0.00317 -0.00103 0.00127
Rb2 -0.00046 -0.00039 -0.00007
Rb3 -0.00018 -0.00002 -0.00084
Rb4 -0.00206 0.00213 0.00248
Ag1 -0.00037 0.00034 -0.00071
Ag2 0.00127 0.00294 0.00195
Ag3 0.00043 0.00031 -0.00132
Ag4 0.00216 -0.00007 0.00077

O18 moved by 0.00409 0.00243 0.01423; energy -105180.528344
O1 -0.00318 0.00251 -0.00068
O2 -0.00095 0.00011 0.00066
O3 0.00138 -0.00242 0.00204
O4 0.00114 -0.00192 -0.00077
O5 0.00009 0.00124 0.00002
O6 -0.00141 -0.00016 0.00165
O7 0.00003 -0.00201 0.00060
O8 -0.00271 0.00065 0.00221
O9 -0.00242 0.00004 -0.00076
O10 0.00081 -0.00015 -0.00036
O11 -0.00073 0.00088 0.00022
O12 0.00114 -0.00017 0.00086
O13 0.00107 0.00028 0.00091
O14 -0.00985 -0.00040 0.00132
O15 -0.01058 0.01242 -0.02136
O16 0.00011 0.00109 0.00143
O17 0.00003 -0.00102 0.00270
O18 0.05258 -0.04651 -0.14619
O19 -0.01254 -0.01000 0.00680
O20 0.00601 0.00359 0.00418
O21 0.00173 0.00028 0.00227
O22 0.00742 -0.00308 -0.02055
O23 -0.00009 -0.00046 0.00011
O24 0.00017 -0.00014 0.00065
O25 0.00021 0.00059 -0.00125
O26 0.00058 -0.00152 0.00006
O27 0.00005 -0.00008 0.00119
O28 -0.00075 -0.00209 -0.00229
O29 0.00031 0.00141 -0.00138
O30 -0.00235 0.00006 0.00163
O31 -0.00715 -0.01808 0.00645
O32 0.00174 -0.00078 -0.00136
O33 0.00022 -0.00148 -0.00154
O34 0.00135 0.00085 0.00281
O35 -0.00445 0.00652 0.02125
O36 -0.00124 0.00102 -0.00072
K1 0.00103 0.00010 -0.00272
K2 -0.00208 0.00226 0.00216
K3 -0.00322 -0.00006 -0.00271
K4 0.00040 -0.00167 0.00010
V1 0.00441 -0.00351 0.00043
V2 0.00111 0.00054 -0.00066
V3 0.00310 0.00751 -0.00443
V4 -0.00021 0.00013 0.00260
V5 -0.00149 -0.00235 -0.00622
V6 0.03924 0.01968 0.03364
V7 -0.06032 0.03080 0.12320
V8 0.00138 0.00006 -0.00382
V9 -0.00069 -0.00070 0.00359
V10 -0.00029 0.00591 -0.00976
V11 0.00055 0.00135 -0.00218
V12 -0.00311 0.00027 0.00288
Rb1 0.00167 -0.00024 0.00095
Rb2 -0.00052 -0.00146 -0.00097
Rb3 -0.00014 -0.00041 -0.00103
Rb4 -0.00043 -0.00047 0.00313
Ag1 -0.00041 0.00023 -0.00064
Ag2 0.00018 0.00040 0.00111
Ag3 0.00024 0.00064 -0.00277
Ag4 0.00184 -0.00007 0.00126

O18 moved by -0.00409 -0.00243 -0.01423; energy -105180.528324
O1 0.00103 -0.00031 -0.00192
O2 -0.00084 -0.00108 -0.00153
O3 -0.00072 -0.00019 0.00016
O4 -0.00178 0.00200 -0.00017
O5 0.00078 0.00000 -0.00057
O6 0.00400 -0.00079 -0.00237
O7 0.00110 -0.00050 -0.00150
O8 0.00121 0.00004 -0.00143
O9 0.00065 0.00015 -0.00099
O10 -0.00114 -0.00023 -0.00055
O11 -0.00109 -0.00001 -0.00228
O12 -0.00108 -0.00104 -0.00190
O13 -0.00072 0.00040 -0.00276
O14 0.00909 0.00050 -0.00122
O15 0.00862 -0.01461 0.02152
O16 0.00045 0.00168 -0.00077
O17 0.00052 0.00188 -0.00413
O18 -0.05959 0.04634 0.15016
O19 0.01073 0.00937 -0.00590
O20 -0.00726 -0.00169 -0.00315
O21 -0.00194 -0.00103 -0.00404
O22 -0.00767 0.00277 0.01926
O23 0.00218 0.00011 0.00226
O24 -0.00081 -0.00094 -0.00126
O25 -0.00097 -0.00045 0.00084
O26 -0.00095 0.00415 0.00194
O27 0.00044 -0.00023 0.00033
O28 0.00013 0.00110 0.00003
O29 -0.00051 -0.00038 0.00111
O30 0.00357 -0.00006 -0.00256
O31 0.00909 0.01956 -0.00670
O32 -0.00129 -0.00166 0.00167
O33 0.00072 0.00000 0.00119
O34 0.00019 0.00116 -0.00151
O35 0.00565 -0.00835 -0.02165
O36 0.00088 -0.00097 0.00177
K1 -0.00070 0.00076 0.00071
K2 0.00232 -0.00209 -0.00162
K3 0.00376 0.00023 0.00230
K4 -0.00059 0.00111 0.00051
V1 -0.00117 0.00012 0.00390
V2 -0.00212 0.00069 0.00362
V3 -0.00497 -0.00433 0.00088
V4 0.00090 0.00055 -0.00146
V5 0.00245 0.00052 0.00883
V6 -0.03572 -0.01862 -0.03408
V7 0.06389 -0.02905 -0.12635
V8 -0.00042 -0.00271 0.00440
V9 0.00074 0.00111 -0.00225
V10 -0.00246 -0.00975 0.00590
V11 -0.00223 0.00220 0.00348
V12 0.00636 0.00087 -0.00053
Rb1 -0.00165 -0.00013 -0.00090
Rb2 0.00059 0.00203 0.00072
Rb3 0.00036 -0.00053 0.00096
Rb4 0.00019 0.00081 -0.00264
Ag1 0.00009 -0.00040 0.00112
Ag2 -0.00020 -0.00067 -0.00060
Ag3 0.00007 0.00040 0.00315
Ag4 -0.00214 0.00024 -0.00142

O19 moved by 0.01500 0.00000 0.00000; energy -105180.528118
O1 -0.00114 0.00101 -0.00186
O2 0.00064 -0.00294 -0.00231
O3 -0.02795 0.01190 -0.00806
O4 -0.00068 0.00175 -0.00095
O5 0.00057 0.00066 -0.00088
O6 0.02295 0.00076 -0.01663
O7 0.00253 0.00209 -0.00304
O8 -0.00279 0.00011 0.00077
O9 -0.00089 -0.00036 -0.00030
O10 0.00403 0.00022 0.00220
O11 -0.00063 0.00049 -0.00068
O12 0.00010 -0.00080 -0.00102
O13 0.00047 0.00263 -0.00112
O14 -0.00874 0.00595 0.01000
O15 0.00136 -0.00212 0.00018
O16 0.00038 -0.00058 0.00111
O17 0.00369 0.00378 0.00429
O18 0.00789 0.00882 -0.01552
O19 -0.16042 -0.11028 0.02315
O20 0.00221 0.00227 0.00020
O21 0.00107 0.00052 -0.00048
O22 -0.01088 -0.01034 -0.00282
O23 0.01364 0.00926 0.01837
O24 -0.00052 0.00023 0.00037
O25 -0.00092 -0.00318 -0.00020
O26 -0.00022 0.00129 0.00102
O27 -0.00045 0.00085 0.00010
O28 0.00116 -0.00281 -0.00091
O29 -0.00100 -0.00053 0.00136
O30 0.00180 -0.00005 -0.00151
O31 0.00243 0.00397 -0.00220
O32 0.00079 -0.00101 -0.00043
O33 -0.00070 -0.00237 0.00094
O34 0.00015 0.00107 -0.00074
O35 0.00030 -0.00131 -0.00203
O36 0.00127 0.00132 0.00156
K1 0.00343 0.00207 -0.00155
K2 0.00026 0.00233 -0.00175
K3 0.00044 -0.00044 0.00120
K4 -0.00068 -0.00204 -0.00034
V1 0.00203 -0.00167 0.00264
V2 -0.01451 0.00000 0.00482
V3 0.12706 0.09834 -0.02939
V4 -0.00060 -0.00163 0.00060
V5 -0.00292 -0.00615 0.00122
V6 0.04392 -0.01489 0.01566
V7 -0.00849 0.00231 0.00669
V8 0.00158 0.00048 -0.00361
V9 0.00069 0.00266 -0.00095
V10 -0.00170 -0.00304 0.00060
V11 -0.00227 -0.00052 0.00235
V12 -0.00072 0.00155 0.00027
Rb1 0.00076 -0.00027 0.00025
Rb2 -0.00030 0.00079 0.00065
Rb3 0.00029 -0.00111 0.00195
Rb4 -0.00077 -0.00257 -0.00076
Ag1 0.00204 0.00030 0.00079
Ag2 0.00148 0.00000 -0.00260
Ag3 0.00000 0.00065 0.00097
Ag4 -0.00250 0.00060 -0.00163

O19 moved by -0.01500 0.00000 0.00000; energy -105180.528134
O1 -0.00104 0.00121 -0.00073
O2 -0.00245 0.00204 0.00149
O3 0.02933 -0.01482 0.01050
O4 0.00005 -0.00169 0.00001
O5 0.00031 0.00060 0.00033
O6 -0.02075 -0.00180 0.01623
O7 -0.00143 -0.00466 0.00219
O8 0.00126 0.00059 0.00003
O9 -0.00089 0.00055 -0.00146
O10 -0.00438 -0.00062 -0.00312
O11 -0.00120 0.00037 -0.00139
O12 -0.00002 -0.00040 0.00001
O13 -0.00012 -0.00199 -0.00073
O14 0.00811 -0.00584 -0.00979
O15 -0.00340 0.00020 -0.00043
O16 0.00019 0.00338 -0.00041
O17 -0.00314 -0.00287 -0.00571
O18 -0.00907 -0.00981 0.01707
O19 0.16063 0.11701 -0.02525
O20 -0.00358 -0.00042 0.00075
O21 -0.00129 -0.00128 -0.00128
O22 0.01078 0.01003 0.00155
O23 -0.01184 -0.00990 -0.01633
O24 -0.00013 -0.00132 -0.00100
O25 0.00016 0.00333 -0.00022
O26 -0.00014 0.00131 0.00097
O27 0.00096 -0.00117 0.00144
O28 -0.00180 0.00183 -0.00136
O29 0.00079 0.00153 -0.00163
O30 -0.00062 0.00005 0.00061
O31 -0.00053 -0.00273 0.00200
O32 -0.00033 -0.00144 0.00072
O33 0.00165 0.00086 -0.00134
O34 0.00140 0.00094 0.00208
O35 0.00065 -0.00026 0.00229
O36 -0.00164 -0.00127 -0.00051
K1 -0.00313 -0.00117 -0.00037
K2 0.00043 -0.00206 0.00217
K3 0.00006 0.00062 -0.00162
K4 0.00050 0.00149 0.00096
V1 0.00123 -0.00175 0.00167
V2 0.01370 0.00122 -0.00194
V3 -0.13214 -0.10093 0.02748
V4 0.00130 0.00230 0.00055
V5 0.00389 0.00436 0.00145
V6 -0.04158 0.01455 -0.01515
V7 0.00820 0.00026 -0.00752
V8 -0.00061 -0.00318 0.00415
V9 -0.00064 -0.00222 0.00236
V10 -0.00104 -0.00072 -0.00455
V11 0.00062 0.00411 -0.00108
V12 0.00401 -0.00039 0.00208
Rb1 -0.00073 -0.00009 -0.00019
Rb2 0.00036 -0.00026 -0.00092
Rb3 -0.00008 0.00019 -0.00206
Rb4 0.00051 0.00288 0.00126
Ag1 -0.00242 -0.00043 -0.00036
Ag2 -0.00151 -0.00026 0.00318
Ag3 0.00032 0.00039 -0.00065
Ag4 0.00227 -0.00045 0.00151

O19 moved by 0.00703 0.01325 0.00000; energy -105180.526594
O1 -0.00098 0.00042 -0.00186
O2 0.00179 -0.00546 -0.00382
O3 -0.02291 0.03039 -0.01753
O4 -0.00135 0.00579 -0.00188
O5 0.00058 0.00065 -0.00163
O6 0.03698 -0.01367 -0.02852
O7 0.00430 0.00581 -0.00573
O8 -0.00152 -0.00114 -0.00121
O9 -0.00266 -0.00135 -0.00115
O10 0.00487 0.00099 0.00268
O11 -0.00047 0.00163 0.00011
O12 -0.00070 -0.00203 -0.00366
O13 0.00210 0.00434 -0.00066
O14 -0.01174 0.03782 0.00243
O15 0.00457 -0.00548 0.00202
O16 0.00042 -0.00321 -0.00206
O17 0.00480 0.00171 0.00586
O18 0.04114 0.00305 -0.02660
O19 -0.16997 -0.31892 0.15110
O20 0.00241 0.00244 0.00112
O21 0.00152 0.00100 -0.00123
O22 -0.02654 -0.02717 -0.02717
O23 0.02802 0.01096 0.04155
O24 -0.00163 0.00131 0.00133
O25 -0.00361 0.00016 0.00333
O26 -0.00023 0.00258 0.00149
O27 -0.00131 0.00205 -0.00109
O28 -0.00183 -0.00222 0.00069
O29 -0.00109 0.00257 0.00107
O30 0.00261 0.00030 -0.00248
O31 0.00423 0.00870 -0.00517
O32 -0.00274 0.00046 0.00126
O33 -0.00186 -0.00055 0.00307
O34 -0.00050 0.00135 -0.00239
O35 -0.00018 -0.00252 -0.00514
O36 0.00289 0.00330 0.00242
K1 0.00453 0.00355 -0.00703
K2 -0.00173 0.00536 -0.00345
K3 0.00037 -0.00083 0.00447
K4 -0.00109 -0.00618 -0.00164
V1 0.00141 0.00003 0.00513
V2 -0.02437 -0.00025 0.00886
V3 0.12685 0.16916 -0.04922
V4 0.00093 -0.00588 0.00059
V5 -0.00442 -0.00697 0.00040
V6 0.02171 0.10312 -0.06091
V7 -0.02048 0.00617 0.01759
V8 0.00126 0.00572 0.00070
V9 0.00569 -0.00390 -0.00427
V10 -0.00168 -0.00579 0.00393
V11 -0.00370 -0.00366 0.00392
V12 0.00171 -0.00156 -0.00145
Rb1 0.00338 -0.00136 0.00153
Rb2 -0.00029 0.00153 0.00124
Rb3 0.00011 -0.00196 0.00451
Rb4 -0.00246 -0.00646 -0.00218
Ag1 0.00447 -0.00181 0.00252
Ag2 0.00194 0.00346 -0.00426
Ag3 0.00018 0.00072 0.00184
Ag4 -0.00370 0.00174 -0.00338

O19 moved by -0.00703 -0.01325 0.00000; energy -105180.526536
O1 -0.00120 0.00181 -0.00074
O2 -0.00366 0.00461 0.00303
O3 0.02451 -0.03417 0.02041
O4 0.00072 -0.00572 0.00093
O5 0.00030 0.00064 0.00105
O6 -0.03504 0.01333 0.02844
O7 -0.00322 -0.00841 0.00490
O8 0.00007 0.00184 0.00193
O9 0.00085 0.00153 -0.00065
O10 -0.00531 -0.00136 -0.00366
O11 -0.00138 -0.00079 -0.00219
O12 0.00077 0.00081 0.00262
O13 -0.00173 -0.00377 -0.00115
O14 0.01078 -0.03702 -0.00233
O15 -0.00655 0.00349 -0.00220
O16 0.00014 0.00601 0.00268
O17 -0.00434 -0.00094 -0.00735
O18 -0.04200 -0.00418 0.02806
O19 0.18150 0.32935 -0.14947
O20 -0.00379 -0.00064 -0.00016
O21 -0.00176 -0.00179 -0.00055
O22 0.02588 0.02600 0.02560
O23 -0.02694 -0.01165 -0.04060
O24 0.00099 -0.00243 -0.00197
O25 0.00285 0.00009 -0.00374
O26 -0.00012 0.00005 0.00050
O27 0.00182 -0.00237 0.00261
O28 0.00124 0.00122 -0.00295
O29 0.00090 -0.00156 -0.00135
O30 -0.00143 -0.00029 0.00159
O31 -0.00233 -0.00745 0.00496
O32 0.00312 -0.00289 -0.00094
O33 0.00282 -0.00088 -0.00345
O34 0.00205 0.00065 0.00372
O35 0.00112 0.00093 0.00538
O36 -0.00330 -0.00326 -0.00141
K1 -0.00428 -0.00255 0.00514
K2 0.00209 -0.00507 0.00383
K3 0.00012 0.00102 -0.00486
K4 0.00093 0.00561 0.00223
V1 0.00182 -0.00346 -0.00075
V2 0.02380 0.00147 -0.00599
V3 -0.14123 -0.18115 0.05114
V4 -0.00018 0.00652 0.00060
V5 0.00544 0.00537 0.00224
V6 -0.01973 -0.09751 0.05460
V7 0.02012 -0.00350 -0.01841
V8 -0.00028 -0.00839 0.00003
V9 -0.00562 0.00423 0.00568
V10 -0.00106 0.00201 -0.00787
V11 0.00209 0.00727 -0.00265
V12 0.00158 0.00278 0.00382
Rb1 -0.00333 0.00101 -0.00147
Rb2 0.00037 -0.00101 -0.00151
Rb3 0.00011 0.00104 -0.00466
Rb4 0.00220 0.00682 0.00272
Ag1 -0.00495 0.00168 -0.00213
Ag2 -0.00202 -0.00364 0.00494
Ag3 0.00014 0.00032 -0.00152
Ag4 0.00356 -0.00166 0.00328

O19 moved by 0.00409 0.00243 0.01423; energy -105180.528133
O1 -0.00131 0.00096 -0.00011
O2 -0.00118 0.00113 0.00066
O3 -0.00553 -0.00732 0.00188
O4 -0.00006 -0.00214 0.00037
O5 -0.00016 -0.00059 0.00136
O6 -0.01153 -0.00619 0.00408
O7 -0.00047 -0.00334 0.00128
O8 -0.00348 0.00130 0.00520
O9 0.00146 0.00094 0.00171
O10 -0.00070 -0.00102 -0.00152
O11 -0.00075 0.00095 -0.00093
O12 0.00143 0.00055 0.00303
O13 -0.00109 0.00078 -0.00190
O14 0.00875 -0.01789 -0.02181
O15 -0.00345 0.00097 -0.00123
O16 0.00112 0.00180 0.00276
O17 0.00641 0.00576 0.00373
O18 -0.02421 -0.00077 0.00904
O19 -0.04087 0.06455 -0.16732
O20 0.00123 0.00086 -0.00159
O21 0.00074 0.00006 0.00051
O22 0.00891 -0.00034 0.02399
O23 0.00201 0.00799 -0.01349
O24 -0.00066 -0.00057 -0.00173
O25 -0.00259 0.00408 -0.00056
O26 -0.00019 0.00037 0.00114
O27 0.00075 -0.00062 0.00183
O28 0.00109 -0.00078 -0.00263
O29 0.00076 0.00158 -0.00152
O30 -0.00053 -0.00010 0.00097
O31 -0.00053 -0.00301 0.00244
O32 0.00052 -0.00178 0.00047
O33 0.00011 -0.00258 -0.00278
O34 0.00128 0.00091 0.00209
O35 0.00085 -0.00002 0.00276
O36 -0.00086 -0.00093 0.00033
K1 0.00195 -0.00336 0.00008
K2 -0.00043 0.00008 0.00345
K3 0.00016 0.00015 -0.00315
K4 0.00031 0.00175 0.00185
V1 0.00321 -0.00262 -0.00343
V2 0.00544 0.00022 -0.00094
V3 0.04380 0.03661 0.02698
V4 0.00040 0.00326 -0.00102
V5 -0.00268 -0.00517 0.00347
V6 0.00651 -0.07615 0.14132
V7 0.00885 -0.00072 -0.00902
V8 -0.00156 -0.00254 -0.00933
V9 0.00128 -0.00072 0.00453
V10 -0.00105 0.00012 -0.00537
V11 -0.00007 0.00299 -0.00149
V12 -0.00047 0.00076 0.00454
Rb1 -0.00170 0.00043 -0.00100
Rb2 -0.00013 -0.00013 -0.00126
Rb3 0.00023 0.00034 -0.00164
Rb4 0.00065 0.00166 0.00119
Ag1 -0.00100 0.00121 0.00008
Ag2 -0.00108 -0.00370 -0.00259
Ag3 0.00016 0.00031 -0.00074
Ag4 0.00001 -0.00031 0.00098

O19 moved by -0.00409 -0.00243 -0.01423; energy -105180.528116
O1 -0.00088 0.00126 -0.00249
O2 -0.00060 -0.00211 -0.00153
O3 0.00597 0.00482 0.00013
O4 -0.00058 0.00228 -0.00133
O5 0.00103 0.00185 -0.00192
O6 0.01418 0.00513 -0.00497
O7 0.00162 0.00087 -0.00221
O8 0.00197 -0.00061 -0.00438
O9 -0.00327 -0.00077 -0.00347
O10 0.00037 0.00065 0.00061
O11 -0.00106 -0.00006 -0.00111
O12 -0.00135 -0.00177 -0.00407
O13 0.00147 -0.00009 0.00005
O14 -0.00973 0.01850 0.02259
O15 0.00145 -0.00293 0.00102
O16 -0.00053 0.00092 -0.00210
O17 -0.00572 -0.00479 -0.00511
O18 0.02360 -0.00044 -0.00745
O19 0.03748 -0.07240 0.17246
O20 -0.00257 0.00099 0.00255
O21 -0.00093 -0.00081 -0.00228
O22 -0.00937 0.00022 -0.02618
O23 -0.00001 -0.00843 0.01592
O24 -0.00001 -0.00050 0.00111
O25 0.00184 -0.00397 0.00018
O26 -0.00016 0.00224 0.00087
O27 -0.00027 0.00034 -0.00032
O28 -0.00174 -0.00023 0.00038
O29 -0.00098 -0.00055 0.00126
O30 0.00174 0.00010 -0.00189
O31 0.00245 0.00432 -0.00268
O32 -0.00011 -0.00064 -0.00015
O33 0.00083 0.00113 0.00247
O34 0.00025 0.00110 -0.00080
O35 0.00009 -0.00156 -0.00253
O36 0.00051 0.00102 0.00073
K1 -0.00165 0.00433 -0.00202
K2 0.00062 0.00025 -0.00309
K3 0.00034 0.00002 0.00280
K4 -0.00051 -0.00238 -0.00126
V1 0.00007 -0.00079 0.00776
V2 -0.00654 0.00099 0.00395
V3 -0.04433 -0.03219 -0.02992
V4 0.00032 -0.00266 0.00216
V5 0.00359 0.00333 -0.00077
V6 -0.00393 0.08216 -0.14640
V7 -0.00933 0.00334 0.00836
V8 0.00245 -0.00009 0.00984
V9 -0.00119 0.00109 -0.00324
V10 -0.00170 -0.00391 0.00148
V11 -0.00161 0.00052 0.00279
V12 0.00379 0.00039 -0.00222
Rb1 0.00179 -0.00081 0.00107
Rb2 0.00018 0.00068 0.00101
Rb3 0.00000 -0.00127 0.00158
Rb4 -0.00094 -0.00141 -0.00072
Ag1 0.00070 -0.00138 0.00040
Ag2 0.00107 0.00354 0.00314
Ag3 0.00017 0.00074 0.00108
Ag4 -0.00029 0.00047 -0.00115

O20 moved by 0.01500 0.00000 0.00000; energy -105180.526549
O1 0.00025 0.00027 -0.00059
O2 -0.00261 -0.00315 0.00320
O3 -0.00183 -0.00215 0.00305
O4 0.00109 -0.00248 -0.00231
O5 0.00173 0.00251 -0.00252
O6 0.00247 -0.00242 0.00104
O7 0.00075 -0.00495 0.00062
O8 0.00801 -0.00038 -0.00474
O9 -0.00112 -0.00118 -0.00387
O10 -0.00109 -0.00240 0.00301
O11 0.00391 0.00178 0.00107
O12 -0.00166 -0.00035 -0.00590
O13 0.02640 -0.02741 0.00260
O14 0.00416 0.00016 0.00042
O15 -0.00532 0.00123 -0.00265
O16 -0.00141 0.00861 0.00253
O17 0.02323 0.03517 -0.02683
O18 0.00237 0.00230 0.00655
O19 0.00204 0.00158 0.00138
O20 -0.37281 -0.00208 0.15053
O21 -0.03430 -0.00991 -0.02702
O22 0.00213 0.00061 -0.00102
O23 0.00239 -0.00232 0.00298
O24 0.02360 0.01798 0.04106
O25 -0.00401 0.00483 -0.00377
O26 -0.00081 0.00185 0.00062
O27 0.00512 -0.00372 -0.00067
O28 0.01633 -0.03774 -0.02118
O29 0.00479 0.03958 -0.02958
O30 0.00078 0.00009 -0.00186
O31 -0.00052 0.00109 -0.00165
O32 0.00819 -0.00103 -0.00542
O33 0.00388 0.00331 0.00300
O34 -0.00138 0.00009 0.00064
O35 -0.00117 -0.00082 -0.00333
O36 0.00116 0.00008 0.00147
K1 -0.00668 0.00153 -0.00354
K2 0.00388 -0.00406 -0.00349
K3 -0.00053 0.00065 0.00443
K4 -0.00560 0.00140 -0.00171
V1 -0.00225 -0.00008 0.00807
V2 -0.00126 0.00762 -0.00388
V3 -0.00307 0.00285 -0.00476
V4 -0.00593 0.00015 0.00419
V5 0.09463 -0.02588 -0.05378
V6 -0.00679 -0.00115 -0.00150
V7 0.00607 -0.00137 0.00045
V8 -0.00436 -0.02201 0.01803
V9 -0.01138 -0.02142 0.00863
V10 -0.00001 -0.00315 0.00080
V11 -0.00682 0.00523 0.00072
V12 0.22589 0.03507 -0.05232
Rb1 -0.00115 0.00054 0.00476
Rb2 0.00106 -0.00066 0.00132
Rb3 0.00069 0.00320 0.00150
Rb4 0.00467 0.00175 -0.00518
Ag1 -0.00038 -0.00453 -0.00319
Ag2 0.00019 -0.00013 0.00208
Ag3 0.00384 0.00089 -0.00483
Ag4 0.00054 0.00495 0.00235

O20 moved by -0.01500 0.00000 0.00000; energy -105180.526650
O1 -0.00247 0.00197 -0.00201
O2 0.00068 0.00230 -0.00405
O3 0.00248 -0.00054 -0.00083
O4 -0.00171 0.00257 0.00135
O5 -0.00085 -0.00122 0.00194
O6 0.00006 0.00144 -0.00171
O7 0.00040 0.00250 -0.00154
O8 -0.00950 0.00107 0.00551
O9 -0.00069 0.00134 0.00208
O10 0.00070 0.00203 -0.00387
O11 -0.00567 -0.00088 -0.00307
O12 0.00174 -0.00086 0.00485
O13 -0.02629 0.02846 -0.00427
O14 -0.00482 0.00018 -0.00017
O15 0.00326 -0.00315 0.00245
O16 0.00201 -0.00590 -0.00193
O17 -0.02274 -0.03437 0.02558
O18 -0.00315 -0.00342 -0.00488
O19 -0.00375 -0.00237 -0.00027
O20 0.35547 -0.00201 -0.14997
O21 0.03511 0.00912 0.02545
O22 -0.00229 -0.00090 -0.00036
O23 -0.00030 0.00192 -0.00060
O24 -0.02348 -0.01838 -0.04029
O25 0.00320 -0.00462 0.00330
O26 0.00044 0.00075 0.00138
O27 -0.00459 0.00340 0.00218
O28 -0.01645 0.03536 0.01823
O29 -0.00524 -0.03774 0.02870
O30 0.00038 -0.00008 0.00096
O31 0.00240 0.00015 0.00149
O32 -0.00765 -0.00140 0.00564
O33 -0.00289 -0.00469 -0.00327
O34 0.00292 0.00193 0.00071
O35 0.00213 -0.00075 0.00356
O36 -0.00147 0.00001 -0.00039
K1 0.00695 -0.00064 0.00147
K2 -0.00384 0.00416 0.00383
K3 0.00102 -0.00046 -0.00481
K4 0.00538 -0.00202 0.00231
V1 0.00553 -0.00334 -0.00370
V2 0.00036 -0.00648 0.00675
V3 0.00125 0.00049 0.00112
V4 0.00655 0.00046 -0.00302
V5 -0.09836 0.02617 0.06204
V6 0.00832 0.00179 0.00079
V7 -0.00647 0.00393 -0.00132
V8 0.00523 0.01938 -0.01738
V9 0.01124 0.02149 -0.00722
V10 -0.00271 -0.00060 -0.00474
V11 0.00511 -0.00173 0.00053
V12 -0.20323 -0.03033 0.04899
Rb1 0.00121 -0.00090 -0.00462
Rb2 -0.00100 0.00117 -0.00156
Rb3 -0.00047 -0.00411 -0.00157
Rb4 -0.00502 -0.00133 0.00555
Ag1 0.00007 0.00423 0.00361
Ag2 -0.00019 -0.00013 -0.00154
Ag3 -0.00354 0.00025 0.00500
Ag4 -0.00076 -0.00464 -0.00241

O20 moved by 0.00703 0.01325 0.00000; energy -105180.528178
O1 -0.00104 0.00102 -0.00123
O2 -0.00434 0.00107 -0.00054
O3 -0.00100 0.00104 0.00139
O4 0.00028 -0.00105 -0.00115
O5 0.00101 0.00186 -0.00148
O6 -0.00019 -0.00082 0.00125
O7 0.00105 -0.00088 -0.00106
O8 0.00297 0.00016 -0.00176
O9 -0.00112 -0.00048 -0.00228
O10 -0.00194 -0.00053 0.00090
O11 0.00107 0.00116 0.00009
O12 -0.00049 -0.00051 -0.00277
O13 0.00136 -0.01049 0.00931
O14 0.00177 -0.00052 -0.00002
O15 -0.00288 -0.00002 0.00044
O16 0.00028 0.00417 0.00065
O17 0.01251 0.00393 -0.01680
O18 0.00346 0.00061 0.00521
O19 0.00167 0.00144 0.00039
O20 -0.17475 -0.08205 0.03027
O21 -0.01354 -0.00507 -0.00323
O22 0.00132 0.00042 -0.00034
O23 0.00176 -0.00077 0.00194
O24 0.01410 0.00566 0.01670
O25 -0.00196 0.00251 -0.00213
O26 -0.00028 0.00136 0.00047
O27 0.00167 -0.00127 0.00027
O28 -0.00283 -0.03212 -0.01077
O29 0.01097 0.01893 -0.01678
O30 0.00078 0.00009 -0.00111
O31 -0.00004 -0.00078 0.00015
O32 0.00403 -0.00096 -0.00255
O33 0.00282 0.00277 0.00243
O34 0.00034 0.00119 0.00125
O35 0.00026 -0.00067 -0.00065
O36 -0.00005 0.00040 0.00080
K1 -0.00252 0.00113 -0.00207
K2 0.00192 -0.00120 -0.00175
K3 -0.00013 0.00051 0.00122
K4 -0.00187 -0.00005 -0.00042
V1 0.00030 -0.00145 0.00482
V2 0.00206 -0.00018 -0.00057
V3 -0.00119 -0.00085 -0.00290
V4 -0.00234 -0.00001 0.00247
V5 0.00973 0.04245 0.01303
V6 -0.00511 -0.00017 -0.00057
V7 0.00185 0.00137 -0.00368
V8 -0.00242 -0.00938 0.00738
V9 -0.00675 -0.01204 0.00428
V10 -0.00122 -0.00171 -0.00146
V11 -0.00329 0.00184 0.00071
V12 0.14802 0.06502 -0.02719
Rb1 -0.00038 0.00029 0.00206
Rb2 0.00036 -0.00027 0.00073
Rb3 0.00042 0.00027 0.00018
Rb4 0.00226 0.00286 -0.00103
Ag1 -0.00082 -0.00258 -0.00134
Ag2 0.00004 -0.00032 0.00113
Ag3 0.00089 0.00193 -0.00281
Ag4 0.00120 0.00177 0.00053

O20 moved by -0.00703 -0.01325 0.00000; energy -105180.528171
O1 -0.00115 0.00121 -0.00137
O2 0.00252 -0.00198 -0.00030
O3 0.00166 -0.00369 0.00083
O4 -0.00091 0.00113 0.00018
O5 -0.00013 -0.00058 0.00090
O6 0.00273 -0.00014 -0.00193
O7 0.00009 -0.00165 0.00017
O8 -0.00444 0.00052 0.00252
O9 -0.00069 0.00065 0.00049
O10 0.00163 0.00014 -0.00175
O11 -0.00286 -0.00029 -0.00214
O12 0.00055 -0.00069 0.00170
O13 -0.00082 0.01093 -0.01108
O14 -0.00248 0.00091 0.00031
O15 0.00082 -0.00190 -0.00070
O16 0.00028 -0.00138 0.00002
O17 -0.01199 -0.00276 0.01546
O18 -0.00439 -0.00175 -0.00360
O19 -0.00342 -0.00223 0.00072
O20 0.16634 0.08577 -0.02619
O21 0.01329 0.00423 0.00134
O22 -0.00152 -0.00072 -0.00106
O23 0.00032 0.00039 0.00043
O24 -0.01439 -0.00666 -0.01703
O25 0.00119 -0.00237 0.00169
O26 -0.00008 0.00123 0.00152
O27 -0.00114 0.00095 0.00123
O28 0.00208 0.03040 0.00829
O29 -0.01094 -0.01767 0.01622
O30 0.00041 -0.00009 0.00019
O31 0.00195 0.00208 -0.00039
O32 -0.00352 -0.00148 0.00280
O33 -0.00186 -0.00425 -0.00276
O34 0.00118 0.00080 0.00005
O35 0.00067 -0.00091 0.00085
O36 -0.00029 -0.00033 0.00026
K1 0.00283 -0.00028 0.00002
K2 -0.00201 0.00099 0.00206
K3 0.00062 -0.00033 -0.00157
K4 0.00164 -0.00054 0.00100
V1 0.00296 -0.00197 -0.00044
V2 -0.00304 0.00140 0.00344
V3 -0.00058 0.00416 -0.00073
V4 0.00299 0.00064 -0.00128
V5 -0.00819 -0.04514 -0.01160
V6 0.00683 0.00077 -0.00016
V7 -0.00222 0.00118 0.00300
V8 0.00334 0.00663 -0.00671
V9 0.00673 0.01233 -0.00287
V10 -0.00151 -0.00207 -0.00242
V11 0.00158 0.00173 0.00059
V12 -0.13848 -0.06385 0.02793
Rb1 0.00043 -0.00065 -0.00196
Rb2 -0.00029 0.00080 -0.00097
Rb3 -0.00020 -0.00116 -0.00024
Rb4 -0.00255 -0.00252 0.00141
Ag1 0.00050 0.00239 0.00178
Ag2 -0.00005 0.00007 -0.00059
Ag3 -0.00055 -0.00086 0.00308
Ag4 -0.00146 -0.00155 -0.00063

O20 moved by 0.00409 0.00243 0.01423; energy -105180.528146
O1 -0.00206 0.00158 -0.00127
O2 0.00174 -0.00446 -0.00074
O3 0.00074 0.00017 -0.00045
O4 -0.00054 0.00082 0.00061
O5 -0.00020 -0.00040 0.00125
O6 0.00273 -0.00016 -0.00179
O7 0.00019 -0.00053 -0.00017
O8 -0.00467 0.00069 0.00292
O9 -0.00079 0.00056 0.00052
O10 -0.00202 0.00035 -0.00317
O11 -0.00230 0.00026 -0.00129
O12 0.00080 -0.00066 0.00212
O13 -0.01128 0.01808 -0.02176
O14 -0.00061 -0.00095 -0.00081
O15 -0.00010 -0.00061 0.00232
O16 0.00102 -0.00174 -0.00086
O17 -0.01094 -0.02061 0.00627
O18 0.00581 0.00182 0.00458
O19 -0.00013 0.00113 -0.00146
O20 0.04604 -0.06057 -0.17004
O21 0.00315 0.00720 0.02551
O22 0.00058 0.00031 0.00060
O23 0.00068 -0.00066 -0.00045
O24 0.00690 -0.00395 -0.01467
O25 0.00091 -0.00099 0.00090
O26 -0.00051 0.00135 0.00231
O27 -0.00172 0.00110 0.00164
O28 -0.00854 -0.00267 -0.00005
O29 -0.01048 -0.00797 0.00451
O30 -0.00080 0.00009 0.00118
O31 0.00049 -0.00207 0.00420
O32 -0.00198 -0.00120 0.00191
O33 -0.00045 -0.00083 -0.00116
O34 0.00267 0.00277 0.00312
O35 0.00213 -0.00009 0.00349
O36 0.00063 -0.00011 0.00087
K1 0.00188 0.00040 -0.00006
K2 -0.00026 -0.00035 0.00345
K3 0.00027 -0.00002 -0.00316
K4 0.00175 -0.00082 0.00196
V1 0.00361 -0.00236 -0.00122
V2 -0.00086 0.00195 0.00556
V3 -0.00154 -0.00024 0.00177
V4 0.00164 0.00032 -0.00181
V5 -0.06694 0.03847 0.14319
V6 -0.00387 -0.00048 0.00169
V7 -0.00218 0.00042 -0.00938
V8 0.00273 0.00777 -0.00815
V9 0.00231 0.00569 -0.00188
V10 -0.00133 -0.00042 -0.00736
V11 0.00213 0.00033 -0.00099
V12 0.04883 0.02212 0.02969
Rb1 0.00077 -0.00046 -0.00162
Rb2 -0.00042 0.00037 -0.00126
Rb3 -0.00020 -0.00242 -0.00111
Rb4 -0.00183 0.00208 0.00240
Ag1 -0.00037 0.00034 0.00136
Ag2 -0.00017 0.00002 -0.00075
Ag3 -0.00361 0.00144 -0.00279
Ag4 0.00055 -0.00117 -0.00025

O20 moved by -0.00409 -0.00243 -0.01423; energy -105180.528145
O1 -0.00014 0.00065 -0.00134
O2 -0.00353 0.00351 -0.00014
O3 -0.00006 -0.00282 0.00266
O4 -0.00011 -0.00070 -0.00156
O5 0.00107 0.00167 -0.00181
O6 -0.00021 -0.00077 0.00109
O7 0.00094 -0.00194 -0.00075
O8 0.00313 0.00000 -0.00211
O9 -0.00101 -0.00038 -0.00228
O10 0.00166 -0.00070 0.00223
O11 0.00045 0.00061 -0.00077
O12 -0.00072 -0.00055 -0.00315
O13 0.01156 -0.01708 0.01946
O14 -0.00015 0.00133 0.00109
O15 -0.00190 -0.00136 -0.00255
O16 -0.00043 0.00447 0.00149
O17 0.01142 0.02120 -0.00770
O18 -0.00685 -0.00302 -0.00301
O19 -0.00163 -0.00194 0.00257
O20 -0.04057 0.06067 0.16710
O21 -0.00341 -0.00767 -0.02644
O22 -0.00080 -0.00061 -0.00199
O23 0.00140 0.00033 0.00282
O24 -0.00744 0.00290 0.01400
O25 -0.00164 0.00108 -0.00129
O26 0.00016 0.00124 -0.00032
O27 0.00218 -0.00138 -0.00012
O28 0.00787 0.00195 -0.00201
O29 0.01032 0.00885 -0.00458
O30 0.00201 -0.00009 -0.00209
O31 0.00142 0.00335 -0.00444
O32 0.00237 -0.00123 -0.00158
O33 0.00138 -0.00065 0.00082
O34 -0.00112 -0.00075 -0.00181
O35 -0.00118 -0.00149 -0.00325
O36 -0.00101 0.00018 0.00017
K1 -0.00151 0.00046 -0.00196
K2 0.00035 0.00061 -0.00309
K3 0.00025 0.00019 0.00275
K4 -0.00191 0.00021 -0.00135
V1 -0.00033 -0.00106 0.00555
V2 -0.00008 -0.00080 -0.00257
V3 -0.00024 0.00352 -0.00537
V4 -0.00089 0.00031 0.00295
V5 0.06292 -0.03866 -0.13644
V6 0.00567 0.00111 -0.00245
V7 0.00179 0.00223 0.00871
V8 -0.00177 -0.01035 0.00866
V9 -0.00220 -0.00515 0.00316
V10 -0.00144 -0.00336 0.00346
V11 -0.00377 0.00318 0.00229
V12 -0.04715 -0.02150 -0.02795
Rb1 -0.00071 0.00009 0.00167
Rb2 0.00047 0.00017 0.00100
Rb3 0.00041 0.00146 0.00103
Rb4 0.00147 -0.00167 -0.00203
Ag1 0.00005 -0.00048 -0.00088
Ag2 0.00015 -0.00028 0.00127
Ag3 0.00385 -0.00036 0.00308
Ag4 -0.00081 0.00131 0.00009

O21 moved by 0.01500 0.00000 0.00000; energy -105180.527631
O1 -0.00534 0.00351 -0.00398
O2 0.00094 -0.01033 -0.00454
O3 -0.00057 0.00010 -0.00008
O4 -0.00082 0.00040 0.00002
O5 0.00091 0.00125 -0.00034
O6 0.00352 -0.00065 -0.00133
O7 -0.00016 -0.00482 0.00079
O8 0.00322 0.00056 -0.00208
O9 -0.00082 0.00010 -0.00137
O10 -0.00170 -0.00104 -0.00253
O11 0.00056 0.00050 -0.00159
O12 -0.00227 -0.00135 -0.00365
O13 0.02001 -0.01644 0.01717
O14 -0.00003 0.00163 0.00132
O15 0.00010 -0.00210 0.00086
O16 -0.00079 0.00516 0.00119
O17 0.01385 0.02757 -0.00762
O18 -0.00290 0.00013 0.00333
O19 0.00030 0.00083 0.00087
O20 -0.03505 0.00411 0.01325
O21 -0.22600 -0.07377 -0.21729
O22 0.00003 -0.00009 -0.00056
O23 0.00052 -0.00085 0.00069
O24 0.00017 -0.00385 -0.01078
O25 -0.00037 0.00000 0.00001
O26 -0.00145 0.00466 0.00258
O27 0.00504 -0.00377 -0.00042
O28 -0.00004 -0.00094 -0.00089
O29 -0.00044 0.00040 0.00012
O30 0.00503 -0.00045 -0.00312
O31 0.00129 -0.00051 0.00232
O32 0.00025 -0.00130 0.00029
O33 0.00090 -0.00052 0.00016
O34 0.00998 0.01219 0.00920
O35 0.00130 -0.00139 0.00684
O36 0.00025 -0.00012 0.00136
K1 -0.00199 0.00023 -0.00107
K2 0.00068 -0.00101 -0.00083
K3 0.00539 0.00132 -0.00892
K4 -0.00235 0.00099 -0.00072
V1 -0.00026 -0.00220 0.00448
V2 -0.00139 0.00594 0.00367
V3 -0.00107 0.00109 -0.00011
V4 0.00025 -0.00017 -0.00015
V5 0.19787 0.07016 0.19862
V6 0.00192 -0.00111 -0.00210
V7 -0.00072 0.00106 -0.00568
V8 0.00007 -0.01267 0.01099
V9 -0.00014 0.00037 0.00021
V10 -0.00656 -0.00571 -0.00829
V11 -0.00554 0.00663 0.00236
V12 0.01304 0.00541 0.00335
Rb1 -0.00034 -0.00002 0.00010
Rb2 0.00039 0.00095 -0.00044
Rb3 0.00235 -0.00371 0.00007
Rb4 0.00045 0.00058 -0.00210
Ag1 -0.00213 -0.00236 0.00134
Ag2 -0.00006 -0.00056 0.00042
Ag3 0.01109 -0.00429 0.00459
Ag4 -0.00037 0.00026 0.00002

O21 moved by -0.01500 0.00000 0.00000; energy -105180.527625
O1 0.00292 -0.00114 0.00126
O2 -0.00276 0.00935 0.00369
O3 0.00123 -0.00275 0.00230
O4 0.00019 -0.00032 -0.00100
O5 0.00000 0.00006 -0.00026
O6 -0.00097 -0.00031 0.00065
O7 0.00129 0.00230 -0.00167
O8 -0.00480 0.00013 0.00292
O9 -0.00101 0.00007 -0.00044
O10 0.00136 0.00067 0.00164
O11 -0.00237 0.00038 -0.00043
O12 0.00240 0.00020 0.00266
O13 -0.01990 0.01723 -0.01951
O14 -0.00069 -0.00127 -0.00106
O15 -0.00214 0.00017 -0.00110
O16 0.00137 -0.00243 -0.00054
O17 -0.01347 -0.02712 0.00619
O18 0.00199 -0.00130 -0.00171
O19 -0.00206 -0.00162 0.00022
O20 0.03436 -0.00233 -0.01250
O21 0.22763 0.07747 0.22601
O22 -0.00024 -0.00021 -0.00085
O23 0.00156 0.00049 0.00168
O24 -0.00068 0.00276 0.01012
O25 -0.00037 0.00012 -0.00042
O26 0.00109 -0.00206 -0.00059
O27 -0.00452 0.00345 0.00197
O28 -0.00058 -0.00012 -0.00139
O29 0.00024 0.00067 -0.00043
O30 -0.00382 0.00044 0.00220
O31 0.00063 0.00176 -0.00252
O32 0.00023 -0.00113 -0.00002
O33 0.00005 -0.00094 -0.00051
O34 -0.00837 -0.01006 -0.00781
O35 -0.00038 -0.00021 -0.00661
O36 -0.00063 0.00019 -0.00034
K1 0.00235 0.00064 -0.00099
K2 -0.00057 0.00135 0.00120
K3 -0.00485 -0.00117 0.00877
K4 0.00217 -0.00160 0.00132
V1 0.00361 -0.00131 -0.00009
V2 0.00042 -0.00475 -0.00078
V3 -0.00071 0.00221 -0.00351
V4 0.00044 0.00080 0.00137
V5 -0.20057 -0.07566 -0.20627
V6 -0.00019 0.00173 0.00140
V7 0.00035 0.00155 0.00501
V8 0.00086 0.01011 -0.01061
V9 0.00015 0.00001 0.00116
V10 0.00381 0.00197 0.00440
V11 0.00384 -0.00307 -0.00111
V12 -0.00987 -0.00426 -0.00104
Rb1 0.00040 -0.00033 -0.00001
Rb2 -0.00034 -0.00043 0.00019
Rb3 -0.00209 0.00279 -0.00014
Rb4 -0.00072 -0.00031 0.00261
Ag1 0.00178 0.00218 -0.00088
Ag2 0.00006 0.00030 0.00011
Ag3 -0.00920 0.00476 -0.00377
Ag4 0.00012 -0.00010 -0.00015

O21 moved by 0.00703 0.01325 0.00000; energy -105180.527812
O1 -0.00240 0.00152 -0.00235
O2 -0.00245 -0.00076 -0.00094
O3 -0.00090 0.00204 -0.00184
O4 -0.00125 0.00132 0.00133
O5 0.00062 0.00209 0.00029
O6 0.00041 0.00010 -0.00084
O7 -0.00003 -0.00166 -0.00139
O8 0.00427 0.00147 -0.00216
O9 -0.00060 0.00021 -0.00094
O10 -0.00084 -0.00067 -0.00124
O11 -0.00016 0.00014 -0.00231
O12 -0.00048 -0.00066 -0.00302
O13 0.00953 -0.04251 -0.00602
O14 -0.00021 0.00133 0.00118
O15 -0.00033 -0.00160 0.00072
O16 -0.00035 0.00535 0.00107
O17 0.01603 0.02165 -0.00060
O18 -0.00166 -0.00011 0.00261
O19 0.00048 0.00117 0.00070
O20 -0.02537 0.00225 0.01596
O21 -0.17089 -0.13772 -0.20612
O22 0.00009 -0.00011 -0.00010
O23 0.00019 -0.00096 0.00032
O24 -0.00012 -0.00360 -0.00760
O25 -0.00028 -0.00002 -0.00005
O26 -0.00105 0.00417 0.00223
O27 0.00060 -0.00152 -0.00024
O28 -0.00064 -0.00029 -0.00059
O29 -0.00069 -0.00102 0.00091
O30 0.00359 -0.00012 -0.00208
O31 0.00082 -0.00120 0.00221
O32 -0.00073 -0.00120 0.00083
O33 0.00091 -0.00056 0.00011
O34 0.01004 0.00816 0.00812
O35 0.00092 -0.00138 0.00272
O36 0.00052 0.00014 0.00185
K1 -0.00147 0.00034 -0.00089
K2 0.00022 -0.00121 -0.00097
K3 0.00403 0.00184 -0.00755
K4 -0.00212 0.00068 -0.00069
V1 -0.00050 -0.00274 0.00388
V2 0.00130 0.00044 0.00250
V3 0.00054 -0.00089 0.00062
V4 0.00112 -0.00123 -0.00160
V5 0.16274 0.14403 0.19808
V6 0.00114 -0.00099 -0.00187
V7 -0.00014 0.00188 -0.00391
V8 -0.00296 -0.01263 0.01035
V9 0.00049 0.00092 -0.00026
V10 -0.00572 -0.00509 -0.00790
V11 -0.00261 0.00326 0.00349
V12 0.01316 0.00595 0.00269
Rb1 -0.00009 -0.00004 -0.00026
Rb2 0.00063 0.00010 0.00015
Rb3 0.00030 0.00838 0.00221
Rb4 0.00023 0.00068 -0.00178
Ag1 -0.00275 -0.00197 0.00151
Ag2 -0.00020 -0.00051 0.00052
Ag3 -0.00475 0.00334 -0.00073
Ag4 -0.00017 0.00002 -0.00031

O21 moved by -0.00703 -0.01325 0.00000; energy -105180.527818
O1 0.00021 0.00069 -0.00025
O2 0.00063 -0.00015 0.00010
O3 0.00155 -0.00462 0.00401
O4 0.00061 -0.00123 -0.00228
O5 0.00026 -0.00081 -0.00083
O6 0.00209 -0.00103 0.00015
O7 0.00114 -0.00085 0.00049
O8 -0.00574 -0.00076 0.00295
O9 -0.00119 -0.00003 -0.00083
O10 0.00049 0.00029 0.00032
O11 -0.00165 0.00074 0.00026
O12 0.00060 -0.00049 0.00197
O13 -0.00929 0.04374 0.00453
O14 -0.00052 -0.00095 -0.00089
O15 -0.00170 -0.00034 -0.00094
O16 0.00093 -0.00257 -0.00042
O17 -0.01573 -0.02090 -0.00118
O18 0.00074 -0.00104 -0.00096
O19 -0.00222 -0.00193 0.00038
O20 0.02397 -0.00039 -0.01485
O21 0.17525 0.13587 0.21298
O22 -0.00029 -0.00018 -0.00130
O23 0.00187 0.00059 0.00202
O24 -0.00052 0.00249 0.00694
O25 -0.00046 0.00013 -0.00035
O26 0.00069 -0.00156 -0.00023
O27 -0.00005 0.00118 0.00176
O28 -0.00003 -0.00068 -0.00166
O29 0.00047 0.00201 -0.00115
O30 -0.00236 0.00012 0.00115
O31 0.00108 0.00245 -0.00240
O32 0.00116 -0.00123 -0.00052
O33 0.00004 -0.00090 -0.00045
O34 -0.00836 -0.00608 -0.00669
O35 0.00001 -0.00020 -0.00250
O36 -0.00088 -0.00007 -0.00080
K1 0.00181 0.00052 -0.00113
K2 -0.00010 0.00152 0.00134
K3 -0.00350 -0.00157 0.00729
K4 0.00193 -0.00126 0.00128
V1 0.00376 -0.00070 0.00046
V2 -0.00223 0.00074 0.00045
V3 -0.00230 0.00412 -0.00419
V4 -0.00040 0.00186 0.00274
V5 -0.16592 -0.14623 -0.20446
V6 0.00058 0.00158 0.00114
V7 -0.00024 0.00073 0.00316
V8 0.00381 0.00991 -0.00984
V9 -0.00044 -0.00048 0.00159
V10 0.00293 0.00130 0.00395
V11 0.00091 0.00032 -0.00222
V12 -0.00973 -0.00477 -0.00038
Rb1 0.00014 -0.00033 0.00033
Rb2 -0.00057 0.00042 -0.00040
Rb3 -0.00019 -0.00860 -0.00211
Rb4 -0.00051 -0.00038 0.00226
Ag1 0.00237 0.00178 -0.00102
Ag2 0.00018 0.00025 0.00001
Ag3 0.00497 -0.00216 0.00104
Ag4 -0.00007 0.00013 0.00016

O21 moved by 0.00409 0.00243 0.01423; energy -105180.525517
O1 -0.00326 0.00205 -0.00339
O2 0.00006 -0.00608 -0.00441
O3 -0.00037 -0.00242 0.00001
O4 -0.00193 0.00487 0.00288
O5 0.00086 0.00187 -0.00006
O6 0.00323 -0.00057 -0.00260
O7 0.00086 -0.00153 -0.00199
O8 0.00517 0.00125 -0.00325
O9 -0.00081 0.00002 -0.00077
O10 -0.00179 -0.00111 -0.00315
O11 -0.00112 -0.00099 -0.00477
O12 -0.00548 -0.00585 -0.00756
O13 0.03047 -0.04486 0.01254
O14 -0.00058 0.00323 0.00270
O15 0.00122 -0.00297 0.00223
O16 -0.00040 0.00515 0.00078
O17 0.01986 0.04338 -0.02956
O18 -0.00304 0.00056 0.00515
O19 -0.00004 -0.00047 0.00203
O20 -0.03612 0.01237 0.03662
O21 -0.27268 -0.14714 -0.42577
O22 0.00055 -0.00032 0.00450
O23 0.00033 -0.00111 0.00129
O24 -0.00355 -0.00349 -0.00984
O25 0.00004 -0.00078 0.00082
O26 -0.00143 0.00510 0.00309
O27 -0.00407 0.00175 -0.00180
O28 -0.00196 0.00220 0.00076
O29 -0.00201 -0.00383 0.00346
O30 0.00360 -0.00006 -0.00195
O31 0.00155 -0.00010 0.00294
O32 -0.00242 -0.00115 0.00222
O33 0.00100 -0.00058 0.00073
O34 0.01164 0.01076 0.00768
O35 0.00475 -0.00120 0.01055
O36 0.00142 0.00024 0.00326
K1 -0.00202 0.00009 -0.00022
K2 0.00033 -0.00216 -0.00127
K3 -0.00407 -0.00031 0.01189
K4 -0.00361 0.00160 -0.00132
V1 -0.00115 -0.00196 0.00469
V2 -0.00079 0.00324 0.00622
V3 -0.00106 0.00335 -0.00033
V4 0.00202 -0.00336 -0.00358
V5 0.25186 0.14127 0.38238
V6 0.00104 -0.00254 -0.00668
V7 -0.00312 0.00026 -0.01097
V8 0.00060 -0.01334 0.01993
V9 0.00185 0.00280 -0.00282
V10 -0.00644 -0.00657 -0.00953
V11 -0.00030 0.00154 0.00741
V12 0.02613 0.00578 -0.00242
Rb1 0.00060 -0.00028 -0.00139
Rb2 0.00022 0.00158 -0.00059
Rb3 0.00140 -0.00002 0.00324
Rb4 0.00000 0.00117 -0.00462
Ag1 -0.00143 -0.00140 0.00241
Ag2 -0.00005 0.00001 -0.00039
Ag3 -0.00498 0.00131 0.00341
Ag4 -0.00055 -0.00024 -0.00083

O21 moved by -0.00409 -0.00243 -0.01423; energy -105180.525377
O1 0.00101 0.00022 0.00073
O2 -0.00194 0.00532 0.00362
O3 0.00107 -0.00029 0.00226
O4 0.00130 -0.00476 -0.00385
O5 0.00004 -0.00059 -0.00054
O6 -0.00073 -0.00037 0.00193
O7 0.00027 -0.00096 0.00109
O8 -0.00677 -0.00056 0.00408
O9 -0.00101 0.00015 -0.00103
O10 0.00148 0.00077 0.00230
O11 -0.00069 0.00188 0.00278
O12 0.00563 0.00470 0.00659
O13 -0.03078 0.04707 -0.01452
O14 -0.00017 -0.00289 -0.00245
O15 -0.00325 0.00103 -0.00246
O16 0.00099 -0.00246 -0.00016
O17 -0.01955 -0.04333 0.02893
O18 0.00214 -0.00173 -0.00354
O19 -0.00174 -0.00036 -0.00091
O20 0.03565 -0.01080 -0.03640
O21 0.29620 0.15841 0.45053
O22 -0.00075 0.00002 -0.00587
O23 0.00176 0.00077 0.00109
O24 0.00288 0.00250 0.00951
O25 -0.00078 0.00089 -0.00123
O26 0.00108 -0.00252 -0.00112
O27 0.00467 -0.00210 0.00331
O28 0.00133 -0.00324 -0.00302
O29 0.00180 0.00488 -0.00374
O30 -0.00239 0.00006 0.00103
O31 0.00037 0.00141 -0.00319
O32 0.00287 -0.00128 -0.00194
O33 -0.00006 -0.00089 -0.00107
O34 -0.01008 -0.00874 -0.00643
O35 -0.00379 -0.00040 -0.01032
O36 -0.00179 -0.00017 -0.00224
K1 0.00241 0.00077 -0.00183
K2 -0.00022 0.00252 0.00164
K3 0.00409 0.00032 -0.01120
K4 0.00348 -0.00223 0.00194
V1 0.00448 -0.00151 -0.00033
V2 -0.00014 -0.00216 -0.00338
V3 -0.00075 -0.00004 -0.00334
V4 -0.00131 0.00398 0.00478
V5 -0.27428 -0.15563 -0.40749
V6 0.00069 0.00320 0.00595
V7 0.00271 0.00234 0.01029
V8 0.00030 0.01081 -0.01955
V9 -0.00182 -0.00239 0.00417
V10 0.00371 0.00283 0.00571
V11 -0.00142 0.00203 -0.00620
V12 -0.02321 -0.00477 0.00451
Rb1 -0.00053 -0.00008 0.00147
Rb2 -0.00017 -0.00105 0.00036
Rb3 -0.00121 -0.00068 -0.00329
Rb4 -0.00028 -0.00091 0.00517
Ag1 0.00114 0.00127 -0.00196
Ag2 0.00004 -0.00026 0.00092
Ag3 0.00573 -0.00034 -0.00283
Ag4 0.00030 0.00040 0.00069

O22 moved by 0.01500 0.00000 0.00000; energy -105180.527674
O1 0.00085 -0.00092 -0.00009
O2 -0.00092 -0.00033 -0.00026
O3 0.00039 -0.00179 0.00164
O4 -0.00134 0.00082 -0.00138
O5 0.00168 0.00305 -0.00180
O6 -0.00045 -0.00026 0.00075
O7 0.00014 -0.00210 0.00024
O8 -0.00243 0.00109 0.00268
O9 0.00871 0.00440 0.00629
O10 0.00021 0.00017 -0.00019
O11 -0.00049 0.00109 0.00048
O12 -0.00020 0.00010 0.00225
O13 0.00129 -0.00012 0.00013
O14 -0.03398 0.03134 -0.00274
O15 0.00236 -0.00334 0.00065
O16 0.00001 0.00226 0.00118
O17 0.00026 -0.00082 0.00115
O18 0.02890 0.00332 -0.00012
O19 -0.01172 -0.02432 0.01733
O20 0.00151 0.00136 0.00052
O21 0.00003 -0.00023 -0.00026
O22 -0.22098 -0.09182 -0.22279
O23 -0.00182 0.00199 -0.00706
O24 -0.00163 -0.00095 -0.00126
O25 -0.00149 -0.00078 -0.00087
O26 -0.00031 0.00028 0.00004
O27 0.00096 -0.00158 0.00267
O28 0.00253 -0.00345 -0.00447
O29 -0.00001 -0.00059 -0.00060
O30 0.00195 -0.00057 0.00023
O31 0.00432 0.00464 -0.00272
O32 -0.00036 -0.00168 -0.00073
O33 -0.00038 -0.00121 -0.00111
O34 0.00100 0.00119 0.00063
O35 -0.00034 -0.00145 -0.00256
O36 -0.00010 0.00068 -0.00078
K1 0.00098 0.00056 -0.00321
K2 -0.00119 0.00100 -0.00100
K3 0.00389 0.00266 -0.00787
K4 -0.00017 -0.00282 -0.00069
V1 -0.00295 -0.00383 -0.00357
V2 0.00040 0.00067 0.00054
V3 0.01030 0.00983 0.00013
V4 0.00092 -0.00153 0.00319
V5 -0.00071 -0.00003 -0.00011
V6 0.22325 0.07911 0.21141
V7 -0.01222 0.00376 0.01079
V8 0.00102 -0.00151 -0.00345
V9 0.00084 0.00193 0.00197
V10 -0.00327 -0.00330 -0.00030
V11 -0.00191 0.00308 -0.00177
V12 0.00002 0.00343 0.00392
Rb1 0.00726 -0.00370 0.00229
Rb2 0.00023 0.00084 0.00007
Rb3 0.00019 -0.00062 -0.00037
Rb4 -0.00108 -0.00141 0.00043
Ag1 -0.00025 -0.00007 -0.00002
Ag2 -0.00021 -0.00656 -0.00104
Ag3 -0.00026 0.00053 0.00042
Ag4 -0.00320 -0.00146 0.00118

O22 moved by -0.01500 0.00000 0.00000; energy -105180.527689
O1 -0.00305 0.00315 -0.00251
O2 -0.00088 -0.00063 -0.00059
O3 0.00027 -0.00084 0.00057
O4 0.00072 -0.00079 0.00042
O5 -0.00081 -0.00181 0.00126
O6 0.00301 -0.00069 -0.00146
O7 0.00100 -0.00040 -0.00114
O8 0.00096 -0.00041 -0.00192
O9 -0.01062 -0.00429 -0.00816
O10 -0.00056 -0.00054 -0.00073
O11 -0.00132 -0.00022 -0.00253
O12 0.00029 -0.00130 -0.00328
O13 -0.00092 0.00077 -0.00198
O14 0.03273 -0.03050 0.00270
O15 -0.00441 0.00139 -0.00087
O16 0.00056 0.00050 -0.00053
O17 0.00029 0.00169 -0.00262
O18 -0.02951 -0.00430 0.00206
O19 0.00995 0.02353 -0.01636
O20 -0.00291 0.00049 0.00047
O21 -0.00025 -0.00052 -0.00150
O22 0.21842 0.08654 0.21156
O23 0.00392 -0.00238 0.00945
O24 0.00097 -0.00012 0.00066
O25 0.00072 0.00093 0.00044
O26 -0.00004 0.00232 0.00195
O27 -0.00046 0.00128 -0.00116
O28 -0.00324 0.00251 0.00228
O29 -0.00020 0.00164 0.00035
O30 -0.00077 0.00058 -0.00116
O31 -0.00244 -0.00337 0.00250
O32 0.00080 -0.00073 0.00103
O33 0.00133 -0.00025 0.00077
O34 0.00053 0.00082 0.00068
O35 0.00120 -0.00014 0.00280
O36 -0.00027 -0.00062 0.00181
K1 -0.00066 0.00031 0.00118
K2 0.00133 -0.00068 0.00136
K3 -0.00347 -0.00245 0.00733
K4 -0.00003 0.00223 0.00128
V1 0.00624 0.00044 0.00795
V2 -0.00138 0.00055 0.00242
V3 -0.01213 -0.00662 -0.00372
V4 -0.00024 0.00220 -0.00202
V5 0.00168 -0.00177 0.00277
V6 -0.21806 -0.07465 -0.20186
V7 0.01192 -0.00110 -0.01144
V8 -0.00010 -0.00116 0.00404
V9 -0.00078 -0.00157 -0.00062
V10 0.00054 -0.00048 -0.00361
V11 0.00023 0.00045 0.00308
V12 0.00334 -0.00231 -0.00163
Rb1 -0.00778 0.00376 -0.00242
Rb2 -0.00016 -0.00031 -0.00033
Rb3 0.00003 -0.00031 0.00029
Rb4 0.00081 0.00169 0.00006
Ag1 -0.00007 -0.00010 0.00049
Ag2 0.00012 0.00643 0.00159
Ag3 0.00059 0.00052 -0.00009
Ag4 0.00300 0.00165 -0.00135

O22 moved by 0.00703 0.01325 0.00000; energy -105180.527647
O1 0.00107 -0.00150 0.00021
O2 -0.00094 -0.00042 -0.00021
O3 0.00014 -0.00098 0.00134
O4 -0.00136 0.00545 -0.00158
O5 0.00206 0.00437 -0.00279
O6 0.00090 -0.00068 -0.00002
O7 0.00050 -0.00117 -0.00030
O8 -0.00174 0.00117 0.00280
O9 0.01204 0.00261 0.00739
O10 0.00024 0.00011 -0.00015
O11 -0.00084 0.00095 -0.00001
O12 -0.00005 0.00031 0.00588
O13 0.00157 -0.00007 0.00021
O14 -0.00414 0.02533 0.01942
O15 0.00195 -0.00356 0.00072
O16 -0.00025 0.00282 0.00129
O17 -0.00010 -0.00198 0.00181
O18 0.03114 -0.00169 -0.00703
O19 -0.01508 -0.03372 0.01461
O20 0.00102 0.00134 0.00069
O21 0.00001 -0.00030 -0.00075
O22 -0.18445 -0.15627 -0.22168
O23 -0.00172 0.00260 -0.01071
O24 -0.00131 -0.00071 -0.00085
O25 -0.00793 0.00623 -0.00424
O26 0.00000 -0.00217 -0.00116
O27 0.00034 -0.00078 0.00131
O28 0.00081 -0.00217 -0.00256
O29 0.00070 0.00244 -0.00110
O30 0.00119 0.00007 -0.00037
O31 0.00300 0.00416 -0.00265
O32 -0.00296 -0.00041 0.00137
O33 -0.00104 -0.00177 -0.00230
O34 0.00086 0.00109 0.00029
O35 -0.00138 -0.00253 -0.00310
O36 0.00055 0.00116 -0.00004
K1 0.00100 0.00081 -0.00347
K2 -0.00080 0.00129 -0.00084
K3 0.00401 0.00393 -0.00878
K4 -0.00002 -0.00309 -0.00068
V1 -0.00389 -0.00419 -0.00391
V2 -0.00036 0.00036 0.00101
V3 0.00980 0.00999 0.00135
V4 0.00249 -0.00547 0.00215
V5 -0.00040 0.00065 -0.00028
V6 0.16849 0.13858 0.20153
V7 -0.01071 0.00603 0.01082
V8 0.00025 -0.00160 -0.00508
V9 0.00442 -0.00282 0.00307
V10 -0.00244 -0.00358 0.00014
V11 -0.00132 0.00185 -0.00033
V12 0.00105 0.00102 0.00303
Rb1 -0.00203 0.00303 -0.00015
Rb2 0.00080 0.00025 -0.00048
Rb3 0.00007 -0.00085 -0.00003
Rb4 -0.00141 -0.00187 0.00029
Ag1 -0.00012 -0.00036 0.00029
Ag2 -0.00024 0.00669 0.00327
Ag3 -0.00024 0.00066 0.00032
Ag4 -0.00319 -0.00062 0.00099

O22 moved by -0.00703 -0.01325 0.00000; energy -105180.527662
O1 -0.00326 0.00373 -0.00281
O2 -0.00086 -0.00052 -0.00064
O3 0.00058 -0.00173 0.00091
O4 0.00072 -0.00538 0.00060
O5 -0.00118 -0.00312 0.00224
O6 0.00157 -0.00025 -0.00063
O7 0.00061 -0.00138 -0.00058
O8 0.00025 -0.00050 -0.00203
O9 -0.01397 -0.00243 -0.00925
O10 -0.00060 -0.00049 -0.00076
O11 -0.00096 -0.00006 -0.00202
O12 0.00016 -0.00150 -0.00692
O13 -0.00119 0.00071 -0.00204
O14 0.00346 -0.02469 -0.01863
O15 -0.00395 0.00160 -0.00095
O16 0.00082 -0.00004 -0.00063
O17 0.00066 0.00285 -0.00324
O18 -0.03164 0.00049 0.00864
O19 0.01307 0.03234 -0.01330
O20 -0.00239 0.00051 0.00028
O21 -0.00023 -0.00045 -0.00099
O22 0.17901 0.15651 0.21004
O23 0.00374 -0.00311 0.01315
O24 0.00065 -0.00038 0.00022
O25 0.00723 -0.00613 0.00383
O26 -0.00038 0.00500 0.00326
O27 0.00017 0.00047 0.00023
O28 -0.00144 0.00119 0.00030
O29 -0.00092 -0.00145 0.00083
O30 -0.00003 -0.00008 -0.00051
O31 -0.00106 -0.00283 0.00239
O32 0.00341 -0.00203 -0.00109
O33 0.00198 0.00030 0.00195
O34 0.00070 0.00093 0.00106
O35 0.00225 0.00093 0.00329
O36 -0.00092 -0.00110 0.00106
K1 -0.00065 0.00005 0.00142
K2 0.00091 -0.00096 0.00120
K3 -0.00349 -0.00380 0.00816
K4 -0.00017 0.00249 0.00127
V1 0.00714 0.00079 0.00824
V2 -0.00056 0.00087 0.00191
V3 -0.01151 -0.00661 -0.00494
V4 -0.00179 0.00614 -0.00096
V5 0.00133 -0.00244 0.00292
V6 -0.16145 -0.13674 -0.19224
V7 0.01025 -0.00338 -0.01138
V8 0.00067 -0.00106 0.00562
V9 -0.00435 0.00324 -0.00168
V10 -0.00028 -0.00029 -0.00408
V11 -0.00034 0.00171 0.00156
V12 0.00226 0.00016 -0.00068
Rb1 0.00205 -0.00343 0.00021
Rb2 -0.00073 0.00028 0.00022
Rb3 0.00014 -0.00007 -0.00007
Rb4 0.00113 0.00214 0.00022
Ag1 -0.00021 0.00020 0.00016
Ag2 0.00006 -0.00833 -0.00321
Ag3 0.00057 0.00038 0.00000
Ag4 0.00296 0.00078 -0.00114

O22 moved by 0.00409 0.00243 0.01423; energy -105180.525431
O1 0.00153 -0.00175 0.00077
O2 -0.00145 0.00029 0.00060
O3 0.00198 -0.00417 0.00297
O4 -0.00064 -0.00444 -0.00274
O5 0.00180 0.00314 -0.00173
O6 -0.00358 -0.00016 0.00330
O7 -0.00060 -0.00368 0.00162
O8 -0.00141 0.00130 0.00361
O9 0.01221 0.00482 0.00652
O10 0.00024 0.00025 0.00044
O11 0.00006 0.00188 0.00200
O12 0.00162 0.00315 0.00971
O13 0.00266 -0.00130 0.00154
O14 -0.02479 0.04943 0.01569
O15 0.00220 -0.00327 0.00036
O16 -0.00055 0.00415 0.00263
O17 0.00030 -0.00231 0.00366
O18 0.04659 -0.00392 -0.03070
O19 -0.00764 -0.03859 0.03694
O20 -0.00025 0.00164 0.00181
O21 0.00008 0.00024 0.00430
O22 -0.29188 -0.17520 -0.43941
O23 -0.00336 -0.00142 -0.00916
O24 -0.00169 -0.00073 -0.00023
O25 -0.00499 0.00383 -0.00426
O26 -0.00030 -0.00037 -0.00076
O27 0.00383 -0.00383 0.00441
O28 -0.00139 -0.00072 -0.00245
O29 0.00068 0.00226 -0.00246
O30 0.00188 -0.00030 -0.00007
O31 0.00456 0.00554 -0.00375
O32 0.00019 -0.00108 -0.00131
O33 -0.00122 -0.00186 -0.00301
O34 0.00081 0.00113 0.00091
O35 -0.00633 -0.00321 -0.00674
O36 -0.00140 0.00029 -0.00307
K1 0.00134 0.00018 -0.00598
K2 -0.00197 0.00153 -0.00125
K3 -0.00180 -0.00315 0.01032
K4 -0.00005 -0.00461 -0.00126
V1 -0.00467 -0.00387 -0.00553
V2 0.00273 0.00108 -0.00201
V3 0.01611 0.02099 -0.00460
V4 0.00032 0.00127 0.00668
V5 -0.00211 0.00062 -0.00475
V6 0.27770 0.16039 0.39684
V7 -0.01100 0.00661 0.01909
V8 -0.00137 -0.00323 -0.01038
V9 0.00236 -0.00114 0.00577
V10 -0.00290 -0.00426 0.00034
V11 -0.00347 0.00483 -0.00395
V12 0.00308 -0.00012 0.00289
Rb1 0.00075 0.00059 0.00295
Rb2 0.00122 -0.00015 -0.00067
Rb3 0.00028 0.00008 -0.00152
Rb4 -0.00156 -0.00183 0.00122
Ag1 -0.00068 -0.00028 -0.00055
Ag2 -0.00220 -0.00648 0.00269
Ag3 0.00023 0.00042 -0.00047
Ag4 -0.00209 -0.00053 0.00218

O22 moved by -0.00409 -0.00243 -0.01423; energy -105180.525615
O1 -0.00370 0.00396 -0.00334
O2 -0.00035 -0.00124 -0.00145
O3 -0.00128 0.00149 -0.00075
O4 0.00000 0.00443 0.00178
O5 -0.00092 -0.00189 0.00117
O6 0.00608 -0.00078 -0.00397
O7 0.00172 0.00116 -0.00251
O8 -0.00012 -0.00062 -0.00280
O9 -0.01404 -0.00466 -0.00825
O10 -0.00059 -0.00062 -0.00136
O11 -0.00188 -0.00099 -0.00403
O12 -0.00152 -0.00438 -0.01075
O13 -0.00226 0.00195 -0.00336
O14 0.02310 -0.04772 -0.01519
O15 -0.00417 0.00128 -0.00055
O16 0.00112 -0.00139 -0.00197
O17 0.00027 0.00316 -0.00508
O18 -0.04673 0.00259 0.03148
O19 0.00572 0.03690 -0.03512
O20 -0.00107 0.00021 -0.00087
O21 -0.00028 -0.00099 -0.00607
O22 0.26902 0.16063 0.41261
O23 0.00537 0.00113 0.01122
O24 0.00099 -0.00036 -0.00042
O25 0.00413 -0.00357 0.00379
O26 -0.00007 0.00304 0.00281
O27 -0.00333 0.00352 -0.00287
O28 0.00080 -0.00033 0.00015
O29 -0.00089 -0.00122 0.00218
O30 -0.00071 0.00030 -0.00081
O31 -0.00262 -0.00419 0.00348
O32 0.00022 -0.00134 0.00160
O33 0.00213 0.00037 0.00261
O34 0.00075 0.00089 0.00043
O35 0.00720 0.00160 0.00690
O36 0.00103 -0.00022 0.00408
K1 -0.00097 0.00068 0.00389
K2 0.00207 -0.00118 0.00161
K3 0.00268 0.00366 -0.01172
K4 -0.00014 0.00394 0.00184
V1 0.00791 0.00046 0.00978
V2 -0.00368 0.00014 0.00495
V3 -0.01755 -0.01743 0.00124
V4 0.00039 -0.00059 -0.00546
V5 0.00301 -0.00238 0.00741
V6 -0.25308 -0.14612 -0.37096
V7 0.01052 -0.00394 -0.01965
V8 0.00231 0.00059 0.01092
V9 -0.00221 0.00148 -0.00433
V10 0.00017 0.00041 -0.00427
V11 0.00181 -0.00130 0.00518
V12 0.00022 0.00133 -0.00050
Rb1 -0.00091 -0.00082 -0.00293
Rb2 -0.00116 0.00069 0.00040
Rb3 -0.00007 -0.00101 0.00144
Rb4 0.00127 0.00208 -0.00071
Ag1 0.00036 0.00012 0.00101
Ag2 0.00207 0.00583 -0.00242
Ag3 0.00009 0.00062 0.00080
Ag4 0.00177 0.00067 -0.00233

O23 moved by 0.01500 0.00000 0.00000; energy -105180.527819
O1 -0.00026 0.00003 -0.00047
O2 -0.00065 -0.00124 -0.00015
O3 0.01826 -0.01926 0.01820
O4 -0.00145 0.00344 0.00093
O5 0.00043 -0.00139 0.00269
O6 -0.03219 0.00454 0.01057
O7 0.00039 -0.00113 -0.00044
O8 -0.00280 0.00121 0.00278
O9 -0.00067 -0.00022 0.00418
O10 -0.00032 -0.00369 -0.01013
O11 -0.00073 0.00065 -0.00092
O12 0.00018 -0.00039 0.00057
O13 -0.00086 0.00196 -0.00227
O14 -0.00160 0.00362 0.00074
O15 -0.00554 0.00068 -0.00255
O16 0.00062 0.00316 0.00171
O17 0.00134 0.00160 -0.00048
O18 0.00339 0.00012 -0.00161
O19 0.01197 0.02413 -0.00617
O20 0.00066 0.00103 -0.00031
O21 -0.00063 -0.00106 -0.00138
O22 -0.00300 -0.00174 -0.00423
O23 -0.20257 -0.06462 -0.21541
O24 -0.00155 -0.00200 -0.00226
O25 0.00718 -0.00418 -0.00251
O26 -0.00104 0.00216 0.00178
O27 0.00037 -0.00037 0.00108
O28 0.00155 -0.00877 -0.00465
O29 -0.00070 -0.00277 0.00086
O30 0.00041 -0.00012 -0.00024
O31 0.00117 0.00129 0.00007
O32 0.00632 -0.00181 -0.00337
O33 0.00192 -0.00098 -0.00131
O34 0.00137 0.00099 0.00193
O35 0.00053 -0.00078 -0.00023
O36 0.01078 0.01068 0.01029
K1 0.00070 -0.00061 -0.00189
K2 -0.00192 -0.00003 0.00016
K3 0.00033 -0.00017 -0.00017
K4 -0.00290 -0.00238 0.00160
V1 0.00143 -0.00134 -0.00249
V2 0.00995 0.00400 0.00353
V3 0.17728 0.06507 0.19694
V4 -0.00616 -0.00345 -0.00579
V5 0.00077 -0.00170 0.00294
V6 0.00215 -0.00912 0.01176
V7 -0.00189 0.00054 0.00161
V8 0.00126 -0.00306 -0.00213
V9 -0.00567 0.00589 0.00312
V10 -0.00120 -0.00271 -0.00324
V11 -0.00115 0.00188 0.00014
V12 0.00069 0.00548 0.00322
Rb1 0.00020 0.00040 -0.00018
Rb2 -0.00029 0.00038 -0.00009
Rb3 0.00076 -0.00013 -0.00213
Rb4 0.00161 -0.00244 0.00027
Ag1 -0.00277 0.00115 -0.00120
Ag2 0.00300 0.00123 -0.00649
Ag3 -0.00002 0.00081 0.00009
Ag4 0.01157 -0.00447 0.00314

O23 moved by -0.01500 0.00000 0.00000; energy -105180.527792
O1 -0.00192 0.00218 -0.00211
O2 -0.00117 0.00035 -0.00068
O3 -0.01740 0.01654 -0.01556
O4 0.00082 -0.00336 -0.00189
O5 0.00044 0.00268 -0.00327
O6 0.03415 -0.00540 -0.01111
O7 0.00072 -0.00144 -0.00041
O8 0.00129 -0.00052 -0.00198
O9 -0.00111 0.00042 -0.00596
O10 -0.00015 0.00334 0.00923
O11 -0.00110 0.00022 -0.00113
O12 -0.00010 -0.00082 -0.00162
O13 0.00123 -0.00129 0.00041
O14 0.00086 -0.00321 -0.00047
O15 0.00373 -0.00270 0.00242
O16 -0.00005 -0.00039 -0.00105
O17 -0.00077 -0.00071 -0.00097
O18 -0.00425 -0.00126 0.00321
O19 -0.01351 -0.02456 0.00735
O20 -0.00203 0.00082 0.00126
O21 0.00041 0.00030 -0.00040
O22 0.00274 0.00139 0.00280
O23 0.20384 0.06051 0.20877
O24 0.00088 0.00091 0.00162
O25 -0.00784 0.00427 0.00206
O26 0.00068 0.00044 0.00023
O27 0.00013 0.00006 0.00045
O28 -0.00219 0.00780 0.00239
O29 0.00046 0.00378 -0.00112
O30 0.00075 0.00013 -0.00064
O31 0.00071 -0.00006 -0.00025
O32 -0.00591 -0.00063 0.00368
O33 -0.00098 -0.00049 0.00096
O34 0.00018 0.00101 -0.00060
O35 0.00044 -0.00078 0.00051
O36 -0.01127 -0.01075 -0.00935
K1 -0.00035 0.00144 -0.00014
K2 0.00203 0.00035 0.00022
K3 0.00017 0.00035 -0.00023
K4 0.00273 0.00180 -0.00101
V1 0.00182 -0.00210 0.00678
V2 -0.01081 -0.00278 -0.00055
V3 -0.17654 -0.05898 -0.19165
V4 0.00687 0.00407 0.00694
V5 0.00020 -0.00011 -0.00024
V6 -0.00039 0.00964 -0.01231
V7 0.00143 0.00213 -0.00240
V8 -0.00032 0.00039 0.00270
V9 0.00575 -0.00547 -0.00177
V10 -0.00153 -0.00105 -0.00072
V11 -0.00049 0.00169 0.00111
V12 0.00262 -0.00429 -0.00086
Rb1 -0.00014 -0.00075 0.00024
Rb2 0.00035 0.00014 -0.00017
Rb3 -0.00055 -0.00078 0.00204
Rb4 -0.00191 0.00275 0.00021
Ag1 0.00242 -0.00130 0.00165
Ag2 -0.00311 -0.00147 0.00692
Ag3 0.00035 0.00023 0.00023
Ag4 -0.01329 0.00533 -0.00379

O23 moved by 0.00703 0.01325 0.00000; energy -105180.527964
O1 -0.00064 0.00052 -0.00059
O2 -0.00121 -0.00022 0.00014
O3 0.00811 -0.04347 -0.00444
O4 -0.00098 0.00270 0.00056
O5 0.00000 -0.00156 0.00224
O6 -0.02152 0.00185 0.01249
O7 -0.00005 -0.00269 0.00041
O8 -0.00176 0.00087 0.00205
O9 -0.00118 -0.00018 0.00060
O10 -0.00016 -0.00305 -0.00672
O11 -0.00074 0.00063 -0.00102
O12 0.00030 -0.00054 0.00021
O13 -0.00140 0.00356 -0.00380
O14 -0.00105 0.00394 0.00068
O15 -0.00154 -0.00124 -0.00060
O16 0.00042 0.00267 0.00144
O17 0.00146 0.00191 -0.00068
O18 0.00472 0.00103 -0.00176
O19 0.01372 0.01788 0.00166
O20 -0.00191 0.00138 0.00012
O21 -0.00094 -0.00115 -0.00174
O22 0.00049 0.00098 -0.00441
O23 -0.15108 -0.12637 -0.19754
O24 -0.00083 -0.00152 -0.00126
O25 0.00013 -0.00152 -0.00126
O26 -0.00132 0.00325 0.00318
O27 0.00041 -0.00037 0.00100
O28 -0.00119 -0.00048 -0.00148
O29 -0.00078 0.00026 -0.00118
O30 -0.00056 -0.00001 0.00039
O31 0.00080 0.00202 0.00072
O32 0.00392 -0.00140 -0.00182
O33 0.00128 -0.00141 -0.00212
O34 0.00158 0.00122 0.00234
O35 0.00074 -0.00063 0.00023
O36 0.00931 0.00567 0.00847
K1 0.00031 -0.00078 -0.00202
K2 -0.00138 0.00008 0.00035
K3 0.00016 -0.00011 -0.00009
K4 -0.00344 -0.00195 0.00174
V1 0.00215 -0.00085 -0.00084
V2 0.00969 0.00433 0.00328
V3 0.14415 0.13334 0.19128
V4 -0.00446 -0.00261 -0.00497
V5 0.00226 -0.00333 0.00355
V6 -0.00242 -0.00997 0.00962
V7 -0.00233 0.00021 0.00096
V8 0.00065 -0.00270 -0.00147
V9 -0.00154 0.00186 0.00436
V10 -0.00026 -0.00351 -0.00469
V11 -0.00037 0.00239 -0.00041
V12 0.00361 0.00076 0.00274
Rb1 0.00047 -0.00029 0.00023
Rb2 -0.00008 0.00038 -0.00045
Rb3 0.00052 -0.00004 -0.00178
Rb4 0.00138 0.01001 0.00226
Ag1 -0.00237 0.00069 -0.00099
Ag2 0.00311 0.00235 -0.00637
Ag3 0.00013 0.00054 -0.00019
Ag4 -0.00649 0.00472 -0.00261

O23 moved by -0.00703 -0.01325 0.00000; energy -105180.527954
O1 -0.00155 0.00170 -0.00202
O2 -0.00057 -0.00077 -0.00100
O3 -0.00732 0.04039 0.00634
O4 0.00034 -0.00262 -0.00153
O5 0.00088 0.00285 -0.00284
O6 0.02420 -0.00285 -0.01337
O7 0.00119 0.00022 -0.00133
O8 0.00026 -0.00019 -0.00129
O9 -0.00063 0.00037 -0.00238
O10 -0.00019 0.00271 0.00585
O11 -0.00108 0.00024 -0.00102
O12 -0.00023 -0.00067 -0.00128
O13 0.00179 -0.00295 0.00200
O14 0.00032 -0.00358 -0.00040
O15 -0.00052 -0.00068 0.00036
O16 0.00015 0.00007 -0.00080
O17 -0.00091 -0.00106 -0.00077
O18 -0.00567 -0.00221 0.00342
O19 -0.01515 -0.01858 -0.00012
O20 0.00057 0.00046 0.00085
O21 0.00074 0.00040 -0.00002
O22 -0.00068 -0.00122 0.00300
O23 0.14989 0.12766 0.19287
O24 0.00018 0.00043 0.00064
O25 -0.00091 0.00166 0.00086
O26 0.00099 -0.00066 -0.00121
O27 0.00008 0.00008 0.00051
O28 0.00055 -0.00054 -0.00077
O29 0.00058 0.00074 0.00093
O30 0.00177 0.00001 -0.00131
O31 0.00112 -0.00076 -0.00097
O32 -0.00353 -0.00103 0.00214
O33 -0.00034 -0.00005 0.00179
O34 -0.00005 0.00079 -0.00105
O35 0.00021 -0.00095 0.00001
O36 -0.00983 -0.00566 -0.00754
K1 0.00004 0.00164 -0.00001
K2 0.00150 0.00025 0.00001
K3 0.00034 0.00030 -0.00030
K4 0.00331 0.00135 -0.00117
V1 0.00111 -0.00258 0.00521
V2 -0.01081 -0.00311 -0.00032
V3 -0.14313 -0.13018 -0.18753
V4 0.00522 0.00327 0.00617
V5 -0.00132 0.00159 -0.00091
V6 0.00420 0.01064 -0.01035
V7 0.00195 0.00240 -0.00170
V8 0.00029 0.00007 0.00208
V9 0.00161 -0.00147 -0.00302
V10 -0.00251 -0.00024 0.00083
V11 -0.00131 0.00113 0.00171
V12 -0.00033 0.00043 -0.00043
Rb1 -0.00042 -0.00006 -0.00016
Rb2 0.00014 0.00015 0.00020
Rb3 -0.00031 -0.00089 0.00172
Rb4 -0.00162 -0.01059 -0.00200
Ag1 0.00204 -0.00085 0.00145
Ag2 -0.00320 -0.00271 0.00691
Ag3 0.00020 0.00051 0.00053
Ag4 0.00639 -0.00474 0.00252

O23 moved by 0.00409 0.00243 0.01423; energy -105180.525585
O1 0.00096 -0.00126 0.00122
O2 -0.00224 0.00229 0.00167
O3 0.02930 -0.04956 0.01696
O4 -0.00150 0.00385 0.00158
O5 0.00083 -0.00075 0.00336
O6 -0.03509 0.01386 0.03473
O7 -0.00177 -0.00551 0.00309
O8 -0.00437 0.00182 0.00524
O9 0.00414 -0.00074 0.00931
O10 -0.00325 -0.00296 -0.01027
O11 -0.00113 0.00063 -0.00075
O12 0.00093 0.00013 -0.00054
O13 -0.00075 -0.00055 -0.00210
O14 -0.00051 0.00316 -0.00040
O15 -0.00365 -0.00030 -0.00226
O16 0.00022 0.00497 0.00307
O17 0.00094 0.00053 0.00032
O18 0.00412 0.00094 -0.00222
O19 0.02076 0.04332 -0.02649
O20 0.00104 0.00093 -0.00184
O21 -0.00084 -0.00133 -0.00079
O22 -0.00843 -0.00897 -0.00854
O23 -0.27686 -0.14358 -0.43006
O24 -0.00166 -0.00251 -0.00339
O25 -0.01082 0.00412 -0.00329
O26 -0.00251 0.00697 0.00598
O27 0.00065 -0.00113 0.00192
O28 0.00092 -0.00550 -0.00483
O29 0.00106 0.00218 -0.00264
O30 -0.00252 0.00003 0.00206
O31 0.00106 0.00185 0.00024
O32 0.00372 -0.00125 -0.00141
O33 0.00031 -0.00298 -0.00629
O34 0.00280 0.00150 0.00444
O35 0.00078 -0.00062 0.00067
O36 0.01122 0.00889 0.00824
K1 0.00040 -0.00180 -0.00223
K2 -0.00184 0.00002 0.00111
K3 0.00033 0.00018 -0.00108
K4 -0.00164 -0.00119 0.00261
V1 -0.00027 -0.00266 -0.00848
V2 0.02393 0.00336 -0.00189
V3 0.25028 0.14050 0.40010
V4 -0.00504 -0.00390 -0.00689
V5 0.00060 0.00060 0.00303
V6 0.00292 -0.01207 0.02239
V7 -0.00257 0.00042 0.00123
V8 0.00253 -0.00369 -0.00441
V9 0.00101 -0.00154 0.01029
V10 0.00090 -0.00575 -0.00719
V11 0.00137 0.00428 -0.00317
V12 0.00099 0.00268 0.00734
Rb1 0.00014 0.00063 -0.00033
Rb2 0.00009 0.00034 -0.00160
Rb3 0.00037 0.00043 -0.00485
Rb4 0.00162 0.00175 0.00300
Ag1 -0.00470 0.00153 -0.00184
Ag2 0.00172 0.00225 -0.00379
Ag3 -0.00039 0.00039 -0.00082
Ag4 -0.00062 0.00080 0.00146

O23 moved by -0.00409 -0.00243 -0.01423; energy -105180.525717
O1 -0.00314 0.00348 -0.00380
O2 0.00041 -0.00318 -0.00250
O3 -0.02790 0.04518 -0.01450
O4 0.00086 -0.00373 -0.00252
O5 0.00003 0.00200 -0.00389
O6 0.03663 -0.01446 -0.03469
O7 0.00287 0.00295 -0.00395
O8 0.00288 -0.00112 -0.00442
O9 -0.00595 0.00096 -0.01107
O10 0.00289 0.00248 0.00904
O11 -0.00070 0.00025 -0.00131
O12 -0.00083 -0.00134 -0.00030
O13 0.00107 0.00128 0.00020
O14 -0.00025 -0.00270 0.00070
O15 0.00167 -0.00166 0.00208
O16 0.00036 -0.00214 -0.00237
O17 -0.00036 0.00036 -0.00177
O18 -0.00492 -0.00209 0.00379
O19 -0.02220 -0.04316 0.02666
O20 -0.00240 0.00091 0.00279
O21 0.00060 0.00054 -0.00100
O22 0.00808 0.00852 0.00705
O23 0.25681 0.13233 0.40407
O24 0.00097 0.00138 0.00270
O25 0.00993 -0.00391 0.00290
O26 0.00214 -0.00437 -0.00399
O27 -0.00015 0.00081 -0.00040
O28 -0.00151 0.00436 0.00252
O29 -0.00128 -0.00117 0.00236
O30 0.00369 -0.00002 -0.00295
O31 0.00083 -0.00059 -0.00043
O32 -0.00329 -0.00118 0.00172
O33 0.00064 0.00148 0.00586
O34 -0.00124 0.00051 -0.00309
O35 0.00018 -0.00095 -0.00040
O36 -0.01162 -0.00884 -0.00713
K1 -0.00005 0.00262 0.00019
K2 0.00191 0.00030 -0.00073
K3 0.00017 0.00001 0.00069
K4 0.00138 0.00055 -0.00199
V1 0.00351 -0.00076 0.01273
V2 -0.02444 -0.00202 0.00505
V3 -0.22978 -0.12568 -0.37461
V4 0.00573 0.00449 0.00796
V5 0.00041 -0.00240 -0.00030
V6 -0.00104 0.01260 -0.02274
V7 0.00212 0.00222 -0.00197
V8 -0.00164 0.00095 0.00487
V9 -0.00085 0.00189 -0.00881
V10 -0.00364 0.00196 0.00321
V11 -0.00302 -0.00071 0.00443
V12 0.00231 -0.00140 -0.00490
Rb1 -0.00008 -0.00098 0.00039
Rb2 -0.00002 0.00019 0.00132
Rb3 -0.00013 -0.00133 0.00470
Rb4 -0.00188 -0.00171 -0.00256
Ag1 0.00423 -0.00164 0.00224
Ag2 -0.00156 -0.00244 0.00356
Ag3 0.00072 0.00065 0.00114
Ag4 -0.00013 -0.00047 -0.00184

O24 moved by 0.01500 0.00000 0.00000; energy -105180.527894
O1 0.00029 -0.00113 0.00120
O2 -0.00198 0.00090 -0.00144
O3 -0.00012 -0.00190 0.00069
O4 -0.00047 0.00039 -0.00020
O5 -0.00018 -0.00051 0.00067
O6 0.00087 -0.00102 -0.00150
O7 0.00227 0.00257 -0.00264
O8 0.00042 -0.00029 0.00080
O9 -0.00027 0.00071 0.00085
O10 -0.00039 0.00091 -0.00251
O11 0.01035 0.00762 0.00838
O12 0.00027 -0.00046 -0.00049
O13 0.00303 -0.00212 -0.00042
O14 0.00235 -0.00319 -0.00328
O15 0.00039 -0.00152 0.00113
O16 -0.00022 0.00133 -0.00007
O17 0.00381 0.00422 -0.00326
O18 0.00149 -0.00027 0.00072
O19 -0.00107 -0.00179 0.00050
O20 0.02273 0.00445 0.00045
O21 0.00030 -0.00037 -0.00438
O22 -0.00140 -0.00057 -0.00167
O23 -0.00018 -0.00011 0.00013
O24 -0.19092 -0.07371 -0.19709
O25 -0.00014 -0.00042 0.00044
O26 -0.00054 0.00213 0.00177
O27 0.00265 -0.00230 0.00198
O28 -0.03367 0.02718 -0.00491
O29 -0.00880 -0.02166 0.01339
O30 -0.00177 0.00076 0.00226
O31 0.00087 -0.00061 0.00164
O32 -0.00142 -0.00112 0.00115
O33 -0.00211 0.00033 -0.00627
O34 0.00031 0.00088 0.00231
O35 0.00064 -0.00056 0.00095
O36 0.00008 0.00003 0.00054
K1 0.00676 -0.00122 0.00024
K2 -0.00071 -0.00110 0.00034
K3 0.00001 0.00014 -0.00010
K4 -0.00318 -0.00268 0.00184
V1 0.00047 0.00043 -0.00056
V2 0.00026 -0.00174 0.00531
V3 0.00027 0.00326 -0.00002
V4 0.00120 0.00044 -0.00063
V5 -0.01013 0.00135 0.01162
V6 -0.00051 0.00365 0.00211
V7 -0.00145 0.00223 -0.00219
V8 -0.00129 -0.00294 0.00173
V9 0.00776 0.00791 0.00203
V10 -0.00022 -0.00199 -0.00513
V11 -0.00642 -0.00165 -0.00564
V12 0.19478 0.06334 0.19138
Rb1 0.00058 -0.00003 -0.00183
Rb2 0.00008 0.00009 -0.00047
Rb3 0.00019 -0.00004 0.00018
Rb4 -0.00121 0.00082 -0.00077
Ag1 0.00140 -0.00902 -0.00234
Ag2 -0.00002 -0.00016 -0.00014
Ag3 0.00439 0.00236 -0.00744
Ag4 -0.00049 -0.00220 -0.00136

O24 moved by -0.01500 0.00000 0.00000; energy -105180.527900
O1 -0.00248 0.00334 -0.00376
O2 0.00017 -0.00180 0.00058
O3 0.00082 -0.00077 0.00153
O4 -0.00017 -0.00028 -0.00075
O5 0.00105 0.00176 -0.00122
O6 0.00167 0.00005 0.00080
O7 -0.00112 -0.00503 0.00171
O8 -0.00191 0.00096 -0.00001
O9 -0.00152 -0.00052 -0.00260
O10 0.00004 -0.00128 0.00159
O11 -0.01202 -0.00662 -0.01029
O12 -0.00020 -0.00075 -0.00056
O13 -0.00265 0.00278 -0.00142
O14 -0.00304 0.00354 0.00351
O15 -0.00240 -0.00043 -0.00134
O16 0.00079 0.00146 0.00073
O17 -0.00321 -0.00333 0.00179
O18 -0.00238 -0.00088 0.00090
O19 -0.00068 0.00096 0.00060
O20 -0.02435 -0.00283 0.00009
O21 -0.00055 -0.00038 0.00264
O22 0.00119 0.00027 0.00027
O23 0.00226 -0.00026 0.00224
O24 0.19099 0.07641 0.20434
O25 -0.00057 0.00049 -0.00083
O26 0.00019 0.00047 0.00023
O27 -0.00213 0.00198 -0.00045
O28 0.03341 -0.02852 0.00297
O29 0.00857 0.02257 -0.01349
O30 0.00293 -0.00075 -0.00313
O31 0.00104 0.00188 -0.00184
O32 0.00182 -0.00132 -0.00083
O33 0.00304 -0.00179 0.00591
O34 0.00122 0.00113 -0.00100
O35 0.00031 -0.00102 -0.00068
O36 -0.00045 0.00004 0.00051
K1 -0.00574 0.00169 -0.00208
K2 0.00082 0.00143 0.00003
K3 0.00048 0.00004 -0.00028
K4 0.00297 0.00204 -0.00122
V1 0.00279 -0.00383 0.00486
V2 -0.00121 0.00292 -0.00236
V3 -0.00206 0.00008 -0.00357
V4 -0.00047 0.00019 0.00178
V5 0.01103 -0.00316 -0.00898
V6 0.00221 -0.00300 -0.00282
V7 0.00103 0.00038 0.00143
V8 0.00221 0.00028 -0.00114
V9 -0.00766 -0.00737 -0.00071
V10 -0.00251 -0.00178 0.00119
V11 0.00471 0.00516 0.00688
V12 -0.19334 -0.06496 -0.19724
Rb1 -0.00051 -0.00034 0.00188
Rb2 -0.00002 0.00044 0.00021
Rb3 0.00002 -0.00088 -0.00026
Rb4 0.00093 -0.00054 0.00125
Ag1 -0.00164 0.00867 0.00277
Ag2 0.00000 -0.00009 0.00066
Ag3 -0.00393 -0.00131 0.00777
Ag4 0.00024 0.00237 0.00123

O24 moved by 0.00703 0.01325 0.00000; energy -105180.527832
O1 -0.00081 -0.00010 -0.00055
O2 -0.00103 0.00779 -0.00237
O3 -0.00568 0.00392 -0.00208
O4 -0.00048 0.00033 -0.00014
O5 0.00023 0.00048 -0.00006
O6 -0.00161 0.00050 0.00048
O7 0.00294 0.00474 -0.00407
O8 -0.00015 0.00032 0.00038
O9 -0.00063 0.00058 0.00030
O10 0.00033 0.00126 -0.00155
O11 0.01494 0.00594 0.00989
O12 0.00009 -0.00057 -0.00089
O13 0.00255 -0.00247 -0.00034
O14 0.00090 -0.00178 -0.00146
O15 0.00082 -0.00151 0.00134
O16 -0.00038 -0.00276 -0.00190
O17 0.00260 0.00345 -0.00304
O18 0.00100 -0.00026 0.00096
O19 -0.00028 0.00047 0.00005
O20 0.02622 0.00026 -0.00687
O21 -0.00279 -0.00187 -0.00420
O22 -0.00107 -0.00031 -0.00122
O23 -0.00081 -0.00044 -0.00070
O24 -0.15422 -0.14335 -0.20399
O25 -0.00092 0.00070 0.00011
O26 -0.00079 0.00271 0.00185
O27 0.00299 -0.00281 0.00235
O28 -0.00627 0.02299 0.01654
O29 -0.01118 -0.03100 0.01129
O30 -0.00112 0.00099 0.00242
O31 0.00067 -0.00174 0.00237
O32 0.00031 -0.00144 0.00016
O33 -0.00283 0.00033 -0.00949
O34 0.00050 0.00129 0.00627
O35 0.00070 -0.00076 0.00124
O36 0.00012 0.00005 0.00063
K1 -0.00143 0.00387 -0.00121
K2 -0.00104 -0.00150 0.00015
K3 0.00003 0.00030 -0.00018
K4 -0.00331 -0.00196 0.00169
V1 0.00099 -0.00108 0.00103
V2 0.00178 -0.00723 0.00392
V3 0.00295 -0.00152 0.00019
V4 0.00029 -0.00007 0.00005
V5 -0.00720 0.00448 0.01303
V6 0.00035 0.00136 0.00125
V7 -0.00136 0.00292 -0.00277
V8 -0.00084 -0.00264 0.00222
V9 0.00738 0.00796 0.00214
V10 -0.00125 -0.00243 -0.00670
V11 -0.00781 -0.00285 -0.00621
V12 0.14073 0.12361 0.18675
Rb1 0.00057 0.00023 -0.00208
Rb2 -0.00003 -0.00012 -0.00007
Rb3 0.00072 -0.00058 -0.00020
Rb4 -0.00081 0.00104 -0.00062
Ag1 0.00137 0.01038 0.00257
Ag2 0.00017 -0.00045 0.00013
Ag3 0.00318 0.00300 -0.00722
Ag4 -0.00028 -0.00267 -0.00156

O24 moved by -0.00703 -0.01325 0.00000; energy -105180.527847
O1 -0.00138 0.00233 -0.00206
O2 -0.00079 -0.00882 0.00156
O3 0.00632 -0.00655 0.00430
O4 -0.00016 -0.00024 -0.00082
O5 0.00066 0.00081 -0.00053
O6 0.00416 -0.00142 -0.00117
O7 -0.00180 -0.00722 0.00315
O8 -0.00130 0.00037 0.00036
O9 -0.00117 -0.00041 -0.00209
O10 -0.00067 -0.00163 0.00065
O11 -0.01654 -0.00502 -0.01180
O12 -0.00004 -0.00066 -0.00020
O13 -0.00219 0.00314 -0.00149
O14 -0.00165 0.00217 0.00176
O15 -0.00285 -0.00043 -0.00157
O16 0.00093 0.00532 0.00246
O17 -0.00206 -0.00261 0.00161
O18 -0.00192 -0.00090 0.00068
O19 -0.00147 -0.00125 0.00106
O20 -0.02796 0.00157 0.00776
O21 0.00264 0.00112 0.00248
O22 0.00087 0.00002 -0.00016
O23 0.00289 0.00008 0.00308
O24 0.15735 0.14119 0.21211
O25 0.00013 -0.00055 -0.00054
O26 0.00044 -0.00012 0.00013
O27 -0.00248 0.00249 -0.00083
O28 0.00559 -0.02416 -0.01922
O29 0.01115 0.03254 -0.01169
O30 0.00229 -0.00097 -0.00331
O31 0.00123 0.00302 -0.00260
O32 0.00018 -0.00100 0.00010
O33 0.00381 -0.00169 0.00915
O34 0.00101 0.00071 -0.00495
O35 0.00024 -0.00082 -0.00099
O36 -0.00048 0.00003 0.00042
K1 0.00179 -0.00298 -0.00081
K2 0.00116 0.00183 0.00020
K3 0.00046 -0.00011 -0.00020
K4 0.00310 0.00135 -0.00109
V1 0.00226 -0.00235 0.00337
V2 -0.00276 0.00841 -0.00097
V3 -0.00475 0.00481 -0.00383
V4 0.00038 0.00068 0.00114
V5 0.00822 -0.00632 -0.01052
V6 0.00139 -0.00077 -0.00202
V7 0.00098 -0.00033 0.00204
V8 0.00174 0.00006 -0.00158
V9 -0.00737 -0.00763 -0.00084
V10 -0.00147 -0.00133 0.00284
V11 0.00613 0.00637 0.00749
V12 -0.14124 -0.12312 -0.19302
Rb1 -0.00052 -0.00058 0.00215
Rb2 0.00009 0.00064 -0.00017
Rb3 -0.00051 -0.00035 0.00013
Rb4 0.00055 -0.00076 0.00111
Ag1 -0.00164 -0.00912 -0.00172
Ag2 -0.00017 0.00019 0.00041
Ag3 -0.00283 -0.00186 0.00766
Ag4 0.00003 0.00285 0.00142

O24 moved by 0.00409 0.00243 0.01423; energy -105180.525761
O1 0.00350 -0.00423 0.00440
O2 -0.00224 -0.01051 -0.00337
O3 -0.00317 0.00189 -0.00228
O4 -0.00102 0.00086 0.00065
O5 -0.00118 -0.00241 0.00246
O6 0.00345 -0.00027 -0.00296
O7 0.00229 0.00225 -0.00226
O8 0.00056 -0.00008 0.00026
O9 0.00061 0.00161 0.00293
O10 -0.00200 0.00077 -0.00635
O11 0.01359 0.00737 0.00744
O12 0.00035 -0.00040 -0.00001
O13 0.00264 -0.00120 -0.00142
O14 -0.00126 -0.00037 -0.00114
O15 0.00227 -0.00263 0.00271
O16 -0.00034 -0.00059 -0.00159
O17 0.00343 0.00366 -0.00364
O18 -0.00021 -0.00010 0.00182
O19 -0.00015 0.00093 -0.00140
O20 0.04675 -0.00078 -0.02536
O21 -0.01033 -0.00317 -0.00848
O22 -0.00141 -0.00034 -0.00058
O23 -0.00134 -0.00026 -0.00184
O24 -0.24472 -0.15633 -0.39833
O25 0.00157 -0.00226 0.00187
O26 -0.00131 0.00441 0.00350
O27 0.00334 -0.00307 0.00296
O28 -0.02619 0.04586 0.01587
O29 -0.00394 -0.03724 0.03406
O30 -0.00037 0.00101 0.00301
O31 0.00031 -0.00351 0.00472
O32 -0.00443 -0.00140 0.00372
O33 -0.00335 -0.00227 -0.00954
O34 0.00225 0.00588 0.01111
O35 0.00146 -0.00031 -0.00055
O36 -0.00004 -0.00035 0.00089
K1 0.00051 0.00213 0.00169
K2 -0.00093 -0.00145 0.00109
K3 0.00030 0.00014 -0.00106
K4 -0.00158 -0.00123 0.00263
V1 -0.00087 0.00273 -0.00305
V2 -0.00194 0.00177 0.01087
V3 0.00053 0.00014 0.00432
V4 0.00350 0.00123 -0.00345
V5 -0.01016 0.00598 0.02255
V6 0.00229 0.00004 0.00120
V7 -0.00109 0.00443 -0.00486
V8 -0.00135 -0.00325 0.00199
V9 0.01260 0.02035 -0.00329
V10 -0.00313 -0.00329 -0.01249
V11 -0.00778 -0.00161 -0.00715
V12 0.22799 0.13596 0.36724
Rb1 0.00078 -0.00042 -0.00471
Rb2 0.00010 0.00020 -0.00152
Rb3 0.00087 -0.00070 -0.00031
Rb4 -0.00194 0.00134 -0.00099
Ag1 0.00037 -0.00296 0.00162
Ag2 -0.00040 -0.00058 -0.00084
Ag3 0.00282 0.00094 -0.00260
Ag4 -0.00084 -0.00430 -0.00218

O24 moved by -0.00409 -0.00243 -0.01423; energy -105180.525605
O1 -0.00568 0.00647 -0.00700
O2 0.00042 0.00974 0.00251
O3 0.00393 -0.00463 0.00454
O4 0.00039 -0.00078 -0.00162
O5 0.00206 0.00370 -0.00306
O6 -0.00091 -0.00068 0.00229
O7 -0.00116 -0.00474 0.00135
O8 -0.00205 0.00077 0.00050
O9 -0.00243 -0.00145 -0.00474
O10 0.00167 -0.00117 0.00552
O11 -0.01534 -0.00648 -0.00955
O12 -0.00029 -0.00082 -0.00105
O13 -0.00233 0.00192 -0.00044
O14 0.00047 0.00083 0.00150
O15 -0.00436 0.00072 -0.00298
O16 0.00092 0.00331 0.00220
O17 -0.00293 -0.00288 0.00225
O18 -0.00073 -0.00107 -0.00019
O19 -0.00160 -0.00172 0.00251
O20 -0.04911 0.00282 0.02728
O21 0.01033 0.00247 0.00684
O22 0.00125 0.00005 -0.00078
O23 0.00347 -0.00010 0.00427
O24 0.26473 0.16886 0.42531
O25 -0.00235 0.00243 -0.00231
O26 0.00097 -0.00183 -0.00153
O27 -0.00286 0.00278 -0.00146
O28 0.02667 -0.04833 -0.01842
O29 0.00388 0.03929 -0.03506
O30 0.00158 -0.00101 -0.00395
O31 0.00158 0.00478 -0.00498
O32 0.00493 -0.00103 -0.00346
O33 0.00440 0.00078 0.00951
O34 -0.00073 -0.00385 -0.00982
O35 -0.00052 -0.00129 0.00057
O36 -0.00032 0.00044 0.00017
K1 0.00006 -0.00140 -0.00366
K2 0.00107 0.00181 -0.00074
K3 0.00019 0.00004 0.00069
K4 0.00147 0.00067 -0.00205
V1 0.00415 -0.00619 0.00747
V2 0.00100 -0.00069 -0.00806
V3 -0.00239 0.00321 -0.00803
V4 -0.00283 -0.00062 0.00463
V5 0.01112 -0.00794 -0.02027
V6 -0.00058 0.00050 -0.00200
V7 0.00079 -0.00183 0.00425
V8 0.00229 0.00067 -0.00141
V9 -0.01286 -0.02030 0.00445
V10 0.00040 -0.00046 0.00867
V11 0.00616 0.00516 0.00852
V12 -0.24591 -0.14817 -0.39331
Rb1 -0.00075 0.00005 0.00486
Rb2 -0.00005 0.00031 0.00129
Rb3 -0.00067 -0.00023 0.00024
Rb4 0.00170 -0.00108 0.00148
Ag1 -0.00064 0.00323 -0.00096
Ag2 0.00039 0.00033 0.00138
Ag3 -0.00266 -0.00002 0.00371
Ag4 0.00060 0.00460 0.00210

O25 moved by 0.01500 0.00000 0.00000; energy -105180.527319
O1 -0.00124 0.00128 -0.00142
O2 -0.00081 -0.00115 -0.00045
O3 -0.00135 0.00128 -0.00306
O4 0.00186 -0.00319 -0.00247
O5 0.00273 0.00564 -0.00470
O6 0.00597 -0.00193 -0.00359
O7 0.00067 -0.00094 -0.00070
O8 0.00043 -0.00032 -0.00074
O9 -0.00435 0.00162 -0.00201
O10 0.00173 0.00058 0.00113
O11 0.00036 0.00068 0.00105
O12 0.00135 -0.00074 0.00453
O13 0.00017 0.00092 -0.00140
O14 0.00172 -0.00469 -0.00150
O15 -0.00233 0.00222 -0.00183
O16 -0.00078 0.00324 0.00177
O17 -0.00050 -0.00091 0.00018
O18 -0.00379 -0.00048 0.00237
O19 -0.00139 -0.00374 -0.00106
O20 -0.00432 0.00105 0.00287
O21 -0.00011 -0.00028 -0.00046
O22 -0.00121 -0.00813 -0.00384
O23 0.00846 -0.00355 -0.01125
O24 -0.00011 -0.00124 0.00184
O25 -0.26857 0.23198 -0.13287
O26 0.00149 0.01267 0.00886
O27 0.00005 -0.00021 0.00049
O28 0.00096 -0.00338 -0.00191
O29 -0.02934 -0.02202 0.00628
O30 -0.00361 0.00017 0.00175
O31 0.00112 0.00341 -0.00236
O32 0.03254 -0.01371 -0.01803
O33 0.01689 0.00934 0.03100
O34 0.00230 0.00234 0.00365
O35 -0.00009 -0.00104 -0.00005
O36 0.00348 0.00171 0.00280
K1 -0.00043 0.00121 -0.00086
K2 0.00060 -0.00285 -0.00089
K3 0.00014 0.00132 -0.00071
K4 -0.00312 0.00087 -0.00086
V1 -0.00060 -0.00371 0.00421
V2 -0.00441 0.00051 0.00100
V3 -0.00200 0.00596 0.01263
V4 -0.01746 -0.00255 0.00766
V5 0.00273 -0.00153 -0.00038
V6 0.00392 0.00794 0.00327
V7 0.00262 -0.00237 0.00060
V8 -0.00050 -0.00226 -0.00278
V9 0.24737 -0.20637 0.11758
V10 0.00231 -0.00997 -0.00630
V11 0.00000 0.00048 -0.00189
V12 0.00271 0.00983 -0.00782
Rb1 -0.00005 0.00137 0.00091
Rb2 0.00425 -0.00074 -0.00157
Rb3 -0.00024 -0.00058 0.00060
Rb4 -0.00337 -0.00347 0.00160
Ag1 0.00131 -0.00007 -0.00280
Ag2 0.00587 -0.00236 0.00281
Ag3 0.00027 0.00047 -0.00053
Ag4 -0.00234 0.00044 -0.00034

O25 moved by -0.01500 0.00000 0.00000; energy -105180.527358
O1 -0.00093 0.00092 -0.00116
O2 -0.00100 0.00019 -0.00038
O3 0.00204 -0.00394 0.00527
O4 -0.00247 0.00325 0.00147
O5 -0.00184 -0.00428 0.00406
O6 -0.00344 0.00099 0.00291
O7 0.00046 -0.00156 -0.00019
O8 -0.00193 0.00101 0.00154
O9 0.00273 -0.00147 0.00033
O10 -0.00208 -0.00095 -0.00204
O11 -0.00216 0.00020 -0.00308
O12 -0.00125 -0.00046 -0.00553
O13 0.00019 -0.00027 -0.00043
O14 -0.00243 0.00503 0.00177
O15 0.00028 -0.00417 0.00160
O16 0.00135 -0.00046 -0.00111
O17 0.00105 0.00175 -0.00161
O18 0.00287 -0.00071 -0.00074
O19 -0.00030 0.00299 0.00215
O20 0.00289 0.00079 -0.00186
O21 -0.00011 -0.00048 -0.00130
O22 0.00099 0.00784 0.00241
O23 -0.00656 0.00324 0.01378
O24 -0.00054 0.00017 -0.00241
O25 0.26226 -0.21968 0.12581
O26 -0.00187 -0.01009 -0.00692
O27 0.00045 -0.00009 0.00103
O28 -0.00160 0.00235 -0.00036
O29 0.02854 0.02256 -0.00646
O30 0.00480 -0.00014 -0.00265
O31 0.00077 -0.00216 0.00214
O32 -0.03162 0.01095 0.01811
O33 -0.01573 -0.01075 -0.03089
O34 -0.00075 -0.00033 -0.00234
O35 0.00102 -0.00057 0.00029
O36 -0.00382 -0.00162 -0.00173
K1 0.00075 -0.00034 -0.00118
K2 -0.00045 0.00317 0.00128
K3 0.00036 -0.00112 0.00032
K4 0.00290 -0.00146 0.00145
V1 0.00378 0.00024 0.00006
V2 0.00345 0.00071 0.00192
V3 0.00016 -0.00272 -0.01632
V4 0.01801 0.00310 -0.00640
V5 -0.00174 -0.00024 0.00301
V6 -0.00221 -0.00726 -0.00395
V7 -0.00298 0.00503 -0.00134
V8 0.00143 -0.00040 0.00331
V9 -0.24049 0.19483 -0.10910
V10 -0.00508 0.00616 0.00237
V11 -0.00166 0.00305 0.00315
V12 0.00061 -0.00854 0.00998
Rb1 0.00011 -0.00172 -0.00082
Rb2 -0.00417 0.00128 0.00118
Rb3 0.00046 -0.00036 -0.00068
Rb4 0.00309 0.00376 -0.00111
Ag1 -0.00163 -0.00011 0.00322
Ag2 -0.00709 0.00258 -0.00295
Ag3 0.00006 0.00058 0.00084
Ag4 0.00209 -0.00029 0.00022

O25 moved by 0.00703 0.01325 0.00000; energy -105180.528640
O1 -0.00086 0.00113 -0.00153
O2 -0.00066 -0.00049 -0.00116
O3 0.00182 -0.00367 0.00143
O4 -0.00053 0.00088 -0.00052
O5 0.00063 -0.00070 0.00048
O6 0.00082 -0.00053 -0.00020
O7 0.00044 -0.00204 -0.00059
O8 -0.00069 0.00027 0.00027
O9 -0.00142 -0.00010 -0.00130
O10 -0.00049 -0.00050 -0.00086
O11 -0.00138 0.00041 -0.00159
O12 -0.00107 -0.00102 -0.00238
O13 0.00025 0.00045 -0.00114
O14 -0.00133 0.00258 0.00117
O15 0.00112 0.00113 -0.00051
O16 0.00055 0.00009 -0.00028
O17 0.00076 0.00126 -0.00101
O18 0.00004 0.00199 0.00103
O19 -0.00403 -0.00041 0.00414
O20 0.00180 0.00121 -0.00062
O21 -0.00016 -0.00038 -0.00144
O22 -0.00140 0.00271 0.00038
O23 0.00082 -0.00137 0.00008
O24 -0.00063 -0.00003 -0.00153
O25 0.07374 -0.14354 0.05330
O26 0.00076 0.00378 0.00382
O27 -0.00005 0.00019 0.00058
O28 -0.00105 0.00170 -0.00040
O29 -0.00927 0.01684 -0.01094
O30 0.00036 -0.00011 0.00020
O31 0.00247 0.00445 -0.00158
O32 -0.00751 -0.00615 0.01064
O33 0.00217 -0.03146 -0.01497
O34 0.00097 0.00136 0.00064
O35 0.00219 0.00149 -0.00072
O36 -0.00059 -0.00066 0.00033
K1 0.00049 0.00008 -0.00115
K2 -0.00190 -0.00050 -0.00274
K3 0.00073 -0.00072 0.00064
K4 0.00070 -0.00079 0.00045
V1 0.00166 -0.00103 0.00270
V2 -0.00018 0.00099 0.00219
V3 0.00259 0.00585 -0.00501
V4 0.00323 0.00167 -0.00083
V5 -0.00061 -0.00123 0.00269
V6 0.00296 -0.00631 -0.00421
V7 -0.00446 -0.00603 0.00092
V8 0.00075 -0.00051 0.00184
V9 -0.06754 0.16794 -0.04201
V10 -0.00123 -0.00534 -0.00263
V11 -0.00001 0.00228 0.00086
V12 -0.00044 -0.00567 0.00582
Rb1 0.00051 -0.00128 -0.00037
Rb2 0.00040 0.00226 0.00145
Rb3 -0.00002 -0.00037 0.00000
Rb4 -0.00314 -0.00093 0.00058
Ag1 -0.00042 -0.00005 0.00131
Ag2 0.00781 -0.00140 0.00385
Ag3 0.00001 0.00015 0.00097
Ag4 -0.00048 0.00015 -0.00055

O25 moved by -0.00703 -0.01325 0.00000; energy -105180.528654
O1 -0.00132 0.00108 -0.00107
O2 -0.00113 -0.00047 0.00030
O3 -0.00111 0.00099 0.00079
O4 -0.00013 -0.00074 -0.00042
O5 0.00023 0.00190 -0.00099
O6 0.00171 -0.00042 -0.00049
O7 0.00069 -0.00048 -0.00031
O8 -0.00081 0.00042 0.00051
O9 -0.00040 0.00028 -0.00048
O10 0.00012 0.00011 -0.00007
O11 -0.00045 0.00046 -0.00048
O12 0.00114 -0.00019 0.00131
O13 0.00011 0.00021 -0.00070
O14 0.00058 -0.00215 -0.00087
O15 -0.00310 -0.00305 0.00028
O16 0.00002 0.00266 0.00092
O17 -0.00019 -0.00037 -0.00045
O18 -0.00096 -0.00309 0.00063
O19 0.00223 -0.00037 -0.00297
O20 -0.00316 0.00064 0.00158
O21 -0.00006 -0.00038 -0.00033
O22 0.00115 -0.00297 -0.00177
O23 0.00125 0.00102 0.00231
O24 -0.00002 -0.00104 0.00091
O25 -0.07632 0.14222 -0.05414
O26 -0.00114 -0.00124 -0.00189
O27 0.00055 -0.00049 0.00094
O28 0.00039 -0.00267 -0.00184
O29 0.00942 -0.01600 0.01086
O30 0.00087 0.00011 -0.00113
O31 -0.00055 -0.00315 0.00136
O32 0.00759 0.00375 -0.01012
O33 -0.00142 0.02994 0.01470
O34 0.00056 0.00064 0.00065
O35 -0.00121 -0.00304 0.00094
O36 0.00020 0.00071 0.00070
K1 -0.00015 0.00078 -0.00088
K2 0.00200 0.00083 0.00307
K3 -0.00022 0.00088 -0.00102
K4 -0.00087 0.00018 0.00016
V1 0.00162 -0.00234 0.00165
V2 -0.00078 0.00024 0.00078
V3 -0.00437 -0.00251 0.00136
V4 -0.00233 -0.00100 0.00192
V5 0.00156 -0.00057 -0.00001
V6 -0.00117 0.00678 0.00339
V7 0.00398 0.00852 -0.00164
V8 0.00020 -0.00214 -0.00123
V9 0.06931 -0.16592 0.04329
V10 -0.00155 0.00159 -0.00123
V11 -0.00166 0.00127 0.00045
V12 0.00378 0.00676 -0.00345
Rb1 -0.00045 0.00089 0.00043
Rb2 -0.00037 -0.00169 -0.00171
Rb3 0.00025 -0.00057 -0.00009
Rb4 0.00286 0.00120 -0.00010
Ag1 0.00009 -0.00011 -0.00083
Ag2 -0.00759 0.00120 -0.00322
Ag3 0.00031 0.00090 -0.00062
Ag4 0.00023 0.00001 0.00040

O25 moved by 0.00409 0.00243 0.01423; energy -105180.528192
O1 -0.00136 0.00122 -0.00115
O2 -0.00158 -0.00031 0.00125
O3 -0.00340 0.00184 0.00287
O4 0.00093 -0.00170 -0.00156
O5 0.00104 0.00346 -0.00272
O6 0.00083 -0.00053 0.00011
O7 -0.00006 -0.00158 0.00098
O8 0.00032 -0.00010 -0.00006
O9 -0.00381 0.00101 -0.00252
O10 0.00102 0.00037 0.00115
O11 0.00027 0.00094 0.00126
O12 0.00248 -0.00080 0.00558
O13 0.00021 0.00016 -0.00073
O14 0.00098 -0.00241 -0.00114
O15 -0.00245 0.00050 -0.00155
O16 -0.00041 0.00319 0.00198
O17 -0.00054 -0.00154 0.00095
O18 -0.00029 -0.00072 0.00001
O19 -0.00154 0.00278 -0.00011
O20 -0.00426 0.00073 0.00283
O21 0.00008 -0.00030 0.00004
O22 -0.00116 -0.00513 -0.00424
O23 0.00023 -0.00103 -0.00385
O24 0.00026 -0.00054 0.00177
O25 -0.16021 0.14088 -0.13759
O26 0.00240 0.01111 0.00716
O27 -0.00016 -0.00002 0.00060
O28 0.00030 -0.00304 -0.00177
O29 -0.01536 -0.02117 0.00641
O30 -0.00270 0.00157 0.00265
O31 0.00125 0.00278 -0.00230
O32 0.01242 0.00265 -0.02656
O33 0.02181 -0.01535 0.01850
O34 0.00238 0.00230 0.00369
O35 -0.00102 -0.00284 -0.00086
O36 0.00124 0.00079 0.00116
K1 -0.00022 0.00068 -0.00147
K2 -0.00091 -0.00266 -0.00104
K3 -0.00005 0.00127 -0.00056
K4 -0.00192 0.00034 -0.00052
V1 0.00106 -0.00230 0.00340
V2 -0.00025 0.00037 -0.00157
V3 0.00476 -0.00183 -0.00027
V4 -0.00852 -0.00124 0.00415
V5 0.00250 -0.00057 -0.00136
V6 0.00193 0.00160 0.00545
V7 0.00157 0.00088 0.00311
V8 -0.00124 -0.00220 -0.00449
V9 0.14397 -0.11112 0.13619
V10 0.00009 -0.01014 -0.00625
V11 0.00072 -0.00001 -0.00310
V12 0.00281 0.00899 -0.00754
Rb1 0.00025 0.00029 0.00122
Rb2 0.00046 0.00085 0.00050
Rb3 -0.00013 -0.00054 -0.00037
Rb4 -0.00073 -0.00085 0.00224
Ag1 0.00014 -0.00008 -0.00327
Ag2 0.00396 -0.00172 0.00373
Ag3 0.00023 0.00066 -0.00088
Ag4 -0.00060 0.00016 0.00043

O25 moved by -0.00409 -0.00243 -0.01423; energy -105180.528198
O1 -0.00082 0.00099 -0.00144
O2 -0.00021 -0.00065 -0.00213
O3 0.00408 -0.00449 -0.00065
O4 -0.00157 0.00179 0.00060
O5 -0.00015 -0.00219 0.00216
O6 0.00174 -0.00043 -0.00082
O7 0.00120 -0.00092 -0.00190
O8 -0.00183 0.00080 0.00085
O9 0.00209 -0.00085 0.00081
O10 -0.00139 -0.00075 -0.00209
O11 -0.00210 -0.00007 -0.00332
O12 -0.00243 -0.00040 -0.00670
O13 0.00016 0.00050 -0.00112
O14 -0.00171 0.00278 0.00142
O15 0.00043 -0.00247 0.00135
O16 0.00098 -0.00045 -0.00135
O17 0.00110 0.00243 -0.00242
O18 -0.00064 -0.00044 0.00165
O19 -0.00020 -0.00355 0.00122
O20 0.00289 0.00112 -0.00187
O21 -0.00030 -0.00045 -0.00182
O22 0.00095 0.00481 0.00286
O23 0.00185 0.00065 0.00618
O24 -0.00092 -0.00053 -0.00240
O25 0.15641 -0.13630 0.13780
O26 -0.00284 -0.00860 -0.00524
O27 0.00066 -0.00029 0.00092
O28 -0.00095 0.00204 -0.00048
O29 0.01507 0.02222 -0.00664
O30 0.00392 -0.00159 -0.00360
O31 0.00064 -0.00155 0.00211
O32 -0.01193 -0.00494 0.02669
O33 -0.02024 0.01316 -0.01862
O34 -0.00086 -0.00030 -0.00241
O35 0.00198 0.00128 0.00113
O36 -0.00159 -0.00071 -0.00009
K1 0.00056 0.00019 -0.00056
K2 0.00104 0.00299 0.00142
K3 0.00055 -0.00111 0.00017
K4 0.00173 -0.00093 0.00112
V1 0.00218 -0.00113 0.00091
V2 -0.00074 0.00086 0.00457
V3 -0.00656 0.00514 -0.00327
V4 0.00923 0.00188 -0.00304
V5 -0.00154 -0.00122 0.00404
V6 -0.00021 -0.00094 -0.00618
V7 -0.00196 0.00175 -0.00391
V8 0.00221 -0.00045 0.00512
V9 -0.14109 0.10746 -0.13506
V10 -0.00281 0.00645 0.00238
V11 -0.00241 0.00357 0.00442
V12 0.00050 -0.00785 0.00987
Rb1 -0.00019 -0.00066 -0.00116
Rb2 -0.00028 -0.00030 -0.00103
Rb3 0.00035 -0.00040 0.00030
Rb4 0.00043 0.00113 -0.00177
Ag1 -0.00046 -0.00010 0.00373
Ag2 -0.00445 0.00165 -0.00335
Ag3 0.00009 0.00039 0.00122
Ag4 0.00035 -0.00001 -0.00058

O26 moved by 0.01500 0.00000 0.00000; energy -105180.528385
O1 0.00082 -0.00140 -0.00005
O2 -0.00079 -0.00039 -0.00052
O3 -0.00047 -0.00053 0.00063
O4 0.00492 -0.00022 -0.00191
O5 0.00194 -0.00155 0.00103
O6 0.00270 -0.00065 -0.00092
O7 0.00225 0.00166 -0.00205
O8 -0.00175 -0.00203 0.00285
O9 0.00099 -0.00159 0.00028
O10 -0.00035 -0.00035 -0.00120
O11 -0.00072 -0.00019 -0.00262
O12 -0.00114 -0.00020 -0.00076
O13 0.00006 0.00093 -0.00193
O14 -0.00023 0.00056 -0.00014
O15 0.00001 -0.00218 0.00027
O16 -0.00097 0.00345 0.00123
O17 -0.00017 -0.00050 -0.00023
O18 -0.00244 0.00023 0.00205
O19 -0.00091 -0.00043 0.00055
O20 -0.00131 0.00113 0.00028
O21 -0.00137 -0.00069 -0.00179
O22 -0.00023 0.00015 -0.00082
O23 0.00018 -0.00103 -0.00087
O24 -0.00069 -0.00104 -0.00132
O25 0.00133 0.00024 0.00207
O26 -0.12559 0.17408 0.06713
O27 0.00242 -0.00174 0.00149
O28 -0.00001 -0.00085 -0.00129
O29 -0.00002 0.00114 0.00009
O30 0.01506 -0.01334 -0.01174
O31 -0.00646 -0.00778 0.01305
O32 0.00498 -0.00137 -0.00166
O33 0.00055 -0.00082 -0.00060
O34 -0.03140 0.01333 -0.01798
O35 -0.00050 -0.00120 0.00049
O36 0.00260 -0.00015 -0.00102
K1 -0.00007 0.00096 -0.00103
K2 0.00016 0.00009 0.00018
K3 0.00034 -0.00022 -0.00074
K4 -0.00056 -0.00025 0.00131
V1 -0.00192 0.00382 -0.00116
V2 -0.00159 -0.00044 0.00323
V3 -0.00019 0.00179 -0.00009
V4 -0.00927 0.00251 0.00245
V5 0.00161 -0.00071 0.00244
V6 0.00173 -0.00020 -0.00016
V7 0.00341 0.00502 -0.00331
V8 0.00447 0.00020 -0.00366
V9 -0.00288 0.00111 0.00085
V10 0.14846 -0.17787 -0.05558
V11 -0.00785 0.00230 0.00677
V12 0.00237 0.00084 0.00200
Rb1 -0.00097 0.00054 -0.00054
Rb2 -0.00183 -0.00166 -0.00004
Rb3 -0.00189 -0.00200 -0.00337
Rb4 0.00185 -0.00065 0.00178
Ag1 -0.00012 -0.00064 0.00149
Ag2 0.00159 0.00822 0.00407
Ag3 0.00033 0.00156 0.00039
Ag4 -0.00048 0.00101 0.00063

O26 moved by -0.01500 0.00000 0.00000; energy -105180.528383
O1 -0.00304 0.00367 -0.00257
O2 -0.00101 -0.00055 -0.00034
O3 0.00114 -0.00211 0.00158
O4 -0.00565 0.00029 0.00098
O5 -0.00110 0.00287 -0.00163
O6 -0.00017 -0.00030 0.00022
O7 -0.00113 -0.00416 0.00115
O8 0.00026 0.00275 -0.00212
O9 -0.00280 0.00180 -0.00204
O10 0.00000 -0.00002 0.00029
O11 -0.00111 0.00106 0.00056
O12 0.00120 -0.00102 -0.00030
O13 0.00031 -0.00029 0.00009
O14 -0.00050 -0.00018 0.00042
O15 -0.00205 0.00027 -0.00052
O16 0.00155 -0.00072 -0.00058
O17 0.00074 0.00139 -0.00124
O18 0.00158 -0.00139 -0.00044
O19 -0.00083 -0.00035 0.00055
O20 -0.00006 0.00071 0.00069
O21 0.00117 -0.00007 0.00002
O22 0.00004 -0.00043 -0.00055
O23 0.00190 0.00067 0.00325
O24 0.00003 -0.00004 0.00071
O25 -0.00203 -0.00013 -0.00243
O26 0.12662 -0.16731 -0.06348
O27 -0.00193 0.00144 0.00003
O28 -0.00064 -0.00014 -0.00096
O29 -0.00022 -0.00016 -0.00034
O30 -0.01380 0.01294 0.01066
O31 0.00842 0.00933 -0.01341
O32 -0.00460 -0.00106 0.00198
O33 0.00041 -0.00064 0.00028
O34 0.03284 -0.01111 0.01907
O35 0.00146 -0.00038 -0.00023
O36 -0.00301 0.00022 0.00212
K1 0.00042 -0.00011 -0.00100
K2 -0.00004 0.00023 0.00019
K3 0.00015 0.00041 0.00036
K4 0.00037 -0.00035 -0.00073
V1 0.00523 -0.00736 0.00556
V2 0.00063 0.00165 -0.00028
V3 -0.00160 0.00149 -0.00352
V4 0.01014 -0.00191 -0.00133
V5 -0.00067 -0.00108 0.00023
V6 -0.00005 0.00081 -0.00059
V7 -0.00390 -0.00256 0.00261
V8 -0.00358 -0.00285 0.00429
V9 0.00295 -0.00066 0.00044
V10 -0.15237 0.17012 0.05055
V11 0.00622 0.00120 -0.00552
V12 0.00095 0.00033 0.00031
Rb1 0.00104 -0.00090 0.00061
Rb2 0.00190 0.00218 -0.00021
Rb3 0.00211 0.00110 0.00333
Rb4 -0.00214 0.00097 -0.00129
Ag1 -0.00021 0.00047 -0.00103
Ag2 -0.00177 -0.00866 -0.00365
Ag3 0.00000 -0.00051 -0.00007
Ag4 0.00024 -0.00087 -0.00079

O26 moved by 0.00703 0.01325 0.00000; energy -105180.527623
O1 -0.00469 0.00541 -0.00322
O2 -0.00057 -0.00083 -0.00087
O3 0.00063 -0.00247 0.00196
O4 0.00239 -0.00276 -0.00201
O5 -0.00054 -0.00086 0.00068
O6 -0.00048 -0.00031 0.00067
O7 -0.00075 -0.00417 0.00153
O8 -0.00472 0.00196 0.00025
O9 -0.00733 0.00284 -0.00357
O10 0.00010 -0.00009 -0.00011
O11 -0.00091 0.00085 0.00088
O12 0.00058 0.00739 -0.01478
O13 0.00003 0.00044 -0.00068
O14 -0.00028 0.00008 0.00002
O15 -0.00278 0.00194 -0.00211
O16 0.00181 -0.00147 -0.00316
O17 0.00192 0.00566 -0.00436
O18 0.00494 -0.00056 -0.00298
O19 -0.00090 0.00086 -0.00054
O20 -0.00049 0.00083 0.00033
O21 0.00227 0.00077 0.00116
O22 -0.00110 -0.00319 -0.00159
O23 0.00139 0.00097 0.00500
O24 0.00023 0.00025 0.00173
O25 0.01049 -0.00267 0.00766
O26 0.08760 -0.30470 -0.10219
O27 -0.00124 0.00144 0.00039
O28 -0.00051 -0.00074 -0.00144
O29 -0.00187 -0.00404 0.00205
O30 -0.02583 -0.01900 0.00557
O31 0.00064 0.02975 -0.01679
O32 0.00314 -0.00195 -0.00212
O33 0.00197 -0.00001 0.00245
O34 0.01219 0.01699 0.02749
O35 0.00218 0.00120 0.00140
O36 -0.00140 -0.00029 0.00040
K1 0.00064 -0.00034 -0.00092
K2 -0.00035 -0.00025 0.00085
K3 -0.00084 -0.00149 -0.00021
K4 -0.00017 -0.00017 -0.00028
V1 0.00919 -0.00403 0.00525
V2 0.00028 0.00227 0.00000
V3 -0.00148 0.00096 -0.00421
V4 -0.00101 0.00411 0.00194
V5 -0.00230 -0.00417 0.00071
V6 -0.00183 -0.00079 0.00153
V7 -0.00856 -0.01196 0.00591
V8 0.00445 -0.00390 0.01439
V9 -0.00526 0.00680 -0.00331
V10 -0.07593 0.27245 0.08942
V11 0.00545 -0.00035 -0.00745
V12 0.00115 0.00229 -0.00124
Rb1 0.00109 -0.00065 0.00079
Rb2 -0.00438 -0.00106 0.00111
Rb3 -0.00154 0.00142 -0.00115
Rb4 0.00064 0.00413 -0.00175
Ag1 0.00014 0.00137 -0.00229
Ag2 0.00159 0.00680 0.00350
Ag3 0.00008 -0.00244 -0.00110
Ag4 0.00088 -0.00050 -0.00061

O26 moved by -0.00703 -0.01325 0.00000; energy -105180.527579
O1 0.00251 -0.00321 0.00063
O2 -0.00122 -0.00011 0.00002
O3 0.00003 -0.00017 0.00025
O4 -0.00300 0.00285 0.00105
O5 0.00143 0.00210 -0.00123
O6 0.00306 -0.00065 -0.00138
O7 0.00192 0.00172 -0.00248
O8 0.00317 -0.00130 0.00053
O9 0.00552 -0.00264 0.00183
O10 -0.00045 -0.00028 -0.00081
O11 -0.00093 0.00001 -0.00298
O12 -0.00046 -0.00841 0.01351
O13 0.00034 0.00023 -0.00118
O14 -0.00045 0.00029 0.00025
O15 0.00077 -0.00391 0.00191
O16 -0.00123 0.00419 0.00380
O17 -0.00136 -0.00476 0.00287
O18 -0.00594 -0.00058 0.00468
O19 -0.00084 -0.00164 0.00162
O20 -0.00089 0.00102 0.00063
O21 -0.00248 -0.00152 -0.00294
O22 0.00083 0.00275 0.00013
O23 0.00068 -0.00134 -0.00267
O24 -0.00090 -0.00134 -0.00236
O25 -0.01119 0.00280 -0.00800
O26 -0.09594 0.31439 0.10878
O27 0.00178 -0.00177 0.00114
O28 -0.00014 -0.00025 -0.00081
O29 0.00163 0.00505 -0.00232
O30 0.02761 0.01930 -0.00660
O31 0.00140 -0.02892 0.01671
O32 -0.00267 -0.00049 0.00241
O33 -0.00103 -0.00146 -0.00279
O34 -0.01059 -0.01532 -0.02653
O35 -0.00124 -0.00277 -0.00117
O36 0.00107 0.00035 0.00065
K1 -0.00030 0.00121 -0.00111
K2 0.00047 0.00057 -0.00048
K3 0.00134 0.00167 -0.00018
K4 -0.00002 -0.00042 0.00089
V1 -0.00595 0.00065 -0.00095
V2 -0.00128 -0.00107 0.00300
V3 -0.00029 0.00234 0.00066
V4 0.00164 -0.00346 -0.00078
V5 0.00325 0.00236 0.00199
V6 0.00362 0.00143 -0.00221
V7 0.00827 0.01463 -0.00672
V8 -0.00345 0.00127 -0.01370
V9 0.00532 -0.00637 0.00465
V10 0.08024 -0.28434 -0.09833
V11 -0.00722 0.00393 0.00888
V12 0.00218 -0.00113 0.00357
Rb1 -0.00105 0.00030 -0.00073
Rb2 0.00443 0.00158 -0.00137
Rb3 0.00173 -0.00236 0.00105
Rb4 -0.00091 -0.00384 0.00234
Ag1 -0.00046 -0.00155 0.00278
Ag2 -0.00148 -0.00581 -0.00231
Ag3 0.00026 0.00352 0.00144
Ag4 -0.00115 0.00067 0.00047

O26 moved by 0.00409 0.00243 0.01423; energy -105180.528410
O1 -0.00314 0.00376 -0.00282
O2 -0.00104 -0.00060 -0.00035
O3 0.00095 -0.00227 0.00243
O4 -0.00002 -0.00145 -0.00183
O5 0.00081 0.00180 -0.00181
O6 -0.00090 -0.00003 0.00138
O7 -0.00102 -0.00413 0.00161
O8 0.00072 -0.00128 0.00007
O9 -0.00477 0.00141 -0.00392
O10 0.00010 0.00003 0.00054
O11 -0.00053 0.00095 0.00077
O12 -0.00106 -0.00134 -0.00521
O13 0.00057 -0.00090 0.00129
O14 -0.00052 -0.00014 0.00033
O15 -0.00172 0.00040 -0.00095
O16 0.00090 -0.00279 0.00195
O17 0.00013 0.00029 -0.00039
O18 0.00207 -0.00119 -0.00101
O19 -0.00086 0.00035 0.00039
O20 -0.00113 0.00056 0.00191
O21 0.00160 0.00030 0.00092
O22 -0.00123 -0.00256 -0.00210
O23 0.00168 0.00185 0.00597
O24 0.00044 0.00005 0.00210
O25 0.00948 -0.00130 0.00589
O26 0.05419 -0.16859 -0.11753
O27 -0.00156 0.00105 0.00040
O28 -0.00047 -0.00084 -0.00125
O29 -0.00042 -0.00383 0.00275
O30 -0.02009 -0.00473 0.00540
O31 0.00799 0.00397 -0.02393
O32 0.00215 -0.00164 -0.00178
O33 0.00198 0.00014 0.00272
O34 -0.00565 0.02649 0.01551
O35 0.00094 -0.00011 -0.00047
O36 -0.00293 0.00009 -0.00019
K1 0.00027 0.00003 -0.00153
K2 -0.00020 -0.00011 -0.00020
K3 -0.00009 -0.00034 0.00045
K4 0.00022 -0.00038 -0.00081
V1 0.00301 -0.00223 0.00737
V2 0.00086 0.00190 -0.00101
V3 -0.00184 0.00056 -0.00589
V4 0.00126 0.00119 0.00422
V5 -0.00028 -0.00035 -0.00191
V6 0.00031 0.00033 0.00052
V7 -0.00371 -0.00407 0.00269
V8 0.00077 0.00441 0.00160
V9 -0.00607 0.00503 -0.00355
V10 -0.03596 0.14548 0.11485
V11 0.00531 -0.00004 -0.00706
V12 0.00092 0.00292 -0.00252
Rb1 0.00044 -0.00010 0.00110
Rb2 -0.00101 0.00010 0.00167
Rb3 -0.00275 -0.00013 -0.00154
Rb4 -0.00002 -0.00068 0.00264
Ag1 -0.00035 0.00017 -0.00279
Ag2 0.00077 0.00453 0.00399
Ag3 -0.00010 -0.00135 -0.00065
Ag4 0.00061 -0.00066 -0.00041

O26 moved by -0.00409 -0.00243 -0.01423; energy -105180.528385
O1 0.00096 -0.00154 0.00023
O2 -0.00076 -0.00034 -0.00050
O3 -0.00027 -0.00038 -0.00020
O4 -0.00059 0.00152 0.00085
O5 0.00007 -0.00052 0.00123
O6 0.00343 -0.00091 -0.00206
O7 0.00215 0.00161 -0.00250
O8 -0.00223 0.00198 0.00071
O9 0.00299 -0.00123 0.00215
O10 -0.00045 -0.00040 -0.00144
O11 -0.00131 -0.00007 -0.00281
O12 0.00114 0.00012 0.00420
O13 -0.00020 0.00154 -0.00310
O14 -0.00021 0.00051 -0.00005
O15 -0.00030 -0.00233 0.00073
O16 -0.00032 0.00555 -0.00132
O17 0.00042 0.00057 -0.00105
O18 -0.00299 0.00002 0.00265
O19 -0.00088 -0.00112 0.00070
O20 -0.00025 0.00127 -0.00093
O21 -0.00180 -0.00105 -0.00267
O22 0.00099 0.00221 0.00067
O23 0.00040 -0.00219 -0.00355
O24 -0.00109 -0.00112 -0.00270
O25 -0.01009 0.00145 -0.00623
O26 -0.05632 0.17343 0.11788
O27 0.00206 -0.00135 0.00112
O28 -0.00018 -0.00016 -0.00101
O29 0.00021 0.00480 -0.00297
O30 0.02116 0.00475 -0.00629
O31 -0.00620 -0.00271 0.02379
O32 -0.00168 -0.00080 0.00205
O33 -0.00102 -0.00160 -0.00303
O34 0.00759 -0.02531 -0.01431
O35 0.00000 -0.00146 0.00069
O36 0.00254 -0.00002 0.00122
K1 0.00007 0.00083 -0.00050
K2 0.00032 0.00044 0.00056
K3 0.00059 0.00052 -0.00083
K4 -0.00040 -0.00023 0.00139
V1 0.00024 -0.00119 -0.00303
V2 -0.00181 -0.00068 0.00394
V3 0.00005 0.00271 0.00226
V4 -0.00056 -0.00053 -0.00300
V5 0.00122 -0.00142 0.00454
V6 0.00143 0.00029 -0.00123
V7 0.00330 0.00665 -0.00338
V8 0.00015 -0.00707 -0.00104
V9 0.00603 -0.00458 0.00484
V10 0.03479 -0.15105 -0.11765
V11 -0.00693 0.00357 0.00830
V12 0.00238 -0.00173 0.00480
Rb1 -0.00038 -0.00025 -0.00102
Rb2 0.00108 0.00044 -0.00191
Rb3 0.00296 -0.00079 0.00145
Rb4 -0.00034 0.00084 -0.00178
Ag1 0.00002 -0.00034 0.00324
Ag2 -0.00074 -0.00432 -0.00335
Ag3 0.00043 0.00241 0.00098
Ag4 -0.00086 0.00081 0.00027

O27 moved by 0.01500 0.00000 0.00000; energy -105180.527167
O1 -0.00230 0.00458 -0.00289
O2 -0.00014 -0.00305 -0.00130
O3 0.00032 -0.00063 0.00035
O4 0.00081 0.00763 0.00492
O5 0.00086 0.00301 -0.00189
O6 -0.00230 -0.00009 0.00150
O7 -0.03030 -0.02057 0.00746
O8 -0.00160 0.00032 0.00092
O9 -0.00197 -0.00119 -0.00119
O10 0.00036 -0.00013 0.00178
O11 0.02110 0.00783 0.02819
O12 -0.00060 -0.00416 -0.00195
O13 0.00162 0.00003 -0.00566
O14 -0.00095 0.00099 0.00098
O15 -0.00097 -0.00092 -0.00002
O16 0.00217 -0.00343 -0.00108
O17 0.00003 -0.00523 -0.00094
O18 0.00068 -0.00084 0.00034
O19 -0.00158 -0.00178 0.00152
O20 0.00418 -0.00006 -0.00281
O21 0.00470 -0.00257 -0.00654
O22 0.00060 -0.00043 0.00294
O23 0.00116 -0.00006 0.00154
O24 0.00207 0.00129 0.00197
O25 -0.00056 -0.00019 -0.00054
O26 0.00199 -0.00155 -0.00103
O27 -0.28756 0.24786 -0.12540
O28 -0.00055 -0.00054 -0.00054
O29 -0.00008 0.00073 0.00001
O30 0.03061 -0.01271 -0.02171
O31 0.00299 0.00586 -0.00418
O32 -0.00339 -0.00063 0.00220
O33 0.00128 -0.00061 0.00187
O34 0.00422 0.00233 0.00250
O35 0.00401 -0.00102 0.00198
O36 0.00114 0.00114 0.00297
K1 0.00153 -0.00191 -0.00163
K2 -0.00047 0.00097 0.00013
K3 0.01064 -0.00365 0.00468
K4 0.00146 -0.00072 -0.00219
V1 0.00446 -0.00404 0.00385
V2 0.00146 0.00890 -0.00657
V3 0.00105 0.00103 -0.00317
V4 0.00258 -0.00776 -0.00364
V5 -0.00452 0.00605 0.01303
V6 -0.00040 0.00000 -0.00350
V7 -0.00364 -0.00183 -0.00081
V8 0.00054 0.00716 0.00174
V9 0.00103 -0.00084 -0.00148
V10 -0.01934 -0.00504 0.00453
V11 0.26011 -0.21712 0.10971
V12 -0.00240 -0.00056 -0.00031
Rb1 0.00428 -0.00117 -0.00280
Rb2 0.00027 0.00177 0.00078
Rb3 -0.00454 -0.00495 0.00189
Rb4 -0.00058 -0.00001 0.00089
Ag1 -0.00359 0.00106 -0.00095
Ag2 -0.00001 0.00111 -0.00008
Ag3 -0.00190 0.00031 0.00041
Ag4 -0.00005 0.00001 -0.00079

O27 moved by -0.01500 0.00000 0.00000; energy -105180.527126
O1 0.00014 -0.00231 0.00028
O2 -0.00166 0.00211 0.00045
O3 0.00035 -0.00201 0.00185
O4 -0.00146 -0.00749 -0.00584
O5 0.00004 -0.00171 0.00132
O6 0.00486 -0.00085 -0.00222
O7 0.03194 0.01825 -0.00839
O8 0.00007 0.00039 -0.00012
O9 0.00018 0.00140 -0.00059
O10 -0.00072 -0.00026 -0.00273
O11 -0.02322 -0.00684 -0.03062
O12 0.00066 0.00294 0.00089
O13 -0.00130 0.00066 0.00380
O14 0.00021 -0.00060 -0.00070
O15 -0.00104 -0.00103 -0.00020
O16 -0.00160 0.00620 0.00173
O17 0.00050 0.00609 -0.00051
O18 -0.00161 -0.00032 0.00131
O19 -0.00017 0.00101 -0.00043
O20 -0.00553 0.00191 0.00376
O21 -0.00485 0.00177 0.00468
O22 -0.00082 0.00014 -0.00431
O23 0.00092 -0.00031 0.00081
O24 -0.00272 -0.00237 -0.00259
O25 -0.00017 0.00029 0.00013
O26 -0.00236 0.00417 0.00305
O27 0.29460 -0.26162 0.13345
O28 -0.00009 -0.00045 -0.00173
O29 -0.00013 0.00026 -0.00028
O30 -0.02967 0.01298 0.02095
O31 -0.00107 -0.00460 0.00398
O32 0.00382 -0.00182 -0.00191
O33 -0.00033 -0.00086 -0.00222
O34 -0.00267 -0.00033 -0.00121
O35 -0.00303 -0.00056 -0.00172
O36 -0.00150 -0.00107 -0.00192
K1 -0.00123 0.00274 -0.00044
K2 0.00060 -0.00065 0.00024
K3 -0.00931 0.00337 -0.00456
K4 -0.00166 0.00014 0.00278
V1 -0.00121 0.00052 0.00051
V2 -0.00241 -0.00772 0.00959
V3 -0.00284 0.00225 -0.00041
V4 -0.00184 0.00836 0.00479
V5 0.00552 -0.00780 -0.01021
V6 0.00213 0.00059 0.00275
V7 0.00322 0.00442 0.00004
V8 0.00045 -0.00983 -0.00115
V9 -0.00099 0.00128 0.00282
V10 0.01663 0.00130 -0.00846
V11 -0.26926 0.23403 -0.11536
V12 0.00570 0.00172 0.00265
Rb1 -0.00421 0.00078 0.00301
Rb2 -0.00022 -0.00123 -0.00104
Rb3 0.00478 0.00401 -0.00197
Rb4 0.00030 0.00031 -0.00040
Ag1 0.00329 -0.00123 0.00142
Ag2 0.00000 -0.00137 0.00061
Ag3 0.00221 0.00074 -0.00008
Ag4 -0.00021 0.00014 0.00065

O27 moved by 0.00703 0.01325 0.00000; energy -105180.528574
O1 0.00153 0.00524 -0.00231
O2 -0.00121 0.00182 0.00048
O3 0.00047 -0.00125 0.00080
O4 0.00036 0.00126 0.00141
O5 0.00225 0.00413 -0.00172
O6 0.00430 -0.00042 -0.00171
O7 -0.00825 0.01771 -0.01211
O8 -0.00148 0.00244 0.00131
O9 0.00041 0.00228 -0.00215
O10 -0.00067 -0.00013 -0.00202
O11 -0.00028 -0.03504 -0.01530
O12 -0.00064 0.00097 0.00002
O13 0.00073 -0.00143 -0.00047
O14 -0.00021 -0.00041 -0.00010
O15 -0.00071 -0.00097 -0.00037
O16 -0.00063 0.00367 0.00128
O17 -0.00208 0.00127 0.00140
O18 -0.00062 -0.00061 0.00085
O19 -0.00031 0.00069 0.00001
O20 -0.00155 0.00102 0.00091
O21 -0.00105 -0.00105 -0.00086
O22 -0.00103 -0.00023 -0.00206
O23 0.00091 -0.00025 0.00053
O24 -0.00110 -0.00132 -0.00115
O25 -0.00052 0.00031 -0.00028
O26 -0.00055 0.00229 0.00115
O27 0.08995 -0.16136 0.05547
O28 0.00004 -0.00062 -0.00198
O29 -0.00011 -0.00003 -0.00044
O30 -0.00719 -0.00371 0.01035
O31 0.00114 -0.00082 0.00071
O32 0.00023 -0.00134 0.00056
O33 0.00013 -0.00076 -0.00075
O34 0.00034 0.00022 0.00094
O35 0.00022 -0.00068 -0.00018
O36 0.00004 0.00037 0.00042
K1 -0.00197 -0.00059 -0.00405
K2 0.00041 -0.00020 0.00017
K3 0.00405 -0.00060 0.00151
K4 -0.00037 -0.00003 0.00136
V1 -0.00123 -0.01004 0.00380
V2 -0.00347 -0.00600 0.00675
V3 -0.00218 0.00127 -0.00009
V4 0.00015 -0.00271 0.00025
V5 0.00373 0.00123 -0.00162
V6 0.00138 0.00055 0.00097
V7 -0.00032 0.00195 0.00000
V8 0.00278 -0.00660 -0.00206
V9 0.00054 0.00066 0.00099
V10 0.00189 -0.00038 -0.00410
V11 -0.07852 0.18766 -0.04197
V12 0.00228 0.00116 0.00231
Rb1 0.00031 0.00173 0.00161
Rb2 0.00040 -0.00091 -0.00066
Rb3 -0.00294 -0.00103 0.00029
Rb4 -0.00019 0.00027 0.00024
Ag1 0.00062 -0.00034 0.00046
Ag2 0.00047 -0.00083 0.00089
Ag3 -0.00035 0.00075 -0.00044
Ag4 -0.00028 -0.00021 0.00079

O27 moved by -0.00703 -0.01325 0.00000; energy -105180.528563
O1 -0.00379 -0.00308 -0.00027
O2 -0.00059 -0.00278 -0.00134
O3 0.00020 -0.00140 0.00141
O4 -0.00098 -0.00115 -0.00235
O5 -0.00139 -0.00291 0.00118
O6 -0.00175 -0.00054 0.00101
O7 0.00904 -0.01996 0.01101
O8 0.00001 -0.00179 -0.00055
O9 -0.00223 -0.00213 0.00042
O10 0.00031 -0.00026 0.00109
O11 -0.00140 0.03589 0.01310
O12 0.00073 -0.00220 -0.00107
O13 -0.00038 0.00211 -0.00137
O14 -0.00052 0.00079 0.00038
O15 -0.00133 -0.00096 0.00015
O16 0.00121 -0.00095 -0.00065
O17 0.00269 -0.00040 -0.00290
O18 -0.00029 -0.00054 0.00079
O19 -0.00143 -0.00147 0.00109
O20 0.00019 0.00083 0.00005
O21 0.00084 0.00029 -0.00091
O22 0.00083 -0.00006 0.00069
O23 0.00117 -0.00012 0.00184
O24 0.00045 0.00026 0.00054
O25 -0.00022 -0.00021 -0.00013
O26 0.00022 0.00027 0.00082
O27 -0.08713 0.16230 -0.05335
O28 -0.00070 -0.00036 -0.00027
O29 -0.00011 0.00104 0.00019
O30 0.00869 0.00366 -0.01148
O31 0.00078 0.00214 -0.00096
O32 0.00018 -0.00109 -0.00025
O33 0.00083 -0.00070 0.00043
O34 0.00121 0.00180 0.00039
O35 0.00072 -0.00090 0.00042
O36 -0.00040 -0.00030 0.00064
K1 0.00233 0.00146 0.00206
K2 -0.00028 0.00052 0.00020
K3 -0.00368 0.00079 -0.00196
K4 0.00018 -0.00057 -0.00078
V1 0.00454 0.00676 0.00050
V2 0.00249 0.00726 -0.00381
V3 0.00039 0.00202 -0.00351
V4 0.00057 0.00335 0.00087
V5 -0.00279 -0.00306 0.00433
V6 0.00034 0.00005 -0.00171
V7 -0.00008 0.00061 -0.00074
V8 -0.00190 0.00403 0.00269
V9 -0.00049 -0.00024 0.00033
V10 -0.00481 -0.00343 0.00024
V11 0.07467 -0.18555 0.04324
V12 0.00103 -0.00001 0.00001
Rb1 -0.00023 -0.00212 -0.00154
Rb2 -0.00033 0.00146 0.00041
Rb3 0.00318 0.00012 -0.00037
Rb4 -0.00008 0.00003 0.00025
Ag1 -0.00095 0.00017 0.00000
Ag2 -0.00049 0.00059 -0.00037
Ag3 0.00069 0.00029 0.00078
Ag4 0.00003 0.00036 -0.00095

O27 moved by 0.00409 0.00243 0.01423; energy -105180.528265
O1 -0.00230 0.00202 -0.00272
O2 -0.00076 -0.00271 -0.00122
O3 0.00023 -0.00144 0.00112
O4 0.00170 0.00680 0.00390
O5 0.00089 0.00245 -0.00196
O6 -0.00206 -0.00036 0.00145
O7 -0.01320 -0.02023 0.00577
O8 0.00099 -0.00003 -0.00117
O9 -0.00237 -0.00243 -0.00172
O10 0.00042 -0.00013 0.00143
O11 0.02186 -0.01457 0.01448
O12 -0.00080 -0.00285 -0.00282
O13 -0.00371 0.00307 0.00095
O14 -0.00062 0.00111 0.00146
O15 -0.00124 -0.00099 0.00024
O16 0.00148 -0.00123 -0.00079
O17 0.00019 0.00184 -0.00115
O18 0.00013 -0.00068 0.00107
O19 -0.00154 -0.00211 0.00218
O20 -0.00130 0.00096 0.00119
O21 -0.00053 -0.00138 -0.00409
O22 0.00169 -0.00060 0.00293
O23 0.00134 -0.00007 0.00219
O24 0.00114 0.00076 0.00167
O25 -0.00069 -0.00001 -0.00035
O26 0.00085 0.00019 0.00021
O27 -0.15940 0.13950 -0.12886
O28 -0.00134 0.00019 0.00115
O29 -0.00066 0.00030 0.00154
O30 0.00632 0.00509 -0.02711
O31 0.00127 0.00321 -0.00195
O32 -0.00284 0.00034 0.00292
O33 0.00138 -0.00037 0.00228
O34 0.00192 0.00144 0.00031
O35 0.00260 -0.00110 0.00094
O36 0.00127 0.00112 0.00321
K1 -0.00062 -0.00227 -0.00217
K2 -0.00028 0.00040 -0.00041
K3 0.00728 -0.00233 0.00478
K4 0.00013 -0.00025 -0.00273
V1 0.00291 -0.00112 0.00594
V2 0.00163 0.00785 -0.00547
V3 0.00079 0.00191 -0.00424
V4 0.00109 -0.00767 -0.00354
V5 0.00465 -0.00328 0.00372
V6 -0.00062 0.00000 -0.00463
V7 -0.00123 0.00008 -0.00119
V8 -0.00052 0.00061 0.00447
V9 0.00159 -0.00137 -0.00274
V10 -0.00849 -0.00334 0.00099
V11 0.14120 -0.10733 0.12793
V12 0.00199 -0.00024 -0.00268
Rb1 0.00037 0.00047 0.00068
Rb2 0.00046 0.00054 0.00100
Rb3 -0.00125 -0.00180 0.00251
Rb4 -0.00044 0.00009 -0.00022
Ag1 -0.00235 0.00051 -0.00053
Ag2 -0.00026 0.00089 0.00000
Ag3 -0.00024 0.00033 0.00097
Ag4 -0.00009 0.00024 -0.00115

O27 moved by -0.00409 -0.00243 -0.01423; energy -105180.528249
O1 0.00011 0.00025 0.00010
O2 -0.00103 0.00174 0.00036
O3 0.00044 -0.00120 0.00109
O4 -0.00229 -0.00661 -0.00480
O5 0.00000 -0.00115 0.00136
O6 0.00457 -0.00058 -0.00212
O7 0.01427 0.01752 -0.00658
O8 -0.00249 0.00073 0.00194
O9 0.00056 0.00258 -0.00007
O10 -0.00077 -0.00024 -0.00232
O11 -0.02428 0.01614 -0.01659
O12 0.00086 0.00162 0.00175
O13 0.00407 -0.00239 -0.00282
O14 -0.00012 -0.00072 -0.00116
O15 -0.00079 -0.00095 -0.00046
O16 -0.00091 0.00399 0.00144
O17 0.00037 -0.00096 -0.00031
O18 -0.00104 -0.00047 0.00058
O19 -0.00021 0.00131 -0.00106
O20 -0.00009 0.00089 -0.00021
O21 0.00031 0.00063 0.00231
O22 -0.00187 0.00030 -0.00428
O23 0.00074 -0.00029 0.00019
O24 -0.00178 -0.00183 -0.00226
O25 -0.00005 0.00011 -0.00006
O26 -0.00120 0.00241 0.00177
O27 0.16199 -0.14305 0.12869
O28 0.00067 -0.00117 -0.00337
O29 0.00043 0.00070 -0.00177
O30 -0.00514 -0.00520 0.02627
O31 0.00063 -0.00193 0.00172
O32 0.00324 -0.00275 -0.00259
O33 -0.00042 -0.00109 -0.00259
O34 -0.00037 0.00056 0.00098
O35 -0.00163 -0.00049 -0.00070
O36 -0.00162 -0.00103 -0.00213
K1 0.00096 0.00311 0.00012
K2 0.00040 -0.00009 0.00076
K3 -0.00641 0.00231 -0.00507
K4 -0.00032 -0.00034 0.00330
V1 0.00037 -0.00233 -0.00153
V2 -0.00256 -0.00655 0.00834
V3 -0.00255 0.00137 0.00060
V4 -0.00039 0.00819 0.00465
V5 -0.00366 0.00147 -0.00107
V6 0.00232 0.00060 0.00384
V7 0.00084 0.00251 0.00044
V8 0.00147 -0.00327 -0.00386
V9 -0.00153 0.00177 0.00403
V10 0.00569 -0.00045 -0.00483
V11 -0.14462 0.11392 -0.12549
V12 0.00134 0.00139 0.00495
Rb1 -0.00043 -0.00086 -0.00026
Rb2 -0.00040 0.00000 -0.00124
Rb3 0.00150 0.00086 -0.00257
Rb4 0.00016 0.00020 0.00069
Ag1 0.00203 -0.00068 0.00099
Ag2 0.00025 -0.00114 0.00053
Ag3 0.00056 0.00072 -0.00063
Ag4 -0.00016 -0.00008 0.00099

O28 moved by 0.01500 0.00000 0.00000; energy -105180.528236
O1 -0.00198 0.00202 -0.00187
O2 -0.00223 0.00192 0.00051
O3 0.00249 -0.00433 0.00248
O4 -0.00022 0.00061 -0.00077
O5 0.00045 0.00068 -0.00041
O6 0.00005 -0.00355 0.00261
O7 0.00006 -0.00233 0.00015
O8 0.00069 0.00019 -0.00014
O9 -0.00183 -0.00085 -0.00299
O10 -0.00130 0.00062 -0.00102
O11 -0.00245 -0.00001 -0.00207
O12 -0.00013 -0.00078 -0.00136
O13 0.00231 -0.00166 -0.00020
O14 0.00655 0.00010 -0.00167
O15 0.00061 -0.00087 0.00185
O16 0.00042 0.00141 0.00028
O17 0.00228 0.00340 -0.00214
O18 0.00481 -0.00065 -0.00115
O19 0.00063 -0.00295 0.00206
O20 0.01566 -0.01036 -0.01083
O21 0.00017 -0.00086 -0.00262
O22 0.00281 -0.00040 -0.00266
O23 0.00291 -0.00217 0.00226
O24 -0.03377 0.01041 -0.02031
O25 0.00092 -0.00145 0.00035
O26 0.00014 0.00092 0.00082
O27 0.00001 0.00040 -0.00033
O28 -0.14568 0.17859 0.07366
O29 -0.00810 -0.01030 0.01442
O30 -0.00003 0.00023 -0.00077
O31 0.00120 0.00154 -0.00005
O32 -0.00224 -0.00040 0.00169
O33 -0.00061 -0.00133 0.00020
O34 0.00038 0.00047 -0.00056
O35 0.00053 -0.00091 -0.00056
O36 -0.00045 0.00012 0.00024
K1 -0.00185 -0.00137 -0.00519
K2 -0.00141 -0.00115 0.00009
K3 -0.00023 0.00016 0.00094
K4 0.00003 -0.00069 -0.00031
V1 0.00243 -0.00160 0.00404
V2 0.00439 0.00227 -0.00279
V3 -0.00470 0.00819 -0.00526
V4 0.00158 -0.00032 0.00087
V5 -0.00717 -0.00008 0.00769
V6 -0.00991 0.00311 0.00193
V7 -0.00328 0.00202 0.00025
V8 -0.00069 -0.00235 0.00206
V9 0.00408 0.00505 -0.00261
V10 -0.00057 -0.00166 -0.00090
V11 0.00043 0.00222 0.00193
V12 0.16895 -0.18302 -0.06075
Rb1 0.00205 -0.00119 0.00153
Rb2 0.00012 0.00021 -0.00010
Rb3 -0.00017 0.00014 -0.00001
Rb4 -0.00121 0.00091 -0.00035
Ag1 -0.00003 0.00117 0.00046
Ag2 -0.00039 0.00091 0.00106
Ag3 0.00020 -0.00007 0.00159
Ag4 0.00230 0.00969 0.00471

O28 moved by -0.01500 0.00000 0.00000; energy -105180.528249
O1 -0.00021 0.00021 -0.00072
O2 0.00042 -0.00284 -0.00138
O3 -0.00179 0.00165 -0.00025
O4 -0.00043 -0.00051 -0.00019
O5 0.00042 0.00058 -0.00016
O6 0.00247 0.00257 -0.00326
O7 0.00106 -0.00018 -0.00105
O8 -0.00218 0.00049 0.00092
O9 0.00002 0.00103 0.00121
O10 0.00094 -0.00100 0.00011
O11 0.00062 0.00089 0.00001
O12 0.00020 -0.00043 0.00031
O13 -0.00193 0.00231 -0.00164
O14 -0.00715 0.00032 0.00192
O15 -0.00267 -0.00107 -0.00210
O16 0.00015 0.00134 0.00037
O17 -0.00171 -0.00253 0.00067
O18 -0.00567 -0.00050 0.00277
O19 -0.00234 0.00210 -0.00093
O20 -0.01712 0.01259 0.01197
O21 -0.00037 0.00011 0.00085
O22 -0.00297 0.00010 0.00122
O23 -0.00082 0.00177 0.00010
O24 0.03330 -0.01174 0.01994
O25 -0.00163 0.00153 -0.00074
O26 -0.00049 0.00167 0.00118
O27 0.00048 -0.00070 0.00185
O28 0.14425 -0.18513 -0.07824
O29 0.00785 0.01103 -0.01458
O30 0.00123 -0.00023 -0.00013
O31 0.00072 -0.00024 -0.00017
O32 0.00262 -0.00204 -0.00136
O33 0.00155 -0.00014 -0.00055
O34 0.00116 0.00153 0.00186
O35 0.00042 -0.00067 0.00079
O36 0.00007 -0.00006 0.00079
K1 0.00219 0.00220 0.00312
K2 0.00152 0.00148 0.00027
K3 0.00073 0.00002 -0.00132
K4 -0.00022 0.00008 0.00091
V1 0.00083 -0.00181 0.00031
V2 -0.00530 -0.00108 0.00574
V3 0.00288 -0.00478 0.00160
V4 -0.00083 0.00095 0.00029
V5 0.00809 -0.00166 -0.00499
V6 0.01146 -0.00247 -0.00262
V7 0.00285 0.00055 -0.00097
V8 0.00162 -0.00030 -0.00146
V9 -0.00396 -0.00450 0.00389
V10 -0.00218 -0.00211 -0.00300
V11 -0.00210 0.00132 -0.00064
V12 -0.16521 0.18964 0.06492
Rb1 -0.00197 0.00080 -0.00148
Rb2 -0.00006 0.00033 -0.00015
Rb3 0.00039 -0.00106 -0.00007
Rb4 0.00093 -0.00063 0.00083
Ag1 -0.00030 -0.00134 0.00000
Ag2 0.00037 -0.00115 -0.00052
Ag3 0.00014 0.00111 -0.00127
Ag4 -0.00237 -0.00940 -0.00478

O28 moved by 0.00703 0.01325 0.00000; energy -105180.527748
O1 -0.00079 0.00006 -0.00052
O2 0.00070 -0.00307 -0.00425
O3 -0.00311 0.00309 -0.00070
O4 -0.00020 -0.00009 -0.00063
O5 0.00037 0.00173 -0.00127
O6 -0.00289 0.00171 -0.00084
O7 0.00206 0.00404 -0.00417
O8 -0.00236 0.00047 0.00126
O9 -0.00050 0.00119 0.00253
O10 0.00135 0.00842 -0.01388
O11 0.00147 0.00169 0.00113
O12 0.00026 -0.00054 -0.00011
O13 -0.00108 0.00198 -0.00127
O14 0.00316 -0.00261 -0.00156
O15 0.00923 -0.00357 0.00659
O16 0.00059 0.00108 0.00005
O17 -0.00117 -0.00207 0.00113
O18 0.00221 -0.00130 -0.00153
O19 -0.00223 -0.00220 0.00169
O20 -0.02557 -0.01872 0.00473
O21 -0.00033 -0.00021 0.00090
O22 -0.00140 -0.00054 -0.00098
O23 -0.00540 0.00280 -0.00148
O24 0.00848 0.01532 0.02540
O25 -0.00231 0.00289 -0.00220
O26 -0.00034 0.00104 0.00070
O27 0.00011 -0.00001 0.00092
O28 0.09615 -0.28927 -0.10479
O29 -0.00161 0.02996 -0.01444
O30 0.00082 -0.00006 -0.00059
O31 -0.00073 -0.00345 0.00198
O32 0.00550 -0.00113 -0.00359
O33 0.00201 0.00105 0.00121
O34 0.00128 0.00172 0.00258
O35 0.00184 -0.00018 0.00267
O36 -0.00097 -0.00304 -0.00009
K1 -0.00140 0.00266 -0.00213
K2 -0.00327 -0.00053 0.00113
K3 0.00017 0.00017 -0.00070
K4 -0.00113 -0.00179 0.00023
V1 0.00098 -0.00239 0.00002
V2 0.00306 -0.00308 0.01581
V3 0.00687 -0.00086 0.00104
V4 -0.00223 -0.00061 0.00245
V5 0.00669 -0.00324 -0.00603
V6 -0.00037 0.00442 0.00109
V7 -0.00485 0.00762 -0.00383
V8 0.00122 0.00013 -0.00123
V9 -0.00767 -0.01295 0.00627
V10 -0.00194 -0.00038 -0.00425
V11 -0.00349 -0.00172 0.00009
V12 -0.08176 0.25819 0.09490
Rb1 0.00077 0.00369 -0.00215
Rb2 -0.00032 -0.00005 0.00050
Rb3 0.00060 -0.00123 0.00006
Rb4 0.00090 -0.00043 0.00090
Ag1 -0.00022 -0.00293 -0.00094
Ag2 0.00102 -0.00066 -0.00029
Ag3 0.00054 0.00185 -0.00211
Ag4 0.00124 0.00593 0.00255

O28 moved by -0.00703 -0.01325 0.00000; energy -105180.527770
O1 -0.00139 0.00216 -0.00207
O2 -0.00250 0.00215 0.00340
O3 0.00378 -0.00571 0.00291
O4 -0.00045 0.00020 -0.00031
O5 0.00050 -0.00047 0.00072
O6 0.00549 -0.00265 0.00014
O7 -0.00093 -0.00658 0.00330
O8 0.00083 0.00022 -0.00046
O9 -0.00129 -0.00101 -0.00427
O10 -0.00179 -0.00903 0.01320
O11 -0.00329 -0.00082 -0.00318
O12 -0.00019 -0.00068 -0.00094
O13 0.00141 -0.00130 -0.00059
O14 -0.00391 0.00301 0.00185
O15 -0.01131 0.00161 -0.00688
O16 -0.00002 0.00168 0.00060
O17 0.00169 0.00289 -0.00255
O18 -0.00316 0.00015 0.00318
O19 0.00048 0.00144 -0.00060
O20 0.02364 0.02030 -0.00366
O21 0.00014 -0.00054 -0.00262
O22 0.00118 0.00026 -0.00040
O23 0.00749 -0.00318 0.00382
O24 -0.00928 -0.01611 -0.02574
O25 0.00155 -0.00275 0.00177
O26 -0.00001 0.00155 0.00129
O27 0.00039 -0.00030 0.00061
O28 -0.08940 0.28330 0.09865
O29 0.00122 -0.02852 0.01409
O30 0.00038 0.00006 -0.00031
O31 0.00266 0.00472 -0.00220
O32 -0.00499 -0.00132 0.00384
O33 -0.00106 -0.00252 -0.00152
O34 0.00027 0.00029 -0.00127
O35 -0.00089 -0.00139 -0.00243
O36 0.00068 0.00325 0.00120
K1 0.00179 -0.00179 0.00013
K2 0.00341 0.00087 -0.00076
K3 0.00033 0.00000 0.00030
K4 0.00094 0.00119 0.00038
V1 0.00228 -0.00103 0.00427
V2 -0.00409 0.00429 -0.01298
V3 -0.00864 0.00411 -0.00461
V4 0.00287 0.00120 -0.00135
V5 -0.00563 0.00141 0.00856
V6 0.00217 -0.00384 -0.00184
V7 0.00443 -0.00504 0.00308
V8 -0.00025 -0.00276 0.00179
V9 0.00761 0.01331 -0.00489
V10 -0.00082 -0.00338 0.00033
V11 0.00183 0.00528 0.00117
V12 0.07874 -0.25108 -0.08828
Rb1 -0.00072 -0.00406 0.00211
Rb2 0.00038 0.00058 -0.00075
Rb3 -0.00038 0.00030 -0.00014
Rb4 -0.00115 0.00071 -0.00040
Ag1 -0.00011 0.00274 0.00140
Ag2 -0.00101 0.00040 0.00081
Ag3 -0.00022 -0.00079 0.00242
Ag4 -0.00165 -0.00694 -0.00334

O28 moved by 0.00409 0.00243 0.01423; energy -105180.528388
O1 -0.00043 0.00014 0.00000
O2 -0.00049 -0.00506 0.00133
O3 -0.00161 0.00141 -0.00043
O4 -0.00051 -0.00046 -0.00034
O5 0.00035 0.00120 -0.00036
O6 0.00308 -0.00261 -0.00057
O7 0.00036 -0.00149 -0.00011
O8 -0.00274 0.00074 0.00205
O9 -0.00012 0.00217 0.00361
O10 -0.00130 -0.00060 -0.00554
O11 0.00081 0.00122 0.00078
O12 0.00028 -0.00038 0.00053
O13 -0.00146 0.00172 -0.00126
O14 0.00016 -0.00130 -0.00146
O15 0.00838 -0.00242 0.00509
O16 0.00012 0.00127 0.00047
O17 -0.00135 -0.00208 0.00110
O18 0.00124 -0.00104 -0.00114
O19 -0.00063 0.00064 -0.00084
O20 -0.02077 -0.00513 0.00552
O21 0.00014 0.00001 0.00086
O22 -0.00299 -0.00011 -0.00150
O23 -0.00315 0.00139 -0.00206
O24 -0.00891 0.02600 0.01531
O25 -0.00123 0.00145 -0.00109
O26 -0.00031 0.00093 0.00088
O27 0.00075 -0.00124 0.00288
O28 0.06264 -0.16754 -0.12016
O29 0.00743 0.00514 -0.02339
O30 0.00025 -0.00034 0.00107
O31 0.00067 -0.00346 0.00278
O32 0.00284 -0.00184 -0.00179
O33 0.00087 -0.00010 -0.00073
O34 0.00155 0.00160 0.00310
O35 0.00188 -0.00002 0.00291
O36 -0.00128 -0.00268 -0.00078
K1 -0.00318 0.00084 -0.00281
K2 -0.00077 0.00011 0.00167
K3 0.00059 -0.00004 -0.00129
K4 -0.00043 -0.00066 0.00089
V1 0.00057 -0.00271 -0.00181
V2 0.00027 0.00692 0.00311
V3 0.00030 0.00117 0.00365
V4 -0.00013 0.00063 0.00157
V5 0.00664 -0.00298 -0.00581
V6 0.00195 0.00127 0.00339
V7 -0.00566 0.00602 -0.00414
V8 0.00172 -0.00023 -0.00213
V9 -0.00325 -0.00521 0.00355
V10 -0.00224 0.00028 -0.00566
V11 -0.00171 0.00208 -0.00272
V12 -0.04050 0.14492 0.11905
Rb1 0.00011 -0.00106 0.00262
Rb2 -0.00021 0.00005 -0.00054
Rb3 0.00025 -0.00086 -0.00058
Rb4 0.00029 0.00014 0.00126
Ag1 -0.00044 -0.00199 -0.00058
Ag2 0.00074 -0.00088 -0.00012
Ag3 0.00003 0.00076 -0.00278
Ag4 0.00054 0.00428 0.00353

O28 moved by -0.00409 -0.00243 -0.01423; energy -105180.528416
O1 -0.00177 0.00209 -0.00261
O2 -0.00132 0.00411 -0.00216
O3 0.00228 -0.00405 0.00264
O4 -0.00012 0.00057 -0.00061
O5 0.00052 0.00005 -0.00019
O6 -0.00053 0.00165 -0.00011
O7 0.00078 -0.00100 -0.00081
O8 0.00126 -0.00006 -0.00128
O9 -0.00169 -0.00202 -0.00543
O10 0.00094 0.00024 0.00459
O11 -0.00265 -0.00036 -0.00286
O12 -0.00021 -0.00083 -0.00159
O13 0.00183 -0.00106 -0.00059
O14 -0.00093 0.00171 0.00177
O15 -0.01052 0.00044 -0.00537
O16 0.00046 0.00148 0.00018
O17 0.00192 0.00297 -0.00257
O18 -0.00218 -0.00011 0.00281
O19 -0.00112 -0.00143 0.00195
O20 0.01951 0.00695 -0.00457
O21 -0.00034 -0.00077 -0.00264
O22 0.00282 -0.00019 0.00014
O23 0.00521 -0.00175 0.00442
O24 0.00781 -0.02625 -0.01578
O25 0.00048 -0.00135 0.00069
O26 -0.00005 0.00167 0.00112
O27 -0.00025 0.00095 -0.00139
O28 -0.06139 0.16442 0.11951
O29 -0.00753 -0.00413 0.02307
O30 0.00095 0.00035 -0.00200
O31 0.00122 0.00477 -0.00303
O32 -0.00240 -0.00059 0.00210
O33 0.00009 -0.00137 0.00042
O34 -0.00002 0.00040 -0.00180
O35 -0.00094 -0.00157 -0.00269
O36 0.00096 0.00283 0.00189
K1 0.00354 0.00001 0.00080
K2 0.00088 0.00021 -0.00131
K3 -0.00010 0.00022 0.00092
K4 0.00024 0.00006 -0.00030
V1 0.00271 -0.00069 0.00619
V2 -0.00122 -0.00570 -0.00011
V3 -0.00207 0.00212 -0.00724
V4 0.00081 -0.00003 -0.00046
V5 -0.00573 0.00119 0.00853
V6 -0.00022 -0.00069 -0.00419
V7 0.00533 -0.00344 0.00342
V8 -0.00078 -0.00243 0.00275
V9 0.00331 0.00565 -0.00228
V10 -0.00049 -0.00408 0.00179
V11 0.00005 0.00144 0.00405
V12 0.04215 -0.14209 -0.11786
Rb1 0.00003 0.00084 -0.00293
Rb2 0.00027 0.00048 0.00029
Rb3 -0.00003 -0.00006 0.00051
Rb4 -0.00056 0.00014 -0.00078
Ag1 0.00011 0.00181 0.00104
Ag2 -0.00076 0.00063 0.00064
Ag3 0.00030 0.00029 0.00312
Ag4 -0.00086 -0.00461 -0.00380

O29 moved by 0.01500 0.00000 0.00000; energy -105180.528390
O1 -0.00172 0.00201 -0.00192
O2 -0.00115 0.00064 -0.00084
O3 0.00027 -0.00473 0.00071
O4 0.00126 -0.00221 -0.00189
O5 0.00191 0.00357 -0.00296
O6 0.00124 -0.00023 -0.00055
O7 0.00080 -0.00090 -0.00119
O8 0.00027 0.00028 -0.00042
O9 -0.00074 -0.00019 -0.00083
O10 0.00070 0.00067 -0.00004
O11 -0.00071 0.00011 -0.00049
O12 -0.00056 -0.00068 -0.00197
O13 0.00202 -0.00060 -0.00119
O14 0.00121 -0.00146 0.00038
O15 -0.00079 0.00070 -0.00018
O16 0.00017 0.00161 0.00059
O17 0.00209 0.00363 -0.00268
O18 0.00208 0.00058 0.00032
O19 -0.00177 -0.00104 0.00184
O20 0.00440 0.01057 -0.01352
O21 -0.00044 -0.00085 -0.00272
O22 -0.00001 0.00072 -0.00004
O23 0.00046 -0.00063 0.00267
O24 -0.00906 -0.00859 -0.00060
O25 -0.02955 0.00485 -0.00883
O26 -0.00007 -0.00075 0.00097
O27 0.00027 -0.00016 0.00018
O28 -0.00835 0.00222 0.00864
O29 -0.12516 -0.10276 0.02265
O30 -0.00076 -0.00030 -0.00040
O31 0.00344 0.00311 0.00436
O32 0.01962 0.00488 -0.01531
O33 0.00887 0.01043 0.01346
O34 0.00072 0.00078 0.00005
O35 0.00133 0.00014 0.00052
O36 0.00341 0.00056 0.00330
K1 0.00059 0.00044 -0.00100
K2 -0.00063 -0.00225 -0.00056
K3 -0.00008 0.00025 0.00056
K4 -0.00286 0.00011 -0.00090
V1 0.00050 -0.00385 0.00396
V2 -0.00088 -0.00100 0.00189
V3 -0.00050 0.00365 -0.00412
V4 -0.01226 -0.00128 0.00443
V5 -0.00567 -0.00038 0.00755
V6 -0.00123 0.00058 -0.00111
V7 -0.00267 -0.00302 -0.00047
V8 0.00009 -0.00270 0.00257
V9 0.09972 0.09105 -0.01878
V10 -0.00071 0.00043 -0.00454
V11 -0.00080 0.00160 0.00107
V12 0.04346 -0.01105 0.00983
Rb1 0.00357 0.00029 -0.00127
Rb2 0.00022 -0.00030 0.00161
Rb3 -0.00010 0.00001 0.00072
Rb4 0.00136 0.00248 -0.00166
Ag1 0.00148 -0.00029 -0.00272
Ag2 0.00168 0.00020 0.00080
Ag3 0.00045 0.00029 0.00092
Ag4 -0.00043 -0.00122 -0.00088

O29 moved by -0.01500 0.00000 0.00000; energy -105180.528391
O1 -0.00047 0.00022 -0.00069
O2 -0.00064 -0.00158 -0.00003
O3 0.00041 0.00209 0.00152
O4 -0.00189 0.00228 0.00091
O5 -0.00101 -0.00226 0.00235
O6 0.00128 -0.00070 -0.00013
O7 0.00033 -0.00160 0.00028
O8 -0.00176 0.00041 0.00120
O9 -0.00105 0.00037 -0.00093
O10 -0.00105 -0.00103 -0.00088
O11 -0.00113 0.00076 -0.00156
O12 0.00062 -0.00053 0.00090
O13 -0.00164 0.00124 -0.00063
O14 -0.00195 0.00182 -0.00009
O15 -0.00122 -0.00263 -0.00004
O16 0.00041 0.00115 0.00005
O17 -0.00152 -0.00274 0.00122
O18 -0.00300 -0.00175 0.00132
O19 0.00002 0.00026 -0.00073
O20 -0.00564 -0.00891 0.01463
O21 0.00024 0.00009 0.00094
O22 -0.00020 -0.00101 -0.00135
O23 0.00161 0.00030 -0.00028
O24 0.00831 0.00748 -0.00008
O25 0.02833 -0.00469 0.00826
O26 -0.00028 0.00332 0.00099
O27 0.00022 -0.00014 0.00133
O28 0.00759 -0.00303 -0.01081
O29 0.12534 0.09878 -0.02053
O30 0.00198 0.00029 -0.00053
O31 -0.00154 -0.00187 -0.00463
O32 -0.01894 -0.00711 0.01536
O33 -0.00785 -0.01161 -0.01363
O34 0.00081 0.00122 0.00122
O35 -0.00038 -0.00172 -0.00028
O36 -0.00379 -0.00047 -0.00225
K1 -0.00023 0.00042 -0.00102
K2 0.00075 0.00255 0.00091
K3 0.00059 -0.00008 -0.00094
K4 0.00266 -0.00071 0.00148
V1 0.00275 0.00040 0.00040
V2 -0.00008 0.00219 0.00109
V3 -0.00127 -0.00038 0.00047
V4 0.01288 0.00191 -0.00320
V5 0.00658 -0.00138 -0.00485
V6 0.00297 0.00004 0.00035
V7 0.00227 0.00564 -0.00027
V8 0.00085 0.00004 -0.00196
V9 -0.09888 -0.08724 0.01932
V10 -0.00206 -0.00417 0.00070
V11 -0.00086 0.00195 0.00024
V12 -0.04054 0.01338 -0.00885
Rb1 -0.00348 -0.00071 0.00123
Rb2 -0.00016 0.00083 -0.00185
Rb3 0.00032 -0.00094 -0.00079
Rb4 -0.00217 -0.00213 0.00210
Ag1 -0.00179 0.00011 0.00312
Ag2 -0.00166 -0.00048 -0.00025
Ag3 -0.00013 0.00076 -0.00057
Ag4 0.00018 0.00134 0.00071

O29 moved by 0.00703 0.01325 0.00000; energy -105180.526414
O1 -0.00296 0.00380 -0.00365
O2 -0.00136 0.00495 -0.00177
O3 -0.00406 -0.00020 0.00383
O4 0.00300 -0.00553 -0.00364
O5 0.00414 0.00868 -0.00737
O6 -0.00321 0.00194 0.00143
O7 0.00102 -0.00019 -0.00264
O8 0.00065 0.00069 -0.00103
O9 -0.00032 0.00098 -0.00021
O10 0.00248 0.00310 -0.00002
O11 -0.00210 -0.00126 -0.00112
O12 -0.00142 -0.00049 -0.00416
O13 0.00537 -0.00473 0.00069
O14 -0.00189 0.00002 0.00248
O15 0.00163 0.00251 0.00057
O16 0.00010 0.00368 0.00180
O17 0.00491 0.00929 -0.00611
O18 0.00287 0.00096 0.00064
O19 -0.00222 0.00186 0.00198
O20 0.03570 0.00565 -0.02365
O21 -0.00037 -0.00205 -0.00551
O22 -0.00105 0.00275 0.00110
O23 -0.00214 0.00090 0.00407
O24 -0.02371 -0.02524 -0.02666
O25 -0.03430 0.02965 -0.02375
O26 0.00045 -0.00454 -0.00236
O27 0.00047 -0.00081 0.00036
O28 -0.01335 0.03470 0.00463
O29 -0.15331 -0.36249 0.14819
O30 0.00053 -0.00171 -0.00248
O31 0.00443 0.00080 0.00596
O32 0.04424 -0.00900 -0.03353
O33 0.02712 0.01749 0.04169
O34 -0.00034 -0.00081 -0.00286
O35 0.00198 0.00106 0.00013
O36 0.00521 0.00195 0.00515
K1 0.00323 -0.00063 0.00022
K2 -0.00264 -0.00708 -0.00214
K3 0.00012 0.00038 0.00162
K4 -0.00453 0.00201 -0.00299
V1 -0.00118 -0.00851 0.00622
V2 0.00122 -0.00620 0.00313
V3 0.00635 -0.00363 -0.00705
V4 -0.02712 -0.00342 0.01062
V5 -0.01724 0.00381 0.01853
V6 0.00097 -0.00374 -0.00316
V7 -0.00498 -0.00385 -0.00139
V8 0.00035 -0.00630 0.00599
V9 0.11762 0.20372 -0.04703
V10 -0.00123 0.00595 -0.00034
V11 -0.00187 0.00301 0.00336
V12 0.02369 0.09989 -0.05542
Rb1 0.00299 0.00470 -0.00417
Rb2 0.00001 -0.00137 0.00507
Rb3 -0.00001 0.00083 0.00148
Rb4 -0.00037 0.00597 -0.00363
Ag1 0.00196 0.00344 -0.00526
Ag2 0.00494 -0.00176 0.00278
Ag3 0.00036 0.00023 0.00421
Ag4 -0.00082 -0.00583 -0.00287

O29 moved by -0.00703 -0.01325 0.00000; energy -105180.526487
O1 0.00076 -0.00155 0.00105
O2 -0.00044 -0.00586 0.00091
O3 0.00475 -0.00259 -0.00163
O4 -0.00358 0.00552 0.00264
O5 -0.00322 -0.00731 0.00672
O6 0.00578 -0.00289 -0.00214
O7 0.00010 -0.00234 0.00174
O8 -0.00214 0.00000 0.00181
O9 -0.00143 -0.00077 -0.00152
O10 -0.00279 -0.00346 -0.00086
O11 0.00029 0.00213 -0.00090
O12 0.00147 -0.00072 0.00308
O13 -0.00501 0.00543 -0.00257
O14 0.00109 0.00041 -0.00218
O15 -0.00365 -0.00439 -0.00082
O16 0.00047 -0.00094 -0.00114
O17 -0.00434 -0.00839 0.00465
O18 -0.00376 -0.00208 0.00099
O19 0.00044 -0.00263 -0.00086
O20 -0.03731 -0.00385 0.02489
O21 0.00018 0.00130 0.00375
O22 0.00083 -0.00300 -0.00248
O23 0.00419 -0.00126 -0.00165
O24 0.02350 0.02509 0.02632
O25 0.03222 -0.02856 0.02256
O26 -0.00080 0.00707 0.00435
O27 0.00003 0.00049 0.00118
O28 0.01297 -0.03623 -0.00681
O29 0.14234 0.35009 -0.14896
O30 0.00064 0.00170 0.00161
O31 -0.00244 0.00057 -0.00613
O32 -0.04305 0.00609 0.03316
O33 -0.02537 -0.01836 -0.04054
O34 0.00188 0.00282 0.00414
O35 -0.00100 -0.00261 0.00012
O36 -0.00546 -0.00184 -0.00401
K1 -0.00288 0.00148 -0.00225
K2 0.00275 0.00731 0.00247
K3 0.00039 -0.00020 -0.00200
K4 0.00428 -0.00256 0.00357
V1 0.00438 0.00500 -0.00188
V2 -0.00222 0.00741 -0.00022
V3 -0.00815 0.00699 0.00334
V4 0.02742 0.00401 -0.00936
V5 0.01820 -0.00571 -0.01584
V6 0.00077 0.00424 0.00238
V7 0.00452 0.00627 0.00068
V8 0.00060 0.00365 -0.00538
V9 -0.10721 -0.18530 0.04256
V10 -0.00155 -0.00966 -0.00366
V11 0.00021 0.00056 -0.00212
V12 -0.02058 -0.10452 0.06358
Rb1 -0.00285 -0.00519 0.00411
Rb2 0.00005 0.00189 -0.00525
Rb3 0.00022 -0.00175 -0.00155
Rb4 -0.00008 -0.00562 0.00409
Ag1 -0.00217 -0.00363 0.00554
Ag2 -0.00478 0.00146 -0.00216
Ag3 -0.00003 0.00081 -0.00392
Ag4 0.00056 0.00600 0.00275

O29 moved by 0.00409 0.00243 0.01423; energy -105180.528207
O1 -0.00043 0.00046 -0.00007
O2 -0.00088 -0.00281 0.00029
O3 -0.00065 0.00130 0.00091
O4 -0.00088 0.00135 0.00034
O5 -0.00058 -0.00169 0.00195
O6 0.00225 -0.00118 -0.00033
O7 -0.00010 -0.00283 0.00123
O8 -0.00158 0.00032 0.00142
O9 -0.00053 0.00097 -0.00048
O10 -0.00084 -0.00134 -0.00013
O11 0.00130 0.00151 0.00122
O12 0.00054 -0.00061 0.00094
O13 -0.00193 0.00248 -0.00184
O14 0.00094 -0.00031 -0.00136
O15 -0.00260 -0.00053 -0.00134
O16 0.00017 0.00023 0.00011
O17 -0.00155 -0.00296 0.00157
O18 0.00073 -0.00054 -0.00050
O19 0.00014 0.00043 -0.00084
O20 -0.02082 0.00058 0.00642
O21 0.00004 0.00019 0.00129
O22 -0.00070 -0.00027 -0.00230
O23 0.00130 -0.00170 -0.00051
O24 0.00657 -0.00120 0.02515
O25 -0.00570 -0.00865 0.00139
O26 0.00015 0.00211 0.00280
O27 0.00043 -0.00069 0.00227
O28 0.00965 -0.01621 -0.02180
O29 -0.02941 0.06824 -0.16125
O30 -0.00115 0.00061 0.00331
O31 0.00634 0.00520 0.00417
O32 -0.01247 -0.00728 0.00551
O33 0.00091 0.00929 -0.01502
O34 0.00216 0.00231 0.00375
O35 0.00096 -0.00049 0.00100
O36 -0.00100 -0.00089 -0.00064
K1 -0.00144 0.00095 -0.00187
K2 0.00090 0.00178 0.00105
K3 0.00059 -0.00022 -0.00121
K4 0.00002 -0.00082 0.00146
V1 0.00216 -0.00019 -0.00028
V2 -0.00085 0.00379 -0.00038
V3 -0.00143 0.00119 0.00098
V4 0.00700 0.00096 -0.00232
V5 0.00795 -0.00294 -0.00642
V6 -0.00064 0.00096 0.00280
V7 -0.00244 -0.00314 0.00150
V8 0.00075 0.00064 -0.00259
V9 0.03584 0.03295 0.03120
V10 -0.00329 -0.00259 -0.00983
V11 0.00003 0.00155 -0.00425
V12 0.00469 -0.07855 0.13218
Rb1 0.00004 -0.00186 0.00304
Rb2 0.00010 0.00113 -0.00188
Rb3 0.00002 -0.00083 -0.00106
Rb4 -0.00034 0.00010 0.00308
Ag1 -0.00006 -0.00372 -0.00275
Ag2 -0.00097 0.00082 0.00005
Ag3 0.00011 0.00053 -0.00273
Ag4 0.00048 0.00212 0.00162

O29 moved by -0.00409 -0.00243 -0.01423; energy -105180.528217
O1 -0.00174 0.00174 -0.00251
O2 -0.00092 0.00182 -0.00114
O3 0.00134 -0.00396 0.00128
O4 0.00022 -0.00123 -0.00128
O5 0.00143 0.00291 -0.00248
O6 0.00034 0.00022 -0.00038
O7 0.00123 0.00033 -0.00212
O8 0.00009 0.00037 -0.00064
O9 -0.00128 -0.00081 -0.00130
O10 0.00047 0.00095 -0.00079
O11 -0.00311 -0.00063 -0.00327
O12 -0.00046 -0.00061 -0.00198
O13 0.00228 -0.00179 -0.00002
O14 -0.00167 0.00071 0.00164
O15 0.00057 -0.00144 0.00112
O16 0.00040 0.00251 0.00053
O17 0.00209 0.00380 -0.00300
O18 -0.00167 -0.00062 0.00216
O19 -0.00188 -0.00124 0.00194
O20 0.01920 0.00131 -0.00543
O21 -0.00026 -0.00095 -0.00305
O22 0.00051 -0.00005 0.00092
O23 0.00080 0.00133 0.00286
O24 -0.00702 -0.00011 -0.02495
O25 0.00523 0.00869 -0.00159
O26 -0.00052 0.00052 -0.00080
O27 0.00007 0.00038 -0.00075
O28 -0.01006 0.01501 0.01911
O29 0.03050 -0.06062 0.15788
O30 0.00235 -0.00060 -0.00423
O31 -0.00454 -0.00400 -0.00447
O32 0.01276 0.00493 -0.00500
O33 0.00012 -0.01060 0.01466
O34 -0.00062 -0.00030 -0.00244
O35 -0.00002 -0.00110 -0.00077
O36 0.00062 0.00096 0.00168
K1 0.00176 -0.00009 -0.00016
K2 -0.00076 -0.00143 -0.00067
K3 -0.00009 0.00040 0.00081
K4 -0.00018 0.00021 -0.00085
V1 0.00111 -0.00318 0.00461
V2 -0.00014 -0.00253 0.00334
V3 -0.00040 0.00215 -0.00456
V4 -0.00615 -0.00031 0.00342
V5 -0.00692 0.00114 0.00903
V6 0.00236 -0.00034 -0.00355
V7 0.00209 0.00578 -0.00226
V8 0.00018 -0.00327 0.00316
V9 -0.03690 -0.03396 -0.03040
V10 0.00059 -0.00121 0.00597
V11 -0.00170 0.00198 0.00555
V12 -0.00213 0.07499 -0.12656
Rb1 0.00012 0.00134 -0.00314
Rb2 -0.00004 -0.00060 0.00161
Rb3 0.00019 -0.00010 0.00097
Rb4 0.00001 0.00018 -0.00259
Ag1 -0.00025 0.00346 0.00316
Ag2 0.00093 -0.00107 0.00046
Ag3 0.00023 0.00052 0.00301
Ag4 -0.00073 -0.00191 -0.00174

O30 moved by 0.01500 0.00000 0.00000; energy -105180.526605
O1 -0.00296 0.00036 0.00072
O2 -0.00225 0.00641 0.00180
O3 0.00153 -0.00205 0.00156
O4 0.00367 0.00052 0.00017
O5 0.00301 0.00236 0.00029
O6 0.01022 -0.00125 -0.00526
O7 0.02153 0.03596 -0.02741
O8 0.00045 -0.00118 0.00162
O9 0.00027 -0.00199 0.00077
O10 -0.00223 0.00003 -0.00589
O11 -0.03679 -0.01239 -0.02636
O12 -0.00087 -0.00293 0.00269
O13 0.00473 -0.00337 -0.00258
O14 0.00109 -0.00250 -0.00186
O15 -0.00431 0.00364 -0.00351
O16 -0.00119 -0.00140 0.00318
O17 0.00041 -0.00320 0.00027
O18 0.00723 -0.00044 -0.00451
O19 0.00033 0.00124 -0.00127
O20 -0.00048 0.00102 -0.00107
O21 0.00430 0.00063 0.00081
O22 0.00123 -0.00019 0.00027
O23 0.00087 -0.00140 -0.00182
O24 -0.00268 -0.00123 -0.00057
O25 -0.00455 0.00198 -0.00283
O26 0.01403 -0.03588 -0.01808
O27 0.03054 -0.02532 0.00227
O28 -0.00095 0.00008 -0.00142
O29 -0.00147 0.00118 -0.00172
O30 -0.36134 0.00881 0.15915
O31 0.00643 0.03760 -0.03000
O32 0.00175 0.00113 0.00459
O33 -0.00124 -0.00075 -0.00343
O34 0.02626 0.01898 0.03873
O35 0.00412 0.00324 0.00328
O36 0.00193 0.00078 0.00010
K1 0.00074 0.00399 0.00030
K2 0.00108 -0.00056 0.00150
K3 -0.00526 0.00186 -0.00239
K4 -0.00080 0.00001 0.00506
V1 -0.00039 -0.00053 -0.00052
V2 -0.00572 -0.01989 0.01907
V3 -0.00486 0.00330 0.00389
V4 -0.00598 -0.00150 -0.00075
V5 -0.00478 0.00319 0.00207
V6 -0.00536 0.00036 0.00294
V7 -0.01194 -0.01945 0.00793
V8 -0.00051 0.00534 -0.00441
V9 0.00579 -0.00216 0.00198
V10 0.20883 0.02351 -0.05482
V11 0.09790 -0.02605 -0.05939
V12 0.00302 -0.00084 0.00410
Rb1 0.00487 0.00098 -0.00513
Rb2 0.00444 -0.00195 -0.00392
Rb3 -0.00711 0.00021 -0.00213
Rb4 -0.00126 0.00094 0.00488
Ag1 0.00423 -0.00041 -0.00389
Ag2 0.00050 0.00473 0.00262
Ag3 -0.00003 -0.00366 -0.00331
Ag4 -0.00002 0.00013 0.00159

O30 moved by -0.01500 0.00000 0.00000; energy -105180.526505
O1 0.00078 0.00193 -0.00333
O2 0.00043 -0.00731 -0.00261
O3 -0.00084 -0.00059 0.00065
O4 -0.00437 -0.00039 -0.00110
O5 -0.00218 -0.00108 -0.00088
O6 -0.00771 0.00030 0.00457
O7 -0.02038 -0.03844 0.02637
O8 -0.00195 0.00189 -0.00086
O9 -0.00209 0.00221 -0.00256
O10 0.00186 -0.00041 0.00497
O11 0.03400 0.01323 0.02418
O12 0.00097 0.00173 -0.00380
O13 -0.00439 0.00404 0.00074
O14 -0.00184 0.00290 0.00216
O15 0.00236 -0.00568 0.00335
O16 0.00187 0.00408 -0.00253
O17 0.00013 0.00404 -0.00172
O18 -0.00825 -0.00072 0.00622
O19 -0.00209 -0.00205 0.00238
O20 -0.00087 0.00082 0.00203
O21 -0.00455 -0.00141 -0.00262
O22 -0.00149 -0.00013 -0.00169
O23 0.00121 0.00105 0.00421
O24 0.00202 0.00013 -0.00009
O25 0.00386 -0.00190 0.00241
O26 -0.01483 0.03993 0.02075
O27 -0.02972 0.02463 -0.00102
O28 0.00031 -0.00108 -0.00085
O29 0.00127 -0.00015 0.00142
O30 0.37882 -0.00375 -0.16040
O31 -0.00430 -0.03715 0.03042
O32 -0.00143 -0.00359 -0.00433
O33 0.00218 -0.00071 0.00312
O34 -0.02558 -0.01767 -0.03879
O35 -0.00322 -0.00492 -0.00311
O36 -0.00233 -0.00071 0.00095
K1 -0.00040 -0.00315 -0.00233
K2 -0.00096 0.00090 -0.00115
K3 0.00580 -0.00166 0.00199
K4 0.00062 -0.00062 -0.00448
V1 0.00371 -0.00295 0.00491
V2 0.00484 0.02111 -0.01619
V3 0.00309 -0.00001 -0.00751
V4 0.00686 0.00210 0.00188
V5 0.00576 -0.00495 0.00064
V6 0.00718 0.00027 -0.00370
V7 0.01174 0.02240 -0.00877
V8 0.00140 -0.00793 0.00509
V9 -0.00577 0.00262 -0.00057
V10 -0.23109 -0.03011 0.05726
V11 -0.09504 0.02769 0.05511
V12 0.00026 0.00200 -0.00175
Rb1 -0.00472 -0.00149 0.00535
Rb2 -0.00435 0.00267 0.00370
Rb3 0.00741 -0.00116 0.00210
Rb4 0.00099 -0.00066 -0.00446
Ag1 -0.00455 0.00015 0.00449
Ag2 -0.00053 -0.00514 -0.00217
Ag3 0.00034 0.00485 0.00367
Ag4 -0.00024 0.00003 -0.00174

O30 moved by 0.00703 0.01325 0.00000; energy -105180.528217
O1 -0.00214 0.00354 -0.00101
O2 -0.00076 0.00206 -0.00032
O3 0.00036 -0.00138 0.00110
O4 0.00149 -0.00045 -0.00044
O5 0.00297 0.00232 -0.00052
O6 0.00497 -0.00068 -0.00234
O7 0.01215 0.00272 -0.01620
O8 -0.00193 0.00014 0.00178
O9 -0.00029 -0.00041 -0.00025
O10 -0.00081 -0.00011 -0.00268
O11 -0.01537 -0.00503 -0.00207
O12 -0.00159 -0.00110 0.00072
O13 0.00145 -0.00078 -0.00146
O14 0.00019 -0.00085 -0.00054
O15 -0.00235 0.00127 -0.00186
O16 -0.00260 0.00243 0.00020
O17 0.00068 0.00059 -0.00119
O18 0.00298 -0.00036 -0.00159
O19 -0.00035 0.00069 -0.00043
O20 -0.00052 0.00102 -0.00019
O21 0.00156 0.00019 -0.00004
O22 0.00002 0.00018 -0.00043
O23 0.00085 -0.00070 -0.00017
O24 -0.00076 -0.00023 0.00023
O25 -0.00219 0.00077 0.00005
O26 -0.00496 -0.02912 -0.00688
O27 0.00292 -0.00943 0.00914
O28 -0.00042 -0.00038 -0.00161
O29 -0.00101 -0.00076 0.00005
O30 -0.16405 -0.08113 0.03036
O31 0.01191 0.01734 -0.01680
O32 0.00299 -0.00029 0.00367
O33 0.00019 -0.00063 -0.00097
O34 0.01577 0.00675 0.01577
O35 0.00300 0.00310 0.00297
O36 0.00112 0.00054 0.00083
K1 0.00041 0.00113 -0.00085
K2 0.00038 -0.00030 0.00092
K3 -0.00136 0.00030 -0.00092
K4 -0.00042 0.00007 0.00171
V1 0.00127 -0.00426 0.00145
V2 -0.00343 -0.00700 0.00842
V3 -0.00223 0.00190 0.00065
V4 -0.00477 -0.00015 0.00010
V5 -0.00157 -0.00050 0.00160
V6 -0.00162 0.00003 0.00128
V7 -0.00710 -0.01022 0.00305
V8 0.00261 -0.00184 -0.00146
V9 0.00208 0.00028 -0.00192
V10 0.13501 0.05739 -0.03115
V11 0.00956 0.04256 0.01270
V12 0.00182 0.00067 0.00172
Rb1 0.00208 0.00266 -0.00149
Rb2 0.00390 0.00393 -0.00188
Rb3 -0.00260 0.00009 -0.00085
Rb4 -0.00050 0.00063 0.00213
Ag1 0.00064 0.00118 -0.00241
Ag2 0.00108 0.00157 0.00092
Ag3 -0.00057 -0.00185 -0.00132
Ag4 -0.00014 -0.00009 0.00070

O30 moved by -0.00703 -0.01325 0.00000; energy -105180.528204
O1 -0.00003 -0.00131 -0.00160
O2 -0.00102 -0.00304 -0.00056
O3 0.00031 -0.00126 0.00112
O4 -0.00214 0.00053 -0.00052
O5 -0.00208 -0.00105 -0.00006
O6 -0.00245 -0.00027 0.00166
O7 -0.01097 -0.00551 0.01519
O8 0.00043 0.00056 -0.00102
O9 -0.00151 0.00061 -0.00152
O10 0.00046 -0.00027 0.00178
O11 0.01359 0.00599 0.00010
O12 0.00163 -0.00010 -0.00183
O13 -0.00111 0.00146 -0.00037
O14 -0.00093 0.00125 0.00084
O15 0.00036 -0.00325 0.00166
O16 0.00319 0.00030 0.00044
O17 -0.00012 0.00031 -0.00028
O18 -0.00396 -0.00080 0.00328
O19 -0.00140 -0.00149 0.00155
O20 -0.00085 0.00083 0.00116
O21 -0.00180 -0.00095 -0.00173
O22 -0.00024 -0.00048 -0.00096
O23 0.00123 0.00035 0.00256
O24 0.00012 -0.00084 -0.00084
O25 0.00148 -0.00068 -0.00042
O26 0.00473 0.03238 0.00904
O27 -0.00263 0.00931 -0.00771
O28 -0.00023 -0.00060 -0.00064
O29 0.00079 0.00174 -0.00030
O30 0.17145 0.07878 -0.03439
O31 -0.01024 -0.01626 0.01686
O32 -0.00254 -0.00215 -0.00334
O33 0.00078 -0.00083 0.00067
O34 -0.01461 -0.00480 -0.01469
O35 -0.00206 -0.00465 -0.00273
O36 -0.00148 -0.00048 0.00023
K1 -0.00007 -0.00030 -0.00119
K2 -0.00027 0.00063 -0.00057
K3 0.00190 -0.00014 0.00055
K4 0.00024 -0.00067 -0.00114
V1 0.00198 0.00082 0.00291
V2 0.00248 0.00831 -0.00552
V3 0.00046 0.00139 -0.00428
V4 0.00547 0.00079 0.00105
V5 0.00255 -0.00132 0.00106
V6 0.00339 0.00058 -0.00205
V7 0.00676 0.01293 -0.00388
V8 -0.00165 -0.00082 0.00212
V9 -0.00206 0.00018 0.00319
V10 -0.14313 -0.06084 0.02882
V11 -0.01186 -0.03815 -0.01007
V12 0.00149 0.00050 0.00057
Rb1 -0.00200 -0.00306 0.00165
Rb2 -0.00359 -0.00271 0.00170
Rb3 0.00284 -0.00101 0.00079
Rb4 0.00023 -0.00035 -0.00168
Ag1 -0.00097 -0.00136 0.00292
Ag2 -0.00109 -0.00189 -0.00043
Ag3 0.00090 0.00292 0.00168
Ag4 -0.00012 0.00025 -0.00086

O30 moved by 0.00409 0.00243 0.01423; energy -105180.528133
O1 -0.00074 0.00256 -0.00292
O2 -0.00025 -0.00372 -0.00185
O3 -0.00040 -0.00105 0.00129
O4 -0.00058 -0.00093 -0.00138
O5 0.00122 0.00194 -0.00205
O6 -0.00293 -0.00015 0.00217
O7 -0.01086 -0.02363 0.00899
O8 0.00052 0.00057 -0.00104
O9 -0.00131 -0.00038 -0.00252
O10 0.00079 -0.00023 0.00231
O11 0.00364 0.00863 0.02360
O12 -0.00155 -0.00011 -0.00305
O13 -0.00176 0.00173 0.00002
O14 -0.00070 0.00121 0.00140
O15 0.00042 -0.00227 0.00116
O16 0.00262 -0.00160 0.00002
O17 -0.00002 0.00129 -0.00051
O18 -0.00292 -0.00055 0.00278
O19 -0.00155 -0.00154 0.00203
O20 -0.00196 0.00097 0.00208
O21 -0.00148 -0.00048 -0.00110
O22 0.00084 -0.00037 -0.00023
O23 0.00116 0.00030 0.00268
O24 0.00170 0.00111 0.00219
O25 0.00058 0.00017 0.00194
O26 -0.00901 0.00061 0.00263
O27 -0.01377 0.01574 -0.02184
O28 -0.00077 -0.00035 0.00036
O29 -0.00047 -0.00183 0.00375
O30 0.04876 -0.05811 -0.17159
O31 -0.01043 -0.00863 0.00595
O32 0.00493 0.00088 0.00320
O33 0.00207 -0.00006 0.00314
O34 0.00750 -0.00270 -0.01591
O35 -0.00053 -0.00073 -0.00076
O36 0.00035 0.00038 0.00177
K1 -0.00016 -0.00152 -0.00196
K2 -0.00039 0.00026 -0.00089
K3 0.00221 -0.00058 0.00162
K4 0.00000 -0.00032 -0.00279
V1 0.00119 -0.00344 0.00577
V2 0.00207 0.01051 -0.00730
V3 0.00123 0.00111 -0.00526
V4 -0.00374 -0.00026 0.00215
V5 0.00323 -0.00266 -0.00038
V6 0.00234 0.00022 -0.00298
V7 0.00253 0.00737 -0.00352
V8 0.00002 -0.00044 0.00390
V9 -0.00169 -0.00076 -0.00737
V10 0.04223 0.01743 0.02839
V11 -0.06379 0.03999 0.14262
V12 0.00174 0.00184 -0.00417
Rb1 -0.00140 0.00103 0.00274
Rb2 0.00024 0.00150 0.00302
Rb3 0.00215 -0.00034 0.00089
Rb4 0.00062 -0.00022 -0.00155
Ag1 -0.00380 0.00099 -0.00206
Ag2 0.00050 -0.00140 0.00006
Ag3 -0.00015 0.00080 0.00143
Ag4 -0.00027 0.00026 -0.00108

O30 moved by -0.00409 -0.00243 -0.01423; energy -105180.528129
O1 -0.00146 -0.00032 0.00033
O2 -0.00156 0.00280 0.00101
O3 0.00109 -0.00159 0.00093
O4 -0.00003 0.00104 0.00042
O5 -0.00033 -0.00065 0.00147
O6 0.00552 -0.00081 -0.00289
O7 0.01209 0.02143 -0.00995
O8 -0.00200 0.00011 0.00183
O9 -0.00048 0.00053 0.00075
O10 -0.00115 -0.00015 -0.00326
O11 -0.00543 -0.00808 -0.02644
O12 0.00162 -0.00113 0.00202
O13 0.00217 -0.00110 -0.00187
O14 -0.00002 -0.00085 -0.00113
O15 -0.00246 0.00035 -0.00140
O16 -0.00206 0.00435 0.00065
O17 0.00058 -0.00045 -0.00094
O18 0.00206 -0.00060 -0.00116
O19 -0.00019 0.00076 -0.00093
O20 0.00058 0.00087 -0.00112
O21 0.00129 -0.00027 -0.00066
O22 -0.00102 0.00007 -0.00114
O23 0.00091 -0.00067 -0.00033
O24 -0.00237 -0.00220 -0.00281
O25 -0.00135 -0.00003 -0.00235
O26 0.00863 0.00169 -0.00084
O27 0.01442 -0.01639 0.02388
O28 0.00011 -0.00063 -0.00260
O29 0.00025 0.00284 -0.00399
O30 -0.05472 0.06000 0.17503
O31 0.01225 0.01004 -0.00636
O32 -0.00442 -0.00327 -0.00284
O33 -0.00113 -0.00140 -0.00347
O34 -0.00605 0.00469 0.01727
O35 0.00149 -0.00084 0.00101
O36 -0.00070 -0.00030 -0.00072
K1 0.00051 0.00241 -0.00006
K2 0.00052 0.00005 0.00126
K3 -0.00175 0.00076 -0.00202
K4 -0.00020 -0.00028 0.00342
V1 0.00207 0.00002 -0.00142
V2 -0.00306 -0.00938 0.01034
V3 -0.00303 0.00219 0.00168
V4 0.00438 0.00087 -0.00098
V5 -0.00231 0.00091 0.00305
V6 -0.00066 0.00040 0.00225
V7 -0.00299 -0.00488 0.00283
V8 0.00090 -0.00215 -0.00334
V9 0.00174 0.00113 0.00864
V10 -0.04322 -0.02069 -0.03183
V11 0.06727 -0.03808 -0.14583
V12 0.00160 -0.00068 0.00649
Rb1 0.00158 -0.00154 -0.00252
Rb2 -0.00014 -0.00091 -0.00328
Rb3 -0.00197 -0.00059 -0.00098
Rb4 -0.00089 0.00052 0.00206
Ag1 0.00355 -0.00120 0.00255
Ag2 -0.00051 0.00118 0.00049
Ag3 0.00047 0.00022 -0.00113
Ag4 0.00002 -0.00010 0.00094

O31 moved by 0.01500 0.00000 0.00000; energy -105180.528373
O1 -0.00145 -0.00156 -0.00152
O2 -0.00094 -0.00045 -0.00032
O3 -0.00032 -0.00035 0.00049
O4 0.00131 -0.00137 -0.00020
O5 -0.00033 0.00000 0.00100
O6 0.00237 -0.00053 -0.00112
O7 0.00229 0.00221 -0.00262
O8 -0.00084 0.00055 0.00023
O9 -0.00148 -0.00050 0.00038
O10 -0.00085 -0.00025 -0.00212
O11 -0.00133 -0.00014 -0.00288
O12 0.00074 0.00013 -0.00024
O13 0.00023 0.00029 -0.00150
O14 0.00124 -0.00201 -0.00127
O15 -0.02970 0.00496 -0.00835
O16 0.00002 0.00247 -0.00006
O17 0.00050 0.00085 -0.00157
O18 0.01813 0.00445 -0.01387
O19 0.00060 0.00251 -0.00193
O20 -0.00216 0.00057 0.00048
O21 0.00023 -0.00069 -0.00030
O22 0.00328 0.00035 0.00203
O23 0.00127 -0.00049 0.00128
O24 -0.00041 -0.00081 -0.00090
O25 -0.00021 0.00167 -0.00022
O26 -0.00757 0.00471 0.00997
O27 0.00227 -0.00102 0.00065
O28 -0.00009 -0.00252 -0.00111
O29 0.00238 0.00309 0.00448
O30 0.00589 0.00978 -0.01569
O31 -0.12852 -0.10044 0.02175
O32 0.00276 -0.00005 -0.00040
O33 0.00129 0.00023 0.00023
O34 -0.00821 -0.00724 0.00028
O35 0.00974 0.01113 0.01342
O36 0.00000 0.00099 0.00121
K1 -0.00004 0.00087 -0.00032
K2 0.00018 -0.00046 0.00194
K3 -0.00251 0.00054 -0.00142
K4 -0.00044 -0.00013 0.00106
V1 0.00205 0.00011 0.00030
V2 -0.00088 -0.00070 0.00392
V3 -0.00209 -0.00049 -0.00014
V4 -0.00176 0.00046 -0.00028
V5 0.00051 -0.00102 0.00187
V6 -0.01138 -0.00143 0.00319
V7 0.10368 0.09035 -0.02122
V8 0.00028 -0.00284 0.00087
V9 -0.00241 -0.00419 0.00054
V10 0.04086 -0.01569 0.01050
V11 -0.00698 0.00224 0.00720
V12 0.00229 0.00295 -0.00157
Rb1 0.00021 0.00212 -0.00214
Rb2 -0.00069 -0.00212 -0.00087
Rb3 0.00040 -0.00046 -0.00003
Rb4 0.00349 0.00034 -0.00127
Ag1 0.00018 -0.00035 0.00105
Ag2 -0.00026 -0.00144 -0.00057
Ag3 0.00172 0.00025 -0.00262
Ag4 0.00144 0.00058 0.00032

O31 moved by -0.01500 0.00000 0.00000; energy -105180.528345
O1 -0.00075 0.00379 -0.00109
O2 -0.00086 -0.00050 -0.00054
O3 0.00099 -0.00229 0.00174
O4 -0.00194 0.00148 -0.00077
O5 0.00121 0.00126 -0.00158
O6 0.00016 -0.00042 0.00044
O7 -0.00117 -0.00474 0.00173
O8 -0.00063 0.00012 0.00055
O9 -0.00031 0.00065 -0.00218
O10 0.00051 -0.00013 0.00123
O11 -0.00049 0.00102 0.00084
O12 -0.00067 -0.00135 -0.00081
O13 0.00014 0.00037 -0.00034
O14 -0.00198 0.00242 0.00157
O15 0.02819 -0.00699 0.00830
O16 0.00055 0.00028 0.00072
O17 0.00006 0.00002 0.00013
O18 -0.01928 -0.00579 0.01574
O19 -0.00236 -0.00335 0.00307
O20 0.00076 0.00128 0.00050
O21 -0.00043 -0.00006 -0.00146
O22 -0.00348 -0.00066 -0.00342
O23 0.00080 0.00012 0.00107
O24 -0.00024 -0.00026 0.00031
O25 -0.00055 -0.00157 -0.00020
O26 0.00731 -0.00230 -0.00806
O27 -0.00179 0.00074 0.00084
O28 -0.00057 0.00156 -0.00110
O29 -0.00259 -0.00205 -0.00469
O30 -0.00483 -0.00960 0.01462
O31 0.13032 0.10701 -0.02450
O32 -0.00233 -0.00237 0.00070
O33 -0.00034 -0.00170 -0.00055
O34 0.00985 0.00927 0.00110
O35 -0.00890 -0.01301 -0.01336
O36 -0.00035 -0.00093 -0.00016
K1 0.00038 -0.00001 -0.00172
K2 -0.00006 0.00078 -0.00160
K3 0.00302 -0.00036 0.00106
K4 0.00024 -0.00047 -0.00047
V1 0.00121 -0.00351 0.00410
V2 -0.00008 0.00193 -0.00099
V3 0.00033 0.00382 -0.00348
V4 0.00245 0.00015 0.00145
V5 0.00045 -0.00078 0.00077
V6 0.01320 0.00204 -0.00400
V7 -0.10516 -0.09149 0.02150
V8 0.00065 0.00021 -0.00029
V9 0.00246 0.00458 0.00079
V10 -0.04316 0.01083 -0.01306
V11 0.00537 0.00128 -0.00595
V12 0.00106 -0.00182 0.00382
Rb1 0.00029 -0.00254 0.00224
Rb2 0.00075 0.00268 0.00062
Rb3 -0.00020 -0.00047 -0.00005
Rb4 -0.00379 0.00000 0.00186
Ag1 -0.00050 0.00019 -0.00061
Ag2 0.00025 0.00122 0.00111
Ag3 -0.00141 0.00080 0.00300
Ag4 -0.00173 -0.00039 -0.00049

O31 moved by 0.00703 0.01325 0.00000; energy -105180.526564
O1 -0.00476 0.00185 0.00110
O2 -0.00084 0.00092 0.00046
O3 -0.00140 0.00144 -0.00109
O4 -0.00130 -0.00020 0.00173
O5 -0.00078 0.00240 0.00126
O6 0.00293 -0.00008 -0.00180
O7 0.00476 0.00786 -0.00612
O8 -0.00488 0.00242 0.00211
O9 -0.00361 0.00113 0.00204
O10 -0.00185 -0.00007 -0.00463
O11 -0.00155 -0.00156 -0.00557
O12 0.00200 0.00218 -0.00050
O13 0.00051 -0.00055 -0.00124
O14 0.00296 -0.00502 -0.00304
O15 -0.03181 0.02770 -0.02197
O16 -0.00024 0.00641 -0.00094
O17 0.00072 0.00171 -0.00317
O18 0.04098 -0.00875 -0.03096
O19 0.00275 0.00744 -0.00595
O20 -0.00094 -0.00088 -0.00191
O21 -0.00096 -0.00182 -0.00083
O22 0.00497 0.00169 0.00378
O23 0.00172 0.00073 0.00199
O24 -0.00147 -0.00246 -0.00381
O25 0.00217 0.00328 0.00069
O26 -0.01134 0.03654 0.00472
O27 0.00583 -0.00452 0.00247
O28 0.00057 -0.00592 -0.00441
O29 0.00321 0.00061 0.00583
O30 0.03621 0.00384 -0.02574
O31 -0.14588 -0.33809 0.14798
O32 0.00343 0.00028 -0.00021
O33 0.00185 0.00111 -0.00020
O34 -0.02385 -0.02455 -0.02466
O35 0.02775 0.01744 0.03912
O36 -0.00106 0.00285 0.00215
K1 0.00005 0.00154 0.00044
K2 -0.00010 -0.00151 0.00528
K3 -0.00415 0.00223 -0.00358
K4 -0.00026 0.00003 0.00209
V1 0.00785 -0.00633 -0.00272
V2 -0.00077 -0.00393 0.00762
V3 -0.00396 -0.00499 0.00187
V4 0.00027 -0.00320 -0.00227
V5 -0.00076 0.00045 0.00432
V6 -0.02543 -0.00383 0.00891
V7 0.11048 0.18375 -0.04297
V8 0.00260 -0.00741 0.00233
V9 -0.00470 -0.00472 -0.00028
V10 0.02033 0.09816 -0.06105
V11 -0.01762 0.00585 0.01814
V12 0.00183 0.00823 0.00309
Rb1 -0.00098 0.00528 -0.00394
Rb2 -0.00279 -0.00666 -0.00244
Rb3 0.00275 -0.00133 0.00106
Rb4 0.00249 0.00502 -0.00361
Ag1 0.00016 -0.00044 0.00437
Ag2 -0.00055 -0.00600 -0.00258
Ag3 0.00210 0.00384 -0.00486
Ag4 0.00439 -0.00135 0.00205

O31 moved by -0.00703 -0.01325 0.00000; energy -105180.526449
O1 0.00256 0.00049 -0.00370
O2 -0.00095 -0.00185 -0.00132
O3 0.00208 -0.00411 0.00332
O4 0.00071 0.00026 -0.00270
O5 0.00168 -0.00115 -0.00184
O6 -0.00039 -0.00087 0.00111
O7 -0.00364 -0.01039 0.00522
O8 0.00336 -0.00172 -0.00133
O9 0.00183 -0.00094 -0.00386
O10 0.00153 -0.00030 0.00375
O11 -0.00029 0.00242 0.00351
O12 -0.00197 -0.00341 -0.00058
O13 -0.00014 0.00123 -0.00063
O14 -0.00376 0.00551 0.00338
O15 0.03108 -0.03066 0.02250
O16 0.00082 -0.00369 0.00159
O17 -0.00016 -0.00082 0.00171
O18 -0.04263 0.00807 0.03326
O19 -0.00455 -0.00833 0.00714
O20 -0.00040 0.00274 0.00283
O21 0.00073 0.00106 -0.00098
O22 -0.00528 -0.00203 -0.00525
O23 0.00030 -0.00112 0.00032
O24 0.00081 0.00139 0.00322
O25 -0.00292 -0.00323 -0.00107
O26 0.01075 -0.03343 -0.00289
O27 -0.00532 0.00418 -0.00092
O28 -0.00123 0.00499 0.00216
O29 -0.00352 0.00031 -0.00613
O30 -0.03484 -0.00382 0.02458
O31 0.15891 0.35276 -0.14835
O32 -0.00302 -0.00276 0.00052
O33 -0.00093 -0.00261 -0.00013
O34 0.02496 0.02569 0.02573
O35 -0.02765 -0.01963 -0.04034
O36 0.00072 -0.00282 -0.00111
K1 0.00030 -0.00069 -0.00248
K2 0.00022 0.00184 -0.00499
K3 0.00472 -0.00211 0.00321
K4 0.00006 -0.00063 -0.00150
V1 -0.00457 0.00285 0.00714
V2 -0.00021 0.00514 -0.00469
V3 0.00225 0.00838 -0.00547
V4 0.00041 0.00392 0.00346
V5 0.00171 -0.00226 -0.00161
V6 0.02757 0.00450 -0.00976
V7 -0.12151 -0.19844 0.04832
V8 -0.00164 0.00477 -0.00170
V9 0.00481 0.00531 0.00157
V10 -0.02291 -0.09683 0.05171
V11 0.01596 -0.00221 -0.01689
V12 0.00152 -0.00712 -0.00068
Rb1 0.00122 -0.00569 0.00403
Rb2 0.00287 0.00728 0.00223
Rb3 -0.00254 0.00040 -0.00114
Rb4 -0.00284 -0.00460 0.00422
Ag1 -0.00048 0.00028 -0.00388
Ag2 0.00055 0.00572 0.00309
Ag3 -0.00188 -0.00276 0.00536
Ag4 -0.00483 0.00156 -0.00227

O31 moved by 0.00409 0.00243 0.01423; energy -105180.528175
O1 -0.00190 0.00350 -0.00164
O2 -0.00105 -0.00138 -0.00049
O3 0.00095 -0.00192 0.00235
O4 0.00081 -0.00038 -0.00194
O5 0.00144 0.00160 -0.00188
O6 0.00019 -0.00052 0.00081
O7 -0.00128 -0.00511 0.00220
O8 0.00021 -0.00029 0.00039
O9 -0.00061 -0.00141 -0.00261
O10 0.00045 -0.00020 0.00127
O11 -0.00057 0.00123 0.00130
O12 -0.00047 -0.00168 0.00001
O13 0.00024 -0.00021 0.00064
O14 -0.00093 0.00156 0.00107
O15 -0.00585 -0.00960 0.00184
O16 0.00037 -0.00083 0.00109
O17 -0.00043 -0.00118 0.00105
O18 -0.01343 -0.00628 0.00645
O19 -0.00191 -0.00277 0.00274
O20 -0.00250 0.00160 0.00462
O21 0.00209 0.00055 0.00143
O22 -0.00100 -0.00110 -0.00202
O23 0.00137 0.00076 0.00151
O24 0.00110 0.00084 0.00300
O25 -0.00200 0.00052 -0.00156
O26 0.00884 -0.01613 -0.01964
O27 -0.00221 0.00182 -0.00017
O28 -0.00005 0.00032 0.00078
O29 0.00528 0.00528 0.00424
O30 -0.02039 -0.00038 0.00696
O31 -0.02983 0.06181 -0.16425
O32 0.00138 -0.00120 -0.00112
O33 0.00098 -0.00043 0.00083
O34 0.00858 0.00211 0.02476
O35 0.00139 0.00973 -0.01648
O36 -0.00082 -0.00014 -0.00105
K1 0.00005 0.00008 -0.00205
K2 0.00015 0.00099 -0.00160
K3 0.00047 -0.00042 0.00107
K4 0.00025 -0.00061 -0.00078
V1 0.00117 -0.00222 0.00494
V2 -0.00004 0.00270 -0.00180
V3 -0.00015 0.00311 -0.00430
V4 -0.00104 0.00090 0.00387
V5 0.00170 -0.00101 -0.00379
V6 0.00776 0.00113 -0.00322
V7 0.03643 0.03360 0.03122
V8 -0.00009 0.00167 -0.00181
V9 -0.00211 -0.00433 0.00232
V10 0.00306 -0.07610 0.13129
V11 0.00688 -0.00014 -0.00800
V12 -0.00048 -0.00008 -0.00721
Rb1 -0.00055 -0.00028 0.00298
Rb2 0.00099 0.00199 0.00083
Rb3 -0.00139 -0.00001 -0.00090
Rb4 -0.00052 -0.00106 0.00394
Ag1 -0.00030 -0.00006 -0.00270
Ag2 0.00057 0.00205 0.00212
Ag3 -0.00012 -0.00305 -0.00263
Ag4 -0.00113 0.00108 -0.00027

O31 moved by -0.00409 -0.00243 -0.01423; energy -105180.528156
O1 -0.00030 -0.00127 -0.00093
O2 -0.00075 0.00044 -0.00036
O3 -0.00029 -0.00069 -0.00016
O4 -0.00144 0.00047 0.00100
O5 -0.00057 -0.00031 0.00132
O6 0.00235 -0.00042 -0.00151
O7 0.00243 0.00265 -0.00313
O8 -0.00175 0.00099 0.00041
O9 -0.00121 0.00160 0.00087
O10 -0.00081 -0.00017 -0.00221
O11 -0.00125 -0.00036 -0.00337
O12 0.00055 0.00048 -0.00106
O13 0.00012 0.00086 -0.00247
O14 0.00022 -0.00120 -0.00080
O15 0.00355 0.00774 -0.00228
O16 0.00020 0.00364 -0.00045
O17 0.00099 0.00205 -0.00252
O18 0.01267 0.00503 -0.00503
O19 0.00018 0.00203 -0.00168
O20 0.00112 0.00024 -0.00364
O21 -0.00231 -0.00132 -0.00320
O22 0.00081 0.00081 0.00064
O23 0.00071 -0.00111 0.00087
O24 -0.00176 -0.00193 -0.00362
O25 0.00127 -0.00039 0.00115
O26 -0.00944 0.01901 0.02212
O27 0.00273 -0.00216 0.00170
O28 -0.00058 -0.00134 -0.00304
O29 -0.00540 -0.00419 -0.00441
O30 0.02188 0.00033 -0.00790
O31 0.03041 -0.06753 0.16783
O32 -0.00092 -0.00123 0.00140
O33 -0.00002 -0.00102 -0.00116
O34 -0.00727 0.00008 -0.02425
O35 -0.00052 -0.01144 0.01675
O36 0.00044 0.00023 0.00210
K1 0.00029 0.00078 0.00003
K2 -0.00003 -0.00067 0.00199
K3 0.00000 0.00060 -0.00148
K4 -0.00044 0.00000 0.00138
V1 0.00215 -0.00125 -0.00063
V2 -0.00092 -0.00151 0.00478
V3 -0.00165 0.00013 0.00071
V4 0.00175 -0.00028 -0.00271
V5 -0.00074 -0.00077 0.00646
V6 -0.00619 -0.00055 0.00254
V7 -0.03569 -0.02963 -0.03140
V8 0.00106 -0.00436 0.00241
V9 0.00211 0.00471 -0.00098
V10 -0.00506 0.07744 -0.13924
V11 -0.00863 0.00370 0.00937
V12 0.00375 0.00128 0.00948
Rb1 0.00067 -0.00007 -0.00291
Rb2 -0.00095 -0.00149 -0.00109
Rb3 0.00163 -0.00093 0.00083
Rb4 0.00014 0.00153 -0.00328
Ag1 -0.00003 -0.00011 0.00322
Ag2 -0.00059 -0.00237 -0.00162
Ag3 0.00043 0.00418 0.00300
Ag4 0.00090 -0.00093 0.00014

O32 moved by 0.01500 0.00000 0.00000; energy -105180.526351
O1 -0.00406 0.00653 -0.00477
O2 -0.00173 0.00026 -0.00089
O3 0.00563 -0.00547 -0.00014
O4 0.01474 -0.04198 -0.01979
O5 0.00847 0.04283 -0.03725
O6 0.00249 -0.00060 -0.00250
O7 -0.00113 -0.00182 -0.00109
O8 0.00911 -0.00063 -0.00657
O9 0.00298 0.00382 0.00204
O10 -0.00167 0.00024 0.00062
O11 -0.00337 0.00032 -0.00310
O12 0.00112 -0.00147 0.00017
O13 0.00136 -0.00073 -0.00049
O14 -0.00070 -0.00487 0.00215
O15 -0.00427 0.00111 0.00081
O16 0.00151 -0.00162 -0.00225
O17 0.00131 0.00134 -0.00204
O18 -0.00023 -0.00258 0.00270
O19 -0.00031 -0.00399 0.00133
O20 0.00725 0.00099 -0.00410
O21 -0.00009 -0.00146 -0.00350
O22 -0.00069 -0.00345 0.00004
O23 0.00717 0.00081 0.00297
O24 -0.00194 0.00040 -0.00493
O25 0.03142 -0.02525 0.00782
O26 0.00465 0.00203 0.00150
O27 -0.00337 0.00179 -0.00173
O28 -0.00274 0.00670 0.00107
O29 0.01913 0.03955 -0.02557
O30 0.00224 0.00231 0.00366
O31 0.00352 0.00293 -0.00002
O32 -0.39963 0.01149 0.17578
O33 -0.03218 -0.01207 -0.02973
O34 0.00270 0.00169 0.00022
O35 0.00007 -0.00253 0.00061
O36 0.03128 0.02011 0.03716
K1 0.00096 -0.00020 0.00039
K2 0.00120 0.00380 0.00109
K3 0.00032 0.00500 0.00183
K4 0.00416 -0.00077 -0.00540
V1 -0.01531 -0.02470 0.01333
V2 -0.00016 -0.00081 0.00317
V3 -0.00765 0.00642 -0.00074
V4 0.22045 0.01834 -0.05837
V5 -0.00317 0.00108 0.00641
V6 0.00034 0.00948 -0.00344
V7 -0.00019 0.00114 -0.00138
V8 -0.00732 -0.00026 0.00401
V9 0.11611 -0.02615 -0.06593
V10 -0.00795 -0.00355 -0.00249
V11 0.00523 -0.00001 0.00185
V12 -0.00066 -0.02030 0.01884
Rb1 0.00490 -0.00317 -0.00376
Rb2 0.00643 0.00043 -0.00381
Rb3 -0.00134 0.00072 0.00551
Rb4 -0.00814 0.00140 -0.00244
Ag1 -0.00075 -0.00030 0.00509
Ag2 -0.00646 0.00119 -0.00228
Ag3 0.00068 0.00006 0.00192
Ag4 -0.00172 -0.00557 -0.00359

O32 moved by -0.01500 0.00000 0.00000; energy -105180.526411
O1 0.00181 -0.00420 0.00212
O2 -0.00009 -0.00120 0.00006
O3 -0.00492 0.00281 0.00235
O4 -0.01504 0.04067 0.01826
O5 -0.00778 -0.04078 0.03602
O6 0.00003 -0.00034 0.00180
O7 0.00223 -0.00072 0.00024
O8 -0.01050 0.00130 0.00728
O9 -0.00470 -0.00357 -0.00373
O10 0.00133 -0.00060 -0.00149
O11 0.00155 0.00056 0.00106
O12 -0.00100 0.00025 -0.00119
O13 -0.00100 0.00138 -0.00134
O14 -0.00012 0.00534 -0.00187
O15 0.00224 -0.00312 -0.00102
O16 -0.00092 0.00435 0.00288
O17 -0.00075 -0.00047 0.00058
O18 -0.00068 0.00139 -0.00105
O19 -0.00142 0.00324 -0.00025
O20 -0.00860 0.00085 0.00506
O21 -0.00012 0.00069 0.00171
O22 0.00047 0.00315 -0.00140
O23 -0.00506 -0.00114 -0.00057
O24 0.00130 -0.00147 0.00432
O25 -0.03274 0.02587 -0.00815
O26 -0.00493 0.00054 0.00046
O27 0.00384 -0.00208 0.00327
O28 0.00212 -0.00777 -0.00338
O29 -0.01943 -0.03879 0.02550
O30 -0.00093 -0.00226 -0.00451
O31 -0.00158 -0.00168 -0.00019
O32 0.38692 -0.01867 -0.17614
O33 0.03415 0.01074 0.02972
O34 -0.00112 0.00033 0.00108
O35 0.00089 0.00091 -0.00036
O36 -0.03069 -0.01928 -0.03491
K1 -0.00061 0.00105 -0.00241
K2 -0.00108 -0.00347 -0.00072
K3 0.00020 -0.00475 -0.00219
K4 -0.00426 0.00020 0.00600
V1 0.01834 0.02094 -0.00890
V2 -0.00078 0.00203 -0.00026
V3 0.00585 -0.00316 -0.00291
V4 -0.20084 -0.01546 0.05255
V5 0.00412 -0.00285 -0.00373
V6 0.00141 -0.00891 0.00264
V7 -0.00026 0.00154 0.00061
V8 0.00817 -0.00239 -0.00341
V9 -0.12307 0.02881 0.07444
V10 0.00503 -0.00019 -0.00139
V11 -0.00687 0.00351 -0.00067
V12 0.00387 0.02152 -0.01650
Rb1 -0.00486 0.00263 0.00380
Rb2 -0.00646 0.00024 0.00342
Rb3 0.00155 -0.00164 -0.00552
Rb4 0.00779 -0.00107 0.00289
Ag1 0.00043 0.00015 -0.00467
Ag2 0.00647 -0.00148 0.00284
Ag3 -0.00034 0.00099 -0.00159
Ag4 0.00146 0.00554 0.00342

O32 moved by 0.00703 0.01325 0.00000; energy -105180.528278
O1 -0.00241 0.00379 -0.00308
O2 -0.00105 -0.00030 -0.00108
O3 0.00191 -0.00273 0.00064
O4 -0.00737 -0.03197 -0.00665
O5 0.01152 0.01843 -0.01918
O6 0.00174 -0.00045 -0.00123
O7 -0.00050 -0.00266 -0.00019
O8 0.00352 0.00003 -0.00270
O9 0.00147 0.00308 0.00141
O10 -0.00053 0.00006 0.00020
O11 -0.00148 0.00054 -0.00127
O12 -0.00012 -0.00084 -0.00050
O13 0.00051 -0.00005 -0.00078
O14 -0.00258 0.00132 0.00049
O15 -0.00245 0.00281 -0.00032
O16 0.00080 0.00013 -0.00058
O17 0.00081 0.00133 -0.00156
O18 -0.00211 -0.00110 0.00255
O19 -0.00042 -0.00053 0.00007
O20 0.00320 0.00112 -0.00173
O21 -0.00017 -0.00083 -0.00204
O22 -0.00078 -0.00067 -0.00028
O23 0.00340 0.00037 0.00211
O24 -0.00100 -0.00036 -0.00264
O25 0.00386 -0.01116 0.01009
O26 0.00194 0.00099 0.00100
O27 -0.00092 0.00036 0.00093
O28 -0.00075 0.00261 -0.00082
O29 0.01414 0.00863 -0.01744
O30 0.00342 0.00090 0.00281
O31 0.00317 0.00270 -0.00051
O32 -0.17342 -0.06579 0.05315
O33 -0.01589 -0.00669 -0.00530
O34 0.00188 0.00147 0.00077
O35 0.00042 -0.00097 0.00024
O36 0.01754 0.00602 0.01327
K1 0.00048 0.00000 -0.00018
K2 0.00053 0.00092 0.00008
K3 0.00093 0.00172 0.00034
K4 0.00186 0.00054 -0.00150
V1 -0.00715 -0.01360 0.00712
V2 -0.00050 0.00060 0.00201
V3 -0.00363 0.00253 -0.00143
V4 0.13216 0.05427 -0.03041
V5 -0.00113 -0.00035 0.00381
V6 0.00281 0.00101 -0.00213
V7 0.00061 -0.00192 -0.00039
V8 -0.00263 -0.00108 0.00230
V9 0.02237 0.03529 -0.00338
V10 -0.00633 -0.00246 -0.00201
V11 0.00129 0.00189 -0.00134
V12 -0.00035 -0.00879 0.00957
Rb1 0.00225 -0.00161 -0.00217
Rb2 0.00267 0.00303 -0.00188
Rb3 -0.00036 0.00018 0.00222
Rb4 -0.00335 0.00091 -0.00088
Ag1 -0.00043 0.00012 0.00174
Ag2 -0.00229 0.00007 -0.00069
Ag3 0.00031 0.00016 0.00107
Ag4 -0.00143 -0.00295 -0.00173

O32 moved by -0.00703 -0.01325 0.00000; energy -105180.528312
O1 0.00020 -0.00154 0.00046
O2 -0.00075 -0.00066 0.00022
O3 -0.00121 0.00008 0.00156
O4 0.00655 0.03148 0.00561
O5 -0.01043 -0.01699 0.01836
O6 0.00081 -0.00051 0.00052
O7 0.00162 0.00017 -0.00072
O8 -0.00496 0.00065 0.00344
O9 -0.00326 -0.00291 -0.00317
O10 0.00017 -0.00044 -0.00112
O11 -0.00036 0.00033 -0.00081
O12 0.00021 -0.00037 -0.00054
O13 -0.00015 0.00071 -0.00107
O14 0.00184 -0.00092 -0.00019
O15 0.00041 -0.00473 0.00010
O16 -0.00022 0.00261 0.00122
O17 -0.00024 -0.00045 0.00010
O18 0.00118 -0.00006 -0.00089
O19 -0.00132 -0.00029 0.00104
O20 -0.00455 0.00072 0.00269
O21 -0.00004 0.00007 0.00026
O22 0.00060 0.00035 -0.00109
O23 -0.00129 -0.00073 0.00025
O24 0.00034 -0.00070 0.00201
O25 -0.00442 0.01114 -0.01043
O26 -0.00228 0.00161 0.00099
O27 0.00140 -0.00065 0.00056
O28 0.00008 -0.00358 -0.00142
O29 -0.01452 -0.00738 0.01737
O30 -0.00224 -0.00089 -0.00375
O31 -0.00127 -0.00142 0.00030
O32 0.16826 0.06521 -0.05007
O33 0.01688 0.00517 0.00483
O34 -0.00034 0.00054 0.00054
O35 0.00052 -0.00063 0.00000
O36 -0.01753 -0.00589 -0.01205
K1 -0.00014 0.00086 -0.00184
K2 -0.00040 -0.00058 0.00029
K3 -0.00044 -0.00151 -0.00071
K4 -0.00200 -0.00115 0.00213
V1 0.01034 0.01007 -0.00270
V2 -0.00047 0.00061 0.00096
V3 0.00182 0.00080 -0.00215
V4 -0.12679 -0.05409 0.02992
V5 0.00208 -0.00143 -0.00111
V6 -0.00110 -0.00037 0.00134
V7 -0.00098 0.00452 -0.00036
V8 0.00352 -0.00157 -0.00168
V9 -0.02166 -0.03543 0.00365
V10 0.00359 -0.00133 -0.00189
V11 -0.00293 0.00162 0.00267
V12 0.00366 0.00989 -0.00720
Rb1 -0.00232 0.00084 0.00218
Rb2 -0.00262 -0.00247 0.00154
Rb3 0.00058 -0.00111 -0.00226
Rb4 0.00305 -0.00062 0.00135
Ag1 0.00011 -0.00029 -0.00125
Ag2 0.00224 -0.00031 0.00120
Ag3 0.00002 0.00089 -0.00073
Ag4 0.00117 0.00307 0.00156

O32 moved by 0.00409 0.00243 0.01423; energy -105180.528349
O1 -0.00005 -0.00007 -0.00028
O2 -0.00123 -0.00053 0.00093
O3 -0.00196 0.00022 0.00179
O4 -0.01006 0.00105 0.00116
O5 -0.01053 -0.00879 0.00680
O6 -0.00056 -0.00021 0.00136
O7 0.00027 -0.00249 0.00231
O8 -0.00346 0.00066 0.00253
O9 -0.00200 -0.00019 -0.00180
O10 0.00114 0.00032 0.00085
O11 0.00091 0.00118 0.00195
O12 0.00146 -0.00049 0.00009
O13 0.00002 0.00038 -0.00049
O14 0.00106 -0.00170 -0.00027
O15 -0.00044 -0.00033 -0.00125
O16 0.00008 0.00251 0.00168
O17 -0.00026 -0.00033 0.00031
O18 0.00102 -0.00011 -0.00069
O19 -0.00123 0.00040 0.00081
O20 -0.00376 0.00088 0.00249
O21 0.00002 -0.00001 0.00035
O22 -0.00116 0.00091 -0.00200
O23 -0.00075 -0.00026 0.00113
O24 0.00018 -0.00080 0.00181
O25 -0.01080 0.01360 -0.02218
O26 -0.00063 -0.00013 -0.00007
O27 0.00132 -0.00030 0.00263
O28 0.00060 -0.00335 -0.00221
O29 -0.00845 -0.01890 0.00616
O30 0.00560 0.00209 0.00243
O31 0.00131 0.00131 -0.00125
O32 0.06535 -0.04394 -0.14930
O33 -0.00523 0.00674 0.02193
O34 0.00113 0.00131 0.00151
O35 0.00004 -0.00168 -0.00143
O36 0.00692 -0.00359 -0.02004
K1 -0.00010 0.00055 -0.00198
K2 -0.00048 -0.00179 -0.00061
K3 0.00067 -0.00120 -0.00044
K4 -0.00390 -0.00021 -0.00241
V1 0.00563 0.00436 -0.00110
V2 0.00036 0.00150 -0.00241
V3 0.00214 -0.00037 -0.00349
V4 0.03097 0.01787 0.03544
V5 0.00191 -0.00126 -0.00143
V6 0.00025 -0.00015 0.00188
V7 -0.00063 0.00046 0.00268
V8 0.00206 -0.00180 -0.00236
V9 -0.06253 0.02888 0.12499
V10 -0.00545 -0.00210 -0.00057
V11 -0.00277 0.00060 -0.00601
V12 0.00283 0.00890 -0.00643
Rb1 -0.00035 -0.00088 0.00301
Rb2 -0.00122 0.00077 0.00313
Rb3 0.00097 -0.00090 -0.00192
Rb4 0.00168 0.00014 0.00116
Ag1 -0.00003 0.00014 -0.00289
Ag2 0.00212 -0.00037 0.00182
Ag3 -0.00003 0.00089 -0.00075
Ag4 0.00002 0.00061 0.00090

O32 moved by -0.00409 -0.00243 -0.01423; energy -105180.528352
O1 -0.00213 0.00227 -0.00231
O2 -0.00055 -0.00043 -0.00180
O3 0.00259 -0.00284 0.00042
O4 0.00946 -0.00067 -0.00195
O5 0.01148 0.00991 -0.00718
O6 0.00311 -0.00074 -0.00205
O7 0.00087 -0.00001 -0.00323
O8 0.00191 0.00003 -0.00172
O9 0.00019 0.00036 0.00003
O10 -0.00149 -0.00069 -0.00179
O11 -0.00273 -0.00032 -0.00400
O12 -0.00141 -0.00071 -0.00114
O13 0.00034 0.00027 -0.00135
O14 -0.00179 0.00211 0.00054
O15 -0.00156 -0.00164 0.00103
O16 0.00048 0.00027 -0.00101
O17 0.00082 0.00121 -0.00177
O18 -0.00194 -0.00103 0.00232
O19 -0.00051 -0.00116 0.00027
O20 0.00236 0.00096 -0.00152
O21 -0.00024 -0.00074 -0.00211
O22 0.00097 -0.00119 0.00061
O23 0.00280 -0.00011 0.00121
O24 -0.00084 -0.00028 -0.00242
O25 0.00999 -0.01324 0.02139
O26 0.00025 0.00273 0.00206
O27 -0.00081 -0.00002 -0.00110
O28 -0.00124 0.00233 -0.00005
O29 0.00820 0.01971 -0.00639
O30 -0.00449 -0.00213 -0.00339
O31 0.00058 -0.00007 0.00105
O32 -0.05893 0.04052 0.14735
O33 0.00590 -0.00796 -0.02162
O34 0.00040 0.00069 -0.00021
O35 0.00092 0.00012 0.00168
O36 -0.00724 0.00368 0.02101
K1 0.00043 0.00032 -0.00005
K2 0.00060 0.00208 0.00097
K3 -0.00017 0.00135 0.00004
K4 0.00367 -0.00037 0.00303
V1 -0.00228 -0.00768 0.00538
V2 -0.00134 -0.00028 0.00539
V3 -0.00389 0.00363 -0.00010
V4 -0.03209 -0.01763 -0.03446
V5 -0.00095 -0.00054 0.00410
V6 0.00149 0.00070 -0.00260
V7 0.00022 0.00215 -0.00345
V8 -0.00107 -0.00086 0.00295
V9 0.05876 -0.02771 -0.12141
V10 0.00276 -0.00165 -0.00336
V11 0.00109 0.00298 0.00734
V12 0.00049 -0.00768 0.00870
Rb1 0.00037 0.00045 -0.00295
Rb2 0.00114 -0.00005 -0.00361
Rb3 -0.00075 -0.00004 0.00182
Rb4 -0.00192 0.00014 -0.00067
Ag1 -0.00028 -0.00030 0.00330
Ag2 -0.00209 0.00011 -0.00128
Ag3 0.00035 0.00016 0.00107
Ag4 -0.00027 -0.00044 -0.00103

O33 moved by 0.01500 0.00000 0.00000; energy -105180.528047
O1 -0.00090 0.00074 -0.00096
O2 -0.00137 0.00151 0.00050
O3 0.00810 -0.00542 -0.00151
O4 -0.00055 0.00049 -0.00019
O5 0.00022 -0.00010 0.00038
O6 0.00536 -0.00125 -0.00269
O7 0.00062 -0.00168 0.00072
O8 -0.00152 0.00031 0.00090
O9 -0.00081 0.00033 -0.00057
O10 0.00618 0.00434 0.00445
O11 -0.00009 0.00050 0.00298
O12 0.00070 -0.00050 0.00103
O13 0.00330 -0.00164 0.00030
O14 0.00053 -0.00383 -0.00165
O15 -0.00154 0.00141 -0.00202
O16 -0.00085 0.00239 0.00150
O17 0.00005 0.00042 -0.00019
O18 -0.00098 -0.00037 0.00067
O19 -0.00203 -0.00243 0.00085
O20 0.00272 0.00177 -0.00161
O21 0.00033 -0.00011 -0.00049
O22 -0.00096 -0.00141 -0.00200
O23 0.00249 -0.00003 0.00056
O24 -0.00291 -0.00293 -0.00324
O25 0.01595 -0.00670 0.01819
O26 -0.00011 0.00297 0.00228
O27 0.00106 -0.00098 0.00162
O28 -0.00140 0.00182 -0.00080
O29 0.00824 0.02576 -0.00655
O30 -0.00112 0.00058 0.00163
O31 0.00177 0.00177 -0.00001
O32 -0.03281 -0.00217 0.00395
O33 -0.17178 -0.07771 -0.18957
O34 0.00093 0.00114 0.00173
O35 -0.00001 -0.00134 -0.00042
O36 -0.00114 -0.00134 -0.00531
K1 0.00045 0.00125 -0.00124
K2 0.00139 -0.00193 0.00008
K3 0.00022 0.00014 -0.00056
K4 0.01298 -0.00447 0.00292
V1 0.00177 -0.00115 0.00117
V2 -0.00542 -0.00248 -0.00337
V3 -0.00520 0.00721 -0.00020
V4 0.00705 0.00298 0.00345
V5 -0.00205 0.00022 0.00187
V6 0.00140 0.00435 0.00134
V7 0.00102 -0.00064 0.00130
V8 0.00110 -0.00221 -0.00173
V9 0.14989 0.06908 0.17716
V10 -0.00065 -0.00354 -0.00408
V11 -0.00182 0.00123 -0.00408
V12 0.00311 -0.00761 0.01260
Rb1 0.00038 -0.00101 -0.00075
Rb2 0.00047 0.00063 -0.00176
Rb3 -0.00004 -0.00057 -0.00014
Rb4 -0.00226 -0.00017 0.00068
Ag1 0.00462 0.00250 -0.00899
Ag2 -0.00210 0.00071 -0.00103
Ag3 0.00007 0.00041 0.00008
Ag4 -0.00200 -0.00122 0.00082

O33 moved by -0.01500 0.00000 0.00000; energy -105180.528040
O1 -0.00129 0.00149 -0.00163
O2 -0.00044 -0.00244 -0.00134
O3 -0.00756 0.00280 0.00378
O4 -0.00009 -0.00041 -0.00078
O5 0.00066 0.00138 -0.00096
O6 -0.00278 0.00030 0.00198
O7 0.00050 -0.00084 -0.00160
O8 0.00003 0.00038 -0.00012
O9 -0.00098 -0.00015 -0.00119
O10 -0.00646 -0.00464 -0.00530
O11 -0.00174 0.00038 -0.00499
O12 -0.00062 -0.00071 -0.00207
O13 -0.00288 0.00225 -0.00211
O14 -0.00126 0.00416 0.00191
O15 -0.00051 -0.00335 0.00180
O16 0.00142 0.00037 -0.00085
O17 0.00051 0.00044 -0.00126
O18 0.00007 -0.00080 0.00097
O19 0.00031 0.00162 0.00024
O20 -0.00406 0.00007 0.00255
O21 -0.00053 -0.00064 -0.00127
O22 0.00075 0.00110 0.00061
O23 -0.00040 -0.00033 0.00179
O24 0.00225 0.00185 0.00263
O25 -0.01667 0.00654 -0.01902
O26 -0.00024 -0.00036 -0.00028
O27 -0.00056 0.00067 -0.00010
O28 0.00075 -0.00280 -0.00145
O29 -0.00848 -0.02479 0.00608
O30 0.00230 -0.00057 -0.00252
O31 0.00014 -0.00050 -0.00021
O32 0.03352 -0.00025 -0.00371
O33 0.17118 0.07917 0.19477
O34 0.00061 0.00086 -0.00041
O35 0.00096 -0.00024 0.00067
O36 0.00077 0.00140 0.00631
K1 -0.00011 -0.00038 -0.00079
K2 -0.00124 0.00217 0.00029
K3 0.00028 0.00003 0.00017
K4 -0.01208 0.00340 -0.00204
V1 0.00148 -0.00227 0.00317
V2 0.00441 0.00367 0.00627
V3 0.00335 -0.00393 -0.00337
V4 -0.00628 -0.00233 -0.00226
V5 0.00298 -0.00196 0.00081
V6 0.00031 -0.00369 -0.00207
V7 -0.00140 0.00324 -0.00205
V8 -0.00016 -0.00043 0.00232
V9 -0.14974 -0.07073 -0.18110
V10 -0.00209 -0.00023 0.00016
V11 0.00015 0.00232 0.00533
V12 0.00021 0.00876 -0.01027
Rb1 -0.00032 0.00064 0.00081
Rb2 -0.00041 -0.00010 0.00149
Rb3 0.00026 -0.00037 0.00006
Rb4 0.00196 0.00046 -0.00019
Ag1 -0.00480 -0.00269 0.00950
Ag2 0.00208 -0.00097 0.00156
Ag3 0.00026 0.00063 0.00025
Ag4 0.00173 0.00135 -0.00095

O33 moved by 0.00703 0.01325 0.00000; energy -105180.527708
O1 -0.00085 0.00078 -0.00103
O2 -0.00124 0.00177 0.00056
O3 0.00171 -0.00332 -0.00023
O4 -0.00087 0.00089 0.00012
O5 -0.00017 -0.00130 0.00130
O6 0.00390 -0.00084 -0.00170
O7 0.00022 -0.00284 0.00129
O8 -0.00251 0.00047 0.00154
O9 -0.00085 0.00036 -0.00059
O10 0.00713 0.00311 0.00456
O11 -0.00117 0.00014 0.00040
O12 0.00105 -0.00025 0.00178
O13 0.00143 -0.00038 -0.00065
O14 -0.00106 -0.00003 -0.00042
O15 -0.00137 0.00285 -0.00350
O16 -0.00127 0.00392 0.00351
O17 0.00031 0.00196 -0.00001
O18 -0.00220 0.00024 0.00036
O19 -0.00286 -0.00042 -0.00079
O20 0.00445 0.00298 -0.00187
O21 0.00028 -0.00018 -0.00062
O22 -0.00093 -0.00155 -0.00208
O23 0.00150 -0.00068 -0.00103
O24 -0.00060 -0.00117 -0.00345
O25 0.01604 -0.03826 -0.00113
O26 -0.00023 0.00285 0.00230
O27 0.00074 -0.00063 0.00148
O28 -0.00135 0.00266 -0.00058
O29 0.01338 0.02496 0.00096
O30 -0.00022 0.00038 0.00113
O31 0.00219 0.00259 -0.00028
O32 -0.02539 -0.00223 0.01188
O33 -0.14764 -0.16573 -0.22455
O34 0.00107 0.00095 0.00177
O35 -0.00029 -0.00154 -0.00096
O36 -0.00131 -0.00194 -0.00389
K1 0.00069 0.00037 -0.00089
K2 0.00259 0.01391 0.00292
K3 0.00036 -0.00003 -0.00062
K4 -0.00107 0.00198 0.00072
V1 0.00244 -0.00078 0.00053
V2 -0.00472 -0.00185 -0.00404
V3 -0.00072 0.00399 0.00151
V4 0.00906 0.00414 0.00057
V5 -0.00184 -0.00187 0.00230
V6 0.00382 0.00033 0.00214
V7 0.00170 -0.00240 0.00291
V8 0.00211 -0.00395 -0.00334
V9 0.12940 0.16342 0.21506
V10 -0.00124 -0.00361 -0.00376
V11 -0.00091 0.00236 -0.00245
V12 -0.00070 -0.01043 0.01288
Rb1 0.00016 -0.00145 -0.00103
Rb2 0.00032 0.00081 -0.00179
Rb3 0.00014 -0.00044 -0.00047
Rb4 -0.00176 -0.00017 0.00060
Ag1 0.00369 0.00509 -0.00962
Ag2 -0.00216 0.00059 -0.00104
Ag3 -0.00006 0.00034 0.00037
Ag4 -0.00233 -0.00090 0.00091

O33 moved by -0.00703 -0.01325 0.00000; energy -105180.527717
O1 -0.00133 0.00144 -0.00156
O2 -0.00056 -0.00271 -0.00141
O3 -0.00101 0.00065 0.00244
O4 0.00022 -0.00077 -0.00107
O5 0.00103 0.00253 -0.00184
O6 -0.00133 -0.00012 0.00099
O7 0.00090 0.00031 -0.00217
O8 0.00099 0.00022 -0.00075
O9 -0.00095 -0.00018 -0.00118
O10 -0.00740 -0.00346 -0.00543
O11 -0.00064 0.00073 -0.00246
O12 -0.00097 -0.00096 -0.00281
O13 -0.00108 0.00105 -0.00120
O14 0.00031 0.00045 0.00071
O15 -0.00066 -0.00475 0.00323
O16 0.00183 -0.00115 -0.00282
O17 0.00025 -0.00106 -0.00143
O18 0.00125 -0.00138 0.00127
O19 0.00108 -0.00036 0.00189
O20 -0.00579 -0.00109 0.00284
O21 -0.00050 -0.00057 -0.00115
O22 0.00072 0.00126 0.00069
O23 0.00058 0.00031 0.00339
O24 -0.00005 0.00005 0.00286
O25 -0.01700 0.03877 0.00099
O26 -0.00013 -0.00024 -0.00029
O27 -0.00024 0.00033 0.00004
O28 0.00071 -0.00364 -0.00167
O29 -0.01394 -0.02426 -0.00170
O30 0.00142 -0.00038 -0.00204
O31 -0.00028 -0.00130 0.00005
O32 0.02585 -0.00016 -0.01138
O33 0.15166 0.16357 0.23335
O34 0.00047 0.00106 -0.00045
O35 0.00123 -0.00004 0.00119
O36 0.00093 0.00198 0.00492
K1 -0.00035 0.00049 -0.00114
K2 -0.00237 -0.01232 -0.00226
K3 0.00015 0.00020 0.00023
K4 0.00084 -0.00254 -0.00012
V1 0.00083 -0.00261 0.00379
V2 0.00371 0.00306 0.00695
V3 -0.00109 -0.00066 -0.00513
V4 -0.00823 -0.00350 0.00053
V5 0.00280 0.00004 0.00037
V6 -0.00205 0.00024 -0.00287
V7 -0.00207 0.00496 -0.00361
V8 -0.00115 0.00128 0.00389
V9 -0.13211 -0.16386 -0.22324
V10 -0.00151 -0.00019 -0.00015
V11 -0.00075 0.00120 0.00372
V12 0.00397 0.01159 -0.01060
Rb1 -0.00011 0.00107 0.00110
Rb2 -0.00027 -0.00026 0.00152
Rb3 0.00008 -0.00049 0.00038
Rb4 0.00149 0.00045 -0.00012
Ag1 -0.00399 -0.00517 0.01019
Ag2 0.00216 -0.00084 0.00157
Ag3 0.00039 0.00070 -0.00004
Ag4 0.00205 0.00105 -0.00104

O33 moved by 0.00409 0.00243 0.01423; energy -105180.525465
O1 -0.00074 0.00004 -0.00015
O2 -0.00145 0.00212 0.00130
O3 -0.01051 0.00385 -0.00208
O4 -0.00204 0.00338 0.00128
O5 -0.00179 -0.00446 0.00439
O6 0.00288 -0.00042 -0.00084
O7 0.00109 -0.00092 0.00107
O8 -0.00532 0.00067 0.00351
O9 -0.00113 0.00050 -0.00005
O10 0.00700 0.00394 0.00348
O11 0.00513 -0.00014 0.00794
O12 0.00247 0.00026 0.00455
O13 0.00244 -0.00126 -0.00038
O14 0.00005 -0.00205 -0.00215
O15 -0.00138 -0.00077 -0.00175
O16 -0.00242 0.01038 0.00804
O17 0.00059 0.00222 -0.00087
O18 -0.00032 -0.00041 -0.00080
O19 -0.00037 0.00213 -0.00306
O20 0.00381 0.00265 -0.00236
O21 0.00037 -0.00016 0.00002
O22 -0.00129 -0.00242 -0.00341
O23 0.00033 -0.00176 -0.00479
O24 -0.00656 -0.00795 -0.00804
O25 0.03453 -0.03900 0.01840
O26 -0.00059 0.00488 0.00392
O27 0.00242 -0.00205 0.00321
O28 -0.00034 0.00176 -0.00187
O29 0.01671 0.04654 -0.02547
O30 -0.00298 0.00093 0.00427
O31 0.00169 0.00096 0.00080
O32 -0.03834 0.00783 0.03096
O33 -0.23174 -0.18680 -0.43829
O34 0.00155 0.00167 -0.00037
O35 -0.00022 -0.00179 0.00003
O36 -0.00317 -0.00255 -0.00662
K1 0.00048 0.00122 -0.00124
K2 0.00123 0.00110 0.00264
K3 0.00002 -0.00022 -0.00147
K4 0.00133 0.00046 0.00285
V1 0.00461 0.00103 -0.00274
V2 -0.00426 -0.00305 -0.00428
V3 0.00145 -0.00225 0.00729
V4 0.02103 0.00430 -0.00313
V5 -0.00259 -0.00105 0.00247
V6 0.00176 0.00170 0.00626
V7 0.00050 0.00137 0.00147
V8 0.00387 -0.00717 -0.00638
V9 0.20358 0.17588 0.40868
V10 0.00095 -0.00409 -0.00650
V11 -0.00366 -0.00034 -0.00964
V12 0.00232 -0.01257 0.02211
Rb1 0.00015 -0.00239 -0.00128
Rb2 -0.00005 0.00118 -0.00461
Rb3 0.00035 -0.00056 -0.00165
Rb4 -0.00225 -0.00026 0.00170
Ag1 0.00397 0.00228 -0.00527
Ag2 -0.00409 0.00117 -0.00195
Ag3 0.00003 0.00068 -0.00093
Ag4 -0.00112 -0.00024 0.00172

O33 moved by -0.00409 -0.00243 -0.01423; energy -105180.525280
O1 -0.00145 0.00220 -0.00246
O2 -0.00034 -0.00310 -0.00217
O3 0.01136 -0.00662 0.00428
O4 0.00143 -0.00335 -0.00227
O5 0.00269 0.00579 -0.00501
O6 -0.00031 -0.00054 0.00012
O7 0.00005 -0.00157 -0.00200
O8 0.00385 0.00001 -0.00276
O9 -0.00066 -0.00034 -0.00172
O10 -0.00739 -0.00433 -0.00445
O11 -0.00694 0.00097 -0.01001
O12 -0.00242 -0.00148 -0.00565
O13 -0.00211 0.00195 -0.00147
O14 -0.00081 0.00250 0.00247
O15 -0.00064 -0.00126 0.00160
O16 0.00300 -0.00765 -0.00740
O17 -0.00003 -0.00135 -0.00060
O18 -0.00058 -0.00075 0.00245
O19 -0.00137 -0.00295 0.00420
O20 -0.00527 -0.00082 0.00338
O21 -0.00057 -0.00059 -0.00179
O22 0.00111 0.00217 0.00207
O23 0.00176 0.00143 0.00725
O24 0.00604 0.00705 0.00757
O25 -0.03632 0.04061 -0.01917
O26 0.00024 -0.00237 -0.00199
O27 -0.00193 0.00175 -0.00171
O28 -0.00028 -0.00280 -0.00040
O29 -0.01711 -0.04655 0.02622
O30 0.00416 -0.00094 -0.00521
O31 0.00020 0.00029 -0.00103
O32 0.03982 -0.01045 -0.03122
O33 0.25202 0.20139 0.46943
O34 -0.00005 0.00033 0.00145
O35 0.00119 0.00024 0.00023
O36 0.00284 0.00270 0.00786
K1 -0.00014 -0.00038 -0.00078
K2 -0.00108 -0.00044 -0.00223
K3 0.00048 0.00040 0.00110
K4 -0.00122 -0.00118 -0.00220
V1 -0.00138 -0.00448 0.00712
V2 0.00329 0.00429 0.00730
V3 -0.00338 0.00566 -0.01104
V4 -0.02066 -0.00378 0.00421
V5 0.00358 -0.00076 0.00018
V6 -0.00007 -0.00115 -0.00712
V7 -0.00095 0.00127 -0.00228
V8 -0.00295 0.00457 0.00704
V9 -0.22272 -0.19195 -0.43955
V10 -0.00363 0.00042 0.00272
V11 0.00202 0.00388 0.01100
V12 0.00083 0.01380 -0.02018
Rb1 -0.00010 0.00207 0.00136
Rb2 0.00009 -0.00067 0.00443
Rb3 -0.00016 -0.00036 0.00160
Rb4 0.00201 0.00056 -0.00124
Ag1 -0.00444 -0.00261 0.00652
Ag2 0.00421 -0.00146 0.00253
Ag3 0.00030 0.00034 0.00127
Ag4 0.00091 0.00042 -0.00188

O34 moved by 0.01500 0.00000 0.00000; energy -105180.527816
O1 -0.00163 0.00069 -0.00167
O2 -0.00132 -0.00054 -0.00089
O3 0.00151 -0.00347 0.00352
O4 0.00212 -0.00304 -0.00352
O5 0.00032 -0.00073 -0.00059
O6 0.00230 -0.00121 0.00037
O7 0.00437 0.00260 -0.00300
O8 -0.00119 -0.00032 -0.00063
O9 -0.00232 0.00000 -0.00215
O10 0.00007 -0.00004 -0.00028
O11 -0.00119 0.00027 -0.00427
O12 -0.00023 0.00042 -0.00281
O13 0.00207 -0.00152 0.00018
O14 -0.00053 0.00051 0.00042
O15 -0.00078 -0.00149 0.00054
O16 -0.00071 0.00207 -0.00060
O17 0.00191 0.00370 -0.00252
O18 -0.00210 -0.00043 0.00187
O19 -0.00149 -0.00150 0.00146
O20 -0.00282 0.00158 0.00297
O21 0.00902 0.00511 0.00692
O22 0.00014 -0.00019 -0.00072
O23 0.00163 0.00042 0.00303
O24 -0.00078 -0.00060 0.00140
O25 0.00115 -0.00052 0.00116
O26 -0.03250 0.03143 -0.00202
O27 0.00369 -0.00248 0.00138
O28 -0.00072 0.00028 -0.00032
O29 -0.00016 -0.00073 0.00156
O30 0.02667 0.00356 -0.00115
O31 -0.00808 -0.02217 0.01467
O32 0.00211 -0.00097 -0.00005
O33 0.00063 -0.00048 0.00058
O34 -0.20277 -0.07926 -0.21051
O35 -0.00239 0.00046 -0.00646
O36 -0.00147 -0.00038 -0.00042
K1 0.00033 0.00084 -0.00090
K2 0.00008 0.00000 -0.00018
K3 -0.00292 -0.00239 0.00138
K4 -0.00033 -0.00031 0.00039
V1 0.00293 0.00006 0.00415
V2 -0.00230 -0.00078 0.00263
V3 -0.00178 0.00374 -0.00471
V4 -0.00092 0.00349 0.00313
V5 -0.00435 -0.00343 -0.00440
V6 0.00174 0.00049 -0.00155
V7 0.00807 0.00914 0.00087
V8 0.00138 -0.00303 0.00409
V9 -0.00133 0.00114 -0.00109
V10 0.20297 0.06753 0.20150
V11 -0.01146 0.00408 0.01199
V12 0.00269 0.00060 -0.00202
Rb1 -0.00111 0.00050 -0.00100
Rb2 -0.00090 -0.00114 0.00011
Rb3 0.00747 -0.00249 0.00154
Rb4 0.00044 0.00025 -0.00168
Ag1 0.00406 0.00166 -0.00763
Ag2 -0.00027 -0.00263 -0.00105
Ag3 0.00108 -0.00841 -0.00256
Ag4 -0.00011 0.00004 -0.00046

O34 moved by -0.01500 0.00000 0.00000; energy -105180.527800
O1 -0.00059 0.00157 -0.00093
O2 -0.00048 -0.00044 0.00002
O3 -0.00084 0.00085 -0.00134
O4 -0.00279 0.00318 0.00261
O5 0.00057 0.00203 0.00002
O6 0.00023 0.00028 -0.00109
O7 -0.00328 -0.00512 0.00211
O8 -0.00031 0.00103 0.00142
O9 0.00051 0.00018 0.00039
O10 -0.00043 -0.00033 -0.00064
O11 -0.00062 0.00059 0.00220
O12 0.00030 -0.00164 0.00176
O13 -0.00172 0.00218 -0.00203
O14 -0.00020 -0.00014 -0.00014
O15 -0.00127 -0.00043 -0.00077
O16 0.00129 0.00064 0.00126
O17 -0.00136 -0.00285 0.00108
O18 0.00122 -0.00073 -0.00025
O19 -0.00024 0.00073 -0.00037
O20 0.00147 0.00025 -0.00204
O21 -0.00934 -0.00597 -0.00880
O22 -0.00034 -0.00011 -0.00066
O23 0.00044 -0.00079 -0.00068
O24 0.00013 -0.00049 -0.00202
O25 -0.00190 0.00063 -0.00158
O26 0.03174 -0.02845 0.00372
O27 -0.00321 0.00217 0.00014
O28 0.00006 -0.00127 -0.00194
O29 -0.00006 0.00174 -0.00183
O30 -0.02518 -0.00333 0.00064
O31 0.00999 0.02351 -0.01504
O32 -0.00170 -0.00146 0.00036
O33 0.00032 -0.00098 -0.00094
O34 0.20289 0.07709 0.20311
O35 0.00336 -0.00204 0.00673
O36 0.00112 0.00045 0.00148
K1 0.00002 0.00001 -0.00114
K2 0.00004 0.00032 0.00055
K3 0.00344 0.00260 -0.00179
K4 0.00015 -0.00029 0.00020
V1 0.00034 -0.00353 0.00019
V2 0.00136 0.00200 0.00034
V3 0.00000 -0.00047 0.00114
V4 0.00165 -0.00290 -0.00200
V5 0.00534 0.00167 0.00711
V6 -0.00005 0.00011 0.00082
V7 -0.00852 -0.00666 -0.00159
V8 -0.00046 0.00042 -0.00348
V9 0.00139 -0.00073 0.00242
V10 -0.20320 -0.06815 -0.19639
V11 0.00987 -0.00050 -0.01067
V12 0.00061 0.00056 0.00436
Rb1 0.00118 -0.00086 0.00107
Rb2 0.00096 0.00167 -0.00037
Rb3 -0.00795 0.00191 -0.00183
Rb4 -0.00072 0.00004 0.00218
Ag1 -0.00451 -0.00183 0.00808
Ag2 0.00026 0.00236 0.00158
Ag3 -0.00084 0.00963 0.00293
Ag4 -0.00013 0.00011 0.00032

O34 moved by 0.00703 0.01325 0.00000; energy -105180.527814
O1 -0.00748 0.00654 -0.00430
O2 -0.00152 -0.00400 -0.00271
O3 0.00063 -0.00254 0.00199
O4 0.00088 -0.00170 -0.00195
O5 0.00118 0.00164 -0.00113
O6 0.00177 -0.00058 -0.00009
O7 0.00298 0.00195 -0.00288
O8 -0.00351 0.00112 0.00134
O9 -0.00292 -0.00044 -0.00301
O10 -0.00008 -0.00011 -0.00068
O11 -0.00400 -0.00124 -0.00421
O12 0.00035 0.00076 -0.00191
O13 0.00245 -0.00242 0.00046
O14 -0.00055 0.00048 0.00047
O15 -0.00137 -0.00053 0.00027
O16 -0.00016 0.00819 -0.00140
O17 0.00262 0.00577 -0.00382
O18 -0.00061 -0.00072 0.00104
O19 -0.00111 -0.00061 0.00083
O20 -0.00250 0.00185 0.00341
O21 0.01393 0.00410 0.00868
O22 0.00017 -0.00017 -0.00065
O23 0.00131 0.00032 0.00248
O24 -0.00064 -0.00021 0.00499
O25 0.00153 -0.00048 0.00136
O26 -0.00440 0.02586 0.01913
O27 0.00305 -0.00267 0.00137
O28 -0.00098 0.00084 -0.00021
O29 -0.00033 -0.00179 0.00224
O30 0.02912 -0.00119 -0.00847
O31 -0.01068 -0.03160 0.01362
O32 0.00172 -0.00095 0.00014
O33 0.00067 -0.00073 0.00080
O34 -0.16550 -0.14264 -0.21347
O35 -0.00298 0.00053 -0.00992
O36 -0.00117 -0.00015 -0.00005
K1 0.00072 0.00038 -0.00123
K2 -0.00001 -0.00021 0.00018
K3 -0.00302 -0.00160 0.00121
K4 -0.00032 -0.00014 0.00034
V1 0.00549 -0.00446 0.00452
V2 -0.00183 -0.00068 0.00322
V3 -0.00139 0.00233 -0.00323
V4 -0.00021 0.00128 0.00242
V5 -0.00579 -0.00417 -0.00517
V6 0.00096 0.00001 -0.00096
V7 0.00777 0.00946 0.00145
V8 0.00302 -0.00806 0.00293
V9 -0.00127 0.00182 -0.00156
V10 0.14929 0.12450 0.19228
V11 -0.00858 0.00697 0.01293
V12 0.00199 0.00023 -0.00361
Rb1 -0.00076 0.00072 -0.00088
Rb2 -0.00122 -0.00157 -0.00007
Rb3 -0.00137 0.00195 -0.00024
Rb4 0.00045 0.00046 -0.00194
Ag1 0.00273 0.00227 -0.00733
Ag2 -0.00001 -0.00304 -0.00117
Ag3 0.00145 0.00933 0.00229
Ag4 0.00004 -0.00021 -0.00019

O34 moved by -0.00703 -0.01325 0.00000; energy -105180.527782
O1 0.00531 -0.00431 0.00170
O2 -0.00026 0.00325 0.00196
O3 0.00004 -0.00011 0.00023
O4 -0.00151 0.00180 0.00097
O5 -0.00030 -0.00038 0.00055
O6 0.00072 -0.00037 -0.00058
O7 -0.00182 -0.00442 0.00194
O8 0.00200 -0.00045 -0.00057
O9 0.00111 0.00061 0.00122
O10 -0.00025 -0.00025 -0.00019
O11 0.00212 0.00210 0.00211
O12 -0.00029 -0.00198 0.00084
O13 -0.00209 0.00310 -0.00230
O14 -0.00019 -0.00009 -0.00018
O15 -0.00061 -0.00146 -0.00046
O16 0.00075 -0.00537 0.00202
O17 -0.00207 -0.00492 0.00237
O18 -0.00037 -0.00042 0.00064
O19 -0.00065 -0.00020 0.00029
O20 0.00114 -0.00002 -0.00247
O21 -0.01432 -0.00491 -0.01056
O22 -0.00038 -0.00013 -0.00074
O23 0.00077 -0.00068 -0.00010
O24 0.00001 -0.00086 -0.00562
O25 -0.00226 0.00058 -0.00176
O26 0.00411 -0.02305 -0.01666
O27 -0.00254 0.00235 0.00015
O28 0.00032 -0.00182 -0.00202
O29 0.00011 0.00279 -0.00248
O30 -0.02754 0.00120 0.00760
O31 0.01237 0.03230 -0.01365
O32 -0.00127 -0.00148 0.00016
O33 0.00028 -0.00073 -0.00114
O34 0.16270 0.14557 0.20565
O35 0.00390 -0.00221 0.01019
O36 0.00080 0.00021 0.00109
K1 -0.00037 0.00047 -0.00081
K2 0.00013 0.00054 0.00017
K3 0.00354 0.00178 -0.00160
K4 0.00013 -0.00046 0.00025
V1 -0.00220 0.00102 -0.00013
V2 0.00090 0.00181 -0.00031
V3 -0.00037 0.00097 -0.00042
V4 0.00091 -0.00064 -0.00124
V5 0.00675 0.00239 0.00785
V6 0.00080 0.00061 0.00019
V7 -0.00812 -0.00677 -0.00219
V8 -0.00206 0.00544 -0.00233
V9 0.00130 -0.00139 0.00287
V10 -0.14775 -0.12743 -0.18730
V11 0.00685 -0.00337 -0.01147
V12 0.00130 0.00093 0.00588
Rb1 0.00080 -0.00107 0.00095
Rb2 0.00127 0.00209 -0.00016
Rb3 0.00159 -0.00291 0.00016
Rb4 -0.00071 -0.00018 0.00241
Ag1 -0.00308 -0.00253 0.00767
Ag2 -0.00001 0.00276 0.00169
Ag3 -0.00118 -0.00967 -0.00238
Ag4 -0.00030 0.00037 0.00004

O34 moved by 0.00409 0.00243 0.01423; energy -105180.525682
O1 -0.00485 0.00450 -0.00454
O2 -0.00153 -0.00197 -0.00224
O3 0.00432 -0.00630 0.00624
O4 -0.00103 -0.00036 -0.00172
O5 0.00126 0.00202 -0.00258
O6 0.00229 -0.00091 -0.00005
O7 0.00400 0.00235 -0.00343
O8 0.00149 0.00037 -0.00215
O9 -0.00355 -0.00032 -0.00423
O10 0.00015 0.00004 0.00021
O11 -0.01106 -0.00260 -0.00835
O12 -0.00185 0.00010 -0.00679
O13 0.00276 -0.00258 0.00109
O14 -0.00113 0.00109 0.00131
O15 0.00100 -0.00345 0.00199
O16 -0.00068 -0.00938 -0.00228
O17 0.00194 0.00320 -0.00192
O18 -0.00520 -0.00068 0.00451
O19 -0.00238 -0.00322 0.00305
O20 -0.00147 0.00188 0.00386
O21 0.01225 0.00514 0.00649
O22 -0.00003 -0.00057 -0.00038
O23 0.00240 0.00122 0.00500
O24 0.00111 0.00469 0.01012
O25 0.00314 -0.00167 0.00286
O26 -0.02504 0.05042 0.01729
O27 0.00320 -0.00172 0.00027
O28 -0.00167 0.00258 0.00152
O29 -0.00070 -0.00361 0.00449
O30 0.04785 -0.00283 -0.02919
O31 -0.00332 -0.03681 0.03473
O32 0.00045 -0.00078 0.00104
O33 0.00156 -0.00003 -0.00105
O34 -0.27413 -0.16777 -0.41235
O35 -0.00344 -0.00227 -0.00917
O36 -0.00158 -0.00022 0.00048
K1 0.00088 0.00028 -0.00134
K2 0.00014 0.00012 -0.00126
K3 -0.00130 -0.00095 0.00221
K4 0.00000 -0.00029 -0.00050
V1 0.00330 -0.00279 0.00873
V2 -0.00224 -0.00128 0.00286
V3 -0.00295 0.00597 -0.00708
V4 0.00168 0.00004 0.00249
V5 -0.00558 -0.00294 -0.00593
V6 0.00412 0.00122 -0.00427
V7 0.01278 0.02107 -0.00473
V8 -0.00109 0.00083 0.00941
V9 -0.00117 0.00338 -0.00372
V10 0.25434 0.14557 0.38485
V11 -0.01067 0.00870 0.02243
V12 0.00001 -0.00067 -0.00953
Rb1 -0.00182 0.00100 -0.00129
Rb2 -0.00121 -0.00156 0.00094
Rb3 0.00113 0.00054 0.00215
Rb4 0.00062 -0.00021 -0.00458
Ag1 0.00299 0.00025 -0.00431
Ag2 -0.00048 -0.00486 -0.00182
Ag3 0.00050 -0.00255 0.00118
Ag4 -0.00048 -0.00037 -0.00107

O34 moved by -0.00409 -0.00243 -0.01423; energy -105180.525818
O1 0.00257 -0.00216 0.00189
O2 -0.00027 0.00106 0.00142
O3 -0.00366 0.00365 -0.00403
O4 0.00045 0.00039 0.00071
O5 -0.00038 -0.00074 0.00199
O6 0.00024 -0.00004 -0.00062
O7 -0.00282 -0.00476 0.00246
O8 -0.00298 0.00032 0.00291
O9 0.00170 0.00049 0.00239
O10 -0.00050 -0.00041 -0.00111
O11 0.00907 0.00340 0.00618
O12 0.00190 -0.00130 0.00565
O13 -0.00238 0.00322 -0.00292
O14 0.00039 -0.00069 -0.00101
O15 -0.00298 0.00145 -0.00218
O16 0.00128 0.01197 0.00292
O17 -0.00138 -0.00233 0.00046
O18 0.00422 -0.00048 -0.00283
O19 0.00062 0.00241 -0.00193
O20 0.00008 -0.00004 -0.00287
O21 -0.01249 -0.00592 -0.00820
O22 -0.00018 0.00026 -0.00102
O23 -0.00031 -0.00156 -0.00260
O24 -0.00174 -0.00579 -0.01073
O25 -0.00381 0.00175 -0.00321
O26 0.02364 -0.04634 -0.01501
O27 -0.00264 0.00136 0.00128
O28 0.00101 -0.00355 -0.00376
O29 0.00050 0.00462 -0.00471
O30 -0.04572 0.00261 0.02732
O31 0.00507 0.03710 -0.03419
O32 0.00000 -0.00164 -0.00073
O33 -0.00060 -0.00142 0.00094
O34 0.25438 0.15636 0.38713
O35 0.00429 0.00073 0.00910
O36 0.00117 0.00028 0.00055
K1 -0.00052 0.00057 -0.00070
K2 -0.00001 0.00022 0.00160
K3 0.00172 0.00108 -0.00258
K4 -0.00017 -0.00031 0.00109
V1 0.00005 -0.00069 -0.00427
V2 0.00128 0.00243 0.00011
V3 0.00116 -0.00265 0.00342
V4 -0.00096 0.00065 -0.00128
V5 0.00650 0.00116 0.00852
V6 -0.00235 -0.00060 0.00350
V7 -0.01286 -0.01811 0.00415
V8 0.00201 -0.00334 -0.00868
V9 0.00111 -0.00297 0.00491
V10 -0.23531 -0.13621 -0.36150
V11 0.00898 -0.00500 -0.02079
V12 0.00329 0.00181 0.01176
Rb1 0.00184 -0.00133 0.00134
Rb2 0.00124 0.00205 -0.00117
Rb3 -0.00114 -0.00136 -0.00228
Rb4 -0.00086 0.00050 0.00499
Ag1 -0.00316 -0.00028 0.00403
Ag2 0.00046 0.00446 0.00229
Ag3 -0.00023 0.00316 -0.00105
Ag4 0.00022 0.00052 0.00091

O35 moved by 0.01500 0.00000 0.00000; energy -105180.527995
O1 0.00556 -0.00257 -0.00371
O2 -0.00184 0.00052 0.00075
O3 0.00051 -0.00170 0.00144
O4 0.00065 -0.00413 -0.00230
O5 -0.00073 -0.00127 0.00003
O6 0.00059 -0.00055 0.00012
O7 0.00027 -0.00139 0.00043
O8 0.00260 -0.00033 -0.00160
O9 0.00043 0.00020 -0.00163
O10 0.00058 -0.00015 0.00128
O11 -0.00039 0.00082 -0.00053
O12 0.00469 0.00304 0.00355
O13 0.00079 -0.00051 -0.00012
O14 -0.00058 0.00056 0.00040
O15 0.01551 -0.00892 0.01905
O16 -0.00011 0.00302 0.00108
O17 0.00036 0.00020 0.00021
O18 -0.03464 -0.00114 0.00540
O19 -0.00105 -0.00105 0.00112
O20 -0.00233 0.00156 0.00259
O21 0.00074 -0.00031 0.00335
O22 -0.00088 -0.00179 -0.00730
O23 0.00108 0.00010 0.00144
O24 -0.00017 -0.00037 0.00065
O25 -0.00092 0.00227 -0.00200
O26 -0.00116 0.00375 0.00135
O27 0.00374 -0.00228 0.00233
O28 -0.00028 0.00102 0.00008
O29 0.00074 0.00174 -0.00007
O30 0.00425 0.00093 -0.00272
O31 0.01029 0.02709 -0.00618
O32 -0.00020 -0.00105 -0.00023
O33 -0.00001 -0.00134 -0.00067
O34 -0.00210 -0.00138 -0.00219
O35 -0.17806 -0.07925 -0.20445
O36 -0.00113 -0.00124 -0.00085
K1 0.00005 0.00033 -0.00113
K2 0.00063 0.00060 -0.00150
K3 0.01608 -0.00505 0.00315
K4 -0.00011 -0.00025 -0.00004
V1 -0.00203 0.00320 0.00356
V2 -0.00005 -0.00003 -0.00081
V3 -0.00076 0.00219 -0.00268
V4 0.00099 0.00441 0.00248
V5 -0.00042 -0.00144 -0.00330
V6 0.00812 0.00346 0.00318
V7 0.15521 0.07226 0.18684
V8 -0.00355 -0.00399 -0.00374
V9 0.00113 -0.00160 0.00245
V10 0.00020 -0.01013 0.01011
V11 -0.00366 0.00272 0.00097
V12 0.00227 -0.00102 -0.00090
Rb1 -0.00211 -0.00043 0.00054
Rb2 0.00065 -0.00078 -0.00012
Rb3 0.00035 0.00050 -0.00047
Rb4 0.00024 -0.00076 -0.00052
Ag1 -0.00027 -0.00019 0.00014
Ag2 -0.00183 -0.00147 0.00101
Ag3 0.00440 0.00242 -0.00811
Ag4 -0.00234 0.00094 -0.00123

O35 moved by -0.01500 0.00000 0.00000; energy -105180.527973
O1 -0.00764 0.00477 0.00107
O2 0.00005 -0.00148 -0.00161
O3 0.00016 -0.00094 0.00077
O4 -0.00129 0.00428 0.00137
O5 0.00158 0.00255 -0.00059
O6 0.00195 -0.00039 -0.00081
O7 0.00087 -0.00110 -0.00134
O8 -0.00413 0.00102 0.00240
O9 -0.00225 -0.00002 -0.00013
O10 -0.00094 -0.00023 -0.00220
O11 -0.00144 0.00005 -0.00153
O12 -0.00467 -0.00431 -0.00466
O13 -0.00042 0.00117 -0.00172
O14 -0.00016 -0.00016 -0.00011
O15 -0.01754 0.00723 -0.01884
O16 0.00069 -0.00028 -0.00043
O17 0.00020 0.00069 -0.00168
O18 0.03343 -0.00002 -0.00370
O19 -0.00070 0.00025 -0.00001
O20 0.00098 0.00028 -0.00163
O21 -0.00094 -0.00045 -0.00516
O22 0.00067 0.00150 0.00597
O23 0.00099 -0.00046 0.00092
O24 -0.00049 -0.00071 -0.00128
O25 0.00020 -0.00217 0.00160
O26 0.00080 -0.00116 0.00064
O27 -0.00331 0.00202 -0.00085
O28 -0.00038 -0.00202 -0.00234
O29 -0.00096 -0.00073 -0.00019
O30 -0.00308 -0.00092 0.00183
O31 -0.00836 -0.02573 0.00618
O32 0.00063 -0.00137 0.00052
O33 0.00096 -0.00012 0.00033
O34 0.00364 0.00337 0.00349
O35 0.18062 0.07457 0.19880
O36 0.00077 0.00132 0.00191
K1 0.00029 0.00053 -0.00090
K2 -0.00051 -0.00028 0.00188
K3 -0.01687 0.00576 -0.00390
K4 -0.00008 -0.00035 0.00065
V1 0.00535 -0.00661 0.00076
V2 -0.00091 0.00125 0.00377
V3 -0.00100 0.00111 -0.00092
V4 -0.00027 -0.00384 -0.00134
V5 0.00137 -0.00035 0.00601
V6 -0.00647 -0.00288 -0.00396
V7 -0.15558 -0.06756 -0.18192
V8 0.00453 0.00137 0.00439
V9 -0.00110 0.00201 -0.00112
V10 -0.00293 0.00638 -0.01402
V11 0.00203 0.00079 0.00032
V12 0.00104 0.00218 0.00323
Rb1 0.00220 0.00006 -0.00048
Rb2 -0.00061 0.00141 -0.00014
Rb3 -0.00014 -0.00144 0.00040
Rb4 -0.00052 0.00105 0.00101
Ag1 -0.00005 0.00003 0.00032
Ag2 0.00183 0.00124 -0.00049
Ag3 -0.00420 -0.00136 0.00839
Ag4 0.00209 -0.00079 0.00108

O35 moved by 0.00703 0.01325 0.00000; energy -105180.527716
O1 -0.00054 -0.00040 -0.00225
O2 -0.00212 0.00162 0.00230
O3 0.00058 -0.00167 0.00136
O4 -0.00097 -0.00030 -0.00111
O5 -0.00130 0.00063 -0.00156
O6 -0.00029 -0.00038 0.00064
O7 0.00038 0.00003 0.00076
O8 0.00124 0.00011 -0.00063
O9 -0.00060 -0.00045 -0.00299
O10 0.00083 0.00003 0.00185
O11 -0.00045 0.00069 -0.00063
O12 0.00534 0.00179 0.00350
O13 0.00056 -0.00018 -0.00021
O14 -0.00089 0.00090 0.00070
O15 0.01371 -0.03995 -0.00223
O16 0.00007 0.00320 0.00113
O17 0.00000 -0.00076 0.00073
O18 -0.02591 -0.00152 0.01262
O19 -0.00141 -0.00216 0.00190
O20 -0.00149 0.00136 0.00211
O21 -0.00024 -0.00066 0.00094
O22 -0.00103 -0.00233 -0.00562
O23 0.00106 0.00011 0.00143
O24 -0.00005 -0.00054 0.00054
O25 -0.00083 0.00345 -0.00329
O26 -0.00101 0.00462 0.00153
O27 0.00171 -0.00095 0.00125
O28 -0.00041 0.00088 0.00008
O29 0.00111 0.00247 -0.00028
O30 0.00590 0.00238 -0.00284
O31 0.01617 0.02607 0.00184
O32 -0.00148 -0.00051 -0.00053
O33 -0.00023 -0.00151 -0.00111
O34 0.00052 0.00069 -0.00254
O35 -0.15304 -0.16195 -0.23467
O36 -0.00104 -0.00135 -0.00082
K1 0.00020 0.00044 -0.00145
K2 0.00045 0.00075 -0.00145
K3 0.00023 0.00138 0.00030
K4 0.00002 -0.00042 -0.00012
V1 0.00222 -0.00003 0.00506
V2 0.00079 -0.00127 -0.00220
V3 -0.00017 0.00251 -0.00318
V4 0.00325 0.00050 0.00311
V5 0.00037 -0.00057 -0.00183
V6 0.00974 0.00457 0.00031
V7 0.13490 0.16077 0.22162
V8 -0.00284 -0.00335 -0.00427
V9 0.00177 -0.00313 0.00388
V10 -0.00390 -0.01279 0.01018
V11 -0.00308 0.00075 0.00134
V12 0.00180 -0.00100 -0.00055
Rb1 -0.00155 -0.00047 0.00045
Rb2 0.00256 0.01555 0.00342
Rb3 0.00065 -0.00043 -0.00002
Rb4 0.00000 -0.00114 -0.00079
Ag1 -0.00040 -0.00027 0.00043
Ag2 -0.00210 -0.00113 0.00110
Ag3 0.00348 0.00460 -0.00809
Ag4 -0.00222 0.00075 -0.00113

O35 moved by -0.00703 -0.01325 0.00000; energy -105180.527733
O1 -0.00167 0.00265 -0.00033
O2 0.00033 -0.00259 -0.00319
O3 0.00008 -0.00096 0.00084
O4 0.00035 0.00037 0.00015
O5 0.00220 0.00063 0.00100
O6 0.00286 -0.00057 -0.00134
O7 0.00075 -0.00255 -0.00169
O8 -0.00276 0.00059 0.00143
O9 -0.00120 0.00063 0.00123
O10 -0.00120 -0.00041 -0.00279
O11 -0.00137 0.00018 -0.00143
O12 -0.00533 -0.00302 -0.00460
O13 -0.00020 0.00083 -0.00163
O14 0.00017 -0.00054 -0.00043
O15 -0.01553 0.03762 0.00174
O16 0.00049 -0.00045 -0.00048
O17 0.00057 0.00166 -0.00221
O18 0.02501 0.00032 -0.01118
O19 -0.00033 0.00141 -0.00083
O20 0.00012 0.00049 -0.00115
O21 0.00001 -0.00010 -0.00271
O22 0.00085 0.00206 0.00426
O23 0.00102 -0.00047 0.00094
O24 -0.00061 -0.00054 -0.00118
O25 0.00010 -0.00338 0.00293
O26 0.00064 -0.00203 0.00047
O27 -0.00120 0.00064 0.00028
O28 -0.00024 -0.00188 -0.00234
O29 -0.00133 -0.00149 0.00004
O30 -0.00474 -0.00242 0.00193
O31 -0.01389 -0.02446 -0.00156
O32 0.00195 -0.00193 0.00084
O33 0.00119 0.00005 0.00079
O34 0.00100 0.00134 0.00382
O35 0.15092 0.16125 0.22607
O36 0.00068 0.00141 0.00187
K1 0.00014 0.00042 -0.00057
K2 -0.00032 -0.00044 0.00183
K3 0.00033 -0.00123 -0.00070
K4 -0.00021 -0.00016 0.00072
V1 0.00106 -0.00343 -0.00071
V2 -0.00178 0.00251 0.00520
V3 -0.00162 0.00075 -0.00041
V4 -0.00258 0.00016 -0.00197
V5 0.00058 -0.00123 0.00452
V6 -0.00814 -0.00398 -0.00100
V7 -0.13265 -0.15762 -0.21317
V8 0.00382 0.00070 0.00491
V9 -0.00175 0.00360 -0.00259
V10 0.00122 0.00905 -0.01405
V11 0.00141 0.00285 -0.00004
V12 0.00152 0.00219 0.00288
Rb1 0.00161 0.00011 -0.00038
Rb2 -0.00260 -0.01624 -0.00401
Rb3 -0.00044 -0.00049 -0.00007
Rb4 -0.00026 0.00145 0.00128
Ag1 0.00008 0.00011 0.00003
Ag2 0.00211 0.00088 -0.00059
Ag3 -0.00319 -0.00366 0.00834
Ag4 0.00195 -0.00060 0.00098

O35 moved by 0.00409 0.00243 0.01423; energy -105180.525213
O1 -0.01281 0.00679 -0.00365
O2 -0.00307 0.00635 0.00585
O3 0.00080 -0.00259 0.00233
O4 0.00019 -0.00242 -0.00288
O5 0.00106 0.00339 -0.00405
O6 -0.00269 -0.00022 0.00235
O7 0.00052 -0.00028 0.00033
O8 0.00016 0.00056 0.00038
O9 -0.00192 -0.00170 -0.00690
O10 0.00223 0.00037 0.00456
O11 -0.00044 0.00070 0.00003
O12 0.00563 0.00281 0.00306
O13 0.00206 -0.00197 0.00149
O14 -0.00216 0.00351 0.00199
O15 0.03393 -0.04311 0.01823
O16 -0.00023 0.00372 0.00193
O17 0.00091 0.00100 0.00077
O18 -0.04048 0.00848 0.03218
O19 -0.00307 -0.00543 0.00494
O20 -0.00440 0.00206 0.00534
O21 0.00639 -0.00098 0.00895
O22 -0.00297 -0.00297 -0.00867
O23 0.00069 0.00023 0.00185
O24 0.00054 0.00028 -0.00078
O25 -0.00073 0.00033 -0.00195
O26 -0.00018 0.00359 0.00029
O27 0.00294 -0.00196 0.00168
O28 -0.00098 0.00316 0.00181
O29 0.00066 0.00091 0.00066
O30 0.00533 0.00207 -0.00334
O31 0.01823 0.04657 -0.02786
O32 0.00028 -0.00117 -0.00172
O33 -0.00027 -0.00188 -0.00025
O34 -0.00613 -0.00704 -0.00658
O35 -0.26225 -0.19860 -0.47654
O36 -0.00155 -0.00234 -0.00229
K1 0.00044 0.00032 -0.00272
K2 0.00024 0.00121 -0.00435
K3 0.00348 0.00001 0.00223
K4 -0.00028 -0.00061 -0.00092
V1 0.00497 -0.00600 0.01084
V2 0.00200 -0.00383 -0.00529
V3 0.00196 0.00459 -0.00617
V4 0.00142 0.00199 0.00753
V5 -0.00201 -0.00267 -0.00927
V6 0.02217 0.00502 -0.00312
V7 0.23207 0.19098 0.44845
V8 -0.00230 -0.00454 -0.00500
V9 0.00080 0.00037 0.00275
V10 0.00015 -0.01380 0.02014
V11 -0.00372 0.00183 0.00129
V12 0.00393 -0.00181 -0.00331
Rb1 -0.00202 -0.00060 0.00157
Rb2 0.00127 0.00315 0.00211
Rb3 0.00030 0.00058 -0.00054
Rb4 0.00000 -0.00209 -0.00102
Ag1 -0.00034 0.00010 -0.00095
Ag2 -0.00105 -0.00050 0.00210
Ag3 0.00463 0.00279 -0.00797
Ag4 -0.00432 0.00132 -0.00192

O35 moved by -0.00409 -0.00243 -0.01423; energy -105180.525402
O1 0.01047 -0.00444 0.00106
O2 0.00125 -0.00729 -0.00670
O3 -0.00012 -0.00006 -0.00010
O4 -0.00079 0.00245 0.00189
O5 -0.00019 -0.00209 0.00345
O6 0.00521 -0.00073 -0.00303
O7 0.00061 -0.00222 -0.00121
O8 -0.00169 0.00013 0.00042
O9 0.00010 0.00185 0.00504
O10 -0.00256 -0.00074 -0.00542
O11 -0.00139 0.00016 -0.00208
O12 -0.00554 -0.00401 -0.00408
O13 -0.00169 0.00262 -0.00331
O14 0.00140 -0.00307 -0.00168
O15 -0.03495 0.03962 -0.01813
O16 0.00080 -0.00094 -0.00127
O17 -0.00036 -0.00014 -0.00220
O18 0.03854 -0.00944 -0.02998
O19 0.00130 0.00458 -0.00380
O20 0.00305 -0.00020 -0.00434
O21 -0.00662 0.00026 -0.01071
O22 0.00274 0.00260 0.00708
O23 0.00137 -0.00058 0.00050
O24 -0.00116 -0.00136 0.00038
O25 -0.00002 -0.00015 0.00148
O26 -0.00020 -0.00094 0.00173
O27 -0.00241 0.00163 -0.00015
O28 0.00032 -0.00407 -0.00401
O29 -0.00087 0.00011 -0.00091
O30 -0.00406 -0.00205 0.00238
O31 -0.01616 -0.04436 0.02663
O32 0.00014 -0.00126 0.00201
O33 0.00120 0.00039 -0.00011
O34 0.00754 0.00890 0.00777
O35 0.24322 0.18145 0.44455
O36 0.00117 0.00237 0.00329
K1 -0.00008 0.00053 0.00066
K2 -0.00010 -0.00086 0.00465
K3 -0.00335 0.00031 -0.00267
K4 0.00010 0.00001 0.00151
V1 -0.00156 0.00246 -0.00637
V2 -0.00295 0.00501 0.00818
V3 -0.00371 -0.00126 0.00254
V4 -0.00069 -0.00130 -0.00627
V5 0.00295 0.00088 0.01187
V6 -0.02011 -0.00430 0.00249
V7 -0.21252 -0.17224 -0.41633
V8 0.00326 0.00187 0.00554
V9 -0.00070 0.00002 -0.00135
V10 -0.00273 0.00999 -0.02369
V11 0.00203 0.00173 0.00002
V12 -0.00068 0.00287 0.00550
Rb1 0.00205 0.00023 -0.00149
Rb2 -0.00124 -0.00295 -0.00241
Rb3 -0.00009 -0.00150 0.00045
Rb4 -0.00027 0.00234 0.00149
Ag1 0.00001 -0.00025 0.00140
Ag2 0.00101 0.00023 -0.00156
Ag3 -0.00421 -0.00163 0.00765
Ag4 0.00392 -0.00113 0.00172

O36 moved by 0.01500 0.00000 0.00000; energy -105180.527577
O1 -0.00088 0.00053 -0.00067
O2 -0.00117 0.00049 0.00051
O3 0.00239 -0.00359 0.00240
O4 -0.03233 0.03263 -0.00301
O5 -0.01063 -0.02359 0.01760
O6 -0.00063 0.00035 0.00206
O7 0.00039 -0.00259 0.00134
O8 -0.00261 0.00062 0.00173
O9 -0.00391 0.00139 -0.00828
O10 -0.00060 0.00048 0.00212
O11 -0.00078 0.00060 -0.00043
O12 0.00045 -0.00025 -0.00028
O13 0.00086 -0.00130 0.00111
O14 -0.00133 0.00112 -0.00073
O15 -0.00215 -0.00175 -0.00063
O16 0.00026 0.00152 0.00047
O17 -0.00022 -0.00049 0.00002
O18 -0.00113 -0.00102 -0.00003
O19 0.00059 0.00235 -0.00107
O20 0.00064 0.00035 0.00107
O21 0.00033 0.00018 0.00059
O22 -0.00002 0.00064 -0.00213
O23 0.01213 0.00485 0.00927
O24 -0.00006 -0.00034 -0.00027
O25 0.00329 -0.00233 0.00065
O26 0.00265 -0.00161 -0.00223
O27 0.00157 -0.00061 0.00199
O28 -0.00059 -0.00129 -0.00209
O29 0.00350 0.00463 -0.00272
O30 0.00274 0.00034 -0.00058
O31 0.00112 -0.00048 -0.00063
O32 0.03103 0.00212 -0.00201
O33 -0.00044 -0.00149 -0.00293
O34 -0.00053 0.00057 -0.00036
O35 -0.00047 -0.00126 -0.00096
O36 -0.23300 -0.09175 -0.21907
K1 0.00023 0.00024 -0.00135
K2 0.00022 0.00075 0.00039
K3 0.00022 -0.00239 -0.00128
K4 0.00379 0.00226 -0.00701
V1 0.01212 0.00671 0.00302
V2 0.00020 0.00037 -0.00216
V3 -0.00593 -0.00041 -0.00804
V4 0.23141 0.07929 0.20790
V5 -0.00048 0.00078 -0.00104
V6 0.00158 -0.00191 0.00252
V7 0.00074 0.00306 0.00101
V8 0.00151 -0.00118 -0.00077
V9 -0.01272 0.00276 0.01218
V10 -0.00299 0.00109 0.00091
V11 -0.00208 0.00278 -0.00076
V12 -0.00028 -0.00090 0.00271
Rb1 -0.00105 -0.00183 0.00023
Rb2 -0.00132 0.00109 -0.00131
Rb3 0.00076 -0.00050 -0.00230
Rb4 0.00742 -0.00342 0.00258
Ag1 -0.00062 -0.00008 0.00046
Ag2 -0.00309 -0.00181 0.00170
Ag3 0.00006 0.00052 -0.00009
Ag4 -0.00018 -0.00730 -0.00135

O36 moved by -0.01500 0.00000 0.00000; energy -105180.527566
O1 -0.00130 0.00167 -0.00193
O2 -0.00062 -0.00145 -0.00137
O3 -0.00171 0.00094 -0.00019
O4 0.03223 -0.03302 0.00241
O5 0.01155 0.02490 -0.01805
O6 0.00314 -0.00129 -0.00273
O7 0.00074 0.00009 -0.00224
O8 0.00110 0.00008 -0.00093
O9 0.00209 -0.00119 0.00649
O10 0.00023 -0.00088 -0.00307
O11 -0.00104 0.00028 -0.00164
O12 -0.00038 -0.00096 -0.00077
O13 -0.00051 0.00195 -0.00295
O14 0.00059 -0.00067 0.00102
O15 0.00017 -0.00023 0.00042
O16 0.00032 0.00125 0.00018
O17 0.00078 0.00137 -0.00148
O18 0.00021 -0.00016 0.00167
O19 -0.00232 -0.00311 0.00215
O20 -0.00200 0.00148 -0.00008
O21 -0.00055 -0.00094 -0.00236
O22 -0.00017 -0.00093 0.00076
O23 -0.00992 -0.00513 -0.00678
O24 -0.00059 -0.00074 -0.00035
O25 -0.00401 0.00244 -0.00105
O26 -0.00296 0.00417 0.00417
O27 -0.00108 0.00031 -0.00047
O28 -0.00007 0.00031 -0.00016
O29 -0.00369 -0.00363 0.00248
O30 -0.00152 -0.00035 -0.00035
O31 0.00078 0.00171 0.00042
O32 -0.03095 -0.00472 0.00203
O33 0.00147 0.00004 0.00260
O34 0.00206 0.00142 0.00165
O35 0.00142 -0.00031 0.00121
O36 0.23581 0.09725 0.23082
K1 0.00011 0.00062 -0.00068
K2 -0.00010 -0.00043 -0.00002
K3 0.00028 0.00256 0.00090
K4 -0.00390 -0.00290 0.00777
V1 -0.00881 -0.01005 0.00130
V2 -0.00114 0.00086 0.00513
V3 0.00413 0.00368 0.00440
V4 -0.23504 -0.08300 -0.21794
V5 0.00145 -0.00256 0.00370
V6 0.00016 0.00248 -0.00328
V7 -0.00116 -0.00040 -0.00177
V8 -0.00055 -0.00148 0.00137
V9 0.01268 -0.00240 -0.01096
V10 0.00021 -0.00481 -0.00479
V11 0.00040 0.00077 0.00208
V12 0.00358 0.00208 -0.00040
Rb1 0.00111 0.00147 -0.00016
Rb2 0.00137 -0.00055 0.00106
Rb3 -0.00054 -0.00044 0.00222
Rb4 -0.00709 0.00330 -0.00189
Ag1 0.00029 -0.00008 0.00000
Ag2 0.00302 0.00151 -0.00115
Ag3 0.00026 0.00053 0.00042
Ag4 0.00000 0.00733 0.00118

O36 moved by 0.00703 0.01325 0.00000; energy -105180.527596
O1 -0.00118 0.00139 -0.00100
O2 -0.00142 0.00112 0.00065
O3 0.00260 -0.00432 0.00269
O4 -0.00197 0.02604 0.01873
O5 -0.01343 -0.03141 0.01484
O6 0.00011 0.00042 0.00221
O7 0.00003 -0.00379 0.00197
O8 -0.00125 0.00020 0.00092
O9 -0.00399 0.00159 -0.01118
O10 -0.00052 0.00081 0.00616
O11 -0.00079 0.00054 -0.00099
O12 0.00049 -0.00031 -0.00028
O13 0.00020 -0.00033 -0.00034
O14 -0.00144 0.00499 -0.00071
O15 -0.00862 0.00495 -0.00357
O16 0.00024 0.00142 0.00050
O17 0.00019 0.00043 -0.00053
O18 -0.00346 0.00025 0.00196
O19 0.00095 0.00357 -0.00190
O20 -0.00002 0.00101 0.00053
O21 -0.00004 0.00006 -0.00001
O22 0.00051 0.00105 -0.00143
O23 0.01575 0.00280 0.01042
O24 -0.00022 -0.00044 -0.00068
O25 0.00280 -0.00252 0.00072
O26 0.00096 -0.00029 -0.00036
O27 0.00184 -0.00055 0.00208
O28 -0.00036 -0.00418 -0.00368
O29 0.00201 0.00406 -0.00260
O30 0.00225 0.00032 -0.00041
O31 0.00187 0.00251 -0.00117
O32 0.03191 -0.00286 -0.00858
O33 -0.00115 -0.00240 -0.00331
O34 -0.00020 0.00082 0.00005
O35 -0.00110 -0.00178 -0.00210
O36 -0.19056 -0.16009 -0.21404
K1 0.00013 0.00000 -0.00102
K2 0.00071 0.00027 -0.00008
K3 0.00037 -0.00258 -0.00124
K4 0.00375 0.00354 -0.00771
V1 0.01123 0.00655 0.00394
V2 -0.00073 0.00027 -0.00386
V3 -0.00675 -0.00055 -0.00839
V4 0.17143 0.13993 0.19296
V5 0.00010 -0.00067 0.00047
V6 0.00306 -0.00542 0.00149
V7 0.00388 -0.00159 0.00202
V8 0.00072 -0.00151 -0.00021
V9 -0.01084 0.00475 0.01153
V10 -0.00199 -0.00138 0.00002
V11 -0.00176 0.00353 -0.00087
V12 0.00033 -0.00097 0.00328
Rb1 -0.00134 -0.00222 0.00007
Rb2 -0.00089 0.00133 -0.00114
Rb3 0.00074 -0.00027 -0.00249
Rb4 -0.00220 0.00323 0.00002
Ag1 -0.00061 0.00006 0.00039
Ag2 -0.00306 -0.00091 0.00146
Ag3 0.00019 0.00023 0.00023
Ag4 0.00057 0.00931 0.00358

O36 moved by -0.00703 -0.01325 0.00000; energy -105180.527585
O1 -0.00105 0.00089 -0.00162
O2 -0.00038 -0.00209 -0.00153
O3 -0.00193 0.00167 -0.00048
O4 0.00126 -0.02626 -0.02025
O5 0.01460 0.03329 -0.01565
O6 0.00242 -0.00136 -0.00289
O7 0.00109 0.00129 -0.00290
O8 -0.00018 0.00047 -0.00019
O9 0.00224 -0.00130 0.00936
O10 0.00012 -0.00120 -0.00709
O11 -0.00103 0.00033 -0.00109
O12 -0.00042 -0.00090 -0.00077
O13 0.00015 0.00100 -0.00153
O14 0.00070 -0.00457 0.00101
O15 0.00657 -0.00689 0.00337
O16 0.00034 0.00133 0.00014
O17 0.00039 0.00049 -0.00096
O18 0.00254 -0.00139 -0.00031
O19 -0.00270 -0.00433 0.00299
O20 -0.00131 0.00084 0.00040
O21 -0.00018 -0.00082 -0.00179
O22 -0.00070 -0.00133 0.00007
O23 -0.01351 -0.00315 -0.00796
O24 -0.00046 -0.00066 0.00002
O25 -0.00356 0.00265 -0.00113
O26 -0.00134 0.00288 0.00237
O27 -0.00136 0.00026 -0.00058
O28 -0.00028 0.00295 0.00131
O29 -0.00227 -0.00312 0.00239
O30 -0.00106 -0.00032 -0.00050
O31 0.00002 -0.00123 0.00097
O32 -0.03191 0.00047 0.00895
O33 0.00216 0.00096 0.00303
O34 0.00174 0.00119 0.00126
O35 0.00206 0.00022 0.00237
O36 0.19608 0.15977 0.22565
K1 0.00022 0.00086 -0.00099
K2 -0.00060 0.00004 0.00045
K3 0.00013 0.00277 0.00086
K4 -0.00397 -0.00409 0.00855
V1 -0.00803 -0.01009 0.00040
V2 -0.00020 0.00096 0.00688
V3 0.00499 0.00383 0.00481
V4 -0.17668 -0.14068 -0.20213
V5 0.00085 -0.00114 0.00226
V6 -0.00134 0.00599 -0.00226
V7 -0.00430 0.00420 -0.00283
V8 0.00018 -0.00116 0.00085
V9 0.01097 -0.00438 -0.01039
V10 -0.00075 -0.00240 -0.00396
V11 0.00011 0.00001 0.00220
V12 0.00295 0.00225 -0.00092
Rb1 0.00142 0.00187 -0.00003
Rb2 0.00096 -0.00081 0.00090
Rb3 -0.00053 -0.00065 0.00243
Rb4 0.00196 -0.00290 0.00047
Ag1 0.00029 -0.00022 0.00008
Ag2 0.00302 0.00065 -0.00093
Ag3 0.00015 0.00081 0.00011
Ag4 -0.00066 -0.00772 -0.00328

O36 moved by 0.00409 0.00243 0.01423; energy -105180.525633
O1 0.00065 -0.00159 0.00059
O2 -0.00168 0.00250 0.00200
O3 0.00299 -0.00438 0.00318
O4 -0.02158 0.04906 0.01323
O5 -0.00536 -0.03474 0.03582
O6 0.00082 0.00049 0.00267
O7 0.00024 -0.00410 0.00363
O8 -0.00542 0.00072 0.00416
O9 -0.00507 -0.00147 -0.00974
O10 0.00112 0.00380 0.00981
O11 -0.00079 0.00103 0.00399
O12 0.00051 -0.00018 0.00042
O13 0.00347 -0.00351 0.00260
O14 -0.00057 -0.00379 -0.00216
O15 -0.00539 0.00243 -0.00356
O16 -0.00030 0.00214 0.00127
O17 -0.00094 -0.00198 0.00128
O18 -0.00057 -0.00040 -0.00055
O19 0.00072 0.00238 -0.00095
O20 0.00057 0.00065 0.00071
O21 0.00079 0.00079 0.00188
O22 -0.00120 0.00027 -0.00431
O23 0.01511 0.00496 0.00872
O24 -0.00025 -0.00038 -0.00004
O25 0.00301 -0.00218 0.00035
O26 -0.00096 0.00116 -0.00021
O27 0.00309 -0.00166 0.00345
O28 -0.00064 -0.00188 -0.00295
O29 0.00356 0.00541 -0.00357
O30 0.00087 0.00066 0.00081
O31 0.00179 0.00217 -0.00239
O32 0.04566 -0.00532 -0.03097
O33 -0.00549 -0.00297 -0.00658
O34 -0.00054 0.00076 0.00061
O35 -0.00129 -0.00180 -0.00274
O36 -0.28125 -0.16288 -0.40611
K1 0.00033 0.00081 -0.00233
K2 0.00109 -0.00003 -0.00018
K3 0.00035 -0.00389 -0.00187
K4 -0.00213 -0.00331 0.01109
V1 0.01676 0.01702 -0.00240
V2 -0.00263 -0.00155 -0.00892
V3 -0.00761 -0.00028 -0.00950
V4 0.26386 0.14571 0.36704
V5 -0.00172 0.00270 -0.00283
V6 0.00081 0.00080 0.00589
V7 0.00205 0.00013 0.00449
V8 0.00365 -0.00081 -0.00328
V9 -0.01122 0.00505 0.01891
V10 -0.00006 -0.00247 -0.00017
V11 -0.00337 0.00329 -0.00543
V12 0.00006 -0.00178 0.00336
Rb1 -0.00154 -0.00222 0.00097
Rb2 -0.00196 0.00154 -0.00160
Rb3 0.00087 -0.00100 -0.00487
Rb4 0.00049 0.00089 0.00298
Ag1 -0.00012 -0.00018 -0.00036
Ag2 -0.00182 -0.00078 0.00257
Ag3 -0.00032 0.00029 -0.00056
Ag4 -0.00151 -0.00606 0.00267

O36 moved by -0.00409 -0.00243 -0.01423; energy -105180.525461
O1 -0.00287 0.00385 -0.00319
O2 -0.00012 -0.00345 -0.00286
O3 -0.00233 0.00176 -0.00099
O4 0.02183 -0.05031 -0.01436
O5 0.00639 0.03685 -0.03713
O6 0.00175 -0.00143 -0.00339
O7 0.00089 0.00162 -0.00456
O8 0.00396 -0.00004 -0.00340
O9 0.00335 0.00160 0.00824
O10 -0.00150 -0.00416 -0.01073
O11 -0.00104 -0.00016 -0.00604
O12 -0.00045 -0.00104 -0.00146
O13 -0.00310 0.00416 -0.00447
O14 -0.00016 0.00425 0.00244
O15 0.00349 -0.00451 0.00340
O16 0.00087 0.00062 -0.00062
O17 0.00150 0.00286 -0.00275
O18 -0.00033 -0.00076 0.00220
O19 -0.00246 -0.00316 0.00204
O20 -0.00192 0.00120 0.00023
O21 -0.00101 -0.00156 -0.00368
O22 0.00101 -0.00058 0.00297
O23 -0.01299 -0.00530 -0.00641
O24 -0.00043 -0.00071 -0.00061
O25 -0.00381 0.00234 -0.00079
O26 0.00055 0.00150 0.00226
O27 -0.00263 0.00136 -0.00196
O28 -0.00001 0.00083 0.00066
O29 -0.00383 -0.00449 0.00336
O30 0.00027 -0.00065 -0.00170
O31 0.00010 -0.00093 0.00219
O32 -0.04596 0.00308 0.03214
O33 0.00650 0.00154 0.00632
O34 0.00211 0.00125 0.00072
O35 0.00227 0.00024 0.00305
O36 0.30412 0.17697 0.43145
K1 0.00001 0.00005 0.00031
K2 -0.00098 0.00035 0.00056
K3 0.00015 0.00414 0.00151
K4 0.00156 0.00239 -0.00954
V1 -0.01380 -0.02072 0.00655
V2 0.00166 0.00275 0.01193
V3 0.00586 0.00357 0.00599
V4 -0.28660 -0.15847 -0.39133
V5 0.00267 -0.00448 0.00556
V6 0.00091 -0.00023 -0.00669
V7 -0.00255 0.00255 -0.00534
V8 -0.00273 -0.00185 0.00389
V9 0.01135 -0.00469 -0.01774
V10 -0.00266 -0.00135 -0.00382
V11 0.00175 0.00022 0.00673
V12 0.00324 0.00302 -0.00102
Rb1 0.00163 0.00189 -0.00093
Rb2 0.00205 -0.00102 0.00135
Rb3 -0.00067 0.00007 0.00486
Rb4 -0.00055 -0.00073 -0.00245
Ag1 -0.00019 0.00002 0.00083
Ag2 0.00187 0.00055 -0.00205
Ag3 0.00064 0.00076 0.00090
Ag4 0.00136 0.00656 -0.00259

K1 moved by 0.01500 0.00000 0.00000; energy -105180.529137
O1 0.00290 -0.00097 -0.00148
O2 -0.00311 -0.00421 -0.00027
O3 0.00034 -0.00114 0.00128
O4 -0.00021 -0.00042 -0.00061
O5 0.00065 0.00062 -0.00029
O6 0.00577 -0.00109 -0.00206
O7 -0.00023 -0.00379 0.00105
O8 0.00439 0.00044 -0.00348
O9 -0.00024 0.00022 -0.00090
O10 -0.00113 -0.00104 -0.00136
O11 0.00104 0.00038 -0.00066
O12 -0.00095 -0.00073 -0.00217
O13 -0.00325 -0.00016 -0.00091
O14 0.00155 0.00074 0.00101
O15 -0.00148 -0.00085 -0.00036
O16 -0.00057 0.00323 0.00082
O17 -0.00353 0.00001 -0.00168
O18 -0.00228 -0.00040 0.00222
O19 0.00243 0.00283 0.00093
O20 -0.00751 0.00151 0.00413
O21 -0.00229 -0.00109 -0.00249
O22 0.00072 0.00035 0.00020
O23 0.00156 -0.00031 0.00129
O24 0.00557 -0.00548 -0.00110
O25 -0.00095 0.00072 -0.00056
O26 -0.00042 0.00196 0.00106
O27 0.00164 -0.00333 0.00007
O28 -0.00233 -0.00122 -0.00393
O29 0.00029 0.00373 -0.00247
O30 0.00116 -0.00002 -0.00096
O31 0.00074 0.00060 -0.00017
O32 0.00100 -0.00128 -0.00034
O33 0.00075 -0.00029 0.00000
O34 0.00092 0.00153 0.00125
O35 0.00035 -0.00069 0.00041
O36 -0.00013 -0.00005 0.00069
K1 -0.02577 0.00990 0.00203
K2 0.00118 -0.00042 -0.00038
K3 0.00069 0.00036 0.00017
K4 -0.00127 0.00161 -0.00061
V1 -0.00478 0.00110 0.00375
V2 0.00100 0.00856 0.00187
V3 -0.00664 -0.00022 0.00014
V4 -0.00028 0.00065 0.00074
V5 0.01178 0.00108 -0.00060
V6 0.00122 -0.00204 -0.00682
V7 0.00094 0.00084 -0.00120
V8 0.00600 -0.00935 0.00742
V9 -0.00083 -0.00188 0.00164
V10 -0.00177 -0.00281 -0.00239
V11 -0.00310 0.00577 0.00021
V12 0.01352 -0.00090 0.00862
Rb1 -0.00032 -0.00007 0.00063
Rb2 0.00048 0.00029 -0.00027
Rb3 0.00003 -0.00035 -0.00005
Rb4 0.00029 0.00025 -0.00006
Ag1 0.00004 -0.00206 -0.00024
Ag2 -0.00010 -0.00033 0.00059
Ag3 0.00465 -0.00107 -0.00390
Ag4 -0.00011 0.00078 0.00052

K1 moved by -0.01500 0.00000 0.00000; energy -105180.529130
O1 -0.00509 0.00317 -0.00103
O2 0.00133 0.00331 -0.00059
O3 0.00034 -0.00152 0.00095
O4 -0.00043 0.00053 -0.00034
O5 0.00022 0.00063 -0.00027
O6 -0.00330 0.00006 0.00136
O7 0.00138 0.00131 -0.00197
O8 -0.00577 0.00021 0.00426
O9 -0.00155 -0.00004 -0.00085
O10 0.00078 0.00067 0.00045
O11 -0.00282 0.00047 -0.00136
O12 0.00102 -0.00048 0.00111
O13 0.00359 0.00077 -0.00091
O14 -0.00226 -0.00040 -0.00077
O15 -0.00055 -0.00109 0.00014
O16 0.00114 -0.00045 -0.00017
O17 0.00436 0.00085 0.00023
O18 0.00139 -0.00076 -0.00059
O19 -0.00413 -0.00366 0.00013
O20 0.00613 0.00033 -0.00315
O21 0.00206 0.00032 0.00069
O22 -0.00092 -0.00065 -0.00159
O23 0.00051 -0.00006 0.00107
O24 -0.00693 0.00479 0.00025
O25 0.00022 -0.00063 0.00016
O26 0.00007 0.00064 0.00093
O27 -0.00112 0.00301 0.00144
O28 0.00170 0.00025 0.00174
O29 -0.00052 -0.00276 0.00224
O30 0.00002 0.00003 0.00007
O31 0.00116 0.00067 -0.00005
O32 -0.00057 -0.00115 0.00064
O33 0.00020 -0.00117 -0.00034
O34 0.00061 0.00046 0.00005
O35 0.00059 -0.00089 -0.00017
O36 -0.00024 0.00012 0.00035
K1 0.02656 -0.00919 -0.00399
K2 -0.00106 0.00073 0.00073
K3 -0.00019 -0.00019 -0.00055
K4 0.00106 -0.00222 0.00122
V1 0.00801 -0.00444 0.00051
V2 -0.00193 -0.00746 0.00107
V3 0.00486 0.00357 -0.00372
V4 0.00099 -0.00002 0.00041
V5 -0.01070 -0.00285 0.00328
V6 0.00043 0.00268 0.00610
V7 -0.00133 0.00175 0.00047
V8 -0.00502 0.00654 -0.00669
V9 0.00088 0.00232 -0.00032
V10 -0.00097 -0.00096 -0.00152
V11 0.00136 -0.00226 0.00102
V12 -0.01031 0.00216 -0.00640
Rb1 0.00039 -0.00030 -0.00057
Rb2 -0.00042 0.00024 0.00002
Rb3 0.00019 -0.00057 -0.00004
Rb4 -0.00057 0.00005 0.00053
Ag1 -0.00037 0.00189 0.00070
Ag2 0.00008 0.00008 -0.00006
Ag3 -0.00441 0.00216 0.00433
Ag4 -0.00014 -0.00063 -0.00067

K1 moved by 0.00703 0.01325 0.00000; energy -105180.529124
O1 -0.00012 0.00312 -0.00110
O2 -0.00351 -0.00236 0.00012
O3 0.00140 -0.00311 0.00161
O4 -0.00034 -0.00048 -0.00068
O5 0.00005 -0.00041 0.00077
O6 0.00000 -0.00136 -0.00120
O7 -0.00256 -0.00871 0.00360
O8 0.00287 0.00206 0.00044
O9 -0.00024 0.00047 -0.00027
O10 -0.00169 -0.00161 -0.00189
O11 -0.00288 0.00760 -0.00281
O12 0.00019 -0.00022 -0.00049
O13 -0.00457 0.00109 -0.00117
O14 -0.00045 0.00536 0.00072
O15 -0.00133 -0.00074 -0.00030
O16 0.00065 0.00110 0.00046
O17 0.00093 0.00440 -0.00235
O18 -0.00052 -0.00037 0.00092
O19 0.00208 0.00337 -0.00365
O20 -0.00294 0.00140 0.00187
O21 -0.00131 -0.00070 -0.00190
O22 0.00039 0.00041 -0.00059
O23 0.00037 -0.00097 -0.00044
O24 0.00133 0.00114 0.00068
O25 0.00004 -0.00034 -0.00022
O26 0.00018 0.00058 0.00070
O27 -0.00117 -0.00158 -0.00152
O28 -0.00285 0.00220 -0.00214
O29 0.00009 0.00098 -0.00057
O30 0.00404 -0.00098 -0.00328
O31 0.00124 0.00153 -0.00073
O32 0.00003 -0.00139 0.00021
O33 0.00133 -0.00097 0.00053
O34 0.00121 0.00101 0.00074
O35 0.00033 -0.00069 0.00018
O36 -0.00032 -0.00035 0.00107
K1 -0.00360 -0.02966 0.00245
K2 0.00009 0.00005 0.00013
K3 0.00077 -0.00014 0.00028
K4 0.00078 0.00478 -0.00328
V1 0.00024 -0.00158 -0.00383
V2 0.00820 0.01015 -0.00084
V3 -0.00497 0.01097 0.00541
V4 0.00044 0.00130 -0.00016
V5 0.00693 -0.00392 0.00178
V6 0.00040 -0.00691 0.00109
V7 -0.00015 0.00048 -0.00018
V8 -0.00398 -0.00483 0.00208
V9 -0.00101 0.00026 0.00011
V10 -0.00383 -0.00198 -0.00076
V11 0.00354 0.01309 0.00815
V12 0.00440 -0.00377 0.00047
Rb1 -0.00004 -0.00051 0.00068
Rb2 0.00027 0.00062 -0.00034
Rb3 0.00020 0.00076 -0.00055
Rb4 0.00012 0.00051 0.00005
Ag1 -0.00196 0.00094 -0.00018
Ag2 -0.00018 -0.00006 0.00056
Ag3 0.00115 -0.00139 -0.00080
Ag4 0.00021 0.00038 0.00038

K1 moved by -0.00703 -0.01325 0.00000; energy -105180.529111
O1 -0.00206 -0.00092 -0.00148
O2 0.00177 0.00140 -0.00100
O3 -0.00074 0.00047 0.00061
O4 -0.00031 0.00059 -0.00027
O5 0.00081 0.00165 -0.00133
O6 0.00236 -0.00002 0.00048
O7 0.00369 0.00620 -0.00451
O8 -0.00433 -0.00144 0.00039
O9 -0.00155 -0.00028 -0.00148
O10 0.00135 0.00124 0.00099
O11 0.00102 -0.00598 0.00100
O12 -0.00011 -0.00099 -0.00056
O13 0.00487 -0.00041 -0.00068
O14 -0.00026 -0.00501 -0.00053
O15 -0.00070 -0.00119 0.00007
O16 -0.00007 0.00165 0.00019
O17 -0.00029 -0.00349 0.00089
O18 -0.00038 -0.00078 0.00071
O19 -0.00386 -0.00426 0.00475
O20 0.00154 0.00045 -0.00088
O21 0.00109 -0.00006 0.00012
O22 -0.00060 -0.00070 -0.00080
O23 0.00170 0.00061 0.00281
O24 -0.00196 -0.00226 -0.00131
O25 -0.00077 0.00044 -0.00019
O26 -0.00053 0.00201 0.00130
O27 0.00165 0.00126 0.00298
O28 0.00219 -0.00323 -0.00011
O29 -0.00031 0.00005 0.00031
O30 -0.00280 0.00097 0.00234
O31 0.00066 -0.00025 0.00051
O32 0.00040 -0.00105 0.00009
O33 -0.00037 -0.00050 -0.00086
O34 0.00033 0.00100 0.00057
O35 0.00061 -0.00089 0.00007
O36 -0.00004 0.00041 -0.00001
K1 0.00405 0.03042 -0.00456
K2 0.00002 0.00027 0.00023
K3 -0.00026 0.00030 -0.00066
K4 -0.00098 -0.00531 0.00381
V1 0.00303 -0.00174 0.00815
V2 -0.00928 -0.00905 0.00378
V3 0.00329 -0.00782 -0.00916
V4 0.00026 -0.00067 0.00130
V5 -0.00592 0.00204 0.00091
V6 0.00129 0.00759 -0.00176
V7 -0.00025 0.00211 -0.00056
V8 0.00486 0.00221 -0.00150
V9 0.00103 0.00015 0.00121
V10 0.00105 -0.00180 -0.00314
V11 -0.00525 -0.00940 -0.00677
V12 -0.00100 0.00498 0.00191
Rb1 0.00011 0.00014 -0.00061
Rb2 -0.00021 -0.00008 0.00009
Rb3 0.00003 -0.00171 0.00047
Rb4 -0.00040 -0.00022 0.00043
Ag1 0.00162 -0.00111 0.00064
Ag2 0.00017 -0.00019 -0.00004
Ag3 -0.00079 0.00245 0.00112
Ag4 -0.00046 -0.00022 -0.00054

K1 moved by 0.00409 0.00243 0.01423; energy -105180.529082
O1 -0.00185 0.00442 -0.00072
O2 -0.00154 -0.00030 0.00121
O3 0.00117 -0.00264 0.00225
O4 -0.00035 0.00064 -0.00107
O5 0.00231 0.00449 -0.00315
O6 -0.00163 -0.00095 0.00317
O7 -0.00115 -0.00533 0.00210
O8 -0.00402 0.00265 0.00239
O9 -0.00283 -0.00084 -0.00482
O10 -0.00032 -0.00037 0.00035
O11 -0.00126 0.00356 0.00108
O12 -0.00110 -0.00088 -0.00174
O13 -0.00010 -0.00026 0.00050
O14 0.00231 -0.00289 -0.00043
O15 -0.00058 -0.00121 -0.00062
O16 -0.00028 0.00286 0.00156
O17 -0.00243 -0.00160 0.00273
O18 0.00449 -0.00075 -0.00209
O19 -0.00028 -0.00533 0.00206
O20 -0.00474 0.00126 0.00302
O21 -0.00078 -0.00042 -0.00057
O22 -0.00194 -0.00147 -0.00457
O23 0.00018 -0.00099 0.00003
O24 0.00218 -0.00197 0.00221
O25 -0.00025 -0.00012 -0.00073
O26 -0.00017 0.00140 0.00043
O27 -0.00032 -0.00403 -0.00025
O28 -0.00506 0.00073 -0.00266
O29 0.00001 0.00251 -0.00173
O30 0.00258 -0.00066 -0.00229
O31 0.00163 0.00200 -0.00167
O32 0.00166 -0.00108 -0.00131
O33 0.00046 -0.00045 -0.00022
O34 0.00099 0.00081 0.00048
O35 0.00032 -0.00117 -0.00140
O36 -0.00052 0.00010 -0.00061
K1 -0.00259 -0.00093 -0.03312
K2 -0.00031 0.00030 -0.00044
K3 0.00083 0.00018 0.00088
K4 -0.00096 -0.00246 -0.00047
V1 0.00300 -0.01212 0.01769
V2 0.00367 0.00373 -0.00317
V3 0.00077 0.01152 -0.00245
V4 -0.00037 -0.00178 0.00413
V5 0.00479 0.00088 -0.00280
V6 -0.00759 0.00731 0.01349
V7 -0.00263 0.00157 0.00339
V8 0.00959 -0.00504 -0.00045
V9 -0.00098 -0.00090 0.00240
V10 -0.00280 -0.00236 0.00009
V11 -0.00001 0.01070 0.00228
V12 0.01113 -0.00326 0.00263
Rb1 0.00060 0.00005 0.00187
Rb2 -0.00006 0.00035 0.00024
Rb3 0.00014 -0.00076 -0.00061
Rb4 -0.00020 -0.00002 0.00056
Ag1 -0.00102 -0.00059 -0.00098
Ag2 0.00057 0.00026 0.00150
Ag3 -0.00261 0.00095 -0.00058
Ag4 0.00025 0.00072 0.00100

K1 moved by -0.00409 -0.00243 -0.01423; energy -105180.529108
O1 -0.00042 -0.00224 -0.00149
O2 -0.00027 -0.00068 -0.00207
O3 -0.00049 -0.00001 -0.00003
O4 -0.00029 -0.00053 0.00012
O5 -0.00142 -0.00322 0.00257
O6 0.00417 -0.00005 -0.00390
O7 0.00228 0.00281 -0.00299
O8 0.00255 -0.00201 -0.00144
O9 0.00104 0.00103 0.00305
O10 -0.00003 0.00000 -0.00128
O11 -0.00053 -0.00254 -0.00306
O12 0.00117 -0.00033 0.00069
O13 0.00050 0.00091 -0.00233
O14 -0.00296 0.00330 0.00036
O15 -0.00145 -0.00073 0.00040
O16 0.00085 -0.00009 -0.00091
O17 0.00302 0.00246 -0.00415
O18 -0.00543 -0.00041 0.00374
O19 -0.00146 0.00454 -0.00110
O20 0.00338 0.00059 -0.00207
O21 0.00055 -0.00034 -0.00120
O22 0.00173 0.00118 0.00321
O23 0.00189 0.00063 0.00232
O24 -0.00295 0.00092 -0.00289
O25 -0.00048 0.00022 0.00033
O26 -0.00019 0.00120 0.00157
O27 0.00081 0.00364 0.00177
O28 0.00449 -0.00175 0.00041
O29 -0.00023 -0.00151 0.00147
O30 -0.00138 0.00066 0.00138
O31 0.00028 -0.00074 0.00145
O32 -0.00122 -0.00136 0.00161
O33 0.00048 -0.00102 -0.00012
O34 0.00055 0.00119 0.00083
O35 0.00063 -0.00041 0.00165
O36 0.00015 -0.00004 0.00165
K1 0.00284 0.00203 0.03096
K2 0.00043 0.00002 0.00081
K3 -0.00032 -0.00001 -0.00127
K4 0.00077 0.00185 0.00110
V1 0.00023 0.00853 -0.01310
V2 -0.00461 -0.00248 0.00614
V3 -0.00255 -0.00831 -0.00110
V4 0.00107 0.00241 -0.00296
V5 -0.00386 -0.00267 0.00546
V6 0.00948 -0.00676 -0.01444
V7 0.00225 0.00102 -0.00414
V8 -0.00859 0.00235 0.00100
V9 0.00102 0.00133 -0.00107
V10 0.00003 -0.00140 -0.00401
V11 -0.00171 -0.00704 -0.00106
V12 -0.00790 0.00452 -0.00024
Rb1 -0.00053 -0.00041 -0.00180
Rb2 0.00012 0.00019 -0.00049
Rb3 0.00008 -0.00017 0.00052
Rb4 -0.00007 0.00032 -0.00007
Ag1 0.00069 0.00041 0.00145
Ag2 -0.00059 -0.00052 -0.00097
Ag3 0.00294 0.00010 0.00088
Ag4 -0.00050 -0.00057 -0.00115

K2 moved by 0.01500 0.00000 0.00000; energy -105180.529007
O1 -0.00165 0.00142 -0.00161
O2 -0.00253 -0.00229 -0.00304
O3 -0.00168 -0.00215 0.00143
O4 -0.00052 0.00071 -0.00047
O5 0.00016 0.00051 -0.00031
O6 -0.00634 0.00070 0.00342
O7 0.00143 0.00270 -0.00345
O8 -0.00239 0.00060 0.00165
O9 -0.00126 0.00013 -0.00080
O10 0.01421 -0.00921 -0.00096
O11 -0.00049 0.00087 -0.00079
O12 0.00071 -0.00022 0.00032
O13 0.00037 0.00048 -0.00064
O14 -0.00137 0.00224 0.00055
O15 0.00329 -0.00321 0.00083
O16 0.00234 0.00157 0.00118
O17 0.00406 0.00296 -0.00105
O18 0.00595 -0.00024 -0.00342
O19 -0.00127 -0.00247 0.00036
O20 0.00321 0.00115 -0.00098
O21 0.00052 -0.00053 -0.00075
O22 -0.00136 -0.00044 -0.00240
O23 -0.00093 -0.00076 -0.00012
O24 -0.00109 -0.00138 -0.00100
O25 0.00015 -0.00242 -0.00095
O26 -0.00008 0.00078 0.00079
O27 -0.00029 0.00053 0.00043
O28 -0.00180 -0.00354 -0.00107
O29 -0.00080 -0.00219 0.00141
O30 0.00163 -0.00018 -0.00120
O31 0.00107 0.00040 -0.00001
O32 0.00137 -0.00130 -0.00074
O33 0.00179 0.00140 0.00030
O34 0.00079 0.00091 0.00074
O35 0.00104 -0.00066 0.00011
O36 -0.00002 0.00069 0.00146
K1 0.00129 -0.00012 -0.00162
K2 -0.04320 0.01072 -0.00283
K3 0.00024 -0.00017 0.00017
K4 0.00039 -0.00269 -0.00006
V1 0.00288 -0.00220 0.00159
V2 0.01262 -0.00080 0.01138
V3 0.01073 0.00489 -0.00460
V4 -0.00049 -0.00071 0.00004
V5 -0.00562 -0.00233 0.00325
V6 0.00834 -0.00800 0.00835
V7 -0.00762 0.00441 0.00065
V8 0.00074 -0.00324 -0.00634
V9 -0.00132 0.00493 0.00157
V10 -0.00218 -0.00136 -0.00175
V11 -0.00217 -0.00052 0.00204
V12 0.00322 0.00758 0.00097
Rb1 0.00046 -0.00016 -0.00002
Rb2 -0.00038 0.00036 0.00058
Rb3 0.00057 -0.00045 -0.00021
Rb4 -0.00022 0.00015 0.00020
Ag1 -0.00088 0.00163 -0.00067
Ag2 0.00057 0.00007 0.00057
Ag3 0.00030 0.00125 0.00065
Ag4 0.00348 -0.00079 -0.00317

K2 moved by -0.01500 0.00000 0.00000; energy -105180.529008
O1 -0.00054 0.00080 -0.00099
O2 0.00070 0.00133 0.00212
O3 0.00238 -0.00046 0.00077
O4 -0.00013 -0.00060 -0.00048
O5 0.00072 0.00076 -0.00026
O6 0.00887 -0.00164 -0.00412
O7 -0.00029 -0.00517 0.00252
O8 0.00086 0.00009 -0.00086
O9 -0.00053 0.00005 -0.00096
O10 -0.01331 0.00826 0.00038
O11 -0.00132 0.00000 -0.00124
O12 -0.00064 -0.00099 -0.00136
O13 -0.00001 0.00019 -0.00121
O14 0.00064 -0.00188 -0.00027
O15 -0.00529 0.00130 -0.00115
O16 -0.00180 0.00121 -0.00049
O17 -0.00354 -0.00202 -0.00035
O18 -0.00699 -0.00088 0.00504
O19 -0.00110 0.00175 0.00070
O20 -0.00451 0.00080 0.00194
O21 -0.00073 -0.00023 -0.00102
O22 0.00117 0.00015 0.00103
O23 0.00302 0.00040 0.00250
O24 0.00044 0.00030 0.00038
O25 -0.00091 0.00255 0.00055
O26 -0.00028 0.00181 0.00121
O27 0.00077 -0.00082 0.00107
O28 0.00113 0.00248 -0.00119
O29 0.00058 0.00317 -0.00165
O30 -0.00042 0.00017 0.00028
O31 0.00083 0.00088 -0.00021
O32 -0.00090 -0.00115 0.00102
O33 -0.00084 -0.00282 -0.00067
O34 0.00074 0.00109 0.00057
O35 -0.00010 -0.00092 0.00013
O36 -0.00034 -0.00062 -0.00041
K1 -0.00095 0.00099 -0.00040
K2 0.04271 -0.01014 0.00302
K3 0.00028 0.00033 -0.00056
K4 -0.00059 0.00209 0.00066
V1 0.00039 -0.00120 0.00275
V2 -0.01344 0.00191 -0.00831
V3 -0.01265 -0.00163 0.00098
V4 0.00117 0.00134 0.00111
V5 0.00658 0.00045 -0.00061
V6 -0.00671 0.00877 -0.00927
V7 0.00725 -0.00188 -0.00132
V8 0.00028 0.00055 0.00691
V9 0.00143 -0.00447 -0.00017
V10 -0.00059 -0.00241 -0.00216
V11 0.00048 0.00404 -0.00074
V12 0.00006 -0.00632 0.00137
Rb1 -0.00040 -0.00021 0.00008
Rb2 0.00044 0.00018 -0.00083
Rb3 -0.00035 -0.00049 0.00013
Rb4 -0.00006 0.00014 0.00028
Ag1 0.00057 -0.00178 0.00113
Ag2 -0.00058 -0.00033 -0.00005
Ag3 0.00003 -0.00019 -0.00032
Ag4 -0.00368 0.00093 0.00295

K2 moved by 0.00703 0.01325 0.00000; energy -105180.529023
O1 -0.00149 0.00145 -0.00152
O2 -0.00298 0.00132 -0.00130
O3 -0.00280 -0.00114 0.00117
O4 0.00004 -0.00070 -0.00077
O5 0.00075 0.00157 -0.00103
O6 -0.00132 0.00012 0.00109
O7 0.00102 -0.00028 -0.00128
O8 -0.00100 0.00058 0.00055
O9 -0.00096 0.00016 -0.00080
O10 0.00222 0.00003 0.00017
O11 -0.00027 0.00026 -0.00018
O12 0.00043 -0.00013 -0.00044
O13 0.00150 -0.00152 -0.00053
O14 -0.00014 0.00035 0.00045
O15 0.00014 0.00073 0.00077
O16 0.00017 0.00635 0.00128
O17 0.00363 0.00607 -0.00484
O18 0.00342 0.00164 0.00024
O19 0.00096 0.00280 -0.00088
O20 -0.00239 0.00212 0.00027
O21 -0.00086 -0.00127 -0.00257
O22 0.00005 0.00045 -0.00058
O23 -0.00005 -0.00045 0.00049
O24 -0.00181 -0.00201 -0.00166
O25 -0.00277 -0.00036 -0.00252
O26 -0.00019 0.00068 0.00073
O27 0.00071 -0.00057 0.00076
O28 -0.00220 -0.00199 -0.00079
O29 -0.00255 -0.00682 0.00373
O30 0.00043 -0.00020 -0.00050
O31 0.00046 -0.00085 0.00110
O32 0.00394 -0.00220 -0.00280
O33 -0.00077 0.01366 -0.00127
O34 0.00064 0.00066 0.00074
O35 0.00113 -0.00034 0.00090
O36 0.00041 0.00017 0.00066
K1 0.00019 0.00033 -0.00105
K2 -0.01081 -0.04063 -0.00228
K3 0.00002 0.00016 0.00015
K4 -0.00194 0.00129 -0.00007
V1 0.00175 -0.00265 0.00235
V2 0.00288 -0.00304 0.00212
V3 0.00571 -0.00008 -0.00210
V4 -0.00218 0.00018 0.00200
V5 -0.00370 0.00933 0.01017
V6 -0.00294 -0.00448 0.00173
V7 -0.00194 0.00218 -0.00659
V8 0.00011 -0.00952 0.00091
V9 0.00520 0.01201 0.01026
V10 -0.00125 -0.00061 -0.00255
V11 -0.00209 0.00155 0.00018
V12 0.01019 0.00957 -0.00153
Rb1 0.00027 0.00020 -0.00015
Rb2 -0.00008 -0.00011 0.00056
Rb3 0.00034 -0.00009 -0.00007
Rb4 -0.00015 0.00150 -0.00040
Ag1 0.00067 0.00342 -0.00269
Ag2 0.00067 -0.00035 0.00073
Ag3 0.00060 0.00093 0.00049
Ag4 0.00103 -0.00139 -0.00102

K2 moved by -0.00703 -0.01325 0.00000; energy -105180.529015
O1 -0.00069 0.00078 -0.00108
O2 0.00117 -0.00224 0.00043
O3 0.00354 -0.00152 0.00105
O4 -0.00068 0.00082 -0.00018
O5 0.00013 -0.00032 0.00047
O6 0.00389 -0.00108 -0.00180
O7 0.00011 -0.00226 0.00040
O8 -0.00051 0.00011 0.00024
O9 -0.00083 0.00003 -0.00097
O10 -0.00262 -0.00038 -0.00106
O11 -0.00155 0.00061 -0.00188
O12 -0.00036 -0.00108 -0.00060
O13 -0.00112 0.00216 -0.00131
O14 -0.00060 0.00004 -0.00016
O15 -0.00217 -0.00263 -0.00104
O16 0.00036 -0.00359 -0.00053
O17 -0.00304 -0.00507 0.00340
O18 -0.00437 -0.00274 0.00135
O19 -0.00284 -0.00359 0.00198
O20 0.00125 0.00029 0.00074
O21 0.00064 0.00050 0.00078
O22 -0.00025 -0.00074 -0.00081
O23 0.00213 0.00009 0.00188
O24 0.00115 0.00092 0.00103
O25 0.00205 0.00049 0.00217
O26 -0.00016 0.00191 0.00128
O27 -0.00023 0.00028 0.00075
O28 0.00150 0.00099 -0.00145
O29 0.00233 0.00783 -0.00398
O30 0.00077 0.00020 -0.00041
O31 0.00145 0.00214 -0.00133
O32 -0.00355 -0.00022 0.00314
O33 0.00162 -0.01647 0.00061
O34 0.00090 0.00134 0.00056
O35 -0.00019 -0.00124 -0.00067
O36 -0.00078 -0.00012 0.00038
K1 0.00015 0.00053 -0.00097
K2 0.01102 0.04156 0.00280
K3 0.00049 0.00000 -0.00053
K4 0.00176 -0.00187 0.00067
V1 0.00152 -0.00075 0.00199
V2 -0.00391 0.00422 0.00076
V3 -0.00756 0.00345 -0.00152
V4 0.00292 0.00046 -0.00086
V5 0.00457 -0.01097 -0.00733
V6 0.00476 0.00504 -0.00243
V7 0.00154 0.00033 0.00587
V8 0.00088 0.00681 -0.00040
V9 -0.00513 -0.01176 -0.00904
V10 -0.00150 -0.00316 -0.00136
V11 0.00043 0.00202 0.00112
V12 -0.00678 -0.00830 0.00387
Rb1 -0.00021 -0.00058 0.00021
Rb2 0.00014 0.00065 -0.00082
Rb3 -0.00012 -0.00085 -0.00001
Rb4 -0.00014 -0.00119 0.00088
Ag1 -0.00101 -0.00364 0.00322
Ag2 -0.00069 0.00009 -0.00020
Ag3 -0.00027 0.00011 -0.00015
Ag4 -0.00130 0.00153 0.00087

K2 moved by 0.00409 0.00243 0.01423; energy -105180.529058
O1 -0.00066 0.00089 -0.00189
O2 -0.00472 -0.00009 -0.00166
O3 0.00023 -0.00204 0.00245
O4 -0.00028 -0.00004 -0.00109
O5 0.00117 0.00186 -0.00195
O6 -0.00292 0.00022 0.00208
O7 0.00073 0.00080 -0.00214
O8 0.00378 -0.00019 -0.00236
O9 -0.00096 -0.00029 -0.00223
O10 0.00558 -0.00331 0.00157
O11 -0.00088 0.00080 -0.00107
O12 -0.00125 -0.00147 -0.00431
O13 0.00125 -0.00115 0.00022
O14 -0.00111 0.00186 0.00134
O15 -0.00071 0.00193 -0.00119
O16 0.00291 0.00022 -0.00011
O17 0.00063 -0.00256 0.00134
O18 -0.00292 0.00111 0.00276
O19 -0.00242 -0.00311 0.00455
O20 -0.00377 0.00094 0.00448
O21 -0.00109 -0.00130 -0.00222
O22 -0.00142 -0.00060 -0.00201
O23 0.00043 -0.00014 0.00170
O24 -0.00059 -0.00107 0.00021
O25 -0.00174 -0.00302 -0.00126
O26 -0.00017 0.00181 0.00041
O27 0.00018 -0.00009 0.00013
O28 -0.00102 -0.00026 0.00028
O29 -0.00138 -0.00345 0.00228
O30 0.00201 0.00006 -0.00206
O31 0.00256 0.00493 -0.00293
O32 0.00198 -0.00198 -0.00150
O33 0.00038 0.00517 0.00171
O34 0.00040 0.00111 -0.00068
O35 -0.00090 -0.00160 -0.00362
O36 0.00015 -0.00021 0.00036
K1 -0.00015 0.00054 -0.00165
K2 -0.01261 -0.00683 -0.03360
K3 0.00075 0.00037 0.00116
K4 -0.00062 -0.00062 -0.00107
V1 -0.00062 -0.00122 0.00593
V2 0.00923 -0.00264 0.00390
V3 0.00364 0.00376 -0.00620
V4 -0.00105 0.00012 0.00275
V5 0.00188 0.01032 0.00143
V6 0.01150 -0.00370 -0.00057
V7 0.00038 -0.00835 0.01417
V8 -0.00836 0.00366 0.01499
V9 0.00190 0.00967 0.00324
V10 -0.00203 -0.00410 0.00177
V11 -0.00178 0.00055 0.00269
V12 0.00570 0.00356 -0.00327
Rb1 -0.00004 -0.00016 0.00041
Rb2 0.00061 0.00059 0.00165
Rb3 0.00012 -0.00053 0.00032
Rb4 -0.00019 -0.00024 -0.00038
Ag1 -0.00087 -0.00164 -0.00075
Ag2 0.00052 -0.00002 0.00132
Ag3 0.00053 0.00099 0.00119
Ag4 -0.00189 0.00019 -0.00102

K2 moved by -0.00409 -0.00243 -0.01423; energy -105180.529052
O1 -0.00153 0.00134 -0.00071
O2 0.00284 -0.00084 0.00080
O3 0.00044 -0.00060 -0.00023
O4 -0.00036 0.00015 0.00014
O5 -0.00029 -0.00060 0.00139
O6 0.00546 -0.00116 -0.00277
O7 0.00039 -0.00331 0.00124
O8 -0.00527 0.00088 0.00313
O9 -0.00084 0.00047 0.00046
O10 -0.00577 0.00289 -0.00246
O11 -0.00093 0.00008 -0.00097
O12 0.00133 0.00026 0.00325
O13 -0.00087 0.00179 -0.00205
O14 0.00038 -0.00149 -0.00107
O15 -0.00127 -0.00384 0.00072
O16 -0.00240 0.00252 0.00103
O17 -0.00012 0.00352 -0.00260
O18 0.00196 -0.00218 -0.00133
O19 0.00064 0.00235 -0.00348
O20 0.00240 0.00096 -0.00349
O21 0.00087 0.00054 0.00045
O22 0.00123 0.00030 0.00063
O23 0.00164 -0.00023 0.00065
O24 -0.00006 -0.00001 -0.00082
O25 0.00101 0.00320 0.00086
O26 -0.00019 0.00079 0.00159
O27 0.00031 -0.00020 0.00139
O28 0.00038 -0.00072 -0.00253
O29 0.00116 0.00446 -0.00254
O30 -0.00082 -0.00006 0.00115
O31 -0.00066 -0.00367 0.00272
O32 -0.00154 -0.00045 0.00180
O33 0.00053 -0.00681 -0.00208
O34 0.00113 0.00090 0.00199
O35 0.00184 0.00001 0.00387
O36 -0.00052 0.00027 0.00068
K1 0.00048 0.00033 -0.00038
K2 0.01293 0.00686 0.03396
K3 -0.00025 -0.00020 -0.00154
K4 0.00042 0.00005 0.00167
V1 0.00388 -0.00218 -0.00158
V2 -0.01010 0.00377 -0.00103
V3 -0.00539 -0.00047 0.00260
V4 0.00176 0.00050 -0.00159
V5 -0.00093 -0.01201 0.00120
V6 -0.00986 0.00436 -0.00012
V7 -0.00073 0.01112 -0.01514
V8 0.00912 -0.00628 -0.01418
V9 -0.00182 -0.00937 -0.00183
V10 -0.00073 0.00033 -0.00569
V11 0.00011 0.00299 -0.00141
V12 -0.00239 -0.00242 0.00559
Rb1 0.00011 -0.00021 -0.00034
Rb2 -0.00055 -0.00006 -0.00190
Rb3 0.00010 -0.00041 -0.00040
Rb4 -0.00009 0.00053 0.00087
Ag1 0.00054 0.00148 0.00120
Ag2 -0.00054 -0.00024 -0.00079
Ag3 -0.00020 0.00007 -0.00087
Ag4 0.00163 -0.00003 0.00090

K3 moved by 0.01500 0.00000 0.00000; energy -105180.528936
O1 -0.00292 0.00186 -0.00144
O2 -0.00137 0.00087 0.00039
O3 0.00037 -0.00152 0.00117
O4 0.00104 0.00110 0.00012
O5 -0.00015 -0.00021 0.00042
O6 0.00148 -0.00058 -0.00052
O7 0.00228 0.00280 -0.00260
O8 -0.00093 -0.00042 0.00028
O9 -0.00403 -0.00251 -0.00144
O10 -0.00024 -0.00012 -0.00086
O11 -0.00316 -0.00094 -0.00387
O12 0.00128 0.00260 0.00023
O13 0.00158 -0.00091 -0.00098
O14 -0.00016 0.00022 0.00011
O15 -0.00397 0.00164 -0.00156
O16 0.00037 0.00075 -0.00001
O17 0.00180 0.00149 -0.00308
O18 0.00378 -0.00063 -0.00409
O19 -0.00068 -0.00036 0.00040
O20 -0.00145 0.00091 0.00071
O21 0.00499 0.00117 -0.00699
O22 0.00362 0.00215 -0.00445
O23 0.00112 -0.00033 0.00127
O24 -0.00056 -0.00066 -0.00016
O25 -0.00047 0.00065 -0.00059
O26 -0.00008 0.00000 0.00083
O27 0.00977 -0.00083 0.00499
O28 -0.00081 -0.00033 -0.00066
O29 -0.00044 0.00052 0.00032
O30 -0.00493 0.00108 0.00304
O31 -0.00182 -0.00292 0.00154
O32 0.00026 -0.00047 0.00045
O33 0.00045 -0.00060 -0.00042
O34 -0.00242 -0.00104 0.00032
O35 0.01764 -0.00987 0.00071
O36 -0.00020 0.00019 0.00062
K1 0.00061 0.00078 -0.00060
K2 0.00004 -0.00009 0.00076
K3 -0.05283 0.00966 0.00063
K4 -0.00028 -0.00035 0.00073
V1 0.00570 -0.00014 0.00377
V2 -0.00053 -0.00184 0.00273
V3 -0.00111 0.00177 -0.00165
V4 -0.00022 0.00011 0.00005
V5 -0.00443 -0.00204 0.00022
V6 -0.00532 -0.00121 -0.00041
V7 0.01176 0.00260 0.01172
V8 0.00028 0.00234 0.00355
V9 0.00059 -0.00057 0.00070
V10 0.00455 0.00205 -0.00241
V11 0.00836 -0.00730 0.00515
V12 0.00253 0.00052 0.00059
Rb1 0.00571 -0.00215 -0.00446
Rb2 0.00057 -0.00245 -0.00048
Rb3 -0.00151 0.00118 -0.00095
Rb4 -0.00009 0.00069 0.00055
Ag1 0.00041 0.00010 0.00003
Ag2 -0.00058 0.00190 -0.00091
Ag3 0.00429 -0.00038 -0.00328
Ag4 0.00045 0.00009 -0.00022

K3 moved by -0.01500 0.00000 0.00000; energy -105180.528932
O1 0.00073 0.00038 -0.00116
O2 -0.00042 -0.00182 -0.00124
O3 0.00031 -0.00112 0.00104
O4 -0.00172 -0.00102 -0.00109
O5 0.00104 0.00151 -0.00102
O6 0.00105 -0.00037 -0.00017
O7 -0.00115 -0.00533 0.00171
O8 -0.00061 0.00113 0.00053
O9 0.00226 0.00273 -0.00032
O10 -0.00011 -0.00026 -0.00005
O11 0.00136 0.00182 0.00185
O12 -0.00118 -0.00376 -0.00131
O13 -0.00122 0.00157 -0.00086
O14 -0.00058 0.00017 0.00017
O15 0.00193 -0.00356 0.00134
O16 0.00021 0.00200 0.00065
O17 -0.00125 -0.00061 0.00161
O18 -0.00464 -0.00053 0.00567
O19 -0.00107 -0.00044 0.00071
O20 0.00010 0.00094 0.00024
O21 -0.00526 -0.00192 0.00508
O22 -0.00374 -0.00244 0.00315
O23 0.00096 -0.00004 0.00110
O24 -0.00009 -0.00042 -0.00045
O25 -0.00025 -0.00055 0.00019
O26 -0.00027 0.00257 0.00116
O27 -0.01017 0.00100 -0.00404
O28 0.00015 -0.00066 -0.00160
O29 0.00022 0.00048 -0.00058
O30 0.00613 -0.00109 -0.00394
O31 0.00371 0.00418 -0.00176
O32 0.00014 -0.00197 -0.00014
O33 0.00050 -0.00087 0.00009
O34 0.00393 0.00302 0.00099
O35 -0.01532 0.00773 -0.00004
O36 -0.00015 -0.00012 0.00044
K1 -0.00027 0.00009 -0.00144
K2 0.00008 0.00041 -0.00039
K3 0.05269 -0.00936 -0.00081
K4 0.00008 -0.00024 -0.00014
V1 -0.00246 -0.00333 0.00055
V2 -0.00042 0.00306 0.00021
V3 -0.00066 0.00151 -0.00196
V4 0.00096 0.00043 0.00108
V5 0.00541 0.00025 0.00252
V6 0.00698 0.00180 -0.00043
V7 -0.01198 -0.00006 -0.01234
V8 0.00074 -0.00498 -0.00291
V9 -0.00054 0.00101 0.00063
V10 -0.00729 -0.00577 -0.00149
V11 -0.01009 0.01092 -0.00392
V12 0.00078 0.00064 0.00174
Rb1 -0.00573 0.00181 0.00462
Rb2 -0.00052 0.00297 0.00023
Rb3 0.00171 -0.00215 0.00088
Rb4 -0.00020 -0.00039 -0.00006
Ag1 -0.00074 -0.00026 0.00043
Ag2 0.00059 -0.00214 0.00144
Ag3 -0.00389 0.00140 0.00352
Ag4 -0.00070 0.00006 0.00008

K3 moved by 0.00703 0.01325 0.00000; energy -105180.528961
O1 -0.00215 0.00184 -0.00148
O2 -0.00038 -0.00087 -0.00085
O3 0.00026 -0.00185 0.00161
O4 0.00387 0.00854 0.00337
O5 -0.00121 -0.00461 0.00327
O6 0.00114 -0.00078 0.00005
O7 0.00122 -0.00156 -0.00017
O8 -0.00503 -0.00032 0.00198
O9 -0.00429 -0.00179 -0.00138
O10 -0.00009 -0.00028 -0.00073
O11 -0.00080 0.00037 -0.00095
O12 0.00038 0.01646 -0.00019
O13 0.00030 0.00055 -0.00095
O14 -0.00077 0.00197 0.00012
O15 -0.00145 -0.00072 -0.00039
O16 0.00136 -0.00242 -0.00113
O17 0.00223 0.00425 -0.00502
O18 0.00107 0.00041 -0.00164
O19 -0.00125 -0.00106 0.00079
O20 -0.00055 0.00108 0.00032
O21 0.00337 0.00143 -0.00454
O22 0.00389 0.00362 -0.00667
O23 0.00084 -0.00033 0.00137
O24 -0.00040 -0.00041 -0.00023
O25 0.00066 -0.00104 0.00065
O26 -0.00042 -0.00074 0.00085
O27 0.00185 0.00038 0.00145
O28 -0.00049 -0.00037 -0.00105
O29 -0.00012 0.00074 -0.00029
O30 -0.00046 -0.00010 0.00022
O31 0.00005 0.00095 -0.00027
O32 0.00456 -0.00154 -0.00202
O33 0.00051 -0.00081 -0.00057
O34 -0.00295 -0.00047 0.00027
O35 0.00338 -0.00107 0.00088
O36 -0.00239 -0.00142 -0.00230
K1 0.00062 0.00025 -0.00074
K2 -0.00017 0.00024 0.00075
K3 -0.01594 -0.04739 0.00130
K4 -0.00022 -0.00043 0.00074
V1 0.00774 0.00153 0.00187
V2 -0.00094 0.00148 0.00155
V3 -0.00056 0.00248 -0.00237
V4 -0.00380 0.01271 0.00471
V5 -0.00354 -0.00526 0.00129
V6 -0.00255 -0.00347 -0.00155
V7 0.00311 -0.00108 0.00270
V8 0.00682 0.00735 0.01207
V9 -0.00218 0.00129 0.00195
V10 0.00212 0.00100 -0.00048
V11 -0.00116 0.00131 0.00018
V12 0.00166 0.00032 0.00131
Rb1 0.00091 -0.00240 -0.00094
Rb2 -0.00209 0.00219 -0.00042
Rb3 0.00086 0.00526 -0.00473
Rb4 0.00040 0.00043 0.00072
Ag1 0.00012 0.00045 0.00007
Ag2 0.00125 0.00416 -0.00317
Ag3 0.00147 -0.00090 -0.00091
Ag4 0.00031 0.00047 -0.00028

K3 moved by -0.00703 -0.01325 0.00000; energy -105180.528951
O1 -0.00002 0.00037 -0.00111
O2 -0.00141 -0.00010 -0.00001
O3 0.00041 -0.00079 0.00062
O4 -0.00450 -0.00746 -0.00382
O5 0.00210 0.00587 -0.00384
O6 0.00141 -0.00017 -0.00074
O7 -0.00007 -0.00092 -0.00074
O8 0.00354 0.00101 -0.00119
O9 0.00254 0.00199 -0.00039
O10 -0.00027 -0.00010 -0.00019
O11 -0.00102 0.00049 -0.00110
O12 -0.00050 -0.01911 -0.00132
O13 0.00006 0.00011 -0.00090
O14 0.00003 -0.00159 0.00015
O15 -0.00056 -0.00124 0.00017
O16 -0.00080 0.00521 0.00178
O17 -0.00169 -0.00342 0.00362
O18 -0.00198 -0.00155 0.00329
O19 -0.00050 0.00025 0.00032
O20 -0.00080 0.00077 0.00063
O21 -0.00363 -0.00226 0.00271
O22 -0.00407 -0.00386 0.00544
O23 0.00123 -0.00003 0.00098
O24 -0.00026 -0.00067 -0.00038
O25 -0.00140 0.00114 -0.00106
O26 0.00005 0.00335 0.00115
O27 -0.00130 -0.00066 0.00009
O28 -0.00017 -0.00062 -0.00120
O29 -0.00010 0.00029 0.00003
O30 0.00161 0.00010 -0.00111
O31 0.00185 0.00036 0.00003
O32 -0.00411 -0.00090 0.00232
O33 0.00044 -0.00065 0.00023
O34 0.00444 0.00247 0.00103
O35 -0.00251 -0.00050 -0.00061
O36 0.00201 0.00147 0.00333
K1 -0.00028 0.00062 -0.00129
K2 0.00029 0.00008 -0.00039
K3 0.01670 0.04816 -0.00183
K4 0.00002 -0.00016 -0.00014
V1 -0.00453 -0.00492 0.00246
V2 -0.00004 -0.00026 0.00142
V3 -0.00122 0.00082 -0.00124
V4 0.00447 -0.01199 -0.00350
V5 0.00455 0.00351 0.00148
V6 0.00427 0.00407 0.00073
V7 -0.00357 0.00361 -0.00350
V8 -0.00591 -0.01016 -0.01160
V9 0.00222 -0.00088 -0.00061
V10 -0.00481 -0.00478 -0.00342
V11 -0.00044 0.00217 0.00114
V12 0.00165 0.00083 0.00102
Rb1 -0.00081 0.00203 0.00099
Rb2 0.00216 -0.00165 0.00017
Rb3 -0.00064 -0.00611 0.00455
Rb4 -0.00068 -0.00014 -0.00022
Ag1 -0.00045 -0.00062 0.00039
Ag2 -0.00129 -0.00450 0.00379
Ag3 -0.00116 0.00194 0.00125
Ag4 -0.00057 -0.00031 0.00014

K3 moved by 0.00409 0.00243 0.01423; energy -105180.528830
O1 -0.00171 0.00079 -0.00063
O2 -0.00010 -0.00125 -0.00078
O3 -0.00013 0.00003 -0.00002
O4 0.00237 0.00487 0.00352
O5 -0.00067 -0.00239 0.00287
O6 0.00307 -0.00062 -0.00182
O7 0.00152 0.00151 -0.00158
O8 -0.00470 0.00048 0.00267
O9 -0.00087 0.00018 0.00084
O10 -0.00059 -0.00037 -0.00176
O11 -0.00240 -0.00059 -0.00298
O12 0.00084 0.00715 0.00145
O13 -0.00157 0.00275 -0.00349
O14 0.00086 -0.00254 -0.00259
O15 -0.00283 0.00039 -0.00108
O16 0.00076 -0.00092 -0.00072
O17 -0.00056 -0.00291 -0.00285
O18 -0.00439 0.00039 -0.00179
O19 0.00044 0.00381 -0.00354
O20 0.00356 0.00012 -0.00356
O21 -0.00671 -0.00322 0.01139
O22 -0.00604 -0.00444 0.01194
O23 0.00105 -0.00014 0.00033
O24 -0.00030 -0.00058 -0.00116
O25 -0.00069 0.00112 -0.00054
O26 -0.00073 0.00094 0.00169
O27 0.00656 -0.00057 0.00540
O28 0.00063 -0.00154 -0.00225
O29 0.00054 0.00211 -0.00155
O30 -0.00270 0.00050 0.00268
O31 -0.00091 -0.00300 0.00231
O32 0.00292 -0.00158 -0.00090
O33 0.00013 -0.00099 -0.00143
O34 0.00101 0.00107 0.00237
O35 0.00753 -0.00374 0.00205
O36 -0.00163 -0.00078 -0.00127
K1 0.00067 0.00078 0.00004
K2 0.00036 0.00030 0.00161
K3 -0.01181 -0.00560 -0.06574
K4 0.00025 -0.00005 0.00170
V1 0.00487 -0.00043 -0.00170
V2 -0.00162 -0.00002 0.00381
V3 -0.00259 -0.00108 0.00132
V4 -0.00204 0.00867 0.00182
V5 0.00178 0.00055 0.01839
V6 0.00248 0.00030 0.01762
V7 0.01120 0.00064 0.00276
V8 0.00504 0.00794 0.00404
V9 -0.00091 -0.00050 0.00291
V10 0.00130 0.00037 -0.00602
V11 0.00591 -0.00425 0.00239
V12 -0.00145 0.00042 0.00426
Rb1 -0.00297 0.00025 -0.00083
Rb2 -0.00065 -0.00005 -0.00166
Rb3 -0.00093 -0.00353 -0.00061
Rb4 0.00045 0.00052 0.00131
Ag1 0.00011 -0.00002 0.00075
Ag2 -0.00092 -0.00226 -0.00094
Ag3 -0.00213 0.00076 -0.00083
Ag4 0.00002 0.00024 0.00041

K3 moved by -0.00409 -0.00243 -0.01423; energy -105180.528833
O1 -0.00047 0.00144 -0.00197
O2 -0.00170 0.00029 -0.00008
O3 0.00080 -0.00267 0.00223
O4 -0.00301 -0.00434 -0.00437
O5 0.00155 0.00365 -0.00343
O6 -0.00052 -0.00033 0.00111
O7 -0.00038 -0.00401 0.00067
O8 0.00321 0.00021 -0.00189
O9 -0.00094 -0.00001 -0.00261
O10 0.00023 -0.00001 0.00084
O11 0.00059 0.00145 0.00093
O12 -0.00083 -0.00862 -0.00255
O13 0.00195 -0.00211 0.00167
O14 -0.00159 0.00292 0.00285
O15 0.00080 -0.00233 0.00087
O16 -0.00018 0.00369 0.00136
O17 0.00115 0.00387 0.00145
O18 0.00338 -0.00153 0.00337
O19 -0.00217 -0.00457 0.00462
O20 -0.00496 0.00172 0.00454
O21 0.00688 0.00257 -0.01415
O22 0.00555 0.00388 -0.01239
O23 0.00103 -0.00023 0.00204
O24 -0.00036 -0.00050 0.00054
O25 -0.00004 -0.00101 0.00014
O26 0.00037 0.00165 0.00031
O27 -0.00650 0.00051 -0.00402
O28 -0.00128 0.00055 0.00000
O29 -0.00076 -0.00111 0.00130
O30 0.00390 -0.00050 -0.00359
O31 0.00280 0.00427 -0.00252
O32 -0.00250 -0.00085 0.00121
O33 0.00082 -0.00047 0.00109
O34 0.00054 0.00094 -0.00106
O35 -0.00637 0.00211 -0.00177
O36 0.00126 0.00084 0.00232
K1 -0.00034 0.00008 -0.00207
K2 -0.00024 0.00001 -0.00125
K3 0.01242 0.00573 0.06546
K4 -0.00045 -0.00053 -0.00110
V1 -0.00160 -0.00297 0.00607
V2 0.00065 0.00124 -0.00085
V3 0.00079 0.00434 -0.00492
V4 0.00274 -0.00803 -0.00068
V5 -0.00073 -0.00232 -0.01599
V6 -0.00082 0.00023 -0.01807
V7 -0.01145 0.00188 -0.00359
V8 -0.00410 -0.01075 -0.00337
V9 0.00096 0.00092 -0.00159
V10 -0.00406 -0.00414 0.00208
V11 -0.00760 0.00781 -0.00109
V12 0.00480 0.00074 -0.00194
Rb1 0.00304 -0.00063 0.00086
Rb2 0.00069 0.00060 0.00140
Rb3 0.00115 0.00258 0.00057
Rb4 -0.00073 -0.00022 -0.00083
Ag1 -0.00044 -0.00015 -0.00029
Ag2 0.00090 0.00201 0.00145
Ag3 0.00246 0.00030 0.00119
Ag4 -0.00027 -0.00009 -0.00056

K4 moved by 0.01500 0.00000 0.00000; energy -105180.528987
O1 -0.00104 0.00090 -0.00120
O2 -0.00091 -0.00089 -0.00068
O3 -0.00148 -0.00069 0.00100
O4 -0.00009 0.00017 -0.00049
O5 0.00063 0.00063 -0.00041
O6 0.00121 -0.00143 -0.00056
O7 0.00226 -0.00040 -0.00289
O8 -0.00057 0.00024 0.00019
O9 -0.00085 -0.00005 -0.00082
O10 0.00117 0.00187 0.00021
O11 0.00418 0.00287 -0.00687
O12 0.00001 -0.00052 -0.00086
O13 0.00870 0.00145 0.00203
O14 0.00115 0.00180 0.00087
O15 -0.00112 -0.00034 -0.00050
O16 -0.00030 0.00294 0.00120
O17 0.00202 0.00434 -0.00283
O18 -0.00034 0.00022 0.00118
O19 -0.00147 -0.00124 0.00130
O20 -0.00618 0.00185 0.00383
O21 -0.00238 -0.00148 -0.00380
O22 -0.00018 -0.00003 -0.00065
O23 -0.00179 -0.00253 0.00080
O24 -0.00339 -0.00253 -0.00069
O25 -0.00337 0.00253 -0.00169
O26 -0.00064 0.00146 0.00143
O27 0.00181 -0.00130 0.00075
O28 -0.00021 -0.00172 -0.00130
O29 -0.00286 -0.00301 0.00138
O30 -0.00013 0.00001 -0.00014
O31 0.00061 0.00064 0.00035
O32 0.00440 -0.00126 -0.00501
O33 0.01242 -0.00820 -0.00126
O34 0.00053 0.00087 0.00083
O35 0.00046 -0.00065 -0.00009
O36 0.00363 0.00236 -0.00296
K1 -0.00099 0.00206 -0.00187
K2 0.00056 -0.00219 -0.00010
K3 0.00007 0.00005 0.00023
K4 -0.04556 0.00528 0.00400
V1 0.00141 -0.00154 0.00234
V2 -0.00137 0.00461 0.00426
V3 0.00311 0.00325 -0.00045
V4 -0.00616 -0.00127 0.00066
V5 0.00891 -0.01063 0.00549
V6 0.00006 0.00030 -0.00080
V7 0.00039 0.00050 -0.00042
V8 0.00052 -0.00390 0.00156
V9 0.01189 0.00141 0.01247
V10 -0.00056 -0.00196 -0.00259
V11 -0.00615 0.00030 -0.00069
V12 0.00745 0.00456 0.00084
Rb1 0.00009 0.00035 0.00037
Rb2 0.00004 0.00002 0.00041
Rb3 0.00060 -0.00008 0.00051
Rb4 0.00540 -0.00148 -0.00397
Ag1 0.00380 -0.00090 -0.00298
Ag2 0.00056 -0.00011 0.00014
Ag3 0.00072 0.00072 -0.00006
Ag4 -0.00070 0.00179 -0.00102

K4 moved by -0.01500 0.00000 0.00000; energy -105180.528987
O1 -0.00115 0.00132 -0.00140
O2 -0.00089 -0.00005 -0.00017
O3 0.00215 -0.00197 0.00122
O4 -0.00055 -0.00007 -0.00047
O5 0.00026 0.00065 -0.00017
O6 0.00136 0.00047 -0.00016
O7 -0.00111 -0.00210 0.00200
O8 -0.00091 0.00044 0.00059
O9 -0.00095 0.00024 -0.00094
O10 -0.00155 -0.00231 -0.00110
O11 -0.00595 -0.00201 0.00497
O12 0.00006 -0.00069 -0.00020
O13 -0.00749 -0.00118 -0.00341
O14 -0.00183 -0.00139 -0.00058
O15 -0.00091 -0.00159 0.00027
O16 0.00087 -0.00018 -0.00055
O17 -0.00146 -0.00345 0.00137
O18 -0.00055 -0.00137 0.00046
O19 -0.00029 0.00042 -0.00018
O20 0.00480 0.00001 -0.00287
O21 0.00215 0.00071 0.00200
O22 -0.00003 -0.00027 -0.00074
O23 0.00384 0.00213 0.00157
O24 0.00276 0.00147 0.00007
O25 0.00265 -0.00244 0.00128
O26 0.00028 0.00114 0.00057
O27 -0.00132 0.00099 0.00077
O28 -0.00045 0.00075 -0.00095
O29 0.00266 0.00403 -0.00162
O30 0.00130 0.00000 -0.00075
O31 0.00129 0.00064 -0.00057
O32 -0.00402 -0.00117 0.00537
O33 -0.01264 0.00725 0.00060
O34 0.00100 0.00113 0.00047
O35 0.00049 -0.00092 0.00034
O36 -0.00406 -0.00229 0.00392
K1 0.00134 -0.00117 -0.00017
K2 -0.00043 0.00251 0.00047
K3 0.00043 0.00012 -0.00061
K4 0.04584 -0.00600 -0.00359
V1 0.00185 -0.00187 0.00202
V2 0.00032 -0.00343 -0.00135
V3 -0.00486 0.00009 -0.00314
V4 0.00693 0.00191 0.00060
V5 -0.00789 0.00877 -0.00277
V6 0.00163 0.00039 0.00009
V7 -0.00079 0.00208 -0.00032
V8 0.00041 0.00125 -0.00096
V9 -0.01202 -0.00092 -0.01127
V10 -0.00218 -0.00181 -0.00133
V11 0.00447 0.00324 0.00189
V12 -0.00414 -0.00345 0.00147
Rb1 -0.00002 -0.00073 -0.00030
Rb2 0.00002 0.00052 -0.00067
Rb3 -0.00038 -0.00085 -0.00058
Rb4 -0.00560 0.00175 0.00437
Ag1 -0.00421 0.00075 0.00352
Ag2 -0.00057 -0.00014 0.00038
Ag3 -0.00038 0.00032 0.00040
Ag4 0.00043 -0.00165 0.00087

K4 moved by 0.00703 0.01325 0.00000; energy -105180.528943
O1 -0.00119 0.00065 -0.00096
O2 0.00005 -0.00426 -0.00194
O3 -0.00071 -0.00063 0.00095
O4 -0.00069 0.00210 -0.00055
O5 0.00010 -0.00005 0.00005
O6 -0.00320 -0.00118 0.00123
O7 0.00249 0.00296 -0.00608
O8 -0.00104 0.00011 0.00072
O9 -0.00116 -0.00009 -0.00077
O10 -0.00088 0.01688 -0.00097
O11 0.00347 0.00371 -0.00526
O12 0.00013 -0.00070 -0.00076
O13 0.00232 0.00117 -0.00015
O14 0.00466 0.00890 0.00299
O15 0.00002 -0.00212 0.00072
O16 0.00084 0.00103 -0.00005
O17 0.00103 0.00006 -0.00027
O18 0.00400 -0.00086 -0.00146
O19 -0.00271 -0.00584 0.00413
O20 -0.00172 0.00080 0.00122
O21 -0.00002 -0.00052 -0.00085
O22 -0.00235 -0.00169 -0.00373
O23 -0.00215 -0.00195 0.00083
O24 -0.00383 -0.00202 -0.00068
O25 -0.00076 0.00020 -0.00043
O26 -0.00035 0.00148 0.00110
O27 0.00060 -0.00021 0.00082
O28 -0.00060 -0.00239 -0.00123
O29 -0.00104 0.00092 -0.00035
O30 0.00053 0.00023 -0.00044
O31 0.00094 0.00088 -0.00026
O32 0.00176 -0.00017 -0.00228
O33 0.00290 -0.00025 0.00044
O34 0.00065 0.00110 0.00072
O35 0.00051 -0.00087 -0.00025
O36 0.00390 0.00372 -0.00492
K1 0.00131 0.00532 -0.00458
K2 -0.00183 0.00176 -0.00012
K3 0.00012 -0.00004 0.00026
K4 -0.01659 -0.04936 0.00356
V1 0.00202 -0.00094 0.00171
V2 0.00617 0.01100 0.01393
V3 0.00556 0.00482 -0.00224
V4 -0.00335 -0.00383 -0.00082
V5 -0.00004 -0.00144 0.00080
V6 -0.00373 0.01312 0.00421
V7 -0.00249 0.00244 0.00100
V8 0.00017 -0.00040 0.00020
V9 0.00313 -0.00235 0.00340
V10 -0.00125 -0.00217 -0.00186
V11 -0.00573 -0.00391 0.00001
V12 0.00506 0.00341 0.00255
Rb1 0.00060 0.00007 0.00055
Rb2 -0.00021 0.00038 0.00043
Rb3 0.00062 -0.00072 0.00029
Rb4 0.00087 -0.00198 -0.00074
Ag1 0.00122 -0.00148 -0.00075
Ag2 0.00043 0.00030 0.00007
Ag3 0.00044 0.00106 0.00004
Ag4 0.00100 0.00389 -0.00322

K4 moved by -0.00703 -0.01325 0.00000; energy -105180.528954
O1 -0.00100 0.00157 -0.00165
O2 -0.00184 0.00328 0.00108
O3 0.00136 -0.00199 0.00126
O4 0.00006 -0.00201 -0.00040
O5 0.00079 0.00133 -0.00063
O6 0.00573 0.00022 -0.00193
O7 -0.00134 -0.00541 0.00511
O8 -0.00047 0.00058 0.00006
O9 -0.00063 0.00027 -0.00098
O10 0.00063 -0.01589 0.00039
O11 -0.00526 -0.00277 0.00335
O12 -0.00006 -0.00051 -0.00030
O13 -0.00198 -0.00056 -0.00170
O14 -0.00543 -0.00961 -0.00322
O15 -0.00205 0.00018 -0.00094
O16 -0.00027 0.00174 0.00071
O17 -0.00049 0.00080 -0.00118
O18 -0.00493 -0.00029 0.00311
O19 0.00095 0.00507 -0.00303
O20 0.00039 0.00104 -0.00028
O21 -0.00019 -0.00023 -0.00091
O22 0.00217 0.00141 0.00237
O23 0.00418 0.00157 0.00153
O24 0.00323 0.00095 0.00006
O25 0.00001 -0.00008 0.00002
O26 0.00000 0.00112 0.00090
O27 -0.00010 -0.00009 0.00070
O28 -0.00004 0.00139 -0.00103
O29 0.00082 0.00004 0.00013
O30 0.00065 -0.00023 -0.00046
O31 0.00095 0.00038 0.00005
O32 -0.00133 -0.00227 0.00256
O33 -0.00189 -0.00123 -0.00080
O34 0.00089 0.00090 0.00058
O35 0.00044 -0.00070 0.00051
O36 -0.00427 -0.00368 0.00581
K1 -0.00098 -0.00450 0.00262
K2 0.00194 -0.00144 0.00048
K3 0.00039 0.00021 -0.00065
K4 0.01627 0.04834 -0.00277
V1 0.00124 -0.00248 0.00264
V2 -0.00711 -0.00958 -0.01083
V3 -0.00729 -0.00155 -0.00135
V4 0.00406 0.00446 0.00206
V5 0.00094 -0.00027 0.00185
V6 0.00549 -0.01262 -0.00501
V7 0.00210 0.00016 -0.00176
V8 0.00079 -0.00226 0.00039
V9 -0.00302 0.00283 -0.00202
V10 -0.00150 -0.00159 -0.00207
V11 0.00402 0.00740 0.00116
V12 -0.00180 -0.00225 -0.00025
Rb1 -0.00054 -0.00044 -0.00049
Rb2 0.00026 0.00015 -0.00068
Rb3 -0.00040 -0.00023 -0.00037
Rb4 -0.00119 0.00227 0.00124
Ag1 -0.00153 0.00132 0.00121
Ag2 -0.00045 -0.00056 0.00045
Ag3 -0.00011 0.00000 0.00029
Ag4 -0.00123 -0.00366 0.00300

K4 moved by 0.00409 0.00243 0.01423; energy -105180.528865
O1 -0.00157 0.00238 -0.00237
O2 -0.00058 -0.00258 -0.00137
O3 -0.00025 -0.00171 0.00180
O4 0.00071 -0.00255 -0.00315
O5 0.00172 0.00473 -0.00448
O6 -0.00269 -0.00052 0.00182
O7 -0.00073 -0.00595 -0.00359
O8 0.00096 0.00017 -0.00101
O9 -0.00089 0.00012 -0.00169
O10 0.00054 0.00619 0.00161
O11 -0.00708 -0.00388 0.01202
O12 -0.00032 -0.00075 -0.00172
O13 0.00523 0.00121 0.00283
O14 0.00263 0.00557 0.00382
O15 -0.00127 0.00005 -0.00041
O16 0.00110 0.00070 0.00005
O17 0.00122 0.00299 -0.00164
O18 0.00216 -0.00096 -0.00017
O19 -0.00194 -0.00330 0.00338
O20 -0.00381 0.00132 0.00341
O21 -0.00149 -0.00115 -0.00268
O22 -0.00146 -0.00096 -0.00244
O23 0.00118 -0.00003 0.00284
O24 -0.00011 -0.00046 0.00135
O25 -0.00209 0.00128 -0.00116
O26 0.00067 0.00022 -0.00009
O27 -0.00176 0.00203 -0.00200
O28 -0.00093 -0.00084 -0.00046
O29 -0.00192 -0.00299 0.00208
O30 0.00500 -0.00083 -0.00466
O31 0.00161 0.00223 -0.00160
O32 -0.00407 -0.00012 -0.00255
O33 0.00552 -0.00286 0.00174
O34 0.00079 0.00100 -0.00012
O35 0.00015 -0.00105 -0.00107
O36 -0.00559 -0.00374 0.01165
K1 -0.00071 -0.00170 -0.00181
K2 -0.00053 -0.00021 -0.00116
K3 0.00061 0.00030 0.00121
K4 -0.00804 -0.00661 -0.06212
V1 0.00009 -0.00434 0.00530
V2 0.00396 0.01161 0.00381
V3 0.00238 0.00287 -0.00560
V4 0.00201 0.00007 0.01857
V5 0.00631 -0.00706 0.00250
V6 -0.00162 0.00832 0.00099
V7 -0.00119 0.00058 0.00183
V8 -0.00068 -0.00194 0.00244
V9 0.01116 -0.00072 0.00315
V10 -0.00452 -0.00195 0.00117
V11 -0.00039 0.00294 0.01993
V12 0.00429 0.00289 -0.00271
Rb1 0.00067 0.00023 0.00115
Rb2 0.00032 0.00047 0.00131
Rb3 0.00083 -0.00007 0.00105
Rb4 -0.00286 0.00049 -0.00056
Ag1 -0.00239 0.00023 -0.00082
Ag2 0.00014 0.00004 0.00080
Ag3 0.00039 0.00057 0.00064
Ag4 -0.00089 -0.00192 -0.00105

K4 moved by -0.00409 -0.00243 -0.01423; energy -105180.528859
O1 -0.00061 -0.00016 -0.00022
O2 -0.00122 0.00162 0.00052
O3 0.00092 -0.00093 0.00042
O4 -0.00136 0.00266 0.00222
O5 -0.00086 -0.00349 0.00393
O6 0.00523 -0.00044 -0.00251
O7 0.00182 0.00335 0.00261
O8 -0.00246 0.00052 0.00180
O9 -0.00091 0.00007 -0.00008
O10 -0.00085 -0.00641 -0.00249
O11 0.00491 0.00458 -0.01316
O12 0.00040 -0.00046 0.00067
O13 -0.00450 -0.00073 -0.00456
O14 -0.00337 -0.00561 -0.00361
O15 -0.00076 -0.00199 0.00018
O16 -0.00053 0.00206 0.00060
O17 -0.00067 -0.00211 0.00019
O18 -0.00306 -0.00019 0.00180
O19 0.00019 0.00252 -0.00228
O20 0.00244 0.00053 -0.00244
O21 0.00127 0.00040 0.00091
O22 0.00126 0.00067 0.00105
O23 0.00091 -0.00033 -0.00048
O24 -0.00056 -0.00062 -0.00197
O25 0.00136 -0.00117 0.00075
O26 -0.00103 0.00238 0.00208
O27 0.00225 -0.00232 0.00349
O28 0.00028 -0.00015 -0.00180
O29 0.00171 0.00400 -0.00234
O30 -0.00377 0.00083 0.00374
O31 0.00029 -0.00096 0.00138
O32 0.00460 -0.00233 0.00291
O33 -0.00473 0.00143 -0.00212
O34 0.00074 0.00100 0.00143
O35 0.00080 -0.00053 0.00131
O36 0.00550 0.00407 -0.01148
K1 0.00104 0.00258 -0.00025
K2 0.00066 0.00051 0.00152
K3 -0.00010 -0.00014 -0.00159
K4 0.00778 0.00620 0.06263
V1 0.00319 0.00094 -0.00096
V2 -0.00492 -0.01022 -0.00095
V3 -0.00416 0.00040 0.00197
V4 -0.00123 0.00065 -0.01771
V5 -0.00534 0.00526 0.00016
V6 0.00334 -0.00773 -0.00171
V7 0.00080 0.00201 -0.00256
V8 0.00163 -0.00072 -0.00185
V9 -0.01126 0.00122 -0.00174
V10 0.00174 -0.00182 -0.00508
V11 -0.00139 0.00057 -0.01831
V12 -0.00096 -0.00173 0.00505
Rb1 -0.00061 -0.00061 -0.00107
Rb2 -0.00027 0.00007 -0.00156
Rb3 -0.00060 -0.00087 -0.00114
Rb4 0.00256 -0.00018 0.00108
Ag1 0.00206 -0.00040 0.00125
Ag2 -0.00016 -0.00029 -0.00026
Ag3 -0.00006 0.00047 -0.00031
Ag4 0.00064 0.00207 0.00093

V1 moved by 0.01500 0.00000 0.00000; energy -105180.524331
O1 0.19035 -0.19174 0.09181
O2 -0.00392 -0.00439 -0.00529
O3 0.00144 -0.00124 0.00245
O4 0.00342 -0.01439 -0.00337
O5 0.11924 0.07686 -0.00914
O6 0.00840 -0.00159 -0.00378
O7 -0.00217 -0.00480 -0.00129
O8 0.09833 -0.04688 -0.09383
O9 0.18580 0.08215 0.19369
O10 -0.00153 -0.00067 -0.00089
O11 -0.00037 0.00285 -0.00123
O12 -0.01058 -0.00206 -0.00703
O13 0.00169 -0.00211 0.00044
O14 0.00068 -0.00312 -0.00006
O15 -0.00114 0.00253 0.00450
O16 -0.00673 0.01380 0.00778
O17 -0.00881 -0.01643 0.01223
O18 -0.00666 -0.00023 0.00547
O19 -0.00047 -0.00082 0.00216
O20 -0.00457 0.00147 0.00358
O21 -0.00202 -0.00176 -0.00304
O22 -0.00471 -0.00397 -0.00538
O23 0.00086 0.00051 -0.00086
O24 -0.00149 -0.00065 -0.00260
O25 -0.00259 0.00127 -0.00039
O26 -0.00377 0.01180 0.00169
O27 0.00309 -0.00493 0.00210
O28 0.00047 -0.00166 -0.00229
O29 -0.00124 -0.00206 0.00119
O30 -0.00146 0.00070 -0.00044
O31 0.00137 0.00744 -0.00190
O32 -0.01672 -0.00218 0.00937
O33 0.00062 0.00011 0.00282
O34 0.00207 0.00467 0.00138
O35 -0.00321 0.00179 0.00413
O36 0.01036 0.00544 0.01282
K1 -0.00622 0.00224 0.00198
K2 0.00130 -0.00038 -0.00245
K3 0.00433 0.00490 0.00124
K4 -0.00031 0.00026 -0.00138
V1 -0.66824 0.05914 -0.15992
V2 -0.00144 0.00668 0.00906
V3 -0.00428 0.00269 -0.00141
V4 0.00281 0.03795 -0.04232
V5 0.00893 0.00941 -0.00272
V6 0.00598 0.00587 0.00050
V7 0.00696 -0.00828 -0.01062
V8 0.06766 -0.00264 -0.03260
V9 0.00849 -0.00140 -0.00748
V10 0.00152 -0.01511 -0.00276
V11 -0.00256 0.00355 -0.00077
V12 0.00435 0.00267 0.00101
Rb1 -0.00172 0.00600 0.00117
Rb2 0.01231 0.00173 0.00088
Rb3 -0.00491 -0.00100 0.00366
Rb4 -0.00136 -0.00034 -0.00045
Ag1 0.00011 -0.00287 -0.00065
Ag2 0.01491 -0.00740 0.01309
Ag3 0.01304 -0.00742 0.00759
Ag4 -0.00565 -0.00195 0.00853

V1 moved by -0.01500 0.00000 0.00000; energy -105180.524285
O1 -0.19623 0.20375 -0.09959
O2 0.00213 0.00348 0.00451
O3 -0.00077 -0.00140 -0.00025
O4 -0.00400 0.01429 0.00235
O5 -0.12237 -0.08254 0.01085
O6 -0.00591 0.00064 0.00310
O7 0.00331 0.00233 0.00038
O8 -0.09521 0.04440 0.08750
O9 -0.18374 -0.07815 -0.18504
O10 0.00119 0.00031 -0.00002
O11 -0.00144 -0.00197 -0.00080
O12 0.01071 0.00102 0.00631
O13 -0.00133 0.00277 -0.00228
O14 -0.00140 0.00346 0.00033
O15 -0.00091 -0.00451 -0.00479
O16 0.00735 -0.01114 -0.00718
O17 0.00938 0.01738 -0.01373
O18 0.00579 -0.00094 -0.00386
O19 -0.00127 0.00006 -0.00108
O20 0.00320 0.00037 -0.00262
O21 0.00184 0.00100 0.00130
O22 0.00449 0.00364 0.00395
O23 0.00124 -0.00088 0.00325
O24 0.00083 -0.00043 0.00199
O25 0.00180 -0.00111 -0.00006
O26 0.00338 -0.00912 0.00030
O27 -0.00258 0.00460 -0.00059
O28 -0.00113 0.00066 0.00004
O29 0.00101 0.00304 -0.00143
O30 0.00264 -0.00068 -0.00046
O31 0.00053 -0.00618 0.00169
O32 0.01693 -0.00023 -0.00897
O33 0.00034 -0.00156 -0.00313
O34 -0.00052 -0.00267 -0.00006
O35 0.00417 -0.00345 -0.00397
O36 -0.01058 -0.00526 -0.01157
K1 0.00657 -0.00138 -0.00399
K2 -0.00119 0.00069 0.00283
K3 -0.00382 -0.00467 -0.00161
K4 0.00012 -0.00086 0.00195
V1 0.67080 -0.06586 0.16435
V2 0.00052 -0.00556 -0.00617
V3 0.00252 0.00057 -0.00218
V4 -0.00206 -0.03720 0.04318
V5 -0.00801 -0.01123 0.00537
V6 -0.00428 -0.00523 -0.00119
V7 -0.00736 0.01099 0.00996
V8 -0.06689 -0.00028 0.03265
V9 -0.00834 0.00177 0.00875
V10 -0.00425 0.01128 -0.00119
V11 0.00088 -0.00004 0.00205
V12 -0.00103 -0.00149 0.00129
Rb1 0.00178 -0.00635 -0.00110
Rb2 -0.01241 -0.00127 -0.00111
Rb3 0.00513 0.00010 -0.00370
Rb4 0.00107 0.00065 0.00093
Ag1 -0.00043 0.00272 0.00111
Ag2 -0.01490 0.00708 -0.01248
Ag3 -0.01270 0.00852 -0.00730
Ag4 0.00541 0.00207 -0.00880

V1 moved by 0.00703 0.01325 0.00000; energy -105180.524242
O1 -0.08214 0.22492 -0.06092
O2 -0.00085 0.00377 0.00027
O3 -0.00016 -0.00014 0.00018
O4 0.00379 -0.02143 -0.00441
O5 0.13400 0.15984 -0.02321
O6 0.00127 0.00014 -0.00264
O7 -0.00435 -0.00639 -0.00225
O8 0.01888 0.03797 -0.00499
O9 0.15238 0.15117 0.19336
O10 -0.00001 0.00052 0.00183
O11 -0.00171 -0.00157 0.00079
O12 -0.00243 0.00308 0.00221
O13 0.00067 -0.00120 0.00018
O14 0.00034 -0.00403 0.00101
O15 0.00219 0.00272 -0.00188
O16 -0.00182 0.00337 0.00153
O17 -0.00154 -0.00052 0.00092
O18 0.00055 -0.00175 0.00043
O19 -0.00064 0.00114 0.00013
O20 -0.00105 0.00068 0.00100
O21 -0.00137 -0.00182 -0.00183
O22 -0.00415 -0.00342 -0.00413
O23 0.00129 0.00082 -0.00085
O24 0.00100 -0.00095 0.00227
O25 -0.00314 0.00219 -0.00060
O26 0.00307 0.00123 0.00028
O27 -0.00041 -0.00983 0.00385
O28 0.00014 -0.00176 -0.00251
O29 -0.00249 -0.00641 0.00337
O30 0.00077 -0.00279 -0.00186
O31 0.00277 -0.00158 -0.00093
O32 -0.02770 -0.00280 0.01594
O33 0.00104 0.00030 0.00351
O34 0.00296 -0.00082 0.00019
O35 0.00305 -0.00016 -0.00300
O36 0.01210 0.00697 0.02087
K1 -0.00039 0.00002 -0.00972
K2 0.00020 -0.00079 -0.00035
K3 0.00360 0.00478 0.00082
K4 -0.00005 0.00065 -0.00309
V1 -0.24897 -0.63145 -0.06661
V2 0.00263 -0.00139 0.00380
V3 -0.00110 -0.00026 -0.00020
V4 0.01499 0.06538 -0.07195
V5 0.00244 0.00173 0.00010
V6 0.00185 0.00453 0.00160
V7 -0.00453 0.00218 0.00458
V8 0.00870 -0.00816 -0.00796
V9 0.01383 -0.00106 -0.01224
V10 -0.00507 0.00333 -0.00012
V11 0.00065 0.01437 -0.00224
V12 0.00062 0.00391 -0.00239
Rb1 0.00306 0.01133 0.00661
Rb2 0.00826 -0.00250 0.00214
Rb3 -0.00309 0.00984 0.00954
Rb4 -0.00247 0.00098 -0.00072
Ag1 -0.00074 0.00046 -0.00082
Ag2 0.01135 -0.00755 0.00731
Ag3 -0.00831 0.00312 -0.00377
Ag4 -0.00371 -0.00489 0.00758

V1 moved by -0.00703 -0.01325 0.00000; energy -105180.524172
O1 0.07285 -0.21903 0.05647
O2 -0.00095 -0.00484 -0.00117
O3 0.00083 -0.00253 0.00204
O4 -0.00442 0.02162 0.00333
O5 -0.14544 -0.17399 0.02854
O6 0.00122 -0.00112 0.00197
O7 0.00553 0.00381 0.00151
O8 -0.02084 -0.03760 0.00659
O9 -0.14936 -0.14986 -0.18315
O10 -0.00034 -0.00090 -0.00278
O11 -0.00004 0.00249 -0.00276
O12 0.00264 -0.00416 -0.00304
O13 -0.00034 0.00191 -0.00203
O14 -0.00108 0.00446 -0.00074
O15 -0.00427 -0.00471 0.00168
O16 0.00252 -0.00074 -0.00097
O17 0.00218 0.00163 -0.00253
O18 -0.00151 0.00062 0.00124
O19 -0.00109 -0.00190 0.00093
O20 -0.00029 0.00117 -0.00005
O21 0.00121 0.00110 0.00012
O22 0.00392 0.00313 0.00269
O23 0.00081 -0.00121 0.00328
O24 -0.00168 -0.00012 -0.00293
O25 0.00242 -0.00209 0.00018
O26 -0.00346 0.00135 0.00173
O27 0.00097 0.00929 -0.00220
O28 -0.00079 0.00078 0.00026
O29 0.00231 0.00749 -0.00369
O30 0.00056 0.00278 0.00090
O31 -0.00082 0.00292 0.00071
O32 0.02839 0.00040 -0.01584
O33 -0.00009 -0.00178 -0.00390
O34 -0.00143 0.00290 0.00116
O35 -0.00217 -0.00142 0.00336
O36 -0.01252 -0.00683 -0.01996
K1 0.00071 0.00075 0.00771
K2 -0.00009 0.00113 0.00074
K3 -0.00305 -0.00465 -0.00122
K4 -0.00014 -0.00126 0.00371
V1 0.26825 0.64053 0.05283
V2 -0.00361 0.00276 -0.00097
V3 -0.00067 0.00357 -0.00339
V4 -0.01462 -0.06593 0.07464
V5 -0.00156 -0.00367 0.00258
V6 -0.00008 -0.00397 -0.00230
V7 0.00414 0.00034 -0.00545
V8 -0.00865 0.00516 0.00866
V9 -0.01395 0.00150 0.01375
V10 0.00223 -0.00715 -0.00382
V11 -0.00253 -0.01071 0.00340
V12 0.00268 -0.00278 0.00479
Rb1 -0.00300 -0.01161 -0.00640
Rb2 -0.00839 0.00312 -0.00242
Rb3 0.00343 -0.01097 -0.00983
Rb4 0.00223 -0.00070 0.00122
Ag1 0.00041 -0.00061 0.00130
Ag2 -0.01148 0.00731 -0.00682
Ag3 0.00883 -0.00218 0.00420
Ag4 0.00352 0.00503 -0.00787

V1 moved by 0.00409 0.00243 0.01423; energy -105180.523437
O1 0.10724 -0.10332 0.11909
O2 -0.00191 -0.00448 -0.00434
O3 -0.00153 0.00105 -0.00219
O4 -0.00119 0.00164 0.00008
O5 0.01936 0.00221 0.04004
O6 0.00392 -0.00467 -0.00963
O7 -0.00090 -0.00352 0.00077
O8 -0.02855 0.04196 0.12363
O9 0.25398 0.16384 0.38110
O10 -0.00210 -0.00154 -0.00418
O11 0.00097 0.00305 0.00008
O12 0.00856 0.00727 0.01790
O13 -0.00094 0.00254 -0.00296
O14 0.00108 -0.00290 -0.00332
O15 0.01159 -0.00940 -0.00061
O16 0.00399 -0.00814 -0.00604
O17 0.00639 0.01255 -0.01053
O18 -0.00053 -0.00088 -0.00035
O19 -0.00031 0.00271 -0.00544
O20 0.00414 0.00084 -0.00383
O21 0.00148 -0.00022 0.00030
O22 -0.00723 -0.00512 -0.00770
O23 -0.00338 -0.00078 -0.00883
O24 -0.00288 -0.00054 -0.00482
O25 0.00064 0.00021 0.00045
O26 -0.00345 0.00830 0.00628
O27 0.00224 -0.00185 0.00469
O28 0.00170 -0.00422 -0.00559
O29 0.00092 0.00217 -0.00273
O30 -0.00235 0.00020 0.00354
O31 -0.00046 -0.00287 0.00348
O32 0.00231 -0.00202 -0.00133
O33 -0.00035 -0.00163 -0.00337
O34 0.00330 0.00285 0.00642
O35 0.00160 0.00224 0.00818
O36 0.00503 0.00394 0.00175
K1 0.00042 -0.00645 0.01404
K2 -0.00024 0.00037 0.00344
K3 0.00316 0.00074 -0.00388
K4 0.00002 -0.00061 0.00254
V1 -0.33901 -0.09752 -0.72251
V2 0.00280 0.00771 0.00926
V3 -0.00125 0.00295 0.01363
V4 -0.00782 -0.01044 0.00179
V5 -0.00571 -0.00833 0.00690
V6 0.00359 0.00238 0.01018
V7 -0.00884 0.00891 -0.01081
V8 -0.05425 -0.00701 0.01266
V9 -0.00065 0.00025 0.00452
V10 0.00015 -0.00527 -0.01295
V11 -0.00276 0.00129 -0.00539
V12 -0.00146 0.00255 0.00940
Rb1 -0.00017 0.01074 0.00221
Rb2 0.00131 0.00136 -0.00379
Rb3 0.00047 0.00780 -0.00014
Rb4 0.00040 -0.00097 0.00202
Ag1 0.00034 0.00104 0.00175
Ag2 0.02170 -0.00962 0.00750
Ag3 0.00862 -0.00452 0.00323
Ag4 -0.00322 0.00118 0.02441

V1 moved by -0.00409 -0.00243 -0.01423; energy -105180.523534
O1 -0.11068 0.11066 -0.12106
O2 0.00015 0.00352 0.00347
O3 0.00215 -0.00363 0.00436
O4 0.00059 -0.00177 -0.00107
O5 -0.01785 -0.00128 -0.03959
O6 -0.00130 0.00379 0.00901
O7 0.00206 0.00110 -0.00177
O8 0.03322 -0.04351 -0.12807
O9 -0.23280 -0.15056 -0.35537
O10 0.00176 0.00118 0.00321
O11 -0.00277 -0.00216 -0.00215
O12 -0.00848 -0.00840 -0.01849
O13 0.00130 -0.00186 0.00110
O14 -0.00180 0.00321 0.00360
O15 -0.01334 0.00729 0.00040
O16 -0.00337 0.01072 0.00657
O17 -0.00578 -0.01150 0.00893
O18 -0.00040 -0.00030 0.00200
O19 -0.00146 -0.00351 0.00654
O20 -0.00544 0.00100 0.00475
O21 -0.00166 -0.00054 -0.00207
O22 0.00689 0.00475 0.00623
O23 0.00539 0.00043 0.01106
O24 0.00220 -0.00056 0.00417
O25 -0.00146 -0.00005 -0.00087
O26 0.00306 -0.00562 -0.00423
O27 -0.00172 0.00157 -0.00316
O28 -0.00231 0.00312 0.00327
O29 -0.00116 -0.00123 0.00251
O30 0.00353 -0.00019 -0.00442
O31 0.00233 0.00409 -0.00363
O32 -0.00220 -0.00044 0.00184
O33 0.00129 0.00017 0.00305
O34 -0.00175 -0.00083 -0.00509
O35 -0.00064 -0.00375 -0.00781
O36 -0.00504 -0.00352 -0.00037
K1 -0.00006 0.00749 -0.01626
K2 0.00035 -0.00005 -0.00304
K3 -0.00263 -0.00052 0.00347
K4 -0.00022 0.00000 -0.00196
V1 0.31324 0.07790 0.70351
V2 -0.00389 -0.00657 -0.00620
V3 -0.00040 0.00030 -0.01716
V4 0.00832 0.01145 -0.00180
V5 0.00658 0.00647 -0.00416
V6 -0.00180 -0.00167 -0.01085
V7 0.00833 -0.00618 0.00979
V8 0.05505 0.00431 -0.01224
V9 0.00088 0.00013 -0.00333
V10 -0.00286 0.00144 0.00892
V11 0.00104 0.00216 0.00671
V12 0.00470 -0.00128 -0.00703
Rb1 0.00023 -0.01085 -0.00213
Rb2 -0.00117 -0.00084 0.00355
Rb3 -0.00026 -0.00878 0.00015
Rb4 -0.00069 0.00124 -0.00154
Ag1 -0.00065 -0.00118 -0.00126
Ag2 -0.02140 0.00921 -0.00697
Ag3 -0.00812 0.00552 -0.00278
Ag4 0.00288 -0.00110 -0.02424

V2 moved by 0.01500 0.00000 0.00000; energy -105180.524316
O1 0.00242 -0.00160 -0.00035
O2 0.12583 -0.14211 -0.04850
O3 -0.01472 0.01418 -0.00379
O4 0.00036 -0.00083 -0.00119
O5 0.00141 0.00077 -0.00245
O6 0.23436 0.03096 -0.01864
O7 0.04259 0.01300 -0.01797
O8 -0.00819 -0.00205 -0.00303
O9 -0.00012 -0.00011 0.00117
O10 0.19867 0.03730 0.20295
O11 -0.00213 -0.00301 -0.00149
O12 -0.00205 -0.00070 0.00073
O13 0.00040 0.00421 -0.00259
O14 0.00047 -0.00513 -0.00064
O15 -0.00259 0.00049 -0.00232
O16 -0.00928 0.00426 0.00341
O17 -0.00220 0.00147 -0.00159
O18 -0.00822 -0.00013 0.00470
O19 -0.01504 -0.02023 0.01439
O20 -0.00155 0.00423 -0.00026
O21 -0.00106 0.00212 -0.00141
O22 0.00080 -0.00052 0.00251
O23 0.01139 0.00595 0.02272
O24 0.00041 0.00168 -0.00251
O25 -0.00432 0.00249 0.00077
O26 -0.00130 0.00281 0.00249
O27 0.00222 -0.00465 0.00321
O28 0.00455 0.00100 -0.00200
O29 -0.00051 0.00271 -0.00078
O30 -0.00480 -0.00051 0.00395
O31 0.00055 0.00052 0.00050
O32 0.00051 -0.00140 0.00101
O33 -0.00444 -0.00288 -0.00234
O34 -0.00109 0.00041 -0.00060
O35 0.00091 0.00045 0.00243
O36 0.00048 -0.00064 -0.00184
K1 0.00164 0.00966 0.00139
K2 0.01304 -0.00289 0.00708
K3 0.00019 -0.00038 -0.00129
K4 -0.00093 0.00766 0.00387
V1 0.00058 0.00241 0.00535
V2 -0.67213 0.07005 -0.07754
V3 0.07094 -0.02477 -0.07172
V4 -0.00046 0.00110 0.00240
V5 0.00389 -0.00684 0.00311
V6 0.00533 0.01219 -0.01311
V7 0.00311 -0.00121 -0.00361
V8 0.01328 -0.00572 -0.00281
V9 0.00506 -0.00175 0.00150
V10 0.00408 -0.00168 -0.00380
V11 0.00754 0.02112 -0.01008
V12 -0.00001 -0.00440 0.00594
Rb1 -0.00073 0.00040 -0.00092
Rb2 0.00004 -0.00061 -0.00917
Rb3 0.00559 -0.00932 0.00970
Rb4 -0.00059 -0.00214 -0.00079
Ag1 0.00506 -0.00029 0.00192
Ag2 0.00042 -0.00035 -0.00284
Ag3 -0.00186 -0.00572 -0.00282
Ag4 -0.00781 -0.00099 0.00759

V2 moved by -0.01500 0.00000 0.00000; energy -105180.524453
O1 -0.00446 0.00373 -0.00217
O2 -0.12556 0.14605 0.04851
O3 0.01533 -0.01678 0.00611
O4 -0.00097 0.00091 0.00022
O5 -0.00049 0.00053 0.00186
O6 -0.21039 -0.03014 0.01302
O7 -0.04071 -0.01566 0.01667
O8 0.00669 0.00264 0.00361
O9 -0.00166 0.00028 -0.00290
O10 -0.20070 -0.03972 -0.21561
O11 0.00013 0.00380 -0.00080
O12 0.00206 -0.00054 -0.00186
O13 -0.00001 -0.00353 0.00071
O14 -0.00119 0.00547 0.00093
O15 0.00054 -0.00242 0.00209
O16 0.01005 -0.00160 -0.00289
O17 0.00270 -0.00074 0.00019
O18 0.00720 -0.00102 -0.00298
O19 0.01317 0.01932 -0.01310
O20 0.00008 -0.00240 0.00123
O21 0.00076 -0.00284 -0.00040
O22 -0.00099 0.00021 -0.00386
O23 -0.00936 -0.00623 -0.02023
O24 -0.00106 -0.00269 0.00175
O25 0.00353 -0.00235 -0.00116
O26 0.00092 -0.00014 -0.00047
O27 -0.00165 0.00415 -0.00160
O28 -0.00513 -0.00194 -0.00028
O29 0.00029 -0.00162 0.00048
O30 0.00575 0.00058 -0.00468
O31 0.00134 0.00074 -0.00070
O32 -0.00011 -0.00103 -0.00066
O33 0.00539 0.00146 0.00205
O34 0.00258 0.00156 0.00186
O35 0.00004 -0.00200 -0.00212
O36 -0.00085 0.00067 0.00284
K1 -0.00129 -0.00857 -0.00338
K2 -0.01302 0.00325 -0.00687
K3 0.00030 0.00058 0.00090
K4 0.00077 -0.00826 -0.00326
V1 0.00254 -0.00569 -0.00088
V2 0.64666 -0.07310 0.09798
V3 -0.07134 0.02760 0.06666
V4 0.00117 -0.00047 -0.00123
V5 -0.00283 0.00514 -0.00041
V6 -0.00354 -0.01144 0.01220
V7 -0.00346 0.00379 0.00277
V8 -0.01234 0.00330 0.00352
V9 -0.00500 0.00209 -0.00022
V10 -0.00663 -0.00211 -0.00014
V11 -0.00845 -0.01701 0.01122
V12 0.00343 0.00549 -0.00345
Rb1 0.00077 -0.00075 0.00096
Rb2 0.00010 0.00113 0.00889
Rb3 -0.00528 0.00819 -0.00957
Rb4 0.00032 0.00240 0.00126
Ag1 -0.00536 0.00006 -0.00145
Ag2 -0.00043 0.00009 0.00335
Ag3 0.00217 0.00654 0.00304
Ag4 0.00751 0.00107 -0.00756

V2 moved by 0.00703 0.01325 0.00000; energy -105180.524285
O1 -0.00597 0.00014 -0.00573
O2 -0.07916 0.30159 0.11644
O3 -0.00757 0.00818 -0.00196
O4 0.00013 0.00106 0.00088
O5 0.00240 0.00610 -0.00385
O6 0.12062 0.05729 -0.00240
O7 0.02270 0.12189 -0.08694
O8 -0.00579 -0.00005 -0.00066
O9 -0.00217 -0.00077 -0.00162
O10 0.12512 0.09861 0.16695
O11 -0.01207 -0.00859 -0.00914
O12 0.00176 -0.00035 -0.00027
O13 0.00796 -0.00805 -0.00054
O14 -0.00045 -0.00375 -0.00022
O15 -0.00229 0.00076 -0.00183
O16 -0.00439 0.00710 0.00256
O17 0.00108 0.00008 -0.00164
O18 -0.00346 -0.00052 0.00240
O19 -0.00798 -0.01012 0.00683
O20 0.00517 -0.00161 0.00033
O21 0.00421 -0.00188 0.00050
O22 0.00036 -0.00060 0.00126
O23 0.00884 0.00477 0.01241
O24 -0.00203 -0.00627 0.00161
O25 -0.00228 0.00160 -0.00003
O26 -0.00162 0.00414 0.00278
O27 0.00854 -0.01278 0.00830
O28 0.00346 -0.00431 0.00476
O29 -0.00172 -0.00459 0.00399
O30 -0.02001 0.00172 0.01571
O31 -0.00039 -0.00333 0.00314
O32 -0.00089 -0.00064 0.00162
O33 -0.00454 -0.00277 -0.00366
O34 -0.00133 0.00013 -0.00121
O35 0.00011 -0.00181 -0.00252
O36 -0.00010 -0.00051 -0.00249
K1 0.00802 0.01060 -0.00005
K2 0.00498 -0.00428 0.00132
K3 -0.00194 0.00188 -0.00101
K4 0.00304 0.01176 0.00958
V1 0.00662 -0.00479 0.00962
V2 -0.24388 -0.63229 -0.17211
V3 0.03133 -0.01596 -0.03708
V4 0.00097 -0.00262 0.00208
V5 -0.01163 0.00709 -0.00006
V6 0.00302 0.00645 -0.00699
V7 0.00342 0.00276 -0.00023
V8 0.00299 -0.00608 -0.00174
V9 0.00646 0.00249 0.00129
V10 0.01311 0.00008 -0.00715
V11 0.03727 0.06362 -0.03212
V12 -0.00304 0.01463 -0.00862
Rb1 -0.00007 0.00101 -0.00298
Rb2 -0.00153 -0.00692 0.00167
Rb3 -0.00530 -0.00358 0.00247
Rb4 -0.00123 -0.00027 -0.00038
Ag1 0.00521 0.00085 0.00223
Ag2 0.00007 -0.00060 -0.00097
Ag3 0.00120 0.01603 0.00820
Ag4 -0.00531 -0.00369 0.00727

V2 moved by -0.00703 -0.01325 0.00000; energy -105180.524273
O1 0.00373 0.00211 0.00306
O2 0.07002 -0.29177 -0.10986
O3 0.00839 -0.01101 0.00425
O4 -0.00076 -0.00097 -0.00185
O5 -0.00152 -0.00479 0.00325
O6 -0.11164 -0.05881 0.00052
O7 -0.02248 -0.13282 0.09494
O8 0.00426 0.00076 0.00146
O9 0.00033 0.00094 -0.00017
O10 -0.12795 -0.09875 -0.17389
O11 0.01010 0.00945 0.00679
O12 -0.00169 -0.00086 -0.00078
O13 -0.00766 0.00877 -0.00129
O14 -0.00031 0.00420 0.00055
O15 0.00027 -0.00269 0.00159
O16 0.00500 -0.00436 -0.00191
O17 -0.00050 0.00083 0.00017
O18 0.00258 -0.00063 -0.00078
O19 0.00632 0.00955 -0.00584
O20 -0.00652 0.00347 0.00064
O21 -0.00439 0.00111 -0.00226
O22 -0.00058 0.00030 -0.00267
O23 -0.00688 -0.00521 -0.01027
O24 0.00140 0.00514 -0.00216
O25 0.00158 -0.00151 -0.00038
O26 0.00126 -0.00155 -0.00080
O27 -0.00795 0.01239 -0.00675
O28 -0.00404 0.00325 -0.00687
O29 0.00148 0.00550 -0.00419
O30 0.02115 -0.00168 -0.01659
O31 0.00230 0.00461 -0.00336
O32 0.00132 -0.00179 -0.00131
O33 0.00550 0.00129 0.00332
O34 0.00285 0.00185 0.00249
O35 0.00083 0.00022 0.00273
O36 -0.00029 0.00055 0.00352
K1 -0.00750 -0.00963 -0.00201
K2 -0.00484 0.00459 -0.00096
K3 0.00243 -0.00170 0.00064
K4 -0.00327 -0.01251 -0.00918
V1 -0.00327 0.00129 -0.00519
V2 0.24732 0.63177 0.16529
V3 -0.03338 0.01933 0.03387
V4 -0.00025 0.00323 -0.00088
V5 0.01258 -0.00892 0.00273
V6 -0.00129 -0.00597 0.00633
V7 -0.00383 -0.00016 -0.00047
V8 -0.00202 0.00342 0.00234
V9 -0.00643 -0.00199 0.00003
V10 -0.01581 -0.00383 0.00328
V11 -0.03887 -0.06027 0.03390
V12 0.00624 -0.01330 0.01085
Rb1 0.00014 -0.00137 0.00303
Rb2 0.00159 0.00745 -0.00192
Rb3 0.00551 0.00269 -0.00259
Rb4 0.00096 0.00059 0.00087
Ag1 -0.00556 -0.00100 -0.00179
Ag2 -0.00009 0.00034 0.00153
Ag3 -0.00092 -0.01491 -0.00781
Ag4 0.00503 0.00378 -0.00722

V2 moved by 0.00409 0.00243 0.01423; energy -105180.523135
O1 -0.00487 0.00264 -0.00531
O2 -0.04109 0.17464 0.13696
O3 0.00119 -0.00303 0.00205
O4 0.00034 -0.00233 -0.00324
O5 -0.00163 0.00453 -0.00964
O6 0.02407 0.01655 0.03753
O7 0.00748 -0.05209 0.11327
O8 -0.00381 0.00024 0.00171
O9 -0.00305 -0.00080 -0.00418
O10 0.25467 0.10371 0.41464
O11 0.00679 0.00520 0.01114
O12 0.00293 -0.00025 0.00087
O13 0.00243 -0.00333 0.00302
O14 0.00012 -0.00223 -0.00072
O15 -0.00468 0.00328 -0.00575
O16 -0.00103 0.00355 0.00457
O17 -0.00010 -0.00026 0.00198
O18 0.00061 -0.00015 -0.00126
O19 -0.00152 0.00051 -0.00026
O20 -0.00478 0.00160 0.00569
O21 0.00261 -0.00020 0.00346
O22 -0.00074 -0.00031 -0.00297
O23 0.00611 0.00272 0.00288
O24 0.00311 -0.00048 0.00789
O25 -0.00185 0.00176 -0.00310
O26 0.00100 -0.00038 -0.00091
O27 -0.00547 0.00639 -0.00372
O28 -0.00277 0.01650 -0.00048
O29 -0.00009 0.00158 -0.00174
O30 0.01246 -0.00115 -0.00998
O31 0.00294 0.00521 -0.00424
O32 0.00172 -0.00144 -0.00375
O33 -0.00585 -0.00494 -0.00507
O34 0.00113 0.00204 0.00093
O35 -0.00167 -0.00357 -0.00555
O36 -0.00349 -0.00408 -0.00916
K1 0.00223 0.00128 -0.00470
K2 0.01258 -0.00538 0.00219
K3 0.00103 -0.00024 0.00152
K4 0.00297 0.01512 0.00226
V1 0.00964 -0.00275 0.00993
V2 -0.23660 -0.23421 -0.75749
V3 -0.01078 0.00121 -0.00248
V4 0.00286 0.00001 0.01481
V5 -0.00159 0.00039 -0.00884
V6 0.00074 0.00033 0.00242
V7 0.00196 -0.00293 0.00860
V8 0.00041 -0.00383 -0.00520
V9 0.00281 0.00091 0.00935
V10 -0.00996 -0.00352 0.00409
V11 -0.02350 -0.03165 0.01333
V12 0.00605 -0.01184 -0.01083
Rb1 0.00012 -0.00083 0.00317
Rb2 -0.00657 0.00283 0.01564
Rb3 0.00773 -0.00516 0.00047
Rb4 -0.00108 0.00111 0.00169
Ag1 0.00001 0.00121 -0.00258
Ag2 -0.00025 0.00036 0.00267
Ag3 0.00062 0.01058 0.00414
Ag4 -0.00463 -0.00459 0.02828

V2 moved by -0.00409 -0.00243 -0.01423; energy -105180.522893
O1 0.00266 -0.00045 0.00272
O2 0.03495 -0.16960 -0.13794
O3 -0.00035 0.00023 0.00022
O4 -0.00101 0.00251 0.00233
O5 0.00242 -0.00329 0.00903
O6 -0.02139 -0.01805 -0.03952
O7 -0.00815 0.04445 -0.11128
O8 0.00225 0.00048 -0.00083
O9 0.00123 0.00098 0.00248
O10 -0.27876 -0.11396 -0.44930
O11 -0.00874 -0.00434 -0.01349
O12 -0.00287 -0.00097 -0.00189
O13 -0.00210 0.00400 -0.00491
O14 -0.00087 0.00270 0.00101
O15 0.00278 -0.00535 0.00565
O16 0.00160 -0.00078 -0.00395
O17 0.00065 0.00113 -0.00345
O18 -0.00142 -0.00102 0.00285
O19 -0.00004 -0.00105 0.00116
O20 0.00346 0.00025 -0.00482
O21 -0.00285 -0.00054 -0.00525
O22 0.00053 0.00001 0.00156
O23 -0.00451 -0.00319 -0.00092
O24 -0.00382 -0.00059 -0.00862
O25 0.00118 -0.00169 0.00270
O26 -0.00138 0.00300 0.00293
O27 0.00612 -0.00681 0.00536
O28 0.00214 -0.01785 -0.00181
O29 -0.00011 -0.00057 0.00148
O30 -0.01147 0.00121 0.00926
O31 -0.00107 -0.00404 0.00410
O32 -0.00125 -0.00098 0.00404
O33 0.00696 0.00357 0.00479
O34 0.00041 -0.00007 0.00039
O35 0.00265 0.00199 0.00583
O36 0.00315 0.00423 0.01034
K1 -0.00192 -0.00048 0.00265
K2 -0.01275 0.00583 -0.00183
K3 -0.00055 0.00042 -0.00193
K4 -0.00319 -0.01606 -0.00168
V1 -0.00626 -0.00061 -0.00570
V2 0.26615 0.24503 0.79224
V3 0.00864 0.00250 0.00003
V4 -0.00221 0.00048 -0.01376
V5 0.00258 -0.00219 0.01163
V6 0.00094 0.00011 -0.00300
V7 -0.00245 0.00569 -0.00941
V8 0.00060 0.00119 0.00576
V9 -0.00290 -0.00050 -0.00809
V10 0.00735 -0.00021 -0.00810
V11 0.02199 0.03538 -0.01203
V12 -0.00283 0.01317 0.01344
Rb1 -0.00005 0.00048 -0.00315
Rb2 0.00646 -0.00226 -0.01572
Rb3 -0.00747 0.00419 -0.00063
Rb4 0.00083 -0.00081 -0.00120
Ag1 -0.00036 -0.00138 0.00306
Ag2 0.00026 -0.00062 -0.00214
Ag3 -0.00035 -0.00966 -0.00392
Ag4 0.00455 0.00478 -0.02877

V3 moved by 0.01500 0.00000 0.00000; energy -105180.524351
O1 0.00034 0.00092 0.00039
O2 -0.00792 0.01232 0.00761
O3 0.18209 -0.20068 0.09135
O4 0.00058 -0.00352 -0.00062
O5 0.00065 -0.00005 0.00118
O6 0.09891 -0.04357 -0.08704
O7 -0.00834 -0.01900 0.01312
O8 0.00659 -0.00076 -0.00329
O9 -0.00099 0.00073 -0.00267
O10 -0.01113 -0.00202 -0.00915
O11 -0.00303 -0.00104 -0.00345
O12 -0.00124 -0.00123 -0.00125
O13 0.00317 -0.00390 0.00011
O14 0.00424 -0.01464 -0.00307
O15 -0.00318 0.00032 -0.00044
O16 -0.00282 -0.00265 -0.00466
O17 -0.00327 -0.00355 -0.00214
O18 -0.01796 -0.00190 0.01031
O19 0.13110 0.08627 -0.00537
O20 -0.00284 0.00172 0.00028
O21 -0.00029 0.00131 -0.00130
O22 0.01104 0.00592 0.01269
O23 0.17625 0.06710 0.18643
O24 0.00083 0.00319 0.00025
O25 -0.00144 0.00460 0.00535
O26 0.00053 0.00026 -0.00002
O27 0.00219 -0.00264 0.00239
O28 -0.00410 0.01024 -0.00063
O29 0.00028 0.00851 -0.00215
O30 -0.00338 0.00059 0.00283
O31 -0.00026 -0.00223 0.00152
O32 -0.00656 -0.00072 0.00520
O33 -0.00381 0.00179 0.00322
O34 -0.00012 0.00089 -0.00125
O35 0.00059 -0.00003 0.00294
O36 -0.00520 -0.00393 -0.00443
K1 -0.00558 -0.00120 0.00265
K2 0.01181 0.00151 0.00135
K3 0.00003 0.00058 -0.00198
K4 0.00388 0.00484 0.00172
V1 -0.00177 -0.00013 0.00243
V2 0.07067 -0.00037 -0.02876
V3 -0.66270 0.06653 -0.16175
V4 0.00620 0.00613 0.00163
V5 0.00057 0.00129 0.00079
V6 0.00246 0.04104 -0.04489
V7 0.00878 -0.00026 -0.00879
V8 -0.00055 0.00495 0.00888
V9 0.00966 -0.01103 -0.00975
V10 0.00139 0.00008 -0.00269
V11 0.00698 0.01274 -0.00416
V12 0.00483 -0.01339 0.00116
Rb1 -0.00130 -0.00066 -0.00079
Rb2 0.00122 -0.00030 -0.00290
Rb3 -0.00636 0.00167 0.00163
Rb4 -0.00271 0.00639 0.00110
Ag1 0.01148 -0.00716 0.00758
Ag2 -0.00587 -0.00224 0.00903
Ag3 0.00040 -0.00215 -0.00087
Ag4 0.01498 -0.00744 0.01317

V3 moved by -0.01500 0.00000 0.00000; energy -105180.524371
O1 -0.00252 0.00130 -0.00298
O2 0.00607 -0.01317 -0.00841
O3 -0.17859 0.18915 -0.08463
O4 -0.00124 0.00367 -0.00032
O5 0.00022 0.00130 -0.00172
O6 -0.10169 0.04608 0.09379
O7 0.00947 0.01643 -0.01399
O8 -0.00804 0.00144 0.00405
O9 -0.00083 -0.00055 0.00087
O10 0.01068 0.00151 0.00797
O11 0.00119 0.00192 0.00138
O12 0.00130 0.00000 0.00020
O13 -0.00281 0.00457 -0.00195
O14 -0.00504 0.01519 0.00341
O15 0.00121 -0.00231 0.00025
O16 0.00338 0.00538 0.00524
O17 0.00382 0.00439 0.00069
O18 0.01724 0.00072 -0.00876
O19 -0.12811 -0.07946 0.00448
O20 0.00149 0.00012 0.00068
O21 0.00006 -0.00208 -0.00049
O22 -0.01138 -0.00631 -0.01426
O23 -0.17760 -0.07046 -0.19422
O24 -0.00150 -0.00428 -0.00088
O25 0.00071 -0.00442 -0.00566
O26 -0.00088 0.00236 0.00201
O27 -0.00171 0.00234 -0.00088
O28 0.00348 -0.01133 -0.00162
O29 -0.00049 -0.00749 0.00189
O30 0.00457 -0.00059 -0.00374
O31 0.00217 0.00351 -0.00175
O32 0.00694 -0.00170 -0.00486
O33 0.00475 -0.00317 -0.00349
O34 0.00166 0.00111 0.00255
O35 0.00036 -0.00155 -0.00271
O36 0.00486 0.00403 0.00552
K1 0.00592 0.00204 -0.00470
K2 -0.01156 -0.00111 -0.00101
K3 0.00048 -0.00041 0.00162
K4 -0.00409 -0.00547 -0.00113
V1 0.00503 -0.00326 0.00192
V2 -0.07159 0.00183 0.03221
V3 0.66221 -0.06267 0.15783
V4 -0.00547 -0.00554 -0.00053
V5 0.00040 -0.00305 0.00189
V6 -0.00075 -0.04051 0.04439
V7 -0.00927 0.00292 0.00809
V8 0.00146 -0.00752 -0.00821
V9 -0.00959 0.01130 0.01102
V10 -0.00415 -0.00387 -0.00121
V11 -0.00862 -0.00917 0.00547
V12 -0.00152 0.01461 0.00121
Rb1 0.00139 0.00028 0.00086
Rb2 -0.00116 0.00084 0.00263
Rb3 0.00659 -0.00259 -0.00175
Rb4 0.00244 -0.00611 -0.00062
Ag1 -0.01184 0.00695 -0.00709
Ag2 0.00582 0.00202 -0.00837
Ag3 -0.00007 0.00318 0.00120
Ag4 -0.01524 0.00764 -0.01337

V3 moved by 0.00703 0.01325 0.00000; energy -105180.524133
O1 -0.00144 0.00195 -0.00192
O2 -0.00316 0.00154 0.00092
O3 -0.07749 0.23822 -0.05841
O4 0.00033 -0.00450 0.00066
O5 0.00070 0.00232 -0.00062
O6 0.02381 0.03689 -0.00906
O7 -0.00145 -0.00267 0.00151
O8 -0.00035 0.00090 -0.00239
O9 -0.00051 0.00102 -0.00251
O10 -0.00265 0.00278 0.00062
O11 -0.00199 -0.00102 -0.00211
O12 0.00011 -0.00003 0.00148
O13 -0.00012 -0.01089 0.00258
O14 0.00463 -0.02164 -0.00408
O15 -0.00365 0.00126 -0.00049
O16 0.00002 0.00607 0.00078
O17 -0.00596 -0.00532 -0.00368
O18 -0.02910 -0.00296 0.01704
O19 0.15467 0.17467 -0.01942
O20 -0.00073 -0.00176 -0.00111
O21 -0.00072 -0.00185 0.00098
O22 0.01245 0.00713 0.02076
O23 0.13692 0.13464 0.17566
O24 0.00163 -0.00273 -0.00123
O25 0.00300 0.00433 -0.00235
O26 0.00028 0.00004 -0.00039
O27 0.00064 -0.00143 0.00196
O28 0.00364 -0.00094 -0.00205
O29 0.00183 -0.00204 -0.00096
O30 0.00018 -0.00024 0.00026
O31 -0.00154 -0.00642 0.00360
O32 0.00132 -0.00238 -0.00035
O33 0.00342 0.00014 -0.00370
O34 0.00222 0.00064 0.00332
O35 0.00100 0.00020 0.00395
O36 -0.00434 -0.00307 -0.00285
K1 -0.00427 0.01005 0.00878
K2 0.00852 -0.00256 0.00246
K3 0.00025 0.00110 -0.00374
K4 0.00314 0.00459 0.00130
V1 0.00096 -0.00338 0.00367
V2 0.01015 -0.00512 -0.00590
V3 -0.26395 -0.64938 -0.04853
V4 0.00152 0.00464 0.00254
V5 0.00226 0.01288 -0.00158
V6 0.01566 0.07063 -0.07426
V7 0.01411 0.00002 -0.01387
V8 0.00412 -0.00353 0.00405
V9 -0.00486 0.00118 0.00657
V10 -0.00241 0.00138 -0.00585
V11 0.00130 0.00446 -0.00071
V12 -0.00206 0.00624 0.00351
Rb1 -0.00242 0.00078 -0.00111
Rb2 0.00024 -0.00075 -0.00077
Rb3 -0.00013 -0.00003 -0.01028
Rb4 0.00288 0.01314 0.00792
Ag1 -0.00903 0.00222 -0.00393
Ag2 -0.00372 -0.00523 0.00754
Ag3 -0.00034 0.00101 -0.00093
Ag4 0.01049 -0.00718 0.00671

V3 moved by -0.00703 -0.01325 0.00000; energy -105180.524202
O1 -0.00074 0.00030 -0.00068
O2 0.00123 -0.00235 -0.00168
O3 0.08615 -0.24574 0.06297
O4 -0.00096 0.00454 -0.00160
O5 0.00017 -0.00108 0.00009
O6 -0.02071 -0.03744 0.00763
O7 0.00250 -0.00008 -0.00226
O8 -0.00108 -0.00019 0.00312
O9 -0.00132 -0.00082 0.00067
O10 0.00214 -0.00326 -0.00172
O11 0.00013 0.00185 0.00000
O12 -0.00004 -0.00118 -0.00250
O13 0.00044 0.01183 -0.00456
O14 -0.00537 0.02191 0.00449
O15 0.00160 -0.00319 0.00028
O16 0.00054 -0.00319 -0.00010
O17 0.00645 0.00624 0.00204
O18 0.02791 0.00177 -0.01518
O19 -0.14309 -0.15989 0.01564
O20 -0.00079 0.00361 0.00213
O21 0.00044 0.00105 -0.00285
O22 -0.01258 -0.00748 -0.02198
O23 -0.13843 -0.13519 -0.18385
O24 -0.00227 0.00158 0.00057
O25 -0.00367 -0.00417 0.00192
O26 -0.00064 0.00254 0.00238
O27 -0.00010 0.00108 -0.00042
O28 -0.00426 -0.00001 -0.00022
O29 -0.00209 0.00297 0.00071
O30 0.00098 0.00024 -0.00114
O31 0.00341 0.00762 -0.00375
O32 -0.00083 -0.00008 0.00062
O33 -0.00241 -0.00160 0.00325
O34 -0.00067 0.00135 -0.00197
O35 -0.00006 -0.00177 -0.00366
O36 0.00400 0.00312 0.00394
K1 0.00447 -0.00899 -0.01059
K2 -0.00819 0.00280 -0.00206
K3 0.00024 -0.00091 0.00333
K4 -0.00338 -0.00513 -0.00069
V1 0.00229 -0.00003 0.00068
V2 -0.01024 0.00666 0.00874
V3 0.24292 0.64018 0.05998
V4 -0.00085 -0.00395 -0.00142
V5 -0.00107 -0.01481 0.00437
V6 -0.01359 -0.06874 0.07196
V7 -0.01432 0.00255 0.01294
V8 -0.00316 0.00073 -0.00329
V9 0.00488 -0.00067 -0.00512
V10 -0.00032 -0.00511 0.00187
V11 -0.00290 -0.00076 0.00197
V12 0.00548 -0.00504 -0.00117
Rb1 0.00244 -0.00114 0.00116
Rb2 -0.00017 0.00126 0.00049
Rb3 0.00036 -0.00082 0.01021
Rb4 -0.00316 -0.01298 -0.00761
Ag1 0.00853 -0.00231 0.00430
Ag2 0.00364 0.00498 -0.00684
Ag3 0.00068 0.00002 0.00124
Ag4 -0.01059 0.00731 -0.00680

V3 moved by 0.00409 0.00243 0.01423; energy -105180.523558
O1 -0.00289 0.00312 -0.00448
O2 0.00218 -0.00893 -0.00639
O3 0.10051 -0.10583 0.11569
O4 0.00106 -0.00339 -0.00386
O5 0.00124 0.00395 -0.00638
O6 -0.03563 0.04078 0.12179
O7 0.00617 0.01009 -0.00936
O8 0.00177 -0.00396 -0.00944
O9 -0.00529 -0.00074 -0.01042
O10 0.00791 0.00653 0.01499
O11 0.00033 0.00065 0.00008
O12 -0.00182 -0.00205 -0.00421
O13 0.00220 -0.00049 0.00262
O14 -0.00106 0.00103 0.00058
O15 0.00057 -0.00105 0.00074
O16 -0.00078 -0.00232 -0.00337
O17 -0.00135 -0.00193 0.00056
O18 0.00023 -0.00139 0.00022
O19 0.02328 0.00639 0.03880
O20 -0.00386 0.00089 0.00445
O21 0.00136 0.00139 0.00015
O22 0.00593 0.00455 0.00171
O23 0.23215 0.13724 0.37122
O24 0.00192 0.00102 0.00509
O25 0.01360 -0.00893 -0.00019
O26 0.00164 -0.00254 -0.00335
O27 -0.00062 0.00167 -0.00118
O28 -0.00354 0.00614 0.00434
O29 -0.00184 -0.00286 0.00345
O30 0.00515 -0.00015 -0.00467
O31 0.00186 0.00194 -0.00263
O32 0.00020 -0.00149 -0.00097
O33 0.00171 0.00262 0.00802
O34 -0.00190 0.00088 -0.00365
O35 -0.00024 -0.00151 -0.00260
O36 -0.00770 -0.00519 -0.00635
K1 0.00013 0.00875 -0.00096
K2 0.00109 0.00101 -0.00301
K3 0.00036 -0.00032 0.00202
K4 0.00251 0.00038 -0.00319
V1 0.00117 -0.00019 0.01749
V2 -0.05088 -0.00395 0.01269
V3 -0.30773 -0.07530 -0.70215
V4 0.00329 0.00276 0.01103
V5 -0.00022 -0.00112 -0.00389
V6 -0.00728 -0.00786 -0.00363
V7 -0.00036 0.00130 0.00255
V8 0.00420 0.00615 0.00809
V9 -0.00887 0.00784 -0.01090
V10 -0.00408 0.00039 0.00599
V11 -0.00625 -0.00508 0.00621
V12 0.00379 -0.00226 -0.00924
Rb1 0.00047 -0.00127 0.00171
Rb2 -0.00026 0.00047 0.00304
Rb3 -0.00053 -0.00837 0.01587
Rb4 -0.00065 0.01212 0.00217
Ag1 0.00715 -0.00440 0.00297
Ag2 -0.00332 0.00084 0.02535
Ag3 0.00065 0.00149 0.00158
Ag4 0.02117 -0.00949 0.00721

V3 moved by -0.00409 -0.00243 -0.01423; energy -105180.523428
O1 0.00076 -0.00096 0.00193
O2 -0.00402 0.00816 0.00566
O3 -0.09914 0.09863 -0.11455
O4 -0.00171 0.00356 0.00290
O5 -0.00035 -0.00267 0.00581
O6 0.03222 -0.03977 -0.11826
O7 -0.00509 -0.01279 0.00861
O8 -0.00335 0.00458 0.01015
O9 0.00355 0.00091 0.00878
O10 -0.00829 -0.00697 -0.01636
O11 -0.00218 0.00022 -0.00213
O12 0.00188 0.00083 0.00321
O13 -0.00187 0.00111 -0.00446
O14 0.00028 -0.00042 -0.00026
O15 -0.00253 -0.00094 -0.00095
O16 0.00132 0.00509 0.00405
O17 0.00189 0.00271 -0.00192
O18 -0.00083 0.00027 0.00121
O19 -0.02566 -0.00679 -0.03884
O20 0.00251 0.00095 -0.00351
O21 -0.00159 -0.00216 -0.00189
O22 -0.00650 -0.00523 -0.00345
O23 -0.25331 -0.14934 -0.39844
O24 -0.00259 -0.00212 -0.00574
O25 -0.01468 0.00924 -0.00023
O26 -0.00204 0.00526 0.00543
O27 0.00113 -0.00200 0.00272
O28 0.00292 -0.00722 -0.00665
O29 0.00166 0.00392 -0.00379
O30 -0.00404 0.00016 0.00382
O31 0.00006 -0.00061 0.00238
O32 0.00026 -0.00093 0.00125
O33 -0.00077 -0.00416 -0.00849
O34 0.00346 0.00114 0.00499
O35 0.00119 -0.00007 0.00283
O36 0.00751 0.00535 0.00750
K1 0.00021 -0.00783 -0.00115
K2 -0.00105 -0.00068 0.00337
K3 0.00014 0.00051 -0.00240
K4 -0.00273 -0.00102 0.00382
V1 0.00196 -0.00320 -0.01322
V2 0.05009 0.00521 -0.00957
V3 0.33558 0.09316 0.72556
V4 -0.00267 -0.00225 -0.00996
V5 0.00122 -0.00057 0.00652
V6 0.00923 0.00806 0.00408
V7 -0.00021 0.00134 -0.00316
V8 -0.00313 -0.00873 -0.00762
V9 0.00904 -0.00755 0.01255
V10 0.00141 -0.00427 -0.00995
V11 0.00466 0.00871 -0.00501
V12 -0.00051 0.00349 0.01169
Rb1 -0.00040 0.00093 -0.00163
Rb2 0.00033 0.00007 -0.00333
Rb3 0.00071 0.00726 -0.01578
Rb4 0.00038 -0.01212 -0.00169
Ag1 -0.00764 0.00427 -0.00263
Ag2 0.00339 -0.00102 -0.02518
Ag3 -0.00034 -0.00046 -0.00128
Ag4 -0.02176 0.00980 -0.00735

V4 moved by 0.01500 0.00000 0.00000; energy -105180.524171
O1 -0.00018 -0.00240 0.00030
O2 0.00000 -0.00167 -0.00139
O3 -0.00382 0.00189 0.00180
O4 0.14040 -0.16994 -0.04321
O5 0.04156 0.00234 -0.00734
O6 0.00184 -0.00094 -0.00012
O7 0.00162 -0.00057 -0.00281
O8 -0.00477 -0.00026 0.00347
O9 0.00033 -0.00379 0.00134
O10 0.00025 -0.00145 -0.00361
O11 0.00024 0.00024 -0.00105
O12 -0.00189 0.00004 -0.00133
O13 -0.00117 0.00203 -0.00243
O14 0.00256 0.00202 -0.00090
O15 0.00227 0.00003 -0.00013
O16 -0.00061 0.00275 0.00184
O17 0.00005 0.00066 -0.00046
O18 -0.00087 0.00184 -0.00004
O19 -0.00183 0.00072 0.00067
O20 -0.00689 0.00122 0.00353
O21 -0.00020 0.00052 0.00072
O22 0.00048 0.00194 -0.00122
O23 -0.00548 -0.00222 -0.00230
O24 0.00050 -0.00103 0.00285
O25 -0.01807 0.01260 -0.00665
O26 -0.00998 0.00501 0.00419
O27 0.00241 -0.00154 0.00112
O28 0.00087 -0.00401 -0.00137
O29 -0.01262 -0.02359 0.01446
O30 -0.00583 -0.00235 -0.00242
O31 -0.00113 0.00173 -0.00117
O32 0.20111 0.03242 -0.02979
O33 0.00715 0.00550 0.01877
O34 -0.00048 0.00107 0.00245
O35 0.00110 0.00216 0.00056
O36 0.23549 0.07584 0.21795
K1 -0.00046 0.00086 -0.00165
K2 -0.00076 -0.00228 -0.00064
K3 -0.00034 -0.00424 -0.00178
K4 -0.00662 -0.00102 0.00402
V1 0.00363 0.01343 -0.00960
V2 -0.00129 0.00174 0.00420
V3 0.00493 -0.00008 0.00000
V4 -0.68515 0.05600 -0.10176
V5 0.00320 -0.00365 -0.00125
V6 0.00055 -0.00500 0.00217
V7 0.00066 -0.00329 0.00002
V8 0.00495 -0.00146 -0.00124
V9 0.07022 -0.01322 -0.06089
V10 0.00992 -0.00658 -0.00541
V11 -0.00191 0.00430 0.00297
V12 0.00506 0.01365 -0.01119
Rb1 0.00024 0.00820 0.00244
Rb2 0.00815 -0.00768 0.01058
Rb3 -0.00039 -0.00163 -0.00810
Rb4 0.01255 -0.00379 0.00688
Ag1 0.00054 0.00008 -0.00317
Ag2 0.00641 0.00081 0.00160
Ag3 0.00005 0.00023 -0.00080
Ag4 0.00149 0.01587 0.00633

V4 moved by -0.01500 0.00000 0.00000; energy -105180.524067
O1 -0.00205 0.00481 -0.00299
O2 -0.00182 0.00072 0.00054
O3 0.00454 -0.00456 0.00038
O4 -0.14269 0.16439 0.04193
O5 -0.04114 -0.00092 0.00741
O6 0.00073 -0.00002 -0.00062
O7 -0.00054 -0.00198 0.00193
O8 0.00353 0.00088 -0.00286
O9 -0.00192 0.00402 -0.00287
O10 -0.00062 0.00109 0.00274
O11 -0.00208 0.00064 -0.00099
O12 0.00201 -0.00128 0.00032
O13 0.00155 -0.00137 0.00057
O14 -0.00332 -0.00167 0.00122
O15 -0.00434 -0.00196 -0.00008
O16 0.00120 -0.00005 -0.00122
O17 0.00053 0.00024 -0.00102
O18 0.00001 -0.00301 0.00170
O19 0.00008 -0.00155 0.00044
O20 0.00559 0.00063 -0.00262
O21 0.00000 -0.00129 -0.00253
O22 -0.00069 -0.00229 -0.00011
O23 0.00755 0.00183 0.00461
O24 -0.00117 -0.00003 -0.00351
O25 0.01739 -0.01250 0.00615
O26 0.00943 -0.00228 -0.00207
O27 -0.00201 0.00128 0.00035
O28 -0.00153 0.00304 -0.00089
O29 0.01253 0.02481 -0.01491
O30 0.00701 0.00242 0.00165
O31 0.00308 -0.00035 0.00091
O32 -0.22016 -0.03753 0.03671
O33 -0.00617 -0.00701 -0.01923
O34 0.00209 0.00097 -0.00106
O35 -0.00015 -0.00377 -0.00030
O36 -0.23093 -0.07079 -0.20307
K1 0.00081 -0.00001 -0.00035
K2 0.00090 0.00262 0.00101
K3 0.00083 0.00450 0.00143
K4 0.00647 0.00042 -0.00341
V1 -0.00123 -0.01750 0.01410
V2 0.00033 -0.00052 -0.00123
V3 -0.00674 0.00344 -0.00354
V4 0.70448 -0.05179 0.08093
V5 -0.00228 0.00187 0.00400
V6 0.00113 0.00572 -0.00302
V7 -0.00110 0.00584 -0.00077
V8 -0.00419 -0.00117 0.00187
V9 -0.07144 0.01382 0.06351
V10 -0.01267 0.00258 0.00137
V11 0.00038 -0.00083 -0.00178
V12 -0.00178 -0.01265 0.01368
Rb1 -0.00016 -0.00876 -0.00241
Rb2 -0.00822 0.00841 -0.01106
Rb3 0.00054 0.00073 0.00808
Rb4 -0.01273 0.00403 -0.00626
Ag1 -0.00087 -0.00024 0.00365
Ag2 -0.00643 -0.00101 -0.00108
Ag3 0.00030 0.00080 0.00114
Ag4 -0.00181 -0.01582 -0.00649

V4 moved by 0.00703 0.01325 0.00000; energy -105180.523892
O1 0.00478 -0.00992 0.00530
O2 -0.00005 0.00007 0.00089
O3 -0.00233 0.00166 0.00048
O4 -0.07968 0.32157 0.09602
O5 0.00984 0.10405 -0.09197
O6 0.00022 0.00017 0.00099
O7 0.00263 0.00458 -0.00407
O8 -0.01723 0.00239 0.01256
O9 -0.00842 -0.00782 -0.00703
O10 -0.00028 -0.00126 -0.00329
O11 -0.00184 -0.00066 -0.00327
O12 -0.00227 -0.00248 -0.00247
O13 -0.00051 0.00123 -0.00188
O14 0.00268 -0.00663 0.00455
O15 0.00700 -0.01056 0.00084
O16 -0.00095 0.00445 0.00221
O17 -0.00121 -0.00269 0.00164
O18 0.00742 -0.00318 -0.00147
O19 -0.00305 -0.00511 0.00474
O20 -0.00376 0.00081 0.00202
O21 -0.00058 -0.00127 -0.00318
O22 -0.00148 -0.00407 0.00121
O23 -0.00537 -0.00231 -0.00321
O24 0.00018 -0.00122 0.00209
O25 -0.01127 0.00868 -0.00445
O26 -0.00278 0.00576 0.00223
O27 -0.00579 -0.00008 -0.00449
O28 -0.00031 -0.00280 -0.00069
O29 -0.00745 -0.01393 0.00831
O30 -0.00398 -0.00075 -0.00154
O31 0.00010 -0.00253 0.00055
O32 0.11030 0.06141 -0.00994
O33 0.00600 0.00481 0.01148
O34 0.00299 0.00049 0.00048
O35 0.00442 -0.00115 0.00112
O36 0.18419 0.13759 0.20819
K1 0.00017 0.00146 -0.00349
K2 -0.00123 -0.00066 -0.00018
K3 -0.00016 0.01042 0.00472
K4 -0.00458 -0.00403 0.00274
V1 0.03581 0.05354 -0.03159
V2 -0.00017 -0.00214 0.00291
V3 0.00702 0.00235 -0.00036
V4 -0.28143 -0.67157 -0.17175
V5 0.00361 0.00033 0.00130
V6 -0.00429 0.01160 -0.00662
V7 -0.01178 0.01105 -0.00155
V8 0.01242 -0.00078 -0.00369
V9 0.03884 -0.01068 -0.03498
V10 -0.00019 -0.00366 -0.00350
V11 0.00462 -0.00200 0.00815
V12 0.00385 0.00864 -0.00688
Rb1 0.00802 0.01083 0.00068
Rb2 -0.00323 -0.00428 0.00325
Rb3 -0.00182 -0.00603 0.00496
Rb4 0.00365 -0.00486 0.00046
Ag1 0.00007 -0.00023 -0.00133
Ag2 0.00624 0.00094 0.00184
Ag3 -0.00185 0.00216 -0.00093
Ag4 0.00428 0.01828 0.01086

V4 moved by -0.00703 -0.01325 0.00000; energy -105180.523871
O1 -0.00704 0.01225 -0.00794
O2 -0.00175 -0.00104 -0.00176
O3 0.00296 -0.00426 0.00171
O4 0.08735 -0.33413 -0.10310
O5 -0.00902 -0.09778 0.08438
O6 0.00234 -0.00112 -0.00170
O7 -0.00152 -0.00712 0.00318
O8 0.01581 -0.00174 -0.01184
O9 0.00681 0.00799 0.00558
O10 -0.00007 0.00089 0.00237
O11 0.00005 0.00154 0.00125
O12 0.00235 0.00129 0.00145
O13 0.00087 -0.00058 0.00004
O14 -0.00347 0.00711 -0.00434
O15 -0.00893 0.00850 -0.00107
O16 0.00153 -0.00170 -0.00156
O17 0.00178 0.00358 -0.00311
O18 -0.00835 0.00202 0.00311
O19 0.00132 0.00439 -0.00368
O20 0.00237 0.00103 -0.00104
O21 0.00037 0.00052 0.00144
O22 0.00126 0.00381 -0.00263
O23 0.00738 0.00195 0.00553
O24 -0.00083 0.00013 -0.00270
O25 0.01033 -0.00840 0.00393
O26 0.00241 -0.00316 -0.00024
O27 0.00638 -0.00026 0.00610
O28 -0.00031 0.00172 -0.00161
O29 0.00715 0.01468 -0.00845
O30 0.00521 0.00074 0.00063
O31 0.00180 0.00376 -0.00074
O32 -0.11678 -0.06388 0.01248
O33 -0.00493 -0.00620 -0.01161
O34 -0.00145 0.00152 0.00084
O35 -0.00347 -0.00040 -0.00085
O36 -0.17778 -0.13570 -0.19608
K1 0.00016 -0.00060 0.00148
K2 0.00135 0.00095 0.00054
K3 0.00068 -0.01034 -0.00517
K4 0.00436 0.00345 -0.00217
V1 -0.03285 -0.05703 0.03541
V2 -0.00079 0.00339 0.00007
V3 -0.00877 0.00088 -0.00319
V4 0.27420 0.67825 0.17323
V5 -0.00265 -0.00213 0.00135
V6 0.00607 -0.01112 0.00592
V7 0.01133 -0.00839 0.00074
V8 -0.01153 -0.00189 0.00428
V9 -0.03858 0.01104 0.03599
V10 -0.00257 -0.00008 -0.00042
V11 -0.00637 0.00561 -0.00695
V12 -0.00055 -0.00733 0.00914
Rb1 -0.00813 -0.01133 -0.00059
Rb2 0.00334 0.00478 -0.00345
Rb3 0.00203 0.00514 -0.00503
Rb4 -0.00390 0.00515 0.00004
Ag1 -0.00038 0.00007 0.00176
Ag2 -0.00620 -0.00122 -0.00129
Ag3 0.00220 -0.00112 0.00126
Ag4 -0.00455 -0.01808 -0.01093

V4 moved by 0.00409 0.00243 0.01423; energy -105180.523220
O1 -0.00728 0.00920 -0.00720
O2 -0.00028 -0.00342 -0.00377
O3 -0.00131 0.00140 -0.00235
O4 -0.02844 0.15528 0.11620
O5 0.02283 -0.04391 0.13301
O6 0.00372 -0.00142 -0.00559
O7 -0.00074 0.00221 -0.00795
O8 0.01210 -0.00136 -0.00979
O9 0.00975 0.00387 0.01571
O10 -0.00312 -0.00414 -0.01075
O11 -0.00232 -0.00047 -0.00709
O12 0.00000 -0.00073 -0.00057
O13 -0.00300 0.00398 -0.00526
O14 -0.00207 0.01107 0.00158
O15 0.00460 -0.00852 0.00548
O16 0.00145 -0.00080 -0.00189
O17 0.00240 0.00431 -0.00440
O18 -0.00162 -0.00098 0.00308
O19 -0.00144 -0.00108 -0.00024
O20 0.00098 0.00116 -0.00204
O21 -0.00094 -0.00232 -0.00466
O22 0.00224 -0.00012 0.00489
O23 -0.00747 -0.00378 -0.00552
O24 -0.00122 -0.00074 -0.00299
O25 0.00091 -0.00098 0.00033
O26 -0.00065 0.00330 0.00481
O27 -0.00444 0.00140 -0.00340
O28 0.00018 0.00028 -0.00048
O29 -0.00025 0.00203 -0.00118
O30 -0.00266 -0.00043 0.00082
O31 -0.00042 -0.00240 0.00380
O32 0.00779 0.01260 0.04316
O33 0.00560 0.00009 0.00143
O34 0.00338 0.00160 0.00201
O35 0.00314 0.00146 0.00648
O36 0.29067 0.15092 0.39305
K1 0.00021 -0.00017 0.00206
K2 -0.00085 0.00135 0.00197
K3 -0.00042 0.00587 0.00104
K4 -0.00215 -0.00273 0.02006
V1 -0.03217 -0.04584 0.01695
V2 0.00117 0.00103 0.01596
V3 0.00275 0.00304 0.00875
V4 -0.28168 -0.26193 -0.73957
V5 0.00108 -0.00443 0.00865
V6 0.00246 -0.00570 -0.00830
V7 -0.00408 0.00481 -0.01083
V8 -0.00883 -0.00198 0.00639
V9 -0.01091 0.00004 0.00341
V10 -0.00168 -0.00270 -0.00796
V11 0.00693 0.00059 0.00837
V12 0.00139 0.00003 0.00450
Rb1 0.00242 0.00121 -0.00388
Rb2 0.00960 -0.00451 0.00076
Rb3 -0.00546 0.00397 0.01526
Rb4 0.00989 -0.00600 0.00185
Ag1 -0.00017 0.00010 0.00250
Ag2 0.00192 0.00135 -0.00337
Ag3 0.00145 0.00022 0.00152
Ag4 0.00508 0.02379 0.00514

V4 moved by -0.00409 -0.00243 -0.01423; energy -105180.523357
O1 0.00498 -0.00687 0.00451
O2 -0.00149 0.00240 0.00289
O3 0.00192 -0.00399 0.00456
O4 0.03116 -0.15816 -0.11608
O5 -0.02068 0.05179 -0.13960
O6 -0.00121 0.00047 0.00491
O7 0.00194 -0.00466 0.00708
O8 -0.01351 0.00199 0.01047
O9 -0.01147 -0.00370 -0.01713
O10 0.00274 0.00369 0.00969
O11 0.00053 0.00134 0.00497
O12 0.00008 -0.00048 -0.00049
O13 0.00328 -0.00324 0.00335
O14 0.00133 -0.01047 -0.00123
O15 -0.00654 0.00647 -0.00564
O16 -0.00086 0.00354 0.00253
O17 -0.00182 -0.00338 0.00290
O18 0.00070 -0.00019 -0.00139
O19 -0.00033 0.00027 0.00136
O20 -0.00240 0.00069 0.00303
O21 0.00071 0.00156 0.00286
O22 -0.00241 -0.00018 -0.00620
O23 0.00938 0.00331 0.00781
O24 0.00056 -0.00035 0.00238
O25 -0.00185 0.00123 -0.00082
O26 0.00033 -0.00071 -0.00282
O27 0.00496 -0.00167 0.00490
O28 -0.00081 -0.00136 -0.00179
O29 -0.00012 -0.00131 0.00110
O30 0.00392 0.00042 -0.00181
O31 0.00232 0.00365 -0.00400
O32 -0.00726 -0.01436 -0.04199
O33 -0.00431 -0.00143 -0.00148
O34 -0.00182 0.00041 -0.00072
O35 -0.00216 -0.00304 -0.00620
O36 -0.26695 -0.13675 -0.36607
K1 0.00013 0.00102 -0.00407
K2 0.00094 -0.00104 -0.00160
K3 0.00094 -0.00564 -0.00137
K4 0.00187 0.00205 -0.01902
V1 0.03544 0.04244 -0.01279
V2 -0.00208 0.00028 -0.01292
V3 -0.00437 0.00026 -0.01228
V4 0.25287 0.24408 0.71922
V5 -0.00008 0.00254 -0.00593
V6 -0.00069 0.00624 0.00738
V7 0.00360 -0.00214 0.00997
V8 0.00970 -0.00069 -0.00573
V9 0.01131 0.00013 -0.00298
V10 -0.00115 -0.00106 0.00408
V11 -0.00869 0.00289 -0.00699
V12 0.00195 0.00131 -0.00231
Rb1 -0.00233 -0.00150 0.00396
Rb2 -0.00964 0.00510 -0.00095
Rb3 0.00584 -0.00500 -0.01554
Rb4 -0.00992 0.00615 -0.00137
Ag1 -0.00015 -0.00026 -0.00204
Ag2 -0.00190 -0.00161 0.00388
Ag3 -0.00110 0.00083 -0.00117
Ag4 -0.00529 -0.02332 -0.00530

V5 moved by 0.01500 0.00000 0.00000; energy -105180.524071
O1 -0.00329 0.00234 -0.00121
O2 -0.00585 0.01159 0.00058
O3 0.00331 -0.00527 0.00210
O4 0.00006 -0.00097 -0.00123
O5 -0.00112 -0.00213 0.00153
O6 -0.00228 0.00056 0.00023
O7 0.00196 0.00768 -0.00305
O8 -0.01754 0.00052 0.00936
O9 -0.00126 0.00085 0.00150
O10 0.00127 0.00332 0.00026
O11 -0.00545 0.00091 0.00054
O12 0.00852 0.00274 0.01230
O13 0.21414 -0.21214 0.08835
O14 -0.00322 -0.00474 -0.00474
O15 0.00019 -0.00064 0.00161
O16 0.00426 -0.01312 -0.00392
O17 0.11973 0.07322 -0.00531
O18 0.00612 -0.00144 -0.00300
O19 -0.00427 -0.00416 -0.00113
O20 0.09828 -0.04153 -0.09234
O21 0.20134 0.08199 0.21092
O22 -0.00129 -0.00048 -0.00297
O23 0.00133 0.00170 0.00089
O24 -0.01088 -0.00357 -0.00781
O25 0.00186 -0.00235 0.00169
O26 0.00097 -0.00248 0.00051
O27 -0.00474 0.00614 0.00545
O28 -0.00793 0.01047 0.00568
O29 -0.00624 -0.01627 0.01232
O30 -0.00464 0.00046 0.00388
O31 0.00098 -0.00077 0.00141
O32 -0.00342 -0.00111 0.00268
O33 -0.00203 -0.00202 -0.00247
O34 -0.00409 -0.00355 -0.00357
O35 -0.00042 -0.00043 -0.00229
O36 -0.00115 0.00012 -0.00152
K1 0.01134 0.00171 0.00010
K2 -0.00605 -0.00126 0.00368
K3 -0.00468 -0.00190 0.00287
K4 0.00828 -0.00528 0.00486
V1 0.01015 -0.00397 -0.00638
V2 0.00289 -0.01493 0.00093
V3 -0.00080 0.00346 -0.00291
V4 0.00310 0.00241 0.00004
V5 -0.70165 0.06762 -0.17226
V6 0.00007 0.00650 0.00783
V7 -0.00305 0.00306 0.00047
V8 0.00707 0.04046 -0.03845
V9 0.00600 0.01119 -0.00322
V10 0.00331 0.00445 -0.00070
V11 0.00806 -0.00838 -0.00525
V12 0.07055 0.00542 -0.03082
Rb1 0.00091 -0.00066 -0.00247
Rb2 -0.00134 -0.00062 -0.00047
Rb3 -0.00330 0.00492 -0.00015
Rb4 -0.00628 0.00144 0.00405
Ag1 0.00345 0.00508 0.00176
Ag2 -0.00003 0.00015 -0.00148
Ag3 0.01838 -0.00373 0.01212
Ag4 0.00039 -0.00257 -0.00139

V5 moved by -0.01500 0.00000 0.00000; energy -105180.524058
O1 0.00105 -0.00006 -0.00143
O2 0.00398 -0.01241 -0.00144
O3 -0.00263 0.00262 0.00011
O4 -0.00070 0.00107 0.00028
O5 0.00199 0.00338 -0.00209
O6 0.00478 -0.00150 -0.00091
O7 -0.00084 -0.01019 0.00215
O8 0.01583 0.00020 -0.00849
O9 -0.00054 -0.00067 -0.00326
O10 -0.00160 -0.00370 -0.00114
O11 0.00365 -0.00008 -0.00261
O12 -0.00833 -0.00387 -0.01315
O13 -0.21837 0.22385 -0.09518
O14 0.00249 0.00520 0.00512
O15 -0.00223 -0.00129 -0.00185
O16 -0.00362 0.01565 0.00448
O17 -0.12343 -0.07938 0.00587
O18 -0.00708 0.00029 0.00466
O19 0.00253 0.00340 0.00223
O20 -0.09476 0.04059 0.08602
O21 -0.19713 -0.07875 -0.20154
O22 0.00111 0.00021 0.00163
O23 0.00075 -0.00206 0.00149
O24 0.01028 0.00267 0.00747
O25 -0.00260 0.00247 -0.00210
O26 -0.00131 0.00503 0.00147
O27 0.00530 -0.00655 -0.00402
O28 0.00733 -0.01157 -0.00799
O29 0.00602 0.01735 -0.01262
O30 0.00590 -0.00047 -0.00483
O31 0.00093 0.00205 -0.00164
O32 0.00387 -0.00133 -0.00239
O33 0.00300 0.00056 0.00215
O34 0.00560 0.00550 0.00484
O35 0.00137 -0.00114 0.00255
O36 0.00078 -0.00005 0.00258
K1 -0.01113 -0.00091 -0.00211
K2 0.00616 0.00162 -0.00328
K3 0.00517 0.00204 -0.00328
K4 -0.00852 0.00475 -0.00431
V1 -0.00678 0.00048 0.01068
V2 -0.00383 0.01605 0.00196
V3 -0.00098 -0.00022 -0.00071
V4 -0.00239 -0.00177 0.00110
V5 0.70223 -0.07450 0.17452
V6 0.00169 -0.00599 -0.00865
V7 0.00268 -0.00047 -0.00121
V8 -0.00611 -0.04299 0.03880
V9 -0.00598 -0.01080 0.00455
V10 -0.00609 -0.00817 -0.00316
V11 -0.00981 0.01204 0.00656
V12 -0.06732 -0.00451 0.03261
Rb1 -0.00085 0.00029 0.00255
Rb2 0.00137 0.00116 0.00022
Rb3 0.00351 -0.00584 0.00007
Rb4 0.00602 -0.00117 -0.00354
Ag1 -0.00377 -0.00520 -0.00129
Ag2 0.00002 -0.00040 0.00197
Ag3 -0.01800 0.00475 -0.01171
Ag4 -0.00064 0.00274 0.00125

V5 moved by 0.00703 0.01325 0.00000; energy -105180.524119
O1 -0.00367 0.00370 -0.00152
O2 0.00166 0.00147 -0.00051
O3 -0.00099 -0.01292 0.00465
O4 0.00032 -0.00172 -0.00184
O5 -0.00219 -0.00518 0.00314
O6 0.00125 -0.00296 -0.00165
O7 0.00254 -0.00341 -0.00128
O8 -0.02757 -0.00002 0.01541
O9 -0.00096 0.00106 0.00237
O10 0.00262 -0.00118 -0.00029
O11 0.00145 0.00020 -0.00196
O12 0.00904 0.00326 0.01892
O13 -0.09203 0.23794 -0.05342
O14 -0.00095 0.00301 0.00028
O15 -0.00146 0.00013 -0.00072
O16 0.00464 -0.02033 -0.00585
O17 0.13574 0.16093 -0.01952
O18 0.00102 0.00008 -0.00202
O19 -0.00707 -0.00588 -0.00215
O20 0.02140 0.03742 -0.00802
O21 0.16013 0.14853 0.20242
O22 0.00011 0.00082 -0.00077
O23 0.00050 -0.00137 0.00304
O24 -0.00322 0.00242 0.00138
O25 0.00009 -0.00108 0.00115
O26 0.00051 -0.00377 0.00179
O27 0.00399 0.00172 -0.00079
O28 -0.00313 0.00190 0.00035
O29 -0.00251 -0.00272 0.00284
O30 0.00171 -0.00127 -0.00085
O31 0.00086 0.00141 0.00026
O32 0.00026 -0.00154 0.00056
O33 0.00026 -0.00277 -0.00139
O34 -0.00377 -0.00320 -0.00224
O35 -0.00042 -0.00005 -0.00260
O36 0.00083 -0.00047 0.00255
K1 0.00709 -0.00280 0.00131
K2 -0.00396 0.01018 0.01061
K3 -0.00305 -0.00467 0.00353
K4 -0.00471 0.00130 -0.00149
V1 0.01463 -0.00486 -0.01088
V2 -0.00424 0.00416 0.00211
V3 0.00096 0.01539 -0.00538
V4 -0.00080 0.00380 -0.00261
V5 -0.25736 -0.64555 -0.08588
V6 0.00319 -0.00179 0.00311
V7 -0.00017 0.00018 0.00214
V8 0.01939 0.06819 -0.06224
V9 0.00216 0.00407 -0.00073
V10 -0.00044 0.00351 -0.00030
V11 -0.00650 0.00435 0.00413
V12 0.01639 -0.00506 -0.01001
Rb1 0.00013 -0.00097 -0.00055
Rb2 -0.00245 0.00065 -0.00104
Rb3 0.00242 0.01369 0.00791
Rb4 -0.00087 0.00083 -0.00933
Ag1 0.00331 0.00516 0.00156
Ag2 0.00040 0.00056 -0.00322
Ag3 0.01391 -0.00460 0.00670
Ag4 -0.00040 0.00012 -0.00115

V5 moved by -0.00703 -0.01325 0.00000; energy -105180.524034
O1 0.00151 -0.00151 -0.00108
O2 -0.00347 -0.00249 -0.00033
O3 0.00167 0.01001 -0.00231
O4 -0.00096 0.00184 0.00087
O5 0.00311 0.00650 -0.00377
O6 0.00143 0.00199 0.00091
O7 -0.00140 0.00096 0.00039
O8 0.02633 0.00073 -0.01484
O9 -0.00083 -0.00090 -0.00417
O10 -0.00301 0.00082 -0.00061
O11 -0.00333 0.00068 -0.00004
O12 -0.00902 -0.00444 -0.02011
O13 0.08494 -0.23395 0.05023
O14 0.00023 -0.00272 -0.00003
O15 -0.00057 -0.00209 0.00048
O16 -0.00406 0.02316 0.00641
O17 -0.14801 -0.17598 0.02336
O18 -0.00202 -0.00127 0.00370
O19 0.00541 0.00507 0.00342
O20 -0.02305 -0.03608 0.00955
O21 -0.15535 -0.14868 -0.19228
O22 -0.00031 -0.00114 -0.00059
O23 0.00164 0.00104 -0.00059
O24 0.00270 -0.00335 -0.00179
O25 -0.00087 0.00123 -0.00158
O26 -0.00088 0.00644 0.00019
O27 -0.00354 -0.00203 0.00235
O28 0.00262 -0.00303 -0.00269
O29 0.00235 0.00399 -0.00326
O30 -0.00055 0.00129 -0.00004
O31 0.00105 -0.00010 -0.00052
O32 0.00020 -0.00088 -0.00028
O33 0.00069 0.00137 0.00110
O34 0.00528 0.00521 0.00351
O35 0.00138 -0.00154 0.00290
O36 -0.00120 0.00055 -0.00154
K1 -0.00691 0.00376 -0.00337
K2 0.00422 -0.01006 -0.01048
K3 0.00357 0.00488 -0.00392
K4 0.00456 -0.00193 0.00212
V1 -0.01154 0.00149 0.01541
V2 0.00320 -0.00295 0.00085
V3 -0.00295 -0.01199 0.00165
V4 0.00150 -0.00321 0.00384
V5 0.27515 0.65784 0.07093
V6 -0.00148 0.00255 -0.00400
V7 -0.00020 0.00241 -0.00288
V8 -0.01887 -0.07209 0.06416
V9 -0.00217 -0.00382 0.00209
V10 -0.00226 -0.00734 -0.00356
V11 0.00492 -0.00089 -0.00296
V12 -0.01406 0.00576 0.01247
Rb1 -0.00008 0.00061 0.00065
Rb2 0.00253 -0.00011 0.00080
Rb3 -0.00221 -0.01450 -0.00783
Rb4 0.00058 -0.00062 0.00984
Ag1 -0.00360 -0.00536 -0.00110
Ag2 -0.00042 -0.00082 0.00376
Ag3 -0.01375 0.00564 -0.00641
Ag4 0.00014 0.00006 0.00102

V5 moved by 0.00409 0.00243 0.01423; energy -105180.523243
O1 0.00009 0.00105 -0.00069
O2 -0.00505 0.00801 0.00568
O3 0.00196 -0.00214 0.00471
O4 0.00116 -0.00443 -0.00457
O5 0.00118 0.00171 -0.00279
O6 -0.00230 -0.00022 0.00345
O7 -0.00060 -0.00246 0.00215
O8 -0.00114 -0.00028 0.00029
O9 -0.00144 -0.00048 -0.00321
O10 0.00294 0.00079 0.00560
O11 0.00068 0.00296 0.00494
O12 0.00475 0.00489 0.00301
O13 0.11083 -0.09778 0.11412
O14 -0.00093 -0.00430 -0.00375
O15 -0.00304 0.00064 -0.00320
O16 0.00023 0.00203 0.00046
O17 0.02337 0.00730 0.04082
O18 0.00164 -0.00375 -0.00753
O19 -0.00275 -0.00300 0.00199
O20 -0.03046 0.04141 0.12805
O21 0.27033 0.16261 0.40818
O22 -0.00165 -0.00101 -0.00669
O23 0.00250 0.00155 0.00240
O24 0.00694 0.00690 0.01608
O25 -0.00148 0.00171 -0.00224
O26 0.00122 -0.00162 -0.00226
O27 0.01116 -0.00775 0.00217
O28 0.00376 -0.00908 -0.00663
O29 0.00419 0.01214 -0.00933
O30 0.00049 -0.00022 -0.00161
O31 0.00145 0.00341 -0.00552
O32 0.00438 -0.00117 -0.00348
O33 0.00047 -0.00058 0.00004
O34 -0.00650 -0.00476 -0.00565
O35 -0.00431 -0.00165 -0.01003
O36 -0.00243 0.00019 -0.00308
K1 0.00175 0.00152 -0.00423
K2 0.00000 0.01011 0.00095
K3 -0.00241 -0.00069 0.01870
K4 0.00457 -0.00358 0.00135
V1 0.00186 -0.00204 0.00462
V2 0.00115 -0.00406 -0.00887
V3 -0.00105 0.00153 -0.00719
V4 -0.00186 0.00268 0.00770
V5 -0.35934 -0.11192 -0.74096
V6 0.00400 0.00799 0.00723
V7 0.00044 0.00263 0.01435
V8 -0.00530 -0.00800 -0.00278
V9 -0.00449 -0.00718 0.00607
V10 0.00142 0.00067 0.00842
V11 -0.00707 0.00656 -0.00801
V12 -0.05082 -0.00917 0.01201
Rb1 -0.00055 0.00010 0.00314
Rb2 0.00061 -0.00131 0.00180
Rb3 -0.00096 0.01245 0.00153
Rb4 0.00020 -0.00753 0.01534
Ag1 0.00171 0.00103 -0.00302
Ag2 0.00019 -0.00026 0.00243
Ag3 0.02414 -0.00542 0.00631
Ag4 0.00018 0.00129 0.00123

V5 moved by -0.00409 -0.00243 -0.01423; energy -105180.523380
O1 -0.00234 0.00124 -0.00192
O2 0.00318 -0.00883 -0.00647
O3 -0.00127 -0.00045 -0.00250
O4 -0.00176 0.00442 0.00355
O5 -0.00032 -0.00048 0.00224
O6 0.00482 -0.00072 -0.00412
O7 0.00170 -0.00005 -0.00299
O8 -0.00067 0.00097 0.00068
O9 -0.00037 0.00066 0.00145
O10 -0.00328 -0.00114 -0.00649
O11 -0.00249 -0.00205 -0.00690
O12 -0.00439 -0.00581 -0.00376
O13 -0.11091 0.10245 -0.11460
O14 0.00024 0.00467 0.00401
O15 0.00096 -0.00253 0.00295
O16 0.00038 0.00050 0.00012
O17 -0.02214 -0.00671 -0.04122
O18 -0.00246 0.00264 0.00922
O19 0.00102 0.00228 -0.00098
O20 0.03530 -0.04145 -0.13217
O21 -0.24626 -0.15059 -0.38163
O22 0.00146 0.00074 0.00524
O23 -0.00041 -0.00190 -0.00007
O24 -0.00757 -0.00791 -0.01631
O25 0.00072 -0.00157 0.00181
O26 -0.00156 0.00414 0.00425
O27 -0.01040 0.00729 -0.00058
O28 -0.00436 0.00795 0.00428
O29 -0.00440 -0.01102 0.00897
O30 0.00068 0.00021 0.00072
O31 0.00043 -0.00216 0.00532
O32 -0.00388 -0.00127 0.00374
O33 0.00048 -0.00088 -0.00039
O34 0.00788 0.00666 0.00689
O35 0.00518 0.00008 0.01012
O36 0.00206 -0.00013 0.00410
K1 -0.00133 -0.00066 0.00221
K2 0.00012 -0.00990 -0.00052
K3 0.00282 0.00084 -0.01866
K4 -0.00469 0.00298 -0.00069
V1 0.00157 -0.00145 -0.00041
V2 -0.00208 0.00517 0.01170
V3 -0.00076 0.00166 0.00362
V4 0.00252 -0.00197 -0.00649
V5 0.32916 0.09485 0.71833
V6 -0.00239 -0.00745 -0.00786
V7 -0.00072 -0.00004 -0.01501
V8 0.00613 0.00576 0.00243
V9 0.00449 0.00754 -0.00467
V10 -0.00408 -0.00431 -0.01225
V11 0.00533 -0.00294 0.00909
V12 0.05407 0.01031 -0.00989
Rb1 0.00059 -0.00046 -0.00305
Rb2 -0.00058 0.00182 -0.00205
Rb3 0.00116 -0.01308 -0.00161
Rb4 -0.00047 0.00801 -0.01503
Ag1 -0.00202 -0.00116 0.00346
Ag2 -0.00020 0.00001 -0.00190
Ag3 -0.02349 0.00637 -0.00598
Ag4 -0.00041 -0.00112 -0.00135

V6 moved by 0.01500 0.00000 0.00000; energy -105180.524059
O1 -0.00497 0.00405 -0.00065
O2 -0.00170 0.00053 0.00093
O3 0.00110 -0.00507 0.00258
O4 0.00279 0.00242 -0.00173
O5 -0.00027 0.00200 -0.00047
O6 -0.00278 -0.00116 0.00267
O7 0.00031 -0.00105 -0.00007
O8 -0.00023 0.00001 0.00069
O9 -0.00680 -0.00180 -0.00389
O10 -0.00212 0.00062 -0.00161
O11 -0.00080 0.00163 0.00118
O12 0.00021 -0.00179 -0.00354
O13 0.00237 -0.00144 -0.00066
O14 0.15482 -0.17325 -0.05290
O15 -0.01825 0.01195 -0.00609
O16 0.00112 0.00044 -0.00032
O17 0.00156 0.00140 -0.00355
O18 0.22158 0.04227 -0.03074
O19 0.04212 0.00039 -0.00666
O20 -0.00824 -0.00186 -0.00198
O21 0.00096 -0.00063 -0.00097
O22 0.21852 0.06733 0.19713
O23 0.00220 -0.00462 0.00354
O24 -0.00172 -0.00043 0.00154
O25 0.00273 0.00075 -0.00008
O26 0.00071 -0.00227 0.00076
O27 -0.00103 0.00112 -0.00065
O28 -0.01090 0.00366 0.00230
O29 -0.00223 0.00167 -0.00129
O30 -0.00570 0.00049 0.00287
O31 -0.01139 -0.02294 0.01488
O32 -0.00034 0.00128 -0.00078
O33 0.00102 0.00232 0.00011
O34 0.00167 0.00061 0.00389
O35 0.00776 0.00549 0.01931
O36 0.00054 0.00217 -0.00012
K1 0.00060 -0.00029 -0.01002
K2 0.00765 -0.00830 0.01083
K3 -0.00591 -0.00052 0.00342
K4 -0.00088 -0.00513 -0.00128
V1 0.00679 -0.00337 0.00379
V2 0.00404 0.00068 0.00007
V3 0.00116 0.01766 -0.01369
V4 0.00008 -0.00545 0.00335
V5 -0.00040 0.00221 0.00447
V6 -0.70678 0.06081 -0.06916
V7 0.07015 -0.01289 -0.06394
V8 -0.00043 -0.00078 0.00293
V9 0.00088 -0.00449 0.00114
V10 0.00203 0.01068 -0.01490
V11 0.00162 -0.00082 -0.00258
V12 0.01432 -0.00422 -0.00251
Rb1 0.01256 -0.00431 0.00708
Rb2 -0.00087 -0.00195 -0.00094
Rb3 -0.00051 -0.00006 -0.00062
Rb4 0.00014 0.00830 0.00261
Ag1 -0.00028 -0.00035 -0.00083
Ag2 0.00230 0.01476 0.00706
Ag3 0.00086 0.00061 -0.00322
Ag4 0.00625 0.00094 0.00132

V6 moved by -0.01500 0.00000 0.00000; energy -105180.524129
O1 0.00274 -0.00179 -0.00193
O2 -0.00011 -0.00144 -0.00176
O3 -0.00039 0.00224 -0.00028
O4 -0.00340 -0.00228 0.00074
O5 0.00115 -0.00069 -0.00011
O6 0.00507 0.00027 -0.00320
O7 0.00080 -0.00148 -0.00081
O8 -0.00131 0.00069 0.00015
O9 0.00500 0.00200 0.00217
O10 0.00172 -0.00096 0.00065
O11 -0.00102 -0.00074 -0.00318
O12 -0.00013 0.00057 0.00244
O13 -0.00192 0.00204 -0.00115
O14 -0.15449 0.18058 0.05424
O15 0.01617 -0.01387 0.00597
O16 -0.00052 0.00232 0.00098
O17 -0.00093 -0.00047 0.00207
O18 -0.20287 -0.04010 0.02625
O19 -0.04336 -0.00116 0.00708
O20 0.00687 0.00363 0.00279
O21 -0.00116 -0.00014 -0.00082
O22 -0.22277 -0.07208 -0.21158
O23 -0.00033 0.00423 -0.00142
O24 0.00099 -0.00069 -0.00224
O25 -0.00340 -0.00067 -0.00033
O26 -0.00106 0.00484 0.00124
O27 0.00151 -0.00142 0.00217
O28 0.01048 -0.00480 -0.00469
O29 0.00196 -0.00079 0.00109
O30 0.00683 -0.00049 -0.00373
O31 0.01318 0.02401 -0.01491
O32 0.00073 -0.00370 0.00107
O33 -0.00007 -0.00375 -0.00047
O34 -0.00012 0.00138 -0.00255
O35 -0.00683 -0.00702 -0.01894
O36 -0.00089 -0.00205 0.00112
K1 -0.00018 0.00113 0.00796
K2 -0.00740 0.00841 -0.01022
K3 0.00638 0.00069 -0.00381
K4 0.00069 0.00446 0.00185
V1 -0.00348 -0.00011 0.00050
V2 -0.00483 0.00051 0.00286
V3 -0.00204 -0.01373 0.00999
V4 0.00066 0.00598 -0.00209
V5 0.00121 -0.00392 -0.00167
V6 0.68935 -0.06641 0.08842
V7 -0.06929 0.01531 0.06189
V8 0.00136 -0.00189 -0.00235
V9 -0.00080 0.00497 0.00020
V10 -0.00474 -0.01430 0.01082
V11 -0.00326 0.00436 0.00379
V12 -0.01100 0.00563 0.00496
Rb1 -0.01258 0.00400 -0.00715
Rb2 0.00091 0.00246 0.00068
Rb3 0.00072 -0.00086 0.00051
Rb4 -0.00043 -0.00783 -0.00209
Ag1 -0.00006 0.00021 0.00128
Ag2 -0.00224 -0.01490 -0.00651
Ag3 -0.00053 0.00043 0.00353
Ag4 -0.00650 -0.00083 -0.00147

V6 moved by 0.00703 0.01325 0.00000; energy -105180.524027
O1 -0.00360 0.00379 -0.00174
O2 -0.00208 0.00243 0.00139
O3 0.00635 -0.01343 0.00769
O4 0.00305 -0.00728 0.00409
O5 -0.00156 -0.00382 0.00392
O6 -0.01646 0.00159 0.01185
O7 -0.00107 -0.00482 0.00205
O8 -0.00161 0.00100 0.00205
O9 -0.00682 -0.00185 -0.00490
O10 -0.00252 -0.00195 -0.00276
O11 -0.00130 -0.00087 -0.00373
O12 -0.00007 -0.00149 -0.00301
O13 -0.00537 0.00023 -0.00559
O14 -0.09069 0.30770 0.10498
O15 -0.01170 0.00813 -0.00401
O16 0.00113 0.00221 0.00202
O17 0.00255 0.00704 -0.00470
O18 0.12306 0.06690 -0.00984
O19 0.00628 0.10444 -0.08737
O20 -0.00554 -0.00014 -0.00104
O21 -0.00088 -0.00112 -0.00315
O22 0.16822 0.13328 0.19541
O23 -0.00674 -0.00813 -0.00591
O24 0.00197 -0.00097 -0.00041
O25 0.00774 -0.00966 0.00084
O26 -0.00022 -0.00121 0.00120
O27 -0.00060 0.00083 -0.00017
O28 -0.00287 0.00431 0.00024
O29 -0.00085 -0.00302 0.00054
O30 -0.00229 -0.00006 0.00104
O31 -0.00630 -0.01360 0.00862
O32 0.00810 -0.00367 -0.00239
O33 0.00428 -0.00117 0.00057
O34 0.00135 0.00043 0.00303
O35 0.00663 0.00490 0.01204
O36 -0.00177 -0.00367 0.00208
K1 -0.00173 -0.00606 0.00297
K2 -0.00384 -0.00457 0.00361
K3 -0.00395 -0.00326 0.00245
K4 -0.00052 0.01038 0.00487
V1 0.00893 -0.00080 0.00311
V2 0.01206 0.00133 -0.00218
V3 0.03602 0.05955 -0.03346
V4 -0.00454 0.01157 -0.00473
V5 0.00565 -0.00459 0.00930
V6 -0.26708 -0.65940 -0.17356
V7 0.03868 -0.01059 -0.03772
V8 0.00025 -0.00492 0.00112
V9 -0.01174 0.01008 -0.00005
V10 0.00056 0.00603 -0.01022
V11 0.00252 0.00350 0.00085
V12 0.00302 -0.00100 -0.00049
Rb1 0.00336 -0.00526 0.00015
Rb2 -0.00130 -0.00040 -0.00040
Rb3 0.00013 0.00059 -0.00241
Rb4 0.00704 0.01053 0.00105
Ag1 -0.00240 0.00172 -0.00104
Ag2 0.00471 0.01687 0.01180
Ag3 0.00036 0.00035 -0.00137
Ag4 0.00605 0.00105 0.00141

V6 moved by -0.00703 -0.01325 0.00000; energy -105180.524008
O1 0.00145 -0.00161 -0.00084
O2 0.00028 -0.00337 -0.00224
O3 -0.00561 0.01069 -0.00543
O4 -0.00363 0.00727 -0.00497
O5 0.00243 0.00502 -0.00445
O6 0.01894 -0.00251 -0.01251
O7 0.00220 0.00231 -0.00294
O8 0.00010 -0.00032 -0.00126
O9 0.00507 0.00203 0.00317
O10 0.00216 0.00156 0.00182
O11 -0.00053 0.00173 0.00165
O12 0.00013 0.00027 0.00196
O13 0.00566 0.00046 0.00366
O14 0.08225 -0.29716 -0.09889
O15 0.00986 -0.01025 0.00389
O16 -0.00055 0.00055 -0.00136
O17 -0.00197 -0.00613 0.00322
O18 -0.11636 -0.06782 0.00925
O19 -0.00777 -0.11076 0.09575
O20 0.00414 0.00200 0.00201
O21 0.00064 0.00035 0.00134
O22 -0.17444 -0.13532 -0.20765
O23 0.00864 0.00783 0.00796
O24 -0.00263 -0.00011 -0.00023
O25 -0.00857 0.00989 -0.00124
O26 -0.00016 0.00387 0.00083
O27 0.00110 -0.00113 0.00169
O28 0.00222 -0.00530 -0.00248
O29 0.00063 0.00407 -0.00082
O30 0.00351 0.00007 -0.00196
O31 0.00828 0.01510 -0.00893
O32 -0.00765 0.00124 0.00269
O33 -0.00334 -0.00033 -0.00094
O34 0.00018 0.00158 -0.00173
O35 -0.00580 -0.00655 -0.01200
O36 0.00143 0.00371 -0.00100
K1 0.00208 0.00689 -0.00501
K2 0.00393 0.00492 -0.00328
K3 0.00448 0.00343 -0.00281
K4 0.00030 -0.01090 -0.00422
V1 -0.00569 -0.00257 0.00118
V2 -0.01298 -0.00010 0.00515
V3 -0.03752 -0.05630 0.03046
V4 0.00519 -0.01082 0.00586
V5 -0.00462 0.00273 -0.00654
V6 0.27446 0.65681 0.17227
V7 -0.03924 0.01324 0.03725
V8 0.00069 0.00224 -0.00053
V9 0.01186 -0.00972 0.00145
V10 -0.00328 -0.00993 0.00636
V11 -0.00419 0.00005 0.00046
V12 0.00032 0.00214 0.00283
Rb1 -0.00331 0.00489 -0.00009
Rb2 0.00135 0.00096 0.00014
Rb3 0.00009 -0.00152 0.00233
Rb4 -0.00717 -0.01013 -0.00059
Ag1 0.00206 -0.00188 0.00150
Ag2 -0.00472 -0.01718 -0.01137
Ag3 -0.00004 0.00069 0.00173
Ag4 -0.00636 -0.00088 -0.00158

V6 moved by 0.00409 0.00243 0.01423; energy -105180.523363
O1 -0.00265 0.00346 -0.00447
O2 0.00006 -0.00230 -0.00251
O3 -0.00527 0.00662 -0.00429
O4 -0.00195 0.01195 0.00060
O5 0.00019 0.00047 -0.00139
O6 0.01386 -0.00202 -0.00960
O7 0.00252 0.00243 -0.00399
O8 0.00221 -0.00064 -0.00523
O9 -0.00891 -0.00343 -0.00732
O10 -0.00006 -0.00036 -0.00021
O11 -0.00186 -0.00177 -0.00502
O12 -0.00290 -0.00434 -0.01072
O13 -0.00377 0.00199 -0.00457
O14 -0.04063 0.15963 0.12291
O15 0.00032 -0.00196 0.00027
O16 0.00079 -0.00086 -0.00268
O17 -0.00224 0.00358 -0.00954
O18 0.01148 0.01378 0.04226
O19 0.02238 -0.05353 0.13677
O20 -0.00411 0.00058 0.00212
O21 -0.00172 -0.00130 -0.00699
O22 0.25690 0.13786 0.37006
O23 0.01123 0.00220 0.01867
O24 0.00216 -0.00008 0.00088
O25 0.00508 -0.00745 0.00582
O26 0.00017 0.00212 0.00149
O27 -0.00306 0.00323 -0.00354
O28 -0.00065 0.00161 0.00287
O29 -0.00133 -0.00251 0.00358
O30 0.00207 0.00020 -0.00311
O31 0.00080 0.00198 -0.00108
O32 -0.00131 -0.00153 0.00261
O33 0.00288 0.00158 0.00592
O34 -0.00008 0.00081 -0.00188
O35 0.00618 0.00028 0.00216
O36 0.00239 0.00030 0.00606
K1 -0.00632 0.00392 0.01303
K2 0.00915 -0.00449 0.00049
K3 -0.00163 -0.00183 0.01880
K4 -0.00075 0.00590 0.00140
V1 0.00466 -0.00018 0.01262
V2 -0.00933 -0.00002 0.00680
V3 -0.03616 -0.04080 0.00811
V4 0.00185 -0.00669 -0.00697
V5 0.00915 -0.00128 0.00867
V6 -0.23921 -0.24544 -0.72233
V7 -0.01103 0.00053 0.00127
V8 0.00166 -0.00185 0.01535
V9 -0.00365 0.00351 -0.00976
V10 -0.00155 -0.00227 0.00129
V11 0.00032 -0.00109 0.00820
V12 0.00138 -0.00006 -0.00453
Rb1 0.01008 -0.00659 0.00180
Rb2 -0.00094 0.00158 0.00186
Rb3 0.00010 -0.00113 0.00307
Rb4 0.00186 0.00112 -0.00344
Ag1 0.00112 -0.00048 0.00156
Ag2 0.00592 0.02293 0.00683
Ag3 0.00014 0.00074 0.00235
Ag4 0.00199 0.00142 -0.00338

V6 moved by -0.00409 -0.00243 -0.01423; energy -105180.523200
O1 0.00052 -0.00129 0.00189
O2 -0.00188 0.00137 0.00168
O3 0.00604 -0.00937 0.00660
O4 0.00132 -0.01211 -0.00162
O5 0.00071 0.00081 0.00080
O6 -0.01142 0.00112 0.00900
O7 -0.00142 -0.00500 0.00313
O8 -0.00367 0.00133 0.00599
O9 0.00727 0.00370 0.00562
O10 -0.00029 -0.00001 -0.00069
O11 0.00005 0.00265 0.00300
O12 0.00300 0.00321 0.00980
O13 0.00412 -0.00137 0.00275
O14 0.03619 -0.15600 -0.12356
O15 -0.00215 -0.00012 -0.00042
O16 -0.00025 0.00369 0.00336
O17 0.00270 -0.00275 0.00801
O18 -0.01251 -0.01562 -0.04159
O19 -0.02531 0.04624 -0.13024
O20 0.00266 0.00128 -0.00107
O21 0.00147 0.00054 0.00528
O22 -0.28058 -0.15250 -0.39855
O23 -0.00924 -0.00255 -0.01670
O24 -0.00284 -0.00101 -0.00147
O25 -0.00590 0.00766 -0.00628
O26 -0.00055 0.00057 0.00052
O27 0.00365 -0.00363 0.00513
O28 -0.00005 -0.00259 -0.00512
O29 0.00111 0.00355 -0.00386
O30 -0.00083 -0.00020 0.00218
O31 0.00125 -0.00043 0.00067
O32 0.00177 -0.00090 -0.00236
O33 -0.00196 -0.00305 -0.00629
O34 0.00162 0.00121 0.00318
O35 -0.00560 -0.00197 -0.00221
O36 -0.00279 -0.00024 -0.00509
K1 0.00649 -0.00299 -0.01489
K2 -0.00893 0.00476 -0.00020
K3 0.00220 0.00207 -0.01962
K4 0.00054 -0.00656 -0.00086
V1 -0.00154 -0.00324 -0.00834
V2 0.00843 0.00126 -0.00391
V3 0.03444 0.04413 -0.01153
V4 -0.00118 0.00741 0.00830
V5 -0.00807 -0.00043 -0.00609
V6 0.27015 0.26438 0.74491
V7 0.01032 0.00233 -0.00109
V8 -0.00076 -0.00092 -0.01482
V9 0.00377 -0.00317 0.01121
V10 -0.00122 -0.00167 -0.00506
V11 -0.00205 0.00471 -0.00696
V12 0.00203 0.00121 0.00682
Rb1 -0.01027 0.00637 -0.00174
Rb2 0.00103 -0.00104 -0.00211
Rb3 0.00012 0.00021 -0.00318
Rb4 -0.00216 -0.00091 0.00391
Ag1 -0.00147 0.00031 -0.00112
Ag2 -0.00600 -0.02350 -0.00632
Ag3 0.00019 0.00030 -0.00202
Ag4 -0.00227 -0.00126 0.00325

V7 moved by 0.01500 0.00000 0.00000; energy -105180.524231
O1 -0.00107 0.00455 0.00340
O2 0.00000 -0.00234 -0.00208
O3 0.00195 -0.00388 0.00270
O4 -0.00394 0.01036 -0.00002
O5 0.00091 0.00596 -0.00044
O6 -0.00313 0.00026 0.00273
O7 -0.00061 -0.00366 0.00069
O8 -0.00519 0.00109 0.00402
O9 -0.00565 0.00170 0.00197
O10 -0.00169 0.00010 -0.00385
O11 -0.00097 0.00113 0.00094
O12 -0.00334 -0.00362 -0.00342
O13 0.00120 0.00034 0.00042
O14 -0.00830 0.01253 0.00729
O15 0.23386 -0.21315 0.11340
O16 0.00087 -0.00079 0.00054
O17 0.00056 -0.00061 0.00121
O18 0.11433 -0.03978 -0.08743
O19 -0.00921 -0.01898 0.01571
O20 0.00561 -0.00011 -0.00326
O21 -0.00066 -0.00004 -0.00387
O22 -0.01220 -0.00567 -0.00780
O23 -0.00064 -0.00172 -0.00057
O24 -0.00158 -0.00122 -0.00085
O25 0.00243 -0.00619 0.00192
O26 0.00344 -0.01005 -0.00175
O27 -0.00315 0.00150 0.00039
O28 -0.00339 -0.00416 -0.00546
O29 -0.00258 -0.00358 -0.00110
O30 -0.01112 -0.00158 0.00606
O31 0.10656 0.07930 -0.00577
O32 0.00027 -0.00034 -0.00046
O33 0.00168 0.00076 -0.00001
O34 0.00899 0.00557 0.01089
O35 0.15526 0.06692 0.17450
O36 0.00077 0.00418 0.00198
K1 0.00131 -0.00011 -0.00382
K2 -0.00738 0.00213 0.00257
K3 0.01205 -0.00242 0.00868
K4 0.00049 -0.00321 -0.00041
V1 0.00882 -0.01048 -0.00750
V2 0.00280 0.00296 0.00248
V3 0.00815 0.01296 -0.00639
V4 0.00122 -0.01322 -0.00142
V5 -0.00240 0.00065 0.00253
V6 0.07054 0.00751 -0.03261
V7 -0.67972 0.08142 -0.17206
V8 0.00436 0.00293 0.00021
V9 -0.00341 0.00426 -0.00138
V10 -0.00179 0.03217 -0.03757
V11 0.00520 0.00092 -0.00593
V12 0.00142 0.00640 0.00854
Rb1 0.01253 0.00181 0.00095
Rb2 -0.00116 0.00661 0.00130
Rb3 -0.00058 -0.00121 -0.00051
Rb4 -0.00515 -0.00227 0.00289
Ag1 -0.00056 0.00026 -0.00089
Ag2 0.00327 0.00390 0.00226
Ag3 -0.00509 -0.00179 0.00810
Ag4 0.01482 -0.00691 0.00736

V7 moved by -0.01500 0.00000 0.00000; energy -105180.524238
O1 -0.00109 -0.00229 -0.00591
O2 -0.00179 0.00139 0.00121
O3 -0.00128 0.00124 -0.00050
O4 0.00333 -0.01034 -0.00092
O5 -0.00002 -0.00469 -0.00011
O6 0.00568 -0.00120 -0.00343
O7 0.00176 0.00119 -0.00162
O8 0.00362 -0.00038 -0.00319
O9 0.00382 -0.00146 -0.00365
O10 0.00133 -0.00048 0.00289
O11 -0.00086 -0.00027 -0.00302
O12 0.00341 0.00243 0.00237
O13 -0.00084 0.00032 -0.00226
O14 0.00752 -0.01203 -0.00698
O15 -0.22935 0.19930 -0.10628
O16 -0.00031 0.00359 0.00011
O17 0.00000 0.00149 -0.00267
O18 -0.12230 0.04152 0.09770
O19 0.00747 0.01813 -0.01458
O20 -0.00693 0.00194 0.00418
O21 0.00041 -0.00072 0.00208
O22 0.01194 0.00524 0.00609
O23 0.00268 0.00136 0.00290
O24 0.00090 0.00011 0.00020
O25 -0.00317 0.00633 -0.00232
O26 -0.00387 0.01288 0.00382
O27 0.00370 -0.00186 0.00117
O28 0.00274 0.00310 0.00313
O29 0.00236 0.00455 0.00087
O30 0.01255 0.00156 -0.00709
O31 -0.10229 -0.07230 0.00408
O32 0.00021 -0.00211 0.00075
O33 -0.00074 -0.00223 -0.00033
O34 -0.00759 -0.00363 -0.00981
O35 -0.15556 -0.07112 -0.18103
O36 -0.00113 -0.00407 -0.00091
K1 -0.00096 0.00097 0.00179
K2 0.00749 -0.00181 -0.00219
K3 -0.01169 0.00262 -0.00925
K4 -0.00068 0.00260 0.00102
V1 -0.00551 0.00694 0.01173
V2 -0.00377 -0.00176 0.00053
V3 -0.00990 -0.00965 0.00282
V4 -0.00054 0.01387 0.00256
V5 0.00333 -0.00242 0.00019
V6 -0.06888 -0.00674 0.03240
V7 0.67891 -0.07289 0.16300
V8 -0.00337 -0.00562 0.00039
V9 0.00345 -0.00380 0.00271
V10 -0.00102 -0.03624 0.03409
V11 -0.00698 0.00268 0.00731
V12 0.00186 -0.00512 -0.00613
Rb1 -0.01230 -0.00207 -0.00092
Rb2 0.00121 -0.00607 -0.00156
Rb3 0.00083 0.00027 0.00043
Rb4 0.00490 0.00253 -0.00245
Ag1 0.00024 -0.00043 0.00139
Ag2 -0.00327 -0.00419 -0.00176
Ag3 0.00536 0.00286 -0.00758
Ag4 -0.01502 0.00699 -0.00745

V7 moved by 0.00703 0.01325 0.00000; energy -105180.524338
O1 0.00281 0.00350 -0.00236
O2 -0.00053 -0.00196 -0.00226
O3 0.00117 -0.00323 0.00255
O4 0.00245 -0.00138 -0.00200
O5 0.00261 -0.00160 -0.00095
O6 0.00095 -0.00080 0.00014
O7 -0.00243 -0.00849 0.00334
O8 0.00121 -0.00097 -0.00042
O9 0.00146 -0.00018 -0.00281
O10 0.00128 -0.00040 0.00225
O11 -0.00061 0.00157 0.00207
O12 -0.00332 -0.00350 -0.00220
O13 -0.00024 0.00148 -0.00172
O14 -0.00376 0.00384 0.00247
O15 -0.06494 0.17352 -0.04494
O16 0.00063 -0.00271 0.00127
O17 0.00034 0.00070 0.00024
O18 0.02940 0.03094 -0.01606
O19 -0.00391 -0.00485 0.00483
O20 -0.00006 0.00179 -0.00167
O21 -0.00060 0.00047 -0.00333
O22 -0.00368 0.00079 -0.00039
O23 -0.00047 -0.00164 -0.00017
O24 -0.00009 0.00035 0.00195
O25 -0.00233 -0.00833 0.00222
O26 0.00488 -0.01918 -0.00363
O27 -0.00414 0.00278 -0.00012
O28 -0.00112 0.00387 0.00010
O29 -0.00513 -0.00441 -0.00322
O30 -0.02352 -0.00252 0.01404
O31 0.13592 0.19355 -0.02430
O32 -0.00001 -0.00392 -0.00031
O33 -0.00069 -0.00282 0.00088
O34 0.01166 0.00754 0.02105
O35 0.13356 0.15771 0.20708
O36 0.00180 -0.00179 0.00025
K1 0.00030 -0.00043 -0.00187
K2 -0.00063 0.00058 -0.00848
K3 0.00699 -0.00405 0.00360
K4 -0.00051 -0.00016 -0.00077
V1 -0.00353 -0.00029 0.00628
V2 -0.00115 0.00437 -0.00194
V3 0.00197 0.00651 -0.00349
V4 -0.00321 0.00585 0.00203
V5 0.00070 -0.00212 0.00301
V6 0.02150 -0.00143 -0.01201
V7 -0.25763 -0.62249 -0.07917
V8 0.00035 0.00327 0.00074
V9 0.00243 0.01247 -0.00213
V10 0.00882 0.06910 -0.07407
V11 0.01131 0.00053 -0.01223
V12 0.00484 -0.00256 0.00386
Rb1 0.00864 -0.00314 0.00246
Rb2 0.00379 0.01279 0.00651
Rb3 -0.00187 0.00008 -0.00086
Rb4 -0.00468 0.00999 0.01022
Ag1 -0.00018 0.00043 -0.00282
Ag2 0.00198 0.00457 0.00209
Ag3 -0.00389 -0.00514 0.00821
Ag4 -0.00692 0.00158 -0.00301

V7 moved by -0.00703 -0.01325 0.00000; energy -105180.524425
O1 -0.00491 -0.00127 -0.00026
O2 -0.00128 0.00100 0.00141
O3 -0.00046 0.00053 -0.00031
O4 -0.00306 0.00149 0.00101
O5 -0.00179 0.00279 0.00040
O6 0.00157 -0.00016 -0.00082
O7 0.00351 0.00589 -0.00416
O8 -0.00264 0.00163 0.00116
O9 -0.00320 0.00033 0.00092
O10 -0.00161 0.00002 -0.00309
O11 -0.00122 -0.00068 -0.00408
O12 0.00342 0.00227 0.00119
O13 0.00060 -0.00079 -0.00014
O14 0.00288 -0.00333 -0.00210
O15 0.06806 -0.17588 0.04543
O16 -0.00006 0.00541 -0.00061
O17 0.00021 0.00014 -0.00165
O18 -0.03011 -0.03144 0.01726
O19 0.00210 0.00383 -0.00357
O20 -0.00126 0.00009 0.00262
O21 0.00034 -0.00122 0.00151
O22 0.00334 -0.00122 -0.00125
O23 0.00249 0.00125 0.00248
O24 -0.00056 -0.00141 -0.00252
O25 0.00158 0.00862 -0.00274
O26 -0.00524 0.02172 0.00574
O27 0.00460 -0.00307 0.00165
O28 0.00045 -0.00470 -0.00227
O29 0.00484 0.00547 0.00278
O30 0.02455 0.00248 -0.01476
O31 -0.12284 -0.17443 0.01840
O32 0.00031 0.00151 0.00066
O33 0.00160 0.00132 -0.00129
O34 -0.01007 -0.00559 -0.01962
O35 -0.13557 -0.15981 -0.21887
O36 -0.00216 0.00176 0.00076
K1 0.00005 0.00127 -0.00018
K2 0.00078 -0.00018 0.00883
K3 -0.00649 0.00425 -0.00398
K4 0.00033 -0.00046 0.00135
V1 0.00679 -0.00300 -0.00180
V2 0.00019 -0.00311 0.00481
V3 -0.00367 -0.00305 -0.00012
V4 0.00404 -0.00517 -0.00085
V5 0.00026 0.00033 -0.00033
V6 -0.01891 0.00251 0.01116
V7 0.24296 0.60575 0.09719
V8 0.00053 -0.00586 -0.00019
V9 -0.00221 -0.01214 0.00358
V10 -0.01136 -0.07156 0.06865
V11 -0.01283 0.00301 0.01335
V12 -0.00148 0.00353 -0.00143
Rb1 -0.00839 0.00269 -0.00236
Rb2 -0.00375 -0.01233 -0.00691
Rb3 0.00207 -0.00100 0.00076
Rb4 0.00428 -0.00951 -0.00952
Ag1 -0.00015 -0.00060 0.00327
Ag2 -0.00203 -0.00478 -0.00156
Ag3 0.00415 0.00619 -0.00773
Ag4 0.00645 -0.00132 0.00276

V7 moved by 0.00409 0.00243 0.01423; energy -105180.523112
O1 0.01170 -0.00842 -0.00134
O2 0.00089 -0.00500 -0.00557
O3 -0.00073 0.00074 -0.00089
O4 -0.00267 0.00427 0.00346
O5 -0.00053 -0.00314 0.00457
O6 0.00603 -0.00079 -0.00414
O7 0.00172 0.00020 -0.00323
O8 0.00058 -0.00021 -0.00157
O9 0.00101 0.00290 0.00695
O10 -0.00357 -0.00053 -0.00625
O11 -0.00146 -0.00022 -0.00358
O12 -0.00544 -0.00370 -0.00512
O13 -0.00129 0.00200 -0.00368
O14 0.00347 -0.00798 -0.00449
O15 0.13197 -0.11407 0.13246
O16 0.00104 -0.00016 -0.00236
O17 0.00075 0.00194 -0.00471
O18 -0.04031 0.03140 0.11987
O19 0.00373 0.01102 -0.00909
O20 0.00139 -0.00318 -0.00924
O21 -0.00532 -0.00128 -0.01080
O22 0.00752 0.00529 0.01320
O23 0.00234 -0.00031 0.00160
O24 -0.00224 -0.00219 -0.00375
O25 0.00072 -0.00179 0.00373
O26 -0.00140 0.00380 0.00208
O27 -0.00156 0.00128 -0.00028
O28 -0.00049 -0.00440 -0.00497
O29 -0.00158 -0.00226 0.00127
O30 0.00204 -0.00121 -0.00205
O31 0.02358 0.01041 0.03809
O32 -0.00076 -0.00107 0.00319
O33 0.00207 0.00182 0.00104
O34 0.00531 0.00423 0.00113
O35 0.21891 0.17388 0.41384
O36 0.00167 0.00237 0.00494
K1 -0.00038 0.00079 0.00217
K2 -0.00054 -0.00667 0.01474
K3 0.01495 -0.00381 0.00252
K4 -0.00011 0.00069 0.00191
V1 -0.00767 0.00740 -0.00805
V2 -0.00298 0.00340 0.01059
V3 -0.00665 -0.00548 0.00388
V4 0.00023 -0.00260 -0.00973
V5 0.00070 0.00144 0.01588
V6 -0.04200 -0.00730 0.01127
V7 -0.31967 -0.09653 -0.75879
V8 0.00162 -0.00002 0.00875
V9 -0.00210 0.00110 -0.00501
V10 -0.00695 -0.01386 0.00087
V11 -0.00146 0.00176 0.00448
V12 0.00518 0.00817 0.00887
Rb1 0.00150 0.00135 -0.00395
Rb2 0.00132 0.01312 0.00241
Rb3 0.00060 -0.00170 0.00160
Rb4 -0.00045 0.00908 0.00038
Ag1 0.00020 -0.00048 0.00269
Ag2 0.00116 -0.00060 -0.00254
Ag3 -0.00481 -0.00028 0.02739
Ag4 0.00921 -0.00459 0.00334

V7 moved by -0.00409 -0.00243 -0.01423; energy -105180.522922
O1 -0.01417 0.01083 -0.00128
O2 -0.00273 0.00419 0.00482
O3 0.00141 -0.00341 0.00312
O4 0.00204 -0.00423 -0.00446
O5 0.00143 0.00445 -0.00522
O6 -0.00358 -0.00014 0.00351
O7 -0.00055 -0.00261 0.00229
O8 -0.00208 0.00091 0.00235
O9 -0.00283 -0.00277 -0.00883
O10 0.00322 0.00017 0.00536
O11 -0.00036 0.00108 0.00151
O12 0.00562 0.00256 0.00412
O13 0.00171 -0.00142 0.00188
O14 -0.00425 0.00853 0.00488
O15 -0.13096 0.10580 -0.13285
O16 -0.00047 0.00299 0.00302
O17 -0.00015 -0.00102 0.00323
O18 0.03379 -0.03163 -0.11473
O19 -0.00553 -0.01198 0.01036
O20 -0.00284 0.00495 0.01013
O21 0.00520 0.00050 0.00917
O22 -0.00777 -0.00570 -0.01489
O23 -0.00029 -0.00004 0.00077
O24 0.00157 0.00109 0.00318
O25 -0.00145 0.00189 -0.00416
O26 0.00099 -0.00097 -0.00003
O27 0.00213 -0.00164 0.00181
O28 -0.00021 0.00341 0.00273
O29 0.00135 0.00319 -0.00143
O30 -0.00055 0.00125 0.00094
O31 -0.02224 -0.00891 -0.03956
O32 0.00118 -0.00137 -0.00291
O33 -0.00113 -0.00329 -0.00135
O34 -0.00410 -0.00257 -0.00018
O35 -0.23859 -0.19169 -0.44683
O36 -0.00204 -0.00233 -0.00392
K1 0.00074 0.00007 -0.00424
K2 0.00063 0.00682 -0.01421
K3 -0.01477 0.00410 -0.00294
K4 -0.00009 -0.00129 -0.00134
V1 0.01107 -0.01098 0.01266
V2 0.00210 -0.00232 -0.00770
V3 0.00496 0.00885 -0.00757
V4 0.00048 0.00328 0.01101
V5 0.00010 -0.00322 -0.01329
V6 0.04392 0.00797 -0.01194
V7 0.34344 0.12112 0.78871
V8 -0.00072 -0.00273 -0.00820
V9 0.00219 -0.00061 0.00631
V10 0.00441 0.00964 -0.00364
V11 -0.00037 0.00181 -0.00304
V12 -0.00174 -0.00693 -0.00666
Rb1 -0.00151 -0.00171 0.00400
Rb2 -0.00129 -0.01287 -0.00268
Rb3 -0.00037 0.00079 -0.00168
Rb4 0.00017 -0.00873 0.00002
Ag1 -0.00052 0.00033 -0.00223
Ag2 -0.00119 0.00033 0.00308
Ag3 0.00523 0.00143 -0.02739
Ag4 -0.00961 0.00476 -0.00359

V8 moved by 0.01500 0.00000 0.00000; energy -105180.524435
O1 -0.01654 0.01567 -0.00595
O2 -0.01008 0.00212 0.00245
O3 0.00385 -0.00423 0.00213
O4 0.00036 -0.00499 -0.00114
O5 -0.01315 -0.01914 0.01425
O6 -0.00621 -0.00282 -0.00350
O7 -0.00187 0.00002 -0.00108
O8 0.21452 0.03330 -0.01422
O9 0.01097 0.00676 0.01963
O10 -0.00257 -0.00029 0.00073
O11 -0.00145 0.00313 -0.00142
O12 0.19202 0.04681 0.21079
O13 0.00137 -0.00407 0.00093
O14 0.00023 -0.00029 -0.00030
O15 -0.00434 0.00111 0.00083
O16 0.13243 -0.15110 -0.04856
O17 0.04220 0.01114 -0.01640
O18 -0.00012 -0.00069 0.00167
O19 0.00019 -0.00013 -0.00192
O20 -0.00537 0.00018 0.00427
O21 -0.00041 -0.00399 0.00014
O22 0.00046 -0.00066 -0.00268
O23 0.00182 -0.00039 0.00317
O24 -0.00205 -0.00106 -0.00162
O25 -0.00133 0.00088 -0.00188
O26 0.00382 0.00359 -0.00022
O27 0.00028 0.00247 -0.00074
O28 -0.00147 0.00092 0.00027
O29 -0.00048 0.00056 0.00027
O30 -0.00031 0.00293 -0.00115
O31 0.00077 0.00309 -0.00107
O32 -0.00748 -0.00059 0.00388
O33 0.00110 0.00077 0.00295
O34 0.00168 0.00336 -0.00159
O35 -0.00357 -0.00244 -0.00139
O36 0.00084 -0.00020 0.00362
K1 0.00563 -0.00739 0.00823
K2 0.00025 -0.00039 -0.00900
K3 0.00001 0.00741 0.00343
K4 -0.00004 -0.00069 -0.00086
V1 0.06829 -0.02734 -0.06958
V2 0.01233 -0.00346 -0.00168
V3 -0.00181 0.00623 0.00148
V4 0.00489 0.01138 -0.01232
V5 0.00664 0.01698 -0.00965
V6 -0.00003 0.00053 0.00112
V7 0.00366 -0.00081 0.00014
V8 -0.64906 0.07299 -0.08963
V9 0.00262 -0.00211 -0.00304
V10 -0.00245 -0.00723 0.00238
V11 0.00197 -0.00392 0.00218
V12 0.00673 0.00075 -0.00051
Rb1 -0.00040 -0.00218 -0.00081
Rb2 0.01334 -0.00279 0.00740
Rb3 0.00140 0.00800 0.00227
Rb4 -0.00085 0.00068 -0.00058
Ag1 -0.00210 -0.00738 -0.00275
Ag2 -0.00664 -0.00103 0.00774
Ag3 0.00525 0.00016 0.00192
Ag4 0.00027 -0.00011 -0.00305

V8 moved by -0.01500 0.00000 0.00000; energy -105180.524298
O1 0.01441 -0.01347 0.00322
O2 0.00810 -0.00298 -0.00318
O3 -0.00331 0.00167 0.00001
O4 -0.00100 0.00513 0.00018
O5 0.01413 0.02053 -0.01500
O6 0.00876 0.00197 0.00300
O7 0.00305 -0.00238 0.00013
O8 -0.23734 -0.03474 0.02022
O9 -0.01277 -0.00666 -0.02152
O10 0.00227 -0.00006 -0.00157
O11 -0.00030 -0.00230 -0.00059
O12 -0.19086 -0.04582 -0.20074
O13 -0.00103 0.00491 -0.00284
O14 -0.00099 0.00068 0.00059
O15 0.00236 -0.00308 -0.00107
O16 -0.13348 0.14807 0.04806
O17 -0.04238 -0.01028 0.01545
O18 -0.00076 -0.00047 -0.00008
O19 -0.00200 -0.00070 0.00305
O20 0.00422 0.00161 -0.00347
O21 0.00038 0.00326 -0.00165
O22 -0.00065 0.00040 0.00134
O23 0.00024 0.00004 -0.00085
O24 0.00144 0.00001 0.00104
O25 0.00060 -0.00077 0.00148
O26 -0.00422 -0.00108 0.00224
O27 0.00019 -0.00278 0.00229
O28 0.00084 -0.00197 -0.00254
O29 0.00027 0.00045 -0.00053
O30 0.00160 -0.00291 0.00023
O31 0.00113 -0.00190 0.00089
O32 0.00802 -0.00185 -0.00366
O33 -0.00016 -0.00226 -0.00336
O34 -0.00016 -0.00142 0.00302
O35 0.00452 0.00082 0.00160
O36 -0.00121 0.00028 -0.00260
K1 -0.00539 0.00846 -0.01047
K2 -0.00021 0.00073 0.00937
K3 0.00046 -0.00724 -0.00383
K4 -0.00014 0.00007 0.00147
V1 -0.06629 0.02439 0.07548
V2 -0.01330 0.00446 0.00452
V3 0.00019 -0.00307 -0.00522
V4 -0.00425 -0.01089 0.01365
V5 -0.00654 -0.01932 0.01239
V6 0.00176 0.00009 -0.00187
V7 -0.00407 0.00349 -0.00084
V8 0.67453 -0.07012 0.07323
V9 -0.00261 0.00255 0.00446
V10 -0.00039 0.00353 -0.00642
V11 -0.00373 0.00736 -0.00091
V12 -0.00359 0.00044 0.00285
Rb1 0.00046 0.00184 0.00090
Rb2 -0.01319 0.00329 -0.00749
Rb3 -0.00119 -0.00914 -0.00238
Rb4 0.00059 -0.00041 0.00109
Ag1 0.00179 0.00745 0.00332
Ag2 0.00667 0.00085 -0.00738
Ag3 -0.00493 0.00094 -0.00159
Ag4 -0.00052 0.00027 0.00291

V8 moved by 0.00703 0.01325 0.00000; energy -105180.524293
O1 -0.00958 0.01047 -0.00400
O2 -0.00520 0.00505 0.00176
O3 -0.00431 -0.00226 -0.00309
O4 -0.00033 -0.00373 -0.00078
O5 -0.00670 -0.00932 0.00659
O6 -0.00368 -0.00108 -0.00157
O7 0.00135 -0.00220 -0.00088
O8 0.11738 0.06106 -0.00240
O9 0.00819 0.00562 0.01015
O10 0.00175 0.00017 -0.00021
O11 0.00307 -0.00041 0.00011
O12 0.13131 0.10814 0.18513
O13 0.00707 -0.01293 0.00577
O14 0.00014 0.00141 0.00186
O15 -0.00268 0.00055 0.00012
O16 -0.07358 0.28213 0.09998
O17 0.01750 0.12910 -0.09910
O18 -0.00132 0.00009 0.00269
O19 0.00125 0.00592 -0.00326
O20 -0.02119 0.00226 0.01568
O21 -0.01028 -0.00804 -0.00764
O22 0.00002 -0.00058 -0.00333
O23 -0.00010 -0.00085 0.00051
O24 -0.00257 -0.00137 -0.00223
O25 -0.00164 0.00169 -0.00178
O26 0.00302 -0.00090 0.00589
O27 0.00781 -0.00825 0.00128
O28 -0.00177 0.00212 0.00049
O29 -0.00150 -0.00380 0.00297
O30 0.00601 -0.00225 -0.00105
O31 -0.00047 -0.00354 0.00352
O32 -0.00249 -0.00118 0.00127
O33 -0.00001 -0.00222 -0.00354
O34 -0.00034 -0.00380 0.00294
O35 -0.00379 -0.00232 -0.00275
O36 0.00044 -0.00032 0.00248
K1 -0.00426 -0.00310 0.00193
K2 -0.00151 -0.00737 0.00223
K3 0.00340 0.01062 0.00817
K4 -0.00234 0.00165 -0.00054
V1 0.03224 -0.01998 -0.03592
V2 0.00152 -0.00388 -0.00072
V3 0.00411 -0.00119 0.00594
V4 0.00236 0.00621 -0.00621
V5 0.04036 0.05828 -0.02975
V6 0.00093 -0.00342 0.00039
V7 0.00540 0.00282 -0.00040
V8 -0.24818 -0.62754 -0.16047
V9 0.00362 0.00220 0.00156
V10 -0.00565 0.00917 -0.01077
V11 -0.01253 0.00909 -0.00075
V12 0.01595 0.00307 -0.00349
Rb1 -0.00097 -0.00050 -0.00043
Rb2 0.00463 -0.00423 0.00115
Rb3 0.00705 0.00925 0.00104
Rb4 -0.00015 0.00141 -0.00255
Ag1 0.00046 0.01567 0.00719
Ag2 -0.00441 -0.00371 0.00797
Ag3 0.00532 0.00144 0.00205
Ag4 -0.00006 -0.00038 -0.00121

V8 moved by -0.00703 -0.01325 0.00000; energy -105180.524323
O1 0.00723 -0.00807 0.00133
O2 0.00338 -0.00598 -0.00262
O3 0.00504 -0.00041 0.00538
O4 -0.00028 0.00377 -0.00021
O5 0.00749 0.01038 -0.00704
O6 0.00625 0.00011 0.00085
O7 -0.00022 -0.00034 -0.00001
O8 -0.12562 -0.05991 0.00463
O9 -0.00987 -0.00536 -0.01170
O10 -0.00209 -0.00055 -0.00069
O11 -0.00491 0.00130 -0.00217
O12 -0.12852 -0.10926 -0.17911
O13 -0.00677 0.01368 -0.00763
O14 -0.00088 -0.00102 -0.00157
O15 0.00063 -0.00247 -0.00034
O16 0.08141 -0.28933 -0.10591
O17 -0.01640 -0.12053 0.08909
O18 0.00041 -0.00125 -0.00104
O19 -0.00301 -0.00675 0.00440
O20 0.01987 -0.00045 -0.01475
O21 0.01021 0.00723 0.00620
O22 -0.00020 0.00030 0.00196
O23 0.00221 0.00050 0.00188
O24 0.00192 0.00032 0.00165
O25 0.00090 -0.00159 0.00138
O26 -0.00344 0.00352 -0.00400
O27 -0.00725 0.00788 0.00022
O28 0.00112 -0.00310 -0.00273
O29 0.00128 0.00481 -0.00322
O30 -0.00482 0.00225 0.00013
O31 0.00239 0.00488 -0.00379
O32 0.00289 -0.00126 -0.00094
O33 0.00097 0.00076 0.00323
O34 0.00184 0.00585 -0.00170
O35 0.00473 0.00075 0.00299
O36 -0.00079 0.00039 -0.00141
K1 0.00461 0.00392 -0.00392
K2 0.00163 0.00770 -0.00187
K3 -0.00285 -0.01034 -0.00839
K4 0.00216 -0.00226 0.00112
V1 -0.02872 0.01648 0.03989
V2 -0.00252 0.00511 0.00367
V3 -0.00597 0.00456 -0.00963
V4 -0.00166 -0.00547 0.00729
V5 -0.03953 -0.05989 0.03187
V6 0.00079 0.00405 -0.00117
V7 -0.00578 -0.00029 -0.00034
V8 0.24532 0.62642 0.16827
V9 -0.00356 -0.00178 -0.00028
V10 0.00300 -0.01306 0.00696
V11 0.01085 -0.00551 0.00203
V12 -0.01267 -0.00192 0.00577
Rb1 0.00103 0.00011 0.00050
Rb2 -0.00458 0.00477 -0.00140
Rb3 -0.00699 -0.01027 -0.00109
Rb4 -0.00013 -0.00113 0.00304
Ag1 -0.00075 -0.01590 -0.00678
Ag2 0.00440 0.00351 -0.00763
Ag3 -0.00496 -0.00042 -0.00169
Ag4 -0.00019 0.00054 0.00102

V8 moved by 0.00409 0.00243 0.01423; energy -105180.522939
O1 0.00018 -0.00080 -0.00040
O2 -0.00199 0.00136 0.00359
O3 -0.00298 0.00029 -0.00252
O4 0.00014 -0.00221 -0.00142
O5 -0.00031 0.00192 -0.00143
O6 -0.00183 -0.00049 0.00110
O7 0.00025 -0.00241 0.00265
O8 0.02252 0.01716 0.03973
O9 0.00598 0.00299 0.00069
O10 0.00275 0.00004 0.00076
O11 0.00172 0.00130 0.00342
O12 0.27063 0.13052 0.45323
O13 -0.00508 0.00788 -0.00530
O14 0.00025 -0.00188 -0.00275
O15 -0.00208 0.00040 -0.00273
O16 -0.03461 0.15518 0.12884
O17 0.01361 -0.04581 0.11590
O18 0.00142 -0.00081 -0.00329
O19 -0.00390 0.00315 -0.00949
O20 0.01153 -0.00032 -0.00908
O21 0.00824 0.00293 0.01404
O22 -0.00354 -0.00422 -0.01058
O23 -0.00131 -0.00104 -0.00246
O24 0.00030 0.00054 0.00017
O25 -0.00373 0.00374 -0.00538
O26 -0.00262 0.01860 0.00117
O27 0.00303 -0.00445 0.00493
O28 0.00088 -0.00226 -0.00308
O29 0.00173 0.00473 -0.00385
O30 -0.00312 0.00060 0.00419
O31 0.00120 0.00220 -0.00221
O32 0.00175 -0.00082 -0.00264
O33 -0.00143 -0.00359 -0.00589
O34 0.00436 0.00148 0.00856
O35 -0.00498 -0.00429 -0.00438
O36 -0.00089 -0.00011 -0.00182
K1 0.00705 -0.00330 -0.00106
K2 -0.00638 0.00268 0.01446
K3 0.00388 0.01462 0.00296
K4 0.00070 -0.00074 0.00187
V1 -0.01104 -0.00260 0.00116
V2 -0.00076 -0.00156 -0.00400
V3 0.00788 0.00158 0.00590
V4 0.00013 0.00004 0.00392
V5 -0.02768 -0.03515 0.00978
V6 0.00324 -0.00072 0.01453
V7 0.00152 0.00172 0.00814
V8 -0.26044 -0.24506 -0.78919
V9 0.00165 -0.00314 0.00966
V10 0.00224 -0.01473 -0.01248
V11 -0.00337 0.00318 -0.00961
V12 -0.00721 -0.00103 0.00671
Rb1 -0.00085 0.00082 0.00171
Rb2 0.01253 -0.00541 0.00245
Rb3 0.00187 0.00007 -0.00376
Rb4 -0.00006 -0.00055 0.00345
Ag1 0.00000 0.00998 0.00340
Ag2 -0.00304 -0.00445 0.02780
Ag3 0.00049 0.00166 -0.00246
Ag4 -0.00038 0.00057 0.00236

V8 moved by -0.00409 -0.00243 -0.01423; energy -105180.523136
O1 -0.00253 0.00317 -0.00224
O2 0.00021 -0.00232 -0.00443
O3 0.00366 -0.00289 0.00471
O4 -0.00077 0.00223 0.00046
O5 0.00102 -0.00088 0.00106
O6 0.00445 -0.00049 -0.00189
O7 0.00089 -0.00010 -0.00353
O8 -0.02395 -0.01582 -0.03766
O9 -0.00728 -0.00268 -0.00209
O10 -0.00309 -0.00041 -0.00170
O11 -0.00351 -0.00043 -0.00543
O12 -0.24740 -0.12004 -0.42014
O13 0.00533 -0.00710 0.00334
O14 -0.00095 0.00218 0.00298
O15 0.00000 -0.00230 0.00250
O16 0.03925 -0.15730 -0.12778
O17 -0.01135 0.05215 -0.12077
O18 -0.00239 -0.00035 0.00495
O19 0.00227 -0.00390 0.01068
O20 -0.01273 0.00213 0.00989
O21 -0.00834 -0.00372 -0.01549
O22 0.00331 0.00385 0.00907
O23 0.00340 0.00067 0.00477
O24 -0.00095 -0.00159 -0.00080
O25 0.00287 -0.00353 0.00487
O26 0.00224 -0.01563 0.00085
O27 -0.00248 0.00409 -0.00336
O28 -0.00151 0.00125 0.00080
O29 -0.00192 -0.00364 0.00354
O30 0.00427 -0.00060 -0.00501
O31 0.00069 -0.00093 0.00199
O32 -0.00141 -0.00161 0.00298
O33 0.00236 0.00212 0.00552
O34 -0.00276 0.00052 -0.00714
O35 0.00580 0.00264 0.00457
O36 0.00054 0.00018 0.00289
K1 -0.00675 0.00419 -0.00088
K2 0.00668 -0.00241 -0.01426
K3 -0.00332 -0.01412 -0.00329
K4 -0.00088 0.00015 -0.00125
V1 0.01456 -0.00123 0.00201
V2 -0.00029 0.00277 0.00699
V3 -0.00980 0.00162 -0.00939
V4 0.00063 0.00073 -0.00292
V5 0.02848 0.03322 -0.00721
V6 -0.00145 0.00146 -0.01520
V7 -0.00180 0.00087 -0.00884
V8 0.23165 0.22942 0.75780
V9 -0.00153 0.00344 -0.00827
V10 -0.00491 0.01076 0.00831
V11 0.00165 0.00040 0.01077
V12 0.01041 0.00215 -0.00430
Rb1 0.00089 -0.00119 -0.00164
Rb2 -0.01220 0.00582 -0.00268
Rb3 -0.00163 -0.00094 0.00370
Rb4 -0.00022 0.00083 -0.00293
Ag1 -0.00027 -0.00999 -0.00283
Ag2 0.00289 0.00416 -0.02693
Ag3 -0.00014 -0.00062 0.00277
Ag4 0.00012 -0.00041 -0.00250

V9 moved by 0.01500 0.00000 0.00000; energy -105180.524204
O1 0.00059 -0.00133 0.00041
O2 -0.00039 -0.00278 -0.00033
O3 -0.00098 0.00347 0.00716
O4 -0.00803 0.01267 0.00643
O5 -0.00740 -0.01744 0.01560
O6 -0.00402 0.00041 0.00375
O7 0.00052 -0.00250 0.00092
O8 -0.00452 0.00102 0.00338
O9 -0.00261 -0.00135 -0.00256
O10 -0.00436 -0.00365 -0.00404
O11 -0.00143 0.00080 -0.00396
O12 -0.00102 -0.00054 -0.00335
O13 -0.00298 0.00193 -0.00099
O14 -0.00386 0.01043 0.00073
O15 0.00173 -0.00765 0.00216
O16 0.00132 -0.00081 -0.00160
O17 -0.00105 -0.00216 0.00074
O18 -0.00012 0.00013 -0.00015
O19 -0.00022 0.00565 0.00062
O20 -0.01212 -0.00070 0.00645
O21 -0.00025 0.00022 0.00099
O22 0.00071 0.00437 0.00071
O23 -0.00465 0.00104 0.00355
O24 0.00745 0.00376 0.01029
O25 0.23981 -0.20067 0.11146
O26 -0.00309 -0.00310 -0.00373
O27 0.00125 -0.00010 0.00210
O28 0.00373 -0.01140 -0.00394
O29 0.09819 0.07223 -0.00244
O30 0.00635 -0.00072 -0.00378
O31 -0.00149 -0.00344 -0.00095
O32 0.12349 -0.04115 -0.09601
O33 0.15088 0.06915 0.17279
O34 -0.00058 0.00028 -0.00002
O35 0.00159 0.00062 0.00036
O36 -0.01285 -0.00551 -0.00661
K1 -0.00070 -0.00026 -0.00170
K2 -0.00131 0.00673 0.00141
K3 0.00082 -0.00270 -0.00087
K4 0.01192 -0.00316 0.00927
V1 0.01003 0.00954 -0.00299
V2 0.00452 0.00526 0.00225
V3 0.00869 -0.00888 -0.01214
V4 0.07121 0.00649 -0.03281
V5 0.00653 -0.00166 -0.00504
V6 0.00173 -0.01350 -0.00216
V7 -0.00363 0.00573 -0.00241
V8 0.00309 0.00136 0.00074
V9 -0.68330 0.07549 -0.16486
V10 -0.00218 0.00415 0.00523
V11 -0.00295 0.00366 0.00214
V12 0.00166 0.03514 -0.03253
Rb1 -0.00498 -0.00320 0.00253
Rb2 -0.00685 0.00198 0.00228
Rb3 0.00107 -0.00112 -0.00295
Rb4 0.01345 0.00261 0.00110
Ag1 -0.00570 -0.00301 0.00807
Ag2 0.01412 -0.00664 0.00838
Ag3 -0.00016 0.00078 -0.00094
Ag4 0.00331 0.00406 0.00186

V9 moved by -0.01500 0.00000 0.00000; energy -105180.524199
O1 -0.00277 0.00356 -0.00300
O2 -0.00140 0.00178 -0.00052
O3 0.00168 -0.00622 -0.00508
O4 0.00742 -0.01269 -0.00741
O5 0.00828 0.01877 -0.01620
O6 0.00665 -0.00139 -0.00450
O7 0.00062 0.00000 -0.00182
O8 0.00302 -0.00034 -0.00260
O9 0.00084 0.00153 0.00083
O10 0.00402 0.00326 0.00313
O11 -0.00035 0.00008 0.00193
O12 0.00110 -0.00067 0.00234
O13 0.00330 -0.00122 -0.00088
O14 0.00311 -0.00998 -0.00047
O15 -0.00376 0.00568 -0.00239
O16 -0.00076 0.00357 0.00226
O17 0.00158 0.00300 -0.00217
O18 -0.00084 -0.00127 0.00181
O19 -0.00155 -0.00644 0.00047
O20 0.01049 0.00257 -0.00536
O21 0.00004 -0.00097 -0.00274
O22 -0.00091 -0.00471 -0.00210
O23 0.00677 -0.00146 -0.00127
O24 -0.00797 -0.00477 -0.01068
O25 -0.24808 0.21326 -0.11986
O26 0.00274 0.00578 0.00582
O27 -0.00076 -0.00020 -0.00059
O28 -0.00430 0.01016 0.00161
O29 -0.10043 -0.07668 0.00336
O30 -0.00521 0.00073 0.00290
O31 0.00339 0.00475 0.00071
O32 -0.11572 0.03588 0.08752
O33 -0.14877 -0.06797 -0.16683
O34 0.00214 0.00175 0.00135
O35 -0.00064 -0.00219 -0.00010
O36 0.01256 0.00571 0.00797
K1 0.00101 0.00114 -0.00033
K2 0.00143 -0.00642 -0.00105
K3 -0.00032 0.00289 0.00047
K4 -0.01198 0.00255 -0.00849
V1 -0.00680 -0.01298 0.00731
V2 -0.00555 -0.00400 0.00071
V3 -0.01056 0.01235 0.00865
V4 -0.07043 -0.00601 0.03345
V5 -0.00545 -0.00021 0.00762
V6 0.00004 0.01411 0.00143
V7 0.00324 -0.00316 0.00166
V8 -0.00214 -0.00400 -0.00020
V9 0.68420 -0.08195 0.17620
V10 -0.00054 -0.00804 -0.00923
V11 0.00129 -0.00014 -0.00090
V12 0.00173 -0.03363 0.03440
Rb1 0.00501 0.00287 -0.00242
Rb2 0.00692 -0.00145 -0.00255
Rb3 -0.00086 0.00018 0.00288
Rb4 -0.01393 -0.00244 -0.00058
Ag1 0.00542 0.00284 -0.00782
Ag2 -0.01420 0.00646 -0.00792
Ag3 0.00050 0.00026 0.00122
Ag4 -0.00357 -0.00387 -0.00198

V9 moved by 0.00703 0.01325 0.00000; energy -105180.524465
O1 -0.00021 -0.00060 0.00021
O2 -0.00057 -0.00494 0.00047
O3 0.00424 0.00174 0.00050
O4 -0.00354 0.00377 0.00174
O5 -0.00254 -0.00373 0.00414
O6 0.00293 -0.00186 -0.00088
O7 0.00053 -0.00087 0.00030
O8 -0.00081 0.00007 0.00080
O9 -0.00215 -0.00130 -0.00204
O10 -0.00450 -0.00360 -0.00277
O11 -0.00122 0.00144 -0.00325
O12 0.00109 -0.00086 0.00139
O13 -0.00386 0.00356 -0.00160
O14 0.00281 -0.00131 -0.00143
O15 -0.00303 -0.01015 0.00281
O16 0.00098 -0.00107 -0.00212
O17 -0.00297 -0.00647 0.00284
O18 -0.00047 -0.00327 0.00008
O19 0.00163 -0.00273 0.00001
O20 -0.02486 -0.00195 0.01402
O21 -0.00001 0.00052 0.00224
O22 0.00182 -0.00183 -0.00102
O23 0.00335 -0.00058 -0.00049
O24 0.01001 0.00571 0.02081
O25 -0.06546 0.16387 -0.04172
O26 -0.00076 0.00530 0.00191
O27 -0.00021 0.00080 0.00004
O28 0.00577 -0.02088 -0.00613
O29 0.11985 0.17881 -0.01641
O30 0.00117 0.00082 -0.00249
O31 -0.00403 -0.00427 -0.00300
O32 0.03187 0.02860 -0.01748
O33 0.13396 0.16267 0.21662
O34 0.00095 0.00181 0.00283
O35 -0.00058 -0.00263 0.00132
O36 -0.00378 0.00083 0.00055
K1 -0.00207 0.00113 -0.00202
K2 0.00358 0.01298 0.00686
K3 -0.00019 0.00024 -0.00121
K4 0.00653 -0.00479 0.00379
V1 0.00414 0.00295 0.00032
V2 0.00021 0.00589 0.00248
V3 -0.00624 0.00276 0.00219
V4 0.02117 -0.00150 -0.01071
V5 0.01292 -0.00244 -0.01099
V6 -0.00298 0.00592 0.00101
V7 0.00166 0.01385 -0.00340
V8 -0.00037 0.00299 -0.00244
V9 -0.24435 -0.60029 -0.10195
V10 0.00121 -0.00469 0.00073
V11 -0.00044 0.00077 0.00246
V12 0.01215 0.07415 -0.06767
Rb1 -0.00474 0.00853 0.00971
Rb2 -0.00105 0.00040 -0.00846
Rb3 0.00022 -0.00141 -0.00095
Rb4 0.00894 -0.00297 0.00262
Ag1 -0.00444 -0.00676 0.00838
Ag2 -0.00565 0.00123 -0.00239
Ag3 0.00023 0.00097 -0.00283
Ag4 0.00216 0.00469 0.00163

V9 moved by -0.00703 -0.01325 0.00000; energy -105180.524337
O1 -0.00202 0.00288 -0.00283
O2 -0.00123 0.00404 -0.00135
O3 -0.00365 -0.00441 0.00174
O4 0.00304 -0.00381 -0.00278
O5 0.00347 0.00523 -0.00488
O6 -0.00046 0.00095 0.00022
O7 0.00061 -0.00161 -0.00124
O8 -0.00067 0.00062 -0.00004
O9 0.00040 0.00151 0.00032
O10 0.00411 0.00323 0.00181
O11 -0.00057 -0.00058 0.00124
O12 -0.00105 -0.00035 -0.00250
O13 0.00426 -0.00293 -0.00025
O14 -0.00358 0.00169 0.00174
O15 0.00101 0.00801 -0.00291
O16 -0.00040 0.00386 0.00279
O17 0.00358 0.00743 -0.00438
O18 -0.00031 0.00209 0.00152
O19 -0.00331 0.00203 0.00108
O20 0.02364 0.00384 -0.01323
O21 -0.00019 -0.00129 -0.00404
O22 -0.00202 0.00162 -0.00033
O23 -0.00135 0.00024 0.00299
O24 -0.01071 -0.00671 -0.02155
O25 0.06020 -0.16400 0.04093
O26 0.00041 -0.00288 0.00000
O27 0.00072 -0.00113 0.00149
O28 -0.00642 0.01995 0.00375
O29 -0.13098 -0.19641 0.02150
O30 -0.00002 -0.00085 0.00160
O31 0.00601 0.00549 0.00296
O32 -0.03162 -0.03178 0.01822
O33 -0.12993 -0.16330 -0.20466
O34 0.00058 0.00017 -0.00157
O35 0.00158 0.00109 -0.00100
O36 0.00357 -0.00063 0.00076
K1 0.00244 -0.00029 0.00000
K2 -0.00344 -0.01255 -0.00634
K3 0.00068 -0.00005 0.00084
K4 -0.00673 0.00416 -0.00320
V1 -0.00094 -0.00653 0.00405
V2 -0.00112 -0.00472 0.00054
V3 0.00447 0.00040 -0.00596
V4 -0.02131 0.00169 0.01200
V5 -0.01212 0.00066 0.01382
V6 0.00458 -0.00537 -0.00178
V7 -0.00224 -0.01115 0.00253
V8 0.00130 -0.00569 0.00312
V9 0.25765 0.62126 0.08428
V10 -0.00399 0.00112 -0.00475
V11 -0.00123 0.00277 -0.00119
V12 -0.00906 -0.07438 0.07145
Rb1 0.00494 -0.00907 -0.00986
Rb2 0.00109 0.00006 0.00824
Rb3 -0.00001 0.00050 0.00090
Rb4 -0.00942 0.00335 -0.00218
Ag1 0.00419 0.00659 -0.00808
Ag2 0.00585 -0.00158 0.00303
Ag3 0.00010 0.00007 0.00317
Ag4 -0.00236 -0.00457 -0.00178

V9 moved by 0.00409 0.00243 0.01423; energy -105180.522956
O1 -0.00208 0.00305 -0.00330
O2 0.00000 -0.00254 -0.00342
O3 0.01435 -0.01189 0.00177
O4 0.00341 -0.00846 -0.00498
O5 0.00504 0.01196 -0.01049
O6 0.00217 -0.00095 -0.00196
O7 0.00100 0.00017 -0.00425
O8 0.00449 -0.00010 -0.00382
O9 0.00024 -0.00007 -0.00073
O10 -0.00697 -0.00384 -0.00543
O11 -0.00617 -0.00056 -0.01057
O12 -0.00336 -0.00129 -0.00642
O13 -0.00150 0.00175 -0.00166
O14 -0.00265 0.00432 0.00405
O15 0.00003 -0.00302 0.00397
O16 0.00256 -0.00448 -0.00569
O17 0.00112 0.00100 -0.00262
O18 -0.00144 -0.00066 0.00368
O19 -0.00188 -0.00423 0.00561
O20 0.00012 -0.00008 -0.00047
O21 -0.00057 -0.00085 -0.00319
O22 0.00163 0.00230 0.00389
O23 0.00273 0.00273 0.00978
O24 0.00447 0.00249 0.00133
O25 0.13918 -0.10791 0.13608
O26 -0.00061 -0.00315 -0.00322
O27 -0.00173 0.00150 -0.00220
O28 -0.00151 0.00126 -0.00008
O29 0.02355 0.01018 0.03903
O30 0.00303 -0.00334 -0.00920
O31 -0.00054 -0.00192 0.00099
O32 -0.03542 0.02821 0.11501
O33 0.23267 0.19559 0.43688
O34 -0.00111 -0.00047 -0.00268
O35 0.00218 0.00170 0.00149
O36 0.00778 0.00512 0.01345
K1 0.00052 -0.00066 0.00032
K2 0.00129 0.01380 0.00223
K3 0.00032 0.00096 0.00152
K4 0.01475 -0.00477 0.00234
V1 -0.00408 -0.00865 0.00875
V2 0.00143 0.00274 0.01028
V3 -0.00998 0.01146 -0.01399
V4 -0.04164 -0.00566 0.01361
V5 0.00029 -0.00089 0.00415
V6 0.00077 -0.00229 -0.01094
V7 -0.00243 0.00236 -0.00603
V8 -0.00280 0.00292 0.00940
V9 -0.34668 -0.12287 -0.78296
V10 0.00115 0.00564 0.00613
V11 0.00045 0.00427 0.01471
V12 -0.00322 -0.00866 0.00148
Rb1 -0.00042 0.00864 0.00056
Rb2 -0.00018 -0.00633 0.01549
Rb3 -0.00046 -0.00005 0.00316
Rb4 0.00207 0.00177 -0.00382
Ag1 -0.00594 -0.00230 0.02902
Ag2 0.00902 -0.00467 0.00436
Ag3 0.00045 0.00007 0.00250
Ag4 0.00112 -0.00034 -0.00291

V9 moved by -0.00409 -0.00243 -0.01423; energy -105180.523127
O1 -0.00011 -0.00080 0.00068
O2 -0.00179 0.00152 0.00255
O3 -0.01336 0.00904 0.00048
O4 -0.00401 0.00837 0.00391
O5 -0.00411 -0.01050 0.00974
O6 0.00037 -0.00002 0.00127
O7 0.00010 -0.00270 0.00336
O8 -0.00588 0.00078 0.00453
O9 -0.00201 0.00024 -0.00105
O10 0.00646 0.00337 0.00445
O11 0.00427 0.00144 0.00839
O12 0.00341 0.00005 0.00533
O13 0.00180 -0.00104 -0.00019
O14 0.00192 -0.00389 -0.00372
O15 -0.00206 0.00109 -0.00418
O16 -0.00193 0.00705 0.00621
O17 -0.00060 -0.00022 0.00122
O18 0.00053 -0.00049 -0.00202
O19 0.00011 0.00340 -0.00442
O20 -0.00179 0.00188 0.00163
O21 0.00036 0.00010 0.00144
O22 -0.00183 -0.00256 -0.00525
O23 -0.00064 -0.00305 -0.00731
O24 -0.00481 -0.00321 -0.00155
O25 -0.14356 0.11468 -0.13649
O26 0.00030 0.00575 0.00521
O27 0.00216 -0.00175 0.00366
O28 0.00092 -0.00248 -0.00223
O29 -0.02329 -0.00947 -0.03807
O30 -0.00177 0.00340 0.00833
O31 0.00245 0.00327 -0.00130
O32 0.04145 -0.03150 -0.11809
O33 -0.21181 -0.18039 -0.40472
O34 0.00265 0.00250 0.00393
O35 -0.00123 -0.00328 -0.00127
O36 -0.00808 -0.00493 -0.01210
K1 -0.00020 0.00151 -0.00236
K2 -0.00114 -0.01318 -0.00186
K3 0.00019 -0.00076 -0.00187
K4 -0.01464 0.00405 -0.00172
V1 0.00724 0.00515 -0.00430
V2 -0.00232 -0.00141 -0.00725
V3 0.00809 -0.00800 0.01011
V4 0.04214 0.00623 -0.01249
V5 0.00083 -0.00092 -0.00164
V6 0.00095 0.00286 0.01008
V7 0.00200 0.00018 0.00532
V8 0.00364 -0.00541 -0.00875
V9 0.32401 0.10051 0.75448
V10 -0.00399 -0.00949 -0.00993
V11 -0.00198 -0.00073 -0.01332
V12 0.00635 0.01034 -0.00030
Rb1 0.00050 -0.00906 -0.00041
Rb2 0.00027 0.00703 -0.01594
Rb3 0.00066 -0.00088 -0.00320
Rb4 -0.00228 -0.00149 0.00433
Ag1 0.00551 0.00199 -0.02821
Ag2 -0.00891 0.00441 -0.00372
Ag3 -0.00012 0.00096 -0.00216
Ag4 -0.00135 0.00051 0.00275

V10 moved by 0.01500 0.00000 0.00000; energy -105180.524156
O1 0.00062 0.00437 -0.00217
O2 -0.00012 -0.00400 -0.00082
O3 -0.00081 0.00004 -0.00046
O4 -0.00937 0.00426 0.00259
O5 -0.00191 0.00183 -0.00171
O6 -0.00609 0.00049 0.00314
O7 -0.01412 -0.02643 0.01593
O8 -0.00207 0.00291 -0.00024
O9 -0.00145 0.00283 -0.00137
O10 0.00107 -0.00020 0.00337
O11 0.01081 0.00836 0.01991
O12 0.00161 0.00155 -0.00350
O13 -0.00359 0.00326 0.00018
O14 -0.00141 0.00144 0.00135
O15 -0.00011 -0.00392 0.00126
O16 0.00514 0.00277 -0.00113
O17 -0.00036 0.00193 -0.00108
O18 -0.00283 -0.00166 0.00288
O19 -0.00121 -0.00058 0.00103
O20 0.00065 0.00037 0.00026
O21 -0.00529 -0.00251 -0.00436
O22 -0.00204 -0.00037 -0.00175
O23 0.00120 0.00101 0.00335
O24 0.00082 -0.00104 -0.00245
O25 0.00338 -0.00175 0.00060
O26 0.15059 -0.16325 -0.05010
O27 -0.01778 0.01320 -0.00377
O28 0.00049 -0.00156 -0.00211
O29 0.00058 0.00034 -0.00235
O30 0.23066 0.04250 -0.02850
O31 0.04324 0.00292 -0.00864
O32 -0.00626 -0.00343 -0.00202
O33 0.00119 -0.00096 0.00210
O34 0.20228 0.05957 0.18394
O35 0.00195 -0.00456 0.00172
O36 -0.00182 0.00016 0.00229
K1 -0.00023 -0.00214 -0.00197
K2 -0.00074 0.00073 -0.00038
K3 0.00618 0.00083 0.00080
K4 0.00072 -0.00059 -0.00320
V1 0.00456 -0.00734 0.00391
V2 0.00491 0.01422 -0.01159
V3 0.00190 -0.00101 -0.00507
V4 0.01165 -0.00421 -0.00209
V5 0.00518 -0.00239 0.00311
V6 0.00433 0.00068 -0.00160
V7 -0.00024 0.01323 -0.00829
V8 -0.00052 -0.00570 0.00518
V9 -0.00086 0.00363 0.00310
V10 -0.69188 0.06263 -0.05937
V11 0.06667 -0.01616 -0.07309
V12 0.00001 0.00138 0.00285
Rb1 0.00745 -0.00819 0.01026
Rb2 0.00127 0.00964 0.00221
Rb3 0.01210 -0.00310 0.00620
Rb4 -0.00059 -0.00057 -0.00881
Ag1 -0.00696 -0.00088 0.00840
Ag2 -0.00120 -0.00828 -0.00363
Ag3 -0.00141 0.01431 0.00677
Ag4 0.00004 -0.00060 -0.00106

V10 moved by -0.01500 0.00000 0.00000; energy -105180.524298
O1 -0.00277 -0.00211 -0.00045
O2 -0.00168 0.00302 -0.00002
O3 0.00147 -0.00268 0.00268
O4 0.00892 -0.00433 -0.00368
O5 0.00273 -0.00069 0.00119
O6 0.00855 -0.00144 -0.00377
O7 0.01510 0.02369 -0.01661
O8 0.00049 -0.00222 0.00103
O9 -0.00041 -0.00261 -0.00044
O10 -0.00141 -0.00018 -0.00423
O11 -0.01265 -0.00741 -0.02180
O12 -0.00151 -0.00269 0.00232
O13 0.00391 -0.00256 -0.00200
O14 0.00065 -0.00100 -0.00105
O15 -0.00185 0.00181 -0.00139
O16 -0.00450 0.00002 0.00176
O17 0.00093 -0.00099 -0.00041
O18 0.00168 0.00054 -0.00109
O19 -0.00055 -0.00023 0.00009
O20 -0.00205 0.00147 0.00074
O21 0.00508 0.00179 0.00264
O22 0.00177 0.00005 0.00031
O23 0.00087 -0.00136 -0.00094
O24 -0.00147 -0.00009 0.00176
O25 -0.00401 0.00181 -0.00095
O26 -0.15020 0.17298 0.05343
O27 0.01819 -0.01346 0.00540
O28 -0.00112 0.00056 -0.00016
O29 -0.00076 0.00070 0.00207
O30 -0.20926 -0.03930 0.02176
O31 -0.04076 -0.00146 0.00760
O32 0.00673 0.00092 0.00215
O33 -0.00023 -0.00051 -0.00240
O34 -0.20387 -0.06123 -0.19465
O35 -0.00118 0.00290 -0.00169
O36 0.00139 -0.00013 -0.00132
K1 0.00057 0.00296 -0.00008
K2 0.00085 -0.00039 0.00073
K3 -0.00566 -0.00073 -0.00118
K4 -0.00090 -0.00001 0.00376
V1 -0.00120 0.00398 0.00046
V2 -0.00580 -0.01284 0.01436
V3 -0.00364 0.00430 0.00140
V4 -0.01095 0.00509 0.00337
V5 -0.00421 0.00053 -0.00049
V6 -0.00244 -0.00008 0.00083
V7 0.00053 -0.01001 0.00743
V8 0.00154 0.00300 -0.00444
V9 0.00077 -0.00312 -0.00165
V10 0.66891 -0.07336 0.07407
V11 -0.06710 0.01943 0.07283
V12 0.00330 -0.00022 -0.00053
Rb1 -0.00727 0.00763 -0.00996
Rb2 -0.00120 -0.00889 -0.00243
Rb3 -0.01197 0.00221 -0.00642
Rb4 0.00040 0.00083 0.00928
Ag1 0.00661 0.00067 -0.00780
Ag2 0.00120 0.00781 0.00406
Ag3 0.00178 -0.01316 -0.00640
Ag4 -0.00030 0.00077 0.00090

V10 moved by 0.00703 0.01325 0.00000; energy -105180.524209
O1 0.00634 -0.00680 -0.00063
O2 -0.00089 -0.00280 -0.00038
O3 -0.00039 -0.00001 -0.00015
O4 -0.00301 0.00460 0.00068
O5 -0.00002 -0.00130 -0.00043
O6 -0.00166 -0.00028 0.00108
O7 -0.00795 -0.01561 0.00861
O8 0.00564 -0.00262 -0.00124
O9 0.00321 -0.00062 -0.00002
O10 0.00060 -0.00046 0.00243
O11 0.00827 0.00707 0.01090
O12 0.00037 -0.00515 0.00363
O13 -0.00240 0.00293 -0.00117
O14 -0.00167 0.00271 0.00163
O15 0.00676 -0.01247 0.00743
O16 0.00342 -0.00069 0.00561
O17 -0.00240 -0.00544 0.00394
O18 -0.01903 -0.00044 0.01398
O19 -0.00205 -0.00384 0.00351
O20 -0.00119 0.00144 0.00194
O21 -0.00590 -0.00278 -0.00567
O22 -0.00225 -0.00125 -0.00284
O23 0.00038 -0.00087 -0.00099
O24 0.00011 -0.00128 -0.00252
O25 -0.00579 -0.00046 -0.00562
O26 -0.08718 0.28714 0.10034
O27 -0.01089 0.00903 -0.00241
O28 0.00025 0.00041 0.00016
O29 0.00225 0.00717 -0.00355
O30 0.13109 0.06573 -0.01024
O31 0.00913 0.10260 -0.08622
O32 -0.00433 -0.00201 -0.00064
O33 -0.00066 -0.00178 -0.00063
O34 0.15335 0.12276 0.18214
O35 -0.00617 -0.00959 -0.00702
O36 0.00167 -0.00077 0.00024
K1 -0.00084 -0.00041 -0.00173
K2 0.00015 0.00145 -0.00246
K3 0.00646 0.00152 0.00120
K4 0.00021 -0.00069 -0.00132
V1 -0.00866 0.00704 0.00127
V2 0.00222 0.00874 -0.00648
V3 0.00215 0.00273 -0.00203
V4 0.00162 -0.00151 -0.00036
V5 0.00824 0.00091 0.00245
V6 0.01350 0.00262 -0.00475
V7 0.02998 0.06106 -0.03272
V8 -0.00481 0.01031 -0.01033
V9 0.00506 -0.00401 0.00830
V10 -0.25790 -0.63349 -0.16567
V11 0.03338 -0.01304 -0.04032
V12 0.00151 -0.00260 0.00196
Rb1 -0.00307 -0.00433 0.00368
Rb2 0.00814 0.01143 0.00070
Rb3 0.00493 -0.00486 0.00097
Rb4 -0.00154 -0.00624 0.00310
Ag1 -0.00499 -0.00436 0.00933
Ag2 -0.00102 0.01465 0.00800
Ag3 0.00058 0.01731 0.01219
Ag4 -0.00229 0.00151 -0.00090

V10 moved by -0.00703 -0.01325 0.00000; energy -105180.524278
O1 -0.00859 0.00909 -0.00196
O2 -0.00094 0.00192 -0.00044
O3 0.00107 -0.00263 0.00235
O4 0.00238 -0.00451 -0.00164
O5 0.00090 0.00259 -0.00014
O6 0.00423 -0.00067 -0.00179
O7 0.00917 0.01334 -0.00962
O8 -0.00712 0.00332 0.00202
O9 -0.00500 0.00079 -0.00176
O10 -0.00096 0.00009 -0.00337
O11 -0.01025 -0.00629 -0.01316
O12 -0.00024 0.00390 -0.00461
O13 0.00280 -0.00231 -0.00067
O14 0.00094 -0.00233 -0.00135
O15 -0.00871 0.01043 -0.00760
O16 -0.00280 0.00344 -0.00488
O17 0.00295 0.00625 -0.00536
O18 0.01804 -0.00068 -0.01229
O19 0.00030 0.00305 -0.00241
O20 -0.00020 0.00040 -0.00095
O21 0.00574 0.00202 0.00395
O22 0.00204 0.00092 0.00142
O23 0.00169 0.00051 0.00334
O24 -0.00078 0.00017 0.00188
O25 0.00500 0.00058 0.00513
O26 0.07944 -0.27521 -0.09276
O27 0.01155 -0.00948 0.00399
O28 -0.00090 -0.00139 -0.00240
O29 -0.00245 -0.00612 0.00328
O30 -0.12221 -0.06569 0.00726
O31 -0.00680 -0.10692 0.09319
O32 0.00473 -0.00041 0.00095
O33 0.00159 0.00031 0.00030
O34 -0.15689 -0.12220 -0.19090
O35 0.00694 0.00800 0.00694
O36 -0.00204 0.00084 0.00079
K1 0.00117 0.00130 -0.00030
K2 -0.00002 -0.00114 0.00281
K3 -0.00600 -0.00133 -0.00159
K4 -0.00041 0.00009 0.00194
V1 0.01195 -0.01050 0.00311
V2 -0.00318 -0.00766 0.00950
V3 -0.00394 0.00057 -0.00154
V4 -0.00088 0.00213 0.00152
V5 -0.00731 -0.00266 0.00017
V6 -0.01173 -0.00199 0.00402
V7 -0.03010 -0.05842 0.03247
V8 0.00566 -0.01288 0.01084
V9 -0.00495 0.00435 -0.00689
V10 0.25933 0.62736 0.16055
V11 -0.03523 0.01662 0.04195
V12 0.00183 0.00374 0.00036
Rb1 0.00309 0.00398 -0.00365
Rb2 -0.00791 -0.01077 -0.00098
Rb3 -0.00473 0.00393 -0.00105
Rb4 0.00127 0.00651 -0.00263
Ag1 0.00469 0.00415 -0.00872
Ag2 0.00095 -0.01486 -0.00742
Ag3 -0.00021 -0.01630 -0.01192
Ag4 0.00201 -0.00135 0.00075

V10 moved by 0.00409 0.00243 0.01423; energy -105180.523521
O1 0.00348 -0.00500 0.00375
O2 -0.00023 0.00048 0.00040
O3 -0.00231 0.00254 -0.00353
O4 -0.00063 0.00228 0.00319
O5 -0.00105 -0.00207 0.00380
O6 0.00316 -0.00031 -0.00277
O7 0.00069 0.00078 -0.00177
O8 -0.00427 0.00063 0.00377
O9 0.00198 0.00149 0.00493
O10 -0.00127 -0.00048 -0.00352
O11 0.00457 0.00323 0.00046
O12 0.00308 -0.00101 0.00756
O13 -0.00187 0.00323 -0.00446
O14 0.00104 -0.00177 -0.00196
O15 -0.00776 0.00634 -0.00646
O16 -0.00147 0.01587 0.00017
O17 -0.00021 0.00025 -0.00180
O18 0.01284 -0.00085 -0.00908
O19 0.00128 0.00395 -0.00378
O20 0.00211 0.00004 -0.00531
O21 -0.00809 -0.00434 -0.00772
O22 0.00072 0.00103 0.00033
O23 -0.00024 -0.00241 -0.00325
O24 -0.00302 -0.00426 -0.01015
O25 -0.00479 0.00104 -0.00442
O26 -0.03962 0.15071 0.11758
O27 0.00110 -0.00164 0.00143
O28 0.00091 -0.00347 -0.00455
O29 -0.00208 0.00477 -0.00891
O30 0.01167 0.01528 0.03881
O31 0.02086 -0.04946 0.12796
O32 -0.00239 -0.00155 0.00117
O33 -0.00161 -0.00184 -0.00369
O34 0.24474 0.13162 0.35757
O35 0.01096 0.00385 0.01639
O36 0.00255 0.00060 0.00175
K1 -0.00049 0.00129 0.00060
K2 0.00013 -0.00023 0.00338
K3 0.00203 0.00230 -0.00397
K4 -0.00048 0.00000 0.00257
V1 -0.00045 0.00120 -0.00874
V2 -0.00075 -0.00013 0.00505
V3 -0.00055 -0.00236 0.00634
V4 -0.00047 -0.00083 -0.00523
V5 0.00388 0.00029 0.01165
V6 -0.00834 -0.00162 0.00565
V7 -0.02870 -0.04411 0.01430
V8 0.00345 -0.01166 -0.01020
V9 0.00770 -0.00060 0.00863
V10 -0.22509 -0.23758 -0.70301
V11 -0.01282 -0.00016 0.00167
V12 0.00281 0.00005 0.01624
Rb1 0.00786 -0.00402 0.00022
Rb2 0.00186 0.00125 -0.00393
Rb3 0.00962 -0.00557 0.00191
Rb4 -0.00656 0.00398 0.01664
Ag1 -0.00138 -0.00383 0.02532
Ag2 -0.00065 0.00888 0.00316
Ag3 0.00160 0.02386 0.00641
Ag4 0.00099 0.00007 0.00142

V10 moved by -0.00409 -0.00243 -0.01423; energy -105180.523432
O1 -0.00573 0.00729 -0.00641
O2 -0.00158 -0.00134 -0.00124
O3 0.00308 -0.00529 0.00582
O4 -0.00004 -0.00218 -0.00416
O5 0.00193 0.00335 -0.00439
O6 -0.00054 -0.00066 0.00204
O7 0.00062 -0.00300 0.00066
O8 0.00283 0.00007 -0.00307
O9 -0.00381 -0.00131 -0.00673
O10 0.00092 0.00011 0.00259
O11 -0.00686 -0.00251 -0.00286
O12 -0.00306 -0.00018 -0.00874
O13 0.00230 -0.00262 0.00262
O14 -0.00179 0.00218 0.00227
O15 0.00588 -0.00840 0.00636
O16 0.00206 -0.01344 0.00045
O17 0.00079 0.00063 0.00033
O18 -0.01393 -0.00026 0.01087
O19 -0.00305 -0.00481 0.00493
O20 -0.00346 0.00181 0.00627
O21 0.00802 0.00368 0.00605
O22 -0.00093 -0.00135 -0.00172
O23 0.00234 0.00205 0.00565
O24 0.00238 0.00325 0.00967
O25 0.00404 -0.00097 0.00402
O26 0.03553 -0.14462 -0.11636
O27 -0.00040 0.00119 0.00012
O28 -0.00159 0.00256 0.00235
O29 0.00178 -0.00380 0.00860
O30 -0.01055 -0.01598 -0.04072
O31 -0.02001 0.04424 -0.12293
O32 0.00273 -0.00086 -0.00078
O33 0.00255 0.00038 0.00341
O34 -0.26566 -0.14345 -0.38394
O35 -0.01009 -0.00541 -0.01658
O36 -0.00294 -0.00055 -0.00068
K1 0.00085 -0.00043 -0.00262
K2 0.00000 0.00057 -0.00305
K3 -0.00159 -0.00213 0.00362
K4 0.00030 -0.00060 -0.00197
V1 0.00375 -0.00467 0.01321
V2 -0.00026 0.00117 -0.00196
V3 -0.00129 0.00578 -0.00999
V4 0.00128 0.00146 0.00635
V5 -0.00306 -0.00208 -0.00905
V6 0.01017 0.00226 -0.00648
V7 0.02839 0.04679 -0.01488
V8 -0.00259 0.00917 0.01107
V9 -0.00755 0.00107 -0.00741
V10 0.25035 0.25153 0.72272
V11 0.01088 0.00406 0.00077
V12 0.00047 0.00099 -0.01401
Rb1 -0.00774 0.00363 -0.00023
Rb2 -0.00183 -0.00080 0.00365
Rb3 -0.00963 0.00475 -0.00200
Rb4 0.00612 -0.00362 -0.01596
Ag1 0.00118 0.00372 -0.02518
Ag2 0.00060 -0.00930 -0.00275
Ag3 -0.00127 -0.02316 -0.00605
Ag4 -0.00128 0.00008 -0.00160

V11 moved by 0.01500 0.00000 0.00000; energy -105180.523841
O1 0.00177 -0.00433 0.00057
O2 0.00194 -0.01314 -0.00460
O3 -0.00188 -0.00013 0.00155
O4 -0.00290 -0.00554 -0.00565
O5 -0.00238 -0.00328 -0.00125
O6 -0.01391 -0.00052 0.00741
O7 0.10477 0.07097 -0.01194
O8 -0.00331 0.00078 0.00047
O9 -0.00003 0.00244 -0.00082
O10 0.00664 0.00170 0.01069
O11 0.19292 0.09941 0.18775
O12 0.00149 0.00328 0.00051
O13 -0.00535 0.00745 0.00450
O14 0.00033 -0.00122 -0.00110
O15 0.00106 -0.00335 0.00177
O16 -0.00404 0.01278 0.00125
O17 0.00181 0.00897 -0.00279
O18 -0.00384 -0.00040 0.00324
O19 -0.00231 -0.00289 0.00220
O20 -0.00669 0.00134 0.00526
O21 -0.00482 0.00013 0.00098
O22 -0.00118 -0.00014 -0.00319
O23 0.00071 0.00052 0.00346
O24 -0.00588 -0.00545 -0.00520
O25 0.00047 0.00055 0.00113
O26 -0.00724 0.01226 0.00764
O27 0.26916 -0.23428 0.11799
O28 0.00093 -0.00415 -0.00178
O29 -0.00008 -0.00069 0.00098
O30 0.09473 -0.03782 -0.08694
O31 -0.00523 -0.01514 0.01256
O32 0.00629 -0.00204 -0.00349
O33 -0.00051 -0.00030 -0.00295
O34 -0.00994 -0.00215 -0.00628
O35 -0.00239 -0.00182 -0.00193
O36 -0.00143 -0.00038 -0.00178
K1 -0.00206 0.00657 -0.00053
K2 -0.00125 -0.00057 -0.00031
K3 0.00951 -0.00524 0.00522
K4 -0.00540 -0.00298 0.00284
V1 -0.00010 0.00102 0.00020
V2 0.00748 0.03933 -0.03125
V3 0.00684 -0.00007 -0.00945
V4 -0.00080 0.00720 0.00802
V5 0.00947 -0.01217 -0.00587
V6 0.00330 0.00280 -0.00024
V7 0.00591 0.01175 -0.00448
V8 0.00331 -0.01605 -0.00063
V9 -0.00211 0.00179 0.00228
V10 0.06559 0.00159 -0.03398
V11 -0.73134 0.07570 -0.18057
V12 0.00705 0.00724 0.00316
Rb1 -0.00618 0.00086 0.00473
Rb2 -0.00549 -0.00130 0.00291
Rb3 0.01478 0.00206 0.00037
Rb4 0.00073 -0.00037 -0.00225
Ag1 0.01650 -0.00547 0.01040
Ag2 0.00045 -0.00278 -0.00082
Ag3 0.00427 0.00536 0.00155
Ag4 -0.00013 0.00032 -0.00153

V11 moved by -0.01500 0.00000 0.00000; energy -105180.523879
O1 -0.00395 0.00657 -0.00316
O2 -0.00380 0.01246 0.00385
O3 0.00261 -0.00259 0.00071
O4 0.00225 0.00554 0.00460
O5 0.00325 0.00451 0.00069
O6 0.01673 -0.00048 -0.00822
O7 -0.10084 -0.06773 0.00904
O8 0.00185 -0.00010 0.00029
O9 -0.00178 -0.00226 -0.00097
O10 -0.00712 -0.00215 -0.01183
O11 -0.19887 -0.10386 -0.19988
O12 -0.00144 -0.00447 -0.00159
O13 0.00562 -0.00666 -0.00624
O14 -0.00106 0.00161 0.00138
O15 -0.00308 0.00139 -0.00199
O16 0.00465 -0.01013 -0.00059
O17 -0.00123 -0.00807 0.00133
O18 0.00291 -0.00075 -0.00158
O19 0.00058 0.00212 -0.00111
O20 0.00524 0.00053 -0.00424
O21 0.00457 -0.00085 -0.00272
O22 0.00097 -0.00016 0.00176
O23 0.00137 -0.00089 -0.00111
O24 0.00525 0.00442 0.00461
O25 -0.00119 -0.00044 -0.00153
O26 0.00683 -0.00954 -0.00559
O27 -0.26023 0.22019 -0.10913
O28 -0.00160 0.00322 -0.00046
O29 -0.00014 0.00169 -0.00123
O30 -0.09824 0.04029 0.09333
O31 0.00713 0.01632 -0.01272
O32 -0.00581 -0.00040 0.00378
O33 0.00146 -0.00117 0.00262
O34 0.01139 0.00399 0.00726
O35 0.00330 0.00024 0.00214
O36 0.00104 0.00042 0.00279
K1 0.00240 -0.00574 -0.00150
K2 0.00141 0.00087 0.00067
K3 -0.00894 0.00535 -0.00554
K4 0.00522 0.00242 -0.00220
V1 0.00334 -0.00441 0.00415
V2 -0.00851 -0.03838 0.03457
V3 -0.00875 0.00345 0.00592
V4 0.00149 -0.00646 -0.00678
V5 -0.00840 0.01023 0.00850
V6 -0.00157 -0.00221 -0.00048
V7 -0.00626 -0.00912 0.00374
V8 -0.00239 0.01345 0.00127
V9 0.00213 -0.00135 -0.00096
V10 -0.06816 -0.00513 0.03059
V11 0.72705 -0.06133 0.17869
V12 -0.00369 -0.00614 -0.00088
Rb1 0.00620 -0.00121 -0.00466
Rb2 0.00556 0.00178 -0.00321
Rb3 -0.01433 -0.00289 -0.00048
Rb4 -0.00100 0.00066 0.00272
Ag1 -0.01684 0.00535 -0.00999
Ag2 -0.00046 0.00251 0.00135
Ag3 -0.00395 -0.00437 -0.00124
Ag4 -0.00014 -0.00017 0.00143

V11 moved by 0.00703 0.01325 0.00000; energy -105180.524091
O1 -0.00243 -0.01017 0.00241
O2 0.00278 -0.02193 -0.00708
O3 -0.00244 0.00167 0.00077
O4 -0.00066 0.00242 -0.00031
O5 -0.00495 -0.00429 -0.00224
O6 -0.02599 -0.00059 0.01397
O7 0.13122 0.17917 -0.03825
O8 -0.00066 -0.00202 -0.00101
O9 -0.00130 -0.00096 0.00101
O10 0.00821 0.00232 0.01899
O11 0.17009 0.18638 0.20766
O12 0.00280 -0.00140 -0.00023
O13 0.00332 0.00258 -0.00181
O14 0.00055 -0.00219 -0.00168
O15 -0.00032 -0.00229 0.00141
O16 0.00319 0.00361 0.00020
O17 0.00232 -0.00114 -0.00151
O18 -0.00041 -0.00087 0.00116
O19 -0.00361 -0.00598 0.00384
O20 -0.00038 -0.00048 0.00076
O21 0.00201 -0.00096 -0.00137
O22 0.00056 -0.00070 0.00078
O23 0.00096 0.00074 0.00448
O24 -0.00592 -0.00588 -0.00436
O25 -0.00112 0.00141 -0.00112
O26 -0.00305 0.00408 0.00273
O27 -0.07249 0.18557 -0.04183
O28 0.00067 -0.00597 -0.00060
O29 -0.00025 0.00124 0.00003
O30 0.02210 0.03489 -0.00888
O31 -0.00154 -0.00306 0.00334
O32 0.00153 -0.00062 -0.00239
O33 -0.00047 0.00032 -0.00346
O34 -0.00227 0.00358 0.00247
O35 0.00000 -0.00280 -0.00080
O36 0.00014 0.00115 0.00041
K1 0.00268 0.01263 0.00480
K2 -0.00259 0.00065 -0.00076
K3 -0.00351 0.00147 -0.00166
K4 -0.00389 -0.00655 0.00379
V1 0.00253 0.01119 -0.00154
V2 0.02032 0.07246 -0.05969
V3 0.01253 -0.00172 -0.01426
V4 0.00209 -0.00158 0.00323
V5 -0.00439 0.00132 0.00379
V6 -0.00028 0.00443 -0.00290
V7 0.00191 0.00544 -0.00198
V8 -0.00314 0.00173 0.00088
V9 0.00070 -0.00095 0.00358
V10 0.01473 -0.00660 -0.01347
V11 -0.28715 -0.64322 -0.08309
V12 0.00341 0.00706 0.00357
Rb1 -0.00118 0.00000 -0.00797
Rb2 -0.00388 0.01105 0.01071
Rb3 0.00844 -0.00427 0.00238
Rb4 -0.00005 -0.00067 -0.00044
Ag1 0.01437 -0.00696 0.00641
Ag2 -0.00034 -0.00016 -0.00075
Ag3 0.00423 0.00578 0.00135
Ag4 0.00035 0.00065 -0.00348

V11 moved by -0.00703 -0.01325 0.00000; energy -105180.524146
O1 0.00023 0.01268 -0.00514
O2 -0.00459 0.02093 0.00632
O3 0.00309 -0.00429 0.00144
O4 0.00002 -0.00222 -0.00060
O5 0.00578 0.00560 0.00152
O6 0.02830 -0.00037 -0.01448
O7 -0.11905 -0.16522 0.03062
O8 -0.00096 0.00272 0.00184
O9 -0.00057 0.00109 -0.00286
O10 -0.00855 -0.00276 -0.01979
O11 -0.17910 -0.18855 -0.22453
O12 -0.00270 0.00016 -0.00084
O13 -0.00292 -0.00190 -0.00009
O14 -0.00128 0.00257 0.00198
O15 -0.00167 0.00030 -0.00160
O16 -0.00259 -0.00080 0.00043
O17 -0.00177 0.00196 0.00004
O18 -0.00053 -0.00029 0.00051
O19 0.00183 0.00513 -0.00269
O20 -0.00094 0.00230 0.00019
O21 -0.00216 0.00018 -0.00046
O22 -0.00075 0.00038 -0.00213
O23 0.00110 -0.00109 -0.00208
O24 0.00531 0.00479 0.00379
O25 0.00038 -0.00128 0.00071
O26 0.00256 -0.00134 -0.00064
O27 0.07785 -0.18611 0.04335
O28 -0.00132 0.00492 -0.00162
O29 0.00002 -0.00026 -0.00024
O30 -0.02083 -0.03440 0.00724
O31 0.00339 0.00408 -0.00339
O32 -0.00104 -0.00178 0.00267
O33 0.00142 -0.00177 0.00309
O34 0.00367 -0.00173 -0.00139
O35 0.00095 0.00117 0.00100
O36 -0.00049 -0.00105 0.00064
K1 -0.00233 -0.01186 -0.00695
K2 0.00268 -0.00033 0.00111
K3 0.00393 -0.00124 0.00122
K4 0.00369 0.00591 -0.00322
V1 0.00096 -0.01474 0.00603
V2 -0.02086 -0.07000 0.06140
V3 -0.01414 0.00498 0.01050
V4 -0.00137 0.00203 -0.00197
V5 0.00527 -0.00300 -0.00097
V6 0.00201 -0.00379 0.00208
V7 -0.00224 -0.00268 0.00119
V8 0.00415 -0.00434 -0.00028
V9 -0.00066 0.00137 -0.00227
V10 -0.01651 0.00324 0.00945
V11 0.27549 0.63149 0.10782
V12 -0.00014 -0.00584 -0.00131
Rb1 0.00126 -0.00029 0.00798
Rb2 0.00382 -0.01033 -0.01074
Rb3 -0.00805 0.00323 -0.00242
Rb4 -0.00021 0.00094 0.00090
Ag1 -0.01459 0.00681 -0.00592
Ag2 0.00034 -0.00012 0.00126
Ag3 -0.00395 -0.00471 -0.00101
Ag4 -0.00061 -0.00049 0.00332

V11 moved by 0.00409 0.00243 0.01423; energy -105180.523326
O1 0.00060 -0.00114 0.00328
O2 -0.00127 0.00138 0.00028
O3 0.00105 -0.00110 0.00168
O4 -0.00096 -0.00509 -0.00467
O5 -0.00155 -0.00219 0.00113
O6 0.00289 -0.00117 -0.00144
O7 0.01545 -0.00257 0.04257
O8 -0.00368 0.00040 0.00380
O9 0.00105 0.00238 0.00070
O10 0.00244 0.00359 0.00090
O11 0.23665 0.18585 0.36015
O12 0.00294 0.00098 0.00567
O13 0.01002 -0.00704 0.00070
O14 0.00157 -0.00505 -0.00471
O15 -0.00230 0.00091 -0.00226
O16 -0.00337 0.00900 0.00562
O17 -0.00080 -0.00081 0.00187
O18 0.00404 -0.00055 -0.00297
O19 0.00000 0.00082 -0.00162
O20 -0.00164 0.00077 -0.00026
O21 0.00104 0.00179 0.00529
O22 -0.00248 -0.00003 -0.00482
O23 0.00051 -0.00078 -0.00132
O24 -0.00823 -0.00659 -0.00734
O25 -0.00272 0.00186 -0.00343
O26 0.00380 -0.00795 -0.00474
O27 0.14358 -0.11347 0.12733
O28 0.00131 -0.00336 -0.00467
O29 0.00027 0.00316 -0.00538
O30 -0.03498 0.04101 0.13694
O31 0.00558 0.01249 -0.01021
O32 0.00274 -0.00407 -0.00755
O33 -0.00430 -0.00141 -0.01010
O34 0.00896 0.00827 0.01683
O35 0.00016 -0.00077 0.00003
O36 -0.00171 -0.00078 -0.00543
K1 -0.00017 0.01189 0.00052
K2 0.00066 -0.00108 0.00180
K3 0.00556 -0.00344 0.00150
K4 -0.00295 -0.00188 0.02065
V1 0.00014 -0.00111 -0.00417
V2 -0.00530 -0.00940 0.00539
V3 -0.00165 0.00172 0.00132
V4 0.00275 0.00820 0.00824
V5 -0.00432 0.00414 -0.00757
V6 -0.00189 0.00328 0.00731
V7 -0.00493 -0.00638 0.00588
V8 0.00179 -0.00575 -0.00995
V9 0.00114 0.00149 0.01486
V10 -0.05521 -0.00962 0.01162
V11 -0.34499 -0.10469 -0.72256
V12 0.00498 0.00339 0.01208
Rb1 0.00084 -0.00730 0.01605
Rb2 -0.00001 0.01102 0.00058
Rb3 0.00284 0.00119 -0.00419
Rb4 -0.00073 0.00051 0.00341
Ag1 0.02191 -0.00749 0.00495
Ag2 0.00035 0.00113 0.00175
Ag3 0.00251 0.00152 -0.00345
Ag4 0.00001 -0.00006 0.00215

V11 moved by -0.00409 -0.00243 -0.01423; energy -105180.523153
O1 -0.00279 0.00335 -0.00588
O2 -0.00058 -0.00208 -0.00104
O3 -0.00031 -0.00161 0.00055
O4 0.00028 0.00519 0.00371
O5 0.00240 0.00339 -0.00161
O6 -0.00001 0.00022 0.00056
O7 -0.01485 0.00035 -0.04434
O8 0.00220 0.00028 -0.00304
O9 -0.00287 -0.00221 -0.00244
O10 -0.00304 -0.00420 -0.00212
O11 -0.26111 -0.20100 -0.38746
O12 -0.00288 -0.00221 -0.00675
O13 -0.00988 0.00782 -0.00261
O14 -0.00235 0.00556 0.00507
O15 0.00028 -0.00287 0.00206
O16 0.00397 -0.00635 -0.00502
O17 0.00138 0.00171 -0.00338
O18 -0.00503 -0.00060 0.00466
O19 -0.00172 -0.00155 0.00268
O20 0.00030 0.00109 0.00120
O21 -0.00127 -0.00257 -0.00714
O22 0.00228 -0.00025 0.00346
O23 0.00158 0.00041 0.00366
O24 0.00777 0.00562 0.00681
O25 0.00203 -0.00180 0.00306
O26 -0.00420 0.01070 0.00683
O27 -0.14084 0.10772 -0.12646
O28 -0.00197 0.00246 0.00243
O29 -0.00048 -0.00213 0.00511
O30 0.02984 -0.03916 -0.13212
O31 -0.00369 -0.01134 0.01010
O32 -0.00238 0.00159 0.00783
O33 0.00533 -0.00007 0.00990
O34 -0.00746 -0.00635 -0.01589
O35 0.00079 -0.00081 0.00022
O36 0.00133 0.00082 0.00654
K1 0.00051 -0.01132 -0.00256
K2 -0.00051 0.00142 -0.00143
K3 -0.00511 0.00362 -0.00194
K4 0.00287 0.00135 -0.02051
V1 0.00316 -0.00225 0.00849
V2 0.00437 0.01013 -0.00156
V3 -0.00031 0.00164 -0.00478
V4 -0.00196 -0.00750 -0.00718
V5 0.00533 -0.00603 0.01043
V6 0.00367 -0.00278 -0.00809
V7 0.00459 0.00903 -0.00669
V8 -0.00087 0.00318 0.01065
V9 -0.00120 -0.00106 -0.01362
V10 0.05251 0.00587 -0.01535
V11 0.37094 0.12812 0.74455
V12 -0.00176 -0.00237 -0.00984
Rb1 -0.00078 0.00675 -0.01576
Rb2 0.00007 -0.01037 -0.00090
Rb3 -0.00270 -0.00211 0.00409
Rb4 0.00047 -0.00022 -0.00295
Ag1 -0.02251 0.00746 -0.00446
Ag2 -0.00037 -0.00140 -0.00125
Ag3 -0.00220 -0.00050 0.00380
Ag4 -0.00026 0.00022 -0.00228

V12 moved by 0.01500 0.00000 0.00000; energy -105180.524265
O1 -0.00231 0.00242 -0.00297
O2 0.00463 -0.00006 -0.00224
O3 0.00180 0.00256 0.00017
O4 -0.00133 0.00103 0.00066
O5 0.00005 0.00031 0.00046
O6 0.00021 0.00255 -0.00129
O7 -0.00012 0.00008 -0.00069
O8 -0.00795 0.00125 0.00408
O9 -0.00065 0.00137 0.00142
O10 0.00174 0.00193 -0.00385
O11 -0.00634 -0.00206 -0.00494
O12 0.00103 -0.00062 0.00331
O13 -0.01595 0.01538 -0.00499
O14 -0.01056 0.00520 0.00390
O15 0.00281 -0.00306 0.00032
O16 0.00122 -0.00221 -0.00013
O17 -0.01497 -0.02318 0.01422
O18 -0.00806 -0.00298 -0.00148
O19 -0.00321 0.00100 -0.00127
O20 0.20390 0.04741 -0.01628
O21 0.01137 0.00646 0.02058
O22 -0.00172 0.00007 0.00130
O23 0.00010 0.00254 0.00032
O24 0.19501 0.05773 0.18956
O25 0.00064 -0.00280 0.00116
O26 0.00052 0.00034 0.00019
O27 -0.00378 0.00269 0.00177
O28 0.16681 -0.18422 -0.06309
O29 0.04159 0.00316 -0.00866
O30 0.00199 -0.00055 -0.00070
O31 0.00155 0.00046 -0.00247
O32 -0.00192 -0.00230 0.00214
O33 0.00201 -0.00410 0.00088
O34 0.00181 0.00086 -0.00131
O35 0.00109 -0.00095 0.00238
O36 -0.00208 -0.00041 -0.00049
K1 0.01214 -0.00286 0.00624
K2 0.00163 0.00882 0.00248
K3 0.00112 -0.00036 -0.00365
K4 0.00569 0.00055 0.00126
V1 0.00431 -0.00430 -0.00137
V2 -0.00223 -0.00370 0.00732
V3 0.00224 -0.00434 0.00056
V4 0.00368 0.00100 -0.00080
V5 0.06877 -0.02009 -0.06971
V6 0.01353 -0.00502 -0.00353
V7 -0.00035 0.00495 0.00263
V8 0.00560 0.01204 -0.01269
V9 -0.00035 0.01191 -0.00636
V10 -0.00302 -0.00119 -0.00037
V11 0.00452 0.00096 0.00282
V12 -0.67367 0.08198 -0.06466
Rb1 -0.00025 -0.00058 -0.00949
Rb2 -0.00076 0.00092 -0.00082
Rb3 -0.00026 -0.00314 -0.00123
Rb4 0.00687 -0.00824 0.01002
Ag1 -0.00165 0.01312 0.00683
Ag2 0.00014 -0.00087 -0.00085
Ag3 -0.00650 -0.00055 0.00767
Ag4 -0.00214 -0.00830 -0.00427

V12 moved by -0.01500 0.00000 0.00000; energy -105180.524117
O1 0.00014 -0.00020 0.00038
O2 -0.00652 -0.00091 0.00141
O3 -0.00118 -0.00522 0.00206
O4 0.00072 -0.00099 -0.00163
O5 0.00085 0.00098 -0.00105
O6 0.00241 -0.00350 0.00060
O7 0.00125 -0.00265 -0.00018
O8 0.00654 -0.00056 -0.00337
O9 -0.00114 -0.00121 -0.00322
O10 -0.00212 -0.00237 0.00305
O11 0.00452 0.00290 0.00284
O12 -0.00097 -0.00058 -0.00440
O13 0.01641 -0.01476 0.00303
O14 0.00961 -0.00465 -0.00348
O15 -0.00494 0.00117 -0.00058
O16 -0.00066 0.00500 0.00077
O17 0.01568 0.02426 -0.01589
O18 0.00713 0.00190 0.00330
O19 0.00152 -0.00165 0.00231
O20 -0.22521 -0.04958 0.02234
O21 -0.01154 -0.00730 -0.02250
O22 0.00159 -0.00032 -0.00259
O23 0.00203 -0.00295 0.00208
O24 -0.19310 -0.05558 -0.17888
O25 -0.00146 0.00309 -0.00167
O26 -0.00090 0.00226 0.00181
O27 0.00432 -0.00303 -0.00027
O28 -0.16732 0.17466 0.05869
O29 -0.04240 -0.00240 0.00915
O30 -0.00077 0.00055 -0.00025
O31 0.00031 0.00076 0.00229
O32 0.00261 -0.00017 -0.00199
O33 -0.00090 0.00273 -0.00103
O34 -0.00027 0.00118 0.00269
O35 -0.00014 -0.00062 -0.00217
O36 0.00178 0.00050 0.00159
K1 -0.01169 0.00366 -0.00810
K2 -0.00153 -0.00872 -0.00215
K3 -0.00063 0.00055 0.00329
K4 -0.00590 -0.00107 -0.00067
V1 -0.00108 0.00089 0.00579
V2 0.00120 0.00498 -0.00451
V3 -0.00411 0.00756 -0.00419
V4 -0.00315 -0.00036 0.00198
V5 -0.06913 0.01858 0.07389
V6 -0.01179 0.00536 0.00266
V7 0.00008 -0.00244 -0.00352
V8 -0.00473 -0.01487 0.01346
V9 -0.00027 -0.01213 0.00782
V10 0.00027 -0.00257 -0.00355
V11 -0.00622 0.00264 -0.00149
V12 0.69667 -0.07110 0.05075
Rb1 0.00023 0.00024 0.00957
Rb2 0.00083 -0.00041 0.00059
Rb3 0.00048 0.00225 0.00117
Rb4 -0.00726 0.00874 -0.00975
Ag1 0.00128 -0.01343 -0.00642
Ag2 -0.00014 0.00060 0.00140
Ag3 0.00685 0.00166 -0.00750
Ag4 0.00189 0.00865 0.00423

V12 moved by 0.00703 0.01325 0.00000; energy -105180.524380
O1 -0.00188 0.00245 -0.00256
O2 0.00256 -0.00411 0.00512
O3 0.00818 -0.00980 0.00163
O4 -0.00170 0.00277 0.00105
O5 -0.00079 -0.00291 0.00300
O6 0.00840 -0.00393 -0.00208
O7 -0.00221 -0.00775 0.00468
O8 -0.00377 0.00056 0.00219
O9 -0.00151 -0.00057 -0.00271
O10 -0.00029 -0.00530 0.00272
O11 -0.00736 -0.00247 -0.00649
O12 0.00065 -0.00088 0.00224
O13 -0.01015 0.01150 -0.00406
O14 -0.00311 0.00514 0.00150
O15 -0.00601 -0.00176 -0.00512
O16 0.00052 -0.00155 -0.00011
O17 -0.00881 -0.01401 0.00800
O18 -0.00531 -0.00154 -0.00023
O19 -0.00113 -0.00240 0.00009
O20 0.12440 0.07255 -0.00395
O21 0.00961 0.00597 0.01247
O22 0.00166 -0.00097 -0.00102
O23 0.00490 -0.00101 0.00180
O24 0.14953 0.12001 0.19090
O25 0.00819 -0.01179 0.00773
O26 0.00038 0.00244 0.00244
O27 -0.00267 0.00232 0.00057
O28 -0.08333 0.25379 0.09041
O29 0.00854 0.11291 -0.09496
O30 0.00000 0.00049 0.00083
O31 0.00334 0.00710 -0.00358
O32 -0.01928 -0.00128 0.01405
O33 -0.00599 -0.00949 -0.00856
O34 0.00128 0.00058 -0.00137
O35 -0.00064 -0.00171 -0.00044
O36 -0.00239 -0.00108 -0.00165
K1 0.00440 -0.00476 -0.00027
K2 0.00687 0.00990 0.00133
K3 0.00061 -0.00035 -0.00192
K4 0.00619 0.00103 0.00173
V1 0.00474 -0.00056 0.00134
V2 -0.00560 0.01480 -0.00889
V3 -0.01179 0.01109 -0.00192
V4 0.01355 0.00245 -0.00433
V5 0.03722 -0.01769 -0.04144
V6 0.00242 -0.00140 -0.00130
V7 0.00475 -0.00268 0.00758
V8 0.00302 0.00746 -0.00779
V9 0.03027 0.06401 -0.03041
V10 -0.00144 -0.00510 -0.00124
V11 0.00761 0.00467 0.00209
V12 -0.25273 -0.61466 -0.15976
Rb1 -0.00113 -0.00677 0.00194
Rb2 0.00003 0.00158 -0.00292
Rb3 -0.00100 -0.00147 -0.00090
Rb4 -0.00391 -0.00399 0.00380
Ag1 0.00011 0.01660 0.01280
Ag2 -0.00225 0.00131 -0.00072
Ag3 -0.00482 -0.00386 0.00874
Ag4 -0.00092 0.01413 0.00792

V12 moved by -0.00703 -0.01325 0.00000; energy -105180.524347
O1 -0.00032 -0.00023 -0.00004
O2 -0.00442 0.00320 -0.00608
O3 -0.00744 0.00709 0.00058
O4 0.00106 -0.00267 -0.00200
O5 0.00167 0.00418 -0.00357
O6 -0.00589 0.00297 0.00140
O7 0.00335 0.00531 -0.00562
O8 0.00225 0.00013 -0.00140
O9 -0.00028 0.00075 0.00095
O10 -0.00014 0.00497 -0.00370
O11 0.00550 0.00333 0.00440
O12 -0.00057 -0.00033 -0.00327
O13 0.01038 -0.01069 0.00215
O14 0.00237 -0.00473 -0.00121
O15 0.00402 -0.00019 0.00497
O16 0.00008 0.00423 0.00072
O17 0.00930 0.01468 -0.00937
O18 0.00444 0.00037 0.00187
O19 -0.00062 0.00160 0.00102
O20 -0.13425 -0.07111 0.00685
O21 -0.00967 -0.00666 -0.01403
O22 -0.00185 0.00068 -0.00035
O23 -0.00282 0.00065 0.00058
O24 -0.14572 -0.11971 -0.18173
O25 -0.00901 0.01199 -0.00820
O26 -0.00074 0.00016 -0.00045
O27 0.00313 -0.00259 0.00093
O28 0.08942 -0.26201 -0.09765
O29 -0.00922 -0.10561 0.08718
O30 0.00121 -0.00049 -0.00177
O31 -0.00145 -0.00587 0.00337
O32 0.01978 -0.00119 -0.01378
O33 0.00711 0.00806 0.00849
O34 0.00027 0.00145 0.00270
O35 0.00161 0.00014 0.00069
O36 0.00204 0.00118 0.00273
K1 -0.00406 0.00561 -0.00176
K2 -0.00689 -0.00967 -0.00095
K3 -0.00011 0.00053 0.00152
K4 -0.00633 -0.00162 -0.00113
V1 -0.00146 -0.00286 0.00299
V2 0.00475 -0.01369 0.01192
V3 0.00998 -0.00775 -0.00173
V4 -0.01288 -0.00183 0.00546
V5 -0.03616 0.01588 0.04384
V6 -0.00073 0.00200 0.00055
V7 -0.00521 0.00534 -0.00840
V8 -0.00210 -0.00999 0.00833
V9 -0.03045 -0.06354 0.03127
V10 -0.00132 0.00135 -0.00267
V11 -0.00925 -0.00117 -0.00075
V12 0.25393 0.61562 0.16342
Rb1 0.00118 0.00641 -0.00184
Rb2 0.00002 -0.00104 0.00268
Rb3 0.00122 0.00051 0.00082
Rb4 0.00366 0.00426 -0.00328
Ag1 -0.00048 -0.01674 -0.01230
Ag2 0.00225 -0.00157 0.00126
Ag3 0.00513 0.00495 -0.00855
Ag4 0.00072 -0.01398 -0.00809

V12 moved by 0.00409 0.00243 0.01423; energy -105180.523431
O1 -0.00392 0.00503 -0.00610
O2 -0.00229 0.01585 -0.00029
O3 0.00457 -0.00714 0.00644
O4 0.00099 -0.00169 -0.00243
O5 0.00262 0.00507 -0.00486
O6 -0.00278 -0.00041 0.00352
O7 0.00012 -0.00155 -0.00123
O8 0.00063 0.00048 -0.00165
O9 -0.00237 -0.00222 -0.00532
O10 0.00323 -0.00086 0.00790
O11 -0.00991 -0.00435 -0.00864
O12 -0.00090 -0.00092 -0.00324
O13 0.00051 -0.00060 -0.00041
O14 -0.00068 0.00279 0.00409
O15 -0.00515 -0.00010 -0.00412
O16 0.00103 0.00246 0.00115
O17 0.00010 0.00139 -0.00123
O18 -0.00305 -0.00096 0.00189
O19 -0.00222 -0.00290 0.00417
O20 0.01494 0.01934 0.03977
O21 0.00613 0.00268 0.00160
O22 0.00256 0.00034 0.00043
O23 0.00351 0.00085 0.00659
O24 0.25839 0.14530 0.39183
O25 -0.00711 0.00684 -0.00644
O26 0.00087 -0.00172 -0.00229
O27 -0.00248 0.00283 -0.00284
O28 -0.04267 0.14163 0.11857
O29 0.01874 -0.04441 0.11785
O30 0.00351 -0.00087 -0.00624
O31 -0.00101 0.00520 -0.00936
O32 0.01307 -0.00133 -0.00939
O33 0.01044 0.00387 0.01554
O34 -0.00198 -0.00263 -0.00934
O35 -0.00157 -0.00179 -0.00330
O36 0.00054 0.00122 0.00145
K1 0.01041 -0.00575 0.00063
K2 0.00144 0.00083 -0.00307
K3 -0.00007 0.00036 0.00202
K4 0.00186 0.00176 -0.00335
V1 0.00261 -0.00583 0.01028
V2 0.00273 -0.01047 -0.01070
V3 -0.00234 0.00482 -0.01232
V4 -0.00844 -0.00153 0.00666
V5 -0.00986 -0.00389 -0.00154
V6 -0.00008 -0.00088 -0.00577
V7 0.00757 0.00037 0.00763
V8 0.00034 -0.00125 0.00298
V9 -0.02622 -0.04375 0.01350
V10 -0.00007 -0.00227 0.01318
V11 0.00371 0.00376 0.01149
V12 -0.24123 -0.25146 -0.72504
Rb1 -0.00649 0.00293 0.01595
Rb2 0.00010 -0.00009 0.00306
Rb3 -0.00071 0.00047 0.00154
Rb4 0.00754 -0.00406 0.00064
Ag1 0.00114 0.02360 0.00662
Ag2 0.00115 -0.00011 0.00190
Ag3 -0.00103 -0.00348 0.02628
Ag4 -0.00047 0.00919 0.00336

V12 moved by -0.00409 -0.00243 -0.01423; energy -105180.523556
O1 0.00163 -0.00269 0.00341
O2 0.00049 -0.01645 -0.00054
O3 -0.00384 0.00444 -0.00418
O4 -0.00161 0.00176 0.00145
O5 -0.00171 -0.00372 0.00423
O6 0.00526 -0.00055 -0.00414
O7 0.00099 -0.00098 0.00035
O8 -0.00220 0.00022 0.00247
O9 0.00054 0.00239 0.00352
O10 -0.00352 0.00046 -0.00869
O11 0.00791 0.00510 0.00648
O12 0.00097 -0.00030 0.00220
O13 -0.00033 0.00142 -0.00146
O14 -0.00002 -0.00240 -0.00380
O15 0.00315 -0.00180 0.00389
O16 -0.00044 0.00021 -0.00051
O17 0.00028 -0.00079 -0.00002
O18 0.00223 -0.00022 -0.00035
O19 0.00048 0.00209 -0.00305
O20 -0.01643 -0.01680 -0.03768
O21 -0.00585 -0.00330 -0.00299
O22 -0.00274 -0.00062 -0.00185
O23 -0.00142 -0.00122 -0.00421
O24 -0.23711 -0.13229 -0.36361
O25 0.00622 -0.00661 0.00590
O26 -0.00120 0.00423 0.00423
O27 0.00291 -0.00309 0.00435
O28 0.04592 -0.14588 -0.11992
O29 -0.01784 0.05163 -0.12250
O30 -0.00233 0.00086 0.00533
O31 0.00299 -0.00389 0.00919
O32 -0.01244 -0.00115 0.00953
O33 -0.00940 -0.00534 -0.01541
O34 0.00350 0.00457 0.01051
O35 0.00253 0.00021 0.00348
O36 -0.00089 -0.00112 -0.00039
K1 -0.00982 0.00646 -0.00265
K2 -0.00130 -0.00043 0.00345
K3 0.00056 -0.00019 -0.00241
K4 -0.00199 -0.00235 0.00392
V1 0.00073 0.00228 -0.00588
V2 -0.00363 0.01154 0.01335
V3 0.00052 -0.00147 0.00861
V4 0.00903 0.00212 -0.00541
V5 0.01112 0.00172 0.00304
V6 0.00170 0.00149 0.00507
V7 -0.00809 0.00217 -0.00827
V8 0.00065 -0.00122 -0.00252
V9 0.02615 0.04403 -0.01233
V10 -0.00264 -0.00137 -0.01699
V11 -0.00522 -0.00019 -0.01011
V12 0.21694 0.23472 0.70148
Rb1 0.00673 -0.00335 -0.01607
Rb2 -0.00005 0.00061 -0.00328
Rb3 0.00090 -0.00141 -0.00163
Rb4 -0.00787 0.00438 -0.00008
Ag1 -0.00145 -0.02340 -0.00619
Ag2 -0.00113 -0.00014 -0.00134
Ag3 0.00123 0.00447 -0.02561
Ag4 0.00026 -0.00888 -0.00338

Rb1 moved by 0.01500 0.00000 0.00000; energy -105180.529072
O1 -0.00018 -0.00191 -0.00213
O2 -0.00087 -0.00079 -0.00057
O3 -0.00009 -0.00064 0.00083
O4 -0.00217 -0.00573 -0.00072
O5 -0.00027 -0.00185 0.00141
O6 0.00230 -0.00067 -0.00097
O7 0.00087 -0.00111 -0.00054
O8 -0.00025 0.00025 -0.00004
O9 0.00063 0.00112 0.00001
O10 -0.00014 -0.00038 -0.00041
O11 -0.00040 0.00057 -0.00122
O12 0.00032 0.00037 0.00034
O13 -0.00021 0.00053 -0.00112
O14 -0.00282 0.00024 -0.00284
O15 -0.00390 -0.00235 0.00047
O16 0.00006 0.00198 0.00034
O17 0.00000 0.00028 -0.00071
O18 -0.00812 -0.00004 0.00467
O19 -0.00012 0.00303 -0.00210
O20 -0.00188 0.00109 0.00158
O21 -0.00048 -0.00031 -0.00019
O22 0.00772 -0.00665 -0.00077
O23 0.00121 0.00023 0.00118
O24 0.00022 -0.00021 0.00029
O25 -0.00045 0.00065 -0.00005
O26 -0.00118 0.00304 0.00143
O27 0.00448 -0.00208 0.00026
O28 0.00168 -0.00071 -0.00161
O29 0.00340 0.00198 -0.00140
O30 0.00533 -0.00021 -0.00338
O31 0.00068 -0.00057 -0.00054
O32 0.00513 -0.00120 -0.00164
O33 0.00082 -0.00076 -0.00013
O34 -0.00038 0.00072 -0.00090
O35 -0.00168 -0.00143 -0.00129
O36 -0.00126 -0.00096 -0.00067
K1 -0.00019 0.00054 -0.00033
K2 0.00049 0.00020 -0.00003
K3 0.00601 -0.00199 -0.00470
K4 -0.00004 0.00032 0.00086
V1 -0.00008 0.00267 0.00174
V2 -0.00124 0.00089 0.00174
V3 -0.00224 -0.00041 -0.00061
V4 0.00053 0.00940 0.00149
V5 0.00136 -0.00125 0.00053
V6 0.01351 -0.00265 0.00730
V7 0.01214 0.00433 -0.00288
V8 0.00003 -0.00224 -0.00035
V9 -0.00497 -0.00266 0.00209
V10 0.00594 -0.00920 0.00533
V11 -0.00700 0.00364 0.00299
V12 0.00147 -0.00061 -0.00555
Rb1 -0.03437 0.01376 0.00450
Rb2 -0.00007 0.00016 -0.00017
Rb3 0.00053 -0.00037 -0.00036
Rb4 0.00106 -0.00046 -0.00029
Ag1 -0.00014 -0.00029 0.00054
Ag2 -0.00003 -0.00218 -0.00017
Ag3 0.00062 0.00068 0.00056
Ag4 -0.00127 0.00222 -0.00114

Rb1 moved by -0.01500 0.00000 0.00000; energy -105180.529072
O1 -0.00203 0.00415 -0.00047
O2 -0.00093 -0.00018 -0.00029
O3 0.00076 -0.00199 0.00138
O4 0.00155 0.00578 -0.00023
O5 0.00114 0.00309 -0.00196
O6 0.00025 -0.00029 0.00027
O7 0.00027 -0.00139 -0.00037
O8 -0.00123 0.00044 0.00081
O9 -0.00244 -0.00091 -0.00178
O10 -0.00021 0.00000 -0.00051
O11 -0.00142 0.00030 -0.00084
O12 -0.00024 -0.00157 -0.00138
O13 0.00058 0.00012 -0.00072
O14 0.00207 0.00013 0.00306
O15 0.00188 0.00047 -0.00072
O16 0.00050 0.00079 0.00031
O17 0.00057 0.00060 -0.00075
O18 0.00720 -0.00111 -0.00304
O19 -0.00162 -0.00378 0.00317
O20 0.00048 0.00076 -0.00061
O21 0.00026 -0.00045 -0.00157
O22 -0.00731 0.00594 -0.00036
O23 0.00087 -0.00060 0.00118
O24 -0.00087 -0.00087 -0.00090
O25 -0.00029 -0.00053 -0.00036
O26 0.00083 -0.00045 0.00057
O27 -0.00401 0.00181 0.00118
O28 -0.00234 -0.00026 -0.00062
O29 -0.00366 -0.00089 0.00121
O30 -0.00426 0.00026 0.00244
O31 0.00075 0.00188 0.00030
O32 -0.00463 -0.00119 0.00193
O33 0.00013 -0.00070 -0.00021
O34 0.00192 0.00128 0.00222
O35 0.00263 -0.00014 0.00155
O36 0.00089 0.00102 0.00171
K1 0.00052 0.00033 -0.00169
K2 -0.00037 0.00011 0.00040
K3 -0.00542 0.00212 0.00422
K4 -0.00015 -0.00090 -0.00025
V1 0.00341 -0.00605 0.00265
V2 0.00027 0.00033 0.00122
V3 0.00044 0.00367 -0.00299
V4 0.00014 -0.00867 -0.00032
V5 -0.00040 -0.00055 0.00213
V6 -0.01164 0.00314 -0.00792
V7 -0.01270 -0.00178 0.00213
V8 0.00089 -0.00043 0.00093
V9 0.00502 0.00300 -0.00078
V10 -0.00879 0.00558 -0.00941
V11 0.00538 -0.00016 -0.00163
V12 0.00195 0.00174 0.00785
Rb1 0.03434 -0.01396 -0.00453
Rb2 0.00013 0.00036 -0.00008
Rb3 -0.00030 -0.00056 0.00028
Rb4 -0.00134 0.00077 0.00079
Ag1 -0.00019 0.00012 -0.00008
Ag2 0.00000 0.00191 0.00069
Ag3 -0.00029 0.00037 -0.00024
Ag4 0.00105 -0.00204 0.00099

Rb1 moved by 0.00703 0.01325 0.00000; energy -105180.529081
O1 -0.00259 -0.00015 -0.00366
O2 -0.00102 -0.00080 -0.00058
O3 0.00084 -0.00195 0.00122
O4 -0.00319 -0.00362 -0.00040
O5 -0.00220 -0.00576 0.00373
O6 0.00109 -0.00065 -0.00038
O7 0.00007 -0.00272 0.00083
O8 0.00187 -0.00069 -0.00168
O9 -0.00246 0.00896 -0.00082
O10 -0.00015 -0.00037 -0.00017
O11 -0.00024 0.00092 -0.00042
O12 0.00059 -0.00064 -0.00053
O13 -0.00017 0.00065 -0.00107
O14 -0.00270 0.00343 -0.00071
O15 -0.00515 -0.00118 0.00012
O16 0.00062 0.00060 -0.00003
O17 0.00057 0.00111 -0.00118
O18 -0.00281 -0.00014 0.00219
O19 -0.00061 0.00005 0.00011
O20 -0.00061 0.00114 0.00053
O21 -0.00015 -0.00027 -0.00071
O22 0.00012 0.00191 -0.00003
O23 0.00162 -0.00037 0.00184
O24 0.00007 -0.00005 -0.00034
O25 0.00097 -0.00149 0.00023
O26 -0.00002 0.00131 0.00123
O27 0.00137 0.00133 0.00099
O28 -0.00028 0.00375 -0.00268
O29 0.00199 0.00594 -0.00316
O30 0.00392 0.00219 -0.00135
O31 0.00294 0.00444 -0.00174
O32 0.00003 -0.00088 -0.00057
O33 -0.00009 -0.00162 -0.00188
O34 0.00082 0.00145 0.00073
O35 -0.00075 -0.00127 -0.00083
O36 -0.00216 -0.00171 -0.00132
K1 0.00010 0.00011 -0.00045
K2 0.00028 0.00056 0.00003
K3 0.00116 -0.00217 -0.00114
K4 0.00041 -0.00001 0.00082
V1 0.00628 0.00885 0.00893
V2 -0.00033 0.00166 0.00069
V3 -0.00193 0.00187 -0.00235
V4 0.00799 0.01174 -0.00110
V5 0.00047 -0.00162 0.00144
V6 0.00305 -0.00420 -0.00128
V7 0.00729 -0.00106 0.00004
V8 -0.00150 -0.00112 0.00134
V9 -0.00506 0.00917 0.00868
V10 -0.00488 -0.00582 0.00003
V11 -0.00282 0.00228 -0.00500
V12 0.00121 -0.00640 0.00211
Rb1 -0.00380 -0.03532 0.00398
Rb2 -0.00011 0.00175 -0.00084
Rb3 0.00045 -0.00018 -0.00049
Rb4 -0.00008 0.00001 0.00028
Ag1 -0.00037 -0.00007 0.00057
Ag2 -0.00164 0.00122 -0.00019
Ag3 0.00074 0.00023 0.00068
Ag4 0.00093 0.00567 -0.00434

Rb1 moved by -0.00703 -0.01325 0.00000; energy -105180.529084
O1 0.00043 0.00239 0.00111
O2 -0.00077 -0.00016 -0.00028
O3 -0.00017 -0.00069 0.00099
O4 0.00250 0.00374 -0.00054
O5 0.00308 0.00701 -0.00428
O6 0.00145 -0.00030 -0.00032
O7 0.00107 0.00023 -0.00174
O8 -0.00340 0.00139 0.00248
O9 0.00065 -0.00958 -0.00122
O10 -0.00021 -0.00001 -0.00075
O11 -0.00158 -0.00005 -0.00164
O12 -0.00052 -0.00058 -0.00053
O13 0.00054 0.00000 -0.00076
O14 0.00198 -0.00302 0.00100
O15 0.00317 -0.00078 -0.00035
O16 -0.00005 0.00218 0.00069
O17 -0.00002 -0.00024 -0.00027
O18 0.00192 -0.00102 -0.00056
O19 -0.00115 -0.00085 0.00100
O20 -0.00078 0.00071 0.00044
O21 -0.00007 -0.00049 -0.00107
O22 -0.00033 -0.00215 -0.00133
O23 0.00045 0.00001 0.00051
O24 -0.00072 -0.00102 -0.00026
O25 -0.00169 0.00158 -0.00064
O26 -0.00035 0.00131 0.00077
O27 -0.00089 -0.00160 0.00049
O28 -0.00040 -0.00472 0.00052
O29 -0.00219 -0.00482 0.00291
O30 -0.00276 -0.00215 0.00040
O31 -0.00114 -0.00320 0.00153
O32 0.00058 -0.00114 0.00091
O33 0.00104 0.00015 0.00153
O34 0.00070 0.00055 0.00056
O35 0.00170 -0.00031 0.00108
O36 0.00177 0.00176 0.00235
K1 0.00023 0.00076 -0.00158
K2 -0.00016 -0.00024 0.00033
K3 -0.00070 0.00234 0.00077
K4 -0.00060 -0.00058 -0.00021
V1 -0.00300 -0.01240 -0.00469
V2 -0.00064 -0.00044 0.00227
V3 0.00017 0.00142 -0.00125
V4 -0.00718 -0.01094 0.00226
V5 0.00049 -0.00017 0.00123
V6 -0.00140 0.00478 0.00048
V7 -0.00777 0.00373 -0.00080
V8 0.00246 -0.00154 -0.00075
V9 0.00498 -0.00863 -0.00720
V10 0.00220 0.00201 -0.00392
V11 0.00115 0.00118 0.00633
V12 0.00216 0.00751 0.00013
Rb1 0.00391 0.03518 -0.00391
Rb2 0.00016 -0.00121 0.00057
Rb3 -0.00022 -0.00076 0.00040
Rb4 -0.00019 0.00028 0.00021
Ag1 0.00005 -0.00010 -0.00011
Ag2 0.00163 -0.00147 0.00072
Ag3 -0.00041 0.00082 -0.00035
Ag4 -0.00120 -0.00564 0.00431

Rb1 moved by 0.00409 0.00243 0.01423; energy -105180.529025
O1 -0.00229 -0.00275 -0.00267
O2 -0.00088 0.00005 -0.00094
O3 0.00041 -0.00126 0.00046
O4 -0.00099 0.00008 0.00142
O5 -0.00104 -0.00299 0.00240
O6 0.00289 -0.00047 -0.00192
O7 0.00262 0.00345 -0.00353
O8 0.00093 -0.00041 -0.00116
O9 -0.00118 0.00394 0.00119
O10 -0.00058 -0.00015 -0.00195
O11 -0.00299 -0.00071 -0.00502
O12 0.00025 -0.00094 -0.00082
O13 0.00063 0.00005 -0.00157
O14 -0.00508 0.00209 -0.00139
O15 -0.00114 -0.00162 0.00152
O16 0.00024 0.00142 -0.00028
O17 0.00105 0.00156 -0.00218
O18 -0.00503 -0.00028 0.00348
O19 -0.00048 0.00182 -0.00137
O20 0.00356 0.00080 -0.00220
O21 -0.00013 -0.00069 -0.00211
O22 0.00363 -0.00234 0.00195
O23 0.00098 0.00018 0.00095
O24 -0.00191 -0.00173 -0.00427
O25 0.00068 -0.00098 0.00101
O26 -0.00088 0.00272 0.00214
O27 -0.00147 0.00293 0.00125
O28 0.00143 -0.00284 0.00159
O29 -0.00029 -0.00202 0.00327
O30 -0.00289 0.00135 0.00263
O31 -0.00077 -0.00205 0.00358
O32 -0.00252 -0.00160 0.00379
O33 -0.00030 -0.00166 -0.00144
O34 -0.00041 0.00057 -0.00058
O35 0.00033 -0.00081 0.00103
O36 -0.00055 -0.00051 0.00088
K1 0.00066 0.00078 0.00082
K2 0.00014 0.00007 0.00053
K3 -0.00282 0.00055 -0.00100
K4 0.00033 0.00027 0.00145
V1 0.00325 0.00740 0.00413
V2 -0.00149 -0.00189 0.00527
V3 -0.00211 0.00050 0.00035
V4 0.00408 0.00353 -0.00406
V5 -0.00174 -0.00047 0.00489
V6 0.01041 -0.00457 0.00127
V7 0.00441 0.00354 -0.00535
V8 -0.00078 -0.00153 0.00229
V9 0.00051 0.01062 0.00059
V10 0.00890 -0.00511 -0.00253
V11 0.00210 -0.00860 0.01639
V12 -0.00761 0.00593 0.01767
Rb1 -0.00264 -0.00225 -0.04169
Rb2 -0.00003 -0.00027 -0.00075
Rb3 -0.00018 -0.00052 0.00033
Rb4 -0.00042 0.00030 -0.00032
Ag1 0.00047 0.00019 0.00147
Ag2 -0.00091 -0.00059 -0.00107
Ag3 0.00084 0.00056 0.00118
Ag4 -0.00117 -0.00259 -0.00099

Rb1 moved by -0.00409 -0.00243 -0.01423; energy -105180.529025
O1 0.00012 0.00505 0.00008
O2 -0.00092 -0.00101 0.00008
O3 0.00026 -0.00138 0.00175
O4 0.00037 0.00005 -0.00237
O5 0.00192 0.00428 -0.00297
O6 -0.00035 -0.00047 0.00123
O7 -0.00150 -0.00598 0.00264
O8 -0.00243 0.00111 0.00194
O9 -0.00065 -0.00391 -0.00301
O10 0.00022 -0.00023 0.00104
O11 0.00118 0.00158 0.00299
O12 -0.00018 -0.00027 -0.00023
O13 -0.00027 0.00060 -0.00027
O14 0.00427 -0.00167 0.00169
O15 -0.00091 -0.00032 -0.00175
O16 0.00033 0.00135 0.00093
O17 -0.00049 -0.00067 0.00072
O18 0.00410 -0.00087 -0.00183
O19 -0.00127 -0.00260 0.00247
O20 -0.00492 0.00105 0.00316
O21 -0.00009 -0.00007 0.00034
O22 -0.00371 0.00201 -0.00327
O23 0.00110 -0.00054 0.00142
O24 0.00126 0.00065 0.00364
O25 -0.00142 0.00108 -0.00141
O26 0.00053 -0.00013 -0.00015
O27 0.00203 -0.00318 -0.00011
O28 -0.00219 0.00178 -0.00341
O29 0.00000 0.00311 -0.00330
O30 0.00404 -0.00126 -0.00375
O31 0.00265 0.00335 -0.00383
O32 0.00294 -0.00079 -0.00345
O33 0.00126 0.00019 0.00112
O34 0.00195 0.00143 0.00188
O35 0.00061 -0.00077 -0.00080
O36 0.00019 0.00058 0.00019
K1 -0.00032 0.00008 -0.00285
K2 -0.00001 0.00025 -0.00017
K3 0.00331 -0.00036 0.00066
K4 -0.00051 -0.00085 -0.00085
V1 0.00005 -0.01094 0.00028
V2 0.00052 0.00313 -0.00232
V3 0.00033 0.00278 -0.00396
V4 -0.00338 -0.00294 0.00520
V5 0.00270 -0.00131 -0.00221
V6 -0.00858 0.00506 -0.00208
V7 -0.00476 -0.00095 0.00462
V8 0.00173 -0.00114 -0.00169
V9 -0.00048 -0.01011 0.00069
V10 -0.01173 0.00138 -0.00134
V11 -0.00376 0.01234 -0.01538
V12 0.01074 -0.00473 -0.01508
Rb1 0.00300 0.00157 0.04166
Rb2 0.00009 0.00081 0.00050
Rb3 0.00040 -0.00041 -0.00040
Rb4 0.00015 0.00000 0.00080
Ag1 -0.00080 -0.00036 -0.00100
Ag2 0.00089 0.00035 0.00160
Ag3 -0.00052 0.00049 -0.00085
Ag4 0.00092 0.00275 0.00080

Rb2 moved by 0.01500 0.00000 0.00000; energy -105180.528961
O1 -0.00376 0.00017 -0.00092
O2 0.00106 -0.00026 -0.00056
O3 -0.00012 -0.00108 0.00086
O4 -0.00130 0.00210 -0.00017
O5 0.00386 -0.00184 0.00011
O6 -0.00026 -0.00019 0.00086
O7 0.00419 0.00047 -0.00190
O8 -0.00808 0.00149 0.00419
O9 -0.00306 -0.00056 -0.00227
O10 0.00044 0.00010 0.00023
O11 -0.00039 0.00031 -0.00090
O12 0.01533 -0.01014 0.00039
O13 -0.00027 0.00101 -0.00119
O14 -0.00060 0.00085 0.00018
O15 -0.00053 -0.00352 -0.00093
O16 -0.00165 -0.00009 -0.00243
O17 0.00113 0.00406 -0.00345
O18 0.00074 -0.00068 -0.00009
O19 -0.00120 -0.00059 0.00052
O20 0.00034 0.00075 -0.00024
O21 0.00025 0.00011 -0.00087
O22 0.00009 0.00061 0.00037
O23 0.00071 -0.00014 0.00132
O24 -0.00028 -0.00063 -0.00023
O25 0.00385 -0.00176 -0.00067
O26 -0.00204 -0.00266 0.00111
O27 0.00049 0.00013 0.00110
O28 -0.00024 -0.00094 -0.00133
O29 0.00008 0.00038 -0.00008
O30 0.00497 0.00187 -0.00184
O31 0.00024 -0.00217 0.00159
O32 0.00673 -0.00167 -0.00285
O33 0.00091 -0.00063 -0.00038
O34 -0.00016 0.00009 -0.00021
O35 0.00110 0.00177 0.00083
O36 -0.00153 -0.00030 -0.00116
K1 0.00061 0.00047 -0.00125
K2 -0.00035 0.00025 0.00090
K3 0.00081 -0.00260 -0.00059
K4 -0.00009 -0.00056 0.00066
V1 0.01408 0.00118 -0.00056
V2 -0.00055 -0.00112 -0.00507
V3 0.00029 0.00124 -0.00238
V4 0.00859 -0.00783 0.00985
V5 -0.00087 -0.00298 0.00271
V6 -0.00002 -0.00073 -0.00097
V7 -0.00141 0.00617 0.00047
V8 0.01365 -0.00309 0.00976
V9 -0.00688 0.00268 0.00195
V10 -0.00012 0.00649 -0.00181
V11 -0.00636 0.00040 0.00245
V12 0.00087 0.00101 0.00139
Rb1 -0.00007 -0.00028 0.00002
Rb2 -0.04908 0.01183 -0.00251
Rb3 0.00137 -0.00125 -0.00075
Rb4 0.00028 0.00020 0.00011
Ag1 -0.00005 0.00068 0.00072
Ag2 0.00435 -0.00132 -0.00342
Ag3 -0.00060 0.00251 -0.00090
Ag4 0.00050 0.00026 0.00023

Rb2 moved by -0.01500 0.00000 0.00000; energy -105180.528958
O1 0.00154 0.00201 -0.00166
O2 -0.00284 -0.00072 -0.00034
O3 0.00079 -0.00156 0.00136
O4 0.00065 -0.00198 -0.00079
O5 -0.00226 0.00303 -0.00061
O6 0.00284 -0.00076 -0.00157
O7 -0.00304 -0.00304 0.00094
O8 0.00658 -0.00081 -0.00341
O9 0.00125 0.00073 0.00049
O10 -0.00080 -0.00048 -0.00116
O11 -0.00143 0.00056 -0.00115
O12 -0.01646 0.00950 -0.00183
O13 0.00065 -0.00037 -0.00065
O14 -0.00013 -0.00048 0.00010
O15 -0.00147 0.00155 0.00070
O16 0.00225 0.00287 0.00315
O17 -0.00058 -0.00323 0.00203
O18 -0.00169 -0.00047 0.00175
O19 -0.00054 -0.00019 0.00058
O20 -0.00172 0.00110 0.00122
O21 -0.00048 -0.00087 -0.00091
O22 -0.00030 -0.00091 -0.00176
O23 0.00136 -0.00023 0.00103
O24 -0.00038 -0.00045 -0.00039
O25 -0.00459 0.00185 0.00036
O26 0.00169 0.00533 0.00088
O27 0.00001 -0.00044 0.00042
O28 -0.00041 -0.00005 -0.00093
O29 -0.00031 0.00062 -0.00016
O30 -0.00383 -0.00195 0.00093
O31 0.00167 0.00347 -0.00183
O32 -0.00617 -0.00082 0.00319
O33 0.00004 -0.00083 0.00005
O34 0.00170 0.00192 0.00152
O35 -0.00016 -0.00341 -0.00056
O36 0.00116 0.00036 0.00218
K1 -0.00028 0.00040 -0.00079
K2 0.00047 0.00007 -0.00054
K3 -0.00029 0.00279 0.00021
K4 -0.00011 -0.00002 -0.00006
V1 -0.01065 -0.00456 0.00492
V2 -0.00050 0.00237 0.00806
V3 -0.00208 0.00204 -0.00121
V4 -0.00778 0.00830 -0.00850
V5 0.00184 0.00121 -0.00005
V6 0.00176 0.00133 0.00024
V7 0.00095 -0.00362 -0.00129
V8 -0.01288 0.00055 -0.00931
V9 0.00689 -0.00220 -0.00071
V10 -0.00259 -0.01037 -0.00212
V11 0.00470 0.00325 -0.00113
V12 0.00246 0.00015 0.00093
Rb1 0.00013 -0.00008 0.00005
Rb2 0.04962 -0.01154 0.00240
Rb3 -0.00114 0.00030 0.00066
Rb4 -0.00056 0.00010 0.00038
Ag1 -0.00028 -0.00085 -0.00026
Ag2 -0.00446 0.00109 0.00404
Ag3 0.00091 -0.00147 0.00123
Ag4 -0.00076 -0.00010 -0.00037

Rb2 moved by 0.00703 0.01325 0.00000; energy -105180.528960
O1 -0.00478 0.00126 -0.00119
O2 -0.00055 0.00424 -0.00137
O3 -0.00005 -0.00099 0.00089
O4 -0.00006 0.00022 -0.00014
O5 0.00369 0.00341 -0.00158
O6 0.00115 -0.00024 -0.00024
O7 0.00339 0.00472 -0.00378
O8 -0.00337 0.00099 0.00191
O9 -0.00208 -0.00025 -0.00167
O10 0.00016 0.00019 -0.00054
O11 -0.00180 -0.00064 -0.00272
O12 0.00206 -0.00089 0.00032
O13 0.00072 -0.00027 -0.00086
O14 0.00000 -0.00055 -0.00018
O15 -0.00321 -0.00169 -0.00250
O16 -0.00198 0.00332 -0.00070
O17 0.00079 0.00154 -0.00160
O18 0.00303 -0.00152 -0.00193
O19 -0.00057 0.00055 -0.00016
O20 -0.00101 0.00073 0.00048
O21 0.00068 -0.00063 0.00026
O22 0.00050 -0.00007 -0.00067
O23 0.00099 -0.00011 0.00127
O24 -0.00046 -0.00087 -0.00022
O25 0.00072 0.00164 -0.00004
O26 -0.00272 -0.00099 0.00144
O27 0.00168 -0.00190 0.00111
O28 -0.00034 -0.00099 -0.00136
O29 -0.00053 -0.00093 0.00107
O30 0.00048 0.00492 -0.00019
O31 -0.00150 -0.00654 0.00392
O32 0.00334 0.00127 -0.00135
O33 0.00100 -0.00032 0.00045
O34 -0.00090 -0.00060 -0.00088
O35 -0.00014 0.01750 0.00096
O36 -0.00009 0.00056 0.00061
K1 0.00040 0.00079 -0.00111
K2 -0.00005 -0.00023 0.00087
K3 -0.00190 0.00201 -0.00054
K4 -0.00032 -0.00019 0.00068
V1 0.00879 -0.00392 0.00214
V2 -0.00129 -0.00696 0.00220
V3 -0.00084 0.00071 -0.00162
V4 -0.00296 -0.00421 0.00256
V5 -0.00095 -0.00110 0.00061
V6 -0.00151 0.00017 0.00107
V7 0.00484 0.01327 0.00896
V8 0.00404 -0.00524 0.00087
V9 -0.00168 0.00076 -0.00528
V10 0.00733 0.00874 -0.00445
V11 -0.00474 0.01243 0.00979
V12 0.00188 0.00178 0.00060
Rb1 -0.00010 0.00129 -0.00071
Rb2 -0.01281 -0.04935 -0.00224
Rb3 0.00002 -0.00052 -0.00004
Rb4 0.00012 0.00052 -0.00004
Ag1 0.00031 0.00036 0.00061
Ag2 0.00133 -0.00188 -0.00089
Ag3 0.00132 0.00481 -0.00325
Ag4 0.00055 -0.00013 0.00036

Rb2 moved by -0.00703 -0.01325 0.00000; energy -105180.528954
O1 0.00253 0.00099 -0.00141
O2 -0.00122 -0.00520 0.00040
O3 0.00072 -0.00165 0.00133
O4 -0.00057 -0.00012 -0.00082
O5 -0.00269 -0.00213 0.00101
O6 0.00140 -0.00071 -0.00046
O7 -0.00228 -0.00736 0.00285
O8 0.00184 -0.00030 -0.00111
O9 0.00028 0.00043 -0.00009
O10 -0.00052 -0.00057 -0.00039
O11 -0.00001 0.00151 0.00069
O12 -0.00193 -0.00037 -0.00140
O13 -0.00034 0.00091 -0.00097
O14 -0.00072 0.00091 0.00045
O15 0.00116 -0.00028 0.00222
O16 0.00256 -0.00059 0.00136
O17 -0.00022 -0.00063 0.00012
O18 -0.00390 0.00036 0.00354
O19 -0.00118 -0.00132 0.00125
O20 -0.00036 0.00112 0.00048
O21 -0.00089 -0.00012 -0.00202
O22 -0.00070 -0.00021 -0.00070
O23 0.00108 -0.00026 0.00109
O24 -0.00019 -0.00020 -0.00039
O25 -0.00144 -0.00156 -0.00032
O26 0.00243 0.00359 0.00053
O27 -0.00120 0.00161 0.00041
O28 -0.00032 0.00000 -0.00090
O29 0.00029 0.00191 -0.00132
O30 0.00043 -0.00567 -0.00080
O31 0.00341 0.00781 -0.00414
O32 -0.00287 -0.00374 0.00169
O33 -0.00005 -0.00114 -0.00077
O34 0.00245 0.00261 0.00220
O35 0.00121 -0.01775 -0.00033
O36 -0.00027 -0.00050 0.00044
K1 -0.00006 0.00008 -0.00092
K2 0.00017 0.00054 -0.00050
K3 0.00238 -0.00184 0.00015
K4 0.00012 -0.00039 -0.00008
V1 -0.00545 0.00042 0.00222
V2 0.00028 0.00823 0.00084
V3 -0.00095 0.00256 -0.00198
V4 0.00357 0.00488 -0.00143
V5 0.00189 -0.00072 0.00205
V6 0.00321 0.00043 -0.00180
V7 -0.00525 -0.01050 -0.00958
V8 -0.00303 0.00262 -0.00020
V9 0.00173 -0.00025 0.00657
V10 -0.01021 -0.01267 0.00052
V11 0.00316 -0.00905 -0.00869
V12 0.00145 -0.00062 0.00172
Rb1 0.00017 -0.00167 0.00079
Rb2 0.01280 0.04952 0.00186
Rb3 0.00019 -0.00041 -0.00004
Rb4 -0.00040 -0.00022 0.00053
Ag1 -0.00064 -0.00052 -0.00016
Ag2 -0.00133 0.00164 0.00141
Ag3 -0.00096 -0.00367 0.00349
Ag4 -0.00080 0.00028 -0.00051

Rb2 moved by 0.00409 0.00243 0.01423; energy -105180.528984
O1 -0.00123 0.00041 0.00018
O2 0.00090 -0.00205 0.00089
O3 0.00076 -0.00151 0.00048
O4 -0.00103 0.00172 0.00064
O5 -0.00026 -0.00241 0.00380
O6 0.00586 -0.00105 -0.00305
O7 0.00040 -0.00332 0.00266
O8 -0.00494 0.00106 0.00294
O9 -0.00148 0.00014 -0.00029
O10 -0.00151 -0.00095 -0.00427
O11 -0.00195 -0.00056 -0.00240
O12 0.00686 -0.00442 0.00169
O13 0.00010 0.00048 -0.00159
O14 -0.00028 -0.00003 -0.00054
O15 -0.00253 -0.00410 -0.00139
O16 -0.00376 0.00165 -0.00128
O17 0.00048 0.00246 -0.00244
O18 0.00132 -0.00133 -0.00086
O19 -0.00013 0.00082 -0.00112
O20 0.00081 0.00104 -0.00121
O21 -0.00020 0.00012 -0.00115
O22 0.00024 -0.00047 -0.00099
O23 0.00101 -0.00053 -0.00018
O24 -0.00067 -0.00040 -0.00163
O25 -0.00072 0.00237 0.00061
O26 -0.00093 0.00142 0.00265
O27 0.00142 -0.00146 0.00193
O28 -0.00029 -0.00001 -0.00174
O29 0.00149 0.00490 -0.00292
O30 -0.00218 0.00129 0.00352
O31 -0.00034 -0.00334 0.00248
O32 -0.00140 -0.00092 0.00380
O33 -0.00089 -0.00159 -0.00402
O34 0.00051 0.00046 0.00121
O35 0.00050 0.00701 0.00196
O36 -0.00155 -0.00043 -0.00084
K1 0.00015 0.00035 -0.00064
K2 0.00063 0.00049 0.00196
K3 -0.00037 -0.00021 -0.00174
K4 0.00038 0.00000 0.00167
V1 0.00617 0.00038 -0.00262
V2 -0.00910 0.00534 0.01728
V3 -0.00328 0.00210 0.00194
V4 0.01159 -0.00390 0.00086
V5 -0.00036 -0.00213 0.00362
V6 -0.00050 0.00021 0.00197
V7 0.00185 0.01094 0.00250
V8 0.01059 -0.00472 0.00315
V9 0.00069 -0.00952 0.01676
V10 0.00267 0.00140 -0.00675
V11 0.00032 0.01340 0.00089
V12 0.00089 -0.00178 0.00493
Rb1 -0.00005 -0.00066 -0.00060
Rb2 -0.01397 -0.00740 -0.04327
Rb3 -0.00032 -0.00035 -0.00066
Rb4 -0.00025 0.00014 0.00063
Ag1 0.00023 0.00042 0.00131
Ag2 -0.00210 0.00002 -0.00079
Ag3 -0.00068 -0.00120 -0.00089
Ag4 0.00043 0.00019 0.00095

Rb2 moved by -0.00409 -0.00243 -0.01423; energy -105180.528986
O1 -0.00094 0.00181 -0.00277
O2 -0.00261 0.00114 -0.00209
O3 -0.00009 -0.00113 0.00174
O4 0.00039 -0.00160 -0.00158
O5 0.00118 0.00364 -0.00433
O6 -0.00333 0.00010 0.00236
O7 0.00081 0.00069 -0.00382
O8 0.00345 -0.00038 -0.00216
O9 -0.00031 0.00004 -0.00147
O10 0.00115 0.00057 0.00337
O11 0.00013 0.00144 0.00034
O12 -0.00698 0.00326 -0.00277
O13 0.00028 0.00016 -0.00025
O14 -0.00045 0.00040 0.00082
O15 0.00049 0.00209 0.00116
O16 0.00441 0.00109 0.00193
O17 0.00009 -0.00158 0.00098
O18 -0.00225 0.00017 0.00251
O19 -0.00161 -0.00161 0.00221
O20 -0.00218 0.00081 0.00217
O21 -0.00002 -0.00088 -0.00064
O22 -0.00043 0.00018 -0.00038
O23 0.00107 0.00017 0.00255
O24 0.00001 -0.00068 0.00101
O25 -0.00008 -0.00232 -0.00072
O26 0.00056 0.00116 -0.00065
O27 -0.00094 0.00116 -0.00042
O28 -0.00037 -0.00098 -0.00052
O29 -0.00171 -0.00388 0.00265
O30 0.00340 -0.00134 -0.00446
O31 0.00224 0.00460 -0.00269
O32 0.00192 -0.00165 -0.00323
O33 0.00184 0.00014 0.00367
O34 0.00102 0.00154 0.00009
O35 0.00049 -0.00838 -0.00169
O36 0.00118 0.00050 0.00189
K1 0.00018 0.00052 -0.00138
K2 -0.00051 -0.00017 -0.00160
K3 0.00089 0.00036 0.00135
K4 -0.00057 -0.00059 -0.00107
V1 -0.00293 -0.00379 0.00696
V2 0.00833 -0.00416 -0.01459
V3 0.00150 0.00117 -0.00555
V4 -0.01078 0.00447 0.00026
V5 0.00131 0.00035 -0.00094
V6 0.00223 0.00040 -0.00271
V7 -0.00227 -0.00822 -0.00332
V8 -0.00977 0.00216 -0.00249
V9 -0.00069 0.00975 -0.01516
V10 -0.00541 -0.00514 0.00285
V11 -0.00198 -0.00996 0.00044
V12 0.00244 0.00293 -0.00260
Rb1 0.00012 0.00029 0.00066
Rb2 0.01375 0.00829 0.04302
Rb3 0.00054 -0.00059 0.00058
Rb4 -0.00002 0.00015 -0.00015
Ag1 -0.00056 -0.00059 -0.00084
Ag2 0.00209 -0.00029 0.00129
Ag3 0.00101 0.00223 0.00124
Ag4 -0.00067 -0.00004 -0.00110

Rb3 moved by 0.01500 0.00000 0.00000; energy -105180.529073
O1 -0.00102 0.00119 -0.00107
O2 -0.00169 0.00138 0.00004
O3 0.00428 -0.00334 -0.00083
O4 0.00150 0.00028 -0.00021
O5 0.00385 0.00257 -0.00090
O6 0.00700 -0.00086 -0.00359
O7 0.00121 -0.00133 -0.00122
O8 0.00329 0.00035 -0.00115
O9 -0.00049 -0.00009 -0.00081
O10 -0.00120 -0.00025 -0.00218
O11 -0.00341 -0.00058 -0.00296
O12 -0.00088 -0.00145 -0.00144
O13 0.00216 -0.00358 -0.00190
O14 -0.00025 -0.00028 -0.00005
O15 -0.00155 -0.00034 -0.00047
O16 -0.00166 -0.00204 0.00051
O17 -0.00044 -0.00185 0.00057
O18 0.00025 -0.00063 0.00036
O19 -0.00069 -0.00048 0.00063
O20 -0.00009 0.00096 -0.00002
O21 0.00209 -0.00126 0.00000
O22 -0.00002 -0.00022 -0.00051
O23 0.00169 -0.00006 0.00123
O24 -0.00024 0.00011 0.00037
O25 -0.00072 0.00008 -0.00036
O26 -0.00220 0.00051 -0.00133
O27 -0.00442 -0.00111 0.00081
O28 -0.00061 0.00021 -0.00102
O29 -0.00032 0.00048 -0.00016
O30 -0.00666 0.00077 0.00366
O31 0.00126 0.00349 -0.00228
O32 -0.00124 -0.00098 0.00144
O33 0.00033 -0.00062 0.00013
O34 0.00885 -0.00495 0.00075
O35 0.00072 -0.00030 0.00017
O36 0.00047 0.00040 0.00109
K1 0.00009 0.00057 -0.00098
K2 0.00052 0.00018 0.00006
K3 -0.00135 0.00180 -0.00113
K4 0.00040 0.00002 0.00085
V1 -0.00338 -0.00277 0.00417
V2 0.00493 -0.00831 0.00939
V3 -0.00735 0.00475 -0.00109
V4 -0.00007 -0.00163 -0.00494
V5 -0.00290 0.00356 0.00046
V6 0.00025 0.00065 -0.00026
V7 -0.00091 -0.00057 0.00066
V8 0.00175 0.00598 0.00054
V9 0.00098 -0.00017 -0.00014
V10 0.01072 -0.00284 0.00494
V11 0.01361 0.00337 -0.00090
V12 0.00128 -0.00048 0.00059
Rb1 0.00045 -0.00003 -0.00041
Rb2 0.00128 -0.00049 -0.00081
Rb3 -0.03437 0.01272 0.00379
Rb4 -0.00045 0.00025 0.00082
Ag1 0.00503 -0.00158 -0.00371
Ag2 -0.00001 0.00052 0.00078
Ag3 0.00058 -0.00158 -0.00026
Ag4 -0.00022 -0.00009 0.00027

Rb3 moved by -0.01500 0.00000 0.00000; energy -105180.529070
O1 -0.00118 0.00105 -0.00154
O2 -0.00011 -0.00236 -0.00090
O3 -0.00362 0.00072 0.00294
O4 -0.00216 -0.00015 -0.00072
O5 -0.00299 -0.00124 0.00036
O6 -0.00457 -0.00005 0.00289
O7 -0.00058 -0.00114 0.00028
O8 -0.00472 0.00042 0.00193
O9 -0.00130 0.00028 -0.00095
O10 0.00085 -0.00013 0.00128
O11 0.00162 0.00146 0.00093
O12 0.00095 0.00023 0.00038
O13 -0.00183 0.00422 0.00005
O14 -0.00048 0.00066 0.00033
O15 -0.00048 -0.00158 0.00025
O16 0.00222 0.00475 0.00015
O17 0.00099 0.00270 -0.00201
O18 -0.00115 -0.00053 0.00127
O19 -0.00106 -0.00029 0.00046
O20 -0.00126 0.00088 0.00097
O21 -0.00235 0.00054 -0.00179
O22 -0.00018 -0.00006 -0.00086
O23 0.00038 -0.00031 0.00112
O24 -0.00041 -0.00119 -0.00098
O25 -0.00001 0.00001 -0.00004
O26 0.00181 0.00208 0.00327
O27 0.00491 0.00086 0.00069
O28 -0.00005 -0.00119 -0.00123
O29 0.00010 0.00052 -0.00010
O30 0.00787 -0.00077 -0.00459
O31 0.00065 -0.00219 0.00204
O32 0.00164 -0.00145 -0.00113
O33 0.00063 -0.00085 -0.00046
O34 -0.00656 0.00658 0.00081
O35 0.00023 -0.00128 0.00007
O36 -0.00083 -0.00034 -0.00003
K1 0.00025 0.00029 -0.00104
K2 -0.00040 0.00014 0.00030
K3 0.00187 -0.00160 0.00072
K4 -0.00059 -0.00061 -0.00027
V1 0.00665 -0.00072 0.00016
V2 -0.00594 0.00970 -0.00659
V3 0.00560 -0.00156 -0.00242
V4 0.00086 0.00223 0.00605
V5 0.00391 -0.00530 0.00226
V6 0.00147 -0.00005 -0.00048
V7 0.00050 0.00314 -0.00140
V8 -0.00085 -0.00853 0.00007
V9 -0.00094 0.00059 0.00146
V10 -0.01335 -0.00101 -0.00876
V11 -0.01551 0.00014 0.00218
V12 0.00202 0.00164 0.00172
Rb1 -0.00038 -0.00035 0.00049
Rb2 -0.00123 0.00104 0.00057
Rb3 0.03445 -0.01358 -0.00385
Rb4 0.00017 0.00005 -0.00033
Ag1 -0.00524 0.00137 0.00406
Ag2 -0.00001 -0.00077 -0.00025
Ag3 -0.00026 0.00261 0.00059
Ag4 -0.00003 0.00024 -0.00042

Rb3 moved by 0.00703 0.01325 0.00000; energy -105180.529064
O1 -0.00008 -0.00066 -0.00083
O2 -0.00043 -0.00086 -0.00030
O3 0.00118 0.00049 0.00042
O4 -0.00016 0.00449 -0.00099
O5 0.00252 0.00453 -0.00328
O6 0.00447 0.00187 -0.00147
O7 0.00312 0.00345 -0.00231
O8 -0.00201 0.00094 0.00001
O9 -0.00171 -0.00081 -0.00240
O10 -0.00004 0.00015 -0.00044
O11 -0.00237 -0.00014 -0.00225
O12 -0.00148 -0.00219 -0.00190
O13 -0.00095 -0.00217 -0.00415
O14 -0.00037 -0.00033 -0.00013
O15 -0.00061 -0.00142 -0.00010
O16 -0.00209 -0.00040 0.00087
O17 -0.00290 -0.00665 0.00297
O18 -0.00072 -0.00074 0.00086
O19 -0.00135 -0.00162 0.00170
O20 0.00280 -0.00005 -0.00230
O21 -0.00191 0.00884 -0.00116
O22 -0.00020 -0.00050 -0.00001
O23 0.00163 0.00015 0.00189
O24 0.00008 -0.00055 -0.00027
O25 -0.00063 0.00022 -0.00034
O26 -0.00249 0.00356 0.00018
O27 -0.00588 0.00089 0.00043
O28 0.00007 -0.00121 -0.00142
O29 0.00021 0.00156 -0.00078
O30 -0.00219 0.00059 0.00137
O31 0.00109 0.00109 -0.00054
O32 0.00058 -0.00101 0.00004
O33 0.00031 -0.00061 -0.00011
O34 0.00242 0.00178 0.00150
O35 0.00144 -0.00099 0.00094
O36 0.00010 0.00041 0.00027
K1 0.00022 0.00169 -0.00151
K2 0.00030 0.00053 0.00000
K3 0.00097 0.00575 -0.00468
K4 0.00047 -0.00057 0.00091
V1 -0.00125 0.00856 0.00923
V2 -0.00564 -0.00266 0.00293
V3 -0.00205 0.00247 -0.00920
V4 -0.00089 -0.00566 0.00330
V5 0.00365 0.01265 0.00939
V6 0.00093 0.00133 -0.00119
V7 -0.00117 0.00132 -0.00101
V8 0.00870 0.00788 -0.00228
V9 -0.00010 -0.00061 0.00095
V10 0.00188 -0.00549 -0.00237
V11 0.00813 -0.00234 0.00167
V12 -0.00087 0.00036 0.00241
Rb1 0.00031 0.00014 -0.00029
Rb2 -0.00007 0.00021 -0.00019
Rb3 -0.00443 -0.03726 0.00512
Rb4 -0.00018 -0.00024 0.00096
Ag1 0.00122 -0.00198 -0.00073
Ag2 0.00033 0.00019 0.00065
Ag3 -0.00163 0.00144 -0.00025
Ag4 -0.00029 0.00019 0.00023

Rb3 moved by -0.00703 -0.01325 0.00000; energy -105180.529074
O1 -0.00210 0.00287 -0.00177
O2 -0.00138 -0.00009 -0.00056
O3 -0.00052 -0.00311 0.00177
O4 -0.00049 -0.00435 0.00008
O5 -0.00161 -0.00313 0.00273
O6 -0.00198 -0.00273 0.00069
O7 -0.00205 -0.00600 0.00142
O8 0.00069 0.00017 0.00079
O9 -0.00009 0.00099 0.00062
O10 -0.00032 -0.00053 -0.00048
O11 0.00056 0.00102 0.00021
O12 0.00154 0.00098 0.00083
O13 0.00134 0.00282 0.00237
O14 -0.00036 0.00070 0.00041
O15 -0.00143 -0.00051 -0.00012
O16 0.00261 0.00317 -0.00019
O17 0.00346 0.00753 -0.00442
O18 -0.00020 -0.00042 0.00078
O19 -0.00038 0.00086 -0.00061
O20 -0.00421 0.00190 0.00330
O21 0.00177 -0.01033 -0.00085
O22 0.00000 0.00021 -0.00138
O23 0.00044 -0.00051 0.00046
O24 -0.00074 -0.00054 -0.00035
O25 -0.00011 -0.00011 -0.00007
O26 0.00213 -0.00093 0.00182
O27 0.00639 -0.00123 0.00109
O28 -0.00073 0.00022 -0.00083
O29 -0.00043 -0.00056 0.00053
O30 0.00341 -0.00060 -0.00230
O31 0.00081 0.00016 0.00033
O32 -0.00016 -0.00142 0.00027
O33 0.00064 -0.00086 -0.00023
O34 -0.00091 0.00026 -0.00018
O35 -0.00050 -0.00059 -0.00070
O36 -0.00046 -0.00034 0.00079
K1 0.00010 -0.00081 -0.00052
K2 -0.00017 -0.00022 0.00036
K3 -0.00046 -0.00566 0.00439
K4 -0.00067 -0.00001 -0.00031
V1 0.00443 -0.01181 -0.00473
V2 0.00474 0.00384 0.00004
V3 0.00026 0.00071 0.00560
V4 0.00163 0.00622 -0.00222
V5 -0.00266 -0.01466 -0.00687
V6 0.00080 -0.00073 0.00046
V7 0.00079 0.00128 0.00027
V8 -0.00766 -0.01042 0.00287
V9 0.00015 0.00104 0.00037
V10 -0.00470 0.00168 -0.00160
V11 -0.00989 0.00597 -0.00039
V12 0.00423 0.00081 -0.00009
Rb1 -0.00024 -0.00051 0.00037
Rb2 0.00013 0.00032 -0.00006
Rb3 0.00459 0.03655 -0.00505
Rb4 -0.00010 0.00054 -0.00048
Ag1 -0.00158 0.00180 0.00120
Ag2 -0.00035 -0.00045 -0.00011
Ag3 0.00197 -0.00039 0.00058
Ag4 0.00004 -0.00004 -0.00037

Rb3 moved by 0.00409 0.00243 0.01423; energy -105180.529023
O1 -0.00023 -0.00015 -0.00015
O2 -0.00136 0.00082 0.00076
O3 -0.00108 0.00129 0.00426
O4 0.00168 -0.00315 0.00060
O5 0.00005 -0.00327 0.00278
O6 -0.00113 0.00101 0.00250
O7 -0.00067 -0.00350 0.00309
O8 -0.00385 0.00009 0.00396
O9 -0.00180 -0.00072 -0.00199
O10 -0.00131 -0.00041 -0.00171
O11 -0.00153 0.00035 -0.00065
O12 -0.00004 -0.00071 0.00041
O13 -0.00033 -0.00530 -0.00246
O14 -0.00039 0.00063 -0.00051
O15 -0.00096 -0.00109 -0.00067
O16 -0.00034 0.00154 0.00181
O17 -0.00164 -0.00377 0.00182
O18 0.00090 -0.00044 -0.00065
O19 0.00097 0.00328 -0.00205
O20 0.00152 0.00021 -0.00152
O21 0.00005 0.00343 0.00206
O22 -0.00042 -0.00003 -0.00195
O23 -0.00072 -0.00093 -0.00274
O24 -0.00003 -0.00071 -0.00046
O25 0.00013 -0.00019 -0.00071
O26 -0.00419 0.00208 -0.00025
O27 0.00006 -0.00076 0.00283
O28 -0.00027 -0.00040 -0.00173
O29 0.00062 0.00195 -0.00169
O30 -0.00328 0.00044 0.00214
O31 0.00104 0.00242 -0.00166
O32 0.00526 -0.00151 -0.00295
O33 0.00032 -0.00109 -0.00163
O34 0.00417 -0.00102 0.00277
O35 0.00028 -0.00049 -0.00013
O36 -0.00215 -0.00134 -0.00342
K1 0.00016 0.00014 -0.00156
K2 0.00003 0.00028 0.00053
K3 -0.00079 -0.00306 -0.00079
K4 0.00061 -0.00021 0.00145
V1 0.00367 0.00856 0.00120
V2 0.00869 -0.00377 0.00154
V3 -0.00068 -0.00937 0.01423
V4 -0.00773 0.00834 0.01619
V5 0.00034 0.01086 0.00284
V6 0.00022 -0.00170 0.00316
V7 -0.00095 0.00032 0.00158
V8 0.00441 0.00166 -0.00450
V9 -0.00259 0.00046 0.00447
V10 0.00750 -0.00484 -0.00019
V11 0.00396 0.00367 -0.00411
V12 -0.00001 0.00001 0.00326
Rb1 -0.00014 -0.00041 0.00039
Rb2 -0.00042 0.00047 -0.00076
Rb3 -0.00344 -0.00144 -0.04180
Rb4 0.00043 0.00042 0.00216
Ag1 -0.00266 0.00017 -0.00071
Ag2 0.00032 0.00043 0.00127
Ag3 -0.00065 -0.00004 -0.00108
Ag4 0.00041 0.00048 0.00111

Rb3 moved by -0.00409 -0.00243 -0.01423; energy -105180.529025
O1 -0.00196 0.00237 -0.00244
O2 -0.00043 -0.00178 -0.00162
O3 0.00189 -0.00386 -0.00249
O4 -0.00240 0.00323 -0.00115
O5 0.00079 0.00460 -0.00317
O6 0.00363 -0.00187 -0.00338
O7 0.00176 0.00102 -0.00403
O8 0.00234 0.00063 -0.00314
O9 0.00001 0.00090 0.00024
O10 0.00095 0.00003 0.00078
O11 -0.00028 0.00052 -0.00141
O12 0.00011 -0.00050 -0.00146
O13 0.00070 0.00601 0.00059
O14 -0.00034 -0.00026 0.00078
O15 -0.00107 -0.00085 0.00044
O16 0.00092 0.00125 -0.00116
O17 0.00220 0.00466 -0.00329
O18 -0.00182 -0.00071 0.00229
O19 -0.00272 -0.00407 0.00315
O20 -0.00289 0.00165 0.00249
O21 -0.00030 -0.00428 -0.00391
O22 0.00022 -0.00025 0.00058
O23 0.00278 0.00056 0.00511
O24 -0.00063 -0.00037 -0.00016
O25 -0.00086 0.00029 0.00031
O26 0.00376 0.00054 0.00224
O27 0.00039 0.00046 -0.00132
O28 -0.00038 -0.00058 -0.00052
O29 -0.00084 -0.00093 0.00143
O30 0.00446 -0.00044 -0.00304
O31 0.00086 -0.00115 0.00145
O32 -0.00480 -0.00093 0.00323
O33 0.00063 -0.00037 0.00129
O34 -0.00250 0.00298 -0.00141
O35 0.00067 -0.00109 0.00038
O36 0.00179 0.00140 0.00445
K1 0.00017 0.00072 -0.00046
K2 0.00010 0.00003 -0.00016
K3 0.00129 0.00325 0.00036
K4 -0.00081 -0.00038 -0.00085
V1 -0.00040 -0.01188 0.00310
V2 -0.00971 0.00504 0.00146
V3 -0.00105 0.01285 -0.01809
V4 0.00825 -0.00761 -0.01476
V5 0.00067 -0.01282 -0.00010
V6 0.00150 0.00231 -0.00391
V7 0.00057 0.00227 -0.00233
V8 -0.00349 -0.00435 0.00508
V9 0.00262 -0.00004 -0.00313
V10 -0.01016 0.00099 -0.00379
V11 -0.00558 -0.00013 0.00542
V12 0.00334 0.00114 -0.00093
Rb1 0.00021 0.00004 -0.00033
Rb2 0.00048 0.00006 0.00050
Rb3 0.00377 0.00011 0.04184
Rb4 -0.00070 -0.00013 -0.00168
Ag1 0.00233 -0.00033 0.00121
Ag2 -0.00034 -0.00068 -0.00075
Ag3 0.00097 0.00110 0.00141
Ag4 -0.00067 -0.00032 -0.00126

Rb4 moved by 0.01500 0.00000 0.00000; energy -105180.529063
O1 -0.00153 0.00175 -0.00162
O2 -0.00109 0.00011 -0.00040
O3 0.00158 -0.00484 0.00002
O4 -0.00292 -0.00002 -0.00311
O5 0.00113 0.00392 -0.00302
O6 0.00178 -0.00051 -0.00078
O7 0.00033 -0.00135 -0.00036
O8 0.00017 0.00019 -0.00022
O9 -0.00073 0.00049 -0.00087
O10 0.00003 0.00078 0.00035
O11 -0.00130 0.00050 -0.00037
O12 0.00006 -0.00078 -0.00050
O13 0.00423 -0.00189 -0.00183
O14 -0.00210 -0.00479 -0.00007
O15 -0.00107 -0.00046 0.00005
O16 0.00035 0.00099 0.00014
O17 0.00053 0.00042 -0.00066
O18 0.00379 -0.00063 -0.00073
O19 -0.00151 -0.00268 0.00195
O20 0.00422 0.00106 -0.00267
O21 0.00048 -0.00027 -0.00092
O22 -0.00104 -0.00109 -0.00175
O23 0.00281 0.00055 0.00239
O24 -0.00140 -0.00075 -0.00189
O25 -0.00359 -0.00166 0.00042
O26 0.00182 0.00111 0.00062
O27 -0.00019 0.00002 0.00054
O28 -0.00140 0.00124 -0.00067
O29 0.00194 -0.00062 -0.00060
O30 -0.00051 0.00019 0.00063
O31 0.00461 0.00168 -0.00172
O32 -0.00775 -0.00062 0.00424
O33 -0.00165 -0.00146 -0.00169
O34 0.00134 0.00135 0.00120
O35 0.00085 -0.00085 0.00016
O36 0.00675 -0.00597 -0.00007
K1 0.00060 0.00050 -0.00122
K2 -0.00002 0.00020 0.00015
K3 0.00031 0.00066 0.00031
K4 0.00536 -0.00203 -0.00380
V1 0.00042 -0.00371 0.00344
V2 -0.00093 -0.00038 0.00078
V3 -0.00350 0.00640 -0.00244
V4 0.01293 -0.00206 0.00775
V5 -0.00570 0.00158 0.00300
V6 0.00118 0.00814 0.00031
V7 -0.00522 -0.00107 0.00117
V8 -0.00025 -0.00096 0.00052
V9 0.01382 0.00337 -0.00151
V10 -0.00192 -0.00320 -0.00826
V11 0.00003 0.00141 -0.00017
V12 0.00877 -0.00753 0.00871
Rb1 0.00123 -0.00077 -0.00052
Rb2 0.00045 0.00034 -0.00038
Rb3 -0.00020 -0.00036 0.00062
Rb4 -0.03541 0.01416 0.00545
Ag1 0.00027 0.00007 0.00069
Ag2 -0.00135 0.00180 -0.00079
Ag3 0.00015 0.00034 0.00046
Ag4 -0.00006 -0.00202 -0.00045

Rb4 moved by -0.01500 0.00000 0.00000; energy -105180.529068
O1 -0.00065 0.00047 -0.00098
O2 -0.00071 -0.00107 -0.00046
O3 -0.00086 0.00219 0.00220
O4 0.00231 0.00013 0.00222
O5 -0.00026 -0.00270 0.00249
O6 0.00074 -0.00043 0.00009
O7 0.00079 -0.00116 -0.00054
O8 -0.00168 0.00050 0.00101
O9 -0.00107 -0.00030 -0.00089
O10 -0.00039 -0.00117 -0.00128
O11 -0.00051 0.00037 -0.00169
O12 0.00001 -0.00043 -0.00055
O13 -0.00384 0.00251 0.00005
O14 0.00137 0.00523 0.00035
O15 -0.00095 -0.00149 -0.00027
O16 0.00023 0.00177 0.00051
O17 0.00002 0.00045 -0.00079
O18 -0.00477 -0.00058 0.00237
O19 -0.00023 0.00192 -0.00087
O20 -0.00547 0.00075 0.00365
O21 -0.00069 -0.00048 -0.00084
O22 0.00085 0.00080 0.00037
O23 -0.00071 -0.00098 -0.00003
O24 0.00074 -0.00033 0.00126
O25 0.00285 0.00171 -0.00079
O26 -0.00217 0.00147 0.00136
O27 0.00068 -0.00031 0.00098
O28 0.00074 -0.00222 -0.00159
O29 -0.00159 0.00157 0.00039
O30 0.00174 -0.00019 -0.00154
O31 -0.00267 -0.00049 0.00143
O32 0.00818 -0.00182 -0.00393
O33 0.00259 -0.00001 0.00134
O34 0.00018 0.00065 0.00010
O35 0.00009 -0.00074 0.00008
O36 -0.00775 0.00644 0.00087
K1 -0.00026 0.00037 -0.00081
K2 0.00014 0.00013 0.00022
K3 0.00020 -0.00050 -0.00070
K4 -0.00564 0.00147 0.00448
V1 0.00286 0.00032 0.00090
V2 -0.00002 0.00161 0.00218
V3 0.00165 -0.00316 -0.00121
V4 -0.01236 0.00281 -0.00671
V5 0.00661 -0.00330 -0.00041
V6 0.00060 -0.00763 -0.00106
V7 0.00483 0.00374 -0.00190
V8 0.00119 -0.00170 0.00007
V9 -0.01357 -0.00290 0.00284
V10 -0.00092 -0.00054 0.00437
V11 -0.00170 0.00214 0.00147
V12 -0.00536 0.00854 -0.00622
Rb1 -0.00116 0.00038 0.00058
Rb2 -0.00039 0.00020 0.00012
Rb3 0.00042 -0.00059 -0.00071
Rb4 0.03506 -0.01401 -0.00489
Ag1 -0.00060 -0.00024 -0.00021
Ag2 0.00131 -0.00207 0.00133
Ag3 0.00017 0.00071 -0.00013
Ag4 -0.00018 0.00218 0.00030

Rb4 moved by 0.00703 0.01325 0.00000; energy -105180.529059
O1 -0.00062 0.00055 -0.00121
O2 -0.00056 -0.00129 -0.00078
O3 -0.00135 -0.00303 -0.00197
O4 -0.00277 0.00315 -0.00135
O5 0.00068 0.00110 -0.00077
O6 0.00425 -0.00163 -0.00262
O7 0.00090 -0.00044 -0.00096
O8 -0.00094 0.00018 0.00035
O9 -0.00031 -0.00004 -0.00024
O10 0.00035 -0.00019 -0.00035
O11 -0.00097 0.00055 -0.00082
O12 0.00007 -0.00075 -0.00019
O13 0.00124 0.00176 -0.00090
O14 -0.00279 -0.00308 0.00023
O15 0.00021 -0.00256 0.00033
O16 0.00019 0.00095 0.00009
O17 -0.00034 -0.00121 0.00068
O18 -0.00161 -0.00095 0.00039
O19 -0.00358 -0.00683 0.00424
O20 0.00297 0.00293 0.00005
O21 0.00056 0.00000 -0.00010
O22 -0.00190 -0.00187 -0.00238
O23 -0.00045 0.01215 0.00219
O24 -0.00023 -0.00006 -0.00018
O25 -0.00510 -0.00009 -0.00003
O26 0.00005 0.00557 -0.00046
O27 -0.00011 0.00013 0.00061
O28 -0.00014 -0.00062 -0.00095
O29 0.00280 0.00472 -0.00179
O30 0.00079 0.00020 -0.00052
O31 0.00280 0.00581 -0.00291
O32 -0.00244 -0.00075 0.00173
O33 -0.00080 -0.00123 -0.00115
O34 0.00112 0.00143 0.00050
O35 -0.00015 -0.00169 -0.00153
O36 0.00025 0.00174 0.00111
K1 0.00046 0.00078 -0.00134
K2 0.00003 0.00151 -0.00042
K3 0.00076 0.00039 0.00024
K4 0.00107 -0.00248 -0.00069
V1 0.00062 -0.00158 0.00168
V2 -0.00272 0.00078 0.00252
V3 0.00342 0.01411 0.00595
V4 0.00286 -0.00398 -0.00014
V5 -0.00124 0.00041 -0.00547
V6 0.00808 0.01049 -0.00227
V7 -0.00461 0.01098 0.00731
V8 0.00061 -0.00014 -0.00055
V9 0.00872 -0.00271 0.00127
V10 -0.00225 -0.00852 -0.00012
V11 -0.00089 0.00104 0.00083
V12 -0.00257 -0.00330 0.00290
Rb1 0.00005 -0.00029 0.00004
Rb2 0.00027 0.00064 -0.00032
Rb3 0.00006 -0.00085 0.00058
Rb4 -0.00425 -0.03878 0.00332
Ag1 0.00047 -0.00042 0.00083
Ag2 0.00079 0.00544 -0.00441
Ag3 -0.00004 0.00055 0.00050
Ag4 -0.00178 0.00135 -0.00054

Rb4 moved by -0.00703 -0.01325 0.00000; energy -105180.529059
O1 -0.00156 0.00167 -0.00139
O2 -0.00123 0.00032 -0.00008
O3 0.00200 0.00038 0.00412
O4 0.00212 -0.00307 0.00039
O5 0.00020 0.00018 0.00019
O6 -0.00167 0.00067 0.00190
O7 0.00024 -0.00205 0.00006
O8 -0.00055 0.00051 0.00043
O9 -0.00147 0.00023 -0.00151
O10 -0.00071 -0.00018 -0.00056
O11 -0.00084 0.00032 -0.00122
O12 0.00001 -0.00046 -0.00085
O13 -0.00085 -0.00114 -0.00091
O14 0.00211 0.00346 0.00003
O15 -0.00225 0.00063 -0.00055
O16 0.00038 0.00182 0.00057
O17 0.00089 0.00207 -0.00213
O18 0.00053 -0.00060 0.00122
O19 0.00184 0.00605 -0.00316
O20 -0.00430 -0.00115 0.00097
O21 -0.00077 -0.00076 -0.00166
O22 0.00172 0.00158 0.00102
O23 0.00250 -0.01160 0.00045
O24 -0.00042 -0.00102 -0.00043
O25 0.00432 0.00022 -0.00037
O26 -0.00039 -0.00299 0.00238
O27 0.00059 -0.00042 0.00091
O28 -0.00050 -0.00038 -0.00131
O29 -0.00292 -0.00368 0.00153
O30 0.00042 -0.00020 -0.00040
O31 -0.00091 -0.00466 0.00268
O32 0.00284 -0.00168 -0.00141
O33 0.00174 -0.00023 0.00081
O34 0.00040 0.00056 0.00079
O35 0.00110 0.00011 0.00179
O36 -0.00061 -0.00173 -0.00008
K1 -0.00012 0.00009 -0.00068
K2 0.00010 -0.00120 0.00079
K3 -0.00025 -0.00022 -0.00064
K4 -0.00123 0.00190 0.00127
V1 0.00263 -0.00183 0.00267
V2 0.00173 0.00045 0.00045
V3 -0.00522 -0.01063 -0.00942
V4 -0.00208 0.00465 0.00135
V5 0.00221 -0.00211 0.00811
V6 -0.00644 -0.01002 0.00153
V7 0.00434 -0.00852 -0.00822
V8 0.00033 -0.00252 0.00114
V9 -0.00857 0.00304 0.00007
V10 -0.00055 0.00482 -0.00371
V11 -0.00079 0.00251 0.00047
V12 0.00582 0.00450 -0.00060
Rb1 0.00001 -0.00007 0.00002
Rb2 -0.00021 -0.00011 0.00006
Rb3 0.00017 -0.00009 -0.00066
Rb4 0.00388 0.03864 -0.00289
Ag1 -0.00080 0.00025 -0.00036
Ag2 -0.00080 -0.00558 0.00481
Ag3 0.00037 0.00050 -0.00017
Ag4 0.00152 -0.00120 0.00039

Rb4 moved by 0.00409 0.00243 0.01423; energy -105180.529020
O1 -0.00104 0.00114 -0.00190
O2 -0.00097 -0.00032 -0.00098
O3 -0.00099 -0.00628 -0.00058
O4 -0.00475 0.00171 -0.00178
O5 0.00080 0.00271 -0.00223
O6 0.00309 -0.00133 -0.00196
O7 0.00137 -0.00004 -0.00193
O8 0.00079 0.00029 -0.00119
O9 -0.00101 0.00038 -0.00116
O10 0.00009 -0.00041 -0.00055
O11 -0.00099 0.00008 -0.00222
O12 -0.00034 -0.00058 -0.00207
O13 -0.00192 0.00343 0.00165
O14 -0.00102 0.00028 0.00181
O15 -0.00001 -0.00205 0.00109
O16 0.00028 0.00186 -0.00020
O17 0.00244 0.00484 -0.00354
O18 -0.00339 -0.00114 0.00442
O19 -0.00245 -0.00413 0.00309
O20 -0.00419 0.00268 0.00333
O21 -0.00211 -0.00127 -0.00484
O22 -0.00044 -0.00069 -0.00029
O23 0.00115 0.00447 0.00398
O24 -0.00147 -0.00091 -0.00146
O25 -0.00054 -0.00060 0.00163
O26 0.00174 -0.00089 0.00276
O27 0.00072 -0.00040 0.00012
O28 -0.00106 0.00080 0.00001
O29 -0.00103 -0.00215 0.00338
O30 0.00484 -0.00023 -0.00328
O31 0.00053 -0.00167 0.00359
O32 -0.00427 -0.00088 0.00281
O33 0.00026 -0.00079 0.00070
O34 -0.00089 -0.00022 -0.00329
O35 -0.00030 -0.00169 -0.00111
O36 0.00331 -0.00215 0.00286
K1 0.00002 0.00045 -0.00071
K2 0.00000 -0.00026 -0.00044
K3 0.00064 0.00060 0.00091
K4 -0.00280 0.00000 -0.00053
V1 0.00056 -0.00275 0.00440
V2 -0.00195 0.00030 0.00329
V3 0.00022 0.01279 -0.00019
V4 0.00935 -0.00396 0.00217
V5 0.00260 -0.01251 0.01677
V6 0.00448 0.00337 -0.00485
V7 0.00058 0.01184 -0.00076
V8 -0.00043 -0.00362 0.00405
V9 0.00493 0.00242 -0.00431
V10 -0.01010 0.00423 0.01452
V11 -0.00304 0.00210 0.00428
V12 0.01162 -0.00283 0.00072
Rb1 -0.00025 0.00000 -0.00053
Rb2 0.00002 0.00012 0.00026
Rb3 0.00059 -0.00003 0.00188
Rb4 -0.00267 -0.00342 -0.04248
Ag1 0.00058 -0.00007 0.00130
Ag2 -0.00100 -0.00305 -0.00044
Ag3 0.00076 0.00085 0.00134
Ag4 -0.00096 -0.00043 -0.00133

Rb4 moved by -0.00409 -0.00243 -0.01423; energy -105180.529013
O1 -0.00114 0.00108 -0.00070
O2 -0.00083 -0.00064 0.00013
O3 0.00165 0.00357 0.00280
O4 0.00418 -0.00165 0.00081
O5 0.00009 -0.00145 0.00166
O6 -0.00055 0.00038 0.00127
O7 -0.00025 -0.00248 0.00103
O8 -0.00228 0.00040 0.00197
O9 -0.00079 -0.00021 -0.00061
O10 -0.00044 0.00003 -0.00036
O11 -0.00082 0.00080 0.00018
O12 0.00041 -0.00063 0.00102
O13 0.00219 -0.00284 -0.00304
O14 0.00027 0.00007 -0.00153
O15 -0.00202 0.00011 -0.00132
O16 0.00028 0.00090 0.00085
O17 -0.00187 -0.00394 0.00207
O18 0.00249 -0.00006 -0.00282
O19 0.00070 0.00333 -0.00198
O20 0.00284 -0.00089 -0.00220
O21 0.00189 0.00052 0.00305
O22 0.00023 0.00040 -0.00111
O23 0.00097 -0.00472 -0.00156
O24 0.00081 -0.00016 0.00086
O25 -0.00017 0.00071 -0.00204
O26 -0.00200 0.00354 -0.00118
O27 -0.00022 0.00010 0.00140
O28 0.00040 -0.00179 -0.00226
O29 0.00084 0.00312 -0.00360
O30 -0.00366 0.00023 0.00238
O31 0.00146 0.00283 -0.00404
O32 0.00472 -0.00156 -0.00252
O33 0.00069 -0.00067 -0.00102
O34 0.00242 0.00222 0.00461
O35 0.00124 0.00011 0.00134
O36 -0.00380 0.00226 -0.00187
K1 0.00031 0.00042 -0.00132
K2 0.00012 0.00057 0.00080
K3 -0.00014 -0.00044 -0.00129
K4 0.00263 -0.00060 0.00109
V1 0.00270 -0.00065 -0.00005
V2 0.00097 0.00093 -0.00034
V3 -0.00203 -0.00935 -0.00347
V4 -0.00873 0.00469 -0.00095
V5 -0.00166 0.01051 -0.01384
V6 -0.00275 -0.00273 0.00412
V7 -0.00096 -0.00934 0.00006
V8 0.00137 0.00096 -0.00345
V9 -0.00494 -0.00200 0.00562
V10 0.00755 -0.00807 -0.01871
V11 0.00137 0.00144 -0.00300
V12 -0.00823 0.00395 0.00156
Rb1 0.00031 -0.00037 0.00060
Rb2 0.00003 0.00042 -0.00051
Rb3 -0.00037 -0.00090 -0.00196
Rb4 0.00212 0.00405 0.04303
Ag1 -0.00090 -0.00010 -0.00084
Ag2 0.00100 0.00280 0.00101
Ag3 -0.00043 0.00020 -0.00101
Ag4 0.00072 0.00058 0.00118

Ag1 moved by 0.01500 0.00000 0.00000; energy -105180.529052
O1 -0.00110 0.00197 -0.00179
O2 -0.00102 -0.00124 -0.00042
O3 0.00260 0.00771 0.00015
O4 -0.00066 0.00019 -0.00027
O5 0.00029 0.00082 -0.00021
O6 -0.00443 0.00093 0.00325
O7 -0.00274 -0.00634 0.00199
O8 0.00017 0.00123 0.00051
O9 -0.00106 0.00017 -0.00142
O10 -0.00199 -0.00146 -0.00049
O11 0.00176 -0.00995 -0.00895
O12 -0.00036 -0.00069 -0.00128
O13 -0.00169 0.00058 -0.00072
O14 -0.00085 0.00173 0.00085
O15 -0.00092 -0.00119 -0.00004
O16 0.00302 0.00177 0.00027
O17 -0.00059 -0.00104 0.00059
O18 0.00014 -0.00066 0.00040
O19 0.00135 0.00375 -0.00170
O20 -0.00093 0.00030 0.00044
O21 -0.00207 -0.00223 -0.00137
O22 -0.00019 -0.00005 -0.00122
O23 -0.00156 -0.00130 -0.00259
O24 0.00117 0.00029 -0.00041
O25 0.00110 -0.00101 -0.00013
O26 -0.00013 0.00162 0.00074
O27 -0.00320 0.00257 -0.00103
O28 -0.00018 -0.00065 -0.00144
O29 0.00150 0.00198 -0.00077
O30 0.00499 -0.00142 -0.00534
O31 0.00129 0.00082 -0.00038
O32 -0.00036 -0.00121 0.00044
O33 0.00515 0.00112 0.00249
O34 0.00509 0.00202 0.00254
O35 0.00036 -0.00100 0.00001
O36 -0.00064 -0.00024 0.00074
K1 0.00037 -0.00171 -0.00161
K2 -0.00067 0.00149 -0.00057
K3 0.00083 0.00010 -0.00007
K4 0.00394 -0.00087 -0.00314
V1 0.00191 -0.00250 0.00275
V2 0.00473 0.00396 -0.00039
V3 0.01070 -0.01439 0.00535
V4 0.00105 0.00020 0.00038
V5 0.00408 0.00107 0.00192
V6 0.00076 -0.00217 0.00144
V7 -0.00060 0.00149 0.00009
V8 -0.00143 0.00030 0.00067
V9 -0.00550 -0.00172 -0.00335
V10 -0.00819 -0.00378 -0.00109
V11 0.01593 0.00937 0.01810
V12 0.00028 0.00174 0.00284
Rb1 0.00005 -0.00043 0.00075
Rb2 0.00014 0.00075 0.00017
Rb3 0.00519 -0.00159 -0.00390
Rb4 0.00030 0.00063 0.00081
Ag1 -0.03686 0.00654 -0.00513
Ag2 -0.00017 -0.00020 0.00091
Ag3 -0.00065 0.00173 -0.00039
Ag4 0.00047 0.00013 0.00000

Ag1 moved by -0.01500 0.00000 0.00000; energy -105180.529058
O1 -0.00108 0.00026 -0.00081
O2 -0.00078 0.00026 -0.00045
O3 -0.00279 -0.01009 0.00156
O4 0.00002 -0.00008 -0.00069
O5 0.00059 0.00044 -0.00035
O6 0.00699 -0.00189 -0.00395
O7 0.00386 0.00381 -0.00290
O8 -0.00170 -0.00055 0.00028
O9 -0.00073 0.00002 -0.00034
O10 0.00163 0.00106 -0.00042
O11 -0.00260 0.01019 0.00712
O12 0.00045 -0.00051 0.00026
O13 0.00205 0.00009 -0.00112
O14 0.00012 -0.00135 -0.00057
O15 -0.00112 -0.00074 -0.00019
O16 -0.00257 0.00121 0.00047
O17 0.00117 0.00197 -0.00208
O18 -0.00106 -0.00049 0.00124
O19 -0.00311 -0.00455 0.00280
O20 -0.00047 0.00156 0.00054
O21 0.00184 0.00149 -0.00041
O22 -0.00001 -0.00024 -0.00015
O23 0.00364 0.00093 0.00496
O24 -0.00187 -0.00150 -0.00029
O25 -0.00184 0.00112 -0.00028
O26 -0.00022 0.00098 0.00126
O27 0.00368 -0.00286 0.00254
O28 -0.00046 -0.00038 -0.00083
O29 -0.00177 -0.00096 0.00047
O30 -0.00379 0.00141 0.00445
O31 0.00062 0.00045 0.00016
O32 0.00081 -0.00123 -0.00016
O33 -0.00427 -0.00257 -0.00305
O34 -0.00347 -0.00002 -0.00115
O35 0.00059 -0.00057 0.00024
O36 0.00027 0.00030 0.00031
K1 -0.00004 0.00256 -0.00042
K2 0.00078 -0.00119 0.00095
K3 -0.00032 0.00007 -0.00031
K4 -0.00407 0.00027 0.00366
V1 0.00137 -0.00091 0.00159
V2 -0.00570 -0.00270 0.00335
V3 -0.01261 0.01786 -0.00906
V4 -0.00036 0.00044 0.00077
V5 -0.00314 -0.00293 0.00074
V6 0.00097 0.00277 -0.00219
V7 0.00021 0.00110 -0.00084
V8 0.00246 -0.00314 -0.00016
V9 0.00562 0.00216 0.00485
V10 0.00537 -0.00001 -0.00292
V11 -0.01741 -0.00573 -0.01658
V12 0.00321 -0.00047 -0.00035
Rb1 0.00001 0.00006 -0.00067
Rb2 -0.00009 -0.00021 -0.00043
Rb3 -0.00508 0.00069 0.00393
Rb4 -0.00058 -0.00034 -0.00033
Ag1 0.03638 -0.00664 0.00575
Ag2 0.00016 -0.00006 -0.00039
Ag3 0.00099 -0.00065 0.00070
Ag4 -0.00072 0.00003 -0.00015

Ag1 moved by 0.00703 0.01325 0.00000; energy -105180.528956
O1 0.00000 0.00003 -0.00059
O2 -0.00134 -0.00261 -0.00035
O3 0.00085 0.00130 0.00063
O4 -0.00049 0.00024 -0.00042
O5 0.00046 0.00083 -0.00050
O6 0.00054 -0.00047 0.00052
O7 -0.00064 -0.00212 0.00012
O8 0.00423 -0.00025 -0.00204
O9 -0.00070 0.00001 -0.00129
O10 -0.00234 -0.00115 -0.00074
O11 -0.00079 0.00100 -0.00240
O12 -0.00206 -0.00209 -0.00427
O13 -0.00083 0.00080 -0.00100
O14 0.00022 -0.00013 -0.00025
O15 -0.00106 -0.00142 0.00009
O16 0.01012 0.00853 0.00244
O17 -0.00209 -0.00579 0.00310
O18 -0.00072 -0.00076 0.00110
O19 0.00050 -0.00036 0.00094
O20 -0.00467 0.00020 0.00204
O21 -0.00302 -0.00206 -0.00163
O22 -0.00012 -0.00038 -0.00108
O23 0.00089 -0.00051 0.00053
O24 -0.00735 0.01297 -0.00359
O25 0.00034 -0.00042 -0.00017
O26 -0.00064 0.00317 0.00096
O27 -0.00035 0.00033 0.00032
O28 0.00085 -0.00399 -0.00278
O29 0.00048 0.00483 -0.00436
O30 0.00242 0.00075 -0.00188
O31 0.00087 0.00048 -0.00010
O32 -0.00025 -0.00090 0.00049
O33 0.00497 0.00402 0.00197
O34 0.00433 0.00310 0.00119
O35 0.00032 -0.00102 0.00028
O36 -0.00039 0.00004 0.00050
K1 -0.00147 0.00138 -0.00159
K2 0.00124 0.00354 -0.00256
K3 0.00068 0.00054 -0.00020
K4 0.00104 -0.00157 -0.00061
V1 -0.00071 -0.00023 0.00387
V2 0.00183 0.00317 0.00168
V3 -0.00162 -0.00042 -0.00161
V4 0.00083 0.00003 0.00065
V5 0.00669 0.00288 0.00082
V6 0.00056 0.00108 -0.00015
V7 -0.00007 0.00174 -0.00069
V8 -0.00703 0.01884 0.00843
V9 -0.00515 -0.00600 -0.00154
V10 -0.00528 -0.00669 -0.00425
V11 0.00212 0.00091 0.00387
V12 0.01266 0.01149 0.01856
Rb1 -0.00014 -0.00019 0.00065
Rb2 0.00076 0.00058 0.00028
Rb3 0.00122 -0.00220 -0.00106
Rb4 0.00020 -0.00003 0.00055
Ag1 -0.01162 -0.05005 -0.00980
Ag2 -0.00028 -0.00018 0.00089
Ag3 0.00093 0.00456 -0.00414
Ag4 0.00009 0.00064 0.00011

Ag1 moved by -0.00703 -0.01325 0.00000; energy -105180.528962
O1 -0.00220 0.00220 -0.00202
O2 -0.00046 0.00168 -0.00050
O3 -0.00027 -0.00378 0.00152
O4 -0.00015 -0.00014 -0.00054
O5 0.00042 0.00044 -0.00007
O6 0.00197 -0.00047 -0.00119
O7 0.00177 -0.00035 -0.00104
O8 -0.00574 0.00094 0.00283
O9 -0.00110 0.00017 -0.00048
O10 0.00197 0.00078 -0.00017
O11 -0.00089 -0.00014 0.00042
O12 0.00215 0.00088 0.00323
O13 0.00120 -0.00016 -0.00084
O14 -0.00095 0.00050 0.00054
O15 -0.00097 -0.00051 -0.00031
O16 -0.00932 -0.00418 -0.00101
O17 0.00266 0.00668 -0.00458
O18 -0.00020 -0.00040 0.00054
O19 -0.00223 -0.00041 0.00016
O20 0.00329 0.00164 -0.00105
O21 0.00283 0.00131 -0.00012
O22 -0.00007 0.00009 -0.00030
O23 0.00117 0.00014 0.00181
O24 0.00687 -0.01566 0.00247
O25 -0.00108 0.00054 -0.00025
O26 0.00029 -0.00057 0.00104
O27 0.00086 -0.00064 0.00120
O28 -0.00149 0.00299 0.00052
O29 -0.00070 -0.00380 0.00404
O30 -0.00120 -0.00071 0.00100
O31 0.00103 0.00077 -0.00010
O32 0.00069 -0.00153 -0.00020
O33 -0.00403 -0.00554 -0.00252
O34 -0.00277 -0.00101 0.00040
O35 0.00062 -0.00056 -0.00004
O36 0.00003 0.00002 0.00054
K1 0.00182 -0.00052 -0.00043
K2 -0.00110 -0.00317 0.00286
K3 -0.00018 -0.00037 -0.00018
K4 -0.00124 0.00098 0.00122
V1 0.00398 -0.00318 0.00047
V2 -0.00275 -0.00197 0.00127
V3 -0.00008 0.00356 -0.00195
V4 -0.00012 0.00060 0.00051
V5 -0.00578 -0.00469 0.00181
V6 0.00116 -0.00048 -0.00060
V7 -0.00031 0.00086 -0.00006
V8 0.00790 -0.02129 -0.00774
V9 0.00522 0.00643 0.00299
V10 0.00246 0.00285 0.00020
V11 -0.00394 0.00253 -0.00270
V12 -0.00943 -0.01044 -0.01641
Rb1 0.00020 -0.00018 -0.00059
Rb2 -0.00070 -0.00004 -0.00053
Rb3 -0.00099 0.00127 0.00098
Rb4 -0.00048 0.00033 -0.00007
Ag1 0.01106 0.04986 0.01002
Ag2 0.00026 -0.00008 -0.00036
Ag3 -0.00061 -0.00358 0.00459
Ag4 -0.00033 -0.00049 -0.00026

Ag1 moved by 0.00409 0.00243 0.01423; energy -105180.528929
O1 -0.00139 0.00216 -0.00164
O2 -0.00150 -0.00110 0.00019
O3 0.00171 0.00488 0.00235
O4 0.00047 -0.00112 -0.00151
O5 0.00117 0.00214 -0.00183
O6 -0.00253 0.00030 0.00278
O7 -0.00180 -0.00541 0.00206
O8 0.00232 -0.00022 -0.00064
O9 -0.00099 -0.00027 -0.00195
O10 0.00004 -0.00012 0.00099
O11 0.00115 -0.00414 -0.00077
O12 -0.00138 -0.00161 -0.00275
O13 -0.00023 -0.00038 -0.00005
O14 0.00024 -0.00022 -0.00010
O15 -0.00160 0.00017 -0.00114
O16 0.00609 0.00503 0.00264
O17 -0.00107 -0.00298 0.00206
O18 0.00134 -0.00054 -0.00060
O19 0.00035 0.00260 -0.00050
O20 -0.00468 0.00071 0.00279
O21 0.00005 -0.00024 0.00063
O22 -0.00036 0.00003 -0.00160
O23 -0.00083 -0.00104 -0.00120
O24 -0.00375 0.00558 0.00048
O25 -0.00282 0.00243 -0.00331
O26 0.00093 -0.00166 -0.00185
O27 -0.00163 0.00129 -0.00023
O28 0.00014 -0.00254 -0.00213
O29 -0.00246 -0.00277 -0.00244
O30 -0.00222 -0.00089 -0.00267
O31 0.00179 0.00466 -0.00403
O32 0.00465 -0.00201 -0.00401
O33 -0.00638 -0.00536 -0.00198
O34 -0.00539 -0.00268 0.00011
O35 0.00034 -0.00061 -0.00106
O36 -0.00009 0.00003 -0.00011
K1 -0.00054 0.00000 -0.00228
K2 -0.00071 -0.00169 -0.00071
K3 0.00025 0.00010 0.00041
K4 -0.00222 -0.00005 -0.00074
V1 0.00043 -0.00228 0.00445
V2 0.00251 0.00302 -0.00234
V3 0.00808 -0.00983 0.00177
V4 -0.00266 0.00030 0.00374
V5 0.00374 0.00082 -0.00241
V6 -0.00022 -0.00085 0.00179
V7 -0.00134 -0.00128 0.00289
V8 -0.00413 0.01168 0.00424
V9 0.00555 0.00356 0.02495
V10 0.00434 0.00253 0.02004
V11 0.01254 0.00451 0.00611
V12 0.00970 0.01290 0.00759
Rb1 0.00030 -0.00003 0.00139
Rb2 0.00065 0.00058 0.00091
Rb3 -0.00241 -0.00009 -0.00103
Rb4 0.00043 0.00062 0.00128
Ag1 -0.01421 -0.01606 -0.04970
Ag2 0.00048 0.00025 0.00189
Ag3 -0.00041 -0.00298 -0.00169
Ag4 0.00018 0.00018 0.00046

Ag1 moved by -0.00409 -0.00243 -0.01423; energy -105180.528924
O1 -0.00081 0.00008 -0.00096
O2 -0.00030 0.00014 -0.00105
O3 -0.00163 -0.00725 -0.00030
O4 -0.00110 0.00121 0.00055
O5 -0.00029 -0.00089 0.00127
O6 0.00506 -0.00125 -0.00346
O7 0.00292 0.00289 -0.00296
O8 -0.00387 0.00090 0.00145
O9 -0.00081 0.00045 0.00018
O10 -0.00040 -0.00026 -0.00191
O11 -0.00264 0.00484 -0.00123
O12 0.00148 0.00040 0.00174
O13 0.00059 0.00104 -0.00180
O14 -0.00098 0.00060 0.00038
O15 -0.00043 -0.00211 0.00091
O16 -0.00547 -0.00139 -0.00186
O17 0.00165 0.00389 -0.00355
O18 -0.00225 -0.00062 0.00224
O19 -0.00207 -0.00336 0.00158
O20 0.00331 0.00114 -0.00184
O21 -0.00026 -0.00052 -0.00240
O22 0.00016 -0.00032 0.00022
O23 0.00290 0.00067 0.00354
O24 0.00313 -0.00718 -0.00113
O25 0.00208 -0.00233 0.00292
O26 -0.00129 0.00424 0.00383
O27 0.00213 -0.00159 0.00176
O28 -0.00079 0.00154 -0.00013
O29 0.00225 0.00376 0.00217
O30 0.00342 0.00087 0.00175
O31 0.00012 -0.00338 0.00381
O32 -0.00422 -0.00043 0.00432
O33 0.00776 0.00417 0.00086
O34 0.00663 0.00439 0.00193
O35 0.00061 -0.00096 0.00130
O36 -0.00028 0.00003 0.00116
K1 0.00087 0.00086 0.00025
K2 0.00083 0.00201 0.00110
K3 0.00025 0.00007 -0.00080
K4 0.00203 -0.00054 0.00136
V1 0.00286 -0.00114 -0.00012
V2 -0.00347 -0.00179 0.00529
V3 -0.00989 0.01314 -0.00536
V4 0.00338 0.00033 -0.00259
V5 -0.00279 -0.00262 0.00510
V6 0.00193 0.00145 -0.00252
V7 0.00094 0.00387 -0.00363
V8 0.00509 -0.01437 -0.00368
V9 -0.00554 -0.00311 -0.02394
V10 -0.00707 -0.00624 -0.02365
V11 -0.01413 -0.00099 -0.00490
V12 -0.00638 -0.01182 -0.00516
Rb1 -0.00023 -0.00035 -0.00133
Rb2 -0.00060 -0.00004 -0.00117
Rb3 0.00263 -0.00085 0.00092
Rb4 -0.00071 -0.00033 -0.00079
Ag1 0.01387 0.01558 0.05029
Ag2 -0.00050 -0.00049 -0.00136
Ag3 0.00074 0.00398 0.00199
Ag4 -0.00042 -0.00002 -0.00061

Ag2 moved by 0.01500 0.00000 0.00000; energy -105180.528982
O1 -0.00370 0.00373 -0.00293
O2 -0.00133 -0.00029 -0.00016
O3 0.00164 -0.00261 0.00103
O4 -0.00036 -0.00120 -0.00058
O5 -0.00201 -0.00238 0.00116
O6 0.00113 -0.00048 -0.00039
O7 0.00032 -0.00130 -0.00014
O8 0.00327 -0.00114 -0.00397
O9 0.00799 -0.01289 -0.00290
O10 -0.00044 -0.00022 -0.00025
O11 -0.00113 0.00053 -0.00145
O12 0.00486 0.00081 0.00227
O13 0.00024 0.00009 -0.00089
O14 -0.00010 -0.00083 -0.00039
O15 -0.00309 -0.00023 -0.00007
O16 0.00016 0.00197 0.00020
O17 0.00034 -0.00006 -0.00052
O18 -0.00214 -0.00112 0.00159
O19 0.00064 0.00105 -0.00124
O20 -0.00049 0.00088 0.00026
O21 -0.00017 -0.00056 -0.00089
O22 -0.00023 -0.00014 -0.00282
O23 0.00414 0.00175 0.00183
O24 -0.00034 -0.00034 -0.00076
O25 0.00669 0.00511 0.00184
O26 0.00156 0.00208 0.00115
O27 0.00024 0.00040 0.00040
O28 -0.00070 0.00085 -0.00046
O29 0.00156 0.00512 -0.00240
O30 0.00113 0.00096 -0.00024
O31 0.00069 0.00013 0.00067
O32 -0.00625 -0.00035 0.00407
O33 -0.00162 -0.00206 -0.00372
O34 0.00049 0.00113 0.00019
O35 -0.00136 -0.00221 -0.00020
O36 -0.00323 -0.00178 -0.00022
K1 0.00007 0.00028 -0.00035
K2 0.00064 0.00063 0.00050
K3 -0.00034 0.00183 -0.00128
K4 0.00047 -0.00010 0.00026
V1 0.01647 0.00330 0.01968
V2 -0.00005 0.00047 0.00111
V3 -0.00678 0.00056 -0.00355
V4 0.00675 0.00394 0.00010
V5 0.00045 -0.00042 0.00147
V6 0.00305 0.00440 0.00449
V7 0.00308 0.00185 -0.00017
V8 -0.00617 -0.00278 -0.00062
V9 0.01425 -0.01389 0.00850
V10 -0.00262 -0.00229 -0.00216
V11 -0.00038 0.00115 0.00100
V12 0.00181 -0.00204 0.00277
Rb1 0.00002 -0.00203 -0.00059
Rb2 0.00448 -0.00058 -0.00351
Rb3 0.00012 -0.00008 0.00024
Rb4 -0.00146 0.00175 -0.00071
Ag1 -0.00033 -0.00030 0.00084
Ag2 -0.04630 0.01080 -0.01299
Ag3 0.00075 0.00042 0.00033
Ag4 0.00363 -0.00127 -0.00445

Ag2 moved by -0.01500 0.00000 0.00000; energy -105180.528982
O1 0.00150 -0.00149 0.00033
O2 -0.00047 -0.00068 -0.00070
O3 -0.00095 -0.00003 0.00119
O4 -0.00029 0.00132 -0.00036
O5 0.00288 0.00363 -0.00170
O6 0.00140 -0.00047 -0.00030
O7 0.00080 -0.00120 -0.00076
O8 -0.00473 0.00183 0.00471
O9 -0.01114 0.01398 0.00054
O10 0.00009 -0.00016 -0.00067
O11 -0.00068 0.00035 -0.00060
O12 -0.00485 -0.00202 -0.00344
O13 0.00014 0.00056 -0.00095
O14 -0.00063 0.00124 0.00068
O15 0.00107 -0.00173 -0.00015
O16 0.00041 0.00079 0.00045
O17 0.00023 0.00094 -0.00094
O18 0.00125 -0.00005 0.00003
O19 -0.00235 -0.00184 0.00237
O20 -0.00088 0.00097 0.00070
O21 -0.00005 -0.00020 -0.00090
O22 0.00011 0.00003 0.00155
O23 -0.00198 -0.00215 0.00077
O24 -0.00032 -0.00074 0.00014
O25 -0.00627 -0.00545 -0.00152
O26 -0.00180 0.00038 0.00082
O27 0.00025 -0.00070 0.00112
O28 0.00005 -0.00185 -0.00180
O29 -0.00178 -0.00411 0.00214
O30 0.00010 -0.00095 -0.00068
O31 0.00120 0.00111 -0.00086
O32 0.00669 -0.00208 -0.00379
O33 0.00257 0.00061 0.00337
O34 0.00102 0.00085 0.00108
O35 0.00230 0.00061 0.00045
O36 0.00288 0.00186 0.00128
K1 0.00026 0.00058 -0.00168
K2 -0.00051 -0.00031 -0.00013
K3 0.00083 -0.00167 0.00090
K4 -0.00066 -0.00050 0.00034
V1 -0.01333 -0.00673 -0.01549
V2 -0.00090 0.00075 0.00185
V3 0.00491 0.00270 -0.00020
V4 -0.00608 -0.00334 0.00101
V5 0.00050 -0.00137 0.00121
V6 -0.00149 -0.00387 -0.00535
V7 -0.00347 0.00079 -0.00058
V8 0.00714 0.00014 0.00131
V9 -0.01406 0.01415 -0.00706
V10 -0.00022 -0.00134 -0.00170
V11 -0.00129 0.00240 0.00029
V12 0.00152 0.00321 -0.00044
Rb1 0.00005 0.00166 0.00067
Rb2 -0.00433 0.00109 0.00316
Rb3 0.00011 -0.00085 -0.00032
Rb4 0.00119 -0.00145 0.00118
Ag1 0.00000 0.00014 -0.00037
Ag2 0.04644 -0.01142 0.01334
Ag3 -0.00042 0.00063 0.00000
Ag4 -0.00395 0.00146 0.00442

Ag2 moved by 0.00703 0.01325 0.00000; energy -105180.528983
O1 -0.00120 0.00130 -0.00160
O2 -0.00105 -0.00030 -0.00036
O3 0.00060 -0.00141 0.00083
O4 -0.00085 -0.00187 -0.00035
O5 -0.00024 0.00076 -0.00042
O6 0.00155 -0.00025 -0.00057
O7 0.00074 -0.00070 -0.00083
O8 0.00138 0.00101 -0.00065
O9 0.00002 0.00070 -0.00112
O10 -0.00040 -0.00018 -0.00055
O11 -0.00090 0.00029 -0.00156
O12 0.00321 0.00261 0.00309
O13 0.00018 -0.00011 -0.00063
O14 0.00071 -0.00398 -0.00159
O15 -0.00173 -0.00069 -0.00010
O16 -0.00011 0.00313 0.00038
O17 -0.00006 -0.00020 -0.00047
O18 -0.00614 -0.00128 0.00316
O19 -0.00007 0.00376 -0.00429
O20 -0.00060 0.00071 0.00055
O21 -0.00052 -0.00064 -0.00062
O22 -0.00588 0.01113 -0.00737
O23 0.00368 0.00266 0.00296
O24 -0.00037 -0.00075 -0.00088
O25 0.00056 0.00229 -0.00028
O26 0.00801 0.00348 0.00234
O27 0.00135 -0.00119 0.00144
O28 0.00041 -0.00088 -0.00160
O29 0.00096 0.00088 -0.00009
O30 0.00520 -0.00014 -0.00271
O31 -0.00035 -0.00483 0.00355
O32 -0.00161 -0.00125 0.00149
O33 0.00025 -0.00103 -0.00086
O34 -0.00156 -0.00067 -0.00297
O35 -0.00159 -0.00182 0.00004
O36 -0.00307 -0.00083 -0.00002
K1 -0.00006 0.00053 -0.00031
K2 0.00051 0.00006 0.00043
K3 0.00177 0.00434 -0.00382
K4 0.00018 0.00022 0.00036
V1 0.00230 -0.00335 0.00424
V2 -0.00048 0.00018 0.00188
V3 -0.00553 -0.00298 -0.00051
V4 0.00413 0.00268 0.00140
V5 0.00071 -0.00011 0.00110
V6 0.01511 0.01240 0.01819
V7 0.00493 0.00432 -0.00220
V8 -0.00346 -0.00515 -0.00332
V9 0.00081 -0.00182 0.00095
V10 -0.00901 0.01632 0.00523
V11 -0.00296 0.00270 0.00245
V12 0.00108 0.00114 0.00180
Rb1 -0.00179 0.00126 -0.00058
Rb2 0.00102 -0.00131 -0.00103
Rb3 0.00068 -0.00027 0.00044
Rb4 0.00094 0.00543 -0.00414
Ag1 -0.00030 -0.00021 0.00088
Ag2 -0.01206 -0.04583 -0.01035
Ag3 0.00049 0.00102 0.00024
Ag4 0.00047 -0.00126 -0.00067

Ag2 moved by -0.00703 -0.01325 0.00000; energy -105180.528989
O1 -0.00101 0.00093 -0.00100
O2 -0.00074 -0.00066 -0.00050
O3 0.00007 -0.00123 0.00139
O4 0.00023 0.00196 -0.00061
O5 0.00112 0.00048 -0.00013
O6 0.00099 -0.00070 -0.00013
O7 0.00039 -0.00181 -0.00007
O8 -0.00289 -0.00036 0.00138
O9 -0.00193 -0.00051 -0.00070
O10 0.00005 -0.00020 -0.00036
O11 -0.00091 0.00059 -0.00048
O12 -0.00315 -0.00387 -0.00433
O13 0.00019 0.00076 -0.00121
O14 -0.00144 0.00436 0.00187
O15 -0.00032 -0.00124 -0.00013
O16 0.00067 -0.00037 0.00028
O17 0.00062 0.00108 -0.00100
O18 0.00522 0.00013 -0.00153
O19 -0.00169 -0.00457 0.00541
O20 -0.00078 0.00114 0.00042
O21 0.00030 -0.00011 -0.00115
O22 0.00575 -0.00990 0.00643
O23 -0.00157 -0.00295 -0.00058
O24 -0.00029 -0.00034 0.00027
O25 -0.00115 -0.00236 -0.00002
O26 -0.00846 -0.00203 -0.00100
O27 -0.00085 0.00089 0.00007
O28 -0.00106 -0.00011 -0.00065
O29 -0.00121 0.00009 -0.00015
O30 -0.00400 0.00014 0.00180
O31 0.00224 0.00611 -0.00376
O32 0.00210 -0.00119 -0.00122
O33 0.00073 -0.00042 0.00056
O34 0.00309 0.00267 0.00428
O35 0.00252 0.00024 0.00020
O36 0.00272 0.00089 0.00107
K1 0.00039 0.00034 -0.00171
K2 -0.00039 0.00025 -0.00007
K3 -0.00124 -0.00408 0.00335
K4 -0.00038 -0.00080 0.00024
V1 0.00113 0.00003 0.00025
V2 -0.00049 0.00105 0.00108
V3 0.00371 0.00623 -0.00317
V4 -0.00350 -0.00204 -0.00025
V5 0.00025 -0.00169 0.00156
V6 -0.01322 -0.01163 -0.01870
V7 -0.00528 -0.00174 0.00147
V8 0.00444 0.00255 0.00405
V9 -0.00089 0.00238 0.00031
V10 0.00634 -0.02029 -0.00924
V11 0.00129 0.00085 -0.00117
V12 0.00225 0.00003 0.00052
Rb1 0.00184 -0.00162 0.00064
Rb2 -0.00098 0.00185 0.00079
Rb3 -0.00046 -0.00067 -0.00053
Rb4 -0.00124 -0.00527 0.00475
Ag1 -0.00003 0.00004 -0.00042
Ag2 0.01178 0.04530 0.01096
Ag3 -0.00015 0.00003 0.00008
Ag4 -0.00070 0.00141 0.00050

Ag2 moved by 0.00409 0.00243 0.01423; energy -105180.528903
O1 -0.00291 0.00262 -0.00233
O2 -0.00016 -0.00153 -0.00148
O3 -0.00153 0.00125 -0.00172
O4 -0.00104 0.00000 0.00039
O5 -0.00166 -0.00300 0.00229
O6 0.00519 -0.00166 -0.00420
O7 0.00143 0.00040 -0.00191
O8 -0.00461 -0.00031 -0.00207
O9 0.00347 -0.00673 -0.00004
O10 -0.00007 -0.00040 -0.00164
O11 -0.00097 0.00013 -0.00199
O12 -0.00543 -0.00450 -0.00496
O13 -0.00039 0.00165 -0.00199
O14 0.00010 -0.00223 -0.00084
O15 -0.00184 -0.00116 0.00053
O16 0.00148 -0.00193 -0.00274
O17 0.00167 0.00469 -0.00477
O18 -0.00511 -0.00085 0.00321
O19 -0.00321 -0.00285 -0.00218
O20 0.00108 0.00089 -0.00104
O21 -0.00005 -0.00027 -0.00157
O22 -0.00241 0.00619 -0.00010
O23 -0.00446 -0.00311 0.00077
O24 -0.00071 -0.00049 -0.00150
O25 0.00413 0.00364 0.00255
O26 0.00532 0.00272 0.00366
O27 0.00012 0.00061 0.00049
O28 0.00049 -0.00131 -0.00152
O29 0.00089 0.00380 -0.00129
O30 0.00383 -0.00033 -0.00163
O31 -0.00013 -0.00309 0.00326
O32 -0.00375 -0.00079 0.00332
O33 -0.00118 -0.00177 -0.00270
O34 -0.00097 -0.00015 -0.00166
O35 0.00047 -0.00071 0.00158
O36 0.00006 0.00010 0.00211
K1 0.00042 0.00058 0.00036
K2 0.00055 0.00057 0.00120
K3 -0.00069 -0.00196 -0.00138
K4 -0.00006 -0.00031 0.00089
V1 0.01659 0.00009 0.00941
V2 -0.00334 0.00072 0.00470
V3 0.00545 0.00393 0.02063
V4 0.00351 0.00243 -0.00351
V5 -0.00111 -0.00354 0.00444
V6 0.01034 0.01237 0.00707
V7 0.00327 0.00291 -0.00419
V8 0.00566 0.00224 0.02378
V9 0.01055 -0.00980 0.00519
V10 -0.00666 0.01159 0.00159
V11 -0.00217 0.00129 0.00293
V12 0.00052 -0.00030 0.00358
Rb1 -0.00071 -0.00053 -0.00137
Rb2 -0.00250 0.00047 -0.00104
Rb3 0.00070 -0.00021 0.00095
Rb4 -0.00119 -0.00299 -0.00045
Ag1 0.00040 0.00020 0.00185
Ag2 -0.02343 -0.01120 -0.05157
Ag3 0.00042 0.00074 0.00070
Ag4 -0.00365 0.00122 -0.00206

Ag2 moved by -0.00409 -0.00243 -0.01423; energy -105180.528898
O1 0.00072 -0.00039 -0.00028
O2 -0.00164 0.00057 0.00062
O3 0.00218 -0.00389 0.00390
O4 0.00040 0.00010 -0.00135
O5 0.00254 0.00427 -0.00286
O6 -0.00264 0.00071 0.00350
O7 -0.00030 -0.00290 0.00101
O8 0.00314 0.00102 0.00287
O9 -0.00575 0.00723 -0.00179
O10 -0.00028 0.00002 0.00071
O11 -0.00085 0.00074 -0.00006
O12 0.00582 0.00352 0.00326
O13 0.00076 -0.00099 0.00014
O14 -0.00084 0.00263 0.00114
O15 -0.00019 -0.00078 -0.00075
O16 -0.00091 0.00470 0.00341
O17 -0.00111 -0.00381 0.00332
O18 0.00419 -0.00031 -0.00157
O19 0.00143 0.00204 0.00325
O20 -0.00246 0.00095 0.00202
O21 -0.00017 -0.00049 -0.00020
O22 0.00227 -0.00590 -0.00117
O23 0.00616 0.00265 0.00235
O24 0.00005 -0.00059 0.00088
O25 -0.00406 -0.00389 -0.00274
O26 -0.00566 -0.00093 -0.00184
O27 0.00038 -0.00092 0.00102
O28 -0.00114 0.00031 -0.00074
O29 -0.00113 -0.00283 0.00106
O30 -0.00260 0.00034 0.00069
O31 0.00203 0.00435 -0.00346
O32 0.00421 -0.00165 -0.00305
O33 0.00214 0.00033 0.00240
O34 0.00248 0.00215 0.00294
O35 0.00048 -0.00087 -0.00134
O36 -0.00043 -0.00003 -0.00105
K1 -0.00009 0.00028 -0.00239
K2 -0.00042 -0.00026 -0.00083
K3 0.00120 0.00213 0.00102
K4 -0.00014 -0.00029 -0.00029
V1 -0.01344 -0.00347 -0.00498
V2 0.00237 0.00050 -0.00173
V3 -0.00717 -0.00066 -0.02388
V4 -0.00282 -0.00181 0.00468
V5 0.00208 0.00176 -0.00177
V6 -0.00858 -0.01162 -0.00790
V7 -0.00364 -0.00031 0.00344
V8 -0.00473 -0.00495 -0.02355
V9 -0.01050 0.01022 -0.00388
V10 0.00391 -0.01538 -0.00549
V11 0.00049 0.00225 -0.00163
V12 0.00281 0.00148 -0.00128
Rb1 0.00077 0.00016 0.00144
Rb2 0.00256 0.00007 0.00081
Rb3 -0.00048 -0.00073 -0.00103
Rb4 0.00091 0.00327 0.00090
Ag1 -0.00072 -0.00037 -0.00139
Ag2 0.02315 0.01098 0.05193
Ag3 -0.00009 0.00031 -0.00037
Ag4 0.00335 -0.00105 0.00189

Ag3 moved by 0.01500 0.00000 0.00000; energy -105180.528925
O1 0.01134 0.00602 0.00210
O2 0.00196 -0.00077 -0.00061
O3 0.00037 -0.00054 0.00067
O4 -0.00074 0.00144 0.00013
O5 0.00243 0.00456 -0.00250
O6 0.00225 0.00042 -0.00026
O7 -0.00038 -0.00302 0.00096
O8 -0.00616 0.00179 0.00389
O9 -0.00350 -0.00108 -0.00439
O10 -0.00062 -0.00031 -0.00134
O11 -0.00324 -0.00195 -0.00158
O12 -0.00192 -0.00195 -0.00061
O13 -0.00286 0.00324 -0.00246
O14 -0.00072 0.00034 0.00037
O15 0.00031 -0.00201 -0.00007
O16 0.00018 0.00065 0.00035
O17 -0.00291 -0.00401 0.00142
O18 -0.00105 -0.00057 0.00108
O19 -0.00104 -0.00029 0.00057
O20 0.00302 -0.00022 -0.00434
O21 0.00920 -0.01088 -0.00781
O22 -0.00052 -0.00038 -0.00046
O23 0.00086 -0.00012 0.00064
O24 0.00379 0.00066 0.00116
O25 -0.00026 -0.00017 -0.00012
O26 -0.00001 0.00112 0.00071
O27 -0.00181 0.00035 0.00084
O28 -0.00030 -0.00008 -0.00135
O29 0.00018 0.00056 -0.00029
O30 0.00042 -0.00074 -0.00061
O31 0.00253 0.00206 -0.00107
O32 0.00072 -0.00132 -0.00018
O33 0.00038 -0.00093 -0.00025
O34 0.00174 0.00203 0.00062
O35 0.00480 0.00070 0.00340
O36 -0.00028 0.00011 0.00003
K1 0.00475 -0.00089 -0.00507
K2 0.00020 0.00058 0.00046
K3 0.00430 -0.00059 -0.00363
K4 0.00045 -0.00027 0.00037
V1 0.01457 -0.01832 0.01018
V2 -0.00253 0.00296 0.00222
V3 -0.00066 0.00094 -0.00123
V4 0.00023 -0.00190 0.00233
V5 0.01855 0.00508 0.02009
V6 0.00156 0.00016 -0.00057
V7 -0.00546 -0.00049 -0.00393
V8 0.00555 0.00177 -0.00138
V9 -0.00031 0.00046 0.00101
V10 -0.00305 -0.00064 -0.00028
V11 0.00329 0.00426 0.00153
V12 -0.00500 -0.00150 0.00229
Rb1 0.00049 0.00023 0.00056
Rb2 -0.00071 0.00196 -0.00109
Rb3 0.00054 -0.00272 -0.00062
Rb4 -0.00015 -0.00008 0.00091
Ag1 -0.00098 0.00121 -0.00036
Ag2 0.00058 -0.00008 0.00036
Ag3 -0.05409 0.01320 -0.01333
Ag4 -0.00028 -0.00001 0.00056

Ag3 moved by -0.01500 0.00000 0.00000; energy -105180.528919
O1 -0.01207 -0.00438 -0.00389
O2 -0.00366 -0.00041 -0.00036
O3 0.00030 -0.00211 0.00155
O4 0.00010 -0.00134 -0.00109
O5 -0.00156 -0.00331 0.00194
O6 0.00032 -0.00137 -0.00044
O7 0.00149 0.00047 -0.00184
O8 0.00467 -0.00109 -0.00312
O9 0.00171 0.00128 0.00264
O10 0.00025 -0.00007 0.00040
O11 0.00143 0.00280 -0.00047
O12 0.00201 0.00076 -0.00044
O13 0.00323 -0.00258 0.00062
O14 -0.00001 0.00003 -0.00009
O15 -0.00234 0.00008 -0.00015
O16 0.00039 0.00213 0.00031
O17 0.00347 0.00489 -0.00287
O18 0.00012 -0.00059 0.00057
O19 -0.00071 -0.00049 0.00052
O20 -0.00435 0.00206 0.00526
O21 -0.01109 0.01088 0.00557
O22 0.00032 0.00009 -0.00093
O23 0.00122 -0.00024 0.00172
O24 -0.00453 -0.00173 -0.00183
O25 -0.00047 0.00027 -0.00028
O26 -0.00034 0.00150 0.00130
O27 0.00231 -0.00066 0.00068
O28 -0.00035 -0.00091 -0.00091
O29 -0.00040 0.00044 0.00003
O30 0.00080 0.00073 -0.00032
O31 -0.00059 -0.00080 0.00090
O32 -0.00029 -0.00112 0.00048
O33 0.00057 -0.00053 -0.00009
O34 -0.00017 0.00007 0.00073
O35 -0.00380 -0.00229 -0.00295
O36 -0.00009 -0.00005 0.00101
K1 -0.00431 0.00172 0.00293
K2 -0.00008 -0.00026 -0.00009
K3 -0.00388 0.00077 0.00333
K4 -0.00065 -0.00031 0.00023
V1 -0.01117 0.01473 -0.00573
V2 0.00150 -0.00158 0.00081
V3 -0.00113 0.00234 -0.00237
V4 0.00048 0.00254 -0.00118
V5 -0.01783 -0.00692 -0.01764
V6 0.00018 0.00045 -0.00017
V7 0.00499 0.00307 0.00305
V8 -0.00462 -0.00446 0.00195
V9 0.00035 -0.00004 0.00032
V10 0.00014 -0.00323 -0.00377
V11 -0.00493 -0.00064 -0.00023
V12 0.00836 0.00268 0.00011
Rb1 -0.00042 -0.00060 -0.00048
Rb2 0.00079 -0.00142 0.00083
Rb3 -0.00031 0.00180 0.00055
Rb4 -0.00013 0.00037 -0.00043
Ag1 0.00065 -0.00140 0.00084
Ag2 -0.00059 -0.00018 0.00017
Ag3 0.05471 -0.01200 0.01348
Ag4 0.00003 0.00016 -0.00070

Ag3 moved by 0.00703 0.01325 0.00000; energy -105180.528986
O1 0.00151 0.00182 -0.00079
O2 0.00796 0.00249 0.00075
O3 0.00139 -0.00237 0.00181
O4 0.00018 -0.00024 -0.00083
O5 0.00165 0.00066 -0.00003
O6 0.00605 -0.00113 -0.00255
O7 -0.00164 -0.00749 0.00342
O8 -0.00135 0.00035 0.00122
O9 -0.00094 -0.00021 -0.00139
O10 -0.00228 -0.00145 -0.00403
O11 -0.00411 -0.00153 -0.00182
O12 -0.00203 -0.00156 -0.00083
O13 -0.00062 0.00113 -0.00144
O14 -0.00056 0.00036 0.00019
O15 -0.00048 -0.00137 -0.00020
O16 -0.00007 -0.00080 0.00039
O17 -0.00095 -0.00073 -0.00001
O18 -0.00084 -0.00031 0.00104
O19 -0.00083 -0.00021 0.00031
O20 0.00131 0.00161 -0.00124
O21 0.00054 -0.00059 -0.00301
O22 -0.00029 -0.00012 -0.00069
O23 0.00121 -0.00028 0.00075
O24 0.00324 0.00155 -0.00003
O25 -0.00037 -0.00040 0.00004
O26 0.00081 -0.00225 -0.00055
O27 -0.00092 0.00042 0.00060
O28 -0.00083 0.00129 -0.00114
O29 -0.00018 0.00036 -0.00011
O30 -0.00324 -0.00073 0.00088
O31 0.00144 0.00471 -0.00442
O32 0.00004 -0.00141 0.00048
O33 0.00034 -0.00095 0.00000
O34 -0.00685 0.01597 -0.00184
O35 0.00417 0.00319 0.00270
O36 -0.00023 -0.00022 0.00012
K1 0.00086 -0.00135 -0.00188
K2 0.00076 0.00043 0.00054
K3 0.00139 -0.00124 -0.00121
K4 0.00034 0.00015 0.00025
V1 0.00058 -0.00299 0.00212
V2 -0.00681 0.01991 0.00960
V3 -0.00314 0.00306 -0.00025
V4 0.00004 0.00105 0.00088
V5 0.00534 -0.00117 0.00636
V6 0.00127 0.00002 -0.00025
V7 -0.00471 -0.00412 -0.00148
V8 0.00249 0.00126 0.00049
V9 0.00009 0.00065 0.00029
V10 0.01005 0.00915 0.01558
V11 0.00541 0.00589 0.00028
V12 -0.00241 -0.00425 -0.00101
Rb1 0.00038 -0.00037 0.00034
Rb2 0.00142 0.00432 -0.00320
Rb3 -0.00155 0.00036 -0.00064
Rb4 -0.00031 0.00015 0.00089
Ag1 0.00051 0.00407 -0.00425
Ag2 0.00017 0.00044 0.00044
Ag3 -0.01402 -0.04503 -0.01213
Ag4 -0.00039 0.00002 0.00051

Ag3 moved by -0.00703 -0.01325 0.00000; energy -105180.528970
O1 -0.00363 0.00019 -0.00176
O2 -0.00998 -0.00473 -0.00235
O3 -0.00071 -0.00027 0.00042
O4 -0.00082 0.00035 -0.00012
O5 -0.00080 0.00059 -0.00053
O6 -0.00350 0.00018 0.00186
O7 0.00277 0.00498 -0.00430
O8 -0.00012 0.00033 -0.00046
O9 -0.00083 0.00041 -0.00035
O10 0.00192 0.00108 0.00312
O11 0.00227 0.00239 -0.00024
O12 0.00212 0.00035 -0.00023
O13 0.00096 -0.00046 -0.00041
O14 -0.00017 0.00001 0.00008
O15 -0.00154 -0.00058 -0.00002
O16 0.00065 0.00354 0.00026
O17 0.00150 0.00158 -0.00143
O18 -0.00008 -0.00085 0.00061
O19 -0.00092 -0.00058 0.00079
O20 -0.00271 0.00019 0.00217
O21 -0.00098 -0.00014 0.00110
O22 0.00009 -0.00017 -0.00068
O23 0.00087 -0.00009 0.00161
O24 -0.00391 -0.00271 -0.00086
O25 -0.00036 0.00050 -0.00044
O26 -0.00117 0.00487 0.00257
O27 0.00139 -0.00071 0.00090
O28 0.00018 -0.00229 -0.00112
O29 -0.00004 0.00066 -0.00015
O30 0.00445 0.00073 -0.00182
O31 0.00045 -0.00348 0.00426
O32 0.00039 -0.00102 -0.00018
O33 0.00062 -0.00051 -0.00033
O34 0.00820 -0.01240 0.00363
O35 -0.00319 -0.00471 -0.00232
O36 -0.00014 0.00028 0.00092
K1 -0.00054 0.00221 -0.00014
K2 -0.00064 -0.00011 -0.00018
K3 -0.00087 0.00141 0.00082
K4 -0.00053 -0.00074 0.00034
V1 0.00259 -0.00027 0.00216
V2 0.00592 -0.01890 -0.00675
V3 0.00136 0.00022 -0.00336
V4 0.00067 -0.00041 0.00027
V5 -0.00422 -0.00052 -0.00355
V6 0.00046 0.00058 -0.00049
V7 0.00429 0.00670 0.00064
V8 -0.00159 -0.00389 0.00011
V9 -0.00005 -0.00024 0.00104
V10 -0.01273 -0.01281 -0.01933
V11 -0.00703 -0.00233 0.00105
V12 0.00580 0.00547 0.00349
Rb1 -0.00032 -0.00001 -0.00027
Rb2 -0.00139 -0.00388 0.00303
Rb3 0.00176 -0.00131 0.00056
Rb4 0.00003 0.00014 -0.00040
Ag1 -0.00083 -0.00417 0.00460
Ag2 -0.00019 -0.00069 0.00009
Ag3 0.01469 0.04588 0.01274
Ag4 0.00014 0.00013 -0.00067

Ag3 moved by 0.00409 0.00243 0.01423; energy -105180.528890
O1 0.00650 0.00432 0.00182
O2 0.00505 0.00091 0.00166
O3 0.00004 -0.00031 0.00078
O4 0.00027 -0.00042 -0.00073
O5 0.00150 0.00342 -0.00135
O6 0.00455 -0.00113 -0.00143
O7 -0.00085 -0.00495 0.00255
O8 -0.00436 0.00117 0.00341
O9 -0.00266 -0.00074 -0.00295
O10 -0.00179 -0.00118 -0.00295
O11 -0.00064 0.00064 0.00057
O12 0.00005 -0.00065 0.00089
O13 -0.00159 0.00178 -0.00177
O14 0.00051 -0.00097 -0.00095
O15 -0.00344 0.00146 -0.00316
O16 -0.00032 0.00081 0.00095
O17 -0.00208 -0.00325 0.00140
O18 0.00385 -0.00132 -0.00321
O19 -0.00013 0.00107 -0.00087
O20 -0.00428 0.00016 -0.00220
O21 0.00558 -0.00538 -0.00006
O22 0.00003 -0.00014 -0.00136
O23 0.00097 -0.00054 0.00010
O24 -0.00596 -0.00394 -0.00071
O25 -0.00100 0.00113 -0.00121
O26 0.00025 -0.00087 0.00003
O27 -0.00012 -0.00073 0.00161
O28 0.00094 -0.00324 -0.00396
O29 0.00064 0.00448 -0.00390
O30 -0.00346 -0.00013 0.00198
O31 -0.00135 -0.00242 -0.00244
O32 0.00194 -0.00119 -0.00125
O33 0.00035 -0.00055 -0.00126
O34 -0.00306 0.00791 0.00134
O35 -0.00606 -0.00456 -0.00327
O36 -0.00045 0.00019 -0.00034
K1 -0.00276 0.00090 -0.00169
K2 0.00068 0.00038 0.00118
K3 -0.00200 0.00026 -0.00122
K4 -0.00013 -0.00022 0.00085
V1 0.01091 -0.01305 0.00599
V2 -0.00480 0.01465 0.00622
V3 -0.00225 0.00112 0.00042
V4 -0.00064 -0.00064 0.00268
V5 0.01598 0.00123 0.00854
V6 -0.00214 0.00025 0.00272
V7 0.00546 0.00458 0.02343
V8 0.00345 0.00084 -0.00326
V9 -0.00105 -0.00234 0.00374
V10 0.00667 0.01004 0.00432
V11 0.00240 0.00356 -0.00337
V12 0.00685 0.00474 0.02373
Rb1 0.00056 0.00021 0.00103
Rb2 -0.00086 -0.00175 -0.00114
Rb3 -0.00052 -0.00098 -0.00135
Rb4 0.00011 0.00032 0.00155
Ag1 -0.00071 -0.00347 -0.00161
Ag2 0.00029 -0.00001 0.00080
Ag3 -0.02528 -0.01188 -0.05280
Ag4 0.00036 0.00042 0.00148

Ag3 moved by -0.00409 -0.00243 -0.01423; energy -105180.528880
O1 -0.00787 -0.00252 -0.00425
O2 -0.00694 -0.00273 -0.00271
O3 0.00064 -0.00234 0.00144
O4 -0.00090 0.00051 -0.00023
O5 -0.00065 -0.00219 0.00081
O6 -0.00197 0.00019 0.00071
O7 0.00196 0.00242 -0.00343
O8 0.00288 -0.00049 -0.00265
O9 0.00088 0.00094 0.00122
O10 0.00141 0.00080 0.00200
O11 -0.00117 0.00024 -0.00262
O12 0.00003 -0.00056 -0.00194
O13 0.00194 -0.00111 -0.00009
O14 -0.00125 0.00135 0.00123
O15 0.00140 -0.00339 0.00292
O16 0.00089 0.00195 -0.00030
O17 0.00265 0.00413 -0.00286
O18 -0.00475 0.00017 0.00484
O19 -0.00161 -0.00184 0.00196
O20 0.00293 0.00170 0.00318
O21 -0.00638 0.00485 -0.00181
O22 -0.00022 -0.00015 -0.00003
O23 0.00111 0.00017 0.00226
O24 0.00561 0.00316 -0.00068
O25 0.00027 -0.00102 0.00080
O26 -0.00061 0.00347 0.00197
O27 0.00061 0.00042 -0.00009
O28 -0.00160 0.00226 0.00173
O29 -0.00086 -0.00347 0.00365
O30 0.00465 0.00013 -0.00288
O31 0.00323 0.00369 0.00222
O32 -0.00152 -0.00125 0.00156
O33 0.00060 -0.00092 0.00094
O34 0.00454 -0.00542 -0.00002
O35 0.00664 0.00279 0.00416
O36 0.00008 -0.00013 0.00139
K1 0.00310 -0.00004 -0.00031
K2 -0.00055 -0.00007 -0.00082
K3 0.00250 -0.00009 0.00081
K4 -0.00006 -0.00036 -0.00025
V1 -0.00764 0.00965 -0.00167
V2 0.00384 -0.01345 -0.00325
V3 0.00045 0.00216 -0.00401
V4 0.00136 0.00129 -0.00154
V5 -0.01515 -0.00297 -0.00575
V6 0.00385 0.00035 -0.00345
V7 -0.00580 -0.00199 -0.02382
V8 -0.00253 -0.00351 0.00386
V9 0.00110 0.00277 -0.00242
V10 -0.00940 -0.01372 -0.00831
V11 -0.00406 -0.00001 0.00464
V12 -0.00354 -0.00363 -0.02174
Rb1 -0.00050 -0.00058 -0.00097
Rb2 0.00092 0.00228 0.00086
Rb3 0.00074 0.00004 0.00127
Rb4 -0.00039 -0.00002 -0.00106
Ag1 0.00039 0.00335 0.00211
Ag2 -0.00030 -0.00024 -0.00027
Ag3 0.02564 0.01328 0.05332
Ag4 -0.00061 -0.00027 -0.00163

Ag4 moved by 0.01500 0.00000 0.00000; energy -105180.528912
O1 0.00013 -0.00007 -0.00136
O2 -0.00102 0.00036 -0.00037
O3 -0.00213 0.00136 -0.00039
O4 -0.00010 -0.00090 -0.00091
O5 0.00182 0.00190 -0.00205
O6 0.00507 -0.00175 -0.00443
O7 0.00062 -0.00183 -0.00008
O8 -0.00086 0.00032 0.00031
O9 0.00196 0.00205 -0.00020
O10 0.00588 0.00158 0.00180
O11 -0.00102 0.00025 -0.00104
O12 -0.00020 -0.00061 -0.00027
O13 0.00020 0.00093 -0.00128
O14 -0.00038 -0.00105 -0.00001
O15 0.01112 0.00360 0.00270
O16 -0.00016 0.00158 0.00056
O17 0.00000 0.00030 -0.00048
O18 -0.00688 0.00025 0.00463
O19 -0.00326 -0.00323 0.00187
O20 -0.00004 0.00208 0.00081
O21 -0.00036 -0.00031 -0.00128
O22 -0.00321 -0.00200 -0.00153
O23 0.01423 -0.01456 0.00005
O24 -0.00069 -0.00051 -0.00095
O25 -0.00259 0.00084 -0.00020
O26 -0.00054 0.00265 0.00165
O27 0.00032 -0.00037 0.00080
O28 0.00194 -0.00001 -0.00109
O29 -0.00041 -0.00010 0.00070
O30 0.00071 -0.00007 -0.00063
O31 0.00254 0.00503 -0.00239
O32 -0.00139 -0.00184 0.00088
O33 -0.00139 -0.00221 -0.00045
O34 0.00078 0.00119 0.00025
O35 -0.00175 -0.00198 -0.00339
O36 -0.00030 0.00069 -0.00114
K1 0.00018 0.00081 -0.00068
K2 0.00361 -0.00041 -0.00257
K3 0.00083 0.00028 -0.00024
K4 -0.00066 0.00127 -0.00062
V1 -0.00385 -0.00285 0.00081
V2 -0.00814 -0.00119 -0.00091
V3 0.01429 0.00556 0.01590
V4 0.00209 0.00448 0.00492
V5 0.00099 -0.00147 0.00160
V6 0.00726 0.00396 -0.00055
V7 0.01465 -0.01411 0.00786
V8 0.00086 -0.00147 -0.00006
V9 0.00346 0.00092 0.00085
V10 -0.00121 -0.00442 -0.00038
V11 -0.00083 0.00231 0.00069
V12 -0.00031 0.00065 0.00131
Rb1 -0.00113 0.00163 -0.00104
Rb2 0.00066 0.00070 0.00019
Rb3 0.00001 -0.00060 0.00058
Rb4 -0.00008 -0.00176 -0.00034
Ag1 0.00043 -0.00016 0.00039
Ag2 0.00382 -0.00149 -0.00435
Ag3 0.00002 0.00031 0.00075
Ag4 -0.05561 0.01350 -0.01520

Ag4 moved by -0.01500 0.00000 0.00000; energy -105180.528915
O1 -0.00232 0.00229 -0.00123
O2 -0.00079 -0.00131 -0.00048
O3 0.00281 -0.00401 0.00261
O4 -0.00054 0.00097 -0.00005
O5 -0.00099 -0.00064 0.00146
O6 -0.00257 0.00082 0.00379
O7 0.00051 -0.00068 -0.00081
O8 -0.00063 0.00036 0.00046
O9 -0.00383 -0.00185 -0.00180
O10 -0.00618 -0.00198 -0.00254
O11 -0.00080 0.00062 -0.00100
O12 0.00028 -0.00060 -0.00078
O13 0.00016 -0.00027 -0.00056
O14 -0.00035 0.00142 0.00029
O15 -0.01482 -0.00491 -0.00381
O16 0.00073 0.00118 0.00009
O17 0.00056 0.00058 -0.00098
O18 0.00594 -0.00141 -0.00296
O19 0.00152 0.00246 -0.00079
O20 -0.00135 -0.00024 0.00015
O21 0.00013 -0.00045 -0.00050
O22 0.00298 0.00168 0.00012
O23 -0.01063 0.01321 0.00294
O24 0.00005 -0.00055 0.00036
O25 0.00184 -0.00071 -0.00021
O26 0.00018 -0.00004 0.00035
O27 0.00017 0.00006 0.00071
O28 -0.00272 -0.00080 -0.00109
O29 0.00020 0.00114 -0.00097
O30 0.00049 0.00007 -0.00028
O31 -0.00062 -0.00373 0.00216
O32 0.00180 -0.00058 -0.00056
O33 0.00235 0.00076 0.00011
O34 0.00076 0.00082 0.00106
O35 0.00269 0.00038 0.00362
O36 -0.00012 -0.00079 0.00209
K1 0.00015 0.00006 -0.00135
K2 -0.00355 0.00074 0.00300
K3 -0.00033 -0.00010 -0.00015
K4 0.00048 -0.00186 0.00121
V1 0.00720 -0.00054 0.00366
V2 0.00717 0.00239 0.00376
V3 -0.01593 -0.00227 -0.01934
V4 -0.00121 -0.00377 -0.00365
V5 -0.00003 -0.00031 0.00108
V6 -0.00549 -0.00332 -0.00014
V7 -0.01519 0.01686 -0.00871
V8 0.00007 -0.00119 0.00065
V9 -0.00342 -0.00055 0.00048
V10 -0.00155 0.00063 -0.00353
V11 -0.00084 0.00123 0.00059
V12 0.00371 0.00037 0.00096
Rb1 0.00118 -0.00200 0.00112
Rb2 -0.00060 -0.00016 -0.00046
Rb3 0.00021 -0.00033 -0.00066
Rb4 -0.00020 0.00204 0.00082
Ag1 -0.00076 -0.00001 0.00007
Ag2 -0.00376 0.00121 0.00475
Ag3 0.00031 0.00074 -0.00043
Ag4 0.05547 -0.01312 0.01529

Ag4 moved by 0.00703 0.01325 0.00000; energy -105180.528978
O1 -0.00082 0.00099 -0.00159
O2 -0.00120 0.00130 -0.00029
O3 0.00024 -0.00102 0.00079
O4 0.00052 -0.00414 -0.00201
O5 0.00105 0.00452 -0.00514
O6 0.00350 0.00034 -0.00110
O7 0.00031 -0.00185 -0.00007
O8 -0.00049 0.00054 0.00013
O9 0.00156 0.00307 0.00112
O10 0.00375 0.00311 0.00250
O11 -0.00136 0.00014 -0.00081
O12 -0.00019 -0.00059 -0.00062
O13 0.00121 -0.00076 -0.00028
O14 -0.00097 -0.00160 0.00026
O15 0.00117 0.00091 0.00008
O16 0.00010 0.00158 0.00042
O17 0.00047 0.00096 -0.00111
O18 -0.00236 -0.00064 0.00222
O19 -0.00153 -0.00026 0.00042
O20 0.00385 0.00088 -0.00163
O21 -0.00007 -0.00049 -0.00139
O22 -0.00293 -0.00098 -0.00125
O23 0.00260 0.00033 0.00118
O24 -0.00252 -0.00222 -0.00390
O25 -0.00108 0.00031 -0.00020
O26 0.00048 0.00090 0.00056
O27 0.00022 -0.00051 0.00099
O28 0.00929 0.00220 0.00060
O29 -0.00138 -0.00511 0.00337
O30 0.00069 -0.00023 -0.00035
O31 0.00213 0.00102 -0.00008
O32 -0.00544 -0.00192 0.00246
O33 -0.00152 -0.00180 -0.00022
O34 0.00074 0.00081 0.00010
O35 0.00019 -0.00108 -0.00066
O36 -0.00669 0.01151 -0.00648
K1 0.00080 0.00058 -0.00043
K2 0.00098 -0.00116 -0.00062
K3 0.00054 0.00056 -0.00013
K4 0.00115 0.00337 -0.00290
V1 -0.00272 -0.00625 0.00380
V2 -0.00501 -0.00351 -0.00324
V3 -0.00056 -0.00028 -0.00006
V4 0.01504 0.01292 0.01856
V5 -0.00163 0.00010 0.00304
V6 0.00467 0.00256 0.00047
V7 0.00071 -0.00133 0.00016
V8 0.00049 -0.00177 0.00070
V9 0.00512 0.00334 -0.00113
V10 -0.00191 -0.00132 -0.00134
V11 -0.00061 0.00249 0.00040
V12 -0.00682 0.01878 0.00877
Rb1 0.00138 0.00539 -0.00436
Rb2 0.00048 0.00018 0.00014
Rb3 -0.00008 -0.00033 0.00063
Rb4 -0.00196 0.00152 -0.00035
Ag1 0.00016 0.00042 0.00029
Ag2 0.00055 -0.00145 -0.00034
Ag3 0.00002 0.00041 0.00079
Ag4 -0.01434 -0.04547 -0.01089

Ag4 moved by -0.00703 -0.01325 0.00000; energy -105180.528975
O1 -0.00136 0.00123 -0.00102
O2 -0.00059 -0.00226 -0.00057
O3 0.00046 -0.00164 0.00144
O4 -0.00115 0.00423 0.00105
O5 -0.00015 -0.00323 0.00454
O6 -0.00094 -0.00125 0.00046
O7 0.00082 -0.00067 -0.00082
O8 -0.00101 0.00015 0.00066
O9 -0.00339 -0.00296 -0.00292
O10 -0.00410 -0.00342 -0.00320
O11 -0.00045 0.00074 -0.00124
O12 0.00026 -0.00062 -0.00044
O13 -0.00085 0.00141 -0.00156
O14 0.00023 0.00199 0.00003
O15 -0.00335 -0.00263 -0.00041
O16 0.00047 0.00119 0.00024
O17 0.00010 -0.00007 -0.00036
O18 0.00139 -0.00051 -0.00055
O19 -0.00022 -0.00050 0.00066
O20 -0.00522 0.00097 0.00260
O21 -0.00016 -0.00028 -0.00039
O22 0.00272 0.00070 -0.00013
O23 -0.00039 -0.00071 0.00126
O24 0.00186 0.00114 0.00328
O25 0.00036 -0.00022 -0.00020
O26 -0.00084 0.00169 0.00144
O27 0.00026 0.00021 0.00052
O28 -0.00977 -0.00210 -0.00219
O29 0.00117 0.00610 -0.00363
O30 0.00051 0.00022 -0.00056
O31 -0.00021 0.00028 -0.00014
O32 0.00587 -0.00052 -0.00214
O33 0.00249 0.00034 -0.00011
O34 0.00079 0.00119 0.00120
O35 0.00073 -0.00051 0.00087
O36 0.00631 -0.01307 0.00714
K1 -0.00046 0.00029 -0.00159
K2 -0.00085 0.00149 0.00098
K3 -0.00003 -0.00039 -0.00026
K4 -0.00137 -0.00402 0.00357
V1 0.00602 0.00287 0.00061
V2 0.00400 0.00468 0.00604
V3 -0.00140 0.00347 -0.00370
V4 -0.01449 -0.01246 -0.01763
V5 0.00258 -0.00190 -0.00036
V6 -0.00286 -0.00196 -0.00120
V7 -0.00098 0.00377 -0.00082
V8 0.00045 -0.00090 -0.00010
V9 -0.00511 -0.00290 0.00244
V10 -0.00085 -0.00246 -0.00257
V11 -0.00105 0.00107 0.00089
V12 0.01004 -0.01742 -0.00635
Rb1 -0.00130 -0.00562 0.00430
Rb2 -0.00042 0.00036 -0.00039
Rb3 0.00031 -0.00060 -0.00072
Rb4 0.00170 -0.00122 0.00084
Ag1 -0.00049 -0.00059 0.00017
Ag2 -0.00059 0.00120 0.00089
Ag3 0.00031 0.00064 -0.00045
Ag4 0.01420 0.04601 0.01061

Ag4 moved by 0.00409 0.00243 0.01423; energy -105180.528890
O1 -0.00305 0.00350 -0.00408
O2 0.00019 -0.00360 -0.00354
O3 -0.00130 0.00009 0.00018
O4 0.00008 -0.00225 -0.00133
O5 -0.00176 -0.00178 -0.00265
O6 -0.00283 -0.00091 -0.00297
O7 0.00188 0.00306 -0.00450
O8 0.00302 -0.00081 -0.00337
O9 -0.00549 -0.00307 -0.00410
O10 -0.00745 -0.00435 -0.00166
O11 -0.00088 0.00053 -0.00162
O12 0.00017 -0.00083 -0.00177
O13 0.00009 0.00105 -0.00116
O14 -0.00118 0.00022 0.00102
O15 0.00577 0.00208 0.00279
O16 0.00108 0.00034 -0.00069
O17 0.00115 0.00196 -0.00209
O18 -0.00426 -0.00014 0.00374
O19 -0.00293 -0.00369 0.00275
O20 0.00251 0.00055 -0.00055
O21 -0.00007 -0.00069 -0.00178
O22 0.00001 -0.00014 0.00087
O23 0.00717 -0.00734 0.00241
O24 -0.00201 -0.00179 -0.00270
O25 -0.00118 -0.00012 0.00044
O26 0.00055 0.00054 0.00067
O27 -0.00043 0.00104 -0.00029
O28 0.00638 0.00116 0.00147
O29 -0.00115 -0.00324 0.00301
O30 0.00222 -0.00006 -0.00194
O31 0.00186 0.00366 -0.00122
O32 -0.00444 -0.00146 0.00262
O33 0.00060 -0.00060 0.00123
O34 0.00040 0.00108 -0.00042
O35 -0.00109 -0.00163 -0.00211
O36 -0.00261 0.00648 0.00117
K1 0.00085 0.00072 0.00003
K2 -0.00201 0.00033 -0.00071
K3 0.00028 0.00005 0.00036
K4 -0.00087 -0.00218 -0.00072
V1 0.00798 0.00118 0.02333
V2 0.00444 0.00351 0.02615
V3 0.01464 0.00258 0.00533
V4 0.00944 0.01183 0.00677
V5 -0.00106 -0.00132 0.00342
V6 0.00408 0.00230 -0.00411
V7 0.00977 -0.00889 0.00389
V8 -0.00227 -0.00113 0.00349
V9 0.00341 0.00178 -0.00312
V10 -0.00238 -0.00266 0.00031
V11 -0.00220 -0.00090 0.00373
V12 -0.00429 0.01468 0.00527
Rb1 -0.00095 -0.00294 -0.00085
Rb2 0.00051 0.00065 0.00087
Rb3 0.00038 -0.00032 0.00126
Rb4 -0.00082 -0.00027 -0.00107
Ag1 0.00007 0.00016 0.00076
Ag2 -0.00338 0.00097 -0.00172
Ag3 0.00071 0.00078 0.00172
Ag4 -0.02735 -0.00975 -0.05221

Ag4 moved by -0.00409 -0.00243 -0.01423; energy -105180.528894
O1 0.00089 -0.00129 0.00151
O2 -0.00198 0.00264 0.00267
O3 0.00198 -0.00274 0.00204
O4 -0.00071 0.00235 0.00037
O5 0.00267 0.00306 0.00210
O6 0.00537 -0.00005 0.00228
O7 -0.00074 -0.00557 0.00360
O8 -0.00454 0.00149 0.00416
O9 0.00401 0.00335 0.00174
O10 0.00667 0.00372 0.00147
O11 -0.00093 0.00034 -0.00043
O12 -0.00011 -0.00038 0.00073
O13 0.00027 -0.00039 -0.00068
O14 0.00044 0.00016 -0.00073
O15 -0.00869 -0.00362 -0.00317
O16 -0.00051 0.00243 0.00134
O17 -0.00059 -0.00109 0.00064
O18 0.00331 -0.00101 -0.00206
O19 0.00118 0.00290 -0.00164
O20 -0.00392 0.00129 0.00154
O21 -0.00015 -0.00007 0.00002
O22 -0.00021 -0.00016 -0.00226
O23 -0.00456 0.00664 0.00002
O24 0.00138 0.00071 0.00211
O25 0.00044 0.00023 -0.00085
O26 -0.00091 0.00207 0.00133
O27 0.00092 -0.00135 0.00181
O28 -0.00699 -0.00132 -0.00351
O29 0.00094 0.00427 -0.00328
O30 -0.00102 0.00006 0.00102
O31 0.00007 -0.00234 0.00097
O32 0.00489 -0.00097 -0.00233
O33 0.00035 -0.00086 -0.00156
O34 0.00114 0.00093 0.00173
O35 0.00202 0.00002 0.00231
O36 0.00221 -0.00692 -0.00018
K1 -0.00052 0.00015 -0.00207
K2 0.00213 -0.00002 0.00105
K3 0.00024 0.00012 -0.00075
K4 0.00067 0.00159 0.00130
V1 -0.00479 -0.00459 -0.01931
V2 -0.00542 -0.00225 -0.02285
V3 -0.01632 0.00066 -0.00904
V4 -0.00875 -0.01131 -0.00552
V5 0.00203 -0.00047 -0.00076
V6 -0.00234 -0.00169 0.00335
V7 -0.01014 0.01146 -0.00460
V8 0.00322 -0.00152 -0.00291
V9 -0.00339 -0.00136 0.00446
V10 -0.00038 -0.00114 -0.00420
V11 0.00052 0.00444 -0.00243
V12 0.00761 -0.01348 -0.00296
Rb1 0.00101 0.00258 0.00095
Rb2 -0.00046 -0.00011 -0.00112
Rb3 -0.00016 -0.00062 -0.00134
Rb4 0.00054 0.00056 0.00156
Ag1 -0.00040 -0.00033 -0.00030
Ag2 0.00341 -0.00124 0.00228
Ag3 -0.00038 0.00027 -0.00139
Ag4 0.02745 0.00979 0.05179
```

The force constants are Φ(iα, jβ) = −ΔF(jβ)/Δu(iα), with the forces at rest taken off. In the first cell the force on O1 changes by -0.21921 eV/Å along its shift, so its spring that way is 0.21921/0.015 = 14.614 eV/Å² from this one sense. The two senses are averaged, and symmetry supplies the other atoms.

An exact Φ is symmetric, and each row sums to zero over the atoms, since moving the whole crystal costs nothing. The raw one is asymmetric by 0.0011 eV/Å² in root mean square and 0.019 at most, and its sums miss zero by up to 0.00041. Both faults were taken out. That repair, weighted by the masses and applied to a mode's eigenvector, measures the mode's noise, which is taken as no less than the root-mean-square asymmetry divided by the mode's mean mass, weighted by the squared displacements. For the lowest mode its size is 6.25e-05 eV/Å²/amu, which is worth 521.47 × √6.25e-05 = 4.1 cm⁻¹. A mode whose frequency is under its own noise can't be told from zero.

Each site's own block of Φ gives the springs that hold it when all other atoms stand still, and the frequencies at which it would rattle alone:

| Site | Atoms | Principal springs (eV/Å²) | Lone frequencies (cm⁻¹) |
| --- | --- | --- | --- |
| O1 | 1 | 3.43 3.71 38.39 | 241 251 808 |
| O2 | 1 | 3.19 3.74 38.46 | 233 252 808 |
| O3 | 1 | 3.60 3.78 38.19 | 247 254 806 |
| O4 | 1 | 3.16 3.80 41.31 | 232 254 838 |
| O5 | 1 | 4.28 9.80 30.86 | 270 408 724 |
| O6 | 1 | 4.27 9.36 31.18 | 269 399 728 |
| O7 | 1 | 4.32 7.14 33.67 | 271 348 756 |
| O8 | 1 | 4.13 9.87 31.11 | 265 409 727 |
| O9 | 1 | 3.17 5.01 36.05 | 232 292 783 |
| O10 | 1 | 3.83 5.43 38.87 | 255 304 813 |
| O11 | 1 | 4.21 4.56 38.87 | 268 278 813 |
| O12 | 1 | 3.65 5.55 39.02 | 249 307 814 |
| O13 | 1 | 3.39 3.90 40.98 | 240 257 835 |
| O14 | 1 | 3.24 3.74 41.20 | 235 252 837 |
| O15 | 1 | 3.09 3.61 38.41 | 229 248 808 |
| O16 | 1 | 3.17 3.63 37.84 | 232 248 802 |
| O17 | 1 | 4.10 8.50 32.43 | 264 380 742 |
| O18 | 1 | 4.16 8.01 32.80 | 266 369 747 |
| O19 | 1 | 4.09 10.47 30.78 | 264 422 723 |
| O20 | 1 | 4.27 9.96 30.56 | 269 411 721 |
| O21 | 1 | 4.13 5.20 38.64 | 265 297 810 |
| O22 | 1 | 4.16 5.02 38.43 | 266 292 808 |
| O23 | 1 | 3.40 5.27 36.26 | 240 299 785 |
| O24 | 1 | 3.40 4.89 36.15 | 240 288 784 |
| O25 | 1 | 3.10 3.73 38.31 | 230 252 807 |
| O26 | 1 | 3.37 3.76 38.44 | 239 253 808 |
| O27 | 1 | 3.15 3.77 41.76 | 231 253 842 |
| O28 | 1 | 3.60 3.76 38.44 | 247 253 808 |
| O29 | 1 | 4.39 8.97 31.73 | 273 391 734 |
| O30 | 1 | 4.37 9.64 31.62 | 273 405 733 |
| O31 | 1 | 4.34 9.28 31.30 | 272 397 729 |
| O32 | 1 | 4.30 7.46 33.33 | 270 356 753 |
| O33 | 1 | 3.74 5.25 38.52 | 252 299 809 |
| O34 | 1 | 3.20 4.95 36.17 | 233 290 784 |
| O35 | 1 | 3.61 5.45 39.12 | 248 304 815 |
| O36 | 1 | 4.04 5.01 38.95 | 262 292 814 |
| K1 | 1 | 1.34 2.40 2.95 | 97 129 143 |
| K2 | 1 | 2.14 2.57 3.93 | 122 134 165 |
| K3 | 1 | 3.06 4.39 4.66 | 146 175 180 |
| K4 | 1 | 2.86 4.03 4.52 | 141 167 177 |
| V1 | 1 | 34.69 48.88 58.49 | 430 511 559 |
| V2 | 1 | 34.85 50.09 60.39 | 431 517 568 |
| V3 | 1 | 34.67 49.15 58.66 | 430 512 560 |
| V4 | 1 | 35.63 50.87 60.51 | 436 521 568 |
| V5 | 1 | 35.15 50.96 60.39 | 433 522 568 |
| V6 | 1 | 35.54 50.69 60.53 | 436 520 568 |
| V7 | 1 | 35.15 49.93 60.34 | 433 516 568 |
| V8 | 1 | 35.17 49.88 60.10 | 433 516 566 |
| V9 | 1 | 34.84 49.89 60.33 | 431 516 567 |
| V10 | 1 | 34.73 49.11 58.63 | 431 512 559 |
| V11 | 1 | 35.35 50.77 61.00 | 434 521 571 |
| V12 | 1 | 34.47 49.10 58.53 | 429 512 559 |
| Rb1 | 1 | 1.62 3.11 3.74 | 72 100 109 |
| Rb2 | 1 | 2.71 3.09 4.61 | 93 99 121 |
| Rb3 | 1 | 1.69 3.13 3.78 | 73 100 110 |
| Rb4 | 1 | 1.73 3.17 3.99 | 74 100 113 |
| Ag1 | 1 | 2.11 3.31 4.34 | 73 91 105 |
| Ag2 | 1 | 1.99 3.91 4.35 | 71 99 105 |
| Ag3 | 1 | 2.13 4.09 4.67 | 73 102 109 |
| Ag4 | 1 | 2.12 3.92 4.90 | 73 99 111 |

#### The modes

Dividing Φ by the square roots of the two masses gives the dynamical matrix, whose eigenvalues are the squared frequencies. Three are the crystal's rigid translations, which leaves 177 optical modes. The matrix was first split by the point group's representations, so that each mode has a label however close two frequencies lie. By symmetry the optical modes are 177A, allowed in both Raman and infrared spectra.

For the highest mode the eigenvalue is 3.5685 eV/Å²/amu, and 521.47 × √3.5685 = 985.1 cm⁻¹. These are transverse frequencies, without the field of a long polar wave. The number of atoms that take part is the inverse of the sum of the squares of their shares of the kinetic energy.

| Mode | cm⁻¹ | THz | Symmetry | Allowed in | Atoms taking part | Kinetic energy and motion |
| --- | --- | --- | --- | --- | --- | --- |
| 1 | 26.9 | 0.81 | A | Raman and infrared | 21.5 | Rb 35%, V 26%, O 23% |
| 2 | 34.0 | 1.02 | A | Raman and infrared | 9.3 | Rb 43%, O 26%, Ag 18% |
| 3 | 37.7 | 1.13 | A | Raman and infrared | 12.0 | Rb 33%, O 26%, Ag 24% |
| 4 | 41.8 | 1.25 | A | Raman and infrared | 15.6 | Rb 36%, O 31% |
| 5 | 45.5 | 1.37 | A | Raman and infrared | 16.1 | Rb 30%, O 23%, Ag 22% |
| 6 | 50.9 | 1.53 | A | Raman and infrared | 9.9 | Ag 46%, O 26% |
| 7 | 52.8 | 1.58 | A | Raman and infrared | 8.3 | Ag 63% |
| 8 | 56.8 | 1.70 | A | Raman and infrared | 26.4 | O 34%, Ag 20%, Rb 20% |
| 9 | 61.5 | 1.84 | A | Raman and infrared | 32.9 | O 38%, V 29%, Ag 20% |
| 10 | 61.9 | 1.85 | A | Raman and infrared | 16.2 | Ag 40%, O 21%, K 17% |
| 11 | 65.2 | 1.96 | A | Raman and infrared | 19.9 | O 29%, V 23%, Rb 23% |
| 12 | 66.7 | 2.00 | A | Raman and infrared | 12.5 | Ag 47%, O 24%, V 16% |
| 13 | 67.6 | 2.03 | A | Raman and infrared | 19.0 | O 27%, V 24%, Ag 24% |
| 14 | 69.6 | 2.09 | A | Raman and infrared | 14.1 | Ag 44%, O 34%, V 15% |
| 15 | 72.1 | 2.16 | A | Raman and infrared | 8.6 | Ag 57%, O 18% |
| 16 | 72.6 | 2.18 | A | Raman and infrared | 35.9 | O 34%, V 33%, Rb 16% |
| 17 | 74.4 | 2.23 | A | Raman and infrared | 14.5 | Ag 36%, Rb 23%, O 20% |
| 18 | 75.5 | 2.26 | A | Raman and infrared | 16.7 | Ag 36%, O 26%, V 20% |
| 19 | 77.4 | 2.32 | A | Raman and infrared | 17.5 | Rb 28%, O 25%, Ag 22% |
| 20 | 78.0 | 2.34 | A | Raman and infrared | 30.9 | O 37%, Rb 23%, V 22% |
| 21 | 79.7 | 2.39 | A | Raman and infrared | 23.3 | O 41%, Ag 21%, V 17% |
| 22 | 80.9 | 2.43 | A | Raman and infrared | 20.0 | O 29%, Ag 29%, Rb 17% |
| 23 | 82.0 | 2.46 | A | Raman and infrared | 20.3 | O 32%, Rb 27%, V 21% |
| 24 | 82.6 | 2.48 | A | Raman and infrared | 18.0 | Ag 35%, O 32%, V 16% |
| 25 | 83.8 | 2.51 | A | Raman and infrared | 11.8 | O 32%, Ag 31%, V 20% |
| 26 | 87.1 | 2.61 | A | Raman and infrared | 8.0 | Rb 52%, O 19% |
| 27 | 89.2 | 2.68 | A | Raman and infrared | 26.4 | O 41%, V 26%, Ag 16% |
| 28 | 90.2 | 2.70 | A | Raman and infrared | 19.2 | Rb 28%, Ag 25%, O 23% |
| 29 | 91.9 | 2.75 | A | Raman and infrared | 13.3 | Rb 32%, O 30%, V 20% |
| 30 | 94.2 | 2.82 | A | Raman and infrared | 21.6 | O 27%, Ag 23%, Rb 20% |
| 31 | 95.0 | 2.85 | A | Raman and infrared | 11.6 | Rb 46%, O 19% |
| 32 | 97.1 | 2.91 | A | Raman and infrared | 17.0 | Rb 27%, Ag 27%, O 21% |
| 33 | 98.9 | 2.96 | A | Raman and infrared | 27.9 | O 33%, V 17%, K 17% |
| 34 | 100.7 | 3.02 | A | Raman and infrared | 16.8 | Rb 30%, O 24%, K 20% |
| 35 | 102.7 | 3.08 | A | Raman and infrared | 25.2 | O 27%, Rb 27%, Ag 20% |
| 36 | 104.8 | 3.14 | A | Raman and infrared | 32.3 | O 37%, Rb 21%, V 16% |
| 37 | 105.8 | 3.17 | A | Raman and infrared | 21.4 | K 28%, O 26%, Rb 18% |
| 38 | 107.2 | 3.21 | A | Raman and infrared | 18.8 | O 27%, Rb 24%, K 20% |
| 39 | 111.7 | 3.35 | A | Raman and infrared | 25.3 | O 32%, Rb 25%, V 18% |
| 40 | 112.5 | 3.37 | A | Raman and infrared | 19.8 | O 36%, Rb 33%, V 17% |
| 41 | 112.9 | 3.38 | A | Raman and infrared | 24.0 | O 28%, K 21%, Rb 21% |
| 42 | 114.7 | 3.44 | A | Raman and infrared | 16.1 | Rb 39%, O 30%, V 15% |
| 43 | 116.4 | 3.49 | A | Raman and infrared | 26.7 | O 33%, Rb 20%, K 20% |
| 44 | 122.6 | 3.68 | A | Raman and infrared | 18.3 | O 37%, K 31% |
| 45 | 124.2 | 3.72 | A | Raman and infrared | 9.5 | K 39%, O 36% |
| 46 | 127.0 | 3.81 | A | Raman and infrared | 30.3 | O 61% |
| 47 | 127.2 | 3.81 | A | Raman and infrared | 37.6 | O 58%, K 16% |
| 48 | 129.7 | 3.89 | A | Raman and infrared | 15.7 | O 47%, K 36% |
| 49 | 132.9 | 3.99 | A | Raman and infrared | 22.8 | O 41%, K 30% |
| 50 | 134.5 | 4.03 | A | Raman and infrared | 32.7 | O 46%, K 20%, V 18% |
| 51 | 135.4 | 4.06 | A | Raman and infrared | 20.9 | O 34%, K 33% |
| 52 | 140.6 | 4.21 | A | Raman and infrared | 21.5 | K 35%, O 30%, V 16% |
| 53 | 145.6 | 4.37 | A | Raman and infrared | 41.8 | O 51%, V 22% |
| 54 | 147.2 | 4.41 | A | Raman and infrared | 29.2 | O 39%, K 24%, V 23% |
| 55 | 150.2 | 4.50 | A | Raman and infrared | 22.3 | O 38%, V 19%, Rb 18% |
| 56 | 151.0 | 4.53 | A | Raman and infrared | 37.8 | O 65% |
| 57 | 155.2 | 4.65 | A | Raman and infrared | 27.4 | O 41%, K 23%, V 17% |
| 58 | 156.0 | 4.68 | A | Raman and infrared | 26.4 | O 56%, K 17%, V 16% |
| 59 | 160.2 | 4.80 | A | Raman and infrared | 25.6 | O 54%, K 22% |
| 60 | 164.4 | 4.93 | A | Raman and infrared | 22.8 | O 62%, K 17% |
| 61 | 167.2 | 5.01 | A | Raman and infrared | 35.9 | O 69%, V 18% |
| 62 | 168.1 | 5.04 | A | Raman and infrared | 35.1 | O 72%, V 20% |
| 63 | 172.4 | 5.17 | A | Raman and infrared | 29.7 | O 67% |
| 64 | 173.9 | 5.21 | A | Raman and infrared | 22.2 | O 58%, K 26% |
| 65 | 175.8 | 5.27 | A | Raman and infrared | 27.4 | O 65%, K 17% |
| 66 | 177.1 | 5.31 | A | Raman and infrared | 35.3 | O 68%, V 19% |
| 67 | 179.6 | 5.39 | A | Raman and infrared | 25.7 | O 53%, V 21%, K 19% |
| 68 | 179.7 | 5.39 | A | Raman and infrared | 31.3 | O 63%, K 18% |
| 69 | 180.8 | 5.42 | A | Raman and infrared | 30.5 | O 66%, V 16% |
| 70 | 185.9 | 5.57 | A | Raman and infrared | 22.3 | O 65%, K 18% |
| 71 | 187.3 | 5.62 | A | Raman and infrared | 24.7 | O 67%, K 20% |
| 72 | 192.6 | 5.77 | A | Raman and infrared | 10.7 | O 43%, K 41% |
| 73 | 195.7 | 5.87 | A | Raman and infrared | 15.7 | O 59%, K 26% |
| 74 | 200.0 | 5.99 | A | Raman and infrared | 28.0 | O 65%, K 21% |
| 75 | 201.3 | 6.03 | A | Raman and infrared | 14.3 | O 56%, K 30% |
| 76 | 209.2 | 6.27 | A | Raman and infrared | 16.0 | O 93% |
| 77 | 209.8 | 6.29 | A | Raman and infrared | 17.4 | O 84% |
| 78 | 213.8 | 6.41 | A | Raman and infrared | 25.2 | O 82% |
| 79 | 217.5 | 6.52 | A | Raman and infrared | 20.5 | O 71%, V 27% |
| 80 | 217.7 | 6.53 | A | Raman and infrared | 26.6 | O 67%, V 28% |
| 81 | 219.2 | 6.57 | A | Raman and infrared | 18.7 | O 83%, V 15% |
| 82 | 222.6 | 6.67 | A | Raman and infrared | 11.0 | O 88% |
| 83 | 225.8 | 6.77 | A | Raman and infrared | 33.2 | O 54%, V 42% |
| 84 | 227.2 | 6.81 | A | Raman and infrared | 14.1 | O 83% |
| 85 | 228.8 | 6.86 | A | Raman and infrared | 32.0 | O 58%, V 33% |
| 86 | 230.0 | 6.89 | A | Raman and infrared | 23.6 | O 72%, V 22% |
| 87 | 233.6 | 7.00 | A | Raman and infrared | 31.6 | O 75%, V 22% |
| 88 | 234.5 | 7.03 | A | Raman and infrared | 17.9 | O 71%, V 24% |
| 89 | 236.4 | 7.09 | A | Raman and infrared | 29.5 | O 69%, V 25% |
| 90 | 238.2 | 7.14 | A | Raman and infrared | 21.4 | O 67%, V 31% |
| 91 | 240.5 | 7.21 | A | Raman and infrared | 30.1 | O 70%, V 25% |
| 92 | 242.0 | 7.26 | A | Raman and infrared | 30.5 | O 74%, V 20% |
| 93 | 247.3 | 7.41 | A | Raman and infrared | 33.0 | O 63%, V 35% |
| 94 | 248.6 | 7.45 | A | Raman and infrared | 32.5 | O 67%, V 30% |
| 95 | 254.0 | 7.62 | A | Raman and infrared | 22.7 | O 82% |
| 96 | 258.1 | 7.74 | A | Raman and infrared | 16.9 | O 90% |
| 97 | 260.2 | 7.80 | A | Raman and infrared | 15.6 | O 84% |
| 98 | 264.3 | 7.92 | A | Raman and infrared | 19.2 | O 90% |
| 99 | 276.1 | 8.28 | A | Raman and infrared | 18.6 | O 84% |
| 100 | 304.0 | 9.11 | A | Raman and infrared | 18.7 | O 86% |
| 101 | 308.3 | 9.24 | A | Raman and infrared | 21.3 | O 85% |
| 102 | 313.3 | 9.39 | A | Raman and infrared | 21.9 | O 88% |
| 103 | 315.1 | 9.45 | A | Raman and infrared | 17.5 | O 88% |
| 104 | 324.1 | 9.72 | A | Raman and infrared | 31.4 | O 78%, V 22% |
| 105 | 325.6 | 9.76 | A | Raman and infrared | 19.9 | O 94% |
| 106 | 330.4 | 9.91 | A | Raman and infrared | 21.2 | O 83%, V 17% |
| 107 | 331.9 | 9.95 | A | Raman and infrared | 21.7 | O 81%, V 19% |
| 108 | 336.6 | 10.09 | A | Raman and infrared | 34.9 | O 77%, V 22% |
| 109 | 337.5 | 10.12 | A | Raman and infrared | 32.1 | O 83%, V 17% |
| 110 | 343.3 | 10.29 | A | Raman and infrared | 29.7 | O 88% |
| 111 | 344.4 | 10.32 | A | Raman and infrared | 29.6 | O 88% |
| 112 | 347.0 | 10.40 | A | Raman and infrared | 24.1 | O 87% |
| 113 | 351.1 | 10.52 | A | Raman and infrared | 38.1 | O 81%, V 19% |
| 114 | 352.7 | 10.57 | A | Raman and infrared | 31.6 | O 80%, V 20% |
| 115 | 354.5 | 10.63 | A | Raman and infrared | 29.3 | O 87% |
| 116 | 355.0 | 10.64 | A | Raman and infrared | 30.5 | O 80%, V 20% |
| 117 | 355.6 | 10.66 | A | Raman and infrared | 31.1 | O 86% |
| 118 | 356.6 | 10.69 | A | Raman and infrared | 29.9 | O 87% |
| 119 | 364.7 | 10.93 | A | Raman and infrared | 7.7 | O 90% |
| 120 | 367.7 | 11.02 | A | Raman and infrared | 15.1 | O 89% |
| 121 | 368.8 | 11.06 | A | Raman and infrared | 16.8 | O 91% |
| 122 | 369.6 | 11.08 | A | Raman and infrared | 14.2 | O 92% |
| 123 | 370.0 | 11.09 | A | Raman and infrared | 18.0 | O 88% |
| 124 | 372.0 | 11.15 | A | Raman and infrared | 12.0 | O 87% |
| 125 | 373.1 | 11.19 | A | Raman and infrared | 8.1 | O 90% |
| 126 | 374.6 | 11.23 | A | Raman and infrared | 11.8 | O 88% |
| 127 | 377.1 | 11.31 | A | Raman and infrared | 9.3 | O 89% |
| 128 | 378.5 | 11.35 | A | Raman and infrared | 10.5 | O 88% |
| 129 | 382.4 | 11.47 | A | Raman and infrared | 24.3 | O 84%, V 16% |
| 130 | 488.2 | 14.64 | A | Raman and infrared | 13.6 | O 58%, V 42% |
| 131 | 498.7 | 14.95 | A | Raman and infrared | 20.0 | O 57%, V 43% |
| 132 | 501.8 | 15.04 | A | Raman and infrared | 19.5 | O 55%, V 45% |
| 133 | 512.8 | 15.37 | A | Raman and infrared | 20.4 | O 57%, V 43% |
| 134 | 523.4 | 15.69 | A | Raman and infrared | 17.2 | O 54%, V 46% |
| 135 | 531.3 | 15.93 | A | Raman and infrared | 13.8 | V 55%, O 45% |
| 136 | 533.7 | 16.00 | A | Raman and infrared | 12.4 | O 56%, V 43% |
| 137 | 539.5 | 16.17 | A | Raman and infrared | 10.8 | O 56%, V 44% |
| 138 | 550.1 | 16.49 | A | Raman and infrared | 9.5 | V 58%, O 42% |
| 139 | 553.5 | 16.59 | A | Raman and infrared | 16.7 | V 54%, O 46% |
| 140 | 555.8 | 16.66 | A | Raman and infrared | 11.6 | V 57%, O 43% |
| 141 | 566.5 | 16.98 | A | Raman and infrared | 12.7 | V 62%, O 37% |
| 142 | 675.4 | 20.25 | A | Raman and infrared | 9.3 | O 80%, V 20%; stretches V–O |
| 143 | 677.6 | 20.31 | A | Raman and infrared | 9.3 | O 80%, V 20%; stretches V–O |
| 144 | 740.2 | 22.19 | A | Raman and infrared | 12.3 | O 78%, V 21%; stretches V–O |
| 145 | 744.7 | 22.33 | A | Raman and infrared | 15.1 | O 78%, V 22%; stretches V–O |
| 146 | 761.1 | 22.82 | A | Raman and infrared | 11.6 | O 77%, V 23%; stretches V–O |
| 147 | 761.8 | 22.84 | A | Raman and infrared | 12.1 | O 77%, V 23%; stretches V–O |
| 148 | 805.1 | 24.14 | A | Raman and infrared | 15.4 | O 77%, V 23%; stretches V–O |
| 149 | 813.1 | 24.38 | A | Raman and infrared | 15.3 | O 78%, V 22%; stretches V–O |
| 150 | 823.0 | 24.67 | A | Raman and infrared | 9.6 | O 77%, V 23%; stretches V–O |
| 151 | 831.3 | 24.92 | A | Raman and infrared | 9.9 | O 76%, V 24%; stretches V–O |
| 152 | 832.3 | 24.95 | A | Raman and infrared | 9.7 | O 77%, V 23%; stretches V–O |
| 153 | 837.2 | 25.10 | A | Raman and infrared | 8.0 | O 76%, V 24%; stretches V–O |
| 154 | 894.9 | 26.83 | A | Raman and infrared | 15.1 | O 68%, V 32%; stretches V–O |
| 155 | 900.5 | 27.00 | A | Raman and infrared | 14.3 | O 69%, V 31%; stretches V–O |
| 156 | 905.9 | 27.16 | A | Raman and infrared | 12.6 | O 74%, V 26%; stretches V–O |
| 157 | 910.7 | 27.30 | A | Raman and infrared | 21.5 | O 87%; stretches V–O |
| 158 | 914.0 | 27.40 | A | Raman and infrared | 18.2 | O 67%, V 33%; stretches V–O |
| 159 | 919.4 | 27.56 | A | Raman and infrared | 8.3 | O 72%, V 28%; stretches V–O |
| 160 | 921.4 | 27.62 | A | Raman and infrared | 25.1 | O 84%, V 16%; stretches V–O |
| 161 | 923.0 | 27.67 | A | Raman and infrared | 9.0 | O 72%, V 28%; stretches V–O |
| 162 | 928.4 | 27.83 | A | Raman and infrared | 16.3 | O 81%, V 19%; stretches V–O |
| 163 | 930.6 | 27.90 | A | Raman and infrared | 11.5 | O 72%, V 28%; stretches V–O |
| 164 | 937.5 | 28.10 | A | Raman and infrared | 12.4 | O 79%, V 21%; stretches V–O |
| 165 | 938.0 | 28.12 | A | Raman and infrared | 14.0 | O 78%, V 22%; stretches V–O |
| 166 | 939.7 | 28.17 | A | Raman and infrared | 12.8 | O 81%, V 19%; stretches V–O |
| 167 | 940.6 | 28.20 | A | Raman and infrared | 13.8 | O 82%, V 18%; stretches V–O |
| 168 | 942.3 | 28.25 | A | Raman and infrared | 10.1 | O 78%, V 22%; stretches V–O |
| 169 | 945.9 | 28.36 | A | Raman and infrared | 19.3 | O 73%, V 27%; stretches V–O |
| 170 | 951.5 | 28.53 | A | Raman and infrared | 24.3 | O 81%, V 19%; stretches V–O |
| 171 | 956.5 | 28.67 | A | Raman and infrared | 25.2 | O 74%, V 26%; stretches V–O |
| 172 | 959.3 | 28.76 | A | Raman and infrared | 14.5 | O 80%, V 20%; stretches V–O |
| 173 | 968.0 | 29.02 | A | Raman and infrared | 9.9 | O 79%, V 21%; stretches V–O |
| 174 | 968.9 | 29.05 | A | Raman and infrared | 12.7 | O 79%, V 21%; stretches V–O |
| 175 | 973.6 | 29.19 | A | Raman and infrared | 9.5 | O 78%, V 22%; stretches V–O |
| 176 | 976.1 | 29.26 | A | Raman and infrared | 25.0 | O 70%, V 30%; stretches V–O |
| 177 | 985.1 | 29.53 | A | Raman and infrared | 11.1 | O 71%, V 29%; stretches V–O |

The eigenvectors of the lowest and highest modes follow, weighted by mass and of unit length, with one partner of any degenerate set:

| Atom | 27 cm⁻¹ (A) | 34 cm⁻¹ (A) | 38 cm⁻¹ (A) | 976 cm⁻¹ (A) | 985 cm⁻¹ (A) |
| --- | --- | --- | --- | --- | --- |
| O1 | 0.004 -0.113 0.002 | 0.042 -0.040 -0.034 | 0.012 0.063 0.133 | 0.133 -0.170 0.089 | 0.010 -0.016 0.005 |
| O2 | -0.029 0.058 -0.028 | 0.054 0.041 -0.049 | 0.127 -0.024 0.057 | 0.049 -0.143 -0.071 | 0.043 -0.123 -0.059 |
| O3 | -0.014 0.045 -0.009 | 0.053 -0.026 0.068 | 0.036 -0.053 -0.091 | -0.111 0.155 -0.077 | 0.029 -0.043 0.018 |
| O4 | 0.094 -0.080 0.053 | 0.073 0.015 0.094 | 0.106 0.021 -0.009 | -0.082 0.219 0.080 | -0.109 0.296 0.110 |
| O5 | 0.062 -0.100 0.013 | 0.000 -0.026 -0.001 | -0.020 0.006 0.008 | -0.002 -0.020 0.033 | -0.017 -0.026 0.031 |
| O6 | -0.027 0.032 -0.002 | 0.014 -0.043 -0.002 | 0.040 -0.082 -0.013 | 0.032 -0.008 -0.036 | -0.018 -0.005 0.005 |
| O7 | -0.051 0.061 -0.020 | -0.064 0.029 -0.032 | 0.050 -0.039 0.039 | 0.026 0.038 -0.034 | -0.024 -0.031 0.005 |
| O8 | 0.045 -0.067 -0.005 | 0.022 -0.077 -0.006 | -0.034 0.061 0.007 | -0.035 0.006 0.036 | -0.003 -0.007 -0.007 |
| O9 | 0.030 -0.063 -0.006 | 0.026 -0.038 -0.023 | 0.024 -0.077 0.064 | 0.069 0.029 0.099 | -0.027 -0.016 -0.019 |
| O10 | -0.029 0.045 -0.023 | 0.022 0.037 -0.047 | -0.006 -0.016 0.063 | -0.083 -0.041 -0.158 | -0.055 -0.035 -0.086 |
| O11 | -0.033 0.025 0.044 | 0.011 -0.067 0.047 | 0.032 -0.015 0.001 | 0.023 0.000 0.007 | -0.042 -0.009 -0.058 |
| O12 | 0.058 -0.069 -0.010 | -0.007 0.035 0.000 | -0.005 0.050 -0.048 | 0.056 0.032 0.116 | -0.084 -0.055 -0.141 |
| O13 | 0.027 -0.047 0.019 | 0.021 0.060 0.084 | 0.035 0.090 0.001 | -0.155 0.204 -0.087 | -0.148 0.191 -0.088 |
| O14 | -0.035 0.045 0.017 | 0.139 -0.008 0.072 | -0.010 -0.005 0.070 | 0.045 -0.106 -0.043 | -0.107 0.257 0.107 |
| O15 | -0.010 0.080 -0.029 | 0.078 -0.006 -0.073 | 0.042 0.102 0.034 | 0.106 -0.109 0.067 | 0.079 -0.082 0.052 |
| O16 | 0.051 -0.046 -0.035 | 0.103 0.039 -0.006 | -0.064 0.064 -0.055 | -0.030 0.082 0.038 | 0.045 -0.121 -0.058 |
| O17 | 0.023 -0.040 0.012 | -0.036 0.022 0.003 | -0.067 0.070 -0.025 | -0.022 -0.021 0.018 | -0.014 -0.017 -0.007 |
| O18 | -0.023 0.048 0.017 | 0.014 -0.111 -0.034 | -0.018 0.026 0.011 | -0.020 -0.006 0.019 | 0.025 0.006 0.003 |
| O19 | -0.019 0.046 -0.003 | 0.012 -0.047 0.014 | 0.014 -0.028 -0.016 | -0.005 0.007 -0.018 | -0.015 -0.029 0.033 |
| O20 | 0.030 -0.038 -0.002 | -0.033 0.029 0.006 | -0.015 0.012 0.024 | 0.016 -0.006 -0.029 | 0.030 0.001 -0.029 |
| O21 | 0.022 -0.049 0.007 | 0.008 -0.053 0.043 | -0.027 0.000 0.025 | -0.045 -0.009 -0.044 | -0.056 -0.021 -0.091 |
| O22 | -0.027 0.044 0.005 | -0.062 0.026 0.055 | -0.029 0.045 0.017 | -0.031 -0.027 -0.034 | 0.048 0.041 0.089 |
| O23 | -0.006 0.048 -0.007 | 0.052 -0.104 0.024 | 0.006 -0.001 -0.047 | -0.071 -0.027 -0.102 | -0.006 -0.006 0.009 |
| O24 | 0.031 -0.024 0.001 | -0.026 0.065 -0.036 | -0.040 0.055 0.050 | -0.047 -0.042 -0.090 | 0.022 0.013 0.014 |
| O25 | 0.036 -0.068 -0.036 | 0.068 0.100 -0.028 | -0.001 -0.079 -0.078 | -0.076 0.075 -0.047 | 0.099 -0.099 0.063 |
| O26 | -0.113 0.059 -0.007 | 0.001 0.025 0.039 | -0.040 0.032 -0.120 | -0.086 0.204 0.088 | 0.030 -0.065 -0.025 |
| O27 | -0.036 0.117 0.062 | 0.055 0.093 0.060 | -0.022 -0.054 0.047 | 0.170 -0.180 0.089 | -0.303 0.317 -0.165 |
| O28 | 0.039 -0.038 0.008 | -0.032 0.076 -0.036 | 0.011 -0.008 0.112 | 0.102 -0.213 -0.096 | 0.008 -0.014 -0.004 |
| O29 | 0.024 -0.048 -0.001 | -0.086 0.070 -0.021 | 0.011 -0.036 0.007 | 0.010 0.031 -0.033 | 0.009 0.007 0.002 |
| O30 | -0.064 0.107 0.012 | -0.020 0.011 0.008 | -0.006 -0.003 -0.012 | -0.019 0.006 0.028 | 0.047 0.000 -0.047 |
| O31 | -0.041 0.078 -0.005 | -0.031 0.006 -0.011 | -0.071 0.053 -0.028 | -0.010 -0.037 0.041 | 0.012 0.010 -0.003 |
| O32 | 0.037 -0.082 -0.020 | -0.020 -0.035 -0.016 | -0.004 -0.096 -0.051 | 0.043 0.007 -0.024 | 0.016 0.007 0.008 |
| O33 | 0.028 -0.047 -0.029 | 0.014 -0.003 -0.020 | 0.030 0.001 -0.083 | -0.030 -0.022 -0.075 | 0.066 0.041 0.106 |
| O34 | -0.042 0.051 -0.010 | -0.033 0.055 0.006 | 0.031 -0.021 -0.077 | 0.050 0.043 0.084 | 0.020 0.008 0.005 |
| O35 | -0.034 0.085 -0.003 | 0.044 -0.027 -0.059 | -0.014 -0.027 0.034 | 0.075 0.051 0.147 | 0.075 0.044 0.115 |
| O36 | 0.009 -0.045 0.040 | -0.073 0.071 0.046 | -0.053 0.012 0.020 | 0.051 0.043 0.066 | 0.035 0.035 0.068 |
| K1 | 0.078 0.030 0.062 | -0.087 -0.087 -0.048 | -0.178 -0.067 0.023 | -0.003 0.003 0.004 | 0.000 -0.005 0.005 |
| K2 | -0.079 -0.047 -0.079 | 0.042 0.014 -0.037 | 0.013 0.025 -0.006 | -0.002 0.000 0.008 | -0.002 0.004 -0.001 |
| K3 | -0.108 -0.061 -0.032 | 0.033 0.014 0.103 | -0.001 0.052 0.049 | 0.002 0.001 -0.007 | 0.003 -0.004 0.001 |
| K4 | 0.049 0.026 0.093 | -0.011 0.024 0.087 | 0.016 -0.016 0.020 | -0.003 -0.003 0.007 | 0.002 -0.003 -0.002 |
| V1 | 0.070 -0.163 -0.003 | 0.041 -0.084 -0.030 | -0.012 0.018 0.093 | -0.101 0.085 -0.124 | 0.017 0.030 0.005 |
| V2 | -0.061 0.099 -0.040 | 0.011 0.030 -0.057 | 0.094 -0.079 0.065 | 0.005 0.093 0.149 | 0.015 0.100 0.075 |
| V3 | -0.033 0.085 0.000 | 0.061 -0.109 0.042 | 0.043 -0.075 -0.078 | 0.095 -0.073 0.115 | -0.003 0.037 -0.023 |
| V4 | 0.096 -0.159 0.045 | -0.018 0.015 0.051 | 0.009 -0.035 -0.017 | 0.003 -0.146 -0.090 | 0.039 -0.182 -0.112 |
| V5 | 0.058 -0.092 0.004 | -0.019 0.025 0.059 | -0.041 0.088 0.009 | 0.118 -0.102 0.080 | 0.114 -0.090 0.112 |
| V6 | -0.052 0.099 0.005 | 0.042 -0.071 0.044 | -0.027 0.024 0.038 | 0.000 0.075 0.046 | 0.027 -0.163 -0.123 |
| V7 | -0.059 0.139 -0.002 | 0.051 -0.070 -0.079 | -0.032 0.065 0.019 | -0.091 0.045 -0.135 | -0.095 0.018 -0.092 |
| V8 | 0.082 -0.111 -0.010 | 0.032 0.009 -0.008 | -0.078 0.116 -0.053 | 0.000 -0.057 -0.101 | 0.024 0.104 0.113 |
| V9 | 0.067 -0.115 -0.046 | -0.015 0.055 -0.038 | 0.023 -0.097 -0.089 | 0.045 -0.039 0.084 | -0.099 0.030 -0.095 |
| V10 | -0.122 0.144 -0.009 | -0.040 0.049 0.019 | -0.036 0.031 -0.105 | 0.032 -0.130 -0.116 | -0.049 0.028 0.021 |
| V11 | -0.099 0.151 0.052 | -0.012 0.028 0.035 | 0.037 -0.056 0.033 | -0.114 0.088 -0.059 | 0.192 -0.162 0.141 |
| V12 | 0.060 -0.075 0.011 | -0.082 0.118 -0.041 | -0.017 0.016 0.088 | -0.042 0.137 0.121 | -0.028 -0.002 -0.001 |
| Rb1 | -0.265 -0.149 -0.088 | -0.184 -0.040 -0.055 | -0.389 -0.283 0.000 | -0.001 0.003 -0.002 | 0.003 -0.001 -0.004 |
| Rb2 | 0.288 0.171 0.079 | -0.009 0.004 -0.112 | -0.053 -0.047 -0.052 | 0.000 0.000 -0.005 | -0.002 0.003 0.001 |
| Rb3 | -0.227 -0.156 -0.095 | -0.244 -0.174 0.014 | 0.257 0.086 -0.025 | 0.002 -0.002 -0.001 | -0.001 -0.003 0.005 |
| Rb4 | 0.145 0.115 0.113 | -0.461 -0.258 -0.079 | -0.001 0.069 -0.103 | 0.002 -0.003 0.001 | 0.002 -0.001 -0.004 |
| Ag1 | -0.106 -0.062 -0.080 | 0.134 0.112 0.072 | 0.225 0.177 -0.160 | 0.000 -0.002 0.002 | -0.004 -0.001 0.002 |
| Ag2 | 0.168 0.063 0.039 | 0.056 0.015 0.089 | 0.176 0.056 -0.108 | 0.002 -0.001 -0.001 | 0.002 0.003 -0.003 |
| Ag3 | 0.131 0.110 0.055 | 0.160 0.129 -0.062 | -0.064 -0.078 0.129 | -0.001 0.001 -0.001 | -0.004 -0.001 0.003 |
| Ag4 | -0.115 -0.066 -0.064 | 0.272 0.110 -0.005 | -0.081 -0.045 0.218 | -0.001 0.002 0.000 | 0.002 0.003 -0.003 |

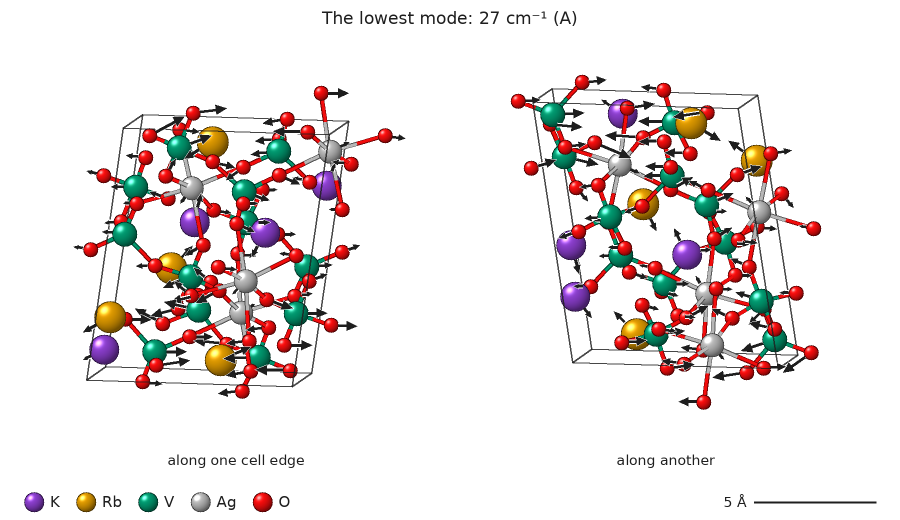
The lowest mode of ordering F1-3 (P1), at 27 cm⁻¹ (A). Its kinetic energy and motion: Rb 35%, V 26%, O 23%. The arrows give the atoms' displacements, much enlarged and seen along two edges of the cell. Those under 15% of the largest are left out.

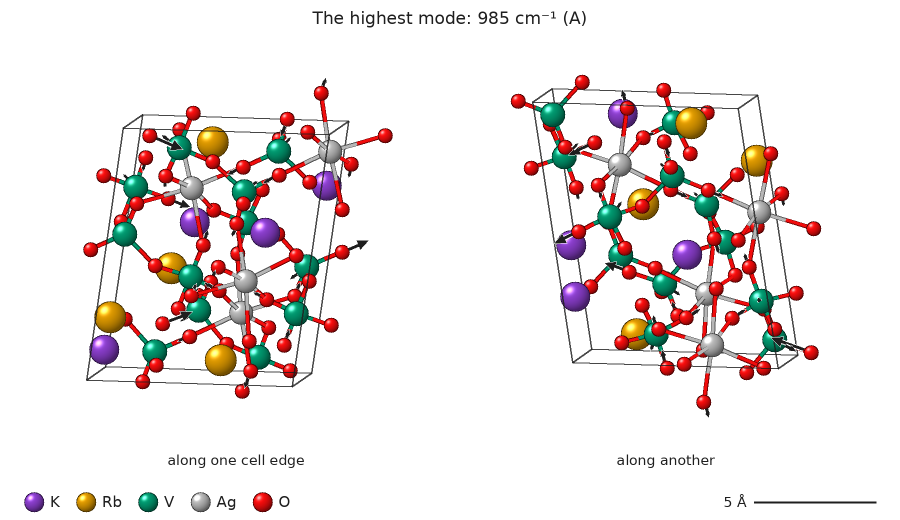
The highest mode of ordering F1-3 (P1), at 985 cm⁻¹ (A). Its kinetic energy and motion: O 71%, V 29%; stretches V–O. The arrows give the atoms' displacements, much enlarged and seen along two edges of the cell. Those under 15% of the largest are left out.

#### Convergence and error bars

To test the settings, a mode was frozen in, by 0.03 Å for the atom that moves most, in both senses. The table has its normal coordinate Q in Å √amu, and the returned forces projected on it, in eV/(Å √amu). The frequency is 521.47 times the root of (F₋ − F₊)/2Q.

| Mode | k-mesh | Cutoff (eV) | Q | F₊ | F₋ | cm⁻¹ |
| --- | --- | --- | --- | --- | --- | --- |
| 678 cm⁻¹ (A) | 3×3×2 | 500 | 0.31117 | -0.524806 | 0.533703 | 680.09 |
| 678 cm⁻¹ (A) | 4×4×4 | 500 | 0.31117 | -0.524809 | 0.533699 | 680.09 |
| 678 cm⁻¹ (A) | 3×3×2 | 650 | 0.31117 | -0.523910 | 0.532468 | 679.40 |
| 985 cm⁻¹ (A) | 3×3×2 | 500 | 0.25632 | -0.944298 | 0.889509 | 986.29 |
| 985 cm⁻¹ (A) | 4×4×4 | 500 | 0.25632 | -0.944298 | 0.889507 | 986.29 |
| 985 cm⁻¹ (A) | 3×3×2 | 650 | 0.25632 | -0.943858 | 0.890420 | 986.41 |

So the mode at 678 cm⁻¹ (A) moves by 0.00 for the finer mesh, 0.68 for the higher cutoff, 2.49 for freezing the mode in place of single atoms and 0.08 for the noise in the force constants, which add in quadrature to ±2.6 cm⁻¹.

So the mode at 985 cm⁻¹ (A) moves by 0.00 for the finer mesh, 0.13 for the higher cutoff, 1.21 for freezing the mode in place of single atoms and 0.06 for the noise in the force constants, which add in quadrature to ±1.3 cm⁻¹.

The error bars are numerical, and rounded up. They leave out the functional's own error, which is usually the larger, and all effects of temperature.

#### Against the learned potential

The search for structures calculated the same modes in its learned interatomic potential, which is neither PET-MAD nor PET-OMat, and returned the frequencies in the last column.

| Place | DFT (cm⁻¹) | Potential (cm⁻¹) |
| --- | --- | --- |
| 1 | 27 | 28 |
| 2 | 34 | 34 |
| 3 | 38 | 38 |
| 4 | 42 | 42 |
| 5 | 46 | 45 |
| 6 | 51 | 48 |
| 7 | 53 | 51 |
| 8 | 57 | 55 |
| 9 | 61 | 58 |
| 10 | 62 | 60 |
| 11 | 65 | 61 |
| 12 | 67 | 63 |
| 13 | 68 | 64 |
| 14 | 70 | 66 |
| 15 | 72 | 67 |
| 16 | 73 | 69 |
| 17 | 74 | 71 |
| 18 | 75 | 72 |
| 19 | 77 | 74 |
| 20 | 78 | 74 |
| 21 | 80 | 76 |
| 22 | 81 | 76 |
| 23 | 82 | 78 |
| 24 | 83 | 78 |
| 25 | 84 | 79 |
| 26 | 87 | 83 |
| 27 | 89 | 84 |
| 28 | 90 | 85 |
| 29 | 92 | 87 |
| 30 | 94 | 89 |
| 31 | 95 | 91 |
| 32 | 97 | 92 |
| 33 | 99 | 94 |
| 34 | 101 | 95 |
| 35 | 103 | 98 |
| 36 | 105 | 101 |
| 37 | 106 | 101 |
| 38 | 107 | 103 |
| 39 | 112 | 105 |
| 40 | 113 | 107 |
| 41 | 113 | 109 |
| 42 | 115 | 110 |
| 43 | 116 | 112 |
| 44 | 123 | 117 |
| 45 | 124 | 119 |
| 46 | 127 | 121 |
| 47 | 127 | 122 |
| 48 | 130 | 123 |
| 49 | 133 | 125 |
| 50 | 135 | 127 |
| 51 | 135 | 129 |
| 52 | 141 | 133 |
| 53 | 146 | 137 |
| 54 | 147 | 138 |
| 55 | 150 | 141 |
| 56 | 151 | 144 |
| 57 | 155 | 146 |
| 58 | 156 | 147 |
| 59 | 160 | 151 |
| 60 | 164 | 155 |
| 61 | 167 | 159 |
| 62 | 168 | 163 |
| 63 | 172 | 165 |
| 64 | 174 | 167 |
| 65 | 176 | 169 |
| 66 | 177 | 170 |
| 67 | 180 | 172 |
| 68 | 180 | 172 |
| 69 | 181 | 174 |
| 70 | 186 | 177 |
| 71 | 187 | 181 |
| 72 | 193 | 187 |
| 73 | 196 | 190 |
| 74 | 200 | 192 |
| 75 | 201 | 195 |
| 76 | 209 | 205 |
| 77 | 210 | 207 |
| 78 | 214 | 208 |
| 79 | 217 | 215 |
| 80 | 218 | 216 |
| 81 | 219 | 216 |
| 82 | 223 | 217 |
| 83 | 226 | 221 |
| 84 | 227 | 222 |
| 85 | 229 | 225 |
| 86 | 230 | 225 |
| 87 | 234 | 228 |
| 88 | 235 | 230 |
| 89 | 236 | 231 |
| 90 | 238 | 233 |
| 91 | 241 | 236 |
| 92 | 242 | 236 |
| 93 | 247 | 244 |
| 94 | 249 | 246 |
| 95 | 254 | 249 |
| 96 | 258 | 251 |
| 97 | 260 | 254 |
| 98 | 264 | 259 |
| 99 | 276 | 270 |
| 100 | 304 | 300 |
| 101 | 308 | 304 |
| 102 | 313 | 308 |
| 103 | 315 | 311 |
| 104 | 324 | 322 |
| 105 | 326 | 322 |
| 106 | 330 | 329 |
| 107 | 332 | 331 |
| 108 | 337 | 335 |
| 109 | 337 | 336 |
| 110 | 343 | 340 |
| 111 | 344 | 341 |
| 112 | 347 | 344 |
| 113 | 351 | 346 |
| 114 | 353 | 350 |
| 115 | 354 | 351 |
| 116 | 355 | 352 |
| 117 | 356 | 353 |
| 118 | 357 | 353 |
| 119 | 365 | 361 |
| 120 | 368 | 363 |
| 121 | 369 | 365 |
| 122 | 370 | 365 |
| 123 | 370 | 366 |
| 124 | 372 | 367 |
| 125 | 373 | 369 |
| 126 | 375 | 370 |
| 127 | 377 | 372 |
| 128 | 379 | 372 |
| 129 | 382 | 379 |
| 130 | 488 | 486 |
| 131 | 499 | 495 |
| 132 | 502 | 498 |
| 133 | 513 | 508 |
| 134 | 523 | 519 |
| 135 | 531 | 527 |
| 136 | 534 | 528 |
| 137 | 539 | 533 |
| 138 | 550 | 545 |
| 139 | 553 | 548 |
| 140 | 556 | 550 |
| 141 | 567 | 561 |
| 142 | 675 | 642 |
| 143 | 678 | 644 |
| 144 | 740 | 732 |
| 145 | 745 | 734 |
| 146 | 761 | 754 |
| 147 | 762 | 756 |
| 148 | 805 | 811 |
| 149 | 813 | 821 |
| 150 | 823 | 827 |
| 151 | 831 | 835 |
| 152 | 832 | 837 |
| 153 | 837 | 841 |
| 154 | 895 | 901 |
| 155 | 900 | 908 |
| 156 | 906 | 913 |
| 157 | 911 | 913 |
| 158 | 914 | 919 |
| 159 | 919 | 923 |
| 160 | 921 | 924 |
| 161 | 923 | 928 |
| 162 | 928 | 931 |
| 163 | 931 | 932 |
| 164 | 937 | 936 |
| 165 | 938 | 938 |
| 166 | 940 | 939 |
| 167 | 941 | 945 |
| 168 | 942 | 948 |
| 169 | 946 | 950 |
| 170 | 951 | 955 |
| 171 | 956 | 956 |
| 172 | 959 | 958 |
| 173 | 968 | 966 |
| 174 | 969 | 966 |
| 175 | 974 | 968 |
| 176 | 976 | 985 |
| 177 | 985 | 986 |

Paired in order of frequency, the learned potential's 177 optical modes differ from DFT's by 6 cm⁻¹ in root mean square, and by 33 at most. Above 100 cm⁻¹ the potential is 1.3% lower at the median. Its lowest is 28 cm⁻¹ and its highest 986. Each method is on its own relaxed cell.

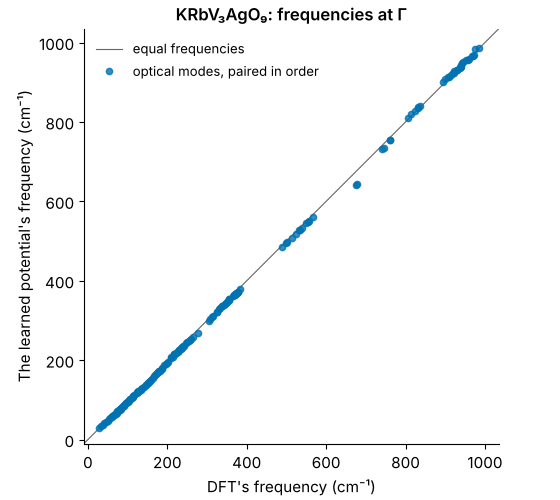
The optical frequencies at Γ of ordering F1-3 (P1), in the learned potential against DFT, paired in order of frequency and not by symmetry. An imaginary frequency is drawn as negative.

```
Our DFT code, r²SCAN+rVV10, a relaxation of the cell and the atoms: 60 atoms (C2/c at rest), 3×3×2 k-points, 500 eV, 24 s on one NVIDIA H100 GPU
Our DFT code, r²SCAN+rVV10, the forces and stress at rest: 60 atoms (C2/c at rest), 3×3×2 k-points, 500 eV, 8 s on one NVIDIA H100 GPU
Our DFT code, r²SCAN+rVV10, the forces of a displaced cell: 60 atoms (C2/c at rest), 3×3×2 k-points, 500 eV, 10 s (median of 90 runs) on one NVIDIA H100 GPU
Our DFT code, r²SCAN+rVV10, the forces of a frozen mode: 60 atoms (C2/c at rest), 3×3×2 k-points, 500 eV, 9 s (median of 4 runs) on one NVIDIA H100 GPU
Our DFT code, r²SCAN+rVV10, the forces of a frozen mode: 60 atoms (C2/c at rest), 4×4×4 k-points, 500 eV, 14 s (median of 4 runs) on one NVIDIA H100 GPU
Our DFT code, r²SCAN+rVV10, the forces of a frozen mode: 60 atoms (C2/c at rest), 3×3×2 k-points, 650 eV, 11 s (median of 4 runs) on one NVIDIA H100 GPU
Our DFT code, r²SCAN+rVV10, a relaxation of the cell and the atoms: 60 atoms (P1 at rest), 3×3×2 k-points, 500 eV, 34 s on one NVIDIA GB200 GPU
Our DFT code, r²SCAN+rVV10, the forces and stress at rest: 60 atoms (P1 at rest), 3×3×2 k-points, 500 eV, 7 s on one NVIDIA GB200 GPU
Our DFT code, r²SCAN+rVV10, the forces of a displaced cell: 60 atoms (P1 at rest), 3×3×2 k-points, 500 eV, 7 s (median of 360 runs) on one NVIDIA GB200 GPU
Our DFT code, r²SCAN+rVV10, the forces of a frozen mode: 60 atoms (P1 at rest), 3×3×2 k-points, 500 eV, 7 s (median of 4 runs) on one NVIDIA GB200 GPU
Our DFT code, r²SCAN+rVV10, the forces of a frozen mode: 60 atoms (P1 at rest), 4×4×4 k-points, 500 eV, 13 s (median of 4 runs) on one NVIDIA GB200 GPU
Our DFT code, r²SCAN+rVV10, the forces of a frozen mode: 60 atoms (P1 at rest), 3×3×2 k-points, 650 eV, 8 s (median of 4 runs) on one NVIDIA GB200 GPU
```

### Limits

Only Γ was calculated, so these modes say nothing of distortions that enlarge the cell. They are harmonic, at 0 K.

## Permittivity and Born charges: polymorph F1 of KRbV3AgO9

Polymorph F1 of KRbV3AgO9 has several orderings, and each that is calculated stands for those nearest to it. At 300 K, ordering F1-1 (C2/c) stands for 81% and ordering F1-3 (P1) stands for 14% of the polymorph. Orderings that stand for the other 5% weren't taken further.

### Ordering F1-1 (C2/c)

#### The electrons' response

A steady field polarises the electrons while the nuclei stay where they are. Density-functional perturbation theory gives that response, local fields included, here in r²SCAN in our DFT code, starting from a mesh of 2×2×2 k-points. The cell is the one that was relaxed for the vibrations, in r²SCAN+rVV10, and the axes are its Cartesian ones. The gap in this run is 2.16 eV.

It printed the following, with the sites numbered from 0 in the order O1, O2, O3, O4, O5, O6, O7, O8, O9, O10, O11, O12, O13, O14, O15, O16, O17, O18, O19, O20, O21, O22, O23, O24, O25, O26, O27, O28, O29, O30, O31, O32, O33, O34, O35, O36, K1, K2, K3, K4, V1, V2, V3, V4, V5, V6, V7, V8, V9, V10, V11, V12, Rb1, Rb2, Rb3, Rb4, Ag1, Ag2, Ag3, Ag4.

```
  ε∞ (high-frequency dielectric tensor):
        3.589094    -0.000000    -0.039911
       -0.000000     3.740948    -0.000000
       -0.039911    -0.000000     3.901003
  Born effective charges Z* (e; rows j = field, columns β = displacement):
    site 0:
        -0.89021   -0.61319    0.16705
        -0.33390   -2.03527    0.60542
         0.12969    0.98764   -1.24871
    site 1:
        -0.71056    0.56724    0.14543
         0.12677   -2.50224   -0.71215
        -0.07470   -1.02767   -1.25828
    site 2:
        -0.90244   -0.65324    0.11172
        -0.32699   -2.54524    0.64047
         0.03005    0.88397   -1.17516
    site 3:
        -0.71056    0.56724    0.14543
         0.12677   -2.50224   -0.71215
        -0.07470   -1.02767   -1.25828
    site 4:
        -2.38591    1.39452   -1.24710
         1.45522   -1.97853    1.14106
        -1.54836    1.40570   -2.08933
    site 5:
        -2.73261   -1.28402   -1.39989
        -0.79015   -1.24264   -0.61941
        -1.44177   -1.07792   -2.05255
    site 6:
        -2.38591    1.39452   -1.24710
         1.45522   -1.97853    1.14106
        -1.54836    1.40570   -2.08933
    site 7:
        -3.27780   -1.71594   -1.78693
        -1.14735   -1.57347   -0.90314
        -1.53560   -1.16496   -1.92314
    site 8:
        -1.38794    0.04401    0.66428
         0.06124   -0.73763   -0.24351
         0.82694   -0.08880   -2.04636
    site 9:
        -1.42582    0.07597    0.79952
         0.20231   -0.78909   -0.02242
         0.85047    0.05369   -2.00274
    site 10:
        -1.38794    0.04401    0.66428
         0.06124   -0.73763   -0.24351
         0.82694   -0.08880   -2.04636
    site 11:
        -1.57540    0.03336    0.87523
         0.00428   -0.80398    0.10741
         0.72988    0.06796   -1.79220
    site 12:
        -0.71056   -0.56724    0.14543
        -0.12677   -2.50224    0.71215
        -0.07470    1.02767   -1.25828
    site 13:
        -0.89021    0.61319    0.16705
         0.33390   -2.03527   -0.60542
         0.12969   -0.98764   -1.24871
    site 14:
        -0.71056   -0.56724    0.14543
        -0.12677   -2.50224    0.71215
        -0.07470    1.02767   -1.25828
    site 15:
        -0.90244    0.65324    0.11172
         0.32699   -2.54524   -0.64047
         0.03005   -0.88397   -1.17516
    site 16:
        -2.73261    1.28402   -1.39989
         0.79015   -1.24264    0.61941
        -1.44177    1.07792   -2.05255
    site 17:
        -2.38591   -1.39452   -1.24710
        -1.45522   -1.97853   -1.14106
        -1.54836   -1.40570   -2.08933
    site 18:
        -3.27780    1.71594   -1.78693
         1.14735   -1.57347    0.90314
        -1.53560    1.16496   -1.92314
    site 19:
        -2.38591   -1.39452   -1.24710
        -1.45522   -1.97853   -1.14106
        -1.54836   -1.40570   -2.08933
    site 20:
        -1.42582   -0.07597    0.79952
        -0.20231   -0.78909    0.02242
         0.85047   -0.05369   -2.00274
    site 21:
        -1.38794   -0.04401    0.66428
        -0.06124   -0.73763    0.24351
         0.82694    0.08880   -2.04636
    site 22:
        -1.57540   -0.03336    0.87523
        -0.00428   -0.80398   -0.10741
         0.72988   -0.06796   -1.79220
    site 23:
        -1.38794   -0.04401    0.66428
        -0.06124   -0.73763    0.24351
         0.82694    0.08880   -2.04636
    site 24:
        -0.90244   -0.65324    0.11172
        -0.32699   -2.54524    0.64047
         0.03005    0.88397   -1.17516
    site 25:
        -0.90244    0.65324    0.11172
         0.32699   -2.54524   -0.64047
         0.03005   -0.88397   -1.17516
    site 26:
        -0.89021   -0.61319    0.16705
        -0.33390   -2.03527    0.60542
         0.12969    0.98764   -1.24871
    site 27:
        -0.89021    0.61319    0.16705
         0.33390   -2.03527   -0.60542
         0.12969   -0.98764   -1.24871
    site 28:
        -3.27780    1.71594   -1.78693
         1.14735   -1.57347    0.90314
        -1.53560    1.16496   -1.92314
    site 29:
        -3.27780   -1.71594   -1.78693
        -1.14735   -1.57347   -0.90314
        -1.53560   -1.16496   -1.92314
    site 30:
        -2.73261    1.28402   -1.39989
         0.79015   -1.24264    0.61941
        -1.44177    1.07792   -2.05255
    site 31:
        -2.73261   -1.28402   -1.39989
        -0.79015   -1.24264   -0.61941
        -1.44177   -1.07792   -2.05255
    site 32:
        -1.57540   -0.03336    0.87523
        -0.00428   -0.80398   -0.10741
         0.72988   -0.06796   -1.79220
    site 33:
        -1.57540    0.03336    0.87523
         0.00428   -0.80398    0.10741
         0.72988    0.06796   -1.79220
    site 34:
        -1.42582   -0.07597    0.79952
        -0.20231   -0.78909    0.02242
         0.85047   -0.05369   -2.00274
    site 35:
        -1.42582    0.07597    0.79952
         0.20231   -0.78909   -0.02242
         0.85047    0.05369   -2.00274
    site 36:
         1.30489    0.00000   -0.12177
         0.00000    1.08084    0.00000
        -0.13495    0.00000    1.29758
    site 37:
         1.24913    0.00000   -0.11772
         0.00000    1.49019    0.00000
        -0.09245    0.00000    1.42634
    site 38:
         1.24913    0.00000   -0.11772
         0.00000    1.49019    0.00000
        -0.09245    0.00000    1.42634
    site 39:
         1.30489    0.00000   -0.12177
         0.00000    1.08084    0.00000
        -0.13495    0.00000    1.29758
    site 40:
         3.82734    0.56973    0.90151
        -0.45911    3.46263    0.16013
         0.84724   -0.41962    3.83279
    site 41:
         3.65615   -0.48055    0.52059
        -0.01118    3.57050   -0.16664
         0.83927    0.22523    3.96471
    site 42:
         4.22374    0.34680    0.76043
        -0.30650    3.33352   -0.06223
         0.79591   -0.25416    3.66363
    site 43:
         3.65615   -0.48055    0.52059
        -0.01118    3.57050   -0.16664
         0.83927    0.22523    3.96471
    site 44:
         3.65615    0.48055    0.52059
         0.01118    3.57050    0.16664
         0.83927   -0.22523    3.96471
    site 45:
         3.82734   -0.56973    0.90151
         0.45911    3.46263   -0.16013
         0.84724    0.41962    3.83279
    site 46:
         3.65615    0.48055    0.52059
         0.01118    3.57050    0.16664
         0.83927   -0.22523    3.96471
    site 47:
         4.22374   -0.34680    0.76043
         0.30650    3.33352    0.06223
         0.79591    0.25416    3.66363
    site 48:
         4.22374    0.34680    0.76043
        -0.30650    3.33352   -0.06223
         0.79591   -0.25416    3.66363
    site 49:
         4.22374   -0.34680    0.76043
         0.30650    3.33352    0.06223
         0.79591    0.25416    3.66363
    site 50:
         3.82734    0.56973    0.90151
        -0.45911    3.46263    0.16013
         0.84724   -0.41962    3.83279
    site 51:
         3.82734   -0.56973    0.90151
         0.45911    3.46263   -0.16013
         0.84724    0.41962    3.83279
    site 52:
         1.21931   -0.02113   -0.13858
        -0.05706    1.30533   -0.04415
        -0.10452   -0.04295    1.34765
    site 53:
         1.21931   -0.02113   -0.13858
        -0.05706    1.30533   -0.04415
        -0.10452   -0.04295    1.34765
    site 54:
         1.21931    0.02113   -0.13858
         0.05706    1.30533    0.04415
        -0.10452    0.04295    1.34765
    site 55:
         1.21931    0.02113   -0.13858
         0.05706    1.30533    0.04415
        -0.10452    0.04295    1.34765
    site 56:
         1.08513   -0.00434   -0.25352
         0.02891    1.25058    0.09475
        -0.23080    0.11171    1.41773
    site 57:
         1.08513   -0.00434   -0.25352
         0.02891    1.25058    0.09475
        -0.23080    0.11171    1.41773
    site 58:
         1.08513    0.00434   -0.25352
        -0.02891    1.25058   -0.09475
        -0.23080   -0.11171    1.41773
    site 59:
         1.08513    0.00434   -0.25352
        -0.02891    1.25058   -0.09475
        -0.23080   -0.11171    1.41773
  Z* charge neutrality: 3.037e-2 e pre-enforcement
  solved inside a basis spanned on kpoints, on 4×4×4 k-points, taken by the longest dipole's decay: ε∞ is read to err by 1.4e-2, Z* by 1.2e-1 e
```

From the change between its meshes, our DFT code puts the error of ε∞ at 0.014 and that of the charges at 0.12 e.

The principal values of the electronic permittivity ε∞ are 3.584, 3.741 and 3.906, with a mean of 3.744. Their square roots, 1.893, 1.934 and 1.976, are the refractive indices well below the gap and above the vibrations.

#### Born charges

A Born charge Z*(αβ) is the dipole along α that appears for each Å that the atom moves along β, which is also the force along β in a field along α. The charges have to sum to zero over the cell. Our DFT code's raw ones missed that by 0.03 e, which it took off itself. The printed tensors come to the following in e, for one atom of each site:

| Site | Atoms | Mean | Principal values of the symmetric part |
| --- | --- | --- | --- |
| O1 | 4 | -1.391 | -2.66 -0.88 -0.64 |
| O2 | 4 | -1.490 | -3.00 -0.88 -0.59 |
| O3 | 4 | -1.541 | -2.99 -0.95 -0.68 |
| O5 | 4 | -2.151 | -4.90 -0.83 -0.73 |
| O6 | 4 | -2.009 | -4.42 -0.93 -0.68 |
| O8 | 4 | -2.258 | -5.24 -0.83 -0.70 |
| O9 | 4 | -1.391 | -2.55 -0.91 -0.71 |
| O10 | 4 | -1.406 | -2.59 -0.94 -0.69 |
| O12 | 4 | -1.391 | -2.50 -0.92 -0.76 |
| K1 | 2 | 1.228 | 1.08 1.17 1.43 |
| K2 | 2 | 1.389 | 1.20 1.48 1.49 |
| V1 | 4 | 3.708 | 2.92 3.49 4.71 |
| V2 | 4 | 3.730 | 3.03 3.64 4.53 |
| V3 | 4 | 3.740 | 3.05 3.40 4.77 |
| Rb1 | 4 | 1.291 | 1.13 1.32 1.42 |
| Ag1 | 4 | 1.251 | 0.95 1.24 1.57 |

The mean Born charges are -1.67 on O (nominally -2), +1.31 on K (nominally +1), +3.73 on V (nominally +5), +1.29 on Rb (nominally +1) and +1.25 on Ag (nominally +1). A Born charge differs from the ion's own charge because electrons shift along the bonds as their lengths change. The nominal charges are only those assumed for the formula, and needn't be the ions' own.

#### The lattice's part

In a slow field the ions move too, along the modes that were calculated for the vibrations at Γ. A mode with the mass-weighted eigenvector e has the dipole p(α) = Σ Z*(αβ) e(β)/√m, summed over the atoms, and adds 4π(e²/4πε₀) p(α) p(β)/(V ω²) to the permittivity, where e²/4πε₀ = 14.400 eV Å.

For the mode that adds most, at 678 cm⁻¹ (Bu), |p|² is 19.15470 e²/amu, ω² is 1.68914 eV/Å²/amu and V is 937.41 Å³. So it adds 4π × 14.400 × 19.15470/(937.41 × 1.68914) = 2.189 to the trace, or 0.730 to the mean. All the real modes that carry a dipole follow.

| cm⁻¹ | Symmetry | Dipole p (e/√amu) | Δε xx | yy | zz | yz | xz | xy | Mean |
| --- | --- | --- | --- | --- | --- | --- | --- | --- | --- |
| 31.2 | Bu | 0.1884 0.0000 0.0123 | 1.909 | 0.000 | 0.008 | 0.000 | 0.125 | 0.000 | 0.639 |
| 43.1 | Au | 0.0000 -0.0048 0.0000 | 0.000 | 0.001 | 0.000 | 0.000 | 0.000 | 0.000 | 0.000 |
| 48.6 | Bu | 0.0540 0.0000 -0.0415 | 0.065 | 0.000 | 0.038 | 0.000 | -0.050 | 0.000 | 0.034 |
| 52.6 | Au | 0.0000 0.0172 0.0000 | 0.000 | 0.006 | 0.000 | 0.000 | 0.000 | 0.000 | 0.002 |
| 63.7 | Bu | 0.1234 0.0000 0.1081 | 0.197 | 0.000 | 0.151 | 0.000 | 0.173 | 0.000 | 0.116 |
| 68.9 | Bu | 0.1618 0.0000 0.1620 | 0.289 | 0.000 | 0.290 | 0.000 | 0.289 | 0.000 | 0.193 |
| 69.3 | Au | 0.0000 -0.1803 0.0000 | 0.000 | 0.355 | 0.000 | 0.000 | 0.000 | 0.000 | 0.118 |
| 75.7 | Au | 0.0000 -0.0712 0.0000 | 0.000 | 0.046 | 0.000 | 0.000 | 0.000 | 0.000 | 0.015 |
| 80.2 | Bu | 0.0120 0.0000 -0.0484 | 0.001 | 0.000 | 0.019 | 0.000 | -0.005 | 0.000 | 0.007 |
| 80.6 | Au | 0.0000 0.0662 0.0000 | 0.000 | 0.035 | 0.000 | 0.000 | 0.000 | 0.000 | 0.012 |
| 90.1 | Au | 0.0000 -0.0614 0.0000 | 0.000 | 0.024 | 0.000 | 0.000 | 0.000 | 0.000 | 0.008 |
| 94.5 | Bu | -0.0625 0.0000 -0.0872 | 0.023 | 0.000 | 0.045 | 0.000 | 0.032 | 0.000 | 0.023 |
| 95.5 | Bu | -0.2277 0.0000 0.0943 | 0.298 | 0.000 | 0.051 | 0.000 | -0.123 | 0.000 | 0.116 |
| 99.6 | Au | 0.0000 0.0257 0.0000 | 0.000 | 0.004 | 0.000 | 0.000 | 0.000 | 0.000 | 0.001 |
| 102.4 | Bu | 0.1515 0.0000 -0.0744 | 0.115 | 0.000 | 0.028 | 0.000 | -0.056 | 0.000 | 0.048 |
| 106.4 | Au | 0.0000 0.0749 0.0000 | 0.000 | 0.026 | 0.000 | 0.000 | 0.000 | 0.000 | 0.009 |
| 108.2 | Bu | 0.0422 0.0000 -0.0446 | 0.008 | 0.000 | 0.009 | 0.000 | -0.008 | 0.000 | 0.006 |
| 109.7 | Bu | 0.0204 0.0000 0.0464 | 0.002 | 0.000 | 0.009 | 0.000 | 0.004 | 0.000 | 0.004 |
| 112.4 | Bu | 0.2398 0.0000 0.3815 | 0.239 | 0.000 | 0.605 | 0.000 | 0.380 | 0.000 | 0.281 |
| 112.6 | Au | 0.0000 -0.1073 0.0000 | 0.000 | 0.048 | 0.000 | 0.000 | 0.000 | 0.000 | 0.016 |
| 116.0 | Au | 0.0000 0.0944 0.0000 | 0.000 | 0.035 | 0.000 | 0.000 | 0.000 | 0.000 | 0.012 |
| 123.1 | Bu | -0.1513 0.0000 -0.2088 | 0.079 | 0.000 | 0.151 | 0.000 | 0.109 | 0.000 | 0.077 |
| 125.9 | Au | 0.0000 0.2832 0.0000 | 0.000 | 0.266 | 0.000 | 0.000 | 0.000 | 0.000 | 0.089 |
| 130.3 | Bu | 0.0139 0.0000 0.0129 | 0.001 | 0.000 | 0.001 | 0.000 | 0.001 | 0.000 | 0.000 |
| 145.4 | Bu | 0.4289 0.0000 -0.4840 | 0.457 | 0.000 | 0.582 | 0.000 | -0.516 | 0.000 | 0.346 |
| 148.4 | Au | 0.0000 0.2225 0.0000 | 0.000 | 0.118 | 0.000 | 0.000 | 0.000 | 0.000 | 0.039 |
| 157.5 | Bu | -0.1647 0.0000 0.3478 | 0.057 | 0.000 | 0.256 | 0.000 | -0.121 | 0.000 | 0.104 |
| 157.8 | Au | 0.0000 -0.2157 0.0000 | 0.000 | 0.098 | 0.000 | 0.000 | 0.000 | 0.000 | 0.033 |
| 163.6 | Au | 0.0000 -0.1327 0.0000 | 0.000 | 0.035 | 0.000 | 0.000 | 0.000 | 0.000 | 0.012 |
| 169.6 | Au | 0.0000 0.1038 0.0000 | 0.000 | 0.020 | 0.000 | 0.000 | 0.000 | 0.000 | 0.007 |
| 170.6 | Bu | 0.1106 0.0000 -0.0923 | 0.022 | 0.000 | 0.015 | 0.000 | -0.018 | 0.000 | 0.012 |
| 178.2 | Au | 0.0000 -0.0147 0.0000 | 0.000 | 0.000 | 0.000 | 0.000 | 0.000 | 0.000 | 0.000 |
| 184.9 | Bu | -0.0161 0.0000 0.2362 | 0.000 | 0.000 | 0.086 | 0.000 | -0.006 | 0.000 | 0.029 |
| 185.2 | Au | 0.0000 -0.0075 0.0000 | 0.000 | 0.000 | 0.000 | 0.000 | 0.000 | 0.000 | 0.000 |
| 189.1 | Au | 0.0000 0.3805 0.0000 | 0.000 | 0.213 | 0.000 | 0.000 | 0.000 | 0.000 | 0.071 |
| 195.0 | Bu | 0.1063 0.0000 -0.1313 | 0.016 | 0.000 | 0.024 | 0.000 | -0.019 | 0.000 | 0.013 |
| 209.4 | Au | 0.0000 0.2495 0.0000 | 0.000 | 0.075 | 0.000 | 0.000 | 0.000 | 0.000 | 0.025 |
| 209.4 | Bu | 0.0155 0.0000 -0.0112 | 0.000 | 0.000 | 0.000 | 0.000 | 0.000 | 0.000 | 0.000 |
| 217.1 | Au | 0.0000 0.0860 0.0000 | 0.000 | 0.008 | 0.000 | 0.000 | 0.000 | 0.000 | 0.003 |
| 226.5 | Bu | -0.0394 0.0000 0.1064 | 0.002 | 0.000 | 0.012 | 0.000 | -0.004 | 0.000 | 0.004 |
| 227.6 | Bu | 0.0863 0.0000 -0.1093 | 0.008 | 0.000 | 0.012 | 0.000 | -0.010 | 0.000 | 0.007 |
| 227.9 | Bu | -0.0387 0.0000 0.0837 | 0.002 | 0.000 | 0.007 | 0.000 | -0.003 | 0.000 | 0.003 |
| 238.2 | Au | 0.0000 -0.0330 0.0000 | 0.000 | 0.001 | 0.000 | 0.000 | 0.000 | 0.000 | 0.000 |
| 241.4 | Bu | -0.1032 0.0000 0.0360 | 0.010 | 0.000 | 0.001 | 0.000 | -0.003 | 0.000 | 0.004 |
| 248.6 | Au | 0.0000 0.1348 0.0000 | 0.000 | 0.015 | 0.000 | 0.000 | 0.000 | 0.000 | 0.005 |
| 255.3 | Au | 0.0000 -0.0733 0.0000 | 0.000 | 0.004 | 0.000 | 0.000 | 0.000 | 0.000 | 0.001 |
| 255.9 | Bu | 0.2312 0.0000 0.2880 | 0.043 | 0.000 | 0.066 | 0.000 | 0.053 | 0.000 | 0.036 |
| 261.9 | Au | 0.0000 -0.0288 0.0000 | 0.000 | 0.001 | 0.000 | 0.000 | 0.000 | 0.000 | 0.000 |
| 304.0 | Bu | 0.0136 0.0000 -0.0134 | 0.000 | 0.000 | 0.000 | 0.000 | 0.000 | 0.000 | 0.000 |
| 313.8 | Bu | 0.0816 0.0000 0.0305 | 0.004 | 0.000 | 0.000 | 0.000 | 0.001 | 0.000 | 0.001 |
| 323.4 | Bu | 0.6462 0.0000 0.6440 | 0.210 | 0.000 | 0.208 | 0.000 | 0.209 | 0.000 | 0.139 |
| 329.7 | Au | 0.0000 -0.2278 0.0000 | 0.000 | 0.025 | 0.000 | 0.000 | 0.000 | 0.000 | 0.008 |
| 336.3 | Bu | 0.0219 0.0000 0.1614 | 0.000 | 0.000 | 0.012 | 0.000 | 0.002 | 0.000 | 0.004 |
| 342.0 | Au | 0.0000 0.0744 0.0000 | 0.000 | 0.002 | 0.000 | 0.000 | 0.000 | 0.000 | 0.001 |
| 346.8 | Au | 0.0000 0.1103 0.0000 | 0.000 | 0.005 | 0.000 | 0.000 | 0.000 | 0.000 | 0.002 |
| 354.1 | Au | 0.0000 -0.0141 0.0000 | 0.000 | 0.000 | 0.000 | 0.000 | 0.000 | 0.000 | 0.000 |
| 355.2 | Bu | -0.1313 0.0000 -0.1012 | 0.007 | 0.000 | 0.004 | 0.000 | 0.006 | 0.000 | 0.004 |
| 356.2 | Bu | -0.0133 0.0000 -0.0925 | 0.000 | 0.000 | 0.004 | 0.000 | 0.001 | 0.000 | 0.001 |
| 367.1 | Au | 0.0000 0.0935 0.0000 | 0.000 | 0.003 | 0.000 | 0.000 | 0.000 | 0.000 | 0.001 |
| 370.8 | Bu | 0.0080 0.0000 0.0116 | 0.000 | 0.000 | 0.000 | 0.000 | 0.000 | 0.000 | 0.000 |
| 372.5 | Au | 0.0000 -0.0130 0.0000 | 0.000 | 0.000 | 0.000 | 0.000 | 0.000 | 0.000 | 0.000 |
| 375.1 | Bu | 0.0640 0.0000 0.0724 | 0.002 | 0.000 | 0.002 | 0.000 | 0.002 | 0.000 | 0.001 |
| 382.4 | Au | 0.0000 0.5384 0.0000 | 0.000 | 0.104 | 0.000 | 0.000 | 0.000 | 0.000 | 0.035 |
| 493.8 | Bu | -0.3449 0.0000 0.4722 | 0.026 | 0.000 | 0.048 | 0.000 | -0.035 | 0.000 | 0.025 |
| 503.3 | Au | 0.0000 0.0125 0.0000 | 0.000 | 0.000 | 0.000 | 0.000 | 0.000 | 0.000 | 0.000 |
| 523.3 | Au | 0.0000 -0.1069 0.0000 | 0.000 | 0.002 | 0.000 | 0.000 | 0.000 | 0.000 | 0.001 |
| 529.5 | Bu | 0.0577 0.0000 -0.1158 | 0.001 | 0.000 | 0.003 | 0.000 | -0.001 | 0.000 | 0.001 |
| 553.1 | Au | 0.0000 0.1864 0.0000 | 0.000 | 0.006 | 0.000 | 0.000 | 0.000 | 0.000 | 0.002 |
| 554.2 | Bu | 0.0773 0.0000 -0.1557 | 0.001 | 0.000 | 0.004 | 0.000 | -0.002 | 0.000 | 0.002 |
| 677.7 | Bu | -3.4193 0.0000 -2.7318 | 1.336 | 0.000 | 0.853 | 0.000 | 1.067 | 0.000 | 0.730 |
| 739.6 | Au | 0.0000 -0.5150 0.0000 | 0.000 | 0.025 | 0.000 | 0.000 | 0.000 | 0.000 | 0.008 |
| 762.4 | Au | 0.0000 0.4885 0.0000 | 0.000 | 0.022 | 0.000 | 0.000 | 0.000 | 0.000 | 0.007 |
| 811.7 | Bu | -0.0082 0.0000 0.2747 | 0.000 | 0.000 | 0.006 | 0.000 | 0.000 | 0.000 | 0.002 |
| 828.7 | Au | 0.0000 2.3814 0.0000 | 0.000 | 0.433 | 0.000 | 0.000 | 0.000 | 0.000 | 0.144 |
| 836.2 | Bu | 0.7361 0.0000 -0.0271 | 0.041 | 0.000 | 0.000 | 0.000 | -0.001 | 0.000 | 0.014 |
| 895.0 | Au | 0.0000 0.5666 0.0000 | 0.000 | 0.021 | 0.000 | 0.000 | 0.000 | 0.000 | 0.007 |
| 907.0 | Bu | -0.7982 0.0000 1.1411 | 0.041 | 0.000 | 0.083 | 0.000 | -0.058 | 0.000 | 0.041 |
| 921.9 | Au | 0.0000 0.6726 0.0000 | 0.000 | 0.028 | 0.000 | 0.000 | 0.000 | 0.000 | 0.009 |
| 922.2 | Bu | -0.8313 0.0000 1.4327 | 0.043 | 0.000 | 0.127 | 0.000 | -0.074 | 0.000 | 0.056 |
| 932.9 | Bu | -1.2345 0.0000 1.5346 | 0.092 | 0.000 | 0.142 | 0.000 | -0.114 | 0.000 | 0.078 |
| 939.7 | Bu | -0.1862 0.0000 0.1299 | 0.002 | 0.000 | 0.001 | 0.000 | -0.001 | 0.000 | 0.001 |
| 941.2 | Au | 0.0000 -0.9882 0.0000 | 0.000 | 0.058 | 0.000 | 0.000 | 0.000 | 0.000 | 0.019 |
| 942.4 | Bu | 0.0490 0.0000 0.3922 | 0.000 | 0.000 | 0.009 | 0.000 | 0.001 | 0.000 | 0.003 |
| 946.2 | Au | 0.0000 -1.5801 0.0000 | 0.000 | 0.146 | 0.000 | 0.000 | 0.000 | 0.000 | 0.049 |
| 965.9 | Bu | 0.0844 0.0000 -0.3296 | 0.000 | 0.000 | 0.006 | 0.000 | -0.002 | 0.000 | 0.002 |
| 968.6 | Au | 0.0000 0.5449 0.0000 | 0.000 | 0.017 | 0.000 | 0.000 | 0.000 | 0.000 | 0.006 |
| 983.1 | Au | 0.0000 0.4592 0.0000 | 0.000 | 0.011 | 0.000 | 0.000 | 0.000 | 0.000 | 0.004 |

With ε∞, the static permittivity is:

```
9.235  0.000  1.182
0.000  6.084  0.000
1.182  0.000  7.880
```

Its principal values are 6.08, 7.19 and 9.92, with a mean of 7.73, of which the lattice gives 52%. It is the value at fixed cell shape, harmonic and at 0 K.

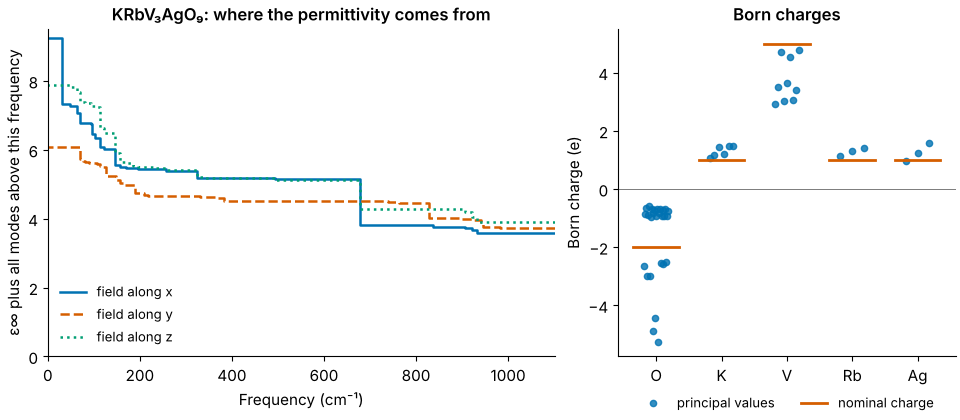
Left: the diagonal entries of the permittivity of ordering F1-1 (C2/c), as ε∞ plus what each real polar mode adds, summed from the highest mode down, so that they reach the static values at zero frequency. Right: the three principal values of the Born charge of each site, by element.

#### Longitudinal modes

A long longitudinal wave of polarisation carries its own field, which stiffens it. For a wave along the unit vector q, the dynamical matrix gains 4π(e²/4πε₀) (q·p)(q·p)′/(V q·ε∞·q) between any two polar modes. The table has the polar modes' frequencies in cm⁻¹, in order, without that field and for waves along each axis. A row needn't be one mode throughout, since the field mixes them.

| No field | q along x | q along y | q along z |
| --- | --- | --- | --- |
| 31.2 | 34.9 | 31.2 | 31.3 |
| 43.1 | 43.1 | 43.1 | 43.1 |
| 48.6 | 48.8 | 48.6 | 48.7 |
| 52.6 | 52.6 | 52.7 | 52.6 |
| 63.7 | 64.4 | 63.7 | 64.2 |
| 68.9 | 69.3 | 68.9 | 69.3 |
| 69.3 | 70.5 | 71.1 | 70.2 |
| 75.7 | 75.7 | 76.1 | 75.7 |
| 80.2 | 80.2 | 80.2 | 80.3 |
| 80.6 | 80.6 | 80.9 | 80.6 |
| 90.1 | 90.1 | 90.3 | 90.1 |
| 94.5 | 94.6 | 94.5 | 94.7 |
| 95.5 | 97.3 | 95.5 | 95.8 |
| 99.6 | 99.6 | 99.7 | 99.6 |
| 102.4 | 103.4 | 102.4 | 102.5 |
| 106.4 | 106.4 | 106.6 | 106.4 |
| 108.2 | 108.2 | 108.2 | 108.2 |
| 109.7 | 109.7 | 109.7 | 109.7 |
| 112.4 | 112.6 | 112.4 | 112.6 |
| 112.6 | 114.6 | 112.9 | 116.0 |
| 116.0 | 116.0 | 116.3 | 116.2 |
| 123.1 | 124.0 | 123.1 | 124.7 |
| 125.9 | 125.9 | 128.9 | 125.9 |
| 130.3 | 130.3 | 130.3 | 130.3 |
| 145.4 | 148.4 | 145.4 | 148.4 |
| 148.4 | 151.2 | 149.9 | 150.7 |
| 157.5 | 157.8 | 157.5 | 157.8 |
| 157.8 | 159.2 | 159.3 | 163.5 |
| 163.6 | 163.6 | 164.3 | 163.6 |
| 169.6 | 169.6 | 170.0 | 169.6 |
| 170.6 | 171.2 | 170.6 | 171.1 |
| 178.2 | 178.2 | 178.2 | 178.2 |
| 184.9 | 184.9 | 184.9 | 185.2 |
| 185.2 | 185.2 | 185.2 | 186.8 |
| 189.1 | 189.1 | 193.5 | 189.1 |
| 195.0 | 195.3 | 195.0 | 195.7 |
| 209.4 | 209.4 | 209.4 | 209.4 |
| 209.4 | 209.4 | 211.6 | 209.4 |
| 217.1 | 217.1 | 217.4 | 217.1 |
| 226.5 | 226.5 | 226.5 | 226.7 |
| 227.6 | 227.8 | 227.6 | 227.8 |
| 227.9 | 227.9 | 227.9 | 228.3 |
| 238.2 | 238.2 | 238.3 | 238.2 |
| 241.4 | 241.7 | 241.4 | 241.5 |
| 248.6 | 248.6 | 249.1 | 248.6 |
| 255.3 | 255.3 | 255.4 | 255.3 |
| 255.9 | 256.9 | 255.9 | 257.6 |
| 261.9 | 261.9 | 261.9 | 261.9 |
| 304.0 | 304.0 | 304.0 | 304.0 |
| 313.8 | 313.9 | 313.8 | 313.8 |
| 323.4 | 329.7 | 323.4 | 329.6 |
| 329.7 | 329.7 | 330.6 | 329.7 |
| 336.3 | 336.3 | 336.3 | 337.0 |
| 342.0 | 342.0 | 342.1 | 342.0 |
| 346.8 | 346.8 | 347.0 | 346.8 |
| 354.1 | 354.1 | 354.1 | 354.1 |
| 355.2 | 355.5 | 355.2 | 355.4 |
| 356.2 | 356.3 | 356.2 | 356.4 |
| 367.1 | 367.1 | 367.2 | 367.1 |
| 370.8 | 370.8 | 370.8 | 370.8 |
| 372.5 | 372.5 | 372.5 | 372.5 |
| 375.1 | 375.2 | 375.1 | 375.2 |
| 382.4 | 382.4 | 387.0 | 382.4 |
| 493.8 | 494.8 | 493.8 | 495.8 |
| 503.3 | 503.3 | 503.3 | 503.3 |
| 523.3 | 523.3 | 523.4 | 523.3 |
| 529.5 | 529.5 | 529.5 | 529.6 |
| 553.1 | 553.1 | 553.4 | 553.1 |
| 554.2 | 554.3 | 554.2 | 554.4 |
| 677.7 | 739.6 | 677.7 | 736.0 |
| 739.6 | 762.4 | 741.0 | 739.6 |
| 762.4 | 774.7 | 763.6 | 762.4 |
| 811.7 | 811.7 | 811.7 | 812.4 |
| 828.7 | 828.7 | 836.2 | 828.7 |
| 836.2 | 844.1 | 861.5 | 836.2 |
| 895.0 | 895.0 | 897.4 | 895.0 |
| 907.0 | 910.5 | 907.0 | 910.4 |
| 921.9 | 921.9 | 922.2 | 921.9 |
| 922.2 | 925.3 | 923.9 | 926.9 |
| 932.9 | 939.5 | 932.9 | 939.6 |
| 939.7 | 941.2 | 939.7 | 941.2 |
| 941.2 | 942.4 | 942.4 | 941.9 |
| 942.4 | 946.2 | 942.5 | 946.2 |
| 946.2 | 963.8 | 965.3 | 963.8 |
| 965.9 | 967.4 | 965.9 | 968.6 |
| 968.6 | 968.6 | 979.0 | 982.3 |
| 983.1 | 983.1 | 998.0 | 983.1 |

The Lyddane–Sachs–Teller relation checks the bookkeeping: the product of the squared frequencies with the field, over that without it, has to equal ε(0)/ε∞ along q. Along x the product is 2.573, and 9.235/3.589 = 2.573. Along y the product is 1.626, and 6.084/3.741 = 1.626. Along z the product is 2.020, and 7.880/3.901 = 2.020.

Over all directions the highest polar vibration reaches 998 cm⁻¹, against 983 without the field.

#### Error bars

The response was calculated again on the same structure in HSE06, from a mesh of 2×2×2, to see how much rests on the functional. That run printed:

```
  ε∞ (high-frequency dielectric tensor):
        3.304245    -0.000000    -0.008953
       -0.000000     3.414680    -0.000000
       -0.008953    -0.000000     3.532566
  Born effective charges Z* (e; rows j = field, columns β = displacement):
    site 0:
        -0.93178   -0.66631    0.19301
        -0.39277   -2.23681    0.67604
         0.15223    1.03135   -1.29001
    site 1:
        -0.74916    0.57828    0.13934
         0.16717   -2.62830   -0.73629
        -0.04254   -1.05345   -1.28503
    site 2:
        -0.91544   -0.64721    0.10679
        -0.32549   -2.55225    0.62977
         0.03895    0.89170   -1.18560
    site 3:
        -0.74916    0.57828    0.13934
         0.16717   -2.62830   -0.73629
        -0.04254   -1.05345   -1.28503
    site 4:
        -2.49460    1.44185   -1.29714
         1.45728   -2.00749    1.13932
        -1.52111    1.38873   -2.10802
    site 5:
        -2.81014   -1.30022   -1.43206
        -0.92628   -1.37482   -0.72037
        -1.44599   -1.08350   -2.07868
    site 6:
        -2.49460    1.44185   -1.29714
         1.45728   -2.00749    1.13932
        -1.52111    1.38873   -2.10802
    site 7:
        -3.25556   -1.67246   -1.74632
        -1.22326   -1.65090   -0.94820
        -1.56398   -1.18317   -1.97486
    site 8:
        -1.42698    0.04966    0.69908
         0.06524   -0.77404   -0.26364
         0.87048   -0.09556   -2.19094
    site 9:
        -1.51764    0.12912    0.85962
         0.22766   -0.86970   -0.03797
         0.94913   -0.00542   -2.16128
    site 10:
        -1.42698    0.04966    0.69908
         0.06524   -0.77404   -0.26364
         0.87048   -0.09556   -2.19094
    site 11:
        -1.66916    0.06833    0.93980
         0.05736   -0.86372    0.05948
         0.82831    0.02996   -1.90328
    site 12:
        -0.74916   -0.57828    0.13934
        -0.16717   -2.62830    0.73629
        -0.04254    1.05345   -1.28503
    site 13:
        -0.93178    0.66631    0.19301
         0.39277   -2.23681   -0.67604
         0.15223   -1.03135   -1.29001
    site 14:
        -0.74916   -0.57828    0.13934
        -0.16717   -2.62830    0.73629
        -0.04254    1.05345   -1.28503
    site 15:
        -0.91544    0.64721    0.10679
         0.32549   -2.55225   -0.62977
         0.03895   -0.89170   -1.18560
    site 16:
        -2.81014    1.30022   -1.43206
         0.92628   -1.37482    0.72037
        -1.44599    1.08350   -2.07868
    site 17:
        -2.49460   -1.44185   -1.29714
        -1.45728   -2.00749   -1.13932
        -1.52111   -1.38873   -2.10802
    site 18:
        -3.25556    1.67246   -1.74632
         1.22326   -1.65090    0.94820
        -1.56398    1.18317   -1.97486
    site 19:
        -2.49460   -1.44185   -1.29714
        -1.45728   -2.00749   -1.13932
        -1.52111   -1.38873   -2.10802
    site 20:
        -1.51764   -0.12912    0.85962
        -0.22766   -0.86970    0.03797
         0.94913    0.00542   -2.16128
    site 21:
        -1.42698   -0.04966    0.69908
        -0.06524   -0.77404    0.26364
         0.87048    0.09556   -2.19094
    site 22:
        -1.66916   -0.06833    0.93980
        -0.05736   -0.86372   -0.05948
         0.82831   -0.02996   -1.90328
    site 23:
        -1.42698   -0.04966    0.69908
        -0.06524   -0.77404    0.26364
         0.87048    0.09556   -2.19094
    site 24:
        -0.91544   -0.64721    0.10679
        -0.32549   -2.55225    0.62977
         0.03895    0.89170   -1.18560
    site 25:
        -0.91544    0.64721    0.10679
         0.32549   -2.55225   -0.62977
         0.03895   -0.89170   -1.18560
    site 26:
        -0.93178   -0.66631    0.19301
        -0.39277   -2.23681    0.67604
         0.15223    1.03135   -1.29001
    site 27:
        -0.93178    0.66631    0.19301
         0.39277   -2.23681   -0.67604
         0.15223   -1.03135   -1.29001
    site 28:
        -3.25556    1.67246   -1.74632
         1.22326   -1.65090    0.94820
        -1.56398    1.18317   -1.97486
    site 29:
        -3.25556   -1.67246   -1.74632
        -1.22326   -1.65090   -0.94820
        -1.56398   -1.18317   -1.97486
    site 30:
        -2.81014    1.30022   -1.43206
         0.92628   -1.37482    0.72037
        -1.44599    1.08350   -2.07868
    site 31:
        -2.81014   -1.30022   -1.43206
        -0.92628   -1.37482   -0.72037
        -1.44599   -1.08350   -2.07868
    site 32:
        -1.66916   -0.06833    0.93980
        -0.05736   -0.86372   -0.05948
         0.82831   -0.02996   -1.90328
    site 33:
        -1.66916    0.06833    0.93980
         0.05736   -0.86372    0.05948
         0.82831    0.02996   -1.90328
    site 34:
        -1.51764   -0.12912    0.85962
        -0.22766   -0.86970    0.03797
         0.94913    0.00542   -2.16128
    site 35:
        -1.51764    0.12912    0.85962
         0.22766   -0.86970   -0.03797
         0.94913   -0.00542   -2.16128
    site 36:
         1.30054    0.00000   -0.11997
         0.00000    1.10523    0.00000
        -0.13328    0.00000    1.30216
    site 37:
         1.24358    0.00000   -0.12837
         0.00000    1.47205    0.00000
        -0.10008    0.00000    1.44329
    site 38:
         1.24358    0.00000   -0.12837
         0.00000    1.47205    0.00000
        -0.10008    0.00000    1.44329
    site 39:
         1.30054    0.00000   -0.11997
         0.00000    1.10523    0.00000
        -0.13328    0.00000    1.30216
    site 40:
         3.95674    0.53587    0.84096
        -0.42187    3.67101    0.17279
         0.78358   -0.41385    4.01224
    site 41:
         3.83796   -0.50604    0.53212
         0.05026    3.77236   -0.14076
         0.73310    0.26983    4.11052
    site 42:
         4.31945    0.37504    0.72633
        -0.28254    3.51734   -0.03348
         0.73075   -0.28815    3.79248
    site 43:
         3.83796   -0.50604    0.53212
         0.05026    3.77236   -0.14076
         0.73310    0.26983    4.11052
    site 44:
         3.83796    0.50604    0.53212
        -0.05026    3.77236    0.14076
         0.73310   -0.26983    4.11052
    site 45:
         3.95674   -0.53587    0.84096
         0.42187    3.67101   -0.17279
         0.78358    0.41385    4.01224
    site 46:
         3.83796    0.50604    0.53212
        -0.05026    3.77236    0.14076
         0.73310   -0.26983    4.11052
    site 47:
         4.31945   -0.37504    0.72633
         0.28254    3.51734    0.03348
         0.73075    0.28815    3.79248
    site 48:
         4.31945    0.37504    0.72633
        -0.28254    3.51734   -0.03348
         0.73075   -0.28815    3.79248
    site 49:
         4.31945   -0.37504    0.72633
         0.28254    3.51734    0.03348
         0.73075    0.28815    3.79248
    site 50:
         3.95674    0.53587    0.84096
        -0.42187    3.67101    0.17279
         0.78358   -0.41385    4.01224
    site 51:
         3.95674   -0.53587    0.84096
         0.42187    3.67101   -0.17279
         0.78358    0.41385    4.01224
    site 52:
         1.22804   -0.02151   -0.13664
        -0.05002    1.29435   -0.03842
        -0.10700   -0.04033    1.35590
    site 53:
         1.22804   -0.02151   -0.13664
        -0.05002    1.29435   -0.03842
        -0.10700   -0.04033    1.35590
    site 54:
         1.22804    0.02151   -0.13664
         0.05002    1.29435    0.03842
        -0.10700    0.04033    1.35590
    site 55:
         1.22804    0.02151   -0.13664
         0.05002    1.29435    0.03842
        -0.10700    0.04033    1.35590
    site 56:
         1.15621    0.01763   -0.30071
         0.03217    1.41432    0.07517
        -0.28923    0.08493    1.53383
    site 57:
         1.15621    0.01763   -0.30071
         0.03217    1.41432    0.07517
        -0.28923    0.08493    1.53383
    site 58:
         1.15621   -0.01763   -0.30071
        -0.03217    1.41432   -0.07517
        -0.28923   -0.08493    1.53383
    site 59:
         1.15621   -0.01763   -0.30071
        -0.03217    1.41432   -0.07517
        -0.28923   -0.08493    1.53383
  Z* charge neutrality: 8.706e-6 e pre-enforcement
```

Its mean ε∞ is 3.4172, and its Born charges differ from the first run's by at most 0.209 e.

The mean of ε∞ is 3.74 ± 0.02. Worked out again, it changes by 0.014 with ε∞ raised by the program's estimate of its error. With the field's response in HSE06 instead it is 3.42, which the error bar leaves out.

The mean static permittivity is 7.73 ± 0.24. Worked out again, it changes by 0.056 with every frequency raised by 0.40%, as the tests moved the first frozen mode, with its noise added in quadrature; by 0.230 with the Born charges raised by the program's estimate of their error; by 0.014 with ε∞ raised by the program's estimate of its error. In quadrature those give 0.237. With the field's response in HSE06 instead it is 7.61, which the error bar leaves out.

The error bars are numerical, and rounded up. They leave out the functional's own error, which is usually the larger, and all effects of temperature.

### Ordering F1-3 (P1)

#### The electrons' response

A steady field polarises the electrons while the nuclei stay where they are. Density-functional perturbation theory gives that response, local fields included, here in r²SCAN in our DFT code, starting from a mesh of 2×2×2 k-points. The cell is the one that was relaxed for the vibrations, in r²SCAN+rVV10, and the axes are its Cartesian ones. The gap in this run is 2.19 eV.

It printed the following, with the sites numbered from 0 in the order O1, O2, O3, O4, O5, O6, O7, O8, O9, O10, O11, O12, O13, O14, O15, O16, O17, O18, O19, O20, O21, O22, O23, O24, O25, O26, O27, O28, O29, O30, O31, O32, O33, O34, O35, O36, K1, K2, K3, K4, V1, V2, V3, V4, V5, V6, V7, V8, V9, V10, V11, V12, Rb1, Rb2, Rb3, Rb4, Ag1, Ag2, Ag3, Ag4.

```
  ε∞ (high-frequency dielectric tensor):
        3.615217    -0.059251     0.023148
       -0.059251     3.673243     0.007673
        0.023148     0.007673     3.903395
  Born effective charges Z* (e; rows j = field, columns β = displacement):
    site 0:
        -1.52297    1.12157   -0.51546
         0.71603   -1.62769    0.53901
        -0.51045    0.89213   -1.25557
    site 1:
        -0.79347    0.19138    0.19726
         0.46620   -2.15634   -0.60061
         0.45266   -0.91126   -1.27414
    site 2:
        -1.49855    1.19120   -0.48802
         0.72793   -1.74721    0.54214
        -0.46677    0.95788   -1.27856
    site 3:
        -0.88492    0.32901    0.22646
         0.63752   -2.57494   -0.60783
         0.41463   -0.77876   -1.16188
    site 4:
        -1.37185   -1.30408    0.86701
        -0.87669   -2.55704    1.31959
         0.68986    1.73651   -2.14193
    site 5:
        -3.60373    0.42535    1.59196
         0.46488   -0.80632   -0.29018
         1.98608   -0.37199   -1.99459
    site 6:
        -1.50704   -1.64665    1.06025
        -1.09056   -3.36992    1.67483
         0.74117    1.86082   -1.94489
    site 7:
        -3.59088    0.37167    1.69093
         0.44350   -0.78882   -0.34283
         1.97817   -0.39809   -2.07865
    site 8:
        -1.38940   -0.30243   -0.69493
        -0.17461   -0.85025   -0.40642
        -0.71159   -0.50679   -2.00052
    site 9:
        -1.22670   -0.26354   -0.68704
        -0.23424   -0.87641   -0.11456
        -0.73604   -0.35609   -2.05174
    site 10:
        -1.41982   -0.35941   -0.69833
        -0.40678   -1.02153   -0.60186
        -0.60365   -0.46206   -1.78270
    site 11:
        -1.22467   -0.25805   -0.64960
        -0.24254   -0.89301   -0.17187
        -0.69795   -0.38254   -2.07020
    site 12:
        -1.64293    1.15572   -0.39453
         0.81240   -1.81087    0.50703
        -0.42732    0.76889   -1.17453
    site 13:
        -0.92379    0.36101    0.25514
         0.70686   -2.50159   -0.64396
         0.45150   -0.78630   -1.17590
    site 14:
        -1.59613    0.88176   -0.44494
         0.58965   -1.34129    0.43797
        -0.62210    0.80283   -1.23387
    site 15:
        -0.82628    0.20233    0.19251
         0.52572   -2.19253   -0.59362
         0.46050   -0.92391   -1.23509
    site 16:
        -1.61094   -1.77132    1.05322
        -1.18708   -3.22068    1.58653
         0.70221    1.71939   -1.88241
    site 17:
        -4.07104    0.13489    1.99233
        -0.41745   -0.76405    0.18389
         1.92001   -0.18470   -1.94935
    site 18:
        -1.42166   -1.38992    0.82867
        -0.91176   -2.58311    1.25859
         0.63321    1.65551   -1.99410
    site 19:
        -3.26403    0.10879    1.48198
        -0.32640   -0.73106    0.13663
         1.79225   -0.18961   -1.99852
    site 20:
        -1.37609   -0.26971   -0.66729
        -0.29501   -0.93787   -0.49610
        -0.57243   -0.39875   -1.80328
    site 21:
        -1.33915   -0.36954   -0.79746
        -0.32900   -1.03414   -0.34332
        -0.64274   -0.30396   -1.79335
    site 22:
        -1.36443   -0.24757   -0.66873
        -0.13371   -0.83815   -0.37468
        -0.68530   -0.45188   -2.00638
    site 23:
        -1.12003   -0.29539   -0.66680
        -0.41296   -1.08411   -0.41398
        -0.76174   -0.39261   -2.01220
    site 24:
        -1.66599    0.88354   -0.45185
         0.62335   -1.31873    0.43813
        -0.64017    0.80673   -1.27617
    site 25:
        -0.82464    0.34686    0.22543
         0.71850   -2.38068   -0.70298
         0.54375   -0.89645   -1.27445
    site 26:
        -1.86231    1.07589   -0.46273
         0.80862   -1.56121    0.49906
        -0.52123    0.72034   -1.20255
    site 27:
        -0.86337    0.38661    0.24458
         0.81688   -2.31290   -0.69226
         0.61376   -0.87182   -1.28897
    site 28:
        -1.04210   -0.86426    0.49485
        -0.89764   -3.44937    1.63022
         0.59155    1.93737   -1.99927
    site 29:
        -3.29979    0.15294    1.59483
        -0.32744   -0.74537    0.14606
         1.80242   -0.20750   -2.05893
    site 30:
        -1.04304   -0.87808    0.51823
        -0.92781   -3.31859    1.65957
         0.61248    1.95402   -2.13214
    site 31:
        -4.04973    0.19245    2.00618
        -0.41505   -0.75279    0.21297
         1.98656   -0.18338   -1.99847
    site 32:
        -1.16034   -0.29309   -0.42125
        -0.31804   -0.95160   -0.56676
        -0.66804   -0.49538   -2.02722
    site 33:
        -1.19231   -0.29632   -0.71411
        -0.40984   -1.05804   -0.40096
        -0.79155   -0.39224   -2.00050
    site 34:
        -1.17061   -0.29789   -0.46605
        -0.32058   -0.96333   -0.53915
        -0.66923   -0.47556   -2.04363
    site 35:
        -1.38903   -0.38558   -0.82841
        -0.35159   -0.99940   -0.35223
        -0.67281   -0.31080   -1.75546
    site 36:
         1.22752   -0.01969    0.10408
        -0.05382    1.20382    0.09942
         0.06308    0.08254    1.32483
    site 37:
         1.24428    0.09701    0.09769
         0.09065    1.13997    0.05412
         0.11168    0.06129    1.28484
    site 38:
         1.32705   -0.10523    0.11000
        -0.09923    1.43256    0.06091
         0.09744    0.05760    1.42794
    site 39:
         1.30299   -0.10601    0.10404
        -0.10441    1.41060    0.05929
         0.08528    0.05546    1.39668
    site 40:
         3.84070   -0.30000   -0.59999
         0.17540    3.33079   -0.15585
        -0.54515   -0.62667    4.00418
    site 41:
         3.70985    0.68967   -0.61663
        -0.32814    3.63105   -0.58538
        -0.95964   -0.13318    3.79606
    site 42:
         3.88003   -0.35456   -0.55427
         0.18713    3.39552   -0.14120
        -0.61680   -0.66190    3.90082
    site 43:
         3.93038    0.69647   -0.66692
         0.13275    3.57432   -0.35881
        -0.81971   -0.20280    3.72542
    site 44:
         3.98144   -0.00682   -0.62651
         0.66891    3.59624   -0.38831
        -0.62671   -0.63231    3.61163
    site 45:
         3.94693    0.74435   -0.69150
         0.05628    3.60205   -0.37368
        -0.82305   -0.22816    3.66400
    site 46:
         3.76350   -0.34497   -0.82222
         0.70213    3.49917   -0.38534
        -0.51083   -0.82057    3.85405
    site 47:
         3.70982    0.77081   -0.75356
        -0.37963    3.58752   -0.55219
        -1.00454   -0.07265    3.81947
    site 48:
         3.81137   -0.33520   -0.84243
         0.67113    3.54541   -0.33306
        -0.49695   -0.77364    3.81548
    site 49:
         3.46099    0.40170   -0.38057
        -0.01934    3.78201   -0.44589
        -0.77433   -0.14174    4.00406
    site 50:
         4.04754    0.09733   -0.64337
         0.65270    3.55319   -0.38528
        -0.51082   -0.60435    3.71617
    site 51:
         3.42413    0.39174   -0.36627
        -0.10511    3.84427   -0.44922
        -0.84489   -0.20741    3.91282
    site 52:
         1.20553   -0.02672    0.15257
        -0.00429    1.30958    0.02154
         0.10988    0.01724    1.36351
    site 53:
         1.28547    0.09102    0.10090
         0.09914    1.18996    0.05583
         0.11520    0.06072    1.33295
    site 54:
         1.27572   -0.04010    0.08028
        -0.05832    1.25416    0.13502
         0.06559    0.09207    1.34844
    site 55:
         1.20858   -0.04056    0.14337
        -0.01673    1.31377    0.03683
         0.10931    0.02561    1.35215
    site 56:
         1.13411   -0.09923    0.25872
        -0.05857    1.28344    0.05087
         0.25407    0.04135    1.41937
    site 57:
         1.18398   -0.09382    0.19434
        -0.12368    1.20827    0.19300
         0.17146    0.17859    1.46142
    site 58:
         1.09246   -0.05955    0.24125
        -0.03434    1.25278    0.07835
         0.22857    0.06485    1.40361
    site 59:
         1.15938   -0.06777    0.17269
        -0.10187    1.18050    0.19297
         0.15020    0.18806    1.41220
  Z* charge neutrality: 2.355e-2 e pre-enforcement
  solved inside a basis spanned on kpoints, on 4×4×4 k-points, taken by the longest dipole's decay: ε∞ is read to err by 1.4e-2, Z* by 1.1e-1 e
```

From the change between its meshes, our DFT code puts the error of ε∞ at 0.014 and that of the charges at 0.11 e.

The principal values of the electronic permittivity ε∞ are 3.577, 3.710 and 3.905, with a mean of 3.731. Their square roots, 1.891, 1.926 and 1.976, are the refractive indices well below the gap and above the vibrations.

#### Born charges

A Born charge Z*(αβ) is the dipole along α that appears for each Å that the atom moves along β, which is also the force along β in a field along α. The charges have to sum to zero over the cell. Our DFT code's raw ones missed that by 0.024 e, which it took off itself. The printed tensors come to the following in e, for one atom of each site:

| Site | Atoms | Mean | Principal values of the symmetric part |
| --- | --- | --- | --- |
| O1 | 1 | -1.469 | -2.95 -0.86 -0.60 |
| O2 | 1 | -1.408 | -2.70 -0.90 -0.63 |
| O3 | 1 | -1.508 | -3.03 -0.90 -0.59 |
| O4 | 1 | -1.541 | -3.01 -0.94 -0.67 |
| O5 | 1 | -2.024 | -4.47 -0.92 -0.68 |
| O6 | 1 | -2.135 | -4.84 -0.85 -0.72 |
| O7 | 1 | -2.274 | -5.28 -0.80 -0.75 |
| O8 | 1 | -2.153 | -4.89 -0.89 -0.68 |
| O9 | 1 | -1.413 | -2.61 -0.94 -0.69 |
| O10 | 1 | -1.385 | -2.53 -0.91 -0.72 |
| O11 | 1 | -1.408 | -2.56 -0.93 -0.74 |
| O12 | 1 | -1.396 | -2.52 -0.92 -0.75 |
| O13 | 1 | -1.543 | -3.02 -0.94 -0.67 |
| O14 | 1 | -1.534 | -3.01 -0.92 -0.67 |
| O15 | 1 | -1.390 | -2.67 -0.87 -0.63 |
| O16 | 1 | -1.418 | -2.73 -0.88 -0.64 |
| O17 | 1 | -2.238 | -5.16 -0.86 -0.69 |
| O18 | 1 | -2.261 | -5.24 -0.85 -0.70 |
| O19 | 1 | -2.000 | -4.39 -0.95 -0.65 |
| O20 | 1 | -1.998 | -4.39 -0.91 -0.69 |
| O21 | 1 | -1.372 | -2.43 -0.94 -0.75 |
| O22 | 1 | -1.389 | -2.47 -0.94 -0.75 |
| O23 | 1 | -1.403 | -2.55 -0.95 -0.70 |
| O24 | 1 | -1.405 | -2.59 -0.95 -0.67 |
| O25 | 1 | -1.420 | -2.73 -0.90 -0.63 |
| O26 | 1 | -1.493 | -3.00 -0.89 -0.60 |
| O27 | 1 | -1.542 | -3.00 -0.96 -0.67 |
| O28 | 1 | -1.488 | -2.99 -0.89 -0.58 |
| O29 | 1 | -2.164 | -4.93 -0.83 -0.74 |
| O30 | 1 | -2.035 | -4.49 -0.91 -0.71 |
| O31 | 1 | -2.165 | -4.92 -0.87 -0.71 |
| O32 | 1 | -2.267 | -5.27 -0.81 -0.72 |
| O33 | 1 | -1.380 | -2.53 -0.91 -0.71 |
| O34 | 1 | -1.417 | -2.63 -0.93 -0.69 |
| O35 | 1 | -1.393 | -2.54 -0.91 -0.73 |
| O36 | 1 | -1.381 | -2.50 -0.90 -0.74 |
| K1 | 1 | 1.252 | 1.11 1.25 1.40 |
| K2 | 1 | 1.223 | 1.08 1.17 1.41 |
| K3 | 1 | 1.396 | 1.20 1.49 1.50 |
| K4 | 1 | 1.370 | 1.18 1.45 1.47 |
| V1 | 1 | 3.725 | 3.01 3.61 4.56 |
| V2 | 1 | 3.712 | 2.94 3.51 4.68 |
| V3 | 1 | 3.725 | 2.99 3.66 4.53 |
| V4 | 1 | 3.743 | 3.07 3.38 4.78 |
| V5 | 1 | 3.730 | 3.02 3.43 4.74 |
| V6 | 1 | 3.738 | 3.03 3.39 4.79 |
| V7 | 1 | 3.706 | 2.93 3.45 4.74 |
| V8 | 1 | 3.706 | 2.88 3.48 4.76 |
| V9 | 1 | 3.724 | 2.96 3.49 4.72 |
| V10 | 1 | 3.749 | 3.09 3.62 4.53 |
| V11 | 1 | 3.772 | 3.12 3.42 4.78 |
| V12 | 1 | 3.727 | 3.01 3.66 4.51 |
| Rb1 | 1 | 1.293 | 1.13 1.31 1.44 |
| Rb2 | 1 | 1.269 | 1.13 1.22 1.46 |
| Rb3 | 1 | 1.293 | 1.13 1.31 1.43 |
| Rb4 | 1 | 1.292 | 1.13 1.32 1.43 |
| Ag1 | 1 | 1.279 | 0.96 1.31 1.57 |
| Ag2 | 1 | 1.285 | 0.95 1.30 1.60 |
| Ag3 | 1 | 1.250 | 0.95 1.27 1.54 |
| Ag4 | 1 | 1.251 | 0.95 1.25 1.55 |

The mean Born charges are -1.67 on O (nominally -2), +1.31 on K (nominally +1), +3.73 on V (nominally +5), +1.29 on Rb (nominally +1) and +1.27 on Ag (nominally +1). A Born charge differs from the ion's own charge because electrons shift along the bonds as their lengths change. The nominal charges are only those assumed for the formula, and needn't be the ions' own.

#### The lattice's part

In a slow field the ions move too, along the modes that were calculated for the vibrations at Γ. A mode with the mass-weighted eigenvector e has the dipole p(α) = Σ Z*(αβ) e(β)/√m, summed over the atoms, and adds 4π(e²/4πε₀) p(α) p(β)/(V ω²) to the permittivity, where e²/4πε₀ = 14.400 eV Å.

For the mode that adds most, at 678 cm⁻¹ (A), |p|² is 12.84216 e²/amu, ω² is 1.68842 eV/Å²/amu and V is 937.66 Å³. So it adds 4π × 14.400 × 12.84216/(937.66 × 1.68842) = 1.468 to the trace, or 0.489 to the mean. All the real modes that carry a dipole follow.

| cm⁻¹ | Symmetry | Dipole p (e/√amu) | Δε xx | yy | zz | yz | xz | xy | Mean |
| --- | --- | --- | --- | --- | --- | --- | --- | --- | --- |
| 26.9 | A | -0.0159 -0.0100 0.0019 | 0.018 | 0.007 | 0.000 | -0.001 | -0.002 | 0.012 | 0.009 |
| 34.0 | A | -0.1323 -0.0709 -0.0082 | 0.797 | 0.229 | 0.003 | 0.026 | 0.049 | 0.427 | 0.343 |
| 37.7 | A | -0.0452 -0.0304 -0.0038 | 0.075 | 0.034 | 0.001 | 0.004 | 0.006 | 0.051 | 0.037 |
| 41.8 | A | 0.0736 0.0506 0.0233 | 0.162 | 0.077 | 0.016 | 0.035 | 0.051 | 0.112 | 0.085 |
| 45.5 | A | -0.0100 -0.0106 -0.0009 | 0.003 | 0.003 | 0.000 | 0.000 | 0.000 | 0.003 | 0.002 |
| 50.9 | A | -0.0233 -0.0148 -0.0213 | 0.011 | 0.004 | 0.009 | 0.006 | 0.010 | 0.007 | 0.008 |
| 52.8 | A | -0.0075 -0.0106 0.0074 | 0.001 | 0.002 | 0.001 | -0.001 | -0.001 | 0.002 | 0.001 |
| 56.8 | A | -0.0044 -0.0112 -0.0050 | 0.000 | 0.002 | 0.000 | 0.001 | 0.000 | 0.001 | 0.001 |
| 61.5 | A | -0.0295 0.0059 -0.0090 | 0.012 | 0.000 | 0.001 | -0.001 | 0.004 | -0.002 | 0.005 |
| 61.9 | A | -0.0057 -0.0204 0.0106 | 0.000 | 0.006 | 0.002 | -0.003 | -0.001 | 0.002 | 0.003 |
| 65.2 | A | -0.0711 -0.0324 0.0414 | 0.062 | 0.013 | 0.021 | -0.017 | -0.036 | 0.028 | 0.032 |
| 66.7 | A | -0.0567 0.0284 0.0153 | 0.038 | 0.010 | 0.003 | 0.005 | -0.010 | -0.019 | 0.017 |
| 67.6 | A | -0.0386 -0.0416 0.0509 | 0.017 | 0.020 | 0.030 | -0.024 | -0.023 | 0.018 | 0.022 |
| 69.6 | A | -0.1452 0.1143 0.0452 | 0.228 | 0.141 | 0.022 | 0.056 | -0.071 | -0.180 | 0.131 |
| 72.1 | A | -0.1053 -0.1551 0.1166 | 0.112 | 0.243 | 0.137 | -0.182 | -0.124 | 0.165 | 0.164 |
| 72.6 | A | 0.0129 0.0449 -0.0058 | 0.002 | 0.020 | 0.000 | -0.003 | -0.001 | 0.006 | 0.007 |
| 74.4 | A | -0.0826 -0.0272 0.0141 | 0.065 | 0.007 | 0.002 | -0.004 | -0.011 | 0.021 | 0.025 |
| 75.5 | A | -0.0077 -0.0158 0.0062 | 0.001 | 0.002 | 0.000 | -0.001 | 0.000 | 0.001 | 0.001 |
| 77.4 | A | -0.0081 -0.0313 0.0041 | 0.001 | 0.009 | 0.000 | -0.001 | 0.000 | 0.002 | 0.003 |
| 78.0 | A | 0.0085 -0.0009 -0.0420 | 0.001 | 0.000 | 0.015 | 0.000 | -0.003 | 0.000 | 0.005 |
| 79.7 | A | 0.0227 0.0165 -0.0229 | 0.004 | 0.002 | 0.004 | -0.003 | -0.004 | 0.003 | 0.004 |
| 80.9 | A | -0.0062 0.0158 0.0025 | 0.000 | 0.002 | 0.000 | 0.000 | 0.000 | -0.001 | 0.001 |
| 82.0 | A | -0.0060 0.0329 0.0032 | 0.000 | 0.008 | 0.000 | 0.001 | 0.000 | -0.002 | 0.003 |
| 82.6 | A | 0.0297 0.0143 -0.0165 | 0.007 | 0.002 | 0.002 | -0.002 | -0.004 | 0.003 | 0.003 |
| 83.8 | A | -0.0011 0.0264 -0.0666 | 0.000 | 0.005 | 0.033 | -0.013 | 0.001 | 0.000 | 0.013 |
| 87.1 | A | -0.0131 0.0064 0.0575 | 0.001 | 0.000 | 0.023 | 0.003 | -0.005 | -0.001 | 0.008 |
| 89.2 | A | 0.0168 0.0610 0.0427 | 0.002 | 0.025 | 0.012 | 0.017 | 0.005 | 0.007 | 0.013 |
| 90.2 | A | 0.0277 0.0031 -0.0336 | 0.005 | 0.000 | 0.007 | -0.001 | -0.006 | 0.001 | 0.004 |
| 91.9 | A | 0.0627 0.0155 -0.0150 | 0.024 | 0.001 | 0.001 | -0.001 | -0.006 | 0.006 | 0.009 |
| 94.2 | A | 0.1155 0.0746 0.0284 | 0.079 | 0.033 | 0.005 | 0.013 | 0.019 | 0.051 | 0.039 |
| 95.0 | A | 0.0474 0.0157 0.0703 | 0.013 | 0.001 | 0.029 | 0.006 | 0.019 | 0.004 | 0.014 |
| 97.1 | A | 0.1717 0.0957 0.0284 | 0.164 | 0.051 | 0.004 | 0.015 | 0.027 | 0.091 | 0.073 |
| 98.9 | A | -0.0553 -0.0178 0.0024 | 0.016 | 0.002 | 0.000 | 0.000 | -0.001 | 0.005 | 0.006 |
| 100.7 | A | 0.0183 0.0120 -0.0373 | 0.002 | 0.001 | 0.007 | -0.002 | -0.004 | 0.001 | 0.003 |
| 102.7 | A | 0.0357 0.0058 -0.0082 | 0.006 | 0.000 | 0.000 | 0.000 | -0.001 | 0.001 | 0.002 |
| 104.8 | A | 0.0217 0.0279 0.0025 | 0.002 | 0.004 | 0.000 | 0.000 | 0.000 | 0.003 | 0.002 |
| 105.8 | A | -0.0789 -0.0350 -0.0545 | 0.029 | 0.006 | 0.014 | 0.009 | 0.020 | 0.013 | 0.016 |
| 107.2 | A | 0.0400 -0.0008 -0.1108 | 0.007 | 0.000 | 0.056 | 0.000 | -0.020 | 0.000 | 0.021 |
| 111.7 | A | 0.0627 0.0453 -0.0243 | 0.017 | 0.009 | 0.002 | -0.005 | -0.006 | 0.012 | 0.009 |
| 112.5 | A | 0.0525 -0.1235 0.0559 | 0.011 | 0.063 | 0.013 | -0.029 | 0.012 | -0.027 | 0.029 |
| 112.9 | A | 0.0978 -0.0352 -0.1196 | 0.039 | 0.005 | 0.059 | 0.017 | -0.048 | -0.014 | 0.034 |
| 114.7 | A | 0.0566 -0.0989 0.0456 | 0.013 | 0.039 | 0.008 | -0.018 | 0.010 | -0.022 | 0.020 |
| 116.4 | A | -0.1896 -0.0275 0.2248 | 0.139 | 0.003 | 0.196 | -0.024 | -0.165 | 0.020 | 0.113 |
| 122.6 | A | -0.1280 -0.2124 0.2436 | 0.057 | 0.157 | 0.207 | -0.181 | -0.109 | 0.095 | 0.141 |
| 124.2 | A | -0.0333 0.0237 -0.0564 | 0.004 | 0.002 | 0.011 | -0.005 | 0.006 | -0.003 | 0.006 |
| 127.0 | A | -0.1414 0.0392 0.0140 | 0.065 | 0.005 | 0.001 | 0.002 | -0.006 | -0.018 | 0.024 |
| 127.2 | A | 0.1286 -0.0728 -0.0402 | 0.054 | 0.017 | 0.005 | 0.009 | -0.017 | -0.030 | 0.025 |
| 129.7 | A | -0.0204 0.0539 -0.0564 | 0.001 | 0.009 | 0.010 | -0.009 | 0.004 | -0.003 | 0.007 |
| 132.9 | A | -0.0434 -0.0645 -0.1063 | 0.006 | 0.012 | 0.034 | 0.020 | 0.014 | 0.008 | 0.017 |
| 134.5 | A | -0.0773 -0.0222 -0.0217 | 0.017 | 0.001 | 0.001 | 0.001 | 0.005 | 0.005 | 0.007 |
| 135.4 | A | -0.0570 -0.0721 -0.1322 | 0.009 | 0.015 | 0.050 | 0.027 | 0.022 | 0.012 | 0.025 |
| 140.6 | A | -0.2811 -0.1953 -0.4975 | 0.210 | 0.101 | 0.657 | 0.258 | 0.371 | 0.146 | 0.323 |
| 145.6 | A | 0.0275 -0.0429 -0.0206 | 0.002 | 0.005 | 0.001 | 0.002 | -0.001 | -0.003 | 0.002 |
| 147.2 | A | -0.0953 -0.0605 -0.1612 | 0.022 | 0.009 | 0.063 | 0.024 | 0.037 | 0.014 | 0.031 |
| 150.2 | A | -0.0788 0.0907 -0.0295 | 0.014 | 0.019 | 0.002 | -0.006 | 0.005 | -0.017 | 0.012 |
| 151.0 | A | -0.0562 0.1820 0.0619 | 0.007 | 0.076 | 0.009 | 0.026 | -0.008 | -0.024 | 0.031 |
| 155.2 | A | 0.1383 -0.2459 0.0124 | 0.042 | 0.132 | 0.000 | -0.007 | 0.004 | -0.074 | 0.058 |
| 156.0 | A | 0.1056 -0.0365 0.1913 | 0.024 | 0.003 | 0.079 | -0.015 | 0.044 | -0.008 | 0.035 |
| 160.2 | A | -0.0493 -0.0871 -0.1860 | 0.005 | 0.016 | 0.071 | 0.033 | 0.019 | 0.009 | 0.030 |
| 164.4 | A | 0.0135 -0.0557 -0.0133 | 0.000 | 0.006 | 0.000 | 0.001 | 0.000 | -0.001 | 0.002 |
| 167.2 | A | 0.0297 -0.0215 0.0219 | 0.002 | 0.001 | 0.001 | -0.001 | 0.001 | -0.001 | 0.001 |
| 168.1 | A | 0.0506 -0.0324 0.0066 | 0.005 | 0.002 | 0.000 | 0.000 | 0.001 | -0.003 | 0.002 |
| 172.4 | A | -0.0396 0.0157 -0.0731 | 0.003 | 0.000 | 0.009 | -0.002 | 0.005 | -0.001 | 0.004 |
| 173.9 | A | -0.1254 -0.0413 -0.1446 | 0.027 | 0.003 | 0.036 | 0.010 | 0.031 | 0.009 | 0.022 |
| 175.8 | A | -0.0287 -0.0164 -0.0414 | 0.001 | 0.000 | 0.003 | 0.001 | 0.002 | 0.001 | 0.002 |
| 177.1 | A | 0.0592 -0.0744 -0.0857 | 0.006 | 0.009 | 0.012 | 0.011 | -0.008 | -0.007 | 0.009 |
| 179.6 | A | 0.0415 -0.1031 0.0488 | 0.003 | 0.017 | 0.004 | -0.008 | 0.003 | -0.007 | 0.008 |
| 179.7 | A | 0.0194 0.0304 0.1355 | 0.001 | 0.002 | 0.030 | 0.007 | 0.004 | 0.001 | 0.011 |
| 180.8 | A | 0.0146 -0.0108 -0.1220 | 0.000 | 0.000 | 0.024 | 0.002 | -0.003 | 0.000 | 0.008 |
| 185.9 | A | -0.0099 0.0065 -0.0317 | 0.000 | 0.000 | 0.002 | 0.000 | 0.000 | 0.000 | 0.001 |
| 187.3 | A | 0.0096 -0.1014 0.0476 | 0.000 | 0.015 | 0.003 | -0.007 | 0.001 | -0.001 | 0.006 |
| 192.6 | A | 0.1845 -0.2940 -0.0156 | 0.048 | 0.122 | 0.000 | 0.006 | -0.004 | -0.077 | 0.057 |
| 195.7 | A | 0.1086 0.0348 0.1830 | 0.016 | 0.002 | 0.046 | 0.009 | 0.027 | 0.005 | 0.021 |
| 200.0 | A | 0.0164 -0.0425 -0.0175 | 0.000 | 0.002 | 0.000 | 0.001 | 0.000 | -0.001 | 0.001 |
| 201.3 | A | -0.0515 -0.0117 -0.0569 | 0.003 | 0.000 | 0.004 | 0.001 | 0.004 | 0.001 | 0.003 |
| 209.2 | A | 0.1205 -0.1962 -0.0101 | 0.017 | 0.046 | 0.000 | 0.002 | -0.001 | -0.028 | 0.021 |
| 209.8 | A | -0.0267 0.0443 -0.0510 | 0.001 | 0.002 | 0.003 | -0.003 | 0.002 | -0.001 | 0.002 |
| 213.8 | A | -0.0022 0.0348 -0.0031 | 0.000 | 0.001 | 0.000 | 0.000 | 0.000 | 0.000 | 0.000 |
| 217.5 | A | -0.0172 -0.0068 0.0149 | 0.000 | 0.000 | 0.000 | 0.000 | 0.000 | 0.000 | 0.000 |
| 217.7 | A | -0.0565 0.0755 0.0094 | 0.004 | 0.006 | 0.000 | 0.001 | -0.001 | -0.005 | 0.003 |
| 219.2 | A | -0.0220 0.0174 -0.0058 | 0.001 | 0.000 | 0.000 | 0.000 | 0.000 | 0.000 | 0.000 |
| 222.6 | A | 0.0014 -0.0066 -0.0244 | 0.000 | 0.000 | 0.001 | 0.000 | 0.000 | 0.000 | 0.000 |
| 225.8 | A | 0.0615 0.0343 0.0643 | 0.004 | 0.001 | 0.004 | 0.002 | 0.004 | 0.002 | 0.003 |
| 227.2 | A | 0.0080 -0.0005 0.0227 | 0.000 | 0.000 | 0.001 | 0.000 | 0.000 | 0.000 | 0.000 |
| 228.8 | A | 0.0652 0.0487 0.1684 | 0.004 | 0.002 | 0.028 | 0.008 | 0.011 | 0.003 | 0.012 |
| 230.0 | A | -0.0135 0.0005 -0.0347 | 0.000 | 0.000 | 0.001 | 0.000 | 0.000 | 0.000 | 0.000 |
| 233.6 | A | -0.0280 0.0206 -0.0274 | 0.001 | 0.000 | 0.001 | -0.001 | 0.001 | -0.001 | 0.001 |
| 234.5 | A | 0.0057 -0.0081 -0.0130 | 0.000 | 0.000 | 0.000 | 0.000 | 0.000 | 0.000 | 0.000 |
| 236.4 | A | 0.0033 0.0060 0.0077 | 0.000 | 0.000 | 0.000 | 0.000 | 0.000 | 0.000 | 0.000 |
| 238.2 | A | -0.0033 0.0112 0.0108 | 0.000 | 0.000 | 0.000 | 0.000 | 0.000 | 0.000 | 0.000 |
| 240.5 | A | 0.0046 0.0395 -0.0139 | 0.000 | 0.001 | 0.000 | 0.000 | 0.000 | 0.000 | 0.001 |
| 242.0 | A | 0.0857 0.0381 0.0274 | 0.007 | 0.001 | 0.001 | 0.001 | 0.002 | 0.003 | 0.003 |
| 247.3 | A | 0.0405 -0.0941 0.0064 | 0.001 | 0.008 | 0.000 | -0.001 | 0.000 | -0.003 | 0.003 |
| 248.6 | A | 0.0747 -0.0637 -0.0183 | 0.005 | 0.003 | 0.000 | 0.001 | -0.001 | -0.004 | 0.003 |
| 254.0 | A | 0.0757 0.0688 -0.1416 | 0.005 | 0.004 | 0.016 | -0.008 | -0.009 | 0.004 | 0.008 |
| 258.1 | A | 0.0077 -0.0416 0.0184 | 0.000 | 0.001 | 0.000 | -0.001 | 0.000 | 0.000 | 0.001 |
| 260.2 | A | -0.1816 -0.0942 0.2341 | 0.026 | 0.007 | 0.042 | -0.017 | -0.033 | 0.013 | 0.025 |
| 264.3 | A | 0.0368 0.0574 -0.0646 | 0.001 | 0.002 | 0.003 | -0.003 | -0.002 | 0.002 | 0.002 |
| 276.1 | A | 0.0048 0.0023 -0.0002 | 0.000 | 0.000 | 0.000 | 0.000 | 0.000 | 0.000 | 0.000 |
| 304.0 | A | 0.0331 0.0210 -0.0309 | 0.001 | 0.000 | 0.001 | 0.000 | -0.001 | 0.000 | 0.000 |
| 308.3 | A | 0.0194 0.0004 -0.0277 | 0.000 | 0.000 | 0.000 | 0.000 | 0.000 | 0.000 | 0.000 |
| 313.3 | A | -0.0193 -0.0004 -0.0172 | 0.000 | 0.000 | 0.000 | 0.000 | 0.000 | 0.000 | 0.000 |
| 315.1 | A | 0.0753 0.0511 -0.0290 | 0.003 | 0.001 | 0.000 | -0.001 | -0.001 | 0.002 | 0.002 |
| 324.1 | A | 0.5536 0.3377 -0.6484 | 0.153 | 0.057 | 0.210 | -0.109 | -0.179 | 0.093 | 0.140 |
| 325.6 | A | 0.0312 0.0001 -0.0168 | 0.000 | 0.000 | 0.000 | 0.000 | 0.000 | 0.000 | 0.000 |
| 330.4 | A | 0.1093 -0.1508 -0.0101 | 0.006 | 0.011 | 0.000 | 0.001 | -0.001 | -0.008 | 0.006 |
| 331.9 | A | -0.0597 0.0720 0.0092 | 0.002 | 0.002 | 0.000 | 0.000 | 0.000 | -0.002 | 0.001 |
| 336.6 | A | -0.0424 -0.0039 0.0638 | 0.001 | 0.000 | 0.002 | 0.000 | -0.001 | 0.000 | 0.001 |
| 337.5 | A | -0.0116 0.0279 0.1299 | 0.000 | 0.000 | 0.008 | 0.002 | -0.001 | 0.000 | 0.003 |
| 343.3 | A | -0.0617 0.1106 -0.0111 | 0.002 | 0.005 | 0.000 | -0.001 | 0.000 | -0.003 | 0.002 |
| 344.4 | A | 0.0473 -0.0192 -0.0224 | 0.001 | 0.000 | 0.000 | 0.000 | 0.000 | 0.000 | 0.000 |
| 347.0 | A | -0.0346 0.0754 -0.0165 | 0.001 | 0.002 | 0.000 | -0.001 | 0.000 | -0.001 | 0.001 |
| 351.1 | A | -0.0105 -0.0106 0.0038 | 0.000 | 0.000 | 0.000 | 0.000 | 0.000 | 0.000 | 0.000 |
| 352.7 | A | 0.0356 0.0156 -0.0265 | 0.001 | 0.000 | 0.000 | 0.000 | 0.000 | 0.000 | 0.000 |
| 354.5 | A | -0.0611 -0.0407 0.0271 | 0.002 | 0.001 | 0.000 | 0.000 | -0.001 | 0.001 | 0.001 |
| 355.0 | A | -0.0274 -0.0022 0.0341 | 0.000 | 0.000 | 0.000 | 0.000 | 0.000 | 0.000 | 0.000 |
| 355.6 | A | -0.0610 -0.0365 0.1117 | 0.002 | 0.001 | 0.005 | -0.002 | -0.003 | 0.001 | 0.002 |
| 356.6 | A | 0.0334 0.0059 -0.0489 | 0.000 | 0.000 | 0.001 | 0.000 | -0.001 | 0.000 | 0.000 |
| 364.7 | A | -0.0545 0.0776 -0.0301 | 0.001 | 0.002 | 0.000 | -0.001 | 0.001 | -0.002 | 0.001 |
| 367.7 | A | -0.0017 0.0109 -0.0050 | 0.000 | 0.000 | 0.000 | 0.000 | 0.000 | 0.000 | 0.000 |
| 368.8 | A | -0.0566 0.0616 0.0280 | 0.001 | 0.001 | 0.000 | 0.001 | -0.001 | -0.001 | 0.001 |
| 369.6 | A | 0.0140 -0.0388 0.0138 | 0.000 | 0.001 | 0.000 | 0.000 | 0.000 | 0.000 | 0.000 |
| 370.0 | A | 0.0094 -0.0404 -0.0035 | 0.000 | 0.001 | 0.000 | 0.000 | 0.000 | 0.000 | 0.000 |
| 372.0 | A | -0.0313 0.0455 -0.0105 | 0.000 | 0.001 | 0.000 | 0.000 | 0.000 | -0.001 | 0.000 |
| 373.1 | A | -0.0253 0.0546 0.0132 | 0.000 | 0.001 | 0.000 | 0.000 | 0.000 | -0.001 | 0.000 |
| 374.6 | A | 0.0249 -0.0880 0.0285 | 0.000 | 0.003 | 0.000 | -0.001 | 0.000 | -0.001 | 0.001 |
| 377.1 | A | 0.0271 -0.0002 -0.0371 | 0.000 | 0.000 | 0.001 | 0.000 | 0.000 | 0.000 | 0.000 |
| 378.5 | A | 0.0014 0.0801 -0.0206 | 0.000 | 0.002 | 0.000 | -0.001 | 0.000 | 0.000 | 0.001 |
| 382.4 | A | -0.2629 0.4245 0.0051 | 0.025 | 0.065 | 0.000 | 0.001 | 0.000 | -0.040 | 0.030 |
| 488.2 | A | -0.2314 -0.1280 -0.3361 | 0.012 | 0.004 | 0.025 | 0.009 | 0.017 | 0.007 | 0.013 |
| 498.7 | A | 0.1257 0.1104 0.2632 | 0.003 | 0.003 | 0.015 | 0.006 | 0.007 | 0.003 | 0.007 |
| 501.8 | A | -0.1103 -0.0459 -0.1598 | 0.003 | 0.000 | 0.005 | 0.002 | 0.004 | 0.001 | 0.003 |
| 512.8 | A | 0.0554 0.0581 0.1174 | 0.001 | 0.001 | 0.003 | 0.001 | 0.001 | 0.001 | 0.001 |
| 523.4 | A | 0.0663 -0.0598 0.0614 | 0.001 | 0.001 | 0.001 | -0.001 | 0.001 | -0.001 | 0.001 |
| 531.3 | A | 0.0376 0.0348 0.1320 | 0.000 | 0.000 | 0.003 | 0.001 | 0.001 | 0.000 | 0.001 |
| 533.7 | A | 0.0061 0.0137 0.0997 | 0.000 | 0.000 | 0.002 | 0.000 | 0.000 | 0.000 | 0.001 |
| 539.5 | A | 0.0279 -0.0153 0.0593 | 0.000 | 0.000 | 0.001 | 0.000 | 0.000 | 0.000 | 0.000 |
| 550.1 | A | 0.0208 -0.1420 -0.0988 | 0.000 | 0.003 | 0.002 | 0.002 | 0.000 | -0.001 | 0.002 |
| 553.5 | A | -0.0415 0.0127 -0.0171 | 0.000 | 0.000 | 0.000 | 0.000 | 0.000 | 0.000 | 0.000 |
| 555.8 | A | -0.1142 0.1023 -0.0563 | 0.002 | 0.002 | 0.001 | -0.001 | 0.001 | -0.002 | 0.002 |
| 566.5 | A | 0.0221 -0.0043 0.0567 | 0.000 | 0.000 | 0.001 | 0.000 | 0.000 | 0.000 | 0.000 |
| 675.4 | A | 1.7045 1.0184 -1.5668 | 0.334 | 0.119 | 0.282 | -0.184 | -0.307 | 0.200 | 0.245 |
| 677.6 | A | -2.4124 -1.4508 2.2175 | 0.665 | 0.241 | 0.562 | -0.368 | -0.611 | 0.400 | 0.489 |
| 740.2 | A | -0.2215 0.4155 0.0051 | 0.005 | 0.017 | 0.000 | 0.000 | 0.000 | -0.009 | 0.007 |
| 744.7 | A | 0.0230 -0.2095 0.1224 | 0.000 | 0.004 | 0.001 | -0.002 | 0.000 | 0.000 | 0.002 |
| 761.1 | A | 0.1813 -0.3206 0.0543 | 0.003 | 0.009 | 0.000 | -0.002 | 0.001 | -0.005 | 0.004 |
| 761.8 | A | 0.1454 -0.2247 -0.0247 | 0.002 | 0.005 | 0.000 | 0.001 | 0.000 | -0.003 | 0.002 |
| 805.1 | A | -0.0326 -0.0477 0.0464 | 0.000 | 0.000 | 0.000 | 0.000 | 0.000 | 0.000 | 0.000 |
| 813.1 | A | -0.0739 0.0488 0.2041 | 0.000 | 0.000 | 0.003 | 0.001 | -0.001 | 0.000 | 0.001 |
| 823.0 | A | 0.9583 -1.7783 -0.0213 | 0.071 | 0.245 | 0.000 | 0.003 | -0.002 | -0.132 | 0.105 |
| 831.3 | A | -0.2684 -0.2879 -0.0504 | 0.005 | 0.006 | 0.000 | 0.001 | 0.001 | 0.006 | 0.004 |
| 832.3 | A | 0.9131 -0.8747 0.0642 | 0.063 | 0.058 | 0.000 | -0.004 | 0.004 | -0.061 | 0.040 |
| 837.2 | A | 0.2149 0.5522 0.0171 | 0.003 | 0.023 | 0.000 | 0.001 | 0.000 | 0.009 | 0.009 |
| 894.9 | A | -0.2202 0.4336 0.0277 | 0.003 | 0.012 | 0.000 | 0.001 | 0.000 | -0.006 | 0.005 |
| 900.5 | A | -0.0983 -0.0104 -0.1140 | 0.001 | 0.000 | 0.001 | 0.000 | 0.001 | 0.000 | 0.000 |
| 905.9 | A | -0.7010 -0.4156 -1.1536 | 0.031 | 0.011 | 0.085 | 0.031 | 0.052 | 0.019 | 0.043 |
| 910.7 | A | -0.0479 -0.0736 -0.1242 | 0.000 | 0.000 | 0.001 | 0.001 | 0.000 | 0.000 | 0.000 |
| 914.0 | A | -0.0205 0.0373 0.0393 | 0.000 | 0.000 | 0.000 | 0.000 | 0.000 | 0.000 | 0.000 |
| 919.4 | A | -0.3019 -0.5337 -0.9510 | 0.006 | 0.018 | 0.056 | 0.032 | 0.018 | 0.010 | 0.027 |
| 921.4 | A | -0.5674 0.2031 -0.6978 | 0.020 | 0.003 | 0.030 | -0.009 | 0.024 | -0.007 | 0.018 |
| 923.0 | A | -0.2471 -0.2582 -0.6771 | 0.004 | 0.004 | 0.028 | 0.011 | 0.010 | 0.004 | 0.012 |
| 928.4 | A | 0.2561 0.0835 0.3309 | 0.004 | 0.000 | 0.007 | 0.002 | 0.005 | 0.001 | 0.004 |
| 930.6 | A | -0.9114 -0.7053 -1.4348 | 0.050 | 0.030 | 0.125 | 0.061 | 0.079 | 0.039 | 0.068 |
| 937.5 | A | -0.0604 0.2649 -0.0137 | 0.000 | 0.004 | 0.000 | 0.000 | 0.000 | -0.001 | 0.001 |
| 938.0 | A | 0.0405 -0.0762 0.0458 | 0.000 | 0.000 | 0.000 | 0.000 | 0.000 | 0.000 | 0.000 |
| 939.7 | A | 0.8449 -0.6590 0.4991 | 0.042 | 0.026 | 0.015 | -0.020 | 0.025 | -0.033 | 0.028 |
| 940.6 | A | -0.1552 0.6366 0.3327 | 0.001 | 0.024 | 0.007 | 0.013 | -0.003 | -0.006 | 0.011 |
| 942.3 | A | 0.0791 -0.2298 0.3269 | 0.000 | 0.003 | 0.006 | -0.004 | 0.002 | -0.001 | 0.003 |
| 945.9 | A | 0.6811 -1.2521 -0.1444 | 0.027 | 0.092 | 0.001 | 0.011 | -0.006 | -0.050 | 0.040 |
| 951.5 | A | 0.1098 0.0440 0.2020 | 0.001 | 0.000 | 0.002 | 0.001 | 0.001 | 0.000 | 0.001 |
| 956.5 | A | -0.1346 0.1462 -0.0171 | 0.001 | 0.001 | 0.000 | 0.000 | 0.000 | -0.001 | 0.001 |
| 959.3 | A | -0.0171 -0.0249 -0.1044 | 0.000 | 0.000 | 0.001 | 0.000 | 0.000 | 0.000 | 0.000 |
| 968.0 | A | 0.1423 -0.3495 -0.2622 | 0.001 | 0.007 | 0.004 | 0.005 | -0.002 | -0.003 | 0.004 |
| 968.9 | A | -0.2347 0.2986 -0.2235 | 0.003 | 0.005 | 0.003 | -0.004 | 0.003 | -0.004 | 0.004 |
| 973.6 | A | -0.0211 -0.0133 -0.0804 | 0.000 | 0.000 | 0.000 | 0.000 | 0.000 | 0.000 | 0.000 |
| 976.1 | A | -0.0897 -0.0700 -0.0579 | 0.000 | 0.000 | 0.000 | 0.000 | 0.000 | 0.000 | 0.000 |
| 985.1 | A | 0.3120 -0.4839 0.0460 | 0.005 | 0.013 | 0.000 | -0.001 | 0.001 | -0.008 | 0.006 |

With ε∞, the static permittivity is:

```
 8.115   1.164  -0.732
 1.164   6.770  -0.435
-0.732  -0.435   7.635
```

Its principal values are 6.10, 7.18 and 9.24, with a mean of 7.51, of which the lattice gives 50%. It is the value at fixed cell shape, harmonic and at 0 K.

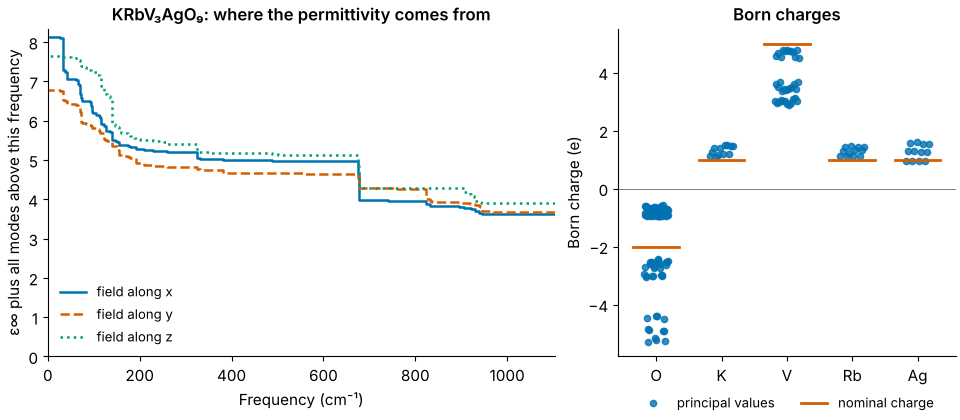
Left: the diagonal entries of the permittivity of ordering F1-3 (P1), as ε∞ plus what each real polar mode adds, summed from the highest mode down, so that they reach the static values at zero frequency. Right: the three principal values of the Born charge of each site, by element.

#### Longitudinal modes

A long longitudinal wave of polarisation carries its own field, which stiffens it. For a wave along the unit vector q, the dynamical matrix gains 4π(e²/4πε₀) (q·p)(q·p)′/(V q·ε∞·q) between any two polar modes. The table has the polar modes' frequencies in cm⁻¹, in order, without that field and for waves along each axis. A row needn't be one mode throughout, since the field mixes them.

| No field | q along x | q along y | q along z |
| --- | --- | --- | --- |
| 26.9 | 26.9 | 26.9 | 26.9 |
| 34.0 | 35.5 | 34.5 | 34.0 |
| 37.7 | 38.0 | 37.8 | 37.7 |
| 41.8 | 42.4 | 42.1 | 41.9 |
| 45.5 | 45.6 | 45.6 | 45.5 |
| 50.9 | 50.9 | 50.9 | 50.9 |
| 52.8 | 52.8 | 52.8 | 52.8 |
| 56.8 | 56.8 | 56.8 | 56.8 |
| 61.5 | 61.5 | 61.5 | 61.5 |
| 61.9 | 61.9 | 61.9 | 61.9 |
| 65.2 | 65.4 | 65.3 | 65.3 |
| 66.7 | 66.8 | 66.7 | 66.7 |
| 67.6 | 67.6 | 67.6 | 67.7 |
| 69.6 | 70.5 | 70.1 | 69.7 |
| 72.1 | 72.6 | 72.5 | 72.6 |
| 72.6 | 72.9 | 73.8 | 72.7 |
| 74.4 | 75.0 | 74.5 | 74.4 |
| 75.5 | 75.5 | 75.5 | 75.5 |
| 77.4 | 77.5 | 77.5 | 77.4 |
| 78.0 | 78.1 | 78.0 | 78.1 |
| 79.7 | 79.7 | 79.7 | 79.7 |
| 80.9 | 80.9 | 81.0 | 80.9 |
| 82.0 | 82.0 | 82.0 | 82.0 |
| 82.6 | 82.7 | 82.7 | 82.6 |
| 83.8 | 83.8 | 83.8 | 84.0 |
| 87.1 | 87.1 | 87.1 | 87.2 |
| 89.2 | 89.2 | 89.4 | 89.3 |
| 90.2 | 90.2 | 90.2 | 90.2 |
| 91.9 | 92.0 | 91.9 | 91.9 |
| 94.2 | 94.5 | 94.4 | 94.2 |
| 95.0 | 95.1 | 95.1 | 95.2 |
| 97.1 | 98.2 | 97.6 | 97.1 |
| 98.9 | 99.2 | 98.9 | 98.9 |
| 100.7 | 100.7 | 100.7 | 100.7 |
| 102.7 | 102.8 | 102.7 | 102.7 |
| 104.8 | 104.8 | 104.8 | 104.8 |
| 105.8 | 106.0 | 105.8 | 105.8 |
| 107.2 | 107.3 | 107.2 | 107.5 |
| 111.7 | 111.8 | 111.7 | 111.7 |
| 112.5 | 112.6 | 112.8 | 112.6 |
| 112.9 | 113.2 | 113.1 | 113.2 |
| 114.7 | 114.7 | 115.1 | 114.7 |
| 116.4 | 117.7 | 116.5 | 117.5 |
| 122.6 | 123.1 | 124.0 | 123.9 |
| 124.2 | 124.2 | 124.3 | 124.6 |
| 127.0 | 127.1 | 127.1 | 127.0 |
| 127.2 | 128.5 | 127.5 | 127.3 |
| 129.7 | 129.8 | 129.9 | 129.8 |
| 132.9 | 133.0 | 133.1 | 133.1 |
| 134.5 | 134.7 | 134.5 | 134.5 |
| 135.4 | 135.5 | 135.5 | 135.6 |
| 140.6 | 143.4 | 141.7 | 145.5 |
| 145.6 | 145.7 | 145.7 | 145.8 |
| 147.2 | 147.6 | 147.3 | 149.5 |
| 150.2 | 150.4 | 150.3 | 150.3 |
| 151.0 | 151.2 | 151.9 | 151.4 |
| 155.2 | 155.6 | 156.0 | 155.2 |
| 156.0 | 157.0 | 157.7 | 157.4 |
| 160.2 | 160.3 | 160.7 | 162.4 |
| 164.4 | 164.4 | 164.5 | 164.4 |
| 167.2 | 167.2 | 167.2 | 167.2 |
| 168.1 | 168.2 | 168.2 | 168.1 |
| 172.4 | 172.4 | 172.4 | 172.5 |
| 173.9 | 174.5 | 174.0 | 174.6 |
| 175.8 | 175.8 | 175.8 | 175.8 |
| 177.1 | 177.3 | 177.3 | 177.4 |
| 179.6 | 179.7 | 179.7 | 179.6 |
| 179.7 | 179.7 | 180.0 | 180.2 |
| 180.8 | 180.8 | 180.8 | 181.9 |
| 185.9 | 185.9 | 185.9 | 186.0 |
| 187.3 | 187.3 | 187.6 | 187.4 |
| 192.6 | 193.4 | 195.1 | 192.6 |
| 195.7 | 196.1 | 195.9 | 196.8 |
| 200.0 | 200.0 | 200.0 | 200.0 |
| 201.3 | 201.4 | 201.3 | 201.4 |
| 209.2 | 209.6 | 209.7 | 209.2 |
| 209.8 | 209.8 | 210.6 | 209.9 |
| 213.8 | 213.8 | 213.9 | 213.8 |
| 217.5 | 217.5 | 217.5 | 217.5 |
| 217.7 | 217.8 | 217.9 | 217.7 |
| 219.2 | 219.2 | 219.2 | 219.2 |
| 222.6 | 222.6 | 222.6 | 222.6 |
| 225.8 | 225.9 | 225.8 | 225.9 |
| 227.2 | 227.2 | 227.2 | 227.2 |
| 228.8 | 228.9 | 228.9 | 229.5 |
| 230.0 | 230.0 | 230.0 | 230.0 |
| 233.6 | 233.7 | 233.7 | 233.7 |
| 234.5 | 234.5 | 234.5 | 234.6 |
| 236.4 | 236.4 | 236.4 | 236.4 |
| 238.2 | 238.2 | 238.2 | 238.2 |
| 240.5 | 240.5 | 240.6 | 240.5 |
| 242.0 | 242.2 | 242.0 | 242.0 |
| 247.3 | 247.3 | 247.5 | 247.3 |
| 248.6 | 248.7 | 248.7 | 248.6 |
| 254.0 | 254.1 | 254.1 | 254.4 |
| 258.1 | 258.1 | 258.1 | 258.1 |
| 260.2 | 260.8 | 260.4 | 261.3 |
| 264.3 | 264.3 | 264.4 | 264.4 |
| 276.1 | 276.1 | 276.1 | 276.1 |
| 304.0 | 304.0 | 304.0 | 304.0 |
| 308.3 | 308.3 | 308.3 | 308.3 |
| 313.3 | 313.3 | 313.3 | 313.3 |
| 315.1 | 315.2 | 315.2 | 315.1 |
| 324.1 | 325.6 | 325.6 | 325.6 |
| 325.6 | 328.4 | 325.8 | 330.4 |
| 330.4 | 330.9 | 330.9 | 330.6 |
| 331.9 | 332.1 | 332.1 | 331.9 |
| 336.6 | 336.6 | 336.6 | 336.6 |
| 337.5 | 337.5 | 337.5 | 338.0 |
| 343.3 | 343.4 | 343.5 | 343.3 |
| 344.4 | 344.4 | 344.4 | 344.4 |
| 347.0 | 347.1 | 347.1 | 347.0 |
| 351.1 | 351.1 | 351.1 | 351.1 |
| 352.7 | 352.7 | 352.7 | 352.7 |
| 354.5 | 354.6 | 354.5 | 354.5 |
| 355.0 | 355.0 | 355.0 | 355.0 |
| 355.6 | 355.7 | 355.7 | 355.9 |
| 356.6 | 356.6 | 356.6 | 356.7 |
| 364.7 | 364.7 | 364.8 | 364.7 |
| 367.7 | 367.7 | 367.7 | 367.7 |
| 368.8 | 368.9 | 368.9 | 368.8 |
| 369.6 | 369.6 | 369.6 | 369.6 |
| 370.0 | 370.0 | 370.0 | 370.0 |
| 372.0 | 372.0 | 372.0 | 372.0 |
| 373.1 | 373.1 | 373.2 | 373.1 |
| 374.6 | 374.6 | 374.7 | 374.6 |
| 377.1 | 377.1 | 377.1 | 377.2 |
| 378.5 | 378.5 | 378.6 | 378.5 |
| 382.4 | 383.4 | 385.3 | 382.4 |
| 488.2 | 488.7 | 488.3 | 489.1 |
| 498.7 | 498.9 | 498.9 | 499.3 |
| 501.8 | 501.9 | 501.8 | 502.1 |
| 512.8 | 512.8 | 512.8 | 512.9 |
| 523.4 | 523.5 | 523.5 | 523.5 |
| 531.3 | 531.3 | 531.3 | 531.4 |
| 533.7 | 533.7 | 533.7 | 533.8 |
| 539.5 | 539.5 | 539.5 | 539.5 |
| 550.1 | 550.1 | 550.3 | 550.2 |
| 553.5 | 553.5 | 553.5 | 553.5 |
| 555.8 | 555.8 | 555.9 | 555.8 |
| 566.5 | 566.5 | 566.5 | 566.6 |
| 675.4 | 676.1 | 676.1 | 676.1 |
| 677.6 | 737.1 | 698.5 | 734.0 |
| 740.2 | 744.6 | 741.4 | 740.2 |
| 744.7 | 746.1 | 745.1 | 745.3 |
| 761.1 | 761.4 | 761.5 | 761.2 |
| 761.8 | 762.9 | 762.5 | 761.8 |
| 805.1 | 805.1 | 805.1 | 805.1 |
| 813.1 | 813.1 | 813.1 | 813.5 |
| 823.0 | 826.8 | 829.5 | 823.0 |
| 831.3 | 831.4 | 831.4 | 831.3 |
| 832.3 | 836.9 | 836.2 | 832.4 |
| 837.2 | 848.6 | 856.8 | 837.2 |
| 894.9 | 895.2 | 896.2 | 894.9 |
| 900.5 | 900.5 | 900.5 | 900.5 |
| 905.9 | 908.8 | 906.9 | 909.3 |
| 910.7 | 910.7 | 910.7 | 910.8 |
| 914.0 | 914.0 | 914.0 | 914.0 |
| 919.4 | 919.6 | 920.4 | 920.4 |
| 921.4 | 922.5 | 921.7 | 922.2 |
| 923.0 | 923.8 | 923.4 | 925.3 |
| 928.4 | 928.5 | 928.4 | 928.5 |
| 930.6 | 934.7 | 932.4 | 937.5 |
| 937.5 | 937.5 | 937.6 | 938.0 |
| 938.0 | 938.0 | 938.0 | 938.6 |
| 939.7 | 940.6 | 940.1 | 940.4 |
| 940.6 | 942.3 | 941.9 | 942.0 |
| 942.3 | 943.7 | 942.7 | 945.8 |
| 945.9 | 951.4 | 951.5 | 951.2 |
| 951.5 | 956.2 | 956.3 | 956.5 |
| 956.5 | 959.3 | 959.3 | 959.1 |
| 959.3 | 964.9 | 964.8 | 965.6 |
| 968.0 | 968.3 | 968.6 | 968.6 |
| 968.9 | 973.4 | 973.6 | 973.4 |
| 973.6 | 973.9 | 975.9 | 976.0 |
| 976.1 | 976.8 | 978.2 | 982.9 |
| 985.1 | 988.9 | 996.4 | 985.5 |

The Lyddane–Sachs–Teller relation checks the bookkeeping: the product of the squared frequencies with the field, over that without it, has to equal ε(0)/ε∞ along q. Along x the product is 2.245, and 8.115/3.615 = 2.245. Along y the product is 1.843, and 6.770/3.673 = 1.843. Along z the product is 1.956, and 7.635/3.903 = 1.956.

Over all directions the highest polar vibration reaches 1001 cm⁻¹, against 985 without the field.

#### Error bars

The response was calculated again on the same structure in HSE06, from a mesh of 2×2×2, to see how much rests on the functional. That run printed:

```
  ε∞ (high-frequency dielectric tensor):
        3.326160    -0.043746     0.000922
       -0.043746     3.369332    -0.003232
        0.000922    -0.003232     3.536412
  Born effective charges Z* (e; rows j = field, columns β = displacement):
    site 0:
        -1.62144    1.17640   -0.53156
         0.78924   -1.71801    0.56804
        -0.55325    0.90370   -1.28284
    site 1:
        -0.82787    0.23933    0.21160
         0.50423   -2.33994   -0.66541
         0.45116   -0.94875   -1.31498
    site 2:
        -1.57315    1.21710   -0.49326
         0.78662   -1.82159    0.56406
        -0.49973    0.95406   -1.30274
    site 3:
        -0.89955    0.32854    0.22468
         0.63547   -2.57798   -0.59506
         0.40868   -0.78686   -1.17032
    site 4:
        -1.40592   -1.27198    0.85114
        -0.94198   -2.73376    1.42212
         0.68596    1.73831   -2.16470
    site 5:
        -3.71549    0.42488    1.63297
         0.42951   -0.83729   -0.26875
         1.96056   -0.37093   -2.01691
    site 6:
        -1.49835   -1.55794    1.00434
        -1.11279   -3.43857    1.69731
         0.75214    1.87676   -1.99092
    site 7:
        -3.68242    0.36715    1.72341
         0.39293   -0.81861   -0.31231
         1.95906   -0.39788   -2.09733
    site 8:
        -1.50150   -0.28037   -0.75378
        -0.17827   -0.89970   -0.42913
        -0.81680   -0.51266   -2.15754
    site 9:
        -1.26795   -0.26073   -0.72447
        -0.23530   -0.90830   -0.11402
        -0.77928   -0.37293   -2.21584
    site 10:
        -1.52931   -0.35954   -0.76401
        -0.39275   -1.05137   -0.59460
        -0.69743   -0.48003   -1.88318
    site 11:
        -1.26746   -0.25693   -0.68996
        -0.24329   -0.92412   -0.17189
        -0.74688   -0.40085   -2.21722
    site 12:
        -1.64861    1.14338   -0.38304
         0.81312   -1.82665    0.50246
        -0.43894    0.76788   -1.18370
    site 13:
        -0.94126    0.36763    0.25460
         0.70465   -2.51019   -0.63480
         0.44543   -0.79317   -1.18295
    site 14:
        -1.72458    0.97405   -0.49718
         0.68736   -1.45025    0.47895
        -0.66082    0.82527   -1.27176
    site 15:
        -0.86156    0.25142    0.20538
         0.56616   -2.37692   -0.65476
         0.45941   -0.96316   -1.27158
    site 16:
        -1.59633   -1.66923    0.99335
        -1.21703   -3.29456    1.60832
         0.71931    1.74894   -1.93134
    site 17:
        -4.08712    0.12619    1.97965
        -0.31030   -0.79891    0.12420
         1.95034   -0.18393   -1.99819
    site 18:
        -1.44762   -1.34165    0.80525
        -0.98226   -2.76540    1.35702
         0.63572    1.66755   -2.02151
    site 19:
        -3.42673    0.10849    1.55848
        -0.22263   -0.78153    0.07836
         1.79708   -0.19510   -2.02941
    site 20:
        -1.50985   -0.27002   -0.75611
        -0.27639   -0.96710   -0.48215
        -0.69045   -0.41395   -1.92167
    site 21:
        -1.38431   -0.39443   -0.82864
        -0.37646   -1.14320   -0.42376
        -0.71078   -0.39024   -1.90863
    site 22:
        -1.48078   -0.22442   -0.73155
        -0.13470   -0.88539   -0.39367
        -0.79827   -0.45704   -2.17922
    site 23:
        -1.17090   -0.32761   -0.71250
        -0.41993   -1.18994   -0.44852
        -0.81297   -0.48325   -2.18457
    site 24:
        -1.77877    0.96430   -0.50023
         0.70679   -1.41592    0.47549
        -0.66590    0.81976   -1.31197
    site 25:
        -0.86085    0.38132    0.24039
         0.74007   -2.50804   -0.72018
         0.53246   -0.93097   -1.29880
    site 26:
        -1.87174    1.07760   -0.45557
         0.80599   -1.57476    0.49427
        -0.52998    0.72266   -1.21158
    site 27:
        -0.90361    0.43078    0.26451
         0.83272   -2.44580   -0.71692
         0.59589   -0.90235   -1.31471
    site 28:
        -1.10313   -0.92527    0.53175
        -0.92031   -3.51057    1.64525
         0.58099    1.92444   -2.03029
    site 29:
        -3.44843    0.15276    1.66756
        -0.21760   -0.79534    0.07909
         1.81611   -0.21532   -2.09140
    site 30:
        -1.10842   -0.94294    0.56330
        -0.94845   -3.38149    1.67960
         0.60328    1.93246   -2.14882
    site 31:
        -4.07870    0.18728    2.00258
        -0.29075   -0.78963    0.14356
         2.00391   -0.18063   -2.04231
    site 32:
        -1.19539   -0.29925   -0.44494
        -0.32055   -0.99309   -0.60275
        -0.70365   -0.52482   -2.19721
    site 33:
        -1.24792   -0.33098   -0.76205
        -0.41950   -1.16415   -0.43861
        -0.84524   -0.47901   -2.16987
    site 34:
        -1.20598   -0.30340   -0.48511
        -0.32478   -1.00667   -0.57652
        -0.71039   -0.51049   -2.19625
    site 35:
        -1.43668   -0.41576   -0.85858
        -0.39834   -1.11506   -0.42744
        -0.74094   -0.39999   -1.86579
    site 36:
         1.22751   -0.01464    0.10435
        -0.04187    1.20114    0.09039
         0.06586    0.07854    1.32873
    site 37:
         1.24720    0.08475    0.09640
         0.07930    1.15582    0.05335
         0.11108    0.06145    1.28926
    site 38:
         1.31790   -0.10064    0.11949
        -0.09341    1.41816    0.06555
         0.10497    0.06141    1.44533
    site 39:
         1.29426   -0.10158    0.11200
        -0.10022    1.39614    0.06569
         0.09284    0.05925    1.41429
    site 40:
         4.01019   -0.34313   -0.58740
         0.21594    3.54576   -0.18716
        -0.44448   -0.60585    4.14662
    site 41:
         3.85698    0.62089   -0.56421
        -0.33089    3.81349   -0.56931
        -0.89937   -0.09828    3.98482
    site 42:
         4.04704   -0.39439   -0.54816
         0.22742    3.60329   -0.16308
        -0.50771   -0.64430    4.05528
    site 43:
         4.03867    0.68071   -0.62885
         0.09741    3.75520   -0.36114
        -0.76463   -0.13845    3.84901
    site 44:
         4.12441   -0.05760   -0.60700
         0.62557    3.73797   -0.36255
        -0.54473   -0.62850    3.74752
    site 45:
         4.04425    0.71698   -0.64867
         0.02924    3.78383   -0.37237
        -0.78132   -0.16974    3.79388
    site 46:
         3.91279   -0.34640   -0.78032
         0.63188    3.68155   -0.33746
        -0.45347   -0.78447    4.03205
    site 47:
         3.84779    0.69980   -0.69140
        -0.37288    3.76926   -0.54262
        -0.95019   -0.04013    3.99169
    site 48:
         3.95645   -0.33456   -0.80258
         0.59881    3.71928   -0.27799
        -0.44368   -0.73775    4.00467
    site 49:
         3.65691    0.42714   -0.39803
        -0.08280    3.95740   -0.42940
        -0.71059   -0.06121    4.15337
    site 50:
         4.18128    0.04346   -0.62736
         0.60939    3.69291   -0.34651
        -0.44194   -0.58582    3.84098
    site 51:
         3.62744    0.40991   -0.38197
        -0.15864    4.02322   -0.42897
        -0.77400   -0.12759    4.07667
    site 52:
         1.21195   -0.01904    0.14700
        -0.00194    1.30202    0.02702
         0.11049    0.01892    1.37049
    site 53:
         1.29078    0.07945    0.10102
         0.08611    1.20777    0.05508
         0.11614    0.06097    1.34024
    site 54:
         1.27585   -0.03172    0.08261
        -0.04546    1.25038    0.12696
         0.06919    0.09242    1.35574
    site 55:
         1.21355   -0.02889    0.13777
        -0.01128    1.30511    0.04268
         0.10877    0.03036    1.35924
    site 56:
         1.20262   -0.12715    0.28390
        -0.09711    1.41010    0.08556
         0.27331    0.07705    1.54740
    site 57:
         1.27052   -0.13771    0.24158
        -0.15062    1.33701    0.20864
         0.22378    0.19688    1.58513
    site 58:
         1.19489   -0.09507    0.27785
        -0.08620    1.38013    0.10637
         0.27659    0.09699    1.53052
    site 59:
         1.25845   -0.11671    0.21958
        -0.13824    1.31287    0.20442
         0.20726    0.20039    1.53513
  Z* charge neutrality: 5.021e-6 e pre-enforcement
```

Its mean ε∞ is 3.4106, and its Born charges differ from the first run's by at most 0.215 e.

The mean of ε∞ is 3.73 ± 0.02. Worked out again, it changes by 0.014 with ε∞ raised by the program's estimate of its error. With the field's response in HSE06 instead it is 3.41, which the error bar leaves out.

The mean static permittivity is 7.51 ± 0.22. Worked out again, it changes by 0.044 with every frequency raised by 0.38%, as the tests moved the first frozen mode, with its noise added in quadrature; by 0.207 with the Born charges raised by the program's estimate of their error; by 0.014 with ε∞ raised by the program's estimate of its error. In quadrature those give 0.212. With the field's response in HSE06 instead it is 7.38, which the error bar leaves out.

The error bars are numerical, and rounded up. They leave out the functional's own error, which is usually the larger, and all effects of temperature.

Weighted over these orderings, which stand for 95% of the polymorph, the mean of ε∞ is 3.74 ± 0.02, with a spread among them of 0.01, and that of the static permittivity is 7.7 ± 0.3, with a spread among them of 0.1.

```
Our DFT code, r²SCAN, ε∞ and the Born charges: 60 atoms (C2/c at rest), 2×2×2 k-points, 500 eV, 4.4 min on one NVIDIA H100 GPU
Our DFT code, HSE06, ε∞ and the Born charges: 60 atoms (C2/c at rest), 2×2×2 k-points, 500 eV, 3.8 min on one NVIDIA H100 GPU
Our DFT code, r²SCAN, ε∞ and the Born charges: 60 atoms (P1 at rest), 2×2×2 k-points, 500 eV, 3.0 min on one NVIDIA GB200 GPU
Our DFT code, HSE06, ε∞ and the Born charges: 60 atoms (P1 at rest), 2×2×2 k-points, 500 eV, 150 s on one NVIDIA GB200 GPU
```

### Limits

The static value is harmonic, at 0 K and fixed cell shape, and leaves out any conduction by ions or electrons.

## Infrared spectrum and reflectivity: polymorph F1 of KRbV3AgO9

Polymorph F1 of KRbV3AgO9 has several orderings, and each that is calculated stands for those nearest to it. At 300 K, ordering F1-1 (C2/c) stands for 81% and ordering F1-3 (P1) stands for 14% of the polymorph. Orderings that stand for the other 5% weren't taken further.

### Ordering F1-1 (C2/c)

#### The lines

A vibration absorbs infrared light if it moves charge. Its dipole p is the sum over the atoms of the Born charge times the mass-weighted eigenvector over the root of the mass. The modes are from r²SCAN+rVV10 and the Born charges from r²SCAN, both in our DFT code. A line's strength, averaged over directions, is 974.88 |p|² in km/mol of cells, with p in e/√amu. For the strongest, at 678 cm⁻¹ (Bu), that is 974.88 × 19.15470 = 18673.5 km/mol, or 4668.4 for each of the cell's 4 formula units.

| cm⁻¹ | µm | Symmetry | Strength (km/mol per formula unit) | Share of all (%) | Share along x, y, z (%) | Kinetic energy and motion |
| --- | --- | --- | --- | --- | --- | --- |
| 31.2 | 320.0 | Bu (⊥ b) | 8.69 | 0.1 | 100 0 0 | Rb 45%, O 28%, Ag 15% |
| 43.1 | 232.3 | Au (∥ b) | 0.0056 | 0.0 | 0 100 0 | Rb 64%, O 16% |
| 48.6 | 205.8 | Bu (⊥ b) | 1.13 | 0.0 | 63 0 37 | O 39%, K 24%, V 18% |
| 52.6 | 190.0 | Au (∥ b) | 0.0719 | 0.0 | 0 100 0 | Ag 77% |
| 63.7 | 156.9 | Bu (⊥ b) | 6.56 | 0.1 | 57 0 43 | O 32%, V 22%, Rb 22% |
| 68.9 | 145.1 | Bu (⊥ b) | 12.8 | 0.1 | 50 0 50 | Ag 66% |
| 69.3 | 144.3 | Au (∥ b) | 7.92 | 0.1 | 0 100 0 | Ag 45%, O 32%, V 16% |
| 75.7 | 132.1 | Au (∥ b) | 1.24 | 0.0 | 0 100 0 | Rb 46%, O 23%, V 16% |
| 80.2 | 124.7 | Bu (⊥ b) | 0.605 | 0.0 | 6 0 94 | O 40%, Ag 36%, V 17% |
| 80.6 | 124.1 | Au (∥ b) | 1.07 | 0.0 | 0 100 0 | O 36%, V 26%, Ag 23% |
| 90.1 | 110.9 | Au (∥ b) | 0.918 | 0.0 | 0 100 0 | O 47%, V 28% |
| 94.5 | 105.8 | Bu (⊥ b) | 2.81 | 0.0 | 34 0 66 | O 30%, K 28%, V 21% |
| 95.5 | 104.7 | Bu (⊥ b) | 14.8 | 0.1 | 85 0 15 | Ag 37%, O 26%, K 17% |
| 99.6 | 100.4 | Au (∥ b) | 0.161 | 0.0 | 0 100 0 | O 42%, V 29%, Ag 26% |
| 102.4 | 97.7 | Bu (⊥ b) | 6.94 | 0.1 | 81 0 19 | O 31%, K 30%, Rb 22% |
| 106.4 | 94.0 | Au (∥ b) | 1.37 | 0.0 | 0 100 0 | Rb 33%, O 30%, K 22% |
| 108.2 | 92.5 | Bu (⊥ b) | 0.918 | 0.0 | 47 0 53 | Rb 63% |
| 109.7 | 91.2 | Bu (⊥ b) | 0.626 | 0.0 | 16 0 84 | O 34%, K 24% |
| 112.4 | 89.0 | Bu (⊥ b) | 49.5 | 0.5 | 28 0 72 | O 31%, K 31%, Rb 30% |
| 112.6 | 88.8 | Au (∥ b) | 2.81 | 0.0 | 0 100 0 | O 40%, Rb 30%, V 21% |
| 116.0 | 86.2 | Au (∥ b) | 2.17 | 0.0 | 0 100 0 | O 32%, Rb 31%, V 19% |
| 123.1 | 81.3 | Bu (⊥ b) | 16.2 | 0.2 | 34 0 66 | O 55%, K 19% |
| 125.9 | 79.4 | Au (∥ b) | 19.5 | 0.2 | 0 100 0 | O 39%, Rb 19%, V 16% |
| 130.3 | 76.8 | Bu (⊥ b) | 0.0872 | 0.0 | 54 0 46 | O 52%, K 39% |
| 145.4 | 68.8 | Bu (⊥ b) | 102 | 1.0 | 44 0 56 | K 41%, O 28%, V 15% |
| 148.4 | 67.4 | Au (∥ b) | 12.1 | 0.1 | 0 100 0 | O 71%, V 15% |
| 157.5 | 63.5 | Bu (⊥ b) | 36.1 | 0.3 | 18 0 82 | O 47%, K 21%, V 20% |
| 157.8 | 63.4 | Au (∥ b) | 11.3 | 0.1 | 0 100 0 | O 36%, K 26%, V 17% |
| 163.6 | 61.1 | Au (∥ b) | 4.29 | 0.0 | 0 100 0 | O 71%, V 16% |
| 169.6 | 59.0 | Au (∥ b) | 2.62 | 0.0 | 0 100 0 | O 75% |
| 170.6 | 58.6 | Bu (⊥ b) | 5.05 | 0.0 | 59 0 41 | O 57%, K 25% |
| 178.2 | 56.1 | Au (∥ b) | 0.0527 | 0.0 | 0 100 0 | O 74%, V 19% |
| 184.9 | 54.1 | Bu (⊥ b) | 13.7 | 0.1 | 0 0 100 | O 66%, K 15% |
| 185.2 | 54.0 | Au (∥ b) | 0.0137 | 0.0 | 0 100 0 | O 52%, K 35% |
| 189.1 | 52.9 | Au (∥ b) | 35.3 | 0.3 | 0 100 0 | K 40%, O 40% |
| 195.0 | 51.3 | Bu (⊥ b) | 6.96 | 0.1 | 40 0 60 | O 64%, K 24% |
| 209.4 | 47.8 | Au (∥ b) | 15.2 | 0.1 | 0 100 0 | O 90% |
| 209.4 | 47.8 | Bu (⊥ b) | 0.0891 | 0.0 | 66 0 34 | O 81%, V 17% |
| 217.1 | 46.1 | Au (∥ b) | 1.80 | 0.0 | 0 100 0 | O 68%, V 28% |
| 226.5 | 44.2 | Bu (⊥ b) | 3.14 | 0.0 | 12 0 88 | O 74%, V 19% |
| 227.6 | 43.9 | Bu (⊥ b) | 4.73 | 0.0 | 38 0 62 | O 53%, V 42% |
| 227.9 | 43.9 | Bu (⊥ b) | 2.07 | 0.0 | 18 0 82 | O 74%, V 21% |
| 238.2 | 42.0 | Au (∥ b) | 0.266 | 0.0 | 0 100 0 | O 66%, V 33% |
| 241.4 | 41.4 | Bu (⊥ b) | 2.91 | 0.0 | 89 0 11 | O 76%, V 19% |
| 248.6 | 40.2 | Au (∥ b) | 4.43 | 0.0 | 0 100 0 | O 59%, V 36% |
| 255.3 | 39.2 | Au (∥ b) | 1.31 | 0.0 | 0 100 0 | O 89% |
| 255.9 | 39.1 | Bu (⊥ b) | 33.2 | 0.3 | 39 0 61 | O 80% |
| 261.9 | 38.2 | Au (∥ b) | 0.202 | 0.0 | 0 100 0 | O 89% |
| 304.0 | 32.9 | Bu (⊥ b) | 0.0888 | 0.0 | 51 0 49 | O 86% |
| 313.8 | 31.9 | Bu (⊥ b) | 1.85 | 0.0 | 88 0 12 | O 89% |
| 323.4 | 30.9 | Bu (⊥ b) | 203 | 1.9 | 50 0 50 | O 78%, V 22% |
| 329.7 | 30.3 | Au (∥ b) | 12.6 | 0.1 | 0 100 0 | O 84%, V 16% |
| 336.3 | 29.7 | Bu (⊥ b) | 6.46 | 0.1 | 2 0 98 | O 83%, V 17% |
| 342.0 | 29.2 | Au (∥ b) | 1.35 | 0.0 | 0 100 0 | O 86% |
| 346.8 | 28.8 | Au (∥ b) | 2.97 | 0.0 | 0 100 0 | O 89% |
| 354.1 | 28.2 | Au (∥ b) | 0.0482 | 0.0 | 0 100 0 | O 78%, V 21% |
| 355.2 | 28.2 | Bu (⊥ b) | 6.70 | 0.1 | 63 0 37 | O 82%, V 17% |
| 356.2 | 28.1 | Bu (⊥ b) | 2.13 | 0.0 | 2 0 98 | O 92% |
| 367.1 | 27.2 | Au (∥ b) | 2.13 | 0.0 | 0 100 0 | O 92% |
| 370.8 | 27.0 | Bu (⊥ b) | 0.0484 | 0.0 | 32 0 68 | O 87% |
| 372.5 | 26.8 | Au (∥ b) | 0.0413 | 0.0 | 0 100 0 | O 92% |
| 375.1 | 26.7 | Bu (⊥ b) | 2.28 | 0.0 | 44 0 56 | O 87% |
| 382.4 | 26.1 | Au (∥ b) | 70.6 | 0.7 | 0 100 0 | O 83%, V 17% |
| 493.8 | 20.2 | Bu (⊥ b) | 83.3 | 0.8 | 35 0 65 | O 63%, V 37% |
| 503.3 | 19.9 | Au (∥ b) | 0.0378 | 0.0 | 0 100 0 | O 57%, V 43% |
| 523.3 | 19.1 | Au (∥ b) | 2.79 | 0.0 | 0 100 0 | O 53%, V 47% |
| 529.5 | 18.9 | Bu (⊥ b) | 4.08 | 0.0 | 20 0 80 | V 60%, O 40% |
| 553.1 | 18.1 | Au (∥ b) | 8.47 | 0.1 | 0 100 0 | V 59%, O 41% |
| 554.2 | 18.0 | Bu (⊥ b) | 7.36 | 0.1 | 20 0 80 | V 53%, O 47% |
| 677.7 | 14.8 | Bu (⊥ b) | 4668 | 44.4 | 61 0 39 | O 80%, V 20%; stretches V–O |
| 739.6 | 13.5 | Au (∥ b) | 64.6 | 0.6 | 0 100 0 | O 78%, V 21%; stretches V–O |
| 762.4 | 13.1 | Au (∥ b) | 58.2 | 0.6 | 0 100 0 | O 77%, V 23%; stretches V–O |
| 811.7 | 12.3 | Bu (⊥ b) | 18.4 | 0.2 | 0 0 100 | O 78%, V 22%; stretches V–O |
| 828.7 | 12.1 | Au (∥ b) | 1382 | 13.1 | 0 100 0 | O 78%, V 22%; stretches V–O |
| 836.2 | 12.0 | Bu (⊥ b) | 132 | 1.3 | 100 0 0 | O 76%, V 24%; stretches V–O |
| 895.0 | 11.2 | Au (∥ b) | 78.2 | 0.7 | 0 100 0 | O 68%, V 32%; stretches V–O |
| 907.0 | 11.0 | Bu (⊥ b) | 473 | 4.5 | 33 0 67 | O 74%, V 26%; stretches V–O |
| 921.9 | 10.8 | Au (∥ b) | 110 | 1.0 | 0 100 0 | O 90%; stretches V–O |
| 922.2 | 10.8 | Bu (⊥ b) | 669 | 6.4 | 25 0 75 | O 67%, V 33%; stretches V–O |
| 932.9 | 10.7 | Bu (⊥ b) | 945 | 9.0 | 39 0 61 | O 71%, V 29%; stretches V–O |
| 939.7 | 10.6 | Bu (⊥ b) | 12.6 | 0.1 | 67 0 33 | O 88%; stretches V–O |
| 941.2 | 10.6 | Au (∥ b) | 238 | 2.3 | 0 100 0 | O 81%, V 19%; stretches V–O |
| 942.4 | 10.6 | Bu (⊥ b) | 38.1 | 0.4 | 2 0 98 | O 76%, V 24%; stretches V–O |
| 946.2 | 10.6 | Au (∥ b) | 609 | 5.8 | 0 100 0 | O 71%, V 29%; stretches V–O |
| 965.9 | 10.4 | Bu (⊥ b) | 28.2 | 0.3 | 6 0 94 | O 79%, V 21%; stretches V–O |
| 968.6 | 10.3 | Au (∥ b) | 72.4 | 0.7 | 0 100 0 | O 80%, V 20%; stretches V–O |
| 983.1 | 10.2 | Au (∥ b) | 51.4 | 0.5 | 0 100 0 | O 69%, V 31%; stretches V–O |

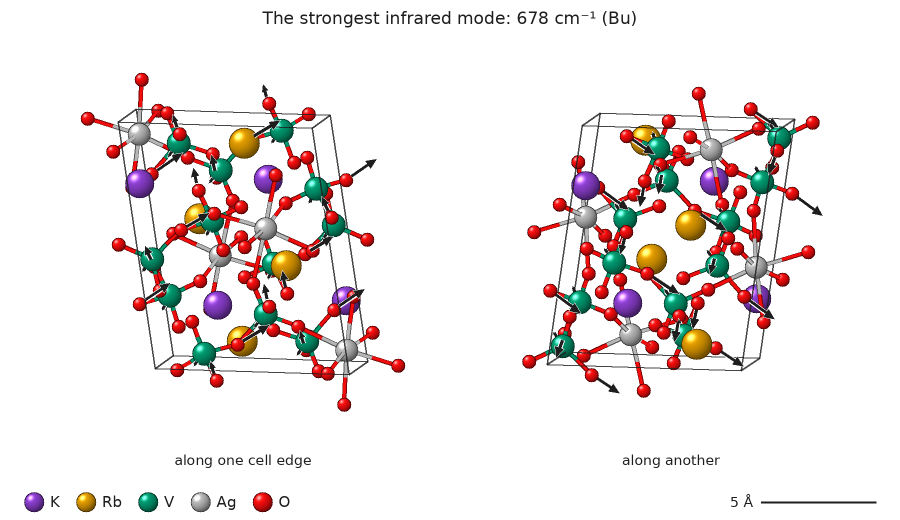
The strongest infrared mode of ordering F1-1 (C2/c), at 678 cm⁻¹ (Bu). Its kinetic energy and motion: O 80%, V 20%; stretches V–O. The arrows give the atoms' displacements, much enlarged and seen along two edges of the cell. Those under 15% of the largest are left out.

#### The spectrum

A line's oscillator tensor is S(αβ) = 4π(e²/4πε₀) p(α) p(β)/V, with e²/4πε₀ = 14.400 eV Å and V = 937.41 Å³, times 521.47² to put it in cm⁻². With ε∞, from the permittivity's run, in the last row:

| cm⁻¹ | S xx | yy | zz | yz | xz | xy |
| --- | --- | --- | --- | --- | --- | --- |
| 31.2 | 1864 | 0 | 8 | 0 | 122 | 0 |
| 43.1 | 0 | 1 | 0 | 0 | 0 | 0 |
| 48.6 | 153 | 0 | 90 | 0 | -118 | 0 |
| 52.6 | 0 | 15 | 0 | 0 | 0 | 0 |
| 63.7 | 800 | 0 | 614 | 0 | 701 | 0 |
| 68.9 | 1374 | 0 | 1378 | 0 | 1376 | 0 |
| 69.3 | 0 | 1706 | 0 | 0 | 0 | 0 |
| 75.7 | 0 | 266 | 0 | 0 | 0 | 0 |
| 80.2 | 8 | 0 | 123 | 0 | -31 | 0 |
| 80.6 | 0 | 230 | 0 | 0 | 0 | 0 |
| 90.1 | 0 | 198 | 0 | 0 | 0 | 0 |
| 94.5 | 205 | 0 | 400 | 0 | 286 | 0 |
| 95.5 | 2721 | 0 | 466 | 0 | -1127 | 0 |
| 99.6 | 0 | 35 | 0 | 0 | 0 | 0 |
| 102.4 | 1204 | 0 | 290 | 0 | -591 | 0 |
| 106.4 | 0 | 294 | 0 | 0 | 0 | 0 |
| 108.2 | 93 | 0 | 104 | 0 | -99 | 0 |
| 109.7 | 22 | 0 | 113 | 0 | 50 | 0 |
| 112.4 | 3018 | 0 | 7641 | 0 | 4802 | 0 |
| 112.6 | 0 | 605 | 0 | 0 | 0 | 0 |
| 116.0 | 0 | 467 | 0 | 0 | 0 | 0 |
| 123.1 | 1201 | 0 | 2289 | 0 | 1658 | 0 |
| 125.9 | 0 | 4210 | 0 | 0 | 0 | 0 |
| 130.3 | 10 | 0 | 9 | 0 | 9 | 0 |
| 145.4 | 9654 | 0 | 12295 | 0 | -10895 | 0 |
| 148.4 | 0 | 2599 | 0 | 0 | 0 | 0 |
| 157.5 | 1424 | 0 | 6348 | 0 | -3007 | 0 |
| 157.8 | 0 | 2441 | 0 | 0 | 0 | 0 |
| 163.6 | 0 | 924 | 0 | 0 | 0 | 0 |
| 169.6 | 0 | 565 | 0 | 0 | 0 | 0 |
| 170.6 | 642 | 0 | 447 | 0 | -535 | 0 |
| 178.2 | 0 | 11 | 0 | 0 | 0 | 0 |
| 184.9 | 14 | 0 | 2930 | 0 | -200 | 0 |
| 185.2 | 0 | 3 | 0 | 0 | 0 | 0 |
| 189.1 | 0 | 7601 | 0 | 0 | 0 | 0 |
| 195.0 | 593 | 0 | 905 | 0 | -733 | 0 |
| 209.4 | 0 | 3267 | 0 | 0 | 0 | 0 |
| 209.4 | 13 | 0 | 7 | 0 | -9 | 0 |
| 217.1 | 0 | 388 | 0 | 0 | 0 | 0 |
| 226.5 | 82 | 0 | 594 | 0 | -220 | 0 |
| 227.6 | 391 | 0 | 627 | 0 | -495 | 0 |
| 227.9 | 79 | 0 | 368 | 0 | -170 | 0 |
| 238.2 | 0 | 57 | 0 | 0 | 0 | 0 |
| 241.4 | 559 | 0 | 68 | 0 | -195 | 0 |
| 248.6 | 0 | 954 | 0 | 0 | 0 | 0 |
| 255.3 | 0 | 282 | 0 | 0 | 0 | 0 |
| 255.9 | 2806 | 0 | 4355 | 0 | 3496 | 0 |
| 261.9 | 0 | 43 | 0 | 0 | 0 | 0 |
| 304.0 | 10 | 0 | 9 | 0 | -10 | 0 |
| 313.8 | 350 | 0 | 49 | 0 | 131 | 0 |
| 323.4 | 21920 | 0 | 21767 | 0 | 21844 | 0 |
| 329.7 | 0 | 2724 | 0 | 0 | 0 | 0 |
| 336.3 | 25 | 0 | 1367 | 0 | 185 | 0 |
| 342.0 | 0 | 291 | 0 | 0 | 0 | 0 |
| 346.8 | 0 | 639 | 0 | 0 | 0 | 0 |
| 354.1 | 0 | 10 | 0 | 0 | 0 | 0 |
| 355.2 | 904 | 0 | 538 | 0 | 697 | 0 |
| 356.2 | 9 | 0 | 449 | 0 | 65 | 0 |
| 367.1 | 0 | 458 | 0 | 0 | 0 | 0 |
| 370.8 | 3 | 0 | 7 | 0 | 5 | 0 |
| 372.5 | 0 | 9 | 0 | 0 | 0 | 0 |
| 375.1 | 215 | 0 | 275 | 0 | 243 | 0 |
| 382.4 | 0 | 15215 | 0 | 0 | 0 | 0 |
| 493.8 | 6245 | 0 | 11704 | 0 | -8549 | 0 |
| 503.3 | 0 | 8 | 0 | 0 | 0 | 0 |
| 523.3 | 0 | 600 | 0 | 0 | 0 | 0 |
| 529.5 | 175 | 0 | 703 | 0 | -351 | 0 |
| 553.1 | 0 | 1824 | 0 | 0 | 0 | 0 |
| 554.2 | 314 | 0 | 1272 | 0 | -632 | 0 |
| 677.7 | 613730 | 0 | 391735 | 0 | 490326 | 0 |
| 739.6 | 0 | 13924 | 0 | 0 | 0 | 0 |
| 762.4 | 0 | 12527 | 0 | 0 | 0 | 0 |
| 811.7 | 4 | 0 | 3960 | 0 | -118 | 0 |
| 828.7 | 0 | 297673 | 0 | 0 | 0 | 0 |
| 836.2 | 28439 | 0 | 38 | 0 | -1046 | 0 |
| 895.0 | 0 | 16850 | 0 | 0 | 0 | 0 |
| 907.0 | 33447 | 0 | 68350 | 0 | -47814 | 0 |
| 921.9 | 0 | 23744 | 0 | 0 | 0 | 0 |
| 922.2 | 36272 | 0 | 107744 | 0 | -62514 | 0 |
| 932.9 | 79991 | 0 | 123622 | 0 | -99442 | 0 |
| 939.7 | 1820 | 0 | 885 | 0 | -1269 | 0 |
| 941.2 | 0 | 51257 | 0 | 0 | 0 | 0 |
| 942.4 | 126 | 0 | 8075 | 0 | 1009 | 0 |
| 946.2 | 0 | 131061 | 0 | 0 | 0 | 0 |
| 965.9 | 374 | 0 | 5702 | 0 | -1460 | 0 |
| 968.6 | 0 | 15588 | 0 | 0 | 0 | 0 |
| 983.1 | 0 | 11070 | 0 | 0 | 0 | 0 |
| ε∞ | 3.589 | 3.741 | 3.901 | 0.000 | -0.040 | 0.000 |

Each line is a damped oscillator, which adds S/(ω₀² − ω² − iγω) to ε∞. A harmonic calculation gives no γ, so for drawing and tabulating the curves it is set to 3 cm⁻¹ plus 2% of ω₀, which is a setting and not a result. The peaks' heights rest on that, and their areas don't. With the complex index N = √ε, the reflectivity at normal incidence is |(N − 1)/(N + 1)|² and the absorption coefficient is 4πω Im N, with ω in cm⁻¹. Where a line is strong enough for its longitudinal frequency to lie well above it compared with the damping, the real part of the permittivity along its polarisation is negative over much of the range between the two, so light of that polarisation is strongly reflected there (a reststrahlen band), with a peak reflectivity that depends on the assumed damping. The permittivity has off-diagonal entries, which mix the polarisations, so these curves from its diagonal are approximate.

| cm⁻¹ | ε xx (real, imaginary) | ε yy (real, imaginary) | ε zz (real, imaginary) | Reflectivity along x, y, z (%) | Mean absorption (cm⁻¹) |
| --- | --- | --- | --- | --- | --- |
| 15 | 9.85, 0.20 | 6.12, 0.01 | 7.94, 0.02 | 26.7 18.0 22.7 | 2.35 |
| 30 | 15.65, 11.53 | 6.23, 0.03 | 8.16, 0.10 | 41.9 18.3 23.2 | 176 |
| 45 | 6.53, 0.57 | 6.51, 0.08 | 8.69, 0.22 | 19.3 19.1 24.3 | 30.8 |
| 60 | 8.93, 1.15 | 7.41, 0.35 | 10.07, 0.91 | 25.1 21.4 27.2 | 101 |
| 75 | 5.58, 0.82 | 4.74, 1.58 | 6.83, 0.80 | 16.7 15.2 20.2 | 214 |
| 90 | 9.27, 1.37 | 5.61, 0.67 | 9.34, 0.73 | 25.9 16.7 25.8 | 183 |
| 105 | 5.62, 2.30 | 6.76, 0.77 | 11.41, 2.18 | 18.8 19.9 30.0 | 416 |
| 120 | 5.32, 1.65 | 7.26, 1.55 | 5.62, 3.20 | 16.9 21.7 20.6 | 649 |
| 135 | 7.31, 1.10 | 4.42, 0.78 | 8.43, 1.59 | 21.5 13.1 24.3 | 374 |
| 150 | 0.32, 3.53 | 4.55, 2.82 | 0.79, 5.19 | 24.1 17.6 28.5 | 2134 |
| 165 | 3.23, 0.67 | 3.83, 1.57 | 1.33, 1.51 | 8.6 12.6 7.6 | 803 |
| 180 | 4.09, 0.24 | 5.80, 0.95 | 4.42, 1.13 | 11.5 17.5 13.5 | 393 |
| 195 | 4.64, 0.55 | 2.06, 1.67 | 3.48, 1.07 | 13.6 8.7 10.3 | 779 |
| 210 | 4.96, 0.13 | 3.12, 2.36 | 4.37, 0.23 | 14.5 13.4 12.5 | 627 |
| 225 | 5.42, 0.33 | 3.39, 0.25 | 5.19, 0.82 | 16.0 8.8 15.5 | 301 |
| 240 | 5.60, 0.43 | 4.05, 0.21 | 5.13, 0.32 | 16.6 11.3 15.1 | 214 |
| 255 | 5.66, 1.39 | 3.91, 0.34 | 5.47, 2.10 | 17.5 10.9 18.1 | 870 |
| 270 | 5.32, 0.20 | 4.18, 0.08 | 4.82, 0.27 | 15.6 11.8 14.0 | 140 |
| 285 | 5.86, 0.17 | 4.40, 0.06 | 5.49, 0.19 | 17.3 12.6 16.2 | 108 |
| 300 | 6.57, 0.35 | 4.60, 0.07 | 6.26, 0.35 | 19.3 13.3 18.4 | 192 |
| 315 | 8.32, 1.91 | 4.87, 0.14 | 8.12, 1.82 | 24.3 14.2 23.8 | 894 |
| 330 | 1.99, 2.46 | 4.76, 0.95 | 1.96, 2.59 | 12.9 14.3 13.7 | 2467 |
| 345 | 4.04, 0.42 | 4.72, 0.40 | 3.63, 0.51 | 11.4 13.7 10.0 | 482 |
| 360 | 4.51, 0.30 | 5.12, 0.31 | 4.18, 0.34 | 13.0 15.0 11.9 | 337 |
| 375 | 4.92, 0.18 | 6.07, 1.35 | 4.61, 0.20 | 14.3 18.6 13.3 | 563 |
| 390 | 5.18, 0.10 | 2.65, 1.26 | 4.88, 0.10 | 15.2 8.1 14.2 | 689 |
| 405 | 5.41, 0.09 | 3.64, 0.22 | 5.11, 0.08 | 15.9 9.8 14.9 | 162 |
| 420 | 5.61, 0.09 | 4.02, 0.10 | 5.31, 0.08 | 16.5 11.2 15.6 | 106 |
| 435 | 5.80, 0.09 | 4.21, 0.06 | 5.50, 0.09 | 17.1 11.9 16.2 | 97.0 |
| 450 | 6.02, 0.11 | 4.35, 0.05 | 5.72, 0.11 | 17.7 12.4 16.8 | 105 |
| 465 | 6.27, 0.14 | 4.45, 0.04 | 5.99, 0.16 | 18.4 12.7 17.6 | 139 |
| 480 | 6.63, 0.28 | 4.54, 0.04 | 6.46, 0.41 | 19.4 13.0 19.0 | 292 |
| 495 | 6.30, 1.07 | 4.63, 0.04 | 5.60, 1.87 | 18.9 13.3 18.0 | 1272 |
| 510 | 6.39, 0.28 | 4.72, 0.06 | 5.50, 0.37 | 18.8 13.7 16.2 | 314 |
| 525 | 6.83, 0.23 | 4.75, 0.13 | 6.00, 0.27 | 20.0 13.8 17.7 | 284 |
| 540 | 7.22, 0.24 | 4.85, 0.10 | 6.29, 0.24 | 21.0 14.1 18.5 | 261 |
| 555 | 7.66, 0.31 | 4.77, 0.26 | 6.57, 0.36 | 22.0 13.9 19.3 | 433 |
| 570 | 8.20, 0.35 | 4.83, 0.08 | 6.93, 0.26 | 23.3 14.0 20.2 | 308 |
| 585 | 8.91, 0.45 | 4.94, 0.06 | 7.45, 0.31 | 24.8 14.4 21.5 | 359 |
| 600 | 9.86, 0.63 | 5.05, 0.06 | 8.10, 0.42 | 26.8 14.7 23.1 | 473 |
| 615 | 11.23, 0.95 | 5.15, 0.07 | 9.01, 0.63 | 29.3 15.1 25.1 | 672 |
| 630 | 13.37, 1.62 | 5.26, 0.07 | 10.41, 1.05 | 32.8 15.4 27.9 | 1053 |
| 645 | 17.21, 3.31 | 5.39, 0.09 | 12.89, 2.13 | 37.9 15.8 32.3 | 1924 |
| 660 | 25.22, 9.85 | 5.54, 0.10 | 18.04, 6.30 | 46.6 16.3 40.0 | 4743 |
| 675 | 20.33, 49.50 | 5.71, 0.13 | 14.95, 31.62 | 63.5 16.8 56.5 | 20538 |
| 690 | -21.04, 17.06 | 5.93, 0.16 | -11.42, 10.91 | 78.0 17.5 70.1 | 24937 |
| 705 | -10.85, 4.63 | 6.23, 0.23 | -4.89, 2.98 | 80.6 18.3 67.7 | 16875 |
| 720 | -5.93, 2.05 | 6.65, 0.40 | -1.70, 1.34 | 79.5 19.5 53.4 | 11876 |
| 735 | -3.30, 1.16 | 7.07, 1.16 | 0.01, 0.77 | 75.5 21.0 17.1 | 8242 |
| 750 | -1.68, 0.76 | 6.69, 1.08 | 1.10, 0.52 | 66.5 20.0 1.5 | 5579 |
| 765 | -0.55, 0.55 | 6.78, 1.42 | 1.87, 0.40 | 44.7 20.4 2.9 | 3939 |
| 780 | 0.31, 0.45 | 7.63, 1.01 | 2.48, 0.34 | 8.4 22.2 5.2 | 2069 |
| 795 | 1.03, 0.42 | 9.28, 1.59 | 3.02, 0.35 | 1.0 26.0 7.4 | 1872 |
| 810 | 1.72, 0.50 | 12.12, 4.09 | 3.41, 0.53 | 2.6 32.3 9.1 | 3084 |
| 825 | 2.46, 1.02 | 10.80, 16.24 | 3.69, 0.39 | 6.7 45.0 10.1 | 8656 |
| 840 | 1.45, 1.77 | -4.09, 8.02 | 4.22, 0.39 | 9.2 52.3 12.0 | 11602 |
| 855 | 1.77, 0.68 | -0.72, 2.47 | 4.84, 0.49 | 3.4 30.0 14.2 | 5898 |
| 870 | 2.54, 0.56 | 1.55, 1.37 | 5.66, 0.75 | 5.8 6.6 16.9 | 3065 |
| 885 | 3.38, 0.82 | 3.12, 1.42 | 6.92, 1.47 | 9.5 10.1 20.8 | 3306 |
| 900 | 4.28, 2.08 | 3.61, 1.84 | 8.48, 4.21 | 15.0 12.7 27.2 | 6265 |
| 915 | 3.53, 3.54 | 4.96, 2.39 | 6.55, 7.78 | 18.5 17.4 31.8 | 10447 |
| 930 | 1.37, 5.34 | 5.66, 4.30 | 0.75, 10.16 | 27.4 23.2 41.0 | 17381 |
| 945 | -1.15, 2.35 | 1.90, 9.02 | -3.08, 4.44 | 35.7 36.8 49.6 | 21161 |
| 960 | -0.10, 0.84 | -1.65, 3.83 | -1.27, 1.74 | 20.4 39.4 40.7 | 14884 |
| 975 | 0.59, 0.43 | -0.69, 2.05 | -0.25, 0.91 | 3.1 29.7 24.6 | 9105 |
| 990 | 1.04, 0.26 | -0.14, 1.11 | 0.53, 0.49 | 0.4 20.4 4.2 | 5110 |
| 1005 | 1.34, 0.18 | 0.59, 0.54 | 1.06, 0.32 | 0.7 3.8 0.6 | 2332 |
| 1020 | 1.57, 0.14 | 1.11, 0.33 | 1.44, 0.23 | 1.3 0.7 1.0 | 1294 |
| 1035 | 1.75, 0.11 | 1.48, 0.23 | 1.72, 0.17 | 2.0 1.2 1.9 | 866 |
| 1050 | 1.89, 0.09 | 1.75, 0.17 | 1.93, 0.14 | 2.5 2.0 2.7 | 637 |
| 1065 | 2.01, 0.07 | 1.96, 0.13 | 2.11, 0.11 | 3.0 2.8 3.4 | 496 |
| 1080 | 2.12, 0.06 | 2.13, 0.11 | 2.26, 0.09 | 3.4 3.5 4.0 | 401 |
| 1095 | 2.21, 0.05 | 2.27, 0.09 | 2.38, 0.08 | 3.8 4.1 4.6 | 334 |
| 1110 | 2.29, 0.05 | 2.38, 0.08 | 2.48, 0.07 | 4.2 4.6 5.0 | 284 |
| 1125 | 2.36, 0.04 | 2.48, 0.07 | 2.58, 0.06 | 4.5 5.0 5.4 | 246 |
| 1140 | 2.42, 0.04 | 2.57, 0.06 | 2.66, 0.05 | 4.7 5.4 5.7 | 215 |
| 1155 | 2.48, 0.03 | 2.65, 0.05 | 2.73, 0.04 | 5.0 5.7 6.0 | 191 |

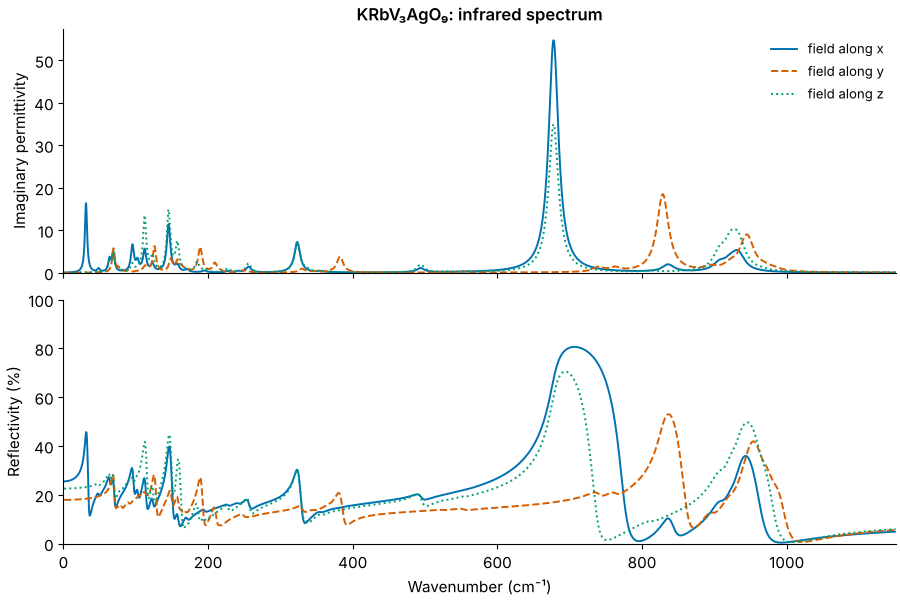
The imaginary permittivity (top) and the reflectivity at normal incidence (bottom) of ordering F1-1 (C2/c), for light polarised along each Cartesian axis. Each line has an assumed width of 3 cm⁻¹ plus 2% of its frequency.

Without damping, the widest bands of negative permittivity are 678–774 cm⁻¹ along x; 829–861 cm⁻¹ along y; 678–736 cm⁻¹ along z.

#### Error bars

The whole strength is 10524 ± 607 km/mol per formula unit. Worked out again, it changes by 606.5 with the Born charges raised by the program's estimate of their error. With the field's response in HSE06 instead it is 11241 km/mol per formula unit, which the error bar leaves out.

The error bars are numerical, and rounded up. They leave out the functional's own error, which is usually the larger, and all effects of temperature.

### Ordering F1-3 (P1)

#### The lines

A vibration absorbs infrared light if it moves charge. Its dipole p is the sum over the atoms of the Born charge times the mass-weighted eigenvector over the root of the mass. The modes are from r²SCAN+rVV10 and the Born charges from r²SCAN, both in our DFT code. A line's strength, averaged over directions, is 974.88 |p|² in km/mol of cells, with p in e/√amu. For the strongest, at 678 cm⁻¹ (A), that is 974.88 × 12.84216 = 12519.6 km/mol, or 3129.9 for each of the cell's 4 formula units.

| cm⁻¹ | µm | Symmetry | Strength (km/mol per formula unit) | Share of all (%) | Share along x, y, z (%) | Kinetic energy and motion |
| --- | --- | --- | --- | --- | --- | --- |
| 26.9 | 371.7 | A | 0.0871 | 0.0 | 71 28 1 | Rb 35%, V 26%, O 23% |
| 34.0 | 294.5 | A | 5.51 | 0.1 | 77 22 0 | Rb 43%, O 26%, Ag 18% |
| 37.7 | 265.0 | A | 0.726 | 0.0 | 69 31 0 | Rb 33%, O 26%, Ag 24% |
| 41.8 | 239.1 | A | 2.08 | 0.0 | 64 30 6 | Rb 36%, O 31% |
| 45.5 | 219.6 | A | 0.0518 | 0.0 | 47 53 0 | Rb 30%, O 23%, Ag 22% |
| 50.9 | 196.6 | A | 0.296 | 0.0 | 45 18 37 | Ag 46%, O 26% |
| 52.8 | 189.5 | A | 0.0543 | 0.0 | 25 50 24 | Ag 63% |
| 56.8 | 176.2 | A | 0.0412 | 0.0 | 12 74 15 | O 34%, Ag 20%, Rb 20% |
| 61.5 | 162.7 | A | 0.241 | 0.0 | 88 4 8 | O 38%, V 29%, Ag 20% |
| 61.9 | 161.7 | A | 0.137 | 0.0 | 6 74 20 | Ag 40%, O 21%, K 17% |
| 65.2 | 153.3 | A | 1.90 | 0.0 | 65 13 22 | O 29%, V 23%, Rb 23% |
| 66.7 | 150.0 | A | 1.04 | 0.0 | 76 19 5 | Ag 47%, O 24%, V 16% |
| 67.6 | 148.0 | A | 1.42 | 0.0 | 26 30 45 | O 27%, V 24%, Ag 24% |
| 69.6 | 143.6 | A | 8.83 | 0.1 | 58 36 6 | Ag 44%, O 34%, V 15% |
| 72.1 | 138.7 | A | 11.9 | 0.1 | 23 49 28 | Ag 57%, O 18% |
| 72.6 | 137.8 | A | 0.539 | 0.0 | 8 91 2 | O 34%, V 33%, Rb 16% |
| 74.4 | 134.5 | A | 1.89 | 0.0 | 88 10 3 | Ag 36%, Rb 23%, O 20% |
| 75.5 | 132.5 | A | 0.0847 | 0.0 | 17 72 11 | Ag 36%, O 26%, V 20% |
| 77.4 | 129.1 | A | 0.259 | 0.0 | 6 92 2 | Rb 28%, O 25%, Ag 22% |
| 78.0 | 128.1 | A | 0.448 | 0.0 | 4 0 96 | O 37%, Rb 23%, V 22% |
| 79.7 | 125.5 | A | 0.321 | 0.0 | 39 21 40 | O 41%, Ag 21%, V 17% |
| 80.9 | 123.6 | A | 0.0717 | 0.0 | 13 85 2 | O 29%, Ag 29%, Rb 17% |
| 82.0 | 122.0 | A | 0.276 | 0.0 | 3 96 1 | O 32%, Rb 27%, V 21% |
| 82.6 | 121.0 | A | 0.331 | 0.0 | 65 15 20 | Ag 35%, O 32%, V 16% |
| 83.8 | 119.4 | A | 1.25 | 0.0 | 0 14 86 | O 32%, Ag 31%, V 20% |
| 87.1 | 114.8 | A | 0.857 | 0.0 | 5 1 94 | Rb 52%, O 19% |
| 89.2 | 112.1 | A | 1.42 | 0.0 | 5 64 31 | O 41%, V 26%, Ag 16% |
| 90.2 | 110.9 | A | 0.464 | 0.0 | 40 0 59 | Rb 28%, Ag 25%, O 23% |
| 91.9 | 108.9 | A | 1.07 | 0.0 | 89 5 5 | Rb 32%, O 30%, V 20% |
| 94.2 | 106.2 | A | 4.81 | 0.0 | 68 28 4 | O 27%, Ag 23%, Rb 20% |
| 95.0 | 105.2 | A | 1.81 | 0.0 | 30 3 66 | Rb 46%, O 19% |
| 97.1 | 103.0 | A | 9.61 | 0.1 | 75 23 2 | Rb 27%, Ag 27%, O 21% |
| 98.9 | 101.2 | A | 0.825 | 0.0 | 90 9 0 | O 33%, V 17%, K 17% |
| 100.7 | 99.3 | A | 0.456 | 0.0 | 18 8 74 | Rb 30%, O 24%, K 20% |
| 102.7 | 97.3 | A | 0.336 | 0.0 | 93 2 5 | O 27%, Rb 27%, Ag 20% |
| 104.8 | 95.5 | A | 0.307 | 0.0 | 38 62 0 | O 37%, Rb 21%, V 16% |
| 105.8 | 94.5 | A | 2.54 | 0.0 | 60 12 29 | K 28%, O 26%, Rb 18% |
| 107.2 | 93.3 | A | 3.38 | 0.0 | 12 0 88 | O 27%, Rb 24%, K 20% |
| 111.7 | 89.5 | A | 1.60 | 0.0 | 60 31 9 | O 32%, Rb 25%, V 18% |
| 112.5 | 88.9 | A | 5.15 | 0.0 | 13 72 15 | O 36%, Rb 33%, V 17% |
| 112.9 | 88.6 | A | 6.12 | 0.1 | 38 5 57 | O 28%, K 21%, Rb 21% |
| 114.7 | 87.2 | A | 3.67 | 0.0 | 21 65 14 | Rb 39%, O 30%, V 15% |
| 116.4 | 85.9 | A | 21.3 | 0.2 | 41 1 58 | O 33%, Rb 20%, K 20% |
| 122.6 | 81.6 | A | 29.4 | 0.3 | 14 37 49 | O 37%, K 31% |
| 124.2 | 80.5 | A | 1.18 | 0.0 | 23 12 66 | K 39%, O 36% |
| 127.0 | 78.7 | A | 5.29 | 0.1 | 92 7 1 | O 61% |
| 127.2 | 78.6 | A | 5.71 | 0.1 | 71 23 7 | O 58%, K 16% |
| 129.7 | 77.1 | A | 1.59 | 0.0 | 6 45 49 | O 47%, K 36% |
| 132.9 | 75.2 | A | 4.23 | 0.0 | 11 24 65 | O 41%, K 30% |
| 134.5 | 74.3 | A | 1.69 | 0.0 | 86 7 7 | O 46%, K 20%, V 18% |
| 135.4 | 73.9 | A | 6.31 | 0.1 | 13 20 67 | O 34%, K 33% |
| 140.6 | 71.1 | A | 88.9 | 0.8 | 22 10 68 | K 35%, O 30%, V 16% |
| 145.6 | 68.7 | A | 0.736 | 0.0 | 25 61 14 | O 51%, V 22% |
| 147.2 | 68.0 | A | 9.44 | 0.1 | 23 9 67 | O 39%, K 24%, V 23% |
| 150.2 | 66.6 | A | 3.73 | 0.0 | 41 54 6 | O 38%, V 19%, Rb 18% |
| 151.0 | 66.2 | A | 9.77 | 0.1 | 8 83 10 | O 65% |
| 155.2 | 64.4 | A | 19.4 | 0.2 | 24 76 0 | O 41%, K 23%, V 17% |
| 156.0 | 64.1 | A | 12.0 | 0.1 | 23 3 75 | O 56%, K 17%, V 16% |
| 160.2 | 62.4 | A | 10.9 | 0.1 | 5 17 78 | O 54%, K 22% |
| 164.4 | 60.8 | A | 0.843 | 0.0 | 5 90 5 | O 62%, K 17% |
| 167.2 | 59.8 | A | 0.445 | 0.0 | 48 25 26 | O 69%, V 18% |
| 168.1 | 59.5 | A | 0.890 | 0.0 | 70 29 1 | O 72%, V 20% |
| 172.4 | 58.0 | A | 1.74 | 0.0 | 22 3 75 | O 67% |
| 173.9 | 57.5 | A | 9.34 | 0.1 | 41 4 55 | O 58%, K 26% |
| 175.8 | 56.9 | A | 0.684 | 0.0 | 29 10 61 | O 65%, K 17% |
| 177.1 | 56.4 | A | 3.99 | 0.0 | 21 34 45 | O 68%, V 19% |
| 179.6 | 55.7 | A | 3.59 | 0.0 | 12 72 16 | O 53%, V 21%, K 19% |
| 179.7 | 55.6 | A | 4.79 | 0.0 | 2 5 93 | O 63%, K 18% |
| 180.8 | 55.3 | A | 3.71 | 0.0 | 1 1 98 | O 66%, V 16% |
| 185.9 | 53.8 | A | 0.280 | 0.0 | 8 4 88 | O 65%, K 18% |
| 187.3 | 53.4 | A | 3.08 | 0.0 | 1 81 18 | O 67%, K 20% |
| 192.6 | 51.9 | A | 29.4 | 0.3 | 28 72 0 | O 43%, K 41% |
| 195.7 | 51.1 | A | 11.3 | 0.1 | 25 3 72 | O 59%, K 26% |
| 200.0 | 50.0 | A | 0.581 | 0.0 | 11 76 13 | O 65%, K 21% |
| 201.3 | 49.7 | A | 1.47 | 0.0 | 44 2 54 | O 56%, K 30% |
| 209.2 | 47.8 | A | 12.9 | 0.1 | 27 72 0 | O 93% |
| 209.8 | 47.7 | A | 1.29 | 0.0 | 14 37 49 | O 84% |
| 213.8 | 46.8 | A | 0.299 | 0.0 | 0 99 1 | O 82% |
| 217.5 | 46.0 | A | 0.138 | 0.0 | 53 8 39 | O 71%, V 27% |
| 217.7 | 45.9 | A | 2.19 | 0.0 | 36 63 1 | O 67%, V 28% |
| 219.2 | 45.6 | A | 0.200 | 0.0 | 59 37 4 | O 83%, V 15% |
| 222.6 | 44.9 | A | 0.157 | 0.0 | 0 7 93 | O 88% |
| 225.8 | 44.3 | A | 2.22 | 0.0 | 42 13 45 | O 54%, V 42% |
| 227.2 | 44.0 | A | 0.141 | 0.0 | 11 0 89 | O 83% |
| 228.8 | 43.7 | A | 8.52 | 0.1 | 12 7 81 | O 58%, V 33% |
| 230.0 | 43.5 | A | 0.338 | 0.0 | 13 0 87 | O 72%, V 22% |
| 233.6 | 42.8 | A | 0.478 | 0.0 | 40 22 38 | O 75%, V 22% |
| 234.5 | 42.6 | A | 0.0650 | 0.0 | 12 24 64 | O 71%, V 24% |
| 236.4 | 42.3 | A | 0.0258 | 0.0 | 11 34 56 | O 69%, V 25% |
| 238.2 | 42.0 | A | 0.0614 | 0.0 | 4 50 46 | O 67%, V 31% |
| 240.5 | 41.6 | A | 0.432 | 0.0 | 1 88 11 | O 70%, V 25% |
| 242.0 | 41.3 | A | 2.33 | 0.0 | 77 15 8 | O 74%, V 20% |
| 247.3 | 40.4 | A | 2.57 | 0.0 | 16 84 0 | O 63%, V 35% |
| 248.6 | 40.2 | A | 2.43 | 0.0 | 56 41 3 | O 67%, V 30% |
| 254.0 | 39.4 | A | 7.44 | 0.1 | 19 15 66 | O 82% |
| 258.1 | 38.7 | A | 0.519 | 0.0 | 3 81 16 | O 90% |
| 260.2 | 38.4 | A | 23.6 | 0.2 | 34 9 57 | O 84% |
| 264.3 | 37.8 | A | 2.15 | 0.0 | 15 37 47 | O 90% |
| 276.1 | 36.2 | A | 0.0070 | 0.0 | 81 19 0 | O 84% |
| 304.0 | 32.9 | A | 0.608 | 0.0 | 44 18 38 | O 86% |
| 308.3 | 32.4 | A | 0.279 | 0.0 | 33 0 67 | O 85% |
| 313.3 | 31.9 | A | 0.162 | 0.0 | 56 0 44 | O 88% |
| 315.1 | 31.7 | A | 2.23 | 0.0 | 62 29 9 | O 88% |
| 324.1 | 30.9 | A | 205 | 1.9 | 36 14 50 | O 78%, V 22% |
| 325.6 | 30.7 | A | 0.306 | 0.0 | 77 0 23 | O 94% |
| 330.4 | 30.3 | A | 8.48 | 0.1 | 34 65 0 | O 83%, V 17% |
| 331.9 | 30.1 | A | 2.15 | 0.0 | 40 59 1 | O 81%, V 19% |
| 336.6 | 29.7 | A | 1.43 | 0.0 | 31 0 69 | O 77%, V 22% |
| 337.5 | 29.6 | A | 4.34 | 0.0 | 1 4 95 | O 83%, V 17% |
| 343.3 | 29.1 | A | 3.94 | 0.0 | 24 76 1 | O 88% |
| 344.4 | 29.0 | A | 0.757 | 0.0 | 72 12 16 | O 88% |
| 347.0 | 28.8 | A | 1.75 | 0.0 | 17 79 4 | O 87% |
| 351.1 | 28.5 | A | 0.0577 | 0.0 | 47 47 6 | O 81%, V 19% |
| 352.7 | 28.4 | A | 0.539 | 0.0 | 57 11 32 | O 80%, V 20% |
| 354.5 | 28.2 | A | 1.49 | 0.0 | 61 27 12 | O 87% |
| 355.0 | 28.2 | A | 0.467 | 0.0 | 39 0 61 | O 80%, V 20% |
| 355.6 | 28.1 | A | 4.27 | 0.0 | 21 8 71 | O 86% |
| 356.6 | 28.0 | A | 0.863 | 0.0 | 31 1 68 | O 87% |
| 364.7 | 27.4 | A | 2.41 | 0.0 | 30 61 9 | O 90% |
| 367.7 | 27.2 | A | 0.0359 | 0.0 | 2 81 17 | O 89% |
| 368.8 | 27.1 | A | 1.90 | 0.0 | 41 49 10 | O 91% |
| 369.6 | 27.1 | A | 0.460 | 0.0 | 10 80 10 | O 92% |
| 370.0 | 27.0 | A | 0.423 | 0.0 | 5 94 1 | O 88% |
| 372.0 | 26.9 | A | 0.770 | 0.0 | 31 66 3 | O 87% |
| 373.1 | 26.8 | A | 0.926 | 0.0 | 17 79 5 | O 90% |
| 374.6 | 26.7 | A | 2.24 | 0.0 | 7 84 9 | O 88% |
| 377.1 | 26.5 | A | 0.514 | 0.0 | 35 0 65 | O 89% |
| 378.5 | 26.4 | A | 1.67 | 0.0 | 0 94 6 | O 88% |
| 382.4 | 26.1 | A | 60.8 | 0.6 | 28 72 0 | O 84%, V 16% |
| 488.2 | 20.5 | A | 44.6 | 0.4 | 29 9 62 | O 58%, V 42% |
| 498.7 | 20.1 | A | 23.7 | 0.2 | 16 13 71 | O 57%, V 43% |
| 501.8 | 19.9 | A | 9.70 | 0.1 | 31 5 64 | O 55%, V 45% |
| 512.8 | 19.5 | A | 4.93 | 0.0 | 15 17 68 | O 57%, V 43% |
| 523.4 | 19.1 | A | 2.86 | 0.0 | 37 30 32 | O 54%, V 46% |
| 531.3 | 18.8 | A | 4.89 | 0.0 | 7 6 87 | V 55%, O 45% |
| 533.7 | 18.7 | A | 2.48 | 0.0 | 0 2 98 | O 56%, V 43% |
| 539.5 | 18.5 | A | 1.10 | 0.0 | 17 5 78 | O 56%, V 44% |
| 550.1 | 18.2 | A | 7.40 | 0.1 | 1 66 32 | V 58%, O 42% |
| 553.5 | 18.1 | A | 0.531 | 0.0 | 79 7 13 | V 54%, O 46% |
| 555.8 | 18.0 | A | 6.51 | 0.1 | 49 39 12 | V 57%, O 43% |
| 566.5 | 17.7 | A | 0.907 | 0.0 | 13 0 86 | V 62%, O 37% |
| 675.4 | 14.8 | A | 1559 | 14.8 | 45 16 38 | O 80%, V 20%; stretches V–O |
| 677.6 | 14.8 | A | 3130 | 29.7 | 45 16 38 | O 80%, V 20%; stretches V–O |
| 740.2 | 13.5 | A | 54.0 | 0.5 | 22 78 0 | O 78%, V 21%; stretches V–O |
| 744.7 | 13.4 | A | 14.5 | 0.1 | 1 74 25 | O 78%, V 22%; stretches V–O |
| 761.1 | 13.1 | A | 33.8 | 0.3 | 24 74 2 | O 77%, V 23%; stretches V–O |
| 761.8 | 13.1 | A | 17.6 | 0.2 | 29 70 1 | O 77%, V 23%; stretches V–O |
| 805.1 | 12.4 | A | 1.34 | 0.0 | 19 41 39 | O 77%, V 23%; stretches V–O |
| 813.1 | 12.3 | A | 12.1 | 0.1 | 11 5 84 | O 78%, V 22%; stretches V–O |
| 823.0 | 12.2 | A | 995 | 9.4 | 23 77 0 | O 77%, V 23%; stretches V–O |
| 831.3 | 12.0 | A | 38.4 | 0.4 | 46 53 2 | O 76%, V 24%; stretches V–O |
| 832.3 | 12.0 | A | 391 | 3.7 | 52 48 0 | O 77%, V 23%; stretches V–O |
| 837.2 | 11.9 | A | 85.7 | 0.8 | 13 87 0 | O 76%, V 24%; stretches V–O |
| 894.9 | 11.2 | A | 57.8 | 0.5 | 20 79 0 | O 68%, V 32%; stretches V–O |
| 900.5 | 11.1 | A | 5.55 | 0.1 | 42 0 57 | O 69%, V 31%; stretches V–O |
| 905.9 | 11.0 | A | 486 | 4.6 | 25 9 67 | O 74%, V 26%; stretches V–O |
| 910.7 | 11.0 | A | 5.64 | 0.1 | 10 23 67 | O 87%; stretches V–O |
| 914.0 | 10.9 | A | 0.819 | 0.0 | 12 42 46 | O 67%, V 33%; stretches V–O |
| 919.4 | 10.9 | A | 312 | 3.0 | 7 22 71 | O 72%, V 28%; stretches V–O |
| 921.4 | 10.9 | A | 207 | 2.0 | 38 5 57 | O 84%, V 16%; stretches V–O |
| 923.0 | 10.8 | A | 143 | 1.4 | 10 11 78 | O 72%, V 28%; stretches V–O |
| 928.4 | 10.8 | A | 44.4 | 0.4 | 36 4 60 | O 81%, V 19%; stretches V–O |
| 930.6 | 10.7 | A | 825 | 7.8 | 25 15 61 | O 72%, V 28%; stretches V–O |
| 937.5 | 10.7 | A | 18.0 | 0.2 | 5 95 0 | O 79%, V 21%; stretches V–O |
| 938.0 | 10.7 | A | 2.33 | 0.0 | 17 61 22 | O 78%, V 22%; stretches V–O |
| 939.7 | 10.6 | A | 341 | 3.2 | 51 31 18 | O 81%, V 19%; stretches V–O |
| 940.6 | 10.6 | A | 132 | 1.2 | 4 75 20 | O 82%, V 18%; stretches V–O |
| 942.3 | 10.6 | A | 40.4 | 0.4 | 4 32 64 | O 78%, V 22%; stretches V–O |
| 945.9 | 10.6 | A | 500 | 4.7 | 23 76 1 | O 73%, V 27%; stretches V–O |
| 951.5 | 10.5 | A | 13.4 | 0.1 | 22 4 74 | O 81%, V 19%; stretches V–O |
| 956.5 | 10.5 | A | 9.70 | 0.1 | 46 54 1 | O 74%, V 26%; stretches V–O |
| 959.3 | 10.4 | A | 2.88 | 0.0 | 2 5 92 | O 80%, V 20%; stretches V–O |
| 968.0 | 10.3 | A | 51.5 | 0.5 | 10 58 33 | O 79%, V 21%; stretches V–O |
| 968.9 | 10.3 | A | 47.3 | 0.4 | 28 46 26 | O 79%, V 21%; stretches V–O |
| 973.6 | 10.3 | A | 1.73 | 0.0 | 6 2 91 | O 78%, V 22%; stretches V–O |
| 976.1 | 10.2 | A | 3.97 | 0.0 | 49 30 21 | O 70%, V 30%; stretches V–O |
| 985.1 | 10.2 | A | 81.3 | 0.8 | 29 70 1 | O 71%, V 29%; stretches V–O |

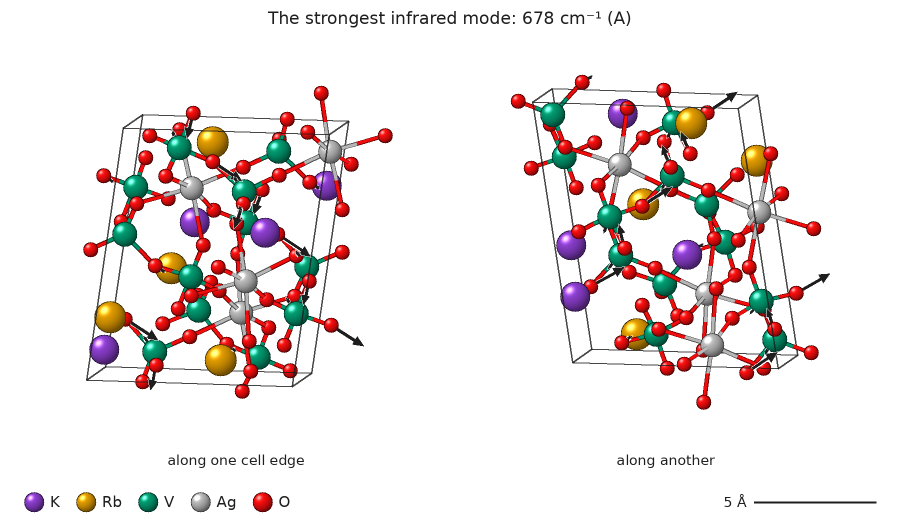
The strongest infrared mode of ordering F1-3 (P1), at 678 cm⁻¹ (A). Its kinetic energy and motion: O 80%, V 20%; stretches V–O. The arrows give the atoms' displacements, much enlarged and seen along two edges of the cell. Those under 15% of the largest are left out.

#### The spectrum

A line's oscillator tensor is S(αβ) = 4π(e²/4πε₀) p(α) p(β)/V, with e²/4πε₀ = 14.400 eV Å and V = 937.66 Å³, times 521.47² to put it in cm⁻². With ε∞, from the permittivity's run, in the last row:

| cm⁻¹ | S xx | yy | zz | yz | xz | xy |
| --- | --- | --- | --- | --- | --- | --- |
| 26.9 | 13 | 5 | 0 | -1 | -2 | 8 |
| 34.0 | 918 | 264 | 4 | 30 | 57 | 492 |
| 37.7 | 107 | 48 | 1 | 6 | 9 | 72 |
| 41.8 | 284 | 134 | 28 | 62 | 90 | 195 |
| 45.5 | 5 | 6 | 0 | 0 | 0 | 6 |
| 50.9 | 29 | 11 | 24 | 16 | 26 | 18 |
| 52.8 | 3 | 6 | 3 | -4 | -3 | 4 |
| 56.8 | 1 | 7 | 1 | 3 | 1 | 3 |
| 61.5 | 46 | 2 | 4 | -3 | 14 | -9 |
| 61.9 | 2 | 22 | 6 | -11 | -3 | 6 |
| 65.2 | 265 | 55 | 90 | -70 | -154 | 121 |
| 66.7 | 169 | 42 | 12 | 23 | -46 | -85 |
| 67.6 | 78 | 91 | 136 | -111 | -103 | 84 |
| 69.6 | 1107 | 686 | 107 | 271 | -345 | -871 |
| 72.1 | 582 | 1263 | 713 | -949 | -645 | 858 |
| 72.6 | 9 | 106 | 2 | -14 | -4 | 30 |
| 74.4 | 358 | 39 | 10 | -20 | -61 | 118 |
| 75.5 | 3 | 13 | 2 | -5 | -3 | 6 |
| 77.4 | 3 | 52 | 1 | -7 | -2 | 13 |
| 78.0 | 4 | 0 | 93 | 2 | -19 | 0 |
| 79.7 | 27 | 14 | 28 | -20 | -27 | 20 |
| 80.9 | 2 | 13 | 0 | 2 | -1 | -5 |
| 82.0 | 2 | 57 | 1 | 6 | -1 | -10 |
| 82.6 | 46 | 11 | 14 | -12 | -26 | 22 |
| 83.8 | 0 | 36 | 233 | -92 | 4 | -1 |
| 87.1 | 9 | 2 | 173 | 19 | -40 | -4 |
| 89.2 | 15 | 195 | 96 | 137 | 38 | 54 |
| 90.2 | 40 | 0 | 59 | -5 | -49 | 4 |
| 91.9 | 206 | 13 | 12 | -12 | -49 | 51 |
| 94.2 | 700 | 292 | 42 | 111 | 172 | 452 |
| 95.0 | 118 | 13 | 259 | 58 | 175 | 39 |
| 97.1 | 1547 | 481 | 42 | 143 | 256 | 863 |
| 98.9 | 161 | 17 | 0 | -2 | -7 | 52 |
| 100.7 | 18 | 8 | 73 | -24 | -36 | 12 |
| 102.7 | 67 | 2 | 4 | -2 | -15 | 11 |
| 104.8 | 25 | 41 | 0 | 4 | 3 | 32 |
| 105.8 | 327 | 64 | 156 | 100 | 226 | 145 |
| 107.2 | 84 | 0 | 645 | 4 | -233 | -2 |
| 111.7 | 207 | 108 | 31 | -58 | -80 | 149 |
| 112.5 | 145 | 800 | 164 | -362 | 154 | -340 |
| 112.9 | 502 | 65 | 750 | 221 | -614 | -181 |
| 114.7 | 168 | 513 | 109 | -237 | 135 | -294 |
| 116.4 | 1887 | 40 | 2652 | -324 | -2237 | 274 |
| 122.6 | 860 | 2367 | 3113 | -2715 | -1636 | 1427 |
| 124.2 | 58 | 29 | 167 | -70 | 99 | -41 |
| 127.0 | 1049 | 81 | 10 | 29 | -104 | -291 |
| 127.2 | 868 | 278 | 85 | 153 | -271 | -491 |
| 129.7 | 22 | 153 | 167 | -160 | 60 | -58 |
| 132.9 | 99 | 218 | 593 | 360 | 242 | 147 |
| 134.5 | 314 | 26 | 25 | 25 | 88 | 90 |
| 135.4 | 170 | 273 | 917 | 500 | 395 | 216 |
| 140.6 | 4146 | 2001 | 12986 | 5097 | 7338 | 2880 |
| 145.6 | 40 | 97 | 22 | 46 | -30 | -62 |
| 147.2 | 477 | 192 | 1364 | 512 | 806 | 302 |
| 150.2 | 326 | 432 | 46 | -140 | 122 | -375 |
| 151.0 | 166 | 1738 | 201 | 591 | -183 | -536 |
| 155.2 | 1004 | 3173 | 8 | -159 | 90 | -1785 |
| 156.0 | 586 | 70 | 1921 | -366 | 1060 | -202 |
| 160.2 | 128 | 398 | 1816 | 850 | 481 | 225 |
| 164.4 | 10 | 163 | 9 | 39 | -9 | -39 |
| 167.2 | 46 | 24 | 25 | -25 | 34 | -33 |
| 168.1 | 134 | 55 | 2 | -11 | 18 | -86 |
| 172.4 | 82 | 13 | 280 | -60 | 152 | -33 |
| 173.9 | 825 | 90 | 1098 | 314 | 951 | 272 |
| 175.8 | 43 | 14 | 90 | 36 | 62 | 25 |
| 177.1 | 184 | 291 | 385 | 335 | -266 | -231 |
| 179.6 | 90 | 558 | 125 | -264 | 106 | -224 |
| 179.7 | 20 | 49 | 964 | 216 | 138 | 31 |
| 180.8 | 11 | 6 | 781 | 69 | -94 | -8 |
| 185.9 | 5 | 2 | 53 | -11 | 16 | -3 |
| 187.3 | 5 | 540 | 119 | -253 | 24 | -51 |
| 192.6 | 1786 | 4535 | 13 | 240 | -151 | -2846 |
| 195.7 | 618 | 64 | 1757 | 334 | 1042 | 198 |
| 200.0 | 14 | 95 | 16 | 39 | -15 | -37 |
| 201.3 | 139 | 7 | 170 | 35 | 154 | 32 |
| 209.2 | 762 | 2020 | 5 | 104 | -64 | -1241 |
| 209.8 | 37 | 103 | 136 | -119 | 71 | -62 |
| 213.8 | 0 | 64 | 0 | -6 | 0 | -4 |
| 217.5 | 16 | 2 | 12 | -5 | -13 | 6 |
| 217.7 | 167 | 299 | 5 | 37 | -28 | -224 |
| 219.2 | 25 | 16 | 2 | -5 | 7 | -20 |
| 222.6 | 0 | 2 | 31 | 9 | -2 | 0 |
| 225.8 | 199 | 62 | 217 | 116 | 208 | 111 |
| 227.2 | 3 | 0 | 27 | -1 | 10 | 0 |
| 228.8 | 223 | 124 | 1488 | 430 | 576 | 166 |
| 230.0 | 10 | 0 | 63 | -1 | 25 | 0 |
| 233.6 | 41 | 22 | 39 | -30 | 40 | -30 |
| 234.5 | 2 | 3 | 9 | 6 | -4 | -2 |
| 236.4 | 1 | 2 | 3 | 2 | 1 | 1 |
| 238.2 | 1 | 7 | 6 | 6 | -2 | -2 |
| 240.5 | 1 | 82 | 10 | -29 | -3 | 10 |
| 242.0 | 386 | 76 | 39 | 55 | 123 | 171 |
| 247.3 | 86 | 464 | 2 | -32 | 14 | -200 |
| 248.6 | 293 | 213 | 18 | 61 | -72 | -250 |
| 254.0 | 300 | 248 | 1053 | -511 | -562 | 273 |
| 258.1 | 3 | 91 | 18 | -40 | 7 | -17 |
| 260.2 | 1730 | 466 | 2875 | -1157 | -2230 | 898 |
| 264.3 | 71 | 173 | 219 | -194 | -125 | 111 |
| 276.1 | 1 | 0 | 0 | 0 | 0 | 1 |
| 304.0 | 58 | 23 | 50 | -34 | -54 | 37 |
| 308.3 | 20 | 0 | 40 | -1 | -28 | 0 |
| 313.3 | 19 | 0 | 15 | 0 | 17 | 0 |
| 315.1 | 298 | 137 | 44 | -78 | -115 | 202 |
| 324.1 | 16084 | 5983 | 22063 | -11489 | -18838 | 9810 |
| 325.6 | 51 | 0 | 15 | 0 | -27 | 0 |
| 330.4 | 627 | 1193 | 5 | 80 | -58 | -865 |
| 331.9 | 187 | 272 | 4 | 35 | -29 | -226 |
| 336.6 | 94 | 1 | 214 | -13 | -142 | 9 |
| 337.5 | 7 | 41 | 886 | 190 | -79 | -17 |
| 343.3 | 200 | 642 | 6 | -65 | 36 | -358 |
| 344.4 | 117 | 19 | 26 | 23 | -56 | -48 |
| 347.0 | 63 | 299 | 14 | -65 | 30 | -137 |
| 351.1 | 6 | 6 | 1 | -2 | -2 | 6 |
| 352.7 | 66 | 13 | 37 | -22 | -49 | 29 |
| 354.5 | 196 | 87 | 39 | -58 | -87 | 130 |
| 355.0 | 39 | 0 | 61 | -4 | -49 | 3 |
| 355.6 | 195 | 70 | 654 | -214 | -358 | 117 |
| 356.6 | 58 | 2 | 126 | -15 | -86 | 10 |
| 364.7 | 156 | 316 | 47 | -123 | 86 | -222 |
| 367.7 | 0 | 6 | 1 | -3 | 0 | -1 |
| 368.8 | 168 | 199 | 41 | 91 | -83 | -183 |
| 369.6 | 10 | 79 | 10 | -28 | 10 | -28 |
| 370.0 | 5 | 86 | 1 | 7 | -2 | -20 |
| 372.0 | 51 | 109 | 6 | -25 | 17 | -75 |
| 373.1 | 34 | 157 | 9 | 38 | -18 | -73 |
| 374.6 | 33 | 407 | 43 | -132 | 37 | -115 |
| 377.1 | 39 | 0 | 72 | 0 | -53 | 0 |
| 378.5 | 0 | 337 | 22 | -87 | -2 | 6 |
| 382.4 | 3626 | 9457 | 1 | 114 | -70 | -5856 |
| 488.2 | 2810 | 860 | 5929 | 2259 | 4082 | 1555 |
| 498.7 | 829 | 639 | 3636 | 1525 | 1736 | 728 |
| 501.8 | 638 | 111 | 1341 | 385 | 925 | 266 |
| 512.8 | 161 | 177 | 723 | 358 | 341 | 169 |
| 523.4 | 231 | 188 | 198 | -193 | 214 | -208 |
| 531.3 | 74 | 64 | 914 | 241 | 261 | 69 |
| 533.7 | 2 | 10 | 521 | 72 | 32 | 4 |
| 539.5 | 41 | 12 | 185 | -47 | 87 | -22 |
| 550.1 | 23 | 1058 | 513 | 736 | -108 | -155 |
| 553.5 | 91 | 8 | 15 | -11 | 37 | -28 |
| 555.8 | 685 | 550 | 167 | -303 | 338 | -614 |
| 566.5 | 26 | 1 | 169 | -13 | 66 | -5 |
| 675.4 | 152467 | 54428 | 128826 | -83736 | -140149 | 91096 |
| 677.6 | 305415 | 110458 | 258059 | -168833 | -280741 | 183673 |
| 740.2 | 2574 | 9059 | 1 | 112 | -60 | -4829 |
| 744.7 | 28 | 2302 | 787 | -1346 | 148 | -253 |
| 761.1 | 1725 | 5394 | 155 | -914 | 517 | -3051 |
| 761.8 | 1110 | 2650 | 32 | 292 | -189 | -1715 |
| 805.1 | 56 | 119 | 113 | -116 | -79 | 82 |
| 813.1 | 286 | 125 | 2186 | 523 | -791 | -189 |
| 823.0 | 48188 | 165957 | 24 | 1988 | -1071 | -89427 |
| 831.3 | 3779 | 4351 | 133 | 761 | 709 | 4055 |
| 832.3 | 43749 | 40153 | 216 | -2948 | 3078 | -41912 |
| 837.2 | 2424 | 16004 | 15 | 495 | 193 | 6229 |
| 894.9 | 2544 | 9865 | 40 | 630 | -320 | -5009 |
| 900.5 | 507 | 6 | 682 | 63 | 588 | 54 |
| 905.9 | 25791 | 9065 | 69833 | 25160 | 42439 | 15290 |
| 910.7 | 120 | 284 | 809 | 479 | 312 | 185 |
| 914.0 | 22 | 73 | 81 | 77 | -42 | -40 |
| 919.4 | 4783 | 14950 | 47463 | 26638 | 15066 | 8456 |
| 921.4 | 16897 | 2164 | 25556 | -7436 | 20780 | -6046 |
| 923.0 | 3203 | 3499 | 24059 | 9175 | 8779 | 3348 |
| 928.4 | 3442 | 366 | 5747 | 1449 | 4448 | 1122 |
| 930.6 | 43596 | 26109 | 108037 | 53110 | 68629 | 33738 |
| 937.5 | 191 | 3683 | 10 | -191 | 43 | -840 |
| 938.0 | 86 | 304 | 110 | -183 | 97 | -162 |
| 939.7 | 37465 | 22788 | 13071 | -17259 | 22130 | -29219 |
| 940.6 | 1265 | 21269 | 5810 | 11117 | -2711 | -5186 |
| 942.3 | 328 | 2772 | 5606 | -3942 | 1357 | -954 |
| 945.9 | 24344 | 82279 | 1095 | 9491 | -5163 | -44755 |
| 951.5 | 633 | 102 | 2141 | 466 | 1164 | 254 |
| 956.5 | 951 | 1122 | 15 | -131 | 121 | -1033 |
| 959.3 | 15 | 32 | 572 | 136 | 94 | 22 |
| 968.0 | 1063 | 6409 | 3608 | 4809 | -1959 | -2610 |
| 968.9 | 2891 | 4679 | 2621 | -3502 | 2753 | -3678 |
| 973.6 | 23 | 9 | 340 | 56 | 89 | 15 |
| 976.1 | 422 | 257 | 176 | 212 | 272 | 329 |
| 985.1 | 5108 | 12291 | 111 | -1167 | 753 | -7924 |
| ε∞ | 3.615 | 3.673 | 3.903 | 0.008 | 0.023 | -0.059 |

Each line is a damped oscillator, which adds S/(ω₀² − ω² − iγω) to ε∞. A harmonic calculation gives no γ, so for drawing and tabulating the curves it is set to 3 cm⁻¹ plus 2% of ω₀, which is a setting and not a result. The peaks' heights rest on that, and their areas don't. With the complex index N = √ε, the reflectivity at normal incidence is |(N − 1)/(N + 1)|² and the absorption coefficient is 4πω Im N, with ω in cm⁻¹. Where a line is strong enough for its longitudinal frequency to lie well above it compared with the damping, the real part of the permittivity along its polarisation is negative over much of the range between the two, so light of that polarisation is strongly reflected there (a reststrahlen band), with a peak reflectivity that depends on the assumed damping. The permittivity has off-diagonal entries, which mix the polarisations, so these curves from its diagonal are approximate.

| cm⁻¹ | ε xx (real, imaginary) | ε yy (real, imaginary) | ε zz (real, imaginary) | Reflectivity along x, y, z (%) | Mean absorption (cm⁻¹) |
| --- | --- | --- | --- | --- | --- |
| 15 | 8.40, 0.09 | 6.88, 0.04 | 7.68, 0.02 | 23.7 20.1 22.1 | 1.58 |
| 30 | 10.80, 1.50 | 7.69, 0.47 | 7.83, 0.04 | 28.7 22.1 22.4 | 40.2 |
| 45 | 5.79, 0.85 | 6.20, 0.41 | 8.00, 0.13 | 17.3 18.3 22.8 | 52.9 |
| 60 | 8.47, 0.73 | 7.68, 0.45 | 8.74, 0.29 | 24.0 22.1 24.5 | 64.4 |
| 75 | 4.49, 2.50 | 3.66, 2.30 | 7.31, 1.25 | 16.6 14.2 21.6 | 432 |
| 90 | 8.23, 1.51 | 6.15, 0.95 | 8.33, 1.02 | 23.8 18.4 23.8 | 237 |
| 105 | 6.27, 1.73 | 6.55, 0.77 | 10.44, 1.75 | 19.5 19.4 28.2 | 335 |
| 120 | 5.41, 2.64 | 7.17, 2.52 | 8.78, 4.84 | 19.0 22.6 28.5 | 907 |
| 135 | 5.88, 2.41 | 5.92, 1.64 | 11.36, 5.78 | 19.6 18.5 32.9 | 936 |
| 150 | 3.64, 1.85 | 6.10, 3.65 | 1.19, 3.25 | 12.8 22.4 18.8 | 1412 |
| 165 | 4.02, 0.62 | 3.40, 0.93 | 2.53, 1.40 | 11.5 9.7 8.3 | 573 |
| 180 | 4.30, 0.63 | 4.77, 1.16 | 3.28, 2.33 | 12.5 14.6 13.6 | 773 |
| 195 | 4.10, 1.50 | 2.68, 2.60 | 4.06, 1.57 | 13.2 13.9 13.2 | 1205 |
| 210 | 4.40, 0.71 | 3.47, 1.62 | 4.28, 0.36 | 12.9 11.6 12.2 | 597 |
| 225 | 4.82, 0.34 | 3.88, 0.30 | 5.19, 0.74 | 14.1 10.7 15.5 | 297 |
| 240 | 5.15, 0.35 | 4.40, 0.27 | 4.95, 0.32 | 15.1 12.6 14.5 | 213 |
| 255 | 5.31, 0.60 | 4.39, 0.39 | 5.56, 1.14 | 15.8 12.6 17.0 | 494 |
| 270 | 4.94, 0.23 | 4.42, 0.14 | 4.70, 0.37 | 14.4 12.6 13.7 | 195 |
| 285 | 5.45, 0.15 | 4.75, 0.09 | 5.45, 0.20 | 16.0 13.8 16.0 | 114 |
| 300 | 6.03, 0.28 | 5.08, 0.14 | 6.22, 0.35 | 17.8 14.9 18.3 | 198 |
| 315 | 7.31, 1.31 | 5.70, 0.56 | 7.97, 1.63 | 21.6 16.9 23.4 | 852 |
| 330 | 2.69, 2.39 | 4.07, 1.31 | 1.75, 2.97 | 12.9 12.7 16.0 | 2647 |
| 345 | 4.11, 0.49 | 4.47, 0.50 | 3.57, 0.55 | 11.7 13.0 9.8 | 554 |
| 360 | 4.65, 0.31 | 4.96, 0.34 | 4.16, 0.34 | 13.5 14.5 11.8 | 352 |
| 375 | 5.13, 0.47 | 5.51, 1.13 | 4.60, 0.17 | 15.1 16.8 13.3 | 600 |
| 390 | 4.54, 0.38 | 3.40, 0.85 | 4.88, 0.10 | 13.1 9.6 14.2 | 556 |
| 405 | 4.95, 0.12 | 4.14, 0.17 | 5.11, 0.08 | 14.4 11.6 14.9 | 150 |
| 420 | 5.19, 0.09 | 4.45, 0.09 | 5.31, 0.08 | 15.2 12.7 15.6 | 104 |
| 435 | 5.39, 0.09 | 4.64, 0.07 | 5.50, 0.09 | 15.8 13.4 16.2 | 97.5 |
| 450 | 5.58, 0.09 | 4.79, 0.06 | 5.72, 0.11 | 16.4 13.9 16.8 | 108 |
| 465 | 5.80, 0.12 | 4.93, 0.07 | 6.01, 0.17 | 17.1 14.4 17.7 | 148 |
| 480 | 6.11, 0.29 | 5.10, 0.12 | 6.48, 0.53 | 18.0 14.9 19.1 | 380 |
| 495 | 5.89, 0.46 | 5.10, 0.21 | 5.85, 1.07 | 17.4 14.9 17.7 | 753 |
| 510 | 6.01, 0.25 | 5.16, 0.14 | 5.60, 0.51 | 17.7 15.1 16.6 | 406 |
| 525 | 6.31, 0.21 | 5.31, 0.13 | 6.01, 0.35 | 18.5 15.6 17.7 | 315 |
| 540 | 6.63, 0.21 | 5.50, 0.16 | 6.19, 0.32 | 19.4 16.2 18.2 | 315 |
| 555 | 6.96, 0.32 | 5.53, 0.27 | 6.52, 0.29 | 20.3 16.3 19.1 | 405 |
| 570 | 7.35, 0.29 | 5.73, 0.16 | 6.93, 0.27 | 21.3 16.9 20.2 | 330 |
| 585 | 7.92, 0.36 | 6.01, 0.17 | 7.44, 0.32 | 22.7 17.7 21.5 | 383 |
| 600 | 8.67, 0.50 | 6.35, 0.22 | 8.10, 0.43 | 24.4 18.7 23.1 | 510 |
| 615 | 9.75, 0.75 | 6.80, 0.31 | 9.02, 0.64 | 26.6 19.9 25.1 | 736 |
| 630 | 11.43, 1.27 | 7.48, 0.51 | 10.45, 1.08 | 29.7 21.7 28.0 | 1177 |
| 645 | 14.44, 2.63 | 8.65, 1.00 | 13.00, 2.22 | 34.5 24.5 32.5 | 2219 |
| 660 | 20.74, 8.05 | 11.02, 2.96 | 18.33, 6.80 | 43.0 29.9 40.5 | 5784 |
| 675 | 12.92, 38.57 | 8.33, 13.97 | 11.71, 32.58 | 60.2 42.2 57.5 | 25736 |
| 690 | -13.72, 11.71 | -1.13, 4.33 | -10.80, 9.89 | 73.3 35.8 69.9 | 26662 |
| 705 | -6.27, 3.33 | 1.75, 1.35 | -4.53, 2.80 | 72.5 6.6 66.8 | 15606 |
| 720 | -2.63, 1.56 | 3.35, 0.83 | -1.49, 1.28 | 62.8 9.4 50.5 | 9729 |
| 735 | -0.61, 1.08 | 4.41, 1.15 | 0.17, 0.77 | 33.3 13.5 12.7 | 5504 |
| 750 | 0.54, 0.81 | 4.46, 1.12 | 1.17, 0.55 | 6.3 13.6 1.6 | 3073 |
| 765 | 1.39, 0.74 | 4.87, 1.13 | 1.91, 0.40 | 2.8 14.9 3.0 | 2256 |
| 780 | 2.29, 0.61 | 5.88, 0.93 | 2.51, 0.33 | 4.9 17.7 5.3 | 1616 |
| 795 | 3.29, 0.80 | 7.46, 1.55 | 3.03, 0.32 | 9.1 22.2 7.5 | 1980 |
| 810 | 4.60, 1.84 | 9.93, 4.48 | 3.46, 0.42 | 15.3 29.7 9.2 | 4165 |
| 825 | 3.25, 5.07 | 3.57, 12.27 | 3.81, 0.38 | 24.0 41.3 10.5 | 11818 |
| 840 | 0.02, 2.90 | -1.88, 5.30 | 4.31, 0.40 | 23.5 41.5 12.4 | 11372 |
| 855 | 1.22, 1.03 | 0.21, 1.78 | 4.93, 0.51 | 4.5 16.5 14.5 | 5155 |
| 870 | 2.31, 0.73 | 1.93, 1.07 | 5.78, 0.79 | 5.3 5.4 17.3 | 2817 |
| 885 | 3.31, 0.95 | 3.24, 1.18 | 7.10, 1.59 | 9.5 9.8 21.4 | 3254 |
| 900 | 4.09, 2.07 | 3.92, 1.86 | 8.51, 4.69 | 14.6 13.5 27.9 | 6529 |
| 915 | 3.80, 3.12 | 4.64, 2.75 | 6.20, 8.07 | 17.3 17.6 32.3 | 10623 |
| 930 | 2.46, 4.91 | 4.55, 4.86 | 0.13, 9.81 | 23.9 23.6 41.6 | 17366 |
| 945 | -0.40, 4.03 | 0.69, 6.96 | -2.71, 4.32 | 30.3 34.2 47.3 | 20757 |
| 960 | -0.39, 1.58 | -1.06, 2.89 | -1.16, 1.77 | 25.1 34.0 38.6 | 14967 |
| 975 | 0.36, 0.89 | -0.18, 1.63 | -0.23, 0.99 | 9.3 21.4 23.2 | 9337 |
| 990 | 0.73, 0.58 | 0.17, 1.06 | 0.52, 0.52 | 2.9 13.6 4.5 | 5463 |
| 1005 | 1.12, 0.30 | 0.72, 0.49 | 1.06, 0.33 | 0.6 2.4 0.6 | 2404 |
| 1020 | 1.43, 0.19 | 1.18, 0.29 | 1.44, 0.23 | 1.0 0.6 1.0 | 1323 |
| 1035 | 1.66, 0.14 | 1.51, 0.20 | 1.72, 0.17 | 1.7 1.2 1.9 | 880 |
| 1050 | 1.84, 0.11 | 1.75, 0.15 | 1.94, 0.14 | 2.3 2.0 2.7 | 645 |
| 1065 | 1.99, 0.09 | 1.94, 0.12 | 2.11, 0.11 | 2.9 2.7 3.4 | 501 |
| 1080 | 2.11, 0.07 | 2.09, 0.10 | 2.26, 0.09 | 3.4 3.4 4.1 | 405 |
| 1095 | 2.21, 0.06 | 2.22, 0.08 | 2.38, 0.08 | 3.8 3.9 4.6 | 336 |
| 1110 | 2.30, 0.05 | 2.33, 0.07 | 2.49, 0.07 | 4.2 4.3 5.0 | 286 |
| 1125 | 2.38, 0.05 | 2.42, 0.06 | 2.58, 0.06 | 4.6 4.7 5.4 | 247 |
| 1140 | 2.45, 0.04 | 2.50, 0.05 | 2.66, 0.05 | 4.8 5.1 5.7 | 216 |
| 1155 | 2.51, 0.04 | 2.57, 0.05 | 2.73, 0.04 | 5.1 5.4 6.1 | 192 |

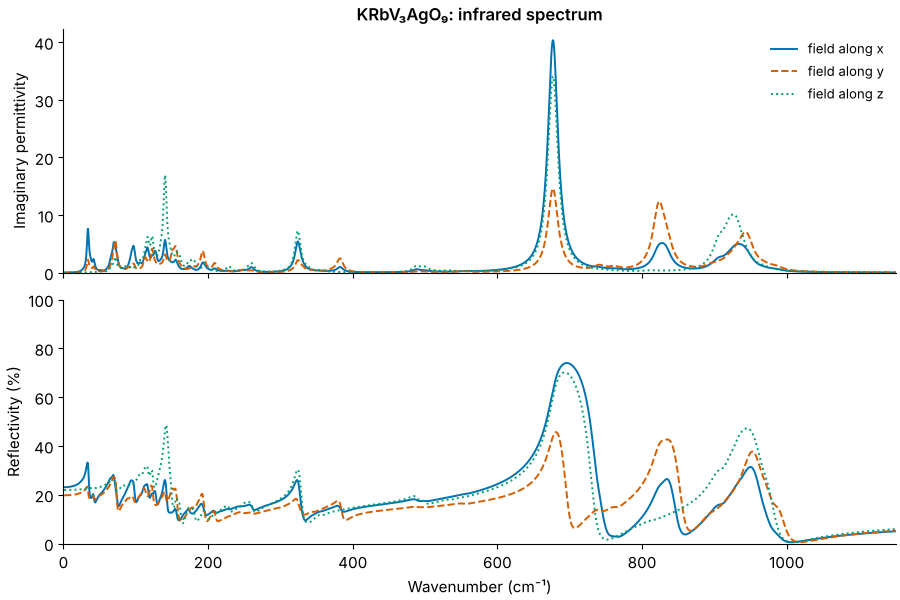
The imaginary permittivity (top) and the reflectivity at normal incidence (bottom) of ordering F1-3 (P1), for light polarised along each Cartesian axis. Each line has an assumed width of 3 cm⁻¹ plus 2% of its frequency.

Without damping, the widest bands of negative permittivity are 678–737 cm⁻¹ along x; 678–698 cm⁻¹ along y; 678–734 cm⁻¹ along z.

#### Error bars

The whole strength is 10548 ± 578 km/mol per formula unit. Worked out again, it changes by 577.7 with the Born charges raised by the program's estimate of their error. With the field's response in HSE06 instead it is 11261 km/mol per formula unit, which the error bar leaves out.

The error bars are numerical, and rounded up. They leave out the functional's own error, which is usually the larger, and all effects of temperature.

### The polymorph's average

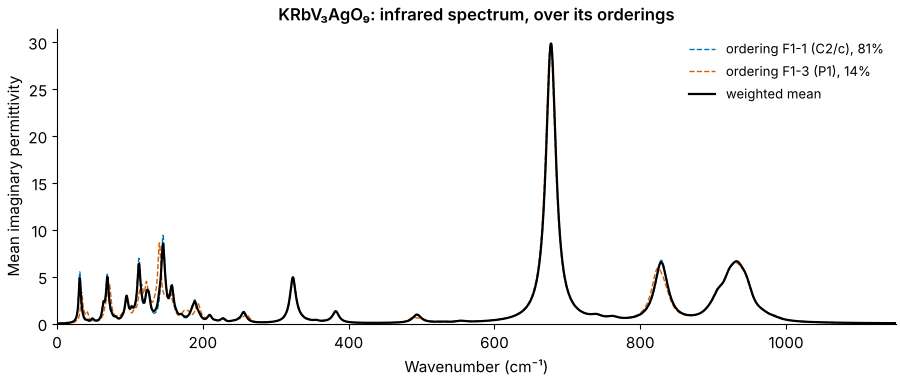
The infrared spectrum of each ordering that was calculated, with the share of the polymorph that it stands for at 300 K, and their mean, weighted by those shares alone. Real disorder would also widen the lines.

### Limits

Widths are assumed. Overtones, combinations, free carriers and the shifts that a powder's grains cause are left out.

## Raman spectrum: polymorph F1 of KRbV3AgO9

Polymorph F1 of KRbV3AgO9 has several orderings, and each that is calculated stands for those nearest to it. At 300 K, ordering F1-1 (C2/c) stands for 81% and ordering F1-3 (P1) stands for 14% of the polymorph. Orderings that stand for the other 5% weren't taken further.

### Ordering F1-1 (C2/c)

#### The Raman tensors

A vibration scatters light if it changes the polarisability. The modes are from r²SCAN+rVV10. Third-order perturbation theory in r²SCAN, in our DFT code, gives how a shift of each atom changes the cell's polarisability. It bounds its own error by the change between its k-meshes and by a sum rule.

It returned these slopes of the polarisability in Å², for a shift of each atom along each axis, and 0.569 Å² as the bound on any one's error. They were then made to sum to zero over the atoms, and averaged over the symmetry.

| Atom | Shift | xx | yy | zz | yz | xz | xy |
| --- | --- | --- | --- | --- | --- | --- | --- |
| O1 | x | -7.6217 | -8.4048 | -6.3634 | 3.3338 | 3.9672 | -4.9307 |
| O1 | y | -13.7094 | -27.8666 | -20.8045 | 9.5927 | 5.3492 | -6.7397 |
| O1 | z | 7.1589 | 10.0758 | 13.6630 | -5.7270 | -1.6964 | 2.8578 |
| O2 | x | 5.0017 | 6.2214 | 2.2752 | 1.4159 | -2.8548 | -4.6636 |
| O2 | y | -12.9345 | -30.5036 | -18.3947 | -8.8949 | 5.0522 | 7.8057 |
| O2 | z | -5.3559 | -9.3806 | -11.9190 | -5.7092 | 1.6733 | 3.3219 |
| O3 | x | 4.3964 | 1.1921 | 0.5974 | 0.0678 | 0.3655 | 2.1571 |
| O3 | y | 8.6331 | 14.6290 | 6.4320 | -2.7507 | 1.9660 | 1.6695 |
| O3 | z | -3.7228 | -2.1684 | -5.8993 | 2.6293 | -1.2508 | -0.8848 |
| O4 | x | -5.0017 | -6.2214 | -2.2752 | -1.4159 | 2.8548 | 4.6636 |
| O4 | y | 12.9345 | 30.5036 | 18.3947 | 8.8949 | -5.0522 | -7.8057 |
| O4 | z | 5.3559 | 9.3806 | 11.9190 | 5.7092 | -1.6733 | -3.3219 |
| O5 | x | 2.5199 | 0.3761 | -3.1828 | 4.2072 | -1.3921 | -8.2598 |
| O5 | y | -4.2175 | -0.0831 | 4.8520 | -3.6587 | 1.9493 | 4.8944 |
| O5 | z | 3.7972 | -0.1863 | -4.6420 | 6.5349 | -1.5751 | -3.8129 |
| O6 | x | -4.5505 | 3.6329 | 4.1588 | 1.7748 | 0.3350 | -7.6106 |
| O6 | y | -6.0357 | 1.5831 | 4.8971 | 1.0379 | 0.9686 | -2.4330 |
| O6 | z | -6.3449 | 1.4701 | 3.4942 | 3.8770 | 0.8110 | -3.3734 |
| O7 | x | -2.5199 | -0.3761 | 3.1828 | -4.2072 | 1.3921 | 8.2598 |
| O7 | y | 4.2175 | 0.0831 | -4.8520 | 3.6587 | -1.9493 | -4.8944 |
| O7 | z | -3.7972 | 0.1863 | 4.6420 | -6.5349 | 1.5751 | 3.8129 |
| O8 | x | 1.2746 | -0.7533 | -3.0264 | -1.6392 | 0.9239 | 3.0852 |
| O8 | y | 1.6504 | 0.7810 | -2.4498 | -1.5473 | 0.2762 | 0.3599 |
| O8 | z | 1.6939 | 1.1236 | -1.2892 | -3.7212 | 0.4418 | -0.0576 |
| O9 | x | 7.0666 | 3.9012 | 5.1330 | 0.9323 | -1.5544 | 0.4412 |
| O9 | y | 0.4016 | -1.6791 | 0.2981 | -1.7632 | 0.8791 | 1.6872 |
| O9 | z | -6.5847 | -8.5539 | -26.8386 | -1.4108 | 2.2525 | 1.7834 |
| O10 | x | -12.8353 | -13.4270 | -14.3852 | -1.8327 | 7.5568 | 5.8913 |
| O10 | y | 6.1033 | 6.7908 | 6.7819 | 4.8332 | -3.7227 | -6.0148 |
| O10 | z | 10.5425 | 16.2985 | 31.7242 | 0.9016 | -7.8625 | -3.8854 |
| O11 | x | -7.0666 | -3.9012 | -5.1330 | -0.9323 | 1.5544 | -0.4412 |
| O11 | y | -0.4016 | 1.6791 | -0.2981 | 1.7632 | -0.8791 | -1.6872 |
| O11 | z | 6.5847 | 8.5539 | 26.8386 | 1.4108 | -2.2525 | -1.7834 |
| O12 | x | 16.3925 | 11.9094 | 12.3587 | 0.7875 | -8.1303 | -3.0776 |
| O12 | y | -5.9839 | -3.8313 | -5.3318 | -3.7993 | 3.3275 | 4.5672 |
| O12 | z | -10.7543 | -10.2959 | -15.2517 | -0.6949 | 5.4043 | 0.5289 |
| O13 | x | -5.0017 | -6.2214 | -2.2752 | 1.4159 | 2.8548 | -4.6636 |
| O13 | y | -12.9345 | -30.5036 | -18.3947 | 8.8949 | 5.0522 | -7.8057 |
| O13 | z | 5.3559 | 9.3806 | 11.9190 | -5.7092 | -1.6733 | 3.3219 |
| O14 | x | 7.6217 | 8.4048 | 6.3634 | 3.3338 | -3.9672 | -4.9307 |
| O14 | y | -13.7094 | -27.8666 | -20.8045 | -9.5927 | 5.3492 | 6.7397 |
| O14 | z | -7.1589 | -10.0758 | -13.6630 | -5.7270 | 1.6964 | 2.8578 |
| O15 | x | 5.0017 | 6.2214 | 2.2752 | -1.4159 | -2.8548 | 4.6636 |
| O15 | y | 12.9345 | 30.5036 | 18.3947 | -8.8949 | -5.0522 | 7.8057 |
| O15 | z | -5.3559 | -9.3806 | -11.9190 | 5.7092 | 1.6733 | -3.3219 |
| O16 | x | -4.3964 | -1.1921 | -0.5974 | 0.0678 | -0.3655 | 2.1571 |
| O16 | y | 8.6331 | 14.6290 | 6.4320 | 2.7507 | 1.9660 | -1.6695 |
| O16 | z | 3.7228 | 2.1684 | 5.8993 | 2.6293 | 1.2508 | -0.8848 |
| O17 | x | 4.5505 | -3.6329 | -4.1588 | 1.7748 | -0.3350 | -7.6106 |
| O17 | y | -6.0357 | 1.5831 | 4.8971 | -1.0379 | 0.9686 | 2.4330 |
| O17 | z | 6.3449 | -1.4701 | -3.4942 | 3.8770 | -0.8110 | -3.3734 |
| O18 | x | -2.5199 | -0.3761 | 3.1828 | 4.2072 | 1.3921 | -8.2598 |
| O18 | y | -4.2175 | -0.0831 | 4.8520 | 3.6587 | 1.9493 | -4.8944 |
| O18 | z | -3.7972 | 0.1863 | 4.6420 | 6.5349 | 1.5751 | -3.8129 |
| O19 | x | -1.2746 | 0.7533 | 3.0264 | -1.6392 | -0.9239 | 3.0852 |
| O19 | y | 1.6504 | 0.7810 | -2.4498 | 1.5473 | 0.2762 | -0.3599 |
| O19 | z | -1.6939 | -1.1236 | 1.2892 | -3.7212 | -0.4418 | -0.0576 |
| O20 | x | 2.5199 | 0.3761 | -3.1828 | -4.2072 | -1.3921 | 8.2598 |
| O20 | y | 4.2175 | 0.0831 | -4.8520 | -3.6587 | -1.9493 | 4.8944 |
| O20 | z | 3.7972 | -0.1863 | -4.6420 | -6.5349 | -1.5751 | 3.8129 |
| O21 | x | 12.8353 | 13.4270 | 14.3852 | -1.8327 | -7.5568 | 5.8913 |
| O21 | y | 6.1033 | 6.7908 | 6.7819 | -4.8332 | -3.7227 | 6.0148 |
| O21 | z | -10.5425 | -16.2985 | -31.7242 | 0.9016 | 7.8625 | -3.8854 |
| O22 | x | -7.0666 | -3.9012 | -5.1330 | 0.9323 | 1.5544 | 0.4412 |
| O22 | y | 0.4016 | -1.6791 | 0.2981 | 1.7632 | 0.8791 | -1.6872 |
| O22 | z | 6.5847 | 8.5539 | 26.8386 | -1.4108 | -2.2525 | 1.7834 |
| O23 | x | -16.3925 | -11.9094 | -12.3587 | 0.7875 | 8.1303 | -3.0776 |
| O23 | y | -5.9839 | -3.8313 | -5.3318 | 3.7993 | 3.3275 | -4.5672 |
| O23 | z | 10.7543 | 10.2959 | 15.2517 | -0.6949 | -5.4043 | 0.5289 |
| O24 | x | 7.0666 | 3.9012 | 5.1330 | -0.9323 | -1.5544 | -0.4412 |
| O24 | y | -0.4016 | 1.6791 | -0.2981 | -1.7632 | -0.8791 | 1.6872 |
| O24 | z | -6.5847 | -8.5539 | -26.8386 | 1.4108 | 2.2525 | -1.7834 |
| O25 | x | -4.3964 | -1.1921 | -0.5974 | -0.0678 | -0.3655 | -2.1571 |
| O25 | y | -8.6331 | -14.6290 | -6.4320 | 2.7507 | -1.9660 | -1.6695 |
| O25 | z | 3.7228 | 2.1684 | 5.8993 | -2.6293 | 1.2508 | 0.8848 |
| O26 | x | 4.3964 | 1.1921 | 0.5974 | -0.0678 | 0.3655 | -2.1571 |
| O26 | y | -8.6331 | -14.6290 | -6.4320 | -2.7507 | -1.9660 | 1.6695 |
| O26 | z | -3.7228 | -2.1684 | -5.8993 | -2.6293 | -1.2508 | 0.8848 |
| O27 | x | 7.6217 | 8.4048 | 6.3634 | -3.3338 | -3.9672 | 4.9307 |
| O27 | y | 13.7094 | 27.8666 | 20.8045 | -9.5927 | -5.3492 | 6.7397 |
| O27 | z | -7.1589 | -10.0758 | -13.6630 | 5.7270 | 1.6964 | -2.8578 |
| O28 | x | -7.6217 | -8.4048 | -6.3634 | -3.3338 | 3.9672 | 4.9307 |
| O28 | y | 13.7094 | 27.8666 | 20.8045 | 9.5927 | -5.3492 | -6.7397 |
| O28 | z | 7.1589 | 10.0758 | 13.6630 | 5.7270 | -1.6964 | -2.8578 |
| O29 | x | 1.2746 | -0.7533 | -3.0264 | 1.6392 | 0.9239 | -3.0852 |
| O29 | y | -1.6504 | -0.7810 | 2.4498 | -1.5473 | -0.2762 | 0.3599 |
| O29 | z | 1.6939 | 1.1236 | -1.2892 | 3.7212 | 0.4418 | 0.0576 |
| O30 | x | -1.2746 | 0.7533 | 3.0264 | 1.6392 | -0.9239 | -3.0852 |
| O30 | y | -1.6504 | -0.7810 | 2.4498 | 1.5473 | -0.2762 | -0.3599 |
| O30 | z | -1.6939 | -1.1236 | 1.2892 | 3.7212 | -0.4418 | 0.0576 |
| O31 | x | -4.5505 | 3.6329 | 4.1588 | -1.7748 | 0.3350 | 7.6106 |
| O31 | y | 6.0357 | -1.5831 | -4.8971 | 1.0379 | -0.9686 | -2.4330 |
| O31 | z | -6.3449 | 1.4701 | 3.4942 | -3.8770 | 0.8110 | 3.3734 |
| O32 | x | 4.5505 | -3.6329 | -4.1588 | -1.7748 | -0.3350 | 7.6106 |
| O32 | y | 6.0357 | -1.5831 | -4.8971 | -1.0379 | -0.9686 | 2.4330 |
| O32 | z | 6.3449 | -1.4701 | -3.4942 | -3.8770 | -0.8110 | 3.3734 |
| O33 | x | 16.3925 | 11.9094 | 12.3587 | -0.7875 | -8.1303 | 3.0776 |
| O33 | y | 5.9839 | 3.8313 | 5.3318 | -3.7993 | -3.3275 | 4.5672 |
| O33 | z | -10.7543 | -10.2959 | -15.2517 | 0.6949 | 5.4043 | -0.5289 |
| O34 | x | -16.3925 | -11.9094 | -12.3587 | -0.7875 | 8.1303 | 3.0776 |
| O34 | y | 5.9839 | 3.8313 | 5.3318 | 3.7993 | -3.3275 | -4.5672 |
| O34 | z | 10.7543 | 10.2959 | 15.2517 | 0.6949 | -5.4043 | -0.5289 |
| O35 | x | -12.8353 | -13.4270 | -14.3852 | 1.8327 | 7.5568 | -5.8913 |
| O35 | y | -6.1033 | -6.7908 | -6.7819 | 4.8332 | 3.7227 | -6.0148 |
| O35 | z | 10.5425 | 16.2985 | 31.7242 | -0.9016 | -7.8625 | 3.8854 |
| O36 | x | 12.8353 | 13.4270 | 14.3852 | 1.8327 | -7.5568 | -5.8913 |
| O36 | y | -6.1033 | -6.7908 | -6.7819 | -4.8332 | 3.7227 | 6.0148 |
| O36 | z | -10.5425 | -16.2985 | -31.7242 | -0.9016 | 7.8625 | 3.8854 |
| K1 | x | 0.0000 | 0.0000 | 0.0000 | 0.4951 | 0.0000 | 0.5633 |
| K1 | y | -0.9097 | 0.0789 | 0.5419 | 0.0000 | -2.1363 | 0.0000 |
| K1 | z | 0.0000 | 0.0000 | 0.0000 | 0.7040 | 0.0000 | 1.0619 |
| K2 | x | 0.0000 | 0.0000 | 0.0000 | -0.1729 | 0.0000 | 0.3696 |
| K2 | y | -0.7129 | -1.5047 | -1.0520 | 0.0000 | 0.8155 | 0.0000 |
| K2 | z | 0.0000 | 0.0000 | 0.0000 | 0.9604 | 0.0000 | 0.5623 |
| K3 | x | 0.0000 | 0.0000 | 0.0000 | 0.1729 | 0.0000 | -0.3696 |
| K3 | y | 0.7129 | 1.5047 | 1.0520 | 0.0000 | -0.8155 | 0.0000 |
| K3 | z | 0.0000 | 0.0000 | 0.0000 | -0.9604 | 0.0000 | -0.5623 |
| K4 | x | 0.0000 | 0.0000 | 0.0000 | -0.4951 | 0.0000 | -0.5633 |
| K4 | y | 0.9097 | -0.0789 | -0.5419 | 0.0000 | 2.1363 | 0.0000 |
| K4 | z | 0.0000 | 0.0000 | 0.0000 | -0.7040 | 0.0000 | -1.0619 |
| V1 | x | -4.2709 | -1.9370 | -3.6177 | -3.9500 | 2.1514 | 4.6989 |
| V1 | y | 8.5263 | 13.7416 | 11.8742 | -1.6156 | -4.0569 | 0.1176 |
| V1 | z | -1.1939 | -1.1257 | 11.2053 | 2.4284 | -2.0710 | -1.6455 |
| V2 | x | 11.7318 | 6.0538 | 9.7861 | 1.2022 | -6.0595 | -1.5668 |
| V2 | y | 5.6315 | 12.4248 | 9.4032 | 0.8778 | -2.1270 | 1.1126 |
| V2 | z | -0.7815 | -7.1452 | -18.7399 | 2.9316 | 5.1161 | -1.3491 |
| V3 | x | 11.3407 | 5.0260 | 4.7692 | 0.9577 | -5.6862 | 2.4927 |
| V3 | y | -1.7007 | -6.4585 | -4.4643 | -0.3594 | -2.0228 | 2.2358 |
| V3 | z | 0.6902 | -5.1575 | -12.0908 | -0.7806 | 5.4512 | 3.8276 |
| V4 | x | -11.7318 | -6.0538 | -9.7861 | -1.2022 | 6.0595 | 1.5668 |
| V4 | y | -5.6315 | -12.4248 | -9.4032 | -0.8778 | 2.1270 | -1.1126 |
| V4 | z | 0.7815 | 7.1452 | 18.7399 | -2.9316 | -5.1161 | 1.3491 |
| V5 | x | -11.7318 | -6.0538 | -9.7861 | 1.2022 | 6.0595 | -1.5668 |
| V5 | y | 5.6315 | 12.4248 | 9.4032 | -0.8778 | -2.1270 | -1.1126 |
| V5 | z | 0.7815 | 7.1452 | 18.7399 | 2.9316 | -5.1161 | -1.3491 |
| V6 | x | 4.2709 | 1.9370 | 3.6177 | -3.9500 | -2.1514 | 4.6989 |
| V6 | y | 8.5263 | 13.7416 | 11.8742 | 1.6156 | -4.0569 | -0.1176 |
| V6 | z | 1.1939 | 1.1257 | -11.2053 | 2.4284 | 2.0710 | -1.6455 |
| V7 | x | 11.7318 | 6.0538 | 9.7861 | -1.2022 | -6.0595 | 1.5668 |
| V7 | y | -5.6315 | -12.4248 | -9.4032 | 0.8778 | 2.1270 | 1.1126 |
| V7 | z | -0.7815 | -7.1452 | -18.7399 | -2.9316 | 5.1161 | 1.3491 |
| V8 | x | -11.3407 | -5.0260 | -4.7692 | 0.9577 | 5.6862 | 2.4927 |
| V8 | y | -1.7007 | -6.4585 | -4.4643 | 0.3594 | -2.0228 | -2.2358 |
| V8 | z | -0.6902 | 5.1575 | 12.0908 | -0.7806 | -5.4512 | 3.8276 |
| V9 | x | -11.3407 | -5.0260 | -4.7692 | -0.9577 | 5.6862 | -2.4927 |
| V9 | y | 1.7007 | 6.4585 | 4.4643 | 0.3594 | 2.0228 | -2.2358 |
| V9 | z | -0.6902 | 5.1575 | 12.0908 | 0.7806 | -5.4512 | -3.8276 |
| V10 | x | 11.3407 | 5.0260 | 4.7692 | -0.9577 | -5.6862 | -2.4927 |
| V10 | y | 1.7007 | 6.4585 | 4.4643 | -0.3594 | 2.0228 | 2.2358 |
| V10 | z | 0.6902 | -5.1575 | -12.0908 | 0.7806 | 5.4512 | -3.8276 |
| V11 | x | 4.2709 | 1.9370 | 3.6177 | 3.9500 | -2.1514 | -4.6989 |
| V11 | y | -8.5263 | -13.7416 | -11.8742 | 1.6156 | 4.0569 | -0.1176 |
| V11 | z | 1.1939 | 1.1257 | -11.2053 | -2.4284 | 2.0710 | 1.6455 |
| V12 | x | -4.2709 | -1.9370 | -3.6177 | 3.9500 | 2.1514 | -4.6989 |
| V12 | y | -8.5263 | -13.7416 | -11.8742 | -1.6156 | 4.0569 | 0.1176 |
| V12 | z | -1.1939 | -1.1257 | 11.2053 | -2.4284 | -2.0710 | 1.6455 |
| Rb1 | x | -0.6117 | -1.0318 | -0.8782 | 1.3493 | 0.4631 | 0.2523 |
| Rb1 | y | -0.8317 | -0.4531 | 0.8994 | 0.3178 | -1.9372 | -0.2994 |
| Rb1 | z | -0.4754 | -0.5714 | -0.6840 | 0.6670 | 0.4442 | 0.6253 |
| Rb2 | x | 0.6117 | 1.0318 | 0.8782 | -1.3493 | -0.4631 | -0.2523 |
| Rb2 | y | 0.8317 | 0.4531 | -0.8994 | -0.3178 | 1.9372 | 0.2994 |
| Rb2 | z | 0.4754 | 0.5714 | 0.6840 | -0.6670 | -0.4442 | -0.6253 |
| Rb3 | x | -0.6117 | -1.0318 | -0.8782 | -1.3493 | 0.4631 | -0.2523 |
| Rb3 | y | 0.8317 | 0.4531 | -0.8994 | 0.3178 | 1.9372 | -0.2994 |
| Rb3 | z | -0.4754 | -0.5714 | -0.6840 | -0.6670 | 0.4442 | -0.6253 |
| Rb4 | x | 0.6117 | 1.0318 | 0.8782 | 1.3493 | -0.4631 | 0.2523 |
| Rb4 | y | -0.8317 | -0.4531 | 0.8994 | -0.3178 | -1.9372 | 0.2994 |
| Rb4 | z | 0.4754 | 0.5714 | 0.6840 | 0.6670 | -0.4442 | 0.6253 |
| Ag1 | x | 1.8120 | 0.2262 | 3.4138 | -2.9364 | -1.8845 | -0.2416 |
| Ag1 | y | -3.1692 | 5.5460 | 1.0961 | 0.1342 | 1.2004 | -1.2748 |
| Ag1 | z | -0.0924 | 0.4302 | 1.0147 | -0.5820 | -0.0850 | -1.1363 |
| Ag2 | x | -1.8120 | -0.2262 | -3.4138 | 2.9364 | 1.8845 | 0.2416 |
| Ag2 | y | 3.1692 | -5.5460 | -1.0961 | -0.1342 | -1.2004 | 1.2748 |
| Ag2 | z | 0.0924 | -0.4302 | -1.0147 | 0.5820 | 0.0850 | 1.1363 |
| Ag3 | x | -1.8120 | -0.2262 | -3.4138 | -2.9364 | 1.8845 | -0.2416 |
| Ag3 | y | -3.1692 | 5.5460 | 1.0961 | -0.1342 | 1.2004 | 1.2748 |
| Ag3 | z | 0.0924 | -0.4302 | -1.0147 | -0.5820 | 0.0850 | -1.1363 |
| Ag4 | x | 1.8120 | 0.2262 | 3.4138 | 2.9364 | -1.8845 | 0.2416 |
| Ag4 | y | 3.1692 | -5.5460 | -1.0961 | 0.1342 | -1.2004 | -1.2748 |
| Ag4 | z | -0.0924 | 0.4302 | 1.0147 | 0.5820 | -0.0850 | 1.1363 |

Summing over the atoms with a mode's eigenvector, over the roots of the masses, gives its Raman tensor, in Å²/√amu. A degenerate mode has one for each partner.

| cm⁻¹ | Symmetry | xx | yy | zz | yz | xz | xy |
| --- | --- | --- | --- | --- | --- | --- | --- |
| 29.2 | Bg | 0.000 | 0.000 | 0.000 | -0.180 | 0.000 | -0.011 |
| 36.0 | Ag | -0.059 | 0.016 | -0.080 | 0.000 | -0.022 | 0.000 |
| 50.5 | Bg | 0.000 | 0.000 | 0.000 | 0.121 | 0.000 | 0.314 |
| 58.3 | Bg | 0.000 | 0.000 | 0.000 | 0.559 | 0.000 | -0.495 |
| 60.9 | Bg | 0.000 | 0.000 | 0.000 | 0.501 | 0.000 | -0.233 |
| 62.9 | Ag | -0.277 | -0.191 | -0.036 | 0.000 | 0.144 | 0.000 |
| 65.6 | Ag | 0.597 | 0.361 | -0.437 | 0.000 | -0.398 | 0.000 |
| 67.5 | Ag | -0.214 | 0.862 | 0.075 | 0.000 | -0.055 | 0.000 |
| 70.2 | Ag | 0.014 | 0.243 | -0.798 | 0.000 | 0.016 | 0.000 |
| 74.9 | Bg | 0.000 | 0.000 | 0.000 | -0.528 | 0.000 | 0.563 |
| 75.4 | Ag | 0.146 | -0.295 | -0.494 | 0.000 | -0.192 | 0.000 |
| 77.7 | Bg | 0.000 | 0.000 | 0.000 | 0.225 | 0.000 | -0.263 |
| 81.3 | Ag | 0.169 | -0.060 | 0.240 | 0.000 | -0.126 | 0.000 |
| 83.7 | Ag | -0.248 | 0.076 | -0.304 | 0.000 | 0.201 | 0.000 |
| 84.4 | Bg | 0.000 | 0.000 | 0.000 | -0.184 | 0.000 | 0.194 |
| 88.9 | Ag | 0.058 | 0.268 | 0.487 | 0.000 | 0.003 | 0.000 |
| 92.8 | Bg | 0.000 | 0.000 | 0.000 | 0.066 | 0.000 | 0.060 |
| 93.9 | Bg | 0.000 | 0.000 | 0.000 | 0.101 | 0.000 | -0.037 |
| 97.3 | Ag | -0.142 | -0.274 | -0.220 | 0.000 | 0.144 | 0.000 |
| 97.8 | Bg | 0.000 | 0.000 | 0.000 | 0.102 | 0.000 | -0.183 |
| 103.8 | Bg | 0.000 | 0.000 | 0.000 | 0.056 | 0.000 | 0.359 |
| 112.4 | Bg | 0.000 | 0.000 | 0.000 | 0.392 | 0.000 | -0.361 |
| 118.3 | Ag | 0.542 | 0.915 | 0.809 | 0.000 | -0.089 | 0.000 |
| 125.1 | Ag | -0.633 | -1.272 | 1.502 | 0.000 | 0.310 | 0.000 |
| 132.6 | Bg | 0.000 | 0.000 | 0.000 | 0.382 | 0.000 | -0.279 |
| 133.7 | Bg | 0.000 | 0.000 | 0.000 | 0.214 | 0.000 | -0.070 |
| 135.4 | Ag | 0.899 | 0.679 | -0.244 | 0.000 | -0.698 | 0.000 |
| 145.3 | Ag | 1.303 | 1.869 | 0.151 | 0.000 | -1.033 | 0.000 |
| 146.2 | Bg | 0.000 | 0.000 | 0.000 | 0.530 | 0.000 | 0.103 |
| 157.7 | Bg | 0.000 | 0.000 | 0.000 | -1.494 | 0.000 | 1.014 |
| 160.1 | Ag | 0.214 | 0.594 | -1.355 | 0.000 | -0.738 | 0.000 |
| 166.2 | Bg | 0.000 | 0.000 | 0.000 | -1.057 | 0.000 | 0.363 |
| 174.1 | Bg | 0.000 | 0.000 | 0.000 | 0.385 | 0.000 | 0.223 |
| 175.2 | Ag | -0.539 | -0.078 | -0.358 | 0.000 | 0.792 | 0.000 |
| 178.7 | Bg | 0.000 | 0.000 | 0.000 | -0.596 | 0.000 | 0.155 |
| 179.0 | Ag | 0.523 | 1.060 | 2.293 | 0.000 | -0.676 | 0.000 |
| 190.5 | Bg | 0.000 | 0.000 | 0.000 | -0.590 | 0.000 | 0.778 |
| 200.0 | Bg | 0.000 | 0.000 | 0.000 | -0.272 | 0.000 | -0.163 |
| 200.5 | Ag | 0.896 | 0.557 | -0.370 | 0.000 | 0.242 | 0.000 |
| 212.7 | Ag | -0.509 | 0.308 | -1.307 | 0.000 | 0.399 | 0.000 |
| 217.8 | Ag | -1.738 | -0.807 | 1.977 | 0.000 | 1.203 | 0.000 |
| 218.0 | Bg | 0.000 | 0.000 | 0.000 | 0.790 | 0.000 | -0.939 |
| 222.2 | Bg | 0.000 | 0.000 | 0.000 | -0.557 | 0.000 | 2.538 |
| 231.0 | Ag | -2.089 | -0.554 | 3.407 | 0.000 | 0.733 | 0.000 |
| 232.6 | Ag | -0.377 | -0.818 | -1.542 | 0.000 | 0.621 | 0.000 |
| 233.5 | Bg | 0.000 | 0.000 | 0.000 | -0.758 | 0.000 | -1.164 |
| 236.7 | Bg | 0.000 | 0.000 | 0.000 | -2.017 | 0.000 | 0.672 |
| 240.0 | Ag | -1.838 | 2.554 | 3.244 | 0.000 | 0.633 | 0.000 |
| 248.6 | Ag | 1.320 | 3.720 | -2.357 | 0.000 | -0.357 | 0.000 |
| 254.6 | Bg | 0.000 | 0.000 | 0.000 | 0.060 | 0.000 | 0.326 |
| 273.2 | Bg | 0.000 | 0.000 | 0.000 | 0.219 | 0.000 | -0.288 |
| 306.6 | Ag | 0.758 | 0.306 | 0.578 | 0.000 | -0.235 | 0.000 |
| 313.9 | Ag | 0.506 | 0.463 | 0.902 | 0.000 | -0.578 | 0.000 |
| 325.4 | Bg | 0.000 | 0.000 | 0.000 | 1.055 | 0.000 | -0.006 |
| 332.1 | Ag | -0.274 | 0.323 | 0.365 | 0.000 | -0.016 | 0.000 |
| 336.7 | Bg | 0.000 | 0.000 | 0.000 | -0.628 | 0.000 | 1.267 |
| 343.1 | Bg | 0.000 | 0.000 | 0.000 | -0.475 | 0.000 | 3.234 |
| 349.8 | Ag | 0.296 | 1.635 | -0.562 | 0.000 | -0.790 | 0.000 |
| 352.7 | Bg | 0.000 | 0.000 | 0.000 | -0.348 | 0.000 | 0.619 |
| 354.1 | Ag | 0.822 | 1.338 | 2.337 | 0.000 | -0.741 | 0.000 |
| 368.7 | Bg | 0.000 | 0.000 | 0.000 | -0.957 | 0.000 | 1.266 |
| 369.2 | Ag | -1.847 | -0.747 | -1.102 | 0.000 | 0.602 | 0.000 |
| 372.0 | Bg | 0.000 | 0.000 | 0.000 | -2.647 | 0.000 | 2.000 |
| 375.3 | Ag | 2.175 | 1.549 | 3.228 | 0.000 | -0.415 | 0.000 |
| 376.4 | Bg | 0.000 | 0.000 | 0.000 | -1.110 | 0.000 | 0.448 |
| 376.5 | Ag | -3.670 | -4.928 | -5.951 | 0.000 | 1.816 | 0.000 |
| 499.3 | Bg | 0.000 | 0.000 | 0.000 | -0.095 | 0.000 | 0.243 |
| 512.6 | Ag | 4.006 | 3.351 | 4.129 | 0.000 | -0.841 | 0.000 |
| 533.8 | Bg | 0.000 | 0.000 | 0.000 | 0.726 | 0.000 | -0.511 |
| 535.7 | Ag | -3.750 | -3.091 | -3.137 | 0.000 | 1.426 | 0.000 |
| 553.9 | Ag | -1.700 | -1.417 | -0.531 | 0.000 | 0.387 | 0.000 |
| 564.2 | Bg | 0.000 | 0.000 | 0.000 | -0.962 | 0.000 | -0.834 |
| 677.0 | Ag | -5.833 | 1.680 | 6.710 | 0.000 | 0.857 | 0.000 |
| 745.5 | Bg | 0.000 | 0.000 | 0.000 | 0.787 | 0.000 | -2.925 |
| 762.3 | Bg | 0.000 | 0.000 | 0.000 | -1.693 | 0.000 | 1.621 |
| 804.5 | Ag | 1.618 | 0.410 | 2.624 | 0.000 | -0.232 | 0.000 |
| 833.5 | Ag | 1.469 | -0.238 | 1.718 | 0.000 | -0.902 | 0.000 |
| 834.6 | Bg | 0.000 | 0.000 | 0.000 | -3.209 | 0.000 | 3.583 |
| 901.2 | Ag | -1.370 | -1.699 | -7.354 | 0.000 | 2.100 | 0.000 |
| 911.6 | Bg | 0.000 | 0.000 | 0.000 | -3.804 | 0.000 | 6.338 |
| 915.1 | Bg | 0.000 | 0.000 | 0.000 | -6.387 | 0.000 | 4.621 |
| 922.5 | Ag | -2.778 | -6.089 | 0.987 | 0.000 | -0.399 | 0.000 |
| 927.9 | Ag | 5.580 | 14.320 | 8.615 | 0.000 | -3.369 | 0.000 |
| 937.3 | Bg | 0.000 | 0.000 | 0.000 | 4.053 | 0.000 | -2.737 |
| 939.6 | Ag | 0.787 | -5.152 | -4.644 | 0.000 | -2.092 | 0.000 |
| 950.9 | Bg | 0.000 | 0.000 | 0.000 | 0.350 | 0.000 | -1.678 |
| 956.4 | Ag | -11.306 | -14.239 | -20.502 | 0.000 | 7.374 | 0.000 |
| 959.6 | Bg | 0.000 | 0.000 | 0.000 | 0.051 | 0.000 | -0.721 |
| 971.9 | Ag | 12.174 | 15.882 | 16.327 | 0.000 | -2.969 | 0.000 |
| 974.3 | Bg | 0.000 | 0.000 | 0.000 | -0.312 | 0.000 | 0.424 |

#### The lines of a powder

A powder sees only a tensor's mean a and its anisotropy γ, summed in squares over any partners. The activity, here for each primitive cell, is 45a² + 7γ², and the depolarisation ratio is 3γ²/(45a² + 4γ²), which is 0.75 unless the mode keeps the whole symmetry. For the strongest line, at 956 cm⁻¹ (Ag), a² = 235.5919 and γ² = 229.3320 Å⁴/amu, so 45a² + 7γ² = 12206.96. A line's area is the activity times (ν₀ − ν)⁴ (n + 1)/ν, where ν₀ is the laser's 18,797 cm⁻¹ and n is the mode's occupation, here 0.010 at 300 K. As the share of the light that is sent straight back, this line's is 814 × 10⁻⁹ per cm and steradian.

| cm⁻¹ | Symmetry | a² | γ² | Activity (Å⁴/amu) | Depolarisation | Area (strongest = 100) | Kinetic energy and motion |
| --- | --- | --- | --- | --- | --- | --- | --- |
| 29.2 | Bg | 0 | 0.0980 | 0.686 | 0.75 | 1.7 | Rb 35%, V 26%, O 20% |
| 36.0 | Ag | 0.0017 | 0.0091 | 0.140 | 0.24 | 0.2 | Rb 39%, O 25%, Ag 24% |
| 50.5 | Bg | 0 | 0.340 | 2.38 | 0.75 | 2.1 | Ag 45%, O 27% |
| 58.3 | Bg | 0 | 1.67 | 11.7 | 0.75 | 7.8 | O 43%, V 18% |
| 60.9 | Bg | 0 | 0.917 | 6.42 | 0.75 | 3.9 | Ag 51% |
| 62.9 | Ag | 0.0283 | 0.107 | 2.02 | 0.19 | 1.2 | O 39%, V 30%, Ag 19% |
| 65.6 | Ag | 0.0302 | 1.36 | 10.8 | 0.60 | 5.8 | Rb 28%, O 26%, V 23% |
| 67.5 | Ag | 0.0581 | 0.940 | 9.19 | 0.44 | 4.6 | Ag 52%, O 22%, V 20% |
| 70.2 | Ag | 0.0326 | 0.898 | 7.75 | 0.53 | 3.6 | Ag 27%, Rb 27%, O 22% |
| 74.9 | Bg | 0 | 1.78 | 12.5 | 0.75 | 5.2 | Ag 30%, O 28%, Rb 21% |
| 75.4 | Ag | 0.0460 | 0.431 | 5.09 | 0.34 | 2.1 | Ag 31%, V 29%, O 28% |
| 77.7 | Bg | 0 | 0.359 | 2.52 | 0.75 | 1.0 | O 37%, Rb 26%, V 23% |
| 81.3 | Ag | 0.0136 | 0.121 | 1.46 | 0.33 | 0.5 | O 40%, Rb 34%, V 20% |
| 83.7 | Ag | 0.0252 | 0.247 | 2.87 | 0.35 | 1.0 | O 29%, Ag 29%, K 15% |
| 84.4 | Bg | 0 | 0.215 | 1.50 | 0.75 | 0.5 | Ag 34%, O 31%, V 19% |
| 88.9 | Ag | 0.0734 | 0.138 | 4.27 | 0.11 | 1.3 | O 30%, Ag 29%, Rb 20% |
| 92.8 | Bg | 0 | 0.0239 | 0.167 | 0.75 | 0.0 | Rb 41%, O 24%, Ag 23% |
| 93.9 | Bg | 0 | 0.0349 | 0.244 | 0.75 | 0.1 | Rb 50%, O 25% |
| 97.3 | Ag | 0.0449 | 0.0752 | 2.55 | 0.10 | 0.7 | Rb 52%, Ag 19%, O 16% |
| 97.8 | Bg | 0 | 0.131 | 0.917 | 0.75 | 0.2 | K 42%, O 24%, V 23% |
| 103.8 | Bg | 0 | 0.397 | 2.78 | 0.75 | 0.6 | K 34%, O 22%, Rb 19% |
| 112.4 | Bg | 0 | 0.853 | 5.97 | 0.75 | 1.2 | K 54%, Ag 19%, O 15% |
| 118.3 | Ag | 0.571 | 0.134 | 26.6 | 0.02 | 4.8 | O 35%, Rb 31%, K 19% |
| 125.1 | Ag | 0.0180 | 6.62 | 47.1 | 0.73 | 7.8 | O 81% |
| 132.6 | Bg | 0 | 0.673 | 4.71 | 0.75 | 0.7 | O 26%, Ag 23%, Rb 19% |
| 133.7 | Bg | 0 | 0.152 | 1.07 | 0.75 | 0.2 | K 42%, O 40% |
| 135.4 | Ag | 0.198 | 2.56 | 26.8 | 0.40 | 3.9 | O 51%, V 26% |
| 145.3 | Ag | 1.23 | 5.50 | 93.7 | 0.21 | 11.9 | O 58%, V 20% |
| 146.2 | Bg | 0 | 0.874 | 6.12 | 0.75 | 0.8 | O 41%, K 26%, V 22% |
| 157.7 | Bg | 0 | 9.78 | 68.4 | 0.75 | 7.6 | O 66% |
| 160.1 | Ag | 0.0333 | 4.84 | 35.3 | 0.70 | 3.8 | O 40%, K 30%, V 17% |
| 166.2 | Bg | 0 | 3.75 | 26.2 | 0.75 | 2.6 | O 69%, V 16% |
| 174.1 | Bg | 0 | 0.594 | 4.16 | 0.75 | 0.4 | O 59%, V 22%, K 15% |
| 175.2 | Ag | 0.106 | 2.04 | 19.1 | 0.47 | 1.8 | K 49%, O 38% |
| 178.7 | Bg | 0 | 1.14 | 7.97 | 0.75 | 0.7 | O 56%, V 23% |
| 179.0 | Ag | 1.67 | 3.84 | 102 | 0.13 | 9.1 | O 64%, V 17% |
| 190.5 | Bg | 0 | 2.86 | 20.0 | 0.75 | 1.6 | O 77% |
| 200.0 | Bg | 0 | 0.303 | 2.12 | 0.75 | 0.2 | O 56%, K 30% |
| 200.5 | Ag | 0.130 | 1.47 | 16.1 | 0.37 | 1.2 | O 68%, K 15% |
| 212.7 | Ag | 0.253 | 2.43 | 28.4 | 0.35 | 1.9 | O 84% |
| 217.8 | Ag | 0.0358 | 15.6 | 110 | 0.73 | 7.1 | O 86% |
| 218.0 | Bg | 0 | 4.51 | 31.6 | 0.75 | 2.0 | O 68%, V 30% |
| 222.2 | Bg | 0 | 20.2 | 142 | 0.75 | 8.9 | O 82%, V 16% |
| 231.0 | Ag | 0.0648 | 25.7 | 183 | 0.73 | 10.8 | O 74%, V 19% |
| 232.6 | Ag | 0.832 | 2.19 | 52.8 | 0.14 | 3.1 | O 74%, V 22% |
| 233.5 | Bg | 0 | 5.79 | 40.5 | 0.75 | 2.3 | O 70%, V 25% |
| 236.7 | Bg | 0 | 13.6 | 94.9 | 0.75 | 5.4 | O 66%, V 27% |
| 240.0 | Ag | 1.74 | 24.0 | 246 | 0.41 | 13.6 | O 71%, V 24% |
| 248.6 | Ag | 0.800 | 28.5 | 235 | 0.57 | 12.3 | O 71%, V 29% |
| 254.6 | Bg | 0 | 0.330 | 2.31 | 0.75 | 0.1 | O 85% |
| 273.2 | Bg | 0 | 0.393 | 2.75 | 0.75 | 0.1 | O 83% |
| 306.6 | Ag | 0.300 | 0.322 | 15.7 | 0.07 | 0.6 | O 84%, V 15% |
| 313.9 | Ag | 0.389 | 1.18 | 25.8 | 0.16 | 0.9 | O 88% |
| 325.4 | Bg | 0 | 3.34 | 23.4 | 0.75 | 0.8 | O 95% |
| 332.1 | Ag | 0.0191 | 0.385 | 3.55 | 0.48 | 0.1 | O 81%, V 19% |
| 336.7 | Bg | 0 | 6.00 | 42.0 | 0.75 | 1.4 | O 75%, V 24% |
| 343.1 | Bg | 0 | 32.1 | 224 | 0.75 | 7.2 | O 89% |
| 349.8 | Ag | 0.208 | 5.55 | 48.2 | 0.53 | 1.5 | O 81%, V 19% |
| 352.7 | Bg | 0 | 1.51 | 10.6 | 0.75 | 0.3 | O 79%, V 21% |
| 354.1 | Ag | 2.25 | 3.43 | 125 | 0.09 | 3.8 | O 86% |
| 368.7 | Bg | 0 | 7.56 | 52.9 | 0.75 | 1.5 | O 92% |
| 369.2 | Ag | 1.52 | 2.03 | 82.5 | 0.08 | 2.4 | O 89% |
| 372.0 | Bg | 0 | 33.0 | 231 | 0.75 | 6.6 | O 87% |
| 375.3 | Ag | 5.37 | 2.68 | 260 | 0.03 | 7.3 | O 88% |
| 376.4 | Bg | 0 | 4.30 | 30.1 | 0.75 | 0.8 | O 88% |
| 376.5 | Ag | 23.5 | 13.8 | 1155 | 0.04 | 32.3 | O 90% |
| 499.3 | Bg | 0 | 0.205 | 1.43 | 0.75 | 0.0 | O 56%, V 44% |
| 512.6 | Ag | 14.7 | 2.65 | 678 | 0.01 | 12.4 | O 56%, V 44% |
| 533.8 | Bg | 0 | 2.36 | 16.5 | 0.75 | 0.3 | O 63%, V 37% |
| 535.7 | Ag | 11.1 | 6.50 | 543 | 0.04 | 9.4 | O 50%, V 50% |
| 553.9 | Ag | 1.48 | 1.57 | 77.5 | 0.06 | 1.3 | V 53%, O 47% |
| 564.2 | Bg | 0 | 4.86 | 34.0 | 0.75 | 0.5 | V 66%, O 34% |
| 677.0 | Ag | 0.726 | 122 | 885 | 0.70 | 11.2 | O 80%, V 20%; stretches V–O |
| 745.5 | Bg | 0 | 27.5 | 193 | 0.75 | 2.2 | O 78%, V 22%; stretches V–O |
| 762.3 | Bg | 0 | 16.5 | 115 | 0.75 | 1.3 | O 77%, V 23%; stretches V–O |
| 804.5 | Ag | 2.41 | 3.85 | 135 | 0.09 | 1.4 | O 77%, V 23%; stretches V–O |
| 833.5 | Ag | 0.966 | 5.84 | 84.4 | 0.26 | 0.8 | O 77%, V 23%; stretches V–O |
| 834.6 | Bg | 0 | 69.4 | 486 | 0.75 | 4.7 | O 75%, V 25%; stretches V–O |
| 901.2 | Ag | 12.1 | 47.2 | 873 | 0.19 | 7.7 | O 68%, V 31%; stretches V–O |
| 911.6 | Bg | 0 | 164 | 1147 | 0.75 | 10.0 | O 86%; stretches V–O |
| 915.1 | Bg | 0 | 186 | 1305 | 0.75 | 11.3 | O 68%, V 32%; stretches V–O |
| 922.5 | Ag | 6.90 | 38.1 | 577 | 0.25 | 4.9 | O 71%, V 29%; stretches V–O |
| 927.9 | Ag | 90.4 | 93.1 | 4718 | 0.06 | 40.1 | O 83%, V 17%; stretches V–O |
| 937.3 | Bg | 0 | 71.7 | 502 | 0.75 | 4.2 | O 74%, V 26%; stretches V–O |
| 939.6 | Ag | 9.02 | 45.6 | 725 | 0.23 | 6.1 | O 82%, V 18%; stretches V–O |
| 950.9 | Bg | 0 | 8.82 | 61.7 | 0.75 | 0.5 | O 81%, V 19%; stretches V–O |
| 956.4 | Ag | 236 | 229 | 12207 | 0.06 | 100.0 | O 73%, V 27%; stretches V–O |
| 959.6 | Bg | 0 | 1.57 | 11.0 | 0.75 | 0.1 | O 81%, V 19%; stretches V–O |
| 971.9 | Ag | 219 | 42.1 | 10144 | 0.01 | 81.4 | O 79%, V 21%; stretches V–O |
| 974.3 | Bg | 0 | 0.831 | 5.82 | 0.75 | 0.0 | O 69%, V 31%; stretches V–O |

The Raman tensors are static ones, which hold for a laser well below the crystal's electronic transitions. On its k-mesh, r²SCAN+rVV10 gives 2.16 eV for both the gap and the smallest direct gap. The r²SCAN run for the field gives a gap of 2.16 eV on its own mesh. HSE06 gives 3.35 eV, on the mesh of its run in a field. The laser's 2.33 eV lies within the range of these gaps, so the light may be absorbed, and the scattering may be resonant or nearly so.

These gaps are only a guide to where absorption starts, since semilocal functionals tend to make gaps too small, a k-mesh can miss the band edges, and excitons are left out. The modes' frequencies and symmetries don't depend on the laser, but the strengths are those of scattering far from resonance, and a spectrum measured with this laser may have different ones.

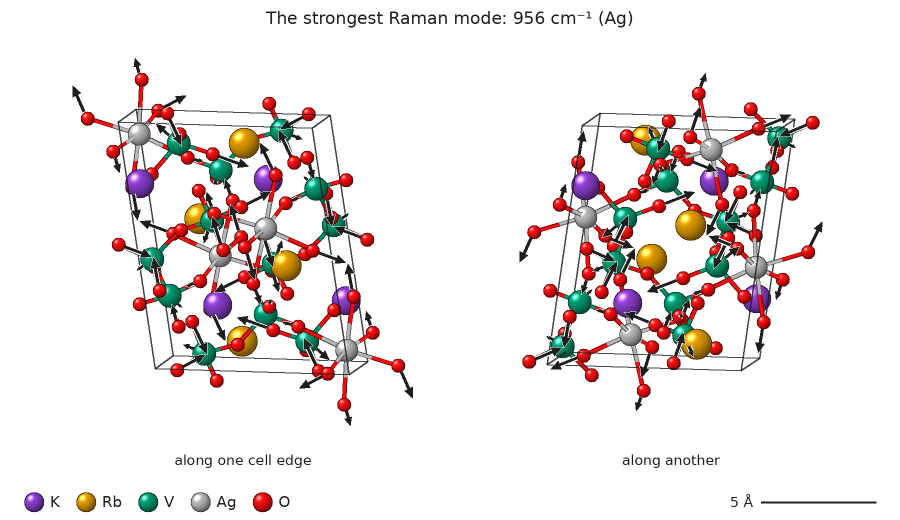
The strongest Raman mode of ordering F1-1 (C2/c), at 956 cm⁻¹ (Ag). Its kinetic energy and motion: O 73%, V 27%; stretches V–O. The arrows give the atoms' displacements, much enlarged and seen along two edges of the cell. Those under 15% of the largest are left out.

With each line a Lorentzian of 6 cm⁻¹, an assumed width, the spectrum's peaks are as follows, in % of the tallest.

| cm⁻¹ | Height |
| --- | --- |
| 29 | 2.0 |
| 60 | 12.6 |
| 66 | 13.8 |
| 75 | 10.6 |
| 97 | 2.0 |
| 104 | 1.8 |
| 119 | 6.8 |
| 125 | 9.3 |
| 135 | 6.4 |
| 145 | 13.6 |
| 158 | 11.2 |
| 166 | 5.5 |
| 179 | 11.1 |
| 190 | 3.0 |
| 200 | 2.6 |
| 218 | 13.8 |
| 222 | 14.1 |
| 232 | 18.8 |
| 240 | 19.4 |
| 248 | 14.4 |
| 307 | 1.1 |
| 314 | 1.4 |
| 326 | 1.5 |
| 343 | 8.2 |
| 354 | 6.1 |
| 376 | 41.0 |
| 513 | 12.1 |
| 536 | 9.5 |
| 554 | 1.6 |
| 564 | 0.8 |
| 677 | 10.9 |
| 746 | 2.2 |
| 762 | 1.4 |
| 804 | 1.5 |
| 834 | 5.5 |
| 901 | 9.7 |
| 914 | 19.1 |
| 928 | 42.9 |
| 939 | 15.3 |
| 956 | 100.0 |
| 972 | 82.2 |

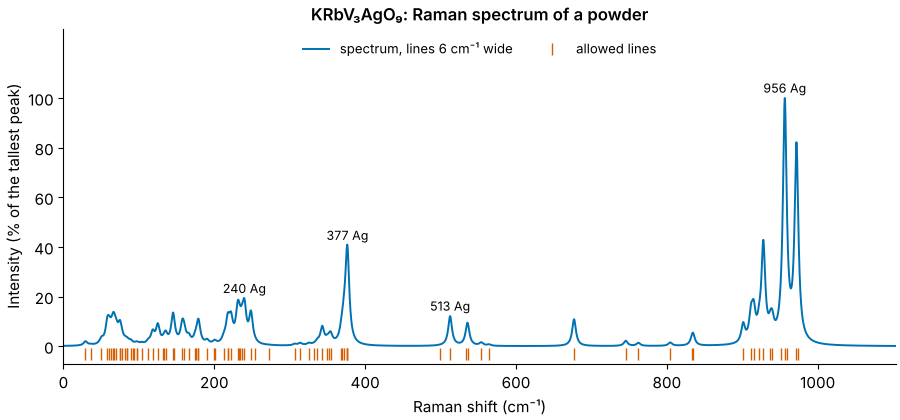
The Stokes Raman spectrum of a powder of ordering F1-1 (C2/c), for a laser at 532 nm and 300 K, with resonance left out, with an assumed width of 6 cm⁻¹. The ticks mark every real line that symmetry allows.

#### Error bars

The program's bound of 0.569 Å² is 2% of the largest slope, 31.7 Å². An area goes as a slope's square, so the strongest lines' areas are within about 4%, and weak lines' less well.

The error bars are numerical, and rounded up. They leave out the functional's own error, which is usually the larger, and all effects of temperature.

### Ordering F1-3 (P1)

#### The Raman tensors

A vibration scatters light if it changes the polarisability. The modes are from r²SCAN+rVV10. Third-order perturbation theory in r²SCAN, in our DFT code, gives how a shift of each atom changes the cell's polarisability. It bounds its own error by the change between its k-meshes and by a sum rule.

It returned these slopes of the polarisability in Å², for a shift of each atom along each axis, and 0.577 Å² as the bound on any one's error. They were then made to sum to zero over the atoms, and averaged over the symmetry.

| Atom | Shift | xx | yy | zz | yz | xz | xy |
| --- | --- | --- | --- | --- | --- | --- | --- |
| O1 | x | -21.9776 | -11.1899 | -12.9011 | 3.3375 | -8.1989 | 8.7337 |
| O1 | y | 16.7138 | 14.9443 | 15.4074 | -5.2563 | 6.8869 | -8.8229 |
| O1 | z | -10.2511 | -5.5232 | -12.7275 | 4.3845 | -4.6732 | 3.7542 |
| O2 | x | -3.1391 | -4.3746 | -5.4374 | -0.9754 | 1.7273 | 3.1336 |
| O2 | y | 11.1930 | 29.6322 | 19.4842 | 10.2174 | 0.4081 | -1.6529 |
| O2 | z | 5.1864 | 10.5886 | 13.1528 | 5.2228 | -1.6311 | 0.1095 |
| O3 | x | 19.0644 | 9.5280 | 10.5218 | -2.6359 | 6.5771 | -7.4986 |
| O3 | y | -14.8380 | -13.8881 | -13.8481 | 4.6876 | -5.1724 | 7.7005 |
| O3 | z | 8.8660 | 4.4963 | 11.5080 | -4.1739 | 3.8861 | -2.9735 |
| O4 | x | 2.9008 | 4.0753 | 2.6912 | 0.9465 | -1.2906 | -2.9454 |
| O4 | y | -8.2238 | -14.8217 | -6.1192 | -1.0086 | 2.9009 | 0.2356 |
| O4 | z | -2.3198 | -3.4090 | -5.9703 | -1.6566 | 2.3117 | -1.1045 |
| O5 | x | -4.6380 | 3.4017 | -0.4253 | 0.7883 | -0.7356 | 3.9085 |
| O5 | y | -0.7729 | 4.9767 | -5.8150 | 2.1124 | -0.2652 | 7.8715 |
| O5 | z | -1.2724 | -3.7037 | 3.6753 | -3.9328 | 1.4903 | -5.4581 |
| O6 | x | -11.6095 | 6.3873 | 5.7679 | 2.7785 | -4.6589 | 2.3847 |
| O6 | y | 1.5226 | 0.8724 | -2.2539 | 0.0049 | 1.2339 | 1.1562 |
| O6 | z | 5.7032 | -1.9098 | -4.3148 | -3.9161 | 4.3903 | 0.2154 |
| O7 | x | 2.2248 | -0.9900 | 1.1562 | -0.2088 | 0.7294 | -1.5734 |
| O7 | y | 0.0667 | -1.1346 | 3.5749 | -1.1101 | 1.1393 | -1.7506 |
| O7 | z | 1.3913 | 0.4196 | -1.5929 | 2.6990 | -2.0716 | 0.2536 |
| O8 | x | 10.5767 | -6.0223 | -4.9632 | -2.9164 | 3.9259 | -2.2203 |
| O8 | y | -1.2530 | -1.1751 | 1.9932 | 0.1982 | -1.3070 | -1.1613 |
| O8 | z | -5.7845 | 1.8660 | 3.6577 | 4.3841 | -4.4876 | -0.2334 |
| O9 | x | 19.5580 | 6.8316 | 14.4055 | 0.9445 | 8.1906 | -3.4323 |
| O9 | y | 0.3643 | 3.5333 | 2.4077 | 2.9021 | -0.6380 | 0.8267 |
| O9 | z | 14.2591 | 11.1113 | 31.2607 | 3.1296 | 6.9559 | -3.8922 |
| O10 | x | -5.4308 | -4.0243 | -3.9973 | 0.6703 | -2.4764 | -0.5214 |
| O10 | y | -1.4278 | -2.9449 | -2.7123 | -0.8821 | 0.5396 | -2.3474 |
| O10 | z | -8.5090 | -6.7962 | -28.1804 | 0.6228 | -2.7823 | 1.4520 |
| O11 | x | -18.1764 | -7.8441 | -12.3440 | -1.7405 | -7.3335 | -0.3053 |
| O11 | y | -1.0855 | -5.4769 | -1.9011 | -2.9306 | 0.6628 | -1.4683 |
| O11 | z | -9.0506 | -8.7814 | -14.1055 | -1.9240 | -3.7062 | -0.1984 |
| O12 | x | 5.6358 | 3.7501 | 4.2985 | -0.7725 | 2.7623 | 0.3408 |
| O12 | y | 1.7524 | 3.1940 | 3.0504 | 0.8965 | -0.5390 | 2.1900 |
| O12 | z | 8.7501 | 6.7516 | 26.0597 | 0.1133 | 2.3980 | -1.5149 |
| O13 | x | -10.0538 | -5.5132 | -3.1127 | 1.5434 | 0.3629 | 1.7207 |
| O13 | y | 7.7887 | 10.5571 | 5.2713 | -3.0017 | -0.0985 | -3.1986 |
| O13 | z | -4.0658 | -1.6613 | -5.5914 | 3.0169 | -0.2349 | -0.2487 |
| O14 | x | -3.6438 | -4.3021 | -2.9497 | -0.9348 | 1.4937 | 3.0355 |
| O14 | y | 8.1517 | 13.9671 | 5.4431 | 1.2368 | -2.7102 | -0.3856 |
| O14 | z | 2.7939 | 3.8119 | 5.8537 | 1.4543 | -2.4686 | 1.1141 |
| O15 | x | 21.8013 | 12.6951 | 15.6399 | -3.6535 | 8.9388 | -7.0527 |
| O15 | y | -13.7082 | -13.8969 | -14.5758 | 4.4386 | -5.3430 | 6.6571 |
| O15 | z | 9.6557 | 6.4884 | 12.8541 | -4.0730 | 3.8757 | -2.4098 |
| O16 | x | 3.8547 | 5.1972 | 5.7611 | 1.3279 | -1.6532 | -3.2694 |
| O16 | y | -10.9271 | -29.5373 | -19.2318 | -10.7120 | 0.2906 | 1.9442 |
| O16 | z | -4.7709 | -10.1921 | -12.0367 | -4.8606 | 2.0291 | -0.1106 |
| O17 | x | -2.3198 | 1.4326 | -1.5496 | -0.0596 | -0.8432 | 1.6694 |
| O17 | y | 0.5298 | 2.3191 | -3.7675 | 0.6548 | -1.4842 | 1.6129 |
| O17 | z | -2.2029 | -1.3873 | 1.1778 | -2.4205 | 1.9550 | -0.1549 |
| O18 | x | -3.5132 | 1.6282 | 3.6931 | 2.1116 | -0.0793 | 0.1617 |
| O18 | y | -0.3862 | 2.2872 | -0.4342 | -0.1159 | 0.3806 | 0.5779 |
| O18 | z | 1.4519 | 1.7548 | -1.3050 | -3.2095 | 1.4153 | 0.3798 |
| O19 | x | 4.4920 | -3.1268 | 0.9792 | -0.7419 | 0.7243 | -3.5742 |
| O19 | y | 0.1706 | -4.9299 | 5.9933 | -2.1177 | -0.0831 | -7.1570 |
| O19 | z | 2.0057 | 3.4050 | -3.0184 | 3.4625 | -1.1044 | 4.7566 |
| O20 | x | 11.5430 | -8.0400 | -6.4227 | -1.5080 | 2.6126 | 0.7870 |
| O20 | y | -0.6688 | -2.5372 | 2.3368 | -0.5218 | -0.5699 | -1.9151 |
| O20 | z | -7.2196 | 2.2154 | 4.1865 | 2.7310 | -2.8998 | -1.7543 |
| O21 | x | 21.2916 | 8.3696 | 14.4571 | 1.5414 | 9.5238 | -0.8080 |
| O21 | y | 0.7415 | 4.2806 | 1.3969 | 2.9356 | -0.2832 | 1.0783 |
| O21 | z | 12.0850 | 9.2812 | 15.9106 | 1.7183 | 5.5077 | -0.3761 |
| O22 | x | -9.5509 | -8.9937 | -7.7888 | -1.8347 | -4.8675 | -1.4899 |
| O22 | y | -6.9780 | -14.5210 | -10.6933 | -6.5533 | -3.7272 | -4.6050 |
| O22 | z | -9.7274 | -10.5900 | -15.2271 | -3.6240 | -3.9505 | -0.8313 |
| O23 | x | -20.6596 | -7.3779 | -15.1195 | -0.6819 | -8.9185 | 3.9508 |
| O23 | y | 0.5964 | -2.9180 | -1.4870 | -3.1395 | 0.9803 | -1.1216 |
| O23 | z | -15.0068 | -11.5644 | -31.3255 | -3.4861 | -6.8811 | 3.8897 |
| O24 | x | 5.7818 | 8.9322 | 8.4782 | 1.3391 | 4.0133 | 0.9181 |
| O24 | y | 3.8818 | 17.1988 | 11.5955 | 7.0561 | 2.6193 | 3.4983 |
| O24 | z | 8.7129 | 15.9781 | 32.6333 | 3.4478 | 6.2137 | -0.8892 |
| O25 | x | -20.5009 | -11.8188 | -14.5817 | 2.9459 | -7.6270 | 6.0320 |
| O25 | y | 12.5339 | 12.7863 | 13.6692 | -3.7468 | 4.4483 | -6.0411 |
| O25 | z | -9.0222 | -6.0947 | -12.9080 | 3.7867 | -3.6956 | 1.9131 |
| O26 | x | -3.6293 | -7.7962 | -7.1640 | -3.0906 | 1.6038 | 3.4919 |
| O26 | y | 9.1108 | 32.9365 | 17.2318 | 10.1270 | 0.1002 | -2.1007 |
| O26 | z | 3.1854 | 11.0041 | 11.9969 | 5.6803 | -1.6295 | -0.0289 |
| O27 | x | 11.1813 | 6.4485 | 4.2234 | -2.0464 | -0.4419 | -1.4707 |
| O27 | y | -6.8504 | -9.2425 | -4.8824 | 2.6327 | 0.0969 | 3.2037 |
| O27 | z | 4.3313 | 1.9845 | 6.0662 | -2.7752 | 0.2628 | 0.2690 |
| O28 | x | 4.3535 | 7.8506 | 7.6460 | 2.8684 | -1.6373 | -3.4305 |
| O28 | y | -9.5046 | -32.5775 | -17.4181 | -10.4202 | -0.6243 | 2.2760 |
| O28 | z | -3.6920 | -11.5597 | -12.5305 | -6.0008 | 1.4358 | 0.0573 |
| O29 | x | -3.5401 | 3.9822 | -0.6523 | 1.6125 | -0.5667 | 1.9795 |
| O29 | y | -2.9884 | 7.8792 | -6.6883 | 5.3656 | -0.1187 | 5.4111 |
| O29 | z | -0.0083 | -3.1349 | 4.7756 | -5.8208 | 1.5834 | -2.8980 |
| O30 | x | -9.9348 | 7.1086 | 6.3742 | 0.6925 | -1.1913 | -1.4206 |
| O30 | y | 0.1524 | 2.4388 | -2.5023 | 0.4046 | 0.2677 | 1.8979 |
| O30 | z | 6.3138 | -1.7334 | -3.8741 | -2.5762 | 2.2288 | 2.0034 |
| O31 | x | 3.8726 | -4.1689 | 0.5612 | -1.3153 | 0.5902 | -2.0661 |
| O31 | y | 2.8610 | -8.4580 | 5.6294 | -4.5919 | 0.2607 | -5.5257 |
| O31 | z | -0.3696 | 4.0371 | -4.3854 | 6.0324 | -1.7593 | 3.4003 |
| O32 | x | 3.4537 | -2.1020 | -3.7413 | -1.6653 | -0.1872 | 0.1072 |
| O32 | y | 0.3321 | -2.1491 | 0.5568 | 0.1254 | -0.2910 | -0.5491 |
| O32 | z | -1.1750 | -1.1796 | 1.4711 | 2.9768 | -1.3165 | -0.4025 |
| O33 | x | 6.3032 | 2.3727 | 4.9612 | 0.3925 | 0.6830 | 1.1960 |
| O33 | y | 2.1874 | 4.3648 | 2.4190 | 2.6249 | 0.1648 | 0.5261 |
| O33 | z | 5.4785 | 9.8537 | 28.7874 | 2.8864 | 0.7605 | 0.1294 |
| O34 | x | -6.4596 | -9.5093 | -8.9718 | -1.0421 | -4.3236 | -0.8214 |
| O34 | y | -4.6896 | -17.7711 | -11.9274 | -6.9214 | -3.3212 | -3.4390 |
| O34 | z | -8.8797 | -16.5694 | -32.5456 | -3.4403 | -6.3907 | 1.0345 |
| O35 | x | -6.2963 | -2.3614 | -4.9530 | -0.4108 | -0.7010 | -1.0650 |
| O35 | y | -2.1093 | -4.4341 | -2.7626 | -2.7722 | -0.3400 | -0.5722 |
| O35 | z | -6.2681 | -9.3275 | -28.1449 | -1.9875 | -1.5634 | 0.3122 |
| O36 | x | 10.0906 | 9.3517 | 8.2342 | 1.5914 | 5.0643 | 1.5318 |
| O36 | y | 7.4794 | 15.6809 | 11.4525 | 6.8209 | 4.1768 | 4.7628 |
| O36 | z | 9.6923 | 10.4643 | 15.1689 | 3.0465 | 4.1246 | 0.5739 |
| K1 | x | 0.6244 | 0.0459 | 1.1993 | 1.3326 | 0.7963 | -0.5276 |
| K1 | y | 0.8844 | 0.8491 | -0.2129 | 0.0643 | -1.6481 | 0.1418 |
| K1 | z | -0.9829 | 0.0689 | -0.5583 | -0.6062 | -0.0014 | 0.2720 |
| K2 | x | -0.0335 | 0.4472 | -0.3474 | -1.0078 | -0.7112 | 0.4363 |
| K2 | y | -0.8486 | -0.1150 | 0.4034 | 0.6226 | 1.6907 | -0.2665 |
| K2 | z | 0.9905 | -0.9144 | -0.0726 | 0.5039 | -0.2862 | -0.4903 |
| K3 | x | -0.2307 | -0.9045 | -0.5670 | -0.2044 | -0.3153 | 0.0483 |
| K3 | y | 0.8214 | 0.9763 | 0.8860 | 0.3521 | 0.5742 | -0.3476 |
| K3 | z | -0.5131 | 0.4668 | 0.0701 | -0.8100 | 0.5037 | 0.2220 |
| K4 | x | 0.2662 | 0.7020 | 0.5143 | 0.2761 | 0.3347 | -0.0818 |
| K4 | y | -0.8769 | -0.8831 | -0.8727 | -0.3490 | -0.6004 | 0.3438 |
| K4 | z | 0.5021 | -0.5665 | -0.0793 | 0.8309 | -0.5064 | -0.2879 |
| V1 | x | -4.2880 | 0.3173 | -3.0572 | -2.2673 | -2.6807 | -3.6444 |
| V1 | y | -11.7884 | -12.7954 | -13.8610 | -0.8590 | -5.3964 | 1.2328 |
| V1 | z | 0.1031 | -5.5545 | -16.8853 | -5.1412 | -2.2102 | 1.9694 |
| V2 | x | 11.3214 | 5.1908 | 8.9426 | -0.2226 | 4.5662 | -1.8159 |
| V2 | y | -4.2907 | -10.9290 | -7.8597 | -3.7031 | 0.0906 | 1.4754 |
| V2 | z | 0.6813 | -1.4620 | 12.2335 | -0.9470 | 3.0145 | -0.7636 |
| V3 | x | 7.2295 | -0.0176 | 3.3037 | 2.2365 | 3.7929 | 2.7066 |
| V3 | y | 10.5266 | 11.8696 | 12.4145 | 1.1118 | 4.3927 | -1.0440 |
| V3 | z | 0.8940 | 6.7331 | 18.5756 | 4.7491 | 3.0596 | -1.8370 |
| V4 | x | -8.7101 | -9.6500 | -6.7465 | -1.7387 | -3.3818 | -2.3625 |
| V4 | y | 0.4635 | -1.5041 | 1.1916 | -2.3746 | -4.0245 | -4.7373 |
| V4 | z | -4.0612 | -0.2941 | -12.1182 | -1.6894 | -5.1082 | 4.5395 |
| V5 | x | -11.3396 | 0.0868 | -2.3919 | -2.7239 | -5.3810 | -1.5874 |
| V5 | y | -7.1185 | -8.3106 | -6.2414 | -0.4639 | -0.5372 | 0.3692 |
| V5 | z | 2.0265 | -6.4404 | -13.2851 | -3.1041 | -4.5927 | 0.7494 |
| V6 | x | 8.6686 | 9.4143 | 6.6200 | 1.3392 | 3.3498 | 1.8805 |
| V6 | y | -0.1498 | 1.9568 | -1.0941 | 2.0523 | 3.9642 | 4.7587 |
| V6 | z | 3.2571 | -0.4074 | 11.6441 | 2.3946 | 4.8464 | -3.9701 |
| V7 | x | -5.1137 | -0.4539 | -2.2544 | 3.2526 | -2.0274 | 4.0746 |
| V7 | y | 8.8524 | 13.8422 | 12.0381 | 2.0122 | 3.7691 | -0.6462 |
| V7 | z | -1.6810 | 0.0113 | 12.1733 | 2.9982 | 0.8349 | 0.3239 |
| V8 | x | -11.3283 | -5.6428 | -9.1003 | -0.0463 | -4.2151 | 1.8556 |
| V8 | y | 3.3077 | 10.3526 | 7.0309 | 4.0347 | -0.3923 | -1.6511 |
| V8 | z | -0.4581 | 1.9162 | -11.4886 | 0.2069 | -3.0551 | 0.8167 |
| V9 | x | 4.5607 | 0.7222 | 2.4766 | -3.6658 | 1.8895 | -3.5550 |
| V9 | y | -7.8691 | -12.7974 | -10.9311 | -3.0733 | -3.0477 | 0.1408 |
| V9 | z | 2.0133 | -1.0896 | -12.8241 | -3.0245 | -0.7021 | -0.5738 |
| V10 | x | 10.8638 | 11.6646 | 12.6382 | 4.2605 | 4.3820 | 1.2128 |
| V10 | y | -2.1671 | -4.4546 | -3.0568 | -0.3050 | 1.6601 | 3.8867 |
| V10 | z | 3.8199 | 3.2665 | 18.7651 | -0.8626 | 5.9328 | -3.7793 |
| V11 | x | 7.8106 | -0.4258 | 1.1100 | 3.6412 | 3.9262 | 1.8453 |
| V11 | y | 7.3847 | 7.3281 | 6.4291 | 1.0267 | 0.9877 | 0.0510 |
| V11 | z | -3.4456 | 5.8588 | 11.2398 | 2.9783 | 3.7198 | -0.6596 |
| V12 | x | -11.8269 | -11.5254 | -13.1788 | -3.8494 | -5.0627 | -0.8327 |
| V12 | y | 2.4560 | 4.7803 | 4.0071 | 0.3139 | -1.3129 | -4.1278 |
| V12 | z | -3.1243 | -3.1314 | -19.1216 | 0.3605 | -5.3807 | 3.0436 |
| Rb1 | x | 0.9883 | 1.2017 | 0.2570 | -1.3589 | 0.1522 | -0.0159 |
| Rb1 | y | -0.6740 | 0.3312 | 1.2618 | 0.6972 | 1.7788 | -0.0065 |
| Rb1 | z | 0.1416 | -1.2768 | -0.6947 | 0.3570 | -0.7227 | -0.2451 |
| Rb2 | x | -0.1867 | -0.3712 | 0.3872 | 1.1654 | 0.6089 | -0.2559 |
| Rb2 | y | 0.7871 | 0.0244 | -0.6319 | -0.5818 | -1.7317 | 0.2084 |
| Rb2 | z | -0.9506 | 1.0489 | 0.1596 | -0.5534 | 0.4342 | 0.5108 |
| Rb3 | x | -0.4325 | -0.0575 | -1.0337 | -1.5459 | -0.5622 | 0.3288 |
| Rb3 | y | -0.9809 | -1.1108 | 0.4160 | -0.1651 | 1.6783 | -0.1259 |
| Rb3 | z | 1.0596 | -0.0120 | 0.7485 | 0.7762 | 0.0644 | -0.3785 |
| Rb4 | x | -0.9090 | -1.1655 | -0.2509 | 1.4158 | -0.1889 | 0.0721 |
| Rb4 | y | 0.6520 | -0.2326 | -1.2497 | -0.7061 | -1.7925 | 0.0792 |
| Rb4 | z | -0.1081 | 0.9707 | 0.4933 | -0.3362 | 0.6457 | 0.3424 |
| Ag1 | x | 0.6044 | -0.7038 | 1.7446 | 3.2191 | -0.0529 | 2.5419 |
| Ag1 | y | 0.5287 | 2.0163 | 2.5846 | 1.2977 | -1.0800 | -3.2805 |
| Ag1 | z | -1.6725 | 0.3335 | -1.7937 | -1.0804 | 0.0190 | 0.7796 |
| Ag2 | x | -0.4624 | 3.5794 | 2.8929 | -0.6563 | 1.4880 | -0.6995 |
| Ag2 | y | 1.9252 | -3.9768 | 0.8138 | -0.5530 | 2.4659 | 3.3625 |
| Ag2 | z | 0.7107 | -1.2479 | -1.0599 | 0.7587 | -0.4441 | -0.0036 |
| Ag3 | x | -1.0584 | 0.8996 | -1.9098 | -3.7368 | -0.3217 | -2.9561 |
| Ag3 | y | -1.4644 | -1.6958 | -2.3695 | -0.3527 | 0.3067 | 3.8685 |
| Ag3 | z | 0.8199 | -0.8703 | 0.9459 | 0.5050 | -0.5353 | -0.8596 |
| Ag4 | x | 0.0754 | -3.1411 | -4.0230 | 1.6871 | -2.1775 | 1.2142 |
| Ag4 | y | -2.0798 | 3.0431 | -0.9893 | 0.2610 | -2.4369 | -3.2976 |
| Ag4 | z | -0.2892 | 2.1980 | 2.5200 | -0.1827 | 0.8915 | 0.1401 |

Summing over the atoms with a mode's eigenvector, over the roots of the masses, gives its Raman tensor, in Å²/√amu. A degenerate mode has one for each partner.

| cm⁻¹ | Symmetry | xx | yy | zz | yz | xz | xy |
| --- | --- | --- | --- | --- | --- | --- | --- |
| 26.9 | A | -0.050 | 0.018 | 0.000 | 0.189 | -0.112 | 0.019 |
| 34.0 | A | -0.022 | -0.005 | 0.004 | -0.026 | -0.027 | 0.035 |
| 37.7 | A | 0.005 | 0.080 | -0.064 | 0.015 | 0.066 | -0.064 |
| 41.8 | A | -0.050 | 0.130 | 0.022 | 0.020 | 0.036 | 0.027 |
| 45.5 | A | -0.014 | -0.068 | -0.121 | -0.014 | -0.078 | 0.005 |
| 50.9 | A | -0.262 | 0.334 | 0.079 | -0.092 | 0.075 | 0.093 |
| 52.8 | A | -0.059 | 0.127 | -0.118 | 0.016 | 0.014 | 0.101 |
| 56.8 | A | -0.404 | 0.371 | 0.054 | 0.464 | -0.304 | 0.136 |
| 61.5 | A | 0.251 | 0.392 | -0.209 | 0.273 | 0.122 | 0.156 |
| 61.9 | A | -0.168 | 0.017 | 0.082 | 0.226 | -0.207 | 0.012 |
| 65.2 | A | -0.166 | 0.226 | 0.160 | 0.030 | -0.088 | -0.158 |
| 66.7 | A | 0.333 | 0.610 | -0.059 | 0.082 | 0.215 | -0.352 |
| 67.6 | A | 0.250 | -0.120 | -0.223 | 0.074 | 0.119 | 0.174 |
| 69.6 | A | -0.220 | -0.179 | -0.001 | 0.038 | -0.116 | 0.190 |
| 72.1 | A | -0.196 | 0.135 | 0.068 | 0.109 | -0.066 | 0.119 |
| 72.6 | A | -0.099 | -0.233 | 1.023 | -0.060 | -0.040 | 0.005 |
| 74.4 | A | 0.288 | -0.346 | 0.107 | -0.458 | 0.110 | -0.313 |
| 75.5 | A | 0.316 | -0.509 | -0.182 | -0.289 | 0.293 | -0.050 |
| 77.4 | A | 0.010 | -0.034 | 0.096 | -0.185 | -0.066 | -0.136 |
| 78.0 | A | -0.027 | 0.022 | 0.020 | 0.063 | -0.010 | 0.056 |
| 79.7 | A | -0.216 | 0.124 | -0.042 | 0.100 | -0.221 | -0.060 |
| 80.9 | A | -0.116 | -0.080 | -0.271 | -0.161 | -0.122 | -0.203 |
| 82.0 | A | -0.030 | -0.088 | -0.090 | 0.022 | 0.015 | 0.103 |
| 82.6 | A | 0.106 | -0.044 | -0.013 | -0.016 | 0.045 | -0.040 |
| 83.8 | A | 0.115 | -0.095 | 0.029 | -0.103 | 0.055 | -0.072 |
| 87.1 | A | -0.025 | -0.023 | -0.016 | -0.047 | -0.014 | -0.016 |
| 89.2 | A | -0.009 | -0.024 | -0.202 | 0.038 | -0.002 | 0.061 |
| 90.2 | A | -0.077 | -0.132 | -0.512 | -0.014 | -0.028 | 0.001 |
| 91.9 | A | 0.315 | -0.150 | 0.146 | -0.109 | 0.118 | -0.152 |
| 94.2 | A | 0.140 | 0.132 | 0.042 | 0.014 | 0.052 | -0.085 |
| 95.0 | A | -0.051 | 0.234 | -0.017 | 0.160 | 0.013 | 0.045 |
| 97.1 | A | -0.084 | -0.225 | -0.122 | -0.114 | -0.019 | 0.042 |
| 98.9 | A | 0.040 | -0.097 | -0.002 | -0.035 | 0.022 | 0.000 |
| 100.7 | A | -0.029 | -0.245 | -0.226 | 0.016 | -0.094 | 0.001 |
| 102.7 | A | 0.028 | -0.011 | 0.075 | -0.003 | -0.017 | -0.045 |
| 104.8 | A | -0.028 | -0.162 | -0.012 | 0.069 | -0.037 | 0.051 |
| 105.8 | A | -0.177 | 0.064 | -0.014 | -0.057 | -0.043 | 0.151 |
| 107.2 | A | 0.276 | -0.030 | -0.001 | -0.131 | 0.172 | -0.135 |
| 111.7 | A | -0.210 | -0.080 | -0.058 | 0.136 | -0.125 | 0.011 |
| 112.5 | A | 0.326 | 0.135 | 0.287 | 0.102 | 0.052 | -0.051 |
| 112.9 | A | -0.075 | 0.117 | -0.057 | 0.006 | 0.018 | 0.053 |
| 114.7 | A | 0.329 | 0.550 | 0.659 | 0.054 | 0.049 | -0.073 |
| 116.4 | A | 0.239 | 0.106 | -0.220 | -0.022 | 0.103 | -0.151 |
| 122.6 | A | -0.188 | -0.596 | -0.168 | -0.233 | -0.032 | 0.025 |
| 124.2 | A | -0.006 | -0.041 | 0.242 | -0.035 | -0.113 | -0.053 |
| 127.0 | A | 0.482 | 0.922 | -0.470 | 0.264 | 0.052 | -0.123 |
| 127.2 | A | 0.552 | 0.727 | -1.383 | 0.146 | 0.256 | -0.123 |
| 129.7 | A | 0.852 | 0.666 | -0.153 | 0.095 | 0.292 | -0.232 |
| 132.9 | A | 0.330 | 0.177 | -0.174 | 0.089 | 0.266 | -0.023 |
| 134.5 | A | 0.327 | 0.381 | -0.455 | 0.466 | 0.310 | 0.212 |
| 135.4 | A | -0.822 | -0.416 | 0.118 | 0.040 | -0.529 | 0.186 |
| 140.6 | A | -0.056 | 0.083 | 0.121 | 0.222 | -0.127 | -0.013 |
| 145.6 | A | -1.204 | -1.550 | -0.547 | -0.348 | -0.733 | 0.143 |
| 147.2 | A | -0.101 | -0.046 | -0.455 | -0.497 | 0.368 | -0.001 |
| 150.2 | A | -0.066 | -0.644 | 0.910 | -0.739 | -0.302 | 0.092 |
| 151.0 | A | 0.052 | -0.046 | 0.073 | -0.013 | 0.063 | -0.015 |
| 155.2 | A | -0.106 | 0.080 | 0.386 | 0.085 | -0.243 | 0.061 |
| 156.0 | A | 0.570 | -0.269 | 0.170 | -0.473 | 0.462 | -0.284 |
| 160.2 | A | 0.780 | -0.565 | -0.019 | -0.797 | 0.522 | -0.386 |
| 164.4 | A | -0.275 | 0.224 | 0.872 | 0.417 | -0.321 | 0.260 |
| 167.2 | A | 0.241 | -0.551 | 0.032 | -0.850 | 0.484 | -0.048 |
| 168.1 | A | 0.180 | -0.129 | 0.316 | -0.527 | 0.362 | -0.164 |
| 172.4 | A | 0.186 | 0.022 | 0.381 | -0.358 | 0.012 | -0.247 |
| 173.9 | A | 0.176 | -0.077 | -0.125 | -0.159 | -0.035 | -0.096 |
| 175.8 | A | -0.159 | -0.118 | -0.151 | -0.043 | 0.238 | 0.151 |
| 177.1 | A | 0.353 | 0.136 | 0.655 | 0.183 | 0.187 | -0.060 |
| 179.6 | A | 0.039 | 0.747 | 0.963 | -0.070 | 0.341 | 0.012 |
| 179.7 | A | -0.438 | -0.246 | -0.455 | -0.370 | -0.572 | -0.048 |
| 180.8 | A | -0.463 | -0.472 | -1.021 | -0.430 | -0.425 | 0.056 |
| 185.9 | A | 0.321 | 0.068 | 1.475 | -0.041 | 0.213 | -0.224 |
| 187.3 | A | 0.486 | -0.645 | -0.573 | -0.584 | 0.265 | -0.172 |
| 192.6 | A | -0.029 | 0.239 | 0.198 | 0.147 | -0.186 | -0.046 |
| 195.7 | A | -0.030 | -0.030 | -0.218 | 0.086 | -0.156 | 0.003 |
| 200.0 | A | -0.626 | -0.604 | 0.534 | 0.057 | 0.097 | -0.274 |
| 201.3 | A | 0.230 | -0.041 | -0.081 | 0.130 | -0.195 | 0.042 |
| 209.2 | A | -0.114 | 0.052 | 0.131 | 0.089 | -0.040 | 0.077 |
| 209.8 | A | -0.182 | -0.195 | -0.042 | 0.100 | -0.118 | 0.069 |
| 213.8 | A | -0.045 | 0.111 | 1.421 | 0.255 | 0.098 | 0.284 |
| 217.5 | A | -1.436 | 0.486 | 0.417 | 0.304 | -0.771 | 0.345 |
| 217.7 | A | -0.059 | -0.123 | 0.203 | -0.287 | -0.012 | -0.199 |
| 219.2 | A | 1.107 | 0.870 | -1.147 | 0.769 | 0.707 | 0.231 |
| 222.6 | A | 1.851 | -2.116 | 0.087 | -0.338 | 0.043 | -1.020 |
| 225.8 | A | 0.042 | 0.001 | 0.094 | -0.165 | 0.099 | -0.073 |
| 227.2 | A | 0.905 | -1.228 | 0.336 | -0.746 | 0.190 | -0.721 |
| 228.8 | A | -0.061 | 0.022 | 0.603 | -0.020 | -0.096 | -0.252 |
| 230.0 | A | -1.276 | -0.981 | 3.793 | -0.483 | -0.458 | -0.785 |
| 233.6 | A | 1.000 | 0.120 | -0.017 | -0.153 | 0.877 | 0.392 |
| 234.5 | A | -0.901 | 0.568 | 0.078 | -0.562 | 0.358 | 0.584 |
| 236.4 | A | -0.251 | 0.506 | 0.504 | 1.635 | -0.901 | 0.086 |
| 238.2 | A | -0.697 | -0.190 | -0.362 | -0.018 | -0.296 | 0.322 |
| 240.5 | A | -0.603 | 1.428 | 3.157 | -0.486 | -0.321 | -1.741 |
| 242.0 | A | 0.406 | -0.205 | -0.968 | -0.085 | 0.362 | 0.385 |
| 247.3 | A | 1.133 | 1.921 | -1.361 | -0.010 | 0.115 | -0.773 |
| 248.6 | A | -1.392 | -2.100 | 1.762 | -0.142 | -0.206 | 0.738 |
| 254.0 | A | -0.071 | 0.665 | -0.633 | 0.101 | -0.033 | 0.177 |
| 258.1 | A | 0.759 | 0.829 | -1.489 | 0.106 | 0.165 | -0.046 |
| 260.2 | A | -0.265 | -0.038 | 0.163 | -0.037 | -0.018 | 0.131 |
| 264.3 | A | -0.066 | -0.080 | -0.238 | -0.028 | -0.138 | 0.137 |
| 276.1 | A | -0.402 | 0.208 | 0.139 | 0.237 | -0.192 | 0.166 |
| 304.0 | A | 0.057 | -0.042 | 0.094 | -0.106 | 0.094 | -0.035 |
| 308.3 | A | 0.466 | 0.318 | 0.512 | 0.072 | 0.144 | 0.201 |
| 313.3 | A | 0.575 | 0.428 | 0.853 | 0.227 | 0.519 | 0.036 |
| 315.1 | A | 0.215 | 0.173 | 0.167 | 0.103 | 0.117 | 0.049 |
| 324.1 | A | -0.039 | -0.010 | -0.105 | 0.040 | -0.051 | -0.026 |
| 325.6 | A | -0.084 | -0.021 | -0.056 | -0.836 | 0.458 | -0.006 |
| 330.4 | A | -0.139 | 0.308 | 0.225 | 0.086 | -0.127 | -0.010 |
| 331.9 | A | -0.287 | 0.309 | 0.218 | 0.065 | -0.067 | -0.071 |
| 336.6 | A | 1.562 | -1.565 | 0.004 | -0.736 | 0.405 | -0.815 |
| 337.5 | A | -0.400 | 0.511 | 0.025 | 0.302 | -0.073 | 0.162 |
| 343.3 | A | 0.482 | -0.438 | -0.106 | -0.114 | 0.034 | -0.284 |
| 344.4 | A | 2.528 | -2.689 | -0.129 | -0.377 | 0.139 | -1.364 |
| 347.0 | A | 0.389 | -0.163 | 0.243 | 0.032 | 0.040 | -0.135 |
| 351.1 | A | 0.528 | 1.101 | -0.658 | 0.336 | 0.612 | -0.626 |
| 352.7 | A | -0.496 | 0.682 | 0.099 | 0.422 | -0.192 | 0.342 |
| 354.5 | A | -0.027 | 0.134 | 0.106 | 0.024 | 0.049 | 0.091 |
| 355.0 | A | 0.029 | 0.116 | 0.130 | 0.100 | 0.039 | 0.016 |
| 355.6 | A | -0.587 | -0.634 | -1.132 | -0.230 | -0.241 | 0.077 |
| 356.6 | A | -0.855 | -0.944 | -1.938 | -0.263 | -0.542 | 0.313 |
| 364.7 | A | -1.558 | -0.539 | -1.389 | 0.065 | -0.622 | 0.054 |
| 367.7 | A | -0.423 | 0.648 | 0.338 | 0.448 | -0.208 | 0.116 |
| 368.8 | A | 1.227 | 2.148 | 2.062 | 1.141 | 0.280 | 0.162 |
| 369.6 | A | -0.217 | -0.703 | -0.433 | 0.031 | -0.250 | -0.446 |
| 370.0 | A | -0.487 | 1.934 | 1.008 | 1.631 | -0.674 | 0.908 |
| 372.0 | A | -0.563 | 0.953 | 0.603 | 0.649 | -0.277 | -0.140 |
| 373.1 | A | -2.771 | -2.202 | -3.476 | 0.056 | -1.440 | 0.648 |
| 374.6 | A | -2.309 | -1.303 | -2.857 | 0.681 | -1.003 | 0.338 |
| 377.1 | A | -2.503 | -2.130 | -3.758 | -0.189 | -0.601 | 0.007 |
| 378.5 | A | 0.468 | 1.714 | 1.761 | 1.253 | -0.437 | 0.270 |
| 382.4 | A | -0.048 | -0.570 | -0.506 | -0.219 | 0.090 | -0.009 |
| 488.2 | A | 0.365 | 0.201 | 0.397 | -0.037 | 0.017 | 0.011 |
| 498.7 | A | 0.819 | 0.531 | 0.875 | 0.006 | 0.094 | 0.011 |
| 501.8 | A | 1.666 | 1.792 | 2.162 | 0.217 | 0.267 | 0.255 |
| 512.8 | A | 2.547 | 2.322 | 2.690 | 0.292 | 0.436 | 0.214 |
| 523.4 | A | 1.655 | 1.516 | 1.816 | 0.230 | 0.309 | 0.155 |
| 531.3 | A | -0.733 | -0.391 | -0.614 | 0.101 | -0.244 | 0.037 |
| 533.7 | A | -1.752 | -2.178 | -1.907 | -0.764 | -0.434 | -0.361 |
| 539.5 | A | 3.301 | 2.353 | 2.472 | 0.303 | 1.090 | 0.110 |
| 550.1 | A | -0.222 | 0.020 | -0.104 | -0.264 | 0.004 | 0.037 |
| 553.5 | A | -0.270 | -0.585 | 0.462 | 0.100 | -0.045 | -0.140 |
| 555.8 | A | 0.942 | 1.098 | 0.666 | -0.222 | 0.476 | 0.192 |
| 566.5 | A | -0.962 | 0.366 | -0.031 | -0.746 | 0.395 | 0.291 |
| 675.4 | A | -3.235 | -0.202 | 5.523 | -0.350 | -0.647 | -2.677 |
| 677.6 | A | -2.106 | -0.302 | 3.854 | -0.315 | -0.423 | -1.886 |
| 740.2 | A | -0.887 | 1.161 | 0.263 | 0.243 | -0.318 | 0.556 |
| 744.7 | A | -2.143 | 2.289 | 0.056 | 0.630 | -0.378 | 1.222 |
| 761.1 | A | 0.767 | -0.943 | -0.144 | -0.620 | 0.404 | -0.308 |
| 761.8 | A | -0.759 | 0.712 | -0.430 | 1.046 | -0.528 | 0.454 |
| 805.1 | A | -1.038 | -0.785 | -2.618 | -0.190 | -0.117 | -0.590 |
| 813.1 | A | -0.291 | 0.452 | 0.098 | 0.274 | -0.266 | 0.077 |
| 823.0 | A | -0.847 | 0.541 | -0.580 | 0.112 | -0.547 | -0.117 |
| 831.3 | A | -1.746 | 2.376 | 0.657 | 1.998 | -0.771 | 1.472 |
| 832.3 | A | 1.061 | -0.080 | 1.172 | 0.135 | 0.689 | 0.392 |
| 837.2 | A | -2.220 | 1.538 | -0.684 | 1.475 | -1.145 | 0.802 |
| 894.9 | A | -0.180 | -0.480 | -0.391 | -0.161 | -0.045 | 0.083 |
| 900.5 | A | 1.089 | 1.461 | 7.145 | 1.025 | 1.566 | -0.087 |
| 905.9 | A | -0.143 | -0.178 | -0.723 | -0.032 | -0.240 | -0.010 |
| 910.7 | A | 5.565 | -5.415 | 0.157 | -3.361 | 2.216 | -3.025 |
| 914.0 | A | -2.877 | 3.417 | -0.183 | 4.936 | -3.040 | 1.614 |
| 919.4 | A | -2.554 | -2.735 | 0.843 | 0.396 | 0.372 | 1.261 |
| 921.4 | A | -0.878 | -0.669 | -1.029 | -0.112 | -0.512 | 0.133 |
| 923.0 | A | 2.625 | 3.041 | -1.234 | -0.758 | -0.256 | -1.054 |
| 928.4 | A | -7.705 | -11.727 | -8.301 | -1.434 | -2.662 | 3.748 |
| 930.6 | A | -1.327 | -1.303 | -1.219 | -0.022 | -0.625 | 0.627 |
| 937.5 | A | -1.668 | 0.102 | -2.287 | 2.980 | 0.042 | 2.367 |
| 938.0 | A | 2.430 | -2.484 | -1.522 | -0.991 | 3.001 | 0.854 |
| 939.7 | A | -0.674 | 0.495 | -0.668 | -0.191 | -0.942 | -0.405 |
| 940.6 | A | 0.458 | -1.421 | 0.012 | -1.517 | 0.599 | -0.696 |
| 942.3 | A | 0.483 | 0.125 | 0.029 | 0.491 | 0.345 | 0.141 |
| 945.9 | A | -1.353 | -1.800 | -3.188 | -0.380 | -0.457 | 0.342 |
| 951.5 | A | -0.767 | 2.636 | 1.376 | 0.732 | -0.077 | 0.721 |
| 956.5 | A | -12.005 | -13.267 | -21.166 | -3.228 | -5.811 | 1.375 |
| 959.3 | A | 1.646 | 1.907 | 2.669 | 0.969 | 0.472 | -0.129 |
| 968.0 | A | -0.498 | -0.966 | -0.585 | -0.102 | 0.077 | -0.073 |
| 968.9 | A | -3.364 | -3.660 | -4.445 | -0.550 | -0.791 | 0.524 |
| 973.6 | A | 11.410 | 12.782 | 14.172 | 0.929 | 1.784 | -1.406 |
| 976.1 | A | 1.547 | 1.961 | 1.711 | 0.321 | 0.279 | -0.199 |
| 985.1 | A | -1.780 | -1.806 | -2.086 | -0.089 | -0.216 | 0.161 |

#### The lines of a powder

A powder sees only a tensor's mean a and its anisotropy γ, summed in squares over any partners. The activity, here for each primitive cell, is 45a² + 7γ², and the depolarisation ratio is 3γ²/(45a² + 4γ²), which is 0.75 unless the mode keeps the whole symmetry. For the strongest line, at 956 cm⁻¹ (A), a² = 239.6018 and γ² = 212.2045 Å⁴/amu, so 45a² + 7γ² = 12267.51. A line's area is the activity times (ν₀ − ν)⁴ (n + 1)/ν, where ν₀ is the laser's 18,797 cm⁻¹ and n is the mode's occupation, here 0.010 at 300 K. These modes include polar ones. Light that is sent straight back makes a wave along its own path, whose field mixes those modes and moves some of their scattering to other frequencies. So the waves were found for 300 directions, and each one's scattering was shared among the modes that it is made of, with a weight of 1/(1 + (Δ/15 cm⁻¹)⁴) for its distance Δ from each. That usually lowers a polar line's activity, and mixing can raise it. The depolarisation ratios are those of the plain tensors. For this line the activity that is seen becomes 11704.90. As the share of the light that is sent straight back, this line's is 780 × 10⁻⁹ per cm and steradian.

| cm⁻¹ | Symmetry | a² | γ² | Activity (Å⁴/amu) | Activity seen | Depolarisation | Area (strongest = 100) | Kinetic energy and motion |
| --- | --- | --- | --- | --- | --- | --- | --- | --- |
| 26.9 | A | 0.0001 | 0.150 | 1.05 | 1.05 | 0.74 | 3.2 | Rb 35%, V 26%, O 23% |
| 34.0 | A | 0.0001 | 0.0084 | 0.0616 | 0.0868 | 0.70 | 0.2 | Rb 43%, O 26%, Ag 18% |
| 37.7 | A | 0 | 0.0419 | 0.296 | 0.273 | 0.74 | 0.4 | Rb 33%, O 26%, Ag 24% |
| 41.8 | A | 0.0012 | 0.0319 | 0.276 | 0.287 | 0.53 | 0.4 | Rb 36%, O 31% |
| 45.5 | A | 0.0046 | 0.0274 | 0.397 | 0.404 | 0.26 | 0.4 | Rb 30%, O 23%, Ag 22% |
| 50.9 | A | 0.0025 | 0.336 | 2.47 | 2.45 | 0.69 | 2.2 | Ag 46%, O 26% |
| 52.8 | A | 0.0003 | 0.0808 | 0.578 | 0.576 | 0.72 | 0.5 | Ag 63% |
| 56.8 | A | 0 | 1.43 | 10.0 | 10.0 | 0.75 | 7.3 | O 34%, Ag 20%, Rb 20% |
| 61.5 | A | 0.0209 | 0.638 | 5.40 | 5.36 | 0.55 | 3.4 | O 38%, V 29%, Ag 20% |
| 61.9 | A | 0.0005 | 0.332 | 2.35 | 2.39 | 0.74 | 1.5 | Ag 40%, O 21%, K 17% |
| 65.2 | A | 0.0054 | 0.233 | 1.87 | 1.91 | 0.60 | 1.1 | O 29%, V 23%, Rb 23% |
| 66.7 | A | 0.0869 | 0.868 | 9.99 | 10.5 | 0.35 | 5.7 | Ag 47%, O 24%, V 16% |
| 67.6 | A | 0.0010 | 0.335 | 2.39 | 2.19 | 0.73 | 1.1 | O 27%, V 24%, Ag 24% |
| 69.6 | A | 0.0178 | 0.194 | 2.16 | 2.32 | 0.37 | 1.1 | Ag 44%, O 34%, V 15% |
| 72.1 | A | 0 | 0.183 | 1.28 | 5.14 | 0.75 | 2.4 | Ag 57%, O 18% |
| 72.6 | A | 0.0530 | 1.44 | 12.5 | 10.5 | 0.53 | 4.9 | O 34%, V 33%, Rb 16% |
| 74.4 | A | 0.0003 | 1.28 | 8.96 | 6.32 | 0.75 | 2.8 | Ag 36%, Rb 23%, O 20% |
| 75.5 | A | 0.0156 | 1.03 | 7.94 | 8.07 | 0.64 | 3.5 | Ag 36%, O 26%, V 20% |
| 77.4 | A | 0.0006 | 0.184 | 1.32 | 1.32 | 0.72 | 0.5 | Rb 28%, O 25%, Ag 22% |
| 78.0 | A | 0 | 0.0240 | 0.169 | 0.214 | 0.74 | 0.1 | O 37%, Rb 23%, V 22% |
| 79.7 | A | 0.0020 | 0.274 | 2.01 | 2.06 | 0.69 | 0.8 | O 41%, Ag 21%, V 17% |
| 80.9 | A | 0.0242 | 0.276 | 3.02 | 3.01 | 0.38 | 1.1 | O 29%, Ag 29%, Rb 17% |
| 82.0 | A | 0.0048 | 0.0375 | 0.479 | 0.476 | 0.31 | 0.2 | O 32%, Rb 27%, V 21% |
| 82.6 | A | 0.0003 | 0.0306 | 0.226 | 0.194 | 0.68 | 0.1 | Ag 35%, O 32%, V 16% |
| 83.8 | A | 0.0003 | 0.0898 | 0.640 | 0.642 | 0.73 | 0.2 | O 32%, Ag 31%, V 20% |
| 87.1 | A | 0.0005 | 0.0080 | 0.0773 | 0.0892 | 0.45 | 0.0 | Rb 52%, O 19% |
| 89.2 | A | 0.0062 | 0.0503 | 0.629 | 0.646 | 0.32 | 0.2 | O 41%, V 26%, Ag 16% |
| 90.2 | A | 0.0577 | 0.171 | 3.79 | 3.80 | 0.16 | 1.2 | Rb 28%, Ag 25%, O 23% |
| 91.9 | A | 0.0107 | 0.314 | 2.68 | 2.60 | 0.54 | 0.8 | Rb 32%, O 30%, V 20% |
| 94.2 | A | 0.0110 | 0.0395 | 0.770 | 0.845 | 0.18 | 0.2 | O 27%, Ag 23%, Rb 20% |
| 95.0 | A | 0.0031 | 0.156 | 1.23 | 1.43 | 0.61 | 0.4 | Rb 46%, O 19% |
| 97.1 | A | 0.0206 | 0.0615 | 1.36 | 1.13 | 0.16 | 0.3 | Rb 27%, Ag 27%, O 21% |
| 98.9 | A | 0.0004 | 0.0199 | 0.157 | 0.189 | 0.61 | 0.0 | O 33%, V 17%, K 17% |
| 100.7 | A | 0.0279 | 0.0701 | 1.74 | 1.80 | 0.14 | 0.5 | Rb 30%, O 24%, K 20% |
| 102.7 | A | 0.0009 | 0.0126 | 0.131 | 0.121 | 0.41 | 0.0 | O 27%, Rb 27%, Ag 20% |
| 104.8 | A | 0.0045 | 0.0464 | 0.528 | 0.541 | 0.36 | 0.1 | O 37%, Rb 21%, V 16% |
| 105.8 | A | 0.0018 | 0.129 | 0.981 | 1.03 | 0.65 | 0.2 | K 28%, O 26%, Rb 18% |
| 107.2 | A | 0.0066 | 0.281 | 2.26 | 2.41 | 0.59 | 0.5 | O 27%, Rb 24%, K 20% |
| 111.7 | A | 0.0134 | 0.123 | 1.46 | 1.29 | 0.34 | 0.3 | O 32%, Rb 25%, V 18% |
| 112.5 | A | 0.0622 | 0.0772 | 3.34 | 2.53 | 0.07 | 0.5 | O 36%, Rb 33%, V 17% |
| 112.9 | A | 0 | 0.0433 | 0.304 | 0.770 | 0.75 | 0.2 | O 28%, K 21%, Rb 21% |
| 114.7 | A | 0.263 | 0.117 | 12.6 | 13.2 | 0.03 | 2.6 | Rb 39%, O 30%, V 15% |
| 116.4 | A | 0.0017 | 0.269 | 1.96 | 3.49 | 0.70 | 0.7 | O 33%, Rb 20%, K 20% |
| 122.6 | A | 0.101 | 0.343 | 6.94 | 5.48 | 0.17 | 1.0 | O 37%, K 31% |
| 124.2 | A | 0.0042 | 0.122 | 1.04 | 1.30 | 0.54 | 0.2 | K 39%, O 36% |
| 127.0 | A | 0.0968 | 1.78 | 16.8 | 24.3 | 0.47 | 4.1 | O 61% |
| 127.2 | A | 0.0012 | 4.42 | 31.0 | 23.3 | 0.75 | 3.9 | O 58%, K 16% |
| 129.7 | A | 0.207 | 1.30 | 18.4 | 17.8 | 0.27 | 2.9 | O 47%, K 36% |
| 132.9 | A | 0.0124 | 0.438 | 3.62 | 4.78 | 0.57 | 0.7 | O 41%, K 30% |
| 134.5 | A | 0.0071 | 1.73 | 12.4 | 13.0 | 0.72 | 2.0 | O 46%, K 20%, V 18% |
| 135.4 | A | 0.139 | 1.62 | 17.6 | 15.0 | 0.38 | 2.2 | O 34%, K 33% |
| 140.6 | A | 0.0024 | 0.223 | 1.67 | 6.83 | 0.67 | 1.0 | K 35%, O 30%, V 16% |
| 145.6 | A | 1.21 | 2.82 | 74.2 | 70.5 | 0.13 | 9.3 | O 51%, V 22% |
| 147.2 | A | 0.0402 | 1.29 | 10.9 | 11.4 | 0.56 | 1.5 | O 39%, K 24%, V 23% |
| 150.2 | A | 0.0044 | 3.79 | 26.7 | 21.6 | 0.74 | 2.7 | O 38%, V 19%, Rb 18% |
| 151.0 | A | 0.0007 | 0.0253 | 0.208 | 5.00 | 0.58 | 0.6 | O 65% |
| 155.2 | A | 0.0144 | 0.395 | 3.41 | 7.61 | 0.53 | 0.9 | O 41%, K 23%, V 17% |
| 156.0 | A | 0.0246 | 2.08 | 15.7 | 16.9 | 0.66 | 2.0 | O 56%, K 17%, V 16% |
| 160.2 | A | 0.0043 | 4.54 | 32.0 | 24.5 | 0.74 | 2.8 | O 54%, K 22% |
| 164.4 | A | 0.0749 | 2.02 | 17.5 | 17.0 | 0.53 | 1.8 | O 62%, K 17% |
| 167.2 | A | 0.0086 | 3.38 | 24.1 | 22.9 | 0.73 | 2.4 | O 69%, V 18% |
| 168.1 | A | 0.0150 | 1.46 | 10.9 | 11.7 | 0.67 | 1.2 | O 72%, V 20% |
| 172.4 | A | 0.0385 | 0.665 | 6.39 | 6.09 | 0.45 | 0.6 | O 67% |
| 173.9 | A | 0.0001 | 0.186 | 1.30 | 1.78 | 0.75 | 0.2 | O 58%, K 26% |
| 175.8 | A | 0.0204 | 0.245 | 2.63 | 2.33 | 0.39 | 0.2 | O 65%, K 17% |
| 177.1 | A | 0.145 | 0.420 | 9.47 | 8.68 | 0.15 | 0.8 | O 68%, V 19% |
| 179.6 | A | 0.340 | 1.06 | 22.7 | 23.2 | 0.16 | 2.1 | O 53%, V 21%, K 19% |
| 179.7 | A | 0.144 | 1.44 | 16.6 | 21.5 | 0.35 | 2.0 | O 63%, K 18% |
| 180.8 | A | 0.425 | 1.41 | 29.0 | 25.0 | 0.17 | 2.3 | O 66%, V 16% |
| 185.9 | A | 0.386 | 1.98 | 31.2 | 30.8 | 0.23 | 2.7 | O 65%, K 18% |
| 187.3 | A | 0.0595 | 2.52 | 20.3 | 20.3 | 0.59 | 1.8 | O 67%, K 20% |
| 192.6 | A | 0.0186 | 0.237 | 2.49 | 2.37 | 0.40 | 0.2 | O 43%, K 41% |
| 195.7 | A | 0.0086 | 0.130 | 1.30 | 1.62 | 0.43 | 0.1 | O 59%, K 26% |
| 200.0 | A | 0.0540 | 1.58 | 13.5 | 13.5 | 0.54 | 1.0 | O 65%, K 21% |
| 201.3 | A | 0.0013 | 0.255 | 1.84 | 1.66 | 0.71 | 0.1 | O 56%, K 30% |
| 209.2 | A | 0.0005 | 0.0932 | 0.676 | 1.18 | 0.71 | 0.1 | O 93% |
| 209.8 | A | 0.0195 | 0.107 | 1.63 | 1.65 | 0.25 | 0.1 | O 84% |
| 213.8 | A | 0.246 | 2.41 | 27.9 | 27.4 | 0.35 | 1.9 | O 82% |
| 217.5 | A | 0.0316 | 5.98 | 43.3 | 43.1 | 0.71 | 2.9 | O 71%, V 27% |
| 217.7 | A | 0.0001 | 0.456 | 3.19 | 3.98 | 0.75 | 0.3 | O 67%, V 28% |
| 219.2 | A | 0.0764 | 8.03 | 59.7 | 59.0 | 0.68 | 3.9 | O 83%, V 15% |
| 222.6 | A | 0.0035 | 15.3 | 107 | 108 | 0.75 | 7.0 | O 88% |
| 225.8 | A | 0.0021 | 0.133 | 1.02 | 1.13 | 0.64 | 0.1 | O 54%, V 42% |
| 227.2 | A | 0 | 7.00 | 49.0 | 48.8 | 0.75 | 3.1 | O 83% |
| 228.8 | A | 0.0354 | 0.612 | 5.88 | 15.2 | 0.45 | 0.9 | O 58%, V 33% |
| 230.0 | A | 0.262 | 27.5 | 204 | 195 | 0.68 | 12.0 | O 72%, V 22% |
| 233.6 | A | 0.135 | 3.75 | 32.3 | 32.4 | 0.53 | 1.9 | O 75%, V 22% |
| 234.5 | A | 0.0072 | 4.04 | 28.6 | 28.6 | 0.74 | 1.7 | O 71%, V 24% |
| 236.4 | A | 0.0639 | 11.1 | 80.3 | 80.3 | 0.70 | 4.7 | O 69%, V 25% |
| 238.2 | A | 0.173 | 0.774 | 13.2 | 13.2 | 0.21 | 0.8 | O 67%, V 31% |
| 240.5 | A | 1.76 | 20.7 | 224 | 225 | 0.38 | 12.9 | O 70%, V 25% |
| 242.0 | A | 0.0653 | 2.28 | 18.9 | 18.3 | 0.57 | 1.0 | O 74%, V 20% |
| 247.3 | A | 0.318 | 10.6 | 88.8 | 96.1 | 0.56 | 5.3 | O 63%, V 35% |
| 248.6 | A | 0.333 | 14.5 | 116 | 109 | 0.60 | 6.0 | O 67%, V 30% |
| 254.0 | A | 0.0002 | 1.40 | 9.80 | 9.52 | 0.75 | 0.5 | O 82% |
| 258.1 | A | 0.0011 | 5.34 | 37.4 | 37.4 | 0.75 | 1.9 | O 90% |
| 260.2 | A | 0.0022 | 0.194 | 1.46 | 1.36 | 0.67 | 0.1 | O 84% |
| 264.3 | A | 0.0164 | 0.143 | 1.74 | 1.68 | 0.33 | 0.1 | O 90% |
| 276.1 | A | 0.0003 | 0.697 | 4.90 | 4.89 | 0.75 | 0.2 | O 84% |
| 304.0 | A | 0.0013 | 0.0790 | 0.612 | 0.615 | 0.63 | 0.0 | O 86% |
| 308.3 | A | 0.186 | 0.231 | 10.0 | 10.0 | 0.07 | 0.4 | O 85% |
| 313.3 | A | 0.383 | 1.10 | 25.0 | 25.0 | 0.15 | 1.0 | O 88% |
| 315.1 | A | 0.0343 | 0.0824 | 2.12 | 2.14 | 0.13 | 0.1 | O 88% |
| 324.1 | A | 0.0026 | 0.0218 | 0.271 | 1.74 | 0.32 | 0.1 | O 78%, V 22% |
| 325.6 | A | 0.0029 | 2.73 | 19.2 | 18.8 | 0.74 | 0.7 | O 94% |
| 330.4 | A | 0.0173 | 0.241 | 2.46 | 2.57 | 0.41 | 0.1 | O 83%, V 17% |
| 331.9 | A | 0.0064 | 0.350 | 2.74 | 2.31 | 0.62 | 0.1 | O 81%, V 19% |
| 336.6 | A | 0 | 11.4 | 80.1 | 80.9 | 0.75 | 2.8 | O 77%, V 22% |
| 337.5 | A | 0.0021 | 0.992 | 7.04 | 5.68 | 0.73 | 0.2 | O 83%, V 17% |
| 343.3 | A | 0.0004 | 0.935 | 6.56 | 8.74 | 0.75 | 0.3 | O 88% |
| 344.4 | A | 0.0094 | 26.5 | 186 | 183 | 0.75 | 6.1 | O 88% |
| 347.0 | A | 0.0244 | 0.308 | 3.25 | 3.22 | 0.40 | 0.1 | O 87% |
| 351.1 | A | 0.105 | 5.05 | 40.1 | 40.1 | 0.61 | 1.3 | O 81%, V 19% |
| 352.7 | A | 0.0090 | 2.04 | 14.7 | 14.6 | 0.71 | 0.5 | O 80%, V 20% |
| 354.5 | A | 0.0050 | 0.0559 | 0.618 | 0.912 | 0.37 | 0.0 | O 87% |
| 355.0 | A | 0.0084 | 0.0445 | 0.692 | 1.19 | 0.24 | 0.0 | O 80%, V 20% |
| 355.6 | A | 0.615 | 0.625 | 32.1 | 37.3 | 0.06 | 1.2 | O 86% |
| 356.6 | A | 1.55 | 2.47 | 87.1 | 81.0 | 0.09 | 2.6 | O 87% |
| 364.7 | A | 1.35 | 2.08 | 75.3 | 76.8 | 0.09 | 2.4 | O 90% |
| 367.7 | A | 0.0353 | 1.68 | 13.4 | 13.3 | 0.61 | 0.4 | O 89% |
| 368.8 | A | 3.28 | 5.00 | 183 | 182 | 0.09 | 5.5 | O 91% |
| 369.6 | A | 0.203 | 0.967 | 15.9 | 18.7 | 0.22 | 0.6 | O 92% |
| 370.0 | A | 0.669 | 16.3 | 144 | 141 | 0.51 | 4.2 | O 88% |
| 372.0 | A | 0.110 | 3.44 | 29.0 | 29.8 | 0.55 | 0.9 | O 87% |
| 373.1 | A | 7.93 | 8.71 | 418 | 425 | 0.07 | 12.6 | O 90% |
| 374.6 | A | 4.65 | 6.61 | 256 | 246 | 0.08 | 7.3 | O 88% |
| 377.1 | A | 7.82 | 3.37 | 376 | 376 | 0.03 | 11.0 | O 89% |
| 378.5 | A | 1.73 | 7.12 | 128 | 129 | 0.20 | 3.7 | O 88% |
| 382.4 | A | 0.140 | 0.411 | 9.19 | 7.18 | 0.15 | 0.2 | O 84%, V 16% |
| 488.2 | A | 0.103 | 0.0384 | 4.90 | 5.44 | 0.02 | 0.1 | O 58%, V 42% |
| 498.7 | A | 0.550 | 0.129 | 25.6 | 33.9 | 0.02 | 0.7 | O 57%, V 43% |
| 501.8 | A | 3.51 | 0.749 | 163 | 157 | 0.01 | 3.1 | O 55%, V 45% |
| 512.8 | A | 6.35 | 1.06 | 293 | 291 | 0.01 | 5.5 | O 57%, V 43% |
| 523.4 | A | 2.76 | 0.586 | 128 | 129 | 0.01 | 2.4 | O 54%, V 46% |
| 531.3 | A | 0.336 | 0.304 | 17.2 | 15.7 | 0.06 | 0.3 | V 55%, O 45% |
| 533.7 | A | 3.79 | 2.85 | 190 | 192 | 0.05 | 3.5 | O 56%, V 43% |
| 539.5 | A | 7.34 | 4.68 | 363 | 362 | 0.04 | 6.4 | O 56%, V 44% |
| 550.1 | A | 0.0104 | 0.258 | 2.28 | 2.24 | 0.52 | 0.0 | V 58%, O 42% |
| 553.5 | A | 0.0172 | 0.960 | 7.49 | 7.71 | 0.62 | 0.1 | V 54%, O 46% |
| 555.8 | A | 0.813 | 1.08 | 44.2 | 43.7 | 0.08 | 0.7 | V 57%, O 43% |
| 566.5 | A | 0.0436 | 3.79 | 28.5 | 28.4 | 0.66 | 0.5 | V 62%, O 37% |
| 675.4 | A | 0.483 | 82.5 | 599 | 635 | 0.70 | 8.4 | O 80%, V 20%; stretches V–O |
| 677.6 | A | 0.233 | 39.5 | 287 | 250 | 0.70 | 3.3 | O 80%, V 20%; stretches V–O |
| 740.2 | A | 0.0320 | 4.57 | 33.4 | 39.0 | 0.70 | 0.5 | O 78%, V 21%; stretches V–O |
| 744.7 | A | 0.0045 | 20.8 | 146 | 135 | 0.75 | 1.6 | O 78%, V 22%; stretches V–O |
| 761.1 | A | 0.0114 | 4.12 | 29.4 | 35.3 | 0.73 | 0.4 | O 77%, V 23%; stretches V–O |
| 761.8 | A | 0.0253 | 6.52 | 46.8 | 40.6 | 0.72 | 0.5 | O 77%, V 23%; stretches V–O |
| 805.1 | A | 2.19 | 4.16 | 128 | 125 | 0.11 | 1.3 | O 77%, V 23%; stretches V–O |
| 813.1 | A | 0.0075 | 0.870 | 6.42 | 6.83 | 0.68 | 0.1 | O 78%, V 22%; stretches V–O |
| 823.0 | A | 0.0872 | 2.60 | 22.1 | 32.4 | 0.54 | 0.3 | O 77%, V 23%; stretches V–O |
| 831.3 | A | 0.184 | 33.1 | 240 | 213 | 0.71 | 2.2 | O 76%, V 24%; stretches V–O |
| 832.3 | A | 0.515 | 3.38 | 46.9 | 82.6 | 0.28 | 0.8 | O 77%, V 23%; stretches V–O |
| 837.2 | A | 0.207 | 23.1 | 171 | 140 | 0.68 | 1.4 | O 76%, V 24%; stretches V–O |
| 894.9 | A | 0.123 | 0.176 | 6.76 | 9.75 | 0.08 | 0.1 | O 68%, V 32%; stretches V–O |
| 900.5 | A | 10.4 | 45.1 | 786 | 785 | 0.21 | 7.2 | O 69%, V 31%; stretches V–O |
| 905.9 | A | 0.121 | 0.493 | 8.90 | 43.1 | 0.20 | 0.4 | O 74%, V 26%; stretches V–O |
| 910.7 | A | 0.0105 | 166 | 1166 | 1119 | 0.75 | 10.2 | O 87%; stretches V–O |
| 914.0 | A | 0.0141 | 139 | 971 | 976 | 0.75 | 8.8 | O 67%, V 33%; stretches V–O |
| 919.4 | A | 2.20 | 17.8 | 224 | 199 | 0.31 | 1.8 | O 72%, V 28%; stretches V–O |
| 921.4 | A | 0.737 | 0.976 | 40.0 | 197 | 0.08 | 1.8 | O 84%, V 16%; stretches V–O |
| 923.0 | A | 2.18 | 21.9 | 252 | 179 | 0.35 | 1.6 | O 72%, V 28%; stretches V–O |
| 928.4 | A | 85.5 | 83.7 | 4432 | 4244 | 0.06 | 37.6 | O 81%, V 19%; stretches V–O |
| 930.6 | A | 1.65 | 2.36 | 90.6 | 223 | 0.08 | 2.0 | O 72%, V 28%; stretches V–O |
| 937.5 | A | 1.65 | 48.1 | 411 | 373 | 0.54 | 3.3 | O 79%, V 21%; stretches V–O |
| 938.0 | A | 0.276 | 52.5 | 380 | 378 | 0.71 | 3.3 | O 78%, V 22%; stretches V–O |
| 939.7 | A | 0.0798 | 4.63 | 36.0 | 89.7 | 0.63 | 0.8 | O 81%, V 19%; stretches V–O |
| 940.6 | A | 0.101 | 12.3 | 90.8 | 102 | 0.69 | 0.9 | O 82%, V 18%; stretches V–O |
| 942.3 | A | 0.0451 | 1.31 | 11.2 | 43.3 | 0.54 | 0.4 | O 78%, V 22%; stretches V–O |
| 945.9 | A | 4.47 | 4.16 | 230 | 337 | 0.06 | 2.9 | O 73%, V 27%; stretches V–O |
| 951.5 | A | 1.17 | 12.1 | 137 | 191 | 0.36 | 1.6 | O 81%, V 19%; stretches V–O |
| 956.5 | A | 240 | 212 | 12268 | 11705 | 0.05 | 100.0 | O 74%, V 26%; stretches V–O |
| 959.3 | A | 4.30 | 4.38 | 224 | 264 | 0.06 | 2.2 | O 80%, V 20%; stretches V–O |
| 968.0 | A | 0.467 | 0.250 | 22.7 | 255 | 0.03 | 2.1 | O 79%, V 21%; stretches V–O |
| 968.9 | A | 14.6 | 4.54 | 689 | 562 | 0.02 | 4.7 | O 79%, V 21%; stretches V–O |
| 973.6 | A | 164 | 23.8 | 7525 | 7184 | 0.01 | 60.0 | O 78%, V 22%; stretches V–O |
| 976.1 | A | 3.03 | 0.792 | 142 | 172 | 0.02 | 1.4 | O 70%, V 30%; stretches V–O |
| 985.1 | A | 3.58 | 0.327 | 163 | 160 | 0.01 | 1.3 | O 71%, V 29%; stretches V–O |

The Raman tensors are static ones, which hold for a laser well below the crystal's electronic transitions. On its k-mesh, r²SCAN+rVV10 gives a gap of 2.19 eV and a smallest direct gap of 2.20 eV. The r²SCAN run for the field gives a gap of 2.19 eV on its own mesh. HSE06 gives 3.38 eV, on the mesh of its run in a field. The laser's 2.33 eV lies within the range of these gaps, so the light may be absorbed, and the scattering may be resonant or nearly so.

These gaps are only a guide to where absorption starts, since semilocal functionals tend to make gaps too small, a k-mesh can miss the band edges, and excitons are left out. The modes' frequencies and symmetries don't depend on the laser, but the strengths are those of scattering far from resonance, and a spectrum measured with this laser may have different ones.

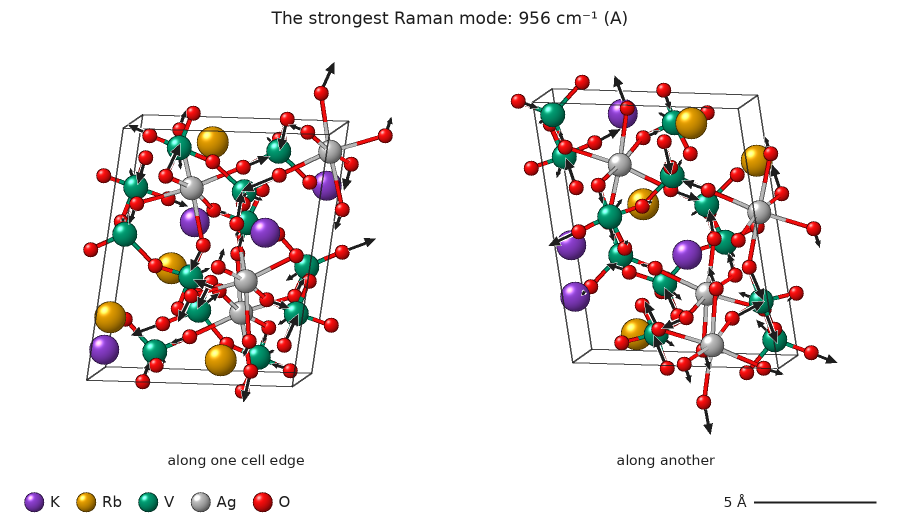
The strongest Raman mode of ordering F1-3 (P1), at 956 cm⁻¹ (A). Its kinetic energy and motion: O 74%, V 26%; stretches V–O. The arrows give the atoms' displacements, much enlarged and seen along two edges of the cell. Those under 15% of the largest are left out.

With each line a Lorentzian of 6 cm⁻¹, an assumed width, the spectrum's peaks are as follows, in % of the tallest.

| cm⁻¹ | Height |
| --- | --- |
| 27 | 3.4 |
| 57 | 10.2 |
| 62 | 10.0 |
| 67 | 12.2 |
| 73 | 14.0 |
| 90 | 3.4 |
| 115 | 4.9 |
| 128 | 11.2 |
| 134 | 7.8 |
| 146 | 12.6 |
| 156 | 6.2 |
| 160 | 5.9 |
| 167 | 6.2 |
| 180 | 8.1 |
| 186 | 6.1 |
| 200 | 2.5 |
| 222 | 13.2 |
| 230 | 18.9 |
| 240 | 18.9 |
| 248 | 13.7 |
| 276 | 0.8 |
| 313 | 1.5 |
| 326 | 1.5 |
| 337 | 4.3 |
| 344 | 7.6 |
| 356 | 6.2 |
| 374 | 27.9 |
| 502 | 3.8 |
| 513 | 5.9 |
| 524 | 3.3 |
| 534 | 5.2 |
| 539 | 7.1 |
| 555 | 1.2 |
| 566 | 0.7 |
| 676 | 10.3 |
| 744 | 1.8 |
| 762 | 1.0 |
| 805 | 1.5 |
| 832 | 3.4 |
| 901 | 9.2 |
| 912 | 16.9 |
| 928 | 40.8 |
| 938 | 14.7 |
| 956 | 100.0 |
| 974 | 63.1 |

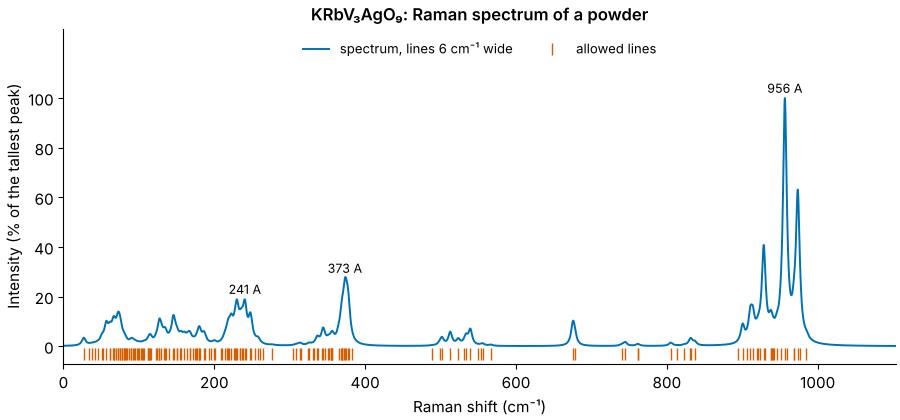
The Stokes Raman spectrum of a powder of ordering F1-3 (P1), for a laser at 532 nm and 300 K, with resonance left out, with an assumed width of 6 cm⁻¹. The ticks mark every real line that symmetry allows.

#### Error bars

The program's bound of 0.577 Å² is 2% of the largest slope, 32.9 Å². An area goes as a slope's square, so the strongest lines' areas are within about 4%, and weak lines' less well.

The error bars are numerical, and rounded up. They leave out the functional's own error, which is usually the larger, and all effects of temperature.

### The polymorph's average

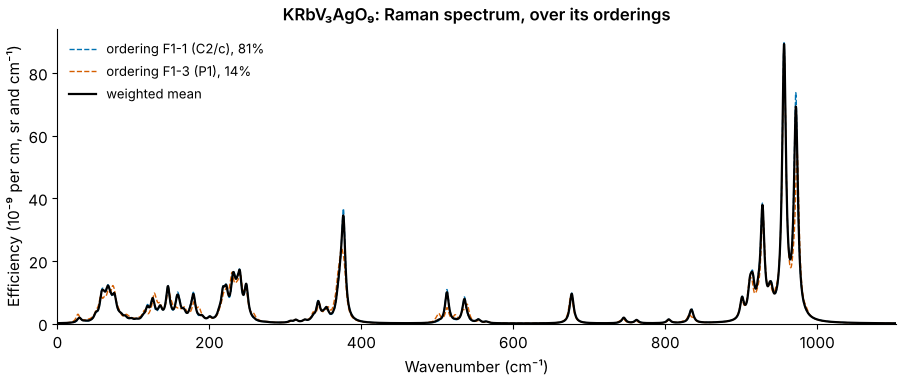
The Raman spectrum of each ordering that was calculated, with the share of the polymorph that it stands for at 300 K, and their mean, weighted by those shares alone. Real disorder would also widen the lines.

```
Our DFT code, r²SCAN, the Raman tensors by third-order perturbation theory: 60 atoms (C2/c at rest), 3×3×2 k-points, 500 eV, 17.5 min on one NVIDIA H100 GPU
Our DFT code, r²SCAN, the Raman tensors by third-order perturbation theory: 60 atoms (P1 at rest), 3×3×2 k-points, 500 eV, 15.8 min on one NVIDIA GB200 GPU
```

### Limits

The polarisability is the static one. Widths are assumed, and overtones and longitudinal lines are left out.

## The vibrations under pressure: polymorph F1 of KRbV3AgO9

### Ordering F1-1 (C2/c)

It stands for 81% of the polymorph at 300 K. Its modes are its own, so what follows isn't averaged with other orderings.

The modes are from r²SCAN+rVV10, in our DFT code.

Pressure shortens bonds and usually raises their frequencies, and a mode that falls instead may point to a coming distortion. The elastic constants and the atoms' shifts under strain, from strained cells, gave the cell and the atoms for a small pressure of each sign. Each of those cells then had its force constants calculated as the relaxed one had, by displacements of 0.015 Å in r²SCAN+rVV10, in our DFT code.

### The squeezed cell

Its vectors, as rows in Å, are:

```
 8.5323  -5.1401  -0.0027
 8.5323   5.1401  -0.0027
-3.5014   0.0000  10.5606
```

It returned this stress in GPa, positive in tension:

```
-0.5523   0.0000   0.0029
 0.0000  -0.5499   0.0000
 0.0029   0.0000  -0.5552
```

So its pressure is +0.5515 GPa from the relaxed cell's 0.0009, at a volume -1.20% from it. The largest force left on an atom is 8.9 meV/Å. Its displaced cells returned these forces in eV/Å, with the shifts in Å:

```
at rest
O1 0.00334 0.00605 -0.00563
O2 -0.00059 0.00571 0.00478
O3 -0.00458 -0.00615 0.00452
O4 0.00059 -0.00571 -0.00478
O5 -0.00209 0.00091 0.00067
O6 0.00009 0.00113 -0.00075
O7 0.00209 -0.00091 -0.00067
O8 -0.00314 -0.00021 0.00129
O9 -0.00472 -0.00360 0.00432
O10 0.00263 -0.00257 0.00052
O11 0.00472 0.00360 -0.00432
O12 -0.00182 0.00262 0.00117
O13 0.00059 0.00571 -0.00478
O14 -0.00334 0.00605 0.00563
O15 -0.00059 -0.00571 0.00478
O16 0.00458 -0.00615 -0.00452
O17 -0.00009 0.00113 0.00075
O18 0.00209 0.00091 -0.00067
O19 0.00314 -0.00021 -0.00129
O20 -0.00209 -0.00091 0.00067
O21 -0.00263 -0.00257 -0.00052
O22 0.00472 -0.00360 -0.00432
O23 0.00182 0.00262 -0.00117
O24 -0.00472 0.00360 0.00432
O25 0.00458 0.00615 -0.00452
O26 -0.00458 0.00615 0.00452
O27 -0.00334 -0.00605 0.00563
O28 0.00334 -0.00605 -0.00563
O29 -0.00314 0.00021 0.00129
O30 0.00314 0.00021 -0.00129
O31 0.00009 -0.00113 -0.00075
O32 -0.00009 -0.00113 0.00075
O33 -0.00182 -0.00262 0.00117
O34 0.00182 -0.00262 -0.00117
O35 0.00263 0.00257 0.00052
O36 -0.00263 0.00257 -0.00052
K1 0.00000 -0.00123 0.00000
K2 0.00000 0.00036 0.00000
K3 0.00000 -0.00036 0.00000
K4 0.00000 0.00123 0.00000
V1 0.00256 -0.00517 0.00043
V2 -0.00185 -0.00119 -0.00399
V3 -0.00174 -0.00089 0.00007
V4 0.00185 0.00119 0.00399
V5 0.00185 -0.00119 0.00399
V6 -0.00256 -0.00517 -0.00043
V7 -0.00185 0.00119 -0.00399
V8 0.00174 -0.00089 -0.00007
V9 0.00174 0.00089 -0.00007
V10 -0.00174 0.00089 0.00007
V11 -0.00256 0.00517 -0.00043
V12 0.00256 0.00517 0.00043
Rb1 0.00145 0.00120 0.00070
Rb2 -0.00145 -0.00120 -0.00070
Rb3 0.00145 -0.00120 0.00070
Rb4 -0.00145 0.00120 -0.00070
Ag1 0.00130 0.00029 -0.00094
Ag2 -0.00130 -0.00029 0.00094
Ag3 -0.00130 0.00029 0.00094
Ag4 0.00130 -0.00029 -0.00094

O1 moved by 0.01285 -0.00774 0.00000
O1 -0.00957 0.17453 -0.06278
O2 0.00148 0.00383 0.00207
O3 -0.00464 -0.00668 0.00470
O4 0.00105 -0.00801 -0.00548
O5 -0.00071 -0.01730 0.01138
O6 0.00003 0.00108 -0.00152
O7 0.00557 -0.00361 0.00093
O8 -0.01299 -0.00085 -0.00970
O9 -0.02039 0.02398 0.01976
O10 0.00299 -0.00280 0.00058
O11 0.00812 0.00220 -0.00333
O12 -0.00264 0.00298 0.00144
O13 0.00082 0.00585 -0.00453
O14 -0.00321 0.00622 0.00629
O15 -0.00046 -0.00310 0.00447
O16 0.00483 -0.00712 -0.00453
O17 -0.00087 0.00252 -0.00013
O18 0.00166 0.00071 -0.00085
O19 0.00264 0.00034 -0.00124
O20 -0.00211 -0.00081 0.00085
O21 -0.00359 -0.00293 0.00010
O22 0.00427 -0.00351 -0.00392
O23 0.00147 0.00242 -0.00063
O24 -0.00610 0.00331 0.00637
O25 0.00470 0.00606 -0.00436
O26 -0.00412 0.00348 0.00351
O27 -0.00019 -0.00650 0.00590
O28 0.00294 -0.00481 -0.00498
O29 -0.00233 -0.00029 0.00166
O30 0.00491 -0.00214 -0.00168
O31 -0.00268 -0.00254 -0.00448
O32 0.00214 -0.00011 0.00184
O33 -0.00187 -0.00265 0.00173
O34 0.00201 -0.00588 -0.00218
O35 0.00190 0.00333 0.00168
O36 -0.00262 0.00198 0.00071
K1 0.00122 -0.00324 -0.00241
K2 0.00000 0.00141 -0.00090
K3 0.00052 0.00055 -0.00019
K4 -0.00186 0.00066 0.00288
V1 0.03214 -0.19288 0.04873
V2 -0.00367 0.00191 -0.00343
V3 -0.00086 -0.00079 -0.00009
V4 -0.00300 0.00561 -0.00080
V5 0.00247 -0.00185 0.00329
V6 -0.00206 -0.00533 -0.00108
V7 0.00308 -0.00076 -0.00092
V8 0.00546 -0.00041 0.00143
V9 0.00069 0.00060 -0.00141
V10 -0.00318 0.00815 0.00423
V11 -0.01104 0.00950 -0.00147
V12 0.00338 0.00462 -0.00138
Rb1 -0.00145 0.00079 0.00040
Rb2 -0.00166 0.00004 -0.00030
Rb3 0.00139 -0.00134 0.00067
Rb4 -0.00138 0.00168 -0.00059
Ag1 0.00950 0.00831 -0.00572
Ag2 -0.00155 -0.00055 0.00147
Ag3 -0.00163 0.00053 0.00005
Ag4 0.00107 -0.00040 -0.00210

O1 moved by -0.01285 0.00774 0.00000
O1 0.01363 -0.16267 0.05223
O2 -0.00271 0.00763 0.00754
O3 -0.00453 -0.00563 0.00434
O4 0.00013 -0.00344 -0.00408
O5 -0.00323 0.01943 -0.01019
O6 0.00019 0.00120 0.00003
O7 -0.00136 0.00178 -0.00226
O8 0.00642 0.00019 0.01207
O9 0.01078 -0.03130 -0.01118
O10 0.00225 -0.00235 0.00048
O11 0.00137 0.00498 -0.00528
O12 -0.00105 0.00227 0.00093
O13 0.00036 0.00558 -0.00503
O14 -0.00348 0.00588 0.00497
O15 -0.00070 -0.00827 0.00508
O16 0.00434 -0.00523 -0.00454
O17 0.00064 -0.00021 0.00158
O18 0.00250 0.00110 -0.00050
O19 0.00364 -0.00075 -0.00134
O20 -0.00207 -0.00101 0.00049
O21 -0.00169 -0.00224 -0.00112
O22 0.00516 -0.00369 -0.00472
O23 0.00218 0.00283 -0.00171
O24 -0.00335 0.00389 0.00229
O25 0.00447 0.00624 -0.00468
O26 -0.00505 0.00876 0.00551
O27 -0.00644 -0.00558 0.00536
O28 0.00375 -0.00728 -0.00627
O29 -0.00395 0.00069 0.00093
O30 0.00140 0.00249 -0.00091
O31 0.00282 0.00025 0.00290
O32 -0.00230 -0.00215 -0.00032
O33 -0.00179 -0.00260 0.00063
O34 0.00162 0.00057 -0.00017
O35 0.00335 0.00181 -0.00066
O36 -0.00262 0.00316 -0.00174
K1 -0.00121 0.00076 0.00243
K2 0.00000 -0.00066 0.00089
K3 -0.00050 -0.00126 0.00018
K4 0.00185 0.00176 -0.00284
V1 -0.02453 0.18272 -0.04811
V2 -0.00007 -0.00432 -0.00461
V3 -0.00262 -0.00100 0.00021
V4 0.00669 -0.00316 0.00873
V5 0.00128 -0.00055 0.00470
V6 -0.00304 -0.00500 0.00022
V7 -0.00676 0.00309 -0.00702
V8 -0.00179 -0.00131 -0.00150
V9 0.00277 0.00118 0.00126
V10 -0.00030 -0.00621 -0.00401
V11 0.00579 0.00088 0.00058
V12 0.00174 0.00571 0.00222
Rb1 0.00434 0.00163 0.00101
Rb2 -0.00124 -0.00243 -0.00109
Rb3 0.00149 -0.00106 0.00074
Rb4 -0.00151 0.00073 -0.00081
Ag1 -0.00660 -0.00766 0.00373
Ag2 -0.00104 -0.00004 0.00041
Ag3 -0.00097 0.00004 0.00182
Ag4 0.00153 -0.00018 0.00021

O1 moved by 0.01285 0.00774 0.00000
O1 -0.10260 -0.32729 0.13051
O2 0.00637 -0.00282 -0.00258
O3 -0.00481 -0.00628 0.00486
O4 0.00030 -0.00286 -0.00413
O5 -0.03772 0.00424 -0.00562
O6 -0.00339 -0.00107 -0.00286
O7 0.00367 -0.00326 0.00165
O8 0.01696 0.02770 0.01795
O9 0.01364 -0.00264 -0.02558
O10 0.00445 -0.00302 -0.00239
O11 0.00414 0.00339 -0.00403
O12 0.00184 0.00306 -0.00097
O13 0.00053 0.00535 -0.00454
O14 -0.00363 0.00658 0.00569
O15 -0.00074 -0.00867 0.00826
O16 0.00482 -0.00228 -0.00258
O17 0.00447 -0.00180 0.00488
O18 0.00498 0.00426 0.00234
O19 0.00323 -0.00035 -0.00099
O20 -0.00121 0.00055 0.00204
O21 -0.00595 -0.00718 0.00130
O22 0.00656 -0.00331 -0.00581
O23 0.00282 0.00300 -0.00306
O24 -0.00363 0.00461 -0.00155
O25 0.00481 0.00582 -0.00418
O26 -0.00544 0.01135 0.00608
O27 -0.00264 -0.00958 0.00741
O28 0.00339 -0.00804 -0.00701
O29 -0.00453 0.00111 0.00020
O30 0.00020 -0.00177 -0.00292
O31 -0.00172 0.00108 0.00099
O32 -0.00285 -0.00291 -0.00158
O33 -0.00174 -0.00270 0.00077
O34 -0.00355 0.00418 0.00211
O35 0.00664 0.00841 0.01217
O36 -0.00284 0.00328 -0.00257
K1 0.00309 0.00179 0.00061
K2 0.00053 -0.00073 0.00050
K3 -0.00189 -0.00280 0.00121
K4 -0.00099 0.00394 0.00119
V1 0.09893 0.28809 -0.11482
V2 -0.00226 0.00736 -0.00008
V3 -0.00139 0.00065 0.00231
V4 0.00696 -0.00596 0.01266
V5 -0.00070 -0.00074 0.00133
V6 -0.00557 -0.00697 -0.00011
V7 -0.00059 -0.00228 -0.01705
V8 -0.01460 -0.00763 -0.00660
V9 0.00327 0.00234 0.00169
V10 0.00504 -0.00374 -0.00382
V11 -0.00209 0.01010 -0.00146
V12 0.00088 0.00509 0.00359
Rb1 -0.00264 0.00249 -0.00054
Rb2 -0.00076 -0.00254 -0.00149
Rb3 0.00107 -0.00133 0.00012
Rb4 -0.00153 0.00028 -0.00082
Ag1 0.01217 0.01343 -0.00738
Ag2 -0.00294 -0.00168 0.00127
Ag3 -0.00126 0.00041 0.00152
Ag4 0.00246 0.00031 0.00190

O1 moved by -0.01285 -0.00774 0.00000
O1 0.11178 0.32777 -0.13582
O2 -0.00757 0.01421 0.01218
O3 -0.00437 -0.00602 0.00418
O4 0.00086 -0.00851 -0.00540
O5 0.03277 -0.00226 0.00684
O6 0.00358 0.00330 0.00134
O7 0.00049 0.00146 -0.00298
O8 -0.02298 -0.02754 -0.01512
O9 -0.02288 -0.00447 0.03378
O10 0.00082 -0.00212 0.00342
O11 0.00526 0.00383 -0.00461
O12 -0.00545 0.00218 0.00329
O13 0.00065 0.00610 -0.00504
O14 -0.00306 0.00551 0.00554
O15 -0.00043 -0.00274 0.00130
O16 0.00435 -0.00996 -0.00641
O17 -0.00456 0.00399 -0.00329
O18 -0.00081 -0.00245 -0.00370
O19 0.00304 -0.00006 -0.00160
O20 -0.00298 -0.00238 -0.00072
O21 0.00087 0.00218 -0.00243
O22 0.00288 -0.00390 -0.00285
O23 0.00084 0.00225 0.00069
O24 -0.00577 0.00260 0.01013
O25 0.00436 0.00649 -0.00487
O26 -0.00374 0.00101 0.00297
O27 -0.00408 -0.00252 0.00385
O28 0.00331 -0.00408 -0.00426
O29 -0.00179 -0.00066 0.00235
O30 0.00606 0.00222 0.00035
O31 0.00196 -0.00335 -0.00248
O32 0.00260 0.00061 0.00303
O33 -0.00191 -0.00255 0.00156
O34 0.00718 -0.00943 -0.00440
O35 -0.00149 -0.00337 -0.01127
O36 -0.00239 0.00188 0.00147
K1 -0.00305 -0.00422 -0.00047
K2 -0.00052 0.00143 -0.00049
K3 0.00187 0.00206 -0.00119
K4 0.00102 -0.00148 -0.00121
V1 -0.09461 -0.28594 0.10890
V2 -0.00149 -0.00968 -0.00789
V3 -0.00208 -0.00241 -0.00214
V4 -0.00315 0.00819 -0.00448
V5 0.00429 -0.00163 0.00676
V6 0.00046 -0.00336 -0.00071
V7 -0.00319 0.00468 0.00913
V8 0.01786 0.00583 0.00634
V9 0.00025 -0.00055 -0.00178
V10 -0.00848 0.00543 0.00389
V11 -0.00295 0.00020 0.00059
V12 0.00421 0.00524 -0.00263
Rb1 0.00554 -0.00008 0.00192
Rb2 -0.00212 0.00012 0.00007
Rb3 0.00181 -0.00107 0.00128
Rb4 -0.00136 0.00211 -0.00057
Ag1 -0.01086 -0.01444 0.00648
Ag2 0.00034 0.00110 0.00058
Ag3 -0.00133 0.00016 0.00038
Ag4 0.00014 -0.00087 -0.00374

O1 moved by -0.00472 0.00000 0.01424
O1 0.06700 0.20791 -0.14440
O2 -0.00729 0.01232 0.01027
O3 -0.00431 -0.00576 0.00431
O4 0.00127 -0.00808 -0.00533
O5 0.02158 -0.00938 0.00745
O6 0.00192 0.00440 0.00260
O7 0.00089 0.00073 -0.00281
O8 -0.01447 -0.00241 -0.02482
O9 -0.01487 -0.02655 0.02256
O10 0.00075 -0.00224 0.00346
O11 0.00756 0.00246 -0.00537
O12 -0.00320 0.00252 0.00166
O13 0.00075 0.00604 -0.00469
O14 -0.00291 0.00646 0.00696
O15 0.00078 -0.00161 0.00636
O16 0.00438 -0.00825 -0.00554
O17 -0.00213 0.00307 -0.00148
O18 0.00251 0.00113 -0.00016
O19 0.00403 -0.00032 0.00007
O20 -0.00301 -0.00216 -0.00006
O21 0.00021 0.00078 -0.00284
O22 0.00350 -0.00373 -0.00280
O23 0.00071 0.00249 0.00104
O24 -0.00698 0.00178 0.01169
O25 0.00464 0.00589 -0.00426
O26 -0.00433 0.00329 0.00332
O27 -0.00292 -0.00391 0.00409
O28 0.00301 -0.00405 -0.00394
O29 -0.00131 -0.00127 0.00319
O30 0.00302 0.00001 -0.00217
O31 -0.00093 0.00198 -0.00137
O32 0.00288 0.00043 0.00309
O33 -0.00203 -0.00265 0.00207
O34 0.00523 -0.00638 -0.00470
O35 0.00358 0.00230 -0.00384
O36 -0.00306 0.00224 0.00147
K1 -0.00189 -0.00164 -0.00125
K2 -0.00034 0.00157 -0.00037
K3 0.00119 0.00106 -0.00085
K4 0.00228 -0.00066 -0.00140
V1 -0.05856 -0.16966 0.13737
V2 0.00085 -0.00853 -0.00792
V3 -0.00253 -0.00330 -0.00365
V4 -0.00310 0.00774 -0.00454
V5 0.00245 -0.00124 0.00575
V6 -0.00272 -0.00534 -0.00332
V7 -0.00472 -0.00429 -0.00315
V8 0.00970 0.00241 0.00308
V9 -0.00014 0.00031 -0.00282
V10 -0.00325 0.00117 0.00577
V11 -0.00425 0.00390 0.00347
V12 0.00498 0.00558 -0.00476
Rb1 0.00223 0.00072 0.00249
Rb2 -0.00186 -0.00090 0.00045
Rb3 0.00173 -0.00109 0.00036
Rb4 -0.00124 0.00161 -0.00118
Ag1 -0.00590 -0.00884 0.00441
Ag2 -0.00098 -0.00002 0.00138
Ag3 -0.00141 0.00034 -0.00007
Ag4 0.00107 -0.00038 -0.00432

O1 moved by 0.00472 0.00000 -0.01424
O1 -0.06033 -0.20105 0.13264
O2 0.00603 -0.00090 -0.00067
O3 -0.00487 -0.00654 0.00472
O4 -0.00010 -0.00333 -0.00421
O5 -0.02583 0.01116 -0.00614
O6 -0.00175 -0.00209 -0.00406
O7 0.00327 -0.00253 0.00145
O8 0.00832 0.00191 0.02758
O9 0.00560 0.02028 -0.01416
O10 0.00449 -0.00291 -0.00240
O11 0.00191 0.00474 -0.00330
O12 -0.00043 0.00272 0.00067
O13 0.00043 0.00540 -0.00487
O14 -0.00378 0.00565 0.00432
O15 -0.00195 -0.00981 0.00319
O16 0.00479 -0.00405 -0.00350
O17 0.00198 -0.00080 0.00299
O18 0.00169 0.00071 -0.00116
O19 0.00227 -0.00009 -0.00263
O20 -0.00119 0.00032 0.00139
O21 -0.00539 -0.00588 0.00173
O22 0.00593 -0.00348 -0.00584
O23 0.00294 0.00276 -0.00338
O24 -0.00248 0.00540 -0.00297
O25 0.00454 0.00642 -0.00478
O26 -0.00484 0.00903 0.00573
O27 -0.00378 -0.00816 0.00715
O28 0.00368 -0.00803 -0.00730
O29 -0.00497 0.00167 -0.00059
O30 0.00324 0.00041 -0.00042
O31 0.00111 -0.00426 -0.00014
O32 -0.00307 -0.00270 -0.00159
O33 -0.00162 -0.00260 0.00029
O34 -0.00161 0.00116 0.00236
O35 0.00167 0.00286 0.00493
O36 -0.00217 0.00290 -0.00251
K1 0.00196 -0.00076 0.00148
K2 0.00034 -0.00084 0.00038
K3 -0.00119 -0.00179 0.00085
K4 -0.00227 0.00311 0.00138
V1 0.06386 0.16427 -0.13636
V2 -0.00450 0.00611 -0.00009
V3 -0.00095 0.00149 0.00376
V4 0.00681 -0.00537 0.01254
V5 0.00123 -0.00113 0.00229
V6 -0.00241 -0.00500 0.00243
V7 0.00101 0.00664 -0.00491
V8 -0.00624 -0.00419 -0.00318
V9 0.00361 0.00147 0.00267
V10 -0.00019 0.00057 -0.00566
V11 -0.00085 0.00640 -0.00428
V12 0.00016 0.00476 0.00559
Rb1 0.00064 0.00169 -0.00108
Rb2 -0.00102 -0.00152 -0.00185
Rb3 0.00116 -0.00131 0.00104
Rb4 -0.00165 0.00079 -0.00022
Ag1 0.00804 0.00885 -0.00614
Ag2 -0.00163 -0.00056 0.00050
Ag3 -0.00119 0.00024 0.00195
Ag4 0.00153 -0.00019 0.00244

O2 moved by 0.01285 -0.00774 0.00000
O1 0.01104 0.01340 -0.01272
O2 -0.06751 0.29285 0.10063
O3 -0.00483 -0.00799 0.00480
O4 0.00031 -0.00549 -0.00443
O5 -0.00579 0.00371 -0.00145
O6 -0.03022 0.00596 -0.00525
O7 0.01498 -0.02547 0.01363
O8 -0.00104 0.00198 0.00373
O9 -0.00319 -0.00347 0.00184
O10 0.01792 -0.01276 -0.02446
O11 0.00689 0.00285 -0.00556
O12 -0.00301 0.00230 0.00140
O13 -0.00018 0.00009 -0.00287
O14 -0.00333 0.00654 0.00595
O15 -0.00093 -0.00487 0.00411
O16 0.00609 -0.00197 -0.00288
O17 -0.00210 0.00197 -0.00035
O18 0.00082 -0.00006 -0.00162
O19 0.00092 0.00115 -0.00309
O20 -0.00432 -0.00463 0.00118
O21 -0.00680 -0.00875 0.00229
O22 0.00503 -0.00352 -0.00468
O23 0.00183 0.00240 -0.00289
O24 0.00040 -0.00252 0.01761
O25 0.00455 0.00597 -0.00467
O26 -0.00457 0.00637 0.00469
O27 -0.00341 -0.00920 0.00750
O28 0.00321 -0.00302 -0.00220
O29 0.00064 -0.00328 0.00479
O30 0.00746 0.00276 0.00221
O31 0.00063 -0.00213 0.00027
O32 -0.00003 -0.00102 0.00088
O33 0.00063 -0.00241 -0.00079
O34 -0.00091 -0.00014 -0.00009
O35 0.00344 0.00184 -0.00285
O36 -0.00190 0.00223 -0.00237
K1 -0.00317 -0.00230 -0.00095
K2 -0.00169 0.00108 0.00009
K3 -0.00005 -0.00050 0.00047
K4 -0.00051 0.00135 -0.00062
V1 0.00191 -0.01298 0.00384
V2 0.05901 -0.25332 -0.08852
V3 0.00192 0.00397 0.00727
V4 0.00235 -0.00051 0.00620
V5 0.00723 0.00475 0.00086
V6 -0.00131 -0.00595 0.00103
V7 -0.00267 0.00156 -0.00195
V8 0.00262 -0.00517 -0.00146
V9 -0.00207 0.00234 0.00044
V10 -0.00415 0.00037 -0.00195
V11 -0.01547 0.01220 -0.00608
V12 0.00407 0.00969 -0.01351
Rb1 0.00402 -0.00170 0.00290
Rb2 -0.00087 -0.00030 -0.00133
Rb3 0.00109 -0.00381 0.00195
Rb4 -0.00140 0.00207 -0.00079
Ag1 0.00772 -0.00646 -0.00499
Ag2 -0.00078 0.00060 0.00149
Ag3 -0.00266 0.00257 0.00208
Ag4 0.00221 -0.00120 0.00125

O2 moved by -0.01285 0.00774 0.00000
O1 -0.00430 -0.00131 0.00141
O2 0.06238 -0.28909 -0.09460
O3 -0.00432 -0.00427 0.00422
O4 0.00086 -0.00593 -0.00512
O5 0.00159 -0.00190 0.00279
O6 0.03102 -0.00363 0.00388
O7 -0.01086 0.02408 -0.01506
O8 -0.00521 -0.00238 -0.00114
O9 -0.00626 -0.00373 0.00681
O10 -0.01268 0.00798 0.02580
O11 0.00255 0.00435 -0.00307
O12 -0.00062 0.00296 0.00094
O13 0.00134 0.01134 -0.00668
O14 -0.00335 0.00555 0.00530
O15 -0.00024 -0.00657 0.00545
O16 0.00309 -0.01031 -0.00616
O17 0.00192 0.00032 0.00184
O18 0.00339 0.00190 0.00030
O19 0.00544 -0.00160 0.00055
O20 0.00008 0.00279 0.00016
O21 0.00155 0.00357 -0.00335
O22 0.00441 -0.00368 -0.00396
O23 0.00179 0.00284 0.00059
O24 -0.00967 0.00959 -0.00872
O25 0.00463 0.00632 -0.00435
O26 -0.00460 0.00596 0.00436
O27 -0.00327 -0.00285 0.00372
O28 0.00347 -0.00905 -0.00904
O29 -0.00691 0.00367 -0.00218
O30 -0.00123 -0.00240 -0.00484
O31 -0.00045 -0.00014 -0.00176
O32 -0.00015 -0.00124 0.00064
O33 -0.00427 -0.00283 0.00313
O34 0.00441 -0.00501 -0.00218
O35 0.00180 0.00330 0.00391
O36 -0.00336 0.00292 0.00135
K1 0.00314 -0.00013 0.00096
K2 0.00169 -0.00037 -0.00008
K3 0.00005 -0.00022 -0.00048
K4 0.00051 0.00109 0.00062
V1 0.00324 0.00267 -0.00299
V2 -0.06030 0.25899 0.08448
V3 -0.00547 -0.00583 -0.00728
V4 0.00137 0.00289 0.00179
V5 -0.00351 -0.00716 0.00717
V6 -0.00384 -0.00437 -0.00192
V7 -0.00103 0.00080 -0.00609
V8 0.00080 0.00334 0.00131
V9 0.00553 -0.00055 -0.00060
V10 0.00076 0.00142 0.00202
V11 0.01047 -0.00188 0.00528
V12 0.00111 0.00066 0.01425
Rb1 -0.00113 0.00411 -0.00160
Rb2 -0.00202 -0.00213 -0.00005
Rb3 0.00176 0.00139 -0.00052
Rb4 -0.00148 0.00034 -0.00062
Ag1 -0.00427 0.00599 0.00242
Ag2 -0.00183 -0.00119 0.00039
Ag3 0.00009 -0.00202 -0.00021
Ag4 0.00040 0.00063 -0.00315

O2 moved by 0.01285 0.00774 0.00000
O1 0.00475 0.00679 -0.00760
O2 -0.03171 -0.23444 -0.07148
O3 -0.00360 -0.00338 0.00378
O4 0.00072 -0.00525 -0.00463
O5 -0.00136 0.00016 0.00063
O6 0.00867 0.01967 0.01084
O7 -0.01026 0.00464 -0.01566
O8 0.00116 0.00259 0.00314
O9 -0.00478 -0.00348 0.00498
O10 -0.02129 -0.02885 0.02129
O11 0.00345 0.00353 -0.00472
O12 0.00053 0.00439 0.00318
O13 0.00092 0.00949 -0.00617
O14 -0.00319 0.00603 0.00565
O15 -0.00083 -0.00673 0.00519
O16 0.01028 -0.00255 -0.00273
O17 -0.00012 0.00425 -0.00085
O18 0.00333 0.00194 -0.00001
O19 0.00628 -0.00179 0.00025
O20 -0.00452 0.00097 -0.00221
O21 -0.00198 0.00002 -0.00165
O22 0.00445 -0.00356 -0.00353
O23 0.00163 0.00316 0.00058
O24 -0.00532 0.00249 0.00477
O25 0.00474 0.00545 -0.00340
O26 -0.00420 0.00572 0.00483
O27 -0.00309 -0.00413 0.00505
O28 0.00344 -0.00858 -0.00659
O29 -0.00411 0.00085 0.00070
O30 0.00144 -0.00187 -0.00285
O31 0.00005 -0.00112 -0.00068
O32 -0.00051 -0.00164 0.00105
O33 -0.00331 -0.00313 0.00224
O34 0.00171 -0.00287 -0.00093
O35 0.00138 0.00291 0.00260
O36 -0.00322 0.00282 0.00072
K1 -0.00188 -0.00084 0.00012
K2 -0.00005 0.00076 0.00063
K3 -0.00037 -0.00067 -0.00112
K4 0.00008 0.00131 0.00001
V1 0.00039 -0.00722 -0.00015
V2 0.04611 0.25382 0.05919
V3 -0.00769 -0.00550 -0.00659
V4 0.00256 0.00144 0.00294
V5 0.00207 -0.00888 0.00752
V6 -0.00408 -0.00494 -0.00227
V7 -0.00114 0.00131 -0.00584
V8 -0.00614 -0.00905 -0.00235
V9 0.00300 0.00133 -0.00137
V10 -0.00104 0.00208 -0.00021
V11 0.00370 0.00324 0.00303
V12 0.00730 0.00618 0.00473
Rb1 0.00262 0.00312 -0.00076
Rb2 -0.00206 -0.00240 -0.00008
Rb3 -0.00131 -0.00091 0.00468
Rb4 -0.00140 0.00054 -0.00075
Ag1 0.00843 -0.00753 -0.00563
Ag2 -0.00110 -0.00136 0.00018
Ag3 -0.00057 -0.00057 0.00074
Ag4 0.00103 0.00026 -0.00237

O2 moved by -0.01285 -0.00774 0.00000
O1 0.00196 0.00532 -0.00368
O2 0.03411 0.24089 0.07856
O3 -0.00557 -0.00893 0.00526
O4 0.00045 -0.00618 -0.00493
O5 -0.00285 0.00167 0.00071
O6 -0.00860 -0.01702 -0.01217
O7 0.01460 -0.00667 0.01440
O8 -0.00749 -0.00303 -0.00057
O9 -0.00465 -0.00373 0.00366
O10 0.02647 0.02337 -0.01998
O11 0.00600 0.00368 -0.00394
O12 -0.00421 0.00083 -0.00090
O13 0.00024 0.00188 -0.00336
O14 -0.00350 0.00606 0.00560
O15 -0.00034 -0.00470 0.00437
O16 -0.00124 -0.00979 -0.00634
O17 -0.00006 -0.00206 0.00239
O18 0.00085 -0.00013 -0.00134
O19 0.00000 0.00136 -0.00283
O20 0.00038 -0.00281 0.00360
O21 -0.00326 -0.00521 0.00061
O22 0.00499 -0.00365 -0.00512
O23 0.00200 0.00208 -0.00292
O24 -0.00412 0.00472 0.00389
O25 0.00443 0.00686 -0.00564
O26 -0.00498 0.00659 0.00421
O27 -0.00360 -0.00800 0.00623
O28 0.00324 -0.00349 -0.00467
O29 -0.00217 -0.00043 0.00189
O30 0.00489 0.00232 0.00030
O31 0.00014 -0.00114 -0.00082
O32 0.00032 -0.00062 0.00046
O33 -0.00033 -0.00210 0.00010
O34 0.00196 -0.00239 -0.00143
O35 0.00388 0.00224 -0.00158
O36 -0.00204 0.00232 -0.00176
K1 0.00189 -0.00159 -0.00012
K2 0.00005 -0.00006 -0.00063
K3 0.00037 -0.00005 0.00113
K4 -0.00009 0.00113 -0.00001
V1 0.00476 -0.00311 0.00103
V2 -0.05300 -0.25109 -0.06521
V3 0.00422 0.00378 0.00677
V4 0.00115 0.00093 0.00506
V5 0.00161 0.00664 0.00040
V6 -0.00103 -0.00537 0.00141
V7 -0.00258 0.00107 -0.00214
V8 0.00975 0.00740 0.00226
V9 0.00048 0.00044 0.00123
V10 -0.00247 -0.00032 0.00036
V11 -0.00895 0.00716 -0.00393
V12 -0.00221 0.00410 -0.00388
Rb1 0.00026 -0.00074 0.00215
Rb2 -0.00081 0.00000 -0.00132
Rb3 0.00420 -0.00152 -0.00332
Rb4 -0.00149 0.00188 -0.00065
Ag1 -0.00607 0.00813 0.00382
Ag2 -0.00150 0.00080 0.00171
Ag3 -0.00202 0.00114 0.00114
Ag4 0.00156 -0.00084 0.00049

O2 moved by -0.00472 0.00000 0.01424
O1 -0.00387 0.00030 -0.00038
O2 0.02960 -0.16391 -0.10964
O3 -0.00386 -0.00432 0.00421
O4 0.00088 -0.00601 -0.00491
O5 0.00021 -0.00255 0.00352
O6 0.01922 0.00597 0.00424
O7 -0.00634 -0.00126 -0.02356
O8 -0.00440 -0.00151 -0.00064
O9 -0.00632 -0.00360 0.00704
O10 -0.00290 0.02511 0.01490
O11 0.00409 0.00392 -0.00492
O12 0.00056 0.00416 0.00045
O13 0.00094 0.00909 -0.00636
O14 -0.00310 0.00596 0.00574
O15 -0.00062 -0.00667 0.00598
O16 0.00503 -0.00754 -0.00600
O17 -0.00094 0.00191 -0.00076
O18 0.00359 0.00233 0.00104
O19 0.00558 -0.00149 0.00051
O20 -0.00254 -0.00369 0.00047
O21 0.00011 0.00086 -0.00371
O22 0.00436 -0.00357 -0.00334
O23 0.00139 0.00284 0.00046
O24 -0.00340 0.00354 -0.00003
O25 0.00477 0.00489 -0.00232
O26 -0.00416 0.00582 0.00467
O27 -0.00341 -0.00459 0.00481
O28 0.00511 -0.00962 -0.00390
O29 -0.00276 0.00001 0.00174
O30 0.00142 -0.00165 -0.00306
O31 -0.00015 -0.00061 -0.00081
O32 0.00045 -0.00121 0.00226
O33 -0.00357 -0.00288 0.00292
O34 0.00422 -0.00436 -0.00267
O35 0.00101 0.00394 0.00485
O36 -0.00351 0.00265 0.00180
K1 0.00069 -0.00087 0.00147
K2 0.00048 0.00022 0.00062
K3 -0.00021 -0.00063 -0.00108
K4 0.00033 0.00114 -0.00042
V1 0.00481 0.00141 -0.00327
V2 -0.03768 0.13695 0.10894
V3 -0.00553 -0.00552 -0.00682
V4 0.00134 0.00358 0.00040
V5 0.00107 -0.00206 0.00948
V6 -0.00410 -0.00492 -0.00282
V7 -0.00055 0.00074 -0.00786
V8 0.00033 -0.00078 0.00364
V9 0.00211 0.00176 -0.00337
V10 -0.00163 0.00139 0.00104
V11 0.00273 0.00250 0.00241
V12 -0.00119 0.00999 0.00123
Rb1 0.00201 0.00027 0.00386
Rb2 -0.00181 -0.00136 0.00028
Rb3 0.00412 0.00081 -0.00109
Rb4 -0.00137 0.00084 -0.00125
Ag1 -0.00226 0.00456 0.00296
Ag2 -0.00150 -0.00125 0.00057
Ag3 -0.00027 -0.00101 0.00023
Ag4 0.00137 -0.00004 -0.00375

O2 moved by 0.00472 0.00000 -0.01424
O1 0.01066 0.01181 -0.01092
O2 -0.03132 0.17310 0.12097
O3 -0.00531 -0.00799 0.00482
O4 0.00029 -0.00540 -0.00464
O5 -0.00440 0.00440 -0.00221
O6 -0.01916 -0.00378 -0.00576
O7 0.01041 -0.00060 0.02216
O8 -0.00187 0.00111 0.00325
O9 -0.00311 -0.00360 0.00159
O10 0.00810 -0.02932 -0.01374
O11 0.00535 0.00328 -0.00371
O12 -0.00424 0.00107 0.00191
O13 0.00023 0.00233 -0.00320
O14 -0.00359 0.00613 0.00550
O15 -0.00055 -0.00474 0.00356
O16 0.00415 -0.00472 -0.00302
O17 0.00077 0.00034 0.00228
O18 0.00058 -0.00052 -0.00239
O19 0.00070 0.00108 -0.00311
O20 -0.00165 0.00184 0.00089
O21 -0.00534 -0.00600 0.00267
O22 0.00509 -0.00364 -0.00532
O23 0.00225 0.00240 -0.00282
O24 -0.00603 0.00367 0.00865
O25 0.00439 0.00743 -0.00675
O26 -0.00502 0.00650 0.00438
O27 -0.00327 -0.00750 0.00644
O28 0.00158 -0.00247 -0.00733
O29 -0.00354 0.00041 0.00083
O30 0.00485 0.00207 0.00049
O31 0.00034 -0.00167 -0.00068
O32 -0.00064 -0.00104 -0.00077
O33 -0.00005 -0.00237 -0.00060
O34 -0.00064 -0.00085 0.00037
O35 0.00426 0.00119 -0.00388
O36 -0.00174 0.00250 -0.00286
K1 -0.00068 -0.00157 -0.00148
K2 -0.00049 0.00049 -0.00062
K3 0.00022 -0.00008 0.00109
K4 -0.00034 0.00130 0.00042
V1 0.00025 -0.01179 0.00416
V2 0.03457 -0.13762 -0.11819
V3 0.00209 0.00378 0.00701
V4 0.00238 -0.00124 0.00763
V5 0.00263 -0.00031 -0.00148
V6 -0.00101 -0.00541 0.00198
V7 -0.00319 0.00164 -0.00010
V8 0.00316 -0.00103 -0.00384
V9 0.00137 -0.00001 0.00326
V10 -0.00182 0.00038 -0.00093
V11 -0.00788 0.00783 -0.00332
V12 0.00628 0.00034 -0.00034
Rb1 0.00072 0.00222 -0.00287
Rb2 -0.00107 -0.00106 -0.00169
Rb3 -0.00124 -0.00323 0.00251
Rb4 -0.00152 0.00158 -0.00014
Ag1 0.00517 -0.00437 -0.00495
Ag2 -0.00110 0.00067 0.00131
Ag3 -0.00232 0.00158 0.00164
Ag4 0.00123 -0.00053 0.00188

O3 moved by 0.01285 -0.00774 0.00000
O1 0.00340 0.00572 -0.00557
O2 -0.00049 0.00444 0.00447
O3 -0.01559 0.20666 -0.05479
O4 0.00090 -0.00529 -0.00381
O5 -0.00236 0.00139 0.00101
O6 -0.01027 -0.00092 -0.01367
O7 0.00127 0.00081 -0.00173
O8 -0.00300 0.00007 0.00091
O9 -0.00509 -0.00376 0.00511
O10 0.00163 -0.00203 0.00032
O11 0.00452 0.00337 -0.00400
O12 -0.00153 0.00246 0.00141
O13 0.00650 0.00247 -0.00318
O14 -0.00223 0.00367 0.00467
O15 -0.00045 -0.00570 0.00503
O16 0.00562 -0.00665 -0.00625
O17 0.00355 -0.00102 0.00219
O18 0.00494 0.00255 0.00086
O19 0.00828 -0.02179 0.01074
O20 -0.00196 -0.00366 -0.00061
O21 -0.00068 -0.00369 0.00108
O22 0.00425 -0.00393 -0.00266
O23 -0.01839 0.03140 0.01652
O24 -0.00456 0.00207 0.00386
O25 0.00401 0.00770 -0.00519
O26 -0.00482 0.00667 0.00462
O27 -0.00305 -0.00584 0.00592
O28 0.00391 -0.00884 -0.00676
O29 -0.00449 -0.00183 -0.00066
O30 0.00288 0.00007 -0.00136
O31 0.00125 -0.00193 -0.00010
O32 -0.00088 -0.00176 0.00022
O33 -0.00307 -0.00266 0.00105
O34 0.00092 -0.00309 0.00034
O35 0.00246 0.00258 0.00122
O36 -0.00377 0.00308 0.00044
K1 -0.00041 -0.00005 0.00064
K2 0.00320 0.00308 -0.00173
K3 -0.00008 -0.00091 -0.00123
K4 0.00010 0.00177 -0.00003
V1 0.00322 -0.00534 -0.00002
V2 0.00317 -0.00086 -0.00157
V3 0.03176 -0.22563 0.04534
V4 0.00279 0.00090 0.00272
V5 -0.00512 0.00573 0.00175
V6 -0.00887 -0.00064 -0.00657
V7 -0.00325 0.00087 -0.00586
V8 -0.00004 0.00142 0.00004
V9 0.00549 0.00120 0.00303
V10 -0.00104 0.00115 -0.00137
V11 -0.00219 0.00440 -0.00082
V12 0.00223 0.01147 0.00267
Rb1 0.00148 0.00107 0.00074
Rb2 -0.00032 -0.00280 -0.00215
Rb3 -0.00134 -0.00219 0.00050
Rb4 -0.00443 0.00144 0.00331
Ag1 0.00134 0.00120 -0.00153
Ag2 -0.00160 -0.00014 0.00001
Ag3 -0.00168 -0.00028 0.00163
Ag4 0.00199 0.00036 -0.00117

O3 moved by -0.01285 0.00774 0.00000
O1 0.00329 0.00638 -0.00568
O2 -0.00067 0.00701 0.00510
O3 0.00966 -0.21710 0.06269
O4 0.00027 -0.00614 -0.00575
O5 -0.00181 0.00042 0.00033
O6 0.01066 0.00337 0.01233
O7 0.00294 -0.00266 0.00041
O8 -0.00330 -0.00049 0.00166
O9 -0.00435 -0.00344 0.00352
O10 0.00363 -0.00313 0.00069
O11 0.00491 0.00383 -0.00465
O12 -0.00211 0.00279 0.00093
O13 -0.00545 0.00899 -0.00641
O14 -0.00446 0.00843 0.00658
O15 -0.00072 -0.00571 0.00452
O16 0.00356 -0.00564 -0.00279
O17 -0.00376 0.00331 -0.00071
O18 -0.00075 -0.00071 -0.00220
O19 -0.00212 0.02094 -0.01312
O20 -0.00222 0.00189 0.00197
O21 -0.00459 -0.00144 -0.00216
O22 0.00517 -0.00326 -0.00598
O23 0.02209 -0.02596 -0.01866
O24 -0.00488 0.00515 0.00478
O25 0.00516 0.00457 -0.00386
O26 -0.00435 0.00563 0.00442
O27 -0.00365 -0.00627 0.00534
O28 0.00277 -0.00321 -0.00448
O29 -0.00176 0.00227 0.00327
O30 0.00341 0.00035 -0.00122
O31 -0.00108 -0.00033 -0.00140
O32 0.00071 -0.00050 0.00128
O33 -0.00057 -0.00258 0.00130
O34 0.00273 -0.00216 -0.00269
O35 0.00280 0.00258 -0.00019
O36 -0.00147 0.00206 -0.00149
K1 0.00042 -0.00240 -0.00064
K2 -0.00329 -0.00241 0.00177
K3 0.00008 0.00019 0.00124
K4 -0.00009 0.00068 0.00003
V1 0.00189 -0.00499 0.00088
V2 -0.00704 -0.00155 -0.00645
V3 -0.03837 0.22214 -0.04461
V4 0.00092 0.00148 0.00528
V5 0.00894 -0.00820 0.00629
V6 0.00376 -0.00973 0.00572
V7 -0.00046 0.00148 -0.00213
V8 0.00354 -0.00320 -0.00015
V9 -0.00204 0.00061 -0.00320
V10 -0.00244 0.00062 0.00151
V11 -0.00294 0.00595 -0.00005
V12 0.00287 -0.00124 -0.00184
Rb1 0.00140 0.00133 0.00066
Rb2 -0.00257 0.00043 0.00074
Rb3 0.00425 -0.00022 0.00090
Rb4 0.00155 0.00097 -0.00475
Ag1 0.00126 -0.00064 -0.00035
Ag2 -0.00100 -0.00044 0.00188
Ag3 -0.00091 0.00086 0.00025
Ag4 0.00061 -0.00093 -0.00071

O3 moved by 0.01285 0.00774 0.00000
O1 0.00301 0.00612 -0.00528
O2 0.00005 0.00905 0.00663
O3 -0.10319 -0.35253 0.11452
O4 0.00038 -0.00581 -0.00536
O5 -0.00200 0.00076 0.00054
O6 0.01750 0.02551 0.01888
O7 0.00619 -0.00422 0.00302
O8 -0.00582 -0.00253 -0.00056
O9 -0.00407 -0.00337 0.00252
O10 0.00600 -0.00200 -0.00116
O11 0.00743 0.00552 -0.00602
O12 -0.00024 0.00234 -0.00116
O13 0.00188 0.00188 -0.00318
O14 -0.00397 0.00845 0.00637
O15 -0.00031 -0.00634 0.00544
O16 0.00939 -0.01192 -0.00979
O17 0.00146 -0.00067 0.00246
O18 -0.00051 -0.00109 -0.00253
O19 -0.03190 -0.00187 -0.00822
O20 -0.00278 -0.00113 0.00021
O21 -0.00423 -0.00200 -0.00015
O22 0.00509 -0.00338 -0.00641
O23 0.02191 0.01050 -0.02930
O24 -0.00687 0.00614 0.00558
O25 0.00568 0.00735 0.00004
O26 -0.00468 0.00539 0.00384
O27 -0.00330 -0.00608 0.00554
O28 0.00239 -0.00105 -0.00415
O29 -0.00629 0.00505 0.00129
O30 0.00398 0.00102 -0.00083
O31 -0.00120 -0.00030 -0.00182
O32 0.00336 0.00199 0.00389
O33 0.00097 0.00133 0.00647
O34 0.00223 -0.00202 -0.00468
O35 0.00284 0.00252 0.00014
O36 0.00003 0.00215 -0.00259
K1 0.00096 -0.00229 -0.00092
K2 0.00645 0.00763 -0.00389
K3 0.00098 0.00088 0.00234
K4 -0.00001 0.00029 0.00010
V1 0.00297 -0.00377 0.00229
V2 -0.01824 -0.00697 -0.00989
V3 0.09209 0.30838 -0.09553
V4 -0.00190 0.00020 0.00528
V5 0.00322 0.00220 0.00232
V6 0.00280 -0.01087 0.00741
V7 -0.00064 0.00254 -0.00259
V8 -0.00042 0.00713 0.00386
V9 0.00099 -0.00751 -0.01087
V10 -0.00294 0.00032 0.00310
V11 -0.00681 0.00602 -0.00001
V12 0.00685 -0.00208 -0.00070
Rb1 0.00098 0.00112 0.00010
Rb2 0.00158 0.00180 0.00238
Rb3 -0.00468 0.00018 -0.00101
Rb4 -0.00117 0.00418 0.00006
Ag1 0.00190 -0.00072 -0.00063
Ag2 -0.00127 -0.00020 0.00162
Ag3 -0.00309 -0.00055 0.00074
Ag4 -0.00102 -0.00269 0.00024

O3 moved by -0.01285 -0.00774 0.00000
O1 0.00368 0.00599 -0.00598
O2 -0.00123 0.00236 0.00290
O3 0.09169 0.35332 -0.11076
O4 0.00080 -0.00560 -0.00418
O5 -0.00218 0.00106 0.00081
O6 -0.01736 -0.02357 -0.02049
O7 -0.00200 0.00242 -0.00437
O8 -0.00049 0.00212 0.00315
O9 -0.00537 -0.00383 0.00613
O10 -0.00074 -0.00314 0.00221
O11 0.00204 0.00171 -0.00265
O12 -0.00340 0.00291 0.00350
O13 -0.00068 0.00951 -0.00636
O14 -0.00271 0.00363 0.00488
O15 -0.00085 -0.00508 0.00412
O16 -0.00020 -0.00043 0.00071
O17 -0.00161 0.00292 -0.00095
O18 0.00472 0.00291 0.00121
O19 0.03869 0.00155 0.00568
O20 -0.00141 -0.00073 0.00111
O21 -0.00101 -0.00317 -0.00088
O22 0.00433 -0.00382 -0.00222
O23 -0.01838 -0.00559 0.02728
O24 -0.00259 0.00107 0.00308
O25 0.00347 0.00490 -0.00906
O26 -0.00450 0.00691 0.00519
O27 -0.00339 -0.00601 0.00571
O28 0.00430 -0.01104 -0.00710
O29 -0.00002 -0.00462 0.00129
O30 0.00229 -0.00061 -0.00176
O31 0.00138 -0.00197 0.00032
O32 -0.00352 -0.00424 -0.00237
O33 -0.00459 -0.00652 -0.00403
O34 0.00141 -0.00324 0.00231
O35 0.00241 0.00263 0.00090
O36 -0.00526 0.00300 0.00155
K1 -0.00097 -0.00016 0.00093
K2 -0.00599 -0.00614 0.00344
K3 -0.00098 -0.00162 -0.00233
K4 0.00001 0.00216 -0.00010
V1 0.00215 -0.00658 -0.00144
V2 0.01455 0.00457 0.00192
V3 -0.09411 -0.32359 0.10127
V4 0.00560 0.00216 0.00269
V5 0.00043 -0.00450 0.00566
V6 -0.00793 0.00058 -0.00833
V7 -0.00309 -0.00016 -0.00542
V8 0.00390 -0.00886 -0.00398
V9 0.00254 0.00928 0.01058
V10 -0.00053 0.00147 -0.00294
V11 0.00167 0.00430 -0.00082
V12 -0.00170 0.01244 0.00156
Rb1 0.00190 0.00127 0.00130
Rb2 -0.00446 -0.00418 -0.00390
Rb3 0.00756 -0.00257 0.00241
Rb4 -0.00177 -0.00176 -0.00142
Ag1 0.00070 0.00130 -0.00124
Ag2 -0.00133 -0.00038 0.00026
Ag3 0.00048 0.00111 0.00114
Ag4 0.00364 0.00212 -0.00213

O3 moved by -0.00472 0.00000 0.01424
O1 0.00368 0.00624 -0.00581
O2 -0.00096 0.00439 0.00411
O3 0.04535 0.17847 -0.11104
O4 0.00109 -0.00459 -0.00247
O5 -0.00148 0.00098 0.00231
O6 -0.00773 0.00316 -0.02575
O7 0.00079 0.00108 -0.00228
O8 -0.00157 0.00264 0.00387
O9 -0.00559 -0.00369 0.00652
O10 0.00157 -0.00269 0.00025
O11 0.00334 0.00240 -0.00369
O12 -0.00347 0.00280 0.00370
O13 0.00117 0.00684 -0.00621
O14 -0.00237 0.00429 0.00501
O15 -0.00040 -0.00573 0.00484
O16 -0.00031 -0.00179 -0.00046
O17 -0.00132 0.00238 -0.00089
O18 0.00447 0.00254 0.00105
O19 0.02277 -0.00736 0.00359
O20 -0.00345 -0.00225 -0.00098
O21 -0.00026 -0.00390 -0.00129
O22 0.00427 -0.00388 -0.00267
O23 -0.00671 -0.02509 0.01172
O24 -0.00303 0.00234 0.00226
O25 0.00665 0.01043 -0.00243
O26 -0.00484 0.00690 0.00573
O27 -0.00313 -0.00591 0.00595
O28 0.00372 -0.00880 -0.00679
O29 -0.00369 0.00140 0.00090
O30 0.00270 -0.00017 -0.00105
O31 0.00147 -0.00219 0.00092
O32 0.00059 -0.00065 0.00162
O33 -0.00090 -0.00322 -0.00177
O34 0.00054 -0.00392 0.00223
O35 0.00229 0.00253 0.00149
O36 -0.00430 0.00288 0.00128
K1 -0.00050 -0.00122 0.00108
K2 -0.00400 -0.00387 0.00426
K3 -0.00012 -0.00042 -0.00282
K4 0.00014 0.00155 -0.00061
V1 0.00196 -0.00732 -0.00270
V2 0.00435 0.00064 -0.00151
V3 -0.05534 -0.15004 0.11600
V4 0.00179 0.00023 0.00028
V5 0.00053 -0.00102 0.00754
V6 -0.00722 -0.00061 -0.00686
V7 -0.00325 0.00066 -0.00637
V8 0.00509 -0.00771 -0.00383
V9 -0.00088 -0.00330 0.00193
V10 -0.00034 0.00146 -0.00401
V11 -0.00136 0.00469 -0.00113
V12 0.00247 0.00718 0.00435
Rb1 0.00173 0.00131 0.00022
Rb2 -0.00176 -0.00059 0.00096
Rb3 0.00315 -0.00158 0.00296
Rb4 0.00122 -0.00127 -0.00236
Ag1 0.00103 0.00122 -0.00115
Ag2 -0.00142 -0.00016 -0.00009
Ag3 -0.00092 0.00028 0.00172
Ag4 0.00268 0.00101 -0.00162

O3 moved by 0.00472 0.00000 -0.01424
O1 0.00300 0.00585 -0.00544
O2 -0.00020 0.00704 0.00545
O3 -0.05470 -0.18843 0.12208
O4 0.00007 -0.00684 -0.00712
O5 -0.00270 0.00083 -0.00100
O6 0.00785 -0.00084 0.02422
O7 0.00340 -0.00292 0.00095
O8 -0.00472 -0.00309 -0.00133
O9 -0.00383 -0.00351 0.00210
O10 0.00369 -0.00246 0.00080
O11 0.00611 0.00482 -0.00496
O12 -0.00016 0.00244 -0.00139
O13 0.00002 0.00454 -0.00332
O14 -0.00432 0.00782 0.00625
O15 -0.00077 -0.00569 0.00471
O16 0.00956 -0.01056 -0.00862
O17 0.00117 -0.00014 0.00242
O18 -0.00032 -0.00075 -0.00242
O19 -0.01669 0.00709 -0.00626
O20 -0.00073 0.00043 0.00233
O21 -0.00502 -0.00123 0.00027
O22 0.00517 -0.00332 -0.00600
O23 0.01025 0.02941 -0.01406
O24 -0.00642 0.00488 0.00640
O25 0.00254 0.00186 -0.00657
O26 -0.00432 0.00539 0.00329
O27 -0.00356 -0.00619 0.00531
O28 0.00297 -0.00329 -0.00446
O29 -0.00259 -0.00098 0.00168
O30 0.00359 0.00059 -0.00153
O31 -0.00130 -0.00006 -0.00245
O32 -0.00077 -0.00162 -0.00013
O33 -0.00275 -0.00204 0.00412
O34 0.00312 -0.00131 -0.00461
O35 0.00297 0.00262 -0.00047
O36 -0.00092 0.00227 -0.00235
K1 0.00050 -0.00122 -0.00110
K2 0.00418 0.00489 -0.00433
K3 0.00012 -0.00030 0.00285
K4 -0.00015 0.00089 0.00061
V1 0.00315 -0.00298 0.00360
V2 -0.00812 -0.00302 -0.00655
V3 0.05228 0.14639 -0.11731
V4 0.00192 0.00216 0.00777
V5 0.00319 -0.00132 0.00039
V6 0.00218 -0.00979 0.00610
V7 -0.00045 0.00172 -0.00158
V8 -0.00167 0.00602 0.00373
V9 0.00437 0.00510 -0.00206
V10 -0.00316 0.00031 0.00421
V11 -0.00376 0.00564 0.00027
V12 0.00265 0.00315 -0.00351
Rb1 0.00115 0.00109 0.00119
Rb2 -0.00127 -0.00186 -0.00277
Rb3 -0.00025 -0.00081 -0.00159
Rb4 -0.00412 0.00368 0.00099
Ag1 0.00158 -0.00066 -0.00073
Ag2 -0.00118 -0.00042 0.00198
Ag3 -0.00169 0.00029 0.00016
Ag4 -0.00008 -0.00159 -0.00026

O5 moved by 0.01285 -0.00774 0.00000
O1 -0.00940 -0.03584 0.01763
O2 -0.00269 0.01119 0.00805
O3 -0.00478 -0.00552 0.00496
O4 0.00657 -0.04168 -0.01020
O5 -0.31792 0.22555 -0.14764
O6 -0.00090 0.00268 0.00172
O7 0.00572 0.00047 -0.00703
O8 0.02925 0.02954 0.03397
O9 0.02784 -0.00531 -0.03686
O10 0.00076 -0.00162 0.00403
O11 0.00717 0.00266 -0.00435
O12 0.00359 0.00379 -0.00347
O13 0.00058 0.00259 -0.00264
O14 -0.00114 0.00150 0.00684
O15 -0.00349 -0.00824 0.00192
O16 0.00459 0.00026 -0.00144
O17 0.00704 -0.00354 0.00739
O18 -0.00027 -0.00321 -0.00235
O19 0.00402 -0.00096 0.00095
O20 -0.00044 -0.00029 0.00228
O21 -0.00158 -0.00281 -0.00123
O22 0.00835 -0.00496 -0.00467
O23 -0.00015 0.00315 -0.00086
O24 -0.00611 0.00267 0.00850
O25 0.00669 0.01275 -0.00607
O26 -0.00577 0.00550 0.00217
O27 0.00073 -0.00780 0.00502
O28 0.00423 -0.00747 -0.00682
O29 0.00497 -0.00511 0.00679
O30 0.00680 0.00050 -0.00117
O31 -0.00029 -0.00347 -0.00252
O32 0.03230 0.01252 0.02500
O33 -0.00313 -0.00141 0.00571
O34 0.00267 -0.00576 -0.00312
O35 0.00070 0.00015 -0.00252
O36 -0.03512 0.01178 0.02467
K1 -0.00094 0.00002 -0.00518
K2 0.00000 0.00011 -0.00184
K3 -0.00249 -0.00454 0.00338
K4 -0.00587 0.00593 0.00248
V1 0.20968 -0.11526 0.04944
V2 0.00201 -0.00803 -0.00573
V3 -0.00190 -0.00256 -0.00313
V4 0.06944 -0.07059 0.05939
V5 -0.00409 0.00281 0.00005
V6 -0.00443 0.00123 -0.00221
V7 0.00150 0.00869 0.00121
V8 -0.02331 -0.01190 -0.00907
V9 -0.01031 -0.01151 -0.01723
V10 -0.00368 0.00437 0.00339
V11 -0.00978 0.00762 0.00056
V12 0.00011 0.00886 -0.00571
Rb1 0.00374 -0.00390 0.00463
Rb2 0.00352 -0.00382 0.00345
Rb3 0.00191 -0.00234 -0.00086
Rb4 0.00045 0.00344 -0.00190
Ag1 0.00450 0.00362 -0.00313
Ag2 -0.00488 0.00430 0.00369
Ag3 -0.00125 0.00073 -0.00298
Ag4 0.00468 -0.00160 0.00468

O5 moved by -0.01285 0.00774 0.00000
O1 0.01548 0.04638 -0.02809
O2 0.00150 0.00027 0.00150
O3 -0.00440 -0.00676 0.00406
O4 -0.00543 0.03081 0.00056
O5 0.29728 -0.21795 0.14897
O6 0.00105 -0.00042 -0.00326
O7 -0.00141 -0.00233 0.00565
O8 -0.03515 -0.02914 -0.03072
O9 -0.03627 -0.00198 0.04406
O10 0.00449 -0.00352 -0.00296
O11 0.00232 0.00452 -0.00430
O12 -0.00712 0.00147 0.00572
O13 0.00059 0.00880 -0.00690
O14 -0.00553 0.01056 0.00441
O15 0.00226 -0.00304 0.00764
O16 0.00458 -0.01244 -0.00755
O17 -0.00712 0.00574 -0.00580
O18 0.00447 0.00505 0.00102
O19 0.00225 0.00055 -0.00353
O20 -0.00374 -0.00153 -0.00093
O21 -0.00361 -0.00233 0.00015
O22 0.00114 -0.00225 -0.00402
O23 0.00380 0.00210 -0.00152
O24 -0.00335 0.00452 0.00018
O25 0.00249 -0.00049 -0.00293
O26 -0.00342 0.00673 0.00685
O27 -0.00737 -0.00434 0.00626
O28 0.00243 -0.00460 -0.00443
O29 -0.01124 0.00551 -0.00421
O30 -0.00048 -0.00011 -0.00141
O31 0.00044 0.00118 0.00099
O32 -0.03269 -0.01484 -0.02378
O33 -0.00049 -0.00384 -0.00338
O34 0.00097 0.00046 0.00076
O35 0.00454 0.00499 0.00351
O36 0.03070 -0.00722 -0.02598
K1 0.00094 -0.00246 0.00510
K2 0.00001 0.00061 0.00184
K3 0.00246 0.00374 -0.00336
K4 0.00581 -0.00342 -0.00244
V1 -0.18642 0.09529 -0.04262
V2 -0.00572 0.00560 -0.00217
V3 -0.00156 0.00077 0.00331
V4 -0.06855 0.07756 -0.05691
V5 0.00770 -0.00513 0.00794
V6 -0.00072 -0.01156 0.00139
V7 -0.00519 -0.00640 -0.00910
V8 0.02640 0.00994 0.00883
V9 0.01375 0.01338 0.01707
V10 0.00018 -0.00250 -0.00321
V11 0.00452 0.00282 -0.00146
V12 0.00502 0.00146 0.00655
Rb1 -0.00099 0.00618 -0.00321
Rb2 -0.00640 0.00155 -0.00474
Rb3 0.00097 -0.00008 0.00225
Rb4 -0.00333 -0.00102 0.00050
Ag1 -0.00177 -0.00290 0.00116
Ag2 0.00229 -0.00491 -0.00184
Ag3 -0.00135 -0.00015 0.00489
Ag4 -0.00200 0.00112 -0.00639

O5 moved by 0.01285 0.00774 0.00000
O1 -0.01839 -0.01361 0.00313
O2 -0.00144 0.00763 0.00470
O3 -0.00458 -0.00617 0.00512
O4 -0.00494 -0.01162 -0.01438
O5 -0.16563 0.02231 -0.02063
O6 -0.00125 0.00073 -0.00072
O7 0.00582 -0.00201 -0.00534
O8 0.01626 0.00485 0.01652
O9 0.00844 -0.00882 -0.00893
O10 0.00247 -0.00242 0.00107
O11 0.00599 0.00319 -0.00475
O12 0.00140 0.00403 -0.00162
O13 0.00055 0.00462 -0.00420
O14 -0.00305 0.00507 0.00599
O15 -0.00236 -0.00270 0.00528
O16 0.00481 -0.00342 -0.00316
O17 0.00264 -0.00050 0.00326
O18 0.00226 0.00080 -0.00040
O19 0.00351 -0.00042 -0.00053
O20 -0.00119 -0.00027 0.00149
O21 -0.00258 -0.00213 -0.00061
O22 0.00580 -0.00386 -0.00472
O23 0.00182 0.00297 -0.00166
O24 -0.00533 0.00332 0.00594
O25 0.00574 0.00773 -0.00424
O26 -0.00398 0.00812 0.00422
O27 -0.00233 -0.00743 0.00577
O28 0.00330 -0.00612 -0.00578
O29 -0.00010 -0.00163 0.00328
O30 0.00589 0.00044 -0.00085
O31 -0.00105 -0.00097 -0.00210
O32 0.00825 -0.00725 0.01460
O33 -0.00237 -0.00240 0.00293
O34 0.00251 -0.00340 -0.00195
O35 0.00197 0.00275 -0.00095
O36 -0.01368 0.00490 -0.00074
K1 -0.00018 -0.00067 -0.00173
K2 -0.00021 0.00009 -0.00075
K3 -0.00207 -0.00213 0.00119
K4 -0.00176 0.00289 0.00077
V1 0.13889 -0.03154 0.02151
V2 -0.00027 -0.00289 -0.00118
V3 -0.00175 -0.00072 -0.00050
V4 0.03032 0.03580 -0.00822
V5 -0.00022 -0.00004 0.00229
V6 -0.00368 -0.00409 -0.00089
V7 -0.00060 -0.00066 -0.00183
V8 -0.00974 -0.00604 -0.00345
V9 -0.00299 -0.00232 -0.00615
V10 -0.00347 -0.00024 0.00110
V11 -0.00703 0.00788 -0.00035
V12 0.00165 0.00599 -0.00194
Rb1 0.00365 -0.00009 0.00269
Rb2 0.00186 0.00022 0.00052
Rb3 0.00148 -0.00170 -0.00004
Rb4 -0.00119 0.00132 -0.00070
Ag1 0.00287 0.00050 -0.00130
Ag2 -0.00220 0.00059 0.00171
Ag3 -0.00116 0.00064 0.00024
Ag4 0.00257 0.00094 0.00197

O5 moved by -0.01285 -0.00774 0.00000
O1 0.02469 0.02537 -0.01420
O2 0.00027 0.00382 0.00489
O3 -0.00460 -0.00614 0.00392
O4 0.00610 0.00000 0.00474
O5 0.15908 -0.01586 0.01948
O6 0.00144 0.00155 -0.00076
O7 -0.00166 0.00022 0.00405
O8 -0.02223 -0.00530 -0.01368
O9 -0.01766 0.00142 0.01741
O10 0.00276 -0.00272 0.00000
O11 0.00344 0.00401 -0.00389
O12 -0.00504 0.00119 0.00396
O13 0.00063 0.00680 -0.00534
O14 -0.00362 0.00701 0.00528
O15 0.00119 -0.00871 0.00426
O16 0.00435 -0.00885 -0.00585
O17 -0.00278 0.00274 -0.00171
O18 0.00191 0.00100 -0.00095
O19 0.00277 0.00000 -0.00204
O20 -0.00298 -0.00155 -0.00014
O21 -0.00266 -0.00302 -0.00044
O22 0.00365 -0.00336 -0.00392
O23 0.00181 0.00228 -0.00068
O24 -0.00412 0.00388 0.00272
O25 0.00343 0.00460 -0.00482
O26 -0.00521 0.00419 0.00480
O27 -0.00434 -0.00466 0.00548
O28 0.00339 -0.00597 -0.00547
O29 -0.00617 0.00204 -0.00069
O30 0.00038 -0.00002 -0.00173
O31 0.00122 -0.00129 0.00058
O32 -0.00839 0.00521 -0.01324
O33 -0.00127 -0.00284 -0.00058
O34 0.00113 -0.00186 -0.00039
O35 0.00329 0.00237 0.00196
O36 0.00832 0.00023 -0.00025
K1 0.00018 -0.00177 0.00171
K2 0.00021 0.00064 0.00074
K3 0.00207 0.00140 -0.00117
K4 0.00174 -0.00043 -0.00076
V1 -0.13111 0.01860 -0.01975
V2 -0.00345 0.00048 -0.00687
V3 -0.00172 -0.00106 0.00062
V4 -0.02645 -0.03465 0.01754
V5 0.00389 -0.00232 0.00568
V6 -0.00144 -0.00621 0.00002
V7 -0.00312 0.00306 -0.00611
V8 0.01313 0.00421 0.00324
V9 0.00643 0.00404 0.00598
V10 0.00002 0.00202 -0.00095
V11 0.00192 0.00243 -0.00052
V12 0.00346 0.00434 0.00278
Rb1 -0.00119 0.00218 -0.00125
Rb2 -0.00475 -0.00256 -0.00182
Rb3 0.00141 -0.00070 0.00143
Rb4 -0.00169 0.00109 -0.00070
Ag1 -0.00026 0.00012 -0.00061
Ag2 -0.00042 -0.00114 0.00019
Ag3 -0.00144 -0.00007 0.00162
Ag4 0.00004 -0.00149 -0.00379

O5 moved by -0.00472 0.00000 0.01424
O1 0.01221 0.00164 -0.00389
O2 -0.00124 0.00625 0.00666
O3 -0.00444 -0.00670 0.00602
O4 0.00016 -0.02483 -0.02479
O5 -0.00678 0.07193 -0.16113
O6 0.00134 0.00269 0.00337
O7 -0.00544 0.00056 0.00393
O8 0.01126 0.00162 0.00689
O9 -0.00991 0.00453 -0.01124
O10 0.00077 -0.00217 0.00370
O11 0.00417 0.00360 -0.00341
O12 -0.00060 0.00224 -0.00012
O13 0.00043 0.00500 -0.00362
O14 -0.00223 0.00414 0.00636
O15 -0.00105 -0.00263 0.00457
O16 0.00435 -0.00470 -0.00366
O17 0.00197 -0.00029 0.00294
O18 0.00173 -0.00010 -0.00056
O19 0.00451 -0.00122 0.00043
O20 -0.00122 -0.00041 0.00183
O21 -0.00332 -0.00200 -0.00020
O22 0.00581 -0.00423 -0.00394
O23 -0.00065 0.00224 0.00122
O24 -0.00522 0.00329 0.00597
O25 0.00544 0.00901 -0.00541
O26 -0.00545 0.00512 0.00303
O27 -0.00212 -0.00481 0.00430
O28 0.00405 -0.00687 -0.00581
O29 0.00015 -0.00191 0.00375
O30 0.00209 -0.00043 -0.00264
O31 -0.00141 -0.00085 -0.00235
O32 0.01757 0.00873 0.00722
O33 -0.00238 -0.00220 0.00341
O34 0.00242 -0.00246 -0.00282
O35 0.00323 0.00108 -0.00125
O36 -0.00898 -0.00107 0.02426
K1 -0.00048 -0.00059 -0.00173
K2 -0.00012 -0.00006 -0.00104
K3 0.00017 -0.00088 0.00122
K4 -0.00156 0.00221 0.00094
V1 -0.04553 0.00393 0.03139
V2 0.00025 -0.00072 -0.01241
V3 -0.00251 -0.00160 -0.00505
V4 0.03593 -0.06631 0.13449
V5 0.00050 -0.00036 0.00157
V6 -0.00386 -0.00236 -0.00244
V7 -0.00115 0.00078 -0.00115
V8 -0.00445 -0.00388 -0.00277
V9 -0.00353 -0.00467 -0.00816
V10 -0.00068 0.00220 0.00343
V11 0.00168 0.00236 0.00154
V12 0.00126 0.00664 -0.00272
Rb1 0.00157 0.00114 0.00354
Rb2 -0.00052 -0.00258 0.00255
Rb3 0.00170 -0.00146 -0.00037
Rb4 -0.00039 0.00240 -0.00160
Ag1 0.00158 0.00161 -0.00113
Ag2 -0.00290 0.00118 0.00265
Ag3 -0.00121 0.00038 -0.00189
Ag4 0.00302 -0.00317 -0.00387

O5 moved by 0.00472 0.00000 -0.01424
O1 -0.00533 0.01066 -0.00757
O2 0.00007 0.00513 0.00289
O3 -0.00473 -0.00560 0.00302
O4 0.00111 0.01375 0.01569
O5 0.00720 -0.07537 0.16596
O6 -0.00115 -0.00043 -0.00485
O7 0.00948 -0.00236 -0.00519
O8 -0.01761 -0.00219 -0.00451
O9 0.00061 -0.01182 0.01991
O10 0.00448 -0.00299 -0.00267
O11 0.00525 0.00362 -0.00523
O12 -0.00306 0.00300 0.00247
O13 0.00074 0.00645 -0.00595
O14 -0.00448 0.00799 0.00488
O15 -0.00011 -0.00878 0.00501
O16 0.00481 -0.00763 -0.00539
O17 -0.00219 0.00258 -0.00147
O18 0.00248 0.00195 -0.00076
O19 0.00178 0.00080 -0.00302
O20 -0.00297 -0.00141 -0.00049
O21 -0.00194 -0.00314 -0.00083
O22 0.00361 -0.00297 -0.00471
O23 0.00431 0.00301 -0.00356
O24 -0.00422 0.00392 0.00266
O25 0.00373 0.00325 -0.00361
O26 -0.00372 0.00716 0.00601
O27 -0.00459 -0.00727 0.00695
O28 0.00263 -0.00521 -0.00543
O29 -0.00648 0.00235 -0.00119
O30 0.00417 0.00083 0.00005
O31 0.00159 -0.00139 0.00085
O32 -0.01795 -0.01117 -0.00575
O33 -0.00126 -0.00305 -0.00108
O34 0.00123 -0.00276 0.00048
O35 0.00204 0.00409 0.00230
O36 0.00381 0.00651 -0.02614
K1 0.00048 -0.00185 0.00176
K2 0.00012 0.00077 0.00105
K3 -0.00015 0.00018 -0.00124
K4 0.00159 0.00021 -0.00095
V1 0.04893 -0.01364 -0.03001
V2 -0.00394 -0.00159 0.00437
V3 -0.00097 -0.00017 0.00519
V4 -0.03533 0.07261 -0.13015
V5 0.00324 -0.00204 0.00644
V6 -0.00126 -0.00802 0.00158
V7 -0.00258 0.00151 -0.00688
V8 0.00806 0.00216 0.00268
V9 0.00706 0.00650 0.00809
V10 -0.00280 -0.00044 -0.00328
V11 -0.00674 0.00794 -0.00238
V12 0.00386 0.00366 0.00360
Rb1 0.00126 0.00125 -0.00214
Rb2 -0.00236 0.00036 -0.00379
Rb3 0.00118 -0.00095 0.00178
Rb4 -0.00252 -0.00001 0.00020
Ag1 0.00100 -0.00104 -0.00074
Ag2 0.00034 -0.00180 -0.00079
Ag3 -0.00138 0.00020 0.00382
Ag4 -0.00046 0.00268 0.00204

O6 moved by 0.01285 -0.00774 0.00000
O1 0.00225 0.00430 -0.00612
O2 -0.01832 0.03122 0.01339
O3 -0.00788 0.00352 -0.00463
O4 0.00053 -0.00580 -0.00426
O5 -0.00360 0.00160 0.00044
O6 -0.19218 -0.01076 -0.02895
O7 0.02009 -0.01097 0.01581
O8 0.00071 0.00072 -0.00329
O9 -0.00483 -0.00384 0.00498
O10 0.01847 -0.00066 -0.01555
O11 0.00855 0.00175 -0.00693
O12 -0.00030 0.00285 0.00080
O13 0.00077 0.00290 -0.00505
O14 -0.00192 0.00382 0.00530
O15 -0.00064 -0.00572 0.00482
O16 0.00598 -0.00458 -0.00449
O17 0.00317 0.00089 0.00099
O18 0.00509 0.00301 0.00141
O19 0.01569 0.00304 0.01584
O20 -0.00349 -0.00152 -0.00099
O21 -0.00230 -0.00165 -0.00124
O22 0.00426 -0.00399 -0.00214
O23 -0.01268 -0.00032 0.00079
O24 -0.00656 0.00271 0.00338
O25 0.00515 0.00777 -0.00399
O26 -0.00463 0.00736 0.00517
O27 -0.00337 -0.00873 0.00743
O28 0.00130 -0.00859 -0.00552
O29 -0.00252 0.00005 0.00192
O30 0.00630 0.00188 0.00119
O31 0.00118 -0.00185 0.00035
O32 0.00009 -0.00115 0.00141
O33 0.00005 -0.00224 0.00017
O34 0.00210 -0.00287 -0.00144
O35 0.00216 0.00294 0.00187
O36 -0.00289 0.00215 -0.00109
K1 0.00197 0.00006 0.00199
K2 -0.00134 -0.00071 0.00071
K3 -0.00010 -0.00089 -0.00141
K4 0.00001 0.00179 -0.00078
V1 0.00428 -0.00405 0.00375
V2 0.15601 0.01547 0.02549
V3 0.02744 -0.03447 -0.01524
V4 0.00209 0.00113 0.00341
V5 0.00021 0.00096 0.00503
V6 -0.00911 0.00031 -0.00764
V7 -0.00282 0.00034 -0.00654
V8 -0.00361 -0.00352 0.00026
V9 -0.00007 -0.00035 -0.00023
V10 -0.00411 -0.00017 -0.00165
V11 -0.01432 0.01180 -0.00400
V12 0.00447 0.00712 0.00194
Rb1 0.00136 0.00060 -0.00124
Rb2 0.00193 -0.00260 0.00074
Rb3 -0.00058 -0.00319 0.00164
Rb4 -0.00086 0.00075 -0.00090
Ag1 0.00327 -0.00035 -0.00143
Ag2 -0.00140 -0.00019 0.00014
Ag3 -0.00308 0.00188 0.00250
Ag4 0.00260 -0.00101 0.00168

O6 moved by -0.01285 0.00774 0.00000
O1 0.00446 0.00782 -0.00517
O2 0.01761 -0.02040 -0.00404
O3 -0.00135 -0.01610 0.01375
O4 0.00065 -0.00563 -0.00530
O5 -0.00060 0.00025 0.00089
O6 0.19765 0.01838 0.03075
O7 -0.01624 0.00925 -0.01746
O8 -0.00699 -0.00112 0.00584
O9 -0.00460 -0.00336 0.00363
O10 -0.01360 -0.00460 0.01688
O11 0.00090 0.00544 -0.00171
O12 -0.00335 0.00240 0.00154
O13 0.00042 0.00852 -0.00448
O14 -0.00476 0.00830 0.00597
O15 -0.00054 -0.00569 0.00473
O16 0.00317 -0.00772 -0.00454
O17 -0.00333 0.00137 0.00053
O18 -0.00093 -0.00122 -0.00277
O19 -0.00952 -0.00319 -0.01831
O20 -0.00069 -0.00031 0.00235
O21 -0.00294 -0.00352 0.00021
O22 0.00518 -0.00321 -0.00653
O23 0.01640 0.00551 -0.00325
O24 -0.00291 0.00446 0.00534
O25 0.00400 0.00449 -0.00506
O26 -0.00454 0.00492 0.00386
O27 -0.00331 -0.00331 0.00378
O28 0.00539 -0.00346 -0.00572
O29 -0.00376 0.00034 0.00067
O30 -0.00008 -0.00150 -0.00382
O31 -0.00102 -0.00041 -0.00187
O32 -0.00027 -0.00111 0.00009
O33 -0.00372 -0.00301 0.00218
O34 0.00153 -0.00238 -0.00089
O35 0.00311 0.00220 -0.00086
O36 -0.00235 0.00300 0.00005
K1 -0.00147 -0.00287 -0.00205
K2 0.00137 0.00147 -0.00073
K3 0.00011 0.00018 0.00144
K4 -0.00001 0.00064 0.00080
V1 0.00084 -0.00633 -0.00283
V2 -0.16535 -0.02110 -0.03526
V3 -0.03091 0.03163 0.01409
V4 0.00162 0.00123 0.00461
V5 0.00347 -0.00332 0.00293
V6 0.00406 -0.01072 0.00686
V7 -0.00088 0.00203 -0.00141
V8 0.00709 0.00173 -0.00040
V9 0.00356 0.00217 0.00010
V10 0.00068 0.00197 0.00182
V11 0.00933 -0.00155 0.00322
V12 0.00066 0.00321 -0.00117
Rb1 0.00153 0.00182 0.00267
Rb2 -0.00482 0.00024 -0.00225
Rb3 0.00349 0.00079 -0.00026
Rb4 -0.00205 0.00169 -0.00049
Ag1 -0.00071 0.00099 -0.00041
Ag2 -0.00120 -0.00039 0.00175
Ag3 0.00049 -0.00132 -0.00065
Ag4 -0.00002 0.00044 -0.00361

O6 moved by 0.01285 0.00774 0.00000
O1 0.00089 0.00218 -0.00301
O2 -0.00449 0.04433 0.02308
O3 0.00566 0.03055 0.00209
O4 0.00029 -0.00640 -0.00443
O5 -0.00289 -0.00038 0.00239
O6 -0.30561 -0.18051 -0.15399
O7 0.02464 -0.03052 0.02796
O8 0.00032 -0.00140 -0.00441
O9 -0.00613 -0.00441 0.00744
O10 0.03210 -0.00623 -0.03806
O11 0.00956 0.00198 -0.00725
O12 0.00046 0.00305 0.00150
O13 -0.00161 0.00521 -0.00671
O14 -0.00099 -0.00049 0.00347
O15 -0.00003 -0.00471 0.00444
O16 0.00835 -0.00424 -0.00508
O17 0.00339 0.00094 0.00009
O18 0.00886 0.00604 0.00423
O19 0.04021 -0.01923 0.02615
O20 -0.00218 0.00097 -0.00085
O21 -0.00258 -0.00004 -0.00226
O22 0.00320 -0.00482 0.00084
O23 -0.03429 -0.00629 0.02418
O24 -0.00650 0.00496 0.00102
O25 0.00665 0.01152 -0.00296
O26 -0.00466 0.00899 0.00632
O27 -0.00382 -0.01148 0.00897
O28 0.00083 -0.00493 -0.00908
O29 -0.00472 0.00310 0.00034
O30 0.00962 0.00401 0.00386
O31 0.00213 -0.00198 0.00131
O32 0.00002 -0.00123 0.00213
O33 0.00250 -0.00131 -0.00070
O34 0.00294 -0.00193 -0.00210
O35 0.00178 0.00352 0.00345
O36 -0.00507 0.00231 -0.00025
K1 0.00138 0.00398 0.00371
K2 -0.00371 -0.00391 0.00203
K3 -0.00040 -0.00113 -0.00462
K4 0.00042 0.00237 -0.00133
V1 0.00630 0.00027 -0.00058
V2 0.19282 0.07656 0.04633
V3 0.06812 0.07250 0.06028
V4 0.00243 0.00310 0.00093
V5 0.00063 -0.00306 0.00701
V6 -0.01691 0.00982 -0.01814
V7 -0.00423 -0.00197 -0.00973
V8 -0.00534 -0.00314 0.00120
V9 -0.00089 -0.00482 -0.00040
V10 -0.00701 -0.00215 -0.00323
V11 -0.02252 0.01699 -0.00846
V12 0.00522 -0.00070 0.00556
Rb1 0.00084 0.00000 -0.00382
Rb2 0.00329 0.00009 0.00445
Rb3 -0.00414 -0.00558 0.00300
Rb4 0.00082 -0.00157 -0.00215
Ag1 0.00420 -0.00337 -0.00312
Ag2 -0.00119 -0.00037 -0.00071
Ag3 -0.00344 0.00339 0.00430
Ag4 0.00448 0.00154 0.00332

O6 moved by -0.01285 -0.00774 0.00000
O1 0.00581 0.00995 -0.00822
O2 0.00355 -0.03439 -0.01420
O3 -0.01479 -0.04241 0.00717
O4 0.00089 -0.00501 -0.00512
O5 -0.00126 0.00219 -0.00101
O6 0.32274 0.18580 0.15247
O7 -0.02067 0.02953 -0.02993
O8 -0.00674 0.00094 0.00702
O9 -0.00332 -0.00279 0.00119
O10 -0.02791 0.00131 0.04046
O11 -0.00020 0.00528 -0.00133
O12 -0.00414 0.00218 0.00085
O13 0.00283 0.00617 -0.00284
O14 -0.00568 0.01252 0.00773
O15 -0.00112 -0.00669 0.00511
O16 0.00077 -0.00812 -0.00398
O17 -0.00360 0.00129 0.00142
O18 -0.00469 -0.00423 -0.00558
O19 -0.03386 0.01879 -0.02854
O20 -0.00198 -0.00280 0.00222
O21 -0.00267 -0.00515 0.00124
O22 0.00623 -0.00239 -0.00949
O23 0.03710 0.01103 -0.02635
O24 -0.00291 0.00227 0.00768
O25 0.00251 0.00075 -0.00608
O26 -0.00452 0.00329 0.00271
O27 -0.00287 -0.00049 0.00222
O28 0.00591 -0.00703 -0.00216
O29 -0.00161 -0.00265 0.00221
O30 -0.00343 -0.00365 -0.00651
O31 -0.00197 -0.00027 -0.00283
O32 -0.00018 -0.00102 -0.00062
O33 -0.00620 -0.00393 0.00309
O34 0.00065 -0.00332 -0.00021
O35 0.00349 0.00161 -0.00244
O36 -0.00018 0.00284 -0.00076
K1 -0.00120 -0.00657 -0.00374
K2 0.00376 0.00463 -0.00203
K3 0.00041 0.00043 0.00463
K4 -0.00042 0.00006 0.00135
V1 -0.00116 -0.01064 0.00133
V2 -0.21493 -0.08551 -0.06020
V3 -0.06888 -0.07031 -0.05475
V4 0.00124 -0.00074 0.00703
V5 0.00308 0.00076 0.00094
V6 0.01185 -0.02009 0.01735
V7 0.00052 0.00432 0.00177
V8 0.00896 0.00148 -0.00131
V9 0.00442 0.00658 0.00022
V10 0.00363 0.00395 0.00338
V11 0.01775 -0.00687 0.00769
V12 -0.00013 0.01093 -0.00478
Rb1 0.00205 0.00242 0.00529
Rb2 -0.00617 -0.00234 -0.00598
Rb3 0.00708 0.00323 -0.00165
Rb4 -0.00371 0.00399 0.00075
Ag1 -0.00172 0.00407 0.00131
Ag2 -0.00142 -0.00022 0.00260
Ag3 0.00089 -0.00294 -0.00246
Ag4 -0.00190 -0.00202 -0.00534

O6 moved by -0.00472 0.00000 0.01424
O1 0.00240 0.00585 -0.00322
O2 0.00723 0.00864 0.00612
O3 -0.00221 0.01560 -0.01734
O4 0.00088 -0.00540 -0.00335
O5 -0.00028 -0.00125 0.00496
O6 -0.01049 -0.07863 -0.17733
O7 0.01582 -0.00324 0.00457
O8 -0.00959 -0.00130 0.00521
O9 -0.00651 -0.00380 0.00769
O10 -0.00178 -0.00900 -0.01519
O11 0.00560 0.00404 -0.00529
O12 -0.00260 0.00264 0.00250
O13 -0.00055 0.00678 -0.00639
O14 -0.00224 0.00309 0.00443
O15 -0.00007 -0.00501 0.00496
O16 0.00540 -0.00702 -0.00550
O17 -0.00156 0.00203 -0.00124
O18 0.00534 0.00337 0.00193
O19 0.02430 -0.01304 0.00721
O20 -0.00353 -0.00152 -0.00091
O21 -0.00204 -0.00275 -0.00217
O22 0.00395 -0.00412 -0.00163
O23 -0.00603 0.00736 0.02417
O24 -0.00342 0.00504 0.00154
O25 0.00555 0.00825 -0.00355
O26 -0.00479 0.00700 0.00568
O27 -0.00393 -0.00767 0.00679
O28 0.00310 -0.01076 -0.00599
O29 -0.00316 0.00090 0.00161
O30 0.00504 0.00141 0.00050
O31 0.00128 -0.00173 0.00084
O32 0.00098 -0.00045 0.00236
O33 -0.00061 -0.00207 0.00094
O34 0.00115 -0.00324 -0.00077
O35 0.00224 0.00293 0.00202
O36 -0.00527 0.00317 0.00210
K1 0.00029 -0.00128 0.00336
K2 -0.00132 -0.00115 0.00177
K3 0.00000 -0.00046 -0.00307
K4 0.00035 0.00150 -0.00112
V1 0.00454 -0.00507 -0.00849
V2 -0.05223 -0.00635 0.02486
V3 0.03640 0.06993 0.14822
V4 0.00105 0.00248 -0.00157
V5 0.00337 -0.00245 0.00774
V6 -0.00939 0.00169 -0.00936
V7 -0.00331 -0.00038 -0.00754
V8 0.00612 0.00097 0.00184
V9 0.00015 -0.00181 -0.00177
V10 -0.00288 0.00020 -0.00245
V11 -0.00756 0.00879 -0.00323
V12 0.00214 0.00672 0.00455
Rb1 0.00096 0.00056 -0.00103
Rb2 -0.00088 0.00099 0.00176
Rb3 -0.00024 -0.00216 0.00170
Rb4 -0.00019 -0.00032 -0.00177
Ag1 0.00140 -0.00117 -0.00110
Ag2 -0.00125 -0.00013 -0.00007
Ag3 -0.00119 0.00064 0.00214
Ag4 0.00406 0.00214 -0.00364

O6 moved by 0.00472 0.00000 -0.01424
O1 0.00428 0.00621 -0.00804
O2 -0.00854 0.00303 0.00363
O3 -0.00704 -0.02752 0.02587
O4 0.00029 -0.00602 -0.00621
O5 -0.00391 0.00307 -0.00364
O6 0.00547 0.07557 0.17148
O7 -0.01163 0.00127 -0.00573
O8 0.00343 0.00089 -0.00271
O9 -0.00293 -0.00342 0.00095
O10 0.00694 0.00383 0.01619
O11 0.00386 0.00317 -0.00336
O12 -0.00103 0.00261 -0.00015
O13 0.00171 0.00461 -0.00317
O14 -0.00444 0.00897 0.00681
O15 -0.00109 -0.00639 0.00458
O16 0.00380 -0.00527 -0.00354
O17 0.00141 0.00023 0.00276
O18 -0.00113 -0.00152 -0.00324
O19 -0.01778 0.01241 -0.00974
O20 -0.00065 -0.00028 0.00224
O21 -0.00321 -0.00237 0.00113
O22 0.00548 -0.00310 -0.00700
O23 0.00954 -0.00185 -0.02571
O24 -0.00603 0.00219 0.00708
O25 0.00364 0.00410 -0.00548
O26 -0.00438 0.00533 0.00337
O27 -0.00276 -0.00446 0.00448
O28 0.00358 -0.00134 -0.00528
O29 -0.00314 -0.00046 0.00095
O30 0.00128 -0.00097 -0.00305
O31 -0.00109 -0.00054 -0.00233
O32 -0.00117 -0.00182 -0.00086
O33 -0.00301 -0.00317 0.00139
O34 0.00252 -0.00200 -0.00160
O35 0.00301 0.00222 -0.00096
O36 0.00000 0.00198 -0.00314
K1 -0.00023 -0.00120 -0.00336
K2 0.00130 0.00185 -0.00176
K3 -0.00001 -0.00028 0.00303
K4 -0.00035 0.00095 0.00112
V1 0.00054 -0.00521 0.00942
V2 0.05025 0.00433 -0.03342
V3 -0.03628 -0.06751 -0.14349
V4 0.00268 -0.00009 0.00957
V5 0.00035 0.00007 0.00025
V6 0.00421 -0.01195 0.00841
V7 -0.00041 0.00274 -0.00047
V8 -0.00272 -0.00277 -0.00199
V9 0.00331 0.00355 0.00164
V10 -0.00062 0.00156 0.00258
V11 0.00233 0.00160 0.00232
V12 0.00298 0.00354 -0.00364
Rb1 0.00193 0.00183 0.00241
Rb2 -0.00199 -0.00323 -0.00330
Rb3 0.00309 -0.00027 -0.00028
Rb4 -0.00268 0.00269 0.00037
Ag1 0.00122 0.00173 -0.00080
Ag2 -0.00135 -0.00045 0.00194
Ag3 -0.00142 -0.00004 -0.00023
Ag4 -0.00141 -0.00264 0.00173

O8 moved by 0.01285 -0.00774 0.00000
O1 0.00035 0.01671 -0.01577
O2 0.00113 0.00725 0.00491
O3 -0.00523 -0.00720 0.00419
O4 0.00175 -0.00841 -0.00493
O5 0.01326 0.00214 0.01767
O6 0.00385 0.00190 -0.00477
O7 0.00513 -0.00161 -0.00026
O8 -0.19161 -0.03341 -0.04579
O9 -0.02133 -0.00716 0.00911
O10 0.00385 -0.00245 0.00033
O11 0.00454 0.00365 -0.00447
O12 0.01571 0.00609 -0.01230
O13 0.00096 0.00268 -0.00314
O14 -0.00343 0.00590 0.00633
O15 -0.00003 -0.00382 0.00521
O16 -0.01764 0.01784 0.00212
O17 0.02009 -0.00810 0.01960
O18 0.00243 0.00106 0.00013
O19 0.00132 0.00050 -0.00154
O20 0.00135 0.00159 0.00366
O21 0.00098 -0.00401 -0.00293
O22 0.00451 -0.00395 -0.00481
O23 0.00152 0.00230 -0.00114
O24 -0.00491 0.00381 0.00412
O25 0.00467 0.00660 -0.00468
O26 -0.00600 0.00418 0.00419
O27 -0.00264 -0.01011 0.00586
O28 0.00318 -0.00492 -0.00483
O29 -0.00235 -0.00022 0.00205
O30 0.00150 -0.00024 -0.00297
O31 0.00044 -0.00083 -0.00028
O32 0.00311 0.00057 0.00286
O33 -0.00216 -0.00227 0.00230
O34 0.00089 -0.00258 -0.00153
O35 0.00488 0.00325 -0.00043
O36 -0.00309 0.00212 0.00165
K1 0.00405 -0.00184 0.00120
K2 0.00140 -0.00066 -0.00051
K3 0.00197 0.00002 0.00161
K4 0.00075 0.00082 0.00005
V1 0.03733 -0.02612 0.00104
V2 -0.00689 -0.00347 -0.00401
V3 0.00021 0.00016 0.00261
V4 -0.00421 0.00784 -0.00416
V5 -0.01219 0.00443 -0.00034
V6 -0.00244 -0.00525 -0.00103
V7 -0.00371 -0.00074 -0.00421
V8 0.14951 0.02350 0.03035
V9 0.00082 -0.00031 -0.00244
V10 0.00031 0.00121 0.00168
V11 -0.00352 0.00851 -0.00045
V12 0.00014 0.00337 -0.00137
Rb1 -0.00077 -0.00108 0.00185
Rb2 0.00088 0.00021 0.00127
Rb3 0.00131 -0.00200 -0.00152
Rb4 -0.00141 0.00172 -0.00147
Ag1 -0.00045 -0.00084 -0.00015
Ag2 -0.00387 0.00155 0.00252
Ag3 -0.00136 0.00069 0.00007
Ag4 0.00115 -0.00054 -0.00234

O8 moved by -0.01285 0.00774 0.00000
O1 0.00642 -0.00439 0.00444
O2 -0.00228 0.00417 0.00464
O3 -0.00395 -0.00514 0.00489
O4 -0.00058 -0.00302 -0.00464
O5 -0.01744 -0.00061 -0.01650
O6 -0.00368 0.00034 0.00329
O7 -0.00095 -0.00022 -0.00108
O8 0.18127 0.02814 0.04548
O9 0.01188 0.00002 -0.00032
O10 0.00140 -0.00269 0.00072
O11 0.00488 0.00357 -0.00418
O12 -0.01902 -0.00071 0.01446
O13 0.00020 0.00870 -0.00639
O14 -0.00326 0.00620 0.00492
O15 -0.00113 -0.00758 0.00436
O16 0.02635 -0.02972 -0.01106
O17 -0.01997 0.01033 -0.01782
O18 0.00176 0.00076 -0.00146
O19 0.00497 -0.00093 -0.00103
O20 -0.00548 -0.00337 -0.00227
O21 -0.00622 -0.00112 0.00188
O22 0.00492 -0.00326 -0.00383
O23 0.00212 0.00295 -0.00119
O24 -0.00452 0.00341 0.00452
O25 0.00450 0.00571 -0.00436
O26 -0.00317 0.00813 0.00483
O27 -0.00406 -0.00202 0.00538
O28 0.00350 -0.00716 -0.00641
O29 -0.00393 0.00064 0.00053
O30 0.00477 0.00066 0.00038
O31 -0.00027 -0.00141 -0.00123
O32 -0.00328 -0.00282 -0.00135
O33 -0.00149 -0.00297 0.00006
O34 0.00277 -0.00264 -0.00084
O35 0.00039 0.00191 0.00147
O36 -0.00215 0.00302 -0.00268
K1 -0.00404 -0.00064 -0.00111
K2 -0.00139 0.00137 0.00050
K3 -0.00193 -0.00072 -0.00164
K4 -0.00073 0.00161 -0.00005
V1 -0.03194 0.01676 0.00097
V2 0.00317 0.00111 -0.00398
V3 -0.00368 -0.00190 -0.00251
V4 0.00789 -0.00540 0.01210
V5 0.01577 -0.00675 0.00825
V6 -0.00268 -0.00508 0.00016
V7 -0.00002 0.00307 -0.00380
V8 -0.14199 -0.02227 -0.02890
V9 0.00266 0.00208 0.00228
V10 -0.00378 0.00054 -0.00150
V11 -0.00157 0.00183 -0.00040
V12 0.00494 0.00693 0.00221
Rb1 0.00363 0.00346 -0.00043
Rb2 -0.00415 -0.00227 -0.00261
Rb3 0.00157 -0.00041 0.00290
Rb4 -0.00148 0.00069 0.00006
Ag1 0.00302 0.00139 -0.00171
Ag2 0.00125 -0.00211 -0.00062
Ag3 -0.00123 -0.00011 0.00180
Ag4 0.00144 -0.00003 0.00043

O8 moved by 0.01285 0.00774 0.00000
O1 0.01652 0.04437 -0.01270
O2 0.00415 0.00792 0.00450
O3 -0.00647 -0.00980 0.00686
O4 0.00204 -0.01304 -0.00682
O5 0.03390 -0.02190 0.02659
O6 0.00377 -0.00017 -0.00605
O7 0.00546 -0.00166 -0.00084
O8 -0.34848 -0.22205 -0.17199
O9 -0.03909 -0.01126 0.03386
O10 0.00465 -0.00226 0.00085
O11 0.00322 0.00484 -0.00482
O12 0.03417 0.00064 -0.03725
O13 0.00109 -0.00031 -0.00168
O14 -0.00367 0.00520 0.00637
O15 0.00168 0.00031 0.00599
O16 -0.00372 0.03799 0.01483
O17 0.02964 -0.03060 0.03680
O18 0.00300 0.00160 0.00141
O19 0.00104 -0.00049 -0.00048
O20 0.00567 0.00507 0.00741
O21 0.00255 -0.00388 -0.00359
O22 0.00358 -0.00464 -0.00496
O23 -0.00014 0.00154 0.00068
O24 -0.00416 0.00499 0.00309
O25 0.00508 0.00756 -0.00497
O26 -0.00770 0.01100 0.00235
O27 -0.00525 -0.00975 0.00478
O28 0.00294 -0.00354 -0.00330
O29 -0.00202 0.00008 0.00250
O30 0.00234 0.00208 -0.00312
O31 -0.00119 0.00217 -0.00155
O32 0.00644 0.00272 0.00527
O33 -0.00248 -0.00170 0.00381
O34 -0.00061 -0.00004 -0.00173
O35 0.00838 0.00479 -0.00121
O36 -0.00353 0.00100 0.00394
K1 0.00601 0.00152 0.00436
K2 0.00253 -0.00384 -0.00197
K3 0.00334 0.00239 0.00521
K4 0.00282 -0.00129 -0.00103
V1 0.08780 0.07996 0.06712
V2 -0.00897 -0.00355 -0.00350
V3 0.00274 0.00414 -0.00047
V4 -0.01016 0.01793 -0.01365
V5 -0.02497 0.00933 -0.00582
V6 -0.00281 -0.00404 -0.00249
V7 -0.00518 -0.00596 -0.00488
V8 0.20971 0.09988 0.05796
V9 -0.00006 -0.00257 -0.00509
V10 0.00283 -0.00771 0.00286
V11 -0.00224 0.00546 0.00051
V12 -0.00336 0.00041 -0.00286
Rb1 -0.00455 -0.00404 0.00350
Rb2 0.00150 0.00361 0.00301
Rb3 0.00065 -0.00296 -0.00482
Rb4 -0.00113 0.00212 -0.00203
Ag1 -0.00344 -0.00382 0.00136
Ag2 -0.00541 0.00355 0.00432
Ag3 -0.00112 0.00101 -0.00076
Ag4 0.00063 -0.00030 -0.00567

O8 moved by -0.01285 -0.00774 0.00000
O1 -0.01005 -0.03302 0.00139
O2 -0.00527 0.00357 0.00509
O3 -0.00272 -0.00253 0.00215
O4 -0.00088 0.00171 -0.00267
O5 -0.03828 0.02387 -0.02546
O6 -0.00345 0.00245 0.00449
O7 -0.00126 -0.00012 -0.00051
O8 0.32733 0.21872 0.17549
O9 0.03058 0.00447 -0.02553
O10 0.00064 -0.00288 0.00019
O11 0.00620 0.00241 -0.00384
O12 -0.03663 0.00441 0.03831
O13 0.00009 0.01161 -0.00782
O14 -0.00302 0.00688 0.00487
O15 -0.00284 -0.01169 0.00358
O16 0.01247 -0.04888 -0.02328
O17 -0.02958 0.03208 -0.03464
O18 0.00117 0.00020 -0.00276
O19 0.00520 0.00008 -0.00216
O20 -0.00977 -0.00683 -0.00600
O21 -0.00769 -0.00129 0.00247
O22 0.00587 -0.00258 -0.00373
O23 0.00379 0.00370 -0.00304
O24 -0.00525 0.00225 0.00553
O25 0.00409 0.00475 -0.00408
O26 -0.00151 0.00118 0.00669
O27 -0.00148 -0.00230 0.00646
O28 0.00374 -0.00853 -0.00793
O29 -0.00426 0.00034 0.00008
O30 0.00393 -0.00163 0.00053
O31 0.00140 -0.00446 0.00007
O32 -0.00660 -0.00497 -0.00375
O33 -0.00116 -0.00353 -0.00145
O34 0.00423 -0.00520 -0.00064
O35 -0.00308 0.00035 0.00222
O36 -0.00170 0.00415 -0.00499
K1 -0.00601 -0.00414 -0.00419
K2 -0.00248 0.00451 0.00195
K3 -0.00325 -0.00309 -0.00521
K4 -0.00282 0.00373 0.00102
V1 -0.08723 -0.09584 -0.07336
V2 0.00512 0.00106 -0.00453
V3 -0.00622 -0.00586 0.00074
V4 0.01380 -0.01566 0.02162
V5 0.02829 -0.01153 0.01373
V6 -0.00228 -0.00629 0.00169
V7 0.00143 0.00834 -0.00307
V8 -0.18803 -0.09356 -0.05146
V9 0.00354 0.00433 0.00494
V10 -0.00630 0.00953 -0.00265
V11 -0.00288 0.00477 -0.00135
V12 0.00840 0.00987 0.00372
Rb1 0.00739 0.00637 -0.00206
Rb2 -0.00449 -0.00587 -0.00438
Rb3 0.00224 0.00054 0.00615
Rb4 -0.00176 0.00030 0.00061
Ag1 0.00605 0.00444 -0.00328
Ag2 0.00270 -0.00398 -0.00241
Ag3 -0.00147 -0.00043 0.00263
Ag4 0.00198 -0.00029 0.00384

O8 moved by -0.00472 0.00000 0.01424
O1 0.00462 0.02209 -0.02744
O2 0.00060 0.00448 0.00365
O3 -0.00536 -0.00665 0.00634
O4 0.00118 -0.00853 -0.00578
O5 0.01467 -0.01092 0.00715
O6 -0.00703 0.00016 0.00306
O7 0.00121 -0.00034 -0.00197
O8 -0.02599 -0.06969 -0.14758
O9 -0.00451 0.00536 0.02516
O10 0.00203 -0.00250 0.00142
O11 0.00533 0.00306 -0.00580
O12 -0.00664 -0.00407 -0.01863
O13 0.00026 0.00428 -0.00389
O14 -0.00307 0.00600 0.00678
O15 0.00049 -0.00342 0.00546
O16 0.01296 -0.00126 -0.00349
O17 0.01540 -0.00078 0.00729
O18 0.00352 0.00211 0.00107
O19 0.00419 -0.00130 0.00192
O20 -0.00001 0.00076 0.00272
O21 -0.00157 -0.00222 -0.00155
O22 0.00338 -0.00385 -0.00289
O23 -0.00005 0.00234 0.00185
O24 -0.00569 0.00306 0.00457
O25 0.00470 0.00631 -0.00409
O26 -0.00484 0.00379 0.00423
O27 -0.00425 -0.00575 0.00449
O28 0.00306 -0.00540 -0.00445
O29 -0.00240 -0.00011 0.00226
O30 0.00165 -0.00019 -0.00275
O31 0.00010 -0.00037 -0.00041
O32 0.00238 0.00031 0.00271
O33 -0.00218 -0.00237 0.00236
O34 0.00218 -0.00112 -0.00241
O35 0.00406 0.00334 0.00057
O36 -0.00296 0.00213 0.00155
K1 0.00079 0.00141 0.00222
K2 0.00026 -0.00099 -0.00018
K3 0.00297 0.00135 -0.00250
K4 0.00140 -0.00008 -0.00082
V1 0.04055 0.05398 0.12656
V2 0.00249 0.00099 -0.00223
V3 0.00049 -0.00111 -0.00723
V4 -0.00303 0.00764 -0.00349
V5 -0.00464 0.00182 0.00123
V6 -0.00386 -0.00455 -0.00452
V7 -0.00338 -0.00183 -0.00570
V8 -0.04157 -0.00514 0.03357
V9 0.00084 -0.00015 -0.00275
V10 -0.00107 0.00086 0.00209
V11 -0.00146 0.00462 0.00261
V12 0.00137 0.00413 -0.00185
Rb1 0.00004 0.00032 0.00160
Rb2 -0.00123 -0.00126 0.00229
Rb3 0.00088 -0.00201 -0.00109
Rb4 -0.00127 0.00138 -0.00168
Ag1 -0.00025 -0.00071 0.00036
Ag2 -0.00161 0.00004 0.00178
Ag3 -0.00126 0.00067 0.00010
Ag4 0.00110 -0.00013 -0.00389

O8 moved by 0.00472 0.00000 -0.01424
O1 0.00215 -0.01024 0.01658
O2 -0.00180 0.00691 0.00590
O3 -0.00381 -0.00563 0.00270
O4 -0.00001 -0.00286 -0.00377
O5 -0.01900 0.01290 -0.00583
O6 0.00707 0.00209 -0.00450
O7 0.00294 -0.00146 0.00061
O8 0.02451 0.07346 0.15244
O9 -0.00502 -0.01292 -0.01714
O10 0.00320 -0.00265 -0.00038
O11 0.00413 0.00414 -0.00286
O12 0.00304 0.00933 0.02108
O13 0.00090 0.00716 -0.00568
O14 -0.00361 0.00611 0.00448
O15 -0.00168 -0.00804 0.00409
O16 -0.00361 -0.01128 -0.00573
O17 -0.01559 0.00321 -0.00598
O18 0.00066 -0.00029 -0.00241
O19 0.00211 0.00087 -0.00447
O20 -0.00421 -0.00261 -0.00141
O21 -0.00369 -0.00292 0.00051
O22 0.00606 -0.00335 -0.00574
O23 0.00370 0.00291 -0.00420
O24 -0.00375 0.00413 0.00408
O25 0.00447 0.00600 -0.00494
O26 -0.00432 0.00849 0.00482
O27 -0.00244 -0.00631 0.00677
O28 0.00363 -0.00671 -0.00682
O29 -0.00388 0.00052 0.00032
O30 0.00463 0.00059 0.00017
O31 0.00009 -0.00192 -0.00108
O32 -0.00258 -0.00259 -0.00122
O33 -0.00148 -0.00288 -0.00002
O34 0.00149 -0.00415 0.00007
O35 0.00116 0.00180 0.00049
O36 -0.00229 0.00302 -0.00260
K1 -0.00081 -0.00406 -0.00202
K2 -0.00028 0.00174 0.00019
K3 -0.00300 -0.00211 0.00248
K4 -0.00142 0.00255 0.00082
V1 -0.03845 -0.06720 -0.12815
V2 -0.00613 -0.00334 -0.00574
V3 -0.00396 -0.00070 0.00731
V4 0.00679 -0.00532 0.01154
V5 0.00848 -0.00423 0.00682
V6 -0.00127 -0.00579 0.00364
V7 -0.00033 0.00425 -0.00231
V8 0.04323 0.00277 -0.03341
V9 0.00264 0.00195 0.00262
V10 -0.00242 0.00098 -0.00196
V11 -0.00366 0.00569 -0.00345
V12 0.00378 0.00623 0.00272
Rb1 0.00287 0.00211 -0.00021
Rb2 -0.00172 -0.00111 -0.00369
Rb3 0.00200 -0.00039 0.00251
Rb4 -0.00162 0.00101 0.00028
Ag1 0.00289 0.00132 -0.00225
Ag2 -0.00097 -0.00063 0.00008
Ag3 -0.00134 -0.00010 0.00179
Ag4 0.00152 -0.00045 0.00206

O9 moved by 0.01285 -0.00774 0.00000
O1 -0.00390 0.04727 -0.00467
O2 0.00007 0.00438 0.00354
O3 -0.00446 -0.00549 0.00381
O4 0.00129 -0.00890 -0.00528
O5 0.02228 -0.01309 -0.00012
O6 -0.00035 0.00035 -0.00241
O7 0.00435 -0.00213 -0.00040
O8 -0.02540 -0.01322 -0.01093
O9 -0.22140 0.06187 0.23275
O10 0.00290 -0.00244 -0.00048
O11 0.00351 0.00394 -0.00318
O12 -0.00376 0.00400 0.00603
O13 0.00065 0.00622 -0.00507
O14 -0.00253 0.00404 0.00473
O15 -0.00052 -0.00349 0.00596
O16 0.00451 -0.00713 -0.00510
O17 -0.00158 0.00242 -0.00072
O18 0.00396 0.00246 0.00060
O19 0.00204 0.00092 -0.00300
O20 -0.00345 -0.00188 -0.00041
O21 -0.00244 -0.00283 -0.00078
O22 0.01220 -0.00267 -0.00932
O23 0.00151 0.00274 -0.00276
O24 -0.00367 0.00392 0.00196
O25 0.00533 0.00747 -0.00486
O26 -0.00527 0.00600 0.00512
O27 -0.00144 -0.00992 0.00945
O28 0.00340 -0.00873 -0.00864
O29 -0.00249 -0.00100 0.00033
O30 0.00192 -0.00149 -0.00085
O31 -0.00159 -0.00227 0.00065
O32 0.00534 -0.00036 0.00309
O33 -0.00138 -0.00262 0.00087
O34 0.00033 -0.00178 0.00030
O35 0.00269 0.00316 0.00265
O36 -0.00309 0.00286 0.00267
K1 0.00063 -0.00154 0.00169
K2 0.00006 0.00052 0.00044
K3 0.00026 -0.00252 -0.00040
K4 0.01004 -0.01062 -0.00353
V1 0.20253 -0.07744 -0.21557
V2 -0.00262 0.00042 -0.00230
V3 -0.00151 -0.00135 0.00323
V4 -0.00556 0.00952 -0.00780
V5 0.00294 -0.00164 0.00552
V6 -0.00718 -0.00528 0.00489
V7 -0.00038 -0.00043 -0.00700
V8 0.01173 0.00032 -0.00066
V9 -0.00066 0.00058 -0.00096
V10 0.00096 0.00244 -0.00264
V11 -0.00269 0.00972 -0.00406
V12 0.00250 0.00783 0.00416
Rb1 -0.00006 0.00067 0.00031
Rb2 -0.00203 -0.00002 0.00032
Rb3 0.00148 -0.00120 0.00115
Rb4 -0.00101 0.00148 -0.00077
Ag1 -0.00015 -0.00124 0.00019
Ag2 -0.00386 -0.00061 -0.00002
Ag3 -0.00159 0.00032 0.00076
Ag4 0.00661 -0.00249 0.00755

O9 moved by -0.01285 0.00774 0.00000
O1 0.01062 -0.03567 -0.00684
O2 -0.00124 0.00703 0.00600
O3 -0.00471 -0.00681 0.00522
O4 -0.00010 -0.00251 -0.00427
O5 -0.02693 0.01501 0.00194
O6 0.00054 0.00192 0.00090
O7 -0.00015 0.00030 -0.00092
O8 0.01915 0.01278 0.01333
O9 0.21442 -0.06679 -0.23338
O10 0.00235 -0.00271 0.00151
O11 0.00592 0.00327 -0.00545
O12 0.00009 0.00126 -0.00367
O13 0.00053 0.00521 -0.00449
O14 -0.00415 0.00805 0.00652
O15 -0.00063 -0.00790 0.00361
O16 0.00466 -0.00519 -0.00395
O17 0.00137 -0.00014 0.00220
O18 0.00024 -0.00062 -0.00192
O19 0.00422 -0.00132 0.00040
O20 -0.00074 0.00005 0.00174
O21 -0.00281 -0.00231 -0.00026
O22 -0.00269 -0.00451 0.00062
O23 0.00214 0.00251 0.00042
O24 -0.00576 0.00329 0.00667
O25 0.00384 0.00481 -0.00417
O26 -0.00390 0.00626 0.00391
O27 -0.00522 -0.00222 0.00186
O28 0.00328 -0.00338 -0.00265
O29 -0.00378 0.00140 0.00223
O30 0.00434 0.00188 -0.00172
O31 0.00174 -0.00001 -0.00215
O32 -0.00547 -0.00192 -0.00159
O33 -0.00226 -0.00263 0.00147
O34 0.00332 -0.00347 -0.00264
O35 0.00256 0.00198 -0.00161
O36 -0.00217 0.00232 -0.00374
K1 -0.00063 -0.00093 -0.00167
K2 -0.00006 0.00022 -0.00043
K3 -0.00028 0.00174 0.00040
K4 -0.00929 0.01199 0.00317
V1 -0.20038 0.06641 0.22610
V2 -0.00111 -0.00277 -0.00569
V3 -0.00196 -0.00044 -0.00308
V4 0.00922 -0.00717 0.01584
V5 0.00079 -0.00074 0.00248
V6 0.00203 -0.00507 -0.00570
V7 -0.00332 0.00274 -0.00098
V8 -0.00815 -0.00205 0.00057
V9 0.00412 0.00123 0.00083
V10 -0.00441 -0.00061 0.00278
V11 -0.00242 0.00066 0.00316
V12 0.00262 0.00253 -0.00326
Rb1 0.00294 0.00175 0.00109
Rb2 -0.00087 -0.00238 -0.00172
Rb3 0.00141 -0.00120 0.00025
Rb4 -0.00188 0.00093 -0.00064
Ag1 0.00276 0.00183 -0.00208
Ag2 0.00123 0.00002 0.00188
Ag3 -0.00102 0.00026 0.00112
Ag4 -0.00395 0.00186 -0.00953

O9 moved by 0.01285 0.00774 0.00000
O1 0.01322 0.02090 -0.02409
O2 0.00023 0.00437 0.00359
O3 -0.00443 -0.00511 0.00373
O4 0.00078 -0.00823 -0.00510
O5 0.01840 -0.01657 0.00728
O6 -0.00099 -0.00023 -0.00283
O7 0.00354 -0.00160 -0.00069
O8 -0.03219 -0.01740 -0.00316
O9 -0.19736 -0.02798 0.20016
O10 0.00288 -0.00261 -0.00046
O11 0.00388 0.00388 -0.00373
O12 -0.00328 0.00364 0.00771
O13 0.00057 0.00617 -0.00513
O14 -0.00276 0.00424 0.00479
O15 0.00374 0.00139 0.00742
O16 0.00458 -0.00656 -0.00477
O17 -0.00059 0.00159 0.00017
O18 0.00492 0.00357 0.00160
O19 0.00287 0.00024 -0.00246
O20 -0.00272 -0.00122 0.00018
O21 -0.00243 -0.00280 -0.00080
O22 0.01202 -0.00422 -0.00921
O23 0.00246 0.00292 -0.00514
O24 -0.00406 0.00392 0.00262
O25 0.00636 0.00966 -0.00586
O26 -0.00588 0.01013 0.00633
O27 -0.00243 -0.00874 0.00786
O28 0.00298 -0.00743 -0.00680
O29 -0.00345 0.00018 0.00060
O30 0.00269 -0.00030 -0.00119
O31 -0.00185 -0.00004 -0.00099
O32 0.00322 -0.00015 0.00288
O33 -0.00129 -0.00267 0.00074
O34 0.00041 -0.00194 0.00019
O35 0.00395 0.00315 0.00115
O36 -0.00620 0.00326 0.00236
K1 0.00069 -0.00128 0.00166
K2 0.00003 0.00030 0.00037
K3 0.01025 0.01162 -0.00351
K4 -0.00003 0.00357 0.00017
V1 0.17139 0.01338 -0.17988
V2 -0.00213 0.00056 -0.00200
V3 -0.00266 -0.00094 0.00466
V4 -0.00077 0.00916 -0.00764
V5 0.00218 -0.00163 0.00494
V6 -0.00804 -0.00519 0.00421
V7 -0.00271 -0.00554 -0.00549
V8 0.00950 0.00021 -0.00371
V9 0.00009 -0.00136 -0.00052
V10 0.00098 -0.00233 -0.00173
V11 -0.00237 0.00778 -0.00234
V12 0.00252 0.00608 0.00261
Rb1 -0.00050 0.00034 0.00022
Rb2 -0.00159 -0.00029 0.00002
Rb3 0.00128 -0.00119 0.00083
Rb4 -0.00076 0.00051 -0.00035
Ag1 -0.00014 -0.00142 0.00028
Ag2 -0.00375 -0.00013 0.00007
Ag3 -0.00145 0.00033 0.00104
Ag4 0.00618 0.00004 0.00714

O9 moved by -0.01285 -0.00774 0.00000
O1 -0.00666 -0.00858 0.01325
O2 -0.00139 0.00704 0.00595
O3 -0.00475 -0.00719 0.00531
O4 0.00040 -0.00319 -0.00445
O5 -0.02263 0.01843 -0.00572
O6 0.00116 0.00248 0.00132
O7 0.00064 -0.00022 -0.00065
O8 0.02616 0.01714 0.00581
O9 0.18823 0.01729 -0.19730
O10 0.00237 -0.00253 0.00150
O11 0.00555 0.00333 -0.00492
O12 -0.00037 0.00161 -0.00530
O13 0.00060 0.00525 -0.00443
O14 -0.00392 0.00784 0.00646
O15 -0.00501 -0.01289 0.00207
O16 0.00459 -0.00572 -0.00426
O17 0.00042 0.00066 0.00134
O18 -0.00072 -0.00173 -0.00293
O19 0.00340 -0.00064 -0.00014
O20 -0.00146 -0.00059 0.00116
O21 -0.00282 -0.00235 -0.00025
O22 -0.00249 -0.00301 0.00049
O23 0.00118 0.00232 0.00275
O24 -0.00538 0.00328 0.00602
O25 0.00285 0.00272 -0.00321
O26 -0.00331 0.00223 0.00274
O27 -0.00427 -0.00338 0.00340
O28 0.00371 -0.00467 -0.00446
O29 -0.00285 0.00025 0.00197
O30 0.00359 0.00072 -0.00139
O31 0.00204 -0.00220 -0.00051
O32 -0.00338 -0.00210 -0.00135
O33 -0.00236 -0.00258 0.00160
O34 0.00323 -0.00329 -0.00253
O35 0.00132 0.00200 -0.00010
O36 0.00095 0.00188 -0.00340
K1 -0.00068 -0.00117 -0.00165
K2 -0.00003 0.00042 -0.00037
K3 -0.00951 -0.01132 0.00317
K4 0.00001 -0.00104 -0.00017
V1 -0.16741 -0.02182 0.18630
V2 -0.00158 -0.00293 -0.00598
V3 -0.00081 -0.00084 -0.00448
V4 0.00447 -0.00677 0.01563
V5 0.00152 -0.00074 0.00305
V6 0.00287 -0.00514 -0.00501
V7 -0.00106 0.00789 -0.00253
V8 -0.00596 -0.00197 0.00354
V9 0.00338 0.00309 0.00038
V10 -0.00444 0.00405 0.00185
V11 -0.00273 0.00254 0.00148
V12 0.00259 0.00424 -0.00175
Rb1 0.00336 0.00204 0.00117
Rb2 -0.00130 -0.00211 -0.00142
Rb3 0.00161 -0.00121 0.00057
Rb4 -0.00211 0.00188 -0.00105
Ag1 0.00273 0.00200 -0.00216
Ag2 0.00112 -0.00043 0.00180
Ag3 -0.00115 0.00025 0.00084
Ag4 -0.00350 -0.00053 -0.00906

O9 moved by -0.00472 0.00000 0.01424
O1 -0.00506 -0.04671 0.01354
O2 -0.00188 0.00912 0.00764
O3 -0.00520 -0.00886 0.00682
O4 -0.00048 -0.00384 -0.00552
O5 -0.04042 0.03216 -0.02627
O6 0.00247 0.00378 0.00402
O7 0.00114 -0.00092 0.00011
O8 0.02577 0.02868 0.03209
O9 0.32267 -0.04464 -0.46693
O10 0.00157 -0.00239 0.00064
O11 0.00608 0.00299 -0.00442
O12 0.00197 0.00170 -0.00666
O13 0.00082 0.00447 -0.00359
O14 -0.00420 0.00848 0.00727
O15 0.00617 0.00436 0.00224
O16 0.00436 -0.00241 -0.00277
O17 0.00438 -0.00194 0.00518
O18 0.00084 0.00021 -0.00105
O19 0.00279 -0.00038 0.00047
O20 0.00148 0.00168 0.00368
O21 -0.00262 -0.00196 0.00022
O22 -0.00343 -0.00378 0.00001
O23 -0.00271 -0.00062 0.00778
O24 -0.00729 0.00288 0.00955
O25 0.00337 0.00340 -0.00382
O26 -0.00378 0.00384 0.00213
O27 -0.00318 -0.00543 0.00368
O28 0.00130 0.00196 0.00177
O29 -0.00400 0.00138 0.00158
O30 0.00310 0.00030 -0.00297
O31 -0.00164 0.00106 -0.00455
O32 -0.00481 -0.00179 -0.00207
O33 -0.00234 -0.00263 0.00216
O34 0.00418 -0.00408 -0.00406
O35 0.00419 0.00164 -0.00538
O36 0.00697 -0.00059 -0.00805
K1 -0.00062 -0.00046 -0.00449
K2 0.00028 0.00023 -0.00131
K3 -0.00223 -0.00120 0.00248
K4 -0.00194 0.00210 0.00242
V1 -0.29471 0.04229 0.44247
V2 -0.00244 -0.00426 -0.00858
V3 0.00113 -0.00106 -0.01011
V4 0.00720 -0.01051 0.02534
V5 -0.00203 -0.00031 -0.00070
V6 0.00229 -0.00616 -0.00642
V7 -0.00221 -0.00390 0.00476
V8 -0.01852 -0.00816 -0.00250
V9 0.00427 0.00229 0.00085
V10 -0.00348 0.00167 0.00715
V11 -0.00346 0.00468 0.00173
V12 0.00299 -0.00085 -0.00653
Rb1 0.00337 0.00191 0.00223
Rb2 -0.00039 -0.00319 -0.00189
Rb3 0.00127 -0.00144 -0.00099
Rb4 -0.00212 0.00189 -0.00109
Ag1 0.00422 0.00318 -0.00292
Ag2 -0.00008 -0.00003 0.00281
Ag3 -0.00123 0.00055 -0.00020
Ag4 -0.00412 -0.00034 -0.00900

O9 moved by 0.00472 0.00000 -0.01424
O1 0.01166 0.05700 -0.02442
O2 0.00068 0.00236 0.00197
O3 -0.00397 -0.00345 0.00223
O4 0.00166 -0.00752 -0.00402
O5 0.03559 -0.02960 0.02661
O6 -0.00231 -0.00151 -0.00549
O7 0.00301 -0.00088 -0.00146
O8 -0.03129 -0.02839 -0.02896
O9 -0.30698 0.03387 0.44401
O10 0.00365 -0.00277 0.00060
O11 0.00341 0.00421 -0.00425
O12 -0.00556 0.00349 0.00880
O13 0.00035 0.00694 -0.00596
O14 -0.00249 0.00363 0.00399
O15 -0.00727 -0.01560 0.00733
O16 0.00481 -0.00983 -0.00624
O17 -0.00451 0.00416 -0.00363
O18 0.00336 0.00163 -0.00027
O19 0.00351 -0.00005 -0.00302
O20 -0.00564 -0.00348 -0.00231
O21 -0.00262 -0.00317 -0.00127
O22 0.01285 -0.00343 -0.00862
O23 0.00636 0.00591 -0.01012
O24 -0.00218 0.00432 -0.00085
O25 0.00579 0.00886 -0.00521
O26 -0.00538 0.00839 0.00687
O27 -0.00355 -0.00658 0.00750
O28 0.00539 -0.01403 -0.01302
O29 -0.00229 -0.00096 0.00102
O30 0.00319 0.00013 0.00039
O31 0.00181 -0.00329 0.00301
O32 0.00456 -0.00050 0.00353
O33 -0.00130 -0.00262 0.00018
O34 -0.00049 -0.00119 0.00166
O35 0.00109 0.00349 0.00633
O36 -0.01203 0.00567 0.00688
K1 0.00060 -0.00197 0.00443
K2 -0.00028 0.00049 0.00130
K3 0.00245 0.00078 -0.00255
K4 0.00216 0.00004 -0.00248
V1 0.27446 -0.04857 -0.40947
V2 -0.00117 0.00183 0.00047
V3 -0.00459 -0.00071 0.01018
V4 -0.00361 0.01275 -0.01698
V5 0.00570 -0.00204 0.00866
V6 -0.00741 -0.00419 0.00550
V7 -0.00156 0.00609 -0.01263
V8 0.02165 0.00631 0.00246
V9 -0.00078 -0.00048 -0.00097
V10 -0.00005 0.00013 -0.00689
V11 -0.00168 0.00556 -0.00251
V12 0.00214 0.01114 0.00732
Rb1 -0.00045 0.00051 -0.00081
Rb2 -0.00248 0.00075 0.00048
Rb3 0.00160 -0.00099 0.00236
Rb4 -0.00077 0.00053 -0.00032
Ag1 -0.00152 -0.00250 0.00099
Ag2 -0.00247 -0.00054 -0.00093
Ag3 -0.00137 0.00005 0.00207
Ag4 0.00658 -0.00017 0.00651

O10 moved by 0.01285 -0.00774 0.00000
O1 0.00464 0.00737 -0.00707
O2 0.00617 -0.01905 -0.01299
O3 -0.00373 -0.00251 0.00390
O4 0.00069 -0.00711 -0.00559
O5 -0.00343 0.00274 -0.00168
O6 0.02385 0.01571 0.00660
O7 -0.02368 0.02107 -0.01295
O8 -0.00165 0.00034 0.00122
O9 -0.00448 -0.00353 0.00336
O10 -0.21525 0.04795 0.22249
O11 0.00237 0.00084 0.00519
O12 -0.00274 0.00226 0.00171
O13 -0.00224 -0.00268 -0.00138
O14 -0.00696 0.01017 0.00869
O15 -0.00092 -0.00452 0.00394
O16 0.00460 -0.00404 -0.00309
O17 0.00114 0.00055 0.00160
O18 0.00266 0.00136 -0.00081
O19 0.00670 -0.00156 0.00104
O20 -0.00406 -0.00325 -0.00026
O21 -0.00451 -0.00327 0.00160
O22 0.00478 -0.00362 -0.00400
O23 -0.00140 0.00268 0.00208
O24 -0.00369 0.00257 0.00557
O25 0.00531 0.00976 -0.00597
O26 -0.00458 0.00585 0.00419
O27 -0.00348 -0.00684 0.00534
O28 0.00704 -0.01261 -0.00368
O29 0.00171 -0.00345 0.00462
O30 0.00303 0.00038 -0.00141
O31 -0.00019 -0.00110 -0.00101
O32 -0.00124 -0.00300 -0.00233
O33 0.01336 0.00103 -0.00915
O34 0.00204 -0.00245 -0.00120
O35 0.00312 0.00229 -0.00070
O36 -0.00284 0.00226 -0.00571
K1 -0.00182 -0.00034 0.00002
K2 -0.00375 0.00009 -0.00141
K3 -0.00008 -0.00064 -0.00001
K4 -0.00025 0.00153 -0.00003
V1 0.00234 -0.00709 0.00269
V2 0.19182 -0.03745 -0.20433
V3 -0.00552 -0.00959 -0.01186
V4 0.00210 0.00172 0.00859
V5 0.00345 0.00354 0.00174
V6 -0.00435 -0.00511 -0.00240
V7 -0.00201 0.00033 -0.00273
V8 0.00177 -0.00184 -0.00186
V9 -0.00567 0.00097 0.00655
V10 -0.00190 0.00116 0.00059
V11 0.00808 0.00241 -0.00192
V12 0.00084 0.01264 -0.00215
Rb1 0.00213 0.00117 0.00284
Rb2 -0.00162 -0.00238 0.00015
Rb3 0.00149 -0.00427 0.00078
Rb4 -0.00104 0.00158 -0.00048
Ag1 -0.00029 0.00266 0.00047
Ag2 -0.00130 0.00006 0.00102
Ag3 0.00897 -0.01287 -0.00390
Ag4 0.00449 -0.00081 0.00548

O10 moved by -0.01285 0.00774 0.00000
O1 0.00205 0.00473 -0.00419
O2 -0.00721 0.03027 0.02209
O3 -0.00544 -0.00976 0.00514
O4 0.00049 -0.00432 -0.00398
O5 -0.00075 -0.00091 0.00300
O6 -0.02329 -0.01323 -0.00814
O7 0.02737 -0.02247 0.01142
O8 -0.00462 -0.00075 0.00136
O9 -0.00495 -0.00368 0.00529
O10 0.21749 -0.05626 -0.21218
O11 0.00698 0.00644 -0.01384
O12 -0.00091 0.00299 0.00064
O13 0.00343 0.01409 -0.00815
O14 0.00043 0.00175 0.00246
O15 -0.00025 -0.00689 0.00561
O16 0.00458 -0.00825 -0.00593
O17 -0.00132 0.00172 -0.00007
O18 0.00148 0.00043 -0.00057
O19 -0.00036 0.00111 -0.00358
O20 -0.00014 0.00145 0.00161
O21 -0.00076 -0.00187 -0.00261
O22 0.00469 -0.00358 -0.00470
O23 0.00497 0.00255 -0.00438
O24 -0.00576 0.00464 0.00309
O25 0.00386 0.00253 -0.00307
O26 -0.00459 0.00644 0.00484
O27 -0.00319 -0.00518 0.00589
O28 -0.00030 0.00047 -0.00753
O29 -0.00800 0.00388 -0.00205
O30 0.00320 -0.00001 -0.00122
O31 0.00034 -0.00115 -0.00053
O32 0.00106 0.00076 0.00384
O33 -0.01717 -0.00632 0.01161
O34 0.00160 -0.00280 -0.00115
O35 0.00215 0.00285 0.00171
O36 -0.00238 0.00290 0.00467
K1 0.00181 -0.00209 -0.00004
K2 0.00378 0.00064 0.00142
K3 0.00008 -0.00007 0.00002
K4 0.00025 0.00090 0.00004
V1 0.00277 -0.00325 -0.00180
V2 -0.19143 0.03631 0.18711
V3 0.00202 0.00772 0.01180
V4 0.00158 0.00064 -0.00055
V5 0.00027 -0.00587 0.00619
V6 -0.00078 -0.00511 0.00160
V7 -0.00167 0.00205 -0.00521
V8 0.00171 0.00005 0.00169
V9 0.00914 0.00080 -0.00669
V10 -0.00154 0.00063 -0.00041
V11 -0.01309 0.00785 0.00104
V12 0.00431 -0.00233 0.00299
Rb1 0.00076 0.00126 -0.00142
Rb2 -0.00127 -0.00006 -0.00154
Rb3 0.00138 0.00189 0.00063
Rb4 -0.00184 0.00084 -0.00092
Ag1 0.00287 -0.00205 -0.00234
Ag2 -0.00131 -0.00065 0.00087
Ag3 -0.01260 0.01507 0.00637
Ag4 -0.00196 0.00029 -0.00724

O10 moved by 0.01285 0.00774 0.00000
O1 0.00423 0.00713 -0.00683
O2 -0.01594 -0.03495 0.00970
O3 -0.00307 -0.00252 0.00400
O4 0.00063 -0.00651 -0.00552
O5 -0.00277 0.00193 -0.00099
O6 0.02273 0.00982 -0.00093
O7 -0.01627 0.01364 -0.01452
O8 -0.00141 0.00052 0.00137
O9 -0.00443 -0.00371 0.00359
O10 -0.20278 -0.03276 0.20575
O11 0.00300 0.00123 0.00196
O12 -0.00307 0.00231 0.00204
O13 -0.00012 0.00608 -0.00441
O14 -0.00402 0.00595 0.00613
O15 -0.00068 -0.00347 0.00254
O16 0.00492 -0.00236 -0.00156
O17 -0.00094 0.00215 0.00110
O18 0.00256 0.00205 -0.00144
O19 0.00830 -0.00139 0.00119
O20 -0.00270 -0.00066 0.00182
O21 -0.00367 -0.00326 0.00061
O22 0.00506 -0.00359 -0.00454
O23 0.00236 0.00298 0.00225
O24 -0.00439 0.00256 0.00634
O25 0.00536 0.00882 -0.00562
O26 -0.00455 0.00581 0.00425
O27 -0.00343 -0.00560 0.00502
O28 0.00300 -0.00744 -0.00472
O29 -0.00004 -0.00190 0.00320
O30 0.00185 -0.00071 -0.00226
O31 -0.00097 -0.00052 -0.00164
O32 -0.00165 -0.00284 -0.00180
O33 0.00942 -0.00264 -0.00720
O34 0.00203 -0.00247 -0.00112
O35 0.00341 0.00237 -0.00115
O36 -0.00309 0.00252 -0.00206
K1 -0.00133 -0.00053 -0.00020
K2 -0.00400 0.00081 -0.00156
K3 -0.00019 -0.00049 -0.00006
K4 -0.00008 0.00138 0.00035
V1 0.00201 -0.00651 0.00214
V2 0.20136 0.03743 -0.20211
V3 -0.00973 -0.00814 -0.01030
V4 0.00285 0.00168 0.00706
V5 0.00370 -0.00196 0.00214
V6 -0.00477 -0.00492 -0.00160
V7 -0.00154 -0.00085 -0.00123
V8 0.00232 -0.00403 -0.00246
V9 -0.00390 0.00083 0.00571
V10 -0.00094 0.00118 0.00117
V11 0.00822 0.00272 -0.00179
V12 0.00215 0.00726 -0.00329
Rb1 0.00198 0.00137 0.00253
Rb2 -0.00206 -0.00234 0.00027
Rb3 0.00732 0.00551 -0.00126
Rb4 -0.00114 0.00090 -0.00087
Ag1 -0.00017 0.00207 0.00025
Ag2 -0.00131 -0.00023 0.00132
Ag3 -0.00484 0.00821 0.00366
Ag4 0.00520 0.00009 0.00556

O10 moved by -0.01285 -0.00774 0.00000
O1 0.00245 0.00494 -0.00440
O2 0.01461 0.04588 0.00018
O3 -0.00612 -0.00980 0.00504
O4 0.00054 -0.00491 -0.00403
O5 -0.00142 -0.00012 0.00235
O6 -0.02224 -0.00764 -0.00099
O7 0.02052 -0.01556 0.01335
O8 -0.00490 -0.00095 0.00119
O9 -0.00502 -0.00350 0.00507
O10 0.20544 0.03076 -0.19698
O11 0.00646 0.00599 -0.01064
O12 -0.00056 0.00293 0.00029
O13 0.00128 0.00530 -0.00514
O14 -0.00269 0.00619 0.00514
O15 -0.00049 -0.00797 0.00704
O16 0.00424 -0.00999 -0.00753
O17 0.00079 0.00008 0.00041
O18 0.00162 -0.00025 0.00012
O19 -0.00207 0.00097 -0.00378
O20 -0.00147 -0.00118 -0.00048
O21 -0.00158 -0.00189 -0.00165
O22 0.00438 -0.00361 -0.00410
O23 0.00131 0.00229 -0.00457
O24 -0.00506 0.00466 0.00231
O25 0.00381 0.00346 -0.00341
O26 -0.00462 0.00650 0.00479
O27 -0.00327 -0.00653 0.00624
O28 0.00367 -0.00461 -0.00653
O29 -0.00628 0.00234 -0.00064
O30 0.00446 0.00115 -0.00030
O31 0.00116 -0.00175 0.00015
O32 0.00148 0.00060 0.00334
O33 -0.01323 -0.00258 0.00967
O34 0.00162 -0.00277 -0.00123
O35 0.00184 0.00279 0.00221
O36 -0.00217 0.00264 0.00103
K1 0.00134 -0.00190 0.00021
K2 0.00405 -0.00011 0.00158
K3 0.00019 -0.00022 0.00006
K4 0.00008 0.00106 -0.00035
V1 0.00312 -0.00380 -0.00129
V2 -0.20206 -0.04137 0.18606
V3 0.00634 0.00638 0.01041
V4 0.00084 0.00069 0.00090
V5 -0.00001 -0.00036 0.00586
V6 -0.00033 -0.00540 0.00073
V7 -0.00219 0.00324 -0.00680
V8 0.00116 0.00231 0.00235
V9 0.00743 0.00094 -0.00591
V10 -0.00256 0.00058 -0.00103
V11 -0.01346 0.00768 0.00092
V12 0.00298 0.00302 0.00414
Rb1 0.00090 0.00104 -0.00114
Rb2 -0.00081 -0.00007 -0.00167
Rb3 -0.00485 -0.00863 0.00288
Rb4 -0.00175 0.00152 -0.00053
Ag1 0.00276 -0.00148 -0.00212
Ag2 -0.00129 -0.00034 0.00055
Ag3 0.00230 -0.00790 -0.00184
Ag4 -0.00271 -0.00072 -0.00744

O10 moved by -0.00472 0.00000 0.01424
O1 0.00138 0.00291 -0.00276
O2 -0.00162 0.05884 0.02049
O3 -0.00605 -0.00883 0.00410
O4 0.00022 -0.00246 -0.00229
O5 0.00052 -0.00233 0.00531
O6 -0.03875 -0.02399 -0.02753
O7 0.02375 -0.03070 0.03354
O8 -0.00365 0.00004 0.00221
O9 -0.00590 -0.00359 0.00419
O10 0.29952 -0.02017 -0.39610
O11 0.00879 0.00422 -0.01342
O12 -0.00055 0.00311 0.00123
O13 0.00215 0.01073 -0.00832
O14 -0.00116 0.00413 0.00311
O15 -0.00123 -0.01137 0.00948
O16 0.00562 -0.00605 -0.00572
O17 -0.00152 0.00198 -0.00156
O18 0.00145 0.00005 -0.00035
O19 -0.00142 0.00080 -0.00416
O20 -0.00409 -0.00196 -0.00196
O21 -0.00032 -0.00143 -0.00378
O22 0.00436 -0.00359 -0.00371
O23 0.01217 0.00531 -0.00814
O24 -0.00346 0.00536 -0.00157
O25 0.00370 0.00222 -0.00245
O26 -0.00441 0.00726 0.00566
O27 -0.00374 -0.00893 0.00762
O28 0.00984 -0.01421 -0.00816
O29 -0.00609 0.00198 -0.00012
O30 0.00704 0.00244 0.00218
O31 0.00271 -0.00270 0.00173
O32 0.00023 0.00029 0.00434
O33 -0.01630 -0.00440 0.00921
O34 0.00194 -0.00303 -0.00090
O35 0.00081 0.00310 0.00403
O36 -0.00623 0.00602 0.00978
K1 0.00169 -0.00207 0.00092
K2 0.00187 0.00031 0.00243
K3 -0.00010 -0.00035 -0.00087
K4 -0.00001 0.00112 -0.00141
V1 0.00186 -0.00202 -0.00396
V2 -0.27093 0.00557 0.36353
V3 0.00280 0.01006 0.02130
V4 0.00364 0.00087 -0.00641
V5 0.00130 -0.00322 0.01039
V6 -0.00024 -0.00564 0.00105
V7 -0.00224 0.00553 -0.00900
V8 0.00066 -0.00205 0.00173
V9 0.00833 0.00184 -0.00754
V10 -0.00483 -0.00002 -0.00366
V11 -0.02347 0.01551 -0.00477
V12 0.00283 0.00727 0.00962
Rb1 0.00093 0.00061 -0.00398
Rb2 -0.00050 0.00071 -0.00190
Rb3 -0.00065 -0.00157 0.00322
Rb4 -0.00193 0.00062 -0.00106
Ag1 0.00413 -0.00306 -0.00283
Ag2 -0.00081 -0.00055 -0.00002
Ag3 -0.00269 0.00092 0.00339
Ag4 -0.00137 -0.00141 -0.00540

O10 moved by 0.00472 0.00000 -0.01424
O1 0.00535 0.00923 -0.00854
O2 0.00020 -0.04925 -0.01119
O3 -0.00311 -0.00339 0.00492
O4 0.00096 -0.00897 -0.00729
O5 -0.00469 0.00416 -0.00401
O6 0.03965 0.02690 0.02696
O7 -0.02021 0.02969 -0.03565
O8 -0.00261 -0.00045 0.00037
O9 -0.00352 -0.00363 0.00424
O10 -0.31918 0.01669 0.42457
O11 0.00058 0.00290 0.00508
O12 -0.00313 0.00212 0.00114
O13 -0.00101 0.00052 -0.00117
O14 -0.00551 0.00794 0.00810
O15 0.00004 -0.00005 0.00009
O16 0.00355 -0.00617 -0.00326
O17 0.00135 0.00027 0.00308
O18 0.00271 0.00175 -0.00102
O19 0.00780 -0.00127 0.00165
O20 -0.00009 0.00014 0.00332
O21 -0.00498 -0.00374 0.00281
O22 0.00509 -0.00362 -0.00496
O23 -0.00870 -0.00010 0.00590
O24 -0.00600 0.00182 0.01031
O25 0.00547 0.01011 -0.00661
O26 -0.00476 0.00502 0.00336
O27 -0.00294 -0.00310 0.00360
O28 -0.00321 0.00226 -0.00310
O29 -0.00020 -0.00155 0.00270
O30 -0.00081 -0.00206 -0.00480
O31 -0.00256 0.00045 -0.00325
O32 -0.00043 -0.00256 -0.00287
O33 0.01261 -0.00084 -0.00693
O34 0.00169 -0.00220 -0.00143
O35 0.00447 0.00204 -0.00303
O36 0.00098 -0.00083 -0.01083
K1 -0.00173 -0.00034 -0.00094
K2 -0.00195 0.00041 -0.00245
K3 0.00010 -0.00036 0.00088
K4 0.00002 0.00131 0.00143
V1 0.00317 -0.00835 0.00494
V2 0.29262 -0.00922 -0.39957
V3 -0.00620 -0.01198 -0.02152
V4 0.00005 0.00151 0.01450
V5 0.00244 0.00097 -0.00252
V6 -0.00491 -0.00462 -0.00192
V7 -0.00147 -0.00318 0.00107
V8 0.00286 0.00024 -0.00193
V9 -0.00488 -0.00008 0.00749
V10 0.00139 0.00181 0.00382
V11 0.01880 -0.00534 0.00373
V12 0.00234 0.00293 -0.00890
Rb1 0.00198 0.00182 0.00545
Rb2 -0.00240 -0.00316 0.00050
Rb3 0.00341 -0.00107 -0.00177
Rb4 -0.00095 0.00180 -0.00033
Ag1 -0.00162 0.00375 0.00101
Ag2 -0.00180 -0.00003 0.00191
Ag3 -0.00025 0.00009 -0.00128
Ag4 0.00412 0.00079 0.00412

O12 moved by 0.01285 -0.00774 0.00000
O1 0.00453 0.00968 -0.00643
O2 -0.00045 0.00761 0.00614
O3 -0.00352 -0.00503 0.00329
O4 -0.00152 -0.00216 -0.00225
O5 0.00139 -0.00097 0.00312
O6 0.00180 0.00167 -0.00090
O7 0.00403 -0.00221 0.00042
O8 0.02262 0.01727 0.00915
O9 -0.00709 -0.00303 0.00738
O10 0.00175 -0.00289 0.00112
O11 0.00282 0.00375 -0.00208
O12 -0.24117 0.04516 0.21696
O13 0.00060 0.00546 -0.00502
O14 -0.00298 0.00465 0.00468
O15 -0.00020 -0.00207 0.00318
O16 0.01549 -0.02926 -0.02307
O17 -0.02842 0.02137 -0.01315
O18 0.00136 -0.00066 -0.00337
O19 0.00159 0.00155 -0.00364
O20 -0.00257 -0.00103 0.00025
O21 -0.00377 -0.00583 0.01000
O22 0.00499 -0.00449 -0.01009
O23 0.00201 0.00261 -0.00131
O24 -0.00424 0.00355 0.00401
O25 0.00429 0.00670 -0.00506
O26 -0.00265 0.00081 0.00566
O27 -0.00702 -0.01569 0.00955
O28 0.00334 -0.00613 -0.00583
O29 -0.00324 0.00018 0.00109
O30 0.00067 -0.00230 -0.00263
O31 0.00373 -0.00365 0.00184
O32 0.00051 -0.00089 0.00067
O33 -0.00156 -0.00297 0.00030
O34 0.00296 -0.00326 -0.00049
O35 0.01709 0.00774 -0.00878
O36 -0.00252 0.00258 -0.00012
K1 -0.00016 -0.00259 0.00101
K2 -0.00121 0.00269 0.00103
K3 0.00513 -0.00157 0.00851
K4 0.00058 0.00146 0.00027
V1 -0.00377 -0.01464 -0.01040
V2 -0.00232 -0.00178 -0.00593
V3 -0.00171 -0.00277 0.00162
V4 0.00002 0.00167 0.00186
V5 0.01438 -0.00285 0.00147
V6 -0.00281 -0.00497 0.00463
V7 -0.00797 0.00038 0.00260
V8 0.21421 -0.03491 -0.19574
V9 0.00152 0.00053 0.00080
V10 -0.00275 0.00735 -0.00179
V11 -0.00055 0.00995 -0.00277
V12 0.00263 0.00544 0.00097
Rb1 0.00122 -0.00275 0.00089
Rb2 -0.00367 -0.00018 -0.00073
Rb3 0.00213 -0.00105 0.00307
Rb4 -0.00168 0.00153 -0.00071
Ag1 -0.00166 -0.00063 -0.00213
Ag2 0.00419 -0.00805 -0.00288
Ag3 -0.00140 0.00051 0.00085
Ag4 0.00100 -0.00061 -0.00108

O12 moved by -0.01285 0.00774 0.00000
O1 0.00215 0.00238 -0.00482
O2 -0.00075 0.00380 0.00340
O3 -0.00566 -0.00728 0.00576
O4 0.00258 -0.00904 -0.00718
O5 -0.00564 0.00283 -0.00183
O6 -0.00163 0.00059 -0.00060
O7 0.00015 0.00039 -0.00178
O8 -0.02924 -0.01795 -0.00661
O9 -0.00227 -0.00417 0.00121
O10 0.00351 -0.00226 -0.00009
O11 0.00663 0.00345 -0.00659
O12 0.24186 -0.03673 -0.22504
O13 0.00057 0.00588 -0.00451
O14 -0.00371 0.00746 0.00659
O15 -0.00097 -0.00934 0.00638
O16 -0.00653 0.01717 0.01457
O17 0.02880 -0.01950 0.01489
O18 0.00282 0.00245 0.00201
O19 0.00470 -0.00197 0.00108
O20 -0.00156 -0.00074 0.00114
O21 -0.00137 0.00060 -0.01097
O22 0.00441 -0.00273 0.00146
O23 0.00163 0.00264 -0.00100
O24 -0.00519 0.00366 0.00464
O25 0.00487 0.00558 -0.00395
O26 -0.00651 0.01145 0.00335
O27 0.00030 0.00358 0.00169
O28 0.00335 -0.00596 -0.00542
O29 -0.00301 0.00021 0.00152
O30 0.00561 0.00271 0.00003
O31 -0.00353 0.00138 -0.00333
O32 -0.00065 -0.00136 0.00086
O33 -0.00210 -0.00227 0.00206
O34 0.00070 -0.00199 -0.00188
O35 -0.01169 -0.00251 0.00971
O36 -0.00276 0.00258 -0.00087
K1 0.00016 0.00016 -0.00102
K2 0.00121 -0.00198 -0.00104
K3 -0.00512 0.00079 -0.00874
K4 -0.00060 0.00099 -0.00027
V1 0.00892 0.00440 0.01145
V2 -0.00139 -0.00057 -0.00203
V3 -0.00175 0.00101 -0.00152
V4 0.00371 0.00058 0.00609
V5 -0.01079 0.00053 0.00653
V6 -0.00228 -0.00535 -0.00555
V7 0.00427 0.00201 -0.01061
V8 -0.21604 0.03143 0.20578
V9 0.00194 0.00127 -0.00100
V10 -0.00074 -0.00553 0.00197
V11 -0.00458 0.00035 0.00198
V12 0.00244 0.00488 -0.00015
Rb1 0.00171 0.00513 0.00051
Rb2 0.00080 -0.00223 -0.00064
Rb3 0.00075 -0.00136 -0.00169
Rb4 -0.00121 0.00088 -0.00071
Ag1 0.00423 0.00120 0.00025
Ag2 -0.00592 0.00636 0.00430
Ag3 -0.00119 0.00007 0.00101
Ag4 0.00160 0.00003 -0.00080

O12 moved by 0.01285 0.00774 0.00000
O1 0.00502 0.00978 -0.00638
O2 0.00045 0.00976 0.00815
O3 -0.00379 -0.00514 0.00339
O4 -0.00014 -0.00495 -0.00378
O5 0.00299 -0.00073 0.00325
O6 0.00221 0.00189 -0.00074
O7 0.00168 0.00015 -0.00019
O8 0.02353 0.01212 0.00234
O9 -0.00565 -0.00337 0.00691
O10 0.00133 -0.00283 0.00153
O11 0.00372 0.00359 -0.00334
O12 -0.23944 -0.03727 0.21904
O13 0.00041 0.00627 -0.00534
O14 -0.00308 0.00523 0.00478
O15 -0.00001 -0.00279 0.00351
O16 -0.00643 -0.04968 -0.00122
O17 -0.02171 0.01582 -0.01602
O18 0.00083 -0.00084 -0.00312
O19 0.00244 0.00080 -0.00306
O20 -0.00346 -0.00206 -0.00053
O21 -0.00408 -0.00553 0.00696
O22 0.00475 -0.00430 -0.00662
O23 0.00205 0.00258 -0.00179
O24 -0.00422 0.00349 0.00402
O25 0.00438 0.00777 -0.00647
O26 -0.00498 0.00476 0.00554
O27 -0.00485 -0.00562 0.00616
O28 0.00340 -0.00618 -0.00578
O29 -0.00402 0.00076 0.00054
O30 0.00224 0.00026 -0.00045
O31 0.00271 -0.00273 0.00091
O32 0.00076 0.00006 0.00007
O33 -0.00117 -0.00291 -0.00026
O34 0.00224 -0.00318 0.00027
O35 0.01490 0.00399 -0.00758
O36 -0.00231 0.00255 -0.00053
K1 -0.00066 -0.00258 0.00119
K2 -0.00123 0.00242 0.00107
K3 0.00452 -0.00059 0.00778
K4 0.00043 0.00078 -0.00022
V1 -0.00651 -0.01367 -0.01062
V2 -0.00193 -0.00457 -0.00678
V3 -0.00230 -0.00233 0.00148
V4 -0.00052 0.00134 0.00242
V5 0.01516 -0.00250 0.00252
V6 -0.00205 -0.00466 0.00306
V7 -0.00716 0.00053 0.00212
V8 0.23082 0.04727 -0.20692
V9 0.00169 -0.00091 0.00231
V10 -0.00219 0.00317 -0.00287
V11 -0.00096 0.00394 -0.00165
V12 0.00340 0.00558 0.00150
Rb1 0.00674 0.00989 -0.00205
Rb2 -0.00318 -0.00036 -0.00090
Rb3 0.00204 -0.00085 0.00286
Rb4 -0.00147 0.00138 -0.00037
Ag1 -0.00215 0.00008 -0.00235
Ag2 -0.00472 0.00540 0.00222
Ag3 -0.00136 0.00022 0.00119
Ag4 0.00092 -0.00051 -0.00118

O12 moved by -0.01285 -0.00774 0.00000
O1 0.00169 0.00232 -0.00488
O2 -0.00160 0.00173 0.00146
O3 -0.00539 -0.00717 0.00565
O4 0.00131 -0.00648 -0.00577
O5 -0.00714 0.00256 -0.00192
O6 -0.00201 0.00039 -0.00074
O7 0.00247 -0.00193 -0.00116
O8 -0.03017 -0.01255 0.00054
O9 -0.00370 -0.00380 0.00173
O10 0.00391 -0.00232 -0.00048
O11 0.00572 0.00362 -0.00532
O12 0.24040 0.03935 -0.22670
O13 0.00076 0.00517 -0.00421
O14 -0.00361 0.00688 0.00647
O15 -0.00116 -0.00861 0.00604
O16 0.01578 0.03803 -0.00817
O17 0.02157 -0.01356 0.01740
O18 0.00333 0.00263 0.00176
O19 0.00385 -0.00121 0.00048
O20 -0.00073 0.00023 0.00186
O21 -0.00118 0.00035 -0.00797
O22 0.00467 -0.00291 -0.00201
O23 0.00160 0.00268 -0.00055
O24 -0.00522 0.00371 0.00463
O25 0.00479 0.00453 -0.00258
O26 -0.00417 0.00748 0.00350
O27 -0.00183 -0.00642 0.00508
O28 0.00329 -0.00592 -0.00547
O29 -0.00226 -0.00034 0.00204
O30 0.00403 0.00017 -0.00213
O31 -0.00251 0.00044 -0.00239
O32 -0.00094 -0.00231 0.00141
O33 -0.00248 -0.00234 0.00261
O34 0.00142 -0.00206 -0.00263
O35 -0.00949 0.00114 0.00849
O36 -0.00293 0.00260 -0.00051
K1 0.00064 0.00013 -0.00119
K2 0.00123 -0.00168 -0.00108
K3 -0.00446 -0.00006 -0.00794
K4 -0.00043 0.00165 0.00021
V1 0.01151 0.00335 0.01159
V2 -0.00179 0.00214 -0.00124
V3 -0.00118 0.00053 -0.00136
V4 0.00422 0.00101 0.00558
V5 -0.01136 0.00009 0.00549
V6 -0.00304 -0.00567 -0.00392
V7 0.00341 0.00185 -0.01007
V8 -0.23236 -0.04746 0.21728
V9 0.00179 0.00269 -0.00243
V10 -0.00128 -0.00135 0.00303
V11 -0.00414 0.00633 0.00081
V12 0.00172 0.00477 -0.00064
Rb1 -0.00355 -0.00676 0.00323
Rb2 0.00030 -0.00205 -0.00051
Rb3 0.00085 -0.00155 -0.00145
Rb4 -0.00142 0.00102 -0.00103
Ag1 0.00468 0.00051 0.00044
Ag2 0.00212 -0.00583 -0.00032
Ag3 -0.00123 0.00035 0.00069
Ag4 0.00167 -0.00007 -0.00071

O12 moved by -0.00472 0.00000 0.01424
O1 0.00177 0.00246 -0.00518
O2 0.00044 0.00625 0.00357
O3 -0.00610 -0.00892 0.00713
O4 0.00180 -0.00718 -0.00667
O5 -0.00780 0.00324 -0.00294
O6 -0.00067 0.00152 0.00058
O7 0.00029 0.00022 -0.00313
O8 -0.04148 -0.02843 -0.03001
O9 0.00223 -0.00222 -0.00240
O10 0.00382 -0.00215 0.00051
O11 0.00684 0.00349 -0.00729
O12 0.34623 0.00361 -0.44292
O13 0.00062 0.00242 -0.00298
O14 -0.00420 0.00868 0.00793
O15 -0.00125 -0.00972 0.00691
O16 -0.00127 0.04920 0.00931
O17 0.02457 -0.02703 0.03671
O18 0.00239 0.00228 0.00265
O19 0.00460 -0.00241 0.00285
O20 0.00175 0.00191 0.00438
O21 0.00156 -0.00156 -0.00975
O22 0.00159 -0.00117 0.00510
O23 0.00131 0.00306 0.00406
O24 -0.00530 0.00376 0.00529
O25 0.00358 0.00115 -0.00099
O26 -0.00200 0.00239 0.00212
O27 -0.00113 -0.00032 0.00166
O28 0.00341 -0.00513 -0.00464
O29 -0.00087 -0.00128 0.00336
O30 0.00327 0.00049 -0.00260
O31 -0.00266 0.00043 -0.00228
O32 -0.00102 -0.00201 0.00110
O33 -0.00328 -0.00200 0.00402
O34 0.00273 -0.00171 -0.00502
O35 -0.01265 -0.00043 0.00833
O36 -0.00270 0.00265 -0.00029
K1 0.00104 0.00097 -0.00147
K2 0.00197 -0.00323 -0.00171
K3 0.00366 -0.00205 0.01108
K4 -0.00076 0.00053 -0.00039
V1 0.00893 0.00512 0.01977
V2 -0.00254 -0.00259 -0.00220
V3 -0.00021 0.00181 -0.00606
V4 0.00437 0.00006 0.00631
V5 -0.02161 0.00658 0.00063
V6 0.00009 -0.00582 -0.01065
V7 0.00487 0.00275 -0.01201
V8 -0.32288 -0.00721 0.40360
V9 0.00204 0.00501 -0.00441
V10 -0.00220 0.00145 0.00665
V11 -0.00383 0.00281 0.00466
V12 -0.00034 0.00392 -0.00321
Rb1 0.00011 0.00099 0.00368
Rb2 0.00101 -0.00218 0.00031
Rb3 0.00089 -0.00207 -0.00423
Rb4 -0.00187 0.00157 -0.00215
Ag1 0.00318 0.00071 0.00134
Ag2 0.00314 -0.00465 0.00336
Ag3 -0.00080 0.00039 0.00021
Ag4 0.00129 -0.00041 -0.00156

O12 moved by 0.00472 0.00000 -0.01424
O1 0.00490 0.00956 -0.00604
O2 -0.00164 0.00509 0.00593
O3 -0.00309 -0.00340 0.00193
O4 -0.00065 -0.00417 -0.00283
O5 0.00354 -0.00138 0.00423
O6 0.00080 0.00072 -0.00211
O7 0.00386 -0.00201 0.00176
O8 0.03461 0.02744 0.03173
O9 -0.01159 -0.00498 0.01097
O10 0.00146 -0.00299 0.00050
O11 0.00264 0.00372 -0.00142
O12 -0.32274 0.00112 0.41978
O13 0.00055 0.00895 -0.00657
O14 -0.00249 0.00342 0.00333
O15 0.00008 -0.00173 0.00267
O16 0.01053 -0.05986 -0.01818
O17 -0.02415 0.02863 -0.03448
O18 0.00183 -0.00044 -0.00396
O19 0.00168 0.00198 -0.00540
O20 -0.00590 -0.00370 -0.00301
O21 -0.00678 -0.00350 0.00844
O22 0.00784 -0.00606 -0.01374
O23 0.00232 0.00218 -0.00640
O24 -0.00414 0.00345 0.00335
O25 0.00559 0.01115 -0.00802
O26 -0.00711 0.00982 0.00692
O27 -0.00553 -0.01156 0.00952
O28 0.00327 -0.00696 -0.00661
O29 -0.00540 0.00169 -0.00076
O30 0.00302 -0.00005 0.00002
O31 0.00285 -0.00271 0.00079
O32 0.00086 -0.00025 0.00044
O33 -0.00037 -0.00324 -0.00165
O34 0.00092 -0.00353 0.00264
O35 0.01796 0.00557 -0.00724
O36 -0.00258 0.00250 -0.00071
K1 -0.00103 -0.00338 0.00146
K2 -0.00193 0.00389 0.00169
K3 -0.00417 0.00140 -0.01212
K4 0.00075 0.00192 0.00038
V1 -0.00378 -0.01533 -0.01872
V2 -0.00118 0.00027 -0.00572
V3 -0.00324 -0.00354 0.00620
V4 -0.00064 0.00223 0.00167
V5 0.02490 -0.00889 0.00757
V6 -0.00523 -0.00450 0.00974
V7 -0.00856 -0.00036 0.00392
V8 0.29939 0.00529 -0.37702
V9 0.00143 -0.00324 0.00421
V10 -0.00130 0.00037 -0.00643
V11 -0.00134 0.00738 -0.00540
V12 0.00543 0.00640 0.00406
Rb1 0.00289 0.00165 -0.00232
Rb2 -0.00385 -0.00025 -0.00168
Rb3 0.00197 -0.00035 0.00557
Rb4 -0.00102 0.00084 0.00073
Ag1 -0.00051 -0.00012 -0.00321
Ag2 -0.00546 0.00382 -0.00173
Ag3 -0.00180 0.00019 0.00167
Ag4 0.00132 -0.00017 -0.00032

K1 moved by 0.01285 -0.00774 0.00000
O1 0.00517 0.00510 -0.00654
O2 -0.00287 0.00604 0.00444
O3 -0.00434 -0.00389 0.00415
O4 0.00030 -0.00520 -0.00452
O5 -0.00320 0.00189 -0.00047
O6 -0.00070 -0.00092 -0.00065
O7 -0.00361 0.00400 -0.00453
O8 0.00121 -0.00026 0.00194
O9 -0.00395 -0.00368 0.00361
O10 0.00059 -0.00208 0.00185
O11 0.01265 -0.01182 -0.00444
O12 -0.00140 0.00220 0.00105
O13 -0.00217 0.00390 -0.00488
O14 -0.00088 0.00200 0.00450
O15 -0.00073 -0.00619 0.00499
O16 0.00489 -0.00616 -0.00486
O17 0.00350 -0.00040 0.00213
O18 0.00208 0.00063 -0.00077
O19 0.00880 -0.00351 0.00282
O20 -0.00399 -0.00281 -0.00084
O21 -0.00373 -0.00289 0.00019
O22 0.00526 -0.00377 -0.00427
O23 0.00060 0.00302 0.00053
O24 -0.00259 0.00486 0.00374
O25 0.00474 0.00680 -0.00451
O26 -0.00466 0.00697 0.00480
O27 -0.00543 -0.00696 0.00804
O28 0.00256 -0.00836 -0.00485
O29 -0.00223 -0.00046 0.00216
O30 0.00582 0.00300 0.00159
O31 0.00083 -0.00177 -0.00004
O32 -0.00040 -0.00108 0.00082
O33 -0.00137 -0.00215 0.00025
O34 0.00239 -0.00242 -0.00129
O35 0.00261 0.00251 0.00045
O36 -0.00293 0.00279 -0.00058
K1 -0.03292 0.03067 0.00454
K2 -0.00081 -0.00208 0.00038
K3 -0.00014 -0.00055 -0.00036
K4 -0.00030 0.00148 -0.00068
V1 0.00149 -0.00650 0.00638
V2 0.01001 -0.00449 -0.00120
V3 0.00031 -0.01178 -0.00894
V4 0.00262 0.00019 0.00449
V5 0.00680 0.00396 0.00423
V6 -0.00723 0.00137 -0.00134
V7 -0.00226 0.00200 -0.00420
V8 -0.00396 0.00115 -0.00203
V9 0.00052 0.00043 0.00041
V10 -0.00398 -0.00029 -0.00128
V11 0.00778 -0.00221 -0.01025
V12 0.00381 0.00980 -0.00048
Rb1 0.00184 0.00099 0.00089
Rb2 -0.00079 -0.00243 -0.00001
Rb3 0.00133 -0.00118 0.00073
Rb4 -0.00106 0.00100 -0.00065
Ag1 0.00156 0.00217 0.00003
Ag2 -0.00081 0.00022 0.00049
Ag3 0.00145 -0.00245 0.00409
Ag4 0.00189 -0.00042 -0.00127

K1 moved by -0.01285 0.00774 0.00000
O1 0.00150 0.00702 -0.00476
O2 0.00174 0.00539 0.00513
O3 -0.00483 -0.00841 0.00488
O4 0.00087 -0.00623 -0.00503
O5 -0.00100 -0.00006 0.00181
O6 0.00034 0.00359 -0.00080
O7 0.00779 -0.00581 0.00319
O8 -0.00750 -0.00009 0.00058
O9 -0.00548 -0.00352 0.00502
O10 0.00468 -0.00307 -0.00082
O11 -0.00242 0.01788 -0.00459
O12 -0.00224 0.00304 0.00128
O13 0.00330 0.00747 -0.00468
O14 -0.00577 0.01009 0.00684
O15 -0.00044 -0.00524 0.00457
O16 0.00427 -0.00612 -0.00417
O17 -0.00356 0.00272 -0.00063
O18 0.00212 0.00120 -0.00057
O19 -0.00260 0.00319 -0.00538
O20 -0.00022 0.00097 0.00217
O21 -0.00152 -0.00227 -0.00122
O22 0.00416 -0.00343 -0.00436
O23 0.00305 0.00223 -0.00288
O24 -0.00682 0.00239 0.00493
O25 0.00442 0.00550 -0.00452
O26 -0.00451 0.00533 0.00423
O27 -0.00128 -0.00512 0.00326
O28 0.00412 -0.00369 -0.00640
O29 -0.00404 0.00086 0.00044
O30 0.00050 -0.00256 -0.00414
O31 -0.00064 -0.00051 -0.00146
O32 0.00021 -0.00119 0.00069
O33 -0.00227 -0.00309 0.00207
O34 0.00126 -0.00283 -0.00105
O35 0.00264 0.00264 0.00059
O36 -0.00232 0.00236 -0.00046
K1 0.03256 -0.03263 -0.00434
K2 0.00079 0.00279 -0.00038
K3 0.00014 -0.00017 0.00037
K4 0.00030 0.00097 0.00067
V1 0.00367 -0.00390 -0.00549
V2 -0.01385 0.00217 -0.00677
V3 -0.00380 0.01018 0.00927
V4 0.00109 0.00217 0.00350
V5 -0.00308 -0.00622 0.00374
V6 0.00211 -0.01176 0.00040
V7 -0.00146 0.00037 -0.00379
V8 0.00739 -0.00301 0.00192
V9 0.00294 0.00135 -0.00055
V10 0.00047 0.00206 0.00141
V11 -0.01283 0.01239 0.00928
V12 0.00138 0.00053 0.00127
Rb1 0.00105 0.00140 0.00050
Rb2 -0.00210 0.00004 -0.00140
Rb3 0.00156 -0.00123 0.00067
Rb4 -0.00183 0.00140 -0.00075
Ag1 0.00106 -0.00160 -0.00191
Ag2 -0.00178 -0.00079 0.00139
Ag3 -0.00401 0.00298 -0.00214
Ag4 0.00071 -0.00016 -0.00061

K1 moved by -0.00472 0.00000 0.01424
O1 0.00149 0.00821 -0.00707
O2 -0.00013 0.00631 0.00618
O3 -0.00485 -0.00800 0.00569
O4 0.00033 -0.00532 -0.00539
O5 -0.00568 0.00382 -0.00210
O6 0.00271 0.00285 0.00341
O7 0.00527 -0.00371 0.00185
O8 -0.00198 0.00212 0.00341
O9 -0.00311 -0.00364 0.00060
O10 0.00311 -0.00294 0.00105
O11 0.00126 0.00971 -0.00238
O12 -0.00045 0.00294 -0.00019
O13 0.00106 0.00511 -0.00338
O14 -0.00515 0.00389 0.00441
O15 -0.00085 -0.00610 0.00416
O16 0.00432 -0.00430 -0.00335
O17 0.00255 -0.00054 0.00488
O18 -0.00151 -0.00201 -0.00346
O19 0.00431 -0.00241 0.00106
O20 0.00110 0.00190 0.00320
O21 -0.00214 -0.00221 0.00000
O22 0.00632 -0.00357 -0.00805
O23 0.00319 0.00231 -0.00252
O24 -0.00832 -0.00267 0.00629
O25 0.00460 0.00630 -0.00517
O26 -0.00456 0.00600 0.00387
O27 -0.00060 -0.00780 0.00440
O28 0.00614 -0.00423 -0.00685
O29 -0.00433 0.00183 -0.00039
O30 0.00195 -0.00141 -0.00298
O31 -0.00117 -0.00050 -0.00241
O32 -0.00135 -0.00176 -0.00090
O33 -0.00198 -0.00222 0.00099
O34 0.00167 -0.00302 -0.00136
O35 0.00286 0.00228 -0.00082
O36 -0.00239 0.00287 -0.00185
K1 0.01692 -0.00140 -0.03464
K2 0.00061 0.00037 -0.00146
K3 -0.00055 -0.00036 0.00139
K4 -0.00064 0.00122 0.00169
V1 0.00701 -0.01324 0.01517
V2 -0.00687 -0.00070 -0.00857
V3 -0.00893 0.00843 0.00017
V4 0.00360 -0.00045 0.00774
V5 -0.00319 -0.00168 -0.00058
V6 0.00202 0.00303 0.01454
V7 -0.00011 0.00283 -0.00024
V8 -0.00540 -0.01010 0.00007
V9 0.00306 0.00028 0.00210
V10 -0.00043 0.00149 0.00224
V11 -0.00923 0.01224 0.00263
V12 -0.00415 -0.00203 0.00341
Rb1 0.00150 0.00125 0.00109
Rb2 -0.00115 -0.00153 -0.00133
Rb3 0.00174 -0.00087 0.00006
Rb4 -0.00140 0.00115 -0.00032
Ag1 0.00279 0.00127 -0.00197
Ag2 -0.00184 -0.00045 0.00199
Ag3 0.00019 -0.00068 -0.00011
Ag4 0.00075 -0.00012 0.00011

K2 moved by 0.01285 -0.00774 0.00000
O1 0.00362 0.00754 -0.00650
O2 -0.00181 0.00722 0.00488
O3 -0.00272 -0.00574 0.00380
O4 0.00051 -0.00589 -0.00485
O5 -0.00203 0.00074 0.00081
O6 -0.00086 0.00073 -0.00144
O7 0.00161 -0.00178 -0.00039
O8 0.00038 0.00230 0.00344
O9 -0.00470 -0.00352 0.00465
O10 -0.00135 -0.00316 0.00096
O11 0.00695 0.00475 -0.00516
O12 -0.00437 0.00274 0.00403
O13 0.00006 0.00452 -0.00459
O14 -0.00310 0.00667 0.00605
O15 -0.00093 -0.00536 0.00432
O16 0.01247 -0.01109 -0.00831
O17 -0.00425 0.00470 -0.00263
O18 0.00183 0.00110 -0.00109
O19 0.00354 0.00044 -0.00166
O20 -0.00614 -0.00243 -0.00081
O21 -0.00644 -0.00273 -0.00009
O22 0.00479 -0.00347 -0.00412
O23 0.00191 0.00278 -0.00130
O24 0.00278 -0.01062 0.00448
O25 0.00482 0.00611 -0.00451
O26 -0.00392 0.00436 0.00459
O27 -0.00357 -0.00635 0.00584
O28 0.00220 -0.00240 -0.00415
O29 0.00040 -0.00207 0.00608
O30 0.00484 0.00014 0.00102
O31 -0.00057 -0.00075 -0.00102
O32 0.00006 -0.00125 0.00086
O33 0.00252 -0.00254 0.00524
O34 0.00708 -0.00362 0.00496
O35 0.00236 0.00259 0.00035
O36 -0.00263 0.00241 -0.00061
K1 -0.00079 -0.00366 0.00029
K2 -0.03702 0.03285 -0.00274
K3 -0.00017 -0.00032 -0.00042
K4 -0.00014 0.00103 -0.00054
V1 0.00129 -0.00733 -0.00081
V2 0.00264 -0.00187 -0.00556
V3 -0.00238 -0.00082 0.00065
V4 0.00177 0.00140 0.00388
V5 0.00893 -0.00067 0.00417
V6 -0.00250 -0.00620 -0.00040
V7 -0.00114 0.00069 -0.00343
V8 0.00436 -0.01357 -0.00424
V9 -0.00433 0.00283 0.00003
V10 -0.00664 0.00241 0.00123
V11 -0.00129 0.00887 -0.00314
V12 0.01305 0.00034 -0.01149
Rb1 0.00206 0.00126 0.00018
Rb2 -0.00187 0.00108 0.00021
Rb3 0.00523 -0.00575 0.00517
Rb4 -0.00113 0.00164 -0.00101
Ag1 0.00455 -0.00262 0.00245
Ag2 -0.00075 -0.00041 0.00115
Ag3 -0.00082 0.00228 0.00203
Ag4 0.00179 -0.00054 -0.00078

K2 moved by -0.01285 0.00774 0.00000
O1 0.00306 0.00455 -0.00475
O2 0.00062 0.00418 0.00467
O3 -0.00639 -0.00655 0.00521
O4 0.00066 -0.00553 -0.00471
O5 -0.00214 0.00106 0.00054
O6 0.00101 0.00150 -0.00009
O7 0.00260 -0.00008 -0.00093
O8 -0.00665 -0.00271 -0.00086
O9 -0.00474 -0.00369 0.00399
O10 0.00655 -0.00201 0.00008
O11 0.00243 0.00240 -0.00350
O12 0.00071 0.00250 -0.00167
O13 0.00112 0.00693 -0.00497
O14 -0.00359 0.00543 0.00520
O15 -0.00024 -0.00606 0.00523
O16 -0.00280 -0.00201 -0.00121
O17 0.00408 -0.00243 0.00414
O18 0.00236 0.00072 -0.00026
O19 0.00277 -0.00087 -0.00092
O20 0.00197 0.00061 0.00215
O21 0.00123 -0.00241 -0.00095
O22 0.00464 -0.00373 -0.00452
O23 0.00172 0.00246 -0.00101
O24 -0.01300 0.01894 0.00456
O25 0.00435 0.00616 -0.00452
O26 -0.00524 0.00792 0.00444
O27 -0.00311 -0.00572 0.00540
O28 0.00449 -0.00971 -0.00710
O29 -0.00673 0.00253 -0.00355
O30 0.00146 0.00027 -0.00361
O31 0.00073 -0.00150 -0.00050
O32 -0.00023 -0.00100 0.00066
O33 -0.00623 -0.00267 -0.00283
O34 -0.00340 -0.00166 -0.00744
O35 0.00289 0.00256 0.00070
O36 -0.00262 0.00274 -0.00043
K1 0.00080 0.00121 -0.00029
K2 0.03743 -0.03251 0.00290
K3 0.00017 -0.00040 0.00041
K4 0.00014 0.00141 0.00055
V1 0.00382 -0.00299 0.00166
V2 -0.00629 -0.00046 -0.00244
V3 -0.00109 -0.00086 -0.00054
V4 0.00192 0.00097 0.00410
V5 -0.00526 -0.00173 0.00383
V6 -0.00262 -0.00414 -0.00046
V7 -0.00255 0.00167 -0.00455
V8 -0.00085 0.01170 0.00405
V9 0.00789 -0.00107 -0.00027
V10 0.00314 -0.00063 -0.00101
V11 -0.00391 0.00147 0.00233
V12 -0.00804 0.01013 0.01248
Rb1 0.00084 0.00115 0.00121
Rb2 -0.00100 -0.00346 -0.00159
Rb3 -0.00229 0.00328 -0.00367
Rb4 -0.00176 0.00075 -0.00038
Ag1 -0.00201 0.00325 -0.00442
Ag2 -0.00185 -0.00017 0.00072
Ag3 -0.00180 -0.00171 -0.00015
Ag4 0.00081 -0.00003 -0.00110

K2 moved by -0.00472 0.00000 0.01424
O1 0.00303 0.00716 -0.00599
O2 0.00013 0.00571 0.00547
O3 -0.00943 -0.00900 0.00865
O4 0.00030 -0.00708 -0.00588
O5 -0.00348 0.00198 -0.00080
O6 0.00255 0.00306 0.00226
O7 0.00544 -0.00304 0.00162
O8 -0.00523 -0.00189 0.00032
O9 -0.00429 -0.00366 0.00306
O10 0.00241 -0.00264 0.00225
O11 0.00086 -0.00196 -0.00235
O12 -0.00020 0.00267 -0.00064
O13 0.00131 0.00571 -0.00408
O14 -0.00366 0.00493 0.00526
O15 -0.00087 -0.00434 0.00368
O16 -0.00005 -0.00366 -0.00048
O17 0.00237 -0.00080 0.00376
O18 0.00070 -0.00016 -0.00214
O19 0.00107 0.00147 -0.00225
O20 0.00127 0.00122 0.00297
O21 -0.00286 -0.00251 0.00122
O22 0.00514 -0.00355 -0.00557
O23 0.00344 0.00258 -0.00297
O24 -0.00872 0.00931 0.00633
O25 0.00503 0.00911 -0.00718
O26 -0.00414 0.00319 0.00188
O27 -0.00253 -0.00405 0.00465
O28 0.00416 -0.00804 -0.00659
O29 -0.00029 -0.00271 -0.00129
O30 0.00593 0.00306 -0.00380
O31 -0.00316 0.00172 -0.00488
O32 -0.00337 -0.00399 -0.00339
O33 0.00576 -0.00208 0.01439
O34 0.00900 -0.00309 0.01110
O35 0.00263 0.00258 -0.00032
O36 -0.00262 0.00257 -0.00135
K1 0.00071 -0.00124 -0.00143
K2 0.01051 0.00041 -0.06537
K3 -0.00040 -0.00037 0.00141
K4 -0.00035 0.00123 0.00145
V1 0.00374 -0.00534 0.00269
V2 -0.00534 -0.00052 -0.00794
V3 -0.00389 -0.00918 0.00130
V4 0.00463 0.00261 0.00714
V5 -0.00162 -0.00186 0.00002
V6 -0.00138 -0.00499 0.00183
V7 0.00091 -0.00023 -0.00085
V8 -0.00039 0.00738 0.00118
V9 0.00025 0.00164 0.01805
V10 -0.00334 0.00017 0.01789
V11 -0.01159 -0.00117 0.00269
V12 -0.00656 0.01164 0.00347
Rb1 0.00069 0.00122 0.00181
Rb2 0.00088 0.00075 -0.00145
Rb3 0.00376 -0.00313 -0.00008
Rb4 -0.00221 0.00117 0.00041
Ag1 0.00318 -0.00113 -0.00200
Ag2 -0.00151 -0.00020 0.00146
Ag3 0.00058 0.00170 -0.00014
Ag4 0.00109 -0.00037 -0.00042

V1 moved by 0.01285 -0.00774 0.00000
O1 0.03401 -0.17589 0.04105
O2 0.00093 0.00164 0.00380
O3 -0.00442 -0.00714 0.00521
O4 -0.00425 0.01478 -0.00009
O5 0.19431 -0.08645 0.01873
O6 0.00080 0.00064 0.00125
O7 -0.00525 0.00119 0.00211
O8 0.03760 -0.01080 0.01726
O9 0.19868 -0.07454 -0.21640
O10 0.00322 -0.00313 -0.00157
O11 0.00262 0.00481 -0.00564
O12 -0.00397 -0.00012 0.00047
O13 0.00028 0.00749 -0.00613
O14 -0.00519 0.00975 0.00479
O15 0.00416 -0.00669 0.00561
O16 0.00378 -0.01061 -0.00650
O17 -0.00432 0.00279 -0.00303
O18 0.00283 0.00293 -0.00008
O19 0.00340 -0.00051 -0.00202
O20 -0.00240 -0.00076 0.00021
O21 -0.00452 -0.00233 0.00064
O22 -0.00036 -0.00295 -0.00214
O23 0.00215 0.00185 0.00096
O24 -0.00370 0.00444 0.00183
O25 0.00264 0.00152 -0.00382
O26 -0.00289 0.00914 0.00608
O27 -0.01019 0.00107 0.00245
O28 0.00274 -0.00422 -0.00344
O29 -0.00920 0.00455 -0.00235
O30 0.00177 0.00282 -0.00045
O31 0.00126 0.00210 0.00010
O32 -0.02160 -0.01064 -0.01273
O33 -0.00115 -0.00330 -0.00186
O34 0.00257 -0.00002 -0.00084
O35 0.00443 0.00413 0.00245
O36 0.00965 0.00261 -0.02113
K1 -0.00054 -0.00153 0.00831
K2 -0.00026 -0.00014 0.00106
K3 0.00333 0.00673 -0.00360
K4 0.00938 -0.00770 -0.00689
V1 -0.52018 0.39058 0.10093
V2 -0.00031 0.00272 -0.00673
V3 -0.00208 0.00020 -0.00151
V4 0.04646 -0.05673 0.07347
V5 0.00622 -0.00349 0.00571
V6 0.00042 -0.00912 -0.00130
V7 -0.00596 -0.00223 -0.00836
V8 0.01627 0.01129 0.01067
V9 0.01113 0.00815 0.01225
V10 -0.00220 -0.00626 -0.00158
V11 0.00623 -0.00560 0.00293
V12 0.00383 0.00149 0.00357
Rb1 0.00756 0.00809 -0.00161
Rb2 -0.00073 -0.01166 -0.01030
Rb3 0.00108 -0.00040 0.00156
Rb4 -0.00290 -0.00037 0.00020
Ag1 -0.00368 -0.00384 0.00200
Ag2 0.00307 -0.00299 -0.00080
Ag3 -0.00103 -0.00009 0.00389
Ag4 -0.00551 0.00274 -0.00868

V1 moved by -0.01285 0.00774 0.00000
O1 -0.03143 0.18510 -0.05160
O2 -0.00217 0.00993 0.00583
O3 -0.00476 -0.00514 0.00381
O4 0.00545 -0.02624 -0.00934
O5 -0.21740 0.09814 -0.02296
O6 -0.00067 0.00162 -0.00277
O7 0.00947 -0.00292 -0.00365
O8 -0.04448 0.01079 -0.01525
O9 -0.20487 0.06818 0.21253
O10 0.00202 -0.00200 0.00265
O11 0.00688 0.00238 -0.00309
O12 0.00051 0.00532 0.00161
O13 0.00089 0.00387 -0.00340
O14 -0.00148 0.00229 0.00648
O15 -0.00542 -0.00474 0.00392
O16 0.00545 -0.00150 -0.00246
O17 0.00431 -0.00070 0.00470
O18 0.00131 -0.00118 -0.00131
O19 0.00291 0.00007 -0.00052
O20 -0.00177 -0.00106 0.00114
O21 -0.00066 -0.00281 -0.00173
O22 0.00978 -0.00429 -0.00647
O23 0.00151 0.00343 -0.00335
O24 -0.00576 0.00275 0.00689
O25 0.00655 0.01082 -0.00521
O26 -0.00631 0.00315 0.00293
O27 0.00338 -0.01297 0.00867
O28 0.00396 -0.00788 -0.00782
O29 0.00300 -0.00418 0.00501
O30 0.00464 -0.00231 -0.00207
O31 -0.00099 -0.00439 -0.00161
O32 0.02156 0.00841 0.01441
O33 -0.00250 -0.00194 0.00424
O34 0.00114 -0.00531 -0.00155
O35 0.00078 0.00096 -0.00155
O36 -0.01489 0.00243 0.02020
K1 0.00048 -0.00085 -0.00834
K2 0.00026 0.00084 -0.00108
K3 -0.00335 -0.00742 0.00361
K4 -0.00933 0.01006 0.00674
V1 0.54720 -0.41033 -0.08080
V2 -0.00334 -0.00529 -0.00114
V3 -0.00139 -0.00198 0.00165
V4 -0.04362 0.06018 -0.06694
V5 -0.00266 0.00123 0.00226
V6 -0.00552 -0.00113 0.00039
V7 0.00219 0.00471 0.00052
V8 -0.01378 -0.01315 -0.01092
V9 -0.00777 -0.00645 -0.01255
V10 -0.00141 0.00801 0.00176
V11 -0.01146 0.01573 -0.00366
V12 0.00126 0.00887 -0.00280
Rb1 -0.00481 -0.00586 0.00305
Rb2 -0.00213 0.00948 0.00911
Rb3 0.00181 -0.00204 -0.00018
Rb4 0.00003 0.00280 -0.00162
Ag1 0.00642 0.00462 -0.00400
Ag2 -0.00565 0.00247 0.00268
Ag3 -0.00157 0.00068 -0.00202
Ag4 0.00818 -0.00327 0.00696

V1 moved by 0.01285 0.00774 0.00000
O1 0.09598 0.29368 -0.11727
O2 -0.00497 0.00730 0.00892
O3 -0.00368 -0.00557 0.00311
O4 -0.00123 0.00593 -0.00199
O5 0.12272 -0.00935 0.00433
O6 0.00478 0.00494 0.00263
O7 -0.00217 0.00146 0.00020
O8 0.08024 0.10151 0.10117
O9 0.16561 0.01370 -0.17495
O10 0.00128 -0.00258 0.00118
O11 0.00690 0.00291 -0.00465
O12 -0.01486 0.00086 0.00794
O13 0.00063 0.00853 -0.00630
O14 -0.00402 0.00816 0.00535
O15 0.00084 -0.01013 -0.00068
O16 0.00445 -0.02091 -0.01128
O17 -0.01672 0.01228 -0.01459
O18 -0.00161 -0.00234 -0.00460
O19 0.00276 0.00072 -0.00292
O20 -0.00513 -0.00363 -0.00232
O21 -0.00469 -0.00209 0.00116
O22 -0.00027 -0.00285 -0.00106
O23 0.00174 0.00216 0.00155
O24 -0.00584 0.00271 0.00758
O25 0.00268 0.00310 -0.00430
O26 -0.00233 -0.00451 0.00409
O27 -0.00456 0.00163 0.00301
O28 0.00311 -0.00375 -0.00376
O29 -0.00534 0.00163 0.00003
O30 0.00391 -0.00024 -0.00034
O31 0.00353 -0.00566 -0.00085
O32 -0.01056 -0.00548 -0.00525
O33 -0.00156 -0.00318 -0.00069
O34 0.00470 -0.00595 -0.00257
O35 -0.00134 -0.00117 -0.00172
O36 0.00659 0.00291 -0.01100
K1 -0.00524 -0.00682 -0.00208
K2 -0.00094 0.00306 0.00066
K3 0.00857 0.00795 -0.00894
K4 0.00217 -0.00499 -0.00144
V1 -0.54132 -0.41795 0.16685
V2 0.00076 -0.00635 -0.01114
V3 -0.00313 -0.00359 -0.00098
V4 0.01849 -0.02928 0.03852
V5 0.01518 -0.00612 0.00868
V6 0.00357 -0.00647 -0.00072
V7 0.00061 0.01408 0.00577
V8 0.06526 0.03117 0.03219
V9 0.00626 0.00461 0.00625
V10 -0.00828 0.01321 0.00192
V11 -0.00382 -0.00092 0.00205
V12 0.00642 0.00458 -0.00039
Rb1 0.01343 0.00586 -0.00020
Rb2 -0.00735 -0.00112 -0.00316
Rb3 0.00200 -0.00014 0.00351
Rb4 -0.00247 0.00145 -0.00014
Ag1 0.01078 0.01381 -0.00913
Ag2 0.00367 -0.00187 -0.00097
Ag3 -0.00144 -0.00014 0.00203
Ag4 -0.00469 -0.00078 -0.00834

V1 moved by -0.01285 -0.00774 0.00000
O1 -0.08876 -0.29500 0.11367
O2 0.00383 0.00406 0.00055
O3 -0.00549 -0.00673 0.00593
O4 0.00235 -0.01711 -0.00749
O5 -0.13169 0.01489 -0.00431
O6 -0.00464 -0.00272 -0.00418
O7 0.00636 -0.00331 -0.00153
O8 -0.08200 -0.09561 -0.08983
O9 -0.17257 -0.02260 0.17696
O10 0.00401 -0.00258 -0.00017
O11 0.00255 0.00429 -0.00401
O12 0.01134 0.00429 -0.00594
O13 0.00054 0.00290 -0.00327
O14 -0.00268 0.00397 0.00590
O15 -0.00205 -0.00122 0.01035
O16 0.00470 0.00874 0.00227
O17 0.01658 -0.01008 0.01614
O18 0.00585 0.00422 0.00330
O19 0.00353 -0.00113 0.00034
O20 0.00095 0.00182 0.00366
O21 -0.00054 -0.00304 -0.00224
O22 0.00971 -0.00434 -0.00759
O23 0.00193 0.00310 -0.00391
O24 -0.00359 0.00450 0.00103
O25 0.00648 0.00913 -0.00470
O26 -0.00682 0.01674 0.00496
O27 -0.00215 -0.01369 0.00824
O28 0.00357 -0.00834 -0.00751
O29 -0.00098 -0.00119 0.00251
O30 0.00235 0.00062 -0.00225
O31 -0.00337 0.00339 -0.00064
O32 0.01019 0.00307 0.00664
O33 -0.00208 -0.00207 0.00300
O34 -0.00108 0.00075 0.00024
O35 0.00659 0.00638 0.00284
O36 -0.01170 0.00225 0.00974
K1 0.00525 0.00438 0.00210
K2 0.00095 -0.00235 -0.00065
K3 -0.00846 -0.00859 0.00876
K4 -0.00217 0.00744 0.00144
V1 0.54356 0.41263 -0.17511
V2 -0.00449 0.00411 0.00324
V3 -0.00034 0.00184 0.00117
V4 -0.01456 0.03139 -0.03009
V5 -0.01152 0.00375 -0.00065
V6 -0.00872 -0.00393 -0.00014
V7 -0.00429 -0.01189 -0.01388
V8 -0.06182 -0.03277 -0.03180
V9 -0.00272 -0.00272 -0.00630
V10 0.00483 -0.01140 -0.00179
V11 -0.00131 0.01127 -0.00291
V12 -0.00129 0.00574 0.00131
Rb1 -0.01075 -0.00345 0.00157
Rb2 0.00445 -0.00133 0.00171
Rb3 0.00088 -0.00227 -0.00212
Rb4 -0.00043 0.00093 -0.00125
Ag1 -0.00818 -0.01332 0.00731
Ag2 -0.00625 0.00126 0.00283
Ag3 -0.00115 0.00072 -0.00012
Ag4 0.00733 0.00023 0.00665

V1 moved by -0.00472 0.00000 0.01424
O1 -0.05444 -0.16600 0.13234
O2 0.00152 0.00249 0.00100
O3 -0.00401 -0.00399 0.00178
O4 0.00056 -0.00305 -0.00364
O5 -0.02618 -0.00295 0.03837
O6 0.00042 -0.00339 -0.01030
O7 0.00485 -0.00260 0.00085
O8 0.01559 0.05013 0.12282
O9 -0.28379 0.03899 0.41157
O10 0.00497 -0.00296 -0.00291
O11 0.00166 0.00507 -0.00291
O12 -0.01116 0.00324 0.01505
O13 0.00043 0.00789 -0.00670
O14 -0.00309 0.00413 0.00290
O15 -0.00696 -0.02128 0.00465
O16 0.00569 -0.01539 -0.00901
O17 -0.01002 0.00834 -0.00910
O18 0.00138 -0.00010 -0.00249
O19 0.00166 0.00106 -0.00543
O20 -0.00614 -0.00387 -0.00338
O21 -0.00363 -0.00347 -0.00015
O22 0.01197 -0.00322 -0.00943
O23 0.00651 0.00430 -0.01063
O24 -0.00145 0.00503 -0.00164
O25 0.00529 0.00825 -0.00537
O26 -0.00468 0.01065 0.00842
O27 -0.00301 -0.00875 0.01016
O28 0.00420 -0.01124 -0.01125
O29 -0.00448 0.00056 -0.00105
O30 0.00377 0.00069 0.00157
O31 0.00296 -0.00421 0.00440
O32 -0.00083 -0.00276 -0.00068
O33 -0.00109 -0.00286 -0.00127
O34 -0.00083 -0.00145 0.00338
O35 -0.00044 0.00402 0.00862
O36 -0.00790 0.00255 0.00021
K1 0.00394 -0.00645 0.01473
K2 -0.00044 0.00112 0.00171
K3 -0.01023 -0.01155 0.00264
K4 -0.00792 0.01204 0.00257
V1 0.32936 0.07483 -0.75940
V2 -0.00865 0.00371 0.00359
V3 -0.00320 0.00084 0.01431
V4 0.01203 -0.00579 0.00646
V5 0.01040 -0.00421 0.00998
V6 -0.00480 -0.00473 0.00852
V7 0.00119 0.01461 -0.01493
V8 0.04249 0.01601 0.01106
V9 0.00214 0.00121 0.00333
V10 -0.00023 -0.00120 -0.01061
V11 -0.00079 0.00750 -0.00660
V12 0.00291 0.00957 0.00971
Rb1 -0.00073 0.00172 -0.00333
Rb2 -0.00573 0.00678 -0.00054
Rb3 0.00169 -0.00059 0.00393
Rb4 -0.00124 -0.00003 0.00084
Ag1 -0.00474 -0.00872 0.00319
Ag2 -0.00229 -0.00131 -0.00187
Ag3 -0.00139 -0.00024 0.00331
Ag4 0.00693 0.00103 0.02666

V1 moved by 0.00472 0.00000 -0.01424
O1 0.06165 0.17055 -0.14347
O2 -0.00265 0.00894 0.00856
O3 -0.00518 -0.00840 0.00730
O4 0.00055 -0.00814 -0.00586
O5 0.02227 0.00532 -0.03826
O6 -0.00015 0.00563 0.00873
O7 -0.00063 0.00072 -0.00209
O8 -0.01749 -0.04669 -0.11664
O9 0.30038 -0.05001 -0.43537
O10 0.00030 -0.00220 0.00401
O11 0.00779 0.00214 -0.00571
O12 0.00761 0.00193 -0.01301
O13 0.00074 0.00350 -0.00283
O14 -0.00363 0.00803 0.00836
O15 0.00595 0.01018 0.00488
O16 0.00343 0.00326 0.00008
O17 0.00999 -0.00621 0.01078
O18 0.00279 0.00193 0.00115
O19 0.00459 -0.00146 0.00284
O20 0.00204 0.00212 0.00479
O21 -0.00160 -0.00166 -0.00089
O22 -0.00270 -0.00398 0.00085
O23 -0.00291 0.00090 0.00840
O24 -0.00801 0.00219 0.01032
O25 0.00385 0.00398 -0.00366
O26 -0.00447 0.00162 0.00057
O27 -0.00368 -0.00335 0.00107
O28 0.00244 -0.00070 0.00012
O29 -0.00189 -0.00008 0.00358
O30 0.00252 -0.00028 -0.00417
O31 -0.00282 0.00197 -0.00599
O32 0.00037 0.00038 0.00199
O33 -0.00255 -0.00239 0.00360
O34 0.00449 -0.00382 -0.00575
O35 0.00573 0.00110 -0.00769
O36 0.00311 0.00246 -0.00164
K1 -0.00381 0.00389 -0.01455
K2 0.00045 -0.00040 -0.00174
K3 0.01043 0.01109 -0.00268
K4 0.00810 -0.00985 -0.00259
V1 -0.35611 -0.07787 0.78969
V2 0.00480 -0.00606 -0.01168
V3 -0.00016 -0.00254 -0.01425
V4 -0.00825 0.00761 0.00270
V5 -0.00682 0.00187 -0.00209
V6 -0.00020 -0.00565 -0.00944
V7 -0.00493 -0.01244 0.00721
V8 -0.03923 -0.01784 -0.01113
V9 0.00146 0.00067 -0.00330
V10 -0.00326 0.00301 0.01087
V11 -0.00440 0.00285 0.00571
V12 0.00221 0.00059 -0.00891
Rb1 0.00368 0.00073 0.00471
Rb2 0.00283 -0.00913 -0.00094
Rb3 0.00118 -0.00182 -0.00257
Rb4 -0.00167 0.00243 -0.00223
Ag1 0.00746 0.00939 -0.00519
Ag2 -0.00028 0.00073 0.00376
Ag3 -0.00122 0.00083 -0.00144
Ag4 -0.00448 -0.00155 -0.02885

V2 moved by 0.01285 -0.00774 0.00000
O1 -0.00126 0.00451 -0.00072
O2 0.05403 -0.26178 -0.08635
O3 -0.00857 -0.02084 0.00779
O4 0.00162 -0.00651 -0.00622
O5 0.00322 -0.00356 0.00409
O6 0.15627 0.00750 0.00748
O7 0.06125 -0.08658 0.08564
O8 -0.00781 -0.00188 0.00246
O9 -0.00625 -0.00328 0.00490
O10 0.19605 -0.03284 -0.18745
O11 -0.00528 0.00772 0.00373
O12 -0.00091 0.00432 0.00166
O13 0.00283 0.01678 -0.00522
O14 -0.00434 0.00803 0.00580
O15 -0.00048 -0.00685 0.00576
O16 0.00487 -0.01132 -0.00554
O17 -0.00144 0.00281 0.00098
O18 -0.00034 -0.00086 -0.00225
O19 -0.01226 0.00781 -0.01065
O20 0.00194 0.00553 0.00245
O21 0.00027 -0.00005 -0.00120
O22 0.00515 -0.00299 -0.00719
O23 0.01376 0.00186 -0.01387
O24 -0.00688 0.00812 0.00055
O25 0.00357 0.00263 -0.00440
O26 -0.00436 0.00316 0.00304
O27 -0.00242 0.00796 -0.00214
O28 0.00485 -0.00225 -0.01073
O29 -0.00846 0.00406 -0.00351
O30 -0.01295 -0.00983 -0.01459
O31 -0.00279 0.00119 -0.00386
O32 -0.00025 -0.00182 -0.00074
O33 -0.00795 -0.00338 0.00602
O34 -0.00051 -0.00286 0.00092
O35 0.00183 0.00275 0.00228
O36 -0.00232 0.00322 0.00140
K1 0.01105 -0.00615 -0.00116
K2 0.00613 0.00245 -0.00146
K3 0.00010 0.00015 0.00175
K4 0.00073 0.00017 0.00272
V1 0.00500 0.00042 -0.00752
V2 -0.54110 0.39654 0.15685
V3 0.02044 0.03231 0.04371
V4 -0.00005 0.00400 0.00367
V5 -0.00237 -0.01475 0.00434
V6 0.00412 -0.01122 0.00789
V7 0.00123 0.00161 -0.00325
V8 0.00219 0.00096 0.00054
V9 0.00949 0.00300 -0.00108
V10 0.01038 0.00583 0.00453
V11 0.05507 -0.03247 0.03121
V12 0.00458 -0.00854 0.01127
Rb1 -0.00292 0.00618 -0.00137
Rb2 -0.00644 0.00091 -0.00444
Rb3 0.00287 0.00530 -0.00023
Rb4 -0.00283 0.00149 0.00009
Ag1 0.00794 -0.01255 -0.00863
Ag2 -0.00237 -0.00245 0.00184
Ag3 0.00786 -0.01468 -0.01231
Ag4 -0.00478 0.00103 -0.00932

V2 moved by -0.01285 0.00774 0.00000
O1 0.00793 0.00757 -0.01046
O2 -0.05733 0.26376 0.09133
O3 -0.00055 0.00873 0.00118
O4 -0.00045 -0.00491 -0.00334
O5 -0.00736 0.00535 -0.00273
O6 -0.14833 -0.00123 -0.00682
O7 -0.05957 0.09017 -0.09422
O8 0.00150 0.00144 0.00012
O9 -0.00321 -0.00393 0.00374
O10 -0.19581 0.02669 0.19901
O11 0.01454 -0.00058 -0.01209
O12 -0.00275 0.00092 0.00070
O13 -0.00168 -0.00547 -0.00435
O14 -0.00232 0.00399 0.00542
O15 -0.00068 -0.00456 0.00380
O16 0.00429 -0.00095 -0.00350
O17 0.00127 -0.00057 0.00053
O18 0.00453 0.00269 0.00092
O19 0.01870 -0.00835 0.00816
O20 -0.00610 -0.00734 -0.00110
O21 -0.00553 -0.00511 0.00018
O22 0.00428 -0.00422 -0.00145
O23 -0.01029 0.00337 0.01172
O24 -0.00252 -0.00083 0.00802
O25 0.00561 0.00971 -0.00465
O26 -0.00481 0.00914 0.00599
O27 -0.00425 -0.01993 0.01333
O28 0.00188 -0.00981 -0.00060
O29 0.00214 -0.00361 0.00606
O30 0.01919 0.01018 0.01197
O31 0.00297 -0.00344 0.00235
O32 0.00005 -0.00045 0.00222
O33 0.00435 -0.00184 -0.00372
O34 0.00413 -0.00237 -0.00323
O35 0.00342 0.00239 -0.00123
O36 -0.00295 0.00194 -0.00241
K1 -0.01089 0.00369 0.00117
K2 -0.00617 -0.00175 0.00147
K3 -0.00010 -0.00087 -0.00177
K4 -0.00072 0.00228 -0.00270
V1 0.00013 -0.01066 0.00831
V2 0.53918 -0.39812 -0.16522
V3 -0.02399 -0.03415 -0.04383
V4 0.00376 -0.00161 0.00432
V5 0.00609 0.01245 0.00360
V6 -0.00928 0.00100 -0.00879
V7 -0.00495 0.00075 -0.00476
V8 0.00132 -0.00271 -0.00069
V9 -0.00601 -0.00127 0.00099
V10 -0.01381 -0.00404 -0.00441
V11 -0.05996 0.04294 -0.03253
V12 0.00048 0.01875 -0.01033
Rb1 0.00582 -0.00377 0.00280
Rb2 0.00354 -0.00334 0.00306
Rb3 0.00001 -0.00772 0.00163
Rb4 -0.00005 0.00090 -0.00149
Ag1 -0.00539 0.01310 0.00673
Ag2 -0.00024 0.00185 0.00004
Ag3 -0.01044 0.01531 0.01424
Ag4 0.00738 -0.00156 0.00730

V2 moved by 0.01285 0.00774 0.00000
O1 0.00579 0.00997 -0.00641
O2 0.05504 0.24755 0.06343
O3 -0.01189 -0.02709 0.00867
O4 0.00076 -0.00454 -0.00388
O5 -0.00189 0.00158 0.00287
O6 0.22194 0.07147 0.02312
O7 0.03937 0.02007 0.00630
O8 -0.01057 -0.00185 0.00398
O9 -0.00423 -0.00312 0.00225
O10 0.19808 0.04478 -0.17859
O11 0.00453 0.00737 -0.00571
O12 -0.00332 0.00158 -0.00066
O13 0.00395 0.00312 -0.00389
O14 -0.00424 0.00917 0.00590
O15 -0.00079 -0.00712 0.00615
O16 -0.00130 -0.01483 -0.00770
O17 -0.00165 -0.00119 0.00228
O18 -0.00346 -0.00372 -0.00423
O19 -0.02211 0.01277 -0.01729
O20 -0.00153 -0.00390 0.00171
O21 -0.00209 -0.00558 0.00030
O22 0.00570 -0.00298 -0.00798
O23 0.01565 0.00222 -0.02185
O24 -0.00187 0.00293 0.00773
O25 0.00278 0.00189 -0.00570
O26 -0.00498 0.00478 0.00340
O27 -0.00407 -0.00347 0.00443
O28 0.00812 -0.00382 -0.00366
O29 -0.00297 -0.00123 0.00163
O30 0.00109 0.00029 -0.00293
O31 -0.00040 -0.00111 -0.00138
O32 0.00088 0.00014 0.00103
O33 -0.00707 -0.00325 0.00462
O34 -0.00011 -0.00325 -0.00010
O35 0.00358 0.00157 -0.00190
O36 -0.00169 0.00319 0.00128
K1 0.00597 -0.00798 -0.00234
K2 0.00540 0.00267 -0.00099
K3 0.00053 0.00043 0.00346
K4 -0.00036 0.00033 0.00058
V1 0.00423 -0.00893 -0.00249
V2 -0.56674 -0.42178 0.04629
V3 0.04630 0.05037 0.07362
V4 0.00069 -0.00039 0.00262
V5 0.00169 0.00575 0.00153
V6 0.00860 -0.01390 0.01277
V7 -0.00106 0.00462 -0.00044
V8 0.01001 0.00960 0.00271
V9 0.00505 0.00411 -0.00189
V10 0.00135 0.00198 0.00128
V11 0.00193 -0.00454 0.00649
V12 -0.00111 0.00801 -0.00545
Rb1 0.00104 0.00144 0.01042
Rb2 0.00103 0.01005 -0.01082
Rb3 0.01058 0.00779 -0.00637
Rb4 -0.00306 0.00327 0.00038
Ag1 -0.00526 0.00695 0.00343
Ag2 -0.00149 0.00053 0.00198
Ag3 0.00411 -0.01225 -0.00586
Ag4 -0.00444 -0.00249 -0.00816

V2 moved by -0.01285 -0.00774 0.00000
O1 0.00096 0.00222 -0.00488
O2 -0.05196 -0.24420 -0.05608
O3 0.00266 0.01471 0.00025
O4 0.00043 -0.00686 -0.00567
O5 -0.00223 0.00023 -0.00150
O6 -0.20259 -0.06271 -0.01933
O7 -0.03459 -0.02183 -0.00689
O8 0.00427 0.00151 -0.00122
O9 -0.00521 -0.00408 0.00637
O10 -0.19674 -0.04825 0.19081
O11 0.00471 -0.00017 -0.00275
O12 -0.00040 0.00368 0.00309
O13 -0.00273 0.00830 -0.00564
O14 -0.00246 0.00294 0.00533
O15 -0.00039 -0.00431 0.00341
O16 0.01056 0.00278 -0.00120
O17 0.00135 0.00353 -0.00083
O18 0.00758 0.00549 0.00282
O19 0.02816 -0.01308 0.01450
O20 -0.00272 0.00205 -0.00036
O21 -0.00319 0.00036 -0.00130
O22 0.00375 -0.00422 -0.00072
O23 -0.01198 0.00294 0.01936
O24 -0.00751 0.00425 0.00102
O25 0.00637 0.01035 -0.00335
O26 -0.00418 0.00746 0.00562
O27 -0.00265 -0.00844 0.00672
O28 -0.00136 -0.00826 -0.00757
O29 -0.00328 0.00160 0.00098
O30 0.00501 -0.00004 0.00019
O31 0.00055 -0.00114 -0.00015
O32 -0.00108 -0.00242 0.00044
O33 0.00344 -0.00201 -0.00233
O34 0.00368 -0.00201 -0.00218
O35 0.00168 0.00356 0.00290
O36 -0.00357 0.00199 -0.00225
K1 -0.00583 0.00537 0.00230
K2 -0.00542 -0.00188 0.00098
K3 -0.00053 -0.00114 -0.00343
K4 0.00036 0.00209 -0.00055
V1 0.00083 -0.00154 0.00321
V2 0.54128 0.41845 -0.07057
V3 -0.04886 -0.05126 -0.07196
V4 0.00302 0.00276 0.00537
V5 0.00213 -0.00813 0.00643
V6 -0.01358 0.00346 -0.01344
V7 -0.00262 -0.00222 -0.00748
V8 -0.00640 -0.01161 -0.00298
V9 -0.00158 -0.00227 0.00179
V10 -0.00468 -0.00011 -0.00111
V11 -0.00612 0.01466 -0.00720
V12 0.00625 0.00239 0.00618
Rb1 0.00191 0.00104 -0.00901
Rb2 -0.00391 -0.01221 0.00919
Rb3 -0.00775 -0.01029 0.00793
Rb4 0.00015 -0.00083 -0.00177
Ag1 0.00775 -0.00619 -0.00521
Ag2 -0.00110 -0.00112 -0.00009
Ag3 -0.00659 0.01271 0.00768
Ag4 0.00699 0.00195 0.00614

V2 moved by -0.00472 0.00000 0.01424
O1 0.00622 0.00867 -0.00948
O2 -0.03492 0.14341 0.11972
O3 -0.00439 -0.00716 0.00500
O4 0.00101 -0.00882 -0.00810
O5 -0.00255 0.00585 -0.00852
O6 -0.02070 0.00935 0.03908
O7 0.00727 -0.05133 0.11986
O8 -0.00068 0.00086 0.00240
O9 -0.00250 -0.00349 0.00072
O10 -0.29893 -0.00337 0.39414
O11 -0.00646 0.00229 0.01157
O12 -0.00435 0.00175 0.00230
O13 -0.00023 -0.00208 0.00072
O14 -0.00487 0.00691 0.00664
O15 -0.00044 -0.00157 0.00047
O16 0.00342 -0.00415 -0.00088
O17 0.00271 -0.00058 0.00494
O18 0.00045 0.00003 -0.00319
O19 0.00295 0.00091 -0.00191
O20 0.00113 0.00124 0.00440
O21 -0.00553 -0.00283 0.00518
O22 0.00583 -0.00330 -0.00735
O23 -0.00540 0.00180 0.00092
O24 -0.00734 0.00147 0.01233
O25 0.00512 0.00998 -0.00807
O26 -0.00480 0.00392 0.00251
O27 -0.00124 0.00328 -0.00065
O28 -0.00344 0.00785 -0.00601
O29 -0.00280 0.00041 0.00022
O30 -0.00789 -0.00679 -0.01089
O31 -0.00393 0.00140 -0.00516
O32 -0.00226 -0.00349 -0.00527
O33 0.00740 -0.00191 -0.00605
O34 0.00054 -0.00196 -0.00010
O35 0.00484 0.00130 -0.00368
O36 0.00140 0.00096 -0.01031
K1 -0.00145 -0.00140 -0.00337
K2 -0.00292 0.00113 -0.00378
K3 0.00014 0.00003 0.00226
K4 0.00010 0.00093 0.00322
V1 -0.00366 -0.00954 0.00826
V2 0.33739 -0.09271 -0.73011
V3 0.00987 0.00251 -0.00236
V4 0.00144 0.00004 0.01918
V5 0.00151 0.00267 -0.00689
V6 -0.00235 -0.00508 0.00277
V7 -0.00019 -0.00213 0.00402
V8 0.00306 -0.00104 -0.00571
V9 -0.00212 0.00019 0.01061
V10 0.00695 0.00400 0.00585
V11 0.04411 -0.01917 0.01347
V12 0.00585 -0.00605 -0.01072
Rb1 0.00540 0.00759 0.01683
Rb2 -0.00612 -0.00872 -0.00037
Rb3 -0.00427 -0.01134 0.00262
Rb4 -0.00125 0.00239 0.00102
Ag1 -0.00300 0.00818 0.00199
Ag2 -0.00222 -0.00075 0.00244
Ag3 -0.01465 0.02047 0.00770
Ag4 0.00377 -0.00301 0.02360

V2 moved by 0.00472 0.00000 -0.01424
O1 0.00044 0.00344 -0.00179
O2 0.03202 -0.13623 -0.10913
O3 -0.00470 -0.00492 0.00400
O4 0.00018 -0.00268 -0.00149
O5 -0.00172 -0.00404 0.00993
O6 0.02050 -0.00643 -0.03950
O7 -0.00723 0.05455 -0.12595
O8 -0.00567 -0.00134 0.00009
O9 -0.00696 -0.00372 0.00787
O10 0.27783 -0.00025 -0.36456
O11 0.01584 0.00487 -0.01977
O12 0.00068 0.00350 0.00001
O13 0.00138 0.01340 -0.01022
O14 -0.00179 0.00510 0.00460
O15 -0.00071 -0.00972 0.00901
O16 0.00571 -0.00817 -0.00815
O17 -0.00287 0.00282 -0.00341
O18 0.00378 0.00183 0.00188
O19 0.00362 -0.00146 -0.00046
O20 -0.00526 -0.00304 -0.00298
O21 0.00027 -0.00233 -0.00619
O22 0.00362 -0.00391 -0.00129
O23 0.00855 0.00332 -0.00293
O24 -0.00214 0.00568 -0.00355
O25 0.00408 0.00239 -0.00097
O26 -0.00437 0.00835 0.00650
O27 -0.00538 -0.01520 0.01177
O28 0.00997 -0.01964 -0.00523
O29 -0.00346 0.00000 0.00238
O30 0.01404 0.00707 0.00816
O31 0.00405 -0.00361 0.00360
O32 0.00210 0.00123 0.00677
O33 -0.01086 -0.00335 0.00829
O34 0.00308 -0.00327 -0.00224
O35 0.00043 0.00385 0.00468
O36 -0.00660 0.00415 0.00914
K1 0.00139 -0.00098 0.00339
K2 0.00287 -0.00044 0.00375
K3 -0.00013 -0.00074 -0.00227
K4 -0.00009 0.00150 -0.00319
V1 0.00892 -0.00078 -0.00730
V2 -0.30775 0.08757 0.69685
V3 -0.01336 -0.00475 0.00132
V4 0.00218 0.00242 -0.01110
V5 0.00219 -0.00496 0.01476
V6 -0.00290 -0.00512 -0.00376
V7 -0.00351 0.00437 -0.01196
V8 0.00051 -0.00067 0.00561
V9 0.00548 0.00153 -0.01067
V10 -0.01032 -0.00219 -0.00563
V11 -0.04910 0.02946 -0.01448
V12 -0.00071 0.01621 0.01127
Rb1 -0.00264 -0.00533 -0.01561
Rb2 0.00327 0.00636 -0.00095
Rb3 0.00701 0.00869 -0.00121
Rb4 -0.00162 0.00003 -0.00242
Ag1 0.00547 -0.00747 -0.00374
Ag2 -0.00041 0.00016 -0.00053
Ag3 0.01184 -0.01957 -0.00585
Ag4 -0.00106 0.00244 -0.02516

V3 moved by 0.01285 -0.00774 0.00000
O1 0.00347 0.00489 -0.00500
O2 -0.00183 0.00238 0.00343
O3 0.03405 -0.22558 0.04831
O4 -0.00126 -0.00098 -0.00554
O5 -0.00174 0.00013 0.00046
O6 0.03759 -0.01863 0.00733
O7 -0.00166 0.00063 -0.00371
O8 -0.00170 -0.00008 0.00389
O9 -0.00491 -0.00477 0.00696
O10 0.00142 -0.00678 -0.00166
O11 0.00346 0.00520 -0.00319
O12 -0.00109 0.00191 0.00135
O13 -0.00663 0.01492 -0.00833
O14 -0.01155 0.02613 0.01184
O15 -0.00125 -0.00921 0.00490
O16 0.00574 -0.00873 -0.00484
O17 -0.00785 0.00244 0.00327
O18 -0.02099 -0.01318 -0.01567
O19 0.22105 -0.08510 0.03049
O20 -0.00328 0.00118 0.00194
O21 -0.00360 -0.00192 -0.00240
O22 0.01423 -0.00170 -0.02329
O23 0.22654 -0.05225 -0.20315
O24 -0.00251 0.00596 0.00393
O25 0.00855 0.00675 -0.00328
O26 -0.00494 0.00816 0.00599
O27 -0.00345 -0.00477 0.00420
O28 0.00680 -0.00699 -0.00569
O29 -0.00235 0.00262 0.00214
O30 0.00317 0.00060 -0.00152
O31 -0.00504 0.00230 -0.00386
O32 -0.00022 0.00042 0.00074
O33 0.00009 -0.00097 0.00171
O34 0.00235 -0.00177 -0.00299
O35 0.00310 0.00173 -0.00264
O36 -0.00915 0.00410 0.00273
K1 0.00212 -0.01221 -0.01092
K2 -0.00285 -0.00327 0.00165
K3 -0.00564 0.00239 -0.00366
K4 -0.00195 -0.00044 0.00088
V1 0.00217 -0.00414 -0.00198
V2 0.00826 0.01112 0.00774
V3 -0.58061 0.41276 0.08068
V4 0.00578 -0.00306 0.00226
V5 0.00999 -0.01190 0.00765
V6 0.05054 -0.05573 0.06375
V7 0.00756 0.01073 0.00866
V8 0.00237 0.00218 -0.00315
V9 -0.00156 -0.00422 -0.00269
V10 -0.00098 -0.00280 0.00286
V11 0.00118 0.00281 0.00096
V12 0.00067 0.00056 0.00002
Rb1 0.00111 0.00187 0.00128
Rb2 -0.00215 -0.00209 0.00824
Rb3 0.00618 0.00629 -0.00170
Rb4 0.00750 -0.00928 -0.00791
Ag1 0.00107 0.00012 0.00001
Ag2 -0.00059 -0.00044 0.00430
Ag3 0.00469 -0.00205 -0.00032
Ag4 0.01056 0.01179 -0.00743

V3 moved by -0.01285 0.00774 0.00000
O1 0.00324 0.00720 -0.00626
O2 0.00059 0.00885 0.00604
O3 -0.03872 0.21774 -0.03980
O4 0.00241 -0.01039 -0.00403
O5 -0.00246 0.00171 0.00083
O6 -0.03696 0.02056 -0.00813
O7 0.00566 -0.00226 0.00220
O8 -0.00450 -0.00032 -0.00128
O9 -0.00452 -0.00246 0.00173
O10 0.00364 0.00170 0.00294
O11 0.00596 0.00206 -0.00542
O12 -0.00255 0.00333 0.00102
O13 0.00793 -0.00377 -0.00108
O14 0.00483 -0.01399 -0.00069
O15 0.00008 -0.00223 0.00464
O16 0.00348 -0.00367 -0.00424
O17 0.00763 -0.00024 -0.00161
O18 0.02496 0.01489 0.01414
O19 -0.19576 0.07664 -0.02690
O20 -0.00099 -0.00308 -0.00065
O21 -0.00174 -0.00323 0.00145
O22 -0.00479 -0.00546 0.01452
O23 -0.22869 0.05561 0.21404
O24 -0.00691 0.00128 0.00474
O25 0.00067 0.00558 -0.00572
O26 -0.00425 0.00416 0.00304
O27 -0.00323 -0.00727 0.00703
O28 -0.00007 -0.00515 -0.00554
O29 -0.00397 -0.00216 0.00045
O30 0.00309 -0.00019 -0.00108
O31 0.00516 -0.00454 0.00230
O32 0.00007 -0.00264 0.00078
O33 -0.00369 -0.00424 0.00069
O34 0.00130 -0.00346 0.00060
O35 0.00215 0.00340 0.00364
O36 0.00393 0.00107 -0.00382
K1 -0.00212 0.00952 0.01068
K2 0.00282 0.00394 -0.00161
K3 0.00562 -0.00310 0.00367
K4 0.00192 0.00287 -0.00087
V1 0.00293 -0.00620 0.00285
V2 -0.01087 -0.01340 -0.01562
V3 0.55706 -0.40803 -0.10135
V4 -0.00208 0.00537 0.00579
V5 -0.00615 0.00976 0.00020
V6 -0.05468 0.04456 -0.06329
V7 -0.01116 -0.00824 -0.01649
V8 0.00102 -0.00381 0.00289
V9 0.00501 0.00587 0.00244
V10 -0.00247 0.00455 -0.00265
V11 -0.00616 0.00740 -0.00179
V12 0.00451 0.00978 0.00084
Rb1 0.00178 0.00055 0.00014
Rb2 -0.00068 -0.00037 -0.00959
Rb3 -0.00320 -0.00851 0.00307
Rb4 -0.01043 0.01178 0.00666
Ag1 0.00152 0.00049 -0.00188
Ag2 -0.00200 -0.00014 -0.00240
Ag3 -0.00731 0.00258 0.00221
Ag4 -0.00784 -0.01230 0.00553

V3 moved by 0.01285 0.00774 0.00000
O1 0.00445 0.00632 -0.00728
O2 -0.00164 -0.00713 -0.00156
O3 0.08675 0.31929 -0.09726
O4 -0.00011 -0.00204 -0.00420
O5 -0.00264 0.00196 -0.00060
O6 0.05920 0.08369 0.08583
O7 -0.01101 0.00984 -0.01285
O8 0.00191 0.00389 0.00486
O9 -0.00523 -0.00436 0.00665
O10 -0.00813 -0.00536 0.00718
O11 0.00192 0.00326 -0.00220
O12 -0.00311 0.00238 0.00359
O13 0.00083 0.01107 -0.00605
O14 -0.00771 0.01881 0.00951
O15 -0.00165 -0.00744 0.00421
O16 -0.00052 -0.00296 0.00063
O17 -0.00486 0.00280 0.00214
O18 -0.01112 -0.00725 -0.00903
O19 0.14248 -0.00915 0.00880
O20 -0.00461 -0.00332 0.00008
O21 -0.00108 -0.00414 -0.00037
O22 0.01279 -0.00182 -0.01571
O23 0.21781 0.03007 -0.20032
O24 -0.00153 0.00121 0.00344
O25 0.00364 -0.00203 -0.00952
O26 -0.00474 0.00731 0.00542
O27 -0.00276 -0.00306 0.00381
O28 0.00521 -0.01865 -0.00655
O29 0.00266 -0.00637 0.00385
O30 0.00038 -0.00166 -0.00359
O31 -0.00251 0.00031 -0.00226
O32 -0.00444 -0.00408 -0.00359
O33 -0.00518 -0.00519 -0.00066
O34 0.00103 -0.00321 0.00110
O35 0.00277 0.00178 -0.00174
O36 -0.00913 0.00393 0.00378
K1 -0.00575 -0.00316 -0.00331
K2 0.00480 0.00941 -0.00488
K3 -0.00536 -0.00109 -0.00279
K4 -0.00149 0.00121 0.00036
V1 0.00119 -0.00795 -0.00047
V2 0.05848 0.02858 0.02814
V3 -0.58218 -0.43737 0.17561
V4 0.00899 -0.00194 0.00259
V5 0.00243 -0.00326 0.00543
V6 0.02334 -0.03547 0.03569
V7 0.00387 0.00671 0.00399
V8 0.00437 -0.00716 -0.00803
V9 0.00329 0.01401 0.00620
V10 0.00150 0.00043 0.00013
V11 0.00774 -0.00077 0.00343
V12 -0.00246 0.01995 0.00124
Rb1 0.00194 0.00203 0.00307
Rb2 -0.00617 -0.00526 -0.00523
Rb3 0.01461 0.00435 0.00005
Rb4 -0.00130 -0.00504 -0.00078
Ag1 0.00041 0.00279 0.00023
Ag2 -0.00119 -0.00039 0.00243
Ag3 0.00449 -0.00180 -0.00045
Ag4 0.01432 0.01250 -0.01219

V3 moved by -0.01285 -0.00774 0.00000
O1 0.00224 0.00578 -0.00398
O2 0.00047 0.01842 0.01107
O3 -0.09677 -0.31719 0.10033
O4 0.00129 -0.00944 -0.00537
O5 -0.00155 -0.00013 0.00193
O6 -0.06163 -0.08606 -0.09449
O7 0.01514 -0.01158 0.01145
O8 -0.00816 -0.00429 -0.00227
O9 -0.00422 -0.00285 0.00200
O10 0.01326 0.00034 -0.00582
O11 0.00750 0.00393 -0.00642
O12 -0.00057 0.00288 -0.00121
O13 0.00035 0.00034 -0.00352
O14 0.00111 -0.00697 0.00164
O15 0.00049 -0.00390 0.00530
O16 0.00963 -0.00927 -0.00957
O17 0.00467 -0.00051 -0.00064
O18 0.01549 0.00924 0.00779
O19 -0.12996 0.00497 -0.00930
O20 0.00046 0.00154 0.00129
O21 -0.00417 -0.00100 -0.00065
O22 -0.00350 -0.00539 0.00727
O23 -0.22040 -0.02312 0.20894
O24 -0.00793 0.00597 0.00525
O25 0.00553 0.01419 0.00040
O26 -0.00442 0.00499 0.00361
O27 -0.00393 -0.00902 0.00744
O28 0.00146 0.00672 -0.00471
O29 -0.00894 0.00678 -0.00128
O30 0.00590 0.00206 0.00100
O31 0.00272 -0.00258 0.00077
O32 0.00422 0.00176 0.00505
O33 0.00153 -0.00010 0.00297
O34 0.00260 -0.00204 -0.00342
O35 0.00249 0.00338 0.00279
O36 0.00392 0.00119 -0.00485
K1 0.00573 0.00076 0.00335
K2 -0.00478 -0.00860 0.00482
K3 0.00538 0.00035 0.00277
K4 0.00151 0.00126 -0.00036
V1 0.00391 -0.00240 0.00134
V2 -0.06192 -0.03109 -0.03671
V3 0.58190 0.42786 -0.17483
V4 -0.00528 0.00437 0.00545
V5 0.00128 0.00086 0.00254
V6 -0.02861 0.02531 -0.03687
V7 -0.00764 -0.00448 -0.01204
V8 -0.00087 0.00528 0.00780
V9 0.00020 -0.01208 -0.00631
V10 -0.00498 0.00136 0.00000
V11 -0.01280 0.01108 -0.00429
V12 0.00760 -0.00972 -0.00045
Rb1 0.00096 0.00037 -0.00166
Rb2 0.00327 0.00281 0.00384
Rb3 -0.01149 -0.00672 0.00137
Rb4 -0.00160 0.00746 -0.00062
Ag1 0.00218 -0.00220 -0.00212
Ag2 -0.00142 -0.00019 -0.00058
Ag3 -0.00713 0.00243 0.00235
Ag4 -0.01174 -0.01312 0.01039

V3 moved by -0.00472 0.00000 0.01424
O1 0.00428 0.00843 -0.00878
O2 0.00017 -0.00425 -0.00067
O3 -0.05834 -0.15351 0.12195
O4 0.00063 -0.00897 -0.00821
O5 -0.00414 0.00331 -0.00487
O6 0.00373 0.05300 0.13214
O7 -0.00773 0.00711 -0.01034
O8 -0.00329 -0.00390 -0.00673
O9 -0.00028 -0.00193 -0.00538
O10 -0.00752 0.00011 0.01726
O11 0.00471 0.00378 -0.00426
O12 -0.00008 0.00267 -0.00491
O13 -0.00018 0.00387 -0.00082
O14 -0.00375 0.00718 0.00593
O15 -0.00151 -0.00626 0.00541
O16 0.00752 -0.00979 -0.00845
O17 0.00306 -0.00025 0.00221
O18 0.00208 -0.00007 -0.00127
O19 -0.01367 -0.00734 0.04122
O20 0.00099 0.00125 0.00471
O21 -0.00507 -0.00183 0.00086
O22 -0.00107 -0.00146 -0.00185
O23 -0.32306 0.01801 0.40278
O24 -0.00822 0.00277 0.01077
O25 -0.00024 -0.00532 -0.00320
O26 -0.00361 0.00140 0.00022
O27 -0.00321 -0.00399 0.00354
O28 0.00251 0.00386 0.00036
O29 -0.00194 -0.00009 0.00351
O30 -0.00047 -0.00199 -0.00489
O31 -0.00127 -0.00060 -0.00334
O32 0.00048 -0.00100 -0.00023
O33 -0.00424 -0.00146 0.00711
O34 0.00369 -0.00132 -0.00498
O35 0.00340 0.00233 -0.00193
O36 0.00676 0.00130 -0.00718
K1 -0.00544 0.00764 0.00071
K2 -0.00235 -0.00501 0.00121
K3 0.00278 0.00016 0.01960
K4 0.00017 -0.00015 0.00179
V1 0.00137 -0.00441 0.01486
V2 0.04993 0.01776 0.00739
V3 0.37455 0.08107 -0.74926
V4 -0.00184 0.00184 0.01473
V5 0.00222 -0.00089 -0.00196
V6 0.00664 -0.00965 -0.00028
V7 -0.00154 0.00135 -0.00107
V8 -0.00486 0.00421 0.00750
V9 0.00411 0.00758 -0.00825
V10 -0.00090 0.00418 0.00742
V11 0.00526 0.00103 0.00539
V12 0.00395 -0.00002 -0.01042
Rb1 0.00178 0.00178 0.00385
Rb2 0.00173 -0.00816 0.01513
Rb3 -0.00138 -0.00129 -0.00321
Rb4 -0.00706 0.01241 0.00112
Ag1 0.00040 0.00123 0.00034
Ag2 -0.00134 -0.00043 0.00310
Ag3 -0.00378 0.00028 -0.00252
Ag4 -0.01550 -0.01758 0.00514

V3 moved by 0.00472 0.00000 -0.01424
O1 0.00243 0.00373 -0.00250
O2 -0.00131 0.01553 0.01013
O3 0.04780 0.14556 -0.11181
O4 0.00057 -0.00253 -0.00135
O5 -0.00001 -0.00150 0.00622
O6 -0.00800 -0.05579 -0.13936
O7 0.01185 -0.00883 0.00889
O8 -0.00309 0.00348 0.00935
O9 -0.00910 -0.00523 0.01390
O10 0.01271 -0.00521 -0.01587
O11 0.00473 0.00343 -0.00440
O12 -0.00359 0.00259 0.00719
O13 0.00132 0.00758 -0.00873
O14 -0.00284 0.00469 0.00525
O15 0.00036 -0.00507 0.00413
O16 0.00162 -0.00253 -0.00060
O17 -0.00329 0.00256 -0.00079
O18 0.00238 0.00205 0.00012
O19 0.01945 0.00639 -0.04288
O20 -0.00515 -0.00304 -0.00334
O21 -0.00020 -0.00332 -0.00193
O22 0.01012 -0.00566 -0.00650
O23 0.29885 -0.01288 -0.37794
O24 -0.00125 0.00445 -0.00209
O25 0.00928 0.01737 -0.00577
O26 -0.00554 0.01078 0.00874
O27 -0.00348 -0.00808 0.00769
O28 0.00417 -0.01581 -0.01154
O29 -0.00433 0.00051 -0.00088
O30 0.00670 0.00237 0.00227
O31 0.00149 -0.00169 0.00185
O32 -0.00063 -0.00126 0.00176
O33 0.00057 -0.00377 -0.00468
O34 -0.00003 -0.00394 0.00261
O35 0.00185 0.00283 0.00298
O36 -0.01181 0.00385 0.00607
K1 0.00551 -0.01018 -0.00064
K2 0.00230 0.00569 -0.00115
K3 -0.00268 -0.00087 -0.01916
K4 -0.00014 0.00258 -0.00179
V1 0.00366 -0.00598 -0.01393
V2 -0.05360 -0.02013 -0.01556
V3 -0.34321 -0.08182 0.72627
V4 0.00541 0.00061 -0.00666
V5 0.00156 -0.00153 0.00999
V6 -0.01190 -0.00026 -0.00151
V7 -0.00227 0.00087 -0.00706
V8 0.00846 -0.00599 -0.00755
V9 -0.00062 -0.00570 0.00791
V10 -0.00257 -0.00230 -0.00724
V11 -0.01031 0.00928 -0.00618
V12 0.00120 0.01023 0.01116
Rb1 0.00112 0.00064 -0.00243
Rb2 -0.00471 0.00592 -0.01673
Rb3 0.00420 -0.00117 0.00463
Rb4 0.00404 -0.00974 -0.00252
Ag1 0.00217 -0.00065 -0.00220
Ag2 -0.00126 -0.00016 -0.00123
Ag3 0.00116 0.00031 0.00438
Ag4 0.01789 0.01676 -0.00701

Rb1 moved by 0.01285 -0.00774 0.00000
O1 -0.00043 0.00418 -0.00589
O2 0.00159 0.00215 0.00665
O3 -0.00473 -0.00660 0.00467
O4 0.00065 -0.00564 -0.00501
O5 0.00222 -0.00098 0.00226
O6 0.00030 0.00101 -0.00077
O7 0.00658 -0.00427 0.00246
O8 -0.00499 -0.00188 -0.00012
O9 -0.00602 -0.00381 0.00524
O10 0.00319 -0.00280 0.00058
O11 0.00373 0.00409 -0.00264
O12 -0.00070 0.00099 0.00048
O13 0.00069 0.00648 -0.00488
O14 -0.00348 0.00687 0.00599
O15 -0.00283 -0.00515 0.00758
O16 0.00419 -0.01024 -0.00357
O17 0.00037 0.00089 0.00121
O18 0.00388 0.00334 0.00155
O19 0.00375 -0.00064 -0.00083
O20 -0.00233 -0.00086 0.00069
O21 -0.00225 -0.00216 -0.00117
O22 0.00515 -0.00332 -0.00441
O23 0.00185 0.00252 -0.00135
O24 -0.00478 0.00376 0.00403
O25 0.00625 0.00544 -0.00455
O26 -0.00890 0.00775 0.00442
O27 -0.00308 -0.00403 0.00517
O28 0.00305 -0.00578 -0.00540
O29 -0.00438 0.00125 -0.00007
O30 0.00388 -0.00097 -0.00069
O31 -0.00565 0.00304 -0.00466
O32 0.00403 -0.00129 0.00145
O33 -0.00103 -0.00264 0.00047
O34 -0.00072 -0.00212 0.00069
O35 0.00712 -0.00789 -0.00017
O36 -0.00233 0.00219 -0.00062
K1 0.00039 -0.00144 0.00015
K2 0.00058 0.00036 -0.00050
K3 -0.00037 0.00201 0.00092
K4 0.00065 -0.00001 0.00066
V1 0.00821 0.00095 0.00003
V2 -0.00582 0.00442 -0.00524
V3 -0.00212 -0.00029 -0.00007
V4 -0.00342 0.00284 0.00213
V5 0.00106 -0.00189 0.00454
V6 -0.00421 -0.00646 -0.00145
V7 0.00816 -0.00658 -0.01128
V8 0.00129 0.00430 0.00075
V9 0.00052 -0.00086 0.00626
V10 0.01093 -0.00507 0.00176
V11 -0.00199 -0.00556 -0.00835
V12 0.00322 0.00428 0.00122
Rb1 -0.02292 0.03267 -0.00340
Rb2 -0.00144 -0.00104 -0.00074
Rb3 0.00122 -0.00093 0.00011
Rb4 -0.00100 0.00111 -0.00027
Ag1 0.00503 -0.00389 0.00353
Ag2 -0.00200 -0.00231 0.00136
Ag3 -0.00147 0.00019 0.00060
Ag4 0.00167 0.00030 -0.00150

Rb1 moved by -0.01285 0.00774 0.00000
O1 0.00708 0.00787 -0.00536
O2 -0.00276 0.00930 0.00300
O3 -0.00444 -0.00570 0.00436
O4 0.00053 -0.00576 -0.00454
O5 -0.00629 0.00284 -0.00091
O6 -0.00011 0.00126 -0.00072
O7 -0.00247 0.00255 -0.00380
O8 -0.00132 0.00145 0.00268
O9 -0.00342 -0.00340 0.00341
O10 0.00205 -0.00235 0.00047
O11 0.00571 0.00311 -0.00601
O12 -0.00297 0.00432 0.00187
O13 0.00048 0.00495 -0.00467
O14 -0.00320 0.00523 0.00526
O15 0.00164 -0.00628 0.00203
O16 0.00495 -0.00203 -0.00546
O17 -0.00054 0.00135 0.00031
O18 0.00033 -0.00150 -0.00287
O19 0.00255 0.00022 -0.00175
O20 -0.00186 -0.00096 0.00065
O21 -0.00299 -0.00299 0.00012
O22 0.00428 -0.00389 -0.00423
O23 0.00180 0.00273 -0.00099
O24 -0.00465 0.00344 0.00461
O25 0.00292 0.00689 -0.00451
O26 -0.00023 0.00458 0.00464
O27 -0.00361 -0.00807 0.00608
O28 0.00363 -0.00631 -0.00584
O29 -0.00193 -0.00081 0.00264
O30 0.00197 0.00172 -0.00184
O31 0.00585 -0.00531 0.00317
O32 -0.00420 -0.00090 0.00002
O33 -0.00261 -0.00261 0.00185
O34 0.00438 -0.00313 -0.00305
O35 -0.00142 0.01228 0.00094
O36 -0.00291 0.00296 -0.00043
K1 -0.00039 -0.00101 -0.00015
K2 -0.00058 0.00036 0.00051
K3 0.00040 -0.00271 -0.00090
K4 -0.00065 0.00248 -0.00067
V1 -0.00306 -0.01116 0.00081
V2 0.00210 -0.00687 -0.00283
V3 -0.00137 -0.00149 0.00020
V4 0.00708 -0.00054 0.00588
V5 0.00264 -0.00048 0.00345
V6 -0.00092 -0.00388 0.00058
V7 -0.01180 0.00879 0.00318
V8 0.00228 -0.00606 -0.00095
V9 0.00302 0.00256 -0.00637
V10 -0.01461 0.00694 -0.00161
V11 -0.00309 0.01607 0.00766
V12 0.00189 0.00605 -0.00035
Rb1 0.02569 -0.03013 0.00482
Rb2 -0.00146 -0.00137 -0.00066
Rb3 0.00167 -0.00147 0.00128
Rb4 -0.00189 0.00129 -0.00113
Ag1 -0.00235 0.00437 -0.00529
Ag2 -0.00061 0.00173 0.00052
Ag3 -0.00113 0.00038 0.00128
Ag4 0.00093 -0.00086 -0.00038

Rb1 moved by 0.01285 0.00774 0.00000
O1 0.00009 0.00593 -0.00625
O2 0.00099 0.00698 0.00536
O3 -0.00485 -0.00654 0.00475
O4 0.00048 -0.00777 -0.00523
O5 -0.00132 0.00307 0.00094
O6 -0.00079 0.00041 -0.00183
O7 0.00583 -0.00020 0.00064
O8 -0.00948 -0.00480 -0.00257
O9 -0.00686 -0.00411 0.00573
O10 0.00327 -0.00259 -0.00006
O11 0.00498 0.00383 -0.00436
O12 0.00178 0.01286 0.00112
O13 0.00057 0.00495 -0.00452
O14 -0.00322 0.00549 0.00563
O15 -0.00143 -0.00223 0.00581
O16 0.00229 -0.00751 -0.00156
O17 0.00231 -0.00140 0.00348
O18 0.00245 0.00120 -0.00025
O19 0.00289 -0.00024 -0.00132
O20 -0.00135 -0.00023 0.00129
O21 -0.00229 -0.00284 -0.00053
O22 0.00539 -0.00428 -0.00507
O23 0.00154 0.00238 -0.00184
O24 -0.00479 0.00377 0.00428
O25 0.00707 0.01004 -0.00360
O26 -0.00915 0.01006 0.00475
O27 -0.00314 -0.00658 0.00548
O28 0.00321 -0.00578 -0.00547
O29 -0.00285 0.00028 0.00132
O30 0.00766 0.00237 0.00039
O31 -0.00180 0.00062 -0.00236
O32 0.00394 0.00136 0.00371
O33 -0.00133 -0.00245 0.00131
O34 0.00040 -0.00230 0.00003
O35 0.00449 0.00267 -0.00056
O36 -0.00372 0.00221 0.00104
K1 0.00038 -0.00103 0.00020
K2 0.00034 -0.00013 -0.00055
K3 0.00369 0.00421 0.00433
K4 -0.00011 0.00118 0.00005
V1 0.01529 -0.00140 0.00290
V2 -0.00273 -0.00035 0.00285
V3 -0.00122 -0.00012 0.00085
V4 0.00459 0.01198 -0.00352
V5 -0.00034 -0.00014 0.00279
V6 -0.00339 -0.00461 0.00015
V7 -0.00128 -0.00397 -0.00341
V8 0.01132 0.00848 -0.00785
V9 -0.00246 -0.00404 -0.00235
V10 0.00322 -0.00692 -0.00076
V11 -0.00829 0.00499 -0.00189
V12 0.00209 0.00453 0.00017
Rb1 -0.02331 -0.03081 -0.00382
Rb2 -0.00067 -0.00009 -0.00018
Rb3 0.00123 -0.00147 0.00002
Rb4 -0.00103 0.00134 -0.00040
Ag1 0.00135 -0.00205 0.00012
Ag2 -0.00233 0.00151 0.00136
Ag3 -0.00138 0.00044 0.00065
Ag4 0.00176 -0.00016 -0.00137

Rb1 moved by -0.01285 -0.00774 0.00000
O1 0.00655 0.00620 -0.00502
O2 -0.00217 0.00446 0.00421
O3 -0.00432 -0.00576 0.00428
O4 0.00070 -0.00366 -0.00432
O5 -0.00239 -0.00092 0.00037
O6 0.00100 0.00187 0.00033
O7 -0.00165 -0.00152 -0.00191
O8 0.00319 0.00439 0.00515
O9 -0.00259 -0.00309 0.00293
O10 0.00198 -0.00256 0.00111
O11 0.00444 0.00338 -0.00428
O12 -0.00576 -0.00835 0.00149
O13 0.00061 0.00648 -0.00504
O14 -0.00347 0.00661 0.00562
O15 0.00028 -0.00916 0.00375
O16 0.00690 -0.00478 -0.00754
O17 -0.00252 0.00369 -0.00200
O18 0.00172 0.00060 -0.00111
O19 0.00340 -0.00017 -0.00127
O20 -0.00284 -0.00159 0.00005
O21 -0.00296 -0.00232 -0.00051
O22 0.00403 -0.00292 -0.00356
O23 0.00210 0.00287 -0.00049
O24 -0.00465 0.00343 0.00436
O25 0.00210 0.00229 -0.00549
O26 -0.00001 0.00217 0.00428
O27 -0.00355 -0.00550 0.00576
O28 0.00347 -0.00632 -0.00578
O29 -0.00345 0.00014 0.00125
O30 -0.00145 -0.00195 -0.00298
O31 0.00200 -0.00290 0.00087
O32 -0.00404 -0.00352 -0.00222
O33 -0.00231 -0.00280 0.00102
O34 0.00325 -0.00295 -0.00237
O35 0.00075 0.00253 0.00160
O36 -0.00153 0.00293 -0.00206
K1 -0.00039 -0.00142 -0.00020
K2 -0.00034 0.00086 0.00056
K3 -0.00373 -0.00500 -0.00442
K4 0.00011 0.00125 -0.00005
V1 -0.01000 -0.00889 -0.00205
V2 -0.00104 -0.00210 -0.01085
V3 -0.00227 -0.00166 -0.00071
V4 -0.00087 -0.00942 0.01134
V5 0.00407 -0.00224 0.00520
V6 -0.00170 -0.00572 -0.00102
V7 -0.00251 0.00634 -0.00453
V8 -0.00790 -0.01044 0.00784
V9 0.00594 0.00574 0.00229
V10 -0.00673 0.00882 0.00091
V11 0.00321 0.00527 0.00101
V12 0.00303 0.00581 0.00070
Rb1 0.02613 0.03338 0.00511
Rb2 -0.00222 -0.00229 -0.00121
Rb3 0.00166 -0.00092 0.00139
Rb4 -0.00186 0.00106 -0.00101
Ag1 0.00122 0.00262 -0.00201
Ag2 -0.00026 -0.00208 0.00052
Ag3 -0.00122 0.00013 0.00123
Ag4 0.00083 -0.00042 -0.00052

Rb1 moved by -0.00472 0.00000 0.01424
O1 0.00379 0.00556 -0.00396
O2 -0.00076 0.00272 0.00808
O3 -0.00482 -0.00658 0.00385
O4 0.00058 -0.00419 -0.00367
O5 0.00030 -0.00088 0.00424
O6 -0.00339 -0.00110 -0.00347
O7 0.00350 -0.00304 0.00276
O8 0.00054 0.00246 0.00389
O9 -0.00457 -0.00355 0.00525
O10 0.00459 -0.00280 -0.00337
O11 0.00581 0.00319 -0.00548
O12 -0.00412 -0.00167 0.00391
O13 0.00049 0.00568 -0.00539
O14 -0.00335 0.00622 0.00508
O15 0.00286 -0.00896 0.00324
O16 0.00774 -0.00209 -0.00603
O17 -0.00153 0.00279 -0.00121
O18 0.00103 -0.00069 -0.00228
O19 0.00192 0.00039 -0.00274
O20 -0.00345 -0.00179 -0.00094
O21 -0.00273 -0.00224 -0.00075
O22 0.00467 -0.00391 -0.00450
O23 0.00205 0.00238 -0.00240
O24 -0.00437 0.00384 0.00282
O25 0.00471 0.00979 -0.00273
O26 -0.00402 0.00653 0.00642
O27 -0.00364 -0.00740 0.00681
O28 0.00308 -0.00564 -0.00615
O29 -0.00723 0.00301 -0.00167
O30 0.00525 0.00170 0.00233
O31 0.00331 -0.00348 0.00185
O32 0.00214 0.00192 0.00375
O33 0.00046 -0.00244 -0.00279
O34 0.00242 -0.00292 -0.00078
O35 0.00044 0.00634 0.00292
O36 -0.00147 0.00282 -0.00166
K1 -0.00001 -0.00135 0.00036
K2 -0.00063 0.00064 0.00115
K3 0.00234 0.00160 -0.00074
K4 0.00030 0.00084 -0.00063
V1 -0.00260 -0.00565 -0.00456
V2 0.00334 0.00855 0.01273
V3 -0.00015 0.00051 0.00363
V4 -0.00528 -0.00680 0.00349
V5 0.00344 -0.00151 0.00617
V6 -0.00129 -0.00471 0.00146
V7 -0.00825 0.00919 -0.00230
V8 -0.00403 -0.01028 0.00165
V9 0.00511 -0.01018 0.01579
V10 -0.00668 0.00184 -0.00457
V11 -0.00834 0.01390 -0.00075
V12 0.00456 0.00366 0.00426
Rb1 0.00564 0.00079 -0.04356
Rb2 -0.00133 -0.00093 -0.00125
Rb3 0.00082 -0.00111 0.00261
Rb4 -0.00120 0.00131 -0.00035
Ag1 0.00362 -0.00157 -0.00168
Ag2 -0.00034 -0.00026 -0.00032
Ag3 -0.00195 0.00021 0.00212
Ag4 0.00067 -0.00065 0.00007

Rb1 moved by 0.00472 0.00000 -0.01424
O1 0.00292 0.00654 -0.00729
O2 -0.00028 0.00869 0.00194
O3 -0.00435 -0.00572 0.00518
O4 0.00059 -0.00723 -0.00589
O5 -0.00447 0.00274 -0.00293
O6 0.00356 0.00336 0.00196
O7 0.00070 0.00133 -0.00389
O8 -0.00681 -0.00286 -0.00129
O9 -0.00486 -0.00365 0.00338
O10 0.00065 -0.00235 0.00440
O11 0.00362 0.00401 -0.00314
O12 0.00039 0.00683 -0.00152
O13 0.00068 0.00574 -0.00417
O14 -0.00334 0.00587 0.00617
O15 -0.00408 -0.00240 0.00632
O16 0.00147 -0.01014 -0.00299
O17 0.00135 -0.00052 0.00271
O18 0.00315 0.00251 0.00093
O19 0.00436 -0.00080 0.00016
O20 -0.00073 -0.00002 0.00229
O21 -0.00253 -0.00290 -0.00028
O22 0.00477 -0.00329 -0.00415
O23 0.00160 0.00287 0.00005
O24 -0.00506 0.00336 0.00583
O25 0.00435 0.00252 -0.00675
O26 -0.00518 0.00578 0.00262
O27 -0.00304 -0.00470 0.00444
O28 0.00361 -0.00645 -0.00510
O29 0.00096 -0.00261 0.00427
O30 0.00103 -0.00124 -0.00488
O31 -0.00314 0.00123 -0.00337
O32 -0.00232 -0.00410 -0.00243
O33 -0.00410 -0.00281 0.00515
O34 0.00122 -0.00233 -0.00155
O35 0.00490 -0.00128 -0.00193
O36 -0.00377 0.00232 0.00061
K1 0.00001 -0.00110 -0.00037
K2 0.00062 0.00009 -0.00115
K3 -0.00233 -0.00231 0.00078
K4 -0.00030 0.00160 0.00064
V1 0.00768 -0.00471 0.00543
V2 -0.00690 -0.01077 -0.02044
V3 -0.00334 -0.00229 -0.00349
V4 0.00903 0.00925 0.00455
V5 0.00027 -0.00087 0.00180
V6 -0.00382 -0.00563 -0.00231
V7 0.00459 -0.00696 -0.00562
V8 0.00748 0.00835 -0.00185
V9 -0.00175 0.01214 -0.01621
V10 0.00322 -0.00009 0.00470
V11 0.00320 -0.00349 -0.00016
V12 0.00055 0.00668 -0.00341
Rb1 -0.00283 0.00120 0.04488
Rb2 -0.00157 -0.00147 -0.00015
Rb3 0.00207 -0.00129 -0.00121
Rb4 -0.00170 0.00109 -0.00104
Ag1 -0.00102 0.00215 -0.00023
Ag2 -0.00226 -0.00030 0.00220
Ag3 -0.00065 0.00037 -0.00024
Ag4 0.00193 0.00008 -0.00195

Ag1 moved by 0.01285 -0.00774 0.00000
O1 0.00653 0.00609 -0.00611
O2 0.00986 0.00805 0.00295
O3 -0.00424 -0.00471 0.00387
O4 0.00101 -0.00499 -0.00430
O5 -0.00080 0.00115 0.00064
O6 0.00389 0.00347 0.00138
O7 -0.00180 0.00319 -0.00423
O8 -0.00478 -0.00119 -0.00011
O9 -0.00517 -0.00349 0.00519
O10 -0.00015 -0.00219 0.00405
O11 0.00226 0.00345 -0.00419
O12 -0.00466 0.00189 0.00166
O13 0.00069 0.00553 -0.00451
O14 -0.00338 0.00581 0.00554
O15 -0.00038 -0.00548 0.00504
O16 0.00308 -0.00484 -0.00467
O17 -0.00064 0.00068 0.00085
O18 0.00243 0.00088 -0.00043
O19 0.00354 -0.00056 -0.00091
O20 0.00015 -0.00046 0.00143
O21 -0.00084 -0.00171 -0.00075
O22 0.00452 -0.00372 -0.00419
O23 0.00179 0.00273 -0.00067
O24 -0.00025 0.00276 0.00102
O25 0.00437 0.00645 -0.00477
O26 -0.00593 0.01017 0.00602
O27 -0.00380 -0.00664 0.00562
O28 0.00395 -0.00755 -0.00568
O29 -0.00363 0.00052 0.00103
O30 -0.00185 -0.00200 -0.00341
O31 0.00264 -0.00394 0.00385
O32 -0.00009 -0.00087 0.00071
O33 -0.00232 -0.00261 0.00092
O34 0.00354 -0.01674 0.00523
O35 0.00620 0.00147 -0.00139
O36 -0.00275 0.00271 0.00003
K1 0.00010 0.00041 0.00084
K2 0.00340 -0.00245 0.00362
K3 0.00048 -0.00060 -0.00007
K4 0.00035 0.00150 -0.00029
V1 0.00195 -0.00210 -0.00031
V2 0.00010 -0.02171 -0.01138
V3 -0.00300 -0.00278 -0.00165
V4 0.00163 0.00041 0.00335
V5 0.00093 0.00072 0.00250
V6 -0.00274 -0.00480 -0.00086
V7 -0.00805 0.00264 -0.00532
V8 0.00629 -0.00086 -0.00079
V9 0.00223 0.00038 0.00013
V10 0.01697 -0.00271 -0.01828
V11 0.00341 0.00510 0.00118
V12 -0.00308 0.00622 0.00431
Rb1 0.00523 -0.00265 0.00501
Rb2 -0.00225 -0.00339 -0.00010
Rb3 0.00207 -0.00105 0.00015
Rb4 -0.00155 0.00100 -0.00137
Ag1 -0.03630 0.03249 0.01178
Ag2 -0.00150 0.00114 0.00151
Ag3 -0.00078 0.00004 0.00089
Ag4 0.00113 -0.00027 -0.00157

Ag1 moved by -0.01285 0.00774 0.00000
O1 0.00018 0.00629 -0.00526
O2 -0.01186 0.00436 0.00732
O3 -0.00493 -0.00757 0.00516
O4 0.00017 -0.00643 -0.00525
O5 -0.00342 0.00068 0.00069
O6 -0.00370 -0.00120 -0.00288
O7 0.00598 -0.00502 0.00288
O8 -0.00146 0.00080 0.00272
O9 -0.00423 -0.00371 0.00341
O10 0.00539 -0.00296 -0.00301
O11 0.00714 0.00374 -0.00445
O12 0.00102 0.00338 0.00067
O13 0.00047 0.00587 -0.00503
O14 -0.00331 0.00629 0.00571
O15 -0.00080 -0.00595 0.00451
O16 0.00610 -0.00743 -0.00436
O17 0.00044 0.00161 0.00063
O18 0.00176 0.00095 -0.00091
O19 0.00275 0.00015 -0.00167
O20 -0.00437 -0.00133 -0.00003
O21 -0.00450 -0.00352 -0.00022
O22 0.00491 -0.00348 -0.00446
O23 0.00186 0.00252 -0.00167
O24 -0.00923 0.00449 0.00779
O25 0.00480 0.00584 -0.00426
O26 -0.00323 0.00211 0.00301
O27 -0.00289 -0.00547 0.00563
O28 0.00273 -0.00454 -0.00557
O29 -0.00265 -0.00011 0.00156
O30 0.00813 0.00242 0.00085
O31 -0.00249 0.00169 -0.00539
O32 -0.00009 -0.00140 0.00079
O33 -0.00132 -0.00264 0.00141
O34 0.00095 0.01015 -0.00798
O35 -0.00089 0.00364 0.00241
O36 -0.00250 0.00244 -0.00106
K1 -0.00011 -0.00286 -0.00085
K2 -0.00334 0.00312 -0.00353
K3 -0.00048 -0.00013 0.00007
K4 -0.00035 0.00096 0.00029
V1 0.00314 -0.00844 0.00126
V2 -0.00382 0.01956 0.00348
V3 -0.00049 0.00100 0.00180
V4 0.00209 0.00195 0.00464
V5 0.00298 -0.00308 0.00532
V6 -0.00237 -0.00554 0.00000
V7 0.00430 -0.00027 -0.00260
V8 -0.00286 -0.00097 0.00065
V9 0.00125 0.00140 -0.00027
V10 -0.02023 0.00442 0.01819
V11 -0.00849 0.00526 -0.00206
V12 0.00826 0.00409 -0.00360
Rb1 -0.00242 0.00515 -0.00374
Rb2 -0.00066 0.00098 -0.00129
Rb3 0.00082 -0.00135 0.00126
Rb4 -0.00134 0.00140 -0.00004
Ag1 0.03864 -0.03182 -0.01379
Ag2 -0.00108 -0.00170 0.00040
Ag3 -0.00181 0.00054 0.00099
Ag4 0.00147 -0.00031 -0.00031

Ag1 moved by 0.01285 0.00774 0.00000
O1 0.02037 0.01268 -0.01186
O2 0.00182 0.00606 0.00467
O3 -0.00430 -0.00665 0.00488
O4 0.00089 -0.00696 -0.00538
O5 0.00128 -0.00191 0.00277
O6 0.00125 0.00041 -0.00108
O7 0.00149 -0.00053 -0.00153
O8 -0.00795 -0.00421 -0.00226
O9 -0.00713 -0.00367 0.00763
O10 0.00233 -0.00277 0.00118
O11 0.00217 0.00392 -0.00395
O12 -0.00533 0.00258 0.00189
O13 -0.00017 0.00238 -0.00339
O14 -0.00360 0.00569 0.00541
O15 -0.00015 -0.00401 0.00485
O16 0.00392 -0.00513 -0.00439
O17 -0.00351 0.00223 -0.00047
O18 0.00194 0.00079 -0.00069
O19 0.00286 -0.00025 -0.00155
O20 0.00028 0.00212 0.00465
O21 0.00231 0.01939 0.00029
O22 0.00448 -0.00371 -0.00447
O23 0.00169 0.00245 -0.00082
O24 0.00089 0.00518 0.00148
O25 0.00452 0.00640 -0.00458
O26 -0.00487 0.00712 0.00496
O27 -0.00479 -0.00776 0.00559
O28 0.00367 -0.00685 -0.00568
O29 -0.00347 0.00077 0.00091
O30 0.00152 -0.00005 -0.00193
O31 0.00204 -0.00143 0.00104
O32 -0.00007 -0.00105 0.00089
O33 -0.00201 -0.00251 0.00117
O34 0.00223 -0.00331 0.00046
O35 0.00628 0.00248 -0.00027
O36 -0.00250 0.00241 -0.00018
K1 0.00290 0.00127 0.00286
K2 0.00040 -0.00148 0.00106
K3 0.00056 -0.00023 0.00004
K4 0.00073 0.00113 -0.00035
V1 0.00760 0.01589 -0.00838
V2 -0.00366 -0.00251 -0.00419
V3 -0.00160 -0.00010 -0.00017
V4 0.00084 0.00339 0.00259
V5 0.01732 0.00320 -0.01363
V6 -0.00224 -0.00484 -0.00012
V7 -0.00751 -0.00089 -0.00215
V8 0.00894 -0.00063 0.00013
V9 0.00207 0.00043 -0.00007
V10 0.00180 -0.00192 -0.00440
V11 0.00083 0.00623 -0.00078
V12 -0.00462 0.00271 0.00244
Rb1 0.00138 -0.00091 0.00177
Rb2 -0.00237 0.00042 -0.00014
Rb3 0.00165 -0.00151 0.00040
Rb4 -0.00159 0.00125 -0.00130
Ag1 -0.04527 -0.04657 0.01943
Ag2 0.00124 0.00287 0.00539
Ag3 -0.00084 0.00064 0.00081
Ag4 0.00104 -0.00016 -0.00150

Ag1 moved by -0.01285 -0.00774 0.00000
O1 -0.01240 0.00098 -0.00049
O2 -0.00296 0.00558 0.00493
O3 -0.00488 -0.00565 0.00416
O4 0.00028 -0.00445 -0.00417
O5 -0.00550 0.00376 -0.00145
O6 -0.00106 0.00185 -0.00043
O7 0.00267 -0.00127 0.00017
O8 0.00169 0.00381 0.00488
O9 -0.00228 -0.00354 0.00098
O10 0.00290 -0.00238 -0.00013
O11 0.00725 0.00329 -0.00470
O12 0.00171 0.00266 0.00043
O13 0.00135 0.00901 -0.00615
O14 -0.00309 0.00641 0.00584
O15 -0.00101 -0.00741 0.00470
O16 0.00525 -0.00718 -0.00465
O17 0.00331 0.00004 0.00195
O18 0.00223 0.00102 -0.00066
O19 0.00342 -0.00017 -0.00103
O20 -0.00442 -0.00389 -0.00323
O21 -0.00846 -0.02647 -0.00062
O22 0.00495 -0.00350 -0.00416
O23 0.00196 0.00280 -0.00153
O24 -0.01036 0.00199 0.00730
O25 0.00465 0.00591 -0.00446
O26 -0.00429 0.00516 0.00407
O27 -0.00189 -0.00432 0.00566
O28 0.00302 -0.00524 -0.00557
O29 -0.00281 -0.00036 0.00168
O30 0.00478 0.00049 -0.00063
O31 -0.00182 -0.00081 -0.00258
O32 -0.00011 -0.00122 0.00061
O33 -0.00165 -0.00274 0.00118
O34 0.00155 -0.00207 -0.00291
O35 -0.00098 0.00273 0.00108
O36 -0.00275 0.00274 -0.00086
K1 -0.00285 -0.00367 -0.00280
K2 -0.00040 0.00221 -0.00106
K3 -0.00056 -0.00050 -0.00005
K4 -0.00073 0.00132 0.00034
V1 -0.00245 -0.02603 0.00914
V2 -0.00005 -0.00003 -0.00385
V3 -0.00188 -0.00168 0.00032
V4 0.00289 -0.00103 0.00540
V5 -0.01373 -0.00563 0.02176
V6 -0.00286 -0.00549 -0.00074
V7 0.00372 0.00324 -0.00573
V8 -0.00554 -0.00115 -0.00023
V9 0.00141 0.00135 -0.00007
V10 -0.00546 0.00368 0.00466
V11 -0.00591 0.00407 -0.00008
V12 0.00973 0.00760 -0.00167
Rb1 0.00152 0.00331 -0.00036
Rb2 -0.00051 -0.00282 -0.00127
Rb3 0.00125 -0.00089 0.00100
Rb4 -0.00130 0.00115 -0.00011
Ag1 0.04753 0.04741 -0.02091
Ag2 -0.00388 -0.00350 -0.00362
Ag3 -0.00175 -0.00006 0.00107
Ag4 0.00156 -0.00041 -0.00038

Ag1 moved by -0.00472 0.00000 0.01424
O1 -0.00635 0.00346 -0.00149
O2 -0.00792 0.00474 0.00770
O3 -0.00486 -0.00549 0.00430
O4 0.00033 -0.00682 -0.00517
O5 -0.00436 0.00307 -0.00038
O6 -0.00231 -0.00073 -0.00172
O7 0.00486 -0.00357 0.00249
O8 -0.00022 0.00214 0.00410
O9 -0.00286 -0.00354 0.00200
O10 0.00461 -0.00281 -0.00168
O11 0.00463 0.00365 -0.00287
O12 -0.00208 0.00258 0.00274
O13 0.00123 0.00758 -0.00561
O14 -0.00346 0.00482 0.00461
O15 -0.00028 -0.00273 0.00206
O16 0.00526 -0.00575 -0.00364
O17 0.00339 -0.00065 0.00306
O18 -0.00051 -0.00204 -0.00442
O19 0.00171 0.00063 -0.00262
O20 0.00173 0.00090 -0.00159
O21 -0.00541 -0.01450 0.00135
O22 0.00475 -0.00382 -0.00546
O23 0.00195 0.00233 -0.00202
O24 0.00286 0.00388 0.00109
O25 0.00449 0.00753 -0.00554
O26 -0.00375 0.00392 0.00365
O27 -0.00251 -0.00580 0.00624
O28 0.00410 -0.00929 -0.00869
O29 -0.00640 0.00315 -0.00270
O30 0.00709 0.00231 0.00098
O31 0.00311 -0.00210 -0.00332
O32 -0.00146 -0.00198 -0.00073
O33 -0.00191 -0.00256 0.00053
O34 0.00040 0.00420 -0.00062
O35 0.00827 0.00262 -0.00172
O36 -0.00237 0.00287 -0.00157
K1 0.00171 0.00000 -0.00098
K2 0.00181 -0.00094 -0.00110
K3 0.00001 -0.00040 0.00059
K4 -0.00063 0.00131 0.00102
V1 -0.00115 -0.01993 0.00543
V2 -0.00375 0.01388 -0.00036
V3 -0.00037 -0.00048 0.00208
V4 0.00317 0.00103 0.00622
V5 -0.01193 -0.00837 0.01053
V6 -0.00035 -0.00356 0.00270
V7 -0.00822 0.00025 0.01730
V8 -0.00192 -0.00082 -0.00392
V9 0.00429 -0.00063 0.00295
V10 -0.01563 0.00643 0.00711
V11 -0.00628 0.00484 -0.00414
V12 -0.00357 0.00513 0.02444
Rb1 0.00379 -0.00077 0.00000
Rb2 -0.00066 -0.00110 -0.00202
Rb3 0.00075 -0.00129 0.00168
Rb4 -0.00175 0.00118 0.00059
Ag1 0.03475 0.00962 -0.05479
Ag2 0.00105 0.00248 -0.00070
Ag3 -0.00157 0.00034 0.00141
Ag4 0.00072 -0.00038 0.00058

Ag1 moved by 0.00472 0.00000 -0.01424
O1 0.01374 0.00960 -0.01000
O2 0.00628 0.00739 0.00204
O3 -0.00431 -0.00680 0.00473
O4 0.00084 -0.00458 -0.00438
O5 0.00012 -0.00121 0.00169
O6 0.00253 0.00300 0.00024
O7 -0.00070 0.00176 -0.00386
O8 -0.00603 -0.00253 -0.00148
O9 -0.00653 -0.00369 0.00659
O10 0.00062 -0.00234 0.00274
O11 0.00481 0.00355 -0.00577
O12 -0.00156 0.00267 -0.00041
O13 -0.00006 0.00383 -0.00394
O14 -0.00323 0.00728 0.00664
O15 -0.00090 -0.00870 0.00752
O16 0.00392 -0.00654 -0.00540
O17 -0.00356 0.00291 -0.00154
O18 0.00470 0.00387 0.00309
O19 0.00458 -0.00105 0.00005
O20 -0.00589 -0.00272 0.00295
O21 -0.00013 0.00874 -0.00236
O22 0.00469 -0.00338 -0.00317
O23 0.00170 0.00292 -0.00032
O24 -0.01187 0.00334 0.00818
O25 0.00468 0.00477 -0.00350
O26 -0.00542 0.00837 0.00537
O27 -0.00418 -0.00631 0.00502
O28 0.00259 -0.00282 -0.00259
O29 0.00011 -0.00273 0.00527
O30 -0.00082 -0.00191 -0.00356
O31 -0.00297 -0.00016 0.00184
O32 0.00127 -0.00029 0.00222
O33 -0.00174 -0.00269 0.00181
O34 0.00356 -0.00989 -0.00181
O35 -0.00336 0.00242 0.00215
O36 -0.00288 0.00228 0.00052
K1 -0.00171 -0.00244 0.00095
K2 -0.00181 0.00167 0.00108
K3 -0.00002 -0.00034 -0.00059
K4 0.00063 0.00115 -0.00102
V1 0.00626 0.00958 -0.00454
V2 0.00003 -0.01624 -0.00765
V3 -0.00312 -0.00131 -0.00196
V4 0.00057 0.00132 0.00179
V5 0.01560 0.00591 -0.00267
V6 -0.00477 -0.00677 -0.00358
V7 0.00456 0.00216 -0.02563
V8 0.00538 -0.00096 0.00376
V9 -0.00079 0.00241 -0.00309
V10 0.01224 -0.00475 -0.00688
V11 0.00118 0.00550 0.00329
V12 0.00866 0.00523 -0.02324
Rb1 -0.00090 0.00317 0.00143
Rb2 -0.00223 -0.00130 0.00062
Rb3 0.00214 -0.00110 -0.00029
Rb4 -0.00114 0.00121 -0.00200
Ag1 -0.03249 -0.00940 0.05298
Ag2 -0.00369 -0.00310 0.00261
Ag3 -0.00102 0.00023 0.00047
Ag4 0.00188 -0.00019 -0.00246
```

### The stretched cell

Its vectors, as rows in Å, are:

```
 8.5886  -5.1999   0.0021
 8.5886   5.1999   0.0021
-3.5185   0.0000  10.6206
```

It returned this stress in GPa, positive in tension:

```
0.5287  0.0000  0.0026
0.0000  0.5306  0.0000
0.0026  0.0000  0.5252
```

So its pressure is -0.5291 GPa from the relaxed cell's 0.0009, at a volume +1.20% from it. The largest force left on an atom is 8.6 meV/Å. Its displaced cells returned these forces in eV/Å, with the shifts in Å:

```
at rest
O1 0.00339 0.00571 -0.00543
O2 -0.00050 0.00518 0.00449
O3 -0.00449 -0.00569 0.00430
O4 0.00050 -0.00518 -0.00449
O5 -0.00215 0.00082 0.00066
O6 0.00015 0.00109 -0.00082
O7 0.00215 -0.00082 -0.00066
O8 -0.00326 -0.00014 0.00126
O9 -0.00471 -0.00353 0.00443
O10 0.00262 -0.00260 0.00041
O11 0.00471 0.00353 -0.00443
O12 -0.00176 0.00252 0.00128
O13 0.00050 0.00518 -0.00449
O14 -0.00339 0.00571 0.00543
O15 -0.00050 -0.00518 0.00449
O16 0.00449 -0.00569 -0.00430
O17 -0.00015 0.00109 0.00082
O18 0.00215 0.00082 -0.00066
O19 0.00326 -0.00014 -0.00126
O20 -0.00215 -0.00082 0.00066
O21 -0.00262 -0.00260 -0.00041
O22 0.00471 -0.00353 -0.00443
O23 0.00176 0.00252 -0.00128
O24 -0.00471 0.00353 0.00443
O25 0.00449 0.00569 -0.00430
O26 -0.00449 0.00569 0.00430
O27 -0.00339 -0.00571 0.00543
O28 0.00339 -0.00571 -0.00543
O29 -0.00326 0.00014 0.00126
O30 0.00326 0.00014 -0.00126
O31 0.00015 -0.00109 -0.00082
O32 -0.00015 -0.00109 0.00082
O33 -0.00176 -0.00252 0.00128
O34 0.00176 -0.00252 -0.00128
O35 0.00262 0.00260 0.00041
O36 -0.00262 0.00260 -0.00041
K1 0.00000 -0.00120 0.00000
K2 0.00000 0.00039 0.00000
K3 0.00000 -0.00039 0.00000
K4 0.00000 0.00120 0.00000
V1 0.00262 -0.00483 0.00003
V2 -0.00181 -0.00065 -0.00361
V3 -0.00186 -0.00127 0.00039
V4 0.00181 0.00065 0.00361
V5 0.00181 -0.00065 0.00361
V6 -0.00262 -0.00483 -0.00003
V7 -0.00181 0.00065 -0.00361
V8 0.00186 -0.00127 -0.00039
V9 0.00186 0.00127 -0.00039
V10 -0.00186 0.00127 0.00039
V11 -0.00262 0.00483 -0.00003
V12 0.00262 0.00483 0.00003
Rb1 0.00143 0.00126 0.00070
Rb2 -0.00143 -0.00126 -0.00070
Rb3 0.00143 -0.00126 0.00070
Rb4 -0.00143 0.00126 -0.00070
Ag1 0.00118 0.00026 -0.00090
Ag2 -0.00118 -0.00026 0.00090
Ag3 -0.00118 0.00026 0.00090
Ag4 0.00118 -0.00026 -0.00090

O1 moved by 0.01283 -0.00777 0.00000
O1 -0.00744 0.16469 -0.05920
O2 0.00154 0.00340 0.00175
O3 -0.00455 -0.00619 0.00447
O4 0.00100 -0.00741 -0.00515
O5 -0.00165 -0.01727 0.01141
O6 0.00000 0.00099 -0.00164
O7 0.00550 -0.00342 0.00088
O8 -0.01238 0.00016 -0.00906
O9 -0.01942 0.02396 0.01895
O10 0.00301 -0.00283 0.00041
O11 0.00792 0.00217 -0.00365
O12 -0.00247 0.00285 0.00148
O13 0.00071 0.00527 -0.00425
O14 -0.00327 0.00587 0.00607
O15 -0.00043 -0.00267 0.00414
O16 0.00474 -0.00651 -0.00425
O17 -0.00082 0.00234 0.00006
O18 0.00173 0.00061 -0.00085
O19 0.00275 0.00040 -0.00122
O20 -0.00217 -0.00074 0.00082
O21 -0.00341 -0.00280 0.00008
O22 0.00429 -0.00346 -0.00405
O23 0.00141 0.00232 -0.00079
O24 -0.00607 0.00322 0.00650
O25 0.00463 0.00564 -0.00413
O26 -0.00403 0.00323 0.00332
O27 -0.00069 -0.00606 0.00560
O28 0.00297 -0.00448 -0.00480
O29 -0.00242 -0.00037 0.00166
O30 0.00497 -0.00191 -0.00153
O31 -0.00244 -0.00234 -0.00420
O32 0.00210 -0.00006 0.00195
O33 -0.00180 -0.00254 0.00183
O34 0.00216 -0.00546 -0.00237
O35 0.00182 0.00328 0.00137
O36 -0.00262 0.00204 0.00082
K1 0.00113 -0.00313 -0.00258
K2 -0.00002 0.00136 -0.00085
K3 0.00046 0.00044 -0.00017
K4 -0.00173 0.00069 0.00267
V1 0.03111 -0.18241 0.04481
V2 -0.00364 0.00245 -0.00286
V3 -0.00095 -0.00116 0.00030
V4 -0.00308 0.00479 -0.00112
V5 0.00231 -0.00121 0.00300
V6 -0.00213 -0.00497 -0.00063
V7 0.00283 -0.00109 -0.00062
V8 0.00500 -0.00092 0.00094
V9 0.00078 0.00097 -0.00176
V10 -0.00335 0.00777 0.00429
V11 -0.01048 0.00876 -0.00088
V12 0.00346 0.00434 -0.00175
Rb1 -0.00150 0.00076 0.00035
Rb2 -0.00160 -0.00007 -0.00032
Rb3 0.00138 -0.00141 0.00067
Rb4 -0.00136 0.00172 -0.00060
Ag1 0.00813 0.00676 -0.00476
Ag2 -0.00142 -0.00049 0.00140
Ag3 -0.00149 0.00052 0.00005
Ag4 0.00097 -0.00039 -0.00199

O1 moved by -0.01283 0.00777 0.00000
O1 0.01187 -0.15307 0.04882
O2 -0.00259 0.00699 0.00730
O3 -0.00443 -0.00520 0.00412
O4 0.00000 -0.00296 -0.00384
O5 -0.00241 0.01922 -0.01025
O6 0.00032 0.00121 0.00001
O7 -0.00118 0.00177 -0.00219
O8 0.00556 -0.00067 0.01135
O9 0.00981 -0.03109 -0.01015
O10 0.00222 -0.00237 0.00043
O11 0.00154 0.00488 -0.00517
O12 -0.00107 0.00218 0.00112
O13 0.00029 0.00509 -0.00473
O14 -0.00352 0.00555 0.00479
O15 -0.00056 -0.00764 0.00485
O16 0.00424 -0.00492 -0.00437
O17 0.00047 -0.00012 0.00153
O18 0.00255 0.00102 -0.00049
O19 0.00377 -0.00067 -0.00130
O20 -0.00212 -0.00090 0.00050
O21 -0.00186 -0.00243 -0.00087
O22 0.00512 -0.00360 -0.00479
O23 0.00210 0.00271 -0.00177
O24 -0.00336 0.00384 0.00237
O25 0.00435 0.00574 -0.00446
O26 -0.00495 0.00811 0.00526
O27 -0.00605 -0.00533 0.00525
O28 0.00381 -0.00692 -0.00605
O29 -0.00409 0.00065 0.00086
O30 0.00158 0.00213 -0.00100
O31 0.00270 0.00013 0.00249
O32 -0.00238 -0.00212 -0.00029
O33 -0.00171 -0.00250 0.00075
O34 0.00133 0.00038 -0.00019
O35 0.00342 0.00191 -0.00058
O36 -0.00262 0.00315 -0.00163
K1 -0.00113 0.00069 0.00259
K2 0.00002 -0.00056 0.00084
K3 -0.00044 -0.00120 0.00015
K4 0.00172 0.00170 -0.00263
V1 -0.02358 0.17236 -0.04475
V2 -0.00001 -0.00378 -0.00441
V3 -0.00276 -0.00138 0.00048
V4 0.00668 -0.00342 0.00829
V5 0.00136 -0.00011 0.00422
V6 -0.00310 -0.00469 0.00056
V7 -0.00642 0.00233 -0.00655
V8 -0.00110 -0.00156 -0.00166
V9 0.00292 0.00157 0.00097
V10 -0.00037 -0.00509 -0.00343
V11 0.00510 0.00095 0.00080
V12 0.00180 0.00532 0.00180
Rb1 0.00435 0.00176 0.00106
Rb2 -0.00128 -0.00244 -0.00108
Rb3 0.00148 -0.00111 0.00074
Rb4 -0.00150 0.00081 -0.00081
Ag1 -0.00548 -0.00612 0.00284
Ag2 -0.00093 -0.00005 0.00041
Ag3 -0.00087 0.00001 0.00174
Ag4 0.00139 -0.00015 0.00017

O1 moved by 0.01283 0.00777 0.00000
O1 -0.10879 -0.33040 0.13254
O2 0.00651 -0.00366 -0.00311
O3 -0.00474 -0.00583 0.00465
O4 0.00011 -0.00216 -0.00381
O5 -0.03834 0.00487 -0.00635
O6 -0.00346 -0.00123 -0.00306
O7 0.00376 -0.00318 0.00163
O8 0.01808 0.02806 0.01879
O9 0.01456 -0.00392 -0.02630
O10 0.00456 -0.00309 -0.00266
O11 0.00410 0.00334 -0.00419
O12 0.00217 0.00298 -0.00100
O13 0.00046 0.00485 -0.00429
O14 -0.00370 0.00626 0.00548
O15 -0.00073 -0.00817 0.00806
O16 0.00473 -0.00171 -0.00224
O17 0.00474 -0.00204 0.00519
O18 0.00511 0.00422 0.00245
O19 0.00336 -0.00030 -0.00096
O20 -0.00121 0.00065 0.00202
O21 -0.00554 -0.00669 0.00098
O22 0.00660 -0.00322 -0.00595
O23 0.00281 0.00290 -0.00327
O24 -0.00354 0.00458 -0.00157
O25 0.00468 0.00530 -0.00390
O26 -0.00534 0.01077 0.00587
O27 -0.00299 -0.00907 0.00718
O28 0.00349 -0.00779 -0.00689
O29 -0.00475 0.00110 0.00007
O30 0.00049 -0.00170 -0.00274
O31 -0.00172 0.00107 0.00068
O32 -0.00320 -0.00302 -0.00164
O33 -0.00166 -0.00259 0.00083
O34 -0.00345 0.00377 0.00198
O35 0.00628 0.00837 0.01195
O36 -0.00280 0.00329 -0.00262
K1 0.00312 0.00181 0.00050
K2 0.00055 -0.00076 0.00051
K3 -0.00196 -0.00285 0.00123
K4 -0.00098 0.00393 0.00111
V1 0.10665 0.29438 -0.11770
V2 -0.00245 0.00831 0.00069
V3 -0.00148 0.00035 0.00275
V4 0.00730 -0.00654 0.01271
V5 -0.00126 -0.00017 0.00122
V6 -0.00570 -0.00669 0.00029
V7 -0.00030 -0.00283 -0.01653
V8 -0.01512 -0.00808 -0.00729
V9 0.00354 0.00280 0.00150
V10 0.00474 -0.00325 -0.00348
V11 -0.00211 0.00950 -0.00109
V12 0.00083 0.00470 0.00345
Rb1 -0.00290 0.00258 -0.00067
Rb2 -0.00069 -0.00263 -0.00156
Rb3 0.00103 -0.00139 0.00012
Rb4 -0.00153 0.00032 -0.00079
Ag1 0.00965 0.01079 -0.00562
Ag2 -0.00285 -0.00166 0.00117
Ag3 -0.00115 0.00039 0.00155
Ag4 0.00238 0.00040 0.00213

O1 moved by -0.01283 -0.00777 0.00000
O1 0.11736 0.32919 -0.13687
O2 -0.00753 0.01400 0.01215
O3 -0.00425 -0.00554 0.00395
O4 0.00087 -0.00815 -0.00516
O5 0.03328 -0.00309 0.00756
O6 0.00376 0.00338 0.00139
O7 0.00051 0.00156 -0.00295
O8 -0.02432 -0.02777 -0.01602
O9 -0.02374 -0.00308 0.03469
O10 0.00070 -0.00211 0.00346
O11 0.00528 0.00374 -0.00466
O12 -0.00564 0.00204 0.00353
O13 0.00054 0.00554 -0.00473
O14 -0.00309 0.00514 0.00535
O15 -0.00026 -0.00218 0.00093
O16 0.00425 -0.00961 -0.00631
O17 -0.00496 0.00414 -0.00346
O18 -0.00082 -0.00259 -0.00379
O19 0.00315 0.00002 -0.00157
O20 -0.00309 -0.00230 -0.00071
O21 0.00045 0.00161 -0.00187
O22 0.00282 -0.00385 -0.00292
O23 0.00071 0.00213 0.00068
O24 -0.00585 0.00250 0.01035
O25 0.00430 0.00609 -0.00470
O26 -0.00365 0.00065 0.00273
O27 -0.00383 -0.00234 0.00368
O28 0.00330 -0.00364 -0.00398
O29 -0.00181 -0.00079 0.00241
O30 0.00601 0.00200 0.00023
O31 0.00207 -0.00325 -0.00231
O32 0.00283 0.00081 0.00324
O33 -0.00185 -0.00244 0.00172
O34 0.00694 -0.00880 -0.00449
O35 -0.00113 -0.00326 -0.01127
O36 -0.00243 0.00192 0.00175
K1 -0.00308 -0.00420 -0.00036
K2 -0.00053 0.00150 -0.00050
K3 0.00194 0.00207 -0.00122
K4 0.00101 -0.00151 -0.00113
V1 -0.10172 -0.29063 0.11052
V2 -0.00122 -0.00955 -0.00789
V3 -0.00223 -0.00286 -0.00193
V4 -0.00360 0.00771 -0.00531
V5 0.00476 -0.00111 0.00610
V6 0.00045 -0.00296 -0.00032
V7 -0.00339 0.00413 0.00936
V8 0.01863 0.00553 0.00639
V9 0.00022 -0.00026 -0.00224
V10 -0.00841 0.00570 0.00419
V11 -0.00306 0.00013 0.00101
V12 0.00439 0.00496 -0.00329
Rb1 0.00576 -0.00006 0.00206
Rb2 -0.00215 0.00009 0.00013
Rb3 0.00182 -0.00113 0.00129
Rb4 -0.00133 0.00219 -0.00061
Ag1 -0.00842 -0.01172 0.00470
Ag2 0.00048 0.00113 0.00061
Ag3 -0.00121 0.00013 0.00026
Ag4 -0.00001 -0.00092 -0.00389

O1 moved by -0.00472 0.00000 0.01424
O1 0.07059 0.20723 -0.14452
O2 -0.00733 0.01204 0.01026
O3 -0.00419 -0.00529 0.00408
O4 0.00127 -0.00770 -0.00507
O5 0.02184 -0.01008 0.00786
O6 0.00211 0.00442 0.00266
O7 0.00080 0.00091 -0.00285
O8 -0.01491 -0.00242 -0.02533
O9 -0.01568 -0.02543 0.02304
O10 0.00063 -0.00221 0.00350
O11 0.00739 0.00243 -0.00547
O12 -0.00326 0.00238 0.00182
O13 0.00064 0.00547 -0.00440
O14 -0.00297 0.00610 0.00673
O15 0.00088 -0.00088 0.00598
O16 0.00428 -0.00785 -0.00538
O17 -0.00241 0.00307 -0.00152
O18 0.00252 0.00100 -0.00020
O19 0.00420 -0.00030 0.00011
O20 -0.00308 -0.00207 -0.00006
O21 -0.00007 0.00040 -0.00244
O22 0.00347 -0.00368 -0.00288
O23 0.00058 0.00236 0.00100
O24 -0.00699 0.00170 0.01180
O25 0.00456 0.00549 -0.00407
O26 -0.00422 0.00286 0.00310
O27 -0.00290 -0.00357 0.00389
O28 0.00299 -0.00363 -0.00367
O29 -0.00133 -0.00138 0.00322
O30 0.00312 -0.00008 -0.00215
O31 -0.00088 0.00167 -0.00158
O32 0.00307 0.00059 0.00330
O33 -0.00199 -0.00254 0.00222
O34 0.00511 -0.00610 -0.00476
O35 0.00356 0.00224 -0.00412
O36 -0.00309 0.00228 0.00173
K1 -0.00224 -0.00177 -0.00176
K2 -0.00036 0.00159 -0.00037
K3 0.00124 0.00109 -0.00087
K4 0.00213 -0.00067 -0.00128
V1 -0.06250 -0.17102 0.13818
V2 0.00114 -0.00842 -0.00786
V3 -0.00274 -0.00370 -0.00344
V4 -0.00349 0.00721 -0.00530
V5 0.00275 -0.00070 0.00521
V6 -0.00274 -0.00493 -0.00292
V7 -0.00461 -0.00479 -0.00238
V8 0.01016 0.00216 0.00290
V9 -0.00014 0.00061 -0.00327
V10 -0.00340 0.00171 0.00601
V11 -0.00411 0.00348 0.00380
V12 0.00510 0.00527 -0.00530
Rb1 0.00228 0.00074 0.00261
Rb2 -0.00187 -0.00093 0.00049
Rb3 0.00173 -0.00114 0.00036
Rb4 -0.00121 0.00169 -0.00120
Ag1 -0.00428 -0.00686 0.00371
Ag2 -0.00085 0.00003 0.00138
Ag3 -0.00126 0.00030 -0.00015
Ag4 0.00095 -0.00040 -0.00438

O1 moved by 0.00472 0.00000 -0.01424
O1 -0.06408 -0.20141 0.13332
O2 0.00624 -0.00168 -0.00122
O3 -0.00479 -0.00609 0.00451
O4 -0.00028 -0.00265 -0.00391
O5 -0.02620 0.01168 -0.00657
O6 -0.00182 -0.00220 -0.00426
O7 0.00347 -0.00253 0.00151
O8 0.00852 0.00204 0.02803
O9 0.00644 0.01929 -0.01443
O10 0.00460 -0.00299 -0.00266
O11 0.00205 0.00462 -0.00340
O12 -0.00024 0.00264 0.00072
O13 0.00036 0.00490 -0.00460
O14 -0.00381 0.00532 0.00414
O15 -0.00188 -0.00947 0.00300
O16 0.00470 -0.00353 -0.00322
O17 0.00214 -0.00089 0.00317
O18 0.00179 0.00066 -0.00111
O19 0.00233 0.00001 -0.00261
O20 -0.00123 0.00041 0.00137
O21 -0.00511 -0.00556 0.00156
O22 0.00594 -0.00339 -0.00596
O23 0.00292 0.00267 -0.00356
O24 -0.00245 0.00534 -0.00287
O25 0.00442 0.00590 -0.00452
O26 -0.00476 0.00854 0.00550
O27 -0.00390 -0.00782 0.00695
O28 0.00379 -0.00776 -0.00717
O29 -0.00518 0.00165 -0.00069
O30 0.00338 0.00036 -0.00038
O31 0.00118 -0.00386 -0.00007
O32 -0.00337 -0.00278 -0.00165
O33 -0.00153 -0.00249 0.00035
O34 -0.00162 0.00109 0.00220
O35 0.00168 0.00299 0.00497
O36 -0.00213 0.00291 -0.00255
K1 0.00230 -0.00059 0.00195
K2 0.00036 -0.00080 0.00038
K3 -0.00124 -0.00186 0.00087
K4 -0.00212 0.00307 0.00126
V1 0.06815 0.16663 -0.13811
V2 -0.00470 0.00708 0.00061
V3 -0.00098 0.00114 0.00419
V4 0.00710 -0.00591 0.01253
V5 0.00086 -0.00059 0.00207
V6 -0.00253 -0.00474 0.00282
V7 0.00098 0.00605 -0.00491
V8 -0.00646 -0.00470 -0.00365
V9 0.00385 0.00193 0.00247
V10 -0.00028 0.00078 -0.00524
V11 -0.00112 0.00615 -0.00380
V12 0.00018 0.00439 0.00533
Rb1 0.00055 0.00178 -0.00119
Rb2 -0.00099 -0.00160 -0.00189
Rb3 0.00113 -0.00138 0.00104
Rb4 -0.00164 0.00082 -0.00021
Ag1 0.00625 0.00689 -0.00536
Ag2 -0.00152 -0.00057 0.00042
Ag3 -0.00110 0.00023 0.00195
Ag4 0.00142 -0.00012 0.00258

O2 moved by 0.01283 -0.00777 0.00000
O1 0.01118 0.01332 -0.01275
O2 -0.06647 0.29328 0.09868
O3 -0.00481 -0.00761 0.00463
O4 0.00021 -0.00497 -0.00418
O5 -0.00590 0.00370 -0.00153
O6 -0.03059 0.00588 -0.00565
O7 0.01560 -0.02589 0.01437
O8 -0.00119 0.00198 0.00366
O9 -0.00309 -0.00345 0.00188
O10 0.01840 -0.01257 -0.02490
O11 0.00698 0.00275 -0.00568
O12 -0.00289 0.00216 0.00144
O13 -0.00030 -0.00049 -0.00259
O14 -0.00338 0.00612 0.00571
O15 -0.00083 -0.00435 0.00383
O16 0.00559 -0.00176 -0.00272
O17 -0.00212 0.00184 -0.00020
O18 0.00080 -0.00021 -0.00169
O19 0.00086 0.00129 -0.00313
O20 -0.00431 -0.00446 0.00108
O21 -0.00673 -0.00853 0.00232
O22 0.00503 -0.00345 -0.00482
O23 0.00184 0.00232 -0.00310
O24 -0.00004 -0.00245 0.01728
O25 0.00445 0.00553 -0.00448
O26 -0.00445 0.00588 0.00445
O27 -0.00357 -0.00903 0.00743
O28 0.00315 -0.00269 -0.00191
O29 0.00058 -0.00333 0.00480
O30 0.00781 0.00283 0.00243
O31 0.00077 -0.00209 0.00015
O32 -0.00006 -0.00095 0.00096
O33 0.00078 -0.00229 -0.00075
O34 -0.00016 -0.00064 -0.00065
O35 0.00345 0.00191 -0.00291
O36 -0.00184 0.00224 -0.00240
K1 -0.00320 -0.00227 -0.00098
K2 -0.00172 0.00110 0.00004
K3 -0.00004 -0.00052 0.00052
K4 -0.00053 0.00133 -0.00063
V1 0.00167 -0.01279 0.00366
V2 0.06115 -0.25755 -0.08814
V3 0.00205 0.00365 0.00777
V4 0.00227 -0.00104 0.00595
V5 0.00717 0.00538 0.00047
V6 -0.00128 -0.00557 0.00154
V7 -0.00266 0.00108 -0.00142
V8 0.00275 -0.00524 -0.00172
V9 -0.00203 0.00270 0.00015
V10 -0.00474 0.00071 -0.00136
V11 -0.01585 0.01200 -0.00604
V12 0.00418 0.00943 -0.01373
Rb1 0.00398 -0.00156 0.00263
Rb2 -0.00082 -0.00032 -0.00136
Rb3 0.00115 -0.00390 0.00189
Rb4 -0.00138 0.00216 -0.00078
Ag1 0.00431 -0.00262 -0.00240
Ag2 -0.00062 0.00069 0.00143
Ag3 -0.00268 0.00265 0.00207
Ag4 0.00209 -0.00132 0.00137

O2 moved by -0.01283 0.00777 0.00000
O1 -0.00433 -0.00189 0.00183
O2 0.06175 -0.29125 -0.09351
O3 -0.00415 -0.00373 0.00395
O4 0.00079 -0.00539 -0.00481
O5 0.00158 -0.00206 0.00286
O6 0.03147 -0.00366 0.00411
O7 -0.01136 0.02467 -0.01578
O8 -0.00530 -0.00224 -0.00114
O9 -0.00633 -0.00362 0.00697
O10 -0.01317 0.00772 0.02599
O11 0.00244 0.00432 -0.00315
O12 -0.00061 0.00288 0.00113
O13 0.00129 0.01086 -0.00640
O14 -0.00340 0.00528 0.00514
O15 -0.00017 -0.00601 0.00516
O16 0.00340 -0.00960 -0.00586
O17 0.00182 0.00037 0.00184
O18 0.00351 0.00187 0.00038
O19 0.00572 -0.00160 0.00066
O20 -0.00004 0.00280 0.00024
O21 0.00148 0.00329 -0.00315
O22 0.00439 -0.00362 -0.00403
O23 0.00165 0.00271 0.00057
O24 -0.00923 0.00939 -0.00820
O25 0.00453 0.00584 -0.00409
O26 -0.00453 0.00551 0.00416
O27 -0.00322 -0.00235 0.00339
O28 0.00363 -0.00868 -0.00893
O29 -0.00708 0.00359 -0.00226
O30 -0.00134 -0.00260 -0.00499
O31 -0.00047 -0.00010 -0.00179
O32 -0.00024 -0.00124 0.00070
O33 -0.00428 -0.00274 0.00332
O34 0.00354 -0.00430 -0.00185
O35 0.00179 0.00330 0.00374
O36 -0.00342 0.00297 0.00160
K1 0.00317 -0.00013 0.00099
K2 0.00172 -0.00033 -0.00003
K3 0.00003 -0.00026 -0.00054
K4 0.00053 0.00107 0.00063
V1 0.00361 0.00313 -0.00361
V2 -0.06238 0.26475 0.08502
V3 -0.00582 -0.00626 -0.00711
V4 0.00136 0.00234 0.00127
V5 -0.00353 -0.00670 0.00678
V6 -0.00401 -0.00408 -0.00163
V7 -0.00096 0.00021 -0.00585
V8 0.00090 0.00265 0.00092
V9 0.00572 -0.00016 -0.00096
V10 0.00110 0.00184 0.00209
V11 0.01070 -0.00235 0.00603
V12 0.00114 0.00025 0.01367
Rb1 -0.00112 0.00408 -0.00132
Rb2 -0.00205 -0.00222 -0.00004
Rb3 0.00166 0.00136 -0.00046
Rb4 -0.00147 0.00037 -0.00063
Ag1 -0.00129 0.00234 0.00007
Ag2 -0.00175 -0.00124 0.00036
Ag3 0.00034 -0.00214 -0.00028
Ag4 0.00027 0.00080 -0.00318

O2 moved by 0.01283 0.00777 0.00000
O1 0.00473 0.00628 -0.00737
O2 -0.02985 -0.23506 -0.07047
O3 -0.00344 -0.00290 0.00353
O4 0.00062 -0.00471 -0.00433
O5 -0.00142 0.00006 0.00068
O6 0.00883 0.01989 0.01090
O7 -0.01017 0.00423 -0.01558
O8 0.00093 0.00255 0.00305
O9 -0.00478 -0.00341 0.00505
O10 -0.02131 -0.02870 0.02148
O11 0.00344 0.00348 -0.00483
O12 0.00041 0.00418 0.00311
O13 0.00086 0.00891 -0.00589
O14 -0.00323 0.00569 0.00545
O15 -0.00074 -0.00615 0.00489
O16 0.00960 -0.00223 -0.00261
O17 -0.00015 0.00403 -0.00062
O18 0.00341 0.00188 0.00003
O19 0.00652 -0.00180 0.00036
O20 -0.00448 0.00093 -0.00205
O21 -0.00193 -0.00006 -0.00152
O22 0.00444 -0.00350 -0.00364
O23 0.00154 0.00303 0.00051
O24 -0.00542 0.00254 0.00465
O25 0.00463 0.00502 -0.00322
O26 -0.00412 0.00528 0.00459
O27 -0.00310 -0.00384 0.00485
O28 0.00346 -0.00818 -0.00651
O29 -0.00427 0.00081 0.00062
O30 0.00154 -0.00187 -0.00281
O31 0.00007 -0.00106 -0.00078
O32 -0.00059 -0.00159 0.00107
O33 -0.00324 -0.00301 0.00235
O34 0.00163 -0.00270 -0.00102
O35 0.00141 0.00294 0.00246
O36 -0.00325 0.00288 0.00088
K1 -0.00182 -0.00081 0.00013
K2 -0.00005 0.00076 0.00061
K3 -0.00037 -0.00069 -0.00111
K4 0.00009 0.00130 0.00002
V1 0.00048 -0.00677 -0.00053
V2 0.04573 0.25330 0.05781
V3 -0.00805 -0.00581 -0.00636
V4 0.00256 0.00091 0.00251
V5 0.00192 -0.00806 0.00703
V6 -0.00422 -0.00459 -0.00193
V7 -0.00110 0.00072 -0.00545
V8 -0.00552 -0.00896 -0.00260
V9 0.00317 0.00167 -0.00162
V10 -0.00110 0.00240 0.00015
V11 0.00340 0.00290 0.00341
V12 0.00718 0.00563 0.00436
Rb1 0.00257 0.00317 -0.00105
Rb2 -0.00200 -0.00244 -0.00010
Rb3 -0.00133 -0.00100 0.00469
Rb4 -0.00139 0.00059 -0.00075
Ag1 0.00777 -0.00636 -0.00495
Ag2 -0.00101 -0.00134 0.00015
Ag3 -0.00042 -0.00069 0.00067
Ag4 0.00090 0.00034 -0.00236

O2 moved by -0.01283 -0.00777 0.00000
O1 0.00208 0.00514 -0.00351
O2 0.03241 0.24056 0.07705
O3 -0.00555 -0.00849 0.00506
O4 0.00038 -0.00565 -0.00466
O5 -0.00291 0.00159 0.00064
O6 -0.00864 -0.01732 -0.01237
O7 0.01462 -0.00609 0.01435
O8 -0.00750 -0.00286 -0.00056
O9 -0.00464 -0.00366 0.00379
O10 0.02650 0.02317 -0.02040
O11 0.00599 0.00359 -0.00403
O12 -0.00395 0.00083 -0.00060
O13 0.00013 0.00140 -0.00308
O14 -0.00356 0.00571 0.00540
O15 -0.00025 -0.00421 0.00411
O16 -0.00074 -0.00919 -0.00602
O17 -0.00014 -0.00192 0.00230
O18 0.00088 -0.00025 -0.00136
O19 -0.00001 0.00150 -0.00288
O20 0.00022 -0.00259 0.00342
O21 -0.00330 -0.00517 0.00070
O22 0.00498 -0.00357 -0.00522
O23 0.00196 0.00199 -0.00308
O24 -0.00399 0.00454 0.00421
O25 0.00435 0.00637 -0.00538
O26 -0.00486 0.00611 0.00401
O27 -0.00369 -0.00761 0.00602
O28 0.00332 -0.00320 -0.00435
O29 -0.00225 -0.00054 0.00191
O30 0.00502 0.00218 0.00032
O31 0.00023 -0.00113 -0.00087
O32 0.00029 -0.00058 0.00058
O33 -0.00026 -0.00200 0.00021
O34 0.00190 -0.00234 -0.00157
O35 0.00385 0.00227 -0.00166
O36 -0.00200 0.00233 -0.00170
K1 0.00182 -0.00158 -0.00014
K2 0.00005 -0.00001 -0.00062
K3 0.00037 -0.00008 0.00112
K4 -0.00009 0.00110 -0.00002
V1 0.00481 -0.00288 0.00061
V2 -0.05257 -0.24960 -0.06314
V3 0.00435 0.00333 0.00718
V4 0.00107 0.00037 0.00472
V5 0.00168 0.00690 0.00014
V6 -0.00103 -0.00505 0.00187
V7 -0.00253 0.00058 -0.00177
V8 0.00935 0.00655 0.00186
V9 0.00053 0.00086 0.00083
V10 -0.00264 0.00011 0.00064
V11 -0.00879 0.00683 -0.00352
V12 -0.00196 0.00398 -0.00431
Rb1 0.00028 -0.00068 0.00244
Rb2 -0.00085 -0.00009 -0.00131
Rb3 0.00419 -0.00155 -0.00332
Rb4 -0.00147 0.00194 -0.00066
Ag1 -0.00561 0.00690 0.00322
Ag2 -0.00136 0.00082 0.00165
Ag3 -0.00193 0.00122 0.00113
Ag4 0.00146 -0.00088 0.00056

O2 moved by -0.00472 0.00000 0.01424
O1 -0.00399 -0.00023 0.00007
O2 0.02919 -0.16159 -0.10729
O3 -0.00370 -0.00378 0.00395
O4 0.00080 -0.00544 -0.00459
O5 0.00025 -0.00260 0.00353
O6 0.01947 0.00604 0.00425
O7 -0.00617 -0.00171 -0.02359
O8 -0.00458 -0.00145 -0.00068
O9 -0.00638 -0.00351 0.00720
O10 -0.00303 0.02487 0.01455
O11 0.00407 0.00387 -0.00503
O12 0.00047 0.00398 0.00059
O13 0.00086 0.00856 -0.00607
O14 -0.00317 0.00565 0.00555
O15 -0.00054 -0.00612 0.00570
O16 0.00500 -0.00703 -0.00572
O17 -0.00097 0.00187 -0.00066
O18 0.00368 0.00224 0.00107
O19 0.00583 -0.00150 0.00062
O20 -0.00266 -0.00335 0.00028
O21 0.00009 0.00074 -0.00353
O22 0.00434 -0.00351 -0.00343
O23 0.00128 0.00272 0.00041
O24 -0.00339 0.00355 0.00005
O25 0.00468 0.00445 -0.00219
O26 -0.00409 0.00540 0.00447
O27 -0.00340 -0.00421 0.00459
O28 0.00521 -0.00939 -0.00378
O29 -0.00291 -0.00004 0.00167
O30 0.00144 -0.00166 -0.00304
O31 -0.00012 -0.00059 -0.00084
O32 0.00041 -0.00114 0.00227
O33 -0.00352 -0.00276 0.00304
O34 0.00357 -0.00382 -0.00242
O35 0.00105 0.00390 0.00455
O36 -0.00353 0.00270 0.00199
K1 0.00071 -0.00084 0.00148
K2 0.00051 0.00023 0.00065
K3 -0.00020 -0.00063 -0.00109
K4 0.00034 0.00111 -0.00041
V1 0.00509 0.00196 -0.00386
V2 -0.03854 0.13744 0.10905
V3 -0.00587 -0.00589 -0.00659
V4 0.00129 0.00293 -0.00005
V5 0.00096 -0.00170 0.00905
V6 -0.00422 -0.00457 -0.00248
V7 -0.00056 0.00021 -0.00750
V8 0.00058 -0.00115 0.00317
V9 0.00228 0.00209 -0.00363
V10 -0.00147 0.00176 0.00114
V11 0.00259 0.00208 0.00279
V12 -0.00104 0.00958 0.00117
Rb1 0.00155 0.00055 0.00282
Rb2 -0.00180 -0.00146 0.00028
Rb3 0.00403 0.00077 -0.00103
Rb4 -0.00135 0.00087 -0.00125
Ag1 -0.00021 0.00189 0.00180
Ag2 -0.00141 -0.00123 0.00053
Ag3 -0.00004 -0.00113 0.00017
Ag4 0.00124 0.00003 -0.00373

O2 moved by 0.00472 0.00000 -0.01424
O1 0.01090 0.01167 -0.01098
O2 -0.03066 0.16968 0.11801
O3 -0.00528 -0.00761 0.00464
O4 0.00020 -0.00491 -0.00439
O5 -0.00455 0.00428 -0.00224
O6 -0.01931 -0.00394 -0.00592
O7 0.01036 0.00002 0.02223
O8 -0.00192 0.00118 0.00323
O9 -0.00303 -0.00356 0.00162
O10 0.00824 -0.02916 -0.01364
O11 0.00535 0.00320 -0.00380
O12 -0.00402 0.00103 0.00200
O13 0.00014 0.00179 -0.00292
O14 -0.00362 0.00576 0.00530
O15 -0.00045 -0.00423 0.00328
O16 0.00399 -0.00431 -0.00285
O17 0.00069 0.00031 0.00232
O18 0.00060 -0.00061 -0.00241
O19 0.00067 0.00123 -0.00315
O20 -0.00164 0.00169 0.00106
O21 -0.00532 -0.00595 0.00272
O22 0.00508 -0.00356 -0.00543
O23 0.00222 0.00230 -0.00299
O24 -0.00602 0.00353 0.00878
O25 0.00430 0.00695 -0.00644
O26 -0.00490 0.00599 0.00413
O27 -0.00338 -0.00720 0.00627
O28 0.00158 -0.00201 -0.00705
O29 -0.00362 0.00033 0.00084
O30 0.00507 0.00194 0.00053
O31 0.00042 -0.00160 -0.00081
O32 -0.00071 -0.00103 -0.00064
O33 0.00003 -0.00227 -0.00050
O34 -0.00012 -0.00118 -0.00011
O35 0.00422 0.00129 -0.00379
O36 -0.00170 0.00250 -0.00282
K1 -0.00070 -0.00156 -0.00149
K2 -0.00051 0.00053 -0.00065
K3 0.00021 -0.00013 0.00110
K4 -0.00034 0.00129 0.00041
V1 0.00011 -0.01167 0.00396
V2 0.03550 -0.13706 -0.11754
V3 0.00220 0.00339 0.00744
V4 0.00234 -0.00168 0.00731
V5 0.00266 0.00042 -0.00182
V6 -0.00102 -0.00509 0.00244
V7 -0.00309 0.00109 0.00031
V8 0.00314 -0.00141 -0.00402
V9 0.00143 0.00042 0.00288
V10 -0.00222 0.00077 -0.00039
V11 -0.00788 0.00759 -0.00291
V12 0.00628 0.00007 -0.00108
Rb1 0.00117 0.00204 -0.00178
Rb2 -0.00106 -0.00108 -0.00170
Rb3 -0.00118 -0.00331 0.00245
Rb4 -0.00150 0.00166 -0.00016
Ag1 0.00280 -0.00164 -0.00369
Ag2 -0.00095 0.00070 0.00127
Ag3 -0.00231 0.00165 0.00163
Ag4 0.00112 -0.00056 0.00194

O3 moved by 0.01283 -0.00777 0.00000
O1 0.00343 0.00538 -0.00536
O2 -0.00039 0.00397 0.00421
O3 -0.01429 0.20204 -0.05458
O4 0.00080 -0.00477 -0.00355
O5 -0.00244 0.00131 0.00099
O6 -0.01014 -0.00052 -0.01345
O7 0.00133 0.00085 -0.00172
O8 -0.00316 0.00010 0.00086
O9 -0.00508 -0.00368 0.00518
O10 0.00163 -0.00206 0.00025
O11 0.00449 0.00329 -0.00412
O12 -0.00146 0.00236 0.00149
O13 0.00582 0.00205 -0.00302
O14 -0.00219 0.00334 0.00446
O15 -0.00036 -0.00515 0.00474
O16 0.00558 -0.00620 -0.00610
O17 0.00344 -0.00100 0.00225
O18 0.00504 0.00255 0.00097
O19 0.00816 -0.02159 0.01081
O20 -0.00200 -0.00340 -0.00053
O21 -0.00080 -0.00370 0.00106
O22 0.00427 -0.00387 -0.00271
O23 -0.01799 0.03149 0.01614
O24 -0.00453 0.00210 0.00398
O25 0.00390 0.00706 -0.00504
O26 -0.00471 0.00621 0.00441
O27 -0.00310 -0.00550 0.00570
O28 0.00399 -0.00836 -0.00653
O29 -0.00449 -0.00170 -0.00050
O30 0.00300 -0.00001 -0.00133
O31 0.00132 -0.00188 -0.00015
O32 -0.00094 -0.00172 0.00029
O33 -0.00298 -0.00257 0.00110
O34 0.00084 -0.00300 0.00026
O35 0.00245 0.00260 0.00112
O36 -0.00376 0.00308 0.00055
K1 -0.00037 -0.00004 0.00063
K2 0.00308 0.00261 -0.00143
K3 -0.00008 -0.00093 -0.00122
K4 0.00010 0.00174 -0.00004
V1 0.00332 -0.00502 -0.00037
V2 0.00302 -0.00037 -0.00127
V3 0.03074 -0.22100 0.04546
V4 0.00277 0.00036 0.00237
V5 -0.00477 0.00589 0.00149
V6 -0.00918 -0.00049 -0.00620
V7 -0.00324 0.00028 -0.00554
V8 0.00008 0.00102 -0.00022
V9 0.00533 0.00170 0.00258
V10 -0.00116 0.00154 -0.00110
V11 -0.00225 0.00408 -0.00038
V12 0.00223 0.01071 0.00217
Rb1 0.00147 0.00112 0.00074
Rb2 -0.00033 -0.00282 -0.00234
Rb3 -0.00122 -0.00222 0.00050
Rb4 -0.00431 0.00145 0.00311
Ag1 0.00121 0.00116 -0.00146
Ag2 -0.00149 -0.00011 -0.00003
Ag3 -0.00154 -0.00023 0.00156
Ag4 0.00189 0.00045 -0.00117

O3 moved by -0.01283 0.00777 0.00000
O1 0.00336 0.00603 -0.00549
O2 -0.00060 0.00642 0.00480
O3 0.00843 -0.21187 0.06213
O4 0.00020 -0.00560 -0.00545
O5 -0.00186 0.00032 0.00034
O6 0.01066 0.00289 0.01197
O7 0.00300 -0.00252 0.00042
O8 -0.00338 -0.00039 0.00165
O9 -0.00433 -0.00338 0.00366
O10 0.00363 -0.00315 0.00054
O11 0.00492 0.00377 -0.00473
O12 -0.00205 0.00268 0.00107
O13 -0.00493 0.00834 -0.00601
O14 -0.00460 0.00807 0.00640
O15 -0.00064 -0.00519 0.00424
O16 0.00341 -0.00517 -0.00251
O17 -0.00377 0.00320 -0.00062
O18 -0.00075 -0.00089 -0.00229
O19 -0.00176 0.02089 -0.01313
O20 -0.00229 0.00181 0.00188
O21 -0.00446 -0.00150 -0.00192
O22 0.00514 -0.00319 -0.00613
O23 0.02157 -0.02629 -0.01851
O24 -0.00488 0.00499 0.00486
O25 0.00508 0.00429 -0.00355
O26 -0.00427 0.00517 0.00419
O27 -0.00370 -0.00593 0.00515
O28 0.00279 -0.00301 -0.00431
O29 -0.00201 0.00200 0.00304
O30 0.00353 0.00029 -0.00118
O31 -0.00103 -0.00030 -0.00150
O32 0.00066 -0.00045 0.00137
O33 -0.00052 -0.00246 0.00146
O34 0.00267 -0.00204 -0.00283
O35 0.00279 0.00261 -0.00031
O36 -0.00148 0.00212 -0.00137
K1 0.00038 -0.00237 -0.00063
K2 -0.00316 -0.00189 0.00148
K3 0.00008 0.00016 0.00124
K4 -0.00010 0.00066 0.00004
V1 0.00193 -0.00464 0.00044
V2 -0.00681 -0.00096 -0.00599
V3 -0.03751 0.21707 -0.04417
V4 0.00085 0.00094 0.00486
V5 0.00850 -0.00728 0.00578
V6 0.00393 -0.00922 0.00614
V7 -0.00039 0.00100 -0.00169
V8 0.00365 -0.00356 -0.00054
V9 -0.00165 0.00085 -0.00340
V10 -0.00256 0.00099 0.00188
V11 -0.00302 0.00560 0.00031
V12 0.00301 -0.00114 -0.00214
Rb1 0.00139 0.00140 0.00066
Rb2 -0.00253 0.00033 0.00093
Rb3 0.00410 -0.00031 0.00091
Rb4 0.00146 0.00109 -0.00455
Ag1 0.00114 -0.00064 -0.00034
Ag2 -0.00087 -0.00042 0.00184
Ag3 -0.00081 0.00077 0.00024
Ag4 0.00047 -0.00098 -0.00063

O3 moved by 0.01283 0.00777 0.00000
O1 0.00305 0.00573 -0.00505
O2 0.00012 0.00868 0.00644
O3 -0.10507 -0.35161 0.11577
O4 0.00030 -0.00528 -0.00506
O5 -0.00210 0.00069 0.00050
O6 0.01826 0.02578 0.01887
O7 0.00634 -0.00420 0.00316
O8 -0.00606 -0.00251 -0.00068
O9 -0.00403 -0.00332 0.00259
O10 0.00608 -0.00207 -0.00133
O11 0.00725 0.00525 -0.00601
O12 -0.00010 0.00223 -0.00117
O13 0.00141 0.00158 -0.00299
O14 -0.00410 0.00807 0.00617
O15 -0.00022 -0.00575 0.00511
O16 0.00946 -0.01160 -0.00978
O17 0.00144 -0.00070 0.00254
O18 -0.00052 -0.00123 -0.00257
O19 -0.03173 -0.00167 -0.00830
O20 -0.00279 -0.00094 0.00028
O21 -0.00415 -0.00204 -0.00010
O22 0.00509 -0.00330 -0.00654
O23 0.02217 0.00949 -0.02984
O24 -0.00673 0.00593 0.00558
O25 0.00546 0.00689 -0.00008
O26 -0.00459 0.00496 0.00363
O27 -0.00336 -0.00583 0.00538
O28 0.00241 -0.00088 -0.00396
O29 -0.00630 0.00466 0.00110
O30 0.00420 0.00101 -0.00072
O31 -0.00114 -0.00027 -0.00189
O32 0.00331 0.00198 0.00394
O33 0.00079 0.00139 0.00650
O34 0.00221 -0.00188 -0.00476
O35 0.00283 0.00256 0.00001
O36 0.00007 0.00216 -0.00253
K1 0.00097 -0.00224 -0.00093
K2 0.00476 0.00535 -0.00239
K3 0.00099 0.00085 0.00240
K4 -0.00002 0.00028 0.00010
V1 0.00312 -0.00338 0.00197
V2 -0.01845 -0.00642 -0.00970
V3 0.09497 0.31049 -0.09724
V4 -0.00194 -0.00031 0.00494
V5 0.00308 0.00252 0.00203
V6 0.00285 -0.01035 0.00781
V7 -0.00056 0.00198 -0.00216
V8 -0.00037 0.00689 0.00372
V9 0.00130 -0.00676 -0.01060
V10 -0.00310 0.00064 0.00337
V11 -0.00691 0.00580 0.00016
V12 0.00678 -0.00205 -0.00104
Rb1 0.00096 0.00116 0.00010
Rb2 0.00166 0.00164 0.00231
Rb3 -0.00469 0.00001 -0.00103
Rb4 -0.00115 0.00413 -0.00004
Ag1 0.00177 -0.00077 -0.00065
Ag2 -0.00116 -0.00014 0.00161
Ag3 -0.00291 -0.00052 0.00070
Ag4 -0.00122 -0.00276 0.00034

O3 moved by -0.01283 -0.00777 0.00000
O1 0.00374 0.00569 -0.00581
O2 -0.00112 0.00166 0.00252
O3 0.09405 0.35384 -0.11281
O4 0.00070 -0.00507 -0.00391
O5 -0.00220 0.00095 0.00083
O6 -0.01801 -0.02393 -0.02063
O7 -0.00204 0.00258 -0.00449
O8 -0.00048 0.00224 0.00320
O9 -0.00539 -0.00375 0.00627
O10 -0.00083 -0.00313 0.00216
O11 0.00219 0.00183 -0.00286
O12 -0.00341 0.00280 0.00374
O13 -0.00038 0.00874 -0.00598
O14 -0.00268 0.00333 0.00468
O15 -0.00077 -0.00460 0.00388
O16 -0.00046 0.00016 0.00114
O17 -0.00170 0.00287 -0.00088
O18 0.00484 0.00288 0.00127
O19 0.03875 0.00149 0.00582
O20 -0.00151 -0.00073 0.00102
O21 -0.00107 -0.00318 -0.00071
O22 0.00431 -0.00376 -0.00228
O23 -0.01878 -0.00476 0.02760
O24 -0.00271 0.00114 0.00328
O25 0.00350 0.00445 -0.00850
O26 -0.00440 0.00643 0.00496
O27 -0.00342 -0.00557 0.00547
O28 0.00438 -0.01054 -0.00690
O29 -0.00024 -0.00437 0.00142
O30 0.00231 -0.00074 -0.00180
O31 0.00144 -0.00193 0.00024
O32 -0.00359 -0.00415 -0.00228
O33 -0.00429 -0.00636 -0.00384
O34 0.00129 -0.00316 0.00217
O35 0.00241 0.00265 0.00081
O36 -0.00530 0.00305 0.00172
K1 -0.00097 -0.00017 0.00094
K2 -0.00437 -0.00391 0.00202
K3 -0.00098 -0.00165 -0.00239
K4 0.00002 0.00213 -0.00011
V1 0.00214 -0.00629 -0.00191
V2 0.01486 0.00511 0.00249
V3 -0.09740 -0.32689 0.10391
V4 0.00556 0.00160 0.00227
V5 0.00050 -0.00374 0.00518
V6 -0.00812 0.00073 -0.00794
V7 -0.00308 -0.00068 -0.00509
V8 0.00409 -0.00938 -0.00449
V9 0.00246 0.00928 0.00968
V10 -0.00060 0.00191 -0.00257
V11 0.00163 0.00385 -0.00020
V12 -0.00149 0.01173 0.00110
Rb1 0.00189 0.00136 0.00131
Rb2 -0.00452 -0.00413 -0.00384
Rb3 0.00753 -0.00251 0.00244
Rb4 -0.00176 -0.00159 -0.00132
Ag1 0.00059 0.00131 -0.00115
Ag2 -0.00121 -0.00039 0.00018
Ag3 0.00054 0.00104 0.00110
Ag4 0.00360 0.00225 -0.00215

O3 moved by -0.00472 0.00000 0.01424
O1 0.00374 0.00592 -0.00562
O2 -0.00086 0.00375 0.00377
O3 0.04690 0.18064 -0.11235
O4 0.00097 -0.00407 -0.00229
O5 -0.00149 0.00084 0.00232
O6 -0.00792 0.00313 -0.02605
O7 0.00076 0.00115 -0.00232
O8 -0.00155 0.00272 0.00392
O9 -0.00560 -0.00361 0.00665
O10 0.00152 -0.00271 0.00018
O11 0.00346 0.00246 -0.00389
O12 -0.00346 0.00270 0.00391
O13 0.00117 0.00627 -0.00586
O14 -0.00232 0.00390 0.00477
O15 -0.00033 -0.00521 0.00458
O16 -0.00061 -0.00118 -0.00007
O17 -0.00145 0.00237 -0.00085
O18 0.00466 0.00254 0.00117
O19 0.02322 -0.00759 0.00385
O20 -0.00347 -0.00217 -0.00099
O21 -0.00041 -0.00388 -0.00113
O22 0.00424 -0.00381 -0.00272
O23 -0.00741 -0.02489 0.01219
O24 -0.00313 0.00234 0.00247
O25 0.00634 0.00975 -0.00254
O26 -0.00474 0.00644 0.00548
O27 -0.00314 -0.00550 0.00571
O28 0.00379 -0.00843 -0.00659
O29 -0.00379 0.00110 0.00082
O30 0.00279 -0.00027 -0.00107
O31 0.00156 -0.00215 0.00082
O32 0.00045 -0.00068 0.00161
O33 -0.00091 -0.00314 -0.00159
O34 0.00046 -0.00381 0.00209
O35 0.00227 0.00255 0.00140
O36 -0.00435 0.00294 0.00143
K1 -0.00049 -0.00121 0.00110
K2 -0.00274 -0.00220 0.00348
K3 -0.00014 -0.00048 -0.00287
K4 0.00015 0.00155 -0.00060
V1 0.00194 -0.00699 -0.00317
V2 0.00455 0.00132 -0.00108
V3 -0.05698 -0.15393 0.11886
V4 0.00184 -0.00024 -0.00007
V5 0.00065 -0.00049 0.00702
V6 -0.00757 -0.00030 -0.00664
V7 -0.00325 0.00009 -0.00606
V8 0.00528 -0.00825 -0.00430
V9 -0.00056 -0.00258 0.00165
V10 -0.00047 0.00186 -0.00362
V11 -0.00142 0.00427 -0.00056
V12 0.00251 0.00689 0.00373
Rb1 0.00172 0.00138 0.00024
Rb2 -0.00204 -0.00083 0.00016
Rb3 0.00313 -0.00162 0.00294
Rb4 0.00104 -0.00107 -0.00221
Ag1 0.00092 0.00119 -0.00107
Ag2 -0.00128 -0.00017 -0.00015
Ag3 -0.00083 0.00025 0.00167
Ag4 0.00269 0.00116 -0.00166

O3 moved by 0.00472 0.00000 -0.01424
O1 0.00304 0.00549 -0.00523
O2 -0.00013 0.00661 0.00523
O3 -0.05597 -0.18928 0.12283
O4 0.00002 -0.00630 -0.00673
O5 -0.00281 0.00080 -0.00102
O6 0.00814 -0.00089 0.02437
O7 0.00354 -0.00281 0.00101
O8 -0.00499 -0.00304 -0.00144
O9 -0.00380 -0.00345 0.00218
O10 0.00373 -0.00249 0.00065
O11 0.00597 0.00462 -0.00496
O12 -0.00002 0.00233 -0.00138
O13 -0.00016 0.00404 -0.00310
O14 -0.00447 0.00753 0.00609
O15 -0.00066 -0.00514 0.00440
O16 0.00967 -0.01025 -0.00857
O17 0.00119 -0.00021 0.00254
O18 -0.00040 -0.00093 -0.00252
O19 -0.01690 0.00744 -0.00645
O20 -0.00081 0.00053 0.00233
O21 -0.00486 -0.00131 0.00034
O22 0.00518 -0.00325 -0.00616
O23 0.01080 0.02899 -0.01474
O24 -0.00630 0.00473 0.00639
O25 0.00265 0.00162 -0.00602
O26 -0.00424 0.00493 0.00309
O27 -0.00365 -0.00591 0.00514
O28 0.00299 -0.00297 -0.00426
O29 -0.00273 -0.00083 0.00170
O30 0.00374 0.00055 -0.00145
O31 -0.00128 -0.00002 -0.00250
O32 -0.00076 -0.00151 0.00003
O33 -0.00260 -0.00189 0.00416
O34 0.00307 -0.00120 -0.00469
O35 0.00297 0.00266 -0.00060
O36 -0.00087 0.00227 -0.00227
K1 0.00050 -0.00120 -0.00112
K2 0.00288 0.00321 -0.00354
K3 0.00014 -0.00029 0.00289
K4 -0.00015 0.00085 0.00061
V1 0.00332 -0.00264 0.00327
V2 -0.00824 -0.00262 -0.00620
V3 0.05362 0.14918 -0.11945
V4 0.00179 0.00155 0.00735
V5 0.00298 -0.00077 0.00014
V6 0.00240 -0.00941 0.00667
V7 -0.00036 0.00121 -0.00112
V8 -0.00162 0.00581 0.00356
V9 0.00429 0.00514 -0.00242
V10 -0.00326 0.00066 0.00445
V11 -0.00383 0.00539 0.00050
V12 0.00275 0.00277 -0.00369
Rb1 0.00114 0.00115 0.00117
Rb2 -0.00094 -0.00173 -0.00193
Rb3 -0.00026 -0.00090 -0.00155
Rb4 -0.00391 0.00360 0.00083
Ag1 0.00145 -0.00067 -0.00073
Ag2 -0.00108 -0.00036 0.00197
Ag3 -0.00154 0.00028 0.00012
Ag4 -0.00032 -0.00169 -0.00014

O5 moved by 0.01283 -0.00777 0.00000
O1 -0.01033 -0.03606 0.01811
O2 -0.00265 0.01073 0.00783
O3 -0.00473 -0.00509 0.00479
O4 0.00712 -0.04150 -0.00932
O5 -0.31202 0.22594 -0.14848
O6 -0.00091 0.00257 0.00157
O7 0.00538 0.00056 -0.00658
O8 0.02948 0.02938 0.03402
O9 0.02824 -0.00608 -0.03662
O10 0.00062 -0.00158 0.00406
O11 0.00714 0.00255 -0.00452
O12 0.00380 0.00359 -0.00342
O13 0.00046 0.00195 -0.00234
O14 -0.00114 0.00110 0.00659
O15 -0.00334 -0.00762 0.00173
O16 0.00450 0.00086 -0.00104
O17 0.00730 -0.00373 0.00765
O18 -0.00023 -0.00323 -0.00242
O19 0.00415 -0.00089 0.00098
O20 -0.00039 -0.00010 0.00242
O21 -0.00156 -0.00291 -0.00112
O22 0.00828 -0.00489 -0.00475
O23 -0.00025 0.00305 -0.00090
O24 -0.00608 0.00259 0.00863
O25 0.00669 0.01236 -0.00589
O26 -0.00557 0.00506 0.00200
O27 0.00061 -0.00726 0.00462
O28 0.00431 -0.00719 -0.00664
O29 0.00515 -0.00531 0.00696
O30 0.00683 0.00042 -0.00112
O31 -0.00009 -0.00345 -0.00241
O32 0.03259 0.01302 0.02503
O33 -0.00313 -0.00132 0.00597
O34 0.00263 -0.00548 -0.00322
O35 0.00083 0.00019 -0.00268
O36 -0.03522 0.01225 0.02511
K1 -0.00097 0.00012 -0.00521
K2 -0.00001 0.00008 -0.00186
K3 -0.00243 -0.00454 0.00343
K4 -0.00586 0.00592 0.00248
V1 0.20435 -0.11591 0.04927
V2 0.00228 -0.00741 -0.00552
V3 -0.00195 -0.00285 -0.00284
V4 0.06883 -0.07045 0.05788
V5 -0.00431 0.00342 -0.00044
V6 -0.00452 0.00155 -0.00175
V7 0.00133 0.00798 0.00155
V8 -0.02348 -0.01230 -0.00976
V9 -0.01071 -0.01108 -0.01781
V10 -0.00389 0.00460 0.00355
V11 -0.00963 0.00699 0.00118
V12 -0.00006 0.00854 -0.00629
Rb1 0.00350 -0.00405 0.00460
Rb2 0.00347 -0.00359 0.00364
Rb3 0.00189 -0.00244 -0.00088
Rb4 0.00045 0.00352 -0.00195
Ag1 0.00445 0.00394 -0.00330
Ag2 -0.00492 0.00455 0.00375
Ag3 -0.00110 0.00085 -0.00317
Ag4 0.00480 -0.00192 0.00482

O5 moved by -0.01283 0.00777 0.00000
O1 0.01648 0.04596 -0.02818
O2 0.00163 -0.00032 0.00116
O3 -0.00426 -0.00627 0.00378
O4 -0.00615 0.03170 0.00024
O5 0.29177 -0.21835 0.14971
O6 0.00117 -0.00039 -0.00327
O7 -0.00096 -0.00224 0.00521
O8 -0.03561 -0.02887 -0.03085
O9 -0.03664 -0.00110 0.04404
O10 0.00462 -0.00363 -0.00322
O11 0.00233 0.00450 -0.00433
O12 -0.00720 0.00146 0.00590
O13 0.00054 0.00838 -0.00664
O14 -0.00563 0.01028 0.00426
O15 0.00228 -0.00260 0.00726
O16 0.00448 -0.01211 -0.00750
O17 -0.00750 0.00585 -0.00592
O18 0.00454 0.00489 0.00110
O19 0.00236 0.00062 -0.00350
O20 -0.00390 -0.00154 -0.00109
O21 -0.00363 -0.00230 0.00027
O22 0.00119 -0.00217 -0.00414
O23 0.00377 0.00199 -0.00170
O24 -0.00336 0.00447 0.00025
O25 0.00230 -0.00102 -0.00267
O26 -0.00343 0.00626 0.00657
O27 -0.00737 -0.00420 0.00626
O28 0.00246 -0.00420 -0.00422
O29 -0.01165 0.00557 -0.00444
O30 -0.00027 -0.00017 -0.00139
O31 0.00037 0.00125 0.00075
O32 -0.03307 -0.01525 -0.02363
O33 -0.00036 -0.00371 -0.00341
O34 0.00088 0.00040 0.00064
O35 0.00440 0.00500 0.00344
O36 0.03080 -0.00762 -0.02617
K1 0.00097 -0.00251 0.00514
K2 0.00002 0.00070 0.00186
K3 0.00241 0.00370 -0.00342
K4 0.00580 -0.00345 -0.00244
V1 -0.18138 0.09652 -0.04314
V2 -0.00590 0.00606 -0.00162
V3 -0.00174 0.00031 0.00367
V4 -0.06810 0.07626 -0.05622
V5 0.00784 -0.00466 0.00766
V6 -0.00076 -0.01121 0.00173
V7 -0.00494 -0.00677 -0.00868
V8 0.02682 0.00960 0.00888
V9 0.01438 0.01371 0.01700
V10 0.00015 -0.00197 -0.00272
V11 0.00423 0.00278 -0.00128
V12 0.00532 0.00112 0.00633
Rb1 -0.00077 0.00644 -0.00317
Rb2 -0.00632 0.00121 -0.00493
Rb3 0.00096 -0.00011 0.00227
Rb4 -0.00331 -0.00099 0.00054
Ag1 -0.00196 -0.00327 0.00141
Ag2 0.00256 -0.00510 -0.00197
Ag3 -0.00126 -0.00031 0.00499
Ag4 -0.00236 0.00148 -0.00645

O5 moved by 0.01283 0.00777 0.00000
O1 -0.01883 -0.01322 0.00307
O2 -0.00136 0.00707 0.00451
O3 -0.00450 -0.00573 0.00490
O4 -0.00505 -0.01143 -0.01429
O5 -0.15849 0.02290 -0.02149
O6 -0.00120 0.00071 -0.00079
O7 0.00556 -0.00179 -0.00506
O8 0.01578 0.00452 0.01618
O9 0.00837 -0.00915 -0.00859
O10 0.00242 -0.00244 0.00099
O11 0.00595 0.00311 -0.00486
O12 0.00146 0.00382 -0.00143
O13 0.00045 0.00406 -0.00390
O14 -0.00308 0.00472 0.00577
O15 -0.00218 -0.00230 0.00485
O16 0.00470 -0.00297 -0.00288
O17 0.00270 -0.00060 0.00340
O18 0.00229 0.00069 -0.00042
O19 0.00363 -0.00035 -0.00050
O20 -0.00122 -0.00016 0.00153
O21 -0.00255 -0.00221 -0.00051
O22 0.00578 -0.00380 -0.00479
O23 0.00169 0.00282 -0.00172
O24 -0.00530 0.00325 0.00604
O25 0.00566 0.00732 -0.00410
O26 -0.00393 0.00760 0.00402
O27 -0.00240 -0.00701 0.00549
O28 0.00338 -0.00580 -0.00559
O29 -0.00014 -0.00174 0.00331
O30 0.00591 0.00040 -0.00081
O31 -0.00095 -0.00097 -0.00209
O32 0.00826 -0.00691 0.01462
O33 -0.00231 -0.00229 0.00308
O34 0.00243 -0.00321 -0.00206
O35 0.00205 0.00274 -0.00108
O36 -0.01395 0.00501 -0.00052
K1 -0.00020 -0.00063 -0.00173
K2 -0.00021 0.00010 -0.00075
K3 -0.00205 -0.00211 0.00124
K4 -0.00176 0.00287 0.00077
V1 0.13322 -0.02942 0.02059
V2 -0.00011 -0.00237 -0.00101
V3 -0.00183 -0.00109 -0.00020
V4 0.03135 0.03368 -0.00660
V5 -0.00032 0.00054 0.00188
V6 -0.00373 -0.00375 -0.00051
V7 -0.00066 -0.00106 -0.00146
V8 -0.00956 -0.00636 -0.00396
V9 -0.00302 -0.00203 -0.00647
V10 -0.00352 0.00015 0.00136
V11 -0.00694 0.00737 0.00014
V12 0.00164 0.00567 -0.00240
Rb1 0.00256 -0.00073 0.00269
Rb2 0.00178 -0.00001 0.00041
Rb3 0.00147 -0.00177 -0.00004
Rb4 -0.00116 0.00139 -0.00072
Ag1 0.00272 0.00071 -0.00137
Ag2 -0.00213 0.00071 0.00169
Ag3 -0.00103 0.00066 0.00016
Ag4 0.00248 0.00082 0.00202

O5 moved by -0.01283 -0.00777 0.00000
O1 0.02524 0.02433 -0.01376
O2 0.00036 0.00331 0.00451
O3 -0.00448 -0.00566 0.00370
O4 0.00604 0.00088 0.00522
O5 0.15203 -0.01692 0.02041
O6 0.00151 0.00149 -0.00085
O7 -0.00129 0.00018 0.00378
O8 -0.02200 -0.00485 -0.01343
O9 -0.01757 0.00188 0.01729
O10 0.00280 -0.00276 -0.00014
O11 0.00346 0.00396 -0.00398
O12 -0.00497 0.00119 0.00400
O13 0.00055 0.00629 -0.00508
O14 -0.00370 0.00667 0.00509
O15 0.00118 -0.00805 0.00413
O16 0.00428 -0.00839 -0.00569
O17 -0.00295 0.00275 -0.00171
O18 0.00199 0.00093 -0.00091
O19 0.00289 0.00007 -0.00201
O20 -0.00306 -0.00148 -0.00020
O21 -0.00268 -0.00300 -0.00031
O22 0.00365 -0.00328 -0.00405
O23 0.00180 0.00221 -0.00084
O24 -0.00412 0.00381 0.00283
O25 0.00333 0.00409 -0.00452
O26 -0.00507 0.00380 0.00457
O27 -0.00437 -0.00440 0.00536
O28 0.00341 -0.00560 -0.00526
O29 -0.00636 0.00201 -0.00079
O30 0.00060 -0.00012 -0.00170
O31 0.00123 -0.00122 0.00043
O32 -0.00851 0.00495 -0.01311
O33 -0.00120 -0.00274 -0.00050
O34 0.00108 -0.00183 -0.00051
O35 0.00320 0.00245 0.00186
O36 0.00861 0.00018 -0.00024
K1 0.00020 -0.00178 0.00171
K2 0.00021 0.00068 0.00074
K3 0.00204 0.00133 -0.00121
K4 0.00174 -0.00046 -0.00076
V1 -0.12561 0.01734 -0.01968
V2 -0.00352 0.00104 -0.00627
V3 -0.00188 -0.00145 0.00096
V4 -0.02753 -0.03357 0.01515
V5 0.00392 -0.00181 0.00533
V6 -0.00153 -0.00588 0.00043
V7 -0.00298 0.00237 -0.00571
V8 0.01319 0.00378 0.00310
V9 0.00670 0.00452 0.00565
V10 -0.00017 0.00239 -0.00056
V11 0.00169 0.00226 -0.00020
V12 0.00361 0.00399 0.00244
Rb1 -0.00006 0.00298 -0.00125
Rb2 -0.00464 -0.00245 -0.00172
Rb3 0.00139 -0.00076 0.00144
Rb4 -0.00169 0.00114 -0.00069
Ag1 -0.00034 -0.00013 -0.00046
Ag2 -0.00025 -0.00121 0.00013
Ag3 -0.00133 -0.00012 0.00162
Ag4 -0.00010 -0.00133 -0.00376

O5 moved by -0.00472 0.00000 0.01424
O1 0.01216 0.00049 -0.00341
O2 -0.00115 0.00583 0.00636
O3 -0.00436 -0.00624 0.00580
O4 0.00041 -0.02468 -0.02448
O5 -0.01012 0.07113 -0.16102
O6 0.00135 0.00258 0.00321
O7 -0.00485 0.00046 0.00363
O8 0.01112 0.00171 0.00708
O9 -0.00966 0.00469 -0.01178
O10 0.00071 -0.00213 0.00371
O11 0.00419 0.00352 -0.00351
O12 -0.00042 0.00216 -0.00009
O13 0.00033 0.00440 -0.00333
O14 -0.00225 0.00372 0.00614
O15 -0.00095 -0.00235 0.00413
O16 0.00429 -0.00415 -0.00337
O17 0.00206 -0.00040 0.00309
O18 0.00173 -0.00023 -0.00064
O19 0.00465 -0.00116 0.00048
O20 -0.00119 -0.00025 0.00190
O21 -0.00328 -0.00204 -0.00010
O22 0.00579 -0.00417 -0.00405
O23 -0.00071 0.00218 0.00111
O24 -0.00523 0.00321 0.00611
O25 0.00540 0.00864 -0.00519
O26 -0.00527 0.00468 0.00282
O27 -0.00219 -0.00448 0.00409
O28 0.00407 -0.00651 -0.00560
O29 0.00022 -0.00206 0.00382
O30 0.00225 -0.00050 -0.00261
O31 -0.00129 -0.00086 -0.00238
O32 0.01784 0.00908 0.00743
O33 -0.00236 -0.00210 0.00360
O34 0.00239 -0.00238 -0.00291
O35 0.00319 0.00117 -0.00137
O36 -0.00906 -0.00090 0.02493
K1 -0.00047 -0.00055 -0.00177
K2 -0.00012 -0.00004 -0.00107
K3 0.00017 -0.00096 0.00126
K4 -0.00160 0.00222 0.00097
V1 -0.04283 0.00341 0.03205
V2 0.00031 -0.00027 -0.01187
V3 -0.00260 -0.00194 -0.00471
V4 0.03523 -0.06446 0.13306
V5 0.00036 0.00021 0.00113
V6 -0.00393 -0.00197 -0.00200
V7 -0.00112 0.00040 -0.00077
V8 -0.00463 -0.00438 -0.00325
V9 -0.00369 -0.00431 -0.00871
V10 -0.00091 0.00257 0.00370
V11 0.00145 0.00214 0.00190
V12 0.00122 0.00629 -0.00322
Rb1 0.00197 0.00146 0.00359
Rb2 -0.00057 -0.00291 0.00226
Rb3 0.00168 -0.00156 -0.00037
Rb4 -0.00037 0.00250 -0.00162
Ag1 0.00154 0.00162 -0.00116
Ag2 -0.00287 0.00131 0.00270
Ag3 -0.00109 0.00041 -0.00203
Ag4 0.00304 -0.00327 -0.00366

O5 moved by 0.00472 0.00000 -0.01424
O1 -0.00517 0.01112 -0.00766
O2 0.00016 0.00449 0.00262
O3 -0.00462 -0.00514 0.00280
O4 0.00068 0.01467 0.01595
O5 0.01041 -0.07467 0.16598
O6 -0.00105 -0.00040 -0.00484
O7 0.00902 -0.00208 -0.00488
O8 -0.01772 -0.00215 -0.00477
O9 0.00038 -0.01184 0.02065
O10 0.00454 -0.00308 -0.00290
O11 0.00521 0.00356 -0.00533
O12 -0.00310 0.00286 0.00267
O13 0.00067 0.00598 -0.00568
O14 -0.00456 0.00772 0.00470
O15 -0.00004 -0.00799 0.00488
O16 0.00469 -0.00726 -0.00525
O17 -0.00239 0.00260 -0.00148
O18 0.00259 0.00191 -0.00067
O19 0.00187 0.00088 -0.00300
O20 -0.00311 -0.00138 -0.00058
O21 -0.00197 -0.00317 -0.00071
O22 0.00360 -0.00289 -0.00480
O23 0.00423 0.00285 -0.00367
O24 -0.00419 0.00387 0.00272
O25 0.00357 0.00271 -0.00338
O26 -0.00370 0.00669 0.00578
O27 -0.00461 -0.00691 0.00676
O28 0.00271 -0.00489 -0.00524
O29 -0.00678 0.00237 -0.00133
O30 0.00424 0.00077 0.00008
O31 0.00158 -0.00130 0.00073
O32 -0.01835 -0.01144 -0.00581
O33 -0.00115 -0.00294 -0.00105
O34 0.00112 -0.00262 0.00034
O35 0.00207 0.00406 0.00221
O36 0.00391 0.00640 -0.02659
K1 0.00047 -0.00185 0.00180
K2 0.00011 0.00080 0.00108
K3 -0.00015 0.00021 -0.00128
K4 0.00163 0.00016 -0.00098
V1 0.04641 -0.01242 -0.03151
V2 -0.00391 -0.00097 0.00460
V3 -0.00112 -0.00059 0.00550
V4 -0.03475 0.06960 -0.12951
V5 0.00331 -0.00153 0.00611
V6 -0.00132 -0.00773 0.00194
V7 -0.00252 0.00082 -0.00648
V8 0.00848 0.00190 0.00252
V9 0.00745 0.00689 0.00800
V10 -0.00280 -0.00005 -0.00291
V11 -0.00664 0.00750 -0.00194
V12 0.00405 0.00334 0.00331
Rb1 0.00083 0.00105 -0.00219
Rb2 -0.00228 0.00056 -0.00351
Rb3 0.00117 -0.00097 0.00179
Rb4 -0.00251 0.00001 0.00022
Ag1 0.00080 -0.00110 -0.00063
Ag2 0.00054 -0.00189 -0.00092
Ag3 -0.00127 0.00012 0.00388
Ag4 -0.00071 0.00283 0.00191

O6 moved by 0.01283 -0.00777 0.00000
O1 0.00225 0.00397 -0.00586
O2 -0.01849 0.03081 0.01311
O3 -0.00766 0.00446 -0.00504
O4 0.00044 -0.00529 -0.00398
O5 -0.00368 0.00151 0.00042
O6 -0.18785 -0.01275 -0.02986
O7 0.02011 -0.01093 0.01590
O8 0.00030 0.00070 -0.00312
O9 -0.00485 -0.00377 0.00504
O10 0.01872 -0.00075 -0.01576
O11 0.00848 0.00173 -0.00697
O12 -0.00027 0.00275 0.00092
O13 0.00064 0.00244 -0.00476
O14 -0.00186 0.00334 0.00498
O15 -0.00052 -0.00511 0.00452
O16 0.00589 -0.00417 -0.00431
O17 0.00304 0.00082 0.00108
O18 0.00529 0.00303 0.00156
O19 0.01623 0.00273 0.01579
O20 -0.00348 -0.00135 -0.00094
O21 -0.00230 -0.00172 -0.00112
O22 0.00423 -0.00394 -0.00214
O23 -0.01336 -0.00047 0.00112
O24 -0.00651 0.00266 0.00348
O25 0.00507 0.00734 -0.00379
O26 -0.00454 0.00691 0.00497
O27 -0.00351 -0.00854 0.00735
O28 0.00144 -0.00794 -0.00548
O29 -0.00270 0.00003 0.00182
O30 0.00660 0.00191 0.00138
O31 0.00131 -0.00183 0.00033
O32 0.00002 -0.00110 0.00147
O33 0.00015 -0.00211 0.00026
O34 0.00202 -0.00270 -0.00154
O35 0.00218 0.00297 0.00175
O36 -0.00290 0.00218 -0.00102
K1 0.00051 0.00108 0.00211
K2 -0.00138 -0.00076 0.00073
K3 -0.00010 -0.00092 -0.00146
K4 0.00002 0.00180 -0.00080
V1 0.00446 -0.00376 0.00325
V2 0.15270 0.01477 0.02498
V3 0.02829 -0.03347 -0.01271
V4 0.00206 0.00062 0.00308
V5 0.00020 0.00140 0.00463
V6 -0.00955 0.00074 -0.00742
V7 -0.00290 -0.00026 -0.00626
V8 -0.00334 -0.00374 -0.00005
V9 0.00007 0.00000 -0.00049
V10 -0.00435 0.00015 -0.00142
V11 -0.01450 0.01163 -0.00394
V12 0.00450 0.00657 0.00152
Rb1 0.00135 0.00062 -0.00128
Rb2 0.00193 -0.00230 0.00050
Rb3 -0.00063 -0.00328 0.00168
Rb4 -0.00083 0.00079 -0.00090
Ag1 0.00318 -0.00055 -0.00153
Ag2 -0.00125 -0.00009 0.00005
Ag3 -0.00303 0.00201 0.00252
Ag4 0.00262 -0.00083 0.00167

O6 moved by -0.01283 0.00777 0.00000
O1 0.00456 0.00747 -0.00503
O2 0.01796 -0.02105 -0.00432
O3 -0.00139 -0.01612 0.01371
O4 0.00057 -0.00507 -0.00501
O5 -0.00063 0.00015 0.00089
O6 0.19343 0.02012 0.03143
O7 -0.01613 0.00938 -0.01752
O8 -0.00681 -0.00096 0.00560
O9 -0.00455 -0.00329 0.00377
O10 -0.01385 -0.00457 0.01686
O11 0.00094 0.00532 -0.00187
O12 -0.00325 0.00228 0.00164
O13 0.00038 0.00792 -0.00421
O14 -0.00493 0.00810 0.00589
O15 -0.00048 -0.00524 0.00447
O16 0.00306 -0.00721 -0.00428
O17 -0.00332 0.00137 0.00058
O18 -0.00102 -0.00142 -0.00291
O19 -0.00983 -0.00273 -0.01820
O20 -0.00081 -0.00030 0.00228
O21 -0.00294 -0.00351 0.00032
O22 0.00519 -0.00312 -0.00673
O23 0.01694 0.00544 -0.00381
O24 -0.00293 0.00437 0.00544
O25 0.00389 0.00401 -0.00482
O26 -0.00444 0.00445 0.00360
O27 -0.00326 -0.00282 0.00347
O28 0.00535 -0.00343 -0.00535
O29 -0.00380 0.00022 0.00070
O30 -0.00014 -0.00167 -0.00394
O31 -0.00103 -0.00034 -0.00199
O32 -0.00032 -0.00108 0.00017
O33 -0.00368 -0.00293 0.00232
O34 0.00147 -0.00234 -0.00101
O35 0.00307 0.00223 -0.00096
O36 -0.00233 0.00303 0.00020
K1 -0.00010 -0.00379 -0.00216
K2 0.00141 0.00157 -0.00075
K3 0.00010 0.00016 0.00150
K4 -0.00002 0.00060 0.00081
V1 0.00079 -0.00595 -0.00312
V2 -0.16183 -0.01924 -0.03397
V3 -0.03201 0.02991 0.01225
V4 0.00156 0.00066 0.00418
V5 0.00340 -0.00267 0.00257
V6 0.00436 -0.01047 0.00744
V7 -0.00071 0.00156 -0.00093
V8 0.00705 0.00119 -0.00074
V9 0.00366 0.00258 -0.00029
V10 0.00068 0.00241 0.00223
V11 0.00936 -0.00206 0.00397
V12 0.00077 0.00310 -0.00154
Rb1 0.00151 0.00192 0.00271
Rb2 -0.00480 -0.00018 -0.00201
Rb3 0.00351 0.00076 -0.00029
Rb4 -0.00205 0.00177 -0.00049
Ag1 -0.00085 0.00114 -0.00023
Ag2 -0.00112 -0.00044 0.00176
Ag3 0.00068 -0.00150 -0.00075
Ag4 -0.00028 0.00030 -0.00351

O6 moved by 0.01283 0.00777 0.00000
O1 0.00079 0.00177 -0.00270
O2 -0.00446 0.04421 0.02302
O3 0.00641 0.03139 0.00188
O4 0.00022 -0.00593 -0.00410
O5 -0.00300 -0.00038 0.00230
O6 -0.30350 -0.18122 -0.15409
O7 0.02513 -0.03064 0.02858
O8 -0.00017 -0.00138 -0.00423
O9 -0.00617 -0.00432 0.00748
O10 0.03255 -0.00663 -0.03825
O11 0.00957 0.00187 -0.00736
O12 0.00047 0.00296 0.00159
O13 -0.00159 0.00465 -0.00636
O14 -0.00072 -0.00103 0.00316
O15 0.00007 -0.00407 0.00417
O16 0.00824 -0.00389 -0.00496
O17 0.00331 0.00086 0.00024
O18 0.00921 0.00615 0.00450
O19 0.04070 -0.01970 0.02607
O20 -0.00212 0.00112 -0.00074
O21 -0.00251 -0.00016 -0.00211
O22 0.00315 -0.00479 0.00091
O23 -0.03470 -0.00636 0.02492
O24 -0.00642 0.00487 0.00117
O25 0.00655 0.01104 -0.00285
O26 -0.00456 0.00853 0.00613
O27 -0.00405 -0.01145 0.00900
O28 0.00091 -0.00451 -0.00869
O29 -0.00488 0.00296 0.00021
O30 0.01007 0.00412 0.00416
O31 0.00231 -0.00201 0.00132
O32 -0.00003 -0.00117 0.00219
O33 0.00258 -0.00118 -0.00062
O34 0.00281 -0.00177 -0.00218
O35 0.00183 0.00355 0.00331
O36 -0.00501 0.00227 -0.00029
K1 0.00094 0.00436 0.00372
K2 -0.00372 -0.00394 0.00202
K3 -0.00040 -0.00118 -0.00472
K4 0.00043 0.00238 -0.00136
V1 0.00660 0.00055 -0.00097
V2 0.18882 0.07693 0.04517
V3 0.06928 0.07298 0.06062
V4 0.00237 0.00252 0.00071
V5 0.00046 -0.00250 0.00648
V6 -0.01771 0.00995 -0.01808
V7 -0.00443 -0.00259 -0.00952
V8 -0.00497 -0.00325 0.00094
V9 -0.00074 -0.00435 -0.00051
V10 -0.00730 -0.00184 -0.00307
V11 -0.02294 0.01701 -0.00858
V12 0.00517 -0.00099 0.00507
Rb1 0.00084 -0.00002 -0.00387
Rb2 0.00334 -0.00040 0.00474
Rb3 -0.00417 -0.00568 0.00304
Rb4 0.00082 -0.00148 -0.00211
Ag1 0.00420 -0.00361 -0.00328
Ag2 -0.00102 -0.00021 -0.00086
Ag3 -0.00353 0.00370 0.00436
Ag4 0.00470 0.00189 0.00328

O6 moved by -0.01283 -0.00777 0.00000
O1 0.00602 0.00967 -0.00812
O2 0.00369 -0.03531 -0.01469
O3 -0.01534 -0.04231 0.00694
O4 0.00079 -0.00441 -0.00487
O5 -0.00126 0.00201 -0.00092
O6 0.32034 0.18627 0.15222
O7 -0.02105 0.02981 -0.03053
O8 -0.00647 0.00106 0.00678
O9 -0.00326 -0.00275 0.00136
O10 -0.02835 0.00165 0.04041
O11 -0.00023 0.00525 -0.00143
O12 -0.00402 0.00205 0.00098
O13 0.00263 0.00566 -0.00262
O14 -0.00606 0.01238 0.00764
O15 -0.00105 -0.00626 0.00482
O16 0.00070 -0.00756 -0.00367
O17 -0.00363 0.00129 0.00142
O18 -0.00493 -0.00453 -0.00583
O19 -0.03413 0.01940 -0.02842
O20 -0.00215 -0.00277 0.00208
O21 -0.00273 -0.00509 0.00131
O22 0.00625 -0.00228 -0.00976
O23 0.03737 0.01089 -0.02733
O24 -0.00297 0.00223 0.00773
O25 0.00242 0.00031 -0.00575
O26 -0.00442 0.00283 0.00245
O27 -0.00274 0.00017 0.00179
O28 0.00593 -0.00678 -0.00216
O29 -0.00168 -0.00265 0.00228
O30 -0.00364 -0.00390 -0.00675
O31 -0.00204 -0.00016 -0.00298
O32 -0.00025 -0.00100 -0.00053
O33 -0.00614 -0.00385 0.00323
O34 0.00064 -0.00327 -0.00036
O35 0.00343 0.00165 -0.00252
O36 -0.00024 0.00295 -0.00049
K1 -0.00076 -0.00691 -0.00374
K2 0.00377 0.00472 -0.00201
K3 0.00041 0.00043 0.00473
K4 -0.00043 0.00000 0.00138
V1 -0.00132 -0.01023 0.00092
V2 -0.21062 -0.08476 -0.05823
V3 -0.07008 -0.07146 -0.05425
V4 0.00122 -0.00123 0.00649
V5 0.00317 0.00128 0.00070
V6 0.01252 -0.01956 0.01809
V7 0.00080 0.00388 0.00232
V8 0.00881 0.00083 -0.00170
V9 0.00449 0.00687 -0.00031
V10 0.00368 0.00440 0.00387
V11 0.01802 -0.00756 0.00861
V12 0.00007 0.01055 -0.00508
Rb1 0.00201 0.00256 0.00534
Rb2 -0.00619 -0.00197 -0.00628
Rb3 0.00708 0.00321 -0.00168
Rb4 -0.00368 0.00402 0.00071
Ag1 -0.00195 0.00426 0.00155
Ag2 -0.00135 -0.00033 0.00266
Ag3 0.00122 -0.00330 -0.00259
Ag4 -0.00236 -0.00233 -0.00522

O6 moved by -0.00472 0.00000 0.01424
O1 0.00239 0.00545 -0.00295
O2 0.00728 0.00836 0.00585
O3 -0.00204 0.01557 -0.01768
O4 0.00077 -0.00491 -0.00314
O5 -0.00035 -0.00127 0.00487
O6 -0.01198 -0.07689 -0.17362
O7 0.01577 -0.00307 0.00457
O8 -0.00938 -0.00116 0.00490
O9 -0.00650 -0.00371 0.00781
O10 -0.00181 -0.00906 -0.01544
O11 0.00562 0.00389 -0.00540
O12 -0.00251 0.00254 0.00258
O13 -0.00052 0.00616 -0.00605
O14 -0.00217 0.00272 0.00423
O15 -0.00003 -0.00453 0.00472
O16 0.00530 -0.00657 -0.00530
O17 -0.00155 0.00195 -0.00108
O18 0.00546 0.00332 0.00199
O19 0.02415 -0.01297 0.00717
O20 -0.00348 -0.00136 -0.00086
O21 -0.00206 -0.00275 -0.00196
O22 0.00393 -0.00405 -0.00171
O23 -0.00558 0.00760 0.02404
O24 -0.00349 0.00490 0.00176
O25 0.00544 0.00777 -0.00340
O26 -0.00469 0.00655 0.00543
O27 -0.00399 -0.00739 0.00665
O28 0.00318 -0.00994 -0.00592
O29 -0.00334 0.00083 0.00149
O30 0.00527 0.00139 0.00059
O31 0.00137 -0.00170 0.00074
O32 0.00092 -0.00043 0.00239
O33 -0.00058 -0.00196 0.00106
O34 0.00113 -0.00305 -0.00091
O35 0.00224 0.00295 0.00190
O36 -0.00519 0.00315 0.00210
K1 0.00076 -0.00159 0.00333
K2 -0.00129 -0.00114 0.00170
K3 -0.00001 -0.00050 -0.00307
K4 0.00034 0.00150 -0.00110
V1 0.00467 -0.00460 -0.00876
V2 -0.05121 -0.00561 0.02589
V3 0.03597 0.06695 0.14537
V4 0.00103 0.00190 -0.00180
V5 0.00320 -0.00185 0.00717
V6 -0.00966 0.00178 -0.00896
V7 -0.00332 -0.00089 -0.00717
V8 0.00611 0.00060 0.00147
V9 0.00036 -0.00135 -0.00194
V10 -0.00309 0.00055 -0.00209
V11 -0.00772 0.00853 -0.00297
V12 0.00219 0.00618 0.00395
Rb1 0.00095 0.00061 -0.00102
Rb2 -0.00086 0.00149 0.00119
Rb3 -0.00023 -0.00221 0.00168
Rb4 -0.00021 -0.00023 -0.00172
Ag1 0.00133 -0.00122 -0.00110
Ag2 -0.00111 -0.00009 -0.00014
Ag3 -0.00114 0.00069 0.00212
Ag4 0.00395 0.00220 -0.00343

O6 moved by 0.00472 0.00000 -0.01424
O1 0.00439 0.00592 -0.00791
O2 -0.00841 0.00225 0.00334
O3 -0.00702 -0.02660 0.02578
O4 0.00023 -0.00544 -0.00585
O5 -0.00395 0.00292 -0.00357
O6 0.00715 0.07398 0.16782
O7 -0.01146 0.00127 -0.00571
O8 0.00297 0.00090 -0.00245
O9 -0.00292 -0.00337 0.00104
O10 0.00697 0.00383 0.01620
O11 0.00381 0.00318 -0.00345
O12 -0.00098 0.00250 -0.00001
O13 0.00151 0.00417 -0.00295
O14 -0.00461 0.00866 0.00661
O15 -0.00096 -0.00581 0.00426
O16 0.00371 -0.00481 -0.00330
O17 0.00128 0.00023 0.00274
O18 -0.00114 -0.00166 -0.00329
O19 -0.01740 0.01248 -0.00963
O20 -0.00081 -0.00026 0.00218
O21 -0.00318 -0.00243 0.00114
O22 0.00547 -0.00302 -0.00712
O23 0.00897 -0.00229 -0.02582
O24 -0.00594 0.00219 0.00706
O25 0.00356 0.00366 -0.00519
O26 -0.00430 0.00486 0.00318
O27 -0.00280 -0.00406 0.00423
O28 0.00360 -0.00148 -0.00496
O29 -0.00320 -0.00053 0.00101
O30 0.00129 -0.00109 -0.00308
O31 -0.00107 -0.00049 -0.00238
O32 -0.00122 -0.00176 -0.00074
O33 -0.00291 -0.00306 0.00150
O34 0.00239 -0.00197 -0.00168
O35 0.00300 0.00226 -0.00107
O36 -0.00007 0.00206 -0.00292
K1 -0.00070 -0.00084 -0.00333
K2 0.00127 0.00189 -0.00169
K3 0.00001 -0.00029 0.00303
K4 -0.00034 0.00092 0.00110
V1 0.00056 -0.00501 0.00888
V2 0.04927 0.00468 -0.03366
V3 -0.03612 -0.06548 -0.14021
V4 0.00262 -0.00059 0.00903
V5 0.00043 0.00055 0.00005
V6 0.00434 -0.01137 0.00881
V7 -0.00033 0.00217 -0.00007
V8 -0.00248 -0.00315 -0.00228
V9 0.00334 0.00385 0.00117
V10 -0.00065 0.00196 0.00287
V11 0.00235 0.00119 0.00286
V12 0.00308 0.00341 -0.00385
Rb1 0.00191 0.00190 0.00240
Rb2 -0.00198 -0.00386 -0.00271
Rb3 0.00306 -0.00033 -0.00026
Rb4 -0.00263 0.00272 0.00031
Ag1 0.00105 0.00174 -0.00071
Ag2 -0.00125 -0.00045 0.00193
Ag3 -0.00123 -0.00013 -0.00030
Ag4 -0.00155 -0.00266 0.00161

O8 moved by 0.01283 -0.00777 0.00000
O1 0.00098 0.01699 -0.01561
O2 0.00119 0.00666 0.00457
O3 -0.00519 -0.00679 0.00406
O4 0.00170 -0.00803 -0.00475
O5 0.01334 0.00161 0.01765
O6 0.00361 0.00177 -0.00466
O7 0.00508 -0.00155 -0.00024
O8 -0.18563 -0.03444 -0.04616
O9 -0.02180 -0.00690 0.00930
O10 0.00380 -0.00249 0.00025
O11 0.00461 0.00352 -0.00463
O12 0.01575 0.00619 -0.01224
O13 0.00085 0.00200 -0.00278
O14 -0.00349 0.00555 0.00616
O15 0.00008 -0.00323 0.00491
O16 -0.01778 0.01788 0.00242
O17 0.02013 -0.00792 0.01941
O18 0.00249 0.00099 0.00016
O19 0.00149 0.00053 -0.00145
O20 0.00142 0.00179 0.00380
O21 0.00093 -0.00388 -0.00281
O22 0.00449 -0.00389 -0.00488
O23 0.00139 0.00217 -0.00119
O24 -0.00487 0.00373 0.00419
O25 0.00461 0.00618 -0.00446
O26 -0.00582 0.00399 0.00391
O27 -0.00276 -0.00948 0.00563
O28 0.00321 -0.00453 -0.00457
O29 -0.00237 -0.00034 0.00210
O30 0.00173 -0.00027 -0.00286
O31 0.00044 -0.00075 -0.00042
O32 0.00322 0.00068 0.00306
O33 -0.00210 -0.00216 0.00245
O34 0.00086 -0.00243 -0.00167
O35 0.00488 0.00331 -0.00053
O36 -0.00312 0.00215 0.00186
K1 0.00403 -0.00161 0.00098
K2 0.00133 -0.00071 -0.00054
K3 0.00201 0.00004 0.00159
K4 0.00075 0.00079 0.00005
V1 0.03906 -0.02442 0.00283
V2 -0.00665 -0.00276 -0.00360
V3 0.00017 -0.00016 0.00277
V4 -0.00445 0.00737 -0.00472
V5 -0.01234 0.00496 -0.00091
V6 -0.00250 -0.00489 -0.00070
V7 -0.00363 -0.00135 -0.00382
V8 0.14350 0.02086 0.02848
V9 0.00079 0.00002 -0.00287
V10 0.00008 0.00146 0.00195
V11 -0.00360 0.00802 0.00005
V12 0.00010 0.00298 -0.00186
Rb1 -0.00083 -0.00102 0.00182
Rb2 -0.00049 0.00126 0.00145
Rb3 0.00126 -0.00208 -0.00154
Rb4 -0.00138 0.00179 -0.00150
Ag1 -0.00060 -0.00102 -0.00005
Ag2 -0.00381 0.00169 0.00255
Ag3 -0.00121 0.00074 -0.00002
Ag4 0.00105 -0.00055 -0.00236

O8 moved by -0.01283 0.00777 0.00000
O1 0.00590 -0.00536 0.00469
O2 -0.00217 0.00369 0.00442
O3 -0.00380 -0.00463 0.00457
O4 -0.00071 -0.00234 -0.00425
O5 -0.01763 -0.00026 -0.01649
O6 -0.00333 0.00039 0.00304
O7 -0.00079 -0.00010 -0.00108
O8 0.17520 0.02962 0.04597
O9 0.01238 -0.00010 -0.00031
O10 0.00144 -0.00272 0.00057
O11 0.00479 0.00356 -0.00422
O12 -0.01894 -0.00102 0.01463
O13 0.00014 0.00831 -0.00618
O14 -0.00331 0.00587 0.00470
O15 -0.00106 -0.00709 0.00408
O16 0.02631 -0.02887 -0.01093
O17 -0.02013 0.01008 -0.01749
O18 0.00181 0.00066 -0.00147
O19 0.00504 -0.00082 -0.00106
O20 -0.00566 -0.00339 -0.00243
O21 -0.00616 -0.00131 0.00198
O22 0.00491 -0.00318 -0.00397
O23 0.00211 0.00285 -0.00136
O24 -0.00453 0.00334 0.00465
O25 0.00437 0.00521 -0.00414
O26 -0.00316 0.00740 0.00468
O27 -0.00404 -0.00196 0.00522
O28 0.00358 -0.00687 -0.00627
O29 -0.00415 0.00062 0.00043
O30 0.00478 0.00055 0.00033
O31 -0.00015 -0.00141 -0.00123
O32 -0.00350 -0.00285 -0.00140
O33 -0.00142 -0.00286 0.00014
O34 0.00266 -0.00257 -0.00093
O35 0.00038 0.00191 0.00134
O36 -0.00212 0.00305 -0.00267
K1 -0.00402 -0.00083 -0.00089
K2 -0.00133 0.00147 0.00052
K3 -0.00197 -0.00079 -0.00162
K4 -0.00073 0.00161 -0.00005
V1 -0.03354 0.01565 -0.00168
V2 0.00301 0.00148 -0.00362
V3 -0.00387 -0.00233 -0.00203
V4 0.00804 -0.00601 0.01189
V5 0.01585 -0.00621 0.00807
V6 -0.00275 -0.00477 0.00062
V7 -0.00002 0.00261 -0.00342
V8 -0.13600 -0.02055 -0.02775
V9 0.00291 0.00250 0.00206
V10 -0.00378 0.00104 -0.00112
V11 -0.00162 0.00165 -0.00011
V12 0.00511 0.00665 0.00190
Rb1 0.00366 0.00352 -0.00040
Rb2 -0.00266 -0.00351 -0.00281
Rb3 0.00159 -0.00043 0.00292
Rb4 -0.00147 0.00072 0.00008
Ag1 0.00294 0.00153 -0.00173
Ag2 0.00143 -0.00220 -0.00073
Ag3 -0.00115 -0.00020 0.00181
Ag4 0.00130 0.00002 0.00053

O8 moved by 0.01283 0.00777 0.00000
O1 0.01797 0.04401 -0.01237
O2 0.00412 0.00729 0.00412
O3 -0.00648 -0.00941 0.00675
O4 0.00212 -0.01273 -0.00655
O5 0.03372 -0.02261 0.02654
O6 0.00345 -0.00026 -0.00591
O7 0.00543 -0.00156 -0.00083
O8 -0.34226 -0.21961 -0.16998
O9 -0.03902 -0.01064 0.03413
O10 0.00455 -0.00229 0.00079
O11 0.00329 0.00469 -0.00495
O12 0.03456 0.00090 -0.03695
O13 0.00098 -0.00114 -0.00124
O14 -0.00371 0.00484 0.00624
O15 0.00176 0.00091 0.00566
O16 -0.00396 0.03804 0.01546
O17 0.03029 -0.03058 0.03685
O18 0.00307 0.00152 0.00145
O19 0.00128 -0.00050 -0.00035
O20 0.00586 0.00536 0.00770
O21 0.00268 -0.00375 -0.00367
O22 0.00359 -0.00459 -0.00499
O23 -0.00032 0.00141 0.00065
O24 -0.00409 0.00489 0.00312
O25 0.00505 0.00721 -0.00477
O26 -0.00745 0.01029 0.00232
O27 -0.00512 -0.00928 0.00461
O28 0.00294 -0.00306 -0.00301
O29 -0.00193 -0.00011 0.00262
O30 0.00258 0.00197 -0.00298
O31 -0.00119 0.00213 -0.00170
O32 0.00673 0.00290 0.00557
O33 -0.00243 -0.00160 0.00397
O34 -0.00051 0.00000 -0.00194
O35 0.00834 0.00483 -0.00131
O36 -0.00360 0.00106 0.00427
K1 0.00601 0.00131 0.00449
K2 0.00243 -0.00385 -0.00197
K3 0.00337 0.00235 0.00528
K4 0.00277 -0.00129 -0.00103
V1 0.08798 0.07945 0.06575
V2 -0.00859 -0.00278 -0.00306
V3 0.00274 0.00383 -0.00032
V4 -0.01060 0.01707 -0.01447
V5 -0.02552 0.00987 -0.00646
V6 -0.00290 -0.00367 -0.00222
V7 -0.00508 -0.00653 -0.00441
V8 0.20236 0.09821 0.05527
V9 -0.00022 -0.00228 -0.00562
V10 0.00243 -0.00695 0.00312
V11 -0.00241 0.00519 0.00091
V12 -0.00348 -0.00003 -0.00344
Rb1 -0.00463 -0.00395 0.00342
Rb2 0.00114 0.00380 0.00305
Rb3 0.00057 -0.00307 -0.00484
Rb4 -0.00109 0.00221 -0.00208
Ag1 -0.00365 -0.00416 0.00154
Ag2 -0.00553 0.00392 0.00444
Ag3 -0.00094 0.00111 -0.00091
Ag4 0.00055 -0.00033 -0.00580

O8 moved by -0.01283 -0.00777 0.00000
O1 -0.01142 -0.03335 0.00144
O2 -0.00507 0.00313 0.00490
O3 -0.00251 -0.00201 0.00182
O4 -0.00113 0.00245 -0.00239
O5 -0.03818 0.02440 -0.02539
O6 -0.00302 0.00246 0.00420
O7 -0.00111 -0.00005 -0.00050
O8 0.32155 0.21645 0.17356
O9 0.03055 0.00397 -0.02558
O10 0.00073 -0.00291 0.00002
O11 0.00610 0.00242 -0.00391
O12 -0.03691 0.00396 0.03826
O13 0.00003 0.01137 -0.00770
O14 -0.00308 0.00655 0.00459
O15 -0.00275 -0.01123 0.00333
O16 0.01251 -0.04803 -0.02346
O17 -0.03033 0.03199 -0.03456
O18 0.00121 0.00010 -0.00278
O19 0.00520 0.00023 -0.00222
O20 -0.01007 -0.00694 -0.00631
O21 -0.00781 -0.00148 0.00278
O22 0.00584 -0.00248 -0.00390
O23 0.00383 0.00361 -0.00324
O24 -0.00530 0.00221 0.00570
O25 0.00393 0.00419 -0.00384
O26 -0.00157 0.00098 0.00627
O27 -0.00171 -0.00209 0.00623
O28 0.00385 -0.00832 -0.00783
O29 -0.00459 0.00039 -0.00010
O30 0.00393 -0.00165 0.00046
O31 0.00151 -0.00433 0.00007
O32 -0.00700 -0.00507 -0.00391
O33 -0.00107 -0.00342 -0.00139
O34 0.00400 -0.00502 -0.00065
O35 -0.00304 0.00037 0.00209
O36 -0.00162 0.00415 -0.00509
K1 -0.00601 -0.00389 -0.00431
K2 -0.00238 0.00456 0.00194
K3 -0.00328 -0.00310 -0.00527
K4 -0.00277 0.00369 0.00102
V1 -0.08749 -0.09462 -0.07288
V2 0.00482 0.00138 -0.00420
V3 -0.00645 -0.00631 0.00124
V4 0.01416 -0.01587 0.02166
V5 0.02877 -0.01100 0.01361
V6 -0.00233 -0.00598 0.00221
V7 0.00142 0.00782 -0.00278
V8 -0.18091 -0.09271 -0.04951
V9 0.00394 0.00478 0.00482
V10 -0.00613 0.00952 -0.00227
V11 -0.00285 0.00437 -0.00096
V12 0.00866 0.00963 0.00350
Rb1 0.00744 0.00639 -0.00197
Rb2 -0.00411 -0.00619 -0.00443
Rb3 0.00228 0.00053 0.00617
Rb4 -0.00177 0.00033 0.00066
Ag1 0.00602 0.00473 -0.00337
Ag2 0.00307 -0.00430 -0.00261
Ag3 -0.00142 -0.00058 0.00270
Ag4 0.00182 -0.00021 0.00404

O8 moved by -0.00472 0.00000 0.01424
O1 0.00518 0.02173 -0.02745
O2 0.00067 0.00396 0.00337
O3 -0.00530 -0.00622 0.00613
O4 0.00117 -0.00807 -0.00544
O5 0.01454 -0.01111 0.00735
O6 -0.00662 0.00016 0.00270
O7 0.00131 -0.00025 -0.00195
O8 -0.02754 -0.06728 -0.14591
O9 -0.00426 0.00553 0.02550
O10 0.00202 -0.00252 0.00135
O11 0.00532 0.00299 -0.00585
O12 -0.00651 -0.00416 -0.01859
O13 0.00019 0.00370 -0.00358
O14 -0.00313 0.00565 0.00657
O15 0.00057 -0.00284 0.00515
O16 0.01287 -0.00058 -0.00314
O17 0.01511 -0.00082 0.00730
O18 0.00358 0.00202 0.00109
O19 0.00436 -0.00124 0.00198
O20 0.00002 0.00091 0.00278
O21 -0.00147 -0.00228 -0.00152
O22 0.00339 -0.00380 -0.00298
O23 -0.00016 0.00221 0.00176
O24 -0.00565 0.00300 0.00465
O25 0.00463 0.00588 -0.00390
O26 -0.00477 0.00366 0.00395
O27 -0.00417 -0.00546 0.00432
O28 0.00309 -0.00498 -0.00422
O29 -0.00245 -0.00021 0.00226
O30 0.00183 -0.00024 -0.00269
O31 0.00008 -0.00030 -0.00058
O32 0.00247 0.00041 0.00286
O33 -0.00213 -0.00227 0.00251
O34 0.00206 -0.00111 -0.00247
O35 0.00404 0.00337 0.00044
O36 -0.00299 0.00217 0.00174
K1 0.00079 0.00178 0.00179
K2 0.00027 -0.00093 -0.00019
K3 0.00290 0.00130 -0.00237
K4 0.00138 -0.00010 -0.00080
V1 0.03943 0.05138 0.12414
V2 0.00242 0.00146 -0.00190
V3 0.00043 -0.00139 -0.00684
V4 -0.00324 0.00695 -0.00408
V5 -0.00485 0.00234 0.00080
V6 -0.00395 -0.00420 -0.00413
V7 -0.00329 -0.00239 -0.00525
V8 -0.03985 -0.00516 0.03400
V9 0.00088 0.00019 -0.00313
V10 -0.00116 0.00114 0.00236
V11 -0.00163 0.00435 0.00293
V12 0.00138 0.00375 -0.00228
Rb1 -0.00002 0.00037 0.00159
Rb2 -0.00073 -0.00172 0.00225
Rb3 0.00088 -0.00206 -0.00107
Rb4 -0.00125 0.00146 -0.00168
Ag1 -0.00044 -0.00086 0.00047
Ag2 -0.00160 0.00016 0.00179
Ag3 -0.00111 0.00067 0.00002
Ag4 0.00100 -0.00011 -0.00393

O8 moved by 0.00472 0.00000 -0.01424
O1 0.00167 -0.01056 0.01699
O2 -0.00169 0.00637 0.00562
O3 -0.00368 -0.00514 0.00245
O4 -0.00017 -0.00225 -0.00353
O5 -0.01897 0.01291 -0.00605
O6 0.00679 0.00201 -0.00429
O7 0.00295 -0.00137 0.00061
O8 0.02572 0.07102 0.15069
O9 -0.00524 -0.01295 -0.01728
O10 0.00321 -0.00269 -0.00053
O11 0.00412 0.00407 -0.00301
O12 0.00304 0.00921 0.02125
O13 0.00080 0.00669 -0.00543
O14 -0.00366 0.00576 0.00429
O15 -0.00159 -0.00756 0.00384
O16 -0.00372 -0.01103 -0.00563
O17 -0.01543 0.00316 -0.00585
O18 0.00072 -0.00038 -0.00242
O19 0.00218 0.00095 -0.00447
O20 -0.00435 -0.00258 -0.00149
O21 -0.00378 -0.00292 0.00071
O22 0.00603 -0.00326 -0.00586
O23 0.00367 0.00282 -0.00433
O24 -0.00378 0.00405 0.00421
O25 0.00436 0.00550 -0.00469
O26 -0.00420 0.00769 0.00467
O27 -0.00262 -0.00591 0.00653
O28 0.00371 -0.00645 -0.00664
O29 -0.00407 0.00049 0.00026
O30 0.00469 0.00050 0.00018
O31 0.00022 -0.00191 -0.00106
O32 -0.00278 -0.00261 -0.00123
O33 -0.00138 -0.00277 0.00005
O34 0.00147 -0.00394 -0.00009
O35 0.00117 0.00183 0.00039
O36 -0.00225 0.00303 -0.00257
K1 -0.00081 -0.00436 -0.00160
K2 -0.00028 0.00173 0.00020
K3 -0.00293 -0.00210 0.00234
K4 -0.00140 0.00252 0.00081
V1 -0.03716 -0.06378 -0.12646
V2 -0.00597 -0.00274 -0.00530
V3 -0.00413 -0.00118 0.00758
V4 0.00691 -0.00570 0.01136
V5 0.00861 -0.00368 0.00648
V6 -0.00132 -0.00546 0.00405
V7 -0.00033 0.00372 -0.00199
V8 0.04181 0.00203 -0.03449
V9 0.00284 0.00235 0.00236
V10 -0.00257 0.00145 -0.00159
V11 -0.00363 0.00529 -0.00297
V12 0.00390 0.00594 0.00235
Rb1 0.00290 0.00218 -0.00019
Rb2 -0.00218 -0.00078 -0.00365
Rb3 0.00198 -0.00046 0.00250
Rb4 -0.00161 0.00106 0.00027
Ag1 0.00283 0.00143 -0.00229
Ag2 -0.00074 -0.00071 -0.00001
Ag3 -0.00125 -0.00014 0.00178
Ag4 0.00138 -0.00042 0.00217

O9 moved by 0.01283 -0.00777 0.00000
O1 -0.00253 0.04730 -0.00528
O2 0.00022 0.00376 0.00320
O3 -0.00435 -0.00500 0.00357
O4 0.00126 -0.00847 -0.00500
O5 0.02273 -0.01368 0.00018
O6 -0.00034 0.00028 -0.00251
O7 0.00441 -0.00206 -0.00035
O8 -0.02592 -0.01280 -0.01095
O9 -0.22051 0.06383 0.23195
O10 0.00291 -0.00248 -0.00056
O11 0.00355 0.00386 -0.00327
O12 -0.00380 0.00386 0.00616
O13 0.00056 0.00570 -0.00480
O14 -0.00254 0.00368 0.00451
O15 -0.00065 -0.00323 0.00564
O16 0.00444 -0.00667 -0.00489
O17 -0.00168 0.00241 -0.00066
O18 0.00397 0.00233 0.00058
O19 0.00216 0.00097 -0.00297
O20 -0.00350 -0.00179 -0.00043
O21 -0.00245 -0.00284 -0.00064
O22 0.01200 -0.00257 -0.00934
O23 0.00156 0.00271 -0.00297
O24 -0.00366 0.00387 0.00203
O25 0.00520 0.00697 -0.00460
O26 -0.00512 0.00555 0.00486
O27 -0.00161 -0.00942 0.00904
O28 0.00351 -0.00846 -0.00844
O29 -0.00257 -0.00108 0.00034
O30 0.00216 -0.00154 -0.00078
O31 -0.00148 -0.00224 0.00048
O32 0.00526 -0.00022 0.00323
O33 -0.00134 -0.00251 0.00103
O34 0.00021 -0.00172 0.00022
O35 0.00265 0.00321 0.00262
O36 -0.00332 0.00300 0.00286
K1 0.00067 -0.00153 0.00168
K2 0.00006 0.00054 0.00042
K3 0.00018 -0.00310 -0.00028
K4 0.00866 -0.00870 -0.00297
V1 0.20278 -0.08046 -0.21438
V2 -0.00260 0.00104 -0.00192
V3 -0.00164 -0.00172 0.00362
V4 -0.00572 0.00899 -0.00853
V5 0.00293 -0.00113 0.00515
V6 -0.00721 -0.00496 0.00522
V7 -0.00032 -0.00083 -0.00663
V8 0.01177 0.00000 -0.00091
V9 -0.00060 0.00095 -0.00138
V10 0.00076 0.00293 -0.00227
V11 -0.00289 0.00927 -0.00366
V12 0.00247 0.00749 0.00375
Rb1 -0.00010 0.00072 0.00031
Rb2 -0.00200 -0.00007 0.00032
Rb3 0.00147 -0.00127 0.00117
Rb4 -0.00101 0.00154 -0.00077
Ag1 -0.00028 -0.00142 0.00029
Ag2 -0.00369 -0.00059 -0.00004
Ag3 -0.00148 0.00032 0.00071
Ag4 0.00636 -0.00252 0.00703

O9 moved by -0.01283 0.00777 0.00000
O1 0.00934 -0.03640 -0.00582
O2 -0.00121 0.00658 0.00578
O3 -0.00462 -0.00638 0.00502
O4 -0.00025 -0.00189 -0.00399
O5 -0.02751 0.01544 0.00161
O6 0.00064 0.00190 0.00085
O7 -0.00009 0.00040 -0.00095
O8 0.01945 0.01250 0.01327
O9 0.21383 -0.06886 -0.23265
O10 0.00234 -0.00273 0.00136
O11 0.00585 0.00321 -0.00556
O12 0.00026 0.00117 -0.00359
O13 0.00044 0.00467 -0.00420
O14 -0.00424 0.00772 0.00633
O15 -0.00034 -0.00708 0.00336
O16 0.00454 -0.00473 -0.00371
O17 0.00136 -0.00021 0.00229
O18 0.00034 -0.00067 -0.00189
O19 0.00434 -0.00123 0.00043
O20 -0.00081 0.00014 0.00175
O21 -0.00280 -0.00237 -0.00017
O22 -0.00251 -0.00448 0.00044
O23 0.00195 0.00233 0.00041
O24 -0.00575 0.00320 0.00680
O25 0.00378 0.00439 -0.00399
O26 -0.00386 0.00579 0.00372
O27 -0.00516 -0.00203 0.00186
O28 0.00327 -0.00296 -0.00245
O29 -0.00394 0.00134 0.00215
O30 0.00433 0.00179 -0.00173
O31 0.00175 0.00004 -0.00213
O32 -0.00551 -0.00197 -0.00158
O33 -0.00216 -0.00252 0.00153
O34 0.00330 -0.00331 -0.00278
O35 0.00259 0.00199 -0.00181
O36 -0.00193 0.00224 -0.00370
K1 -0.00067 -0.00089 -0.00167
K2 -0.00006 0.00023 -0.00041
K3 -0.00018 0.00229 0.00027
K4 -0.00796 0.01011 0.00263
V1 -0.20073 0.07023 0.22436
V2 -0.00103 -0.00231 -0.00531
V3 -0.00206 -0.00082 -0.00282
V4 0.00929 -0.00772 0.01581
V5 0.00072 -0.00017 0.00209
V6 0.00192 -0.00471 -0.00523
V7 -0.00330 0.00206 -0.00058
V8 -0.00795 -0.00249 0.00017
V9 0.00429 0.00162 0.00060
V10 -0.00445 -0.00034 0.00305
V11 -0.00236 0.00044 0.00355
V12 0.00279 0.00219 -0.00365
Rb1 0.00295 0.00181 0.00110
Rb2 -0.00088 -0.00245 -0.00172
Rb3 0.00139 -0.00125 0.00024
Rb4 -0.00185 0.00099 -0.00064
Ag1 0.00266 0.00196 -0.00210
Ag2 0.00130 0.00005 0.00183
Ag3 -0.00089 0.00021 0.00109
Ag4 -0.00394 0.00193 -0.00893

O9 moved by 0.01283 0.00777 0.00000
O1 0.01380 0.01972 -0.02390
O2 0.00035 0.00380 0.00327
O3 -0.00432 -0.00464 0.00350
O4 0.00075 -0.00774 -0.00481
O5 0.01810 -0.01674 0.00746
O6 -0.00097 -0.00026 -0.00291
O7 0.00355 -0.00150 -0.00067
O8 -0.03231 -0.01663 -0.00290
O9 -0.19263 -0.02358 0.19441
O10 0.00288 -0.00265 -0.00055
O11 0.00391 0.00380 -0.00384
O12 -0.00331 0.00347 0.00774
O13 0.00049 0.00564 -0.00484
O14 -0.00277 0.00392 0.00459
O15 0.00349 0.00163 0.00698
O16 0.00450 -0.00608 -0.00456
O17 -0.00065 0.00155 0.00025
O18 0.00495 0.00343 0.00161
O19 0.00301 0.00027 -0.00239
O20 -0.00275 -0.00112 0.00018
O21 -0.00242 -0.00280 -0.00067
O22 0.01175 -0.00406 -0.00917
O23 0.00246 0.00284 -0.00525
O24 -0.00406 0.00386 0.00274
O25 0.00611 0.00897 -0.00550
O26 -0.00571 0.00945 0.00599
O27 -0.00257 -0.00826 0.00751
O28 0.00307 -0.00710 -0.00659
O29 -0.00351 0.00008 0.00062
O30 0.00285 -0.00036 -0.00115
O31 -0.00174 -0.00004 -0.00108
O32 0.00314 -0.00010 0.00293
O33 -0.00126 -0.00257 0.00091
O34 0.00036 -0.00188 0.00005
O35 0.00393 0.00321 0.00105
O36 -0.00622 0.00333 0.00253
K1 0.00070 -0.00126 0.00163
K2 0.00003 0.00033 0.00035
K3 0.00821 0.00883 -0.00277
K4 -0.00006 0.00383 0.00026
V1 0.16958 0.01232 -0.17498
V2 -0.00210 0.00114 -0.00162
V3 -0.00278 -0.00131 0.00496
V4 -0.00094 0.00841 -0.00802
V5 0.00213 -0.00110 0.00454
V6 -0.00803 -0.00491 0.00444
V7 -0.00269 -0.00586 -0.00510
V8 0.00940 -0.00010 -0.00387
V9 0.00019 -0.00085 -0.00090
V10 0.00078 -0.00169 -0.00131
V11 -0.00250 0.00735 -0.00189
V12 0.00254 0.00573 0.00216
Rb1 -0.00049 0.00044 0.00024
Rb2 -0.00156 -0.00036 0.00002
Rb3 0.00127 -0.00126 0.00083
Rb4 -0.00078 0.00061 -0.00038
Ag1 -0.00021 -0.00154 0.00033
Ag2 -0.00357 -0.00013 0.00006
Ag3 -0.00133 0.00033 0.00099
Ag4 0.00593 0.00020 0.00649

O9 moved by -0.01283 -0.00777 0.00000
O1 -0.00715 -0.00808 0.01347
O2 -0.00134 0.00655 0.00571
O3 -0.00467 -0.00674 0.00509
O4 0.00026 -0.00262 -0.00418
O5 -0.02244 0.01842 -0.00594
O6 0.00125 0.00244 0.00124
O7 0.00074 -0.00014 -0.00066
O8 0.02604 0.01648 0.00547
O9 0.18358 0.01319 -0.19116
O10 0.00236 -0.00256 0.00136
O11 0.00550 0.00327 -0.00501
O12 -0.00020 0.00157 -0.00511
O13 0.00051 0.00472 -0.00415
O14 -0.00401 0.00747 0.00625
O15 -0.00458 -0.01207 0.00196
O16 0.00447 -0.00528 -0.00402
O17 0.00037 0.00061 0.00141
O18 -0.00064 -0.00177 -0.00292
O19 0.00349 -0.00054 -0.00014
O20 -0.00154 -0.00051 0.00115
O21 -0.00282 -0.00241 -0.00015
O22 -0.00224 -0.00303 0.00025
O23 0.00104 0.00218 0.00264
O24 -0.00536 0.00321 0.00610
O25 0.00290 0.00248 -0.00312
O26 -0.00329 0.00199 0.00262
O27 -0.00423 -0.00317 0.00335
O28 0.00371 -0.00431 -0.00427
O29 -0.00302 0.00021 0.00189
O30 0.00367 0.00065 -0.00137
O31 0.00205 -0.00211 -0.00056
O32 -0.00341 -0.00206 -0.00126
O33 -0.00224 -0.00247 0.00166
O34 0.00314 -0.00314 -0.00260
O35 0.00132 0.00201 -0.00022
O36 0.00097 0.00187 -0.00335
K1 -0.00070 -0.00114 -0.00162
K2 -0.00003 0.00044 -0.00035
K3 -0.00757 -0.00871 0.00247
K4 0.00004 -0.00135 -0.00027
V1 -0.16543 -0.02008 0.18038
V2 -0.00152 -0.00242 -0.00559
V3 -0.00093 -0.00123 -0.00413
V4 0.00455 -0.00711 0.01524
V5 0.00148 -0.00020 0.00269
V6 0.00273 -0.00474 -0.00445
V7 -0.00100 0.00712 -0.00216
V8 -0.00562 -0.00242 0.00305
V9 0.00351 0.00334 0.00012
V10 -0.00447 0.00416 0.00208
V11 -0.00274 0.00231 0.00183
V12 0.00271 0.00391 -0.00209
Rb1 0.00333 0.00207 0.00116
Rb2 -0.00129 -0.00216 -0.00142
Rb3 0.00158 -0.00127 0.00058
Rb4 -0.00207 0.00191 -0.00103
Ag1 0.00257 0.00207 -0.00213
Ag2 0.00118 -0.00039 0.00173
Ag3 -0.00103 0.00021 0.00081
Ag4 -0.00349 -0.00065 -0.00833

O9 moved by -0.00472 0.00000 0.01424
O1 -0.00635 -0.04672 0.01395
O2 -0.00186 0.00863 0.00742
O3 -0.00515 -0.00840 0.00662
O4 -0.00061 -0.00328 -0.00526
O5 -0.04034 0.03218 -0.02694
O6 0.00248 0.00371 0.00395
O7 0.00116 -0.00077 0.00010
O8 0.02588 0.02853 0.03228
O9 0.31848 -0.05060 -0.45782
O10 0.00154 -0.00241 0.00082
O11 0.00604 0.00291 -0.00458
O12 0.00218 0.00159 -0.00664
O13 0.00071 0.00391 -0.00330
O14 -0.00430 0.00814 0.00708
O15 0.00601 0.00477 0.00185
O16 0.00427 -0.00189 -0.00248
O17 0.00449 -0.00204 0.00533
O18 0.00094 0.00014 -0.00104
O19 0.00296 -0.00034 0.00053
O20 0.00143 0.00179 0.00372
O21 -0.00259 -0.00204 0.00029
O22 -0.00325 -0.00378 -0.00017
O23 -0.00281 -0.00063 0.00758
O24 -0.00729 0.00276 0.00968
O25 0.00335 0.00312 -0.00371
O26 -0.00375 0.00354 0.00204
O27 -0.00334 -0.00500 0.00350
O28 0.00127 0.00242 0.00196
O29 -0.00418 0.00134 0.00149
O30 0.00314 0.00026 -0.00292
O31 -0.00157 0.00105 -0.00447
O32 -0.00484 -0.00183 -0.00201
O33 -0.00223 -0.00252 0.00222
O34 0.00413 -0.00388 -0.00418
O35 0.00423 0.00168 -0.00553
O36 0.00713 -0.00075 -0.00817
K1 -0.00067 -0.00040 -0.00448
K2 0.00027 0.00023 -0.00127
K3 -0.00129 0.00002 0.00244
K4 -0.00129 0.00127 0.00232
V1 -0.29085 0.04758 0.43500
V2 -0.00218 -0.00382 -0.00835
V3 0.00107 -0.00140 -0.00984
V4 0.00726 -0.01078 0.02530
V5 -0.00216 0.00030 -0.00109
V6 0.00218 -0.00574 -0.00594
V7 -0.00236 -0.00443 0.00504
V8 -0.01855 -0.00870 -0.00302
V9 0.00444 0.00256 0.00063
V10 -0.00351 0.00179 0.00726
V11 -0.00335 0.00425 0.00220
V12 0.00327 -0.00119 -0.00695
Rb1 0.00339 0.00194 0.00223
Rb2 -0.00038 -0.00325 -0.00189
Rb3 0.00122 -0.00152 -0.00100
Rb4 -0.00208 0.00192 -0.00108
Ag1 0.00408 0.00348 -0.00297
Ag2 -0.00002 0.00002 0.00276
Ag3 -0.00110 0.00052 -0.00022
Ag4 -0.00474 -0.00020 -0.01026

O9 moved by 0.00472 0.00000 -0.01424
O1 0.01302 0.05636 -0.02443
O2 0.00083 0.00179 0.00162
O3 -0.00383 -0.00299 0.00199
O4 0.00161 -0.00702 -0.00371
O5 0.03544 -0.02983 0.02728
O6 -0.00221 -0.00152 -0.00557
O7 0.00310 -0.00085 -0.00142
O8 -0.03164 -0.02813 -0.02922
O9 -0.30300 0.03951 0.43569
O10 0.00367 -0.00281 0.00018
O11 0.00341 0.00415 -0.00430
O12 -0.00563 0.00339 0.00901
O13 0.00029 0.00643 -0.00568
O14 -0.00249 0.00329 0.00379
O15 -0.00694 -0.01495 0.00716
O16 0.00471 -0.00943 -0.00609
O17 -0.00473 0.00419 -0.00364
O18 0.00338 0.00153 -0.00026
O19 0.00358 0.00005 -0.00302
O20 -0.00571 -0.00342 -0.00238
O21 -0.00265 -0.00315 -0.00110
O22 0.01264 -0.00329 -0.00863
O23 0.00633 0.00570 -0.01015
O24 -0.00215 0.00430 -0.00078
O25 0.00562 0.00823 -0.00487
O26 -0.00522 0.00778 0.00652
O27 -0.00349 -0.00633 0.00729
O28 0.00552 -0.01381 -0.01281
O29 -0.00234 -0.00106 0.00104
O30 0.00339 0.00003 0.00040
O31 0.00186 -0.00320 0.00278
O32 0.00447 -0.00038 0.00362
O33 -0.00127 -0.00251 0.00035
O34 -0.00058 -0.00117 0.00156
O35 0.00104 0.00351 0.00626
O36 -0.01218 0.00588 0.00722
K1 0.00064 -0.00199 0.00442
K2 -0.00027 0.00054 0.00126
K3 0.00150 -0.00051 -0.00251
K4 0.00151 0.00084 -0.00239
V1 0.27095 -0.05272 -0.40339
V2 -0.00135 0.00247 0.00101
V3 -0.00476 -0.00113 0.01056
V4 -0.00375 0.01195 -0.01773
V5 0.00575 -0.00157 0.00829
V6 -0.00744 -0.00393 0.00582
V7 -0.00133 0.00554 -0.01215
V8 0.02193 0.00609 0.00234
V9 -0.00072 0.00000 -0.00140
V10 -0.00025 0.00076 -0.00637
V11 -0.00193 0.00532 -0.00219
V12 0.00199 0.01080 0.00694
Rb1 -0.00050 0.00060 -0.00080
Rb2 -0.00246 0.00069 0.00047
Rb3 0.00162 -0.00103 0.00238
Rb4 -0.00078 0.00062 -0.00034
Ag1 -0.00162 -0.00284 0.00112
Ag2 -0.00230 -0.00055 -0.00096
Ag3 -0.00127 0.00003 0.00201
Ag4 0.00699 -0.00027 0.00790

O10 moved by 0.01283 -0.00777 0.00000
O1 0.00478 0.00711 -0.00697
O2 0.00644 -0.01980 -0.01327
O3 -0.00358 -0.00199 0.00367
O4 0.00061 -0.00667 -0.00535
O5 -0.00360 0.00275 -0.00181
O6 0.02436 0.01591 0.00667
O7 -0.02397 0.02107 -0.01317
O8 -0.00184 0.00036 0.00114
O9 -0.00446 -0.00347 0.00343
O10 -0.21224 0.04733 0.21896
O11 0.00219 0.00100 0.00526
O12 -0.00261 0.00215 0.00177
O13 -0.00222 -0.00301 -0.00112
O14 -0.00652 0.00943 0.00821
O15 -0.00081 -0.00400 0.00367
O16 0.00448 -0.00374 -0.00299
O17 0.00108 0.00048 0.00166
O18 0.00270 0.00126 -0.00077
O19 0.00695 -0.00163 0.00119
O20 -0.00402 -0.00309 -0.00023
O21 -0.00451 -0.00333 0.00168
O22 0.00478 -0.00357 -0.00410
O23 -0.00162 0.00257 0.00208
O24 -0.00368 0.00249 0.00571
O25 0.00525 0.00930 -0.00579
O26 -0.00449 0.00539 0.00395
O27 -0.00352 -0.00644 0.00511
O28 0.00684 -0.01202 -0.00363
O29 0.00159 -0.00346 0.00458
O30 0.00309 0.00026 -0.00143
O31 -0.00009 -0.00108 -0.00107
O32 -0.00125 -0.00286 -0.00214
O33 0.01300 0.00102 -0.00888
O34 0.00201 -0.00239 -0.00131
O35 0.00310 0.00232 -0.00078
O36 -0.00278 0.00232 -0.00590
K1 -0.00184 -0.00028 0.00000
K2 -0.00372 0.00005 -0.00145
K3 -0.00008 -0.00068 -0.00003
K4 -0.00026 0.00151 -0.00001
V1 0.00242 -0.00683 0.00240
V2 0.19064 -0.03788 -0.20063
V3 -0.00593 -0.01002 -0.01176
V4 0.00191 0.00117 0.00843
V5 0.00342 0.00411 0.00131
V6 -0.00452 -0.00440 -0.00198
V7 -0.00201 -0.00018 -0.00238
V8 0.00184 -0.00210 -0.00209
V9 -0.00564 0.00133 0.00634
V10 -0.00198 0.00157 0.00093
V11 0.00816 0.00183 -0.00149
V12 0.00075 0.01206 -0.00259
Rb1 0.00211 0.00124 0.00290
Rb2 -0.00159 -0.00244 0.00017
Rb3 0.00156 -0.00455 0.00079
Rb4 -0.00098 0.00168 -0.00046
Ag1 -0.00047 0.00275 0.00054
Ag2 -0.00121 0.00009 0.00099
Ag3 0.00742 -0.01099 -0.00307
Ag4 0.00454 -0.00101 0.00511

O10 moved by -0.01283 0.00777 0.00000
O1 0.00202 0.00431 -0.00389
O2 -0.00730 0.02995 0.02180
O3 -0.00540 -0.00937 0.00493
O4 0.00039 -0.00370 -0.00366
O5 -0.00070 -0.00110 0.00311
O6 -0.02370 -0.01352 -0.00836
O7 0.02779 -0.02232 0.01167
O8 -0.00467 -0.00064 0.00137
O9 -0.00496 -0.00360 0.00541
O10 0.21437 -0.05553 -0.20887
O11 0.00715 0.00615 -0.01411
O12 -0.00090 0.00288 0.00080
O13 0.00323 0.01336 -0.00785
O14 -0.00013 0.00181 0.00254
O15 -0.00019 -0.00635 0.00531
O16 0.00451 -0.00764 -0.00559
O17 -0.00138 0.00170 0.00001
O18 0.00155 0.00036 -0.00059
O19 -0.00037 0.00132 -0.00367
O20 -0.00029 0.00146 0.00157
O21 -0.00075 -0.00187 -0.00247
O22 0.00467 -0.00349 -0.00480
O23 0.00505 0.00244 -0.00460
O24 -0.00575 0.00458 0.00316
O25 0.00373 0.00206 -0.00280
O26 -0.00450 0.00598 0.00464
O27 -0.00325 -0.00490 0.00572
O28 -0.00001 0.00057 -0.00718
O29 -0.00812 0.00375 -0.00207
O30 0.00338 -0.00003 -0.00113
O31 0.00035 -0.00108 -0.00061
O32 0.00096 0.00070 0.00380
O33 -0.01666 -0.00610 0.01155
O34 0.00149 -0.00264 -0.00126
O35 0.00215 0.00288 0.00157
O36 -0.00243 0.00290 0.00509
K1 0.00183 -0.00211 -0.00002
K2 0.00374 0.00073 0.00146
K3 0.00007 -0.00008 0.00003
K4 0.00026 0.00088 0.00003
V1 0.00282 -0.00284 -0.00231
V2 -0.19011 0.03777 0.18420
V3 0.00220 0.00739 0.01235
V4 0.00169 0.00011 -0.00115
V5 0.00022 -0.00537 0.00586
V6 -0.00076 -0.00516 0.00196
V7 -0.00159 0.00147 -0.00479
V8 0.00186 -0.00045 0.00127
V9 0.00935 0.00119 -0.00713
V10 -0.00168 0.00098 -0.00010
V11 -0.01332 0.00776 0.00142
V12 0.00453 -0.00243 0.00263
Rb1 0.00075 0.00131 -0.00147
Rb2 -0.00128 -0.00011 -0.00157
Rb3 0.00127 0.00205 0.00062
Rb4 -0.00186 0.00086 -0.00094
Ag1 0.00281 -0.00219 -0.00233
Ag2 -0.00115 -0.00063 0.00082
Ag3 -0.01076 0.01305 0.00542
Ag4 -0.00223 0.00052 -0.00678

O10 moved by 0.01283 0.00777 0.00000
O1 0.00434 0.00683 -0.00668
O2 -0.01556 -0.03573 0.00935
O3 -0.00294 -0.00202 0.00376
O4 0.00055 -0.00602 -0.00524
O5 -0.00288 0.00188 -0.00104
O6 0.02299 0.00972 -0.00099
O7 -0.01622 0.01331 -0.01450
O8 -0.00159 0.00055 0.00132
O9 -0.00441 -0.00364 0.00368
O10 -0.19919 -0.03139 0.20164
O11 0.00291 0.00132 0.00185
O12 -0.00293 0.00221 0.00212
O13 -0.00020 0.00544 -0.00411
O14 -0.00398 0.00557 0.00589
O15 -0.00058 -0.00298 0.00234
O16 0.00479 -0.00210 -0.00151
O17 -0.00094 0.00204 0.00115
O18 0.00267 0.00196 -0.00138
O19 0.00836 -0.00147 0.00130
O20 -0.00264 -0.00055 0.00179
O21 -0.00365 -0.00329 0.00068
O22 0.00503 -0.00353 -0.00459
O23 0.00206 0.00277 0.00206
O24 -0.00441 0.00248 0.00646
O25 0.00527 0.00838 -0.00542
O26 -0.00446 0.00536 0.00402
O27 -0.00345 -0.00526 0.00481
O28 0.00287 -0.00684 -0.00455
O29 -0.00020 -0.00192 0.00314
O30 0.00192 -0.00080 -0.00226
O31 -0.00087 -0.00051 -0.00169
O32 -0.00170 -0.00277 -0.00169
O33 0.00918 -0.00253 -0.00691
O34 0.00198 -0.00241 -0.00122
O35 0.00339 0.00241 -0.00122
O36 -0.00305 0.00248 -0.00208
K1 -0.00132 -0.00049 -0.00020
K2 -0.00394 0.00078 -0.00157
K3 -0.00018 -0.00053 -0.00008
K4 -0.00007 0.00137 0.00035
V1 0.00208 -0.00619 0.00179
V2 0.19887 0.03837 -0.19754
V3 -0.00986 -0.00847 -0.01003
V4 0.00276 0.00116 0.00675
V5 0.00356 -0.00135 0.00179
V6 -0.00494 -0.00450 -0.00129
V7 -0.00156 -0.00135 -0.00095
V8 0.00238 -0.00424 -0.00267
V9 -0.00376 0.00122 0.00544
V10 -0.00104 0.00158 0.00147
V11 0.00802 0.00229 -0.00124
V12 0.00216 0.00680 -0.00372
Rb1 0.00195 0.00142 0.00254
Rb2 -0.00201 -0.00238 0.00027
Rb3 0.00644 0.00413 -0.00084
Rb4 -0.00112 0.00097 -0.00087
Ag1 -0.00034 0.00213 0.00032
Ag2 -0.00122 -0.00022 0.00127
Ag3 -0.00449 0.00837 0.00352
Ag4 0.00517 0.00020 0.00520

O10 moved by -0.01283 -0.00777 0.00000
O1 0.00244 0.00456 -0.00416
O2 0.01440 0.04561 -0.00005
O3 -0.00605 -0.00938 0.00484
O4 0.00044 -0.00433 -0.00374
O5 -0.00141 -0.00024 0.00238
O6 -0.02238 -0.00761 -0.00106
O7 0.02058 -0.01504 0.01335
O8 -0.00494 -0.00085 0.00118
O9 -0.00501 -0.00343 0.00519
O10 0.20183 0.02923 -0.19323
O11 0.00653 0.00577 -0.01074
O12 -0.00057 0.00282 0.00043
O13 0.00119 0.00488 -0.00487
O14 -0.00283 0.00588 0.00498
O15 -0.00041 -0.00739 0.00668
O16 0.00418 -0.00933 -0.00713
O17 0.00067 0.00011 0.00050
O18 0.00163 -0.00034 0.00008
O19 -0.00189 0.00119 -0.00383
O20 -0.00164 -0.00110 -0.00047
O21 -0.00160 -0.00193 -0.00149
O22 0.00439 -0.00354 -0.00425
O23 0.00146 0.00227 -0.00460
O24 -0.00502 0.00460 0.00239
O25 0.00370 0.00298 -0.00317
O26 -0.00453 0.00602 0.00457
O27 -0.00334 -0.00619 0.00606
O28 0.00390 -0.00452 -0.00631
O29 -0.00636 0.00223 -0.00065
O30 0.00462 0.00110 -0.00023
O31 0.00117 -0.00167 0.00005
O32 0.00143 0.00061 0.00337
O33 -0.01284 -0.00247 0.00959
O34 0.00153 -0.00262 -0.00135
O35 0.00185 0.00280 0.00205
O36 -0.00220 0.00273 0.00128
K1 0.00132 -0.00190 0.00020
K2 0.00399 -0.00004 0.00159
K3 0.00019 -0.00024 0.00008
K4 0.00008 0.00103 -0.00035
V1 0.00319 -0.00344 -0.00174
V2 -0.19953 -0.04124 0.18240
V3 0.00624 0.00596 0.01079
V4 0.00085 0.00013 0.00046
V5 0.00004 0.00011 0.00544
V6 -0.00029 -0.00515 0.00122
V7 -0.00207 0.00266 -0.00631
V8 0.00133 0.00175 0.00191
V9 0.00752 0.00131 -0.00628
V10 -0.00270 0.00094 -0.00070
V11 -0.01339 0.00744 0.00116
V12 0.00311 0.00281 0.00378
Rb1 0.00090 0.00110 -0.00115
Rb2 -0.00083 -0.00014 -0.00168
Rb3 -0.00396 -0.00730 0.00244
Rb4 -0.00174 0.00157 -0.00054
Ag1 0.00269 -0.00159 -0.00212
Ag2 -0.00115 -0.00030 0.00052
Ag3 0.00217 -0.00809 -0.00178
Ag4 -0.00290 -0.00078 -0.00699

O10 moved by -0.00472 0.00000 0.01424
O1 0.00128 0.00247 -0.00243
O2 -0.00163 0.05883 0.01999
O3 -0.00599 -0.00848 0.00392
O4 0.00007 -0.00174 -0.00194
O5 0.00060 -0.00254 0.00549
O6 -0.03896 -0.02398 -0.02781
O7 0.02412 -0.03064 0.03424
O8 -0.00369 0.00014 0.00225
O9 -0.00586 -0.00352 0.00462
O10 0.29494 -0.02070 -0.38972
O11 0.00892 0.00406 -0.01376
O12 -0.00055 0.00301 0.00134
O13 0.00201 0.01008 -0.00798
O14 -0.00164 0.00416 0.00315
O15 -0.00114 -0.01074 0.00898
O16 0.00544 -0.00559 -0.00543
O17 -0.00156 0.00193 -0.00138
O18 0.00150 -0.00003 -0.00037
O19 -0.00142 0.00111 -0.00430
O20 -0.00422 -0.00191 -0.00199
O21 -0.00035 -0.00144 -0.00359
O22 0.00437 -0.00351 -0.00387
O23 0.01213 0.00511 -0.00857
O24 -0.00338 0.00536 -0.00151
O25 0.00356 0.00171 -0.00219
O26 -0.00432 0.00683 0.00547
O27 -0.00389 -0.00874 0.00755
O28 0.00982 -0.01401 -0.00815
O29 -0.00618 0.00189 -0.00016
O30 0.00736 0.00248 0.00237
O31 0.00273 -0.00262 0.00164
O32 0.00005 0.00020 0.00423
O33 -0.01584 -0.00425 0.00919
O34 0.00184 -0.00283 -0.00100
O35 0.00084 0.00311 0.00384
O36 -0.00649 0.00620 0.01023
K1 0.00170 -0.00208 0.00091
K2 0.00184 0.00039 0.00244
K3 -0.00013 -0.00039 -0.00084
K4 -0.00003 0.00111 -0.00142
V1 0.00203 -0.00156 -0.00466
V2 -0.26726 0.00641 0.35883
V3 0.00290 0.00965 0.02189
V4 0.00390 0.00025 -0.00713
V5 0.00128 -0.00272 0.00991
V6 -0.00017 -0.00562 0.00153
V7 -0.00212 0.00494 -0.00851
V8 0.00087 -0.00240 0.00129
V9 0.00854 0.00224 -0.00789
V10 -0.00505 0.00026 -0.00336
V11 -0.02381 0.01555 -0.00462
V12 0.00275 0.00688 0.00928
Rb1 0.00094 0.00064 -0.00401
Rb2 -0.00049 0.00064 -0.00194
Rb3 -0.00026 -0.00097 0.00322
Rb4 -0.00196 0.00063 -0.00107
Ag1 0.00410 -0.00330 -0.00288
Ag2 -0.00061 -0.00049 -0.00010
Ag3 -0.00128 -0.00044 0.00336
Ag4 -0.00214 -0.00100 -0.00660

O10 moved by 0.00472 0.00000 -0.01424
O1 0.00555 0.00899 -0.00848
O2 0.00039 -0.05029 -0.01125
O3 -0.00298 -0.00282 0.00465
O4 0.00093 -0.00863 -0.00707
O5 -0.00488 0.00419 -0.00421
O6 0.03994 0.02679 0.02708
O7 -0.02046 0.02979 -0.03633
O8 -0.00280 -0.00042 0.00027
O9 -0.00353 -0.00355 0.00404
O10 -0.31436 0.01728 0.41768
O11 0.00042 0.00293 0.00522
O12 -0.00300 0.00200 0.00125
O13 -0.00104 0.00012 -0.00095
O14 -0.00514 0.00723 0.00766
O15 0.00013 0.00038 0.00001
O16 0.00355 -0.00572 -0.00310
O17 0.00128 0.00024 0.00304
O18 0.00278 0.00166 -0.00099
O19 0.00804 -0.00144 0.00185
O20 -0.00007 0.00027 0.00334
O21 -0.00494 -0.00379 0.00284
O22 0.00506 -0.00356 -0.00500
O23 -0.00880 -0.00011 0.00611
O24 -0.00605 0.00168 0.01044
O25 0.00542 0.00969 -0.00642
O26 -0.00466 0.00454 0.00312
O27 -0.00289 -0.00260 0.00327
O28 -0.00309 0.00274 -0.00271
O29 -0.00034 -0.00161 0.00267
O30 -0.00089 -0.00223 -0.00493
O31 -0.00246 0.00045 -0.00331
O32 -0.00036 -0.00239 -0.00262
O33 0.01230 -0.00077 -0.00668
O34 0.00166 -0.00219 -0.00155
O35 0.00442 0.00209 -0.00306
O36 0.00125 -0.00095 -0.01106
K1 -0.00174 -0.00031 -0.00093
K2 -0.00193 0.00038 -0.00246
K3 0.00014 -0.00038 0.00085
K4 0.00003 0.00128 0.00145
V1 0.00314 -0.00813 0.00484
V2 0.28878 -0.00907 -0.39376
V3 -0.00654 -0.01232 -0.02144
V4 -0.00030 0.00105 0.01444
V5 0.00238 0.00155 -0.00280
V6 -0.00512 -0.00397 -0.00160
V7 -0.00151 -0.00367 0.00134
V8 0.00288 -0.00016 -0.00214
V9 -0.00487 0.00027 0.00719
V10 0.00138 0.00228 0.00418
V11 0.01900 -0.00605 0.00438
V12 0.00256 0.00266 -0.00936
Rb1 0.00194 0.00190 0.00549
Rb2 -0.00238 -0.00320 0.00054
Rb3 0.00300 -0.00177 -0.00176
Rb4 -0.00089 0.00191 -0.00033
Ag1 -0.00183 0.00395 0.00114
Ag2 -0.00175 -0.00004 0.00191
Ag3 -0.00141 0.00139 -0.00133
Ag4 0.00462 0.00044 0.00534

O12 moved by 0.01283 -0.00777 0.00000
O1 0.00475 0.00943 -0.00626
O2 -0.00039 0.00690 0.00575
O3 -0.00339 -0.00452 0.00302
O4 -0.00104 -0.00265 -0.00255
O5 0.00146 -0.00117 0.00324
O6 0.00180 0.00161 -0.00097
O7 0.00402 -0.00211 0.00045
O8 0.02250 0.01748 0.00917
O9 -0.00716 -0.00294 0.00759
O10 0.00181 -0.00290 0.00096
O11 0.00281 0.00374 -0.00220
O12 -0.23378 0.03928 0.21177
O13 0.00054 0.00503 -0.00477
O14 -0.00299 0.00427 0.00443
O15 -0.00006 -0.00149 0.00290
O16 0.01564 -0.02796 -0.02320
O17 -0.02898 0.02100 -0.01256
O18 0.00136 -0.00069 -0.00333
O19 0.00161 0.00165 -0.00369
O20 -0.00266 -0.00100 0.00019
O21 -0.00399 -0.00573 0.01000
O22 0.00511 -0.00436 -0.01013
O23 0.00196 0.00251 -0.00148
O24 -0.00427 0.00349 0.00413
O25 0.00421 0.00626 -0.00484
O26 -0.00267 0.00060 0.00531
O27 -0.00682 -0.01495 0.00929
O28 0.00339 -0.00579 -0.00564
O29 -0.00337 0.00013 0.00103
O30 0.00090 -0.00221 -0.00256
O31 0.00382 -0.00358 0.00175
O32 0.00038 -0.00088 0.00073
O33 -0.00149 -0.00286 0.00042
O34 0.00285 -0.00316 -0.00057
O35 0.01668 0.00759 -0.00864
O36 -0.00246 0.00259 -0.00007
K1 -0.00014 -0.00258 0.00102
K2 -0.00116 0.00269 0.00099
K3 0.00497 -0.00161 0.00797
K4 0.00061 0.00146 0.00029
V1 -0.00406 -0.01418 -0.01099
V2 -0.00234 -0.00119 -0.00547
V3 -0.00182 -0.00321 0.00205
V4 -0.00005 0.00154 0.00156
V5 0.01432 -0.00231 0.00099
V6 -0.00290 -0.00466 0.00515
V7 -0.00802 -0.00029 0.00305
V8 0.21001 -0.03333 -0.19117
V9 0.00164 0.00092 0.00050
V10 -0.00293 0.00747 -0.00142
V11 -0.00050 0.00949 -0.00251
V12 0.00276 0.00512 0.00060
Rb1 0.00137 -0.00254 0.00086
Rb2 -0.00365 -0.00021 -0.00080
Rb3 0.00213 -0.00110 0.00308
Rb4 -0.00167 0.00158 -0.00069
Ag1 -0.00178 -0.00068 -0.00210
Ag2 0.00160 -0.00483 -0.00143
Ag3 -0.00131 0.00049 0.00084
Ag4 0.00086 -0.00060 -0.00104

O12 moved by -0.01283 0.00777 0.00000
O1 0.00203 0.00196 -0.00459
O2 -0.00063 0.00344 0.00322
O3 -0.00560 -0.00689 0.00559
O4 0.00194 -0.00750 -0.00633
O5 -0.00581 0.00284 -0.00196
O6 -0.00152 0.00058 -0.00067
O7 0.00028 0.00046 -0.00179
O8 -0.02931 -0.01800 -0.00668
O9 -0.00219 -0.00412 0.00122
O10 0.00344 -0.00231 -0.00015
O11 0.00661 0.00332 -0.00667
O12 0.23438 -0.03115 -0.21922
O13 0.00045 0.00525 -0.00419
O14 -0.00381 0.00716 0.00644
O15 -0.00094 -0.00885 0.00609
O16 -0.00687 0.01673 0.01514
O17 0.02920 -0.01916 0.01441
O18 0.00292 0.00231 0.00200
O19 0.00491 -0.00194 0.00119
O20 -0.00159 -0.00060 0.00117
O21 -0.00115 0.00046 -0.01075
O22 0.00428 -0.00272 0.00128
O23 0.00155 0.00252 -0.00107
O24 -0.00515 0.00358 0.00472
O25 0.00477 0.00511 -0.00373
O26 -0.00630 0.01076 0.00327
O27 0.00000 0.00351 0.00156
O28 0.00340 -0.00562 -0.00521
O29 -0.00311 0.00013 0.00151
O30 0.00562 0.00247 0.00003
O31 -0.00351 0.00138 -0.00338
O32 -0.00064 -0.00129 0.00094
O33 -0.00204 -0.00216 0.00218
O34 0.00068 -0.00188 -0.00203
O35 -0.01129 -0.00231 0.00935
O36 -0.00281 0.00262 -0.00071
K1 0.00014 0.00019 -0.00103
K2 0.00116 -0.00192 -0.00099
K3 -0.00495 0.00078 -0.00819
K4 -0.00062 0.00094 -0.00030
V1 0.00934 0.00459 0.01122
V2 -0.00128 -0.00009 -0.00173
V3 -0.00187 0.00069 -0.00129
V4 0.00370 -0.00034 0.00562
V5 -0.01078 0.00106 0.00624
V6 -0.00233 -0.00499 -0.00526
V7 0.00439 0.00160 -0.01028
V8 -0.21127 0.02900 0.20012
V9 0.00204 0.00164 -0.00134
V10 -0.00080 -0.00489 0.00224
V11 -0.00476 0.00015 0.00250
V12 0.00245 0.00453 -0.00057
Rb1 0.00153 0.00504 0.00053
Rb2 0.00081 -0.00231 -0.00059
Rb3 0.00072 -0.00143 -0.00169
Rb4 -0.00118 0.00095 -0.00074
Ag1 0.00411 0.00121 0.00030
Ag2 -0.00324 0.00337 0.00286
Ag3 -0.00104 0.00006 0.00095
Ag4 0.00150 0.00006 -0.00076

O12 moved by 0.01283 0.00777 0.00000
O1 0.00525 0.00958 -0.00624
O2 0.00043 0.00897 0.00765
O3 -0.00365 -0.00464 0.00313
O4 0.00001 -0.00477 -0.00371
O5 0.00294 -0.00094 0.00336
O6 0.00224 0.00183 -0.00081
O7 0.00181 0.00015 -0.00014
O8 0.02373 0.01246 0.00245
O9 -0.00576 -0.00332 0.00708
O10 0.00140 -0.00284 0.00139
O11 0.00367 0.00358 -0.00339
O12 -0.23647 -0.03907 0.21796
O13 0.00034 0.00579 -0.00508
O14 -0.00310 0.00485 0.00455
O15 0.00011 -0.00222 0.00323
O16 -0.00598 -0.04949 -0.00147
O17 -0.02220 0.01550 -0.01580
O18 0.00085 -0.00092 -0.00314
O19 0.00248 0.00089 -0.00308
O20 -0.00355 -0.00200 -0.00058
O21 -0.00424 -0.00553 0.00708
O22 0.00480 -0.00421 -0.00677
O23 0.00200 0.00246 -0.00195
O24 -0.00424 0.00344 0.00415
O25 0.00431 0.00739 -0.00625
O26 -0.00499 0.00452 0.00523
O27 -0.00477 -0.00570 0.00603
O28 0.00345 -0.00585 -0.00560
O29 -0.00415 0.00070 0.00049
O30 0.00245 0.00024 -0.00048
O31 0.00277 -0.00265 0.00080
O32 0.00071 0.00005 0.00023
O33 -0.00110 -0.00280 -0.00014
O34 0.00210 -0.00310 0.00020
O35 0.01454 0.00396 -0.00746
O36 -0.00231 0.00257 -0.00040
K1 -0.00062 -0.00256 0.00120
K2 -0.00118 0.00244 0.00103
K3 0.00444 -0.00048 0.00745
K4 0.00043 0.00077 -0.00020
V1 -0.00669 -0.01333 -0.01124
V2 -0.00198 -0.00388 -0.00632
V3 -0.00243 -0.00276 0.00189
V4 -0.00058 0.00100 0.00199
V5 0.01513 -0.00194 0.00215
V6 -0.00213 -0.00430 0.00355
V7 -0.00713 -0.00010 0.00254
V8 0.22919 0.05064 -0.20603
V9 0.00177 -0.00057 0.00194
V10 -0.00226 0.00334 -0.00251
V11 -0.00104 0.00371 -0.00139
V12 0.00352 0.00526 0.00112
Rb1 0.00589 0.00797 -0.00150
Rb2 -0.00316 -0.00040 -0.00093
Rb3 0.00204 -0.00091 0.00286
Rb4 -0.00145 0.00144 -0.00035
Ag1 -0.00225 0.00003 -0.00230
Ag2 -0.00488 0.00607 0.00250
Ag3 -0.00127 0.00018 0.00115
Ag4 0.00078 -0.00049 -0.00114

O12 moved by -0.01283 -0.00777 0.00000
O1 0.00155 0.00184 -0.00461
O2 -0.00141 0.00144 0.00139
O3 -0.00533 -0.00676 0.00547
O4 0.00099 -0.00559 -0.00527
O5 -0.00721 0.00259 -0.00204
O6 -0.00192 0.00037 -0.00082
O7 0.00246 -0.00176 -0.00119
O8 -0.03060 -0.01276 0.00036
O9 -0.00357 -0.00372 0.00176
O10 0.00384 -0.00237 -0.00056
O11 0.00575 0.00349 -0.00547
O12 0.23763 0.04117 -0.22550
O13 0.00065 0.00458 -0.00391
O14 -0.00369 0.00658 0.00630
O15 -0.00111 -0.00812 0.00575
O16 0.01513 0.03875 -0.00747
O17 0.02195 -0.01332 0.01732
O18 0.00342 0.00253 0.00179
O19 0.00404 -0.00117 0.00056
O20 -0.00076 0.00035 0.00189
O21 -0.00101 0.00029 -0.00786
O22 0.00460 -0.00285 -0.00206
O23 0.00152 0.00257 -0.00061
O24 -0.00518 0.00363 0.00471
O25 0.00467 0.00400 -0.00236
O26 -0.00398 0.00681 0.00336
O27 -0.00201 -0.00565 0.00480
O28 0.00334 -0.00557 -0.00526
O29 -0.00237 -0.00042 0.00202
O30 0.00405 0.00005 -0.00203
O31 -0.00245 0.00045 -0.00243
O32 -0.00100 -0.00221 0.00139
O33 -0.00242 -0.00223 0.00271
O34 0.00142 -0.00193 -0.00279
O35 -0.00915 0.00123 0.00815
O36 -0.00293 0.00264 -0.00042
K1 0.00061 0.00015 -0.00120
K2 0.00119 -0.00165 -0.00103
K3 -0.00439 -0.00022 -0.00761
K4 -0.00043 0.00162 0.00020
V1 0.01184 0.00368 0.01141
V2 -0.00166 0.00253 -0.00093
V3 -0.00128 0.00021 -0.00112
V4 0.00420 0.00028 0.00524
V5 -0.01141 0.00060 0.00510
V6 -0.00310 -0.00535 -0.00362
V7 0.00347 0.00140 -0.00973
V8 -0.23053 -0.05172 0.21581
V9 0.00195 0.00310 -0.00271
V10 -0.00146 -0.00077 0.00332
V11 -0.00420 0.00588 0.00134
V12 0.00174 0.00441 -0.00105
Rb1 -0.00275 -0.00480 0.00271
Rb2 0.00030 -0.00212 -0.00048
Rb3 0.00081 -0.00160 -0.00145
Rb4 -0.00140 0.00108 -0.00105
Ag1 0.00455 0.00051 0.00047
Ag2 0.00254 -0.00648 -0.00069
Ag3 -0.00108 0.00034 0.00065
Ag4 0.00157 -0.00005 -0.00066

O12 moved by -0.00472 0.00000 0.01424
O1 0.00163 0.00203 -0.00494
O2 0.00042 0.00569 0.00332
O3 -0.00611 -0.00856 0.00700
O4 0.00134 -0.00597 -0.00596
O5 -0.00788 0.00332 -0.00307
O6 -0.00060 0.00145 0.00047
O7 0.00036 0.00031 -0.00310
O8 -0.04161 -0.02814 -0.03013
O9 0.00226 -0.00226 -0.00244
O10 0.00375 -0.00218 0.00040
O11 0.00684 0.00333 -0.00741
O12 0.34125 0.00911 -0.43946
O13 0.00049 0.00174 -0.00264
O14 -0.00435 0.00839 0.00779
O15 -0.00123 -0.00926 0.00663
O16 -0.00193 0.04956 0.01014
O17 0.02542 -0.02726 0.03688
O18 0.00252 0.00219 0.00268
O19 0.00484 -0.00237 0.00296
O20 0.00181 0.00210 0.00451
O21 0.00165 -0.00144 -0.00994
O22 0.00148 -0.00120 0.00489
O23 0.00118 0.00295 0.00398
O24 -0.00523 0.00368 0.00535
O25 0.00351 0.00068 -0.00079
O26 -0.00193 0.00188 0.00198
O27 -0.00131 0.00005 0.00150
O28 0.00344 -0.00476 -0.00440
O29 -0.00094 -0.00137 0.00338
O30 0.00328 0.00032 -0.00254
O31 -0.00265 0.00047 -0.00235
O32 -0.00104 -0.00192 0.00114
O33 -0.00321 -0.00189 0.00412
O34 0.00273 -0.00158 -0.00518
O35 -0.01235 -0.00035 0.00806
O36 -0.00271 0.00270 -0.00017
K1 0.00102 0.00099 -0.00146
K2 0.00190 -0.00321 -0.00165
K3 0.00298 -0.00194 0.00989
K4 -0.00077 0.00050 -0.00042
V1 0.00949 0.00532 0.01948
V2 -0.00234 -0.00198 -0.00183
V3 -0.00029 0.00155 -0.00584
V4 0.00434 -0.00076 0.00591
V5 -0.02200 0.00712 0.00040
V6 0.00005 -0.00548 -0.01034
V7 0.00500 0.00229 -0.01171
V8 -0.31891 -0.01299 0.40104
V9 0.00218 0.00535 -0.00472
V10 -0.00238 0.00190 0.00689
V11 -0.00395 0.00251 0.00516
V12 -0.00038 0.00351 -0.00366
Rb1 0.00065 0.00205 0.00353
Rb2 0.00102 -0.00224 0.00035
Rb3 0.00083 -0.00214 -0.00423
Rb4 -0.00183 0.00162 -0.00217
Ag1 0.00302 0.00071 0.00137
Ag2 0.00463 -0.00614 0.00273
Ag3 -0.00062 0.00040 0.00013
Ag4 0.00122 -0.00037 -0.00151

O12 moved by 0.00472 0.00000 -0.01424
O1 0.00513 0.00930 -0.00588
O2 -0.00144 0.00459 0.00561
O3 -0.00290 -0.00284 0.00162
O4 -0.00036 -0.00432 -0.00298
O5 0.00351 -0.00163 0.00435
O6 0.00085 0.00070 -0.00214
O7 0.00391 -0.00193 0.00175
O8 0.03453 0.02731 0.03179
O9 -0.01159 -0.00480 0.01121
O10 0.00153 -0.00302 0.00039
O11 0.00262 0.00374 -0.00150
O12 -0.31785 -0.00413 0.41649
O13 0.00050 0.00857 -0.00634
O14 -0.00244 0.00302 0.00307
O15 0.00023 -0.00113 0.00239
O16 0.01098 -0.05931 -0.01855
O17 -0.02512 0.02879 -0.03453
O18 0.00180 -0.00053 -0.00397
O19 0.00169 0.00207 -0.00544
O20 -0.00608 -0.00372 -0.00316
O21 -0.00687 -0.00368 0.00885
O22 0.00793 -0.00589 -0.01373
O23 0.00232 0.00208 -0.00655
O24 -0.00419 0.00339 0.00350
O25 0.00547 0.01070 -0.00778
O26 -0.00699 0.00941 0.00661
O27 -0.00545 -0.01127 0.00930
O28 0.00335 -0.00665 -0.00644
O29 -0.00557 0.00164 -0.00085
O30 0.00325 -0.00002 0.00002
O31 0.00295 -0.00266 0.00071
O32 0.00076 -0.00025 0.00054
O33 -0.00030 -0.00313 -0.00153
O34 0.00078 -0.00344 0.00257
O35 0.01764 0.00556 -0.00719
O36 -0.00256 0.00251 -0.00062
K1 -0.00101 -0.00337 0.00146
K2 -0.00187 0.00392 0.00163
K3 -0.00347 0.00124 -0.01090
K4 0.00077 0.00191 0.00041
V1 -0.00420 -0.01487 -0.01924
V2 -0.00128 0.00074 -0.00532
V3 -0.00339 -0.00403 0.00662
V4 -0.00069 0.00198 0.00130
V5 0.02523 -0.00835 0.00704
V6 -0.00532 -0.00417 0.01022
V7 -0.00860 -0.00099 0.00439
V8 0.29587 0.00982 -0.37509
V9 0.00153 -0.00283 0.00389
V10 -0.00136 0.00068 -0.00604
V11 -0.00135 0.00702 -0.00511
V12 0.00561 0.00613 0.00371
Rb1 0.00232 0.00069 -0.00217
Rb2 -0.00383 -0.00030 -0.00174
Rb3 0.00200 -0.00040 0.00558
Rb4 -0.00102 0.00090 0.00075
Ag1 -0.00060 -0.00016 -0.00316
Ag2 -0.00674 0.00539 -0.00117
Ag3 -0.00174 0.00013 0.00166
Ag4 0.00115 -0.00016 -0.00029

K1 moved by 0.01283 -0.00777 0.00000
O1 0.00517 0.00490 -0.00658
O2 -0.00278 0.00559 0.00418
O3 -0.00423 -0.00349 0.00393
O4 0.00021 -0.00465 -0.00424
O5 -0.00332 0.00183 -0.00050
O6 -0.00194 0.00011 -0.00056
O7 -0.00356 0.00406 -0.00457
O8 0.00109 0.00004 0.00172
O9 -0.00390 -0.00364 0.00366
O10 0.00055 -0.00207 0.00175
O11 0.01127 -0.00989 -0.00393
O12 -0.00130 0.00211 0.00115
O13 -0.00223 0.00329 -0.00456
O14 -0.00093 0.00162 0.00392
O15 -0.00065 -0.00567 0.00470
O16 0.00483 -0.00569 -0.00463
O17 0.00293 -0.00094 0.00228
O18 0.00214 0.00055 -0.00074
O19 0.00890 -0.00323 0.00303
O20 -0.00402 -0.00268 -0.00086
O21 -0.00371 -0.00293 0.00030
O22 0.00528 -0.00368 -0.00438
O23 0.00055 0.00289 0.00042
O24 -0.00263 0.00446 0.00397
O25 0.00465 0.00632 -0.00430
O26 -0.00457 0.00652 0.00460
O27 -0.00544 -0.00671 0.00772
O28 0.00270 -0.00790 -0.00476
O29 -0.00237 -0.00050 0.00210
O30 0.00591 0.00287 0.00160
O31 0.00092 -0.00173 -0.00010
O32 -0.00047 -0.00105 0.00087
O33 -0.00128 -0.00202 0.00035
O34 0.00233 -0.00233 -0.00140
O35 0.00260 0.00253 0.00033
O36 -0.00293 0.00283 -0.00050
K1 -0.02873 0.02754 0.00431
K2 -0.00077 -0.00196 0.00037
K3 -0.00014 -0.00058 -0.00036
K4 -0.00030 0.00147 -0.00067
V1 0.00160 -0.00636 0.00587
V2 0.00979 -0.00390 -0.00083
V3 -0.00009 -0.01168 -0.00833
V4 0.00261 -0.00036 0.00416
V5 0.00650 0.00441 0.00381
V6 -0.00740 0.00164 -0.00096
V7 -0.00223 0.00146 -0.00382
V8 -0.00388 0.00063 -0.00235
V9 0.00066 0.00084 0.00012
V10 -0.00407 0.00009 -0.00097
V11 0.00757 -0.00221 -0.00962
V12 0.00384 0.00921 -0.00085
Rb1 0.00183 0.00106 0.00089
Rb2 -0.00079 -0.00243 -0.00005
Rb3 0.00133 -0.00124 0.00073
Rb4 -0.00105 0.00106 -0.00064
Ag1 0.00142 0.00214 0.00004
Ag2 -0.00072 0.00025 0.00044
Ag3 0.00148 -0.00242 0.00399
Ag4 0.00177 -0.00037 -0.00122

K1 moved by -0.01283 0.00777 0.00000
O1 0.00160 0.00654 -0.00431
O2 0.00182 0.00478 0.00483
O3 -0.00475 -0.00790 0.00465
O4 0.00079 -0.00571 -0.00475
O5 -0.00100 -0.00018 0.00182
O6 0.00179 0.00240 -0.00105
O7 0.00786 -0.00570 0.00325
O8 -0.00761 -0.00025 0.00075
O9 -0.00551 -0.00343 0.00517
O10 0.00470 -0.00314 -0.00095
O11 -0.00112 0.01592 -0.00527
O12 -0.00220 0.00292 0.00140
O13 0.00319 0.00701 -0.00443
O14 -0.00582 0.00979 0.00703
O15 -0.00035 -0.00469 0.00429
O16 0.00415 -0.00567 -0.00396
O17 -0.00311 0.00316 -0.00062
O18 0.00216 0.00109 -0.00058
O19 -0.00247 0.00304 -0.00552
O20 -0.00029 0.00102 0.00216
O21 -0.00153 -0.00228 -0.00111
O22 0.00413 -0.00338 -0.00446
O23 0.00296 0.00214 -0.00300
O24 -0.00677 0.00264 0.00490
O25 0.00433 0.00506 -0.00429
O26 -0.00441 0.00487 0.00400
O27 -0.00138 -0.00468 0.00318
O28 0.00408 -0.00347 -0.00610
O29 -0.00413 0.00076 0.00044
O30 0.00064 -0.00256 -0.00408
O31 -0.00061 -0.00046 -0.00154
O32 0.00017 -0.00114 0.00079
O33 -0.00222 -0.00301 0.00220
O34 0.00119 -0.00271 -0.00117
O35 0.00264 0.00268 0.00048
O36 -0.00231 0.00238 -0.00032
K1 0.02834 -0.02945 -0.00412
K2 0.00076 0.00272 -0.00037
K3 0.00014 -0.00019 0.00036
K4 0.00030 0.00093 0.00067
V1 0.00370 -0.00336 -0.00578
V2 -0.01354 0.00266 -0.00638
V3 -0.00362 0.00931 0.00929
V4 0.00101 0.00164 0.00307
V5 -0.00287 -0.00559 0.00340
V6 0.00214 -0.01136 0.00083
V7 -0.00140 -0.00017 -0.00340
V8 0.00754 -0.00324 0.00160
V9 0.00303 0.00171 -0.00090
V10 0.00033 0.00244 0.00175
V11 -0.01276 0.01173 0.00945
V12 0.00149 0.00044 0.00084
Rb1 0.00104 0.00146 0.00051
Rb2 -0.00207 -0.00008 -0.00137
Rb3 0.00153 -0.00130 0.00068
Rb4 -0.00181 0.00146 -0.00076
Ag1 0.00096 -0.00161 -0.00184
Ag2 -0.00164 -0.00078 0.00136
Ag3 -0.00380 0.00291 -0.00212
Ag4 0.00059 -0.00017 -0.00057

K1 moved by -0.00472 0.00000 0.01424
O1 0.00140 0.00787 -0.00728
O2 -0.00006 0.00579 0.00590
O3 -0.00477 -0.00753 0.00548
O4 0.00024 -0.00477 -0.00510
O5 -0.00575 0.00374 -0.00216
O6 0.00318 0.00240 0.00329
O7 0.00533 -0.00361 0.00189
O8 -0.00214 0.00248 0.00295
O9 -0.00312 -0.00359 0.00072
O10 0.00309 -0.00295 0.00092
O11 0.00186 0.00880 -0.00259
O12 -0.00038 0.00282 -0.00007
O13 0.00095 0.00457 -0.00309
O14 -0.00535 0.00355 0.00377
O15 -0.00076 -0.00559 0.00389
O16 0.00421 -0.00385 -0.00311
O17 0.00291 -0.00018 0.00490
O18 -0.00147 -0.00211 -0.00349
O19 0.00438 -0.00265 0.00065
O20 0.00104 0.00197 0.00323
O21 -0.00214 -0.00226 0.00010
O22 0.00628 -0.00348 -0.00814
O23 0.00312 0.00221 -0.00262
O24 -0.00770 -0.00189 0.00630
O25 0.00451 0.00586 -0.00494
O26 -0.00447 0.00552 0.00365
O27 -0.00083 -0.00730 0.00431
O28 0.00601 -0.00405 -0.00655
O29 -0.00444 0.00174 -0.00040
O30 0.00207 -0.00146 -0.00292
O31 -0.00114 -0.00045 -0.00246
O32 -0.00144 -0.00173 -0.00081
O33 -0.00189 -0.00212 0.00108
O34 0.00162 -0.00291 -0.00149
O35 0.00287 0.00232 -0.00094
O36 -0.00238 0.00289 -0.00175
K1 0.01516 -0.00135 -0.03145
K2 0.00059 0.00039 -0.00143
K3 -0.00054 -0.00038 0.00138
K4 -0.00063 0.00120 0.00169
V1 0.00692 -0.01273 0.01416
V2 -0.00676 -0.00021 -0.00815
V3 -0.00880 0.00771 0.00034
V4 0.00357 -0.00096 0.00736
V5 -0.00316 -0.00109 -0.00092
V6 0.00179 0.00320 0.01431
V7 -0.00005 0.00225 0.00015
V8 -0.00504 -0.01015 -0.00040
V9 0.00316 0.00067 0.00179
V10 -0.00055 0.00186 0.00257
V11 -0.00911 0.01155 0.00299
V12 -0.00389 -0.00201 0.00298
Rb1 0.00149 0.00131 0.00108
Rb2 -0.00116 -0.00157 -0.00133
Rb3 0.00171 -0.00096 0.00007
Rb4 -0.00137 0.00121 -0.00032
Ag1 0.00263 0.00123 -0.00194
Ag2 -0.00172 -0.00042 0.00197
Ag3 0.00026 -0.00069 -0.00016
Ag4 0.00064 -0.00011 0.00016

K2 moved by 0.01283 -0.00777 0.00000
O1 0.00371 0.00720 -0.00629
O2 -0.00172 0.00672 0.00463
O3 -0.00271 -0.00569 0.00382
O4 0.00043 -0.00537 -0.00457
O5 -0.00207 0.00065 0.00082
O6 -0.00078 0.00072 -0.00146
O7 0.00169 -0.00173 -0.00034
O8 0.00022 0.00231 0.00339
O9 -0.00469 -0.00345 0.00476
O10 -0.00127 -0.00318 0.00082
O11 0.00688 0.00414 -0.00511
O12 -0.00425 0.00263 0.00410
O13 -0.00005 0.00398 -0.00431
O14 -0.00319 0.00629 0.00582
O15 -0.00083 -0.00482 0.00406
O16 0.01063 -0.00842 -0.00655
O17 -0.00437 0.00462 -0.00255
O18 0.00185 0.00098 -0.00110
O19 0.00354 0.00052 -0.00164
O20 -0.00614 -0.00233 -0.00084
O21 -0.00643 -0.00278 0.00003
O22 0.00478 -0.00340 -0.00424
O23 0.00189 0.00266 -0.00147
O24 0.00083 -0.00808 0.00543
O25 0.00473 0.00566 -0.00428
O26 -0.00382 0.00390 0.00434
O27 -0.00364 -0.00603 0.00565
O28 0.00215 -0.00209 -0.00391
O29 0.00032 -0.00210 0.00598
O30 0.00497 0.00008 0.00100
O31 -0.00052 -0.00070 -0.00112
O32 0.00001 -0.00120 0.00093
O33 0.00250 -0.00259 0.00478
O34 0.00686 -0.00351 0.00411
O35 0.00236 0.00262 0.00020
O36 -0.00262 0.00244 -0.00052
K1 -0.00076 -0.00354 0.00028
K2 -0.03225 0.02857 -0.00429
K3 -0.00017 -0.00034 -0.00040
K4 -0.00014 0.00100 -0.00053
V1 0.00131 -0.00692 -0.00121
V2 0.00255 -0.00133 -0.00516
V3 -0.00243 -0.00138 0.00103
V4 0.00170 0.00087 0.00351
V5 0.00887 -0.00014 0.00384
V6 -0.00251 -0.00582 0.00005
V7 -0.00109 0.00017 -0.00302
V8 0.00449 -0.01354 -0.00443
V9 -0.00415 0.00318 -0.00028
V10 -0.00671 0.00272 0.00166
V11 -0.00147 0.00840 -0.00268
V12 0.01281 0.00036 -0.01162
Rb1 0.00203 0.00131 0.00020
Rb2 -0.00181 0.00093 0.00016
Rb3 0.00506 -0.00556 0.00494
Rb4 -0.00113 0.00171 -0.00101
Ag1 0.00427 -0.00255 0.00233
Ag2 -0.00062 -0.00039 0.00110
Ag3 -0.00075 0.00218 0.00191
Ag4 0.00166 -0.00056 -0.00075

K2 moved by -0.01283 0.00777 0.00000
O1 0.00308 0.00420 -0.00455
O2 0.00072 0.00362 0.00435
O3 -0.00623 -0.00569 0.00476
O4 0.00057 -0.00499 -0.00443
O5 -0.00221 0.00098 0.00052
O6 0.00104 0.00143 -0.00021
O7 0.00262 0.00005 -0.00096
O8 -0.00673 -0.00258 -0.00087
O9 -0.00473 -0.00362 0.00409
O10 0.00647 -0.00205 -0.00001
O11 0.00250 0.00288 -0.00376
O12 0.00073 0.00241 -0.00153
O13 0.00105 0.00640 -0.00469
O14 -0.00360 0.00513 0.00503
O15 -0.00017 -0.00554 0.00492
O16 -0.00123 -0.00366 -0.00245
O17 0.00409 -0.00243 0.00421
O18 0.00245 0.00067 -0.00023
O19 0.00301 -0.00081 -0.00087
O20 0.00186 0.00069 0.00216
O21 0.00123 -0.00242 -0.00084
O22 0.00463 -0.00366 -0.00460
O23 0.00160 0.00237 -0.00107
O24 -0.01092 0.01611 0.00376
O25 0.00425 0.00570 -0.00430
O26 -0.00515 0.00746 0.00425
O27 -0.00314 -0.00535 0.00519
O28 0.00464 -0.00933 -0.00694
O29 -0.00689 0.00241 -0.00352
O30 0.00156 0.00020 -0.00353
O31 0.00080 -0.00147 -0.00055
O32 -0.00030 -0.00096 0.00073
O33 -0.00607 -0.00241 -0.00214
O34 -0.00332 -0.00155 -0.00680
O35 0.00288 0.00259 0.00062
O36 -0.00263 0.00277 -0.00029
K1 0.00077 0.00115 -0.00028
K2 0.03263 -0.02815 0.00440
K3 0.00017 -0.00043 0.00040
K4 0.00015 0.00139 0.00054
V1 0.00393 -0.00273 0.00125
V2 -0.00611 0.00008 -0.00208
V3 -0.00127 -0.00106 -0.00027
V4 0.00191 0.00042 0.00371
V5 -0.00529 -0.00118 0.00340
V6 -0.00275 -0.00385 -0.00012
V7 -0.00252 0.00111 -0.00420
V8 -0.00076 0.01092 0.00359
V9 0.00794 -0.00066 -0.00061
V10 0.00298 -0.00018 -0.00080
V11 -0.00386 0.00127 0.00266
V12 -0.00766 0.00942 0.01181
Rb1 0.00084 0.00122 0.00119
Rb2 -0.00102 -0.00344 -0.00155
Rb3 -0.00216 0.00297 -0.00345
Rb4 -0.00173 0.00081 -0.00039
Ag1 -0.00197 0.00314 -0.00421
Ag2 -0.00174 -0.00014 0.00069
Ag3 -0.00164 -0.00165 -0.00011
Ag4 0.00070 0.00003 -0.00104

K2 moved by -0.00472 0.00000 0.01424
O1 0.00311 0.00677 -0.00578
O2 0.00019 0.00520 0.00520
O3 -0.00803 -0.00697 0.00764
O4 0.00025 -0.00659 -0.00561
O5 -0.00355 0.00190 -0.00084
O6 0.00262 0.00298 0.00211
O7 0.00554 -0.00295 0.00168
O8 -0.00533 -0.00177 0.00028
O9 -0.00430 -0.00358 0.00320
O10 0.00236 -0.00264 0.00215
O11 0.00169 -0.00089 -0.00253
O12 -0.00020 0.00256 -0.00048
O13 0.00119 0.00515 -0.00379
O14 -0.00368 0.00464 0.00508
O15 -0.00075 -0.00377 0.00339
O16 0.00113 -0.00472 -0.00104
O17 0.00232 -0.00080 0.00376
O18 0.00075 -0.00026 -0.00216
O19 0.00120 0.00149 -0.00223
O20 0.00126 0.00131 0.00301
O21 -0.00290 -0.00256 0.00133
O22 0.00511 -0.00348 -0.00564
O23 0.00331 0.00247 -0.00303
O24 -0.00786 0.00809 0.00636
O25 0.00497 0.00869 -0.00698
O26 -0.00401 0.00269 0.00163
O27 -0.00253 -0.00371 0.00442
O28 0.00426 -0.00770 -0.00642
O29 -0.00038 -0.00284 -0.00115
O30 0.00607 0.00306 -0.00361
O31 -0.00319 0.00178 -0.00497
O32 -0.00351 -0.00397 -0.00334
O33 0.00537 -0.00214 0.01336
O34 0.00850 -0.00282 0.00988
O35 0.00261 0.00262 -0.00040
O36 -0.00263 0.00259 -0.00121
K1 0.00069 -0.00121 -0.00139
K2 0.00710 0.00040 -0.06052
K3 -0.00038 -0.00039 0.00139
K4 -0.00034 0.00120 0.00145
V1 0.00381 -0.00501 0.00226
V2 -0.00523 0.00001 -0.00759
V3 -0.00395 -0.00919 0.00159
V4 0.00462 0.00209 0.00676
V5 -0.00160 -0.00130 -0.00039
V6 -0.00144 -0.00465 0.00219
V7 0.00098 -0.00080 -0.00047
V8 -0.00022 0.00664 0.00082
V9 0.00022 0.00209 0.01740
V10 -0.00359 0.00047 0.01790
V11 -0.01146 -0.00119 0.00287
V12 -0.00629 0.01098 0.00285
Rb1 0.00070 0.00128 0.00180
Rb2 0.00077 0.00058 -0.00142
Rb3 0.00363 -0.00309 -0.00005
Rb4 -0.00217 0.00124 0.00039
Ag1 0.00300 -0.00115 -0.00198
Ag2 -0.00140 -0.00018 0.00143
Ag3 0.00064 0.00167 -0.00020
Ag4 0.00096 -0.00035 -0.00037

V1 moved by 0.01283 -0.00777 0.00000
O1 0.03235 -0.16687 0.03831
O2 0.00090 0.00126 0.00353
O3 -0.00429 -0.00667 0.00493
O4 -0.00465 0.01536 0.00007
O5 0.18907 -0.08789 0.01970
O6 0.00105 0.00070 0.00121
O7 -0.00487 0.00116 0.00202
O8 0.03821 -0.01094 0.01794
O9 0.19957 -0.07719 -0.21497
O10 0.00326 -0.00320 -0.00165
O11 0.00257 0.00479 -0.00553
O12 -0.00423 -0.00007 0.00097
O13 0.00023 0.00710 -0.00587
O14 -0.00528 0.00948 0.00465
O15 0.00415 -0.00582 0.00533
O16 0.00362 -0.01059 -0.00656
O17 -0.00494 0.00317 -0.00343
O18 0.00289 0.00280 -0.00004
O19 0.00352 -0.00042 -0.00199
O20 -0.00260 -0.00079 0.00005
O21 -0.00448 -0.00220 0.00072
O22 -0.00034 -0.00289 -0.00223
O23 0.00207 0.00171 0.00086
O24 -0.00377 0.00433 0.00208
O25 0.00249 0.00099 -0.00356
O26 -0.00292 0.00835 0.00582
O27 -0.00970 0.00081 0.00268
O28 0.00274 -0.00373 -0.00319
O29 -0.00952 0.00455 -0.00253
O30 0.00184 0.00258 -0.00056
O31 0.00117 0.00208 -0.00014
O32 -0.02206 -0.01085 -0.01291
O33 -0.00101 -0.00318 -0.00187
O34 0.00255 -0.00013 -0.00099
O35 0.00422 0.00404 0.00211
O36 0.00979 0.00233 -0.02142
K1 -0.00052 -0.00175 0.00810
K2 -0.00026 0.00002 0.00107
K3 0.00326 0.00661 -0.00359
K4 0.00914 -0.00755 -0.00661
V1 -0.51607 0.38380 0.10058
V2 -0.00062 0.00321 -0.00624
V3 -0.00228 -0.00027 -0.00120
V4 0.04687 -0.05547 0.07320
V5 0.00651 -0.00314 0.00550
V6 0.00039 -0.00878 -0.00095
V7 -0.00565 -0.00287 -0.00753
V8 0.01819 0.01107 0.01082
V9 0.01157 0.00858 0.01214
V10 -0.00225 -0.00537 -0.00103
V11 0.00583 -0.00508 0.00292
V12 0.00421 0.00113 0.00321
Rb1 0.00735 0.00815 -0.00161
Rb2 -0.00093 -0.01127 -0.01008
Rb3 0.00108 -0.00041 0.00161
Rb4 -0.00287 -0.00033 0.00025
Ag1 -0.00318 -0.00397 0.00189
Ag2 0.00322 -0.00313 -0.00090
Ag3 -0.00094 -0.00023 0.00393
Ag4 -0.00564 0.00289 -0.00898

V1 moved by -0.01283 0.00777 0.00000
O1 -0.02950 0.17601 -0.04869
O2 -0.00197 0.00925 0.00553
O3 -0.00471 -0.00469 0.00366
O4 0.00569 -0.02577 -0.00894
O5 -0.21182 0.09950 -0.02409
O6 -0.00081 0.00149 -0.00288
O7 0.00920 -0.00272 -0.00353
O8 -0.04525 0.01114 -0.01592
O9 -0.20549 0.07087 0.21111
O10 0.00197 -0.00199 0.00251
O11 0.00691 0.00227 -0.00340
O12 0.00091 0.00505 0.00134
O13 0.00077 0.00319 -0.00309
O14 -0.00148 0.00188 0.00621
O15 -0.00522 -0.00454 0.00364
O16 0.00541 -0.00060 -0.00196
O17 0.00481 -0.00116 0.00525
O18 0.00136 -0.00122 -0.00133
O19 0.00302 0.00012 -0.00048
O20 -0.00168 -0.00085 0.00129
O21 -0.00070 -0.00300 -0.00159
O22 0.00973 -0.00421 -0.00657
O23 0.00145 0.00335 -0.00347
O24 -0.00567 0.00272 0.00685
O25 0.00650 0.01042 -0.00502
O26 -0.00608 0.00302 0.00274
O27 0.00282 -0.01206 0.00806
O28 0.00406 -0.00768 -0.00767
O29 0.00309 -0.00433 0.00512
O30 0.00479 -0.00221 -0.00191
O31 -0.00080 -0.00429 -0.00150
O32 0.02192 0.00871 0.01473
O33 -0.00249 -0.00183 0.00447
O34 0.00101 -0.00497 -0.00162
O35 0.00099 0.00112 -0.00143
O36 -0.01503 0.00278 0.02073
K1 0.00046 -0.00060 -0.00812
K2 0.00026 0.00073 -0.00109
K3 -0.00327 -0.00736 0.00360
K4 -0.00908 0.00988 0.00647
V1 0.54224 -0.40354 -0.08077
V2 -0.00294 -0.00470 -0.00088
V3 -0.00142 -0.00226 0.00198
V4 -0.04413 0.05780 -0.06744
V5 -0.00303 0.00196 0.00170
V6 -0.00562 -0.00080 0.00084
V7 0.00196 0.00426 0.00046
V8 -0.01543 -0.01367 -0.01171
V9 -0.00799 -0.00612 -0.01309
V10 -0.00159 0.00788 0.00185
V11 -0.01120 0.01456 -0.00286
V12 0.00102 0.00855 -0.00325
Rb1 -0.00462 -0.00580 0.00306
Rb2 -0.00191 0.00897 0.00887
Rb3 0.00178 -0.00214 -0.00022
Rb4 0.00003 0.00288 -0.00167
Ag1 0.00568 0.00471 -0.00381
Ag2 -0.00556 0.00266 0.00270
Ag3 -0.00142 0.00077 -0.00214
Ag4 0.00807 -0.00337 0.00735

V1 moved by 0.01283 0.00777 0.00000
O1 0.10400 0.29704 -0.11905
O2 -0.00505 0.00716 0.00890
O3 -0.00351 -0.00504 0.00281
O4 -0.00154 0.00637 -0.00191
O5 0.11749 -0.00831 0.00451
O6 0.00499 0.00497 0.00273
O7 -0.00206 0.00154 0.00014
O8 0.08139 0.09900 0.09893
O9 0.16327 0.01308 -0.16898
O10 0.00124 -0.00259 0.00122
O11 0.00674 0.00290 -0.00469
O12 -0.01510 0.00079 0.00835
O13 0.00054 0.00812 -0.00607
O14 -0.00409 0.00780 0.00515
O15 0.00089 -0.00955 -0.00087
O16 0.00430 -0.02053 -0.01132
O17 -0.01733 0.01237 -0.01475
O18 -0.00156 -0.00244 -0.00462
O19 0.00285 0.00080 -0.00292
O20 -0.00536 -0.00366 -0.00248
O21 -0.00492 -0.00225 0.00149
O22 -0.00020 -0.00282 -0.00122
O23 0.00166 0.00206 0.00144
O24 -0.00590 0.00261 0.00785
O25 0.00261 0.00268 -0.00411
O26 -0.00232 -0.00448 0.00379
O27 -0.00446 0.00153 0.00300
O28 0.00310 -0.00337 -0.00355
O29 -0.00555 0.00160 -0.00005
O30 0.00395 -0.00026 -0.00038
O31 0.00357 -0.00541 -0.00084
O32 -0.01066 -0.00551 -0.00522
O33 -0.00144 -0.00307 -0.00062
O34 0.00468 -0.00583 -0.00270
O35 -0.00136 -0.00115 -0.00193
O36 0.00650 0.00277 -0.01092
K1 -0.00533 -0.00678 -0.00217
K2 -0.00093 0.00311 0.00067
K3 0.00821 0.00760 -0.00870
K4 0.00223 -0.00492 -0.00142
V1 -0.54247 -0.41951 0.16486
V2 0.00071 -0.00611 -0.01090
V3 -0.00339 -0.00412 -0.00072
V4 0.01873 -0.02829 0.03776
V5 0.01563 -0.00562 0.00833
V6 0.00349 -0.00604 -0.00023
V7 0.00054 0.01316 0.00584
V8 0.06585 0.03050 0.03202
V9 0.00647 0.00493 0.00597
V10 -0.00821 0.01286 0.00226
V11 -0.00362 -0.00104 0.00234
V12 0.00676 0.00435 -0.00080
Rb1 0.01344 0.00591 -0.00009
Rb2 -0.00722 -0.00119 -0.00316
Rb3 0.00201 -0.00017 0.00353
Rb4 -0.00244 0.00149 -0.00011
Ag1 0.01041 0.01390 -0.00893
Ag2 0.00384 -0.00201 -0.00107
Ag3 -0.00135 -0.00026 0.00202
Ag4 -0.00469 -0.00065 -0.00838

V1 moved by -0.01283 -0.00777 0.00000
O1 -0.09718 -0.29988 0.11631
O2 0.00409 0.00312 0.00000
O3 -0.00547 -0.00634 0.00578
O4 0.00249 -0.01648 -0.00700
O5 -0.12623 0.01347 -0.00447
O6 -0.00473 -0.00283 -0.00442
O7 0.00636 -0.00322 -0.00144
O8 -0.08319 -0.09309 -0.08762
O9 -0.17020 -0.02191 0.17146
O10 0.00404 -0.00263 -0.00044
O11 0.00269 0.00416 -0.00417
O12 0.01171 0.00416 -0.00611
O13 0.00045 0.00225 -0.00293
O14 -0.00272 0.00364 0.00570
O15 -0.00192 -0.00074 0.00998
O16 0.00465 0.00927 0.00275
O17 0.01706 -0.01025 0.01644
O18 0.00592 0.00415 0.00335
O19 0.00367 -0.00108 0.00041
O20 0.00106 0.00203 0.00380
O21 -0.00029 -0.00294 -0.00234
O22 0.00962 -0.00423 -0.00763
O23 0.00188 0.00298 -0.00404
O24 -0.00350 0.00447 0.00095
O25 0.00636 0.00863 -0.00444
O26 -0.00665 0.01580 0.00482
O27 -0.00234 -0.01291 0.00785
O28 0.00368 -0.00804 -0.00731
O29 -0.00101 -0.00129 0.00254
O30 0.00254 0.00051 -0.00215
O31 -0.00329 0.00323 -0.00080
O32 0.01016 0.00318 0.00675
O33 -0.00206 -0.00197 0.00315
O34 -0.00120 0.00084 0.00015
O35 0.00660 0.00643 0.00283
O36 -0.01160 0.00244 0.00988
K1 0.00534 0.00437 0.00219
K2 0.00094 -0.00235 -0.00065
K3 -0.00812 -0.00829 0.00852
K4 -0.00223 0.00734 0.00142
V1 0.54479 0.41610 -0.17472
V2 -0.00437 0.00495 0.00376
V3 -0.00031 0.00162 0.00155
V4 -0.01488 0.02933 -0.03008
V5 -0.01205 0.00433 -0.00107
V6 -0.00878 -0.00368 0.00017
V7 -0.00414 -0.01204 -0.01318
V8 -0.06214 -0.03285 -0.03228
V9 -0.00269 -0.00228 -0.00667
V10 0.00453 -0.01031 -0.00149
V11 -0.00164 0.01073 -0.00240
V12 -0.00150 0.00530 0.00092
Rb1 -0.01079 -0.00338 0.00146
Rb2 0.00435 -0.00138 0.00171
Rb3 0.00084 -0.00236 -0.00213
Rb4 -0.00044 0.00101 -0.00129
Ag1 -0.00806 -0.01347 0.00720
Ag2 -0.00620 0.00144 0.00284
Ag3 -0.00101 0.00079 -0.00019
Ag4 0.00709 0.00015 0.00677

V1 moved by -0.00472 0.00000 0.01424
O1 -0.05911 -0.16713 0.13374
O2 0.00180 0.00169 0.00052
O3 -0.00387 -0.00351 0.00154
O4 0.00036 -0.00223 -0.00339
O5 -0.02445 -0.00356 0.03919
O6 0.00038 -0.00335 -0.01030
O7 0.00501 -0.00261 0.00090
O8 0.01580 0.04749 0.12122
O9 -0.28037 0.04296 0.40514
O10 0.00505 -0.00304 -0.00333
O11 0.00171 0.00501 -0.00298
O12 -0.01121 0.00305 0.01507
O13 0.00037 0.00746 -0.00646
O14 -0.00309 0.00383 0.00270
O15 -0.00674 -0.02062 0.00473
O16 0.00560 -0.01482 -0.00886
O17 -0.01018 0.00831 -0.00900
O18 0.00146 -0.00010 -0.00243
O19 0.00168 0.00117 -0.00544
O20 -0.00627 -0.00384 -0.00348
O21 -0.00363 -0.00339 0.00001
O22 0.01182 -0.00306 -0.00948
O23 0.00657 0.00421 -0.01079
O24 -0.00144 0.00500 -0.00163
O25 0.00510 0.00754 -0.00502
O26 -0.00457 0.01000 0.00800
O27 -0.00310 -0.00841 0.00981
O28 0.00443 -0.01113 -0.01114
O29 -0.00469 0.00054 -0.00113
O30 0.00397 0.00056 0.00159
O31 0.00298 -0.00411 0.00412
O32 -0.00129 -0.00281 -0.00085
O33 -0.00101 -0.00275 -0.00118
O34 -0.00106 -0.00131 0.00333
O35 -0.00045 0.00407 0.00862
O36 -0.00781 0.00278 0.00019
K1 0.00387 -0.00629 0.01414
K2 -0.00041 0.00115 0.00168
K3 -0.00999 -0.01129 0.00244
K4 -0.00775 0.01177 0.00253
V1 0.32906 0.07617 -0.75285
V2 -0.00871 0.00449 0.00413
V3 -0.00333 0.00039 0.01468
V4 0.01218 -0.00669 0.00700
V5 0.01040 -0.00369 0.00967
V6 -0.00486 -0.00454 0.00885
V7 0.00133 0.01353 -0.01453
V8 0.04189 0.01540 0.01113
V9 0.00241 0.00179 0.00312
V10 -0.00033 -0.00051 -0.01006
V11 -0.00112 0.00725 -0.00630
V12 0.00289 0.00926 0.00942
Rb1 -0.00079 0.00184 -0.00336
Rb2 -0.00555 0.00627 -0.00075
Rb3 0.00170 -0.00062 0.00393
Rb4 -0.00126 0.00003 0.00084
Ag1 -0.00458 -0.00890 0.00321
Ag2 -0.00201 -0.00144 -0.00196
Ag3 -0.00133 -0.00027 0.00332
Ag4 0.00656 0.00101 0.02617

V1 moved by 0.00472 0.00000 -0.01424
O1 0.06616 0.17073 -0.14431
O2 -0.00276 0.00867 0.00848
O3 -0.00513 -0.00795 0.00710
O4 0.00057 -0.00789 -0.00555
O5 0.02041 0.00569 -0.03905
O6 0.00001 0.00550 0.00858
O7 -0.00067 0.00091 -0.00213
O8 -0.01797 -0.04410 -0.11518
O9 0.29676 -0.05427 -0.42815
O10 0.00021 -0.00218 0.00419
O11 0.00772 0.00206 -0.00585
O12 0.00781 0.00190 -0.01281
O13 0.00063 0.00287 -0.00251
O14 -0.00373 0.00764 0.00816
O15 0.00590 0.01058 0.00424
O16 0.00332 0.00361 0.00039
O17 0.01002 -0.00627 0.01082
O18 0.00282 0.00175 0.00110
O19 0.00480 -0.00144 0.00291
O20 0.00206 0.00226 0.00487
O21 -0.00160 -0.00180 -0.00082
O22 -0.00257 -0.00400 0.00069
O23 -0.00312 0.00077 0.00834
O24 -0.00800 0.00208 0.01051
O25 0.00385 0.00376 -0.00356
O26 -0.00439 0.00135 0.00055
O27 -0.00369 -0.00300 0.00102
O28 0.00231 -0.00011 0.00041
O29 -0.00191 -0.00020 0.00359
O30 0.00256 -0.00028 -0.00412
O31 -0.00273 0.00196 -0.00586
O32 0.00072 0.00051 0.00231
O33 -0.00248 -0.00229 0.00372
O34 0.00459 -0.00374 -0.00592
O35 0.00574 0.00112 -0.00791
O36 0.00302 0.00229 -0.00140
K1 -0.00374 0.00377 -0.01397
K2 0.00042 -0.00039 -0.00171
K3 0.01018 0.01078 -0.00248
K4 0.00793 -0.00962 -0.00255
V1 -0.35515 -0.07761 0.78167
V2 0.00495 -0.00576 -0.01146
V3 -0.00027 -0.00284 -0.01397
V4 -0.00847 0.00746 0.00137
V5 -0.00691 0.00243 -0.00254
V6 -0.00028 -0.00517 -0.00897
V7 -0.00497 -0.01245 0.00755
V8 -0.03838 -0.01799 -0.01185
V9 0.00143 0.00084 -0.00374
V10 -0.00340 0.00306 0.01097
V11 -0.00419 0.00243 0.00621
V12 0.00237 0.00022 -0.00941
Rb1 0.00371 0.00072 0.00475
Rb2 0.00268 -0.00875 -0.00074
Rb3 0.00114 -0.00191 -0.00256
Rb4 -0.00162 0.00250 -0.00224
Ag1 0.00705 0.00951 -0.00512
Ag2 -0.00033 0.00090 0.00377
Ag3 -0.00104 0.00081 -0.00153
Ag4 -0.00435 -0.00148 -0.02829

V2 moved by 0.01283 -0.00777 0.00000
O1 -0.00148 0.00377 -0.00014
O2 0.05687 -0.26647 -0.08675
O3 -0.00868 -0.02038 0.00756
O4 0.00153 -0.00593 -0.00589
O5 0.00332 -0.00367 0.00419
O6 0.15280 0.00608 0.00710
O7 0.06182 -0.08396 0.08407
O8 -0.00777 -0.00173 0.00240
O9 -0.00630 -0.00318 0.00524
O10 0.19430 -0.03459 -0.18450
O11 -0.00539 0.00774 0.00357
O12 -0.00097 0.00414 0.00182
O13 0.00278 0.01620 -0.00508
O14 -0.00468 0.00803 0.00580
O15 -0.00041 -0.00628 0.00542
O16 0.00476 -0.01050 -0.00518
O17 -0.00157 0.00284 0.00095
O18 -0.00036 -0.00101 -0.00234
O19 -0.01243 0.00814 -0.01086
O20 0.00173 0.00536 0.00246
O21 0.00027 0.00000 -0.00110
O22 0.00514 -0.00290 -0.00733
O23 0.01369 0.00171 -0.01426
O24 -0.00677 0.00803 0.00052
O25 0.00348 0.00216 -0.00413
O26 -0.00428 0.00262 0.00276
O27 -0.00218 0.00851 -0.00256
O28 0.00493 -0.00226 -0.01044
O29 -0.00858 0.00395 -0.00351
O30 -0.01308 -0.00986 -0.01471
O31 -0.00297 0.00133 -0.00404
O32 -0.00031 -0.00177 -0.00063
O33 -0.00799 -0.00335 0.00620
O34 -0.00079 -0.00265 0.00091
O35 0.00179 0.00281 0.00220
O36 -0.00241 0.00332 0.00179
K1 0.01076 -0.00611 -0.00116
K2 0.00606 0.00255 -0.00142
K3 0.00009 0.00017 0.00175
K4 0.00075 0.00010 0.00272
V1 0.00497 0.00110 -0.00818
V2 -0.53803 0.40104 0.15584
V3 0.02127 0.03120 0.04387
V4 -0.00006 0.00342 0.00292
V5 -0.00230 -0.01390 0.00405
V6 0.00437 -0.01105 0.00840
V7 0.00148 0.00100 -0.00280
V8 0.00250 0.00034 0.00017
V9 0.00963 0.00331 -0.00154
V10 0.01050 0.00625 0.00500
V11 0.05450 -0.03272 0.03180
V12 0.00460 -0.00839 0.01065
Rb1 -0.00289 0.00612 -0.00166
Rb2 -0.00646 0.00070 -0.00440
Rb3 0.00274 0.00520 -0.00010
Rb4 -0.00281 0.00152 0.00008
Ag1 0.00775 -0.01222 -0.00826
Ag2 -0.00230 -0.00258 0.00189
Ag3 0.00809 -0.01441 -0.01193
Ag4 -0.00497 0.00109 -0.00919

V2 moved by -0.01283 0.00777 0.00000
O1 0.00824 0.00761 -0.01063
O2 -0.05993 0.26700 0.09105
O3 -0.00025 0.00920 0.00097
O4 -0.00053 -0.00443 -0.00311
O5 -0.00758 0.00529 -0.00284
O6 -0.14487 0.00000 -0.00660
O7 -0.06010 0.08757 -0.09263
O8 0.00122 0.00142 0.00011
O9 -0.00314 -0.00389 0.00361
O10 -0.19411 0.02844 0.19574
O11 0.01463 -0.00073 -0.01213
O12 -0.00255 0.00088 0.00076
O13 -0.00181 -0.00595 -0.00391
O14 -0.00209 0.00329 0.00502
O15 -0.00058 -0.00407 0.00357
O16 0.00422 -0.00086 -0.00341
O17 0.00129 -0.00068 0.00071
O18 0.00467 0.00265 0.00103
O19 0.01911 -0.00855 0.00844
O20 -0.00600 -0.00699 -0.00113
O21 -0.00552 -0.00521 0.00030
O22 0.00427 -0.00417 -0.00150
O23 -0.01035 0.00330 0.01189
O24 -0.00261 -0.00088 0.00825
O25 0.00551 0.00927 -0.00447
O26 -0.00470 0.00875 0.00583
O27 -0.00458 -0.01979 0.01335
O28 0.00190 -0.00912 -0.00049
O29 0.00202 -0.00363 0.00599
O30 0.01956 0.01007 0.01215
O31 0.00326 -0.00350 0.00239
O32 0.00000 -0.00042 0.00226
O33 0.00453 -0.00166 -0.00369
O34 0.00427 -0.00236 -0.00344
O35 0.00346 0.00240 -0.00138
O36 -0.00285 0.00191 -0.00258
K1 -0.01060 0.00370 0.00118
K2 -0.00610 -0.00181 0.00143
K3 -0.00009 -0.00093 -0.00178
K4 -0.00074 0.00230 -0.00271
V1 0.00030 -0.01066 0.00817
V2 0.53640 -0.40094 -0.16326
V3 -0.02505 -0.03379 -0.04333
V4 0.00369 -0.00211 0.00431
V5 0.00593 0.01267 0.00313
V6 -0.00967 0.00150 -0.00851
V7 -0.00511 0.00027 -0.00444
V8 0.00124 -0.00285 -0.00096
V9 -0.00592 -0.00082 0.00080
V10 -0.01417 -0.00370 -0.00423
V11 -0.05954 0.04251 -0.03232
V12 0.00060 0.01793 -0.01051
Rb1 0.00576 -0.00358 0.00310
Rb2 0.00359 -0.00325 0.00303
Rb3 0.00012 -0.00774 0.00151
Rb4 -0.00004 0.00099 -0.00149
Ag1 -0.00543 0.01271 0.00644
Ag2 -0.00008 0.00203 -0.00009
Ag3 -0.01043 0.01500 0.01379
Ag4 0.00733 -0.00157 0.00726

V2 moved by 0.01283 0.00777 0.00000
O1 0.00586 0.00964 -0.00623
O2 0.05414 0.24711 0.06238
O3 -0.01205 -0.02658 0.00858
O4 0.00067 -0.00395 -0.00365
O5 -0.00177 0.00136 0.00288
O6 0.21780 0.07117 0.02271
O7 0.03936 0.02045 0.00690
O8 -0.01031 -0.00163 0.00394
O9 -0.00420 -0.00306 0.00249
O10 0.19606 0.04435 -0.17538
O11 0.00436 0.00717 -0.00565
O12 -0.00327 0.00150 -0.00038
O13 0.00369 0.00274 -0.00362
O14 -0.00464 0.00910 0.00589
O15 -0.00072 -0.00665 0.00580
O16 -0.00108 -0.01385 -0.00722
O17 -0.00173 -0.00104 0.00220
O18 -0.00357 -0.00390 -0.00438
O19 -0.02233 0.01312 -0.01752
O20 -0.00174 -0.00375 0.00155
O21 -0.00217 -0.00550 0.00044
O22 0.00571 -0.00286 -0.00820
O23 0.01558 0.00209 -0.02229
O24 -0.00195 0.00292 0.00764
O25 0.00271 0.00144 -0.00536
O26 -0.00486 0.00429 0.00317
O27 -0.00404 -0.00269 0.00397
O28 0.00809 -0.00404 -0.00343
O29 -0.00300 -0.00129 0.00169
O30 0.00086 -0.00013 -0.00323
O31 -0.00047 -0.00099 -0.00155
O32 0.00081 0.00012 0.00109
O33 -0.00699 -0.00318 0.00476
O34 -0.00002 -0.00324 -0.00032
O35 0.00351 0.00162 -0.00195
O36 -0.00177 0.00331 0.00158
K1 0.00573 -0.00791 -0.00237
K2 0.00533 0.00278 -0.00096
K3 0.00051 0.00042 0.00350
K4 -0.00036 0.00027 0.00061
V1 0.00397 -0.00850 -0.00294
V2 -0.56036 -0.41946 0.04427
V3 0.04704 0.04888 0.07313
V4 0.00067 -0.00089 0.00212
V5 0.00182 0.00590 0.00129
V6 0.00902 -0.01359 0.01337
V7 -0.00079 0.00407 0.00006
V8 0.00975 0.00843 0.00214
V9 0.00509 0.00446 -0.00239
V10 0.00136 0.00248 0.00177
V11 0.00312 -0.00507 0.00725
V12 -0.00083 0.00787 -0.00543
Rb1 0.00100 0.00161 0.01003
Rb2 0.00058 0.00939 -0.01051
Rb3 0.01036 0.00763 -0.00624
Rb4 -0.00303 0.00329 0.00035
Ag1 -0.00504 0.00688 0.00339
Ag2 -0.00140 0.00044 0.00200
Ag3 0.00453 -0.01207 -0.00574
Ag4 -0.00462 -0.00250 -0.00804

V2 moved by -0.01283 -0.00777 0.00000
O1 0.00099 0.00186 -0.00466
O2 -0.05084 -0.24468 -0.05554
O3 0.00301 0.01511 -0.00010
O4 0.00034 -0.00638 -0.00533
O5 -0.00246 0.00026 -0.00153
O6 -0.19859 -0.06256 -0.01910
O7 -0.03449 -0.02201 -0.00751
O8 0.00377 0.00143 -0.00125
O9 -0.00522 -0.00400 0.00634
O10 -0.19467 -0.04786 0.18719
O11 0.00486 -0.00010 -0.00301
O12 -0.00031 0.00354 0.00304
O13 -0.00264 0.00762 -0.00535
O14 -0.00216 0.00233 0.00495
O15 -0.00028 -0.00371 0.00319
O16 0.01014 0.00270 -0.00125
O17 0.00132 0.00329 -0.00060
O18 0.00779 0.00549 0.00299
O19 0.02860 -0.01328 0.01478
O20 -0.00262 0.00208 -0.00023
O21 -0.00310 0.00023 -0.00121
O22 0.00372 -0.00419 -0.00070
O23 -0.01204 0.00286 0.01956
O24 -0.00741 0.00412 0.00131
O25 0.00625 0.00989 -0.00325
O26 -0.00411 0.00703 0.00541
O27 -0.00277 -0.00853 0.00678
O28 -0.00122 -0.00737 -0.00740
O29 -0.00349 0.00153 0.00085
O30 0.00547 0.00024 0.00056
O31 0.00073 -0.00118 -0.00013
O32 -0.00113 -0.00232 0.00052
O33 0.00349 -0.00188 -0.00224
O34 0.00346 -0.00180 -0.00219
O35 0.00174 0.00357 0.00272
O36 -0.00348 0.00194 -0.00232
K1 -0.00560 0.00534 0.00234
K2 -0.00535 -0.00194 0.00095
K3 -0.00051 -0.00118 -0.00347
K4 0.00036 0.00211 -0.00058
V1 0.00122 -0.00129 0.00286
V2 0.53518 0.41711 -0.06758
V3 -0.04981 -0.05055 -0.07082
V4 0.00295 0.00218 0.00510
V5 0.00191 -0.00721 0.00590
V6 -0.01413 0.00382 -0.01324
V7 -0.00280 -0.00276 -0.00722
V8 -0.00591 -0.01117 -0.00305
V9 -0.00140 -0.00186 0.00164
V10 -0.00492 0.00015 -0.00095
V11 -0.00748 0.01452 -0.00716
V12 0.00611 0.00186 0.00537
Rb1 0.00191 0.00097 -0.00862
Rb2 -0.00344 -0.01169 0.00889
Rb3 -0.00756 -0.01025 0.00780
Rb4 0.00016 -0.00074 -0.00174
Ag1 0.00730 -0.00617 -0.00509
Ag2 -0.00097 -0.00099 -0.00019
Ag3 -0.00677 0.01250 0.00748
Ag4 0.00693 0.00200 0.00609

V2 moved by -0.00472 0.00000 0.01424
O1 0.00664 0.00858 -0.00955
O2 -0.03623 0.14166 0.11900
O3 -0.00436 -0.00678 0.00475
O4 0.00097 -0.00847 -0.00787
O5 -0.00288 0.00574 -0.00847
O6 -0.02062 0.00889 0.03930
O7 0.00768 -0.04876 0.11916
O8 -0.00085 0.00091 0.00233
O9 -0.00248 -0.00342 0.00059
O10 -0.29455 -0.00220 0.38876
O11 -0.00665 0.00256 0.01173
O12 -0.00417 0.00165 0.00239
O13 -0.00036 -0.00250 0.00097
O14 -0.00461 0.00628 0.00627
O15 -0.00026 -0.00092 0.00021
O16 0.00339 -0.00381 -0.00083
O17 0.00258 -0.00055 0.00484
O18 0.00047 -0.00009 -0.00321
O19 0.00293 0.00090 -0.00192
O20 0.00111 0.00133 0.00439
O21 -0.00552 -0.00298 0.00519
O22 0.00581 -0.00322 -0.00743
O23 -0.00551 0.00162 0.00106
O24 -0.00734 0.00137 0.01239
O25 0.00507 0.00952 -0.00783
O26 -0.00472 0.00338 0.00222
O27 -0.00107 0.00380 -0.00104
O28 -0.00336 0.00809 -0.00544
O29 -0.00288 0.00027 0.00025
O30 -0.00801 -0.00701 -0.01108
O31 -0.00396 0.00145 -0.00526
O32 -0.00219 -0.00334 -0.00501
O33 0.00756 -0.00176 -0.00602
O34 0.00050 -0.00198 -0.00022
O35 0.00478 0.00139 -0.00373
O36 0.00162 0.00081 -0.01056
K1 -0.00138 -0.00142 -0.00333
K2 -0.00285 0.00115 -0.00381
K3 0.00016 0.00001 0.00227
K4 0.00012 0.00088 0.00322
V1 -0.00354 -0.00950 0.00807
V2 0.33409 -0.09382 -0.72246
V3 0.00945 0.00202 -0.00184
V4 0.00111 -0.00027 0.01894
V5 0.00155 0.00317 -0.00707
V6 -0.00246 -0.00458 0.00321
V7 -0.00013 -0.00270 0.00434
V8 0.00302 -0.00143 -0.00586
V9 -0.00218 0.00056 0.01026
V10 0.00701 0.00448 0.00631
V11 0.04380 -0.01982 0.01465
V12 0.00597 -0.00577 -0.01110
Rb1 0.00508 0.00746 0.01613
Rb2 -0.00592 -0.00837 -0.00048
Rb3 -0.00407 -0.01130 0.00249
Rb4 -0.00121 0.00252 0.00101
Ag1 -0.00296 0.00791 0.00187
Ag2 -0.00218 -0.00084 0.00248
Ag3 -0.01490 0.02030 0.00732
Ag4 0.00389 -0.00307 0.02302

V2 moved by 0.00472 0.00000 -0.01424
O1 0.00012 0.00286 -0.00131
O2 0.03353 -0.13548 -0.10898
O3 -0.00453 -0.00438 0.00381
O4 0.00004 -0.00197 -0.00116
O5 -0.00151 -0.00410 0.00985
O6 0.02053 -0.00607 -0.03989
O7 -0.00754 0.05202 -0.12526
O8 -0.00574 -0.00125 0.00009
O9 -0.00696 -0.00365 0.00820
O10 0.27372 -0.00133 -0.35976
O11 0.01600 0.00447 -0.02015
O12 0.00064 0.00338 0.00014
O13 0.00133 0.01276 -0.00990
O14 -0.00215 0.00504 0.00457
O15 -0.00072 -0.00931 0.00870
O16 0.00555 -0.00759 -0.00776
O17 -0.00286 0.00271 -0.00317
O18 0.00387 0.00177 0.00192
O19 0.00388 -0.00133 -0.00039
O20 -0.00534 -0.00295 -0.00299
O21 0.00026 -0.00225 -0.00598
O22 0.00361 -0.00385 -0.00141
O23 0.00854 0.00329 -0.00329
O24 -0.00211 0.00564 -0.00341
O25 0.00394 0.00193 -0.00077
O26 -0.00427 0.00797 0.00635
O27 -0.00565 -0.01504 0.01177
O28 0.00999 -0.01920 -0.00539
O29 -0.00361 0.00001 0.00228
O30 0.01440 0.00716 0.00842
O31 0.00420 -0.00359 0.00356
O32 0.00192 0.00116 0.00666
O33 -0.01088 -0.00328 0.00848
O34 0.00299 -0.00304 -0.00235
O35 0.00048 0.00382 0.00450
O36 -0.00681 0.00435 0.00961
K1 0.00132 -0.00093 0.00335
K2 0.00280 -0.00041 0.00378
K3 -0.00016 -0.00077 -0.00227
K4 -0.00011 0.00151 -0.00319
V1 0.00893 -0.00014 -0.00791
V2 -0.30464 0.08969 0.69034
V3 -0.01319 -0.00499 0.00149
V4 0.00243 0.00165 -0.01163
V5 0.00207 -0.00437 0.01418
V6 -0.00294 -0.00494 -0.00341
V7 -0.00349 0.00386 -0.01152
V8 0.00078 -0.00103 0.00511
V9 0.00576 0.00192 -0.01097
V10 -0.01062 -0.00192 -0.00544
V11 -0.04896 0.02945 -0.01488
V12 -0.00069 0.01526 0.01086
Rb1 -0.00234 -0.00507 -0.01490
Rb2 0.00310 0.00589 -0.00085
Rb3 0.00679 0.00853 -0.00108
Rb4 -0.00162 0.00002 -0.00242
Ag1 0.00520 -0.00726 -0.00355
Ag2 -0.00021 0.00030 -0.00065
Ag3 0.01233 -0.01945 -0.00555
Ag4 -0.00141 0.00254 -0.02451

V3 moved by 0.01283 -0.00777 0.00000
O1 0.00353 0.00452 -0.00487
O2 -0.00178 0.00148 0.00293
O3 0.03273 -0.22120 0.04853
O4 -0.00135 -0.00035 -0.00518
O5 -0.00177 0.00005 0.00046
O6 0.03801 -0.01837 0.00833
O7 -0.00190 0.00107 -0.00403
O8 -0.00178 0.00000 0.00385
O9 -0.00492 -0.00469 0.00708
O10 0.00129 -0.00660 -0.00162
O11 0.00337 0.00509 -0.00321
O12 -0.00098 0.00178 0.00143
O13 -0.00624 0.01387 -0.00776
O14 -0.01229 0.02576 0.01180
O15 -0.00140 -0.00909 0.00479
O16 0.00567 -0.00830 -0.00467
O17 -0.00757 0.00225 0.00334
O18 -0.02107 -0.01356 -0.01603
O19 0.21344 -0.08423 0.02964
O20 -0.00339 0.00106 0.00181
O21 -0.00356 -0.00197 -0.00218
O22 0.01413 -0.00152 -0.02365
O23 0.22515 -0.05539 -0.20261
O24 -0.00247 0.00581 0.00398
O25 0.00827 0.00657 -0.00311
O26 -0.00489 0.00777 0.00575
O27 -0.00346 -0.00434 0.00395
O28 0.00655 -0.00694 -0.00554
O29 -0.00260 0.00244 0.00203
O30 0.00312 0.00044 -0.00160
O31 -0.00518 0.00238 -0.00409
O32 -0.00025 0.00041 0.00087
O33 0.00002 -0.00098 0.00177
O34 0.00228 -0.00168 -0.00308
O35 0.00314 0.00177 -0.00288
O36 -0.00919 0.00421 0.00289
K1 0.00179 -0.01177 -0.01064
K2 -0.00265 -0.00319 0.00159
K3 -0.00560 0.00230 -0.00380
K4 -0.00193 -0.00045 0.00088
V1 0.00220 -0.00382 -0.00235
V2 0.00965 0.01165 0.00835
V3 -0.57093 0.40896 0.07970
V4 0.00574 -0.00368 0.00174
V5 0.00956 -0.01059 0.00699
V6 0.05161 -0.05386 0.06371
V7 0.00784 0.01021 0.00935
V8 0.00238 0.00182 -0.00346
V9 -0.00121 -0.00367 -0.00268
V10 -0.00085 -0.00242 0.00330
V11 0.00131 0.00234 0.00145
V12 0.00081 0.00073 -0.00018
Rb1 0.00109 0.00196 0.00133
Rb2 -0.00197 -0.00230 0.00791
Rb3 0.00585 0.00598 -0.00171
Rb4 0.00720 -0.00871 -0.00738
Ag1 0.00091 0.00022 0.00012
Ag2 -0.00049 -0.00047 0.00435
Ag3 0.00469 -0.00233 -0.00042
Ag4 0.01036 0.01158 -0.00725

V3 moved by -0.01283 0.00777 0.00000
O1 0.00328 0.00688 -0.00599
O2 0.00072 0.00869 0.00597
O3 -0.03726 0.21394 -0.04042
O4 0.00232 -0.00995 -0.00382
O5 -0.00254 0.00161 0.00081
O6 -0.03729 0.02020 -0.00933
O7 0.00602 -0.00252 0.00254
O8 -0.00466 -0.00027 -0.00131
O9 -0.00450 -0.00240 0.00181
O10 0.00376 0.00147 0.00267
O11 0.00602 0.00203 -0.00559
O12 -0.00252 0.00323 0.00116
O13 0.00736 -0.00376 -0.00109
O14 0.00546 -0.01430 -0.00104
O15 0.00039 -0.00129 0.00418
O16 0.00337 -0.00318 -0.00397
O17 0.00724 -0.00014 -0.00154
O18 0.02515 0.01508 0.01451
O19 -0.18843 0.07598 -0.02605
O20 -0.00100 -0.00278 -0.00053
O21 -0.00176 -0.00324 0.00145
O22 -0.00471 -0.00549 0.01466
O23 -0.22744 0.05869 0.21329
O24 -0.00693 0.00129 0.00489
O25 0.00076 0.00485 -0.00544
O26 -0.00411 0.00363 0.00284
O27 -0.00331 -0.00702 0.00688
O28 0.00028 -0.00453 -0.00531
O29 -0.00395 -0.00212 0.00049
O30 0.00337 -0.00017 -0.00094
O31 0.00541 -0.00453 0.00239
O32 -0.00001 -0.00256 0.00080
O33 -0.00350 -0.00401 0.00086
O34 0.00124 -0.00334 0.00046
O35 0.00210 0.00342 0.00366
O36 0.00397 0.00102 -0.00376
K1 -0.00180 0.00914 0.01040
K2 0.00262 0.00390 -0.00155
K3 0.00557 -0.00306 0.00381
K4 0.00190 0.00284 -0.00086
V1 0.00304 -0.00585 0.00243
V2 -0.01219 -0.01287 -0.01546
V3 0.54777 -0.40484 -0.09965
V4 -0.00212 0.00490 0.00555
V5 -0.00580 0.00951 0.00010
V6 -0.05586 0.04339 -0.06245
V7 -0.01135 -0.00879 -0.01640
V8 0.00124 -0.00421 0.00255
V9 0.00490 0.00608 0.00179
V10 -0.00283 0.00493 -0.00244
V11 -0.00642 0.00720 -0.00148
V12 0.00450 0.00895 0.00024
Rb1 0.00176 0.00057 0.00010
Rb2 -0.00083 -0.00028 -0.00927
Rb3 -0.00291 -0.00832 0.00308
Rb4 -0.01010 0.01132 0.00611
Ag1 0.00144 0.00035 -0.00190
Ag2 -0.00187 -0.00007 -0.00253
Ag3 -0.00707 0.00282 0.00222
Ag4 -0.00789 -0.01206 0.00543

V3 moved by 0.01283 0.00777 0.00000
O1 0.00456 0.00602 -0.00716
O2 -0.00151 -0.00802 -0.00203
O3 0.09047 0.32188 -0.09981
O4 -0.00022 -0.00143 -0.00390
O5 -0.00262 0.00181 -0.00053
O6 0.06092 0.08339 0.08479
O7 -0.01132 0.01013 -0.01322
O8 0.00192 0.00399 0.00497
O9 -0.00522 -0.00426 0.00681
O10 -0.00832 -0.00509 0.00720
O11 0.00191 0.00330 -0.00231
O12 -0.00308 0.00225 0.00379
O13 0.00079 0.01018 -0.00563
O14 -0.00830 0.01847 0.00935
O15 -0.00174 -0.00732 0.00413
O16 -0.00070 -0.00236 0.00099
O17 -0.00483 0.00272 0.00212
O18 -0.01117 -0.00753 -0.00925
O19 0.13673 -0.00730 0.00816
O20 -0.00464 -0.00328 -0.00002
O21 -0.00121 -0.00413 -0.00022
O22 0.01260 -0.00164 -0.01589
O23 0.21301 0.02870 -0.19556
O24 -0.00171 0.00123 0.00369
O25 0.00365 -0.00195 -0.00890
O26 -0.00465 0.00684 0.00517
O27 -0.00272 -0.00253 0.00349
O28 0.00534 -0.01774 -0.00644
O29 0.00228 -0.00603 0.00381
O30 0.00024 -0.00185 -0.00373
O31 -0.00256 0.00037 -0.00243
O32 -0.00446 -0.00395 -0.00338
O33 -0.00498 -0.00515 -0.00060
O34 0.00094 -0.00316 0.00099
O35 0.00278 0.00181 -0.00188
O36 -0.00916 0.00407 0.00398
K1 -0.00574 -0.00307 -0.00324
K2 0.00469 0.00927 -0.00468
K3 -0.00529 -0.00109 -0.00284
K4 -0.00146 0.00118 0.00036
V1 0.00107 -0.00769 -0.00098
V2 0.05898 0.02876 0.02833
V3 -0.57609 -0.43979 0.17482
V4 0.00891 -0.00251 0.00204
V5 0.00259 -0.00251 0.00498
V6 0.02436 -0.03406 0.03584
V7 0.00404 0.00626 0.00450
V8 0.00449 -0.00772 -0.00848
V9 0.00330 0.01362 0.00556
V10 0.00160 0.00088 0.00057
V11 0.00789 -0.00135 0.00414
V12 -0.00221 0.01888 0.00075
Rb1 0.00193 0.00216 0.00310
Rb2 -0.00614 -0.00526 -0.00526
Rb3 0.01405 0.00417 0.00007
Rb4 -0.00113 -0.00481 -0.00074
Ag1 0.00023 0.00289 0.00038
Ag2 -0.00107 -0.00047 0.00243
Ag3 0.00453 -0.00206 -0.00056
Ag4 0.01348 0.01194 -0.01160

V3 moved by -0.01283 -0.00777 0.00000
O1 0.00224 0.00539 -0.00370
O2 0.00052 0.01825 0.01098
O3 -0.10012 -0.31849 0.10213
O4 0.00123 -0.00898 -0.00510
O5 -0.00169 -0.00016 0.00185
O6 -0.06343 -0.08589 -0.09372
O7 0.01557 -0.01170 0.01184
O8 -0.00841 -0.00425 -0.00244
O9 -0.00421 -0.00281 0.00204
O10 0.01344 0.00000 -0.00608
O11 0.00749 0.00376 -0.00651
O12 -0.00045 0.00278 -0.00118
O13 0.00022 0.00017 -0.00337
O14 0.00160 -0.00732 0.00139
O15 0.00076 -0.00295 0.00482
O16 0.00962 -0.00894 -0.00948
O17 0.00452 -0.00051 -0.00047
O18 0.01565 0.00934 0.00803
O19 -0.12424 0.00344 -0.00867
O20 0.00037 0.00168 0.00136
O21 -0.00404 -0.00108 -0.00058
O22 -0.00332 -0.00544 0.00724
O23 -0.21541 -0.02189 0.20347
O24 -0.00773 0.00582 0.00519
O25 0.00533 0.01322 0.00024
O26 -0.00432 0.00454 0.00343
O27 -0.00407 -0.00886 0.00736
O28 0.00144 0.00648 -0.00441
O29 -0.00879 0.00630 -0.00130
O30 0.00627 0.00212 0.00121
O31 0.00288 -0.00256 0.00080
O32 0.00412 0.00172 0.00498
O33 0.00147 0.00008 0.00313
O34 0.00256 -0.00187 -0.00352
O35 0.00247 0.00340 0.00271
O36 0.00396 0.00111 -0.00483
K1 0.00573 0.00071 0.00328
K2 -0.00467 -0.00841 0.00462
K3 0.00531 0.00029 0.00282
K4 0.00148 0.00125 -0.00036
V1 0.00417 -0.00199 0.00104
V2 -0.06238 -0.03020 -0.03612
V3 0.57559 0.42895 -0.17242
V4 -0.00528 0.00387 0.00523
V5 0.00103 0.00118 0.00223
V6 -0.02977 0.02457 -0.03621
V7 -0.00772 -0.00511 -0.01179
V8 -0.00075 0.00508 0.00761
V9 0.00043 -0.01095 -0.00631
V10 -0.00531 0.00167 0.00020
V11 -0.01310 0.01099 -0.00421
V12 0.00749 -0.00931 -0.00075
Rb1 0.00093 0.00036 -0.00168
Rb2 0.00326 0.00271 0.00385
Rb3 -0.01098 -0.00666 0.00137
Rb4 -0.00175 0.00735 -0.00067
Ag1 0.00212 -0.00234 -0.00218
Ag2 -0.00130 -0.00006 -0.00067
Ag3 -0.00693 0.00264 0.00238
Ag4 -0.01114 -0.01251 0.00988

V3 moved by -0.00472 0.00000 0.01424
O1 0.00442 0.00813 -0.00863
O2 0.00031 -0.00485 -0.00097
O3 -0.06001 -0.15542 0.12408
O4 0.00061 -0.00843 -0.00786
O5 -0.00425 0.00322 -0.00489
O6 0.00451 0.05075 0.12946
O7 -0.00770 0.00729 -0.01047
O8 -0.00362 -0.00384 -0.00679
O9 -0.00024 -0.00195 -0.00533
O10 -0.00765 0.00015 0.01729
O11 0.00463 0.00374 -0.00430
O12 0.00009 0.00255 -0.00488
O13 -0.00029 0.00349 -0.00073
O14 -0.00388 0.00701 0.00574
O15 -0.00119 -0.00537 0.00490
O16 0.00758 -0.00946 -0.00835
O17 0.00297 -0.00029 0.00228
O18 0.00187 -0.00022 -0.00142
O19 -0.01322 -0.00688 0.04159
O20 0.00082 0.00128 0.00465
O21 -0.00493 -0.00188 0.00087
O22 -0.00089 -0.00153 -0.00205
O23 -0.31896 0.02251 0.40053
O24 -0.00811 0.00266 0.01068
O25 -0.00008 -0.00522 -0.00292
O26 -0.00355 0.00095 0.00007
O27 -0.00323 -0.00355 0.00326
O28 0.00246 0.00386 0.00044
O29 -0.00205 -0.00021 0.00342
O30 -0.00045 -0.00209 -0.00492
O31 -0.00130 -0.00050 -0.00337
O32 0.00057 -0.00084 0.00000
O33 -0.00413 -0.00131 0.00718
O34 0.00362 -0.00126 -0.00509
O35 0.00339 0.00238 -0.00204
O36 0.00688 0.00123 -0.00709
K1 -0.00523 0.00729 0.00056
K2 -0.00226 -0.00488 0.00118
K3 0.00282 0.00023 0.01935
K4 0.00017 -0.00021 0.00180
V1 0.00143 -0.00410 0.01451
V2 0.04917 0.01768 0.00777
V3 0.37046 0.08065 -0.74545
V4 -0.00205 0.00128 0.01432
V5 0.00204 -0.00035 -0.00216
V6 0.00653 -0.00944 0.00076
V7 -0.00140 0.00077 -0.00057
V8 -0.00480 0.00397 0.00732
V9 0.00421 0.00744 -0.00847
V10 -0.00098 0.00453 0.00772
V11 0.00527 0.00062 0.00588
V12 0.00412 -0.00010 -0.01056
Rb1 0.00174 0.00185 0.00382
Rb2 0.00168 -0.00783 0.01419
Rb3 -0.00126 -0.00126 -0.00316
Rb4 -0.00680 0.01202 0.00088
Ag1 0.00021 0.00127 0.00044
Ag2 -0.00130 -0.00040 0.00311
Ag3 -0.00347 0.00013 -0.00258
Ag4 -0.01532 -0.01730 0.00502

V3 moved by 0.00472 0.00000 -0.01424
O1 0.00239 0.00335 -0.00225
O2 -0.00127 0.01505 0.00987
O3 0.04976 0.14869 -0.11447
O4 0.00042 -0.00200 -0.00114
O5 -0.00002 -0.00160 0.00623
O6 -0.00866 -0.05339 -0.13659
O7 0.01193 -0.00883 0.00904
O8 -0.00299 0.00356 0.00935
O9 -0.00912 -0.00507 0.01406
O10 0.01283 -0.00530 -0.01613
O11 0.00479 0.00333 -0.00457
O12 -0.00363 0.00249 0.00738
O13 0.00126 0.00689 -0.00826
O14 -0.00281 0.00418 0.00504
O15 0.00022 -0.00489 0.00408
O16 0.00137 -0.00195 -0.00026
O17 -0.00332 0.00252 -0.00071
O18 0.00269 0.00203 0.00028
O19 0.01928 0.00610 -0.04317
O20 -0.00509 -0.00290 -0.00329
O21 -0.00033 -0.00333 -0.00171
O22 0.00993 -0.00546 -0.00651
O23 0.29487 -0.01714 -0.37590
O24 -0.00134 0.00442 -0.00179
O25 0.00893 0.01638 -0.00561
O26 -0.00540 0.01031 0.00845
O27 -0.00356 -0.00783 0.00757
O28 0.00431 -0.01513 -0.01123
O29 -0.00445 0.00049 -0.00085
O30 0.00692 0.00233 0.00236
O31 0.00163 -0.00171 0.00175
O32 -0.00083 -0.00134 0.00167
O33 0.00060 -0.00371 -0.00453
O34 -0.00010 -0.00378 0.00250
O35 0.00186 0.00283 0.00287
O36 -0.01192 0.00397 0.00619
K1 0.00529 -0.00978 -0.00048
K2 0.00222 0.00561 -0.00113
K3 -0.00272 -0.00099 -0.01891
K4 -0.00014 0.00260 -0.00180
V1 0.00374 -0.00561 -0.01438
V2 -0.05276 -0.01897 -0.01517
V3 -0.33978 -0.08319 0.72291
V4 0.00554 0.00008 -0.00702
V5 0.00165 -0.00100 0.00942
V6 -0.01193 0.00018 -0.00174
V7 -0.00234 0.00038 -0.00679
V8 0.00863 -0.00651 -0.00802
V9 -0.00049 -0.00481 0.00750
V10 -0.00274 -0.00189 -0.00688
V11 -0.01046 0.00901 -0.00587
V12 0.00117 0.00965 0.01051
Rb1 0.00113 0.00069 -0.00239
Rb2 -0.00463 0.00547 -0.01578
Rb3 0.00405 -0.00132 0.00459
Rb4 0.00381 -0.00925 -0.00228
Ag1 0.00213 -0.00074 -0.00222
Ag2 -0.00106 -0.00014 -0.00132
Ag3 0.00108 0.00042 0.00436
Ag4 0.01747 0.01652 -0.00681

Rb1 moved by 0.01283 -0.00777 0.00000
O1 -0.00050 0.00361 -0.00565
O2 0.00162 0.00165 0.00582
O3 -0.00463 -0.00613 0.00445
O4 0.00059 -0.00509 -0.00470
O5 0.00178 -0.00155 0.00236
O6 0.00041 0.00100 -0.00081
O7 0.00652 -0.00398 0.00252
O8 -0.00516 -0.00183 -0.00020
O9 -0.00602 -0.00372 0.00538
O10 0.00318 -0.00283 0.00049
O11 0.00373 0.00402 -0.00274
O12 -0.00043 0.00109 0.00060
O13 0.00061 0.00596 -0.00461
O14 -0.00355 0.00654 0.00581
O15 -0.00273 -0.00456 0.00725
O16 0.00411 -0.00965 -0.00346
O17 0.00031 0.00086 0.00127
O18 0.00395 0.00323 0.00159
O19 0.00390 -0.00059 -0.00077
O20 -0.00240 -0.00080 0.00065
O21 -0.00220 -0.00214 -0.00111
O22 0.00513 -0.00326 -0.00451
O23 0.00177 0.00240 -0.00145
O24 -0.00477 0.00369 0.00408
O25 0.00619 0.00512 -0.00450
O26 -0.00877 0.00745 0.00421
O27 -0.00306 -0.00370 0.00496
O28 0.00309 -0.00543 -0.00519
O29 -0.00458 0.00120 -0.00011
O30 0.00271 0.00023 -0.00046
O31 -0.00565 0.00306 -0.00474
O32 0.00400 -0.00083 0.00122
O33 -0.00094 -0.00253 0.00054
O34 -0.00080 -0.00200 0.00058
O35 0.00623 -0.00642 0.00016
O36 -0.00230 0.00222 -0.00050
K1 0.00039 -0.00141 0.00016
K2 0.00057 0.00039 -0.00048
K3 -0.00033 0.00189 0.00088
K4 0.00064 0.00001 0.00062
V1 0.00817 0.00146 -0.00048
V2 -0.00577 0.00478 -0.00504
V3 -0.00226 -0.00068 0.00022
V4 -0.00351 0.00214 0.00170
V5 0.00100 -0.00135 0.00422
V6 -0.00427 -0.00613 -0.00109
V7 0.00802 -0.00699 -0.01072
V8 0.00150 0.00366 0.00047
V9 0.00076 -0.00069 0.00572
V10 0.01031 -0.00454 0.00208
V11 -0.00222 -0.00538 -0.00763
V12 0.00333 0.00394 0.00087
Rb1 -0.01947 0.02903 -0.00282
Rb2 -0.00144 -0.00112 -0.00073
Rb3 0.00121 -0.00098 0.00012
Rb4 -0.00099 0.00116 -0.00030
Ag1 0.00474 -0.00378 0.00340
Ag2 -0.00191 -0.00222 0.00132
Ag3 -0.00135 0.00014 0.00056
Ag4 0.00153 0.00033 -0.00148

Rb1 moved by -0.01283 0.00777 0.00000
O1 0.00726 0.00775 -0.00521
O2 -0.00262 0.00873 0.00326
O3 -0.00435 -0.00525 0.00414
O4 0.00041 -0.00525 -0.00429
O5 -0.00597 0.00321 -0.00102
O6 -0.00010 0.00119 -0.00083
O7 -0.00230 0.00243 -0.00384
O8 -0.00138 0.00153 0.00270
O9 -0.00340 -0.00336 0.00347
O10 0.00205 -0.00238 0.00034
O11 0.00569 0.00304 -0.00612
O12 -0.00310 0.00399 0.00197
O13 0.00039 0.00440 -0.00438
O14 -0.00324 0.00488 0.00505
O15 0.00171 -0.00580 0.00180
O16 0.00484 -0.00170 -0.00513
O17 -0.00059 0.00131 0.00040
O18 0.00037 -0.00157 -0.00289
O19 0.00263 0.00030 -0.00174
O20 -0.00189 -0.00085 0.00067
O21 -0.00303 -0.00307 0.00028
O22 0.00429 -0.00381 -0.00434
O23 0.00174 0.00263 -0.00112
O24 -0.00465 0.00338 0.00476
O25 0.00279 0.00629 -0.00413
O26 -0.00017 0.00396 0.00440
O27 -0.00374 -0.00772 0.00589
O28 0.00370 -0.00598 -0.00566
O29 -0.00197 -0.00091 0.00262
O30 0.00347 0.00030 -0.00203
O31 0.00596 -0.00524 0.00310
O32 -0.00429 -0.00129 0.00039
O33 -0.00256 -0.00250 0.00201
O34 0.00432 -0.00303 -0.00316
O35 -0.00058 0.01095 0.00040
O36 -0.00294 0.00299 -0.00032
K1 -0.00039 -0.00098 -0.00016
K2 -0.00057 0.00038 0.00049
K3 0.00036 -0.00265 -0.00086
K4 -0.00063 0.00240 -0.00063
V1 -0.00289 -0.01100 0.00053
V2 0.00214 -0.00615 -0.00227
V3 -0.00146 -0.00185 0.00056
V4 0.00708 -0.00092 0.00555
V5 0.00260 0.00006 0.00301
V6 -0.00100 -0.00354 0.00102
V7 -0.01158 0.00812 0.00339
V8 0.00229 -0.00618 -0.00131
V9 0.00301 0.00316 -0.00648
V10 -0.01420 0.00716 -0.00129
V11 -0.00299 0.01520 0.00772
V12 0.00192 0.00572 -0.00080
Rb1 0.02215 -0.02632 0.00426
Rb2 -0.00143 -0.00142 -0.00067
Rb3 0.00165 -0.00154 0.00128
Rb4 -0.00187 0.00135 -0.00112
Ag1 -0.00230 0.00422 -0.00509
Ag2 -0.00046 0.00168 0.00048
Ag3 -0.00101 0.00038 0.00124
Ag4 0.00083 -0.00085 -0.00033

Rb1 moved by 0.01283 0.00777 0.00000
O1 0.00000 0.00547 -0.00605
O2 0.00108 0.00640 0.00479
O3 -0.00477 -0.00609 0.00453
O4 0.00045 -0.00723 -0.00495
O5 -0.00237 0.00197 0.00114
O6 -0.00076 0.00036 -0.00191
O7 0.00584 -0.00036 0.00042
O8 -0.00965 -0.00472 -0.00267
O9 -0.00684 -0.00398 0.00585
O10 0.00326 -0.00263 -0.00018
O11 0.00499 0.00374 -0.00446
O12 0.00099 0.01091 0.00198
O13 0.00048 0.00440 -0.00422
O14 -0.00326 0.00515 0.00543
O15 -0.00128 -0.00165 0.00547
O16 0.00229 -0.00698 -0.00155
O17 0.00225 -0.00138 0.00351
O18 0.00249 0.00109 -0.00027
O19 0.00300 -0.00018 -0.00129
O20 -0.00139 -0.00014 0.00130
O21 -0.00228 -0.00285 -0.00042
O22 0.00535 -0.00418 -0.00514
O23 0.00147 0.00227 -0.00193
O24 -0.00476 0.00370 0.00436
O25 0.00698 0.00958 -0.00376
O26 -0.00896 0.00962 0.00454
O27 -0.00316 -0.00623 0.00528
O28 0.00326 -0.00541 -0.00526
O29 -0.00299 0.00022 0.00129
O30 0.00731 0.00272 0.00049
O31 -0.00173 0.00063 -0.00241
O32 0.00388 0.00104 0.00410
O33 -0.00124 -0.00234 0.00139
O34 0.00035 -0.00220 -0.00009
O35 0.00456 0.00296 -0.00064
O36 -0.00369 0.00227 0.00115
K1 0.00039 -0.00101 0.00021
K2 0.00032 -0.00010 -0.00054
K3 0.00353 0.00393 0.00412
K4 -0.00009 0.00115 0.00005
V1 0.01528 -0.00091 0.00247
V2 -0.00267 0.00026 0.00287
V3 -0.00129 -0.00048 0.00117
V4 0.00409 0.01082 -0.00367
V5 -0.00036 0.00039 0.00239
V6 -0.00343 -0.00428 0.00053
V7 -0.00138 -0.00443 -0.00291
V8 0.01118 0.00749 -0.00782
V9 -0.00229 -0.00366 -0.00251
V10 0.00278 -0.00626 -0.00047
V11 -0.00829 0.00472 -0.00153
V12 0.00215 0.00417 -0.00023
Rb1 -0.01991 -0.02717 -0.00408
Rb2 -0.00069 -0.00017 -0.00019
Rb3 0.00121 -0.00154 0.00004
Rb4 -0.00103 0.00141 -0.00042
Ag1 0.00120 -0.00204 0.00011
Ag2 -0.00220 0.00149 0.00134
Ag3 -0.00126 0.00044 0.00061
Ag4 0.00163 -0.00017 -0.00133

Rb1 moved by -0.01283 -0.00777 0.00000
O1 0.00675 0.00597 -0.00482
O2 -0.00207 0.00398 0.00421
O3 -0.00421 -0.00529 0.00406
O4 0.00055 -0.00313 -0.00404
O5 -0.00153 -0.00006 0.00016
O6 0.00108 0.00183 0.00027
O7 -0.00155 -0.00119 -0.00168
O8 0.00313 0.00445 0.00518
O9 -0.00259 -0.00308 0.00302
O10 0.00197 -0.00258 0.00100
O11 0.00442 0.00333 -0.00438
O12 -0.00481 -0.00654 0.00082
O13 0.00052 0.00597 -0.00477
O14 -0.00353 0.00626 0.00543
O15 0.00031 -0.00868 0.00352
O16 0.00671 -0.00439 -0.00710
O17 -0.00257 0.00359 -0.00189
O18 0.00179 0.00054 -0.00107
O19 0.00351 -0.00010 -0.00123
O20 -0.00291 -0.00151 0.00002
O21 -0.00296 -0.00236 -0.00039
O22 0.00406 -0.00288 -0.00370
O23 0.00204 0.00277 -0.00062
O24 -0.00465 0.00336 0.00449
O25 0.00200 0.00183 -0.00490
O26 0.00000 0.00170 0.00405
O27 -0.00362 -0.00516 0.00556
O28 0.00353 -0.00600 -0.00559
O29 -0.00355 0.00007 0.00122
O30 -0.00086 -0.00244 -0.00301
O31 0.00205 -0.00282 0.00078
O32 -0.00408 -0.00312 -0.00246
O33 -0.00226 -0.00269 0.00116
O34 0.00316 -0.00283 -0.00247
O35 0.00068 0.00230 0.00145
O36 -0.00155 0.00294 -0.00195
K1 -0.00039 -0.00139 -0.00021
K2 -0.00032 0.00088 0.00055
K3 -0.00358 -0.00477 -0.00421
K4 0.00010 0.00124 -0.00005
V1 -0.00985 -0.00870 -0.00241
V2 -0.00102 -0.00162 -0.01011
V3 -0.00242 -0.00206 -0.00039
V4 -0.00047 -0.00936 0.01073
V5 0.00401 -0.00169 0.00484
V6 -0.00180 -0.00538 -0.00060
V7 -0.00232 0.00572 -0.00426
V8 -0.00752 -0.01020 0.00715
V9 0.00600 0.00612 0.00180
V10 -0.00651 0.00891 0.00127
V11 0.00307 0.00487 0.00146
V12 0.00310 0.00549 0.00029
Rb1 0.02272 0.02986 0.00539
Rb2 -0.00217 -0.00234 -0.00121
Rb3 0.00165 -0.00098 0.00138
Rb4 -0.00184 0.00111 -0.00099
Ag1 0.00113 0.00257 -0.00192
Ag2 -0.00015 -0.00202 0.00046
Ag3 -0.00110 0.00008 0.00119
Ag4 0.00073 -0.00036 -0.00048

Rb1 moved by -0.00472 0.00000 0.01424
O1 0.00378 0.00521 -0.00369
O2 -0.00099 0.00219 0.00676
O3 -0.00472 -0.00612 0.00366
O4 0.00046 -0.00365 -0.00340
O5 0.00047 -0.00066 0.00421
O6 -0.00340 -0.00115 -0.00355
O7 0.00363 -0.00320 0.00253
O8 0.00038 0.00247 0.00384
O9 -0.00455 -0.00348 0.00534
O10 0.00463 -0.00287 -0.00351
O11 0.00580 0.00313 -0.00558
O12 -0.00365 -0.00094 0.00383
O13 0.00042 0.00515 -0.00509
O14 -0.00338 0.00583 0.00487
O15 0.00291 -0.00850 0.00303
O16 0.00746 -0.00176 -0.00565
O17 -0.00157 0.00270 -0.00106
O18 0.00105 -0.00080 -0.00230
O19 0.00199 0.00049 -0.00271
O20 -0.00352 -0.00171 -0.00096
O21 -0.00272 -0.00227 -0.00063
O22 0.00466 -0.00382 -0.00460
O23 0.00202 0.00229 -0.00253
O24 -0.00436 0.00378 0.00292
O25 0.00447 0.00941 -0.00326
O26 -0.00397 0.00605 0.00616
O27 -0.00376 -0.00710 0.00665
O28 0.00313 -0.00530 -0.00596
O29 -0.00735 0.00292 -0.00170
O30 0.00583 0.00117 0.00233
O31 0.00341 -0.00342 0.00177
O32 0.00211 0.00241 0.00326
O33 0.00052 -0.00233 -0.00267
O34 0.00230 -0.00278 -0.00085
O35 0.00082 0.00568 0.00280
O36 -0.00146 0.00283 -0.00158
K1 0.00000 -0.00132 0.00036
K2 -0.00061 0.00064 0.00113
K3 0.00222 0.00147 -0.00071
K4 0.00028 0.00084 -0.00062
V1 -0.00244 -0.00527 -0.00494
V2 0.00299 0.00898 0.01237
V3 -0.00022 0.00010 0.00394
V4 -0.00506 -0.00694 0.00303
V5 0.00338 -0.00096 0.00577
V6 -0.00132 -0.00436 0.00188
V7 -0.00802 0.00860 -0.00206
V8 -0.00356 -0.01002 0.00112
V9 0.00501 -0.00944 0.01449
V10 -0.00664 0.00213 -0.00420
V11 -0.00827 0.01322 -0.00057
V12 0.00465 0.00336 0.00386
Rb1 0.00455 0.00014 -0.03870
Rb2 -0.00130 -0.00099 -0.00126
Rb3 0.00082 -0.00119 0.00260
Rb4 -0.00121 0.00137 -0.00035
Ag1 0.00342 -0.00153 -0.00166
Ag2 -0.00019 -0.00023 -0.00036
Ag3 -0.00186 0.00019 0.00210
Ag4 0.00055 -0.00062 0.00012

Rb1 moved by 0.00472 0.00000 -0.01424
O1 0.00303 0.00621 -0.00716
O2 0.00011 0.00815 0.00265
O3 -0.00425 -0.00526 0.00493
O4 0.00053 -0.00670 -0.00560
O5 -0.00476 0.00234 -0.00292
O6 0.00368 0.00333 0.00190
O7 0.00068 0.00166 -0.00365
O8 -0.00689 -0.00273 -0.00131
O9 -0.00486 -0.00359 0.00350
O10 0.00060 -0.00234 0.00431
O11 0.00361 0.00393 -0.00325
O12 0.00006 0.00589 -0.00120
O13 0.00058 0.00520 -0.00390
O14 -0.00341 0.00558 0.00598
O15 -0.00395 -0.00179 0.00596
O16 0.00156 -0.00955 -0.00293
O17 0.00128 -0.00051 0.00272
O18 0.00324 0.00244 0.00097
O19 0.00453 -0.00076 0.00020
O20 -0.00077 0.00008 0.00229
O21 -0.00253 -0.00294 -0.00018
O22 0.00476 -0.00324 -0.00425
O23 0.00150 0.00274 -0.00004
O24 -0.00505 0.00328 0.00593
O25 0.00441 0.00198 -0.00574
O26 -0.00504 0.00535 0.00244
O27 -0.00303 -0.00431 0.00421
O28 0.00366 -0.00611 -0.00490
O29 0.00085 -0.00266 0.00423
O30 0.00068 -0.00085 -0.00481
O31 -0.00313 0.00125 -0.00344
O32 -0.00241 -0.00454 -0.00177
O33 -0.00403 -0.00270 0.00524
O34 0.00121 -0.00226 -0.00170
O35 0.00451 -0.00055 -0.00204
O36 -0.00378 0.00237 0.00075
K1 0.00000 -0.00108 -0.00036
K2 0.00061 0.00013 -0.00114
K3 -0.00221 -0.00222 0.00075
K4 -0.00028 0.00156 0.00063
V1 0.00766 -0.00441 0.00502
V2 -0.00648 -0.01012 -0.01934
V3 -0.00349 -0.00264 -0.00315
V4 0.00872 0.00829 0.00424
V5 0.00025 -0.00034 0.00144
V6 -0.00393 -0.00531 -0.00194
V7 0.00444 -0.00745 -0.00510
V8 0.00726 0.00734 -0.00197
V9 -0.00140 0.01214 -0.01553
V10 0.00295 0.00038 0.00497
V11 0.00299 -0.00350 0.00046
V12 0.00059 0.00630 -0.00380
Rb1 -0.00176 0.00201 0.04002
Rb2 -0.00156 -0.00153 -0.00015
Rb3 0.00205 -0.00134 -0.00119
Rb4 -0.00166 0.00115 -0.00105
Ag1 -0.00106 0.00207 -0.00018
Ag2 -0.00217 -0.00029 0.00216
Ag3 -0.00049 0.00035 -0.00030
Ag4 0.00181 0.00010 -0.00192

Ag1 moved by 0.01283 -0.00777 0.00000
O1 0.00597 0.00527 -0.00562
O2 0.00669 0.01083 0.00493
O3 -0.00413 -0.00425 0.00367
O4 0.00090 -0.00447 -0.00404
O5 -0.00102 0.00104 0.00063
O6 0.00413 0.00350 0.00143
O7 -0.00194 0.00341 -0.00442
O8 -0.00481 -0.00107 -0.00009
O9 -0.00506 -0.00340 0.00512
O10 -0.00026 -0.00220 0.00409
O11 0.00232 0.00340 -0.00434
O12 -0.00456 0.00180 0.00174
O13 0.00055 0.00496 -0.00420
O14 -0.00342 0.00548 0.00537
O15 -0.00032 -0.00503 0.00476
O16 0.00306 -0.00441 -0.00445
O17 -0.00069 0.00066 0.00090
O18 0.00255 0.00085 -0.00037
O19 0.00376 -0.00055 -0.00081
O20 0.00009 -0.00030 0.00146
O21 -0.00094 -0.00252 -0.00024
O22 0.00452 -0.00365 -0.00427
O23 0.00168 0.00263 -0.00073
O24 -0.00034 0.00259 0.00069
O25 0.00427 0.00598 -0.00451
O26 -0.00588 0.00988 0.00597
O27 -0.00386 -0.00630 0.00541
O28 0.00405 -0.00725 -0.00549
O29 -0.00374 0.00044 0.00102
O30 -0.00204 -0.00233 -0.00363
O31 0.00310 -0.00415 0.00395
O32 -0.00017 -0.00085 0.00078
O33 -0.00228 -0.00251 0.00108
O34 0.00079 -0.01332 0.00639
O35 0.00628 0.00143 -0.00185
O36 -0.00277 0.00276 0.00018
K1 0.00005 0.00039 0.00079
K2 0.00325 -0.00232 0.00352
K3 0.00047 -0.00066 -0.00009
K4 0.00034 0.00151 -0.00029
V1 0.00218 -0.00266 -0.00028
V2 0.00019 -0.02056 -0.01071
V3 -0.00323 -0.00317 -0.00147
V4 0.00164 -0.00013 0.00298
V5 0.00120 0.00114 0.00186
V6 -0.00290 -0.00448 -0.00054
V7 -0.00808 0.00213 -0.00478
V8 0.00614 -0.00129 -0.00109
V9 0.00238 0.00079 -0.00025
V10 0.01625 -0.00159 -0.01776
V11 0.00349 0.00478 0.00186
V12 -0.00290 0.00578 0.00372
Rb1 0.00508 -0.00242 0.00487
Rb2 -0.00225 -0.00337 -0.00009
Rb3 0.00204 -0.00110 0.00015
Rb4 -0.00154 0.00104 -0.00140
Ag1 -0.02927 0.02699 0.00779
Ag2 -0.00138 0.00106 0.00143
Ag3 -0.00064 0.00000 0.00084
Ag4 0.00102 -0.00022 -0.00154

Ag1 moved by -0.01283 0.00777 0.00000
O1 0.00084 0.00640 -0.00534
O2 -0.00832 0.00026 0.00460
O3 -0.00485 -0.00712 0.00492
O4 0.00010 -0.00588 -0.00494
O5 -0.00332 0.00062 0.00069
O6 -0.00385 -0.00133 -0.00309
O7 0.00624 -0.00507 0.00310
O8 -0.00167 0.00082 0.00264
O9 -0.00432 -0.00366 0.00368
O10 0.00551 -0.00301 -0.00329
O11 0.00707 0.00366 -0.00450
O12 0.00107 0.00325 0.00082
O13 0.00043 0.00536 -0.00478
O14 -0.00337 0.00593 0.00549
O15 -0.00068 -0.00533 0.00422
O16 0.00593 -0.00694 -0.00413
O17 0.00037 0.00155 0.00073
O18 0.00174 0.00079 -0.00096
O19 0.00276 0.00028 -0.00171
O20 -0.00441 -0.00131 -0.00009
O21 -0.00441 -0.00277 -0.00050
O22 0.00490 -0.00342 -0.00458
O23 0.00183 0.00241 -0.00184
O24 -0.00911 0.00451 0.00832
O25 0.00472 0.00540 -0.00408
O26 -0.00310 0.00151 0.00262
O27 -0.00293 -0.00513 0.00544
O28 0.00273 -0.00415 -0.00536
O29 -0.00277 -0.00017 0.00151
O30 0.00854 0.00260 0.00112
O31 -0.00282 0.00197 -0.00562
O32 -0.00013 -0.00134 0.00086
O33 -0.00123 -0.00252 0.00148
O34 0.00340 0.00717 -0.00926
O35 -0.00098 0.00375 0.00264
O36 -0.00247 0.00245 -0.00099
K1 -0.00007 -0.00280 -0.00080
K2 -0.00319 0.00304 -0.00343
K3 -0.00047 -0.00012 0.00009
K4 -0.00034 0.00089 0.00029
V1 0.00304 -0.00720 0.00044
V2 -0.00383 0.01950 0.00359
V3 -0.00048 0.00063 0.00227
V4 0.00200 0.00141 0.00425
V5 0.00263 -0.00241 0.00518
V6 -0.00235 -0.00518 0.00049
V7 0.00440 -0.00083 -0.00237
V8 -0.00248 -0.00130 0.00031
V9 0.00133 0.00175 -0.00053
V10 -0.01975 0.00407 0.01831
V11 -0.00872 0.00491 -0.00194
V12 0.00821 0.00386 -0.00380
Rb1 -0.00229 0.00503 -0.00358
Rb2 -0.00062 0.00083 -0.00131
Rb3 0.00082 -0.00143 0.00127
Rb4 -0.00132 0.00149 -0.00001
Ag1 0.03138 -0.02631 -0.00965
Ag2 -0.00097 -0.00158 0.00039
Ag3 -0.00172 0.00054 0.00097
Ag4 0.00134 -0.00032 -0.00025

Ag1 moved by 0.01283 0.00777 0.00000
O1 0.01721 0.01067 -0.01002
O2 0.00149 0.00641 0.00479
O3 -0.00422 -0.00620 0.00465
O4 0.00083 -0.00651 -0.00512
O5 0.00142 -0.00214 0.00292
O6 0.00126 0.00042 -0.00114
O7 0.00155 -0.00044 -0.00153
O8 -0.00828 -0.00424 -0.00249
O9 -0.00719 -0.00353 0.00789
O10 0.00234 -0.00281 0.00103
O11 0.00221 0.00386 -0.00407
O12 -0.00527 0.00249 0.00197
O13 -0.00031 0.00162 -0.00298
O14 -0.00365 0.00535 0.00525
O15 -0.00004 -0.00337 0.00454
O16 0.00383 -0.00471 -0.00419
O17 -0.00386 0.00240 -0.00060
O18 0.00197 0.00067 -0.00072
O19 0.00297 -0.00018 -0.00152
O20 0.00049 0.00248 0.00492
O21 0.00097 0.01687 0.00180
O22 0.00445 -0.00365 -0.00456
O23 0.00160 0.00233 -0.00090
O24 0.00075 0.00521 0.00099
O25 0.00444 0.00595 -0.00435
O26 -0.00479 0.00664 0.00477
O27 -0.00483 -0.00745 0.00541
O28 0.00373 -0.00647 -0.00545
O29 -0.00354 0.00068 0.00091
O30 0.00164 -0.00015 -0.00194
O31 0.00218 -0.00146 0.00098
O32 -0.00003 -0.00095 0.00103
O33 -0.00195 -0.00240 0.00131
O34 0.00183 -0.00244 0.00065
O35 0.00643 0.00273 -0.00111
O36 -0.00253 0.00244 0.00001
K1 0.00284 0.00121 0.00279
K2 0.00034 -0.00136 0.00098
K3 0.00057 -0.00024 0.00004
K4 0.00071 0.00110 -0.00034
V1 0.00788 0.01557 -0.00855
V2 -0.00340 -0.00176 -0.00369
V3 -0.00169 -0.00049 0.00013
V4 0.00067 0.00288 0.00204
V5 0.01738 0.00352 -0.01424
V6 -0.00227 -0.00450 0.00025
V7 -0.00754 -0.00146 -0.00152
V8 0.00912 -0.00103 0.00007
V9 0.00214 0.00079 -0.00048
V10 0.00150 -0.00117 -0.00396
V11 0.00070 0.00592 -0.00033
V12 -0.00457 0.00225 0.00184
Rb1 0.00131 -0.00077 0.00170
Rb2 -0.00236 0.00035 -0.00011
Rb3 0.00163 -0.00159 0.00040
Rb4 -0.00158 0.00134 -0.00132
Ag1 -0.03986 -0.04382 0.01687
Ag2 0.00118 0.00267 0.00507
Ag3 -0.00071 0.00066 0.00073
Ag4 0.00092 -0.00015 -0.00149

Ag1 moved by -0.01283 -0.00777 0.00000
O1 -0.00934 0.00218 -0.00180
O2 -0.00248 0.00414 0.00425
O3 -0.00476 -0.00518 0.00394
O4 0.00016 -0.00383 -0.00387
O5 -0.00574 0.00380 -0.00161
O6 -0.00094 0.00176 -0.00051
O7 0.00272 -0.00118 0.00018
O8 0.00178 0.00398 0.00504
O9 -0.00221 -0.00355 0.00095
O10 0.00288 -0.00240 -0.00019
O11 0.00719 0.00322 -0.00478
O12 0.00179 0.00253 0.00058
O13 0.00131 0.00870 -0.00600
O14 -0.00314 0.00606 0.00560
O15 -0.00095 -0.00699 0.00445
O16 0.00515 -0.00668 -0.00441
O17 0.00355 -0.00021 0.00222
O18 0.00232 0.00097 -0.00061
O19 0.00355 -0.00010 -0.00100
O20 -0.00475 -0.00408 -0.00353
O21 -0.00708 -0.02390 -0.00197
O22 0.00496 -0.00342 -0.00428
O23 0.00192 0.00270 -0.00167
O24 -0.01020 0.00183 0.00798
O25 0.00455 0.00543 -0.00424
O26 -0.00417 0.00472 0.00382
O27 -0.00195 -0.00394 0.00544
O28 0.00306 -0.00493 -0.00539
O29 -0.00298 -0.00040 0.00161
O30 0.00489 0.00045 -0.00056
O31 -0.00185 -0.00070 -0.00266
O32 -0.00027 -0.00123 0.00062
O33 -0.00156 -0.00263 0.00126
O34 0.00181 -0.00270 -0.00331
O35 -0.00115 0.00254 0.00170
O36 -0.00271 0.00277 -0.00082
K1 -0.00279 -0.00356 -0.00273
K2 -0.00035 0.00213 -0.00099
K3 -0.00057 -0.00053 -0.00004
K4 -0.00071 0.00130 0.00033
V1 -0.00258 -0.02503 0.00850
V2 -0.00023 0.00032 -0.00357
V3 -0.00203 -0.00204 0.00066
V4 0.00296 -0.00160 0.00519
V5 -0.01388 -0.00487 0.02162
V6 -0.00297 -0.00515 -0.00031
V7 0.00384 0.00273 -0.00559
V8 -0.00547 -0.00151 -0.00081
V9 0.00158 0.00175 -0.00031
V10 -0.00538 0.00368 0.00486
V11 -0.00592 0.00370 0.00027
V12 0.00983 0.00739 -0.00187
Rb1 0.00157 0.00330 -0.00029
Rb2 -0.00049 -0.00287 -0.00130
Rb3 0.00124 -0.00093 0.00101
Rb4 -0.00129 0.00119 -0.00008
Ag1 0.04206 0.04463 -0.01834
Ag2 -0.00358 -0.00325 -0.00337
Ag3 -0.00165 -0.00013 0.00107
Ag4 0.00144 -0.00038 -0.00031

Ag1 moved by -0.00472 0.00000 0.01424
O1 -0.00418 0.00424 -0.00187
O2 -0.00538 0.00166 0.00627
O3 -0.00478 -0.00511 0.00412
O4 0.00024 -0.00623 -0.00487
O5 -0.00461 0.00308 -0.00054
O6 -0.00248 -0.00084 -0.00193
O7 0.00502 -0.00357 0.00266
O8 -0.00020 0.00228 0.00421
O9 -0.00282 -0.00354 0.00203
O10 0.00466 -0.00284 -0.00190
O11 0.00462 0.00359 -0.00297
O12 -0.00202 0.00248 0.00285
O13 0.00116 0.00714 -0.00538
O14 -0.00346 0.00444 0.00438
O15 -0.00017 -0.00212 0.00176
O16 0.00513 -0.00531 -0.00342
O17 0.00347 -0.00075 0.00322
O18 -0.00056 -0.00223 -0.00454
O19 0.00172 0.00075 -0.00267
O20 0.00170 0.00100 -0.00146
O21 -0.00470 -0.01297 0.00129
O22 0.00474 -0.00375 -0.00556
O23 0.00191 0.00225 -0.00218
O24 0.00222 0.00393 -0.00020
O25 0.00442 0.00710 -0.00535
O26 -0.00364 0.00336 0.00331
O27 -0.00262 -0.00548 0.00605
O28 0.00428 -0.00904 -0.00854
O29 -0.00666 0.00317 -0.00286
O30 0.00739 0.00237 0.00115
O31 0.00300 -0.00198 -0.00330
O32 -0.00162 -0.00199 -0.00072
O33 -0.00184 -0.00244 0.00064
O34 0.00183 0.00257 -0.00128
O35 0.00779 0.00262 -0.00295
O36 -0.00235 0.00287 -0.00152
K1 0.00169 0.00001 -0.00098
K2 0.00172 -0.00088 -0.00113
K3 0.00000 -0.00042 0.00061
K4 -0.00063 0.00129 0.00104
V1 -0.00116 -0.01899 0.00489
V2 -0.00362 0.01386 -0.00016
V3 -0.00037 -0.00082 0.00253
V4 0.00322 0.00046 0.00598
V5 -0.01175 -0.00751 0.01000
V6 -0.00035 -0.00319 0.00319
V7 -0.00808 -0.00029 0.01703
V8 -0.00184 -0.00117 -0.00433
V9 0.00448 -0.00029 0.00274
V10 -0.01524 0.00622 0.00734
V11 -0.00643 0.00450 -0.00388
V12 -0.00379 0.00460 0.02350
Rb1 0.00369 -0.00063 -0.00001
Rb2 -0.00063 -0.00116 -0.00202
Rb3 0.00073 -0.00137 0.00170
Rb4 -0.00174 0.00124 0.00063
Ag1 0.02873 0.01148 -0.04794
Ag2 0.00104 0.00232 -0.00072
Ag3 -0.00149 0.00034 0.00139
Ag4 0.00057 -0.00035 0.00070

Ag1 moved by 0.00472 0.00000 -0.01424
O1 0.01158 0.00807 -0.00920
O2 0.00401 0.00926 0.00289
O3 -0.00420 -0.00626 0.00448
O4 0.00075 -0.00411 -0.00411
O5 0.00025 -0.00141 0.00184
O6 0.00280 0.00303 0.00030
O7 -0.00074 0.00193 -0.00400
O8 -0.00628 -0.00254 -0.00165
O9 -0.00656 -0.00355 0.00677
O10 0.00056 -0.00238 0.00273
O11 0.00480 0.00348 -0.00588
O12 -0.00149 0.00254 -0.00030
O13 -0.00017 0.00319 -0.00360
O14 -0.00334 0.00697 0.00647
O15 -0.00084 -0.00825 0.00725
O16 0.00385 -0.00606 -0.00516
O17 -0.00376 0.00293 -0.00156
O18 0.00487 0.00387 0.00322
O19 0.00481 -0.00104 0.00016
O20 -0.00597 -0.00264 0.00281
O21 -0.00083 0.00719 -0.00207
O22 0.00468 -0.00332 -0.00328
O23 0.00160 0.00278 -0.00038
O24 -0.01125 0.00315 0.00962
O25 0.00456 0.00428 -0.00325
O26 -0.00534 0.00802 0.00527
O27 -0.00418 -0.00594 0.00480
O28 0.00251 -0.00239 -0.00233
O29 0.00013 -0.00288 0.00536
O30 -0.00088 -0.00209 -0.00368
O31 -0.00275 -0.00020 0.00166
O32 0.00132 -0.00020 0.00236
O33 -0.00168 -0.00259 0.00193
O34 0.00195 -0.00799 -0.00137
O35 -0.00286 0.00249 0.00322
O36 -0.00289 0.00234 0.00070
K1 -0.00169 -0.00240 0.00096
K2 -0.00172 0.00165 0.00111
K3 -0.00001 -0.00036 -0.00060
K4 0.00063 0.00111 -0.00103
V1 0.00640 0.00931 -0.00479
V2 -0.00001 -0.01513 -0.00708
V3 -0.00336 -0.00172 -0.00176
V4 0.00042 0.00081 0.00127
V5 0.01534 0.00614 -0.00291
V6 -0.00491 -0.00648 -0.00327
V7 0.00451 0.00161 -0.02457
V8 0.00553 -0.00137 0.00353
V9 -0.00076 0.00282 -0.00351
V10 0.01161 -0.00378 -0.00647
V11 0.00119 0.00517 0.00382
V12 0.00901 0.00509 -0.02311
Rb1 -0.00084 0.00316 0.00145
Rb2 -0.00223 -0.00136 0.00062
Rb3 0.00213 -0.00115 -0.00029
Rb4 -0.00113 0.00128 -0.00203
Ag1 -0.02666 -0.01123 0.04621
Ag2 -0.00343 -0.00289 0.00255
Ag3 -0.00086 0.00019 0.00041
Ag4 0.00179 -0.00018 -0.00250
```

### The modes' shifts

Each relaxed mode's eigenvector was applied to the two cells' dynamical matrices, which gives its frequency in each to first order and keeps the modes paired. The bulk modulus from the two cells is 1.0806/0.02400 = 45.0 GPa. For the highest mode the slope is (984.89 − 981.07)/1.0806 = 3.53 cm⁻¹ per GPa, and its Grüneisen parameter, the modulus times the slope over the frequency, is 45.0 × 3.53/983.1 = 0.16. An error bar is half the difference between the slopes from squeezing and from stretching, so it holds both the noise and the curvature.

| cm⁻¹ | Symmetry | Squeezed | Stretched | Slope (cm⁻¹ per GPa) | Grüneisen parameter | Kinetic energy and motion |
| --- | --- | --- | --- | --- | --- | --- |
| 29.21 | Bg | 27.96 | 30.45 | -2.31 ± 0.04 | -3.55 | Rb 35%, V 26%, O 20% |
| 31.25 | Bu | 30.47 | 32.38 | -1.77 ± 0.38 | -2.54 | Rb 45%, O 28%, Ag 15% |
| 36.05 | Ag | 35.80 | 36.47 | -0.62 ± 0.18 | -0.78 | Rb 39%, O 25%, Ag 24% |
| 43.05 | Au | 44.47 | 41.83 | 2.44 ± 0.13 | 2.55 | Rb 64%, O 16% |
| 48.59 | Bu | 47.75 | 49.49 | -1.61 ± 0.11 | -1.49 | O 39%, K 24%, V 18% |
| 50.45 | Bg | 50.46 | 50.77 | -0.28 ± 0.31 | -0.25 | Ag 45%, O 27% |
| 52.63 | Au | 53.51 | 51.90 | 1.49 ± 0.11 | 1.28 | Ag 77% |
| 58.32 | Bg | 59.96 | 57.00 | 2.74 ± 0.24 | 2.11 | O 43%, V 18% |
| 60.91 | Bg | 62.35 | 59.67 | 2.48 ± 0.14 | 1.83 | Ag 51% |
| 62.86 | Ag | 64.04 | 61.89 | 2.00 ± 0.16 | 1.43 | O 39%, V 30%, Ag 19% |
| 63.73 | Bu | 64.79 | 62.80 | 1.85 ± 0.09 | 1.31 | O 32%, V 22%, Rb 22% |
| 65.58 | Ag | 67.06 | 64.22 | 2.62 ± 0.05 | 1.80 | Rb 28%, O 26%, V 23% |
| 67.47 | Ag | 68.73 | 66.29 | 2.26 ± 0.04 | 1.51 | Ag 52%, O 22%, V 20% |
| 68.94 | Bu | 70.61 | 67.31 | 3.05 ± 0.04 | 1.99 | Ag 66% |
| 69.29 | Au | 69.39 | 69.32 | 0.06 ± 0.13 | 0.04 | Ag 45%, O 32%, V 16% |
| 70.20 | Ag | 71.92 | 68.63 | 3.05 ± 0.07 | 1.95 | Ag 27%, Rb 27%, O 22% |
| 74.86 | Bg | 76.93 | 72.99 | 3.65 ± 0.12 | 2.20 | Ag 30%, O 28%, Rb 21% |
| 75.37 | Ag | 77.12 | 73.72 | 3.15 ± 0.04 | 1.88 | Ag 31%, V 29%, O 28% |
| 75.71 | Au | 77.10 | 74.37 | 2.53 ± 0.01 | 1.51 | Rb 46%, O 23%, V 16% |
| 77.69 | Bg | 78.92 | 76.60 | 2.15 ± 0.09 | 1.25 | O 37%, Rb 26%, V 23% |
| 80.22 | Bu | 82.57 | 78.19 | 4.05 ± 0.23 | 2.27 | O 40%, Ag 36%, V 17% |
| 80.56 | Au | 81.42 | 79.84 | 1.47 ± 0.10 | 0.82 | O 36%, V 26%, Ag 23% |
| 81.33 | Ag | 84.00 | 78.89 | 4.72 ± 0.12 | 2.62 | O 40%, Rb 34%, V 20% |
| 83.67 | Ag | 84.17 | 83.31 | 0.79 ± 0.12 | 0.42 | O 29%, Ag 29%, K 15% |
| 84.40 | Bg | 85.76 | 83.11 | 2.45 ± 0.02 | 1.31 | Ag 34%, O 31%, V 19% |
| 88.95 | Ag | 92.00 | 86.09 | 5.46 ± 0.07 | 2.77 | O 30%, Ag 29%, Rb 20% |
| 90.13 | Au | 91.65 | 88.86 | 2.58 ± 0.17 | 1.29 | O 47%, V 28% |
| 92.79 | Bg | 95.09 | 90.64 | 4.12 ± 0.07 | 2.00 | Rb 41%, O 24%, Ag 23% |
| 93.95 | Bg | 96.28 | 91.78 | 4.16 ± 0.07 | 1.99 | Rb 50%, O 25% |
| 94.53 | Bu | 96.34 | 92.80 | 3.27 ± 0.01 | 1.56 | O 30%, K 28%, V 21% |
| 95.53 | Bu | 98.44 | 92.78 | 5.24 ± 0.05 | 2.47 | Ag 37%, O 26%, K 17% |
| 97.25 | Ag | 99.93 | 94.71 | 4.83 ± 0.03 | 2.23 | Rb 52%, Ag 19%, O 16% |
| 97.78 | Bg | 99.79 | 95.83 | 3.67 ± 0.03 | 1.69 | K 42%, O 24%, V 23% |
| 99.64 | Au | 102.36 | 97.13 | 4.84 ± 0.09 | 2.19 | O 42%, V 29%, Ag 26% |
| 102.40 | Bu | 105.11 | 99.97 | 4.76 ± 0.16 | 2.09 | O 31%, K 30%, Rb 22% |
| 103.84 | Bg | 106.37 | 101.46 | 4.54 ± 0.05 | 1.97 | K 34%, O 22%, Rb 19% |
| 106.41 | Au | 108.80 | 104.20 | 4.25 ± 0.08 | 1.80 | Rb 33%, O 30%, K 22% |
| 108.16 | Bu | 111.59 | 104.89 | 6.20 ± 0.03 | 2.58 | Rb 63% |
| 109.70 | Bu | 112.23 | 107.33 | 4.54 ± 0.05 | 1.86 | O 34%, K 24% |
| 112.37 | Bu | 115.55 | 109.35 | 5.74 ± 0.03 | 2.30 | O 31%, K 31%, Rb 30% |
| 112.41 | Bg | 114.84 | 110.03 | 4.46 ± 0.05 | 1.78 | K 54%, Ag 19%, O 15% |
| 112.55 | Au | 115.12 | 110.10 | 4.64 ± 0.02 | 1.86 | O 40%, Rb 30%, V 21% |
| 115.96 | Au | 120.18 | 111.88 | 7.68 ± 0.03 | 2.98 | O 32%, Rb 31%, V 19% |
| 118.34 | Ag | 121.40 | 115.55 | 5.41 ± 0.13 | 2.06 | O 35%, Rb 31%, K 19% |
| 123.06 | Bu | 125.72 | 120.62 | 4.72 ± 0.11 | 1.73 | O 55%, K 19% |
| 125.12 | Ag | 127.12 | 123.38 | 3.47 ± 0.18 | 1.25 | O 81% |
| 125.89 | Au | 128.74 | 123.22 | 5.11 ± 0.06 | 1.83 | O 39%, Rb 19%, V 16% |
| 130.29 | Bu | 134.43 | 126.44 | 7.39 ± 0.12 | 2.56 | O 52%, K 39% |
| 132.58 | Bg | 137.04 | 128.27 | 8.11 ± 0.05 | 2.75 | O 26%, Ag 23%, Rb 19% |
| 133.69 | Bg | 136.52 | 131.07 | 5.05 ± 0.09 | 1.70 | K 42%, O 40% |
| 135.42 | Ag | 139.09 | 131.95 | 6.61 ± 0.05 | 2.20 | O 51%, V 26% |
| 145.31 | Ag | 148.44 | 142.36 | 5.62 ± 0.05 | 1.74 | O 58%, V 20% |
| 145.36 | Bu | 149.42 | 141.43 | 7.40 ± 0.04 | 2.29 | K 41%, O 28%, V 15% |
| 146.20 | Bg | 150.45 | 142.20 | 7.64 ± 0.08 | 2.35 | O 41%, K 26%, V 22% |
| 148.41 | Au | 151.12 | 145.88 | 4.85 ± 0.07 | 1.47 | O 71%, V 15% |
| 157.54 | Bu | 162.70 | 152.59 | 9.36 ± 0.02 | 2.68 | O 47%, K 21%, V 20% |
| 157.68 | Bg | 161.75 | 153.86 | 7.30 ± 0.09 | 2.09 | O 66% |
| 157.79 | Au | 161.69 | 154.17 | 6.96 ± 0.12 | 1.99 | O 36%, K 26%, V 17% |
| 160.14 | Ag | 164.67 | 155.80 | 8.21 ± 0.02 | 2.31 | O 40%, K 30%, V 17% |
| 163.61 | Au | 167.45 | 160.07 | 6.83 ± 0.13 | 1.88 | O 71%, V 16% |
| 166.23 | Bg | 169.36 | 163.31 | 5.60 ± 0.09 | 1.52 | O 69%, V 16% |
| 169.59 | Au | 171.32 | 168.00 | 3.08 ± 0.08 | 0.82 | O 75% |
| 170.64 | Bu | 174.74 | 166.83 | 7.32 ± 0.12 | 1.93 | O 57%, K 25% |
| 174.09 | Bg | 177.69 | 170.82 | 6.35 ± 0.17 | 1.64 | O 59%, V 22%, K 15% |
| 175.20 | Ag | 180.00 | 170.59 | 8.71 ± 0.01 | 2.24 | K 49%, O 38% |
| 178.17 | Au | 181.02 | 175.61 | 5.01 ± 0.17 | 1.27 | O 74%, V 19% |
| 178.67 | Bg | 183.10 | 174.44 | 8.01 ± 0.02 | 2.02 | O 56%, V 23% |
| 178.98 | Ag | 183.53 | 174.66 | 8.20 ± 0.04 | 2.06 | O 64%, V 17% |
| 184.85 | Bu | 188.58 | 181.41 | 6.64 ± 0.13 | 1.62 | O 66%, K 15% |
| 185.17 | Au | 189.46 | 181.16 | 7.68 ± 0.11 | 1.87 | O 52%, K 35% |
| 189.11 | Au | 194.64 | 183.78 | 10.05 ± 0.04 | 2.39 | K 40%, O 40% |
| 190.47 | Bg | 194.74 | 186.49 | 7.64 ± 0.11 | 1.81 | O 77% |
| 194.99 | Bu | 198.12 | 192.06 | 5.60 ± 0.07 | 1.29 | O 64%, K 24% |
| 199.99 | Bg | 202.51 | 197.61 | 4.54 ± 0.04 | 1.02 | O 56%, K 30% |
| 200.55 | Ag | 205.14 | 196.26 | 8.21 ± 0.12 | 1.84 | O 68%, K 15% |
| 209.40 | Au | 211.55 | 207.58 | 3.68 ± 0.23 | 0.79 | O 90% |
| 209.42 | Bu | 209.66 | 209.32 | 0.31 ± 0.12 | 0.07 | O 81%, V 17% |
| 212.74 | Ag | 214.85 | 210.95 | 3.62 ± 0.23 | 0.77 | O 84% |
| 217.05 | Au | 217.40 | 216.79 | 0.57 ± 0.07 | 0.12 | O 68%, V 28% |
| 217.82 | Ag | 218.74 | 217.02 | 1.59 ± 0.09 | 0.33 | O 86% |
| 217.98 | Bg | 218.75 | 217.31 | 1.33 ± 0.08 | 0.27 | O 68%, V 30% |
| 222.17 | Bg | 223.58 | 221.01 | 2.37 ± 0.19 | 0.48 | O 82%, V 16% |
| 226.48 | Bu | 228.78 | 224.41 | 4.05 ± 0.14 | 0.80 | O 74%, V 19% |
| 227.65 | Bu | 228.94 | 226.44 | 2.31 ± 0.03 | 0.46 | O 53%, V 42% |
| 227.86 | Bu | 229.58 | 226.31 | 3.03 ± 0.10 | 0.60 | O 74%, V 21% |
| 230.97 | Ag | 232.85 | 229.23 | 3.35 ± 0.08 | 0.65 | O 74%, V 19% |
| 232.61 | Ag | 234.46 | 230.97 | 3.22 ± 0.13 | 0.62 | O 74%, V 22% |
| 233.50 | Bg | 234.91 | 232.19 | 2.52 ± 0.06 | 0.49 | O 70%, V 25% |
| 236.74 | Bg | 239.04 | 234.71 | 4.01 ± 0.17 | 0.76 | O 66%, V 27% |
| 238.22 | Au | 239.40 | 237.14 | 2.09 ± 0.05 | 0.40 | O 66%, V 33% |
| 239.95 | Ag | 241.97 | 238.09 | 3.60 ± 0.07 | 0.67 | O 71%, V 24% |
| 241.45 | Bu | 243.32 | 239.75 | 3.30 ± 0.09 | 0.62 | O 76%, V 19% |
| 248.61 | Ag | 249.55 | 247.78 | 1.64 ± 0.07 | 0.30 | O 71%, V 29% |
| 248.64 | Au | 250.22 | 247.26 | 2.75 ± 0.14 | 0.50 | O 59%, V 36% |
| 254.55 | Bg | 255.90 | 253.30 | 2.40 ± 0.04 | 0.42 | O 85% |
| 255.25 | Au | 256.69 | 253.93 | 2.56 ± 0.06 | 0.45 | O 89% |
| 255.93 | Bu | 257.49 | 254.46 | 2.80 ± 0.03 | 0.49 | O 80% |
| 261.90 | Au | 263.06 | 260.83 | 2.06 ± 0.06 | 0.35 | O 89% |
| 273.16 | Bg | 274.97 | 271.47 | 3.25 ± 0.04 | 0.54 | O 83% |
| 303.98 | Bu | 305.23 | 302.87 | 2.19 ± 0.07 | 0.32 | O 86% |
| 306.63 | Ag | 307.93 | 305.44 | 2.31 ± 0.06 | 0.34 | O 84%, V 15% |
| 313.80 | Bu | 315.21 | 312.50 | 2.50 ± 0.06 | 0.36 | O 89% |
| 313.86 | Ag | 315.36 | 312.48 | 2.67 ± 0.06 | 0.38 | O 88% |
| 323.36 | Bu | 322.35 | 324.44 | -1.93 ± 0.10 | -0.27 | O 78%, V 22% |
| 325.37 | Bg | 326.15 | 324.67 | 1.37 ± 0.05 | 0.19 | O 95% |
| 329.73 | Au | 329.42 | 330.11 | -0.64 ± 0.08 | -0.09 | O 84%, V 16% |
| 332.15 | Ag | 331.91 | 332.46 | -0.51 ± 0.09 | -0.07 | O 81%, V 19% |
| 336.25 | Bu | 336.12 | 336.48 | -0.34 ± 0.10 | -0.05 | O 83%, V 17% |
| 336.72 | Bg | 336.13 | 337.41 | -1.18 ± 0.12 | -0.16 | O 75%, V 24% |
| 342.02 | Au | 341.91 | 342.21 | -0.27 ± 0.09 | -0.04 | O 86% |
| 343.14 | Bg | 344.05 | 342.37 | 1.55 ± 0.10 | 0.20 | O 89% |
| 346.78 | Au | 348.43 | 345.28 | 2.91 ± 0.09 | 0.38 | O 89% |
| 349.85 | Ag | 350.18 | 349.63 | 0.51 ± 0.11 | 0.07 | O 81%, V 19% |
| 352.74 | Bg | 352.65 | 352.90 | -0.24 ± 0.07 | -0.03 | O 79%, V 21% |
| 354.09 | Au | 353.88 | 354.37 | -0.45 ± 0.08 | -0.06 | O 78%, V 21% |
| 354.12 | Ag | 354.52 | 353.83 | 0.65 ± 0.10 | 0.08 | O 86% |
| 355.21 | Bu | 355.40 | 355.10 | 0.28 ± 0.07 | 0.04 | O 82%, V 17% |
| 356.25 | Bu | 358.11 | 354.56 | 3.28 ± 0.09 | 0.42 | O 92% |
| 367.07 | Au | 369.38 | 364.97 | 4.08 ± 0.12 | 0.50 | O 92% |
| 368.65 | Bg | 370.95 | 366.56 | 4.07 ± 0.11 | 0.50 | O 92% |
| 369.15 | Ag | 371.49 | 367.04 | 4.11 ± 0.13 | 0.50 | O 89% |
| 370.83 | Bu | 373.29 | 368.59 | 4.35 ± 0.10 | 0.53 | O 87% |
| 371.99 | Bg | 374.04 | 370.08 | 3.66 ± 0.07 | 0.44 | O 87% |
| 372.47 | Au | 374.85 | 370.22 | 4.29 ± 0.04 | 0.52 | O 92% |
| 375.14 | Bu | 377.53 | 372.89 | 4.29 ± 0.05 | 0.52 | O 87% |
| 375.34 | Ag | 377.81 | 373.05 | 4.41 ± 0.08 | 0.53 | O 88% |
| 376.37 | Bg | 378.81 | 374.10 | 4.35 ± 0.08 | 0.52 | O 88% |
| 376.55 | Ag | 378.56 | 374.65 | 3.62 ± 0.04 | 0.43 | O 90% |
| 382.43 | Au | 384.39 | 380.61 | 3.50 ± 0.07 | 0.41 | O 83%, V 17% |
| 493.84 | Bu | 496.88 | 490.81 | 5.62 ± 0.11 | 0.51 | O 63%, V 37% |
| 499.25 | Bg | 502.51 | 496.00 | 6.02 ± 0.12 | 0.54 | O 56%, V 44% |
| 503.27 | Au | 506.37 | 500.17 | 5.74 ± 0.13 | 0.51 | O 57%, V 43% |
| 512.64 | Ag | 515.95 | 509.34 | 6.13 ± 0.12 | 0.54 | O 56%, V 44% |
| 523.31 | Au | 526.46 | 520.18 | 5.81 ± 0.12 | 0.50 | O 53%, V 47% |
| 529.47 | Bu | 532.24 | 526.68 | 5.14 ± 0.14 | 0.44 | V 60%, O 40% |
| 533.82 | Bg | 537.12 | 530.52 | 6.11 ± 0.12 | 0.52 | O 63%, V 37% |
| 535.72 | Ag | 538.56 | 532.87 | 5.27 ± 0.12 | 0.44 | O 50%, V 50% |
| 553.07 | Au | 555.54 | 550.56 | 4.61 ± 0.14 | 0.38 | V 59%, O 41% |
| 553.93 | Ag | 556.67 | 551.16 | 5.09 ± 0.14 | 0.41 | V 53%, O 47% |
| 554.22 | Bu | 556.85 | 551.56 | 4.90 ± 0.14 | 0.40 | V 53%, O 47% |
| 564.16 | Bg | 566.70 | 561.57 | 4.75 ± 0.14 | 0.38 | V 66%, O 34% |
| 676.97 | Ag | 680.36 | 673.35 | 6.49 ± 0.36 | 0.43 | O 80%, V 20%; stretches V–O |
| 677.74 | Bu | 681.11 | 674.13 | 6.46 ± 0.36 | 0.43 | O 80%, V 20%; stretches V–O |
| 739.61 | Au | 740.92 | 738.06 | 2.65 ± 0.28 | 0.16 | O 78%, V 21%; stretches V–O |
| 745.48 | Bg | 747.68 | 743.10 | 4.23 ± 0.27 | 0.26 | O 78%, V 22%; stretches V–O |
| 762.27 | Bg | 764.02 | 760.28 | 3.45 ± 0.30 | 0.20 | O 77%, V 23%; stretches V–O |
| 762.41 | Au | 764.87 | 759.74 | 4.74 ± 0.29 | 0.28 | O 77%, V 23%; stretches V–O |
| 804.49 | Ag | 805.85 | 802.92 | 2.71 ± 0.25 | 0.15 | O 77%, V 23%; stretches V–O |
| 811.71 | Bu | 813.15 | 810.07 | 2.86 ± 0.25 | 0.16 | O 78%, V 22%; stretches V–O |
| 828.72 | Au | 831.11 | 826.12 | 4.62 ± 0.30 | 0.25 | O 78%, V 22%; stretches V–O |
| 833.48 | Ag | 835.75 | 830.97 | 4.43 ± 0.31 | 0.24 | O 77%, V 23%; stretches V–O |
| 834.58 | Bg | 836.90 | 832.04 | 4.50 ± 0.30 | 0.24 | O 75%, V 25%; stretches V–O |
| 836.21 | Bu | 838.87 | 833.33 | 5.13 ± 0.33 | 0.28 | O 76%, V 24%; stretches V–O |
| 894.99 | Au | 897.31 | 892.61 | 4.36 ± 0.15 | 0.22 | O 68%, V 32%; stretches V–O |
| 901.15 | Ag | 903.08 | 899.20 | 3.60 ± 0.11 | 0.18 | O 68%, V 31%; stretches V–O |
| 906.98 | Bu | 909.26 | 904.62 | 4.30 ± 0.18 | 0.21 | O 74%, V 26%; stretches V–O |
| 911.59 | Bg | 913.84 | 909.25 | 4.24 ± 0.18 | 0.21 | O 86%; stretches V–O |
| 915.11 | Bg | 917.01 | 912.85 | 3.85 ± 0.41 | 0.19 | O 68%, V 32%; stretches V–O |
| 921.92 | Au | 923.01 | 920.75 | 2.09 ± 0.12 | 0.10 | O 90%; stretches V–O |
| 922.24 | Bu | 924.58 | 919.52 | 4.69 ± 0.45 | 0.23 | O 67%, V 33%; stretches V–O |
| 922.51 | Ag | 924.37 | 920.21 | 3.85 ± 0.50 | 0.19 | O 71%, V 29%; stretches V–O |
| 927.92 | Ag | 929.04 | 926.75 | 2.12 ± 0.09 | 0.10 | O 83%, V 17%; stretches V–O |
| 932.90 | Bu | 935.27 | 930.39 | 4.52 ± 0.23 | 0.22 | O 71%, V 29%; stretches V–O |
| 937.33 | Bg | 939.30 | 935.21 | 3.78 ± 0.22 | 0.18 | O 74%, V 26%; stretches V–O |
| 939.63 | Ag | 941.82 | 937.24 | 4.23 ± 0.27 | 0.20 | O 82%, V 18%; stretches V–O |
| 939.66 | Bu | 941.46 | 937.55 | 3.62 ± 0.36 | 0.17 | O 88%; stretches V–O |
| 941.20 | Au | 942.73 | 939.24 | 3.23 ± 0.47 | 0.15 | O 81%, V 19%; stretches V–O |
| 942.40 | Bu | 942.97 | 941.81 | 1.08 ± 0.04 | 0.05 | O 76%, V 24%; stretches V–O |
| 946.24 | Au | 947.97 | 944.37 | 3.33 ± 0.20 | 0.16 | O 71%, V 29%; stretches V–O |
| 950.94 | Bg | 952.57 | 949.09 | 3.22 ± 0.28 | 0.15 | O 81%, V 19%; stretches V–O |
| 956.37 | Ag | 958.18 | 954.34 | 3.56 ± 0.28 | 0.17 | O 73%, V 27%; stretches V–O |
| 959.58 | Bg | 961.06 | 957.93 | 2.90 ± 0.22 | 0.14 | O 81%, V 19%; stretches V–O |
| 965.92 | Bu | 967.24 | 964.39 | 2.63 ± 0.26 | 0.12 | O 79%, V 21%; stretches V–O |
| 968.62 | Au | 970.39 | 966.66 | 3.46 ± 0.24 | 0.16 | O 80%, V 20%; stretches V–O |
| 971.85 | Ag | 973.17 | 970.37 | 2.59 ± 0.21 | 0.12 | O 79%, V 21%; stretches V–O |
| 974.34 | Bg | 975.57 | 972.93 | 2.44 ± 0.21 | 0.11 | O 69%, V 31%; stretches V–O |
| 983.10 | Au | 984.89 | 981.07 | 3.53 ± 0.29 | 0.16 | O 69%, V 31%; stretches V–O |

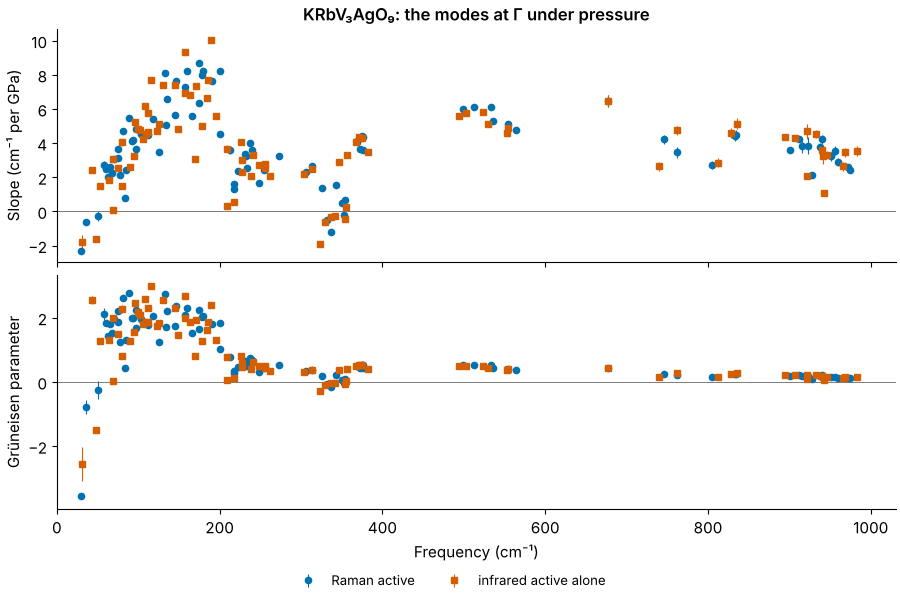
The slope with pressure (top) and the Grüneisen parameter (bottom) of each mode at Γ of ordering F1-1 (C2/c). An error bar is half the difference between the slopes from squeezing and from stretching.

The error bars are numerical, and rounded up. They leave out the functional's own error, which is usually the larger, and all effects of temperature.

```
Our DFT code, r²SCAN+rVV10, the forces in the squeezed cell: 60 atoms (C2/c at rest), 3×3×2 k-points, 500 eV, 10 s (median of 91 runs) on one NVIDIA H100 GPU
Our DFT code, r²SCAN+rVV10, the forces in the stretched cell: 60 atoms (C2/c at rest), 3×3×2 k-points, 500 eV, 10 s (median of 91 runs) on one NVIDIA H100 GPU
```
